# Simulated properties of Ba5VSe4N2, polymorph S8 (part 2 of 3)

The nominal charges in Ba5VSe4N2 are Ba +2, V +4, Se -2 and N -3. A structure search gave the polymorphs and their orderings their names. “The learned potential” is the interatomic potential of that search. PET-MAD and PET-OMat are open learned potentials, and are named wherever they're used. Our DFT code, like VASP, is a plane-wave DFT code. These logs supplement a report on the compound, whose other calculations supply the inputs that aren't derived here.

S8, an ordered state, as relaxed in r²SCAN+rVV10 with no U, in fractional coordinates:
P1; a 9.252, b 9.255, c 17.739, α 103.4, β 103.7, γ 90.0
Ba 0.317 0.903 0.652
Ba 0.153 0.732 0.832
Ba 0.489 0.074 0.052
Ba 0.664 0.241 0.263
Ba 0.975 0.061 0.436
Ba 0.316 0.401 0.646
Ba 0.655 0.739 0.844
Ba 0.505 0.582 0.045
Ba 0.634 0.810 0.262
Ba 0.481 0.069 0.463
Ba 0.818 0.402 0.649
Ba 0.661 0.241 0.851
Ba 0.004 0.589 0.049
Ba 0.146 0.687 0.276
Ba 0.475 0.557 0.438
Ba 0.818 0.900 0.646
Ba 0.158 0.242 0.848
Ba 0.000 0.058 0.037
Ba 0.146 0.238 0.256
Ba 0.969 0.556 0.436
V 0.406 0.503 0.197
V 0.806 0.506 0.194
V 0.910 0.896 0.188
V 0.292 0.875 0.163
Se 0.908 0.491 0.849
Se 0.067 0.153 0.649
Se 0.762 0.324 0.053
Se 0.233 0.822 0.460
Se 0.907 0.988 0.843
Se 0.569 0.153 0.652
Se 0.250 0.333 0.062
Se 0.231 0.310 0.449
Se 0.408 0.994 0.851
Se 0.566 0.651 0.646
Se 0.241 0.813 0.015
Se 0.726 0.310 0.453
Se 0.409 0.486 0.845
Se 0.063 0.646 0.638
Se 0.741 0.838 0.038
Se 0.726 0.819 0.450
N 0.352 0.461 0.277
N 0.345 0.688 0.181
N 0.605 0.495 0.200
N 0.931 0.447 0.270
N 0.861 0.687 0.187
N 0.865 0.022 0.267
N 0.103 0.921 0.180
N 0.438 0.010 0.197
Ba has 4 to 7 Se/N at 2.71–3.57 Å (uncounted ones from 3.35); V has 4 Se/N at 1.73–2.68 Å.
By those neighbours, the Ba polyhedra share corners and edges with one another and form a three-dimensional network; the V polyhedra share corners with one another and form chains. All the bonds between cations and anions together form a three-dimensional network.

A calculation below may use another cell or other axes, or relax the structure again.

## Vibrations at the zone centre, in DFT: polymorph S8 of Ba5VSe4N2

### The relaxed cell

A calculation with spin can converge on a state that isn't the lowest. With a U, here 4.9 eV on V, several fillings of a partly filled shell can each be self-consistent too. So a single point in r²SCAN+rVV10+U came before the relaxation, on a coarse k-mesh and with scf.lower_state_search set to standard. At that setting our DFT code can try other magnetic orders of the same cell and keep a lower one. It doesn't always try any, and no setting proves that a state is the lowest.

That run ended at an energy of -221689.0063 eV, with a net moment of 4.00 μB in its cell. The magnetic atoms kept the relative signs that they started with. The relaxed cell has a net moment of 4.00 μB, with parallel moments on 4 V. The table has each atom that was given a starting moment or ended either run with at least 0.3 μB. These moments needn't add up to the cell's.

| Atom | Start (μB) | After the single point (μB) | Relaxed (μB) |
|---|---:|---:|---:|
| V1 | 0.97 | 1.03 | 1.03 |
| V2 | 0.97 | 0.89 | 0.89 |
| V3 | 0.97 | 1.04 | 1.04 |
| V4 | 0.97 | 0.92 | 0.91 |

Frequencies are curvatures of the energy at its minimum, and a low one moves a lot with a small error in the structure. So the cell and the atoms were relaxed again with the settings that give the forces: r²SCAN+rVV10 with a Hubbard U of 4.9 eV on V in our DFT code, with projector-augmented waves up to 500 eV and a mesh of 4×3×2 k-points through Γ. All the runs here are without spin–orbit coupling. Our DFT code's steps follow, between which the energy can also shift slightly as the basis follows the cell. The aim was forces under 0.004 eV/Å and stresses under 0.01 GPa.

| Step | Energy above the lowest (meV/atom) | Largest force component (eV/Å) | Pressure (GPa) |
| --- | --- | --- | --- |
| 1 | 0.292 | 0.0381 | -0.322 |
| 2 | 0.061 | 0.0875 | -0.108 |
| 3 | 0.003 | 0.0193 | 0.003 |
| 4 | 0.000 | 0.0064 | -0.002 |
| 5 | 0.000 | 0.0017 | 0.000 |

The volume went from 30.319 to 30.070 Å³ per atom. The total energy at rest is -4618.5220 eV per atom, which compares only with runs of the same build and settings and the same U. The space group is P1 and the point group 1. The gap on this mesh is 1.30 eV. The primitive cell that it returned, averaged over that symmetry, has these vectors, as rows in Å. They fix the Cartesian axes x, y and z of every tensor below:

```
 9.2551   0.0020  -0.0039
-0.0059   9.2903   0.0017
-4.2138  -4.1592  16.7874
```

| Atom | Fractional coordinates in the primitive cell | Moment (μB) |
| --- | --- | --- |
| N1 | 0.53806 0.65013 0.71815 | -0.20 |
| N2 | 0.30676 0.65315 0.81700 | -0.20 |
| N3 | 0.51675 0.39602 0.80408 | -0.25 |
| N4 | 0.56078 0.06427 0.72950 | -0.17 |
| N5 | 0.31706 0.13359 0.81447 | -0.18 |
| N6 | 0.98199 0.13425 0.72828 | -0.21 |
| N7 | 0.07353 0.90281 0.82631 | -0.25 |
| N8 | 0.98457 0.55408 0.80101 | -0.19 |
| V1 | 0.50649 0.59077 0.80025 | 1.03 |
| V2 | 0.50101 0.18618 0.80668 | 0.89 |
| V3 | 0.10196 0.08658 0.81120 | 1.04 |
| V4 | 0.12353 0.69868 0.83658 | 0.91 |
| Se1 | 0.50573 0.09509 0.15200 | 0.00 |
| Se2 | 0.84630 0.93369 0.35092 | 0.00 |
| Se3 | 0.67624 0.24209 0.95388 | -0.01 |
| Se4 | 0.17923 0.76620 0.53997 | 0.00 |
| Se5 | 0.01075 0.09490 0.15776 | 0.00 |
| Se6 | 0.84700 0.43099 0.34891 | 0.00 |
| Se7 | 0.66297 0.75853 0.94297 | -0.01 |
| Se8 | 0.69212 0.76717 0.54811 | 0.00 |
| Se9 | 0.00309 0.59491 0.15037 | 0.00 |
| Se10 | 0.34779 0.43414 0.35243 | 0.00 |
| Se11 | 0.18058 0.75947 0.98704 | -0.02 |
| Se12 | 0.69003 0.27247 0.54550 | 0.00 |
| Se13 | 0.51183 0.59303 0.15466 | 0.00 |
| Se14 | 0.35386 0.93735 0.36247 | 0.00 |
| Se15 | 0.15466 0.26459 0.95978 | -0.01 |
| Se16 | 0.18461 0.27324 0.55057 | 0.00 |
| Ba1 | 0.09614 0.68341 0.34821 | 0.00 |
| Ba2 | 0.26616 0.84886 0.16865 | 0.00 |
| Ba3 | 0.91504 0.51365 0.94831 | 0.00 |
| Ba4 | 0.76565 0.32791 0.73393 | 0.00 |
| Ba5 | 0.93978 0.02394 0.56159 | 0.00 |
| Ba6 | 0.59829 0.68426 0.35275 | 0.00 |
| Ba7 | 0.25745 0.34765 0.15537 | 0.00 |
| Ba8 | 0.41689 0.49801 0.95536 | 0.01 |
| Ba9 | 0.19709 0.36192 0.73796 | 0.01 |
| Ba10 | 0.93221 0.51711 0.53685 | 0.00 |
| Ba11 | 0.59627 0.18184 0.35032 | 0.00 |
| Ba12 | 0.75743 0.34180 0.15077 | 0.00 |
| Ba13 | 0.40369 -0.00071 0.95196 | 0.01 |
| Ba14 | 0.31611 0.85143 0.72443 | 0.01 |
| Ba15 | 0.44467 0.52448 0.55946 | 0.00 |
| Ba16 | 0.10026 0.18235 0.35456 | 0.00 |
| Ba17 | 0.75510 0.84437 0.15184 | 0.00 |
| Ba18 | 0.93752 0.00273 0.96477 | 0.00 |
| Ba19 | 0.76187 0.84834 0.74000 | 0.00 |
| Ba20 | 0.44703 0.02826 0.56377 | 0.00 |

The spins are collinear and parallel, with 4.0 μB in the cell: parallel moments on 4 V; started from the lowest order of the magnetic calculations.

The U is the same as in the magnetic calculations, where it is calculated by linear response. A U belongs to its program's projectors, so this one is our DFT code's alone.

### Displaced cells and force constants

Each atom that symmetry doesn't relate to an earlier one was moved by 0.015 Å, in as many directions as its site's symmetry needs, and in both senses unless symmetry turns one into the other. That takes 288 cells, where there would be 288 without symmetry. Our DFT code returned these energies in eV (at zero smearing) and forces along x, y and z in eV/Å, with the shifts in Å:

```
at rest; energy -221689.058272
N1 0.00052 0.00010 -0.00096
N2 0.00022 -0.00027 -0.00046
N3 0.00062 -0.00060 -0.00031
N4 0.00038 0.00009 -0.00004
N5 0.00004 0.00021 -0.00051
N6 0.00053 -0.00028 0.00042
N7 0.00006 0.00172 0.00019
N8 -0.00041 -0.00093 -0.00027
V1 -0.00110 -0.00044 0.00098
V2 -0.00124 0.00001 0.00040
V3 0.00023 -0.00058 0.00021
V4 0.00039 0.00049 0.00089
Se1 -0.00004 -0.00014 0.00029
Se2 -0.00016 0.00000 0.00027
Se3 0.00008 0.00008 -0.00023
Se4 -0.00004 0.00011 -0.00023
Se5 0.00004 -0.00013 0.00063
Se6 -0.00013 0.00000 0.00036
Se7 0.00016 0.00005 -0.00010
Se8 0.00000 0.00004 -0.00039
Se9 0.00007 0.00013 0.00052
Se10 0.00013 -0.00003 0.00031
Se11 0.00016 0.00000 -0.00026
Se12 0.00012 0.00014 -0.00052
Se13 -0.00009 0.00013 0.00023
Se14 0.00011 -0.00001 0.00030
Se15 -0.00016 -0.00003 -0.00015
Se16 0.00005 0.00003 -0.00030
Ba1 0.00000 -0.00012 -0.00040
Ba2 -0.00028 -0.00012 -0.00036
Ba3 -0.00020 -0.00035 0.00010
Ba4 -0.00072 -0.00026 -0.00007
Ba5 0.00007 0.00005 0.00037
Ba6 0.00001 -0.00014 -0.00034
Ba7 -0.00029 0.00008 -0.00041
Ba8 0.00016 -0.00016 0.00012
Ba9 0.00021 0.00017 0.00004
Ba10 0.00012 -0.00016 0.00012
Ba11 0.00001 0.00013 -0.00016
Ba12 0.00026 0.00002 -0.00052
Ba13 0.00020 0.00012 -0.00024
Ba14 -0.00017 0.00040 0.00043
Ba15 -0.00017 -0.00015 0.00019
Ba16 -0.00001 0.00013 -0.00027
Ba17 0.00025 -0.00004 -0.00038
Ba18 -0.00020 0.00021 -0.00041
Ba19 0.00030 0.00019 0.00040
Ba20 -0.00012 0.00014 0.00052

N1 moved by 0.01500 0.00000 -0.00001; energy -221689.057536
N1 -0.09872 -0.06008 0.07174
N2 0.01130 0.00205 -0.01344
N3 -0.00538 -0.00263 0.00181
N4 -0.01002 0.00737 0.00624
N5 0.00628 -0.00082 -0.00318
N6 0.00567 0.00152 0.00206
N7 0.00781 0.00083 0.00212
N8 0.00889 0.00025 0.00402
V1 0.06468 0.04008 -0.07327
V2 0.00103 0.00243 -0.00126
V3 -0.00409 -0.00079 -0.00183
V4 -0.01120 -0.00117 0.00066
Se1 0.00000 0.00005 -0.00045
Se2 0.00038 0.00010 -0.00028
Se3 -0.00120 0.00097 -0.00347
Se4 0.00054 0.00026 0.00237
Se5 -0.00004 0.00006 0.00016
Se6 0.00022 -0.00007 -0.00045
Se7 -0.00228 -0.00222 0.00304
Se8 0.00133 0.00250 -0.00578
Se9 0.00009 -0.00011 0.00004
Se10 -0.00003 -0.00020 -0.00037
Se11 0.00035 -0.00030 -0.00035
Se12 0.00059 -0.00157 -0.00190
Se13 -0.00009 -0.00008 -0.00088
Se14 -0.00043 0.00009 -0.00013
Se15 0.00024 0.00032 -0.00025
Se16 0.00028 0.00027 0.00120
Ba1 -0.00004 -0.00009 -0.00051
Ba2 -0.00023 -0.00009 0.00028
Ba3 0.00104 0.00098 0.00025
Ba4 -0.00176 0.00860 -0.00331
Ba5 -0.00249 -0.00066 0.00016
Ba6 0.00001 -0.00012 0.00163
Ba7 -0.00024 0.00004 0.00027
Ba8 -0.00183 0.00071 0.00359
Ba9 -0.00531 -0.00138 -0.00069
Ba10 -0.00325 0.00044 0.00097
Ba11 0.00002 0.00009 0.00092
Ba12 0.00020 0.00004 0.00076
Ba13 -0.00003 -0.00070 0.00112
Ba14 0.01284 -0.00131 0.00144
Ba15 0.00876 0.00269 0.00739
Ba16 -0.00002 0.00015 -0.00019
Ba17 0.00016 -0.00006 -0.00015
Ba18 -0.00011 -0.00093 -0.00212
Ba19 0.01386 0.00299 0.00120
Ba20 0.00228 -0.00040 -0.00115

N1 moved by -0.01500 0.00000 0.00001; energy -221689.057522
N1 0.09931 0.06000 -0.07613
N2 -0.01123 -0.00265 0.01287
N3 0.00672 0.00031 -0.00251
N4 0.01066 -0.00713 -0.00622
N5 -0.00598 0.00136 0.00220
N6 -0.00458 -0.00200 -0.00128
N7 -0.00764 0.00264 -0.00169
N8 -0.00967 -0.00218 -0.00455
V1 -0.06641 -0.04103 0.07702
V2 -0.00357 -0.00225 0.00203
V3 0.00451 -0.00043 0.00226
V4 0.01208 0.00217 0.00108
Se1 -0.00009 -0.00033 0.00102
Se2 -0.00069 -0.00009 0.00081
Se3 0.00133 -0.00080 0.00296
Se4 -0.00061 -0.00005 -0.00284
Se5 0.00012 -0.00032 0.00111
Se6 -0.00048 0.00005 0.00117
Se7 0.00263 0.00232 -0.00314
Se8 -0.00136 -0.00241 0.00495
Se9 0.00005 0.00035 0.00101
Se10 0.00028 0.00014 0.00101
Se11 -0.00003 0.00028 -0.00015
Se12 -0.00037 0.00184 0.00085
Se13 -0.00009 0.00034 0.00134
Se14 0.00065 -0.00010 0.00073
Se15 -0.00055 -0.00037 -0.00004
Se16 -0.00015 -0.00021 -0.00179
Ba1 0.00004 -0.00014 -0.00028
Ba2 -0.00032 -0.00014 -0.00101
Ba3 -0.00140 -0.00166 -0.00004
Ba4 0.00045 -0.00907 0.00314
Ba5 0.00261 0.00074 0.00059
Ba6 0.00000 -0.00015 -0.00230
Ba7 -0.00034 0.00012 -0.00109
Ba8 0.00210 -0.00098 -0.00330
Ba9 0.00567 0.00178 0.00078
Ba10 0.00347 -0.00074 -0.00070
Ba11 0.00000 0.00015 -0.00122
Ba12 0.00033 0.00000 -0.00178
Ba13 0.00041 0.00090 -0.00158
Ba14 -0.01388 0.00254 -0.00052
Ba15 -0.00897 -0.00293 -0.00698
Ba16 0.00000 0.00012 -0.00036
Ba17 0.00033 -0.00001 -0.00060
Ba18 -0.00027 0.00133 0.00127
Ba19 -0.01247 -0.00189 -0.00019
Ba20 -0.00250 0.00067 0.00217

N1 moved by -0.00001 0.01500 0.00000; energy -221689.057322
N1 -0.05839 -0.12671 0.08989
N2 0.00993 -0.01243 0.00098
N3 0.00670 0.00734 -0.01199
N4 -0.00586 0.01783 0.01011
N5 0.00580 0.00844 0.00309
N6 0.00070 0.00614 0.00053
N7 0.00455 0.00062 0.00537
N8 -0.00028 -0.00221 0.00015
V1 0.03347 0.10499 -0.08720
V2 0.00057 -0.00737 -0.00652
V3 -0.00155 -0.00376 0.00002
V4 -0.00286 0.00336 0.00098
Se1 0.00015 -0.00005 -0.00037
Se2 -0.00012 0.00057 -0.00053
Se3 -0.00104 0.00130 -0.00323
Se4 -0.00102 0.00003 -0.00375
Se5 -0.00016 -0.00003 0.00004
Se6 -0.00012 -0.00047 -0.00066
Se7 -0.00099 -0.00758 0.00032
Se8 0.00233 0.00067 -0.00534
Se9 0.00002 -0.00004 -0.00041
Se10 0.00001 -0.00033 0.00016
Se11 0.00009 -0.00067 -0.00065
Se12 -0.00047 0.00016 0.00146
Se13 -0.00006 -0.00002 -0.00099
Se14 0.00008 0.00050 -0.00039
Se15 0.00002 0.00045 0.00026
Se16 0.00073 0.00019 0.00134
Ba1 -0.00008 -0.00008 0.00125
Ba2 -0.00030 -0.00018 0.00036
Ba3 0.00207 0.00011 0.00222
Ba4 0.01049 -0.00723 -0.00193
Ba5 -0.00017 -0.00295 0.00043
Ba6 0.00011 -0.00009 0.00165
Ba7 -0.00032 0.00014 0.00017
Ba8 -0.00308 0.00043 0.00444
Ba9 -0.00618 -0.00281 -0.00137
Ba10 -0.00018 0.00264 0.00029
Ba11 0.00007 0.00006 0.00003
Ba12 0.00025 0.00015 0.00093
Ba13 -0.00045 -0.00014 -0.00145
Ba14 -0.00085 0.00438 -0.00533
Ba15 0.00180 0.01062 0.00774
Ba16 -0.00007 0.00008 -0.00009
Ba17 0.00025 -0.00032 0.00048
Ba18 0.00065 -0.00028 -0.00232
Ba19 0.00393 0.00940 -0.00086
Ba20 -0.00014 -0.00471 0.00067

N1 moved by 0.00001 -0.01500 0.00000; energy -221689.057316
N1 0.06144 0.12749 -0.09663
N2 -0.00970 0.01200 -0.00201
N3 -0.00553 -0.01000 0.01181
N4 0.00660 -0.01750 -0.01013
N5 -0.00567 -0.00796 -0.00408
N6 0.00036 -0.00663 0.00026
N7 -0.00441 0.00282 -0.00492
N8 -0.00058 0.00033 -0.00072
V1 -0.03767 -0.10632 0.09347
V2 -0.00304 0.00771 0.00731
V3 0.00203 0.00254 0.00041
V4 0.00369 -0.00234 0.00081
Se1 -0.00023 -0.00024 0.00095
Se2 -0.00020 -0.00056 0.00106
Se3 0.00119 -0.00115 0.00275
Se4 0.00094 0.00016 0.00326
Se5 0.00024 -0.00023 0.00124
Se6 -0.00014 0.00045 0.00139
Se7 0.00143 0.00769 -0.00040
Se8 -0.00233 -0.00063 0.00453
Se9 0.00013 0.00029 0.00146
Se10 0.00026 0.00027 0.00048
Se11 0.00023 0.00066 0.00013
Se12 0.00069 0.00015 -0.00249
Se13 -0.00012 0.00027 0.00145
Se14 0.00014 -0.00051 0.00099
Se15 -0.00033 -0.00050 -0.00055
Se16 -0.00060 -0.00011 -0.00191
Ba1 0.00009 -0.00015 -0.00204
Ba2 -0.00025 -0.00005 -0.00110
Ba3 -0.00246 -0.00081 -0.00201
Ba4 -0.01197 0.00667 0.00178
Ba5 0.00031 0.00303 0.00034
Ba6 -0.00010 -0.00018 -0.00234
Ba7 -0.00026 0.00002 -0.00099
Ba8 0.00342 -0.00072 -0.00422
Ba9 0.00657 0.00311 0.00148
Ba10 0.00042 -0.00294 -0.00005
Ba11 -0.00006 0.00019 -0.00035
Ba12 0.00028 -0.00011 -0.00198
Ba13 0.00086 0.00034 0.00096
Ba14 0.00010 -0.00318 0.00621
Ba15 -0.00216 -0.01078 -0.00754
Ba16 0.00004 0.00019 -0.00047
Ba17 0.00025 0.00024 -0.00125
Ba18 -0.00105 0.00069 0.00148
Ba19 -0.00272 -0.00852 0.00178
Ba20 -0.00010 0.00493 0.00040

N1 moved by -0.00355 -0.00350 0.01415; energy -221689.055981
N1 0.11240 0.13846 -0.26394
N2 -0.01826 0.00743 -0.00107
N3 0.00117 -0.01426 -0.01169
N4 0.01103 -0.01572 -0.01778
N5 -0.01278 -0.00789 -0.00311
N6 -0.00291 -0.00302 -0.00573
N7 -0.00487 0.00324 -0.00309
N8 -0.00554 -0.00248 -0.00428
V1 -0.09360 -0.12031 0.23844
V2 -0.00199 -0.00002 0.00663
V3 0.00542 0.00040 0.00310
V4 0.00988 0.00020 -0.00029
Se1 -0.00059 -0.00008 0.00371
Se2 -0.00045 -0.00038 0.00332
Se3 0.00235 -0.00137 0.00708
Se4 0.00350 -0.00356 -0.00001
Se5 0.00056 -0.00012 0.00391
Se6 -0.00028 0.00029 0.00348
Se7 0.00062 0.00431 0.00433
Se8 -0.00590 -0.00578 0.00381
Se9 0.00055 0.00014 0.00400
Se10 0.00030 -0.00017 0.00903
Se11 0.00028 0.00073 0.00171
Se12 -0.00341 0.00539 -0.00161
Se13 -0.00057 0.00008 0.00425
Se14 0.00040 -0.00037 0.00244
Se15 -0.00050 -0.00059 0.00135
Se16 0.00321 0.00395 -0.00292
Ba1 -0.00060 0.00060 -0.00398
Ba2 -0.00026 -0.00012 -0.00362
Ba3 -0.00437 -0.00091 -0.00314
Ba4 -0.00694 -0.00352 0.01024
Ba5 0.00124 0.00222 0.00385
Ba6 0.00065 0.00063 -0.00500
Ba7 -0.00034 0.00010 -0.00428
Ba8 0.00605 -0.00067 -0.00809
Ba9 0.00680 -0.00003 0.00684
Ba10 0.00202 -0.00213 -0.00018
Ba11 0.00066 -0.00058 -0.00345
Ba12 0.00035 -0.00010 -0.00508
Ba13 0.00227 0.00064 -0.00210
Ba14 -0.00719 0.00540 0.01543
Ba15 -0.00380 -0.00300 0.00662
Ba16 -0.00069 -0.00064 -0.00299
Ba17 0.00022 0.00010 -0.00425
Ba18 -0.00214 0.00086 -0.00018
Ba19 0.00705 0.00912 0.01306
Ba20 -0.00098 0.00365 0.00521

N1 moved by 0.00355 0.00350 -0.01415; energy -221689.056115
N1 -0.10195 -0.12572 0.24590
N2 0.01750 -0.00762 0.00016
N3 0.00068 0.00657 0.01050
N4 -0.01034 0.01576 0.01785
N5 0.01314 0.00829 0.00198
N6 0.00388 0.00251 0.00648
N7 0.00493 0.00024 0.00341
N8 0.00444 0.00040 0.00360
V1 0.08226 0.11250 -0.21888
V2 -0.00040 0.00129 -0.00570
V3 -0.00496 -0.00160 -0.00258
V4 -0.00873 0.00093 0.00206
Se1 0.00050 -0.00019 -0.00315
Se2 0.00014 0.00038 -0.00279
Se3 -0.00225 0.00151 -0.00768
Se4 -0.00359 0.00380 -0.00037
Se5 -0.00049 -0.00013 -0.00265
Se6 0.00001 -0.00030 -0.00277
Se7 -0.00008 -0.00419 -0.00410
Se8 0.00594 0.00590 -0.00457
Se9 -0.00041 0.00009 -0.00296
Se10 -0.00003 0.00012 -0.00848
Se11 0.00006 -0.00074 -0.00220
Se12 0.00366 -0.00514 0.00062
Se13 0.00040 0.00017 -0.00381
Se14 -0.00018 0.00035 -0.00184
Se15 0.00020 0.00053 -0.00168
Se16 -0.00312 -0.00391 0.00239
Ba1 0.00061 -0.00084 0.00320
Ba2 -0.00029 -0.00012 0.00290
Ba3 0.00403 0.00028 0.00339
Ba4 0.00565 0.00290 -0.01045
Ba5 -0.00112 -0.00212 -0.00314
Ba6 -0.00064 -0.00091 0.00434
Ba7 -0.00024 0.00006 0.00349
Ba8 -0.00572 0.00049 0.00831
Ba9 -0.00652 0.00038 -0.00671
Ba10 -0.00180 0.00181 0.00043
Ba11 -0.00066 0.00084 0.00315
Ba12 0.00017 0.00014 0.00410
Ba13 -0.00187 -0.00051 0.00170
Ba14 0.00682 -0.00470 -0.01452
Ba15 0.00337 0.00244 -0.00771
Ba16 0.00068 0.00092 0.00246
Ba17 0.00028 -0.00017 0.00346
Ba18 0.00173 -0.00051 -0.00059
Ba19 -0.00634 -0.00868 -0.01233
Ba20 0.00076 -0.00339 -0.00423

N2 moved by 0.01500 0.00000 -0.00001; energy -221689.055970
N1 0.01190 0.01010 -0.01495
N2 -0.30509 0.05387 0.05008
N3 0.00487 -0.00762 -0.00382
N4 0.00518 -0.00009 -0.00269
N5 -0.01229 -0.00120 -0.00125
N6 0.00832 -0.00459 0.01236
N7 0.00308 -0.00792 -0.00137
N8 0.02672 0.02171 0.01465
V1 0.07547 -0.02339 -0.00126
V2 -0.00053 0.00237 -0.00050
V3 -0.00115 0.00454 -0.00593
V4 0.16630 -0.03677 -0.04184
Se1 -0.00077 -0.00036 0.00037
Se2 -0.00011 0.00014 0.00055
Se3 0.00163 0.00013 0.00223
Se4 -0.00123 -0.00002 -0.00215
Se5 0.00078 -0.00020 0.00043
Se6 -0.00012 -0.00013 0.00060
Se7 0.00830 0.00127 0.00671
Se8 0.00125 0.00047 -0.00058
Se9 0.00073 0.00006 -0.00024
Se10 0.00016 -0.00009 -0.00054
Se11 0.00109 -0.00205 -0.00505
Se12 0.00132 -0.00041 0.00026
Se13 -0.00063 0.00035 0.00070
Se14 0.00015 0.00010 -0.00038
Se15 -0.00113 0.00064 -0.00314
Se16 -0.00139 -0.00059 0.00100
Ba1 0.00002 -0.00020 0.00024
Ba2 -0.00024 -0.00006 0.00159
Ba3 -0.00721 -0.00126 0.00423
Ba4 -0.01426 -0.00163 -0.00151
Ba5 0.00047 -0.00087 -0.00237
Ba6 -0.00001 -0.00022 -0.00013
Ba7 -0.00010 0.00008 0.00060
Ba8 0.01007 -0.00119 -0.00335
Ba9 0.01560 -0.00343 -0.00052
Ba10 0.00039 0.00068 -0.00189
Ba11 -0.00002 0.00020 -0.00014
Ba12 0.00005 0.00002 -0.00123
Ba13 0.00598 -0.00109 -0.00155
Ba14 0.01170 -0.00129 -0.00326
Ba15 -0.00048 0.00113 0.00577
Ba16 0.00001 0.00022 -0.00019
Ba17 0.00009 0.00002 -0.00175
Ba18 -0.00442 0.00026 0.00074
Ba19 -0.00981 -0.00089 -0.00167
Ba20 -0.00067 -0.00079 0.00218

N2 moved by -0.01500 0.00000 0.00001; energy -221689.055900
N1 -0.01063 -0.00954 0.01240
N2 0.31804 -0.05685 -0.05326
N3 -0.00387 0.00604 0.00298
N4 -0.00481 0.00025 0.00279
N5 0.01306 0.00174 0.00022
N6 -0.00771 0.00451 -0.01258
N7 -0.00290 0.01104 0.00180
N8 -0.03019 -0.02788 -0.01677
V1 -0.07235 0.02097 0.00333
V2 -0.00194 -0.00221 0.00119
V3 0.00202 -0.00543 0.00684
V4 -0.18148 0.04556 0.04743
Se1 0.00074 0.00009 0.00015
Se2 -0.00020 -0.00014 -0.00008
Se3 -0.00161 0.00004 -0.00279
Se4 0.00123 0.00025 0.00183
Se5 -0.00075 -0.00007 0.00080
Se6 -0.00013 0.00012 0.00007
Se7 -0.00824 -0.00134 -0.00719
Se8 -0.00131 -0.00038 -0.00025
Se9 -0.00064 0.00018 0.00132
Se10 0.00010 0.00003 0.00115
Se11 -0.00016 0.00204 0.00536
Se12 -0.00112 0.00069 -0.00139
Se13 0.00051 -0.00012 -0.00035
Se14 0.00007 -0.00011 0.00100
Se15 0.00091 -0.00071 0.00306
Se16 0.00153 0.00065 -0.00147
Ba1 -0.00002 -0.00003 -0.00104
Ba2 -0.00033 -0.00018 -0.00241
Ba3 0.00728 0.00076 -0.00437
Ba4 0.01337 0.00134 0.00137
Ba5 -0.00044 0.00098 0.00327
Ba6 0.00002 -0.00006 -0.00051
Ba7 -0.00049 0.00008 -0.00143
Ba8 -0.00988 0.00046 0.00413
Ba9 -0.01624 0.00331 0.00055
Ba10 -0.00026 -0.00101 0.00226
Ba11 0.00004 0.00005 -0.00012
Ba12 0.00050 0.00002 0.00026
Ba13 -0.00576 0.00165 0.00144
Ba14 -0.01216 0.00230 0.00401
Ba15 0.00027 -0.00142 -0.00543
Ba16 -0.00003 0.00005 -0.00036
Ba17 0.00041 -0.00010 0.00112
Ba18 0.00427 0.00016 -0.00163
Ba19 0.01076 0.00112 0.00246
Ba20 0.00054 0.00108 -0.00121

N2 moved by -0.00001 0.01500 0.00000; energy -221689.057565
N1 0.00286 -0.01216 0.00459
N2 0.05563 -0.09384 -0.00800
N3 -0.01428 0.00508 0.00278
N4 0.00179 0.00391 0.00262
N5 0.00007 0.00913 0.00000
N6 0.00233 0.00551 -0.00327
N7 -0.01154 0.00933 0.00191
N8 0.00463 -0.01618 -0.00573
V1 -0.01414 0.04110 -0.00732
V2 -0.00002 -0.00520 -0.00072
V3 0.00126 -0.00930 0.00374
V4 -0.02852 0.05485 0.01605
Se1 0.00001 -0.00021 0.00131
Se2 -0.00021 0.00014 0.00033
Se3 -0.00034 0.00117 -0.00060
Se4 -0.00083 -0.00104 -0.00414
Se5 0.00002 -0.00003 0.00087
Se6 -0.00022 -0.00015 0.00030
Se7 0.00189 -0.00278 0.00113
Se8 -0.00027 -0.00008 -0.00032
Se9 -0.00003 -0.00011 0.00066
Se10 0.00021 -0.00021 0.00049
Se11 -0.00009 -0.00246 0.00060
Se12 0.00002 0.00027 -0.00027
Se13 0.00008 -0.00027 -0.00132
Se14 0.00018 0.00014 0.00039
Se15 0.00045 0.00114 -0.00016
Se16 -0.00051 -0.00023 0.00263
Ba1 -0.00004 -0.00012 0.00014
Ba2 -0.00039 0.00009 -0.00092
Ba3 0.00070 0.00043 0.00014
Ba4 0.00014 -0.00086 -0.00043
Ba5 0.00009 -0.00134 0.00004
Ba6 0.00005 -0.00012 -0.00017
Ba7 -0.00041 -0.00016 -0.00041
Ba8 0.00018 -0.00057 0.00697
Ba9 -0.00076 0.00572 0.00133
Ba10 0.00039 0.00109 0.00008
Ba11 0.00005 0.00011 -0.00047
Ba12 0.00043 -0.00023 -0.00028
Ba13 -0.00161 -0.00515 -0.00661
Ba14 -0.00050 0.01293 -0.00634
Ba15 -0.00048 0.00089 -0.00118
Ba16 -0.00006 0.00012 -0.00086
Ba17 0.00040 0.00021 -0.00062
Ba18 0.00046 -0.00052 -0.00104
Ba19 0.00164 0.00124 0.00097
Ba20 -0.00078 -0.00127 0.00110

N2 moved by 0.00001 -0.01500 0.00000; energy -221689.057571
N1 -0.00182 0.01229 -0.00651
N2 -0.05543 0.09365 0.00814
N3 0.01591 -0.00649 -0.00344
N4 -0.00098 -0.00370 -0.00268
N5 0.00001 -0.00870 -0.00098
N6 -0.00127 -0.00615 0.00420
N7 0.01141 -0.00570 -0.00152
N8 -0.00550 0.01432 0.00508
V1 0.01167 -0.04179 0.00946
V2 -0.00250 0.00528 0.00151
V3 -0.00086 0.00809 -0.00336
V4 0.02969 -0.05411 -0.01413
Se1 -0.00010 -0.00009 -0.00073
Se2 -0.00011 -0.00013 0.00019
Se3 0.00051 -0.00100 0.00013
Se4 0.00072 0.00123 0.00363
Se5 0.00006 -0.00023 0.00039
Se6 -0.00005 0.00014 0.00042
Se7 -0.00158 0.00284 -0.00140
Se8 0.00026 0.00015 -0.00046
Se9 0.00017 0.00037 0.00037
Se10 0.00005 0.00016 0.00012
Se11 0.00046 0.00239 -0.00119
Se12 0.00022 0.00002 -0.00075
Se13 -0.00026 0.00054 0.00179
Se14 0.00005 -0.00015 0.00020
Se15 -0.00078 -0.00119 -0.00014
Se16 0.00063 0.00030 -0.00326
Ba1 0.00004 -0.00011 -0.00091
Ba2 -0.00016 -0.00032 0.00022
Ba3 -0.00112 -0.00118 0.00009
Ba4 -0.00161 0.00031 0.00027
Ba5 0.00007 0.00145 0.00071
Ba6 -0.00004 -0.00015 -0.00052
Ba7 -0.00016 0.00032 -0.00041
Ba8 0.00021 0.00004 -0.00657
Ba9 0.00101 -0.00626 -0.00178
Ba10 -0.00014 -0.00141 0.00013
Ba11 -0.00003 0.00014 0.00016
Ba12 0.00010 0.00027 -0.00077
Ba13 0.00201 0.00546 0.00612
Ba14 0.00035 -0.01122 0.00650
Ba15 0.00013 -0.00118 0.00155
Ba16 0.00004 0.00015 0.00033
Ba17 0.00009 -0.00028 -0.00012
Ba18 -0.00086 0.00097 0.00021
Ba19 -0.00104 -0.00082 -0.00016
Ba20 0.00052 0.00153 -0.00003

N2 moved by -0.00355 -0.00350 0.01415; energy -221689.057483
N1 -0.01489 0.00202 -0.00244
N2 0.10986 0.00037 -0.08331
N3 0.00268 0.00246 -0.00604
N4 -0.00437 -0.00232 -0.00031
N5 0.00622 -0.00094 -0.00426
N6 -0.00213 0.00372 -0.00774
N7 0.00312 0.00337 -0.00524
N8 -0.01092 -0.01289 -0.01662
V1 -0.02335 -0.01041 0.03623
V2 -0.00137 0.00106 0.00235
V3 0.00102 -0.00114 0.00610
V4 -0.05796 0.01332 0.05222
Se1 0.00045 0.00020 0.00120
Se2 0.00005 -0.00007 0.00118
Se3 -0.00006 -0.00035 -0.00303
Se4 0.00099 0.00027 0.00409
Se5 -0.00045 0.00034 0.00163
Se6 0.00001 0.00008 0.00139
Se7 0.00502 -0.00011 -0.00142
Se8 -0.00047 -0.00008 0.00009
Se9 -0.00038 -0.00050 0.00188
Se10 -0.00006 0.00002 0.00164
Se11 -0.00948 0.00322 0.00734
Se12 -0.00034 0.00040 -0.00042
Se13 0.00011 0.00005 0.00242
Se14 -0.00017 -0.00005 0.00180
Se15 -0.00047 -0.00106 0.00030
Se16 0.00056 0.00077 0.00070
Ba1 0.00002 -0.00005 -0.00233
Ba2 -0.00016 -0.00030 -0.00362
Ba3 0.00334 0.00214 -0.00037
Ba4 0.00527 0.00055 0.00089
Ba5 -0.00109 0.00065 0.00102
Ba6 -0.00001 -0.00007 -0.00158
Ba7 -0.00018 0.00026 -0.00149
Ba8 -0.00466 0.00605 0.00035
Ba9 -0.00616 0.00051 0.00831
Ba10 -0.00151 -0.00080 -0.00070
Ba11 0.00000 0.00006 -0.00109
Ba12 0.00013 0.00024 -0.00071
Ba13 -0.00269 -0.00550 0.00118
Ba14 -0.00485 -0.00399 0.01323
Ba15 0.00148 -0.00109 -0.00300
Ba16 0.00000 0.00009 -0.00157
Ba17 0.00021 -0.00028 -0.00130
Ba18 0.00143 -0.00128 0.00060
Ba19 0.00485 -0.00013 0.00193
Ba20 0.00133 0.00120 -0.00149

N2 moved by 0.00355 0.00350 -0.01415; energy -221689.057493
N1 0.01635 -0.00184 0.00045
N2 -0.10891 -0.00218 0.08270
N3 -0.00148 -0.00387 0.00541
N4 0.00516 0.00255 0.00028
N5 -0.00619 0.00142 0.00327
N6 0.00325 -0.00431 0.00864
N7 -0.00288 -0.00003 0.00564
N8 0.01020 0.01091 0.01602
V1 0.02119 0.00976 -0.03406
V2 -0.00107 -0.00099 -0.00154
V3 -0.00054 0.00010 -0.00570
V4 0.05760 -0.01165 -0.05080
Se1 -0.00054 -0.00049 -0.00064
Se2 -0.00037 0.00008 -0.00065
Se3 0.00023 0.00050 0.00255
Se4 -0.00108 -0.00005 -0.00457
Se5 0.00053 -0.00061 -0.00037
Se6 -0.00028 -0.00009 -0.00067
Se7 -0.00465 0.00023 0.00119
Se8 0.00046 0.00016 -0.00087
Se9 0.00052 0.00075 -0.00084
Se10 0.00033 -0.00007 -0.00104
Se11 0.00955 -0.00320 -0.00772
Se12 0.00058 -0.00012 -0.00060
Se13 -0.00029 0.00021 -0.00193
Se14 0.00040 0.00005 -0.00121
Se15 0.00012 0.00099 -0.00063
Se16 -0.00046 -0.00073 -0.00128
Ba1 -0.00002 -0.00018 0.00156
Ba2 -0.00039 0.00006 0.00288
Ba3 -0.00374 -0.00285 0.00062
Ba4 -0.00677 -0.00108 -0.00105
Ba5 0.00124 -0.00057 -0.00031
Ba6 0.00003 -0.00020 0.00089
Ba7 -0.00039 -0.00010 0.00068
Ba8 0.00502 -0.00651 0.00013
Ba9 0.00659 -0.00023 -0.00822
Ba10 0.00178 0.00049 0.00095
Ba11 0.00002 0.00020 0.00078
Ba12 0.00039 -0.00019 -0.00033
Ba13 0.00310 0.00576 -0.00160
Ba14 0.00474 0.00547 -0.01295
Ba15 -0.00186 0.00082 0.00342
Ba16 -0.00003 0.00018 0.00103
Ba17 0.00029 0.00020 0.00055
Ba18 -0.00184 0.00170 -0.00140
Ba19 -0.00430 0.00051 -0.00114
Ba20 -0.00159 -0.00095 0.00254

N3 moved by 0.01500 0.00000 -0.00001; energy -221689.057746
N1 -0.00565 0.00606 -0.00051
N2 0.00466 -0.01522 -0.00093
N3 -0.07063 -0.00095 0.00759
N4 -0.00757 -0.00482 0.00383
N5 0.00004 0.01406 -0.00223
N6 0.00895 -0.00344 0.00219
N7 0.00064 0.00119 0.00006
N8 0.00728 0.00216 0.00102
V1 0.03538 -0.01007 -0.00620
V2 0.03775 0.01071 -0.00216
V3 -0.00327 -0.00057 -0.00084
V4 -0.00655 -0.00020 0.00082
Se1 -0.00039 -0.00012 0.00034
Se2 -0.00004 -0.00009 0.00042
Se3 -0.00256 -0.00442 0.00257
Se4 0.00007 0.00015 0.00017
Se5 0.00032 -0.00008 0.00087
Se6 -0.00004 0.00007 0.00045
Se7 -0.00135 0.00323 0.00406
Se8 0.00003 0.00017 -0.00030
Se9 0.00020 0.00003 0.00095
Se10 -0.00001 0.00004 0.00030
Se11 0.00114 -0.00022 -0.00032
Se12 0.00019 0.00049 -0.00382
Se13 -0.00049 0.00008 -0.00140
Se14 -0.00006 -0.00008 0.00036
Se15 0.00100 0.00074 -0.00052
Se16 -0.00044 -0.00003 0.00194
Ba1 -0.00002 -0.00011 -0.00059
Ba2 -0.00042 0.00008 -0.00023
Ba3 -0.00555 -0.00095 -0.00449
Ba4 0.00139 0.00243 -0.00400
Ba5 -0.00095 0.00009 0.00004
Ba6 0.00002 -0.00013 -0.00017
Ba7 -0.00045 -0.00014 -0.00018
Ba8 0.00406 0.00026 0.00389
Ba9 0.00153 -0.00027 -0.00219
Ba10 -0.00088 -0.00023 -0.00025
Ba11 0.00003 0.00013 0.00030
Ba12 0.00044 -0.00031 -0.00113
Ba13 0.00180 -0.00022 0.00076
Ba14 0.00001 0.00067 -0.00015
Ba15 0.00100 -0.00042 0.00065
Ba16 -0.00003 0.00013 -0.00078
Ba17 0.00041 0.00029 -0.00113
Ba18 -0.00158 -0.00012 -0.00014
Ba19 -0.00036 -0.00058 0.00082
Ba20 0.00106 0.00055 0.00037

N3 moved by -0.01500 0.00000 0.00001; energy -221689.057726
N1 0.00646 -0.00617 -0.00101
N2 -0.00407 0.01496 -0.00006
N3 0.07209 0.00088 -0.00758
N4 0.00833 0.00493 -0.00393
N5 0.00006 -0.01385 0.00122
N6 -0.00782 0.00266 -0.00125
N7 -0.00053 0.00225 0.00033
N8 -0.00802 -0.00379 -0.00146
V1 -0.03739 0.00769 0.00799
V2 -0.04021 -0.01013 0.00296
V3 0.00373 -0.00051 0.00116
V4 0.00721 0.00102 0.00095
Se1 0.00031 -0.00017 0.00024
Se2 -0.00028 0.00009 0.00011
Se3 0.00269 0.00457 -0.00300
Se4 -0.00014 0.00006 -0.00061
Se5 -0.00024 -0.00019 0.00039
Se6 -0.00023 -0.00008 0.00028
Se7 0.00166 -0.00314 -0.00431
Se8 -0.00004 -0.00010 -0.00046
Se9 -0.00006 0.00023 0.00011
Se10 0.00027 -0.00008 0.00032
Se11 -0.00083 0.00021 -0.00022
Se12 0.00003 -0.00019 0.00272
Se13 0.00031 0.00019 0.00187
Se14 0.00028 0.00007 0.00023
Se15 -0.00132 -0.00079 0.00022
Se16 0.00058 0.00009 -0.00256
Ba1 0.00003 -0.00012 -0.00020
Ba2 -0.00013 -0.00031 -0.00050
Ba3 0.00512 0.00020 0.00464
Ba4 -0.00199 -0.00304 0.00343
Ba5 0.00108 0.00004 0.00072
Ba6 -0.00001 -0.00014 -0.00053
Ba7 -0.00012 0.00029 -0.00064
Ba8 -0.00385 -0.00057 -0.00346
Ba9 -0.00191 0.00061 0.00196
Ba10 0.00112 -0.00012 0.00050
Ba11 -0.00001 0.00012 -0.00060
Ba12 0.00008 0.00035 0.00008
Ba13 -0.00141 0.00047 -0.00124
Ba14 -0.00041 0.00018 0.00105
Ba15 -0.00134 0.00009 -0.00038
Ba16 0.00001 0.00013 0.00024
Ba17 0.00008 -0.00036 0.00039
Ba18 0.00119 0.00056 -0.00068
Ba19 0.00106 0.00105 0.00001
Ba20 -0.00129 -0.00024 0.00067

N3 moved by -0.00001 0.01500 0.00000; energy -221689.055949
N1 0.00178 0.01146 -0.01550
N2 -0.00862 0.00554 0.00318
N3 0.00114 -0.31380 0.00564
N4 -0.00960 0.01641 0.01541
N5 0.01661 0.01258 0.00330
N6 0.00059 -0.00145 0.00056
N7 0.00040 0.00558 0.00058
N8 -0.00186 -0.00529 -0.00188
V1 -0.00522 0.19368 0.01203
V2 0.00272 0.06385 -0.01683
V3 -0.00395 -0.00417 0.00083
V4 0.00675 0.00014 -0.00189
Se1 -0.00017 0.00004 0.00007
Se2 -0.00013 0.00007 0.00043
Se3 -0.00044 0.00355 -0.00466
Se4 -0.00013 0.00087 0.00017
Se5 0.00009 0.00008 0.00058
Se6 -0.00012 -0.00006 0.00041
Se7 -0.00207 0.00496 0.00220
Se8 0.00033 0.00140 -0.00063
Se9 0.00016 -0.00007 0.00069
Se10 0.00018 0.00004 -0.00035
Se11 0.00047 0.00028 0.00063
Se12 0.00037 -0.00094 -0.00013
Se13 0.00001 0.00006 0.00071
Se14 0.00003 0.00008 0.00106
Se15 0.00032 -0.00057 -0.00173
Se16 -0.00026 -0.00101 0.00004
Ba1 -0.00001 -0.00023 -0.00051
Ba2 -0.00025 -0.00026 -0.00084
Ba3 -0.00232 0.00183 -0.00219
Ba4 -0.00125 0.01075 0.00275
Ba5 0.00001 -0.00018 -0.00052
Ba6 0.00002 -0.00025 -0.00040
Ba7 -0.00021 0.00020 0.00007
Ba8 0.00150 0.00658 -0.00241
Ba9 0.00196 0.01004 -0.00095
Ba10 -0.00014 -0.00004 0.00038
Ba11 0.00002 0.00023 -0.00021
Ba12 0.00027 0.00018 -0.00002
Ba13 0.00098 -0.00221 0.00143
Ba14 0.00155 -0.00947 -0.00170
Ba15 0.00015 -0.00028 0.00608
Ba16 -0.00003 0.00024 -0.00038
Ba17 0.00014 -0.00012 -0.00104
Ba18 -0.00052 -0.00106 0.00019
Ba19 -0.00076 -0.00900 -0.00041
Ba20 -0.00041 -0.00035 -0.00415

N3 moved by 0.00001 -0.01500 0.00000; energy -221689.056110
N1 0.00482 -0.00576 0.00260
N2 0.00493 -0.00602 -0.00288
N3 0.00269 0.28395 -0.00609
N4 0.00888 -0.01472 -0.01372
N5 -0.01385 -0.01110 -0.00439
N6 0.00019 0.00163 -0.00017
N7 -0.00011 -0.00171 0.00001
N8 0.00032 0.00169 0.00084
V1 -0.00253 -0.16996 -0.00366
V2 -0.00507 -0.06585 0.01911
V3 0.00406 0.00253 -0.00004
V4 -0.00434 0.00171 0.00342
Se1 0.00014 -0.00020 0.00036
Se2 -0.00018 -0.00004 0.00002
Se3 -0.00018 -0.00336 0.00213
Se4 -0.00007 -0.00046 -0.00078
Se5 -0.00008 -0.00021 0.00054
Se6 -0.00015 0.00003 0.00005
Se7 0.00304 -0.00525 -0.00052
Se8 -0.00014 -0.00101 -0.00045
Se9 -0.00007 0.00015 0.00022
Se10 0.00008 -0.00011 0.00062
Se11 -0.00004 -0.00032 -0.00081
Se12 -0.00003 0.00093 -0.00077
Se13 -0.00016 0.00008 -0.00053
Se14 0.00019 -0.00006 -0.00050
Se15 -0.00050 0.00057 0.00144
Se16 0.00030 0.00081 -0.00047
Ba1 0.00004 -0.00001 -0.00009
Ba2 -0.00031 0.00002 0.00011
Ba3 0.00257 -0.00159 0.00250
Ba4 0.00070 -0.01060 -0.00353
Ba5 0.00007 0.00010 0.00116
Ba6 -0.00003 -0.00003 -0.00005
Ba7 -0.00038 -0.00005 -0.00068
Ba8 -0.00200 -0.00606 0.00348
Ba9 -0.00244 -0.00861 0.00113
Ba10 0.00030 -0.00010 0.00003
Ba11 -0.00003 0.00003 0.00003
Ba12 0.00024 -0.00013 -0.00044
Ba13 -0.00077 0.00156 -0.00175
Ba14 -0.00104 0.00827 0.00222
Ba15 -0.00025 0.00057 -0.00409
Ba16 0.00003 0.00004 -0.00006
Ba17 0.00039 0.00004 0.00014
Ba18 0.00032 0.00078 -0.00109
Ba19 0.00029 0.00749 0.00086
Ba20 0.00021 0.00033 0.00462

N3 moved by -0.00355 -0.00350 0.01415; energy -221689.057622
N1 0.00436 -0.01430 -0.01236
N2 -0.00241 0.00481 -0.00686
N3 0.02484 0.07461 -0.06694
N4 0.00717 0.00758 -0.01198
N5 0.00002 -0.00489 -0.00634
N6 -0.00345 0.00574 -0.00222
N7 0.00013 0.00169 -0.00131
N8 -0.00227 -0.00266 -0.00359
V1 -0.01475 -0.03840 0.04578
V2 -0.02099 -0.02534 0.04026
V3 0.00233 -0.00232 0.00351
V4 0.00314 0.00079 0.00308
Se1 -0.00028 -0.00028 0.00103
Se2 -0.00009 0.00022 0.00120
Se3 0.00275 -0.00845 0.00424
Se4 -0.00012 -0.00004 0.00005
Se5 0.00029 -0.00027 0.00155
Se6 -0.00008 -0.00021 0.00142
Se7 0.00184 0.00407 -0.00053
Se8 0.00007 -0.00029 0.00011
Se9 0.00025 0.00018 0.00100
Se10 0.00006 -0.00025 0.00124
Se11 -0.00074 0.00100 -0.00139
Se12 -0.00029 0.00022 0.00171
Se13 -0.00002 0.00022 0.00316
Se14 0.00010 0.00017 0.00099
Se15 -0.00131 -0.00139 -0.00112
Se16 0.00127 0.00021 0.00161
Ba1 0.00002 -0.00010 -0.00114
Ba2 -0.00005 -0.00027 -0.00083
Ba3 -0.00271 -0.00146 0.00168
Ba4 0.00060 -0.00452 0.00544
Ba5 0.00012 -0.00072 -0.00009
Ba6 0.00001 -0.00012 -0.00143
Ba7 -0.00002 0.00029 -0.00110
Ba8 0.00155 -0.00211 0.00178
Ba9 -0.00106 -0.00117 0.00642
Ba10 0.00021 0.00063 -0.00056
Ba11 -0.00003 0.00010 -0.00139
Ba12 0.00000 0.00017 -0.00234
Ba13 0.00193 0.00098 0.00000
Ba14 -0.00062 0.00216 0.00137
Ba15 -0.00017 0.00242 -0.00398
Ba16 0.00005 0.00012 -0.00152
Ba17 -0.00004 -0.00023 -0.00143
Ba18 -0.00185 0.00083 0.00049
Ba19 0.00036 0.00243 0.00163
Ba20 -0.00007 -0.00183 -0.00028

N3 moved by 0.00355 0.00350 -0.01415; energy -221689.057634
N1 -0.00325 0.01507 0.01020
N2 0.00285 -0.00550 0.00596
N3 -0.02355 -0.07653 0.06550
N4 -0.00641 -0.00734 0.01194
N5 0.00020 0.00531 0.00529
N6 0.00454 -0.00631 0.00305
N7 0.00001 0.00177 0.00170
N8 0.00149 0.00078 0.00305
V1 0.01258 0.03762 -0.04341
V2 0.01840 0.02557 -0.03939
V3 -0.00188 0.00114 -0.00307
V4 -0.00238 0.00022 -0.00130
Se1 0.00019 0.00000 -0.00046
Se2 -0.00023 -0.00021 -0.00067
Se3 -0.00256 0.00849 -0.00470
Se4 0.00004 0.00027 -0.00051
Se5 -0.00021 0.00001 -0.00029
Se6 -0.00019 0.00020 -0.00070
Se7 -0.00144 -0.00395 0.00043
Se8 -0.00007 0.00038 -0.00089
Se9 -0.00011 0.00006 0.00003
Se10 0.00021 0.00020 -0.00064
Se11 0.00106 -0.00099 0.00086
Se12 0.00055 0.00006 -0.00275
Se13 -0.00015 0.00003 -0.00268
Se14 0.00013 -0.00018 -0.00039
Se15 0.00098 0.00132 0.00081
Se16 -0.00118 -0.00016 -0.00220
Ba1 -0.00001 -0.00013 0.00035
Ba2 -0.00050 0.00003 0.00011
Ba3 0.00235 0.00079 -0.00144
Ba4 -0.00173 0.00403 -0.00573
Ba5 0.00002 0.00082 0.00082
Ba6 0.00000 -0.00015 0.00074
Ba7 -0.00055 -0.00013 0.00029
Ba8 -0.00160 0.00188 -0.00095
Ba9 0.00134 0.00154 -0.00644
Ba10 0.00002 -0.00095 0.00080
Ba11 0.00004 0.00015 0.00109
Ba12 0.00052 -0.00012 0.00132
Ba13 -0.00153 -0.00079 -0.00046
Ba14 0.00033 -0.00144 -0.00051
Ba15 -0.00015 -0.00275 0.00445
Ba16 -0.00007 0.00015 0.00098
Ba17 0.00053 0.00015 0.00067
Ba18 0.00145 -0.00044 -0.00130
Ba19 0.00021 -0.00212 -0.00083
Ba20 -0.00017 0.00213 0.00132

N4 moved by 0.01500 0.00000 -0.00001; energy -221689.057285
N1 -0.00983 -0.00612 0.00621
N2 0.00522 0.00112 -0.00391
N3 -0.00730 -0.00993 0.00252
N4 -0.13176 0.07234 0.10088
N5 0.02506 0.00202 -0.01620
N6 0.01340 -0.00155 0.00649
N7 0.00591 0.00193 0.00181
N8 0.00781 0.00346 0.00513
V1 0.00139 0.00472 -0.00447
V2 0.09795 -0.04964 -0.08539
V3 -0.00816 0.00076 -0.00457
V4 -0.00670 -0.00183 -0.00005
Se1 -0.00014 -0.00019 -0.00068
Se2 0.00022 0.00003 -0.00029
Se3 -0.00686 0.00177 -0.00115
Se4 0.00042 0.00005 0.00195
Se5 0.00006 0.00000 0.00014
Se6 0.00025 -0.00004 -0.00032
Se7 -0.00081 -0.00018 -0.00026
Se8 0.00069 -0.00183 -0.00479
Se9 0.00017 -0.00003 0.00003
Se10 -0.00028 -0.00007 -0.00025
Se11 0.00035 0.00009 -0.00060
Se12 0.00045 0.00111 -0.00292
Se13 -0.00020 0.00013 -0.00054
Se14 -0.00005 0.00015 -0.00021
Se15 0.00124 -0.00032 -0.00162
Se16 0.00019 -0.00024 0.00087
Ba1 -0.00006 -0.00013 -0.00036
Ba2 -0.00020 -0.00014 0.00029
Ba3 -0.00034 -0.00022 -0.00088
Ba4 -0.00316 -0.00946 -0.00357
Ba5 -0.00359 -0.00026 0.00093
Ba6 0.00003 -0.00016 0.00128
Ba7 -0.00018 0.00011 0.00057
Ba8 0.00068 0.00138 0.00189
Ba9 -0.00392 0.00415 -0.00185
Ba10 -0.00215 0.00016 0.00035
Ba11 0.00004 0.00014 0.00103
Ba12 0.00004 0.00014 0.00021
Ba13 0.00036 -0.00236 0.00306
Ba14 0.00423 -0.01027 -0.00139
Ba15 0.00189 -0.00035 -0.00091
Ba16 -0.00006 0.00014 -0.00007
Ba17 0.00020 -0.00010 0.00013
Ba18 -0.00117 0.00017 -0.00296
Ba19 0.01049 0.00095 -0.00139
Ba20 0.00814 -0.00156 0.00587

N4 moved by -0.01500 0.00000 0.00001; energy -221689.057270
N1 0.01084 0.00637 -0.00819
N2 -0.00479 -0.00166 0.00300
N3 0.00860 0.00869 -0.00329
N4 0.13336 -0.07405 -0.10543
N5 -0.02556 -0.00154 0.01569
N6 -0.01223 0.00104 -0.00568
N7 -0.00576 0.00151 -0.00140
N8 -0.00860 -0.00535 -0.00565
V1 -0.00357 -0.00552 0.00648
V2 -0.10133 0.05213 0.09032
V3 0.00871 -0.00193 0.00499
V4 0.00746 0.00282 0.00180
Se1 0.00006 -0.00010 0.00126
Se2 -0.00054 -0.00002 0.00083
Se3 0.00704 -0.00167 0.00076
Se4 -0.00049 0.00018 -0.00240
Se5 0.00002 -0.00026 0.00113
Se6 -0.00051 0.00003 0.00105
Se7 0.00113 0.00028 0.00007
Se8 -0.00072 0.00191 0.00398
Se9 -0.00003 0.00028 0.00102
Se10 0.00054 0.00002 0.00087
Se11 -0.00003 -0.00010 0.00009
Se12 -0.00022 -0.00084 0.00187
Se13 0.00002 0.00013 0.00100
Se14 0.00027 -0.00016 0.00084
Se15 -0.00155 0.00026 0.00133
Se16 -0.00006 0.00028 -0.00146
Ba1 0.00006 -0.00010 -0.00044
Ba2 -0.00035 -0.00009 -0.00103
Ba3 -0.00006 -0.00049 0.00107
Ba4 0.00188 0.00907 0.00343
Ba5 0.00369 0.00035 -0.00016
Ba6 -0.00002 -0.00011 -0.00197
Ba7 -0.00039 0.00004 -0.00139
Ba8 -0.00035 -0.00171 -0.00166
Ba9 0.00432 -0.00380 0.00195
Ba10 0.00237 -0.00047 -0.00010
Ba11 -0.00003 0.00011 -0.00134
Ba12 0.00049 -0.00010 -0.00125
Ba13 0.00003 0.00257 -0.00350
Ba14 -0.00499 0.01084 0.00229
Ba15 -0.00221 0.00005 0.00130
Ba16 0.00003 0.00013 -0.00049
Ba17 0.00030 0.00003 -0.00089
Ba18 0.00077 0.00026 0.00211
Ba19 -0.00937 -0.00110 0.00226
Ba20 -0.00829 0.00184 -0.00497

N4 moved by -0.00001 0.01500 0.00000; energy -221689.057415
N1 0.00776 0.01773 -0.01148
N2 0.00001 0.00353 -0.00213
N3 -0.00433 0.01516 0.01038
N4 0.07453 -0.11435 -0.09357
N5 -0.02122 -0.01741 -0.00326
N6 0.00030 -0.00374 -0.00042
N7 -0.00481 0.00018 -0.00262
N8 0.00033 0.00311 0.00077
V1 -0.00427 -0.01486 0.01044
V2 -0.03544 0.10024 0.08779
V3 0.00180 0.00128 -0.00231
V4 0.00026 -0.00080 0.00067
Se1 0.00006 -0.00018 0.00095
Se2 -0.00019 -0.00037 0.00074
Se3 0.00187 -0.00287 0.00053
Se4 0.00039 0.00041 0.00186
Se5 0.00000 -0.00024 0.00112
Se6 -0.00017 0.00037 0.00106
Se7 0.00070 0.00096 -0.00066
Se8 -0.00138 0.00076 0.00386
Se9 -0.00008 0.00026 0.00117
Se10 0.00016 0.00035 0.00091
Se11 -0.00003 0.00000 0.00012
Se12 0.00034 0.00039 -0.00238
Se13 0.00006 0.00022 0.00107
Se14 0.00027 -0.00016 0.00063
Se15 -0.00130 0.00038 0.00150
Se16 -0.00006 0.00016 -0.00125
Ba1 0.00005 -0.00010 -0.00147
Ba2 -0.00026 -0.00004 -0.00100
Ba3 0.00009 -0.00102 -0.00049
Ba4 -0.00794 0.00042 -0.00067
Ba5 0.00051 0.00210 0.00098
Ba6 -0.00006 -0.00012 -0.00192
Ba7 -0.00030 0.00003 -0.00142
Ba8 -0.00029 -0.00174 -0.00137
Ba9 0.00225 -0.00287 0.00172
Ba10 0.00052 -0.00225 -0.00017
Ba11 -0.00004 0.00009 -0.00026
Ba12 0.00027 -0.00014 -0.00131
Ba13 -0.00150 0.00212 -0.00011
Ba14 -0.00752 -0.00011 0.00337
Ba15 -0.00038 -0.00294 0.00020
Ba16 0.00004 0.00011 -0.00048
Ba17 0.00022 0.00005 -0.00060
Ba18 0.00108 0.00081 0.00140
Ba19 -0.00018 0.00736 0.00300
Ba20 -0.00215 0.00781 -0.00482

N4 moved by 0.00001 -0.01500 0.00000; energy -221689.057413
N1 -0.00674 -0.01762 0.00954
N2 0.00037 -0.00407 0.00124
N3 0.00541 -0.01609 -0.01072
N4 -0.07205 0.11440 0.08966
N5 0.02052 0.01758 0.00209
N6 0.00073 0.00319 0.00125
N7 0.00498 0.00332 0.00304
N8 -0.00109 -0.00498 -0.00127
V1 0.00209 0.01400 -0.00850
V2 0.03132 -0.09937 -0.08323
V3 -0.00110 -0.00247 0.00276
V4 0.00053 0.00179 0.00107
Se1 -0.00015 -0.00010 -0.00038
Se2 -0.00012 0.00037 -0.00021
Se3 -0.00168 0.00302 -0.00093
Se4 -0.00047 -0.00017 -0.00233
Se5 0.00009 -0.00002 0.00015
Se6 -0.00010 -0.00038 -0.00033
Se7 -0.00037 -0.00086 0.00050
Se8 0.00137 -0.00066 -0.00467
Se9 0.00023 -0.00001 -0.00013
Se10 0.00010 -0.00040 -0.00031
Se11 0.00035 0.00000 -0.00064
Se12 -0.00011 -0.00012 0.00134
Se13 -0.00025 0.00004 -0.00061
Se14 -0.00004 0.00016 -0.00002
Se15 0.00101 -0.00044 -0.00183
Se16 0.00018 -0.00012 0.00066
Ba1 -0.00005 -0.00013 0.00068
Ba2 -0.00029 -0.00019 0.00027
Ba3 -0.00052 0.00033 0.00069
Ba4 0.00659 -0.00062 0.00053
Ba5 -0.00038 -0.00201 -0.00025
Ba6 0.00007 -0.00016 0.00124
Ba7 -0.00028 0.00013 0.00062
Ba8 0.00066 0.00146 0.00162
Ba9 -0.00184 0.00330 -0.00165
Ba10 -0.00030 0.00194 0.00042
Ba11 0.00006 0.00016 -0.00005
Ba12 0.00026 0.00018 0.00027
Ba13 0.00194 -0.00196 -0.00033
Ba14 0.00705 0.00052 -0.00256
Ba15 0.00005 0.00267 0.00022
Ba16 -0.00007 0.00016 -0.00006
Ba17 0.00027 -0.00013 -0.00016
Ba18 -0.00152 -0.00040 -0.00223
Ba19 0.00133 -0.00766 -0.00216
Ba20 0.00192 -0.00761 0.00573

N4 moved by -0.00355 -0.00350 0.01415; energy -221689.056819
N1 0.00721 0.00710 -0.01428
N2 -0.00355 0.00104 0.00042
N3 0.00743 0.01182 -0.01122
N4 0.11509 -0.08053 -0.19728
N5 -0.03668 -0.00727 -0.00475
N6 -0.00815 0.00332 -0.00955
N7 -0.00224 0.00155 -0.00045
N8 -0.00695 -0.00630 -0.00465
V1 -0.00430 -0.00608 0.00721
V2 -0.08707 0.07696 0.17614
V3 0.00648 -0.00443 0.00470
V4 0.00539 0.00281 0.00055
Se1 -0.00029 -0.00049 0.00319
Se2 -0.00037 0.00000 0.00202
Se3 0.00247 0.00202 0.00690
Se4 0.00242 0.00296 -0.00163
Se5 0.00024 -0.00050 0.00323
Se6 -0.00037 0.00004 0.00297
Se7 0.00081 -0.00071 0.00175
Se8 -0.00362 0.00457 0.00104
Se9 0.00033 0.00055 0.00299
Se10 0.00035 0.00003 0.00202
Se11 0.00009 -0.00010 0.00158
Se12 -0.00307 -0.00353 0.00048
Se13 -0.00037 0.00050 0.00283
Se14 0.00011 0.00018 0.00813
Se15 -0.00117 0.00043 0.00272
Se16 0.00314 -0.00297 -0.00151
Ba1 -0.00052 -0.00068 -0.00261
Ba2 -0.00032 -0.00012 -0.00346
Ba3 -0.00089 -0.00136 0.00023
Ba4 0.00442 0.00595 0.01013
Ba5 0.00246 0.00028 0.00242
Ba6 0.00059 -0.00075 -0.00334
Ba7 -0.00036 0.00006 -0.00320
Ba8 0.00049 -0.00243 -0.00204
Ba9 0.00092 -0.00186 0.00547
Ba10 0.00133 -0.00028 0.00076
Ba11 0.00055 0.00071 -0.00303
Ba12 0.00036 -0.00009 -0.00419
Ba13 0.00159 0.00402 -0.00506
Ba14 -0.00332 0.00281 0.01278
Ba15 -0.00126 0.00007 0.00356
Ba16 -0.00057 0.00075 -0.00250
Ba17 0.00027 0.00002 -0.00274
Ba18 -0.00115 0.00165 -0.00163
Ba19 0.00520 -0.01063 0.01144
Ba20 -0.00317 -0.00108 0.00157

N4 moved by 0.00355 0.00350 -0.01415; energy -221689.056851
N1 -0.00603 -0.00670 0.01219
N2 0.00392 -0.00152 -0.00134
N3 -0.00592 -0.01291 0.01032
N4 -0.10800 0.07349 0.19113
N5 0.03546 0.00724 0.00357
N6 0.00912 -0.00386 0.01039
N7 0.00234 0.00192 0.00078
N8 0.00609 0.00442 0.00409
V1 0.00201 0.00528 -0.00508
V2 0.07912 -0.06965 -0.16767
V3 -0.00573 0.00325 -0.00416
V4 -0.00458 -0.00181 0.00122
Se1 0.00020 0.00021 -0.00264
Se2 0.00005 0.00000 -0.00150
Se3 -0.00230 -0.00187 -0.00726
Se4 -0.00253 -0.00277 0.00123
Se5 -0.00016 0.00024 -0.00198
Se6 0.00010 -0.00005 -0.00226
Se7 -0.00047 0.00081 -0.00194
Se8 0.00364 -0.00452 -0.00177
Se9 -0.00019 -0.00030 -0.00197
Se10 -0.00009 -0.00007 -0.00143
Se11 0.00024 0.00010 -0.00212
Se12 0.00334 0.00385 -0.00149
Se13 0.00020 -0.00024 -0.00240
Se14 0.00012 -0.00020 -0.00761
Se15 0.00088 -0.00050 -0.00305
Se16 -0.00307 0.00305 0.00094
Ba1 0.00053 0.00046 0.00184
Ba2 -0.00023 -0.00011 0.00276
Ba3 0.00047 0.00065 0.00000
Ba4 -0.00579 -0.00635 -0.01033
Ba5 -0.00234 -0.00016 -0.00171
Ba6 -0.00059 0.00049 0.00267
Ba7 -0.00021 0.00010 0.00242
Ba8 -0.00014 0.00212 0.00230
Ba9 -0.00051 0.00226 -0.00544
Ba10 -0.00109 -0.00006 -0.00054
Ba11 -0.00055 -0.00047 0.00274
Ba12 0.00016 0.00013 0.00316
Ba13 -0.00116 -0.00382 0.00463
Ba14 0.00291 -0.00218 -0.01191
Ba15 0.00092 -0.00039 -0.00317
Ba16 0.00056 -0.00050 0.00198
Ba17 0.00023 -0.00009 0.00201
Ba18 0.00073 -0.00123 0.00086
Ba19 -0.00446 0.01081 -0.01074
Ba20 0.00277 0.00152 -0.00166

N5 moved by 0.01500 0.00000 -0.00001; energy -221689.055691
N1 0.00668 0.00595 -0.01197
N2 -0.01254 -0.00021 0.00295
N3 0.00037 0.01490 0.00342
N4 0.02628 -0.02188 -0.03854
N5 -0.34608 -0.08109 0.01770
N6 0.01552 -0.00952 0.01383
N7 0.00705 0.00828 -0.00023
N8 0.00543 -0.00003 0.00086
V1 -0.00526 -0.00773 0.00621
V2 0.20911 0.06454 0.00639
V3 0.07433 0.01514 -0.00090
V4 0.00260 0.00045 0.00134
Se1 -0.00071 -0.00028 -0.00037
Se2 -0.00004 0.00010 0.00045
Se3 0.00515 0.00222 0.00937
Se4 -0.00139 0.00022 -0.00131
Se5 0.00076 -0.00017 -0.00049
Se6 -0.00004 -0.00014 0.00032
Se7 0.00095 -0.00009 0.00282
Se8 0.00208 -0.00013 -0.00147
Se9 0.00106 0.00007 -0.00004
Se10 0.00008 -0.00018 -0.00089
Se11 0.00038 -0.00014 -0.00230
Se12 0.00185 0.00022 -0.00055
Se13 -0.00086 0.00022 -0.00009
Se14 0.00003 0.00011 -0.00147
Se15 0.00509 -0.00237 -0.01249
Se16 -0.00212 0.00041 0.00143
Ba1 0.00009 -0.00009 0.00028
Ba2 -0.00019 -0.00026 0.00100
Ba3 -0.00502 -0.00004 0.00093
Ba4 -0.01307 -0.00159 -0.00094
Ba5 -0.00074 -0.00101 -0.00504
Ba6 -0.00010 -0.00011 0.00045
Ba7 -0.00005 0.00018 0.00232
Ba8 0.00633 -0.00074 -0.00050
Ba9 0.01161 0.00454 0.00213
Ba10 -0.00046 0.00062 -0.00072
Ba11 -0.00008 0.00010 0.00037
Ba12 0.00015 0.00013 -0.00257
Ba13 0.01233 0.00243 0.00005
Ba14 0.01444 0.00394 -0.00181
Ba15 0.00037 0.00079 0.00305
Ba16 0.00008 0.00010 0.00006
Ba17 0.00014 -0.00018 -0.00074
Ba18 -0.00671 0.00050 0.00217
Ba19 -0.01601 0.00314 -0.00374
Ba20 0.00111 -0.00129 0.00931

N5 moved by -0.01500 0.00000 0.00001; energy -221689.055749
N1 -0.00558 -0.00553 0.00961
N2 0.01285 -0.00025 -0.00385
N3 0.00039 -0.01572 -0.00398
N4 -0.02430 0.01977 0.03553
N5 0.33447 0.07702 -0.01665
N6 -0.01479 0.00939 -0.01372
N7 -0.00689 -0.00563 0.00053
N8 -0.00611 -0.00190 -0.00137
V1 0.00284 0.00693 -0.00400
V2 -0.19382 -0.05673 -0.00499
V3 -0.08029 -0.01782 0.00174
V4 -0.00194 0.00083 0.00045
Se1 0.00060 -0.00001 0.00083
Se2 -0.00026 -0.00009 0.00004
Se3 -0.00516 -0.00210 -0.00946
Se4 0.00131 -0.00005 0.00098
Se5 -0.00066 -0.00009 0.00173
Se6 -0.00022 0.00013 0.00038
Se7 -0.00064 0.00020 -0.00290
Se8 -0.00203 0.00018 0.00060
Se9 -0.00090 0.00017 0.00105
Se10 0.00018 0.00013 0.00144
Se11 0.00001 0.00012 0.00177
Se12 -0.00157 0.00009 -0.00054
Se13 0.00066 0.00004 0.00050
Se14 0.00018 -0.00012 0.00199
Se15 -0.00518 0.00228 0.01220
Se16 0.00217 -0.00034 -0.00197
Ba1 -0.00008 -0.00014 -0.00104
Ba2 -0.00036 0.00002 -0.00168
Ba3 0.00453 -0.00062 -0.00078
Ba4 0.01137 0.00084 0.00077
Ba5 0.00077 0.00111 0.00582
Ba6 0.00011 -0.00016 -0.00106
Ba7 -0.00053 -0.00002 -0.00302
Ba8 -0.00584 0.00068 0.00091
Ba9 -0.01127 -0.00402 -0.00219
Ba10 0.00064 -0.00094 0.00095
Ba11 0.00009 0.00015 -0.00062
Ba12 0.00038 -0.00008 0.00154
Ba13 -0.01189 -0.00250 -0.00027
Ba14 -0.01424 -0.00327 0.00249
Ba15 -0.00064 -0.00107 -0.00258
Ba16 -0.00010 0.00016 -0.00057
Ba17 0.00037 0.00010 0.00000
Ba18 0.00619 -0.00010 -0.00305
Ba19 0.01638 -0.00253 0.00447
Ba20 -0.00122 0.00152 -0.00799

N5 moved by -0.00001 0.01500 0.00000; energy -221689.057554
N1 -0.00057 0.00826 -0.00774
N2 -0.00125 0.00864 0.00015
N3 0.01473 0.01134 0.00069
N4 0.00203 -0.01738 -0.01162
N5 -0.07900 -0.09592 -0.00281
N6 0.00000 -0.01056 0.00642
N7 0.01306 0.00172 -0.00054
N8 -0.00043 0.00247 0.00242
V1 -0.00391 -0.01162 0.00435
V2 0.04872 0.05881 0.00984
V3 0.00959 0.03738 -0.00842
V4 -0.00143 -0.00287 0.00079
Se1 -0.00027 -0.00063 -0.00209
Se2 -0.00013 -0.00018 0.00039
Se3 0.00072 -0.00179 0.00226
Se4 0.00046 -0.00070 0.00402
Se5 0.00006 -0.00036 0.00052
Se6 -0.00013 0.00010 0.00030
Se7 -0.00064 0.00134 0.00087
Se8 0.00059 0.00001 -0.00077
Se9 0.00022 0.00026 0.00070
Se10 0.00011 0.00008 0.00016
Se11 0.00094 0.00118 -0.00048
Se12 0.00047 0.00012 -0.00084
Se13 -0.00021 0.00019 0.00080
Se14 0.00012 -0.00023 -0.00021
Se15 -0.00332 -0.00430 0.00230
Se16 0.00030 -0.00043 -0.00305
Ba1 0.00008 -0.00015 -0.00104
Ba2 -0.00047 -0.00036 -0.00004
Ba3 -0.00102 -0.00090 -0.00005
Ba4 -0.00346 -0.00029 0.00024
Ba5 -0.00023 0.00131 -0.00064
Ba6 -0.00008 -0.00014 -0.00028
Ba7 -0.00055 0.00040 -0.00055
Ba8 0.00073 -0.00555 -0.00695
Ba9 0.00159 0.00575 -0.00291
Ba10 -0.00010 -0.00140 0.00047
Ba11 -0.00007 0.00012 0.00035
Ba12 0.00054 0.00029 -0.00128
Ba13 0.00258 0.00249 0.00331
Ba14 0.00273 0.01183 0.00807
Ba15 0.00050 -0.00138 0.00052
Ba16 0.00007 0.00014 0.00033
Ba17 0.00048 -0.00037 -0.00041
Ba18 -0.00158 0.00113 0.00036
Ba19 -0.00276 0.00086 -0.00056
Ba20 0.00018 0.00139 0.00265

N5 moved by 0.00001 -0.01500 0.00000; energy -221689.057543
N1 0.00163 -0.00813 0.00590
N2 0.00170 -0.00919 -0.00101
N3 -0.01318 -0.01242 -0.00139
N4 -0.00149 0.01758 0.01150
N5 0.07843 0.09706 0.00251
N6 0.00101 0.00996 -0.00564
N7 -0.01324 0.00155 0.00093
N8 -0.00043 -0.00432 -0.00294
V1 0.00177 0.01073 -0.00243
V2 -0.05059 -0.05901 -0.00869
V3 -0.00870 -0.03830 0.00899
V4 0.00225 0.00393 0.00098
Se1 0.00019 0.00035 0.00269
Se2 -0.00019 0.00018 0.00014
Se3 -0.00061 0.00190 -0.00280
Se4 -0.00055 0.00094 -0.00454
Se5 0.00002 0.00010 0.00074
Se6 -0.00014 -0.00011 0.00042
Se7 0.00098 -0.00124 -0.00108
Se8 -0.00061 0.00007 0.00000
Se9 -0.00009 -0.00002 0.00033
Se10 0.00016 -0.00013 0.00045
Se11 -0.00063 -0.00120 -0.00004
Se12 -0.00024 0.00016 -0.00019
Se13 0.00004 0.00007 -0.00034
Se14 0.00011 0.00022 0.00080
Se15 0.00304 0.00421 -0.00267
Se16 -0.00017 0.00046 0.00242
Ba1 -0.00008 -0.00008 0.00027
Ba2 -0.00008 0.00013 -0.00069
Ba3 0.00063 0.00023 0.00024
Ba4 0.00203 -0.00018 -0.00038
Ba5 0.00039 -0.00121 0.00137
Ba6 0.00010 -0.00013 -0.00041
Ba7 -0.00002 -0.00025 -0.00025
Ba8 -0.00043 0.00529 0.00716
Ba9 -0.00140 -0.00467 0.00258
Ba10 0.00036 0.00108 -0.00022
Ba11 0.00009 0.00013 -0.00066
Ba12 -0.00002 -0.00025 0.00027
Ba13 -0.00220 -0.00253 -0.00352
Ba14 -0.00301 -0.01203 -0.00795
Ba15 -0.00087 0.00109 -0.00013
Ba16 -0.00010 0.00013 -0.00086
Ba17 0.00001 0.00031 -0.00034
Ba18 0.00120 -0.00073 -0.00117
Ba19 0.00342 -0.00054 0.00136
Ba20 -0.00043 -0.00111 -0.00168

N5 moved by -0.00355 -0.00350 0.01415; energy -221689.057451
N1 -0.00322 0.00020 0.00085
N2 0.00289 -0.00188 -0.00523
N3 -0.00431 -0.00335 -0.00670
N4 -0.02088 0.00658 0.00295
N5 0.11444 0.03901 -0.07718
N6 0.00551 0.00724 -0.01144
N7 -0.00544 0.00059 -0.00506
N8 0.00017 -0.00218 -0.00332
V1 0.00110 0.00140 0.00224
V2 -0.06717 -0.02510 0.04038
V3 -0.01523 -0.02164 0.03484
V4 -0.00049 0.00238 0.00191
Se1 0.00024 -0.00009 0.00370
Se2 -0.00005 -0.00006 0.00123
Se3 0.00562 0.00138 -0.00258
Se4 0.00054 0.00045 0.00149
Se5 -0.00025 -0.00051 0.00174
Se6 -0.00001 0.00008 0.00159
Se7 0.00102 -0.00124 -0.00258
Se8 -0.00064 0.00012 0.00060
Se9 -0.00030 0.00061 0.00170
Se10 -0.00006 0.00005 0.00181
Se11 -0.00103 -0.00113 -0.00085
Se12 -0.00041 0.00011 0.00026
Se13 0.00009 0.00035 0.00110
Se14 -0.00003 0.00000 0.00189
Se15 -0.01210 0.00260 0.00822
Se16 0.00039 -0.00045 0.00169
Ba1 -0.00003 -0.00013 -0.00188
Ba2 -0.00010 0.00013 -0.00143
Ba3 0.00125 -0.00242 0.00165
Ba4 0.00278 0.00040 0.00107
Ba5 -0.00098 0.00007 0.00054
Ba6 0.00005 -0.00016 -0.00157
Ba7 -0.00022 -0.00020 -0.00326
Ba8 -0.00157 -0.00580 0.00019
Ba9 -0.00237 -0.00091 0.00694
Ba10 -0.00033 -0.00011 -0.00065
Ba11 0.00005 0.00016 -0.00165
Ba12 0.00012 -0.00029 -0.00151
Ba13 -0.00280 0.00291 0.00204
Ba14 -0.00518 -0.00041 0.01060
Ba15 0.00029 -0.00044 -0.00155
Ba16 -0.00005 0.00013 -0.00181
Ba17 -0.00002 0.00026 -0.00088
Ba18 0.00183 0.00238 -0.00015
Ba19 0.00572 -0.00156 0.00242
Ba20 0.00122 0.00051 -0.00441

N5 moved by 0.00355 0.00350 -0.01415; energy -221689.057472
N1 0.00425 -0.00001 -0.00275
N2 -0.00242 0.00137 0.00429
N3 0.00547 0.00223 0.00619
N4 0.02201 -0.00640 -0.00288
N5 -0.11583 -0.03852 0.07495
N6 -0.00453 -0.00778 0.01223
N7 0.00554 0.00268 0.00538
N8 -0.00099 0.00033 0.00279
V1 -0.00331 -0.00228 -0.00027
V2 0.06602 0.02506 -0.03911
V3 0.01594 0.02066 -0.03448
V4 0.00125 -0.00134 -0.00011
Se1 -0.00033 -0.00019 -0.00308
Se2 -0.00027 0.00006 -0.00069
Se3 -0.00542 -0.00119 0.00219
Se4 -0.00062 -0.00023 -0.00192
Se5 0.00034 0.00024 -0.00047
Se6 -0.00026 -0.00009 -0.00085
Se7 -0.00067 0.00131 0.00234
Se8 0.00063 -0.00004 -0.00138
Se9 0.00044 -0.00036 -0.00064
Se10 0.00033 -0.00010 -0.00119
Se11 0.00133 0.00110 0.00032
Se12 0.00065 0.00017 -0.00128
Se13 -0.00027 -0.00008 -0.00064
Se14 0.00026 -0.00001 -0.00129
Se15 0.01161 -0.00258 -0.00844
Se16 -0.00028 0.00052 -0.00229
Ba1 0.00003 -0.00011 0.00108
Ba2 -0.00045 -0.00036 0.00069
Ba3 -0.00166 0.00171 -0.00143
Ba4 -0.00424 -0.00092 -0.00119
Ba5 0.00113 0.00003 0.00020
Ba6 -0.00003 -0.00011 0.00087
Ba7 -0.00035 0.00035 0.00243
Ba8 0.00191 0.00550 0.00011
Ba9 0.00266 0.00161 -0.00706
Ba10 0.00058 -0.00022 0.00088
Ba11 -0.00003 0.00009 0.00133
Ba12 0.00041 0.00032 0.00046
Ba13 0.00325 -0.00306 -0.00201
Ba14 0.00488 0.00098 -0.00982
Ba15 -0.00063 0.00013 0.00192
Ba16 0.00002 0.00014 0.00126
Ba17 0.00051 -0.00032 0.00012
Ba18 -0.00224 -0.00194 -0.00065
Ba19 -0.00511 0.00194 -0.00160
Ba20 -0.00149 -0.00023 0.00545

N6 moved by 0.01500 0.00000 -0.00001; energy -221689.057497
N1 0.00563 0.00030 -0.00324
N2 0.00812 0.00156 -0.00079
N3 0.00898 -0.00037 -0.00237
N4 0.01314 -0.00016 -0.00604
N5 0.01545 -0.00031 0.00866
N6 -0.10390 0.05638 -0.08630
N7 -0.01124 0.00702 -0.00127
N8 -0.01232 -0.01097 -0.00507
V1 -0.00439 0.00034 0.00438
V2 -0.01525 -0.00066 0.00743
V3 0.07789 -0.03947 0.08382
V4 0.00258 -0.00493 0.00071
Se1 0.00008 0.00011 0.00134
Se2 -0.00036 0.00011 0.00093
Se3 0.00075 0.00068 -0.00127
Se4 -0.00017 0.00001 -0.00124
Se5 0.00001 0.00020 0.00196
Se6 -0.00052 -0.00005 0.00107
Se7 0.00023 -0.00035 -0.00019
Se8 0.00041 0.00163 0.00154
Se9 -0.00010 -0.00008 0.00119
Se10 0.00062 -0.00004 0.00104
Se11 -0.00024 -0.00002 0.00258
Se12 0.00018 -0.00152 0.00414
Se13 0.00002 -0.00009 0.00095
Se14 0.00052 0.00003 0.00129
Se15 -0.00214 0.00221 -0.00153
Se16 0.00036 0.00013 -0.00219
Ba1 0.00002 -0.00006 -0.00082
Ba2 -0.00043 -0.00003 -0.00186
Ba3 0.00061 0.00190 0.00198
Ba4 0.00968 -0.00233 0.00280
Ba5 0.00879 -0.00132 -0.00641
Ba6 -0.00002 -0.00005 -0.00161
Ba7 -0.00051 0.00001 -0.00099
Ba8 -0.00061 0.00106 -0.00078
Ba9 0.00950 0.00214 -0.00134
Ba10 0.00223 0.00013 0.00048
Ba11 -0.00002 0.00003 -0.00201
Ba12 0.00042 -0.00008 -0.00089
Ba13 -0.00202 -0.00088 -0.00231
Ba14 -0.00536 0.00194 0.00270
Ba15 -0.00233 0.00039 0.00018
Ba16 0.00001 0.00008 -0.00061
Ba17 0.00040 0.00009 -0.00112
Ba18 0.00211 -0.00259 -0.00134
Ba19 -0.00311 -0.01164 0.00314
Ba20 -0.00373 -0.00042 -0.00068

N6 moved by -0.01500 0.00000 0.00001; energy -221689.057482
N1 -0.00462 -0.00005 0.00129
N2 -0.00790 -0.00205 -0.00002
N3 -0.00778 -0.00078 0.00178
N4 -0.01248 0.00026 0.00593
N5 -0.01486 0.00070 -0.00936
N6 0.10487 -0.05648 0.08352
N7 0.01109 -0.00561 0.00161
N8 0.01171 0.00922 0.00464
V1 0.00221 -0.00130 -0.00242
V2 0.01266 0.00069 -0.00664
V3 -0.07679 0.03834 -0.08034
V4 -0.00186 0.00640 0.00106
Se1 -0.00016 -0.00040 -0.00077
Se2 0.00005 -0.00011 -0.00039
Se3 -0.00059 -0.00052 0.00085
Se4 0.00007 0.00021 0.00078
Se5 0.00007 -0.00048 -0.00071
Se6 0.00026 0.00004 -0.00035
Se7 0.00010 0.00045 -0.00001
Se8 -0.00040 -0.00156 -0.00234
Se9 0.00024 0.00034 -0.00014
Se10 -0.00036 -0.00001 -0.00043
Se11 0.00058 -0.00002 -0.00319
Se12 0.00009 0.00180 -0.00521
Se13 -0.00020 0.00036 -0.00049
Se14 -0.00029 -0.00004 -0.00072
Se15 0.00180 -0.00226 0.00141
Se16 -0.00026 -0.00007 0.00159
Ba1 -0.00001 -0.00017 0.00003
Ba2 -0.00012 -0.00020 0.00116
Ba3 -0.00103 -0.00267 -0.00178
Ba4 -0.01185 0.00245 -0.00291
Ba5 -0.00874 0.00143 0.00707
Ba6 0.00003 -0.00023 0.00093
Ba7 -0.00006 0.00015 0.00016
Ba8 0.00095 -0.00144 0.00103
Ba9 -0.00866 -0.00153 0.00146
Ba10 -0.00200 -0.00046 -0.00026
Ba11 0.00004 0.00022 0.00171
Ba12 0.00010 0.00012 -0.00016
Ba13 0.00248 0.00118 0.00185
Ba14 0.00508 -0.00104 -0.00185
Ba15 0.00201 -0.00070 0.00022
Ba16 -0.00003 0.00019 0.00007
Ba17 0.00009 -0.00017 0.00037
Ba18 -0.00258 0.00309 0.00057
Ba19 0.00353 0.01207 -0.00237
Ba20 0.00354 0.00071 0.00178

N6 moved by -0.00001 0.01500 0.00000; energy -221689.057442
N1 0.00228 0.00652 -0.00189
N2 -0.00437 0.00557 0.00412
N3 -0.00243 -0.00215 0.00497
N4 -0.00092 -0.00339 0.00258
N5 -0.00936 -0.01003 0.00249
N6 0.05635 -0.11033 0.08382
N7 -0.00330 0.00328 -0.01531
N8 0.00714 0.01583 0.00754
V1 -0.00103 -0.00500 0.00162
V2 0.00271 0.00460 -0.00175
V3 -0.03101 0.09113 -0.07260
V4 -0.00229 -0.00317 -0.00206
Se1 -0.00013 -0.00024 -0.00070
Se2 -0.00002 -0.00026 -0.00037
Se3 0.00026 -0.00082 0.00002
Se4 -0.00014 0.00016 0.00072
Se5 0.00009 -0.00029 -0.00108
Se6 -0.00008 0.00034 -0.00054
Se7 0.00053 0.00078 0.00036
Se8 0.00036 0.00047 0.00171
Se9 0.00031 0.00014 -0.00017
Se10 0.00007 0.00042 -0.00059
Se11 0.00026 0.00060 -0.00203
Se12 -0.00139 0.00092 -0.00518
Se13 -0.00028 0.00019 -0.00033
Se14 0.00006 -0.00047 -0.00064
Se15 0.00047 -0.00700 -0.00170
Se16 0.00133 0.00023 -0.00340
Ba1 -0.00001 -0.00017 0.00006
Ba2 -0.00016 -0.00012 0.00094
Ba3 -0.00072 -0.00139 -0.00269
Ba4 -0.00443 0.01135 -0.00317
Ba5 -0.00107 0.00927 0.00435
Ba6 0.00002 -0.00019 -0.00015
Ba7 -0.00007 -0.00004 0.00079
Ba8 0.00078 -0.00055 -0.00097
Ba9 -0.00182 0.00370 -0.00524
Ba10 0.00005 -0.00332 0.00076
Ba11 0.00001 0.00017 0.00179
Ba12 0.00014 0.00005 0.00008
Ba13 0.00309 0.00052 0.00179
Ba14 0.00535 -0.00258 -0.00170
Ba15 0.00014 -0.00255 0.00024
Ba16 -0.00002 0.00018 0.00138
Ba17 0.00013 -0.00006 0.00028
Ba18 -0.00339 0.00081 0.00404
Ba19 -0.01354 -0.00569 -0.00227
Ba20 0.00009 0.00254 0.00015

N6 moved by 0.00001 -0.01500 0.00000; energy -221689.057453
N1 -0.00124 -0.00625 -0.00007
N2 0.00475 -0.00607 -0.00498
N3 0.00367 0.00093 -0.00552
N4 0.00168 0.00355 -0.00267
N5 0.00955 0.01050 -0.00360
N6 -0.05680 0.10927 -0.08648
N7 0.00346 -0.00120 0.01626
N8 -0.00787 -0.01753 -0.00800
V1 -0.00118 0.00406 0.00036
V2 -0.00518 -0.00453 0.00256
V3 0.03315 -0.09191 0.07583
V4 0.00298 0.00451 0.00382
Se1 0.00005 -0.00005 0.00128
Se2 -0.00030 0.00025 0.00091
Se3 -0.00010 0.00099 -0.00048
Se4 0.00004 0.00007 -0.00117
Se5 -0.00001 0.00002 0.00234
Se6 -0.00019 -0.00034 0.00126
Se7 -0.00021 -0.00068 -0.00056
Se8 -0.00036 -0.00039 -0.00250
Se9 -0.00017 0.00012 0.00121
Se10 0.00019 -0.00047 0.00120
Se11 0.00007 -0.00064 0.00147
Se12 0.00163 -0.00066 0.00412
Se13 0.00011 0.00008 0.00079
Se14 0.00016 0.00046 0.00123
Se15 -0.00083 0.00698 0.00156
Se16 -0.00122 -0.00019 0.00278
Ba1 0.00002 -0.00007 -0.00085
Ba2 -0.00039 -0.00012 -0.00166
Ba3 0.00033 0.00066 0.00288
Ba4 0.00239 -0.01140 0.00303
Ba5 0.00120 -0.00909 -0.00370
Ba6 -0.00001 -0.00008 -0.00054
Ba7 -0.00051 0.00020 -0.00162
Ba8 -0.00046 0.00020 0.00122
Ba9 0.00261 -0.00295 0.00534
Ba10 0.00019 0.00298 -0.00051
Ba11 0.00001 0.00008 -0.00209
Ba12 0.00039 -0.00001 -0.00112
Ba13 -0.00269 -0.00027 -0.00226
Ba14 -0.00568 0.00336 0.00256
Ba15 -0.00047 0.00224 0.00016
Ba16 0.00000 0.00009 -0.00192
Ba17 0.00036 -0.00002 -0.00103
Ba18 0.00297 -0.00037 -0.00483
Ba19 0.01416 0.00598 0.00308
Ba20 -0.00032 -0.00225 0.00089

N6 moved by -0.00355 -0.00350 0.01415; energy -221689.056861
N1 0.00049 -0.00130 -0.00586
N2 0.01110 -0.00560 -0.00752
N3 0.00100 0.00008 -0.00320
N4 0.00344 0.00014 -0.00800
N5 0.01196 0.00858 -0.01060
N6 -0.07206 0.09537 -0.19551
N7 -0.00253 -0.00572 -0.00293
N8 -0.00778 -0.01158 -0.00700
V1 -0.00271 0.00112 0.00302
V2 -0.00624 -0.00213 0.00370
V3 0.06620 -0.08900 0.18085
V4 -0.00194 -0.00298 0.00305
Se1 0.00043 -0.00027 0.00339
Se2 -0.00021 -0.00008 0.00758
Se3 -0.00074 0.00097 0.00072
Se4 -0.00364 0.00348 -0.00097
Se5 -0.00037 -0.00010 0.00474
Se6 -0.00022 -0.00014 0.00284
Se7 -0.00008 -0.00052 0.00077
Se8 0.00366 0.00395 -0.00117
Se9 -0.00043 0.00018 0.00347
Se10 0.00026 -0.00019 0.00306
Se11 0.00006 -0.00013 0.00442
Se12 0.00480 -0.00384 0.00112
Se13 0.00037 0.00028 0.00303
Se14 0.00019 0.00018 0.00272
Se15 0.00198 0.00364 0.00408
Se16 -0.00385 -0.00351 0.00100
Ba1 0.00061 -0.00057 -0.00321
Ba2 -0.00043 -0.00005 -0.00425
Ba3 0.00194 -0.00045 -0.00124
Ba4 -0.01128 0.00794 0.01164
Ba5 -0.00006 -0.00317 0.00032
Ba6 -0.00065 -0.00062 -0.00318
Ba7 -0.00052 0.00005 -0.00409
Ba8 -0.00122 0.00075 -0.00053
Ba9 0.00198 0.00566 0.01312
Ba10 0.00031 0.00140 0.00036
Ba11 -0.00062 0.00060 -0.00372
Ba12 0.00042 -0.00010 -0.00312
Ba13 -0.00409 -0.00050 -0.00374
Ba14 -0.00120 -0.00246 0.00813
Ba15 -0.00048 0.00116 0.00339
Ba16 0.00065 0.00062 -0.00377
Ba17 0.00039 0.00007 -0.00359
Ba18 0.00451 -0.00034 -0.00731
Ba19 0.00728 0.00039 0.01107
Ba20 -0.00073 -0.00115 0.00298

N6 moved by 0.00355 0.00350 -0.01415; energy -221689.056886
N1 0.00059 0.00150 0.00398
N2 -0.01078 0.00500 0.00663
N3 0.00030 -0.00123 0.00255
N4 -0.00257 -0.00001 0.00784
N5 -0.01127 -0.00786 0.00942
N6 0.06553 -0.08986 0.18850
N7 0.00209 0.00523 0.00340
N8 0.00709 0.00967 0.00645
V1 0.00049 -0.00200 -0.00104
V2 0.00365 0.00214 -0.00282
V3 -0.05814 0.08469 -0.17158
V4 0.00248 0.00499 -0.00111
Se1 -0.00052 -0.00002 -0.00284
Se2 -0.00010 0.00009 -0.00713
Se3 0.00090 -0.00080 -0.00118
Se4 0.00359 -0.00331 0.00054
Se5 0.00045 -0.00018 -0.00351
Se6 -0.00005 0.00013 -0.00213
Se7 0.00040 0.00062 -0.00101
Se8 -0.00370 -0.00391 0.00042
Se9 0.00057 0.00009 -0.00245
Se10 0.00000 0.00014 -0.00246
Se11 0.00029 0.00004 -0.00509
Se12 -0.00461 0.00414 -0.00210
Se13 -0.00055 -0.00001 -0.00260
Se14 0.00003 -0.00019 -0.00216
Se15 -0.00234 -0.00367 -0.00409
Se16 0.00399 0.00361 -0.00156
Ba1 -0.00061 0.00035 0.00245
Ba2 -0.00012 -0.00018 0.00357
Ba3 -0.00234 -0.00031 0.00151
Ba4 0.00973 -0.00840 -0.01192
Ba5 0.00033 0.00315 -0.00065
Ba6 0.00067 0.00035 0.00252
Ba7 -0.00006 0.00011 0.00326
Ba8 0.00154 -0.00114 0.00083
Ba9 -0.00148 -0.00534 -0.01307
Ba10 -0.00006 -0.00172 -0.00013
Ba11 0.00065 -0.00036 0.00343
Ba12 0.00011 0.00014 0.00210
Ba13 0.00450 0.00081 0.00327
Ba14 0.00098 0.00329 -0.00734
Ba15 0.00013 -0.00145 -0.00306
Ba16 -0.00068 -0.00036 0.00326
Ba17 0.00011 -0.00014 0.00288
Ba18 -0.00490 0.00086 0.00651
Ba19 -0.00676 -0.00009 -0.01028
Ba20 0.00048 0.00142 -0.00194

N7 moved by 0.01500 0.00000 -0.00001; energy -221689.057762
N1 0.00821 0.00452 -0.00309
N2 0.00321 -0.01184 0.00064
N3 0.00121 -0.00034 -0.00004
N4 0.00619 -0.00474 -0.00220
N5 0.00699 0.01349 -0.00136
N6 -0.01054 -0.00378 -0.00558
N7 -0.06793 -0.01474 -0.00434
N8 -0.01206 0.00363 -0.00294
V1 -0.00438 -0.00175 0.00301
V2 -0.00881 0.00038 0.00275
V3 0.04394 0.03874 0.00787
V4 0.04500 -0.02299 0.00366
Se1 -0.00015 -0.00015 0.00130
Se2 -0.00020 0.00000 -0.00006
Se3 0.00187 -0.00051 0.00024
Se4 -0.00038 -0.00008 -0.00186
Se5 -0.00014 -0.00012 -0.00240
Se6 -0.00016 0.00000 0.00021
Se7 0.00250 0.00076 0.00015
Se8 -0.00043 -0.00020 0.00237
Se9 0.00005 0.00007 0.00063
Se10 0.00015 -0.00003 0.00004
Se11 -0.00342 0.00124 0.00070
Se12 0.00004 0.00036 -0.00103
Se13 -0.00019 0.00017 0.00027
Se14 0.00014 -0.00002 0.00011
Se15 -0.00251 -0.00094 -0.00101
Se16 0.00019 0.00014 -0.00087
Ba1 -0.00001 -0.00009 0.00000
Ba2 0.00009 -0.00033 -0.00031
Ba3 -0.00025 -0.00049 -0.00059
Ba4 -0.00012 -0.00069 -0.00049
Ba5 0.00087 0.00061 0.00133
Ba6 0.00001 -0.00012 -0.00064
Ba7 0.00009 0.00026 -0.00034
Ba8 0.00031 -0.00002 -0.00107
Ba9 -0.00007 -0.00054 0.00014
Ba10 0.00088 -0.00062 0.00022
Ba11 0.00003 0.00010 -0.00007
Ba12 -0.00011 0.00021 -0.00054
Ba13 -0.00368 -0.00031 -0.00806
Ba14 -0.00487 0.00020 0.00705
Ba15 -0.00081 -0.00030 0.00060
Ba16 -0.00003 0.00010 0.00038
Ba17 -0.00013 -0.00022 -0.00028
Ba18 0.00146 0.00126 0.00419
Ba19 -0.00133 -0.00058 0.00026
Ba20 -0.00077 0.00034 0.00105

N7 moved by -0.01500 0.00000 0.00001; energy -221689.057755
N1 -0.00723 -0.00445 0.00121
N2 -0.00279 0.01110 -0.00155
N3 0.00004 -0.00087 -0.00059
N4 -0.00548 0.00504 0.00215
N5 -0.00695 -0.01282 0.00027
N6 0.01179 0.00298 0.00660
N7 0.06912 0.01922 0.00494
N8 0.01119 -0.00558 0.00237
V1 0.00221 0.00093 -0.00108
V2 0.00637 -0.00041 -0.00198
V3 -0.04409 -0.04066 -0.00730
V4 -0.04421 0.02399 -0.00192
Se1 0.00005 -0.00014 -0.00071
Se2 -0.00011 0.00000 0.00060
Se3 -0.00173 0.00070 -0.00071
Se4 0.00028 0.00031 0.00139
Se5 0.00023 -0.00015 0.00370
Se6 -0.00011 -0.00001 0.00052
Se7 -0.00218 -0.00069 -0.00034
Se8 0.00045 0.00029 -0.00320
Se9 0.00009 0.00018 0.00041
Se10 0.00011 -0.00002 0.00057
Se11 0.00374 -0.00123 -0.00123
Se12 0.00021 -0.00009 0.00002
Se13 0.00001 0.00008 0.00018
Se14 0.00009 0.00001 0.00048
Se15 0.00217 0.00085 0.00063
Se16 -0.00010 -0.00010 0.00028
Ba1 0.00002 -0.00014 -0.00080
Ba2 -0.00064 0.00010 -0.00042
Ba3 -0.00018 -0.00018 0.00080
Ba4 -0.00141 0.00023 0.00036
Ba5 -0.00074 -0.00053 -0.00068
Ba6 0.00000 -0.00016 -0.00004
Ba7 -0.00067 -0.00011 -0.00047
Ba8 0.00004 -0.00028 0.00131
Ba9 0.00055 0.00090 -0.00004
Ba10 -0.00065 0.00032 0.00001
Ba11 -0.00001 0.00015 -0.00025
Ba12 0.00065 -0.00018 -0.00051
Ba13 0.00421 0.00053 0.00763
Ba14 0.00478 0.00059 -0.00626
Ba15 0.00048 0.00002 -0.00021
Ba16 0.00000 0.00016 -0.00093
Ba17 0.00063 0.00016 -0.00049
Ba18 -0.00206 -0.00084 -0.00484
Ba19 0.00126 0.00090 0.00017
Ba20 0.00054 -0.00009 0.00000

N7 moved by -0.00001 0.01500 0.00000; energy -221689.056131
N1 -0.00028 -0.00088 0.00018
N2 -0.01091 0.00734 0.00154
N3 0.00003 0.00341 0.00059
N4 0.00063 -0.00194 -0.00086
N5 0.00919 0.00051 0.00051
N6 0.00307 0.00464 -0.00903
N7 -0.02022 -0.29259 0.03869
N8 0.00625 0.01386 0.00888
V1 0.00317 -0.00360 0.00222
V2 -0.00606 -0.00251 0.00030
V3 0.02030 0.20166 -0.01169
V4 -0.01116 0.04879 -0.02373
Se1 0.00001 -0.00028 0.00032
Se2 -0.00019 -0.00003 -0.00013
Se3 -0.00033 0.00087 0.00005
Se4 0.00022 -0.00026 0.00045
Se5 0.00006 0.00001 0.00159
Se6 -0.00012 0.00007 0.00061
Se7 0.00031 -0.00082 -0.00155
Se8 -0.00025 -0.00065 -0.00019
Se9 0.00004 0.00030 0.00020
Se10 0.00014 0.00008 0.00045
Se11 -0.00032 0.00454 -0.00078
Se12 -0.00012 0.00088 -0.00061
Se13 -0.00002 0.00033 -0.00003
Se14 0.00010 -0.00006 0.00042
Se15 0.00322 0.00628 0.00095
Se16 0.00030 0.00052 0.00015
Ba1 0.00000 -0.00007 -0.00047
Ba2 -0.00039 0.00012 0.00038
Ba3 -0.00106 -0.00291 0.00240
Ba4 0.00082 -0.00766 -0.00238
Ba5 -0.00062 0.00035 0.00412
Ba6 0.00001 -0.00009 -0.00026
Ba7 -0.00040 -0.00021 -0.00107
Ba8 0.00010 -0.00176 0.00159
Ba9 -0.00055 -0.00693 -0.00335
Ba10 0.00006 -0.00045 -0.00115
Ba11 0.00001 0.00008 -0.00012
Ba12 0.00033 -0.00023 -0.00077
Ba13 -0.00178 0.00553 -0.00178
Ba14 0.00039 0.00718 -0.00252
Ba15 0.00001 -0.00042 -0.00072
Ba16 -0.00001 0.00009 -0.00044
Ba17 0.00031 0.00015 0.00008
Ba18 0.00163 0.00527 -0.00420
Ba19 0.00372 0.01127 0.00063
Ba20 0.00033 0.00027 0.00061

N7 moved by 0.00001 -0.01500 0.00000; energy -221689.056250
N1 0.00154 0.00132 -0.00198
N2 0.00782 -0.00768 -0.00090
N3 0.00108 -0.00387 -0.00085
N4 0.00019 0.00116 0.00017
N5 -0.00451 0.00038 -0.00078
N6 -0.00983 0.00032 -0.00223
N7 0.01362 0.26192 -0.03511
N8 -0.00427 -0.01319 -0.00882
V1 -0.00555 0.00207 -0.00053
V2 0.00217 0.00245 0.00082
V3 -0.00840 -0.17691 0.01516
V4 0.01239 -0.04555 0.02793
Se1 -0.00012 -0.00017 0.00002
Se2 -0.00011 0.00003 0.00025
Se3 0.00057 -0.00079 -0.00014
Se4 -0.00012 0.00023 -0.00091
Se5 0.00003 -0.00050 -0.00083
Se6 -0.00012 -0.00008 -0.00006
Se7 -0.00001 0.00098 0.00124
Se8 0.00009 0.00042 -0.00061
Se9 0.00013 0.00014 0.00061
Se10 0.00009 -0.00014 0.00006
Se11 0.00094 -0.00509 -0.00177
Se12 0.00017 -0.00031 -0.00072
Se13 -0.00019 0.00009 0.00030
Se14 0.00011 0.00004 -0.00021
Se15 -0.00369 -0.00673 0.00119
Se16 -0.00003 -0.00022 -0.00088
Ba1 -0.00002 -0.00016 -0.00010
Ba2 -0.00012 -0.00039 -0.00046
Ba3 0.00051 0.00122 -0.00204
Ba4 -0.00102 0.00516 0.00169
Ba5 0.00048 0.00007 -0.00154
Ba6 0.00003 -0.00019 -0.00019
Ba7 -0.00015 0.00041 0.00008
Ba8 0.00038 0.00038 -0.00113
Ba9 -0.00011 0.00489 0.00300
Ba10 0.00012 0.00002 0.00124
Ba11 0.00003 0.00018 0.00011
Ba12 0.00016 0.00030 -0.00023
Ba13 0.00303 -0.00423 0.00165
Ba14 -0.00039 -0.00484 0.00301
Ba15 -0.00027 0.00004 0.00094
Ba16 -0.00005 0.00018 0.00018
Ba17 0.00015 -0.00026 -0.00052
Ba18 -0.00257 -0.00342 0.00401
Ba19 -0.00381 -0.00975 -0.00069
Ba20 -0.00045 0.00007 0.00070

N7 moved by -0.00355 -0.00350 0.01415; energy -221689.057552
N1 0.00073 0.00415 -0.00230
N2 0.00009 0.00235 -0.00637
N3 0.00047 -0.00121 -0.00200
N4 0.00047 -0.00109 -0.00031
N5 -0.00351 -0.00366 -0.00590
N6 0.00011 -0.01449 -0.00485
N7 0.01588 0.10350 -0.07193
N8 -0.00179 -0.00492 -0.00770
V1 -0.00158 -0.00138 0.00310
V2 0.00090 0.00088 0.00251
V3 -0.00789 -0.06780 0.04418
V4 -0.00281 -0.00968 0.03527
Se1 0.00028 -0.00008 0.00125
Se2 -0.00017 -0.00015 0.00141
Se3 -0.00125 0.00121 -0.00225
Se4 -0.00026 0.00026 0.00179
Se5 -0.00002 -0.00025 0.00383
Se6 -0.00017 0.00009 0.00139
Se7 -0.00117 -0.00133 -0.00174
Se8 0.00049 0.00037 0.00080
Se9 -0.00045 0.00002 0.00149
Se10 0.00017 0.00011 0.00142
Se11 0.00341 -0.01156 0.00413
Se12 0.00015 -0.00013 0.00034
Se13 0.00038 -0.00007 0.00109
Se14 0.00018 -0.00021 0.00144
Se15 -0.00015 0.00662 0.00136
Se16 -0.00003 -0.00017 0.00041
Ba1 0.00001 -0.00011 -0.00176
Ba2 -0.00053 0.00009 -0.00285
Ba3 0.00196 0.00046 0.00122
Ba4 -0.00159 0.00309 0.00141
Ba5 0.00025 0.00107 -0.00275
Ba6 0.00000 -0.00014 -0.00155
Ba7 -0.00055 -0.00007 -0.00197
Ba8 -0.00198 0.00052 0.00207
Ba9 0.00013 0.00237 0.00153
Ba10 0.00002 -0.00082 -0.00084
Ba11 -0.00002 0.00013 -0.00122
Ba12 0.00048 -0.00018 -0.00082
Ba13 -0.00548 -0.00197 0.00181
Ba14 0.00545 -0.00057 0.00041
Ba15 -0.00010 -0.00057 -0.00061
Ba16 0.00001 0.00014 -0.00159
Ba17 0.00048 0.00021 -0.00096
Ba18 0.00223 -0.00162 0.00196
Ba19 -0.00308 -0.00408 0.00548
Ba20 -0.00021 0.00065 -0.00071

N7 moved by 0.00355 0.00350 -0.01415; energy -221689.057560
N1 0.00037 -0.00395 0.00040
N2 0.00005 -0.00281 0.00556
N3 0.00076 0.00008 0.00141
N4 0.00030 0.00121 0.00021
N5 0.00377 0.00400 0.00499
N6 0.00049 0.01472 0.00496
N7 -0.01562 -0.10385 0.07124
N8 0.00119 0.00329 0.00725
V1 -0.00059 0.00044 -0.00113
V2 -0.00345 -0.00086 -0.00170
V3 0.00880 0.06910 -0.04304
V4 0.00348 0.01128 -0.03339
Se1 -0.00036 -0.00021 -0.00069
Se2 -0.00014 0.00015 -0.00090
Se3 0.00140 -0.00104 0.00179
Se4 0.00020 -0.00006 -0.00226
Se5 0.00010 -0.00004 -0.00256
Se6 -0.00009 -0.00010 -0.00067
Se7 0.00148 0.00142 0.00151
Se8 -0.00051 -0.00031 -0.00157
Se9 0.00059 0.00025 -0.00046
Se10 0.00009 -0.00016 -0.00081
Se11 -0.00300 0.01131 -0.00462
Se12 0.00007 0.00043 -0.00137
Se13 -0.00055 0.00034 -0.00064
Se14 0.00005 0.00020 -0.00087
Se15 -0.00015 -0.00665 -0.00138
Se16 0.00014 0.00024 -0.00101
Ba1 0.00000 -0.00012 0.00099
Ba2 -0.00002 -0.00032 0.00215
Ba3 -0.00236 -0.00124 -0.00098
Ba4 0.00023 -0.00377 -0.00159
Ba5 -0.00012 -0.00098 0.00362
Ba6 0.00002 -0.00014 0.00087
Ba7 -0.00003 0.00022 0.00113
Ba8 0.00230 -0.00091 -0.00178
Ba9 0.00018 -0.00224 -0.00146
Ba10 0.00022 0.00051 0.00107
Ba11 0.00004 0.00012 0.00092
Ba12 0.00005 0.00022 -0.00022
Ba13 0.00601 0.00228 -0.00216
Ba14 -0.00564 0.00150 0.00023
Ba15 -0.00024 0.00027 0.00097
Ba16 -0.00004 0.00013 0.00105
Ba17 0.00002 -0.00028 0.00022
Ba18 -0.00304 0.00220 -0.00226
Ba19 0.00356 0.00454 -0.00472
Ba20 -0.00003 -0.00038 0.00176

N8 moved by 0.01500 0.00000 -0.00001; energy -221689.056930
N1 0.00978 0.00029 -0.00391
N2 0.02933 0.00481 -0.00319
N3 0.00826 -0.00168 -0.00066
N4 0.00856 0.00078 -0.00472
N5 0.00587 0.00024 0.00157
N6 -0.01153 0.00728 -0.00872
N7 -0.01174 0.00700 -0.00306
N8 -0.17939 -0.13518 -0.07139
V1 -0.00963 -0.00180 0.00317
V2 -0.00791 0.00062 0.00412
V3 0.00315 -0.00388 0.00560
V4 0.14577 0.11268 0.06734
Se1 0.00014 -0.00021 0.00085
Se2 -0.00035 0.00003 0.00023
Se3 0.00192 0.00128 0.00040
Se4 -0.00027 -0.00017 -0.00153
Se5 -0.00021 0.00015 0.00105
Se6 -0.00030 -0.00001 0.00093
Se7 0.00539 -0.00066 -0.00015
Se8 0.00023 -0.00068 0.00042
Se9 -0.00045 -0.00023 -0.00194
Se10 0.00036 -0.00002 0.00040
Se11 -0.00675 -0.00103 0.00494
Se12 -0.00016 0.00027 0.00384
Se13 0.00017 0.00016 0.00093
Se14 0.00033 0.00002 0.00070
Se15 -0.00177 0.00127 0.00155
Se16 0.00021 0.00032 -0.00275
Ba1 0.00007 -0.00006 0.00007
Ba2 -0.00012 0.00009 -0.00152
Ba3 0.00302 -0.00338 0.00908
Ba4 0.00566 -0.00364 0.00243
Ba5 0.00162 -0.00019 0.00185
Ba6 -0.00005 -0.00007 -0.00079
Ba7 -0.00004 -0.00018 -0.00083
Ba8 -0.00233 0.00228 -0.00438
Ba9 0.00897 0.00650 0.00228
Ba10 0.00269 0.00038 -0.00116
Ba11 -0.00007 0.00006 -0.00121
Ba12 0.00004 -0.00027 -0.00069
Ba13 -0.00101 -0.00136 -0.00284
Ba14 -0.00220 -0.00331 0.00323
Ba15 -0.00223 0.00041 0.00044
Ba16 0.00006 0.00008 -0.00006
Ba17 0.00006 0.00032 -0.00016
Ba18 0.00219 0.00115 0.00000
Ba19 -0.00336 0.01035 -0.00227
Ba20 -0.00208 -0.00081 0.00048

N8 moved by -0.01500 0.00000 0.00001; energy -221689.056969
N1 -0.00877 -0.00003 0.00193
N2 -0.02769 -0.00536 0.00235
N3 -0.00704 0.00050 0.00002
N4 -0.00784 -0.00064 0.00464
N5 -0.00567 0.00023 -0.00257
N6 0.01252 -0.00772 0.00937
N7 0.01151 -0.00374 0.00327
N8 0.17327 0.12626 0.06732
V1 0.00718 0.00087 -0.00111
V2 0.00543 -0.00059 -0.00334
V3 -0.00262 0.00289 -0.00508
V4 -0.14034 -0.10399 -0.06175
Se1 -0.00022 -0.00007 -0.00028
Se2 0.00004 -0.00002 0.00029
Se3 -0.00178 -0.00111 -0.00086
Se4 0.00019 0.00037 0.00108
Se5 0.00029 -0.00042 0.00021
Se6 0.00003 0.00000 -0.00020
Se7 -0.00511 0.00075 -0.00004
Se8 -0.00023 0.00075 -0.00121
Se9 0.00058 0.00047 0.00298
Se10 -0.00010 -0.00003 0.00021
Se11 0.00707 0.00092 -0.00533
Se12 0.00041 0.00003 -0.00489
Se13 -0.00035 0.00010 -0.00048
Se14 -0.00011 -0.00003 -0.00010
Se15 0.00145 -0.00129 -0.00183
Se16 -0.00011 -0.00025 0.00217
Ba1 -0.00006 -0.00017 -0.00087
Ba2 -0.00043 -0.00032 0.00079
Ba3 -0.00354 0.00263 -0.00872
Ba4 -0.00750 0.00263 -0.00289
Ba5 -0.00150 0.00029 -0.00108
Ba6 0.00007 -0.00020 0.00010
Ba7 -0.00054 0.00034 0.00002
Ba8 0.00269 -0.00264 0.00468
Ba9 -0.00803 -0.00646 -0.00237
Ba10 -0.00247 -0.00070 0.00134
Ba11 0.00008 0.00019 0.00091
Ba12 0.00049 0.00031 -0.00035
Ba13 0.00140 0.00159 0.00236
Ba14 0.00186 0.00417 -0.00235
Ba15 0.00191 -0.00071 -0.00005
Ba16 -0.00009 0.00019 -0.00048
Ba17 0.00044 -0.00039 -0.00059
Ba18 -0.00259 -0.00072 -0.00084
Ba19 0.00389 -0.00991 0.00307
Ba20 0.00187 0.00110 0.00058

N8 moved by -0.00001 0.01500 0.00000; energy -221689.056916
N1 0.00175 -0.00118 -0.00248
N2 0.02623 -0.01601 -0.01087
N3 0.00360 -0.00407 -0.00226
N4 0.00474 0.00411 -0.00360
N5 0.00110 0.00364 -0.00076
N6 -0.00965 0.01643 -0.00944
N7 0.00468 0.01542 0.00040
N8 -0.13520 -0.18088 -0.08101
V1 -0.00053 0.00110 -0.00364
V2 -0.00418 -0.00045 0.00214
V3 0.00419 -0.01274 0.01115
V4 0.09303 0.17186 0.07958
Se1 -0.00019 0.00014 0.00112
Se2 -0.00016 0.00025 0.00066
Se3 0.00190 0.00124 0.00056
Se4 -0.00038 -0.00009 -0.00152
Se5 0.00011 0.00030 0.00138
Se6 -0.00016 -0.00018 0.00116
Se7 0.00226 -0.00010 0.00283
Se8 0.00025 -0.00021 -0.00126
Se9 -0.00032 -0.00047 -0.00139
Se10 0.00015 -0.00019 0.00040
Se11 -0.00278 -0.00407 0.00419
Se12 0.00016 -0.00015 0.00374
Se13 -0.00003 -0.00015 0.00107
Se14 0.00013 0.00022 0.00088
Se15 -0.00162 0.00409 -0.00130
Se16 -0.00046 -0.00002 0.00160
Ba1 0.00004 -0.00003 -0.00016
Ba2 0.00001 -0.00004 -0.00194
Ba3 -0.00285 0.00510 0.00742
Ba4 -0.00262 0.00182 0.00194
Ba5 0.00054 -0.00164 0.00078
Ba6 -0.00004 -0.00005 -0.00058
Ba7 0.00004 -0.00006 -0.00007
Ba8 0.00264 0.00329 -0.00095
Ba9 0.00979 0.00615 0.00052
Ba10 0.00101 0.00199 -0.00083
Ba11 -0.00005 0.00003 -0.00138
Ba12 -0.00003 -0.00019 -0.00093
Ba13 -0.00001 -0.00327 -0.00298
Ba14 -0.00162 -0.00431 0.00408
Ba15 -0.00096 0.00132 0.00163
Ba16 0.00004 0.00005 -0.00096
Ba17 -0.00005 0.00025 -0.00136
Ba18 0.00044 -0.00262 -0.00261
Ba19 0.00608 -0.00397 0.00434
Ba20 -0.00110 -0.00168 0.00073

N8 moved by 0.00001 -0.01500 0.00000; energy -221689.056976
N1 -0.00066 0.00136 0.00058
N2 -0.02345 0.01446 0.00942
N3 -0.00234 0.00296 0.00164
N4 -0.00406 -0.00398 0.00355
N5 -0.00076 -0.00315 -0.00025
N6 0.01054 -0.01691 0.00989
N7 -0.00455 -0.01182 0.00004
N8 0.12608 0.17274 0.07576
V1 -0.00242 -0.00189 0.00579
V2 0.00166 0.00047 -0.00137
V3 -0.00366 0.01168 -0.01057
V4 -0.08556 -0.16331 -0.07279
Se1 0.00012 -0.00042 -0.00055
Se2 -0.00015 -0.00025 -0.00014
Se3 -0.00177 -0.00106 -0.00105
Se4 0.00031 0.00029 0.00109
Se5 -0.00004 -0.00057 -0.00012
Se6 -0.00011 0.00017 -0.00044
Se7 -0.00193 0.00015 -0.00312
Se8 -0.00027 0.00027 0.00048
Se9 0.00044 0.00072 0.00244
Se10 0.00011 0.00014 0.00022
Se11 0.00320 0.00399 -0.00440
Se12 0.00007 0.00046 -0.00481
Se13 -0.00014 0.00041 -0.00063
Se14 0.00009 -0.00023 -0.00028
Se15 0.00132 -0.00414 0.00111
Se16 0.00057 0.00009 -0.00218
Ba1 -0.00003 -0.00020 -0.00063
Ba2 -0.00056 -0.00020 0.00120
Ba3 0.00246 -0.00593 -0.00708
Ba4 0.00087 -0.00280 -0.00240
Ba5 -0.00043 0.00176 0.00004
Ba6 0.00005 -0.00023 -0.00010
Ba7 -0.00062 0.00022 -0.00077
Ba8 -0.00234 -0.00374 0.00133
Ba9 -0.00935 -0.00620 -0.00057
Ba10 -0.00078 -0.00232 0.00103
Ba11 0.00007 0.00022 0.00109
Ba12 0.00055 0.00024 -0.00010
Ba13 0.00033 0.00356 0.00253
Ba14 0.00121 0.00523 -0.00322
Ba15 0.00064 -0.00163 -0.00128
Ba16 -0.00007 0.00022 0.00041
Ba17 0.00055 -0.00033 0.00064
Ba18 -0.00075 0.00310 0.00178
Ba19 -0.00535 0.00446 -0.00352
Ba20 0.00089 0.00198 0.00031

N8 moved by -0.00355 -0.00350 0.01415; energy -221689.058019
N1 0.00207 0.00075 -0.00271
N2 0.00242 -0.00296 -0.01118
N3 -0.00071 -0.00080 -0.00312
N4 0.00249 -0.00004 -0.00095
N5 -0.00050 0.00194 -0.00311
N6 0.00118 0.00136 -0.00119
N7 -0.00072 0.00560 -0.00509
N8 0.00719 -0.00176 -0.03458
V1 -0.00237 -0.00163 0.00457
V2 -0.00153 0.00084 0.00236
V3 0.00004 -0.00153 0.00211
V4 -0.01236 -0.00536 0.03522
Se1 0.00036 0.00015 0.00142
Se2 -0.00029 0.00013 0.00144
Se3 -0.00188 -0.00135 -0.00165
Se4 -0.00043 -0.00027 0.00062
Se5 -0.00024 -0.00005 0.00158
Se6 -0.00019 -0.00006 0.00246
Se7 -0.00300 0.00116 -0.00124
Se8 0.00055 -0.00067 0.00074
Se9 0.00015 0.00002 0.00488
Se10 0.00024 -0.00020 0.00154
Se11 0.00698 0.00630 0.00264
Se12 0.00152 0.00154 0.00060
Se13 0.00007 -0.00010 0.00105
Se14 0.00030 0.00021 0.00174
Se15 0.00165 -0.00383 -0.00020
Se16 -0.00069 0.00045 0.00148
Ba1 0.00010 -0.00002 -0.00205
Ba2 -0.00065 -0.00047 -0.00278
Ba3 0.00343 0.00269 -0.00112
Ba4 -0.00210 -0.00232 0.00679
Ba5 0.00017 -0.00059 -0.00023
Ba6 -0.00008 -0.00006 -0.00165
Ba7 -0.00067 0.00038 -0.00168
Ba8 -0.00209 0.00023 0.00143
Ba9 0.00043 -0.00505 0.00747
Ba10 0.00101 0.00095 -0.00616
Ba11 -0.00007 0.00005 -0.00169
Ba12 0.00061 0.00037 -0.00137
Ba13 -0.00027 -0.00023 0.00182
Ba14 0.00132 0.00188 0.00036
Ba15 -0.00051 0.00022 -0.00036
Ba16 0.00007 0.00004 -0.00172
Ba17 0.00058 -0.00044 -0.00139
Ba18 0.00018 -0.00139 0.00013
Ba19 -0.00357 0.00410 0.00260
Ba20 -0.00026 -0.00020 0.00021

N8 moved by 0.00355 0.00350 -0.01415; energy -221689.058022
N1 -0.00105 -0.00059 0.00084
N2 -0.00213 0.00250 0.01047
N3 0.00197 -0.00040 0.00249
N4 -0.00173 0.00026 0.00087
N5 0.00056 -0.00154 0.00208
N6 -0.00007 -0.00195 0.00212
N7 0.00094 -0.00226 0.00554
N8 -0.00657 0.00158 0.03394
V1 0.00013 0.00080 -0.00256
V2 -0.00093 -0.00080 -0.00154
V3 0.00040 0.00043 -0.00168
V4 0.01175 0.00469 -0.03461
Se1 -0.00044 -0.00043 -0.00085
Se2 -0.00003 -0.00013 -0.00090
Se3 0.00199 0.00149 0.00114
Se4 0.00036 0.00050 -0.00106
Se5 0.00032 -0.00022 -0.00032
Se6 -0.00008 0.00005 -0.00175
Se7 0.00327 -0.00105 0.00097
Se8 -0.00057 0.00076 -0.00151
Se9 -0.00001 0.00023 -0.00376
Se10 0.00003 0.00015 -0.00092
Se11 -0.00655 -0.00620 -0.00304
Se12 -0.00131 -0.00129 -0.00163
Se13 -0.00024 0.00036 -0.00060
Se14 -0.00008 -0.00021 -0.00114
Se15 -0.00194 0.00372 -0.00014
Se16 0.00081 -0.00041 -0.00205
Ba1 -0.00009 -0.00021 0.00124
Ba2 0.00009 0.00022 0.00204
Ba3 -0.00410 -0.00360 0.00198
Ba4 0.00082 0.00196 -0.00678
Ba5 -0.00004 0.00070 0.00093
Ba6 0.00010 -0.00022 0.00097
Ba7 0.00008 -0.00021 0.00086
Ba8 0.00240 -0.00057 -0.00113
Ba9 0.00007 0.00532 -0.00750
Ba10 -0.00079 -0.00129 0.00652
Ba11 0.00009 0.00020 0.00138
Ba12 -0.00007 -0.00032 0.00033
Ba13 0.00066 0.00047 -0.00223
Ba14 -0.00169 -0.00108 0.00045
Ba15 0.00018 -0.00052 0.00071
Ba16 -0.00009 0.00023 0.00117
Ba17 -0.00007 0.00036 0.00064
Ba18 -0.00059 0.00181 -0.00091
Ba19 0.00421 -0.00374 -0.00184
Ba20 0.00002 0.00047 0.00080

V1 moved by 0.01500 0.00000 -0.00001; energy -221689.056306
N1 0.06570 0.03653 -0.07000
N2 0.07056 -0.01204 -0.00812
N3 0.03686 -0.00212 -0.00591
N4 0.00283 -0.00306 -0.00348
N5 -0.00387 -0.00259 0.00011
N6 -0.00282 -0.00014 -0.00219
N7 -0.00323 0.00601 -0.00010
N8 -0.00907 -0.00039 -0.00362
V1 -0.25931 -0.01174 0.09267
V2 -0.00072 -0.00771 -0.00164
V3 0.00115 -0.00222 0.00218
V4 0.04134 -0.00896 -0.00101
Se1 0.00042 -0.00058 0.00102
Se2 -0.00025 -0.00006 0.00034
Se3 0.00128 -0.00120 0.00248
Se4 0.00050 -0.00075 -0.00074
Se5 -0.00027 -0.00029 0.00134
Se6 -0.00023 0.00002 0.00104
Se7 0.01290 0.00264 0.00170
Se8 -0.00119 -0.00115 0.00084
Se9 -0.00023 0.00035 0.00134
Se10 0.00031 0.00000 0.00184
Se11 -0.00199 0.00034 0.00002
Se12 -0.00102 0.00137 -0.00020
Se13 0.00023 0.00062 0.00153
Se14 0.00022 -0.00007 0.00081
Se15 -0.00063 -0.00056 0.00031
Se16 0.00096 0.00082 -0.00175
Ba1 -0.00004 -0.00005 -0.00104
Ba2 -0.00033 -0.00023 -0.00179
Ba3 0.00245 -0.00269 0.00132
Ba4 0.01410 -0.01449 -0.00292
Ba5 0.00058 0.00054 0.00153
Ba6 0.00006 -0.00005 -0.00138
Ba7 -0.00032 0.00021 -0.00156
Ba8 0.00204 0.00869 -0.01663
Ba9 0.02065 0.01708 0.01229
Ba10 0.00107 -0.00056 0.00033
Ba11 0.00006 0.00006 -0.00090
Ba12 0.00031 0.00015 -0.00161
Ba13 -0.00205 -0.00088 -0.00359
Ba14 -0.00122 -0.01439 0.01329
Ba15 -0.00241 -0.00212 -0.00824
Ba16 -0.00008 0.00003 -0.00067
Ba17 0.00062 -0.00028 0.00024
Ba18 0.00193 0.00144 -0.00053
Ba19 0.01289 0.01375 -0.00038
Ba20 -0.00076 0.00079 0.00145

V1 moved by -0.01500 0.00000 0.00001; energy -221689.056291
N1 -0.06539 -0.03480 0.06584
N2 -0.07739 0.01371 0.00843
N3 -0.03588 0.00040 0.00550
N4 -0.00214 0.00331 0.00355
N5 0.00424 0.00310 -0.00112
N6 0.00379 -0.00028 0.00283
N7 0.00338 -0.00270 0.00044
N8 0.00774 -0.00229 0.00279
V1 0.26668 0.00689 -0.09015
V2 -0.00195 0.00842 0.00235
V3 -0.00063 0.00109 -0.00165
V4 -0.04154 0.01110 0.00302
Se1 -0.00050 0.00031 -0.00047
Se2 -0.00006 0.00007 0.00019
Se3 -0.00119 0.00136 -0.00302
Se4 -0.00059 0.00099 0.00031
Se5 0.00035 0.00004 -0.00008
Se6 -0.00004 -0.00003 -0.00033
Se7 -0.01248 -0.00245 -0.00145
Se8 0.00119 0.00123 -0.00162
Se9 0.00037 -0.00012 -0.00029
Se10 -0.00005 -0.00005 -0.00124
Se11 0.00248 -0.00034 -0.00036
Se12 0.00126 -0.00110 -0.00084
Se13 -0.00041 -0.00038 -0.00111
Se14 0.00000 0.00006 -0.00021
Se15 0.00034 0.00051 -0.00059
Se16 -0.00086 -0.00078 0.00121
Ba1 0.00005 -0.00018 0.00025
Ba2 -0.00023 0.00000 0.00106
Ba3 -0.00274 0.00204 -0.00108
Ba4 -0.01525 0.01382 0.00262
Ba5 -0.00046 -0.00044 -0.00078
Ba6 -0.00004 -0.00022 0.00071
Ba7 -0.00026 -0.00005 0.00076
Ba8 -0.00165 -0.00916 0.01720
Ba9 -0.02087 -0.01722 -0.01258
Ba10 -0.00085 0.00026 -0.00007
Ba11 -0.00004 0.00019 0.00061
Ba12 0.00022 -0.00011 0.00060
Ba13 0.00244 0.00115 0.00325
Ba14 0.00097 0.01531 -0.01258
Ba15 0.00209 0.00183 0.00864
Ba16 0.00006 0.00024 0.00013
Ba17 -0.00011 0.00021 -0.00099
Ba18 -0.00232 -0.00106 -0.00026
Ba19 -0.01224 -0.01330 0.00108
Ba20 0.00055 -0.00053 -0.00045

V1 moved by -0.00001 0.01500 0.00000; energy -221689.054980
N1 0.04263 0.10665 -0.09122
N2 -0.02295 0.04093 -0.00630
N3 -0.00781 0.17120 0.00244
N4 0.00537 -0.01416 -0.00822
N5 -0.00710 -0.01082 -0.00316
N6 0.00132 -0.00471 0.00111
N7 -0.00125 -0.00105 -0.00180
N8 -0.00182 0.00037 -0.00161
V1 -0.01151 -0.43539 0.10660
V2 0.00032 0.06191 0.00381
V3 0.00232 0.00291 -0.00099
V4 -0.00623 0.00537 0.00494
Se1 -0.00017 -0.00043 0.00106
Se2 -0.00020 -0.00019 0.00047
Se3 0.00080 -0.00225 0.00301
Se4 0.00097 -0.00106 0.00099
Se5 0.00017 -0.00046 0.00133
Se6 -0.00012 0.00018 0.00102
Se7 0.00474 0.01895 0.00822
Se8 -0.00132 -0.00182 0.00121
Se9 -0.00017 0.00064 0.00107
Se10 0.00013 0.00015 0.00235
Se11 0.00003 0.00066 -0.00023
Se12 -0.00080 0.00208 -0.00200
Se13 0.00019 0.00052 0.00186
Se14 0.00016 -0.00026 0.00046
Se15 -0.00076 -0.00041 0.00063
Se16 0.00050 0.00134 -0.00218
Ba1 -0.00011 0.00003 -0.00127
Ba2 -0.00015 -0.00003 -0.00067
Ba3 -0.00325 -0.00298 -0.00310
Ba4 -0.01591 0.00185 0.00640
Ba5 0.00029 0.00138 0.00178
Ba6 0.00013 0.00001 -0.00149
Ba7 -0.00017 0.00004 -0.00159
Ba8 0.01106 -0.00049 -0.01814
Ba9 0.02073 0.00570 0.01153
Ba10 0.00058 -0.00145 -0.00008
Ba11 0.00013 -0.00002 -0.00062
Ba12 0.00012 -0.00013 -0.00219
Ba13 -0.00017 0.00332 0.00081
Ba14 -0.02160 0.03584 -0.01083
Ba15 -0.00160 -0.00422 -0.00809
Ba16 -0.00015 -0.00003 -0.00050
Ba17 0.00003 0.00044 -0.00028
Ba18 -0.00018 0.00217 -0.00015
Ba19 0.01291 0.01546 -0.00001
Ba20 -0.00012 0.00230 0.00366

V1 moved by 0.00001 -0.01500 0.00000; energy -221689.054898
N1 -0.03829 -0.10464 0.08252
N2 0.02149 -0.04193 0.00566
N3 0.01009 -0.19276 -0.00253
N4 -0.00486 0.01467 0.00840
N5 0.00756 0.01153 0.00216
N6 -0.00033 0.00434 -0.00036
N7 0.00143 0.00466 0.00222
N8 0.00084 -0.00262 0.00089
V1 0.00652 0.45354 -0.09906
V2 -0.00277 -0.06261 -0.00292
V3 -0.00192 -0.00419 0.00150
V4 0.00742 -0.00437 -0.00312
Se1 0.00009 0.00016 -0.00051
Se2 -0.00011 0.00019 0.00005
Se3 -0.00073 0.00255 -0.00378
Se4 -0.00108 0.00132 -0.00144
Se5 -0.00010 0.00023 -0.00009
Se6 -0.00014 -0.00019 -0.00034
Se7 -0.00404 -0.01891 -0.00775
Se8 0.00136 0.00197 -0.00205
Se9 0.00031 -0.00042 -0.00005
Se10 0.00013 -0.00020 -0.00182
Se11 0.00031 -0.00068 -0.00027
Se12 0.00106 -0.00186 0.00103
Se13 -0.00037 -0.00028 -0.00148
Se14 0.00006 0.00026 0.00013
Se15 0.00047 0.00037 -0.00094
Se16 -0.00041 -0.00134 0.00163
Ba1 0.00012 -0.00027 0.00050
Ba2 -0.00040 -0.00021 -0.00005
Ba3 0.00302 0.00244 0.00339
Ba4 0.01497 -0.00231 -0.00673
Ba5 -0.00017 -0.00131 -0.00107
Ba6 -0.00012 -0.00029 0.00086
Ba7 -0.00041 0.00011 0.00082
Ba8 -0.01101 0.00047 0.01871
Ba9 -0.02083 -0.00519 -0.01163
Ba10 -0.00037 0.00116 0.00035
Ba11 -0.00012 0.00027 0.00033
Ba12 0.00041 0.00016 0.00125
Ba13 0.00056 -0.00327 -0.00126
Ba14 0.02108 -0.03502 0.01143
Ba15 0.00130 0.00399 0.00870
Ba16 0.00013 0.00031 -0.00003
Ba17 0.00048 -0.00050 -0.00050
Ba18 -0.00020 -0.00187 -0.00067
Ba19 -0.01234 -0.01535 0.00071
Ba20 -0.00010 -0.00208 -0.00274

V1 moved by -0.00355 -0.00350 0.01415; energy -221689.055156
N1 -0.09098 -0.11256 0.21675
N2 -0.01446 -0.01475 0.03534
N3 -0.01232 -0.03638 0.04484
N4 -0.00645 0.01295 0.00967
N5 0.00744 0.00663 0.00319
N6 0.00427 0.00135 0.00375
N7 0.00304 0.00263 0.00362
N8 0.00377 -0.00601 0.00369
V1 0.14490 0.19754 -0.35304
V2 -0.00286 -0.01158 -0.00518
V3 -0.00326 -0.00135 -0.00248
V4 -0.01402 0.00701 -0.00133
Se1 0.00031 -0.00018 -0.00188
Se2 -0.00008 0.00016 -0.00172
Se3 -0.00107 0.00053 -0.00312
Se4 -0.00165 0.00192 -0.00215
Se5 -0.00043 -0.00034 -0.00170
Se6 -0.00007 -0.00017 -0.00173
Se7 0.00035 -0.00112 0.02496
Se8 0.00201 0.00249 -0.00322
Se9 -0.00025 0.00025 -0.00158
Se10 0.00002 -0.00008 -0.00357
Se11 0.00112 -0.00083 -0.00050
Se12 0.00201 -0.00264 -0.00118
Se13 0.00023 0.00012 -0.00258
Se14 0.00000 0.00020 -0.00125
Se15 0.00035 0.00038 -0.00005
Se16 -0.00156 -0.00215 0.00032
Ba1 0.00019 -0.00034 0.00204
Ba2 -0.00025 -0.00018 0.00155
Ba3 0.00440 -0.00102 0.00082
Ba4 -0.00634 0.01164 -0.00460
Ba5 -0.00044 -0.00117 -0.00090
Ba6 -0.00018 -0.00037 0.00238
Ba7 -0.00024 0.00014 0.00162
Ba8 -0.01748 -0.01508 0.02757
Ba9 -0.00325 0.00122 -0.00840
Ba10 -0.00091 0.00088 0.00091
Ba11 -0.00019 0.00036 0.00208
Ba12 0.00021 0.00016 0.00213
Ba13 -0.00214 0.00182 0.00030
Ba14 0.01852 -0.02453 -0.00374
Ba15 0.00181 0.00288 0.02131
Ba16 0.00019 0.00037 0.00161
Ba17 0.00005 -0.00035 0.00333
Ba18 0.00237 0.00074 -0.00172
Ba19 -0.01694 -0.01933 -0.00455
Ba20 0.00027 -0.00183 -0.00157

V1 moved by 0.00355 0.00350 -0.01415; energy -221689.055017
N1 0.10072 0.12449 -0.23544
N2 0.01449 0.01437 -0.03663
N3 0.01408 0.03297 -0.04620
N4 0.00744 -0.01315 -0.01000
N5 -0.00753 -0.00634 -0.00428
N6 -0.00332 -0.00193 -0.00306
N7 -0.00300 0.00078 -0.00328
N8 -0.00487 0.00401 -0.00436
V1 -0.15615 -0.20879 0.37142
V2 0.00037 0.01190 0.00603
V3 0.00380 0.00022 0.00297
V4 0.01480 -0.00573 0.00310
Se1 -0.00040 -0.00011 0.00248
Se2 -0.00024 -0.00016 0.00229
Se3 0.00124 -0.00038 0.00278
Se4 0.00162 -0.00175 0.00174
Se5 0.00052 0.00008 0.00300
Se6 -0.00020 0.00016 0.00249
Se7 0.00062 0.00173 -0.02393
Se8 -0.00209 -0.00249 0.00253
Se9 0.00040 0.00000 0.00266
Se10 0.00025 0.00003 0.00427
Se11 -0.00074 0.00080 0.00001
Se12 -0.00182 0.00298 0.00013
Se13 -0.00041 0.00014 0.00307
Se14 0.00023 -0.00022 0.00187
Se15 -0.00066 -0.00043 -0.00021
Se16 0.00170 0.00226 -0.00094
Ba1 -0.00018 0.00012 -0.00287
Ba2 -0.00030 -0.00005 -0.00230
Ba3 -0.00480 0.00027 -0.00063
Ba4 0.00492 -0.01235 0.00460
Ba5 0.00059 0.00132 0.00169
Ba6 0.00019 0.00010 -0.00312
Ba7 -0.00034 0.00002 -0.00248
Ba8 0.01755 0.01445 -0.02695
Ba9 0.00378 -0.00096 0.00853
Ba10 0.00116 -0.00124 -0.00067
Ba11 0.00021 -0.00012 -0.00242
Ba12 0.00033 -0.00013 -0.00322
Ba13 0.00255 -0.00153 -0.00076
Ba14 -0.01924 0.02571 0.00492
Ba15 -0.00219 -0.00328 -0.02162
Ba16 -0.00022 -0.00011 -0.00218
Ba17 0.00046 0.00029 -0.00410
Ba18 -0.00278 -0.00030 0.00093
Ba19 0.01800 0.02021 0.00550
Ba20 -0.00051 0.00216 0.00268

V2 moved by 0.01500 0.00000 -0.00001; energy -221689.055094
N1 0.00272 0.00185 -0.00069
N2 0.00092 0.00098 -0.00013
N3 0.03926 0.00404 -0.01054
N4 0.10038 -0.03473 -0.07361
N5 0.19247 0.04692 -0.00752
N6 -0.01345 0.00367 -0.00741
N7 -0.00753 -0.00249 -0.00042
N8 -0.00708 -0.00386 -0.00298
V1 -0.00034 0.00088 -0.00020
V2 -0.41945 -0.02868 0.09096
V3 0.04064 0.00617 0.00019
V4 0.00304 0.00297 0.00138
Se1 0.00085 0.00040 0.00233
Se2 -0.00038 -0.00005 0.00063
Se3 0.02114 -0.00177 0.00998
Se4 0.00100 0.00109 -0.00130
Se5 -0.00060 -0.00018 0.00174
Se6 -0.00025 0.00010 0.00049
Se7 0.00086 -0.00012 -0.00155
Se8 -0.00196 0.00121 0.00126
Se9 -0.00070 0.00024 0.00147
Se10 0.00028 0.00007 0.00138
Se11 -0.00077 -0.00053 0.00133
Se12 -0.00161 -0.00085 0.00082
Se13 0.00065 -0.00021 0.00097
Se14 0.00040 -0.00005 0.00283
Se15 -0.00335 0.00104 0.00546
Se16 0.00195 -0.00078 -0.00228
Ba1 -0.00009 -0.00020 -0.00105
Ba2 -0.00034 0.00003 -0.00209
Ba3 0.00360 0.00018 0.00024
Ba4 0.02999 0.01936 -0.00821
Ba5 0.00186 0.00062 0.00352
Ba6 0.00012 -0.00024 -0.00154
Ba7 -0.00047 -0.00008 -0.00300
Ba8 -0.00277 -0.00820 -0.00868
Ba9 0.01400 -0.02309 0.01348
Ba10 0.00129 -0.00060 0.00084
Ba11 0.00011 0.00023 -0.00135
Ba12 0.00076 -0.00023 0.00030
Ba13 -0.00483 0.00813 -0.01065
Ba14 -0.00755 0.01702 0.01414
Ba15 -0.00133 -0.00025 -0.00010
Ba16 -0.00013 0.00026 -0.00080
Ba17 0.00025 0.00014 -0.00076
Ba18 0.00486 -0.00026 -0.00062
Ba19 0.01532 -0.01157 0.00246
Ba20 -0.00372 0.00148 -0.01065

V2 moved by -0.01500 0.00000 0.00001; energy -221689.055039
N1 -0.00187 -0.00177 -0.00105
N2 -0.00051 -0.00151 -0.00078
N3 -0.03867 -0.00390 0.00974
N4 -0.09889 0.03189 0.06912
N5 -0.21043 -0.05286 0.00812
N6 0.01448 -0.00422 0.00814
N7 0.00766 0.00582 0.00084
N8 0.00627 0.00198 0.00244
V1 -0.00158 -0.00223 0.00214
V2 0.43527 0.03745 -0.08739
V3 -0.04070 -0.00747 0.00024
V4 -0.00226 -0.00197 0.00039
Se1 -0.00094 -0.00068 -0.00178
Se2 0.00007 0.00006 -0.00011
Se3 -0.02093 0.00169 -0.00979
Se4 -0.00109 -0.00089 0.00087
Se5 0.00069 -0.00009 -0.00047
Se6 -0.00001 -0.00011 0.00024
Se7 -0.00056 0.00024 0.00130
Se8 0.00197 -0.00113 -0.00205
Se9 0.00084 0.00002 -0.00044
Se10 -0.00002 -0.00012 -0.00077
Se11 0.00110 0.00052 -0.00186
Se12 0.00185 0.00114 -0.00184
Se13 -0.00082 0.00048 -0.00052
Se14 -0.00017 0.00004 -0.00226
Se15 0.00311 -0.00108 -0.00581
Se16 -0.00186 0.00085 0.00171
Ba1 0.00010 -0.00003 0.00027
Ba2 -0.00021 -0.00026 0.00137
Ba3 -0.00404 -0.00090 -0.00006
Ba4 -0.03130 -0.01957 0.00799
Ba5 -0.00172 -0.00053 -0.00279
Ba6 -0.00011 -0.00003 0.00086
Ba7 -0.00011 0.00024 0.00221
Ba8 0.00320 0.00799 0.00894
Ba9 -0.01381 0.02384 -0.01370
Ba10 -0.00105 0.00028 -0.00059
Ba11 -0.00009 0.00002 0.00105
Ba12 -0.00023 0.00026 -0.00131
Ba13 0.00521 -0.00804 0.01031
Ba14 0.00728 -0.01643 -0.01340
Ba15 0.00099 -0.00005 0.00047
Ba16 0.00011 0.00001 0.00026
Ba17 0.00024 -0.00021 0.00002
Ba18 -0.00527 0.00069 -0.00018
Ba19 -0.01464 0.01183 -0.00175
Ba20 0.00347 -0.00120 0.01167

V2 moved by -0.00001 0.01500 0.00000; energy -221689.055654
N1 0.00306 -0.00722 -0.00354
N2 0.00228 -0.00552 -0.00002
N3 0.01149 0.06781 -0.00908
N4 -0.04920 0.09968 0.08717
N5 0.05927 0.05941 0.00262
N6 -0.00017 0.00434 -0.00090
N7 0.00048 -0.00080 0.00062
N8 0.00015 -0.00149 0.00062
V1 -0.00931 0.06307 0.00232
V2 -0.03438 -0.35060 -0.08653
V3 0.01047 0.00415 0.00338
V4 -0.00182 0.00204 0.00137
Se1 0.00037 -0.00002 -0.00037
Se2 -0.00016 0.00012 -0.00038
Se3 -0.00281 0.01272 -0.00437
Se4 -0.00059 -0.00079 -0.00132
Se5 -0.00041 0.00005 -0.00033
Se6 -0.00013 -0.00002 -0.00047
Se7 0.00125 -0.00303 0.00067
Se8 0.00058 -0.00104 -0.00147
Se9 0.00006 0.00020 -0.00003
Se10 0.00010 -0.00021 -0.00021
Se11 0.00018 -0.00067 -0.00028
Se12 0.00071 0.00099 0.00013
Se13 -0.00020 0.00006 -0.00134
Se14 0.00011 0.00020 -0.00142
Se15 -0.00032 0.00036 0.00099
Se16 0.00006 0.00082 0.00037
Ba1 0.00011 -0.00002 0.00052
Ba2 -0.00035 -0.00020 0.00047
Ba3 0.00295 0.00015 0.00256
Ba4 0.01708 -0.00263 -0.01047
Ba5 -0.00031 -0.00067 0.00106
Ba6 -0.00010 -0.00004 0.00072
Ba7 -0.00041 0.00015 -0.00002
Ba8 -0.00795 0.00467 0.01307
Ba9 -0.01909 0.00546 -0.00953
Ba10 0.00003 0.00048 0.00025
Ba11 -0.00010 0.00002 0.00053
Ba12 0.00030 0.00061 0.00136
Ba13 0.00313 0.00543 -0.00957
Ba14 0.01747 0.03331 0.01616
Ba15 0.00004 0.00147 -0.00129
Ba16 0.00012 0.00001 0.00037
Ba17 0.00038 -0.00027 0.00039
Ba18 0.00094 0.00017 -0.00200
Ba19 -0.00628 0.00969 0.00037
Ba20 0.00095 -0.00238 0.00688

V2 moved by 0.00001 -0.01500 0.00000; energy -221689.055700
N1 -0.00162 0.00785 0.00050
N2 -0.00229 0.00496 -0.00076
N3 -0.00928 -0.06226 0.00749
N4 0.05270 -0.09989 -0.09221
N5 -0.06157 -0.05840 -0.00383
N6 0.00116 -0.00480 0.00168
N7 -0.00032 0.00416 -0.00020
N8 -0.00106 -0.00057 -0.00121
V1 0.00683 -0.06147 0.00039
V2 0.03096 0.34137 0.09417
V3 -0.00955 -0.00496 -0.00299
V4 0.00276 -0.00094 0.00038
Se1 -0.00045 -0.00025 0.00093
Se2 -0.00015 -0.00011 0.00090
Se3 0.00274 -0.01254 0.00353
Se4 0.00048 0.00101 0.00088
Se5 0.00049 -0.00030 0.00158
Se6 -0.00013 0.00001 0.00117
Se7 -0.00083 0.00303 -0.00066
Se8 -0.00056 0.00112 0.00065
Se9 0.00008 0.00003 0.00105
Se10 0.00016 0.00016 0.00078
Se11 0.00016 0.00064 -0.00021
Se12 -0.00045 -0.00071 -0.00115
Se13 0.00002 0.00018 0.00174
Se14 0.00012 -0.00021 0.00198
Se15 0.00005 -0.00041 -0.00132
Se16 0.00004 -0.00078 -0.00094
Ba1 -0.00010 -0.00021 -0.00129
Ba2 -0.00020 -0.00003 -0.00119
Ba3 -0.00325 -0.00074 -0.00233
Ba4 -0.01822 0.00203 0.01017
Ba5 0.00042 0.00075 -0.00032
Ba6 0.00011 -0.00023 -0.00137
Ba7 -0.00017 0.00000 -0.00076
Ba8 0.00804 -0.00486 -0.01248
Ba9 0.01919 -0.00504 0.00946
Ba10 0.00020 -0.00078 0.00001
Ba11 0.00011 0.00023 -0.00082
Ba12 0.00023 -0.00058 -0.00231
Ba13 -0.00280 -0.00537 0.00926
Ba14 -0.01802 -0.03323 -0.01564
Ba15 -0.00034 -0.00171 0.00179
Ba16 -0.00014 0.00025 -0.00090
Ba17 0.00012 0.00021 -0.00115
Ba18 -0.00134 0.00018 0.00116
Ba19 0.00686 -0.00940 0.00036
Ba20 -0.00116 0.00264 -0.00595

V2 moved by -0.00355 -0.00350 0.01415; energy -221689.055812
N1 -0.00219 -0.00515 0.00372
N2 -0.00121 -0.00039 0.00085
N3 -0.01335 -0.03258 0.03912
N4 -0.09095 0.06181 0.16327
N5 -0.05721 -0.01683 0.04370
N6 0.01056 -0.00430 0.00696
N7 0.00397 0.00302 0.00285
N8 0.00452 0.00153 0.00340
V1 -0.00113 -0.01231 -0.00421
V2 0.18841 0.00637 -0.29872
V3 -0.01604 0.00118 -0.00329
V4 -0.00159 -0.00146 0.00017
Se1 0.00020 0.00029 -0.00180
Se2 0.00001 0.00005 -0.00100
Se3 0.00131 -0.00089 0.03347
Se4 -0.00110 -0.00095 -0.00096
Se5 -0.00021 0.00049 -0.00129
Se6 -0.00004 -0.00005 -0.00153
Se7 -0.00013 0.00096 0.00076
Se8 0.00141 -0.00100 -0.00274
Se9 -0.00014 -0.00055 -0.00118
Se10 0.00001 -0.00009 -0.00125
Se11 0.00004 0.00047 -0.00082
Se12 0.00165 0.00129 -0.00258
Se13 0.00015 -0.00030 -0.00111
Se14 -0.00006 -0.00004 -0.00269
Se15 -0.00017 -0.00032 -0.00188
Se16 -0.00165 0.00119 -0.00050
Ba1 0.00014 0.00001 0.00132
Ba2 -0.00011 -0.00023 0.00117
Ba3 0.00005 0.00252 -0.00211
Ba4 -0.02777 -0.01561 0.00153
Ba5 -0.00136 -0.00030 -0.00091
Ba6 -0.00013 -0.00001 0.00165
Ba7 -0.00003 0.00021 0.00166
Ba8 -0.00283 0.01081 0.00559
Ba9 0.00961 -0.00107 -0.00265
Ba10 -0.00077 0.00018 0.00038
Ba11 -0.00012 -0.00001 0.00184
Ba12 -0.00020 0.00024 0.00352
Ba13 -0.00550 -0.01390 0.01053
Ba14 0.01145 0.00826 -0.00584
Ba15 0.00065 -0.00007 0.00081
Ba16 0.00010 0.00001 0.00135
Ba17 0.00010 -0.00021 0.00055
Ba18 0.00058 -0.00277 -0.00205
Ba19 -0.01062 0.01066 -0.00403
Ba20 0.00170 -0.00011 0.01502

V2 moved by 0.00355 0.00350 -0.01415; energy -221689.055769
N1 0.00308 0.00522 -0.00545
N2 0.00178 -0.00014 -0.00180
N3 0.01476 0.03351 -0.03959
N4 0.09812 -0.06857 -0.17079
N5 0.05553 0.01683 -0.04501
N6 -0.00963 0.00376 -0.00617
N7 -0.00390 0.00038 -0.00246
N8 -0.00538 -0.00338 -0.00395
V1 -0.00084 0.01115 0.00625
V2 -0.19723 -0.00055 0.30437
V3 0.01685 -0.00233 0.00363
V4 0.00235 0.00242 0.00159
Se1 -0.00030 -0.00058 0.00238
Se2 -0.00033 -0.00004 0.00154
Se3 -0.00021 0.00100 -0.03155
Se4 0.00103 0.00117 0.00052
Se5 0.00030 -0.00077 0.00258
Se6 -0.00022 0.00004 0.00230
Se7 0.00043 -0.00085 -0.00103
Se8 -0.00144 0.00110 0.00199
Se9 0.00029 0.00081 0.00224
Se10 0.00026 0.00004 0.00188
Se11 0.00029 -0.00048 0.00029
Se12 -0.00143 -0.00103 0.00157
Se13 -0.00034 0.00056 0.00158
Se14 0.00028 0.00004 0.00332
Se15 -0.00015 0.00026 0.00158
Se16 0.00179 -0.00114 -0.00010
Ba1 -0.00013 -0.00025 -0.00213
Ba2 -0.00044 0.00000 -0.00191
Ba3 -0.00049 -0.00327 0.00232
Ba4 0.02669 0.01537 -0.00156
Ba5 0.00152 0.00041 0.00166
Ba6 0.00015 -0.00027 -0.00236
Ba7 -0.00055 -0.00005 -0.00248
Ba8 0.00317 -0.01104 -0.00535
Ba9 -0.00917 0.00140 0.00275
Ba10 0.00102 -0.00051 -0.00014
Ba11 0.00014 0.00027 -0.00217
Ba12 0.00074 -0.00021 -0.00459
Ba13 0.00576 0.01384 -0.01079
Ba14 -0.01185 -0.00744 0.00684
Ba15 -0.00100 -0.00024 -0.00045
Ba16 -0.00013 0.00027 -0.00191
Ba17 0.00039 0.00014 -0.00131
Ba18 -0.00100 0.00322 0.00125
Ba19 0.01141 -0.01044 0.00489
Ba20 -0.00195 0.00037 -0.01426

V3 moved by 0.01500 0.00000 -0.00001; energy -221689.056109
N1 -0.00377 -0.00166 0.00302
N2 -0.00151 0.00082 0.00030
N3 -0.00292 -0.00459 0.00004
N4 -0.00799 0.00135 0.00447
N5 0.08152 0.01047 0.00478
N6 0.07759 -0.03113 0.07535
N7 0.04428 0.01472 0.00601
N8 0.00256 0.00310 0.00127
V1 -0.00022 0.00166 -0.00200
V2 0.03996 0.01033 -0.00421
V3 -0.29004 -0.02120 -0.08586
V4 -0.00131 0.01977 0.00286
Se1 0.00010 -0.00052 -0.00097
Se2 0.00006 0.00000 -0.00141
Se3 -0.00224 -0.00035 -0.00109
Se4 0.00115 -0.00074 0.00093
Se5 -0.00015 -0.00025 -0.00064
Se6 -0.00001 0.00001 -0.00037
Se7 -0.00056 0.00062 -0.00052
Se8 -0.00136 -0.00113 -0.00121
Se9 -0.00002 -0.00001 -0.00043
Se10 0.00007 -0.00002 0.00001
Se11 0.00094 -0.00062 -0.00211
Se12 -0.00108 0.00113 -0.00165
Se13 0.00027 0.00046 -0.00036
Se14 -0.00004 -0.00001 -0.00028
Se15 0.01210 -0.00054 0.00347
Se16 0.00117 0.00086 -0.00029
Ba1 -0.00011 -0.00007 0.00027
Ba2 -0.00006 -0.00024 0.00053
Ba3 0.00133 -0.00142 -0.00123
Ba4 0.01130 -0.01039 0.00027
Ba5 -0.00211 0.00107 0.00932
Ba6 0.00012 -0.00010 0.00053
Ba7 0.00029 0.00023 -0.00023
Ba8 -0.00093 0.00085 0.00301
Ba9 -0.00527 0.01152 -0.00920
Ba10 -0.00045 -0.00039 0.00025
Ba11 0.00011 0.00009 0.00089
Ba12 -0.00008 0.00018 0.00073
Ba13 0.00631 -0.00886 0.01443
Ba14 0.01452 -0.01450 -0.01447
Ba15 0.00037 -0.00048 -0.00117
Ba16 -0.00014 0.00010 0.00057
Ba17 0.00006 -0.00019 0.00071
Ba18 0.00565 0.00576 -0.00919
Ba19 0.01964 0.01391 0.00596
Ba20 0.00091 0.00042 -0.00106

V3 moved by -0.01500 0.00000 0.00001; energy -221689.056147
N1 0.00482 0.00192 -0.00495
N2 0.00165 -0.00129 -0.00108
N3 0.00408 0.00345 -0.00067
N4 0.00887 -0.00153 -0.00494
N5 -0.07320 -0.00800 -0.00549
N6 -0.07706 0.03284 -0.07908
N7 -0.04372 -0.01425 -0.00551
N8 -0.00320 -0.00475 -0.00174
V1 -0.00199 -0.00258 0.00398
V2 -0.04137 -0.00974 0.00527
V3 0.28161 0.01784 0.09018
V4 0.00210 -0.01770 -0.00117
Se1 -0.00019 0.00021 0.00150
Se2 -0.00037 0.00001 0.00189
Se3 0.00233 0.00050 0.00069
Se4 -0.00121 0.00092 -0.00134
Se5 0.00022 -0.00004 0.00188
Se6 -0.00025 -0.00002 0.00109
Se7 0.00086 -0.00051 0.00030
Se8 0.00135 0.00118 0.00042
Se9 0.00015 0.00028 0.00146
Se10 0.00019 -0.00003 0.00061
Se11 -0.00059 0.00060 0.00145
Se12 0.00129 -0.00082 0.00061
Se13 -0.00044 -0.00018 0.00079
Se14 0.00027 0.00000 0.00084
Se15 -0.01241 0.00052 -0.00340
Se16 -0.00104 -0.00077 -0.00030
Ba1 0.00012 -0.00016 -0.00105
Ba2 -0.00049 0.00000 -0.00121
Ba3 -0.00170 0.00061 0.00147
Ba4 -0.01268 0.00976 -0.00054
Ba5 0.00223 -0.00094 -0.00852
Ba6 -0.00011 -0.00017 -0.00120
Ba7 -0.00087 -0.00007 -0.00060
Ba8 0.00125 -0.00122 -0.00267
Ba9 0.00545 -0.01128 0.00921
Ba10 0.00067 0.00006 -0.00002
Ba11 -0.00009 0.00016 -0.00118
Ba12 0.00061 -0.00013 -0.00175
Ba13 -0.00584 0.00896 -0.01453
Ba14 -0.01451 0.01505 0.01496
Ba15 -0.00070 0.00017 0.00152
Ba16 0.00012 0.00017 -0.00109
Ba17 0.00044 0.00011 -0.00143
Ba18 -0.00613 -0.00528 0.00860
Ba19 -0.01939 -0.01367 -0.00536
Ba20 -0.00113 -0.00014 0.00213

V3 moved by -0.00001 0.01500 0.00000; energy -221689.055107
N1 0.00038 -0.00299 -0.00074
N2 0.00494 -0.00890 -0.00190
N3 0.00057 -0.00386 -0.00294
N4 0.00175 0.00183 -0.00341
N5 0.01729 0.03784 -0.00939
N6 -0.04017 0.09158 -0.08152
N7 0.03756 0.18101 -0.01398
N8 -0.00359 -0.01292 -0.00512
V1 -0.00275 0.00303 0.00061
V2 0.00536 0.00450 0.00518
V3 -0.01580 -0.41818 0.10775
V4 -0.00508 0.05752 0.00040
Se1 -0.00023 0.00026 0.00125
Se2 -0.00018 0.00017 0.00182
Se3 -0.00034 0.00064 -0.00102
Se4 -0.00083 0.00092 -0.00117
Se5 0.00030 0.00030 0.00235
Se6 -0.00018 -0.00012 0.00089
Se7 -0.00031 -0.00067 0.00023
Se8 0.00094 0.00135 -0.00114
Se9 -0.00021 -0.00019 0.00136
Se10 0.00021 -0.00006 0.00062
Se11 0.00028 -0.00303 0.00120
Se12 0.00100 -0.00103 0.00068
Se13 0.00010 -0.00012 0.00100
Se14 0.00015 0.00011 0.00093
Se15 -0.00122 0.02145 0.01434
Se16 -0.00091 -0.00088 0.00101
Ba1 0.00008 -0.00016 -0.00095
Ba2 -0.00034 -0.00019 -0.00206
Ba3 0.00032 0.00241 0.00057
Ba4 -0.00942 0.00959 0.00012
Ba5 0.00113 -0.00204 -0.00642
Ba6 -0.00008 -0.00018 -0.00100
Ba7 -0.00045 0.00052 -0.00108
Ba8 -0.00002 0.00202 0.00109
Ba9 0.01757 0.03472 -0.01003
Ba10 0.00020 0.00084 0.00072
Ba11 -0.00008 0.00015 -0.00114
Ba12 0.00031 0.00002 -0.00073
Ba13 -0.01100 -0.00154 -0.01052
Ba14 -0.01868 0.00619 0.01538
Ba15 -0.00035 0.00064 0.00114
Ba16 0.00007 0.00018 -0.00132
Ba17 0.00035 -0.00002 -0.00140
Ba18 0.00818 -0.00186 -0.01039
Ba19 0.01364 -0.00005 0.00800
Ba20 -0.00048 -0.00073 0.00075

V3 moved by 0.00001 -0.01500 0.00000; energy -221689.055026
N1 0.00073 0.00331 -0.00121
N2 -0.00505 0.00848 0.00121
N3 0.00063 0.00286 0.00240
N4 -0.00094 -0.00191 0.00314
N5 -0.01551 -0.03783 0.00845
N6 0.03783 -0.09144 0.07684
N7 -0.04184 -0.19817 0.01751
N8 0.00317 0.01149 0.00470
V1 0.00056 -0.00406 0.00135
V2 -0.00822 -0.00461 -0.00422
V3 0.02270 0.43670 -0.10593
V4 0.00598 -0.05654 0.00146
Se1 0.00015 -0.00057 -0.00073
Se2 -0.00013 -0.00016 -0.00137
Se3 0.00052 -0.00050 0.00063
Se4 0.00078 -0.00075 0.00072
Se5 -0.00022 -0.00061 -0.00120
Se6 -0.00008 0.00012 -0.00020
Se7 0.00064 0.00079 -0.00044
Se8 -0.00097 -0.00134 0.00037
Se9 0.00035 0.00048 -0.00035
Se10 0.00005 0.00001 -0.00002
Se11 0.00005 0.00308 -0.00200
Se12 -0.00079 0.00138 -0.00177
Se13 -0.00028 0.00041 -0.00058
Se14 0.00008 -0.00012 -0.00040
Se15 0.00070 -0.02152 -0.01363
Se16 0.00104 0.00099 -0.00160
Ba1 -0.00008 -0.00007 0.00019
Ba2 -0.00020 -0.00005 0.00145
Ba3 -0.00074 -0.00330 -0.00032
Ba4 0.00807 -0.01041 -0.00040
Ba5 -0.00104 0.00217 0.00743
Ba6 0.00010 -0.00009 0.00036
Ba7 -0.00013 -0.00034 0.00023
Ba8 0.00035 -0.00254 -0.00081
Ba9 -0.01702 -0.03442 0.00988
Ba10 0.00003 -0.00117 -0.00052
Ba11 0.00010 0.00010 0.00088
Ba12 0.00021 0.00003 -0.00030
Ba13 0.01169 0.00207 0.01020
Ba14 0.01875 -0.00515 -0.01484
Ba15 0.00003 -0.00095 -0.00078
Ba16 -0.00010 0.00009 0.00082
Ba17 0.00014 -0.00007 0.00071
Ba18 -0.00881 0.00257 0.00987
Ba19 -0.01355 0.00059 -0.00749
Ba20 0.00028 0.00102 0.00036

V3 moved by -0.00355 -0.00350 0.01415; energy -221689.055786
N1 -0.00032 0.00107 0.00033
N2 -0.00657 0.00482 0.00491
N3 0.00052 0.00158 0.00338
N4 -0.00243 -0.00305 0.00230
N5 -0.02294 -0.01893 0.03274
N6 0.06539 -0.08124 0.17467
N7 -0.01264 -0.05952 0.04465
N8 0.00467 0.01112 0.00618
V1 0.00089 -0.00294 -0.00077
V2 -0.01246 -0.00047 -0.00228
V3 -0.00743 0.20214 -0.30249
V4 0.00478 -0.02249 -0.00235
Se1 -0.00065 0.00015 -0.00152
Se2 -0.00011 -0.00009 -0.00260
Se3 0.00150 -0.00052 0.00108
Se4 0.00108 -0.00125 -0.00096
Se5 0.00066 0.00024 -0.00175
Se6 -0.00005 0.00010 -0.00128
Se7 0.00067 0.00041 0.00070
Se8 -0.00127 -0.00181 -0.00127
Se9 0.00095 -0.00032 -0.00156
Se10 0.00006 0.00003 -0.00187
Se11 -0.00015 0.00045 -0.00157
Se12 -0.00097 0.00163 -0.00305
Se13 -0.00077 -0.00019 -0.00149
Se14 0.00003 -0.00014 -0.00148
Se15 -0.00079 -0.00065 0.02453
Se16 0.00139 0.00133 -0.00233
Ba1 -0.00016 -0.00001 0.00153
Ba2 -0.00015 0.00003 0.00194
Ba3 -0.00388 0.00066 -0.00207
Ba4 0.00970 -0.01259 -0.00423
Ba5 -0.00119 0.00152 0.01316
Ba6 0.00019 -0.00002 0.00164
Ba7 -0.00002 -0.00032 0.00424
Ba8 0.00354 0.00019 -0.00191
Ba9 -0.01379 -0.03104 0.00052
Ba10 -0.00013 -0.00108 0.00025
Ba11 0.00018 0.00003 0.00211
Ba12 0.00011 -0.00009 0.00029
Ba13 0.01516 -0.00399 0.00807
Ba14 -0.00934 0.01385 -0.00049
Ba15 0.00024 -0.00088 -0.00006
Ba16 -0.00020 0.00002 0.00193
Ba17 0.00011 0.00010 0.00087
Ba18 -0.01445 -0.00594 0.01214
Ba19 0.00033 0.00739 -0.00616
Ba20 0.00071 0.00079 0.00143

V3 moved by 0.00355 0.00350 -0.01415; energy -221689.055751
N1 0.00142 -0.00089 -0.00230
N2 0.00710 -0.00543 -0.00592
N3 0.00073 -0.00273 -0.00401
N4 0.00322 0.00330 -0.00240
N5 0.02378 0.01955 -0.03362
N6 -0.07129 0.08638 -0.18231
N7 0.01238 0.06096 -0.04455
N8 -0.00561 -0.01321 -0.00679
V1 -0.00308 0.00207 0.00277
V2 0.01002 0.00041 0.00312
V3 0.01464 -0.20822 0.30908
V4 -0.00396 0.02353 0.00401
Se1 0.00057 -0.00044 0.00211
Se2 -0.00021 0.00009 0.00319
Se3 -0.00135 0.00069 -0.00157
Se4 -0.00119 0.00150 0.00050
Se5 -0.00059 -0.00051 0.00305
Se6 -0.00022 -0.00011 0.00203
Se7 -0.00035 -0.00031 -0.00090
Se8 0.00129 0.00192 0.00050
Se9 -0.00082 0.00059 0.00263
Se10 0.00021 -0.00008 0.00253
Se11 0.00047 -0.00044 0.00107
Se12 0.00124 -0.00138 0.00207
Se13 0.00060 0.00046 0.00197
Se14 0.00020 0.00014 0.00209
Se15 0.00034 0.00142 -0.02263
Se16 -0.00132 -0.00131 0.00178
Ba1 0.00017 -0.00022 -0.00234
Ba2 -0.00041 -0.00027 -0.00269
Ba3 0.00351 -0.00138 0.00230
Ba4 -0.01146 0.01233 0.00417
Ba5 0.00134 -0.00148 -0.01275
Ba6 -0.00018 -0.00025 -0.00235
Ba7 -0.00056 0.00049 -0.00508
Ba8 -0.00323 -0.00052 0.00216
Ba9 0.01448 0.03198 -0.00025
Ba10 0.00037 0.00080 -0.00001
Ba11 -0.00017 0.00023 -0.00246
Ba12 0.00042 0.00014 -0.00135
Ba13 -0.01462 0.00421 -0.00856
Ba14 0.00907 -0.01319 0.00145
Ba15 -0.00058 0.00061 0.00046
Ba16 0.00018 0.00025 -0.00252
Ba17 0.00039 -0.00018 -0.00164
Ba18 0.01374 0.00619 -0.01269
Ba19 0.00029 -0.00709 0.00707
Ba20 -0.00095 -0.00054 -0.00039

V4 moved by 0.01500 0.00000 -0.00001; energy -221689.054966
N1 -0.01116 -0.00319 0.00516
N2 0.18210 -0.03109 -0.02699
N3 -0.00630 0.00489 0.00229
N4 -0.00671 -0.00006 0.00344
N5 0.00225 -0.00166 -0.00134
N6 0.00294 -0.00307 -0.00174
N7 0.04469 -0.00894 0.00500
N8 0.14013 0.08437 0.04294
V1 0.04083 -0.00732 -0.00567
V2 0.00145 -0.00226 -0.00158
V3 -0.00165 -0.00629 0.00294
V4 -0.44316 -0.03901 -0.00774
Se1 0.00056 0.00037 -0.00019
Se2 -0.00001 -0.00015 -0.00009
Se3 -0.00198 -0.00029 -0.00165
Se4 0.00117 0.00043 0.00246
Se5 -0.00023 -0.00061 0.00022
Se6 0.00004 0.00009 -0.00065
Se7 -0.00637 -0.00055 -0.00318
Se8 -0.00110 0.00047 -0.00126
Se9 -0.00002 0.00072 0.00141
Se10 -0.00009 0.00006 0.00057
Se11 0.02040 0.00382 -0.00355
Se12 -0.00091 -0.00017 -0.00299
Se13 0.00038 -0.00036 -0.00085
Se14 0.00009 -0.00012 0.00049
Se15 0.00162 -0.00160 0.00167
Se16 0.00078 0.00027 -0.00020
Ba1 -0.00005 -0.00015 -0.00087
Ba2 0.00012 -0.00011 -0.00058
Ba3 0.01207 0.00865 -0.01548
Ba4 0.01425 0.01103 0.00466
Ba5 -0.00133 0.00070 0.00124
Ba6 0.00005 -0.00017 0.00005
Ba7 -0.00031 0.00008 -0.00084
Ba8 -0.00073 -0.00802 0.01051
Ba9 -0.01392 -0.01491 -0.00894
Ba10 -0.00207 -0.00125 0.00357
Ba11 0.00007 0.00016 0.00053
Ba12 0.00024 0.00004 0.00026
Ba13 0.00214 0.01047 0.00974
Ba14 0.00501 0.01795 -0.01227
Ba15 0.00162 -0.00122 -0.00295
Ba16 -0.00008 0.00016 -0.00016
Ba17 0.00004 -0.00012 0.00060
Ba18 0.00310 -0.00317 -0.00498
Ba19 0.01861 -0.01012 0.00789
Ba20 0.00144 0.00130 -0.00083

V4 moved by -0.01500 0.00000 0.00001; energy -221689.055014
N1 0.01212 0.00338 -0.00709
N2 -0.16567 0.02698 0.02284
N3 0.00747 -0.00627 -0.00287
N4 0.00745 0.00022 -0.00351
N5 -0.00231 0.00201 0.00028
N6 -0.00149 0.00219 0.00316
N7 -0.04452 0.01466 -0.00485
N8 -0.14595 -0.09434 -0.04757
V1 -0.04203 0.00629 0.00745
V2 -0.00385 0.00232 0.00240
V3 0.00173 0.00473 -0.00276
V4 0.43195 0.05061 0.01752
Se1 -0.00064 -0.00064 0.00077
Se2 -0.00030 0.00015 0.00065
Se3 0.00212 0.00047 0.00115
Se4 -0.00125 -0.00018 -0.00286
Se5 0.00031 0.00035 0.00108
Se6 -0.00030 -0.00010 0.00137
Se7 0.00666 0.00066 0.00295
Se8 0.00110 -0.00037 0.00049
Se9 0.00014 -0.00049 -0.00035
Se10 0.00035 -0.00010 0.00005
Se11 -0.01975 -0.00408 0.00287
Se12 0.00114 0.00043 0.00198
Se13 -0.00055 0.00060 0.00130
Se14 0.00013 0.00011 0.00014
Se15 -0.00192 0.00153 -0.00217
Se16 -0.00068 -0.00023 -0.00037
Ba1 0.00006 -0.00008 0.00006
Ba2 -0.00067 -0.00013 -0.00020
Ba3 -0.01252 -0.00945 0.01585
Ba4 -0.01576 -0.01153 -0.00483
Ba5 0.00147 -0.00061 -0.00059
Ba6 -0.00004 -0.00010 -0.00075
Ba7 -0.00027 0.00008 0.00004
Ba8 0.00104 0.00762 -0.01011
Ba9 0.01430 0.01514 0.00892
Ba10 0.00230 0.00092 -0.00331
Ba11 -0.00006 0.00009 -0.00085
Ba12 0.00029 0.00000 -0.00130
Ba13 -0.00184 -0.01018 -0.01009
Ba14 -0.00512 -0.01686 0.01280
Ba15 -0.00196 0.00091 0.00331
Ba16 0.00006 0.00010 -0.00040
Ba17 0.00046 0.00005 -0.00136
Ba18 -0.00342 0.00351 0.00409
Ba19 -0.01812 0.01066 -0.00716
Ba20 -0.00167 -0.00102 0.00185

V4 moved by -0.00001 0.01500 0.00000; energy -221689.055302
N1 -0.00109 0.00297 -0.00105
N2 -0.03937 0.05405 0.01570
N3 0.00001 -0.00131 -0.00035
N4 -0.00195 -0.00129 0.00146
N5 0.00028 -0.00313 0.00063
N6 -0.00573 -0.00366 -0.00715
N7 -0.02475 0.05114 -0.00557
N8 0.10315 0.16293 0.06019
V1 -0.01179 0.00456 0.00648
V2 0.00111 0.00150 -0.00066
V3 0.01961 0.05782 -0.00504
V4 -0.03982 -0.39624 -0.06841
Se1 0.00020 -0.00014 -0.00061
Se2 -0.00010 -0.00015 -0.00040
Se3 -0.00047 -0.00127 -0.00021
Se4 0.00029 0.00016 0.00026
Se5 -0.00017 -0.00035 -0.00108
Se6 -0.00010 0.00009 -0.00105
Se7 -0.00190 0.00076 -0.00012
Se8 -0.00051 0.00054 -0.00014
Se9 0.00071 0.00064 0.00072
Se10 0.00006 0.00004 -0.00014
Se11 0.00308 0.01386 -0.00758
Se12 -0.00062 -0.00039 -0.00269
Se13 -0.00055 0.00043 -0.00073
Se14 0.00005 0.00006 -0.00057
Se15 -0.00052 -0.00472 0.00262
Se16 0.00066 -0.00036 -0.00134
Ba1 -0.00010 -0.00021 0.00005
Ba2 -0.00031 0.00011 0.00156
Ba3 0.00752 0.00573 -0.01225
Ba4 0.00936 0.01026 0.00454
Ba5 -0.00036 0.00127 0.00076
Ba6 0.00011 -0.00024 0.00034
Ba7 -0.00033 -0.00004 -0.00013
Ba8 -0.00496 0.00186 -0.00491
Ba9 -0.02091 0.02886 0.02063
Ba10 -0.00085 -0.00140 0.00324
Ba11 0.00011 0.00022 0.00096
Ba12 0.00031 0.00003 0.00010
Ba13 0.01072 0.00708 0.01011
Ba14 0.01320 0.00874 -0.01228
Ba15 0.00050 -0.00084 0.00010
Ba16 -0.00011 0.00022 0.00060
Ba17 0.00028 -0.00011 0.00011
Ba18 -0.00617 0.00355 0.00765
Ba19 -0.00803 -0.00442 -0.00463
Ba20 0.00024 0.00085 0.00031

V4 moved by 0.00001 -0.01500 0.00000; energy -221689.055284
N1 0.00224 -0.00273 -0.00084
N2 0.04319 -0.05484 -0.01713
N3 0.00123 0.00026 -0.00025
N4 0.00269 0.00131 -0.00162
N5 0.00061 0.00366 -0.00154
N6 0.00565 0.00398 0.00614
N7 0.02238 -0.04375 0.00497
N8 -0.11337 -0.17223 -0.06660
V1 0.00834 -0.00517 -0.00443
V2 -0.00382 -0.00148 0.00148
V3 -0.01785 -0.05633 0.00609
V4 0.04928 0.39804 0.07878
Se1 -0.00027 -0.00016 0.00114
Se2 -0.00021 0.00016 0.00087
Se3 0.00061 0.00144 -0.00023
Se4 -0.00033 0.00002 -0.00071
Se5 0.00025 0.00006 0.00226
Se6 -0.00016 -0.00010 0.00174
Se7 0.00217 -0.00070 -0.00019
Se8 0.00047 -0.00050 -0.00064
Se9 -0.00058 -0.00037 0.00030
Se10 0.00019 -0.00010 0.00075
Se11 -0.00252 -0.01395 0.00655
Se12 0.00081 0.00071 0.00161
Se13 0.00038 -0.00015 0.00116
Se14 0.00018 -0.00007 0.00113
Se15 0.00019 0.00458 -0.00251
Se16 -0.00053 0.00045 0.00079
Ba1 0.00010 -0.00002 -0.00081
Ba2 -0.00024 -0.00035 -0.00222
Ba3 -0.00800 -0.00656 0.01260
Ba4 -0.01069 -0.01111 -0.00484
Ba5 0.00045 -0.00113 0.00026
Ba6 -0.00009 -0.00004 -0.00099
Ba7 -0.00025 0.00021 -0.00071
Ba8 0.00537 -0.00245 0.00542
Ba9 0.02140 -0.02955 -0.02109
Ba10 0.00106 0.00108 -0.00301
Ba11 -0.00010 0.00004 -0.00123
Ba12 0.00021 0.00001 -0.00112
Ba13 -0.01007 -0.00663 -0.01032
Ba14 -0.01344 -0.00764 0.01296
Ba15 -0.00081 0.00054 0.00024
Ba16 0.00008 0.00005 -0.00111
Ba17 0.00021 0.00002 -0.00079
Ba18 0.00562 -0.00286 -0.00825
Ba19 0.00842 0.00496 0.00526
Ba20 -0.00045 -0.00057 0.00076

V4 moved by -0.00355 -0.00350 0.01415; energy -221689.056516
N1 0.00347 0.00030 -0.00363
N2 -0.07236 0.00757 0.04655
N3 0.00235 -0.00429 0.00063
N4 0.00172 0.00025 -0.00180
N5 -0.00009 0.00132 0.00052
N6 0.00133 -0.00165 0.00404
N7 -0.00239 -0.03032 0.02949
N8 0.00186 0.01111 0.04304
V1 -0.01063 0.00392 -0.00030
V2 -0.00195 0.00069 0.00064
V3 -0.00202 -0.01315 -0.00197
V4 0.10116 0.03416 -0.21647
Se1 -0.00111 -0.00112 -0.00029
Se2 -0.00020 0.00005 -0.00015
Se3 0.00073 -0.00011 0.00113
Se4 -0.00045 0.00007 -0.00204
Se5 0.00084 -0.00060 0.00049
Se6 -0.00018 -0.00003 0.00008
Se7 0.00255 0.00108 0.00363
Se8 0.00042 -0.00011 -0.00121
Se9 0.00127 0.00120 -0.00051
Se10 0.00018 -0.00003 -0.00047
Se11 -0.00762 -0.00614 0.07753
Se12 0.00043 0.00018 -0.00081
Se13 -0.00090 0.00094 0.00021
Se14 0.00013 0.00000 -0.00108
Se15 -0.00080 0.00068 -0.00072
Se16 -0.00019 0.00000 -0.00147
Ba1 0.00000 -0.00013 0.00060
Ba2 -0.00037 -0.00020 0.00467
Ba3 -0.01289 -0.01076 0.00478
Ba4 -0.00359 -0.00076 0.00053
Ba5 0.00035 -0.00001 0.00060
Ba6 0.00001 -0.00015 0.00033
Ba7 -0.00029 0.00006 -0.00015
Ba8 0.00795 -0.00399 -0.00216
Ba9 -0.00052 0.01851 0.00479
Ba10 0.00061 0.00000 0.00006
Ba11 0.00001 0.00014 0.00055
Ba12 0.00025 0.00001 -0.00118
Ba13 0.00497 0.00281 -0.00454
Ba14 -0.01324 -0.01552 0.01280
Ba15 -0.00056 0.00016 0.00210
Ba16 -0.00001 0.00014 0.00049
Ba17 0.00034 0.00000 -0.00089
Ba18 -0.00354 0.00486 -0.00214
Ba19 0.00337 -0.00096 0.00188
Ba20 -0.00039 -0.00012 0.00187

V4 moved by 0.00355 0.00350 -0.01415; energy -221689.056539
N1 -0.00243 -0.00009 0.00164
N2 0.07464 -0.00910 -0.04651
N3 -0.00107 0.00300 -0.00129
N4 -0.00098 -0.00003 0.00176
N5 0.00005 -0.00096 -0.00154
N6 0.00007 0.00085 -0.00290
N7 0.00246 0.03486 -0.02856
N8 -0.00150 -0.01193 -0.04188
V1 0.00811 -0.00463 0.00264
V2 -0.00047 -0.00064 0.00014
V3 0.00211 0.01188 0.00243
V4 -0.10280 -0.03393 0.20854
Se1 0.00102 0.00083 0.00083
Se2 -0.00012 -0.00004 0.00069
Se3 -0.00058 0.00027 -0.00162
Se4 0.00037 0.00017 0.00159
Se5 -0.00076 0.00034 0.00078
Se6 -0.00009 0.00002 0.00061
Se7 -0.00221 -0.00100 -0.00385
Se8 -0.00044 0.00022 0.00042
Se9 -0.00112 -0.00094 0.00154
Se10 0.00009 -0.00002 0.00108
Se11 0.00782 0.00607 -0.07242
Se12 -0.00020 0.00008 -0.00022
Se13 0.00073 -0.00068 0.00023
Se14 0.00010 -0.00001 0.00169
Se15 0.00049 -0.00071 0.00038
Se16 0.00029 0.00004 0.00089
Ba1 0.00001 -0.00010 -0.00139
Ba2 -0.00018 -0.00003 -0.00528
Ba3 0.01212 0.00976 -0.00443
Ba4 0.00218 0.00039 -0.00061
Ba5 -0.00021 0.00010 0.00008
Ba6 0.00000 -0.00012 -0.00101
Ba7 -0.00029 0.00010 -0.00064
Ba8 -0.00747 0.00354 0.00245
Ba9 0.00091 -0.01809 -0.00456
Ba10 -0.00039 -0.00031 0.00023
Ba11 0.00000 0.00011 -0.00085
Ba12 0.00027 0.00003 0.00015
Ba13 -0.00458 -0.00257 0.00402
Ba14 0.01306 0.01646 -0.01208
Ba15 0.00023 -0.00045 -0.00170
Ba16 -0.00001 0.00013 -0.00103
Ba17 0.00016 -0.00007 0.00014
Ba18 0.00312 -0.00442 0.00131
Ba19 -0.00270 0.00126 -0.00103
Ba20 0.00016 0.00039 -0.00084

Se1 moved by 0.01500 0.00000 -0.00001; energy -221689.057842
N1 0.00057 0.00029 -0.00148
N2 -0.00053 -0.00020 -0.00011
N3 0.00027 -0.00075 -0.00068
N4 0.00028 0.00019 -0.00030
N5 -0.00061 -0.00002 -0.00042
N6 0.00065 -0.00037 0.00092
N7 -0.00003 0.00178 0.00052
N8 -0.00023 -0.00108 0.00016
V1 -0.00063 -0.00057 0.00145
V2 -0.00034 0.00042 0.00099
V3 0.00038 -0.00077 -0.00044
V4 0.00099 0.00072 -0.00003
Se1 -0.05721 -0.00050 0.00100
Se2 0.00020 -0.00084 0.00234
Se3 0.00050 0.00083 -0.00266
Se4 0.00035 0.00012 -0.00018
Se5 0.00914 0.00002 0.00077
Se6 0.00022 0.00076 0.00244
Se7 0.00028 -0.00063 -0.00205
Se8 -0.00028 0.00007 -0.00040
Se9 0.00939 -0.00004 0.00110
Se10 0.00058 -0.00098 -0.00172
Se11 0.00086 0.00148 0.00233
Se12 0.00010 0.00014 -0.00060
Se13 -0.00350 -0.00006 0.00038
Se14 0.00038 0.00059 -0.00142
Se15 0.00039 -0.00068 0.00200
Se16 0.00029 0.00000 -0.00025
Ba1 -0.00170 -0.00005 -0.00049
Ba2 0.00767 0.00612 -0.00176
Ba3 -0.00157 -0.00039 0.00026
Ba4 -0.00106 -0.00031 -0.00004
Ba5 0.00010 0.00001 -0.00026
Ba6 0.00155 -0.00006 -0.00037
Ba7 0.00803 -0.00644 -0.00085
Ba8 0.00145 -0.00020 0.00016
Ba9 0.00046 0.00012 -0.00020
Ba10 0.00013 -0.00012 -0.00044
Ba11 0.00374 -0.00006 -0.00026
Ba12 0.00996 0.00756 -0.00070
Ba13 0.00469 0.00040 -0.00016
Ba14 0.00001 0.00041 0.00035
Ba15 -0.00015 -0.00009 0.00081
Ba16 -0.00226 0.00009 -0.00024
Ba17 0.00933 -0.00733 -0.00044
Ba18 -0.00268 0.00023 -0.00054
Ba19 -0.00003 0.00015 0.00050
Ba20 -0.00010 0.00010 0.00103

Se1 moved by -0.01500 0.00000 0.00001; energy -221689.057844
N1 0.00047 -0.00009 -0.00045
N2 0.00098 -0.00032 -0.00081
N3 0.00097 -0.00045 0.00006
N4 0.00048 -0.00001 0.00022
N5 0.00069 0.00043 -0.00058
N6 0.00041 -0.00019 -0.00010
N7 0.00017 0.00166 -0.00014
N8 -0.00059 -0.00078 -0.00070
V1 -0.00156 -0.00031 0.00052
V2 -0.00213 -0.00040 -0.00019
V3 0.00009 -0.00039 0.00087
V4 -0.00021 0.00025 0.00181
Se1 0.05705 0.00017 -0.00046
Se2 -0.00054 0.00085 -0.00180
Se3 -0.00036 -0.00066 0.00218
Se4 -0.00044 0.00009 -0.00027
Se5 -0.00906 -0.00029 0.00050
Se6 -0.00050 -0.00077 -0.00170
Se7 0.00004 0.00073 0.00184
Se8 0.00028 0.00001 -0.00039
Se9 -0.00925 0.00029 -0.00006
Se10 -0.00030 0.00093 0.00234
Se11 -0.00052 -0.00150 -0.00287
Se12 0.00013 0.00015 -0.00046
Se13 0.00332 0.00032 0.00008
Se14 -0.00014 -0.00060 0.00202
Se15 -0.00070 0.00063 -0.00232
Se16 -0.00019 0.00005 -0.00034
Ba1 0.00171 -0.00018 -0.00032
Ba2 -0.00859 -0.00683 0.00109
Ba3 0.00117 -0.00032 -0.00003
Ba4 -0.00039 -0.00021 -0.00010
Ba5 0.00003 0.00009 0.00100
Ba6 -0.00154 -0.00021 -0.00032
Ba7 -0.00901 0.00710 0.00005
Ba8 -0.00112 -0.00012 0.00009
Ba9 -0.00003 0.00022 0.00028
Ba10 0.00011 -0.00019 0.00068
Ba11 -0.00372 0.00031 -0.00010
Ba12 -0.00899 -0.00699 -0.00035
Ba13 -0.00429 -0.00016 -0.00028
Ba14 -0.00036 0.00038 0.00051
Ba15 -0.00019 -0.00021 -0.00043
Ba16 0.00224 0.00018 -0.00033
Ba17 -0.00842 0.00674 -0.00031
Ba18 0.00228 0.00020 -0.00024
Ba19 0.00063 0.00024 0.00031
Ba20 -0.00013 0.00017 0.00002

Se1 moved by -0.00001 0.01500 0.00000; energy -221689.057836
N1 0.00071 0.00020 -0.00084
N2 0.00000 -0.00032 -0.00017
N3 0.00065 -0.00047 -0.00042
N4 0.00034 0.00005 -0.00044
N5 -0.00009 -0.00028 -0.00060
N6 0.00078 -0.00038 0.00032
N7 0.00006 0.00166 0.00025
N8 -0.00048 -0.00065 0.00009
V1 -0.00154 -0.00074 0.00076
V2 -0.00070 0.00012 0.00102
V3 -0.00013 -0.00016 0.00054
V4 0.00089 0.00050 -0.00002
Se1 -0.00035 -0.05792 0.00030
Se2 -0.00117 0.00049 -0.00184
Se3 0.00087 0.00029 -0.00252
Se4 -0.00004 0.00052 -0.00024
Se5 -0.00013 -0.00347 0.00077
Se6 0.00065 0.00033 0.00241
Se7 -0.00025 0.00026 0.00169
Se8 -0.00001 0.00032 -0.00038
Se9 -0.00013 0.00957 0.00083
Se10 -0.00068 0.00032 0.00232
Se11 0.00162 0.00067 0.00252
Se12 0.00013 0.00010 -0.00069
Se13 0.00010 0.00916 0.00052
Se14 0.00071 0.00029 -0.00148
Se15 -0.00117 0.00026 -0.00240
Se16 0.00007 -0.00027 -0.00031
Ba1 0.00008 -0.00185 -0.00040
Ba2 0.00597 0.00830 -0.00187
Ba3 -0.00025 -0.00177 0.00023
Ba4 -0.00076 -0.00052 0.00008
Ba5 0.00004 0.00004 0.00095
Ba6 -0.00004 -0.00246 -0.00041
Ba7 -0.00726 0.00909 -0.00002
Ba8 0.00014 -0.00221 0.00044
Ba9 0.00017 -0.00008 0.00015
Ba10 0.00017 -0.00016 -0.00041
Ba11 -0.00018 0.00390 -0.00028
Ba12 0.00792 0.00929 -0.00070
Ba13 0.00034 0.00512 0.00002
Ba14 -0.00021 0.00063 0.00043
Ba15 -0.00020 -0.00018 -0.00036
Ba16 0.00006 0.00169 -0.00028
Ba17 -0.00674 0.00856 -0.00048
Ba18 -0.00019 0.00171 -0.00046
Ba19 0.00036 0.00044 0.00032
Ba20 -0.00010 0.00008 0.00108

Se1 moved by 0.00001 -0.01500 0.00000; energy -221689.057840
N1 0.00033 0.00000 -0.00109
N2 0.00045 -0.00020 -0.00075
N3 0.00060 -0.00073 -0.00020
N4 0.00042 0.00013 0.00035
N5 0.00017 0.00070 -0.00040
N6 0.00027 -0.00018 0.00051
N7 0.00007 0.00178 0.00014
N8 -0.00034 -0.00121 -0.00063
V1 -0.00065 -0.00014 0.00121
V2 -0.00177 -0.00011 -0.00022
V3 0.00060 -0.00099 -0.00011
V4 -0.00011 0.00048 0.00179
Se1 0.00023 0.05764 0.00023
Se2 0.00084 -0.00046 0.00239
Se3 -0.00072 -0.00014 0.00205
Se4 -0.00004 -0.00031 -0.00021
Se5 0.00021 0.00321 0.00050
Se6 -0.00092 -0.00035 -0.00168
Se7 0.00057 -0.00015 -0.00190
Se8 0.00001 -0.00024 -0.00040
Se9 0.00027 -0.00932 0.00020
Se10 0.00095 -0.00038 -0.00169
Se11 -0.00131 -0.00066 -0.00306
Se12 0.00010 0.00018 -0.00036
Se13 -0.00028 -0.00889 -0.00006
Se14 -0.00048 -0.00029 0.00209
Se15 0.00085 -0.00033 0.00209
Se16 0.00004 0.00032 -0.00028
Ba1 -0.00007 0.00162 -0.00041
Ba2 -0.00702 -0.00895 0.00121
Ba3 -0.00015 0.00106 -0.00001
Ba4 -0.00069 0.00000 -0.00022
Ba5 0.00009 0.00006 -0.00021
Ba6 0.00005 0.00219 -0.00030
Ba7 0.00617 -0.00851 -0.00078
Ba8 0.00019 0.00189 -0.00017
Ba9 0.00026 0.00042 -0.00006
Ba10 0.00007 -0.00016 0.00064
Ba11 0.00020 -0.00365 -0.00007
Ba12 -0.00686 -0.00884 -0.00035
Ba13 0.00005 -0.00487 -0.00047
Ba14 -0.00013 0.00017 0.00043
Ba15 -0.00014 -0.00012 0.00074
Ba16 -0.00009 -0.00142 -0.00027
Ba17 0.00776 -0.00905 -0.00027
Ba18 -0.00021 -0.00128 -0.00036
Ba19 0.00024 -0.00006 0.00048
Ba20 -0.00013 0.00019 -0.00004

Se1 moved by -0.00355 -0.00350 0.01415; energy -221689.057902
N1 -0.00023 -0.00059 0.00222
N2 0.00056 0.00069 0.00057
N3 0.00075 -0.00073 0.00053
N4 -0.00050 0.00070 0.00295
N5 -0.00034 -0.00186 0.00217
N6 0.00144 -0.00117 0.00344
N7 0.00103 0.00185 0.00134
N8 0.00010 -0.00017 0.00101
V1 -0.00040 0.00040 -0.00089
V2 0.00035 -0.00073 -0.00164
V3 -0.00088 0.00030 -0.00158
V4 -0.00031 -0.00039 0.00043
Se1 0.01426 0.01351 -0.04568
Se2 0.00206 -0.00193 0.00100
Se3 -0.00176 -0.00158 0.00188
Se4 0.00002 0.00011 0.00177
Se5 -0.00222 0.00070 -0.00262
Se6 0.00142 0.00156 0.00026
Se7 -0.00093 0.00161 0.00082
Se8 -0.00005 0.00008 0.00123
Se9 -0.00254 -0.00238 -0.00112
Se10 -0.00171 0.00213 0.00102
Se11 0.00147 0.00147 -0.00107
Se12 0.00009 0.00012 0.00476
Se13 0.00086 -0.00217 -0.00292
Se14 -0.00181 -0.00197 0.00181
Se15 0.00123 -0.00116 0.00054
Se16 0.00002 0.00003 0.00130
Ba1 0.00034 0.00025 0.00008
Ba2 -0.00480 -0.00473 0.00593
Ba3 0.00000 -0.00007 0.00052
Ba4 -0.00074 -0.00006 -0.00201
Ba5 -0.00014 0.00030 -0.00207
Ba6 -0.00036 0.00044 -0.00030
Ba7 -0.00102 -0.00022 0.00460
Ba8 -0.00008 0.00053 0.00020
Ba9 0.00019 0.00028 -0.00143
Ba10 -0.00023 -0.00053 -0.00158
Ba11 -0.00061 -0.00064 0.01294
Ba12 -0.00366 -0.00370 0.00437
Ba13 -0.00157 0.00048 0.00944
Ba14 -0.00015 0.00009 -0.00234
Ba15 0.00012 -0.00065 -0.00238
Ba16 0.00056 -0.00024 -0.00027
Ba17 -0.00039 -0.00032 0.00414
Ba18 0.00006 -0.00022 0.00007
Ba19 0.00044 0.00007 -0.00112
Ba20 0.00008 0.00057 -0.00233

Se1 moved by 0.00355 0.00350 -0.01415; energy -221689.057893
N1 0.00127 0.00079 -0.00416
N2 -0.00012 -0.00123 -0.00149
N3 0.00050 -0.00046 -0.00114
N4 0.00126 -0.00052 -0.00304
N5 0.00042 0.00232 -0.00321
N6 -0.00038 0.00061 -0.00262
N7 -0.00092 0.00159 -0.00096
N8 -0.00092 -0.00169 -0.00154
V1 -0.00179 -0.00129 0.00286
V2 -0.00285 0.00074 0.00244
V3 0.00136 -0.00146 0.00201
V4 0.00111 0.00137 0.00133
Se1 -0.01428 -0.01372 0.04612
Se2 -0.00236 0.00192 -0.00049
Se3 0.00194 0.00176 -0.00234
Se4 -0.00010 0.00010 -0.00223
Se5 0.00230 -0.00096 0.00389
Se6 -0.00168 -0.00156 0.00043
Se7 0.00127 -0.00152 -0.00101
Se8 0.00005 0.00000 -0.00202
Se9 0.00268 0.00263 0.00217
Se10 0.00196 -0.00216 -0.00043
Se11 -0.00115 -0.00148 0.00058
Se12 0.00015 0.00016 -0.00575
Se13 -0.00104 0.00243 0.00337
Se14 0.00202 0.00194 -0.00123
Se15 -0.00156 0.00112 -0.00081
Se16 0.00009 0.00003 -0.00190
Ba1 -0.00033 -0.00048 -0.00085
Ba2 0.00413 0.00438 -0.00671
Ba3 -0.00040 -0.00064 -0.00034
Ba4 -0.00071 -0.00046 0.00187
Ba5 0.00027 -0.00019 0.00282
Ba6 0.00036 -0.00071 -0.00037
Ba7 0.00049 0.00032 -0.00542
Ba8 0.00042 -0.00086 0.00001
Ba9 0.00024 0.00005 0.00151
Ba10 0.00046 0.00021 0.00182
Ba11 0.00065 0.00091 -0.01218
Ba12 0.00426 0.00381 -0.00536
Ba13 0.00194 -0.00030 -0.01086
Ba14 -0.00020 0.00071 0.00323
Ba15 -0.00045 0.00035 0.00277
Ba16 -0.00057 0.00050 -0.00025
Ba17 0.00083 0.00030 -0.00489
Ba18 -0.00047 0.00065 -0.00092
Ba19 0.00016 0.00032 0.00193
Ba20 -0.00031 -0.00029 0.00338

Se2 moved by 0.01500 0.00000 -0.00001; energy -221689.057823
N1 0.00106 0.00014 -0.00113
N2 0.00027 -0.00032 -0.00024
N3 0.00074 -0.00058 -0.00020
N4 0.00076 0.00005 -0.00017
N5 0.00015 0.00025 -0.00036
N6 0.00033 -0.00014 0.00032
N7 0.00002 0.00169 0.00016
N8 -0.00060 -0.00093 -0.00046
V1 -0.00119 -0.00049 0.00103
V2 -0.00147 0.00000 0.00052
V3 0.00045 -0.00061 0.00032
V4 0.00054 0.00054 0.00089
Se1 0.00034 -0.00115 0.00247
Se2 -0.05962 0.00000 0.00021
Se3 -0.00019 0.00009 -0.00025
Se4 0.00037 -0.00093 0.00190
Se5 0.00053 0.00101 -0.00171
Se6 -0.00343 0.00000 0.00037
Se7 0.00008 0.00007 -0.00010
Se8 0.00025 0.00092 -0.00238
Se9 0.00038 -0.00083 -0.00161
Se10 0.00973 0.00002 0.00034
Se11 0.00049 0.00000 -0.00026
Se12 0.00054 -0.00079 -0.00260
Se13 0.00022 0.00125 0.00241
Se14 0.00940 -0.00005 0.00030
Se15 0.00015 -0.00004 -0.00018
Se16 0.00033 0.00084 0.00169
Ba1 0.00904 -0.00740 -0.00085
Ba2 -0.00343 -0.00013 -0.00048
Ba3 -0.00023 -0.00044 0.00067
Ba4 -0.00071 -0.00031 0.00039
Ba5 0.00392 -0.00002 0.00042
Ba6 0.00892 0.00691 -0.00033
Ba7 -0.00211 0.00007 -0.00043
Ba8 0.00020 -0.00008 -0.00046
Ba9 0.00038 0.00018 -0.00036
Ba10 0.00183 -0.00016 0.00011
Ba11 0.00927 -0.00711 -0.00001
Ba12 0.00197 0.00001 -0.00050
Ba13 0.00013 0.00008 -0.00082
Ba14 -0.00027 0.00030 0.00001
Ba15 -0.00177 -0.00015 0.00015
Ba16 0.00933 0.00766 -0.00011
Ba17 0.00494 -0.00003 -0.00033
Ba18 -0.00030 0.00028 0.00021
Ba19 0.00028 0.00024 0.00088
Ba20 -0.00198 0.00013 0.00057

Se2 moved by -0.01500 0.00000 0.00001; energy -221689.057828
N1 -0.00001 0.00006 -0.00079
N2 0.00018 -0.00021 -0.00068
N3 0.00051 -0.00062 -0.00041
N4 0.00000 0.00012 0.00010
N5 -0.00007 0.00018 -0.00066
N6 0.00073 -0.00042 0.00048
N7 0.00011 0.00176 0.00023
N8 -0.00021 -0.00092 -0.00008
V1 -0.00100 -0.00040 0.00093
V2 -0.00101 0.00001 0.00027
V3 0.00002 -0.00056 0.00012
V4 0.00025 0.00043 0.00088
Se1 -0.00041 0.00086 -0.00191
Se2 0.05930 -0.00003 0.00026
Se3 0.00035 0.00008 -0.00022
Se4 -0.00047 0.00115 -0.00234
Se5 -0.00047 -0.00128 0.00296
Se6 0.00316 -0.00001 0.00036
Se7 0.00024 0.00003 -0.00008
Se8 -0.00023 -0.00083 0.00161
Se9 -0.00025 0.00108 0.00264
Se10 -0.00947 -0.00007 0.00027
Se11 -0.00017 -0.00001 -0.00027
Se12 -0.00029 0.00107 0.00158
Se13 -0.00038 -0.00098 -0.00196
Se14 -0.00917 0.00004 0.00030
Se15 -0.00047 -0.00002 -0.00012
Se16 -0.00024 -0.00079 -0.00227
Ba1 -0.00861 0.00665 0.00005
Ba2 0.00288 -0.00010 -0.00021
Ba3 -0.00016 -0.00026 -0.00046
Ba4 -0.00074 -0.00021 -0.00054
Ba5 -0.00379 0.00012 0.00035
Ba6 -0.00933 -0.00772 -0.00035
Ba7 0.00153 0.00009 -0.00037
Ba8 0.00013 -0.00024 0.00070
Ba9 0.00005 0.00016 0.00044
Ba10 -0.00159 -0.00016 0.00012
Ba11 -0.00969 0.00791 -0.00030
Ba12 -0.00144 0.00003 -0.00054
Ba13 0.00027 0.00015 0.00035
Ba14 -0.00007 0.00050 0.00086
Ba15 0.00143 -0.00014 0.00022
Ba16 -0.00892 -0.00686 -0.00042
Ba17 -0.00445 -0.00004 -0.00039
Ba18 -0.00009 0.00015 -0.00102
Ba19 0.00032 0.00014 -0.00008
Ba20 0.00175 0.00014 0.00046

Se2 moved by -0.00001 0.01500 0.00000; energy -221689.057827
N1 0.00062 0.00066 -0.00120
N2 0.00036 -0.00013 -0.00047
N3 0.00053 -0.00054 -0.00009
N4 0.00040 -0.00028 -0.00012
N5 0.00014 0.00004 -0.00059
N6 0.00064 -0.00054 0.00028
N7 0.00007 0.00169 0.00003
N8 -0.00038 -0.00068 -0.00006
V1 -0.00116 -0.00063 0.00109
V2 -0.00129 0.00012 0.00046
V3 0.00024 -0.00042 0.00016
V4 0.00024 0.00033 0.00086
Se1 -0.00089 0.00032 -0.00185
Se2 -0.00007 -0.05932 0.00015
Se3 0.00006 0.00029 -0.00026
Se4 -0.00117 0.00070 -0.00241
Se5 0.00103 0.00034 -0.00159
Se6 -0.00015 0.00885 0.00036
Se7 0.00019 -0.00002 -0.00005
Se8 0.00085 0.00057 -0.00249
Se9 -0.00076 0.00057 0.00258
Se10 0.00015 0.00972 0.00017
Se11 0.00016 -0.00036 -0.00024
Se12 -0.00095 0.00064 0.00169
Se13 0.00085 0.00075 0.00240
Se14 0.00015 -0.00363 0.00025
Se15 -0.00015 0.00032 -0.00015
Se16 0.00090 0.00051 0.00179
Ba1 -0.00680 0.00849 0.00003
Ba2 -0.00028 0.00162 -0.00036
Ba3 -0.00015 -0.00029 -0.00047
Ba4 -0.00073 -0.00019 -0.00057
Ba5 0.00000 0.00411 0.00043
Ba6 0.00708 0.00886 -0.00031
Ba7 -0.00030 -0.00169 -0.00040
Ba8 0.00022 -0.00016 -0.00045
Ba9 0.00024 0.00013 -0.00042
Ba10 0.00013 -0.00295 0.00003
Ba11 -0.00782 0.00977 -0.00026
Ba12 0.00027 -0.00240 -0.00042
Ba13 0.00020 0.00011 0.00035
Ba14 -0.00018 0.00044 0.00085
Ba15 -0.00019 -0.00175 0.00013
Ba16 0.00749 0.00938 -0.00005
Ba17 0.00024 0.00461 -0.00037
Ba18 -0.00024 0.00026 0.00021
Ba19 0.00032 0.00018 0.00091
Ba20 -0.00011 0.00162 0.00050

Se2 moved by 0.00001 -0.01500 0.00000; energy -221689.057827
N1 0.00043 -0.00047 -0.00072
N2 0.00008 -0.00040 -0.00044
N3 0.00072 -0.00066 -0.00052
N4 0.00035 0.00046 0.00005
N5 -0.00005 0.00039 -0.00043
N6 0.00042 -0.00003 0.00052
N7 0.00006 0.00176 0.00036
N8 -0.00044 -0.00118 -0.00047
V1 -0.00103 -0.00025 0.00088
V2 -0.00118 -0.00011 0.00033
V3 0.00024 -0.00075 0.00027
V4 0.00055 0.00064 0.00091
Se1 0.00081 -0.00063 0.00242
Se2 -0.00021 0.05932 0.00033
Se3 0.00010 -0.00013 -0.00020
Se4 0.00108 -0.00047 0.00197
Se5 -0.00095 -0.00062 0.00285
Se6 -0.00012 -0.00885 0.00037
Se7 0.00014 0.00012 -0.00013
Se8 -0.00085 -0.00048 0.00171
Se9 0.00089 -0.00030 -0.00155
Se10 0.00011 -0.00977 0.00044
Se11 0.00016 0.00036 -0.00028
Se12 0.00119 -0.00037 -0.00271
Se13 -0.00103 -0.00047 -0.00196
Se14 0.00008 0.00362 0.00034
Se15 -0.00017 -0.00038 -0.00015
Se16 -0.00079 -0.00046 -0.00237
Ba1 0.00732 -0.00914 -0.00083
Ba2 -0.00027 -0.00186 -0.00036
Ba3 -0.00024 -0.00042 0.00068
Ba4 -0.00072 -0.00032 0.00042
Ba5 0.00013 -0.00400 0.00034
Ba6 -0.00760 -0.00956 -0.00037
Ba7 -0.00027 0.00184 -0.00040
Ba8 0.00011 -0.00016 0.00069
Ba9 0.00018 0.00020 0.00050
Ba10 0.00010 0.00263 0.00017
Ba11 0.00729 -0.00908 -0.00005
Ba12 0.00026 0.00244 -0.00059
Ba13 0.00020 0.00013 -0.00082
Ba14 -0.00017 0.00036 0.00001
Ba15 -0.00015 0.00145 0.00024
Ba16 -0.00699 -0.00870 -0.00048
Ba17 0.00026 -0.00468 -0.00035
Ba18 -0.00016 0.00017 -0.00102
Ba19 0.00028 0.00021 -0.00011
Ba20 -0.00012 -0.00135 0.00055

Se2 moved by -0.00355 -0.00350 0.01415; energy -221689.057982
N1 -0.00014 -0.00079 0.00186
N2 0.00048 -0.00022 0.00050
N3 0.00076 -0.00043 0.00063
N4 -0.00024 0.00063 0.00174
N5 0.00019 0.00037 0.00051
N6 0.00117 -0.00086 0.00785
N7 -0.00024 0.00154 0.00127
N8 -0.00040 -0.00061 0.00098
V1 -0.00099 -0.00019 -0.00099
V2 -0.00083 -0.00062 -0.00098
V3 -0.00138 0.00090 -0.00271
V4 0.00005 -0.00009 0.00024
Se1 0.00201 -0.00200 0.00102
Se2 0.01389 0.01380 -0.03428
Se3 0.00031 0.00004 0.00125
Se4 0.00209 -0.00164 0.00080
Se5 -0.00237 -0.00254 0.00257
Se6 0.00066 -0.00204 -0.00281
Se7 0.00045 0.00031 0.00414
Se8 -0.00198 -0.00205 0.00166
Se9 -0.00181 0.00226 0.00126
Se10 -0.00218 -0.00223 -0.00087
Se11 -0.00002 0.00015 0.00114
Se12 -0.00155 0.00196 0.00071
Se13 0.00166 0.00190 -0.00002
Se14 -0.00213 0.00082 -0.00264
Se15 -0.00017 0.00012 0.00171
Se16 0.00139 0.00139 -0.00012
Ba1 -0.00087 -0.00004 0.00463
Ba2 0.00037 -0.00053 -0.00008
Ba3 0.00016 -0.00051 -0.00174
Ba4 -0.00051 -0.00054 -0.00192
Ba5 0.00001 -0.00160 0.00013
Ba6 -0.00379 -0.00387 0.00451
Ba7 0.00011 0.00051 0.00002
Ba8 0.00005 -0.00035 -0.00169
Ba9 0.00007 -0.00022 -0.00156
Ba10 -0.00029 0.00050 0.00040
Ba11 -0.00012 -0.00066 0.00473
Ba12 -0.00008 0.00059 -0.00042
Ba13 -0.00028 0.00046 -0.00227
Ba14 -0.00044 0.00053 -0.00133
Ba15 0.00023 0.00019 -0.00013
Ba16 -0.00388 -0.00370 0.00455
Ba17 -0.00091 -0.00117 0.01022
Ba18 0.00046 0.00035 -0.00279
Ba19 0.00068 0.00039 -0.00167
Ba20 0.00037 -0.00017 -0.00001

Se2 moved by 0.00355 0.00350 -0.01415; energy -221689.057971
N1 0.00118 0.00099 -0.00380
N2 -0.00003 -0.00031 -0.00142
N3 0.00048 -0.00077 -0.00125
N4 0.00100 -0.00045 -0.00184
N5 -0.00010 0.00007 -0.00153
N6 -0.00012 0.00030 -0.00697
N7 0.00036 0.00189 -0.00088
N8 -0.00042 -0.00125 -0.00152
V1 -0.00120 -0.00069 0.00296
V2 -0.00166 0.00064 0.00178
V3 0.00184 -0.00205 0.00313
V4 0.00074 0.00107 0.00153
Se1 -0.00211 0.00173 -0.00042
Se2 -0.01417 -0.01374 0.03525
Se3 -0.00016 0.00013 -0.00171
Se4 -0.00215 0.00184 -0.00127
Se5 0.00247 0.00231 -0.00130
Se6 -0.00092 0.00202 0.00353
Se7 -0.00012 -0.00021 -0.00438
Se8 0.00196 0.00210 -0.00245
Se9 0.00196 -0.00203 -0.00019
Se10 0.00244 0.00218 0.00149
Se11 0.00034 -0.00015 -0.00165
Se12 0.00178 -0.00166 -0.00176
Se13 -0.00184 -0.00165 0.00050
Se14 0.00235 -0.00083 0.00323
Se15 -0.00014 -0.00017 -0.00200
Se16 -0.00127 -0.00132 -0.00049
Ba1 0.00082 -0.00013 -0.00541
Ba2 -0.00093 0.00030 -0.00067
Ba3 -0.00056 -0.00019 0.00194
Ba4 -0.00093 0.00002 0.00178
Ba5 0.00014 0.00168 0.00114
Ba6 0.00374 0.00354 -0.00525
Ba7 -0.00069 -0.00036 -0.00086
Ba8 0.00029 0.00004 0.00193
Ba9 0.00035 0.00055 0.00164
Ba10 0.00053 -0.00081 -0.00014
Ba11 0.00020 0.00085 -0.00504
Ba12 0.00061 -0.00056 -0.00065
Ba13 0.00069 -0.00023 0.00179
Ba14 0.00009 0.00027 0.00220
Ba15 -0.00057 -0.00048 0.00054
Ba16 0.00390 0.00401 -0.00504
Ba17 0.00139 0.00108 -0.01198
Ba18 -0.00086 0.00007 0.00197
Ba19 -0.00008 -0.00001 0.00248
Ba20 -0.00060 0.00044 0.00108

Se3 moved by 0.01500 0.00000 -0.00001; energy -221689.057834
N1 -0.00076 -0.00103 0.00090
N2 0.00186 -0.00069 -0.00032
N3 -0.00199 -0.00078 0.00182
N4 -0.00654 0.00183 0.00119
N5 0.00520 0.00088 0.00673
N6 0.00120 -0.00010 -0.00025
N7 0.00186 0.00127 -0.00088
N8 0.00144 0.00091 -0.00141
V1 0.00014 0.00035 0.00025
V2 0.01969 -0.00270 0.00562
V3 -0.00204 -0.00101 0.00106
V4 -0.00166 -0.00005 0.00094
Se1 0.00040 0.00066 -0.00137
Se2 -0.00043 -0.00002 0.00044
Se3 -0.05849 0.00564 -0.02102
Se4 0.00010 0.00012 0.00020
Se5 0.00027 -0.00074 0.00263
Se6 -0.00019 0.00000 0.00074
Se7 -0.00249 -0.00015 -0.00084
Se8 -0.00015 0.00006 -0.00026
Se9 0.00037 0.00091 0.00217
Se10 0.00036 -0.00001 0.00061
Se11 0.00684 -0.00059 -0.00062
Se12 0.00001 0.00016 -0.00079
Se13 0.00017 -0.00046 -0.00101
Se14 0.00038 -0.00002 0.00057
Se15 0.00702 0.00003 0.00034
Se16 0.00016 0.00002 0.00007
Ba1 -0.00003 -0.00013 -0.00106
Ba2 -0.00143 -0.00013 -0.00066
Ba3 0.00486 0.00315 0.00063
Ba4 -0.00062 -0.00117 0.00306
Ba5 -0.00001 0.00012 0.00030
Ba6 0.00001 -0.00015 -0.00024
Ba7 -0.00215 0.00005 -0.00100
Ba8 0.00610 -0.00478 0.00058
Ba9 -0.00064 0.00060 -0.00043
Ba10 0.00009 -0.00023 -0.00004
Ba11 0.00001 0.00014 0.00011
Ba12 0.00347 0.00007 -0.00032
Ba13 0.00665 0.00402 0.00072
Ba14 -0.00068 -0.00020 -0.00009
Ba15 -0.00014 -0.00028 -0.00045
Ba16 -0.00005 0.00015 -0.00099
Ba17 0.00155 -0.00003 -0.00048
Ba18 0.00944 -0.00712 0.00090
Ba19 0.00098 0.00117 0.00224
Ba20 -0.00013 0.00032 -0.00027

Se3 moved by -0.01500 0.00000 0.00001; energy -221689.057831
N1 0.00177 0.00120 -0.00278
N2 -0.00138 0.00016 -0.00063
N3 0.00326 -0.00047 -0.00240
N4 0.00735 -0.00171 -0.00125
N5 -0.00511 -0.00046 -0.00790
N6 -0.00015 -0.00046 0.00107
N7 -0.00173 0.00216 0.00125
N8 -0.00225 -0.00276 0.00085
V1 -0.00232 -0.00119 0.00171
V2 -0.02238 0.00281 -0.00513
V3 0.00252 -0.00015 -0.00061
V4 0.00244 0.00104 0.00085
Se1 -0.00047 -0.00094 0.00195
Se2 0.00011 0.00002 0.00009
Se3 0.05872 -0.00527 0.02103
Se4 -0.00018 0.00009 -0.00066
Se5 -0.00021 0.00048 -0.00135
Se6 -0.00007 -0.00001 -0.00002
Se7 0.00281 0.00026 0.00063
Se8 0.00014 0.00002 -0.00052
Se9 -0.00024 -0.00066 -0.00112
Se10 -0.00010 -0.00004 0.00000
Se11 -0.00651 0.00056 0.00011
Se12 0.00022 0.00013 -0.00024
Se13 -0.00034 0.00072 0.00147
Se14 -0.00015 0.00001 0.00003
Se15 -0.00726 -0.00008 -0.00064
Se16 -0.00005 0.00004 -0.00067
Ba1 0.00004 -0.00010 0.00026
Ba2 0.00087 -0.00010 -0.00009
Ba3 -0.00502 -0.00354 -0.00043
Ba4 -0.00080 0.00066 -0.00320
Ba5 0.00014 -0.00002 0.00045
Ba6 0.00000 -0.00012 -0.00045
Ba7 0.00157 0.00010 0.00015
Ba8 -0.00612 0.00486 -0.00034
Ba9 0.00105 -0.00027 0.00052
Ba10 0.00015 -0.00009 0.00028
Ba11 0.00001 0.00011 -0.00042
Ba12 -0.00293 -0.00003 -0.00077
Ba13 -0.00666 -0.00421 -0.00122
Ba14 0.00032 0.00100 0.00096
Ba15 -0.00020 -0.00002 0.00083
Ba16 0.00003 0.00012 0.00044
Ba17 -0.00105 -0.00005 -0.00027
Ba18 -0.00941 0.00705 -0.00167
Ba19 -0.00035 -0.00079 -0.00143
Ba20 -0.00010 -0.00004 0.00132

Se3 moved by -0.00001 0.01500 0.00000; energy -221689.057879
N1 0.00141 0.00133 -0.00197
N2 0.00027 0.00082 -0.00064
N3 -0.00390 0.00281 -0.00962
N4 0.00209 -0.00285 0.00174
N5 0.00224 -0.00161 0.00095
N6 0.00112 -0.00118 0.00128
N7 -0.00054 0.00256 0.00143
N8 0.00079 0.00022 -0.00120
V1 -0.00238 -0.00282 0.00055
V2 -0.00296 0.01264 0.00216
V3 -0.00019 -0.00002 -0.00039
V4 0.00001 -0.00086 0.00026
Se1 0.00071 0.00008 -0.00124
Se2 -0.00015 0.00021 0.00028
Se3 0.00548 -0.05245 0.00608
Se4 -0.00003 0.00019 -0.00005
Se5 -0.00034 -0.00010 -0.00089
Se6 -0.00014 -0.00012 0.00055
Se7 0.00060 0.00746 -0.00005
Se8 0.00000 0.00014 -0.00014
Se9 0.00088 0.00049 0.00203
Se10 0.00013 -0.00028 0.00029
Se11 0.00018 0.00680 0.00024
Se12 0.00015 0.00006 -0.00076
Se13 -0.00085 0.00053 0.00170
Se14 0.00012 0.00024 0.00042
Se15 -0.00017 -0.00251 -0.00028
Se16 -0.00001 -0.00007 -0.00038
Ba1 -0.00001 -0.00016 -0.00084
Ba2 -0.00029 -0.00118 -0.00040
Ba3 0.00495 0.00676 0.00061
Ba4 -0.00126 0.00018 0.00149
Ba5 0.00006 0.00009 0.00012
Ba6 0.00002 -0.00018 -0.00079
Ba7 -0.00026 0.00121 -0.00036
Ba8 -0.00493 0.00589 0.00015
Ba9 0.00042 0.00077 0.00029
Ba10 0.00010 -0.00020 0.00013
Ba11 0.00003 0.00014 0.00022
Ba12 0.00026 0.00301 -0.00082
Ba13 0.00416 0.00570 0.00015
Ba14 -0.00015 -0.00024 -0.00038
Ba15 -0.00015 -0.00023 0.00049
Ba16 -0.00004 0.00015 0.00008
Ba17 0.00023 -0.00197 -0.00004
Ba18 -0.00808 0.00952 -0.00131
Ba19 0.00055 -0.00112 -0.00146
Ba20 -0.00013 0.00022 0.00037

Se3 moved by 0.00001 -0.01500 0.00000; energy -221689.057877
N1 -0.00036 -0.00112 0.00003
N2 0.00018 -0.00135 -0.00030
N3 0.00510 -0.00406 0.00891
N4 -0.00136 0.00305 -0.00179
N5 -0.00208 0.00207 -0.00193
N6 -0.00008 0.00063 -0.00046
N7 0.00067 0.00089 -0.00106
N8 -0.00160 -0.00208 0.00065
V1 0.00017 0.00199 0.00143
V2 0.00053 -0.01263 -0.00123
V3 0.00066 -0.00116 0.00083
V4 0.00078 0.00185 0.00153
Se1 -0.00079 -0.00035 0.00182
Se2 -0.00017 -0.00021 0.00026
Se3 -0.00552 0.05253 -0.00661
Se4 -0.00006 0.00003 -0.00041
Se5 0.00042 -0.00016 0.00217
Se6 -0.00013 0.00011 0.00017
Se7 -0.00029 -0.00742 -0.00016
Se8 -0.00001 -0.00007 -0.00065
Se9 -0.00075 -0.00025 -0.00098
Se10 0.00014 0.00023 0.00033
Se11 0.00015 -0.00680 -0.00075
Se12 0.00009 0.00022 -0.00027
Se13 0.00068 -0.00028 -0.00124
Se14 0.00011 -0.00025 0.00018
Se15 -0.00015 0.00244 -0.00003
Se16 0.00011 0.00013 -0.00021
Ba1 0.00002 -0.00008 0.00005
Ba2 -0.00026 0.00095 -0.00035
Ba3 -0.00493 -0.00707 -0.00042
Ba4 -0.00017 -0.00067 -0.00164
Ba5 0.00007 0.00000 0.00062
Ba6 -0.00001 -0.00009 0.00010
Ba7 -0.00032 -0.00105 -0.00046
Ba8 0.00487 -0.00589 0.00009
Ba9 -0.00001 -0.00041 -0.00021
Ba10 0.00014 -0.00012 0.00011
Ba11 -0.00002 0.00011 -0.00053
Ba12 0.00027 -0.00297 -0.00023
Ba13 -0.00412 -0.00575 -0.00061
Ba14 -0.00019 0.00102 0.00126
Ba15 -0.00019 -0.00007 -0.00010
Ba16 0.00001 0.00012 -0.00063
Ba17 0.00026 0.00189 -0.00073
Ba18 0.00817 -0.00943 0.00055
Ba19 0.00005 0.00149 0.00229
Ba20 -0.00010 0.00005 0.00066

Se3 moved by -0.00355 -0.00350 0.01415; energy -221689.057782
N1 -0.00244 -0.00277 0.00480
N2 0.00222 -0.00077 -0.00274
N3 0.00488 -0.00463 0.00564
N4 0.00072 0.00101 0.00623
N5 0.00715 0.00284 -0.00206
N6 -0.00076 0.00012 0.00113
N7 0.00022 0.00173 -0.00172
N8 -0.00053 -0.00087 -0.00083
V1 0.00152 0.00318 -0.00026
V2 0.00311 -0.00589 0.03164
V3 0.00004 -0.00138 0.00107
V4 -0.00036 0.00094 0.00207
Se1 -0.00262 -0.00255 0.00205
Se2 -0.00011 -0.00007 0.00169
Se3 -0.00667 0.01691 -0.06640
Se4 0.00039 0.00033 0.00169
Se5 0.00220 -0.00204 0.00135
Se6 -0.00013 0.00000 0.00546
Se7 0.00011 -0.00108 -0.00421
Se8 -0.00045 0.00024 0.00157
Se9 0.00191 0.00208 0.00062
Se10 0.00009 0.00004 0.00179
Se11 -0.00148 -0.00160 -0.00290
Se12 -0.00028 -0.00008 0.00172
Se13 -0.00197 0.00219 0.00096
Se14 0.00009 -0.00008 0.00215
Se15 -0.00167 0.00012 -0.00409
Se16 0.00040 -0.00018 0.00150
Ba1 -0.00037 -0.00046 -0.00224
Ba2 -0.00003 0.00026 0.00040
Ba3 -0.00433 -0.00500 0.00450
Ba4 0.00168 0.00213 -0.00364
Ba5 0.00019 -0.00003 -0.00143
Ba6 0.00038 -0.00047 -0.00236
Ba7 0.00010 -0.00031 0.00004
Ba8 0.00041 -0.00169 0.00579
Ba9 -0.00037 0.00075 -0.00041
Ba10 0.00020 -0.00017 -0.00161
Ba11 0.00039 0.00048 -0.00245
Ba12 -0.00071 -0.00036 0.01267
Ba13 -0.00110 -0.00211 0.00564
Ba14 -0.00122 -0.00108 -0.00015
Ba15 -0.00029 -0.00037 -0.00256
Ba16 -0.00037 0.00047 -0.00232
Ba17 -0.00006 0.00061 -0.00002
Ba18 -0.00194 0.00088 0.00384
Ba19 0.00230 -0.00158 -0.00076
Ba20 -0.00043 0.00031 -0.00279

Se3 moved by 0.00355 0.00350 -0.01415; energy -221689.057786
N1 0.00344 0.00292 -0.00665
N2 -0.00174 0.00022 0.00182
N3 -0.00372 0.00343 -0.00633
N4 0.00003 -0.00091 -0.00642
N5 -0.00717 -0.00249 0.00120
N6 0.00183 -0.00069 -0.00028
N7 -0.00010 0.00170 0.00212
N8 -0.00028 -0.00098 0.00032
V1 -0.00367 -0.00399 0.00220
V2 -0.00643 0.00615 -0.03288
V3 0.00044 0.00024 -0.00066
V4 0.00113 0.00003 -0.00030
Se1 0.00250 0.00224 -0.00147
Se2 -0.00021 0.00007 -0.00116
Se3 0.00787 -0.01699 0.06677
Se4 -0.00047 -0.00011 -0.00213
Se5 -0.00209 0.00176 -0.00010
Se6 -0.00014 -0.00001 -0.00468
Se7 0.00022 0.00118 0.00399
Se8 0.00045 -0.00017 -0.00235
Se9 -0.00176 -0.00182 0.00040
Se10 0.00017 -0.00009 -0.00118
Se11 0.00181 0.00160 0.00235
Se12 0.00052 0.00036 -0.00275
Se13 0.00178 -0.00191 -0.00052
Se14 0.00014 0.00006 -0.00155
Se15 0.00133 -0.00017 0.00379
Se16 -0.00030 0.00024 -0.00208
Ba1 0.00038 0.00022 0.00145
Ba2 -0.00052 -0.00049 -0.00111
Ba3 0.00402 0.00438 -0.00424
Ba4 -0.00314 -0.00268 0.00350
Ba5 -0.00006 0.00013 0.00216
Ba6 -0.00036 0.00019 0.00167
Ba7 -0.00067 0.00046 -0.00084
Ba8 -0.00007 0.00135 -0.00553
Ba9 0.00080 -0.00044 0.00048
Ba10 0.00004 -0.00015 0.00184
Ba11 -0.00036 -0.00023 0.00213
Ba12 0.00124 0.00045 -0.01262
Ba13 0.00144 0.00229 -0.00611
Ba14 0.00088 0.00191 0.00100
Ba15 -0.00005 0.00007 0.00293
Ba16 0.00034 -0.00019 0.00177
Ba17 0.00055 -0.00067 -0.00071
Ba18 0.00149 -0.00041 -0.00463
Ba19 -0.00170 0.00202 0.00156
Ba20 0.00020 -0.00003 0.00385

Se4 moved by 0.01500 0.00000 -0.00001; energy -221689.057876
N1 0.00108 -0.00088 0.00272
N2 -0.00100 -0.00103 0.00013
N3 0.00072 -0.00063 -0.00037
N4 0.00082 0.00051 0.00283
N5 -0.00130 0.00070 -0.00011
N6 0.00041 -0.00038 -0.00345
N7 -0.00027 0.00189 -0.00009
N8 -0.00063 -0.00127 -0.00083
V1 -0.00055 0.00059 -0.00036
V2 -0.00019 -0.00053 -0.00061
V3 0.00141 -0.00138 0.00151
V4 0.00159 0.00080 0.00083
Se1 0.00035 -0.00014 0.00045
Se2 0.00027 -0.00112 0.00233
Se3 0.00022 0.00010 0.00027
Se4 -0.05263 -0.00011 -0.00855
Se5 -0.00030 -0.00012 0.00076
Se6 0.00013 0.00080 0.00302
Se7 0.00023 0.00011 0.00024
Se8 0.00918 -0.00038 -0.00032
Se9 0.00007 0.00014 0.00047
Se10 0.00076 -0.00106 -0.00153
Se11 0.00017 0.00005 -0.00039
Se12 0.00894 0.00058 -0.00128
Se13 0.00019 0.00012 0.00043
Se14 0.00089 0.00126 -0.00186
Se15 -0.00027 -0.00013 -0.00026
Se16 -0.00315 0.00044 -0.00048
Ba1 0.00302 0.00003 -0.00069
Ba2 -0.00031 -0.00011 0.00013
Ba3 -0.00038 -0.00036 0.00010
Ba4 -0.00177 -0.00018 0.00013
Ba5 0.00965 -0.00689 -0.00013
Ba6 -0.00247 0.00000 -0.00077
Ba7 -0.00031 0.00009 0.00000
Ba8 0.00037 -0.00025 -0.00018
Ba9 0.00098 0.00004 0.00070
Ba10 0.01086 0.00853 -0.00008
Ba11 -0.00175 0.00000 -0.00032
Ba12 0.00027 0.00004 -0.00136
Ba13 0.00041 0.00020 -0.00074
Ba14 0.00192 0.00064 0.00700
Ba15 0.00676 -0.00609 0.00070
Ba16 0.00165 -0.00002 -0.00037
Ba17 0.00024 -0.00007 -0.00106
Ba18 -0.00043 0.00027 -0.00036
Ba19 -0.00185 0.00017 0.00073
Ba20 0.00596 0.00508 0.00112

Se4 moved by -0.01500 0.00000 0.00001; energy -221689.057876
N1 -0.00007 0.00108 -0.00461
N2 0.00146 0.00052 -0.00107
N3 0.00052 -0.00057 -0.00024
N4 -0.00009 -0.00034 -0.00288
N5 0.00139 -0.00030 -0.00091
N6 0.00066 -0.00019 0.00431
N7 0.00040 0.00154 0.00048
N8 -0.00017 -0.00058 0.00030
V1 -0.00163 -0.00147 0.00232
V2 -0.00227 0.00054 0.00140
V3 -0.00096 0.00023 -0.00109
V4 -0.00083 0.00018 0.00094
Se1 -0.00044 -0.00014 0.00013
Se2 -0.00057 0.00112 -0.00181
Se3 -0.00006 0.00007 -0.00072
Se4 0.05282 0.00044 0.00791
Se5 0.00038 -0.00014 0.00050
Se6 -0.00038 -0.00080 -0.00231
Se7 0.00010 -0.00001 -0.00044
Se8 -0.00920 0.00046 -0.00046
Se9 0.00008 0.00011 0.00061
Se10 -0.00051 0.00101 0.00212
Se11 0.00015 -0.00005 -0.00013
Se12 -0.00871 -0.00030 0.00024
Se13 -0.00037 0.00014 0.00003
Se14 -0.00068 -0.00127 0.00243
Se15 -0.00005 0.00008 -0.00003
Se16 0.00325 -0.00038 -0.00011
Ba1 -0.00302 -0.00027 0.00002
Ba2 -0.00024 -0.00011 -0.00085
Ba3 -0.00002 -0.00035 0.00011
Ba4 0.00032 -0.00034 -0.00029
Ba5 -0.00993 0.00750 0.00095
Ba6 0.00248 -0.00028 0.00011
Ba7 -0.00027 0.00007 -0.00082
Ba8 -0.00004 -0.00007 0.00042
Ba9 -0.00056 0.00030 -0.00063
Ba10 -0.01108 -0.00944 0.00031
Ba11 0.00176 0.00025 0.00003
Ba12 0.00025 0.00000 0.00032
Ba13 -0.00001 0.00003 0.00027
Ba14 -0.00235 0.00016 -0.00628
Ba15 -0.00674 0.00538 -0.00026
Ba16 -0.00168 0.00029 -0.00017
Ba17 0.00025 0.00000 0.00030
Ba18 0.00004 0.00016 -0.00046
Ba19 0.00245 0.00021 0.00005
Ba20 -0.00585 -0.00442 -0.00001

Se4 moved by -0.00001 0.01500 0.00000; energy -221689.057890
N1 0.00067 0.00006 -0.00484
N2 0.00010 -0.00138 -0.00061
N3 0.00067 0.00007 -0.00029
N4 0.00031 0.00037 0.00306
N5 0.00018 -0.00062 -0.00032
N6 0.00043 -0.00025 0.00402
N7 -0.00013 0.00147 0.00025
N8 -0.00068 -0.00112 -0.00079
V1 -0.00197 -0.00164 0.00241
V2 -0.00025 -0.00089 -0.00070
V3 -0.00061 0.00027 -0.00126
V4 0.00069 0.00055 0.00092
Se1 -0.00003 0.00027 0.00040
Se2 -0.00120 0.00058 -0.00170
Se3 0.00009 0.00017 0.00003
Se4 -0.00011 -0.05097 -0.00264
Se5 0.00001 0.00018 0.00078
Se6 0.00069 0.00038 0.00301
Se7 0.00013 -0.00005 -0.00026
Se8 0.00042 -0.00333 -0.00059
Se9 0.00006 0.00012 0.00057
Se10 -0.00103 0.00046 0.00227
Se11 0.00018 -0.00003 -0.00033
Se12 0.00066 0.00905 -0.00133
Se13 -0.00007 -0.00022 0.00032
Se14 0.00137 0.00067 -0.00186
Se15 -0.00014 0.00014 0.00017
Se16 -0.00036 0.00946 -0.00041
Ba1 0.00015 0.00293 -0.00043
Ba2 -0.00026 -0.00011 0.00012
Ba3 -0.00011 -0.00041 0.00011
Ba4 -0.00053 -0.00106 -0.00019
Ba5 -0.00776 0.00939 0.00117
Ba6 -0.00014 0.00155 -0.00041
Ba7 -0.00031 0.00007 -0.00106
Ba8 0.00005 -0.00023 0.00015
Ba9 0.00000 -0.00168 0.00035
Ba10 0.00893 0.01072 0.00001
Ba11 -0.00012 -0.00166 -0.00024
Ba12 0.00027 -0.00001 -0.00129
Ba13 0.00010 0.00024 -0.00043
Ba14 -0.00024 0.00349 0.00094
Ba15 -0.00519 0.00765 0.00041
Ba16 0.00013 -0.00240 -0.00042
Ba17 0.00023 -0.00004 0.00010
Ba18 -0.00007 0.00026 -0.00063
Ba19 0.00043 0.00091 0.00062
Ba20 0.00433 0.00669 0.00086

Se4 moved by 0.00001 -0.01500 0.00000; energy -221689.057886
N1 0.00035 0.00017 0.00293
N2 0.00036 0.00088 -0.00032
N3 0.00058 -0.00127 -0.00032
N4 0.00043 -0.00021 -0.00311
N5 -0.00009 0.00102 -0.00070
N6 0.00063 -0.00033 -0.00315
N7 0.00026 0.00197 0.00013
N8 -0.00014 -0.00073 0.00026
V1 -0.00022 0.00075 -0.00044
V2 -0.00222 0.00091 0.00150
V3 0.00106 -0.00141 0.00167
V4 0.00008 0.00042 0.00085
Se1 -0.00006 -0.00056 0.00018
Se2 0.00088 -0.00059 0.00222
Se3 0.00007 0.00000 -0.00048
Se4 0.00036 0.05129 0.00207
Se5 0.00007 -0.00044 0.00049
Se6 -0.00095 -0.00037 -0.00230
Se7 0.00020 0.00015 0.00006
Se8 -0.00042 0.00341 -0.00019
Se9 0.00008 0.00013 0.00051
Se10 0.00129 -0.00050 -0.00167
Se11 0.00014 0.00002 -0.00019
Se12 -0.00043 -0.00877 0.00029
Se13 -0.00011 0.00048 0.00013
Se14 -0.00114 -0.00069 0.00243
Se15 -0.00018 -0.00019 -0.00046
Se16 0.00047 -0.00941 -0.00018
Ba1 -0.00014 -0.00317 -0.00024
Ba2 -0.00029 -0.00011 -0.00085
Ba3 -0.00029 -0.00029 0.00009
Ba4 -0.00092 0.00054 0.00002
Ba5 0.00739 -0.00888 -0.00036
Ba6 0.00015 -0.00182 -0.00027
Ba7 -0.00027 0.00009 0.00025
Ba8 0.00028 -0.00009 0.00010
Ba9 0.00043 0.00201 -0.00031
Ba10 -0.00929 -0.01152 0.00021
Ba11 0.00013 0.00192 -0.00005
Ba12 0.00025 0.00004 0.00025
Ba13 0.00030 -0.00001 -0.00003
Ba14 -0.00013 -0.00269 -0.00028
Ba15 0.00527 -0.00829 0.00002
Ba16 -0.00015 0.00267 -0.00010
Ba17 0.00026 -0.00003 -0.00085
Ba18 -0.00033 0.00017 -0.00018
Ba19 0.00017 -0.00052 0.00019
Ba20 -0.00418 -0.00610 0.00024

Se4 moved by -0.00355 -0.00350 0.01415; energy -221689.057693
N1 0.00282 -0.00296 -0.00098
N2 -0.00134 -0.00350 0.00239
N3 0.00095 -0.00030 0.00019
N4 0.00235 0.00190 -0.00190
N5 -0.00075 0.00435 0.00179
N6 -0.00038 0.00063 -0.00031
N7 -0.00135 0.00238 0.00205
N8 -0.00153 -0.00204 0.00021
V1 -0.00153 0.00074 -0.00081
V2 -0.00276 -0.00070 -0.00036
V3 0.00124 -0.00149 -0.00042
V4 0.00256 0.00086 -0.00019
Se1 -0.00010 -0.00025 0.00223
Se2 0.00197 -0.00193 0.00126
Se3 0.00045 0.00023 0.00164
Se4 0.00452 0.00989 -0.07802
Se5 0.00010 -0.00021 0.00221
Se6 0.00152 0.00164 -0.00052
Se7 0.00054 0.00007 0.00168
Se8 -0.00227 0.00074 -0.00347
Se9 0.00025 0.00015 0.00597
Se10 -0.00191 0.00219 0.00139
Se11 -0.00007 -0.00006 0.00200
Se12 -0.00146 -0.00118 -0.00156
Se13 -0.00014 0.00023 0.00176
Se14 -0.00259 -0.00268 0.00226
Se15 -0.00025 0.00024 0.00185
Se16 0.00089 -0.00212 -0.00345
Ba1 -0.00149 -0.00126 0.02067
Ba2 0.00016 0.00029 -0.00306
Ba3 0.00001 -0.00007 -0.00192
Ba4 -0.00073 -0.00019 0.00037
Ba5 -0.00190 0.00105 0.00517
Ba6 0.00061 -0.00062 -0.00001
Ba7 0.00007 -0.00028 -0.00265
Ba8 0.00028 -0.00010 -0.00191
Ba9 0.00038 0.00080 0.00019
Ba10 -0.00526 -0.00553 0.00410
Ba11 0.00053 0.00064 0.00040
Ba12 -0.00008 -0.00039 -0.00230
Ba13 0.00011 0.00009 -0.00345
Ba14 0.00601 0.00006 0.03906
Ba15 0.00067 -0.00174 0.00500
Ba16 -0.00050 0.00079 0.00005
Ba17 -0.00014 0.00039 -0.00247
Ba18 0.00013 0.00017 -0.00208
Ba19 0.00047 0.00013 0.00042
Ba20 -0.00104 -0.00103 0.00555

Se4 moved by 0.00355 0.00350 -0.01415; energy -221689.057700
N1 -0.00175 0.00316 -0.00103
N2 0.00177 0.00294 -0.00330
N3 0.00029 -0.00089 -0.00081
N4 -0.00157 -0.00171 0.00175
N5 0.00082 -0.00386 -0.00280
N6 0.00142 -0.00117 0.00107
N7 0.00146 0.00107 -0.00165
N8 0.00070 0.00017 -0.00076
V1 -0.00069 -0.00162 0.00279
V2 0.00025 0.00070 0.00117
V3 -0.00074 0.00031 0.00087
V4 -0.00175 0.00012 0.00195
Se1 0.00001 -0.00003 -0.00165
Se2 -0.00231 0.00195 -0.00072
Se3 -0.00029 -0.00007 -0.00211
Se4 -0.00497 -0.00970 0.07749
Se5 -0.00002 -0.00005 -0.00094
Se6 -0.00180 -0.00166 0.00128
Se7 -0.00021 0.00002 -0.00188
Se8 0.00227 -0.00067 0.00269
Se9 -0.00011 0.00011 -0.00498
Se10 0.00219 -0.00226 -0.00076
Se11 0.00039 0.00005 -0.00253
Se12 0.00170 0.00147 0.00054
Se13 -0.00004 0.00003 -0.00130
Se14 0.00285 0.00270 -0.00166
Se15 -0.00007 -0.00029 -0.00215
Se16 -0.00078 0.00217 0.00285
Ba1 0.00147 0.00099 -0.02292
Ba2 -0.00072 -0.00053 0.00234
Ba3 -0.00041 -0.00064 0.00214
Ba4 -0.00072 -0.00033 -0.00049
Ba5 0.00208 -0.00099 -0.00446
Ba6 -0.00060 0.00035 -0.00070
Ba7 -0.00066 0.00044 0.00183
Ba8 0.00005 -0.00022 0.00215
Ba9 0.00004 -0.00045 -0.00008
Ba10 0.00545 0.00517 -0.00395
Ba11 -0.00052 -0.00040 -0.00073
Ba12 0.00062 0.00044 0.00126
Ba13 0.00029 0.00013 0.00295
Ba14 -0.00592 0.00082 -0.03641
Ba15 -0.00104 0.00148 -0.00462
Ba16 0.00048 -0.00053 -0.00062
Ba17 0.00064 -0.00047 0.00172
Ba18 -0.00053 0.00025 0.00126
Ba19 0.00014 0.00025 0.00042
Ba20 0.00081 0.00130 -0.00448

Se5 moved by 0.01500 0.00000 -0.00001; energy -221689.057850
N1 0.00044 -0.00010 -0.00048
N2 0.00099 -0.00028 -0.00079
N3 0.00090 -0.00052 0.00005
N4 0.00040 0.00004 0.00016
N5 0.00075 0.00024 -0.00064
N6 0.00050 -0.00023 -0.00002
N7 -0.00013 0.00174 0.00009
N8 -0.00066 -0.00086 -0.00061
V1 -0.00140 -0.00031 0.00044
V2 -0.00188 -0.00044 -0.00015
V3 0.00005 -0.00032 0.00090
V4 0.00013 0.00027 0.00162
Se1 0.00906 -0.00031 0.00014
Se2 0.00035 0.00100 -0.00192
Se3 0.00033 -0.00030 0.00200
Se4 -0.00038 0.00008 -0.00025
Se5 -0.05627 0.00026 0.00026
Se6 0.00032 -0.00089 -0.00177
Se7 0.00033 0.00050 0.00172
Se8 0.00037 0.00002 -0.00044
Se9 -0.00325 0.00028 0.00040
Se10 0.00063 0.00106 0.00240
Se11 0.00051 -0.00123 -0.00265
Se12 0.00039 0.00017 -0.00055
Se13 0.00904 0.00030 -0.00036
Se14 0.00045 -0.00070 0.00211
Se15 -0.00014 0.00047 -0.00211
Se16 0.00005 0.00003 -0.00027
Ba1 0.00164 -0.00018 -0.00037
Ba2 0.00842 -0.00701 0.00071
Ba3 0.00104 -0.00033 -0.00001
Ba4 -0.00045 -0.00021 -0.00007
Ba5 0.00003 0.00009 0.00102
Ba6 -0.00173 -0.00021 -0.00026
Ba7 0.00826 0.00717 -0.00039
Ba8 -0.00107 -0.00005 0.00011
Ba9 0.00001 0.00021 0.00028
Ba10 0.00011 -0.00019 0.00070
Ba11 -0.00252 0.00017 -0.00023
Ba12 0.00910 -0.00689 -0.00006
Ba13 -0.00153 0.00005 -0.00014
Ba14 -0.00036 0.00037 0.00043
Ba15 -0.00022 -0.00020 -0.00043
Ba16 0.00364 0.00032 -0.00025
Ba17 0.00896 0.00659 -0.00007
Ba18 0.00431 -0.00005 -0.00076
Ba19 0.00064 0.00025 0.00052
Ba20 -0.00017 0.00016 0.00001

Se5 moved by -0.01500 0.00000 0.00001; energy -221689.057848
N1 0.00060 0.00030 -0.00145
N2 -0.00055 -0.00025 -0.00013
N3 0.00034 -0.00068 -0.00067
N4 0.00036 0.00014 -0.00024
N5 -0.00068 0.00019 -0.00038
N6 0.00056 -0.00033 0.00085
N7 0.00023 0.00171 0.00031
N8 -0.00016 -0.00100 0.00007
V1 -0.00079 -0.00058 0.00153
V2 -0.00059 0.00046 0.00094
V3 0.00042 -0.00083 -0.00047
V4 0.00066 0.00069 0.00016
Se1 -0.00914 0.00002 0.00044
Se2 -0.00065 -0.00099 0.00247
Se3 -0.00016 0.00046 -0.00248
Se4 0.00030 0.00013 -0.00020
Se5 0.05640 -0.00052 0.00101
Se6 -0.00057 0.00088 0.00251
Se7 0.00001 -0.00040 -0.00193
Se8 -0.00038 0.00005 -0.00034
Se9 0.00339 -0.00003 0.00064
Se10 -0.00039 -0.00112 -0.00177
Se11 -0.00021 0.00122 0.00212
Se12 -0.00015 0.00011 -0.00048
Se13 -0.00923 -0.00004 0.00081
Se14 -0.00024 0.00070 -0.00151
Se15 -0.00020 -0.00053 0.00180
Se16 0.00005 0.00002 -0.00035
Ba1 -0.00163 -0.00005 -0.00042
Ba2 -0.00857 0.00628 -0.00140
Ba3 -0.00144 -0.00038 0.00023
Ba4 -0.00100 -0.00031 -0.00007
Ba5 0.00010 0.00001 -0.00028
Ba6 0.00174 -0.00006 -0.00045
Ba7 -0.00846 -0.00652 -0.00043
Ba8 0.00140 -0.00027 0.00015
Ba9 0.00042 0.00013 -0.00020
Ba10 0.00012 -0.00012 -0.00046
Ba11 0.00253 0.00008 -0.00012
Ba12 -0.00899 0.00744 -0.00101
Ba13 0.00193 0.00018 -0.00031
Ba14 0.00002 0.00043 0.00043
Ba15 -0.00012 -0.00010 0.00082
Ba16 -0.00366 -0.00005 -0.00036
Ba17 -0.00889 -0.00717 -0.00071
Ba18 -0.00468 0.00048 0.00004
Ba19 -0.00004 0.00013 0.00028
Ba20 -0.00006 0.00011 0.00104

Se5 moved by -0.00001 0.01500 0.00000; energy -221689.057843
N1 0.00071 0.00020 -0.00089
N2 0.00015 -0.00016 0.00005
N3 0.00068 -0.00045 -0.00040
N4 0.00051 -0.00002 -0.00043
N5 0.00000 -0.00002 -0.00098
N6 0.00087 -0.00044 0.00050
N7 0.00007 0.00198 0.00016
N8 -0.00013 -0.00049 0.00000
V1 -0.00126 -0.00078 0.00064
V2 -0.00128 0.00017 0.00110
V3 0.00013 -0.00012 0.00070
V4 -0.00009 0.00028 0.00022
Se1 0.00011 -0.00348 0.00038
Se2 0.00099 0.00049 -0.00189
Se3 -0.00053 0.00011 -0.00240
Se4 -0.00003 0.00042 -0.00023
Se5 0.00048 -0.05698 0.00108
Se6 -0.00106 0.00042 0.00252
Se7 0.00047 0.00027 0.00162
Se8 0.00001 0.00045 -0.00037
Se9 -0.00011 0.00896 0.00057
Se10 0.00113 0.00044 0.00245
Se11 -0.00096 0.00062 0.00236
Se12 0.00012 -0.00019 -0.00051
Se13 0.00008 0.00939 0.00064
Se14 -0.00061 0.00031 -0.00154
Se15 0.00026 0.00031 -0.00247
Se16 0.00004 0.00001 -0.00039
Ba1 0.00005 -0.00271 -0.00031
Ba2 -0.00665 0.00830 -0.00138
Ba3 -0.00021 -0.00208 0.00008
Ba4 -0.00081 -0.00048 -0.00002
Ba5 0.00005 0.00003 0.00092
Ba6 -0.00007 -0.00191 -0.00039
Ba7 0.00671 0.00907 -0.00048
Ba8 0.00023 -0.00135 0.00021
Ba9 0.00021 -0.00008 0.00015
Ba10 0.00009 -0.00015 -0.00046
Ba11 -0.00006 0.00179 -0.00017
Ba12 -0.00737 0.00922 -0.00096
Ba13 0.00025 0.00122 -0.00029
Ba14 -0.00016 0.00060 0.00034
Ba15 -0.00018 -0.00017 -0.00040
Ba16 0.00017 0.00383 -0.00042
Ba17 0.00707 0.00838 -0.00017
Ba18 -0.00026 0.00442 -0.00012
Ba19 0.00032 0.00036 0.00035
Ba20 -0.00008 0.00008 0.00110

Se5 moved by 0.00001 -0.01500 0.00000; energy -221689.057848
N1 0.00034 -0.00001 -0.00104
N2 0.00029 -0.00037 -0.00097
N3 0.00057 -0.00075 -0.00021
N4 0.00025 0.00020 0.00035
N5 0.00008 0.00045 -0.00004
N6 0.00019 -0.00013 0.00033
N7 0.00003 0.00148 0.00025
N8 -0.00069 -0.00137 -0.00054
V1 -0.00093 -0.00010 0.00133
V2 -0.00120 -0.00016 -0.00030
V3 0.00034 -0.00103 -0.00027
V4 0.00088 0.00069 0.00156
Se1 -0.00020 0.00320 0.00019
Se2 -0.00130 -0.00047 0.00244
Se3 0.00069 0.00005 0.00193
Se4 -0.00005 -0.00020 -0.00022
Se5 -0.00039 0.05667 0.00019
Se6 0.00080 -0.00044 -0.00178
Se7 -0.00013 -0.00015 -0.00183
Se8 -0.00001 -0.00037 -0.00041
Se9 0.00025 -0.00871 0.00047
Se10 -0.00087 -0.00051 -0.00182
Se11 0.00129 -0.00062 -0.00289
Se12 0.00012 0.00048 -0.00052
Se13 -0.00026 -0.00913 -0.00018
Se14 0.00083 -0.00031 0.00214
Se15 -0.00058 -0.00038 0.00215
Se16 0.00007 0.00004 -0.00023
Ba1 -0.00004 0.00248 -0.00052
Ba2 0.00659 -0.00894 0.00069
Ba3 -0.00019 0.00137 0.00015
Ba4 -0.00064 -0.00003 -0.00012
Ba5 0.00009 0.00006 -0.00018
Ba6 0.00008 0.00163 -0.00032
Ba7 -0.00678 -0.00849 -0.00034
Ba8 0.00010 0.00103 0.00005
Ba9 0.00022 0.00042 -0.00006
Ba10 0.00015 -0.00016 0.00069
Ba11 0.00008 -0.00154 -0.00014
Ba12 0.00738 -0.00876 -0.00011
Ba13 0.00016 -0.00099 -0.00018
Ba14 -0.00018 0.00020 0.00053
Ba15 -0.00016 -0.00012 0.00079
Ba16 -0.00019 -0.00356 -0.00019
Ba17 -0.00708 -0.00885 -0.00060
Ba18 -0.00012 -0.00399 -0.00060
Ba19 0.00027 0.00002 0.00045
Ba20 -0.00015 0.00019 -0.00005

Se5 moved by -0.00355 -0.00350 0.01415; energy -221689.057838
N1 0.00005 -0.00044 0.00194
N2 -0.00011 -0.00006 0.00052
N3 0.00077 -0.00064 0.00061
N4 -0.00012 0.00059 0.00261
N5 -0.00116 0.00016 0.00045
N6 0.00171 -0.00186 0.00453
N7 -0.00275 0.00278 0.00297
N8 -0.00002 -0.00034 0.00098
V1 -0.00032 0.00028 -0.00082
V2 -0.00004 -0.00083 -0.00154
V3 -0.00089 0.00093 -0.00234
V4 0.00016 -0.00098 0.00023
Se1 -0.00211 0.00080 -0.00289
Se2 -0.00276 -0.00246 0.00215
Se3 0.00203 -0.00127 0.00060
Se4 0.00016 0.00018 0.00142
Se5 0.01286 0.01348 -0.05530
Se6 -0.00194 0.00203 0.00134
Se7 0.00170 0.00158 -0.00020
Se8 -0.00018 0.00004 0.00178
Se9 0.00074 -0.00206 -0.00257
Se10 0.00181 0.00174 0.00011
Se11 -0.00173 0.00216 0.00008
Se12 -0.00002 0.00008 0.00116
Se13 -0.00181 -0.00238 -0.00114
Se14 0.00203 -0.00174 0.00104
Se15 -0.00184 -0.00197 0.00125
Se16 -0.00010 0.00002 0.00496
Ba1 -0.00038 0.00061 -0.00030
Ba2 -0.00018 -0.00104 0.00530
Ba3 -0.00075 -0.00013 0.00036
Ba4 -0.00108 -0.00002 -0.00167
Ba5 0.00055 0.00029 -0.00263
Ba6 0.00048 0.00029 0.00002
Ba7 -0.00403 -0.00395 0.00473
Ba8 0.00054 0.00011 0.00045
Ba9 0.00065 0.00034 -0.00185
Ba10 0.00055 -0.00056 -0.00191
Ba11 0.00055 -0.00031 -0.00004
Ba12 0.00049 -0.00097 0.00424
Ba13 0.00077 -0.00018 -0.00010
Ba14 -0.00005 0.00029 -0.00117
Ba15 -0.00057 -0.00063 -0.00214
Ba16 -0.00108 -0.00062 0.01425
Ba17 -0.00275 -0.00306 0.00403
Ba18 0.00096 -0.00062 0.01924
Ba19 -0.00025 -0.00018 -0.00253
Ba20 -0.00056 0.00057 -0.00212

Se5 moved by 0.00355 0.00350 -0.01415; energy -221689.057819
N1 0.00099 0.00064 -0.00386
N2 0.00056 -0.00047 -0.00143
N3 0.00048 -0.00056 -0.00122
N4 0.00088 -0.00041 -0.00268
N5 0.00126 0.00027 -0.00146
N6 -0.00067 0.00131 -0.00372
N7 0.00292 0.00065 -0.00260
N8 -0.00080 -0.00152 -0.00151
V1 -0.00188 -0.00116 0.00279
V2 -0.00245 0.00084 0.00233
V3 0.00136 -0.00209 0.00277
V4 0.00062 0.00197 0.00154
Se1 0.00202 -0.00109 0.00347
Se2 0.00241 0.00243 -0.00163
Se3 -0.00189 0.00145 -0.00103
Se4 -0.00024 0.00004 -0.00188
Se5 -0.01286 -0.01373 0.05677
Se6 0.00166 -0.00202 -0.00064
Se7 -0.00139 -0.00149 0.00003
Se8 0.00018 0.00003 -0.00257
Se9 -0.00060 0.00231 0.00362
Se10 -0.00154 -0.00178 0.00047
Se11 0.00206 -0.00218 -0.00057
Se12 0.00026 0.00021 -0.00220
Se13 0.00164 0.00264 0.00160
Se14 -0.00178 0.00171 -0.00047
Se15 0.00154 0.00194 -0.00153
Se16 0.00020 0.00004 -0.00551
Ba1 0.00038 -0.00084 -0.00046
Ba2 -0.00041 0.00086 -0.00604
Ba3 0.00035 -0.00058 -0.00018
Ba4 -0.00037 -0.00050 0.00152
Ba5 -0.00041 -0.00018 0.00338
Ba6 -0.00046 -0.00056 -0.00068
Ba7 0.00351 0.00417 -0.00550
Ba8 -0.00021 -0.00043 -0.00024
Ba9 -0.00022 -0.00001 0.00193
Ba10 -0.00031 0.00023 0.00215
Ba11 -0.00053 0.00056 -0.00024
Ba12 0.00009 0.00095 -0.00527
Ba13 -0.00038 0.00041 -0.00040
Ba14 -0.00029 0.00052 0.00204
Ba15 0.00022 0.00033 0.00253
Ba16 0.00108 0.00092 -0.01365
Ba17 0.00321 0.00295 -0.00483
Ba18 -0.00138 0.00099 -0.02144
Ba19 0.00087 0.00057 0.00337
Ba20 0.00032 -0.00029 0.00318

Se6 moved by 0.01500 0.00000 -0.00001; energy -221689.057847
N1 0.00087 0.00011 -0.00102
N2 0.00023 -0.00035 -0.00033
N3 0.00072 -0.00058 -0.00022
N4 0.00076 0.00005 -0.00020
N5 0.00014 0.00022 -0.00035
N6 0.00013 -0.00023 0.00024
N7 0.00004 0.00172 0.00015
N8 -0.00058 -0.00095 -0.00038
V1 -0.00119 -0.00043 0.00103
V2 -0.00136 0.00000 0.00046
V3 0.00035 -0.00062 0.00032
V4 0.00057 0.00052 0.00089
Se1 0.00032 0.00064 0.00221
Se2 -0.00345 -0.00001 0.00027
Se3 0.00002 0.00008 -0.00023
Se4 0.00020 0.00092 0.00180
Se5 0.00047 -0.00106 -0.00140
Se6 -0.05643 -0.00037 0.00035
Se7 -0.00004 0.00004 -0.00013
Se8 0.00013 -0.00059 -0.00231
Se9 0.00031 0.00090 -0.00136
Se10 0.00924 -0.00001 0.00034
Se11 0.00060 0.00001 -0.00028
Se12 0.00041 0.00086 -0.00247
Se13 0.00021 -0.00075 0.00218
Se14 0.00902 -0.00003 0.00031
Se15 0.00005 -0.00003 -0.00016
Se16 0.00017 -0.00051 0.00157
Ba1 0.00878 0.00708 -0.00086
Ba2 -0.00206 -0.00011 -0.00039
Ba3 -0.00022 -0.00037 0.00064
Ba4 -0.00069 -0.00020 0.00028
Ba5 0.00141 0.00003 0.00035
Ba6 0.00847 -0.00683 -0.00021
Ba7 -0.00259 0.00008 -0.00037
Ba8 0.00021 -0.00018 -0.00041
Ba9 0.00039 0.00005 -0.00022
Ba10 0.00450 -0.00012 0.00000
Ba11 0.00886 0.00712 0.00012
Ba12 0.00399 0.00001 -0.00052
Ba13 0.00015 0.00019 -0.00077
Ba14 -0.00023 0.00048 0.00011
Ba15 -0.00202 -0.00015 0.00016
Ba16 0.00883 -0.00702 -0.00025
Ba17 0.00177 -0.00003 -0.00037
Ba18 -0.00031 0.00020 0.00017
Ba19 0.00031 0.00013 0.00079
Ba20 -0.00145 0.00013 0.00049

Se6 moved by -0.01500 0.00000 0.00001; energy -221689.057851
N1 0.00017 0.00009 -0.00089
N2 0.00022 -0.00018 -0.00059
N3 0.00053 -0.00061 -0.00039
N4 0.00000 0.00012 0.00013
N5 -0.00005 0.00021 -0.00067
N6 0.00092 -0.00034 0.00060
N7 0.00009 0.00172 0.00024
N8 -0.00024 -0.00091 -0.00017
V1 -0.00100 -0.00045 0.00094
V2 -0.00113 0.00001 0.00033
V3 0.00012 -0.00053 0.00011
V4 0.00022 0.00046 0.00088
Se1 -0.00039 -0.00092 -0.00165
Se2 0.00314 0.00002 0.00026
Se3 0.00014 0.00009 -0.00021
Se4 -0.00031 -0.00071 -0.00225
Se5 -0.00041 0.00080 0.00266
Se6 0.05618 0.00038 0.00042
Se7 0.00037 0.00005 -0.00008
Se8 -0.00012 0.00066 0.00153
Se9 -0.00019 -0.00066 0.00239
Se10 -0.00898 -0.00004 0.00027
Se11 -0.00028 -0.00002 -0.00025
Se12 -0.00016 -0.00057 0.00145
Se13 -0.00038 0.00101 -0.00173
Se14 -0.00879 0.00002 0.00029
Se15 -0.00037 -0.00002 -0.00015
Se16 -0.00008 0.00058 -0.00215
Ba1 -0.00839 -0.00682 0.00006
Ba2 0.00150 -0.00012 -0.00032
Ba3 -0.00017 -0.00033 -0.00043
Ba4 -0.00076 -0.00032 -0.00042
Ba5 -0.00127 0.00006 0.00039
Ba6 -0.00885 0.00705 -0.00047
Ba7 0.00201 0.00007 -0.00042
Ba8 0.00012 -0.00013 0.00065
Ba9 0.00003 0.00028 0.00031
Ba10 -0.00426 -0.00020 0.00009
Ba11 -0.00925 -0.00738 -0.00043
Ba12 -0.00346 0.00003 -0.00047
Ba13 0.00025 0.00004 0.00029
Ba14 -0.00011 0.00032 0.00076
Ba15 0.00168 -0.00015 0.00020
Ba16 -0.00846 0.00679 -0.00028
Ba17 -0.00128 -0.00004 -0.00038
Ba18 -0.00009 0.00023 -0.00098
Ba19 0.00029 0.00025 0.00002
Ba20 0.00122 0.00015 0.00054

Se6 moved by -0.00001 0.01500 0.00000; energy -221689.057844
N1 0.00046 -0.00036 -0.00077
N2 0.00010 -0.00041 -0.00044
N3 0.00070 -0.00064 -0.00052
N4 0.00034 0.00046 0.00009
N5 -0.00009 0.00032 -0.00042
N6 0.00048 0.00006 0.00034
N7 0.00007 0.00180 0.00031
N8 -0.00041 -0.00110 -0.00037
V1 -0.00107 -0.00026 0.00086
V2 -0.00113 -0.00001 0.00037
V3 0.00025 -0.00070 0.00030
V4 0.00050 0.00059 0.00090
Se1 0.00072 0.00021 0.00221
Se2 -0.00015 0.00885 0.00031
Se3 0.00009 -0.00003 -0.00024
Se4 0.00075 0.00048 0.00183
Se5 -0.00084 0.00031 0.00266
Se6 -0.00045 -0.05696 0.00043
Se7 0.00017 0.00026 -0.00008
Se8 -0.00054 0.00027 0.00153
Se9 0.00076 0.00052 -0.00138
Se10 0.00012 -0.00334 0.00034
Se11 0.00016 0.00040 -0.00028
Se12 0.00083 0.00044 -0.00248
Se13 -0.00093 0.00054 -0.00175
Se14 0.00008 0.00904 0.00042
Se15 -0.00017 -0.00028 -0.00014
Se16 -0.00048 0.00026 -0.00221
Ba1 0.00728 0.00890 -0.00086
Ba2 -0.00027 -0.00191 -0.00037
Ba3 -0.00023 -0.00039 0.00064
Ba4 -0.00067 -0.00027 0.00027
Ba5 0.00007 -0.00182 0.00036
Ba6 -0.00728 0.00873 -0.00049
Ba7 -0.00028 0.00160 -0.00039
Ba8 0.00010 -0.00013 0.00064
Ba9 0.00013 0.00028 0.00036
Ba10 0.00015 0.00430 0.00010
Ba11 0.00704 0.00887 0.00011
Ba12 0.00024 0.00381 -0.00046
Ba13 0.00020 0.00015 -0.00079
Ba14 -0.00012 0.00042 0.00011
Ba15 -0.00018 0.00117 0.00023
Ba16 -0.00670 0.00867 -0.00032
Ba17 0.00025 -0.00225 -0.00045
Ba18 -0.00016 0.00018 -0.00099
Ba19 0.00024 0.00024 0.00001
Ba20 -0.00012 -0.00120 0.00054

Se6 moved by 0.00001 -0.01500 0.00000; energy -221689.057845
N1 0.00058 0.00056 -0.00115
N2 0.00035 -0.00012 -0.00048
N3 0.00055 -0.00055 -0.00010
N4 0.00041 -0.00028 -0.00017
N5 0.00018 0.00011 -0.00059
N6 0.00057 -0.00062 0.00049
N7 0.00005 0.00164 0.00008
N8 -0.00041 -0.00076 -0.00017
V1 -0.00112 -0.00062 0.00111
V2 -0.00135 0.00003 0.00043
V3 0.00022 -0.00046 0.00013
V4 0.00030 0.00040 0.00087
Se1 -0.00081 -0.00048 -0.00165
Se2 -0.00017 -0.00885 0.00023
Se3 0.00007 0.00020 -0.00020
Se4 -0.00084 -0.00028 -0.00227
Se5 0.00092 -0.00056 -0.00141
Se6 0.00019 0.05694 0.00033
Se7 0.00016 -0.00016 -0.00013
Se8 0.00054 -0.00021 -0.00230
Se9 -0.00062 -0.00028 0.00241
Se10 0.00014 0.00328 0.00028
Se11 0.00016 -0.00041 -0.00024
Se12 -0.00058 -0.00013 0.00146
Se13 0.00076 -0.00029 0.00219
Se14 0.00015 -0.00905 0.00018
Se15 -0.00015 0.00023 -0.00016
Se16 0.00057 -0.00019 0.00163
Ba1 -0.00677 -0.00872 0.00006
Ba2 -0.00028 0.00167 -0.00033
Ba3 -0.00017 -0.00032 -0.00043
Ba4 -0.00078 -0.00025 -0.00041
Ba5 0.00006 0.00192 0.00036
Ba6 0.00679 -0.00859 -0.00019
Ba7 -0.00029 -0.00145 -0.00042
Ba8 0.00023 -0.00018 -0.00039
Ba9 0.00029 0.00005 -0.00027
Ba10 0.00009 -0.00462 -0.00001
Ba11 -0.00753 -0.00903 -0.00042
Ba12 0.00028 -0.00377 -0.00053
Ba13 0.00020 0.00008 0.00032
Ba14 -0.00022 0.00038 0.00076
Ba15 -0.00016 -0.00147 0.00015
Ba16 0.00718 -0.00881 -0.00021
Ba17 0.00024 0.00218 -0.00028
Ba18 -0.00024 0.00024 0.00018
Ba19 0.00036 0.00015 0.00080
Ba20 -0.00011 0.00147 0.00049

Se6 moved by -0.00355 -0.00350 0.01415; energy -221689.057795
N1 -0.00031 -0.00076 0.00169
N2 0.00051 -0.00027 0.00058
N3 0.00066 -0.00043 0.00085
N4 -0.00035 0.00066 0.00257
N5 0.00002 0.00013 0.00064
N6 0.00130 -0.00122 0.00290
N7 -0.00008 0.00202 0.00125
N8 0.00017 -0.00013 0.00221
V1 -0.00043 0.00015 -0.00078
V2 -0.00112 -0.00076 -0.00169
V3 -0.00049 -0.00002 -0.00153
V4 -0.00063 -0.00086 0.00005
Se1 0.00164 0.00152 0.00028
Se2 0.00062 -0.00207 -0.00291
Se3 0.00045 0.00029 0.00496
Se4 0.00223 0.00233 -0.00086
Se5 -0.00187 0.00200 0.00164
Se6 0.01320 0.01342 -0.06122
Se7 0.00035 0.00022 0.00135
Se8 -0.00231 0.00256 0.00003
Se9 -0.00200 -0.00210 0.00228
Se10 -0.00206 0.00076 -0.00293
Se11 -0.00006 0.00004 0.00171
Se12 -0.00245 -0.00246 0.00095
Se13 0.00207 -0.00184 0.00116
Se14 -0.00202 -0.00216 -0.00107
Se15 -0.00024 0.00015 0.00132
Se16 0.00235 -0.00222 0.00013
Ba1 -0.00328 -0.00345 0.00514
Ba2 0.00013 0.00027 0.00024
Ba3 0.00009 0.00003 -0.00213
Ba4 -0.00062 0.00006 -0.00238
Ba5 -0.00022 0.00040 0.00002
Ba6 -0.00107 0.00012 0.00480
Ba7 0.00025 -0.00024 -0.00050
Ba8 0.00012 0.00012 -0.00212
Ba9 -0.00006 0.00078 -0.00231
Ba10 -0.00063 -0.00114 0.03166
Ba11 -0.00440 -0.00424 0.00477
Ba12 -0.00059 -0.00097 0.01050
Ba13 -0.00017 0.00001 -0.00202
Ba14 -0.00050 0.00016 -0.00148
Ba15 0.00029 -0.00050 -0.00024
Ba16 0.00032 -0.00105 0.00488
Ba17 -0.00009 0.00047 -0.00041
Ba18 0.00035 -0.00010 -0.00243
Ba19 0.00073 -0.00009 -0.00176
Ba20 0.00017 0.00045 0.00020

Se6 moved by 0.00355 0.00350 -0.01415; energy -221689.057787
N1 0.00135 0.00096 -0.00364
N2 -0.00006 -0.00026 -0.00150
N3 0.00058 -0.00077 -0.00146
N4 0.00110 -0.00049 -0.00266
N5 0.00006 0.00030 -0.00165
N6 -0.00025 0.00066 -0.00209
N7 0.00021 0.00143 -0.00085
N8 -0.00098 -0.00173 -0.00273
V1 -0.00176 -0.00104 0.00275
V2 -0.00136 0.00078 0.00249
V3 0.00096 -0.00113 0.00196
V4 0.00140 0.00183 0.00172
Se1 -0.00174 -0.00181 0.00033
Se2 -0.00094 0.00208 0.00345
Se3 -0.00029 -0.00012 -0.00546
Se4 -0.00230 -0.00211 0.00036
Se5 0.00196 -0.00228 -0.00035
Se6 -0.01350 -0.01347 0.06130
Se7 -0.00002 -0.00012 -0.00154
Se8 0.00229 -0.00246 -0.00086
Se9 0.00216 0.00237 -0.00123
Se10 0.00233 -0.00081 0.00354
Se11 0.00038 -0.00005 -0.00223
Se12 0.00267 0.00272 -0.00200
Se13 -0.00227 0.00211 -0.00068
Se14 0.00225 0.00216 0.00165
Se15 -0.00008 -0.00021 -0.00161
Se16 -0.00223 0.00226 -0.00076
Ba1 0.00335 0.00328 -0.00588
Ba2 -0.00068 -0.00050 -0.00100
Ba3 -0.00049 -0.00074 0.00233
Ba4 -0.00082 -0.00057 0.00224
Ba5 0.00035 -0.00030 0.00075
Ba6 0.00113 -0.00044 -0.00548
Ba7 -0.00084 0.00041 -0.00035
Ba8 0.00021 -0.00044 0.00236
Ba9 0.00048 -0.00043 0.00238
Ba10 0.00092 0.00088 -0.02962
Ba11 0.00435 0.00443 -0.00514
Ba12 0.00110 0.00098 -0.01259
Ba13 0.00058 0.00023 0.00154
Ba14 0.00015 0.00063 0.00234
Ba15 -0.00063 0.00021 0.00065
Ba16 -0.00039 0.00137 -0.00543
Ba17 0.00058 -0.00056 -0.00037
Ba18 -0.00075 0.00053 0.00161
Ba19 -0.00012 0.00047 0.00257
Ba20 -0.00039 -0.00018 0.00087

Se7 moved by 0.01500 0.00000 -0.00001; energy -221689.057775
N1 -0.00192 -0.00111 -0.00150
N2 0.00850 0.00146 0.00712
N3 -0.00086 -0.00314 0.00044
N4 -0.00059 0.00062 0.00053
N5 0.00086 -0.00059 0.00038
N6 0.00059 0.00009 0.00026
N7 0.00240 0.00188 -0.00060
N8 0.00486 0.00117 -0.00177
V1 0.01155 0.00391 0.00503
V2 -0.00055 0.00104 0.00054
V3 -0.00047 -0.00106 0.00047
V4 -0.00614 -0.00155 0.00128
Se1 0.00009 -0.00056 -0.00095
Se2 -0.00024 0.00003 0.00055
Se3 -0.00258 0.00052 -0.00085
Se4 0.00002 0.00007 0.00018
Se5 0.00020 0.00017 0.00240
Se6 -0.00034 0.00000 0.00051
Se7 -0.06637 0.00416 -0.01441
Se8 -0.00004 -0.00002 -0.00081
Se9 0.00036 -0.00041 0.00198
Se10 0.00038 -0.00002 0.00048
Se11 0.00512 -0.00014 -0.00026
Se12 0.00007 0.00014 -0.00044
Se13 0.00021 0.00055 -0.00103
Se14 0.00028 -0.00001 0.00047
Se15 0.00750 -0.00010 -0.00039
Se16 0.00010 0.00006 0.00004
Ba1 -0.00002 -0.00010 -0.00092
Ba2 -0.00149 -0.00004 -0.00051
Ba3 0.01065 -0.01075 0.00035
Ba4 -0.00007 0.00015 0.00079
Ba5 -0.00002 -0.00002 0.00024
Ba6 0.00000 -0.00011 -0.00009
Ba7 -0.00142 -0.00002 -0.00066
Ba8 0.00449 0.00399 -0.00035
Ba9 -0.00060 -0.00005 -0.00023
Ba10 -0.00001 -0.00011 -0.00008
Ba11 0.00001 0.00010 0.00001
Ba12 0.00135 -0.00011 -0.00060
Ba13 0.01152 -0.00834 -0.00145
Ba14 -0.00063 0.00107 -0.00105
Ba15 -0.00005 -0.00010 -0.00035
Ba16 -0.00004 0.00012 -0.00086
Ba17 0.00331 0.00020 0.00007
Ba18 0.00929 0.00803 0.00237
Ba19 0.00077 -0.00115 0.00357
Ba20 -0.00004 0.00010 0.00016

Se7 moved by -0.01500 0.00000 0.00001; energy -221689.057771
N1 0.00300 0.00132 -0.00040
N2 -0.00806 -0.00202 -0.00815
N3 0.00215 0.00196 -0.00102
N4 0.00135 -0.00045 -0.00060
N5 -0.00073 0.00103 -0.00142
N6 0.00046 -0.00064 0.00055
N7 -0.00227 0.00156 0.00096
N8 -0.00564 -0.00303 0.00121
V1 -0.01383 -0.00488 -0.00321
V2 -0.00197 -0.00103 0.00026
V3 0.00094 -0.00011 -0.00002
V4 0.00688 0.00253 0.00051
Se1 -0.00016 0.00026 0.00152
Se2 -0.00008 -0.00002 -0.00003
Se3 0.00272 -0.00037 0.00037
Se4 -0.00010 0.00014 -0.00063
Se5 -0.00013 -0.00043 -0.00111
Se6 0.00007 -0.00001 0.00022
Se7 0.06658 -0.00415 0.01428
Se8 0.00004 0.00009 0.00002
Se9 -0.00023 0.00067 -0.00093
Se10 -0.00011 -0.00003 0.00013
Se11 -0.00478 0.00013 -0.00026
Se12 0.00017 0.00014 -0.00059
Se13 -0.00037 -0.00028 0.00148
Se14 -0.00005 0.00000 0.00013
Se15 -0.00781 0.00006 0.00008
Se16 0.00001 -0.00001 -0.00063
Ba1 0.00003 -0.00013 0.00013
Ba2 0.00094 -0.00019 -0.00024
Ba3 -0.01062 0.00948 -0.00012
Ba4 -0.00136 -0.00067 -0.00093
Ba5 0.00015 0.00012 0.00051
Ba6 0.00001 -0.00016 -0.00060
Ba7 0.00084 0.00017 -0.00017
Ba8 -0.00445 -0.00467 0.00064
Ba9 0.00101 0.00038 0.00032
Ba10 0.00025 -0.00021 0.00031
Ba11 0.00000 0.00016 -0.00032
Ba12 -0.00082 0.00015 -0.00044
Ba13 -0.01164 0.00914 0.00103
Ba14 0.00027 -0.00026 0.00191
Ba15 -0.00029 -0.00019 0.00072
Ba16 0.00001 0.00015 0.00031
Ba17 -0.00280 -0.00027 -0.00081
Ba18 -0.00924 -0.00710 -0.00308
Ba19 -0.00012 0.00155 -0.00277
Ba20 -0.00020 0.00017 0.00089

Se7 moved by -0.00001 0.01500 0.00000; energy -221689.057813
N1 -0.00171 -0.00751 0.00108
N2 0.00157 -0.00307 -0.00100
N3 0.00380 0.00447 0.00595
N4 0.00015 0.00100 -0.00068
N5 -0.00009 0.00151 -0.00159
N6 0.00013 0.00045 -0.00011
N7 0.00079 0.00081 -0.00131
N8 -0.00111 -0.00104 0.00070
V1 0.00132 0.01843 0.00468
V2 -0.00142 -0.00302 0.00057
V3 0.00080 -0.00131 0.00057
V4 -0.00022 0.00123 0.00203
Se1 -0.00073 0.00006 0.00183
Se2 -0.00014 -0.00007 0.00052
Se3 -0.00013 0.00755 0.00036
Se4 0.00002 0.00001 -0.00021
Se5 0.00049 0.00007 0.00243
Se6 -0.00014 0.00020 0.00060
Se7 0.00432 -0.06118 -0.01654
Se8 -0.00010 -0.00015 -0.00084
Se9 -0.00048 0.00034 -0.00088
Se10 0.00014 0.00026 0.00049
Se11 0.00042 -0.00255 -0.00093
Se12 0.00004 0.00028 -0.00015
Se13 0.00043 0.00039 -0.00115
Se14 0.00012 -0.00020 0.00038
Se15 0.00009 0.00809 -0.00107
Se16 0.00015 0.00016 0.00003
Ba1 -0.00002 -0.00010 -0.00018
Ba2 -0.00033 0.00095 -0.00036
Ba3 -0.01054 0.01132 0.00007
Ba4 -0.00025 -0.00155 -0.00095
Ba5 0.00002 -0.00002 0.00038
Ba6 0.00002 -0.00012 -0.00006
Ba7 -0.00035 -0.00116 -0.00040
Ba8 0.00368 0.00478 -0.00031
Ba9 -0.00001 -0.00059 -0.00036
Ba10 0.00009 -0.00008 -0.00015
Ba11 0.00003 0.00010 -0.00072
Ba12 0.00034 -0.00178 -0.00104
Ba13 -0.00782 0.00909 0.00135
Ba14 0.00036 0.00139 0.00249
Ba15 -0.00022 -0.00021 -0.00089
Ba16 -0.00004 0.00011 -0.00089
Ba17 0.00049 0.00332 -0.00013
Ba18 0.00654 0.00827 0.00196
Ba19 -0.00041 0.00102 0.00394
Ba20 -0.00007 0.00005 0.00052

Se7 moved by 0.00001 -0.01500 0.00000; energy -221689.057811
N1 0.00282 0.00776 -0.00301
N2 -0.00105 0.00255 0.00010
N3 -0.00258 -0.00572 -0.00668
N4 0.00061 -0.00082 0.00060
N5 0.00019 -0.00107 0.00055
N6 0.00093 -0.00101 0.00093
N7 -0.00066 0.00261 0.00168
N8 0.00030 -0.00079 -0.00124
V1 -0.00374 -0.01944 -0.00294
V2 -0.00106 0.00305 0.00025
V3 -0.00033 0.00015 -0.00012
V4 0.00098 -0.00024 -0.00024
Se1 0.00064 -0.00035 -0.00125
Se2 -0.00018 0.00007 0.00000
Se3 0.00028 -0.00733 -0.00083
Se4 -0.00010 0.00021 -0.00025
Se5 -0.00041 -0.00035 -0.00115
Se6 -0.00013 -0.00021 0.00013
Se7 -0.00408 0.06140 0.01653
Se8 0.00010 0.00022 0.00006
Se9 0.00061 -0.00007 0.00192
Se10 0.00013 -0.00031 0.00013
Se11 -0.00011 0.00254 0.00041
Se12 0.00020 0.00001 -0.00089
Se13 -0.00060 -0.00012 0.00161
Se14 0.00011 0.00019 0.00022
Se15 -0.00041 -0.00815 0.00076
Se16 -0.00004 -0.00011 -0.00062
Ba1 0.00003 -0.00014 -0.00061
Ba2 -0.00022 -0.00118 -0.00037
Ba3 0.01075 -0.01249 0.00017
Ba4 -0.00119 0.00102 0.00081
Ba5 0.00012 0.00012 0.00036
Ba6 -0.00001 -0.00015 -0.00063
Ba7 -0.00023 0.00131 -0.00043
Ba8 -0.00371 -0.00543 0.00058
Ba9 0.00043 0.00092 0.00045
Ba10 0.00015 -0.00024 0.00038
Ba11 -0.00002 0.00015 0.00040
Ba12 0.00019 0.00181 -0.00002
Ba13 0.00774 -0.00854 -0.00179
Ba14 -0.00071 -0.00058 -0.00162
Ba15 -0.00012 -0.00009 0.00127
Ba16 0.00002 0.00016 0.00034
Ba17 0.00001 -0.00338 -0.00063
Ba18 -0.00650 -0.00753 -0.00270
Ba19 0.00103 -0.00060 -0.00315
Ba20 -0.00016 0.00022 0.00053

Se7 moved by -0.00355 -0.00350 0.01415; energy -221689.058005
N1 0.00453 0.00247 0.00367
N2 0.00458 0.00116 -0.00147
N3 0.00420 0.00010 -0.00107
N4 0.00050 -0.00079 0.00165
N5 0.00258 0.00103 -0.00202
N6 0.00053 -0.00010 0.00157
N7 -0.00042 0.00058 -0.00115
N8 -0.00152 0.00142 -0.00055
V1 -0.00345 0.00146 0.02524
V2 -0.00270 0.00109 0.00103
V3 -0.00012 0.00002 0.00085
V4 -0.00084 0.00082 0.00356
Se1 -0.00176 0.00161 0.00109
Se2 -0.00015 0.00005 0.00442
Se3 0.00006 -0.00171 -0.00449
Se4 0.00025 -0.00001 0.00150
Se5 0.00163 0.00138 0.00051
Se6 -0.00011 -0.00003 0.00172
Se7 0.00167 -0.00191 -0.03764
Se8 -0.00028 -0.00003 0.00214
Se9 0.00205 -0.00169 0.00153
Se10 0.00011 -0.00009 0.00205
Se11 -0.00110 0.00038 -0.00336
Se12 -0.00016 0.00028 0.00119
Se13 -0.00203 -0.00174 0.00170
Se14 0.00008 0.00003 0.00163
Se15 -0.00173 -0.00189 -0.00167
Se16 0.00030 0.00015 0.00136
Ba1 -0.00028 0.00018 -0.00226
Ba2 0.00005 -0.00037 -0.00032
Ba3 -0.00150 -0.00009 0.00432
Ba4 0.00087 -0.00140 -0.00092
Ba5 0.00024 -0.00001 -0.00153
Ba6 0.00030 0.00015 -0.00242
Ba7 0.00000 0.00039 0.00007
Ba8 -0.00202 -0.00156 0.00582
Ba9 -0.00067 -0.00012 -0.00029
Ba10 0.00025 -0.00022 -0.00131
Ba11 0.00030 -0.00017 -0.00197
Ba12 -0.00006 0.00043 -0.00009
Ba13 0.00016 -0.00111 0.00448
Ba14 -0.00238 0.00162 -0.00180
Ba15 -0.00043 -0.00046 -0.00275
Ba16 -0.00029 -0.00015 -0.00188
Ba17 -0.00046 -0.00096 0.00131
Ba18 -0.00407 -0.00344 0.00254
Ba19 0.00358 0.00305 -0.00441
Ba20 -0.00029 0.00024 -0.00154

Se7 moved by 0.00355 0.00350 -0.01415; energy -221689.058008
N1 -0.00352 -0.00235 -0.00568
N2 -0.00403 -0.00172 0.00061
N3 -0.00292 -0.00136 0.00055
N4 0.00024 0.00099 -0.00172
N5 -0.00251 -0.00060 0.00102
N6 0.00055 -0.00046 -0.00070
N7 0.00056 0.00287 0.00156
N8 0.00075 -0.00326 0.00004
V1 0.00075 -0.00266 -0.02439
V2 0.00024 -0.00109 -0.00025
V3 0.00058 -0.00117 -0.00044
V4 0.00156 0.00013 -0.00178
Se1 0.00165 -0.00187 -0.00052
Se2 -0.00017 -0.00004 -0.00385
Se3 0.00010 0.00186 0.00402
Se4 -0.00034 0.00023 -0.00195
Se5 -0.00153 -0.00163 0.00074
Se6 -0.00016 0.00002 -0.00099
Se7 -0.00076 0.00262 0.03784
Se8 0.00027 0.00010 -0.00293
Se9 -0.00188 0.00192 -0.00050
Se10 0.00016 0.00004 -0.00143
Se11 0.00140 -0.00039 0.00281
Se12 0.00039 0.00000 -0.00221
Se13 0.00183 0.00198 -0.00124
Se14 0.00014 -0.00004 -0.00104
Se15 0.00139 0.00183 0.00136
Se16 -0.00020 -0.00009 -0.00195
Ba1 0.00029 -0.00041 0.00146
Ba2 -0.00059 0.00013 -0.00039
Ba3 0.00102 -0.00054 -0.00409
Ba4 -0.00234 0.00089 0.00077
Ba5 -0.00010 0.00010 0.00226
Ba6 -0.00028 -0.00042 0.00173
Ba7 -0.00057 -0.00023 -0.00087
Ba8 0.00228 0.00116 -0.00558
Ba9 0.00110 0.00045 0.00036
Ba10 -0.00001 -0.00010 0.00153
Ba11 -0.00028 0.00041 0.00165
Ba12 0.00058 -0.00038 -0.00094
Ba13 0.00031 0.00130 -0.00495
Ba14 0.00207 -0.00082 0.00266
Ba15 0.00010 0.00017 0.00314
Ba16 0.00026 0.00041 0.00133
Ba17 0.00095 0.00088 -0.00149
Ba18 0.00362 0.00383 -0.00331
Ba19 -0.00300 -0.00268 0.00522
Ba20 0.00006 0.00003 0.00258

Se8 moved by 0.01500 0.00000 -0.00001; energy -221689.057828
N1 0.00188 0.00243 -0.00631
N2 0.00151 -0.00053 -0.00069
N3 0.00066 -0.00036 -0.00016
N4 0.00110 -0.00129 -0.00404
N5 0.00209 0.00082 -0.00051
N6 0.00093 0.00007 0.00451
N7 -0.00039 0.00155 0.00057
N8 -0.00018 -0.00067 0.00045
V1 -0.00228 -0.00179 0.00253
V2 -0.00320 0.00058 0.00156
V3 -0.00112 0.00038 -0.00125
V4 -0.00070 -0.00001 0.00094
Se1 -0.00033 -0.00015 0.00016
Se2 0.00007 0.00085 -0.00156
Se3 -0.00007 0.00009 -0.00074
Se4 0.00915 0.00053 -0.00022
Se5 0.00041 -0.00013 0.00054
Se6 -0.00002 -0.00054 -0.00218
Se7 0.00013 -0.00005 -0.00043
Se8 -0.05920 -0.00300 0.00359
Se9 0.00032 0.00013 0.00038
Se10 0.00077 0.00088 0.00203
Se11 0.00017 -0.00003 -0.00007
Se12 -0.00326 -0.00027 -0.00035
Se13 -0.00013 0.00013 0.00034
Se14 0.00085 -0.00108 0.00224
Se15 -0.00004 0.00007 0.00001
Se16 0.00902 -0.00040 0.00040
Ba1 -0.00208 -0.00026 0.00006
Ba2 -0.00032 -0.00011 -0.00085
Ba3 0.00006 -0.00033 0.00011
Ba4 0.00047 -0.00021 -0.00021
Ba5 0.01230 0.00996 0.00108
Ba6 0.00341 -0.00028 -0.00048
Ba7 -0.00034 0.00007 -0.00082
Ba8 -0.00009 -0.00005 0.00035
Ba9 -0.00069 0.00012 -0.00073
Ba10 0.01240 -0.01034 -0.00021
Ba11 0.00152 0.00028 -0.00006
Ba12 0.00027 0.00000 0.00026
Ba13 -0.00003 -0.00002 -0.00011
Ba14 -0.00302 0.00023 0.00086
Ba15 0.00828 0.00687 -0.00082
Ba16 -0.00166 0.00028 -0.00001
Ba17 0.00027 -0.00001 0.00022
Ba18 0.00008 0.00018 -0.00033
Ba19 0.00492 0.00015 0.00037
Ba20 0.00610 -0.00469 -0.00041

Se8 moved by -0.01500 0.00000 0.00001; energy -221689.057829
N1 -0.00080 -0.00224 0.00442
N2 -0.00106 0.00000 -0.00022
N3 0.00059 -0.00084 -0.00045
N4 -0.00031 0.00146 0.00399
N5 -0.00201 -0.00039 -0.00050
N6 0.00012 -0.00065 -0.00367
N7 0.00049 0.00190 -0.00019
N8 -0.00064 -0.00119 -0.00099
V1 0.00009 0.00090 -0.00056
V2 0.00072 -0.00056 -0.00076
V3 0.00159 -0.00153 0.00168
V4 0.00150 0.00098 0.00083
Se1 0.00024 -0.00013 0.00041
Se2 -0.00041 -0.00085 0.00208
Se3 0.00022 0.00008 0.00029
Se4 -0.00923 -0.00032 -0.00024
Se5 -0.00033 -0.00014 0.00073
Se6 -0.00026 0.00054 0.00290
Se7 0.00020 0.00015 0.00022
Se8 0.05902 0.00321 -0.00445
Se9 -0.00018 0.00012 0.00066
Se10 -0.00050 -0.00093 -0.00143
Se11 0.00015 0.00002 -0.00045
Se12 0.00349 0.00056 -0.00068
Se13 -0.00005 0.00013 0.00014
Se14 -0.00061 0.00107 -0.00166
Se15 -0.00028 -0.00012 -0.00031
Se16 -0.00891 0.00045 -0.00100
Ba1 0.00208 0.00003 -0.00082
Ba2 -0.00023 -0.00012 0.00012
Ba3 -0.00046 -0.00038 0.00009
Ba4 -0.00192 -0.00030 0.00006
Ba5 -0.01174 -0.00928 -0.00029
Ba6 -0.00339 0.00000 -0.00014
Ba7 -0.00024 0.00009 0.00001
Ba8 0.00042 -0.00027 -0.00012
Ba9 0.00112 0.00022 0.00079
Ba10 -0.01168 0.00940 0.00040
Ba11 -0.00150 -0.00002 -0.00025
Ba12 0.00026 0.00003 -0.00130
Ba13 0.00043 0.00026 -0.00037
Ba14 0.00268 0.00057 -0.00003
Ba15 -0.00903 -0.00767 0.00125
Ba16 0.00164 -0.00001 -0.00052
Ba17 0.00023 -0.00006 -0.00097
Ba18 -0.00048 0.00025 -0.00048
Ba19 -0.00433 0.00023 0.00032
Ba20 -0.00668 0.00539 0.00150

Se8 moved by -0.00001 0.01500 0.00000; energy -221689.057824
N1 0.00299 0.00077 -0.00637
N2 0.00065 -0.00038 -0.00050
N3 0.00075 0.00061 -0.00033
N4 -0.00149 0.00078 0.00450
N5 -0.00011 0.00018 -0.00047
N6 0.00213 0.00014 0.00511
N7 -0.00020 0.00117 0.00036
N8 -0.00112 -0.00117 -0.00126
V1 -0.00229 -0.00234 0.00285
V2 -0.00007 -0.00107 -0.00069
V3 -0.00092 0.00077 -0.00173
V4 0.00081 0.00101 0.00094
Se1 -0.00002 0.00014 0.00041
Se2 0.00071 0.00052 -0.00159
Se3 0.00010 0.00019 0.00002
Se4 -0.00047 -0.00326 -0.00042
Se5 0.00002 0.00028 0.00073
Se6 -0.00076 0.00024 0.00292
Se7 0.00011 -0.00013 -0.00023
Se8 -0.00321 -0.05974 -0.00264
Se9 0.00004 -0.00019 0.00060
Se10 0.00113 0.00033 0.00211
Se11 0.00014 -0.00005 -0.00035
Se12 0.00051 0.00886 -0.00060
Se13 -0.00008 0.00007 0.00021
Se14 -0.00098 0.00061 -0.00171
Se15 -0.00012 0.00015 0.00018
Se16 -0.00026 0.00920 -0.00113
Ba1 0.00015 0.00142 -0.00045
Ba2 -0.00028 -0.00012 0.00011
Ba3 -0.00011 -0.00048 0.00018
Ba4 -0.00047 -0.00253 -0.00033
Ba5 0.01055 0.01169 0.00142
Ba6 -0.00014 0.00337 -0.00026
Ba7 -0.00029 0.00007 -0.00101
Ba8 0.00002 -0.00025 0.00023
Ba9 -0.00007 -0.00075 0.00004
Ba10 -0.00956 0.01132 0.00055
Ba11 -0.00014 -0.00211 -0.00040
Ba12 0.00026 0.00000 -0.00124
Ba13 0.00009 0.00028 -0.00043
Ba14 -0.00023 0.00149 0.00052
Ba15 0.00665 0.00914 -0.00035
Ba16 0.00013 -0.00157 -0.00037
Ba17 0.00026 -0.00005 0.00007
Ba18 -0.00006 0.00025 -0.00065
Ba19 0.00052 0.00422 0.00001
Ba20 -0.00529 0.00696 0.00146

Se8 moved by 0.00001 -0.01500 0.00000; energy -221689.057823
N1 -0.00192 -0.00053 0.00445
N2 -0.00020 -0.00015 -0.00041
N3 0.00049 -0.00181 -0.00028
N4 0.00225 -0.00063 -0.00456
N5 0.00020 0.00025 -0.00054
N6 -0.00106 -0.00072 -0.00423
N7 0.00030 0.00227 0.00003
N8 0.00030 -0.00068 0.00073
V1 0.00009 0.00145 -0.00088
V2 -0.00241 0.00109 0.00149
V3 0.00139 -0.00191 0.00214
V4 -0.00002 -0.00004 0.00083
Se1 -0.00007 -0.00042 0.00016
Se2 -0.00103 -0.00053 0.00211
Se3 0.00006 -0.00002 -0.00048
Se4 0.00038 0.00348 -0.00004
Se5 0.00006 -0.00054 0.00053
Se6 0.00048 -0.00023 -0.00221
Se7 0.00022 0.00024 0.00002
Se8 0.00290 0.05984 0.00177
Se9 0.00010 0.00044 0.00044
Se10 -0.00086 -0.00036 -0.00151
Se11 0.00018 0.00004 -0.00017
Se12 -0.00028 -0.00859 -0.00043
Se13 -0.00010 0.00019 0.00027
Se14 0.00121 -0.00063 0.00229
Se15 -0.00020 -0.00021 -0.00048
Se16 0.00037 -0.00914 0.00054
Ba1 -0.00014 -0.00165 -0.00034
Ba2 -0.00027 -0.00011 -0.00083
Ba3 -0.00028 -0.00023 0.00003
Ba4 -0.00098 0.00201 0.00015
Ba5 -0.00980 -0.01109 -0.00062
Ba6 0.00016 -0.00365 -0.00036
Ba7 -0.00029 0.00008 0.00020
Ba8 0.00031 -0.00007 0.00000
Ba9 0.00049 0.00108 0.00002
Ba10 0.01042 -0.01213 -0.00036
Ba11 0.00015 0.00236 0.00012
Ba12 0.00027 0.00004 0.00020
Ba13 0.00031 -0.00004 -0.00004
Ba14 -0.00012 -0.00069 0.00034
Ba15 -0.00749 -0.00983 0.00077
Ba16 -0.00016 0.00184 -0.00015
Ba17 0.00024 -0.00002 -0.00082
Ba18 -0.00034 0.00017 -0.00016
Ba19 0.00009 -0.00383 0.00068
Ba20 0.00463 -0.00632 -0.00037

Se8 moved by -0.00355 -0.00350 0.01415; energy -221689.057774
N1 -0.00545 -0.00529 0.00333
N2 -0.00034 -0.00011 0.00006
N3 0.00066 -0.00104 0.00015
N4 -0.00350 0.00428 0.00118
N5 -0.00138 -0.00028 0.00014
N6 0.00189 0.00153 -0.00153
N7 0.00288 0.00209 0.00196
N8 0.00047 -0.00176 0.00090
V1 0.00062 0.00186 -0.00202
V2 0.00051 -0.00087 -0.00184
V3 0.00006 -0.00185 -0.00023
V4 -0.00027 0.00072 -0.00011
Se1 0.00001 -0.00020 0.00192
Se2 -0.00229 -0.00229 0.00222
Se3 0.00023 0.00030 0.00188
Se4 -0.00206 0.00061 -0.00329
Se5 -0.00009 -0.00021 0.00280
Se6 -0.00182 0.00186 0.00082
Se7 -0.00021 -0.00031 0.00234
Se8 0.01861 0.01270 -0.06218
Se9 0.00002 0.00018 0.00214
Se10 0.00177 0.00158 0.00059
Se11 0.00024 -0.00005 0.00170
Se12 0.00091 -0.00171 -0.00349
Se13 -0.00036 0.00029 0.00538
Se14 0.00224 -0.00192 0.00123
Se15 -0.00004 0.00024 0.00169
Se16 -0.00252 -0.00125 -0.00156
Ba1 0.00050 -0.00047 -0.00048
Ba2 -0.00066 0.00025 -0.00275
Ba3 -0.00038 -0.00011 -0.00144
Ba4 -0.00122 -0.00016 0.00037
Ba5 -0.00422 -0.00388 0.00464
Ba6 -0.00014 -0.00141 0.01543
Ba7 -0.00067 -0.00024 -0.00243
Ba8 0.00073 -0.00007 -0.00217
Ba9 0.00062 0.00020 0.00104
Ba10 -0.00068 -0.00025 0.00402
Ba11 -0.00027 0.00058 -0.00011
Ba12 0.00066 -0.00037 -0.00273
Ba13 0.00022 0.00023 -0.00195
Ba14 0.00124 0.00031 0.00088
Ba15 -0.00417 -0.00438 0.00605
Ba16 0.00028 0.00055 0.00006
Ba17 0.00060 0.00035 -0.00291
Ba18 -0.00050 -0.00010 -0.00370
Ba19 -0.00173 -0.00052 0.02589
Ba20 -0.00096 0.00042 0.00612

Se8 moved by 0.00355 0.00350 -0.01415; energy -221689.057787
N1 0.00645 0.00544 -0.00527
N2 0.00078 -0.00042 -0.00099
N3 0.00059 -0.00017 -0.00077
N4 0.00424 -0.00408 -0.00132
N5 0.00147 0.00071 -0.00116
N6 -0.00084 -0.00207 0.00229
N7 -0.00270 0.00136 -0.00157
N8 -0.00128 -0.00011 -0.00145
V1 -0.00281 -0.00273 0.00399
V2 -0.00299 0.00089 0.00265
V3 0.00042 0.00066 0.00068
V4 0.00105 0.00027 0.00188
Se1 -0.00010 -0.00008 -0.00134
Se2 0.00199 0.00232 -0.00169
Se3 -0.00008 -0.00013 -0.00235
Se4 0.00197 -0.00039 0.00284
Se5 0.00017 -0.00005 -0.00153
Se6 0.00157 -0.00189 -0.00006
Se7 0.00053 0.00040 -0.00253
Se8 -0.01835 -0.01258 0.06114
Se9 0.00012 0.00007 -0.00108
Se10 -0.00151 -0.00164 0.00004
Se11 0.00008 0.00004 -0.00222
Se12 -0.00067 0.00200 0.00246
Se13 0.00019 -0.00003 -0.00496
Se14 -0.00203 0.00193 -0.00061
Se15 -0.00028 -0.00029 -0.00199
Se16 0.00262 0.00131 0.00097
Ba1 -0.00049 0.00025 -0.00034
Ba2 0.00012 -0.00049 0.00202
Ba3 -0.00002 -0.00060 0.00165
Ba4 -0.00023 -0.00035 -0.00048
Ba5 0.00436 0.00398 -0.00385
Ba6 0.00009 0.00113 -0.01733
Ba7 0.00010 0.00040 0.00161
Ba8 -0.00039 -0.00024 0.00242
Ba9 -0.00020 0.00014 -0.00093
Ba10 0.00084 0.00000 -0.00378
Ba11 0.00029 -0.00034 -0.00023
Ba12 -0.00014 0.00041 0.00168
Ba13 0.00018 0.00000 0.00148
Ba14 -0.00157 0.00048 0.00002
Ba15 0.00375 0.00401 -0.00569
Ba16 -0.00031 -0.00028 -0.00063
Ba17 -0.00011 -0.00043 0.00215
Ba18 0.00009 0.00052 0.00285
Ba19 0.00227 0.00093 -0.02355
Ba20 0.00078 -0.00019 -0.00509

Se9 moved by 0.01500 0.00000 -0.00001; energy -221689.057836
N1 0.00054 0.00005 -0.00046
N2 0.00091 -0.00036 -0.00078
N3 0.00076 -0.00049 -0.00005
N4 0.00048 -0.00007 0.00022
N5 0.00102 0.00037 -0.00061
N6 0.00036 -0.00004 -0.00010
N7 0.00005 0.00168 -0.00038
N8 -0.00093 -0.00132 -0.00041
V1 -0.00139 -0.00068 0.00051
V2 -0.00201 0.00000 -0.00003
V3 0.00015 -0.00086 0.00106
V4 0.00032 0.00114 0.00229
Se1 0.00928 -0.00033 -0.00019
Se2 0.00016 -0.00082 -0.00185
Se3 0.00039 0.00090 0.00199
Se4 -0.00004 0.00010 -0.00005
Se5 -0.00328 -0.00031 0.00047
Se6 0.00013 0.00069 -0.00160
Se7 0.00047 -0.00050 0.00192
Se8 0.00025 0.00001 -0.00039
Se9 -0.05813 0.00012 0.00027
Se10 0.00063 -0.00099 0.00227
Se11 0.00102 0.00156 -0.00350
Se12 0.00049 0.00016 -0.00056
Se13 0.00905 0.00035 -0.00028
Se14 0.00047 0.00063 0.00206
Se15 -0.00015 -0.00090 -0.00245
Se16 -0.00022 0.00005 -0.00034
Ba1 0.00353 -0.00031 -0.00035
Ba2 0.00834 0.00659 0.00113
Ba3 0.00478 -0.00011 0.00041
Ba4 -0.00041 -0.00021 -0.00007
Ba5 0.00005 0.00006 0.00102
Ba6 -0.00229 -0.00019 -0.00017
Ba7 0.00823 -0.00700 0.00014
Ba8 -0.00192 -0.00010 -0.00023
Ba9 -0.00003 0.00021 0.00021
Ba10 0.00012 -0.00012 0.00064
Ba11 -0.00166 0.00020 -0.00007
Ba12 0.00938 0.00718 -0.00052
Ba13 -0.00118 0.00003 -0.00029
Ba14 -0.00040 0.00037 0.00038
Ba15 -0.00024 -0.00018 -0.00041
Ba16 0.00150 0.00021 -0.00024
Ba17 0.00970 -0.00735 -0.00026
Ba18 0.00131 0.00021 -0.00052
Ba19 0.00065 0.00026 0.00022
Ba20 -0.00019 0.00015 0.00000

Se9 moved by -0.01500 0.00000 0.00001; energy -221689.057834
N1 0.00050 0.00015 -0.00147
N2 -0.00047 -0.00016 -0.00013
N3 0.00049 -0.00071 -0.00056
N4 0.00028 0.00025 -0.00030
N5 -0.00093 0.00006 -0.00040
N6 0.00070 -0.00052 0.00093
N7 0.00008 0.00176 0.00076
N8 0.00009 -0.00056 -0.00012
V1 -0.00080 -0.00020 0.00146
V2 -0.00047 0.00002 0.00083
V3 0.00032 -0.00030 -0.00063
V4 0.00048 -0.00015 -0.00052
Se1 -0.00936 0.00005 0.00076
Se2 -0.00046 0.00082 0.00239
Se3 -0.00022 -0.00073 -0.00246
Se4 -0.00004 0.00012 -0.00043
Se5 0.00336 0.00004 0.00080
Se6 -0.00037 -0.00070 0.00234
Se7 -0.00013 0.00059 -0.00213
Se8 -0.00025 0.00006 -0.00039
Se9 0.05829 0.00010 0.00074
Se10 -0.00039 0.00094 -0.00165
Se11 -0.00072 -0.00156 0.00296
Se12 -0.00025 0.00012 -0.00047
Se13 -0.00924 -0.00009 0.00074
Se14 -0.00026 -0.00065 -0.00145
Se15 -0.00019 0.00086 0.00214
Se16 0.00032 0.00000 -0.00025
Ba1 -0.00352 0.00008 -0.00048
Ba2 -0.00848 -0.00634 -0.00179
Ba3 -0.00516 -0.00059 -0.00018
Ba4 -0.00104 -0.00031 -0.00008
Ba5 0.00009 0.00005 -0.00028
Ba6 0.00230 -0.00009 -0.00055
Ba7 -0.00840 0.00666 -0.00093
Ba8 0.00226 -0.00022 0.00050
Ba9 0.00046 0.00012 -0.00012
Ba10 0.00011 -0.00020 -0.00040
Ba11 0.00167 0.00005 -0.00027
Ba12 -0.00926 -0.00767 -0.00053
Ba13 0.00159 0.00020 -0.00017
Ba14 0.00006 0.00043 0.00049
Ba15 -0.00010 -0.00011 0.00080
Ba16 -0.00152 0.00006 -0.00031
Ba17 -0.00964 0.00782 -0.00049
Ba18 -0.00171 0.00022 -0.00029
Ba19 -0.00005 0.00013 0.00059
Ba20 -0.00004 0.00013 0.00104

Se9 moved by -0.00001 0.01500 0.00000; energy -221689.057837
N1 0.00029 -0.00007 -0.00104
N2 0.00016 -0.00051 -0.00120
N3 0.00053 -0.00071 -0.00030
N4 0.00022 0.00022 0.00040
N5 -0.00001 0.00036 0.00003
N6 0.00032 -0.00027 0.00042
N7 0.00001 0.00180 0.00008
N8 -0.00077 -0.00153 -0.00061
V1 -0.00086 0.00009 0.00131
V2 -0.00113 0.00010 -0.00027
V3 0.00009 -0.00091 -0.00039
V4 0.00101 0.00099 0.00230
Se1 -0.00022 0.00930 -0.00008
Se2 -0.00111 0.00043 0.00241
Se3 0.00086 0.00046 0.00212
Se4 -0.00003 0.00010 -0.00022
Se5 0.00020 0.00871 0.00055
Se6 0.00065 0.00041 -0.00170
Se7 -0.00038 0.00025 -0.00210
Se8 0.00000 -0.00027 -0.00041
Se9 0.00018 -0.05802 -0.00008
Se10 -0.00069 0.00039 -0.00162
Se11 0.00190 0.00078 -0.00355
Se12 0.00012 0.00053 -0.00055
Se13 -0.00029 -0.00340 0.00014
Se14 0.00067 0.00023 0.00200
Se15 -0.00078 0.00064 0.00248
Se16 0.00004 0.00029 -0.00030
Ba1 -0.00019 0.00346 -0.00035
Ba2 0.00640 0.00827 0.00092
Ba3 -0.00006 0.00453 0.00015
Ba4 -0.00064 0.00002 -0.00003
Ba5 0.00009 0.00004 -0.00019
Ba6 0.00008 0.00142 -0.00034
Ba7 -0.00665 0.00826 -0.00069
Ba8 0.00016 0.00113 0.00004
Ba9 0.00021 0.00050 -0.00001
Ba10 0.00013 -0.00017 0.00068
Ba11 0.00009 -0.00157 -0.00014
Ba12 0.00754 0.00939 -0.00063
Ba13 0.00020 -0.00124 -0.00015
Ba14 -0.00017 0.00014 0.00057
Ba15 -0.00015 -0.00013 0.00075
Ba16 -0.00006 -0.00209 -0.00038
Ba17 -0.00782 0.00983 -0.00028
Ba18 -0.00027 -0.00221 -0.00019
Ba19 0.00026 -0.00005 0.00052
Ba20 -0.00014 0.00016 -0.00001

Se9 moved by 0.00001 -0.01500 0.00000; energy -221689.057833
N1 0.00075 0.00027 -0.00089
N2 0.00028 -0.00002 0.00028
N3 0.00072 -0.00048 -0.00032
N4 0.00053 -0.00004 -0.00049
N5 0.00009 0.00007 -0.00105
N6 0.00074 -0.00029 0.00041
N7 0.00012 0.00164 0.00031
N8 -0.00007 -0.00035 0.00008
V1 -0.00133 -0.00097 0.00066
V2 -0.00135 -0.00008 0.00107
V3 0.00038 -0.00024 0.00082
V4 -0.00021 -0.00001 -0.00053
Se1 0.00013 -0.00959 0.00065
Se2 0.00080 -0.00044 -0.00187
Se3 -0.00070 -0.00028 -0.00259
Se4 -0.00005 0.00011 -0.00027
Se5 -0.00011 -0.00896 0.00072
Se6 -0.00091 -0.00040 0.00244
Se7 0.00071 -0.00017 0.00189
Se8 -0.00001 0.00035 -0.00038
Se9 0.00007 0.05830 0.00110
Se10 0.00094 -0.00042 0.00224
Se11 -0.00158 -0.00080 0.00302
Se12 0.00012 -0.00024 -0.00048
Se13 0.00011 0.00366 0.00032
Se14 -0.00045 -0.00025 -0.00140
Se15 0.00046 -0.00068 -0.00279
Se16 0.00006 -0.00023 -0.00029
Ba1 0.00019 -0.00369 -0.00048
Ba2 -0.00647 -0.00813 -0.00158
Ba3 -0.00033 -0.00521 0.00007
Ba4 -0.00081 -0.00054 -0.00012
Ba5 0.00005 0.00007 0.00093
Ba6 -0.00007 -0.00169 -0.00035
Ba7 0.00657 -0.00851 -0.00011
Ba8 0.00017 -0.00145 0.00021
Ba9 0.00021 -0.00017 0.00009
Ba10 0.00011 -0.00015 -0.00045
Ba11 -0.00007 0.00182 -0.00019
Ba12 -0.00756 -0.00980 -0.00042
Ba13 0.00020 0.00147 -0.00030
Ba14 -0.00018 0.00067 0.00030
Ba15 -0.00019 -0.00016 -0.00037
Ba16 0.00004 0.00236 -0.00019
Ba17 0.00777 -0.00946 -0.00047
Ba18 -0.00013 0.00264 -0.00059
Ba19 0.00034 0.00044 0.00029
Ba20 -0.00009 0.00012 0.00106

Se9 moved by -0.00355 -0.00350 0.01415; energy -221689.057920
N1 0.00011 -0.00073 0.00208
N2 -0.00066 -0.00005 0.00100
N3 0.00101 -0.00038 0.00027
N4 -0.00008 0.00071 0.00230
N5 -0.00069 0.00032 0.00048
N6 0.00125 -0.00099 0.00348
N7 0.00018 0.00151 0.00131
N8 -0.00251 -0.00250 0.00312
V1 -0.00031 0.00002 -0.00077
V2 -0.00019 -0.00052 -0.00096
V3 -0.00060 0.00037 -0.00197
V4 0.00109 0.00041 -0.00055
Se1 -0.00167 -0.00201 -0.00095
Se2 -0.00202 0.00205 0.00096
Se3 0.00137 0.00122 -0.00045
Se4 -0.00011 0.00014 0.00521
Se5 0.00068 -0.00211 -0.00242
Se6 -0.00215 -0.00206 0.00218
Se7 0.00159 -0.00119 0.00093
Se8 -0.00019 0.00019 0.00120
Se9 0.01359 0.01316 -0.04361
Se10 0.00210 -0.00186 0.00098
Se11 -0.00305 -0.00289 0.00222
Se12 -0.00005 -0.00005 0.00159
Se13 -0.00178 0.00082 -0.00274
Se14 0.00159 0.00148 0.00013
Se15 -0.00154 0.00205 0.00070
Se16 0.00012 -0.00011 0.00128
Ba1 -0.00078 -0.00110 0.01344
Ba2 -0.00252 -0.00237 0.00478
Ba3 0.00013 0.00001 0.00705
Ba4 -0.00120 -0.00082 -0.00283
Ba5 0.00052 -0.00041 -0.00208
Ba6 0.00052 -0.00047 -0.00036
Ba7 -0.00036 -0.00045 0.00446
Ba8 0.00046 -0.00066 0.00039
Ba9 0.00051 -0.00014 -0.00150
Ba10 0.00055 0.00026 -0.00214
Ba11 0.00044 0.00052 0.00020
Ba12 -0.00380 -0.00414 0.00409
Ba13 0.00060 0.00063 0.00014
Ba14 -0.00010 0.00064 -0.00141
Ba15 -0.00055 0.00001 -0.00233
Ba16 -0.00037 0.00056 -0.00023
Ba17 -0.00023 -0.00030 0.00414
Ba18 -0.00065 0.00100 0.00001
Ba19 0.00026 0.00037 -0.00113
Ba20 -0.00051 -0.00008 -0.00171

Se9 moved by 0.00355 0.00350 -0.01415; energy -221689.057907
N1 0.00093 0.00092 -0.00401
N2 0.00112 -0.00048 -0.00192
N3 0.00023 -0.00082 -0.00088
N4 0.00083 -0.00053 -0.00239
N5 0.00078 0.00011 -0.00149
N6 -0.00019 0.00043 -0.00266
N7 -0.00006 0.00194 -0.00091
N8 0.00172 0.00067 -0.00369
V1 -0.00189 -0.00090 0.00274
V2 -0.00230 0.00053 0.00175
V3 0.00107 -0.00153 0.00239
V4 -0.00032 0.00055 0.00232
Se1 0.00158 0.00172 0.00153
Se2 0.00169 -0.00203 -0.00045
Se3 -0.00122 -0.00106 0.00001
Se4 0.00002 0.00007 -0.00562
Se5 -0.00060 0.00184 0.00369
Se6 0.00186 0.00203 -0.00146
Se7 -0.00127 0.00130 -0.00111
Se8 0.00019 -0.00011 -0.00199
Se9 -0.01348 -0.01290 0.04448
Se10 -0.00183 0.00180 -0.00040
Se11 0.00342 0.00292 -0.00276
Se12 0.00029 0.00034 -0.00263
Se13 0.00160 -0.00056 0.00320
Se14 -0.00135 -0.00149 0.00043
Se15 0.00123 -0.00212 -0.00098
Se16 -0.00001 0.00016 -0.00189
Ba1 0.00083 0.00089 -0.01314
Ba2 0.00197 0.00214 -0.00549
Ba3 -0.00055 -0.00073 -0.00769
Ba4 -0.00024 0.00031 0.00271
Ba5 -0.00038 0.00051 0.00283
Ba6 -0.00050 0.00019 -0.00030
Ba7 -0.00027 0.00066 -0.00528
Ba8 -0.00013 0.00035 -0.00017
Ba9 -0.00009 0.00048 0.00159
Ba10 -0.00031 -0.00057 0.00238
Ba11 -0.00042 -0.00026 -0.00049
Ba12 0.00427 0.00413 -0.00519
Ba13 -0.00020 -0.00040 -0.00065
Ba14 -0.00025 0.00016 0.00228
Ba15 0.00021 -0.00030 0.00272
Ba16 0.00034 -0.00028 -0.00029
Ba17 0.00079 0.00017 -0.00490
Ba18 0.00026 -0.00059 -0.00086
Ba19 0.00034 0.00002 0.00194
Ba20 0.00027 0.00035 0.00276

Se10 moved by 0.01500 0.00000 -0.00001; energy -221689.057850
N1 0.00037 -0.00003 -0.00088
N2 0.00025 -0.00018 -0.00064
N3 0.00048 -0.00055 -0.00041
N4 -0.00003 0.00011 0.00010
N5 -0.00001 0.00019 -0.00073
N6 0.00102 -0.00034 0.00066
N7 0.00008 0.00175 0.00025
N8 -0.00018 -0.00091 -0.00009
V1 -0.00092 -0.00045 0.00091
V2 -0.00109 -0.00002 0.00030
V3 0.00018 -0.00050 0.00014
V4 0.00017 0.00042 0.00086
Se1 0.00039 -0.00096 -0.00175
Se2 0.00944 0.00003 0.00023
Se3 0.00031 0.00008 -0.00021
Se4 0.00060 -0.00105 -0.00252
Se5 0.00056 0.00087 0.00278
Se6 0.00898 -0.00001 0.00032
Se7 0.00041 0.00005 -0.00007
Se8 0.00063 0.00103 0.00176
Se9 0.00059 -0.00069 0.00253
Se10 -0.05637 -0.00015 0.00039
Se11 -0.00021 -0.00001 -0.00024
Se12 0.00062 -0.00089 0.00160
Se13 0.00047 0.00100 -0.00188
Se14 -0.00340 0.00003 0.00028
Se15 -0.00026 0.00000 -0.00017
Se16 0.00057 0.00087 -0.00227
Ba1 0.00833 -0.00651 -0.00001
Ba2 0.00140 -0.00012 -0.00034
Ba3 -0.00015 -0.00033 -0.00046
Ba4 -0.00071 -0.00030 -0.00053
Ba5 -0.00153 0.00005 0.00039
Ba6 0.00907 0.00700 -0.00031
Ba7 0.00380 0.00009 -0.00035
Ba8 0.00014 -0.00013 0.00069
Ba9 0.00006 0.00022 0.00040
Ba10 -0.00274 -0.00015 0.00012
Ba11 0.00880 -0.00686 -0.00037
Ba12 -0.00211 0.00002 -0.00056
Ba13 0.00027 0.00004 0.00031
Ba14 -0.00007 0.00039 0.00094
Ba15 0.00343 -0.00006 0.00017
Ba16 0.00817 0.00650 -0.00034
Ba17 -0.00143 -0.00005 -0.00035
Ba18 -0.00009 0.00022 -0.00101
Ba19 0.00035 0.00020 -0.00013
Ba20 0.00137 0.00015 0.00054

Se10 moved by -0.01500 0.00000 0.00001; energy -221689.057846
N1 0.00067 0.00022 -0.00109
N2 0.00020 -0.00035 -0.00028
N3 0.00076 -0.00065 -0.00020
N4 0.00078 0.00006 -0.00017
N5 0.00009 0.00024 -0.00028
N6 0.00004 -0.00022 0.00018
N7 0.00004 0.00170 0.00014
N8 -0.00064 -0.00095 -0.00044
V1 -0.00128 -0.00044 0.00107
V2 -0.00139 0.00003 0.00050
V3 0.00029 -0.00066 0.00029
V4 0.00062 0.00055 0.00091
Se1 -0.00049 0.00068 0.00232
Se2 -0.00976 -0.00002 0.00030
Se3 -0.00015 0.00009 -0.00025
Se4 -0.00067 0.00127 0.00208
Se5 -0.00046 -0.00113 -0.00153
Se6 -0.00924 0.00000 0.00041
Se7 -0.00008 0.00004 -0.00014
Se8 -0.00064 -0.00096 -0.00253
Se9 -0.00043 0.00094 -0.00149
Se10 0.05661 0.00009 0.00018
Se11 0.00053 0.00000 -0.00028
Se12 -0.00039 0.00117 -0.00262
Se13 -0.00067 -0.00074 0.00233
Se14 0.00362 -0.00004 0.00031
Se15 -0.00005 -0.00005 -0.00010
Se16 -0.00045 -0.00081 0.00169
Ba1 -0.00872 0.00678 -0.00079
Ba2 -0.00195 -0.00011 -0.00038
Ba3 -0.00025 -0.00038 0.00067
Ba4 -0.00074 -0.00022 0.00038
Ba5 0.00166 0.00005 0.00033
Ba6 -0.00864 -0.00676 -0.00037
Ba7 -0.00438 0.00007 -0.00042
Ba8 0.00019 -0.00018 -0.00044
Ba9 0.00037 0.00011 -0.00033
Ba10 0.00298 -0.00017 0.00008
Ba11 -0.00838 0.00661 0.00006
Ba12 0.00263 0.00002 -0.00045
Ba13 0.00013 0.00019 -0.00078
Ba14 -0.00028 0.00041 -0.00008
Ba15 -0.00376 -0.00022 0.00022
Ba16 -0.00859 -0.00673 -0.00020
Ba17 0.00193 -0.00002 -0.00038
Ba18 -0.00032 0.00020 0.00019
Ba19 0.00026 0.00018 0.00093
Ba20 -0.00161 0.00013 0.00050

Se10 moved by -0.00001 0.01500 0.00000; energy -221689.057843
N1 0.00035 -0.00021 -0.00126
N2 0.00016 -0.00045 -0.00048
N3 0.00068 -0.00052 -0.00052
N4 0.00033 0.00046 0.00010
N5 -0.00011 0.00032 -0.00044
N6 0.00051 0.00016 0.00036
N7 0.00006 0.00183 0.00037
N8 -0.00040 -0.00109 -0.00049
V1 -0.00108 -0.00027 0.00098
V2 -0.00114 -0.00017 0.00031
V3 0.00024 -0.00062 0.00026
V4 0.00047 0.00056 0.00091
Se1 -0.00100 0.00022 0.00241
Se2 -0.00013 0.00975 0.00035
Se3 0.00009 -0.00017 -0.00022
Se4 -0.00107 0.00058 0.00200
Se5 0.00113 0.00035 0.00289
Se6 -0.00012 -0.00331 0.00038
Se7 0.00017 0.00034 -0.00010
Se8 0.00090 0.00037 0.00163
Se9 -0.00089 0.00052 -0.00157
Se10 0.00005 -0.05718 0.00057
Se11 0.00016 0.00029 -0.00029
Se12 -0.00083 0.00058 -0.00255
Se13 0.00102 0.00048 -0.00196
Se14 0.00007 0.00924 0.00041
Se15 -0.00015 -0.00008 -0.00019
Se16 0.00092 0.00040 -0.00223
Ba1 -0.00696 0.00876 -0.00085
Ba2 -0.00029 -0.00321 -0.00023
Ba3 -0.00030 -0.00043 0.00070
Ba4 -0.00079 -0.00030 0.00038
Ba5 0.00008 -0.00160 0.00031
Ba6 0.00724 0.00885 -0.00037
Ba7 -0.00028 0.00426 -0.00043
Ba8 0.00017 -0.00016 0.00073
Ba9 0.00025 0.00024 0.00046
Ba10 0.00012 0.00159 0.00015
Ba11 -0.00652 0.00855 0.00007
Ba12 0.00025 0.00172 -0.00052
Ba13 0.00013 0.00015 -0.00080
Ba14 -0.00023 0.00040 -0.00006
Ba15 -0.00007 0.00349 0.00021
Ba16 0.00637 0.00856 -0.00034
Ba17 0.00024 -0.00183 -0.00040
Ba18 -0.00006 0.00017 -0.00101
Ba19 0.00038 0.00023 -0.00010
Ba20 -0.00012 -0.00175 0.00051

Se10 moved by 0.00001 -0.01500 0.00000; energy -221689.057843
N1 0.00069 0.00040 -0.00072
N2 0.00028 -0.00008 -0.00044
N3 0.00056 -0.00068 -0.00010
N4 0.00043 -0.00028 -0.00017
N5 0.00020 0.00011 -0.00057
N6 0.00054 -0.00073 0.00048
N7 0.00006 0.00161 0.00002
N8 -0.00042 -0.00077 -0.00004
V1 -0.00112 -0.00062 0.00100
V2 -0.00134 0.00019 0.00049
V3 0.00023 -0.00054 0.00016
V4 0.00031 0.00042 0.00086
Se1 0.00091 -0.00048 -0.00184
Se2 -0.00019 -0.00974 0.00018
Se3 0.00007 0.00034 -0.00024
Se4 0.00099 -0.00038 -0.00244
Se5 -0.00105 -0.00060 -0.00163
Se6 -0.00014 0.00331 0.00035
Se7 0.00016 -0.00024 -0.00011
Se8 -0.00091 -0.00031 -0.00241
Se9 0.00104 -0.00029 0.00261
Se10 0.00020 0.05714 -0.00001
Se11 0.00016 -0.00030 -0.00023
Se12 0.00106 -0.00028 0.00153
Se13 -0.00120 -0.00024 0.00240
Se14 0.00016 -0.00925 0.00019
Se15 -0.00016 0.00003 -0.00008
Se16 -0.00081 -0.00033 0.00164
Ba1 0.00646 -0.00857 0.00004
Ba2 -0.00026 0.00298 -0.00046
Ba3 -0.00010 -0.00027 -0.00049
Ba4 -0.00066 -0.00022 -0.00052
Ba5 0.00005 0.00170 0.00041
Ba6 -0.00670 -0.00869 -0.00031
Ba7 -0.00030 -0.00410 -0.00033
Ba8 0.00016 -0.00016 -0.00048
Ba9 0.00017 0.00010 -0.00038
Ba10 0.00012 -0.00191 0.00008
Ba11 0.00705 -0.00872 -0.00039
Ba12 0.00028 -0.00168 -0.00052
Ba13 0.00028 0.00008 0.00032
Ba14 -0.00011 0.00041 0.00093
Ba15 -0.00026 -0.00377 0.00019
Ba16 -0.00690 -0.00872 -0.00020
Ba17 0.00026 0.00176 -0.00033
Ba18 -0.00034 0.00026 0.00019
Ba19 0.00022 0.00015 0.00091
Ba20 -0.00012 0.00203 0.00051

Se10 moved by -0.00355 -0.00350 0.01415; energy -221689.057935
N1 -0.00005 0.00006 0.00766
N2 -0.00057 -0.00007 0.00077
N3 0.00064 -0.00110 0.00058
N4 -0.00004 0.00057 0.00162
N5 -0.00101 0.00006 0.00072
N6 0.00111 -0.00122 0.00308
N7 -0.00019 0.00187 0.00124
N8 -0.00038 -0.00081 0.00101
V1 0.00031 0.00149 -0.00207
V2 -0.00029 -0.00041 -0.00098
V3 -0.00003 -0.00028 -0.00197
V4 0.00067 0.00007 0.00007
Se1 -0.00183 0.00185 0.00100
Se2 -0.00241 -0.00241 -0.00095
Se3 0.00031 0.00012 0.00132
Se4 -0.00168 0.00213 0.00089
Se5 0.00163 0.00153 0.00042
Se6 -0.00226 0.00080 -0.00285
Se7 0.00027 0.00015 0.00172
Se8 0.00128 0.00143 -0.00028
Se9 0.00202 -0.00159 0.00125
Se10 0.01362 0.01365 -0.04096
Se11 0.00015 0.00001 0.00108
Se12 0.00193 -0.00150 0.00053
Se13 -0.00247 -0.00202 0.00199
Se14 0.00094 -0.00227 -0.00264
Se15 0.00020 0.00035 0.00512
Se16 -0.00192 -0.00185 0.00159
Ba1 0.00011 -0.00112 0.00458
Ba2 -0.00065 0.00069 -0.00015
Ba3 -0.00049 0.00011 -0.00168
Ba4 -0.00119 -0.00006 -0.00188
Ba5 0.00046 0.00040 0.00006
Ba6 -0.00398 -0.00410 0.00451
Ba7 -0.00149 -0.00090 0.01289
Ba8 0.00074 0.00011 -0.00236
Ba9 0.00067 0.00015 -0.00184
Ba10 0.00079 -0.00054 0.00034
Ba11 -0.00089 0.00013 0.00463
Ba12 0.00082 -0.00041 -0.00044
Ba13 0.00035 0.00002 -0.00217
Ba14 0.00017 0.00007 -0.00150
Ba15 -0.00160 -0.00244 0.00260
Ba16 -0.00345 -0.00339 0.00456
Ba17 0.00065 0.00040 -0.00004
Ba18 -0.00040 -0.00024 -0.00199
Ba19 -0.00007 -0.00012 -0.00114
Ba20 -0.00049 0.00064 0.00007

Se10 moved by 0.00355 0.00350 -0.01415; energy -221689.057925
N1 0.00110 0.00016 -0.00952
N2 0.00101 -0.00046 -0.00169
N3 0.00061 -0.00011 -0.00120
N4 0.00080 -0.00040 -0.00172
N5 0.00109 0.00037 -0.00174
N6 -0.00006 0.00066 -0.00227
N7 0.00032 0.00158 -0.00085
N8 -0.00044 -0.00105 -0.00155
V1 -0.00250 -0.00236 0.00403
V2 -0.00220 0.00043 0.00178
V3 0.00050 -0.00087 0.00240
V4 0.00012 0.00091 0.00170
Se1 0.00176 -0.00215 -0.00040
Se2 0.00209 0.00241 0.00148
Se3 -0.00015 0.00004 -0.00177
Se4 0.00158 -0.00190 -0.00136
Se5 -0.00155 -0.00180 0.00088
Se6 0.00199 -0.00081 0.00357
Se7 0.00006 -0.00005 -0.00191
Se8 -0.00127 -0.00135 -0.00053
Se9 -0.00189 0.00185 -0.00018
Se10 -0.01333 -0.01366 0.04201
Se11 0.00017 -0.00002 -0.00158
Se12 -0.00168 0.00177 -0.00158
Se13 0.00231 0.00230 -0.00152
Se14 -0.00071 0.00225 0.00323
Se15 -0.00053 -0.00040 -0.00547
Se16 0.00200 0.00188 -0.00219
Ba1 -0.00004 0.00083 -0.00536
Ba2 0.00011 -0.00094 -0.00061
Ba3 0.00010 -0.00082 0.00188
Ba4 -0.00026 -0.00046 0.00174
Ba5 -0.00032 -0.00030 0.00070
Ba6 0.00405 0.00388 -0.00515
Ba7 0.00088 0.00103 -0.01484
Ba8 -0.00042 -0.00043 0.00260
Ba9 -0.00024 0.00018 0.00192
Ba10 -0.00054 0.00022 -0.00008
Ba11 0.00085 0.00018 -0.00493
Ba12 -0.00030 0.00045 -0.00063
Ba13 0.00005 0.00022 0.00169
Ba14 -0.00051 0.00072 0.00236
Ba15 0.00126 0.00213 -0.00156
Ba16 0.00336 0.00360 -0.00516
Ba17 -0.00016 -0.00048 -0.00074
Ba18 0.00001 0.00067 0.00117
Ba19 0.00067 0.00050 0.00196
Ba20 0.00026 -0.00036 0.00101

Se11 moved by 0.01500 0.00000 -0.00001; energy -221689.057815
N1 0.00072 0.00003 -0.00082
N2 0.00085 -0.00055 -0.01051
N3 0.00161 -0.00034 -0.00096
N4 0.00057 -0.00010 -0.00012
N5 0.00022 0.00100 -0.00154
N6 0.00013 -0.00020 0.00022
N7 -0.00350 0.00110 0.00256
N8 -0.00730 -0.00395 0.00443
V1 -0.00335 -0.00059 0.00140
V2 -0.00218 0.00002 0.00004
V3 0.00100 -0.00045 0.00011
V4 0.02045 0.00331 -0.00145
Se1 0.00064 0.00132 0.00222
Se2 0.00017 0.00000 0.00016
Se3 0.00675 0.00010 -0.00030
Se4 -0.00003 0.00013 -0.00047
Se5 0.00040 -0.00126 -0.00156
Se6 0.00030 0.00000 0.00024
Se7 0.00511 0.00032 -0.00013
Se8 0.00001 0.00002 -0.00031
Se9 0.00094 0.00186 -0.00224
Se10 -0.00024 -0.00003 0.00021
Se11 -0.06105 -0.00084 0.00282
Se12 0.00012 0.00015 -0.00047
Se13 0.00075 -0.00147 0.00244
Se14 -0.00003 -0.00002 0.00034
Se15 -0.00274 -0.00008 -0.00009
Se16 0.00008 0.00001 -0.00049
Ba1 0.00001 -0.00009 0.00036
Ba2 0.00102 -0.00009 -0.00046
Ba3 0.01360 0.01053 0.00504
Ba4 -0.00058 -0.00022 -0.00084
Ba5 0.00005 0.00007 0.00047
Ba6 -0.00002 -0.00013 -0.00087
Ba7 0.00144 0.00007 -0.00022
Ba8 0.00833 -0.00728 -0.00112
Ba9 -0.00001 0.00024 0.00038
Ba10 0.00011 -0.00017 0.00026
Ba11 -0.00002 0.00012 -0.00064
Ba12 -0.00159 -0.00001 -0.00024
Ba13 0.00861 0.00767 -0.00153
Ba14 -0.00016 0.00059 0.00077
Ba15 -0.00018 -0.00015 0.00027
Ba16 -0.00001 0.00010 0.00040
Ba17 -0.00272 -0.00005 -0.00022
Ba18 0.01168 -0.01099 0.00221
Ba19 0.00013 0.00017 -0.00031
Ba20 -0.00010 0.00014 0.00063

Se11 moved by -0.01500 0.00000 0.00001; energy -221689.057809
N1 0.00033 0.00017 -0.00112
N2 -0.00038 -0.00001 0.00950
N3 -0.00036 -0.00085 0.00032
N4 0.00019 0.00028 0.00004
N5 -0.00015 -0.00057 0.00049
N6 0.00095 -0.00038 0.00063
N7 0.00365 0.00233 -0.00213
N8 0.00652 0.00204 -0.00497
V1 0.00112 -0.00031 0.00062
V2 -0.00031 0.00000 0.00077
V3 -0.00053 -0.00068 0.00032
V4 -0.01971 -0.00230 0.00353
Se1 -0.00074 -0.00161 -0.00163
Se2 -0.00049 0.00000 0.00037
Se3 -0.00660 0.00006 -0.00017
Se4 -0.00005 0.00009 0.00001
Se5 -0.00031 0.00099 0.00284
Se6 -0.00057 -0.00001 0.00049
Se7 -0.00479 -0.00022 -0.00010
Se8 -0.00001 0.00006 -0.00047
Se9 -0.00080 -0.00162 0.00331
Se10 0.00050 -0.00002 0.00041
Se11 0.06161 0.00096 -0.00291
Se12 0.00012 0.00014 -0.00056
Se13 -0.00094 0.00173 -0.00197
Se14 0.00025 0.00001 0.00024
Se15 0.00243 0.00004 -0.00020
Se16 0.00003 0.00005 -0.00010
Ba1 0.00000 -0.00014 -0.00115
Ba2 -0.00157 -0.00015 -0.00042
Ba3 -0.01452 -0.01187 -0.00506
Ba4 -0.00088 -0.00030 0.00071
Ba5 0.00008 0.00003 0.00027
Ba6 0.00003 -0.00014 0.00019
Ba7 -0.00202 0.00008 -0.00060
Ba8 -0.00764 0.00649 0.00126
Ba9 0.00044 0.00008 -0.00030
Ba10 0.00013 -0.00015 -0.00003
Ba11 0.00004 0.00013 0.00033
Ba12 0.00212 0.00004 -0.00082
Ba13 -0.00789 -0.00698 0.00096
Ba14 -0.00018 0.00022 0.00010
Ba15 -0.00016 -0.00014 0.00012
Ba16 -0.00002 0.00017 -0.00094
Ba17 0.00321 -0.00003 -0.00056
Ba18 -0.01245 0.01200 -0.00314
Ba19 0.00046 0.00021 0.00113
Ba20 -0.00013 0.00013 0.00042

Se11 moved by -0.00001 0.01500 0.00000; energy -221689.057788
N1 0.00023 -0.00057 -0.00043
N2 -0.00185 -0.00268 0.00186
N3 0.00041 -0.00029 0.00076
N4 0.00047 0.00009 -0.00012
N5 -0.00009 0.00140 -0.00144
N6 0.00053 0.00034 0.00047
N7 0.00130 0.00650 -0.01049
N8 -0.00137 -0.00493 0.00511
V1 -0.00076 0.00022 0.00038
V2 -0.00177 -0.00064 0.00062
V3 -0.00037 -0.00362 -0.00022
V4 0.00432 0.01439 -0.00095
Se1 0.00145 0.00052 0.00239
Se2 -0.00015 -0.00036 0.00034
Se3 -0.00050 0.00689 -0.00039
Se4 0.00001 0.00008 -0.00028
Se5 -0.00118 0.00048 0.00278
Se6 -0.00012 0.00040 0.00052
Se7 0.00003 -0.00250 -0.00035
Se8 -0.00002 -0.00001 -0.00045
Se9 0.00163 0.00092 -0.00196
Se10 0.00012 0.00027 0.00039
Se11 -0.00048 -0.06451 0.00387
Se12 0.00013 0.00020 -0.00024
Se13 -0.00118 0.00055 -0.00162
Se14 0.00011 -0.00016 0.00050
Se15 0.00005 0.00562 0.00010
Se16 0.00003 0.00009 -0.00006
Ba1 0.00004 -0.00010 0.00014
Ba2 -0.00022 0.00104 -0.00020
Ba3 0.01103 0.01139 0.00474
Ba4 -0.00073 -0.00080 -0.00087
Ba5 0.00007 -0.00004 0.00043
Ba6 -0.00004 -0.00012 0.00006
Ba7 -0.00026 -0.00243 -0.00023
Ba8 -0.00625 0.00783 0.00139
Ba9 0.00006 -0.00042 -0.00059
Ba10 0.00012 -0.00011 -0.00007
Ba11 0.00000 0.00010 -0.00085
Ba12 0.00019 -0.00176 -0.00064
Ba13 0.00826 0.00954 -0.00238
Ba14 -0.00078 0.00050 0.00108
Ba15 -0.00017 -0.00014 -0.00005
Ba16 0.00000 0.00010 -0.00098
Ba17 0.00017 0.00169 -0.00036
Ba18 -0.01309 0.01429 -0.00309
Ba19 0.00074 0.00068 0.00097
Ba20 -0.00011 0.00012 0.00045

Se11 moved by 0.00001 -0.01500 0.00000; energy -221689.057789
N1 0.00082 0.00077 -0.00151
N2 0.00225 0.00217 -0.00272
N3 0.00084 -0.00090 -0.00140
N4 0.00029 0.00009 0.00004
N5 0.00018 -0.00097 0.00040
N6 0.00052 -0.00089 0.00035
N7 -0.00117 -0.00306 0.01077
N8 0.00056 0.00312 -0.00566
V1 -0.00144 -0.00112 0.00160
V2 -0.00072 0.00067 0.00020
V3 0.00085 0.00248 0.00066
V4 -0.00355 -0.01344 0.00310
Se1 -0.00154 -0.00082 -0.00181
Se2 -0.00016 0.00036 0.00019
Se3 0.00065 -0.00671 -0.00007
Se4 -0.00009 0.00013 -0.00017
Se5 0.00127 -0.00076 -0.00151
Se6 -0.00015 -0.00041 0.00021
Se7 0.00030 0.00259 0.00015
Se8 0.00002 0.00009 -0.00033
Se9 -0.00149 -0.00066 0.00302
Se10 0.00014 -0.00032 0.00022
Se11 0.00121 0.06428 -0.00400
Se12 0.00011 0.00009 -0.00079
Se13 0.00100 -0.00028 0.00208
Se14 0.00012 0.00015 0.00009
Se15 -0.00036 -0.00571 -0.00042
Se16 0.00008 -0.00003 -0.00053
Ba1 -0.00003 -0.00013 -0.00093
Ba2 -0.00032 -0.00127 -0.00065
Ba3 -0.01202 -0.01250 -0.00472
Ba4 -0.00073 0.00027 0.00074
Ba5 0.00007 0.00014 0.00032
Ba6 0.00005 -0.00015 -0.00074
Ba7 -0.00032 0.00258 -0.00061
Ba8 0.00703 -0.00849 -0.00124
Ba9 0.00037 0.00073 0.00068
Ba10 0.00011 -0.00020 0.00030
Ba11 0.00002 0.00016 0.00054
Ba12 0.00034 0.00180 -0.00043
Ba13 -0.00737 -0.00891 0.00176
Ba14 0.00045 0.00031 -0.00021
Ba15 -0.00017 -0.00015 0.00044
Ba16 -0.00002 0.00017 0.00044
Ba17 0.00032 -0.00177 -0.00040
Ba18 0.01200 -0.01330 0.00213
Ba19 -0.00015 -0.00028 -0.00015
Ba20 -0.00012 0.00015 0.00060

Se11 moved by -0.00355 -0.00350 0.01415; energy -221689.057119
N1 0.00045 -0.00010 0.00072
N2 -0.00429 0.00117 0.00783
N3 0.00039 -0.00006 -0.00136
N4 -0.00002 0.00049 0.00186
N5 -0.00190 -0.00046 -0.00116
N6 0.00337 -0.00212 0.00550
N7 0.00152 0.00113 0.00679
N8 0.00621 0.00466 0.00243
V1 -0.00048 -0.00054 0.00082
V2 0.00061 0.00012 0.00024
V3 -0.00149 0.00166 -0.00103
V4 -0.00818 -0.00994 0.07198
Se1 0.00189 0.00198 -0.00024
Se2 -0.00023 0.00010 0.00168
Se3 -0.00170 -0.00104 -0.00278
Se4 -0.00017 0.00004 0.00207
Se5 -0.00202 0.00248 0.00101
Se6 -0.00025 -0.00012 0.00232
Se7 -0.00098 -0.00004 -0.00327
Se8 0.00019 -0.00003 0.00159
Se9 -0.00357 -0.00360 0.00273
Se10 0.00024 -0.00012 0.00164
Se11 0.01726 0.01878 -0.15323
Se12 0.00033 0.00020 0.00170
Se13 0.00252 -0.00222 0.00070
Se14 0.00013 0.00009 0.00680
Se15 0.00024 -0.00098 -0.00391
Se16 -0.00023 0.00013 0.00188
Ba1 0.00059 0.00048 -0.00294
Ba2 -0.00015 0.00064 0.04303
Ba3 -0.00268 -0.00251 0.00507
Ba4 -0.00239 -0.00134 -0.00135
Ba5 0.00019 -0.00015 -0.00230
Ba6 -0.00056 0.00045 -0.00243
Ba7 -0.00072 0.00080 0.00058
Ba8 -0.00293 0.00138 0.00648
Ba9 0.00117 -0.00198 -0.00140
Ba10 0.00014 -0.00005 -0.00214
Ba11 -0.00058 -0.00046 -0.00201
Ba12 0.00074 0.00059 0.00093
Ba13 -0.00605 -0.00679 0.00643
Ba14 0.00050 0.00139 -0.00124
Ba15 -0.00017 -0.00023 -0.00206
Ba16 0.00055 -0.00042 -0.00238
Ba17 0.00094 -0.00059 0.00046
Ba18 0.00241 -0.00368 0.00465
Ba19 -0.00056 0.00063 -0.00031
Ba20 -0.00027 0.00021 -0.00233

Se11 moved by 0.00355 0.00350 -0.01415; energy -221689.057113
N1 0.00059 0.00029 -0.00263
N2 0.00491 -0.00178 -0.00884
N3 0.00085 -0.00116 0.00077
N4 0.00077 -0.00031 -0.00192
N5 0.00197 0.00088 0.00016
N6 -0.00228 0.00151 -0.00462
N7 -0.00143 0.00229 -0.00647
N8 -0.00721 -0.00676 -0.00295
V1 -0.00174 -0.00032 0.00113
V2 -0.00308 -0.00011 0.00054
V3 0.00194 -0.00274 0.00144
V4 0.00917 0.01125 -0.07528
Se1 -0.00198 -0.00227 0.00077
Se2 -0.00009 -0.00010 -0.00115
Se3 0.00188 0.00121 0.00231
Se4 0.00009 0.00017 -0.00251
Se5 0.00208 -0.00272 0.00023
Se6 -0.00001 0.00011 -0.00159
Se7 0.00130 0.00015 0.00308
Se8 -0.00019 0.00011 -0.00237
Se9 0.00366 0.00380 -0.00166
Se10 0.00002 0.00007 -0.00103
Se11 -0.01746 -0.01919 0.15548
Se12 -0.00009 0.00009 -0.00272
Se13 -0.00267 0.00247 -0.00026
Se14 0.00009 -0.00010 -0.00612
Se15 -0.00056 0.00093 0.00360
Se16 0.00034 -0.00007 -0.00246
Ba1 -0.00057 -0.00070 0.00213
Ba2 -0.00028 -0.00072 -0.04146
Ba3 0.00238 0.00188 -0.00488
Ba4 0.00095 0.00084 0.00120
Ba5 -0.00006 0.00025 0.00303
Ba6 0.00056 -0.00071 0.00174
Ba7 0.00013 -0.00063 -0.00138
Ba8 0.00325 -0.00170 -0.00622
Ba9 -0.00076 0.00235 0.00147
Ba10 0.00010 -0.00027 0.00237
Ba11 0.00058 0.00070 0.00170
Ba12 -0.00020 -0.00054 -0.00195
Ba13 0.00665 0.00725 -0.00691
Ba14 -0.00086 -0.00062 0.00211
Ba15 -0.00017 -0.00007 0.00244
Ba16 -0.00057 0.00067 0.00183
Ba17 -0.00043 0.00050 -0.00119
Ba18 -0.00279 0.00406 -0.00540
Ba19 0.00117 -0.00026 0.00111
Ba20 0.00004 0.00007 0.00336

Se12 moved by 0.01500 0.00000 -0.00001; energy -221689.057854
N1 0.00101 -0.00048 -0.00472
N2 0.00144 -0.00036 -0.00066
N3 0.00072 -0.00040 -0.00068
N4 0.00072 0.00032 -0.00330
N5 0.00175 0.00057 -0.00055
N6 0.00056 -0.00178 0.00504
N7 -0.00002 0.00157 0.00018
N8 -0.00071 -0.00090 0.00116
V1 -0.00223 -0.00137 0.00250
V2 -0.00297 0.00058 0.00174
V3 -0.00095 0.00032 -0.00103
V4 -0.00062 -0.00022 0.00079
Se1 -0.00006 -0.00013 0.00027
Se2 0.00025 -0.00106 -0.00167
Se3 -0.00003 0.00012 -0.00067
Se4 0.00878 0.00066 0.00044
Se5 0.00031 -0.00014 0.00055
Se6 0.00014 0.00070 -0.00211
Se7 0.00012 -0.00003 -0.00042
Se8 -0.00338 0.00043 -0.00030
Se9 0.00044 0.00012 0.00043
Se10 0.00065 -0.00097 0.00210
Se11 0.00016 0.00001 -0.00004
Se12 -0.05581 0.00223 0.00259
Se13 -0.00040 0.00014 0.00011
Se14 0.00077 0.00118 0.00243
Se15 -0.00007 0.00007 0.00001
Se16 0.00955 -0.00041 -0.00033
Ba1 -0.00162 -0.00023 -0.00029
Ba2 -0.00030 -0.00011 -0.00091
Ba3 0.00003 -0.00025 0.00032
Ba4 0.00330 -0.00011 -0.00206
Ba5 0.00978 -0.00747 0.00155
Ba6 0.00158 -0.00028 -0.00026
Ba7 -0.00032 0.00007 -0.00085
Ba8 -0.00006 -0.00007 0.00030
Ba9 -0.00238 0.00027 -0.00200
Ba10 0.01077 0.00861 -0.00004
Ba11 0.00339 0.00027 -0.00004
Ba12 0.00025 0.00003 0.00022
Ba13 0.00000 0.00002 -0.00015
Ba14 -0.00131 0.00042 0.00070
Ba15 0.01004 -0.00827 -0.00023
Ba16 -0.00240 0.00027 -0.00002
Ba17 0.00025 -0.00005 0.00022
Ba18 0.00002 0.00015 -0.00047
Ba19 0.00137 0.00021 0.00033
Ba20 0.00750 0.00579 -0.00017

Se12 moved by -0.01500 0.00000 0.00001; energy -221689.057851
N1 0.00005 0.00067 0.00282
N2 -0.00100 -0.00017 -0.00025
N3 0.00055 -0.00080 0.00007
N4 0.00005 -0.00013 0.00324
N5 -0.00167 -0.00014 -0.00046
N6 0.00046 0.00123 -0.00420
N7 0.00015 0.00187 0.00021
N8 -0.00014 -0.00098 -0.00171
V1 0.00004 0.00049 -0.00054
V2 0.00049 -0.00057 -0.00094
V3 0.00142 -0.00147 0.00146
V4 0.00142 0.00121 0.00099
Se1 -0.00003 -0.00016 0.00034
Se2 -0.00058 0.00107 0.00219
Se3 0.00019 0.00005 0.00021
Se4 -0.00887 -0.00044 -0.00091
Se5 -0.00023 -0.00013 0.00072
Se6 -0.00042 -0.00072 0.00282
Se7 0.00021 0.00013 0.00023
Se8 0.00337 -0.00036 -0.00049
Se9 -0.00030 0.00013 0.00061
Se10 -0.00037 0.00092 -0.00150
Se11 0.00016 -0.00002 -0.00048
Se12 0.05601 -0.00212 -0.00369
Se13 0.00023 0.00012 0.00034
Se14 -0.00053 -0.00119 -0.00185
Se15 -0.00025 -0.00012 -0.00031
Se16 -0.00942 0.00046 -0.00026
Ba1 0.00162 0.00000 -0.00048
Ba2 -0.00026 -0.00013 0.00018
Ba3 -0.00043 -0.00045 -0.00010
Ba4 -0.00474 -0.00040 0.00176
Ba5 -0.00926 0.00708 -0.00075
Ba6 -0.00157 0.00001 -0.00042
Ba7 -0.00026 0.00009 0.00003
Ba8 0.00039 -0.00025 -0.00006
Ba9 0.00280 0.00007 0.00204
Ba10 -0.01009 -0.00837 0.00024
Ba11 -0.00337 -0.00001 -0.00019
Ba12 0.00028 0.00001 -0.00126
Ba13 0.00040 0.00021 -0.00033
Ba14 0.00097 0.00038 0.00014
Ba15 -0.01083 0.00852 0.00066
Ba16 0.00238 0.00000 -0.00049
Ba17 0.00024 -0.00003 -0.00098
Ba18 -0.00042 0.00027 -0.00035
Ba19 -0.00077 0.00018 0.00047
Ba20 -0.00810 -0.00596 0.00127

Se12 moved by -0.00001 0.01500 0.00000; energy -221689.057838
N1 -0.00118 0.00009 0.00422
N2 -0.00033 -0.00014 -0.00028
N3 0.00098 -0.00154 -0.00037
N4 0.00135 0.00036 -0.00363
N5 0.00011 0.00019 -0.00052
N6 -0.00114 0.00053 -0.00403
N7 0.00029 0.00232 0.00011
N8 -0.00030 -0.00125 0.00118
V1 0.00014 0.00154 -0.00121
V2 -0.00223 0.00085 0.00159
V3 0.00122 -0.00179 0.00176
V4 0.00010 -0.00006 0.00072
Se1 -0.00005 -0.00018 0.00027
Se2 -0.00109 0.00052 0.00207
Se3 0.00009 0.00000 -0.00048
Se4 0.00039 0.00902 0.00068
Se5 0.00007 -0.00047 0.00049
Se6 0.00058 0.00027 -0.00214
Se7 0.00016 0.00018 0.00008
Se8 -0.00041 0.00877 -0.00030
Se9 0.00009 0.00051 0.00042
Se10 -0.00090 0.00040 -0.00158
Se11 0.00017 0.00005 -0.00019
Se12 0.00228 -0.05795 0.00488
Se13 -0.00011 0.00041 0.00011
Se14 0.00125 0.00066 0.00237
Se15 -0.00022 -0.00019 -0.00049
Se16 0.00046 -0.00332 -0.00014
Ba1 -0.00012 -0.00174 -0.00030
Ba2 -0.00026 -0.00015 -0.00083
Ba3 -0.00027 -0.00019 0.00036
Ba4 -0.00066 0.00315 -0.00287
Ba5 -0.00752 0.00945 -0.00114
Ba6 0.00015 -0.00244 -0.00008
Ba7 -0.00029 0.00007 0.00023
Ba8 0.00028 -0.00006 0.00008
Ba9 0.00026 0.00118 -0.00023
Ba10 0.00908 0.01045 -0.00001
Ba11 0.00016 0.00350 -0.00003
Ba12 0.00027 0.00002 0.00020
Ba13 0.00034 -0.00001 -0.00006
Ba14 0.00005 -0.00072 0.00022
Ba15 -0.00891 0.01019 0.00046
Ba16 -0.00017 0.00172 -0.00016
Ba17 0.00023 -0.00006 -0.00081
Ba18 -0.00035 0.00014 -0.00017
Ba19 0.00011 -0.00181 -0.00020
Ba20 0.00587 0.00755 -0.00023

Se12 moved by 0.00001 -0.01500 0.00000; energy -221689.057834
N1 0.00222 0.00008 -0.00610
N2 0.00077 -0.00039 -0.00063
N3 0.00030 0.00034 -0.00025
N4 -0.00059 -0.00016 0.00358
N5 -0.00003 0.00024 -0.00048
N6 0.00218 -0.00105 0.00488
N7 -0.00016 0.00112 0.00028
N8 -0.00055 -0.00064 -0.00173
V1 -0.00233 -0.00240 0.00316
V2 -0.00025 -0.00085 -0.00080
V3 -0.00074 0.00063 -0.00133
V4 0.00070 0.00105 0.00105
Se1 -0.00004 -0.00010 0.00034
Se2 0.00077 -0.00050 -0.00156
Se3 0.00007 0.00017 0.00002
Se4 -0.00047 -0.00881 -0.00114
Se5 0.00001 0.00020 0.00077
Se6 -0.00085 -0.00030 0.00285
Se7 0.00016 -0.00009 -0.00028
Se8 0.00041 -0.00868 -0.00048
Se9 0.00005 -0.00026 0.00063
Se10 0.00116 -0.00046 0.00218
Se11 0.00015 -0.00006 -0.00033
Se12 -0.00218 0.05815 -0.00601
Se13 -0.00006 -0.00015 0.00034
Se14 -0.00102 -0.00066 -0.00180
Se15 -0.00010 0.00013 0.00019
Se16 -0.00036 0.00338 -0.00045
Ba1 0.00012 0.00151 -0.00047
Ba2 -0.00029 -0.00008 0.00010
Ba3 -0.00013 -0.00051 -0.00014
Ba4 -0.00080 -0.00364 0.00257
Ba5 0.00819 -0.00980 0.00195
Ba6 -0.00013 0.00217 -0.00058
Ba7 -0.00029 0.00009 -0.00105
Ba8 0.00005 -0.00026 0.00017
Ba9 0.00018 -0.00084 0.00031
Ba10 -0.00826 -0.01031 0.00021
Ba11 -0.00014 -0.00325 -0.00020
Ba12 0.00026 0.00002 -0.00124
Ba13 0.00006 0.00024 -0.00042
Ba14 -0.00040 0.00153 0.00062
Ba15 0.00804 -0.01008 -0.00002
Ba16 0.00015 -0.00145 -0.00038
Ba17 0.00027 -0.00002 0.00005
Ba18 -0.00005 0.00028 -0.00065
Ba19 0.00049 0.00220 0.00098
Ba20 -0.00655 -0.00766 0.00134

Se12 moved by -0.00355 -0.00350 0.01415; energy -221689.057712
N1 -0.00049 0.00211 -0.00230
N2 0.00085 -0.00004 -0.00011
N3 -0.00258 -0.00013 0.00133
N4 -0.00219 -0.00179 0.00153
N5 -0.00038 -0.00017 0.00020
N6 0.00533 -0.00449 0.00195
N7 -0.00047 0.00166 0.00096
N8 0.00377 0.00319 0.00219
V1 -0.00082 -0.00213 0.00022
V2 0.00066 0.00029 -0.00180
V3 -0.00078 0.00065 -0.00239
V4 -0.00165 -0.00125 -0.00044
Se1 -0.00010 -0.00029 0.00548
Se2 -0.00200 0.00220 0.00156
Se3 -0.00016 -0.00014 0.00205
Se4 -0.00295 -0.00287 -0.00201
Se5 -0.00006 -0.00005 0.00237
Se6 -0.00220 -0.00209 0.00209
Se7 0.00024 0.00038 0.00173
Se8 0.00105 -0.00217 -0.00339
Se9 -0.00006 0.00000 0.00266
Se10 0.00223 -0.00182 0.00140
Se11 0.00020 0.00024 0.00196
Se12 0.01580 0.01843 -0.07009
Se13 0.00002 0.00009 0.00191
Se14 0.00177 0.00167 0.00036
Se15 0.00009 0.00004 0.00189
Se16 -0.00232 0.00104 -0.00344
Ba1 0.00038 0.00020 -0.00015
Ba2 -0.00068 -0.00053 -0.00262
Ba3 -0.00035 -0.00072 -0.00338
Ba4 -0.00256 -0.00381 0.03441
Ba5 0.00057 -0.00132 0.00553
Ba6 -0.00037 0.00041 -0.00035
Ba7 -0.00068 0.00047 -0.00274
Ba8 0.00036 -0.00012 -0.00181
Ba9 -0.00091 0.00004 0.00053
Ba10 -0.00412 -0.00434 0.00403
Ba11 -0.00040 -0.00025 0.01554
Ba12 0.00066 0.00035 -0.00309
Ba13 -0.00006 0.00030 -0.00237
Ba14 0.00005 0.00061 0.00140
Ba15 -0.00149 0.00059 0.00536
Ba16 0.00062 -0.00019 -0.00026
Ba17 0.00061 -0.00037 -0.00260
Ba18 0.00010 0.00019 -0.00217
Ba19 0.00009 0.00031 0.00085
Ba20 -0.00464 -0.00435 0.00604

Se12 moved by 0.00355 0.00350 -0.01415; energy -221689.057731
N1 0.00154 -0.00189 0.00029
N2 -0.00039 -0.00049 -0.00082
N3 0.00378 -0.00107 -0.00194
N4 0.00293 0.00195 -0.00166
N5 0.00047 0.00060 -0.00122
N6 -0.00425 0.00392 -0.00119
N7 0.00059 0.00178 -0.00057
N8 -0.00454 -0.00500 -0.00274
V1 -0.00138 0.00121 0.00178
V2 -0.00313 -0.00025 0.00261
V3 0.00125 -0.00180 0.00283
V4 0.00241 0.00221 0.00221
Se1 0.00001 0.00001 -0.00495
Se2 0.00170 -0.00222 -0.00101
Se3 0.00031 0.00030 -0.00251
Se4 0.00286 0.00308 0.00157
Se5 0.00014 -0.00022 -0.00109
Se6 0.00196 0.00210 -0.00135
Se7 0.00008 -0.00029 -0.00194
Se8 -0.00105 0.00225 0.00261
Se9 0.00020 0.00025 -0.00161
Se10 -0.00199 0.00178 -0.00077
Se11 0.00012 -0.00025 -0.00247
Se12 -0.01550 -0.01796 0.06854
Se13 -0.00020 0.00018 -0.00145
Se14 -0.00155 -0.00169 0.00026
Se15 -0.00040 -0.00009 -0.00219
Se16 0.00242 -0.00099 0.00285
Ba1 -0.00038 -0.00043 -0.00067
Ba2 0.00013 0.00031 0.00189
Ba3 -0.00005 0.00000 0.00355
Ba4 0.00112 0.00316 -0.03268
Ba5 -0.00048 0.00147 -0.00481
Ba6 0.00038 -0.00069 -0.00036
Ba7 0.00011 -0.00032 0.00192
Ba8 -0.00003 -0.00020 0.00206
Ba9 0.00133 0.00029 -0.00041
Ba10 0.00445 0.00412 -0.00374
Ba11 0.00036 0.00045 -0.01706
Ba12 -0.00014 -0.00032 0.00205
Ba13 0.00046 -0.00007 0.00190
Ba14 -0.00040 0.00019 -0.00050
Ba15 0.00121 -0.00093 -0.00499
Ba16 -0.00065 0.00046 -0.00031
Ba17 -0.00012 0.00030 0.00185
Ba18 -0.00049 0.00024 0.00135
Ba19 0.00051 0.00008 -0.00002
Ba20 0.00429 0.00450 -0.00504

Se13 moved by 0.01500 0.00000 -0.00001; energy -221689.057828
N1 0.00052 0.00013 -0.00148
N2 -0.00034 -0.00010 -0.00035
N3 0.00021 -0.00051 -0.00031
N4 0.00027 0.00024 -0.00034
N5 -0.00072 0.00009 -0.00054
N6 0.00064 -0.00047 0.00087
N7 -0.00004 0.00180 0.00068
N8 -0.00015 -0.00087 -0.00003
V1 -0.00077 -0.00016 0.00148
V2 -0.00051 -0.00011 0.00082
V3 0.00059 -0.00039 -0.00037
V4 0.00086 0.00002 0.00002
Se1 -0.00345 0.00004 0.00048
Se2 0.00013 0.00094 0.00244
Se3 0.00033 -0.00068 -0.00235
Se4 0.00024 0.00013 -0.00021
Se5 0.00917 0.00005 0.00114
Se6 0.00015 -0.00084 0.00253
Se7 0.00045 0.00056 -0.00195
Se8 -0.00005 0.00005 -0.00070
Se9 0.00922 -0.00007 0.00098
Se10 0.00071 0.00109 -0.00180
Se11 0.00101 -0.00109 0.00242
Se12 -0.00020 0.00012 -0.00048
Se13 -0.05906 0.00006 0.00037
Se14 0.00049 -0.00074 -0.00146
Se15 0.00020 0.00041 0.00186
Se16 0.00041 0.00001 -0.00026
Ba1 -0.00256 -0.00007 -0.00061
Ba2 0.00776 -0.00643 -0.00155
Ba3 -0.00209 -0.00041 0.00052
Ba4 -0.00099 -0.00029 -0.00001
Ba5 0.00013 0.00006 -0.00025
Ba6 0.00378 0.00008 -0.00049
Ba7 0.00852 0.00716 -0.00089
Ba8 0.00447 -0.00064 0.00018
Ba9 0.00042 0.00014 0.00002
Ba10 0.00015 -0.00022 -0.00043
Ba11 0.00163 0.00004 -0.00018
Ba12 0.01062 -0.00823 -0.00094
Ba13 0.00139 0.00016 -0.00022
Ba14 0.00003 0.00045 0.00048
Ba15 -0.00018 -0.00011 0.00083
Ba16 -0.00171 0.00004 -0.00038
Ba17 0.01003 0.00805 -0.00092
Ba18 -0.00161 0.00027 -0.00031
Ba19 0.00000 0.00015 0.00066
Ba20 -0.00012 0.00013 0.00106

Se13 moved by -0.01500 0.00000 0.00001; energy -221689.057831
N1 0.00052 0.00007 -0.00045
N2 0.00080 -0.00044 -0.00056
N3 0.00102 -0.00068 -0.00029
N4 0.00049 -0.00007 0.00025
N5 0.00081 0.00034 -0.00048
N6 0.00041 -0.00009 -0.00005
N7 0.00016 0.00164 -0.00030
N8 -0.00067 -0.00098 -0.00051
V1 -0.00141 -0.00072 0.00049
V2 -0.00198 0.00012 -0.00002
V3 -0.00012 -0.00077 0.00080
V4 -0.00007 0.00095 0.00175
Se1 0.00337 -0.00033 0.00009
Se2 -0.00047 -0.00094 -0.00189
Se3 -0.00018 0.00085 0.00188
Se4 -0.00032 0.00008 -0.00025
Se5 -0.00910 -0.00031 0.00012
Se6 -0.00044 0.00084 -0.00179
Se7 -0.00013 -0.00047 0.00174
Se8 0.00004 0.00003 -0.00011
Se9 -0.00907 0.00032 0.00007
Se10 -0.00043 -0.00114 0.00243
Se11 -0.00068 0.00109 -0.00296
Se12 0.00044 0.00017 -0.00054
Se13 0.05885 0.00024 0.00008
Se14 -0.00025 0.00072 0.00206
Se15 -0.00050 -0.00046 -0.00218
Se16 -0.00031 0.00004 -0.00033
Ba1 0.00257 -0.00017 -0.00021
Ba2 -0.00870 0.00669 0.00088
Ba3 0.00168 -0.00030 -0.00029
Ba4 -0.00046 -0.00023 -0.00014
Ba5 0.00001 0.00005 0.00100
Ba6 -0.00377 -0.00035 -0.00024
Ba7 -0.00954 -0.00752 0.00008
Ba8 -0.00412 0.00033 0.00010
Ba9 0.00000 0.00019 0.00006
Ba10 0.00009 -0.00010 0.00066
Ba11 -0.00162 0.00021 -0.00013
Ba12 -0.00966 0.00772 -0.00012
Ba13 -0.00099 0.00007 -0.00025
Ba14 -0.00037 0.00035 0.00039
Ba15 -0.00016 -0.00019 -0.00045
Ba16 0.00169 0.00022 -0.00018
Ba17 -0.00913 -0.00758 0.00015
Ba18 0.00121 0.00016 -0.00049
Ba19 0.00061 0.00023 0.00015
Ba20 -0.00011 0.00015 -0.00001

Se13 moved by -0.00001 0.01500 0.00000; energy -221689.057831
N1 0.00031 -0.00005 -0.00110
N2 0.00046 -0.00068 -0.00058
N3 0.00056 -0.00061 -0.00022
N4 0.00038 0.00018 0.00038
N5 0.00014 0.00028 -0.00024
N6 0.00030 -0.00023 0.00052
N7 0.00011 0.00184 0.00002
N8 -0.00038 -0.00121 -0.00057
V1 -0.00060 -0.00004 0.00120
V2 -0.00159 -0.00006 -0.00016
V3 0.00056 -0.00085 -0.00011
V4 -0.00009 0.00077 0.00170
Se1 -0.00023 0.00888 0.00003
Se2 0.00096 0.00060 0.00258
Se3 -0.00051 0.00049 0.00189
Se4 -0.00005 -0.00024 -0.00021
Se5 0.00020 0.00913 0.00031
Se6 -0.00102 0.00042 -0.00185
Se7 0.00058 0.00030 -0.00191
Se8 0.00000 -0.00002 -0.00025
Se9 0.00028 -0.00341 0.00043
Se10 0.00100 0.00035 -0.00167
Se11 -0.00144 0.00041 -0.00305
Se12 0.00013 0.00043 -0.00049
Se13 -0.00020 -0.05892 -0.00049
Se14 -0.00053 0.00032 0.00205
Se15 0.00060 0.00028 0.00193
Se16 0.00005 0.00041 -0.00028
Ba1 -0.00008 0.00153 -0.00041
Ba2 -0.00709 0.00843 0.00086
Ba3 -0.00016 0.00104 0.00006
Ba4 -0.00069 0.00000 -0.00018
Ba5 0.00009 0.00001 -0.00026
Ba6 0.00020 0.00369 -0.00030
Ba7 0.00663 0.00877 -0.00061
Ba8 -0.00006 0.00426 0.00037
Ba9 0.00025 0.00040 -0.00003
Ba10 0.00007 -0.00015 0.00067
Ba11 0.00006 -0.00237 -0.00010
Ba12 -0.00751 0.00990 -0.00013
Ba13 0.00023 -0.00172 -0.00025
Ba14 -0.00015 0.00015 0.00050
Ba15 -0.00014 -0.00011 0.00073
Ba16 -0.00010 -0.00158 -0.00025
Ba17 0.00852 0.01016 -0.00061
Ba18 -0.00018 -0.00126 -0.00034
Ba19 0.00025 -0.00006 0.00050
Ba20 -0.00013 0.00015 -0.00004

Se13 moved by 0.00001 -0.01500 0.00000; energy -221689.057827
N1 0.00073 0.00025 -0.00083
N2 -0.00001 0.00013 -0.00033
N3 0.00067 -0.00058 -0.00038
N4 0.00038 0.00000 -0.00047
N5 -0.00005 0.00016 -0.00077
N6 0.00075 -0.00033 0.00030
N7 0.00002 0.00160 0.00037
N8 -0.00044 -0.00064 0.00003
V1 -0.00159 -0.00084 0.00077
V2 -0.00090 0.00006 0.00096
V3 -0.00009 -0.00031 0.00054
V4 0.00087 0.00020 0.00008
Se1 0.00014 -0.00917 0.00054
Se2 -0.00128 -0.00062 -0.00204
Se3 0.00066 -0.00031 -0.00237
Se4 -0.00003 0.00046 -0.00025
Se5 -0.00011 -0.00939 0.00096
Se6 0.00075 -0.00041 0.00258
Se7 -0.00025 -0.00021 0.00170
Se8 0.00000 0.00010 -0.00056
Se9 -0.00015 0.00366 0.00061
Se10 -0.00073 -0.00038 0.00229
Se11 0.00175 -0.00043 0.00252
Se12 0.00011 -0.00014 -0.00054
Se13 -0.00012 0.05917 0.00095
Se14 0.00077 -0.00035 -0.00145
Se15 -0.00091 -0.00032 -0.00224
Se16 0.00006 -0.00035 -0.00031
Ba1 0.00009 -0.00176 -0.00038
Ba2 0.00606 -0.00827 -0.00153
Ba3 -0.00024 -0.00175 0.00015
Ba4 -0.00076 -0.00052 0.00003
Ba5 0.00005 0.00009 0.00100
Ba6 -0.00019 -0.00397 -0.00043
Ba7 -0.00772 -0.00901 -0.00021
Ba8 0.00041 -0.00457 -0.00009
Ba9 0.00017 -0.00007 0.00010
Ba10 0.00017 -0.00017 -0.00044
Ba11 -0.00005 0.00262 -0.00024
Ba12 0.00859 -0.01032 -0.00093
Ba13 0.00017 0.00196 -0.00020
Ba14 -0.00020 0.00065 0.00037
Ba15 -0.00020 -0.00018 -0.00034
Ba16 0.00008 0.00185 -0.00031
Ba17 -0.00747 -0.00977 -0.00016
Ba18 -0.00023 0.00168 -0.00046
Ba19 0.00035 0.00044 0.00031
Ba20 -0.00010 0.00013 0.00109

Se13 moved by -0.00355 -0.00350 0.01415; energy -221689.057895
N1 -0.00047 -0.00102 0.00266
N2 0.00080 -0.00166 0.00148
N3 -0.00080 -0.00004 0.00234
N4 -0.00032 0.00082 0.00255
N5 -0.00008 0.00076 0.00037
N6 0.00124 -0.00078 0.00313
N7 0.00012 0.00152 0.00096
N8 0.00018 -0.00008 0.00094
V1 -0.00005 0.00097 -0.00130
V2 -0.00063 -0.00140 -0.00110
V3 -0.00047 0.00019 -0.00125
V4 -0.00061 -0.00036 0.00041
Se1 0.00095 -0.00202 -0.00274
Se2 0.00158 0.00170 -0.00003
Se3 -0.00101 0.00155 0.00057
Se4 0.00008 0.00028 0.00136
Se5 -0.00271 -0.00195 -0.00082
Se6 0.00186 -0.00176 0.00128
Se7 -0.00118 -0.00143 0.00161
Se8 0.00011 0.00002 0.00485
Se9 -0.00263 0.00091 -0.00267
Se10 -0.00220 -0.00244 0.00201
Se11 0.00240 -0.00158 0.00034
Se12 0.00009 -0.00003 0.00109
Se13 0.01403 0.01326 -0.04665
Se14 -0.00156 0.00187 0.00097
Se15 0.00088 0.00124 -0.00068
Se16 -0.00001 -0.00010 0.00164
Ba1 0.00065 -0.00051 -0.00020
Ba2 -0.00150 0.00029 0.00515
Ba3 0.00030 -0.00081 0.00023
Ba4 -0.00064 -0.00043 -0.00159
Ba5 -0.00019 -0.00042 -0.00172
Ba6 -0.00096 -0.00110 0.01281
Ba7 -0.00412 -0.00361 0.00446
Ba8 0.00133 -0.00044 0.01064
Ba9 -0.00016 -0.00019 -0.00244
Ba10 -0.00025 0.00025 -0.00183
Ba11 -0.00037 0.00070 -0.00004
Ba12 -0.00043 -0.00035 0.00423
Ba13 -0.00018 0.00052 -0.00015
Ba14 -0.00021 0.00057 -0.00114
Ba15 0.00011 0.00000 -0.00272
Ba16 0.00035 0.00059 0.00011
Ba17 -0.00416 -0.00429 0.00435
Ba18 0.00009 0.00054 0.00013
Ba19 0.00069 0.00038 -0.00157
Ba20 0.00010 -0.00009 -0.00199

Se13 moved by 0.00355 0.00350 -0.01415; energy -221689.057890
N1 0.00152 0.00122 -0.00460
N2 -0.00036 0.00116 -0.00241
N3 0.00207 -0.00116 -0.00298
N4 0.00108 -0.00064 -0.00264
N5 0.00016 -0.00034 -0.00139
N6 -0.00018 0.00021 -0.00230
N7 0.00001 0.00193 -0.00056
N8 -0.00101 -0.00179 -0.00147
V1 -0.00215 -0.00186 0.00328
V2 -0.00185 0.00142 0.00189
V3 0.00094 -0.00134 0.00168
V4 0.00141 0.00133 0.00135
Se1 -0.00104 0.00174 0.00332
Se2 -0.00189 -0.00169 0.00054
Se3 0.00117 -0.00140 -0.00101
Se4 -0.00017 -0.00006 -0.00182
Se5 0.00279 0.00169 0.00209
Se6 -0.00211 0.00174 -0.00058
Se7 0.00152 0.00154 -0.00180
Se8 -0.00011 0.00006 -0.00559
Se9 0.00277 -0.00066 0.00372
Se10 0.00244 0.00237 -0.00141
Se11 -0.00211 0.00158 -0.00083
Se12 0.00015 0.00031 -0.00213
Se13 -0.01415 -0.01303 0.04701
Se14 0.00178 -0.00186 -0.00040
Se15 -0.00120 -0.00130 0.00041
Se16 0.00011 0.00015 -0.00224
Ba1 -0.00063 0.00028 -0.00056
Ba2 0.00100 -0.00057 -0.00590
Ba3 -0.00071 0.00011 -0.00004
Ba4 -0.00081 -0.00009 0.00145
Ba5 0.00033 0.00051 0.00247
Ba6 0.00098 0.00086 -0.01242
Ba7 0.00349 0.00371 -0.00533
Ba8 -0.00106 0.00008 -0.01139
Ba9 0.00059 0.00053 0.00254
Ba10 0.00048 -0.00057 0.00207
Ba11 0.00039 -0.00044 -0.00025
Ba12 0.00090 0.00044 -0.00527
Ba13 0.00059 -0.00030 -0.00035
Ba14 -0.00013 0.00023 0.00201
Ba15 -0.00044 -0.00029 0.00311
Ba16 -0.00037 -0.00031 -0.00063
Ba17 0.00473 0.00428 -0.00504
Ba18 -0.00049 -0.00012 -0.00098
Ba19 -0.00010 0.00001 0.00238
Ba20 -0.00033 0.00035 0.00304

Se14 moved by 0.01500 0.00000 -0.00001; energy -221689.057835
N1 -0.00002 0.00007 -0.00079
N2 0.00026 -0.00020 -0.00073
N3 0.00045 -0.00068 -0.00038
N4 0.00022 0.00025 -0.00007
N5 -0.00003 0.00022 -0.00068
N6 0.00094 -0.00033 0.00059
N7 0.00009 0.00172 0.00027
N8 -0.00019 -0.00091 -0.00001
V1 -0.00098 -0.00039 0.00090
V2 -0.00096 0.00001 0.00030
V3 0.00008 -0.00054 0.00010
V4 0.00037 0.00042 0.00088
Se1 0.00021 0.00045 -0.00153
Se2 0.00913 0.00004 0.00023
Se3 0.00034 0.00009 -0.00020
Se4 0.00075 0.00137 -0.00260
Se5 0.00040 -0.00085 0.00256
Se6 0.00877 -0.00003 0.00033
Se7 0.00033 0.00005 -0.00009
Se8 0.00072 -0.00105 0.00179
Se9 0.00045 0.00069 0.00231
Se10 -0.00338 -0.00007 0.00029
Se11 0.00002 -0.00001 -0.00026
Se12 0.00076 0.00128 0.00170
Se13 0.00027 -0.00051 -0.00161
Se14 -0.05839 0.00026 0.00057
Se15 -0.00037 -0.00002 -0.00014
Se16 0.00072 -0.00093 -0.00232
Ba1 0.00899 0.00692 0.00044
Ba2 0.00250 -0.00017 -0.00038
Ba3 -0.00016 -0.00030 -0.00038
Ba4 -0.00070 -0.00020 -0.00056
Ba5 -0.00221 0.00005 0.00029
Ba6 0.00988 -0.00810 -0.00078
Ba7 0.00111 0.00009 -0.00040
Ba8 0.00014 -0.00021 0.00063
Ba9 0.00002 0.00012 0.00041
Ba10 -0.00180 -0.00017 0.00011
Ba11 0.00970 0.00802 -0.00082
Ba12 -0.00122 0.00003 -0.00052
Ba13 0.00025 0.00012 0.00027
Ba14 -0.00002 0.00051 0.00094
Ba15 0.00150 -0.00015 0.00022
Ba16 0.00913 -0.00720 0.00006
Ba17 -0.00179 -0.00004 -0.00028
Ba18 -0.00011 0.00020 -0.00095
Ba19 0.00038 0.00014 -0.00014
Ba20 0.00345 -0.00001 0.00051

Se14 moved by -0.01500 0.00000 0.00001; energy -221689.057831
N1 0.00106 0.00013 -0.00112
N2 0.00018 -0.00033 -0.00018
N3 0.00079 -0.00052 -0.00023
N4 0.00054 -0.00007 -0.00005
N5 0.00012 0.00021 -0.00033
N6 0.00012 -0.00023 0.00025
N7 0.00004 0.00173 0.00012
N8 -0.00063 -0.00095 -0.00053
V1 -0.00121 -0.00049 0.00107
V2 -0.00153 0.00001 0.00051
V3 0.00039 -0.00061 0.00033
V4 0.00042 0.00055 0.00089
Se1 -0.00031 -0.00074 0.00210
Se2 -0.00944 -0.00004 0.00029
Se3 -0.00019 0.00008 -0.00027
Se4 -0.00082 -0.00115 0.00216
Se5 -0.00030 0.00058 -0.00130
Se6 -0.00904 0.00002 0.00040
Se7 0.00000 0.00005 -0.00011
Se8 -0.00074 0.00113 -0.00256
Se9 -0.00029 -0.00043 -0.00128
Se10 0.00364 0.00002 0.00032
Se11 0.00030 0.00000 -0.00022
Se12 -0.00054 -0.00100 -0.00272
Se13 -0.00047 0.00078 0.00206
Se14 0.05862 -0.00027 0.00012
Se15 0.00005 -0.00003 -0.00017
Se16 -0.00060 0.00098 0.00174
Ba1 -0.00941 -0.00767 -0.00128
Ba2 -0.00305 -0.00006 -0.00026
Ba3 -0.00024 -0.00041 0.00059
Ba4 -0.00075 -0.00032 0.00041
Ba5 0.00235 0.00005 0.00043
Ba6 -0.00944 0.00729 0.00006
Ba7 -0.00169 0.00007 -0.00041
Ba8 0.00019 -0.00011 -0.00038
Ba9 0.00040 0.00021 -0.00033
Ba10 0.00204 -0.00015 0.00010
Ba11 -0.00926 -0.00725 0.00046
Ba12 0.00174 0.00001 -0.00050
Ba13 0.00015 0.00011 -0.00074
Ba14 -0.00033 0.00029 -0.00007
Ba15 -0.00184 -0.00014 0.00016
Ba16 -0.00958 0.00800 -0.00063
Ba17 0.00228 -0.00003 -0.00044
Ba18 -0.00029 0.00023 0.00013
Ba19 0.00022 0.00024 0.00095
Ba20 -0.00367 0.00028 0.00051

Se14 moved by -0.00001 0.01500 0.00000; energy -221689.057834
N1 0.00062 0.00060 -0.00119
N2 0.00033 -0.00012 -0.00045
N3 0.00055 -0.00053 -0.00012
N4 0.00053 -0.00007 0.00014
N5 0.00016 -0.00001 -0.00053
N6 0.00057 -0.00075 0.00051
N7 0.00005 0.00167 -0.00004
N8 -0.00038 -0.00070 0.00002
V1 -0.00116 -0.00070 0.00113
V2 -0.00129 0.00022 0.00040
V3 0.00023 -0.00047 0.00009
V4 0.00028 0.00055 0.00087
Se1 0.00055 0.00014 -0.00157
Se2 -0.00021 -0.00363 0.00023
Se3 0.00006 0.00033 -0.00025
Se4 0.00122 0.00079 -0.00258
Se5 -0.00066 0.00017 -0.00130
Se6 -0.00016 0.00904 0.00031
Se7 0.00016 -0.00015 -0.00011
Se8 -0.00108 0.00067 -0.00255
Se9 0.00071 0.00037 0.00231
Se10 0.00016 0.00922 0.00021
Se11 0.00015 -0.00016 -0.00018
Se12 0.00130 0.00079 0.00174
Se13 -0.00082 0.00048 0.00210
Se14 0.00041 -0.05840 0.00002
Se15 -0.00015 0.00021 -0.00013
Se16 -0.00100 0.00060 0.00175
Ba1 0.00703 0.00882 0.00044
Ba2 -0.00032 0.00271 -0.00019
Ba3 -0.00010 -0.00031 -0.00040
Ba4 -0.00063 -0.00021 -0.00057
Ba5 0.00006 0.00181 0.00040
Ba6 -0.00748 0.00929 0.00009
Ba7 -0.00029 -0.00205 -0.00048
Ba8 0.00015 -0.00018 -0.00039
Ba9 0.00013 0.00014 -0.00040
Ba10 0.00011 -0.00213 0.00008
Ba11 0.00793 0.00997 -0.00081
Ba12 0.00028 -0.00151 -0.00050
Ba13 0.00026 0.00012 0.00025
Ba14 -0.00009 0.00046 0.00095
Ba15 -0.00018 -0.00242 0.00013
Ba16 -0.00787 0.00978 -0.00061
Ba17 0.00026 0.00140 -0.00035
Ba18 -0.00031 0.00025 0.00011
Ba19 0.00021 0.00018 0.00095
Ba20 -0.00028 0.00374 0.00053

Se14 moved by 0.00001 -0.01500 0.00000; energy -221689.057834
N1 0.00042 -0.00041 -0.00072
N2 0.00011 -0.00041 -0.00047
N3 0.00070 -0.00067 -0.00049
N4 0.00022 0.00025 -0.00026
N5 -0.00006 0.00044 -0.00048
N6 0.00049 0.00018 0.00033
N7 0.00008 0.00178 0.00043
N8 -0.00043 -0.00116 -0.00055
V1 -0.00103 -0.00018 0.00084
V2 -0.00120 -0.00020 0.00041
V3 0.00024 -0.00069 0.00033
V4 0.00051 0.00042 0.00089
Se1 -0.00064 -0.00044 0.00213
Se2 -0.00011 0.00363 0.00030
Se3 0.00009 -0.00016 -0.00021
Se4 -0.00130 -0.00056 0.00214
Se5 0.00075 -0.00045 0.00256
Se6 -0.00010 -0.00905 0.00042
Se7 0.00017 0.00025 -0.00009
Se8 0.00107 -0.00057 0.00178
Se9 -0.00057 -0.00011 -0.00128
Se10 0.00010 -0.00927 0.00040
Se11 0.00017 0.00015 -0.00030
Se12 -0.00107 -0.00053 -0.00275
Se13 0.00064 -0.00020 -0.00165
Se14 -0.00022 0.05837 0.00066
Se15 -0.00017 -0.00026 -0.00017
Se16 0.00111 -0.00056 -0.00233
Ba1 -0.00754 -0.00946 -0.00128
Ba2 -0.00023 -0.00294 -0.00045
Ba3 -0.00030 -0.00040 0.00061
Ba4 -0.00082 -0.00031 0.00043
Ba5 0.00008 -0.00171 0.00034
Ba6 0.00803 -0.01000 -0.00082
Ba7 -0.00029 0.00220 -0.00030
Ba8 0.00018 -0.00014 0.00063
Ba9 0.00029 0.00020 0.00048
Ba10 0.00013 0.00181 0.00013
Ba11 -0.00738 -0.00929 0.00046
Ba12 0.00025 0.00154 -0.00052
Ba13 0.00015 0.00011 -0.00072
Ba14 -0.00026 0.00033 -0.00008
Ba15 -0.00016 0.00212 0.00023
Ba16 0.00732 -0.00909 0.00004
Ba17 0.00024 -0.00148 -0.00040
Ba18 -0.00009 0.00018 -0.00093
Ba19 0.00039 0.00020 -0.00014
Ba20 0.00006 -0.00348 0.00049

Se14 moved by -0.00355 -0.00350 0.01415; energy -221689.057861
N1 0.00022 -0.00066 0.00092
N2 -0.00046 -0.00023 0.00097
N3 0.00074 0.00014 0.00055
N4 -0.00011 0.00039 0.00778
N5 -0.00161 -0.00021 0.00060
N6 0.00137 -0.00104 0.00281
N7 -0.00012 0.00202 0.00142
N8 -0.00009 -0.00045 0.00127
V1 -0.00063 -0.00024 -0.00043
V2 0.00111 -0.00164 -0.00238
V3 -0.00025 0.00002 -0.00149
V4 0.00059 -0.00031 -0.00065
Se1 -0.00186 -0.00203 0.00186
Se2 -0.00235 0.00080 -0.00267
Se3 0.00028 0.00014 0.00171
Se4 -0.00256 -0.00239 0.00184
Se5 0.00182 -0.00177 0.00139
Se6 -0.00222 -0.00200 -0.00095
Se7 0.00029 0.00017 0.00130
Se8 0.00192 -0.00174 0.00050
Se9 0.00149 0.00154 0.00036
Se10 0.00094 -0.00207 -0.00258
Se11 0.00025 0.00022 0.00622
Se12 0.00171 0.00169 -0.00053
Se13 -0.00166 0.00185 0.00091
Se14 0.01406 0.01325 -0.05147
Se15 -0.00018 0.00013 0.00118
Se16 -0.00179 0.00193 0.00051
Ba1 -0.00264 -0.00277 0.00408
Ba2 -0.00101 -0.00090 0.01851
Ba3 -0.00058 -0.00064 -0.00125
Ba4 -0.00134 -0.00066 -0.00188
Ba5 0.00055 -0.00041 -0.00002
Ba6 -0.00150 0.00047 0.00439
Ba7 -0.00064 0.00051 -0.00045
Ba8 0.00065 -0.00048 -0.00184
Ba9 0.00060 -0.00012 -0.00158
Ba10 0.00055 0.00033 0.00094
Ba11 -0.00512 -0.00501 0.00488
Ba12 0.00064 0.00036 -0.00041
Ba13 0.00034 0.00065 -0.00245
Ba14 0.00012 0.00093 -0.00184
Ba15 -0.00054 0.00030 -0.00012
Ba16 0.00040 -0.00108 0.00442
Ba17 0.00078 -0.00033 -0.00047
Ba18 -0.00037 0.00059 -0.00225
Ba19 0.00002 0.00055 -0.00137
Ba20 -0.00184 0.00024 0.00780

Se14 moved by 0.00355 0.00350 -0.01415; energy -221689.057851
N1 0.00082 0.00086 -0.00286
N2 0.00091 -0.00030 -0.00188
N3 0.00050 -0.00133 -0.00117
N4 0.00087 -0.00022 -0.00778
N5 0.00168 0.00064 -0.00161
N6 -0.00032 0.00048 -0.00199
N7 0.00024 0.00142 -0.00102
N8 -0.00073 -0.00142 -0.00181
V1 -0.00157 -0.00065 0.00240
V2 -0.00357 0.00165 0.00317
V3 0.00073 -0.00117 0.00192
V4 0.00020 0.00129 0.00243
Se1 0.00178 0.00176 -0.00126
Se2 0.00203 -0.00080 0.00320
Se3 -0.00012 0.00003 -0.00216
Se4 0.00244 0.00257 -0.00230
Se5 -0.00176 0.00151 -0.00010
Se6 0.00196 0.00199 0.00167
Se7 0.00004 -0.00007 -0.00149
Se8 -0.00191 0.00180 -0.00131
Se9 -0.00135 -0.00129 0.00072
Se10 -0.00068 0.00202 0.00320
Se11 0.00007 -0.00023 -0.00679
Se12 -0.00146 -0.00139 -0.00052
Se13 0.00149 -0.00160 -0.00043
Se14 -0.01388 -0.01331 0.05247
Se15 -0.00014 -0.00018 -0.00147
Se16 0.00188 -0.00185 -0.00112
Ba1 0.00264 0.00253 -0.00491
Ba2 0.00042 0.00061 -0.02061
Ba3 0.00019 -0.00007 0.00145
Ba4 -0.00012 0.00014 0.00174
Ba5 -0.00041 0.00050 0.00079
Ba6 0.00145 -0.00069 -0.00506
Ba7 0.00006 -0.00036 -0.00039
Ba8 -0.00032 0.00016 0.00208
Ba9 -0.00017 0.00045 0.00166
Ba10 -0.00031 -0.00065 -0.00068
Ba11 0.00523 0.00536 -0.00513
Ba12 -0.00011 -0.00033 -0.00066
Ba13 0.00006 -0.00042 0.00197
Ba14 -0.00047 -0.00012 0.00270
Ba15 0.00020 -0.00059 0.00053
Ba16 -0.00037 0.00129 -0.00495
Ba17 -0.00030 0.00026 -0.00031
Ba18 -0.00002 -0.00017 0.00143
Ba19 0.00057 -0.00016 0.00218
Ba20 0.00161 0.00007 -0.00589

Se15 moved by 0.01500 0.00000 -0.00001; energy -221689.057770
N1 0.00092 0.00028 -0.00120
N2 -0.00082 0.00035 -0.00088
N3 0.00178 -0.00019 -0.00113
N4 0.00178 -0.00107 -0.00107
N5 0.00516 -0.00298 -0.01265
N6 -0.00144 0.00036 0.00237
N7 -0.00227 0.00517 0.00048
N8 -0.00201 -0.00240 0.00087
V1 -0.00158 -0.00106 0.00126
V2 -0.00445 -0.00017 -0.00046
V3 0.01251 -0.00149 0.00249
V4 0.00217 0.00015 0.00056
Se1 0.00050 -0.00115 0.00166
Se2 0.00015 0.00001 0.00033
Se3 0.00719 0.00007 -0.00003
Se4 -0.00015 0.00013 -0.00035
Se5 0.00008 0.00029 -0.00105
Se6 0.00008 -0.00001 0.00033
Se7 0.00782 0.00031 0.00023
Se8 0.00012 0.00008 -0.00023
Se9 0.00009 -0.00050 -0.00109
Se10 0.00003 -0.00002 0.00066
Se11 -0.00242 0.00020 -0.00044
Se12 0.00021 0.00009 -0.00025
Se13 0.00026 0.00088 0.00161
Se14 -0.00010 0.00000 0.00023
Se15 -0.06676 -0.00324 0.00798
Se16 -0.00003 0.00004 -0.00048
Ba1 0.00005 -0.00017 0.00000
Ba2 0.00082 -0.00015 -0.00013
Ba3 0.01251 -0.01191 0.00070
Ba4 -0.00193 0.00022 -0.00183
Ba5 0.00016 0.00001 0.00008
Ba6 -0.00004 -0.00017 -0.00075
Ba7 0.00237 0.00008 -0.00055
Ba8 0.01196 0.00941 0.00133
Ba9 0.00090 -0.00029 0.00110
Ba10 0.00017 -0.00016 0.00004
Ba11 -0.00005 0.00016 -0.00060
Ba12 -0.00174 0.00010 -0.00005
Ba13 0.00624 -0.00520 0.00008
Ba14 0.00014 0.00066 0.00055
Ba15 -0.00022 -0.00013 0.00023
Ba16 0.00003 0.00018 0.00017
Ba17 -0.00111 -0.00009 -0.00014
Ba18 0.01157 0.01311 -0.00049
Ba19 -0.00040 0.00016 -0.00030
Ba20 -0.00024 0.00009 0.00087

Se15 moved by -0.01500 0.00000 0.00001; energy -221689.057775
N1 0.00013 -0.00007 -0.00074
N2 0.00123 -0.00088 -0.00005
N3 -0.00054 -0.00102 0.00050
N4 -0.00101 0.00123 0.00098
N5 -0.00511 0.00337 0.01149
N6 0.00250 -0.00094 -0.00154
N7 0.00240 -0.00174 -0.00006
N8 0.00121 0.00053 -0.00141
V1 -0.00062 0.00017 0.00074
V2 0.00201 0.00021 0.00127
V3 -0.01200 0.00042 -0.00196
V4 -0.00136 0.00086 0.00121
Se1 -0.00060 0.00087 -0.00108
Se2 -0.00047 -0.00001 0.00020
Se3 -0.00709 0.00009 -0.00043
Se4 0.00007 0.00009 -0.00011
Se5 0.00001 -0.00055 0.00232
Se6 -0.00034 0.00001 0.00040
Se7 -0.00749 -0.00020 -0.00044
Se8 -0.00012 0.00000 -0.00056
Se9 0.00005 0.00074 0.00215
Se10 0.00024 -0.00003 -0.00006
Se11 0.00275 -0.00021 -0.00009
Se12 0.00003 0.00020 -0.00078
Se13 -0.00044 -0.00063 -0.00115
Se14 0.00033 -0.00002 0.00037
Se15 0.06640 0.00294 -0.00816
Se16 0.00014 0.00001 -0.00011
Ba1 -0.00004 -0.00006 -0.00079
Ba2 -0.00137 -0.00008 -0.00060
Ba3 -0.01330 0.01181 -0.00053
Ba4 0.00047 -0.00074 0.00171
Ba5 -0.00002 0.00009 0.00065
Ba6 0.00006 -0.00010 0.00006
Ba7 -0.00295 0.00009 -0.00028
Ba8 -0.01114 -0.00917 -0.00108
Ba9 -0.00046 0.00065 -0.00103
Ba10 0.00007 -0.00016 0.00019
Ba11 0.00006 0.00009 0.00028
Ba12 0.00226 -0.00006 -0.00102
Ba13 -0.00554 0.00504 -0.00056
Ba14 -0.00047 0.00014 0.00032
Ba15 -0.00012 -0.00016 0.00017
Ba16 -0.00006 0.00009 -0.00071
Ba17 0.00160 0.00001 -0.00063
Ba18 -0.01232 -0.01329 -0.00030
Ba19 0.00098 0.00022 0.00112
Ba20 0.00000 0.00018 0.00019

Se15 moved by -0.00001 0.01500 0.00000; energy -221689.057697
N1 0.00087 0.00058 -0.00135
N2 0.00089 0.00090 -0.00109
N3 0.00139 -0.00118 -0.00171
N4 0.00008 0.00051 0.00050
N5 -0.00234 -0.00403 0.00064
N6 0.00273 -0.00725 0.00310
N7 -0.00084 0.00816 0.00854
N8 0.00088 0.00320 -0.00295
V1 -0.00164 -0.00083 0.00120
V2 -0.00015 0.00040 0.00045
V3 -0.00024 0.02083 0.00414
V4 -0.00118 -0.00415 0.00009
Se1 -0.00070 0.00016 -0.00101
Se2 -0.00017 0.00035 0.00051
Se3 0.00014 -0.00239 -0.00068
Se4 -0.00015 0.00027 0.00007
Se5 0.00055 0.00023 -0.00122
Se6 -0.00014 -0.00026 0.00049
Se7 0.00006 0.00817 -0.00009
Se8 0.00009 0.00022 -0.00004
Se9 -0.00081 0.00078 0.00269
Se10 0.00015 -0.00008 0.00069
Se11 0.00010 0.00568 0.00011
Se12 0.00021 -0.00002 -0.00046
Se13 0.00035 0.00042 0.00177
Se14 0.00012 0.00023 0.00052
Se15 -0.00289 -0.07653 -0.01635
Se16 0.00002 -0.00013 -0.00049
Ba1 0.00003 -0.00016 -0.00112
Ba2 -0.00025 -0.00169 -0.00077
Ba3 -0.01204 0.01271 -0.00043
Ba4 -0.00084 0.00084 0.00159
Ba5 0.00025 -0.00002 -0.00080
Ba6 -0.00002 -0.00018 -0.00094
Ba7 -0.00035 0.00300 -0.00007
Ba8 0.00889 0.00877 0.00146
Ba9 -0.00059 0.00101 0.00341
Ba10 0.00016 -0.00020 0.00012
Ba11 -0.00003 0.00014 0.00004
Ba12 0.00022 0.00143 -0.00059
Ba13 -0.00449 0.00622 0.00039
Ba14 0.00023 -0.00036 0.00001
Ba15 -0.00022 -0.00017 0.00019
Ba16 0.00002 0.00014 0.00009
Ba17 0.00024 -0.00159 -0.00047
Ba18 0.01215 0.01652 -0.00023
Ba19 -0.00058 -0.00076 -0.00010
Ba20 -0.00019 0.00017 0.00022

Se15 moved by 0.00001 -0.01500 0.00000; energy -221689.057696
N1 0.00017 -0.00037 -0.00058
N2 -0.00046 -0.00143 0.00016
N3 -0.00015 -0.00004 0.00107
N4 0.00066 -0.00031 -0.00055
N5 0.00232 0.00448 -0.00159
N6 -0.00174 0.00674 -0.00230
N7 0.00095 -0.00481 -0.00830
N8 -0.00168 -0.00503 0.00238
V1 -0.00057 -0.00005 0.00080
V2 -0.00228 -0.00037 0.00034
V3 0.00084 -0.02216 -0.00403
V4 0.00196 0.00516 0.00170
Se1 0.00061 -0.00043 0.00159
Se2 -0.00015 -0.00035 0.00003
Se3 0.00004 0.00256 0.00022
Se4 0.00006 -0.00005 -0.00052
Se5 -0.00046 -0.00047 0.00249
Se6 -0.00013 0.00025 0.00024
Se7 0.00024 -0.00808 -0.00013
Se8 -0.00009 -0.00014 -0.00074
Se9 0.00095 -0.00054 -0.00163
Se10 0.00011 0.00003 -0.00009
Se11 0.00022 -0.00565 -0.00064
Se12 0.00003 0.00030 -0.00057
Se13 -0.00053 -0.00017 -0.00130
Se14 0.00011 -0.00024 0.00008
Se15 0.00319 0.07677 0.01668
Se16 0.00008 0.00018 -0.00010
Ba1 -0.00003 -0.00007 0.00033
Ba2 -0.00030 0.00146 0.00003
Ba3 0.01098 -0.01286 0.00057
Ba4 -0.00061 -0.00134 -0.00173
Ba5 -0.00011 0.00012 0.00154
Ba6 0.00003 -0.00009 0.00025
Ba7 -0.00023 -0.00284 -0.00082
Ba8 -0.00810 -0.00879 -0.00121
Ba9 0.00101 -0.00065 -0.00333
Ba10 0.00007 -0.00012 0.00012
Ba11 0.00005 0.00011 -0.00035
Ba12 0.00030 -0.00139 -0.00045
Ba13 0.00531 -0.00633 -0.00089
Ba14 -0.00057 0.00115 0.00086
Ba15 -0.00012 -0.00013 0.00020
Ba16 -0.00005 0.00013 -0.00063
Ba17 0.00026 0.00152 -0.00030
Ba18 -0.01334 -0.01686 -0.00057
Ba19 0.00118 0.00113 0.00092
Ba20 -0.00004 0.00010 0.00082

Se15 moved by -0.00355 -0.00350 0.01415; energy -221689.057782
N1 0.00024 0.00033 0.00078
N2 -0.00261 -0.00069 -0.00048
N3 -0.00018 -0.00207 -0.00120
N4 -0.00129 0.00185 0.00303
N5 -0.01227 0.00424 0.00804
N6 -0.00093 -0.00035 0.00266
N7 0.00003 -0.00069 -0.00061
N8 0.00126 -0.00267 0.00018
V1 -0.00043 0.00055 0.00124
V2 0.00463 0.00105 0.00045
V3 0.00083 0.00748 0.02551
V4 0.00213 0.00407 0.00165
Se1 0.00202 -0.00209 0.00092
Se2 -0.00026 -0.00008 0.00204
Se3 -0.00117 0.00054 -0.00404
Se4 -0.00010 0.00036 0.00178
Se5 -0.00193 -0.00251 0.00186
Se6 -0.00019 0.00006 0.00180
Se7 -0.00185 -0.00277 -0.00197
Se8 0.00010 0.00030 0.00145
Se9 -0.00190 0.00261 0.00131
Se10 0.00012 -0.00007 0.00543
Se11 0.00084 -0.00114 -0.00399
Se12 0.00022 -0.00013 0.00141
Se13 0.00164 0.00186 -0.00004
Se14 0.00018 -0.00005 0.00160
Se15 0.02373 0.00350 -0.06221
Se16 -0.00017 -0.00022 0.00183
Ba1 0.00038 -0.00050 -0.00240
Ba2 -0.00060 0.00020 0.00019
Ba3 0.00141 -0.00331 0.00407
Ba4 -0.00222 0.00056 -0.00136
Ba5 0.00017 -0.00009 -0.00243
Ba6 -0.00035 -0.00052 -0.00206
Ba7 -0.00022 -0.00055 0.01469
Ba8 -0.00698 -0.00664 0.00410
Ba9 0.00243 0.00209 -0.00419
Ba10 0.00012 -0.00017 -0.00154
Ba11 -0.00036 0.00052 -0.00207
Ba12 0.00090 -0.00024 -0.00008
Ba13 -0.00083 0.00138 0.00485
Ba14 0.00049 -0.00026 -0.00047
Ba15 -0.00020 -0.00037 -0.00218
Ba16 0.00034 0.00052 -0.00244
Ba17 0.00065 0.00025 0.00042
Ba18 -0.00657 -0.00586 0.00447
Ba19 -0.00111 -0.00051 -0.00014
Ba20 -0.00016 0.00027 -0.00180

Se15 moved by 0.00355 0.00350 -0.01415; energy -221689.057784
N1 0.00079 -0.00014 -0.00268
N2 0.00308 0.00017 -0.00043
N3 0.00142 0.00085 0.00061
N4 0.00201 -0.00164 -0.00306
N5 0.01237 -0.00392 -0.00913
N6 0.00195 -0.00024 -0.00186
N7 0.00004 0.00408 0.00113
N8 -0.00210 0.00083 -0.00070
V1 -0.00176 -0.00141 0.00071
V2 -0.00703 -0.00104 0.00032
V3 -0.00011 -0.00929 -0.02684
V4 -0.00137 -0.00310 0.00012
Se1 -0.00210 0.00179 -0.00036
Se2 -0.00006 0.00008 -0.00151
Se3 0.00132 -0.00038 0.00356
Se4 0.00002 -0.00015 -0.00223
Se5 0.00199 0.00221 -0.00059
Se6 -0.00008 -0.00007 -0.00107
Se7 0.00218 0.00286 0.00177
Se8 -0.00011 -0.00022 -0.00222
Se9 0.00203 -0.00234 -0.00028
Se10 0.00014 0.00002 -0.00476
Se11 -0.00052 0.00111 0.00346
Se12 0.00001 0.00041 -0.00244
Se13 -0.00180 -0.00159 0.00048
Se14 0.00005 0.00003 -0.00100
Se15 -0.02439 -0.00264 0.06238
Se16 0.00028 0.00027 -0.00242
Ba1 -0.00037 0.00027 0.00160
Ba2 0.00005 -0.00043 -0.00090
Ba3 -0.00175 0.00253 -0.00382
Ba4 0.00079 -0.00109 0.00121
Ba5 -0.00004 0.00019 0.00317
Ba6 0.00035 0.00024 0.00137
Ba7 -0.00028 0.00072 -0.01435
Ba8 0.00741 0.00642 -0.00377
Ba9 -0.00204 -0.00176 0.00428
Ba10 0.00012 -0.00015 0.00177
Ba11 0.00036 -0.00026 0.00175
Ba12 -0.00036 0.00028 -0.00095
Ba13 0.00120 -0.00114 -0.00530
Ba14 -0.00086 0.00104 0.00132
Ba15 -0.00014 0.00007 0.00255
Ba16 -0.00036 -0.00024 0.00189
Ba17 -0.00015 -0.00032 -0.00116
Ba18 0.00612 0.00621 -0.00537
Ba19 0.00173 0.00090 0.00095
Ba20 -0.00007 0.00000 0.00283

Se16 moved by 0.01500 0.00000 -0.00001; energy -221689.057863
N1 0.00073 0.00076 0.00263
N2 -0.00125 -0.00084 -0.00043
N3 0.00010 -0.00088 0.00080
N4 0.00050 -0.00003 0.00328
N5 -0.00211 0.00045 -0.00063
N6 0.00085 0.00100 -0.00333
N7 0.00021 0.00189 0.00018
N8 -0.00023 -0.00145 -0.00115
V1 -0.00018 0.00002 -0.00041
V2 0.00068 0.00002 -0.00095
V3 0.00134 -0.00155 0.00168
V4 0.00113 0.00108 0.00096
Se1 0.00020 -0.00013 0.00031
Se2 0.00013 0.00085 0.00195
Se3 0.00018 0.00002 0.00015
Se4 -0.00324 -0.00031 -0.00025
Se5 0.00004 -0.00014 0.00048
Se6 0.00000 -0.00054 0.00269
Se7 0.00021 0.00014 0.00020
Se8 0.00897 -0.00027 -0.00094
Se9 -0.00020 0.00012 0.00052
Se10 0.00063 0.00083 -0.00144
Se11 0.00019 -0.00003 -0.00056
Se12 0.00960 0.00056 -0.00055
Se13 0.00027 0.00013 0.00025
Se14 0.00076 -0.00106 -0.00175
Se15 -0.00024 -0.00005 -0.00042
Se16 -0.05461 -0.00105 0.00450
Ba1 0.00144 0.00003 -0.00039
Ba2 -0.00030 -0.00011 0.00025
Ba3 -0.00051 -0.00038 0.00019
Ba4 -0.00351 -0.00027 -0.00005
Ba5 0.00851 0.00632 0.00027
Ba6 -0.00157 0.00000 -0.00046
Ba7 -0.00030 0.00008 0.00012
Ba8 0.00059 -0.00020 0.00037
Ba9 0.00436 -0.00009 -0.00645
Ba10 0.00983 -0.00772 0.00060
Ba11 -0.00212 -0.00002 -0.00035
Ba12 0.00026 0.00000 -0.00116
Ba13 0.00044 0.00021 -0.00022
Ba14 0.00088 0.00052 0.00004
Ba15 0.00844 0.00696 -0.00029
Ba16 0.00330 0.00001 0.00013
Ba17 0.00024 -0.00002 -0.00087
Ba18 -0.00045 0.00025 -0.00027
Ba19 -0.00074 0.00006 0.00037
Ba20 0.00657 -0.00514 0.00043

Se16 moved by -0.01500 0.00000 0.00001; energy -221689.057861
N1 0.00030 -0.00057 -0.00452
N2 0.00168 0.00030 -0.00050
N3 0.00113 -0.00032 -0.00140
N4 0.00024 0.00021 -0.00332
N5 0.00217 -0.00001 -0.00039
N6 0.00023 -0.00155 0.00418
N7 -0.00008 0.00155 0.00021
N8 -0.00056 -0.00042 0.00061
V1 -0.00200 -0.00089 0.00237
V2 -0.00313 0.00000 0.00173
V3 -0.00087 0.00040 -0.00126
V4 -0.00034 -0.00011 0.00081
Se1 -0.00028 -0.00016 0.00026
Se2 -0.00043 -0.00084 -0.00143
Se3 -0.00003 0.00014 -0.00061
Se4 0.00316 0.00052 -0.00021
Se5 0.00004 -0.00012 0.00082
Se6 -0.00025 0.00052 -0.00197
Se7 0.00012 -0.00004 -0.00040
Se8 -0.00896 0.00034 0.00015
Se9 0.00034 0.00013 0.00052
Se10 -0.00039 -0.00089 0.00204
Se11 0.00013 0.00002 0.00004
Se12 -0.00937 -0.00028 -0.00049
Se13 -0.00045 0.00014 0.00020
Se14 -0.00055 0.00105 0.00233
Se15 -0.00008 0.00000 0.00012
Se16 0.05467 0.00097 -0.00519
Ba1 -0.00143 -0.00026 -0.00039
Ba2 -0.00024 -0.00012 -0.00098
Ba3 0.00011 -0.00032 0.00002
Ba4 0.00205 -0.00025 -0.00013
Ba5 -0.00875 -0.00669 0.00051
Ba6 0.00158 -0.00027 -0.00021
Ba7 -0.00028 0.00008 -0.00093
Ba8 -0.00025 -0.00012 -0.00013
Ba9 -0.00388 0.00043 0.00650
Ba10 -0.01002 0.00794 -0.00042
Ba11 0.00213 0.00027 0.00007
Ba12 0.00026 0.00004 0.00011
Ba13 -0.00004 0.00003 -0.00025
Ba14 -0.00121 0.00028 0.00082
Ba15 -0.00835 -0.00676 0.00070
Ba16 -0.00333 0.00026 -0.00061
Ba17 0.00025 -0.00005 0.00011
Ba18 0.00005 0.00017 -0.00055
Ba19 0.00134 0.00033 0.00041
Ba20 -0.00643 0.00497 0.00065

Se16 moved by -0.00001 0.01500 0.00000; energy -221689.057877
N1 0.00076 0.00023 0.00332
N2 -0.00040 -0.00054 0.00012
N3 0.00056 -0.00152 -0.00036
N4 0.00011 0.00024 -0.00324
N5 0.00041 -0.00022 -0.00103
N6 0.00063 -0.00006 -0.00326
N7 0.00018 0.00210 0.00011
N8 -0.00012 -0.00100 0.00024
V1 -0.00029 0.00091 -0.00083
V2 -0.00205 0.00080 0.00162
V3 0.00105 -0.00151 0.00158
V4 0.00065 0.00008 0.00083
Se1 -0.00007 -0.00044 0.00020
Se2 0.00066 0.00050 0.00202
Se3 0.00007 -0.00002 -0.00048
Se4 0.00037 0.00954 -0.00007
Se5 0.00004 -0.00015 0.00064
Se6 -0.00068 0.00021 -0.00210
Se7 0.00020 0.00019 0.00007
Se8 -0.00044 0.00920 0.00041
Se9 0.00010 0.00039 0.00045
Se10 0.00097 0.00033 -0.00137
Se11 0.00014 0.00005 -0.00014
Se12 -0.00032 -0.00321 -0.00038
Se13 -0.00010 0.00051 0.00019
Se14 -0.00084 0.00058 0.00220
Se15 -0.00015 -0.00018 -0.00045
Se16 -0.00086 -0.05260 0.00143
Ba1 -0.00013 -0.00214 -0.00025
Ba2 -0.00028 -0.00016 -0.00084
Ba3 -0.00028 -0.00024 0.00007
Ba4 -0.00082 0.00063 0.00002
Ba5 0.00611 0.00805 0.00035
Ba6 0.00014 -0.00174 -0.00025
Ba7 -0.00027 0.00007 0.00015
Ba8 0.00028 -0.00003 0.00007
Ba9 0.00000 0.00384 0.00038
Ba10 -0.00801 0.00989 -0.00051
Ba11 0.00016 0.00162 -0.00009
Ba12 0.00025 0.00003 0.00016
Ba13 0.00030 -0.00008 -0.00007
Ba14 -0.00008 -0.00266 0.00021
Ba15 0.00695 0.00886 -0.00029
Ba16 -0.00013 0.00347 -0.00039
Ba17 0.00025 -0.00006 -0.00083
Ba18 -0.00030 0.00015 -0.00021
Ba19 0.00006 -0.00058 0.00018
Ba20 -0.00479 0.00668 0.00048

Se16 moved by 0.00001 -0.01500 0.00000; energy -221689.057877
N1 0.00028 -0.00006 -0.00520
N2 0.00084 -0.00002 -0.00103
N3 0.00067 0.00032 -0.00027
N4 0.00064 -0.00005 0.00320
N5 -0.00034 0.00067 0.00002
N6 0.00043 -0.00048 0.00412
N7 -0.00006 0.00134 0.00029
N8 -0.00069 -0.00088 -0.00078
V1 -0.00189 -0.00177 0.00278
V2 -0.00042 -0.00080 -0.00084
V3 -0.00058 0.00036 -0.00116
V4 0.00015 0.00090 0.00095
Se1 -0.00002 0.00015 0.00037
Se2 -0.00097 -0.00047 -0.00150
Se3 0.00009 0.00018 0.00002
Se4 -0.00045 -0.00933 -0.00039
Se5 0.00004 -0.00012 0.00066
Se6 0.00042 -0.00024 0.00281
Se7 0.00013 -0.00009 -0.00027
Se8 0.00043 -0.00913 -0.00120
Se9 0.00004 -0.00014 0.00059
Se10 -0.00071 -0.00040 0.00197
Se11 0.00018 -0.00006 -0.00037
Se12 0.00056 0.00349 -0.00065
Se13 -0.00007 -0.00025 0.00027
Se14 0.00107 -0.00058 -0.00162
Se15 -0.00018 0.00013 0.00015
Se16 0.00106 0.05258 -0.00201
Ba1 0.00014 0.00191 -0.00051
Ba2 -0.00027 -0.00008 0.00011
Ba3 -0.00012 -0.00047 0.00014
Ba4 -0.00063 -0.00115 -0.00017
Ba5 -0.00646 -0.00836 0.00042
Ba6 -0.00013 0.00147 -0.00041
Ba7 -0.00031 0.00009 -0.00097
Ba8 0.00005 -0.00029 0.00018
Ba9 0.00044 -0.00351 -0.00043
Ba10 0.00769 -0.00975 0.00070
Ba11 -0.00014 -0.00136 -0.00021
Ba12 0.00027 0.00001 -0.00120
Ba13 0.00010 0.00031 -0.00040
Ba14 -0.00027 0.00346 0.00062
Ba15 -0.00680 -0.00878 0.00070
Ba16 0.00010 -0.00320 -0.00008
Ba17 0.00024 -0.00002 0.00008
Ba18 -0.00010 0.00027 -0.00061
Ba19 0.00054 0.00097 0.00061
Ba20 0.00498 -0.00676 0.00060

Se16 moved by -0.00355 -0.00350 0.01415; energy -221689.057760
N1 0.00183 0.00145 -0.00475
N2 0.00189 0.00273 0.00137
N3 0.00289 -0.00007 0.00194
N4 0.00152 -0.00082 -0.00126
N5 0.00208 -0.00233 0.00140
N6 -0.00137 -0.00356 0.00226
N7 -0.00054 0.00208 0.00091
N8 -0.00285 0.00100 0.00144
V1 -0.00291 -0.00267 0.00158
V2 -0.00340 0.00044 -0.00008
V3 -0.00020 0.00111 -0.00220
V4 0.00024 -0.00056 -0.00053
Se1 -0.00005 -0.00009 0.00191
Se2 0.00145 0.00165 0.00061
Se3 0.00041 0.00004 0.00159
Se4 0.00044 -0.00211 -0.00348
Se5 0.00008 -0.00020 0.00588
Se6 0.00171 -0.00173 0.00084
Se7 0.00046 0.00030 0.00160
Se8 -0.00136 -0.00282 -0.00175
Se9 0.00008 0.00006 0.00212
Se10 -0.00204 -0.00213 0.00208
Se11 -0.00002 0.00021 0.00196
Se12 -0.00206 0.00097 -0.00366
Se13 -0.00014 0.00006 0.00218
Se14 -0.00173 0.00202 0.00115
Se15 -0.00032 -0.00017 0.00202
Se16 0.01795 0.01422 -0.06411
Ba1 -0.00032 0.00028 -0.00041
Ba2 0.00008 -0.00050 -0.00276
Ba3 0.00007 -0.00013 -0.00159
Ba4 0.00012 -0.00024 0.00022
Ba5 -0.00435 -0.00400 0.00481
Ba6 0.00035 0.00013 0.00000
Ba7 0.00001 0.00044 -0.00289
Ba8 -0.00021 -0.00023 -0.00296
Ba9 -0.00573 -0.00116 0.02984
Ba10 -0.00024 -0.00081 0.00414
Ba11 0.00041 -0.00012 -0.00012
Ba12 -0.00003 0.00032 -0.00262
Ba13 -0.00006 0.00028 -0.00207
Ba14 -0.00065 0.00100 0.00110
Ba15 -0.00336 -0.00312 0.00550
Ba16 -0.00117 -0.00026 0.01473
Ba17 -0.00007 -0.00034 -0.00227
Ba18 0.00035 0.00012 -0.00243
Ba19 0.00054 0.00032 0.00106
Ba20 0.00020 -0.00102 0.00571

Se16 moved by 0.00355 0.00350 -0.01415; energy -221689.057771
N1 -0.00077 -0.00124 0.00277
N2 -0.00142 -0.00322 -0.00229
N3 -0.00162 -0.00112 -0.00255
N4 -0.00074 0.00099 0.00113
N5 -0.00196 0.00273 -0.00241
N6 0.00239 0.00298 -0.00147
N7 0.00067 0.00137 -0.00053
N8 0.00200 -0.00284 -0.00198
V1 0.00069 0.00177 0.00041
V2 0.00088 -0.00041 0.00089
V3 0.00069 -0.00225 0.00263
V4 0.00055 0.00153 0.00230
Se1 -0.00004 -0.00020 -0.00133
Se2 -0.00178 -0.00165 -0.00005
Se3 -0.00025 0.00013 -0.00206
Se4 -0.00053 0.00232 0.00303
Se5 0.00000 -0.00006 -0.00466
Se6 -0.00199 0.00174 -0.00008
Se7 -0.00014 -0.00020 -0.00180
Se8 0.00136 0.00289 0.00096
Se9 0.00005 0.00019 -0.00107
Se10 0.00232 0.00210 -0.00146
Se11 0.00034 -0.00022 -0.00248
Se12 0.00230 -0.00069 0.00263
Se13 -0.00004 0.00021 -0.00172
Se14 0.00197 -0.00206 -0.00054
Se15 0.00000 0.00011 -0.00232
Se16 -0.01746 -0.01410 0.06312
Ba1 0.00033 -0.00052 -0.00041
Ba2 -0.00064 0.00027 0.00203
Ba3 -0.00046 -0.00058 0.00179
Ba4 -0.00155 -0.00028 -0.00034
Ba5 0.00439 0.00400 -0.00411
Ba6 -0.00035 -0.00040 -0.00071
Ba7 -0.00059 -0.00029 0.00207
Ba8 0.00053 -0.00009 0.00318
Ba9 0.00582 0.00155 -0.02809
Ba10 0.00053 0.00043 -0.00390
Ba11 -0.00040 0.00037 -0.00021
Ba12 0.00056 -0.00029 0.00157
Ba13 0.00046 -0.00005 0.00159
Ba14 0.00030 -0.00019 -0.00021
Ba15 0.00305 0.00285 -0.00507
Ba16 0.00114 0.00047 -0.01645
Ba17 0.00057 0.00027 0.00152
Ba18 -0.00074 0.00031 0.00162
Ba19 0.00007 0.00007 -0.00023
Ba20 -0.00046 0.00133 -0.00468

Ba1 moved by 0.01500 0.00000 -0.00001; energy -221689.057781
N1 0.00049 0.00001 -0.00163
N2 0.00024 -0.00031 -0.00044
N3 0.00060 -0.00062 -0.00030
N4 0.00032 0.00014 -0.00060
N5 0.00013 0.00030 -0.00050
N6 0.00054 -0.00030 0.00106
N7 0.00004 0.00174 0.00020
N8 -0.00035 -0.00089 -0.00014
V1 -0.00114 -0.00055 0.00114
V2 -0.00134 0.00011 0.00054
V3 0.00012 -0.00049 0.00003
V4 0.00034 0.00039 0.00084
Se1 -0.00175 -0.00007 0.00023
Se2 0.00845 -0.00679 -0.00016
Se3 0.00004 0.00007 -0.00064
Se4 0.00299 0.00026 -0.00108
Se5 0.00168 -0.00009 0.00066
Se6 0.00824 0.00678 0.00075
Se7 0.00014 0.00003 -0.00041
Se8 -0.00208 0.00018 -0.00037
Se9 0.00359 -0.00006 0.00053
Se10 0.00887 -0.00698 0.00087
Se11 0.00017 0.00003 0.00037
Se12 -0.00150 0.00002 -0.00055
Se13 -0.00265 0.00004 0.00026
Se14 0.00954 0.00755 0.00165
Se15 -0.00011 0.00000 0.00027
Se16 0.00149 -0.00011 -0.00032
Ba1 -0.06540 -0.00194 0.00189
Ba2 0.00140 0.00240 -0.00635
Ba3 -0.00018 -0.00035 0.00017
Ba4 -0.00071 -0.00024 -0.00006
Ba5 0.00088 -0.00093 -0.00358
Ba6 0.02016 0.00007 -0.00049
Ba7 0.00085 -0.00174 -0.00558
Ba8 0.00015 -0.00015 0.00016
Ba9 0.00019 0.00021 -0.00010
Ba10 0.00150 0.00180 -0.00508
Ba11 0.00853 -0.00011 -0.00033
Ba12 0.00132 0.00161 0.00414
Ba13 0.00023 0.00011 -0.00022
Ba14 -0.00023 0.00038 0.00053
Ba15 0.00058 -0.00097 0.00421
Ba16 -0.00841 -0.00007 -0.00040
Ba17 0.00141 -0.00168 0.00450
Ba18 -0.00024 0.00020 -0.00040
Ba19 0.00029 0.00017 0.00035
Ba20 0.00060 0.00089 0.00444

Ba1 moved by -0.01500 0.00000 0.00001; energy -221689.057781
N1 0.00056 0.00018 -0.00029
N2 0.00020 -0.00023 -0.00047
N3 0.00065 -0.00057 -0.00031
N4 0.00044 0.00004 0.00052
N5 -0.00004 0.00014 -0.00052
N6 0.00051 -0.00026 -0.00023
N7 0.00008 0.00171 0.00019
N8 -0.00047 -0.00097 -0.00039
V1 -0.00105 -0.00033 0.00083
V2 -0.00115 -0.00010 0.00026
V3 0.00035 -0.00066 0.00040
V4 0.00045 0.00059 0.00093
Se1 0.00166 -0.00021 0.00034
Se2 -0.00921 0.00732 0.00071
Se3 0.00011 0.00009 0.00018
Se4 -0.00306 -0.00004 0.00049
Se5 -0.00159 -0.00018 0.00062
Se6 -0.00893 -0.00729 -0.00002
Se7 0.00019 0.00007 0.00021
Se8 0.00208 -0.00011 -0.00045
Se9 -0.00345 0.00031 0.00057
Se10 -0.00818 0.00643 -0.00024
Se11 0.00016 -0.00004 -0.00089
Se12 0.00174 0.00026 -0.00048
Se13 0.00247 0.00022 0.00024
Se14 -0.00886 -0.00704 -0.00099
Se15 -0.00021 -0.00006 -0.00056
Se16 -0.00138 0.00016 -0.00029
Ba1 0.06538 0.00167 -0.00271
Ba2 -0.00198 -0.00261 0.00560
Ba3 -0.00022 -0.00035 0.00005
Ba4 -0.00073 -0.00028 -0.00008
Ba5 -0.00073 0.00104 0.00435
Ba6 -0.02015 -0.00034 -0.00019
Ba7 -0.00146 0.00189 0.00474
Ba8 0.00018 -0.00017 0.00007
Ba9 0.00023 0.00013 0.00018
Ba10 -0.00125 -0.00214 0.00534
Ba11 -0.00852 0.00037 0.00002
Ba12 -0.00076 -0.00158 -0.00520
Ba13 0.00018 0.00012 -0.00025
Ba14 -0.00012 0.00042 0.00032
Ba15 -0.00094 0.00067 -0.00381
Ba16 0.00838 0.00033 -0.00015
Ba17 -0.00089 0.00162 -0.00528
Ba18 -0.00015 0.00022 -0.00042
Ba19 0.00031 0.00021 0.00046
Ba20 -0.00085 -0.00061 -0.00338

Ba1 moved by -0.00001 0.01500 0.00000; energy -221689.057781
N1 0.00055 0.00013 -0.00018
N2 0.00014 -0.00027 -0.00041
N3 0.00063 -0.00071 -0.00031
N4 0.00036 0.00010 -0.00064
N5 0.00007 0.00018 -0.00052
N6 0.00058 -0.00033 -0.00007
N7 0.00008 0.00177 0.00022
N8 -0.00035 -0.00084 -0.00014
V1 -0.00103 -0.00029 0.00079
V2 -0.00133 0.00010 0.00054
V3 0.00028 -0.00062 0.00033
V4 0.00036 0.00040 0.00083
Se1 0.00003 -0.00188 0.00026
Se2 -0.00745 0.00904 0.00074
Se3 0.00007 0.00004 -0.00060
Se4 0.00011 0.00316 -0.00069
Se5 -0.00002 -0.00272 0.00077
Se6 0.00656 0.00858 0.00073
Se7 0.00018 0.00007 0.00022
Se8 -0.00015 0.00157 -0.00043
Se9 -0.00013 0.00370 0.00034
Se10 -0.00627 0.00842 -0.00024
Se11 0.00019 0.00001 0.00038
Se12 0.00001 -0.00148 -0.00061
Se13 -0.00004 0.00178 0.00023
Se14 0.00766 0.00935 0.00161
Se15 -0.00021 -0.00008 -0.00058
Se16 0.00020 -0.00199 -0.00036
Ba1 -0.00175 -0.06529 0.00146
Ba2 0.00224 0.00137 -0.00629
Ba3 -0.00022 -0.00036 0.00013
Ba4 -0.00074 -0.00024 -0.00005
Ba5 -0.00095 0.00067 0.00433
Ba6 -0.00019 -0.00872 -0.00045
Ba7 -0.00209 0.00130 0.00478
Ba8 0.00018 -0.00019 0.00012
Ba9 0.00021 0.00017 0.00000
Ba10 0.00214 0.00120 -0.00516
Ba11 -0.00024 0.00877 -0.00029
Ba12 0.00184 0.00120 0.00423
Ba13 0.00021 0.00013 -0.00023
Ba14 -0.00017 0.00045 0.00034
Ba15 -0.00121 0.00044 -0.00383
Ba16 0.00018 0.01996 -0.00032
Ba17 -0.00140 0.00101 -0.00529
Ba18 -0.00021 0.00023 -0.00043
Ba19 0.00030 0.00017 0.00034
Ba20 0.00080 0.00060 0.00446

Ba1 moved by 0.00001 -0.01500 0.00000; energy -221689.057785
N1 0.00050 0.00006 -0.00174
N2 0.00031 -0.00026 -0.00050
N3 0.00062 -0.00049 -0.00030
N4 0.00039 0.00008 0.00056
N5 0.00001 0.00025 -0.00049
N6 0.00047 -0.00023 0.00090
N7 0.00004 0.00168 0.00017
N8 -0.00046 -0.00101 -0.00040
V1 -0.00116 -0.00059 0.00117
V2 -0.00115 -0.00009 0.00026
V3 0.00019 -0.00054 0.00010
V4 0.00043 0.00058 0.00094
Se1 -0.00012 0.00159 0.00031
Se2 0.00661 -0.00859 -0.00020
Se3 0.00009 0.00012 0.00014
Se4 -0.00019 -0.00293 0.00010
Se5 0.00011 0.00246 0.00055
Se6 -0.00733 -0.00903 0.00000
Se7 0.00015 0.00003 -0.00042
Se8 0.00014 -0.00149 -0.00036
Se9 0.00027 -0.00345 0.00076
Se10 0.00704 -0.00891 0.00087
Se11 0.00013 -0.00001 -0.00089
Se12 0.00023 0.00177 -0.00042
Se13 -0.00014 -0.00152 0.00023
Se14 -0.00691 -0.00892 -0.00096
Se15 -0.00011 0.00002 0.00029
Se16 -0.00009 0.00205 -0.00027
Ba1 0.00175 0.06505 -0.00228
Ba2 -0.00278 -0.00164 0.00554
Ba3 -0.00018 -0.00035 0.00009
Ba4 -0.00070 -0.00028 -0.00009
Ba5 0.00108 -0.00059 -0.00357
Ba6 0.00020 0.00845 -0.00024
Ba7 0.00152 -0.00112 -0.00562
Ba8 0.00015 -0.00013 0.00013
Ba9 0.00021 0.00017 0.00009
Ba10 -0.00192 -0.00150 0.00542
Ba11 0.00025 -0.00852 -0.00002
Ba12 -0.00133 -0.00113 -0.00529
Ba13 0.00019 0.00010 -0.00024
Ba14 -0.00018 0.00035 0.00051
Ba15 0.00089 -0.00072 0.00424
Ba16 -0.00020 -0.01969 -0.00021
Ba17 0.00188 -0.00111 0.00451
Ba18 -0.00019 0.00020 -0.00040
Ba19 0.00030 0.00022 0.00047
Ba20 -0.00103 -0.00034 -0.00339

Ba1 moved by -0.00355 -0.00350 0.01415; energy -221689.057727
N1 0.00042 0.00166 -0.00422
N2 0.00084 0.00024 -0.00214
N3 0.00044 -0.00076 -0.00115
N4 0.00043 -0.00094 -0.00224
N5 0.00064 -0.00041 -0.00198
N6 0.00011 0.00016 -0.00245
N7 0.00044 0.00154 -0.00113
N8 0.00001 -0.00073 -0.00181
V1 -0.00171 -0.00128 0.00309
V2 -0.00182 0.00081 0.00211
V3 0.00088 -0.00112 0.00219
V4 -0.00002 0.00094 0.00189
Se1 0.00026 0.00025 0.00074
Se2 -0.00099 -0.00002 0.00527
Se3 -0.00053 -0.00032 -0.00215
Se4 -0.00111 -0.00071 0.02252
Se5 -0.00031 0.00055 0.00071
Se6 -0.00424 -0.00419 0.00546
Se7 -0.00033 0.00025 -0.00203
Se8 0.00095 -0.00040 -0.00037
Se9 -0.00067 -0.00062 0.01331
Se10 0.00000 -0.00085 0.00526
Se11 0.00086 0.00049 -0.00279
Se12 0.00062 0.00064 -0.00017
Se13 0.00031 -0.00025 0.00035
Se14 -0.00294 -0.00305 0.00461
Se15 0.00021 -0.00070 -0.00222
Se16 -0.00032 0.00066 -0.00025
Ba1 0.01807 0.01734 -0.06789
Ba2 -0.00670 -0.00643 0.00451
Ba3 -0.00043 -0.00069 0.00460
Ba4 -0.00047 -0.00010 0.00137
Ba5 -0.00370 0.00396 0.00273
Ba6 -0.00462 0.00173 -0.00402
Ba7 -0.00491 0.00500 0.00177
Ba8 0.00003 -0.00012 0.00201
Ba9 -0.00006 0.00021 0.00163
Ba10 -0.00594 -0.00626 0.00455
Ba11 -0.00181 -0.00174 -0.00188
Ba12 0.00405 0.00394 -0.00072
Ba13 0.00027 -0.00004 0.00131
Ba14 0.00034 0.00038 0.00529
Ba15 0.00365 -0.00367 0.00240
Ba16 0.00180 -0.00437 -0.00390
Ba17 0.00499 -0.00459 0.00166
Ba18 -0.00038 0.00019 0.00125
Ba19 0.00028 0.00014 0.00204
Ba20 0.00311 0.00332 0.00094

Ba1 moved by 0.00355 0.00350 -0.01415; energy -221689.057740
N1 0.00063 -0.00146 0.00228
N2 -0.00040 -0.00077 0.00123
N3 0.00080 -0.00044 0.00053
N4 0.00033 0.00112 0.00215
N5 -0.00056 0.00084 0.00097
N6 0.00095 -0.00072 0.00327
N7 -0.00031 0.00190 0.00152
N8 -0.00082 -0.00112 0.00127
V1 -0.00048 0.00040 -0.00112
V2 -0.00066 -0.00079 -0.00131
V3 -0.00041 -0.00003 -0.00176
V4 0.00081 0.00004 -0.00013
Se1 -0.00035 -0.00054 -0.00018
Se2 0.00075 -0.00005 -0.00474
Se3 0.00069 0.00049 0.00169
Se4 0.00104 0.00096 -0.02142
Se5 0.00039 -0.00083 0.00055
Se6 0.00392 0.00412 -0.00478
Se7 0.00066 -0.00015 0.00183
Se8 -0.00094 0.00048 -0.00041
Se9 0.00076 0.00085 -0.01345
Se10 0.00019 0.00086 -0.00465
Se11 -0.00054 -0.00050 0.00228
Se12 -0.00038 -0.00035 -0.00084
Se13 -0.00050 0.00051 0.00010
Se14 0.00318 0.00305 -0.00397
Se15 -0.00053 0.00065 0.00193
Se16 0.00043 -0.00060 -0.00034
Ba1 -0.01799 -0.01751 0.06664
Ba2 0.00623 0.00629 -0.00528
Ba3 0.00002 -0.00003 -0.00441
Ba4 -0.00098 -0.00041 -0.00151
Ba5 0.00381 -0.00382 -0.00197
Ba6 0.00463 -0.00200 0.00333
Ba7 0.00437 -0.00490 -0.00258
Ba8 0.00030 -0.00020 -0.00177
Ba9 0.00048 0.00013 -0.00154
Ba10 0.00609 0.00584 -0.00425
Ba11 0.00182 0.00199 0.00157
Ba12 -0.00354 -0.00391 -0.00030
Ba13 0.00013 0.00027 -0.00178
Ba14 -0.00068 0.00042 -0.00436
Ba15 -0.00395 0.00334 -0.00201
Ba16 -0.00182 0.00462 0.00335
Ba17 -0.00454 0.00455 -0.00242
Ba18 -0.00002 0.00023 -0.00207
Ba19 0.00032 0.00024 -0.00122
Ba20 -0.00332 -0.00303 0.00009

Ba2 moved by 0.01500 0.00000 -0.00001; energy -221689.057811
N1 0.00057 0.00008 -0.00094
N2 0.00028 -0.00038 -0.00036
N3 0.00048 -0.00057 -0.00010
N4 0.00046 0.00010 -0.00005
N5 0.00013 0.00002 -0.00034
N6 0.00037 -0.00017 0.00024
N7 0.00043 0.00159 -0.00002
N8 -0.00025 -0.00065 -0.00055
V1 -0.00115 -0.00031 0.00102
V2 -0.00131 -0.00007 0.00054
V3 0.00045 -0.00065 0.00039
V4 0.00079 0.00046 0.00088
Se1 0.00828 0.00660 -0.00084
Se2 -0.00332 0.00000 0.00014
Se3 -0.00107 0.00007 -0.00027
Se4 -0.00008 0.00012 0.00023
Se5 0.00833 -0.00650 0.00122
Se6 -0.00191 0.00000 0.00035
Se7 -0.00105 -0.00001 -0.00007
Se8 -0.00004 0.00003 -0.00082
Se9 0.00826 0.00633 0.00180
Se10 0.00180 -0.00004 0.00032
Se11 0.00146 0.00005 0.00027
Se12 0.00010 0.00016 -0.00095
Se13 0.00835 -0.00668 -0.00069
Se14 0.00289 -0.00005 0.00017
Se15 0.00093 0.00000 -0.00021
Se16 0.00002 0.00002 0.00008
Ba1 0.00172 0.00240 -0.00619
Ba2 -0.06110 0.00040 -0.00122
Ba3 0.00006 0.00002 0.00360
Ba4 -0.00065 -0.00022 0.00001
Ba5 0.00012 0.00005 0.00043
Ba6 0.00143 -0.00245 0.00523
Ba7 -0.00848 0.00015 -0.00046
Ba8 0.00080 -0.00079 -0.00354
Ba9 0.00015 0.00016 -0.00005
Ba10 0.00024 -0.00016 0.00014
Ba11 0.00147 0.00253 0.00542
Ba12 0.00849 0.00004 -0.00049
Ba13 0.00037 0.00097 -0.00401
Ba14 -0.00020 0.00035 0.00033
Ba15 -0.00028 -0.00015 0.00018
Ba16 0.00143 -0.00198 -0.00560
Ba17 0.01994 -0.00007 -0.00041
Ba18 0.00013 -0.00110 0.00418
Ba19 0.00038 0.00022 0.00050
Ba20 -0.00021 0.00013 0.00051

Ba2 moved by -0.01500 0.00000 0.00001; energy -221689.057819
N1 0.00048 0.00012 -0.00099
N2 0.00018 -0.00015 -0.00057
N3 0.00077 -0.00063 -0.00052
N4 0.00030 0.00007 -0.00002
N5 -0.00004 0.00041 -0.00067
N6 0.00069 -0.00040 0.00058
N7 -0.00030 0.00186 0.00040
N8 -0.00057 -0.00121 0.00001
V1 -0.00105 -0.00057 0.00094
V2 -0.00117 0.00008 0.00026
V3 0.00002 -0.00051 0.00004
V4 0.00000 0.00052 0.00091
Se1 -0.00797 -0.00640 0.00134
Se2 0.00300 0.00001 0.00034
Se3 0.00123 0.00010 -0.00020
Se4 -0.00001 0.00009 -0.00069
Se5 -0.00867 0.00672 -0.00001
Se6 0.00165 0.00000 0.00038
Se7 0.00138 0.00011 -0.00011
Se8 0.00004 0.00004 0.00003
Se9 -0.00856 -0.00656 -0.00084
Se10 -0.00154 -0.00001 0.00029
Se11 -0.00114 -0.00006 -0.00050
Se12 0.00014 0.00013 -0.00009
Se13 -0.00811 0.00645 0.00108
Se14 -0.00266 0.00004 0.00034
Se15 -0.00125 -0.00005 -0.00008
Se16 0.00008 0.00003 -0.00068
Ba1 -0.00167 -0.00264 0.00543
Ba2 0.06059 -0.00063 0.00061
Ba3 -0.00044 -0.00073 -0.00342
Ba4 -0.00080 -0.00029 -0.00015
Ba5 0.00002 0.00005 0.00032
Ba6 -0.00145 0.00216 -0.00589
Ba7 0.00791 0.00002 -0.00036
Ba8 -0.00048 0.00046 0.00376
Ba9 0.00027 0.00018 0.00014
Ba10 0.00000 -0.00016 0.00009
Ba11 -0.00150 -0.00227 -0.00570
Ba12 -0.00797 0.00000 -0.00057
Ba13 0.00002 -0.00073 0.00351
Ba14 -0.00015 0.00044 0.00053
Ba15 -0.00006 -0.00015 0.00021
Ba16 -0.00142 0.00226 0.00508
Ba17 -0.01944 0.00000 -0.00038
Ba18 -0.00052 0.00154 -0.00502
Ba19 0.00022 0.00016 0.00030
Ba20 -0.00003 0.00014 0.00052

Ba2 moved by -0.00001 0.01500 0.00000; energy -221689.057816
N1 0.00054 0.00003 -0.00097
N2 0.00029 -0.00006 -0.00059
N3 0.00082 -0.00074 -0.00045
N4 0.00035 0.00016 -0.00003
N5 -0.00010 -0.00003 -0.00035
N6 0.00061 -0.00028 0.00051
N7 -0.00015 0.00198 0.00042
N8 -0.00020 -0.00085 -0.00056
V1 -0.00121 -0.00035 0.00091
V2 -0.00109 -0.00008 0.00029
V3 0.00012 -0.00065 0.00032
V4 0.00041 0.00072 0.00086
Se1 0.00667 0.00870 -0.00081
Se2 -0.00017 0.00174 0.00025
Se3 0.00006 -0.00098 -0.00010
Se4 -0.00004 0.00010 0.00021
Se5 -0.00686 0.00870 0.00006
Se6 -0.00013 -0.00180 0.00033
Se7 0.00024 0.00112 -0.00008
Se8 0.00000 0.00003 -0.00001
Se9 0.00629 0.00813 0.00175
Se10 0.00013 -0.00312 0.00038
Se11 0.00019 0.00115 0.00090
Se12 0.00013 0.00011 -0.00097
Se13 -0.00641 0.00828 0.00108
Se14 0.00006 0.00282 0.00015
Se15 -0.00020 -0.00160 -0.00020
Se16 0.00006 -0.00001 -0.00072
Ba1 0.00250 0.00141 -0.00612
Ba2 0.00029 -0.06069 0.00010
Ba3 0.00012 -0.00018 0.00349
Ba4 -0.00073 -0.00015 0.00003
Ba5 0.00007 -0.00006 0.00038
Ba6 -0.00226 0.00128 -0.00588
Ba7 -0.00034 0.01924 -0.00035
Ba8 -0.00068 0.00045 0.00373
Ba9 0.00027 0.00029 0.00017
Ba10 0.00012 -0.00004 0.00016
Ba11 0.00243 0.00175 0.00552
Ba12 0.00027 0.00840 -0.00057
Ba13 0.00081 0.00066 -0.00412
Ba14 -0.00017 0.00031 0.00036
Ba15 -0.00017 -0.00009 0.00022
Ba16 -0.00218 0.00156 0.00513
Ba17 0.00031 -0.00851 -0.00048
Ba18 -0.00113 0.00100 -0.00517
Ba19 0.00022 0.00014 0.00030
Ba20 -0.00012 0.00005 0.00058

Ba2 moved by 0.00001 -0.01500 0.00000; energy -221689.057819
N1 0.00050 0.00017 -0.00096
N2 0.00017 -0.00047 -0.00034
N3 0.00043 -0.00046 -0.00016
N4 0.00041 0.00002 -0.00005
N5 0.00018 0.00046 -0.00066
N6 0.00044 -0.00028 0.00032
N7 0.00028 0.00147 -0.00003
N8 -0.00062 -0.00101 0.00002
V1 -0.00098 -0.00053 0.00106
V2 -0.00138 0.00009 0.00051
V3 0.00035 -0.00051 0.00010
V4 0.00038 0.00026 0.00093
Se1 -0.00627 -0.00854 0.00131
Se2 -0.00014 -0.00174 0.00027
Se3 0.00009 0.00115 -0.00036
Se4 -0.00004 0.00010 -0.00067
Se5 0.00645 -0.00854 0.00115
Se6 -0.00014 0.00179 0.00040
Se7 0.00009 -0.00102 -0.00011
Se8 0.00000 0.00004 -0.00078
Se9 -0.00663 -0.00828 -0.00078
Se10 0.00013 0.00307 0.00018
Se11 0.00013 -0.00116 -0.00113
Se12 0.00011 0.00018 -0.00007
Se13 0.00672 -0.00843 -0.00068
Se14 0.00017 -0.00283 0.00037
Se15 -0.00012 0.00155 -0.00007
Se16 0.00005 0.00007 0.00012
Ba1 -0.00250 -0.00160 0.00535
Ba2 -0.00084 0.06039 -0.00072
Ba3 -0.00052 -0.00052 -0.00331
Ba4 -0.00072 -0.00036 -0.00018
Ba5 0.00006 0.00016 0.00037
Ba6 0.00228 -0.00151 0.00522
Ba7 -0.00024 -0.01909 -0.00049
Ba8 0.00102 -0.00076 -0.00351
Ba9 0.00015 0.00005 -0.00009
Ba10 0.00012 -0.00028 0.00008
Ba11 -0.00241 -0.00154 -0.00580
Ba12 0.00026 -0.00835 -0.00049
Ba13 -0.00040 -0.00043 0.00362
Ba14 -0.00018 0.00049 0.00051
Ba15 -0.00016 -0.00020 0.00018
Ba16 0.00214 -0.00133 -0.00564
Ba17 0.00018 0.00843 -0.00027
Ba18 0.00072 -0.00059 0.00433
Ba19 0.00038 0.00025 0.00050
Ba20 -0.00011 0.00023 0.00044

Ba2 moved by -0.00355 -0.00350 0.01415; energy -221689.057562
N1 0.00111 0.00081 -0.00391
N2 0.00209 -0.00082 -0.00336
N3 0.00074 -0.00102 -0.00087
N4 0.00099 -0.00053 -0.00313
N5 0.00132 0.00062 -0.00125
N6 -0.00088 0.00092 -0.00353
N7 0.00008 0.00209 -0.00218
N8 -0.00159 -0.00250 -0.00318
V1 -0.00240 -0.00079 0.00251
V2 -0.00289 0.00083 0.00171
V3 0.00104 -0.00219 0.00226
V4 0.00010 0.00222 0.00624
Se1 -0.00477 -0.00510 0.00643
Se2 0.00048 -0.00041 0.00056
Se3 0.00009 0.00031 0.00042
Se4 0.00042 0.00056 -0.00292
Se5 0.00061 -0.00159 0.00630
Se6 0.00026 0.00040 0.00099
Se7 0.00030 -0.00019 -0.00011
Se8 -0.00045 0.00048 -0.00277
Se9 -0.00205 -0.00214 0.00567
Se10 -0.00025 0.00082 0.00055
Se11 -0.00020 -0.00014 0.04050
Se12 -0.00039 -0.00029 -0.00280
Se13 -0.00168 0.00089 0.00575
Se14 -0.00055 -0.00051 0.02065
Se15 -0.00019 -0.00004 0.00038
Se16 0.00063 -0.00041 -0.00266
Ba1 -0.00666 -0.00669 0.00444
Ba2 0.01309 0.01429 -0.09313
Ba3 0.00357 0.00326 -0.00058
Ba4 -0.00003 0.00020 0.00192
Ba5 -0.00003 0.00021 0.00294
Ba6 0.00568 -0.00542 0.00189
Ba7 0.00162 -0.00426 -0.00432
Ba8 -0.00326 0.00342 0.00152
Ba9 -0.00026 0.00094 0.00196
Ba10 0.00008 -0.00024 0.00167
Ba11 0.00455 0.00472 -0.00068
Ba12 -0.00163 -0.00186 -0.00245
Ba13 -0.00331 -0.00386 0.00338
Ba14 -0.00061 -0.00017 0.00259
Ba15 -0.00011 -0.00002 0.00272
Ba16 -0.00508 0.00555 0.00186
Ba17 -0.00448 0.00188 -0.00412
Ba18 0.00418 -0.00419 0.00167
Ba19 0.00064 -0.00006 0.00216
Ba20 0.00008 0.00005 0.00633

Ba2 moved by 0.00355 0.00350 -0.01415; energy -221689.057564
N1 -0.00007 -0.00061 0.00197
N2 -0.00163 0.00030 0.00246
N3 0.00051 -0.00018 0.00026
N4 -0.00023 0.00070 0.00306
N5 -0.00124 -0.00020 0.00024
N6 0.00193 -0.00148 0.00435
N7 0.00005 0.00131 0.00260
N8 0.00077 0.00064 0.00265
V1 0.00021 -0.00010 -0.00054
V2 0.00041 -0.00081 -0.00091
V3 -0.00056 0.00106 -0.00182
V4 0.00065 -0.00125 -0.00452
Se1 0.00478 0.00492 -0.00583
Se2 -0.00078 0.00041 -0.00002
Se3 0.00007 -0.00015 -0.00090
Se4 -0.00051 -0.00035 0.00245
Se5 -0.00047 0.00126 -0.00502
Se6 -0.00052 -0.00040 -0.00024
Se7 0.00002 0.00029 -0.00010
Se8 0.00045 -0.00041 0.00198
Se9 0.00220 0.00239 -0.00466
Se10 0.00051 -0.00085 0.00008
Se11 0.00043 0.00001 -0.04344
Se12 0.00063 0.00058 0.00177
Se13 0.00144 -0.00057 -0.00529
Se14 0.00082 0.00055 -0.01860
Se15 -0.00013 -0.00001 -0.00069
Se16 -0.00053 0.00047 0.00206
Ba1 0.00658 0.00638 -0.00518
Ba2 -0.01366 -0.01455 0.09344
Ba3 -0.00400 -0.00400 0.00079
Ba4 -0.00142 -0.00072 -0.00207
Ba5 0.00016 -0.00011 -0.00219
Ba6 -0.00562 0.00511 -0.00259
Ba7 -0.00220 0.00443 0.00350
Ba8 0.00363 -0.00378 -0.00130
Ba9 0.00068 -0.00061 -0.00188
Ba10 0.00016 -0.00008 -0.00143
Ba11 -0.00453 -0.00447 0.00032
Ba12 0.00217 0.00191 0.00141
Ba13 0.00377 0.00416 -0.00393
Ba14 0.00027 0.00097 -0.00172
Ba15 -0.00023 -0.00027 -0.00233
Ba16 0.00502 -0.00524 -0.00241
Ba17 0.00498 -0.00196 0.00337
Ba18 -0.00463 0.00466 -0.00252
Ba19 -0.00004 0.00045 -0.00135
Ba20 -0.00031 0.00023 -0.00526

Ba3 moved by 0.01500 0.00000 -0.00001; energy -221689.057748
N1 0.00174 0.00235 -0.00454
N2 -0.00701 0.00062 0.00171
N3 -0.00470 -0.00302 -0.00489
N4 0.00023 0.00039 -0.00071
N5 -0.00473 -0.00061 -0.00037
N6 0.00136 -0.00081 0.00276
N7 0.00002 0.00093 0.00228
N8 0.00295 -0.00354 0.00383
V1 0.00147 -0.00354 0.00571
V2 0.00257 0.00310 0.00241
V3 0.00175 -0.00005 -0.00319
V4 0.01270 0.00832 -0.00745
Se1 -0.00141 -0.00019 0.00015
Se2 -0.00020 0.00005 0.00065
Se3 0.00489 0.00486 -0.00219
Se4 -0.00022 0.00019 -0.00003
Se5 0.00128 -0.00014 0.00036
Se6 -0.00016 -0.00004 0.00066
Se7 0.01058 -0.01032 -0.00142
Se8 0.00026 0.00012 -0.00049
Se9 0.00502 0.00027 0.00217
Se10 0.00018 -0.00013 -0.00002
Se11 0.01451 0.01187 0.00355
Se12 0.00035 0.00008 -0.00063
Se13 -0.00197 0.00017 0.00029
Se14 0.00015 0.00009 -0.00007
Se15 0.01297 -0.01183 0.00194
Se16 -0.00025 -0.00005 -0.00011
Ba1 0.00002 -0.00013 -0.00065
Ba2 -0.00003 0.00020 0.00380
Ba3 -0.06969 0.00182 -0.00225
Ba4 -0.00634 0.00017 0.00294
Ba5 0.00008 -0.00002 -0.00038
Ba6 -0.00001 -0.00015 -0.00033
Ba7 0.00023 -0.00065 0.00356
Ba8 0.01746 -0.00023 -0.00021
Ba9 0.00319 -0.00062 -0.00185
Ba10 0.00010 -0.00010 -0.00040
Ba11 0.00004 0.00014 -0.00009
Ba12 0.00116 0.00147 -0.00417
Ba13 0.00658 0.00017 -0.00044
Ba14 0.00158 0.00060 0.00037
Ba15 -0.00006 -0.00006 0.00108
Ba16 -0.00004 0.00015 -0.00022
Ba17 0.00147 -0.00176 -0.00464
Ba18 -0.00762 -0.00004 -0.00042
Ba19 -0.00242 -0.00019 0.00115
Ba20 -0.00006 0.00012 0.00084

Ba3 moved by -0.01500 0.00000 0.00001; energy -221689.057757
N1 -0.00070 -0.00217 0.00264
N2 0.00751 -0.00118 -0.00260
N3 0.00597 0.00185 0.00436
N4 0.00051 -0.00022 0.00065
N5 0.00483 0.00105 -0.00065
N6 -0.00029 0.00024 -0.00193
N7 0.00009 0.00252 -0.00188
N8 -0.00361 0.00176 -0.00450
V1 -0.00373 0.00272 -0.00380
V2 -0.00506 -0.00311 -0.00161
V3 -0.00127 -0.00112 0.00362
V4 -0.01189 -0.00722 0.00905
Se1 0.00133 -0.00009 0.00043
Se2 -0.00013 -0.00004 -0.00012
Se3 -0.00499 -0.00503 0.00174
Se4 0.00014 0.00002 -0.00042
Se5 -0.00120 -0.00013 0.00090
Se6 -0.00011 0.00002 0.00007
Se7 -0.01069 0.01096 0.00119
Se8 -0.00026 -0.00005 -0.00029
Se9 -0.00491 -0.00002 -0.00111
Se10 0.00009 0.00008 0.00063
Se11 -0.01362 -0.01121 -0.00386
Se12 -0.00011 0.00021 -0.00040
Se13 0.00180 0.00009 0.00014
Se14 0.00008 -0.00010 0.00067
Se15 -0.01284 0.01116 -0.00219
Se16 0.00036 0.00011 -0.00048
Ba1 -0.00002 -0.00010 -0.00016
Ba2 -0.00053 -0.00043 -0.00451
Ba3 0.06869 -0.00300 0.00231
Ba4 0.00493 -0.00067 -0.00298
Ba5 0.00005 0.00012 0.00112
Ba6 0.00002 -0.00012 -0.00036
Ba7 -0.00083 0.00080 -0.00436
Ba8 -0.01712 -0.00011 0.00045
Ba9 -0.00277 0.00095 0.00190
Ba10 0.00014 -0.00022 0.00063
Ba11 -0.00002 0.00011 -0.00022
Ba12 -0.00061 -0.00144 0.00315
Ba13 -0.00619 0.00007 -0.00003
Ba14 -0.00193 0.00021 0.00049
Ba15 -0.00028 -0.00024 -0.00070
Ba16 0.00002 0.00012 -0.00033
Ba17 -0.00095 0.00169 0.00392
Ba18 0.00723 0.00044 -0.00039
Ba19 0.00303 0.00057 -0.00034
Ba20 -0.00017 0.00015 0.00020

Ba3 moved by -0.00001 0.01500 0.00000; energy -221689.057700
N1 0.00185 0.00057 -0.00115
N2 -0.00077 0.00054 0.00214
N3 0.00003 0.00110 -0.00121
N4 0.00051 -0.00059 -0.00123
N5 0.00033 -0.00035 -0.00276
N6 0.00280 -0.00131 0.00066
N7 -0.00010 -0.00039 0.00054
N8 -0.00336 0.00466 0.00363
V1 -0.00347 -0.00315 -0.00096
V2 -0.00070 0.00046 0.00370
V3 -0.00077 0.00228 0.00175
V4 0.00946 0.00664 -0.00627
Se1 -0.00008 -0.00155 0.00024
Se2 -0.00025 0.00007 0.00009
Se3 0.00324 0.00680 -0.00264
Se4 -0.00005 0.00005 0.00006
Se5 0.00007 -0.00186 0.00043
Se6 -0.00015 -0.00004 0.00075
Se7 -0.01027 0.01221 0.00054
Se8 0.00003 -0.00008 -0.00015
Se9 0.00031 0.00498 0.00218
Se10 0.00016 -0.00011 0.00079
Se11 0.01166 0.01216 0.00327
Se12 0.00022 0.00031 -0.00084
Se13 -0.00015 0.00152 0.00007
Se14 0.00017 0.00004 0.00002
Se15 -0.01172 0.01248 -0.00302
Se16 0.00002 0.00014 -0.00004
Ba1 0.00000 -0.00012 -0.00076
Ba2 0.00011 0.00005 0.00362
Ba3 0.00205 -0.07588 -0.00281
Ba4 -0.00048 -0.00456 0.00544
Ba5 0.00001 0.00004 0.00051
Ba6 0.00000 -0.00018 -0.00041
Ba7 -0.00163 0.00116 -0.00460
Ba8 -0.00025 -0.00702 0.00065
Ba9 -0.00014 -0.00219 0.00053
Ba10 0.00010 -0.00013 -0.00045
Ba11 0.00001 0.00017 -0.00017
Ba12 0.00165 0.00111 -0.00439
Ba13 -0.00024 0.00660 -0.00031
Ba14 -0.00028 0.00207 -0.00012
Ba15 -0.00015 -0.00018 -0.00030
Ba16 -0.00001 0.00014 -0.00034
Ba17 -0.00083 0.00045 0.00384
Ba18 0.00068 0.01833 -0.00044
Ba19 0.00042 0.00251 -0.00077
Ba20 -0.00006 0.00011 0.00075

Ba3 moved by 0.00001 -0.01500 0.00000; energy -221689.057711
N1 -0.00079 -0.00035 -0.00078
N2 0.00125 -0.00107 -0.00303
N3 0.00118 -0.00236 0.00059
N4 0.00024 0.00076 0.00117
N5 -0.00025 0.00078 0.00175
N6 -0.00176 0.00075 0.00017
N7 0.00021 0.00380 -0.00014
N8 0.00264 -0.00637 -0.00426
V1 0.00126 0.00227 0.00293
V2 -0.00178 -0.00042 -0.00293
V3 0.00126 -0.00343 -0.00132
V4 -0.00861 -0.00565 0.00788
Se1 -0.00001 0.00128 0.00034
Se2 -0.00007 -0.00006 0.00044
Se3 -0.00344 -0.00703 0.00220
Se4 -0.00004 0.00017 -0.00051
Se5 0.00001 0.00159 0.00080
Se6 -0.00011 0.00003 -0.00003
Se7 0.00999 -0.01161 -0.00076
Se8 -0.00003 0.00016 -0.00063
Se9 -0.00016 -0.00476 -0.00115
Se10 0.00011 0.00005 -0.00018
Se11 -0.01071 -0.01173 -0.00361
Se12 0.00002 -0.00002 -0.00020
Se13 -0.00003 -0.00126 0.00038
Se14 0.00006 -0.00005 0.00057
Se15 0.01203 -0.01310 0.00280
Se16 0.00008 -0.00009 -0.00056
Ba1 0.00000 -0.00011 -0.00005
Ba2 -0.00065 -0.00029 -0.00434
Ba3 -0.00289 0.07501 0.00292
Ba4 -0.00097 0.00411 -0.00552
Ba5 0.00012 0.00006 0.00023
Ba6 0.00001 -0.00009 -0.00028
Ba7 0.00106 -0.00098 0.00382
Ba8 0.00058 0.00673 -0.00040
Ba9 0.00056 0.00254 -0.00045
Ba10 0.00014 -0.00019 0.00069
Ba11 0.00001 0.00008 -0.00014
Ba12 -0.00114 -0.00106 0.00339
Ba13 0.00065 -0.00639 -0.00016
Ba14 -0.00006 -0.00128 0.00099
Ba15 -0.00019 -0.00012 0.00069
Ba16 -0.00002 0.00013 -0.00020
Ba17 0.00131 -0.00054 -0.00458
Ba18 -0.00104 -0.01788 -0.00037
Ba19 0.00018 -0.00213 0.00155
Ba20 -0.00017 0.00016 0.00029

Ba3 moved by -0.00355 -0.00350 0.01415; energy -221689.057941
N1 0.00008 0.00145 -0.00282
N2 0.00621 -0.00064 -0.00103
N3 -0.00230 -0.00265 0.00090
N4 -0.00054 -0.00038 0.00014
N5 0.00191 0.00041 0.00168
N6 0.00156 -0.00252 -0.00179
N7 -0.00055 0.00447 0.00107
N8 0.00804 0.00537 -0.00028
V1 -0.00005 -0.00213 0.00058
V2 -0.00213 0.00149 -0.00244
V3 -0.00115 -0.00095 -0.00172
V4 -0.01922 -0.01436 0.00243
Se1 0.00043 0.00031 0.00083
Se2 0.00040 -0.00057 -0.00163
Se3 -0.00142 -0.00226 0.00540
Se4 0.00000 0.00011 -0.00237
Se5 -0.00037 0.00024 0.00098
Se6 0.00038 0.00052 -0.00178
Se7 0.00028 -0.00030 0.00429
Se8 -0.00006 0.00012 -0.00195
Se9 -0.00088 -0.00102 0.00765
Se10 -0.00042 0.00058 -0.00151
Se11 -0.00107 -0.00111 0.00533
Se12 0.00024 0.00036 -0.00376
Se13 0.00076 -0.00025 0.00047
Se14 -0.00037 -0.00052 -0.00113
Se15 0.00009 -0.00071 0.00400
Se16 0.00021 -0.00001 -0.00208
Ba1 0.00006 -0.00009 0.00429
Ba2 0.00290 0.00299 -0.00134
Ba3 0.01332 0.01392 -0.04011
Ba4 0.00327 0.00637 0.01561
Ba5 -0.00022 0.00045 0.00242
Ba6 -0.00001 -0.00013 0.00121
Ba7 0.00372 -0.00382 0.00109
Ba8 -0.00387 0.00206 -0.00414
Ba9 -0.00207 0.00234 0.00192
Ba10 -0.00016 -0.00050 0.00225
Ba11 -0.00002 0.00012 0.00123
Ba12 -0.00423 -0.00479 0.00279
Ba13 -0.00144 -0.00199 -0.00219
Ba14 -0.00092 -0.00098 0.00125
Ba15 0.00012 -0.00028 0.00234
Ba16 0.00002 0.00015 0.00127
Ba17 -0.00411 0.00464 0.00139
Ba18 0.00181 -0.00412 -0.00394
Ba19 0.00160 -0.00172 0.00113
Ba20 0.00018 0.00039 0.00211

Ba3 moved by 0.00355 0.00350 -0.01415; energy -221689.057934
N1 0.00100 -0.00125 0.00087
N2 -0.00582 0.00011 0.00014
N3 0.00351 0.00145 -0.00158
N4 0.00130 0.00056 -0.00024
N5 -0.00183 0.00002 -0.00272
N6 -0.00053 0.00200 0.00260
N7 0.00067 -0.00108 -0.00069
N8 -0.00860 -0.00699 -0.00096
V1 -0.00219 0.00123 0.00143
V2 -0.00035 -0.00145 0.00327
V3 0.00165 -0.00020 0.00220
V4 0.02037 0.01565 -0.00077
Se1 -0.00051 -0.00059 -0.00024
Se2 -0.00072 0.00057 0.00216
Se3 0.00149 0.00234 -0.00589
Se4 -0.00008 0.00010 0.00192
Se5 0.00045 -0.00050 0.00030
Se6 -0.00064 -0.00052 0.00250
Se7 0.00014 0.00031 -0.00452
Se8 0.00006 -0.00004 0.00116
Se9 0.00103 0.00125 -0.00569
Se10 0.00068 -0.00063 0.00211
Se11 0.00129 0.00101 -0.00586
Se12 0.00000 -0.00007 0.00274
Se13 -0.00092 0.00051 -0.00001
Se14 0.00060 0.00050 0.00173
Se15 -0.00050 0.00076 -0.00433
Se16 -0.00011 0.00007 0.00148
Ba1 -0.00005 -0.00014 -0.00504
Ba2 -0.00343 -0.00320 0.00061
Ba3 -0.01398 -0.01480 0.04043
Ba4 -0.00482 -0.00703 -0.01596
Ba5 0.00036 -0.00035 -0.00168
Ba6 0.00003 -0.00014 -0.00189
Ba7 -0.00425 0.00394 -0.00189
Ba8 0.00420 -0.00239 0.00439
Ba9 0.00253 -0.00204 -0.00187
Ba10 0.00041 0.00018 -0.00201
Ba11 0.00004 0.00013 -0.00154
Ba12 0.00469 0.00476 -0.00378
Ba13 0.00185 0.00222 0.00172
Ba14 0.00058 0.00179 -0.00037
Ba15 -0.00046 -0.00001 -0.00195
Ba16 -0.00004 0.00012 -0.00182
Ba17 0.00457 -0.00466 -0.00214
Ba18 -0.00222 0.00452 0.00312
Ba19 -0.00101 0.00213 -0.00032
Ba20 -0.00041 -0.00012 -0.00105

Ba4 moved by 0.01500 0.00000 -0.00001; energy -221689.057620
N1 -0.00065 0.01127 -0.00508
N2 -0.01354 0.00057 0.00265
N3 0.00184 -0.00150 0.00125
N4 -0.00226 -0.00722 0.00295
N5 -0.01216 -0.00252 -0.00053
N6 0.01178 -0.00416 -0.00889
N7 0.00070 0.00264 -0.00037
N8 0.00645 -0.00236 -0.00037
V1 0.01348 -0.01570 -0.00507
V2 0.02920 0.01745 -0.01625
V3 0.01228 -0.00935 0.01231
V4 0.01534 0.01054 0.00408
Se1 -0.00038 -0.00017 0.00018
Se2 -0.00014 -0.00001 0.00049
Se3 0.00016 -0.00046 0.00221
Se4 -0.00109 0.00031 -0.00045
Se5 0.00032 -0.00021 0.00030
Se6 -0.00010 0.00005 0.00049
Se7 0.00081 0.00051 0.00186
Se8 0.00119 0.00029 -0.00055
Se9 0.00038 0.00021 0.00012
Se10 0.00014 -0.00009 -0.00020
Se11 0.00031 0.00000 -0.00199
Se12 0.00414 0.00022 -0.00148
Se13 -0.00035 0.00017 0.00026
Se14 0.00013 0.00009 -0.00032
Se15 -0.00136 -0.00013 -0.00207
Se16 -0.00272 -0.00007 -0.00010
Ba1 0.00001 -0.00014 -0.00013
Ba2 -0.00020 -0.00012 0.00039
Ba3 -0.00584 -0.00012 0.00298
Ba4 -0.08610 -0.00146 0.00884
Ba5 0.00256 -0.00370 -0.00606
Ba6 -0.00002 -0.00016 -0.00014
Ba7 -0.00019 0.00010 0.00032
Ba8 0.00257 -0.00073 -0.00073
Ba9 0.02170 0.00173 0.00043
Ba10 0.00080 0.00114 -0.00252
Ba11 0.00007 0.00015 -0.00004
Ba12 0.00019 0.00000 -0.00105
Ba13 0.00240 0.00072 -0.00020
Ba14 0.00377 0.00054 -0.00017
Ba15 0.00136 -0.00254 0.00591
Ba16 -0.00004 0.00015 -0.00004
Ba17 0.00018 -0.00005 -0.00073
Ba18 -0.00272 0.00062 0.00089
Ba19 -0.00692 -0.00033 -0.00098
Ba20 0.00252 0.00386 0.00767

Ba4 moved by -0.01500 0.00000 0.00001; energy -221689.057642
N1 0.00156 -0.01118 0.00328
N2 0.01413 -0.00116 -0.00361
N3 -0.00155 0.00043 -0.00158
N4 0.00277 0.00732 -0.00301
N5 0.01228 0.00299 -0.00048
N6 -0.00974 0.00264 0.00967
N7 -0.00059 0.00072 0.00077
N8 -0.00672 0.00111 0.00028
V1 -0.01587 0.01517 0.00715
V2 -0.03208 -0.01790 0.01737
V3 -0.01171 0.00813 -0.01182
V4 -0.01466 -0.00950 -0.00230
Se1 0.00029 -0.00011 0.00038
Se2 -0.00016 0.00000 0.00004
Se3 -0.00002 0.00063 -0.00269
Se4 0.00101 -0.00009 0.00000
Se5 -0.00024 -0.00005 0.00096
Se6 -0.00016 -0.00005 0.00023
Se7 -0.00049 -0.00042 -0.00210
Se8 -0.00120 -0.00021 -0.00023
Se9 -0.00025 0.00004 0.00092
Se10 0.00011 0.00004 0.00081
Se11 0.00001 -0.00001 0.00148
Se12 -0.00391 0.00008 0.00040
Se13 0.00018 0.00009 0.00019
Se14 0.00008 -0.00011 0.00091
Se15 0.00103 0.00010 0.00177
Se16 0.00284 0.00012 -0.00044
Ba1 -0.00001 -0.00010 -0.00066
Ba2 -0.00035 -0.00011 -0.00111
Ba3 0.00543 -0.00060 -0.00288
Ba4 0.08466 0.00150 -0.00999
Ba5 -0.00247 0.00378 0.00674
Ba6 0.00004 -0.00012 -0.00054
Ba7 -0.00039 0.00006 -0.00112
Ba8 -0.00226 0.00040 0.00099
Ba9 -0.02102 -0.00133 -0.00034
Ba10 -0.00062 -0.00148 0.00273
Ba11 -0.00006 0.00010 -0.00022
Ba12 0.00034 0.00004 0.00002
Ba13 -0.00201 -0.00049 -0.00027
Ba14 -0.00414 0.00027 0.00102
Ba15 -0.00164 0.00223 -0.00557
Ba16 0.00002 0.00012 -0.00051
Ba17 0.00032 -0.00003 0.00000
Ba18 0.00233 -0.00019 -0.00171
Ba19 0.00754 0.00073 0.00178
Ba20 -0.00269 -0.00359 -0.00668

Ba4 moved by -0.00001 0.01500 0.00000; energy -221689.057891
N1 0.00942 -0.00681 -0.00390
N2 -0.00128 -0.00085 -0.00011
N3 0.00328 0.01011 -0.00147
N4 -0.00896 0.00041 0.00427
N5 -0.00114 0.00017 -0.00012
N6 -0.00149 0.01079 0.01125
N7 -0.00042 -0.00482 0.00210
N8 -0.00332 0.00160 -0.00259
V1 -0.01535 0.00160 0.01074
V2 0.01811 -0.00225 -0.01166
V3 -0.00977 0.00945 -0.01301
V4 0.01171 0.01124 0.00577
Se1 -0.00009 -0.00040 0.00041
Se2 -0.00021 0.00006 -0.00003
Se3 -0.00084 0.00050 0.00219
Se4 0.00004 -0.00069 -0.00033
Se5 0.00009 -0.00036 0.00084
Se6 -0.00008 -0.00001 0.00071
Se7 0.00058 -0.00123 -0.00154
Se8 0.00004 -0.00223 -0.00082
Se9 0.00012 0.00041 0.00000
Se10 0.00009 -0.00006 0.00049
Se11 0.00020 -0.00054 -0.00154
Se12 0.00028 0.00353 -0.00332
Se13 -0.00012 0.00039 0.00010
Se14 0.00017 0.00004 -0.00011
Se15 0.00032 0.00106 0.00111
Se16 0.00004 0.00092 -0.00006
Ba1 0.00002 -0.00010 -0.00022
Ba2 -0.00024 -0.00001 0.00016
Ba3 0.00022 -0.00472 0.00621
Ba4 -0.00255 -0.05044 -0.00674
Ba5 -0.00344 0.00150 0.00578
Ba6 -0.00001 -0.00016 -0.00017
Ba7 -0.00026 -0.00002 -0.00083
Ba8 0.00024 -0.00194 0.00106
Ba9 0.00096 -0.00572 -0.00080
Ba10 0.00151 0.00116 -0.00277
Ba11 -0.00001 0.00017 -0.00039
Ba12 0.00020 -0.00012 -0.00117
Ba13 -0.00005 0.00208 -0.00095
Ba14 -0.00055 0.00423 0.00044
Ba15 -0.00282 0.00201 -0.00432
Ba16 0.00001 0.00010 -0.00031
Ba17 0.00021 0.00006 0.00008
Ba18 -0.00006 0.00215 -0.00169
Ba19 0.00132 0.01608 0.00056
Ba20 0.00387 0.00172 0.00671

Ba4 moved by 0.00001 -0.01500 0.00000; energy -221689.057896
N1 -0.00824 0.00710 0.00190
N2 0.00169 0.00032 -0.00079
N3 -0.00218 -0.01131 0.00093
N4 0.00956 -0.00062 -0.00438
N5 0.00129 0.00028 -0.00088
N6 0.00330 -0.01195 -0.01053
N7 0.00050 0.00813 -0.00174
N8 0.00296 -0.00302 0.00237
V1 0.01298 -0.00256 -0.00863
V2 -0.02076 0.00241 0.01255
V3 0.01040 -0.01057 0.01353
V4 -0.01082 -0.01014 -0.00396
Se1 0.00001 0.00012 0.00015
Se2 -0.00010 -0.00007 0.00055
Se3 0.00099 -0.00034 -0.00266
Se4 -0.00013 0.00091 -0.00012
Se5 -0.00001 0.00009 0.00042
Se6 -0.00019 0.00001 0.00002
Se7 -0.00024 0.00133 0.00132
Se8 -0.00004 0.00232 0.00008
Se9 0.00002 -0.00016 0.00104
Se10 0.00017 0.00002 0.00011
Se11 0.00013 0.00053 0.00101
Se12 -0.00001 -0.00326 0.00231
Se13 -0.00005 -0.00013 0.00035
Se14 0.00005 -0.00006 0.00070
Se15 -0.00064 -0.00112 -0.00141
Se16 0.00006 -0.00087 -0.00054
Ba1 -0.00001 -0.00014 -0.00057
Ba2 -0.00031 -0.00022 -0.00088
Ba3 -0.00064 0.00395 -0.00607
Ba4 0.00029 0.05045 0.00616
Ba5 0.00359 -0.00135 -0.00508
Ba6 0.00002 -0.00012 -0.00052
Ba7 -0.00032 0.00017 0.00002
Ba8 0.00009 0.00161 -0.00082
Ba9 -0.00062 0.00603 0.00087
Ba10 -0.00128 -0.00152 0.00297
Ba11 0.00003 0.00009 0.00012
Ba12 0.00033 0.00016 0.00013
Ba13 0.00045 -0.00185 0.00049
Ba14 0.00020 -0.00343 0.00042
Ba15 0.00247 -0.00235 0.00468
Ba16 -0.00003 0.00017 -0.00023
Ba17 0.00029 -0.00013 -0.00082
Ba18 -0.00033 -0.00172 0.00089
Ba19 -0.00076 -0.01580 0.00025
Ba20 -0.00412 -0.00138 -0.00569

Ba4 moved by -0.00355 -0.00350 0.01415; energy -221689.057632
N1 -0.00433 -0.00267 0.00984
N2 0.00252 -0.00066 -0.00074
N3 -0.00414 0.00012 0.00512
N4 -0.00021 0.00108 0.00747
N5 0.00245 0.00118 0.00042
N6 0.00123 -0.00504 0.01179
N7 -0.00039 0.00105 0.00081
N8 0.00130 0.00103 0.00825
V1 -0.00387 0.00892 -0.00359
V2 -0.02079 -0.01343 0.00439
V3 0.00012 -0.00058 -0.00364
V4 -0.00137 0.00001 0.00178
Se1 0.00008 0.00007 -0.00162
Se2 0.00029 -0.00048 -0.00157
Se3 0.00324 0.00161 -0.00386
Se4 0.00038 0.00015 0.00030
Se5 -0.00004 -0.00001 -0.00092
Se6 0.00018 0.00031 -0.00189
Se7 0.00073 -0.00059 -0.00108
Se8 -0.00042 0.00027 0.00008
Se9 -0.00002 0.00008 -0.00202
Se10 -0.00029 0.00043 -0.00142
Se11 -0.00062 -0.00064 -0.00119
Se12 -0.00264 -0.00317 0.03182
Se13 0.00004 -0.00004 -0.00128
Se14 -0.00036 -0.00051 -0.00150
Se15 -0.00167 0.00132 -0.00130
Se16 0.00074 -0.00007 -0.00008
Ba1 0.00001 -0.00009 0.00095
Ba2 -0.00022 -0.00004 0.00137
Ba3 0.00389 0.00584 0.01584
Ba4 0.02900 0.00569 -0.08151
Ba5 -0.00583 0.00645 0.00324
Ba6 0.00002 -0.00012 0.00116
Ba7 -0.00023 0.00000 0.00143
Ba8 -0.00065 0.00058 0.00027
Ba9 -0.00484 0.00029 -0.00468
Ba10 -0.00358 -0.00418 0.00302
Ba11 0.00001 0.00007 0.00448
Ba12 0.00023 0.00003 0.00198
Ba13 -0.00060 -0.00057 -0.00036
Ba14 -0.00086 0.00010 -0.00167
Ba15 0.00434 -0.00494 0.00016
Ba16 -0.00002 0.00013 0.00133
Ba17 0.00017 0.00002 0.00133
Ba18 0.00073 -0.00090 0.00018
Ba19 0.00177 -0.00290 -0.00274
Ba20 0.00450 0.00486 -0.00012

Ba4 moved by 0.00355 0.00350 -0.01415; energy -221689.057618
N1 0.00535 0.00290 -0.01180
N2 -0.00201 0.00014 -0.00019
N3 0.00493 -0.00123 -0.00564
N4 0.00087 -0.00099 -0.00763
N5 -0.00230 -0.00074 -0.00141
N6 -0.00020 0.00451 -0.01099
N7 0.00050 0.00237 -0.00040
N8 -0.00206 -0.00280 -0.00890
V1 0.00169 -0.00980 0.00549
V2 0.01808 0.01332 -0.00366
V3 0.00033 -0.00054 0.00397
V4 0.00205 0.00090 -0.00002
Se1 -0.00016 -0.00035 0.00219
Se2 -0.00061 0.00048 0.00211
Se3 -0.00305 -0.00141 0.00336
Se4 -0.00047 0.00006 -0.00077
Se5 0.00012 -0.00025 0.00219
Se6 -0.00044 -0.00031 0.00263
Se7 -0.00039 0.00068 0.00089
Se8 0.00042 -0.00021 -0.00087
Se9 0.00015 0.00016 0.00306
Se10 0.00055 -0.00048 0.00204
Se11 0.00093 0.00063 0.00069
Se12 0.00290 0.00360 -0.03486
Se13 -0.00022 0.00030 0.00174
Se14 0.00059 0.00050 0.00210
Se15 0.00133 -0.00136 0.00101
Se16 -0.00066 0.00013 -0.00052
Ba1 0.00000 -0.00014 -0.00174
Ba2 -0.00033 -0.00019 -0.00211
Ba3 -0.00418 -0.00640 -0.01544
Ba4 -0.02978 -0.00647 0.08358
Ba5 0.00602 -0.00643 -0.00251
Ba6 -0.00001 -0.00015 -0.00185
Ba7 -0.00034 0.00016 -0.00225
Ba8 0.00096 -0.00088 -0.00005
Ba9 0.00520 0.00005 0.00482
Ba10 0.00386 0.00390 -0.00283
Ba11 0.00000 0.00018 -0.00482
Ba12 0.00029 0.00001 -0.00301
Ba13 0.00098 0.00078 -0.00013
Ba14 0.00050 0.00070 0.00256
Ba15 -0.00472 0.00468 0.00023
Ba16 -0.00001 0.00014 -0.00189
Ba17 0.00032 -0.00009 -0.00209
Ba18 -0.00111 0.00130 -0.00101
Ba19 -0.00115 0.00329 0.00355
Ba20 -0.00474 -0.00461 0.00122

Ba5 moved by 0.01500 0.00000 -0.00001; energy -221689.057728
N1 -0.00203 -0.00014 -0.00041
N2 0.00069 -0.00025 -0.00158
N3 -0.00039 -0.00063 -0.00052
N4 -0.00325 0.00053 0.00165
N5 -0.00069 -0.00009 -0.00190
N6 0.00933 -0.00143 0.00220
N7 0.00086 0.00115 0.00046
N8 0.00115 -0.00045 0.00035
V1 -0.00057 -0.00020 0.00063
V2 0.00053 -0.00035 -0.00075
V3 -0.00198 0.00054 -0.00146
V4 -0.00101 0.00008 0.00073
Se1 -0.00001 -0.00017 0.00007
Se2 0.00370 -0.00006 0.00117
Se3 0.00000 0.00008 -0.00012
Se4 0.00996 -0.00771 -0.00180
Se5 0.00001 -0.00015 0.00113
Se6 0.00121 0.00000 0.00041
Se7 0.00008 0.00000 0.00004
Se8 0.01179 0.00991 0.00056
Se9 0.00005 0.00015 0.00101
Se10 -0.00146 -0.00001 0.00032
Se11 0.00014 0.00000 -0.00012
Se12 0.00944 -0.00744 0.00045
Se13 -0.00003 0.00015 -0.00002
Se14 -0.00217 -0.00002 0.00025
Se15 -0.00007 0.00016 0.00003
Se16 0.00887 0.00655 -0.00123
Ba1 0.00080 -0.00114 -0.00444
Ba2 -0.00022 -0.00011 -0.00046
Ba3 -0.00018 -0.00041 -0.00022
Ba4 0.00181 -0.00376 -0.00657
Ba5 -0.07254 -0.00059 0.00103
Ba6 0.00066 0.00093 0.00383
Ba7 -0.00022 0.00008 -0.00051
Ba8 0.00022 -0.00012 0.00027
Ba9 -0.00004 0.00371 0.00595
Ba10 -0.00818 -0.00013 0.00025
Ba11 0.00056 -0.00079 0.00378
Ba12 0.00019 0.00002 -0.00064
Ba13 0.00007 0.00009 -0.00011
Ba14 0.00256 -0.00206 0.00523
Ba15 0.00760 0.00003 0.00047
Ba16 0.00094 0.00136 -0.00440
Ba17 0.00024 -0.00004 -0.00059
Ba18 -0.00012 0.00016 -0.00086
Ba19 0.00248 0.00261 -0.00425
Ba20 0.01924 0.00004 0.00072

Ba5 moved by -0.01500 0.00000 0.00001; energy -221689.057726
N1 0.00307 0.00034 -0.00150
N2 -0.00022 -0.00028 0.00065
N3 0.00164 -0.00058 -0.00010
N4 0.00404 -0.00036 -0.00182
N5 0.00082 0.00053 0.00087
N6 -0.00822 0.00084 -0.00122
N7 -0.00074 0.00226 -0.00006
N8 -0.00198 -0.00142 -0.00090
V1 -0.00162 -0.00067 0.00134
V2 -0.00305 0.00038 0.00158
V3 0.00237 -0.00163 0.00179
V4 0.00179 0.00090 0.00105
Se1 -0.00008 -0.00012 0.00051
Se2 -0.00400 0.00006 -0.00060
Se3 0.00015 0.00009 -0.00035
Se4 -0.00962 0.00742 0.00126
Se5 0.00008 -0.00011 0.00014
Se6 -0.00147 -0.00001 0.00033
Se7 0.00025 0.00010 -0.00025
Se8 -0.01225 -0.01045 -0.00141
Se9 0.00009 0.00011 0.00004
Se10 0.00173 -0.00004 0.00029
Se11 0.00018 -0.00001 -0.00039
Se12 -0.00960 0.00825 -0.00156
Se13 -0.00015 0.00011 0.00048
Se14 0.00240 0.00001 0.00038
Se15 -0.00025 -0.00020 -0.00032
Se16 -0.00838 -0.00603 0.00059
Ba1 -0.00080 0.00090 0.00363
Ba2 -0.00033 -0.00012 -0.00028
Ba3 -0.00021 -0.00030 0.00042
Ba4 -0.00322 0.00327 0.00647
Ba5 0.07273 0.00085 -0.00014
Ba6 -0.00063 -0.00121 -0.00453
Ba7 -0.00036 0.00008 -0.00031
Ba8 0.00011 -0.00019 -0.00002
Ba9 0.00041 -0.00338 -0.00587
Ba10 0.00841 -0.00018 0.00000
Ba11 -0.00054 0.00106 -0.00410
Ba12 0.00034 0.00002 -0.00041
Ba13 0.00032 0.00014 -0.00037
Ba14 -0.00291 0.00282 -0.00433
Ba15 -0.00794 -0.00033 -0.00009
Ba16 -0.00097 -0.00107 0.00384
Ba17 0.00026 -0.00003 -0.00015
Ba18 -0.00027 0.00026 0.00003
Ba19 -0.00185 -0.00224 0.00509
Ba20 -0.01949 0.00024 0.00035

Ba5 moved by -0.00001 0.01500 0.00000; energy -221689.057696
N1 -0.00017 -0.00289 0.00043
N2 -0.00070 -0.00166 -0.00039
N3 0.00065 -0.00074 -0.00116
N4 0.00008 0.00214 0.00062
N5 -0.00100 0.00148 -0.00044
N6 -0.00084 0.00887 -0.00092
N7 0.00063 0.00186 0.00146
N8 -0.00066 -0.00264 -0.00144
V1 -0.00061 0.00091 0.00012
V2 -0.00068 -0.00071 0.00000
V3 0.00121 -0.00265 0.00149
V4 0.00105 0.00169 0.00129
Se1 -0.00008 -0.00015 0.00054
Se2 -0.00023 0.00405 -0.00047
Se3 0.00014 0.00013 -0.00028
Se4 -0.00700 0.00903 0.00127
Se5 0.00008 -0.00015 0.00089
Se6 -0.00015 -0.00187 0.00029
Se7 0.00009 -0.00002 -0.00019
Se8 0.00931 0.01116 0.00064
Se9 0.00007 0.00011 0.00003
Se10 0.00013 -0.00168 0.00027
Se11 0.00018 -0.00009 -0.00049
Se12 -0.00743 0.01001 -0.00147
Se13 -0.00008 0.00009 -0.00027
Se14 0.00012 0.00175 0.00025
Se15 -0.00020 -0.00009 -0.00032
Se16 0.00679 0.00845 -0.00090
Ba1 -0.00097 0.00052 0.00363
Ba2 -0.00027 -0.00022 -0.00022
Ba3 -0.00027 -0.00036 0.00051
Ba4 -0.00448 0.00115 0.00620
Ba5 -0.00051 -0.07673 -0.00486
Ba6 0.00122 0.00069 0.00413
Ba7 -0.00028 0.00017 -0.00029
Ba8 0.00025 -0.00019 0.00043
Ba9 0.00374 0.00374 0.00780
Ba10 0.00001 0.01972 0.00016
Ba11 -0.00097 0.00080 -0.00439
Ba12 0.00026 0.00008 -0.00042
Ba13 0.00024 0.00013 -0.00033
Ba14 -0.00277 0.00159 -0.00384
Ba15 0.00005 0.00779 0.00017
Ba16 0.00108 0.00083 -0.00442
Ba17 0.00024 -0.00007 -0.00025
Ba18 -0.00024 0.00021 -0.00057
Ba19 0.00298 0.00183 -0.00468
Ba20 -0.00003 -0.00799 0.00045

Ba5 moved by 0.00001 -0.01500 0.00000; energy -221689.057694
N1 0.00122 0.00309 -0.00235
N2 0.00116 0.00113 -0.00053
N3 0.00060 -0.00045 0.00054
N4 0.00068 -0.00197 -0.00072
N5 0.00113 -0.00104 -0.00057
N6 0.00194 -0.00949 0.00192
N7 -0.00051 0.00156 -0.00108
N8 -0.00018 0.00076 0.00088
V1 -0.00159 -0.00178 0.00185
V2 -0.00183 0.00071 0.00081
V3 -0.00081 0.00157 -0.00116
V4 -0.00026 -0.00071 0.00048
Se1 0.00000 -0.00013 0.00005
Se2 -0.00008 -0.00406 0.00103
Se3 0.00001 0.00004 -0.00017
Se4 0.00742 -0.00925 -0.00181
Se5 0.00000 -0.00012 0.00038
Se6 -0.00012 0.00186 0.00048
Se7 0.00023 0.00012 -0.00001
Se8 -0.00992 -0.01161 -0.00150
Se9 0.00007 0.00014 0.00102
Se10 0.00013 0.00163 0.00034
Se11 0.00014 0.00008 -0.00002
Se12 0.00714 -0.00924 0.00037
Se13 -0.00009 0.00017 0.00073
Se14 0.00011 -0.00176 0.00035
Se15 -0.00012 0.00005 0.00003
Se16 -0.00621 -0.00796 0.00026
Ba1 0.00099 -0.00074 -0.00444
Ba2 -0.00028 -0.00001 -0.00051
Ba3 -0.00013 -0.00035 -0.00031
Ba4 0.00300 -0.00169 -0.00630
Ba5 0.00081 0.07693 0.00576
Ba6 -0.00122 -0.00095 -0.00484
Ba7 -0.00029 -0.00001 -0.00054
Ba8 0.00007 -0.00013 -0.00019
Ba9 -0.00329 -0.00343 -0.00768
Ba10 0.00023 -0.02005 0.00003
Ba11 0.00097 -0.00056 0.00405
Ba12 0.00027 -0.00004 -0.00064
Ba13 0.00015 0.00010 -0.00015
Ba14 0.00244 -0.00077 0.00472
Ba15 -0.00040 -0.00808 0.00022
Ba16 -0.00109 -0.00057 0.00385
Ba17 0.00025 0.00000 -0.00050
Ba18 -0.00015 0.00021 -0.00026
Ba19 -0.00238 -0.00142 0.00552
Ba20 -0.00019 0.00826 0.00061

Ba5 moved by -0.00355 -0.00350 0.01415; energy -221689.057960
N1 0.00109 0.00090 0.00207
N2 -0.00234 -0.00026 -0.00029
N3 0.00054 -0.00136 -0.00079
N4 0.00184 0.00009 0.00175
N5 -0.00467 -0.00096 -0.00155
N6 -0.00770 0.00173 0.00080
N7 0.00068 0.00452 -0.00245
N8 0.00067 -0.00030 -0.00028
V1 -0.00024 0.00054 0.00058
V2 0.00118 0.00091 0.00039
V3 0.00898 -0.00686 0.01385
V4 0.00143 0.00054 0.00136
Se1 -0.00064 0.00041 -0.00218
Se2 -0.00102 -0.00088 -0.00054
Se3 0.00001 -0.00017 -0.00212
Se4 -0.00120 0.00050 0.00465
Se5 0.00065 0.00039 -0.00227
Se6 -0.00047 0.00043 0.00000
Se7 0.00007 0.00009 -0.00204
Se8 -0.00446 -0.00409 0.00375
Se9 0.00068 -0.00041 -0.00191
Se10 0.00054 0.00031 -0.00002
Se11 0.00025 0.00007 -0.00287
Se12 0.00068 -0.00174 0.00456
Se13 -0.00069 -0.00046 -0.00199
Se14 0.00058 -0.00038 -0.00010
Se15 -0.00044 -0.00116 -0.00329
Se16 -0.00358 -0.00337 0.00450
Ba1 -0.00368 0.00368 0.00195
Ba2 -0.00024 -0.00009 0.00220
Ba3 -0.00090 -0.00021 0.00199
Ba4 -0.00651 0.00539 0.00264
Ba5 0.01802 0.01304 -0.03678
Ba6 0.00361 0.00350 0.00003
Ba7 -0.00023 0.00005 0.00182
Ba8 0.00047 -0.00011 0.00202
Ba9 0.00468 0.00548 0.00020
Ba10 0.00238 -0.00453 -0.00300
Ba11 0.00389 -0.00367 0.00196
Ba12 0.00021 0.00006 0.00164
Ba13 0.00136 -0.00021 0.00213
Ba14 0.00376 -0.00250 -0.00035
Ba15 -0.00233 -0.00207 -0.00222
Ba16 -0.00440 -0.00422 0.00388
Ba17 0.00023 -0.00007 0.00446
Ba18 -0.00163 0.00016 0.00275
Ba19 -0.00609 -0.00471 0.00304
Ba20 -0.00504 0.00203 -0.00388

Ba5 moved by 0.00355 0.00350 -0.01415; energy -221689.057954
N1 -0.00004 -0.00070 -0.00393
N2 0.00277 -0.00027 -0.00062
N3 0.00071 0.00015 0.00018
N4 -0.00106 0.00009 -0.00180
N5 0.00472 0.00138 0.00053
N6 0.00854 -0.00211 0.00128
N7 -0.00056 -0.00114 0.00280
N8 -0.00147 -0.00156 -0.00024
V1 -0.00194 -0.00141 0.00138
V2 -0.00364 -0.00089 0.00040
V3 -0.00841 0.00573 -0.01319
V4 -0.00064 0.00045 0.00041
Se1 0.00055 -0.00070 0.00275
Se2 0.00071 0.00090 0.00050
Se3 0.00015 0.00033 0.00165
Se4 0.00109 -0.00025 -0.00508
Se5 -0.00057 -0.00066 0.00353
Se6 0.00020 -0.00045 0.00071
Se7 0.00026 0.00001 0.00184
Se8 0.00442 0.00413 -0.00457
Se9 -0.00054 0.00066 0.00295
Se10 -0.00028 -0.00036 0.00061
Se11 0.00007 -0.00008 0.00234
Se12 -0.00039 0.00196 -0.00555
Se13 0.00052 0.00072 0.00244
Se14 -0.00036 0.00038 0.00068
Se15 0.00012 0.00110 0.00299
Se16 0.00376 0.00351 -0.00505
Ba1 0.00372 -0.00396 -0.00274
Ba2 -0.00032 -0.00014 -0.00292
Ba3 0.00050 -0.00050 -0.00178
Ba4 0.00500 -0.00584 -0.00279
Ba5 -0.01776 -0.01319 0.03673
Ba6 -0.00362 -0.00379 -0.00068
Ba7 -0.00035 0.00011 -0.00263
Ba8 -0.00014 -0.00021 -0.00177
Ba9 -0.00425 -0.00514 -0.00019
Ba10 -0.00215 0.00425 0.00325
Ba11 -0.00392 0.00396 -0.00227
Ba12 0.00031 -0.00002 -0.00268
Ba13 -0.00095 0.00044 -0.00260
Ba14 -0.00409 0.00329 0.00117
Ba15 0.00200 0.00179 0.00259
Ba16 0.00445 0.00456 -0.00448
Ba17 0.00026 0.00000 -0.00523
Ba18 0.00123 0.00027 -0.00356
Ba19 0.00658 0.00501 -0.00222
Ba20 0.00482 -0.00177 0.00491

Ba6 moved by 0.01500 0.00000 -0.00001; energy -221689.057771
N1 0.00052 0.00020 -0.00025
N2 0.00021 -0.00022 -0.00047
N3 0.00064 -0.00057 -0.00029
N4 0.00040 0.00003 0.00058
N5 -0.00006 0.00012 -0.00051
N6 0.00050 -0.00027 -0.00029
N7 0.00007 0.00172 0.00018
N8 -0.00047 -0.00098 -0.00039
V1 -0.00105 -0.00032 0.00083
V2 -0.00113 -0.00010 0.00025
V3 0.00035 -0.00067 0.00042
V4 0.00044 0.00059 0.00092
Se1 0.00150 -0.00019 0.00029
Se2 0.00919 0.00762 0.00038
Se3 0.00008 0.00010 0.00017
Se4 -0.00252 -0.00004 -0.00027
Se5 -0.00169 -0.00021 0.00068
Se6 0.00874 -0.00728 -0.00038
Se7 0.00016 0.00006 0.00021
Se8 0.00339 -0.00010 0.00025
Se9 -0.00223 0.00020 0.00053
Se10 0.00876 0.00669 -0.00001
Se11 0.00013 -0.00005 -0.00086
Se12 0.00169 0.00028 -0.00049
Se13 0.00369 0.00033 0.00022
Se14 0.00955 -0.00748 -0.00074
Se15 -0.00021 -0.00005 -0.00054
Se16 -0.00153 0.00016 -0.00029
Ba1 0.02016 -0.00030 -0.00029
Ba2 0.00118 -0.00238 0.00541
Ba3 -0.00022 -0.00035 0.00007
Ba4 -0.00076 -0.00028 -0.00007
Ba5 0.00071 0.00128 0.00468
Ba6 -0.06681 0.00147 -0.00246
Ba7 0.00079 0.00165 0.00453
Ba8 0.00020 -0.00018 0.00004
Ba9 0.00023 0.00014 0.00019
Ba10 0.00159 -0.00241 0.00561
Ba11 -0.00845 0.00032 0.00000
Ba12 0.00124 -0.00136 -0.00497
Ba13 0.00018 0.00012 -0.00025
Ba14 -0.00013 0.00043 0.00041
Ba15 0.00053 0.00088 -0.00411
Ba16 0.00857 0.00037 -0.00013
Ba17 0.00121 0.00143 -0.00509
Ba18 -0.00017 0.00022 -0.00043
Ba19 0.00036 0.00022 0.00042
Ba20 0.00047 -0.00080 -0.00364

Ba6 moved by -0.01500 0.00000 0.00001; energy -221689.057770
N1 0.00051 -0.00001 -0.00167
N2 0.00024 -0.00031 -0.00045
N3 0.00061 -0.00063 -0.00032
N4 0.00035 0.00015 -0.00066
N5 0.00015 0.00030 -0.00050
N6 0.00056 -0.00029 0.00112
N7 0.00006 0.00173 0.00021
N8 -0.00035 -0.00088 -0.00015
V1 -0.00115 -0.00057 0.00114
V2 -0.00135 0.00011 0.00054
V3 0.00012 -0.00049 0.00001
V4 0.00035 0.00039 0.00085
Se1 -0.00159 -0.00010 0.00030
Se2 -0.00906 -0.00708 0.00014
Se3 0.00008 0.00007 -0.00063
Se4 0.00243 0.00026 -0.00023
Se5 0.00178 -0.00005 0.00058
Se6 -0.00858 0.00677 0.00109
Se7 0.00017 0.00003 -0.00041
Se8 -0.00341 0.00018 -0.00112
Se9 0.00237 0.00005 0.00056
Se10 -0.00894 -0.00726 0.00062
Se11 0.00018 0.00004 0.00035
Se12 -0.00145 0.00000 -0.00055
Se13 -0.00387 -0.00007 0.00029
Se14 -0.00978 0.00801 0.00138
Se15 -0.00011 0.00000 0.00024
Se16 0.00163 -0.00010 -0.00030
Ba1 -0.02015 0.00007 -0.00051
Ba2 -0.00170 0.00216 -0.00616
Ba3 -0.00018 -0.00035 0.00012
Ba4 -0.00069 -0.00024 -0.00007
Ba5 -0.00059 -0.00117 -0.00391
Ba6 0.06688 -0.00179 0.00180
Ba7 -0.00135 -0.00150 -0.00537
Ba8 0.00013 -0.00014 0.00022
Ba9 0.00020 0.00019 -0.00011
Ba10 -0.00137 0.00207 -0.00535
Ba11 0.00847 -0.00007 -0.00031
Ba12 -0.00073 0.00139 0.00391
Ba13 0.00022 0.00011 -0.00022
Ba14 -0.00021 0.00037 0.00046
Ba15 -0.00085 -0.00118 0.00452
Ba16 -0.00859 -0.00010 -0.00041
Ba17 -0.00073 -0.00149 0.00432
Ba18 -0.00023 0.00021 -0.00039
Ba19 0.00024 0.00017 0.00038
Ba20 -0.00068 0.00108 0.00470

Ba6 moved by -0.00001 0.01500 0.00000; energy -221689.057766
N1 0.00054 0.00014 -0.00013
N2 0.00014 -0.00025 -0.00041
N3 0.00063 -0.00071 -0.00032
N4 0.00035 0.00011 -0.00070
N5 0.00007 0.00021 -0.00052
N6 0.00062 -0.00034 -0.00009
N7 0.00008 0.00178 0.00021
N8 -0.00035 -0.00084 -0.00015
V1 -0.00101 -0.00029 0.00079
V2 -0.00134 0.00011 0.00054
V3 0.00027 -0.00062 0.00034
V4 0.00036 0.00039 0.00084
Se1 0.00003 -0.00247 0.00036
Se2 0.00742 0.00945 0.00045
Se3 0.00006 0.00004 -0.00059
Se4 0.00010 0.00179 -0.00030
Se5 -0.00004 -0.00190 0.00062
Se6 -0.00683 0.00844 0.00105
Se7 0.00019 0.00007 0.00021
Se8 -0.00015 0.00355 -0.00095
Se9 0.00002 0.00168 0.00055
Se10 0.00675 0.00852 -0.00002
Se11 0.00016 0.00002 0.00037
Se12 -0.00002 -0.00216 -0.00056
Se13 0.00012 0.00396 0.00022
Se14 -0.00786 0.00987 0.00139
Se15 -0.00020 -0.00007 -0.00057
Se16 0.00019 -0.00158 -0.00038
Ba1 0.00020 -0.00870 -0.00049
Ba2 -0.00259 0.00126 -0.00619
Ba3 -0.00022 -0.00040 0.00009
Ba4 -0.00075 -0.00028 -0.00006
Ba5 0.00114 0.00086 0.00472
Ba6 0.00171 -0.06732 0.00157
Ba7 0.00135 0.00114 0.00456
Ba8 0.00016 -0.00013 0.00017
Ba9 0.00022 0.00019 0.00001
Ba10 -0.00213 0.00136 -0.00541
Ba11 -0.00021 0.02014 -0.00025
Ba12 -0.00110 0.00104 0.00396
Ba13 0.00021 0.00008 -0.00025
Ba14 -0.00017 0.00036 0.00039
Ba15 0.00094 0.00058 -0.00417
Ba16 0.00022 0.00883 -0.00039
Ba17 0.00167 0.00090 -0.00516
Ba18 -0.00022 0.00028 -0.00040
Ba19 0.00030 0.00024 0.00031
Ba20 -0.00105 0.00074 0.00478

Ba6 moved by 0.00001 -0.01500 0.00000; energy -221689.057770
N1 0.00050 0.00005 -0.00179
N2 0.00030 -0.00028 -0.00051
N3 0.00062 -0.00049 -0.00030
N4 0.00040 0.00007 0.00062
N5 0.00002 0.00022 -0.00049
N6 0.00044 -0.00022 0.00092
N7 0.00005 0.00167 0.00018
N8 -0.00047 -0.00102 -0.00039
V1 -0.00118 -0.00059 0.00117
V2 -0.00114 -0.00009 0.00026
V3 0.00020 -0.00054 0.00009
V4 0.00043 0.00059 0.00093
Se1 -0.00012 0.00219 0.00025
Se2 -0.00720 -0.00898 0.00007
Se3 0.00009 0.00013 0.00013
Se4 -0.00018 -0.00158 -0.00017
Se5 0.00012 0.00164 0.00064
Se6 0.00707 -0.00888 -0.00034
Se7 0.00014 0.00003 -0.00041
Se8 0.00014 -0.00346 0.00008
Se9 0.00012 -0.00143 0.00050
Se10 -0.00700 -0.00902 0.00063
Se11 0.00015 -0.00002 -0.00088
Se12 0.00026 0.00245 -0.00051
Se13 -0.00030 -0.00370 0.00029
Se14 0.00754 -0.00942 -0.00075
Se15 -0.00012 0.00002 0.00028
Se16 -0.00008 0.00163 -0.00021
Ba1 -0.00019 0.00847 -0.00030
Ba2 0.00203 -0.00153 0.00544
Ba3 -0.00018 -0.00031 0.00011
Ba4 -0.00070 -0.00024 -0.00007
Ba5 -0.00100 -0.00078 -0.00395
Ba6 -0.00167 0.06698 -0.00224
Ba7 -0.00194 -0.00096 -0.00540
Ba8 0.00017 -0.00019 0.00009
Ba9 0.00020 0.00015 0.00007
Ba10 0.00238 -0.00166 0.00567
Ba11 0.00022 -0.01988 -0.00006
Ba12 0.00164 -0.00098 -0.00502
Ba13 0.00019 0.00015 -0.00024
Ba14 -0.00017 0.00044 0.00047
Ba15 -0.00129 -0.00085 0.00458
Ba16 -0.00025 -0.00856 -0.00015
Ba17 -0.00117 -0.00099 0.00438
Ba18 -0.00018 0.00015 -0.00042
Ba19 0.00031 0.00015 0.00048
Ba20 0.00081 -0.00048 -0.00371

Ba6 moved by -0.00355 -0.00350 0.01415; energy -221689.057792
N1 0.00237 0.00195 -0.00508
N2 0.00043 -0.00011 -0.00162
N3 0.00079 -0.00074 -0.00139
N4 0.00191 -0.00139 -0.00302
N5 0.00077 0.00030 -0.00153
N6 -0.00069 -0.00009 -0.00241
N7 -0.00022 0.00169 -0.00109
N8 -0.00083 -0.00117 -0.00174
V1 -0.00211 -0.00162 0.00330
V2 -0.00237 0.00100 0.00237
V3 0.00102 -0.00119 0.00218
V4 0.00076 0.00111 0.00180
Se1 -0.00045 0.00035 0.00029
Se2 -0.00399 -0.00383 0.00511
Se3 0.00018 -0.00033 -0.00234
Se4 0.00010 -0.00032 0.00003
Se5 0.00056 0.00026 0.00098
Se6 -0.00047 -0.00047 0.00551
Se7 0.00040 0.00031 -0.00219
Se8 -0.00090 -0.00070 0.01657
Se9 0.00080 -0.00025 0.00053
Se10 -0.00356 -0.00378 0.00527
Se11 -0.00034 0.00038 -0.00237
Se12 -0.00014 0.00089 -0.00043
Se13 -0.00114 -0.00077 0.01227
Se14 -0.00074 -0.00003 0.00503
Se15 -0.00052 -0.00057 -0.00191
Se16 0.00028 0.00045 0.00008
Ba1 -0.00496 0.00183 -0.00414
Ba2 0.00514 -0.00512 0.00189
Ba3 -0.00018 -0.00040 0.00165
Ba4 -0.00052 -0.00008 0.00152
Ba5 0.00361 0.00381 0.00072
Ba6 0.01337 0.01697 -0.06004
Ba7 0.00365 0.00397 -0.00051
Ba8 -0.00025 -0.00017 0.00508
Ba9 0.00016 0.00038 0.00127
Ba10 0.00573 -0.00549 0.00192
Ba11 0.00222 -0.00451 -0.00375
Ba12 -0.00391 0.00441 0.00144
Ba13 0.00034 -0.00004 0.00151
Ba14 -0.00039 0.00030 0.00206
Ba15 -0.00468 -0.00459 0.00449
Ba16 -0.00228 -0.00184 -0.00204
Ba17 -0.00472 -0.00512 0.00393
Ba18 -0.00029 0.00025 0.00105
Ba19 -0.00006 0.00006 0.00503
Ba20 -0.00387 0.00410 0.00277

Ba6 moved by 0.00355 0.00350 -0.01415; energy -221689.057801
N1 -0.00132 -0.00174 0.00313
N2 0.00002 -0.00041 0.00070
N3 0.00046 -0.00046 0.00078
N4 -0.00115 0.00157 0.00293
N5 -0.00069 0.00013 0.00051
N6 0.00174 -0.00047 0.00323
N7 0.00035 0.00176 0.00148
N8 0.00001 -0.00069 0.00120
V1 -0.00008 0.00073 -0.00132
V2 -0.00011 -0.00098 -0.00157
V3 -0.00055 0.00003 -0.00175
V4 0.00002 -0.00014 -0.00003
Se1 0.00036 -0.00065 0.00028
Se2 0.00372 0.00389 -0.00453
Se3 -0.00002 0.00050 0.00188
Se4 -0.00018 0.00053 -0.00047
Se5 -0.00048 -0.00053 0.00026
Se6 0.00014 0.00053 -0.00478
Se7 -0.00007 -0.00021 0.00200
Se8 0.00095 0.00079 -0.01605
Se9 -0.00067 0.00050 0.00050
Se10 0.00378 0.00368 -0.00469
Se11 0.00066 -0.00039 0.00186
Se12 0.00038 -0.00059 -0.00059
Se13 0.00097 0.00100 -0.01296
Se14 0.00103 -0.00005 -0.00444
Se15 0.00020 0.00052 0.00162
Se16 -0.00017 -0.00039 -0.00065
Ba1 0.00497 -0.00206 0.00335
Ba2 -0.00574 0.00492 -0.00261
Ba3 -0.00022 -0.00031 -0.00145
Ba4 -0.00093 -0.00044 -0.00166
Ba5 -0.00346 -0.00369 0.00000
Ba6 -0.01344 -0.01724 0.05917
Ba7 -0.00424 -0.00383 -0.00028
Ba8 0.00058 -0.00015 -0.00487
Ba9 0.00027 -0.00004 -0.00119
Ba10 -0.00544 0.00514 -0.00169
Ba11 -0.00221 0.00476 0.00344
Ba12 0.00447 -0.00442 -0.00249
Ba13 0.00006 0.00027 -0.00199
Ba14 0.00005 0.00050 -0.00119
Ba15 0.00427 0.00423 -0.00404
Ba16 0.00226 0.00210 0.00150
Ba17 0.00530 0.00512 -0.00474
Ba18 -0.00011 0.00018 -0.00187
Ba19 0.00067 0.00033 -0.00418
Ba20 0.00360 -0.00378 -0.00171

Ba7 moved by 0.01500 0.00000 -0.00001; energy -221689.057774
N1 0.00057 0.00007 -0.00100
N2 0.00042 -0.00039 -0.00033
N3 0.00046 -0.00051 -0.00004
N4 0.00048 0.00008 -0.00009
N5 0.00029 -0.00005 -0.00045
N6 0.00030 -0.00006 0.00017
N7 0.00044 0.00160 -0.00002
N8 -0.00016 -0.00060 -0.00052
V1 -0.00113 -0.00032 0.00106
V2 -0.00143 -0.00011 0.00060
V3 0.00081 -0.00074 0.00061
V4 0.00037 0.00045 0.00087
Se1 0.00869 -0.00711 -0.00005
Se2 -0.00198 -0.00001 0.00023
Se3 -0.00178 0.00011 -0.00026
Se4 -0.00006 0.00009 0.00015
Se5 0.00819 0.00637 0.00041
Se6 -0.00243 0.00000 0.00034
Se7 -0.00097 -0.00001 -0.00010
Se8 -0.00005 0.00004 -0.00081
Se9 0.00816 -0.00623 0.00091
Se10 0.00422 -0.00001 0.00004
Se11 0.00189 0.00003 -0.00026
Se12 0.00009 0.00015 -0.00094
Se13 0.00918 0.00758 0.00023
Se14 0.00151 0.00000 0.00028
Se15 0.00250 -0.00008 0.00056
Se16 0.00004 0.00004 0.00002
Ba1 0.00117 -0.00192 -0.00546
Ba2 -0.00847 -0.00017 -0.00041
Ba3 0.00033 -0.00170 0.00411
Ba4 -0.00062 -0.00023 0.00002
Ba5 0.00014 0.00005 0.00045
Ba6 0.00106 0.00151 0.00453
Ba7 -0.06602 -0.00109 -0.00084
Ba8 0.00135 0.00140 -0.00479
Ba9 0.00009 0.00009 -0.00001
Ba10 0.00014 -0.00016 0.00016
Ba11 0.00111 -0.00160 0.00474
Ba12 0.02048 0.00007 -0.00047
Ba13 0.00059 -0.00101 -0.00460
Ba14 -0.00019 0.00037 0.00034
Ba15 -0.00023 -0.00013 0.00024
Ba16 0.00092 0.00160 -0.00489
Ba17 0.00883 -0.00007 -0.00038
Ba18 0.00043 0.00230 0.00461
Ba19 0.00041 0.00024 0.00054
Ba20 -0.00019 0.00013 0.00056

Ba7 moved by -0.01500 0.00000 0.00001; energy -221689.057783
N1 0.00047 0.00012 -0.00091
N2 0.00003 -0.00014 -0.00059
N3 0.00079 -0.00069 -0.00057
N4 0.00027 0.00010 0.00002
N5 -0.00019 0.00048 -0.00057
N6 0.00075 -0.00050 0.00066
N7 -0.00032 0.00185 0.00041
N8 -0.00066 -0.00126 -0.00001
V1 -0.00106 -0.00056 0.00091
V2 -0.00107 0.00012 0.00019
V3 -0.00034 -0.00042 -0.00017
V4 0.00041 0.00053 0.00090
Se1 -0.00835 0.00632 0.00061
Se2 0.00166 0.00002 0.00030
Se3 0.00193 0.00006 -0.00016
Se4 -0.00003 0.00013 -0.00061
Se5 -0.00853 -0.00713 0.00087
Se6 0.00217 -0.00001 0.00034
Se7 0.00129 0.00011 -0.00011
Se8 0.00005 0.00004 0.00003
Se9 -0.00846 0.00699 0.00011
Se10 -0.00395 -0.00004 0.00051
Se11 -0.00157 -0.00004 -0.00025
Se12 0.00015 0.00014 -0.00009
Se13 -0.00889 -0.00679 0.00022
Se14 -0.00128 -0.00001 0.00031
Se15 -0.00282 0.00003 -0.00079
Se16 0.00006 0.00001 -0.00062
Ba1 -0.00114 0.00170 0.00469
Ba2 0.00792 -0.00007 -0.00032
Ba3 -0.00072 0.00100 -0.00393
Ba4 -0.00082 -0.00029 -0.00016
Ba5 0.00000 0.00005 0.00029
Ba6 -0.00108 -0.00177 -0.00519
Ba7 0.06538 0.00122 0.00005
Ba8 -0.00104 -0.00171 0.00501
Ba9 0.00033 0.00024 0.00010
Ba10 0.00010 -0.00016 0.00008
Ba11 -0.00112 0.00184 -0.00503
Ba12 -0.01995 -0.00004 -0.00059
Ba13 -0.00021 0.00124 0.00411
Ba14 -0.00016 0.00043 0.00053
Ba15 -0.00011 -0.00016 0.00013
Ba16 -0.00092 -0.00134 0.00437
Ba17 -0.00834 0.00001 -0.00038
Ba18 -0.00080 -0.00188 -0.00544
Ba19 0.00019 0.00015 0.00027
Ba20 -0.00005 0.00014 0.00049

Ba7 moved by -0.00001 0.01500 0.00000; energy -221689.057784
N1 0.00048 0.00016 -0.00093
N2 0.00022 -0.00051 -0.00033
N3 0.00041 -0.00047 -0.00011
N4 0.00041 0.00003 -0.00006
N5 0.00015 0.00054 -0.00070
N6 0.00046 -0.00040 0.00034
N7 0.00024 0.00141 0.00001
N8 -0.00067 -0.00107 -0.00005
V1 -0.00096 -0.00048 0.00107
V2 -0.00140 0.00008 0.00052
V3 0.00038 -0.00015 -0.00007
V4 0.00039 0.00036 0.00083
Se1 -0.00657 0.00844 0.00048
Se2 -0.00017 -0.00176 0.00029
Se3 0.00006 0.00121 -0.00036
Se4 -0.00003 0.00010 -0.00061
Se5 0.00662 0.00842 0.00023
Se6 -0.00013 0.00152 0.00039
Se7 0.00007 -0.00119 -0.00010
Se8 -0.00001 0.00003 -0.00074
Se9 -0.00702 0.00873 0.00029
Se10 0.00014 0.00415 0.00029
Se11 0.00016 -0.00251 -0.00010
Se12 0.00011 0.00013 -0.00010
Se13 0.00750 0.00923 0.00039
Se14 0.00012 -0.00213 0.00021
Se15 -0.00017 0.00290 -0.00006
Se16 0.00005 0.00001 0.00008
Ba1 -0.00182 0.00108 0.00471
Ba2 -0.00021 0.01905 -0.00020
Ba3 -0.00093 0.00071 -0.00394
Ba4 -0.00070 -0.00036 -0.00017
Ba5 0.00007 0.00014 0.00036
Ba6 0.00159 0.00090 0.00445
Ba7 -0.00139 -0.06511 -0.00185
Ba8 0.00175 0.00063 -0.00456
Ba9 0.00012 0.00006 -0.00004
Ba10 0.00012 -0.00025 0.00007
Ba11 -0.00166 0.00135 -0.00508
Ba12 0.00022 -0.00856 -0.00048
Ba13 -0.00088 0.00098 0.00426
Ba14 -0.00018 0.00047 0.00052
Ba15 -0.00017 -0.00020 0.00011
Ba16 0.00147 0.00124 -0.00501
Ba17 0.00017 0.00866 -0.00025
Ba18 0.00130 0.00199 0.00498
Ba19 0.00039 0.00025 0.00051
Ba20 -0.00011 0.00018 0.00052

Ba7 moved by 0.00001 -0.01500 0.00000; energy -221689.057781
N1 0.00056 0.00003 -0.00099
N2 0.00022 -0.00002 -0.00058
N3 0.00084 -0.00072 -0.00051
N4 0.00034 0.00014 -0.00002
N5 -0.00005 -0.00011 -0.00032
N6 0.00060 -0.00016 0.00050
N7 -0.00012 0.00203 0.00038
N8 -0.00015 -0.00079 -0.00048
V1 -0.00123 -0.00040 0.00089
V2 -0.00109 -0.00007 0.00028
V3 0.00008 -0.00100 0.00051
V4 0.00040 0.00061 0.00093
Se1 0.00699 -0.00917 0.00008
Se2 -0.00015 0.00177 0.00024
Se3 0.00010 -0.00104 -0.00010
Se4 -0.00005 0.00012 0.00016
Se5 -0.00705 -0.00914 0.00105
Se6 -0.00014 -0.00153 0.00033
Se7 0.00026 0.00129 -0.00010
Se8 0.00001 0.00005 -0.00005
Se9 0.00665 -0.00805 0.00073
Se10 0.00012 -0.00421 0.00026
Se11 0.00017 0.00250 -0.00037
Se12 0.00013 0.00015 -0.00093
Se13 -0.00716 -0.00855 0.00006
Se14 0.00010 0.00212 0.00034
Se15 -0.00015 -0.00294 -0.00017
Se16 0.00006 0.00004 -0.00068
Ba1 0.00181 -0.00134 -0.00548
Ba2 -0.00034 -0.01928 -0.00051
Ba3 0.00052 -0.00143 0.00413
Ba4 -0.00074 -0.00016 0.00003
Ba5 0.00007 -0.00004 0.00038
Ba6 -0.00157 -0.00120 -0.00512
Ba7 0.00080 0.06532 0.00101
Ba8 -0.00141 -0.00097 0.00479
Ba9 0.00030 0.00027 0.00013
Ba10 0.00012 -0.00007 0.00016
Ba11 0.00169 -0.00107 0.00479
Ba12 0.00031 0.00861 -0.00056
Ba13 0.00129 -0.00074 -0.00476
Ba14 -0.00016 0.00033 0.00035
Ba15 -0.00017 -0.00010 0.00026
Ba16 -0.00150 -0.00096 0.00449
Ba17 0.00032 -0.00874 -0.00050
Ba18 -0.00172 -0.00154 -0.00583
Ba19 0.00021 0.00013 0.00030
Ba20 -0.00012 0.00010 0.00054

Ba7 moved by -0.00355 -0.00350 0.01415; energy -221689.057805
N1 0.00115 0.00064 -0.00455
N2 0.00113 -0.00018 -0.00137
N3 0.00093 -0.00029 -0.00097
N4 0.00127 -0.00086 -0.00284
N5 0.00248 0.00006 -0.00271
N6 0.00006 0.00083 -0.00304
N7 -0.00001 0.00129 -0.00137
N8 -0.00081 -0.00064 -0.00155
V1 -0.00221 -0.00159 0.00244
V2 -0.00362 0.00036 0.00186
V3 0.00023 -0.00124 0.00473
V4 -0.00002 0.00080 0.00111
Se1 -0.00093 -0.00022 0.00531
Se2 0.00025 0.00042 0.00071
Se3 -0.00002 -0.00014 0.00012
Se4 0.00035 -0.00050 -0.00253
Se5 -0.00354 -0.00388 0.00587
Se6 0.00044 -0.00035 0.00029
Se7 0.00022 0.00037 0.00031
Se8 -0.00038 -0.00053 -0.00247
Se9 0.00024 -0.00058 0.00541
Se10 -0.00079 -0.00105 0.01483
Se11 -0.00007 0.00074 0.00078
Se12 -0.00029 0.00075 -0.00280
Se13 -0.00437 -0.00381 0.00494
Se14 -0.00021 0.00041 0.00027
Se15 -0.00094 -0.00037 0.01363
Se16 0.00055 0.00055 -0.00269
Ba1 -0.00473 0.00496 0.00178
Ba2 0.00160 -0.00452 -0.00430
Ba3 0.00356 -0.00423 0.00153
Ba4 -0.00007 -0.00064 0.00184
Ba5 -0.00005 0.00015 0.00258
Ba6 0.00406 0.00394 -0.00041
Ba7 0.01510 0.01427 -0.05827
Ba8 -0.00466 -0.00461 0.00465
Ba9 -0.00042 -0.00030 0.00241
Ba10 0.00009 -0.00017 0.00193
Ba11 0.00482 -0.00451 0.00191
Ba12 -0.00445 0.00201 -0.00426
Ba13 -0.00330 0.00397 0.00148
Ba14 -0.00054 0.00072 0.00223
Ba15 -0.00004 0.00011 0.00552
Ba16 -0.00506 -0.00507 0.00401
Ba17 -0.00171 -0.00205 -0.00219
Ba18 0.00393 0.00448 -0.00110
Ba19 0.00075 0.00052 0.00201
Ba20 0.00000 0.00004 0.00296

Ba7 moved by 0.00355 0.00350 -0.01415; energy -221689.057815
N1 -0.00011 -0.00044 0.00263
N2 -0.00068 -0.00035 0.00045
N3 0.00031 -0.00091 0.00036
N4 -0.00052 0.00104 0.00276
N5 -0.00240 0.00037 0.00172
N6 0.00100 -0.00140 0.00387
N7 0.00014 0.00216 0.00178
N8 -0.00001 -0.00122 0.00101
V1 0.00002 0.00072 -0.00047
V2 0.00114 -0.00035 -0.00106
V3 0.00022 0.00012 -0.00432
V4 0.00081 0.00017 0.00066
Se1 0.00078 0.00000 -0.00473
Se2 -0.00056 -0.00041 -0.00016
Se3 0.00017 0.00031 -0.00059
Se4 -0.00043 0.00072 0.00207
Se5 0.00357 0.00355 -0.00464
Se6 -0.00069 0.00034 0.00044
Se7 0.00011 -0.00027 -0.00052
Se8 0.00038 0.00061 0.00169
Se9 -0.00003 0.00076 -0.00436
Se10 0.00108 0.00101 -0.01300
Se11 0.00039 -0.00077 -0.00131
Se12 0.00053 -0.00047 0.00176
Se13 0.00425 0.00413 -0.00444
Se14 0.00044 -0.00041 0.00033
Se15 0.00055 0.00026 -0.01518
Se16 -0.00045 -0.00050 0.00209
Ba1 0.00470 -0.00514 -0.00257
Ba2 -0.00215 0.00428 0.00356
Ba3 -0.00400 0.00356 -0.00134
Ba4 -0.00138 0.00013 -0.00199
Ba5 0.00018 -0.00005 -0.00184
Ba6 -0.00403 -0.00419 -0.00031
Ba7 -0.01564 -0.01407 0.05744
Ba8 0.00507 0.00436 -0.00447
Ba9 0.00084 0.00064 -0.00233
Ba10 0.00015 -0.00015 -0.00169
Ba11 -0.00476 0.00473 -0.00222
Ba12 0.00498 -0.00197 0.00322
Ba13 0.00373 -0.00379 -0.00196
Ba14 0.00019 0.00008 -0.00136
Ba15 -0.00030 -0.00040 -0.00511
Ba16 0.00495 0.00526 -0.00449
Ba17 0.00220 0.00197 0.00144
Ba18 -0.00435 -0.00407 0.00032
Ba19 -0.00015 -0.00013 -0.00120
Ba20 -0.00023 0.00023 -0.00191

Ba8 moved by 0.01500 0.00000 -0.00001; energy -221689.057782
N1 -0.00144 -0.00316 0.00400
N2 0.01019 -0.00024 -0.00312
N3 0.00466 0.00110 0.00268
N4 0.00090 -0.00039 0.00031
N5 0.00612 0.00077 -0.00070
N6 -0.00026 0.00034 -0.00109
N7 0.00020 0.00159 -0.00207
N8 -0.00293 0.00151 -0.00264
V1 0.00068 0.01064 -0.01443
V2 -0.00427 -0.00798 -0.00550
V3 -0.00084 -0.00076 0.00347
V4 -0.00045 -0.00462 0.00753
Se1 0.00124 -0.00017 0.00034
Se2 -0.00012 0.00006 0.00016
Se3 0.00636 -0.00500 0.00033
Se4 0.00016 0.00000 -0.00008
Se5 -0.00120 -0.00007 0.00074
Se6 -0.00009 -0.00007 0.00031
Se7 0.00478 0.00392 -0.00037
Se8 -0.00026 -0.00011 0.00010
Se9 -0.00202 0.00011 0.00029
Se10 0.00010 -0.00002 0.00092
Se11 0.00795 -0.00641 -0.00312
Se12 -0.00011 0.00025 -0.00033
Se13 0.00419 -0.00011 0.00251
Se14 0.00009 -0.00002 0.00080
Se15 0.01113 0.00821 -0.00276
Se16 0.00047 0.00014 -0.00055
Ba1 -0.00001 -0.00010 -0.00054
Ba2 0.00037 -0.00097 -0.00406
Ba3 0.01709 -0.00074 0.00005
Ba4 0.00168 -0.00019 -0.00031
Ba5 0.00012 0.00014 0.00072
Ba6 0.00004 -0.00014 -0.00078
Ba7 0.00092 0.00166 -0.00486
Ba8 -0.06533 -0.00176 0.01068
Ba9 -0.00284 0.00081 0.00540
Ba10 0.00020 -0.00025 0.00021
Ba11 -0.00002 0.00012 -0.00037
Ba12 0.00111 -0.00147 0.00397
Ba13 -0.00598 0.00029 0.00029
Ba14 -0.00199 0.00042 0.00041
Ba15 -0.00034 -0.00032 -0.00135
Ba16 0.00002 0.00012 -0.00045
Ba17 0.00101 0.00141 0.00369
Ba18 0.00614 0.00046 -0.00015
Ba19 0.00280 0.00081 -0.00018
Ba20 -0.00022 0.00019 -0.00006

Ba8 moved by -0.01500 0.00000 0.00001; energy -221689.057776
N1 0.00249 0.00335 -0.00591
N2 -0.00978 -0.00021 0.00213
N3 -0.00325 -0.00238 -0.00350
N4 -0.00013 0.00056 -0.00039
N5 -0.00606 -0.00040 -0.00036
N6 0.00131 -0.00090 0.00193
N7 -0.00008 0.00186 0.00247
N8 0.00209 -0.00346 0.00215
V1 -0.00302 -0.01146 0.01634
V2 0.00170 0.00801 0.00632
V3 0.00134 -0.00039 -0.00307
V4 0.00132 0.00570 -0.00583
Se1 -0.00133 -0.00012 0.00023
Se2 -0.00019 -0.00005 0.00037
Se3 -0.00586 0.00478 -0.00082
Se4 -0.00025 0.00022 -0.00038
Se5 0.00127 -0.00019 0.00053
Se6 -0.00018 0.00006 0.00041
Se7 -0.00416 -0.00348 0.00012
Se8 0.00026 0.00018 -0.00088
Se9 0.00216 0.00013 0.00072
Se10 0.00016 -0.00003 -0.00031
Se11 -0.00801 0.00685 0.00272
Se12 0.00035 0.00003 -0.00069
Se13 -0.00441 0.00036 -0.00206
Se14 0.00014 0.00001 -0.00021
Se15 -0.01197 -0.00881 0.00249
Se16 -0.00037 -0.00009 -0.00004
Ba1 0.00002 -0.00013 -0.00024
Ba2 -0.00091 0.00074 0.00335
Ba3 -0.01750 0.00007 0.00012
Ba4 -0.00314 -0.00034 0.00015
Ba5 0.00002 -0.00004 0.00001
Ba6 -0.00003 -0.00014 0.00008
Ba7 -0.00147 -0.00151 0.00408
Ba8 0.06599 0.00154 -0.01016
Ba9 0.00331 -0.00047 -0.00527
Ba10 0.00004 -0.00007 0.00002
Ba11 0.00004 0.00014 0.00006
Ba12 -0.00060 0.00150 -0.00498
Ba13 0.00639 -0.00006 -0.00076
Ba14 0.00165 0.00039 0.00045
Ba15 0.00000 0.00003 0.00174
Ba16 -0.00004 0.00015 -0.00010
Ba17 -0.00054 -0.00148 -0.00442
Ba18 -0.00655 -0.00005 -0.00067
Ba19 -0.00220 -0.00042 0.00099
Ba20 -0.00001 0.00008 0.00111

Ba8 moved by -0.00001 0.01500 0.00000; energy -221689.057836
N1 0.00138 0.00070 -0.00125
N2 -0.00065 -0.00047 0.00588
N3 0.00105 0.00570 -0.00079
N4 0.00191 -0.00150 -0.00245
N5 -0.00067 -0.00522 -0.00798
N6 0.00178 -0.00066 0.00165
N7 0.00020 0.00061 0.00072
N8 0.00205 0.00260 0.00165
V1 0.00783 -0.00099 -0.01254
V2 -0.00927 0.00478 0.01106
V3 0.00127 0.00171 0.00141
V4 -0.00748 0.00266 -0.00460
Se1 -0.00009 -0.00219 0.00049
Se2 -0.00008 0.00001 0.00008
Se3 -0.00456 0.00581 -0.00160
Se4 -0.00013 0.00004 -0.00020
Se5 0.00015 -0.00132 0.00065
Se6 -0.00016 0.00002 0.00066
Se7 0.00467 0.00532 0.00079
Se8 0.00011 -0.00005 -0.00029
Se9 0.00014 0.00142 0.00032
Se10 0.00015 -0.00003 0.00060
Se11 -0.00696 0.00834 0.00171
Se12 0.00021 0.00024 -0.00043
Se13 -0.00059 0.00455 0.00093
Se14 0.00006 -0.00002 -0.00006
Se15 0.00888 0.00859 -0.00257
Se16 0.00001 0.00015 -0.00035
Ba1 0.00002 -0.00015 -0.00036
Ba2 -0.00090 0.00048 0.00346
Ba3 -0.00027 -0.00723 0.00075
Ba4 -0.00129 -0.00203 0.00012
Ba5 0.00010 0.00002 0.00043
Ba6 -0.00001 -0.00011 -0.00036
Ba7 0.00126 0.00089 -0.00456
Ba8 -0.00131 -0.05801 0.00785
Ba9 0.00097 -0.00411 0.00203
Ba10 0.00011 -0.00014 -0.00031
Ba11 0.00000 0.00011 -0.00024
Ba12 -0.00148 0.00094 -0.00491
Ba13 -0.00001 0.01600 -0.00064
Ba14 0.00024 0.00319 -0.00029
Ba15 -0.00020 -0.00017 -0.00010
Ba16 0.00000 0.00016 -0.00026
Ba17 0.00166 0.00103 0.00353
Ba18 -0.00013 0.00640 -0.00067
Ba19 0.00014 0.00195 -0.00012
Ba20 -0.00013 0.00005 0.00121

Ba8 moved by 0.00001 -0.01500 0.00000; energy -221689.057841
N1 -0.00031 -0.00046 -0.00071
N2 0.00100 0.00014 -0.00688
N3 0.00023 -0.00698 0.00010
N4 -0.00118 0.00170 0.00240
N5 0.00075 0.00562 0.00705
N6 -0.00073 0.00009 -0.00081
N7 -0.00006 0.00281 -0.00032
N8 -0.00286 -0.00443 -0.00218
V1 -0.01000 -0.00004 0.01449
V2 0.00691 -0.00474 -0.01041
V3 -0.00081 -0.00286 -0.00099
V4 0.00816 -0.00165 0.00626
Se1 0.00000 0.00191 0.00005
Se2 -0.00024 0.00000 0.00046
Se3 0.00509 -0.00597 0.00112
Se4 0.00005 0.00018 -0.00025
Se5 -0.00007 0.00106 0.00062
Se6 -0.00011 -0.00003 0.00007
Se7 -0.00398 -0.00489 -0.00104
Se8 -0.00011 0.00013 -0.00048
Se9 0.00001 -0.00116 0.00072
Se10 0.00010 -0.00003 0.00001
Se11 0.00683 -0.00798 -0.00214
Se12 0.00003 0.00004 -0.00060
Se13 0.00039 -0.00429 -0.00046
Se14 0.00016 0.00002 0.00065
Se15 -0.00968 -0.00897 0.00226
Se16 0.00009 -0.00010 -0.00024
Ba1 -0.00001 -0.00008 -0.00044
Ba2 0.00034 -0.00073 -0.00417
Ba3 -0.00012 0.00652 -0.00053
Ba4 -0.00016 0.00152 -0.00027
Ba5 0.00003 0.00008 0.00031
Ba6 0.00002 -0.00017 -0.00035
Ba7 -0.00184 -0.00071 0.00377
Ba8 0.00186 0.05757 -0.00736
Ba9 -0.00053 0.00446 -0.00187
Ba10 0.00013 -0.00018 0.00054
Ba11 0.00002 0.00014 -0.00007
Ba12 0.00201 -0.00087 0.00390
Ba13 0.00039 -0.01577 0.00014
Ba14 -0.00058 -0.00239 0.00114
Ba15 -0.00013 -0.00012 0.00049
Ba16 -0.00003 0.00011 -0.00028
Ba17 -0.00116 -0.00113 -0.00426
Ba18 -0.00027 -0.00597 -0.00015
Ba19 0.00046 -0.00158 0.00093
Ba20 -0.00010 0.00023 -0.00017

Ba8 moved by -0.00355 -0.00350 0.01415; energy -221689.057712
N1 0.00403 0.00479 -0.00840
N2 -0.00547 0.00628 -0.00070
N3 0.00320 -0.00528 0.00029
N4 0.00157 -0.00084 -0.00166
N5 -0.00188 -0.00531 -0.00052
N6 -0.00043 -0.00137 -0.00068
N7 -0.00112 0.00330 0.00257
N8 -0.00466 -0.00343 -0.00022
V1 -0.01936 -0.02011 0.02645
V2 -0.00694 0.01276 0.00565
V3 0.00294 -0.00017 -0.00197
V4 0.01210 -0.00362 -0.00051
Se1 -0.00030 0.00064 0.00040
Se2 -0.00073 -0.00055 -0.00175
Se3 0.00019 -0.00010 0.00571
Se4 -0.00035 0.00017 -0.00236
Se5 0.00029 0.00021 0.00097
Se6 -0.00064 0.00049 -0.00194
Se7 -0.00233 -0.00241 0.00523
Se8 0.00025 0.00020 -0.00274
Se9 0.00021 -0.00025 0.00080
Se10 0.00066 0.00054 -0.00212
Se11 -0.00122 0.00089 0.00635
Se12 0.00032 0.00005 -0.00249
Se13 -0.00094 -0.00061 0.01112
Se14 0.00061 -0.00048 -0.00170
Se15 -0.00395 -0.00287 0.00555
Se16 0.00019 -0.00008 -0.00324
Ba1 0.00004 -0.00012 0.00153
Ba2 -0.00375 0.00338 0.00101
Ba3 -0.00458 0.00184 -0.00426
Ba4 -0.00197 0.00102 0.00012
Ba5 0.00018 0.00033 0.00228
Ba6 -0.00008 -0.00011 0.00474
Ba7 -0.00559 -0.00493 0.00396
Ba8 0.02558 0.02070 -0.06753
Ba9 0.00535 0.00311 0.01241
Ba10 0.00029 -0.00033 0.00217
Ba11 -0.00002 0.00014 0.00176
Ba12 0.00529 -0.00458 0.00138
Ba13 0.00179 -0.00354 -0.00453
Ba14 0.00060 -0.00117 0.00161
Ba15 -0.00023 0.00001 0.00388
Ba16 0.00004 0.00014 0.00140
Ba17 0.00408 0.00389 -0.00062
Ba18 -0.00182 -0.00155 -0.00253
Ba19 -0.00123 -0.00121 0.00027
Ba20 -0.00020 0.00017 0.00293

Ba8 moved by 0.00355 0.00350 -0.01415; energy -221689.057704
N1 -0.00301 -0.00466 0.00656
N2 0.00596 -0.00663 -0.00056
N3 -0.00165 0.00404 -0.00155
N4 -0.00081 0.00100 0.00157
N5 0.00200 0.00574 -0.00056
N6 0.00149 0.00082 0.00149
N7 0.00125 0.00014 -0.00219
N8 0.00384 0.00155 -0.00034
V1 0.01756 0.01969 -0.02506
V2 0.00449 -0.01288 -0.00487
V3 -0.00245 -0.00099 0.00242
V4 -0.01142 0.00468 0.00226
Se1 0.00022 -0.00091 0.00018
Se2 0.00041 0.00055 0.00228
Se3 -0.00004 0.00028 -0.00620
Se4 0.00027 0.00004 0.00190
Se5 -0.00021 -0.00047 0.00032
Se6 0.00037 -0.00050 0.00266
Se7 0.00273 0.00257 -0.00542
Se8 -0.00026 -0.00013 0.00196
Se9 -0.00006 0.00050 0.00026
Se10 -0.00040 -0.00059 0.00272
Se11 0.00158 -0.00091 -0.00688
Se12 -0.00008 0.00023 0.00145
Se13 0.00077 0.00091 -0.00963
Se14 -0.00038 0.00047 0.00229
Se15 0.00358 0.00275 -0.00589
Se16 -0.00009 0.00014 0.00266
Ba1 -0.00004 -0.00011 -0.00232
Ba2 0.00316 -0.00356 -0.00174
Ba3 0.00419 -0.00255 0.00446
Ba4 0.00053 -0.00155 -0.00025
Ba5 -0.00005 -0.00023 -0.00153
Ba6 0.00009 -0.00016 -0.00539
Ba7 0.00493 0.00501 -0.00471
Ba8 -0.02587 -0.02146 0.06848
Ba9 -0.00505 -0.00284 -0.01246
Ba10 -0.00005 0.00001 -0.00193
Ba11 0.00004 0.00011 -0.00207
Ba12 -0.00471 0.00458 -0.00242
Ba13 -0.00139 0.00378 0.00406
Ba14 -0.00095 0.00201 -0.00075
Ba15 -0.00011 -0.00030 -0.00350
Ba16 -0.00006 0.00013 -0.00195
Ba17 -0.00357 -0.00395 -0.00015
Ba18 0.00142 0.00198 0.00169
Ba19 0.00185 0.00161 0.00056
Ba20 -0.00003 0.00010 -0.00187

Ba9 moved by 0.01500 0.00000 -0.00001; energy -221689.057682
N1 -0.00499 -0.00632 0.00315
N2 0.01629 -0.00111 -0.00338
N3 0.00285 0.00165 -0.00040
N4 -0.00375 0.00215 0.00017
N5 0.01154 0.00165 0.00015
N6 0.00936 -0.00276 0.00397
N7 -0.00025 0.00146 0.00003
N8 0.00775 0.00877 0.00457
V1 0.01980 0.02056 0.00776
V2 0.01274 -0.01929 0.00920
V3 -0.00505 0.01674 -0.01184
V4 -0.01364 -0.02061 -0.00866
Se1 0.00020 -0.00019 0.00031
Se2 0.00000 0.00003 0.00017
Se3 -0.00077 0.00030 -0.00101
Se4 0.00073 -0.00010 0.00009
Se5 -0.00017 -0.00014 0.00104
Se6 0.00004 -0.00008 0.00010
Se7 -0.00064 -0.00017 -0.00130
Se8 -0.00091 -0.00025 -0.00025
Se9 -0.00017 0.00013 0.00078
Se10 -0.00002 0.00002 0.00076
Se11 -0.00006 -0.00016 0.00068
Se12 -0.00247 0.00019 -0.00232
Se13 0.00012 0.00017 -0.00011
Se14 -0.00007 -0.00008 0.00064
Se15 0.00052 -0.00083 0.00219
Se16 0.00417 -0.00018 -0.00549
Ba1 -0.00002 -0.00012 -0.00068
Ba2 -0.00034 -0.00005 -0.00086
Ba3 0.00278 -0.00069 -0.00166
Ba4 0.02051 0.00053 0.00016
Ba5 -0.00012 0.00357 0.00592
Ba6 0.00002 -0.00013 -0.00039
Ba7 -0.00041 -0.00001 -0.00113
Ba8 -0.00294 0.00058 0.00503
Ba9 -0.07888 -0.00425 -0.00523
Ba10 -0.00067 -0.00194 0.00371
Ba11 -0.00002 0.00014 0.00019
Ba12 0.00034 -0.00004 -0.00017
Ba13 -0.00160 -0.00065 0.00032
Ba14 -0.00267 0.00056 0.00111
Ba15 0.00205 0.00100 -0.00350
Ba16 0.00004 0.00012 -0.00114
Ba17 0.00033 0.00004 -0.00010
Ba18 0.00168 0.00016 -0.00121
Ba19 0.00464 0.00084 0.00100
Ba20 0.00213 -0.00113 -0.00233

Ba9 moved by -0.01500 0.00000 0.00001; energy -221689.057679
N1 0.00599 0.00644 -0.00506
N2 -0.01561 0.00064 0.00257
N3 -0.00060 -0.00276 0.00020
N4 0.00449 -0.00193 -0.00028
N5 -0.01135 -0.00136 -0.00100
N6 -0.00881 0.00166 -0.00315
N7 0.00037 0.00196 0.00037
N8 -0.00925 -0.01038 -0.00482
V1 -0.02170 -0.02102 -0.00551
V2 -0.01507 0.01897 -0.00821
V3 0.00568 -0.01789 0.01226
V4 0.01456 0.02169 0.01040
Se1 -0.00029 -0.00010 0.00026
Se2 -0.00033 -0.00003 0.00036
Se3 0.00092 -0.00013 0.00054
Se4 -0.00080 0.00032 -0.00054
Se5 0.00025 -0.00013 0.00022
Se6 -0.00031 0.00008 0.00062
Se7 0.00096 0.00027 0.00109
Se8 0.00090 0.00032 -0.00052
Se9 0.00031 0.00012 0.00026
Se10 0.00029 -0.00006 -0.00015
Se11 0.00039 0.00015 -0.00118
Se12 0.00271 0.00010 0.00134
Se13 -0.00030 0.00009 0.00056
Se14 0.00031 0.00007 -0.00004
Se15 -0.00084 0.00078 -0.00249
Se16 -0.00407 0.00025 0.00482
Ba1 0.00002 -0.00012 -0.00010
Ba2 -0.00021 -0.00018 0.00014
Ba3 -0.00318 0.00000 0.00189
Ba4 -0.02221 -0.00107 -0.00033
Ba5 0.00033 -0.00346 -0.00518
Ba6 -0.00001 -0.00014 -0.00029
Ba7 -0.00017 0.00017 0.00031
Ba8 0.00321 -0.00091 -0.00481
Ba9 0.07870 0.00474 0.00404
Ba10 0.00098 0.00160 -0.00346
Ba11 0.00004 0.00011 -0.00051
Ba12 0.00019 0.00008 -0.00086
Ba13 0.00199 0.00088 -0.00079
Ba14 0.00229 0.00025 -0.00025
Ba15 -0.00241 -0.00129 0.00383
Ba16 -0.00006 0.00015 0.00063
Ba17 0.00017 -0.00011 -0.00065
Ba18 -0.00208 0.00026 0.00039
Ba19 -0.00400 -0.00044 -0.00019
Ba20 -0.00239 0.00139 0.00333

Ba9 moved by -0.00001 0.01500 0.00000; energy -221689.057471
N1 -0.00105 -0.00282 -0.00236
N2 -0.00301 0.00621 0.00088
N3 0.00025 0.00870 0.00052
N4 0.00432 -0.00298 -0.00197
N5 0.00449 0.00499 0.00072
N6 0.00210 0.00274 0.00750
N7 -0.00064 -0.00437 0.00097
N8 0.00597 0.00538 -0.00250
V1 0.01609 0.00496 0.00786
V2 -0.02458 0.00531 -0.00545
V3 0.01144 0.03378 -0.02154
V4 -0.01485 0.03007 0.02407
Se1 -0.00010 -0.00039 0.00033
Se2 -0.00016 -0.00004 -0.00016
Se3 0.00051 0.00067 0.00065
Se4 -0.00018 -0.00174 -0.00004
Se5 0.00008 -0.00038 0.00075
Se6 -0.00025 0.00011 0.00100
Se7 -0.00005 -0.00070 -0.00063
Se8 -0.00005 -0.00087 -0.00060
Se9 0.00011 0.00046 0.00028
Se10 0.00019 0.00005 0.00031
Se11 0.00024 -0.00059 -0.00270
Se12 0.00022 0.00115 -0.00037
Se13 -0.00011 0.00036 -0.00011
Se14 0.00007 -0.00004 -0.00003
Se15 -0.00063 0.00079 0.00197
Se16 -0.00020 0.00370 -0.00091
Ba1 0.00004 -0.00011 -0.00034
Ba2 -0.00029 0.00001 0.00050
Ba3 -0.00099 -0.00272 0.00164
Ba4 0.00083 -0.00613 -0.00103
Ba5 0.00361 0.00366 0.00774
Ba6 -0.00002 -0.00011 -0.00012
Ba7 -0.00036 -0.00003 -0.00094
Ba8 0.00080 -0.00446 0.00235
Ba9 -0.00402 -0.10685 -0.01084
Ba10 -0.00164 0.00108 -0.00517
Ba11 -0.00003 0.00009 -0.00009
Ba12 0.00032 -0.00011 -0.00101
Ba13 0.00042 0.00339 -0.00170
Ba14 0.00035 0.01116 0.00053
Ba15 0.00129 0.00032 -0.00212
Ba16 0.00002 0.00018 -0.00003
Ba17 0.00027 0.00007 -0.00004
Ba18 0.00002 0.00181 -0.00125
Ba19 0.00055 0.00355 0.00045
Ba20 -0.00141 0.00075 0.00312

Ba9 moved by 0.00001 -0.01500 0.00000; energy -221689.057465
N1 0.00209 0.00309 0.00035
N2 0.00372 -0.00576 -0.00120
N3 0.00114 -0.01002 -0.00103
N4 -0.00365 0.00319 0.00193
N5 -0.00405 -0.00544 -0.00134
N6 -0.00157 -0.00391 -0.00674
N7 0.00079 0.00759 -0.00060
N8 -0.00698 -0.00696 0.00217
V1 -0.01819 -0.00592 -0.00576
V2 0.02237 -0.00519 0.00637
V3 -0.01135 -0.03538 0.02241
V4 0.01517 -0.02838 -0.02170
Se1 0.00001 0.00011 0.00024
Se2 -0.00017 0.00003 0.00068
Se3 -0.00036 -0.00051 -0.00112
Se4 0.00008 0.00195 -0.00038
Se5 0.00000 0.00012 0.00049
Se6 -0.00002 -0.00012 -0.00028
Se7 0.00039 0.00080 0.00046
Se8 0.00005 0.00096 -0.00018
Se9 0.00003 -0.00021 0.00075
Se10 0.00008 -0.00009 0.00028
Se11 0.00008 0.00056 0.00214
Se12 0.00001 -0.00087 -0.00066
Se13 -0.00007 -0.00010 0.00056
Se14 0.00016 0.00002 0.00061
Se15 0.00031 -0.00087 -0.00228
Se16 0.00033 -0.00365 0.00026
Ba1 -0.00004 -0.00012 -0.00045
Ba2 -0.00026 -0.00024 -0.00120
Ba3 0.00058 0.00202 -0.00144
Ba4 -0.00220 0.00562 0.00086
Ba5 -0.00348 -0.00350 -0.00707
Ba6 0.00003 -0.00016 -0.00056
Ba7 -0.00022 0.00018 0.00014
Ba8 -0.00049 0.00412 -0.00216
Ba9 0.00482 0.10748 0.00875
Ba10 0.00190 -0.00147 0.00538
Ba11 0.00004 0.00016 -0.00021
Ba12 0.00020 0.00015 -0.00001
Ba13 0.00000 -0.00318 0.00126
Ba14 -0.00062 -0.01034 0.00035
Ba15 -0.00164 -0.00066 0.00249
Ba16 -0.00004 0.00009 -0.00046
Ba17 0.00022 -0.00014 -0.00070
Ba18 -0.00044 -0.00139 0.00045
Ba19 0.00004 -0.00318 0.00034
Ba20 0.00116 -0.00043 -0.00212

Ba9 moved by -0.00355 -0.00350 0.01415; energy -221689.057615
N1 0.00150 0.00097 0.00459
N2 -0.00320 0.00008 0.00850
N3 -0.00161 -0.00428 0.00529
N4 -0.00136 0.00192 0.00574
N5 -0.00149 -0.00419 0.00609
N6 -0.00344 -0.00560 0.00934
N7 0.00038 0.00016 0.00084
N8 -0.00187 -0.00404 0.00739
V1 0.00161 0.00422 -0.00499
V2 0.01373 -0.00562 -0.00203
V3 -0.00986 -0.02225 0.00402
V4 -0.00117 0.01836 0.00516
Se1 -0.00032 0.00003 -0.00123
Se2 -0.00057 -0.00043 -0.00141
Se3 -0.00027 0.00013 -0.00075
Se4 0.00043 0.00089 0.00002
Se5 0.00031 0.00003 -0.00130
Se6 -0.00040 0.00029 -0.00204
Se7 0.00015 -0.00010 -0.00017
Se8 -0.00049 0.00033 0.00042
Se9 0.00027 0.00000 -0.00100
Se10 0.00050 0.00035 -0.00150
Se11 0.00052 -0.00044 -0.00141
Se12 -0.00119 -0.00036 -0.00020
Se13 -0.00016 0.00000 -0.00213
Se14 0.00052 -0.00039 -0.00134
Se15 0.00080 0.00318 -0.00442
Se16 -0.00677 -0.00045 0.02775
Ba1 -0.00013 -0.00016 0.00119
Ba2 -0.00035 -0.00004 0.00147
Ba3 -0.00251 0.00076 0.00173
Ba4 -0.00575 0.00015 -0.00476
Ba5 0.00485 0.00567 0.00076
Ba6 0.00015 -0.00017 0.00088
Ba7 -0.00030 0.00004 0.00223
Ba8 0.00583 0.00254 0.01263
Ba9 0.01536 0.01728 -0.08435
Ba10 0.00461 -0.00520 0.00450
Ba11 0.00016 0.00018 0.00143
Ba12 0.00029 -0.00003 0.00119
Ba13 0.00115 -0.00100 0.00082
Ba14 -0.00003 -0.00178 -0.00301
Ba15 -0.00427 -0.00369 0.00067
Ba16 -0.00027 0.00017 0.00407
Ba17 0.00033 0.00002 0.00096
Ba18 -0.00140 -0.00060 0.00033
Ba19 -0.00067 -0.00031 -0.00160
Ba20 -0.00362 0.00346 -0.00032

Ba9 moved by 0.00355 0.00350 -0.01415; energy -221689.057607
N1 -0.00045 -0.00074 -0.00663
N2 0.00378 -0.00047 -0.00943
N3 0.00291 0.00309 -0.00589
N4 0.00213 -0.00174 -0.00586
N5 0.00185 0.00413 -0.00689
N6 0.00435 0.00489 -0.00870
N7 -0.00027 0.00328 -0.00042
N8 0.00079 0.00234 -0.00781
V1 -0.00399 -0.00524 0.00696
V2 -0.01628 0.00566 0.00274
V3 0.01028 0.02089 -0.00370
V4 0.00197 -0.01733 -0.00353
Se1 0.00023 -0.00031 0.00182
Se2 0.00026 0.00044 0.00195
Se3 0.00043 0.00004 0.00030
Se4 -0.00052 -0.00069 -0.00049
Se5 -0.00022 -0.00029 0.00257
Se6 0.00013 -0.00030 0.00279
Se7 0.00018 0.00020 -0.00001
Se8 0.00049 -0.00026 -0.00123
Se9 -0.00013 0.00025 0.00205
Se10 -0.00024 -0.00040 0.00211
Se11 -0.00019 0.00042 0.00091
Se12 0.00144 0.00065 -0.00085
Se13 -0.00002 0.00026 0.00258
Se14 -0.00029 0.00038 0.00194
Se15 -0.00110 -0.00318 0.00408
Se16 0.00725 0.00042 -0.03002
Ba1 0.00014 -0.00007 -0.00200
Ba2 -0.00020 -0.00019 -0.00222
Ba3 0.00207 -0.00143 -0.00152
Ba4 0.00434 -0.00065 0.00461
Ba5 -0.00475 -0.00560 0.00004
Ba6 -0.00014 -0.00010 -0.00157
Ba7 -0.00028 0.00011 -0.00304
Ba8 -0.00540 -0.00280 -0.01229
Ba9 -0.01522 -0.01647 0.08640
Ba10 -0.00444 0.00494 -0.00430
Ba11 -0.00015 0.00007 -0.00174
Ba12 0.00024 0.00007 -0.00224
Ba13 -0.00074 0.00122 -0.00133
Ba14 -0.00032 0.00259 0.00392
Ba15 0.00400 0.00345 -0.00029
Ba16 0.00025 0.00010 -0.00465
Ba17 0.00017 -0.00009 -0.00173
Ba18 0.00099 0.00101 -0.00117
Ba19 0.00129 0.00069 0.00242
Ba20 0.00343 -0.00322 0.00138

Ba10 moved by 0.01500 0.00000 -0.00001; energy -221689.057741
N1 -0.00283 -0.00020 0.00010
N2 0.00056 0.00000 -0.00206
N3 -0.00038 -0.00082 -0.00051
N4 -0.00188 0.00050 0.00078
N5 -0.00051 -0.00002 -0.00119
N6 0.00264 -0.00035 0.00112
N7 0.00083 0.00169 0.00027
N8 0.00217 -0.00003 0.00157
V1 -0.00015 0.00002 0.00026
V2 -0.00007 -0.00008 -0.00027
V3 -0.00033 -0.00049 -0.00017
V4 -0.00181 -0.00048 0.00063
Se1 -0.00004 -0.00010 -0.00007
Se2 0.00155 0.00002 0.00027
Se3 0.00004 0.00006 -0.00016
Se4 0.01117 0.00953 -0.00089
Se5 0.00004 -0.00016 0.00108
Se6 0.00425 0.00003 0.00066
Se7 0.00003 0.00001 -0.00001
Se8 0.01178 -0.00962 -0.00063
Se9 0.00008 0.00014 0.00098
Se10 -0.00272 -0.00003 0.00032
Se11 0.00015 0.00000 -0.00024
Se12 0.01031 0.00853 -0.00027
Se13 -0.00006 0.00008 -0.00016
Se14 -0.00181 -0.00001 0.00027
Se15 -0.00011 0.00002 -0.00013
Se16 0.01020 -0.00809 -0.00013
Ba1 0.00136 0.00193 -0.00594
Ba2 -0.00016 -0.00011 -0.00037
Ba3 -0.00022 -0.00037 -0.00021
Ba4 -0.00001 0.00113 -0.00349
Ba5 -0.00823 -0.00006 0.00066
Ba6 0.00150 -0.00238 0.00538
Ba7 -0.00027 0.00008 -0.00044
Ba8 0.00025 -0.00016 0.00033
Ba9 -0.00063 -0.00160 0.00418
Ba10 -0.07082 0.00056 -0.00091
Ba11 0.00137 0.00217 0.00528
Ba12 0.00024 0.00002 -0.00060
Ba13 0.00019 0.00015 0.00001
Ba14 0.00154 0.00182 0.00416
Ba15 0.01964 -0.00002 0.00034
Ba16 0.00155 -0.00220 -0.00593
Ba17 0.00017 -0.00003 -0.00042
Ba18 -0.00022 0.00016 -0.00071
Ba19 0.00155 -0.00121 -0.00347
Ba20 0.00806 0.00002 0.00072

Ba10 moved by -0.01500 0.00000 0.00001; energy -221689.057737
N1 0.00389 0.00041 -0.00210
N2 -0.00010 -0.00053 0.00113
N3 0.00163 -0.00037 -0.00010
N4 0.00264 -0.00032 -0.00084
N5 0.00059 0.00044 0.00017
N6 -0.00159 -0.00021 -0.00030
N7 -0.00070 0.00176 0.00012
N8 -0.00299 -0.00182 -0.00208
V1 -0.00206 -0.00093 0.00174
V2 -0.00241 0.00009 0.00107
V3 0.00080 -0.00067 0.00060
V4 0.00257 0.00144 0.00114
Se1 -0.00005 -0.00019 0.00064
Se2 -0.00186 -0.00001 0.00027
Se3 0.00011 0.00010 -0.00031
Se4 -0.01077 -0.00871 0.00045
Se5 0.00005 -0.00010 0.00019
Se6 -0.00451 -0.00004 0.00013
Se7 0.00029 0.00008 -0.00020
Se8 -0.01230 0.01034 -0.00011
Se9 0.00007 0.00012 0.00006
Se10 0.00299 -0.00002 0.00034
Se11 0.00017 -0.00001 -0.00029
Se12 -0.01054 -0.00883 -0.00072
Se13 -0.00012 0.00018 0.00062
Se14 0.00203 0.00000 0.00032
Se15 -0.00021 -0.00007 -0.00017
Se16 -0.00965 0.00759 -0.00041
Ba1 -0.00139 -0.00215 0.00512
Ba2 -0.00039 -0.00012 -0.00035
Ba3 -0.00018 -0.00034 0.00042
Ba4 -0.00143 -0.00166 0.00335
Ba5 0.00836 0.00016 0.00007
Ba6 -0.00145 0.00212 -0.00609
Ba7 -0.00031 0.00008 -0.00039
Ba8 0.00008 -0.00015 -0.00008
Ba9 0.00102 0.00194 -0.00412
Ba10 0.07113 -0.00099 0.00094
Ba11 -0.00132 -0.00193 -0.00562
Ba12 0.00028 0.00002 -0.00041
Ba13 0.00021 0.00008 -0.00048
Ba14 -0.00190 -0.00100 -0.00329
Ba15 -0.01999 -0.00028 0.00009
Ba16 -0.00161 0.00246 0.00535
Ba17 0.00032 -0.00004 -0.00033
Ba18 -0.00017 0.00026 -0.00010
Ba19 -0.00093 0.00161 0.00428
Ba20 -0.00830 0.00025 0.00033

Ba10 moved by -0.00001 0.01500 0.00000; energy -221689.057724
N1 0.00111 0.00289 -0.00222
N2 0.00107 0.00098 -0.00062
N3 0.00057 -0.00057 0.00053
N4 0.00070 -0.00201 -0.00058
N5 0.00082 -0.00102 -0.00056
N6 0.00082 -0.00342 0.00134
N7 -0.00041 0.00149 -0.00069
N8 0.00014 0.00122 0.00160
V1 -0.00151 -0.00174 0.00168
V2 -0.00167 0.00063 0.00081
V3 0.00002 0.00042 -0.00058
V4 -0.00069 -0.00076 0.00047
Se1 -0.00001 -0.00014 -0.00010
Se2 -0.00016 -0.00278 0.00030
Se3 0.00001 0.00004 -0.00027
Se4 0.00924 0.01148 -0.00088
Se5 0.00001 -0.00013 0.00021
Se6 -0.00010 0.00445 0.00045
Se7 0.00021 0.00013 -0.00013
Se8 -0.01020 0.01202 -0.00007
Se9 0.00011 0.00012 0.00097
Se10 0.00014 0.00173 0.00034
Se11 0.00015 0.00004 -0.00013
Se12 0.00831 0.01028 -0.00028
Se13 -0.00015 0.00014 0.00065
Se14 0.00011 -0.00198 0.00032
Se15 -0.00016 -0.00007 -0.00017
Se16 -0.00751 0.00961 -0.00046
Ba1 0.00198 0.00122 -0.00599
Ba2 -0.00027 0.00000 -0.00042
Ba3 -0.00014 -0.00032 -0.00023
Ba4 0.00057 0.00109 -0.00369
Ba5 0.00009 0.01994 0.00067
Ba6 -0.00224 0.00136 -0.00619
Ba7 -0.00029 -0.00001 -0.00043
Ba8 0.00008 -0.00014 -0.00008
Ba9 -0.00156 0.00146 -0.00546
Ba10 0.00098 -0.07282 0.00143
Ba11 0.00214 0.00160 0.00539
Ba12 0.00026 -0.00001 -0.00047
Ba13 0.00020 0.00009 0.00001
Ba14 0.00137 0.00101 0.00385
Ba15 -0.00030 -0.00849 0.00009
Ba16 -0.00236 0.00179 0.00544
Ba17 0.00025 -0.00001 -0.00037
Ba18 -0.00018 0.00021 -0.00013
Ba19 -0.00127 0.00061 0.00423
Ba20 -0.00027 0.00842 0.00049

Ba10 moved by 0.00001 -0.01500 0.00000; energy -221689.057730
N1 -0.00007 -0.00269 0.00029
N2 -0.00062 -0.00151 -0.00030
N3 0.00068 -0.00063 -0.00114
N4 0.00006 0.00218 0.00053
N5 -0.00074 0.00145 -0.00046
N6 0.00023 0.00288 -0.00056
N7 0.00053 0.00196 0.00107
N8 -0.00095 -0.00308 -0.00211
V1 -0.00069 0.00086 0.00029
V2 -0.00080 -0.00062 -0.00001
V3 0.00047 -0.00159 0.00103
V4 0.00147 0.00172 0.00130
Se1 -0.00008 -0.00015 0.00067
Se2 -0.00016 0.00279 0.00028
Se3 0.00014 0.00012 -0.00020
Se4 -0.00871 -0.01075 0.00044
Se5 0.00008 -0.00014 0.00106
Se6 -0.00017 -0.00446 0.00035
Se7 0.00011 -0.00003 -0.00007
Se8 0.00956 -0.01142 -0.00066
Se9 0.00003 0.00014 0.00008
Se10 0.00012 -0.00178 0.00027
Se11 0.00017 -0.00005 -0.00039
Se12 -0.00865 -0.01048 -0.00071
Se13 -0.00003 0.00012 -0.00020
Se14 0.00012 0.00197 0.00026
Se15 -0.00016 0.00001 -0.00014
Se16 0.00817 -0.01004 -0.00008
Ba1 -0.00196 -0.00149 0.00517
Ba2 -0.00028 -0.00024 -0.00031
Ba3 -0.00026 -0.00038 0.00044
Ba4 -0.00204 -0.00160 0.00355
Ba5 0.00004 -0.01983 0.00012
Ba6 0.00224 -0.00166 0.00547
Ba7 -0.00029 0.00016 -0.00038
Ba8 0.00025 -0.00017 0.00032
Ba9 0.00199 -0.00109 0.00556
Ba10 -0.00069 0.07241 -0.00142
Ba11 -0.00213 -0.00132 -0.00573
Ba12 0.00027 0.00005 -0.00054
Ba13 0.00020 0.00013 -0.00047
Ba14 -0.00170 -0.00022 -0.00299
Ba15 -0.00004 0.00820 0.00028
Ba16 0.00235 -0.00148 -0.00601
Ba17 0.00025 -0.00006 -0.00039
Ba18 -0.00022 0.00022 -0.00068
Ba19 0.00186 -0.00023 -0.00342
Ba20 0.00003 -0.00815 0.00056

Ba10 moved by -0.00355 -0.00350 0.01415; energy -221689.057854
N1 0.00198 -0.00033 -0.00098
N2 -0.00202 -0.00065 -0.00137
N3 0.00052 -0.00038 -0.00118
N4 0.00105 0.00021 0.00055
N5 -0.00081 0.00089 -0.00122
N6 0.00031 0.00107 0.00052
N7 0.00009 0.00065 -0.00083
N8 -0.00234 -0.00252 -0.00803
V1 -0.00103 -0.00045 0.00178
V2 -0.00074 -0.00001 0.00092
V3 0.00055 -0.00024 0.00079
V4 0.00443 0.00397 0.00252
Se1 -0.00058 -0.00065 -0.00150
Se2 -0.00056 0.00058 0.00052
Se3 -0.00005 0.00011 -0.00200
Se4 -0.00489 -0.00471 0.00406
Se5 0.00060 -0.00067 -0.00140
Se6 -0.00124 -0.00104 0.02995
Se7 0.00000 -0.00021 -0.00165
Se8 -0.00079 0.00005 0.00351
Se9 0.00055 0.00066 -0.00169
Se10 0.00081 -0.00040 0.00052
Se11 0.00030 -0.00019 -0.00256
Se12 -0.00449 -0.00447 0.00316
Se13 -0.00060 0.00066 -0.00173
Se14 0.00058 0.00043 0.00109
Se15 -0.00025 -0.00003 -0.00183
Se16 -0.00002 -0.00095 0.00370
Ba1 -0.00565 -0.00586 0.00412
Ba2 -0.00028 -0.00010 0.00122
Ba3 -0.00070 -0.00090 0.00213
Ba4 -0.00370 -0.00364 0.00323
Ba5 0.00215 -0.00452 -0.00285
Ba6 0.00533 -0.00516 0.00147
Ba7 -0.00026 0.00005 0.00141
Ba8 0.00026 -0.00056 0.00209
Ba9 0.00423 -0.00470 0.00436
Ba10 0.01585 0.01802 -0.05031
Ba11 0.00417 0.00435 -0.00093
Ba12 0.00022 0.00004 0.00463
Ba13 0.00054 0.00034 0.00128
Ba14 0.00161 0.00240 0.00012
Ba15 -0.00499 0.00167 -0.00305
Ba16 -0.00494 0.00547 0.00146
Ba17 0.00024 -0.00004 0.00132
Ba18 -0.00069 0.00052 0.00125
Ba19 -0.00257 0.00308 0.00249
Ba20 -0.00219 -0.00176 -0.00102

Ba10 moved by 0.00355 0.00350 -0.01415; energy -221689.057840
N1 -0.00092 0.00051 -0.00093
N2 0.00245 0.00011 0.00045
N3 0.00072 -0.00082 0.00056
N4 -0.00029 -0.00002 -0.00060
N5 0.00088 -0.00045 0.00020
N6 0.00075 -0.00162 0.00033
N7 0.00003 0.00279 0.00121
N8 0.00150 0.00066 0.00740
V1 -0.00116 -0.00043 0.00019
V2 -0.00173 0.00001 -0.00013
V3 -0.00008 -0.00091 -0.00037
V4 -0.00360 -0.00297 -0.00072
Se1 0.00049 0.00037 0.00207
Se2 0.00025 -0.00058 0.00001
Se3 0.00020 0.00006 0.00154
Se4 0.00487 0.00499 -0.00448
Se5 -0.00052 0.00040 0.00267
Se6 0.00091 0.00096 -0.03119
Se7 0.00033 0.00031 0.00144
Se8 0.00087 -0.00006 -0.00434
Se9 -0.00041 -0.00041 0.00274
Se10 -0.00057 0.00035 0.00008
Se11 0.00002 0.00018 0.00204
Se12 0.00467 0.00469 -0.00428
Se13 0.00042 -0.00040 0.00219
Se14 -0.00035 -0.00044 -0.00052
Se15 -0.00008 -0.00002 0.00153
Se16 0.00006 0.00107 -0.00433
Ba1 0.00574 0.00572 -0.00496
Ba2 -0.00027 -0.00013 -0.00195
Ba3 0.00029 0.00019 -0.00192
Ba4 0.00220 0.00307 -0.00335
Ba5 -0.00200 0.00459 0.00358
Ba6 -0.00536 0.00492 -0.00215
Ba7 -0.00032 0.00010 -0.00223
Ba8 0.00008 0.00024 -0.00185
Ba9 -0.00375 0.00500 -0.00428
Ba10 -0.01558 -0.01823 0.05280
Ba11 -0.00417 -0.00411 0.00066
Ba12 0.00031 0.00000 -0.00570
Ba13 -0.00013 -0.00010 -0.00175
Ba14 -0.00196 -0.00160 0.00070
Ba15 0.00462 -0.00196 0.00342
Ba16 0.00495 -0.00525 -0.00199
Ba17 0.00025 -0.00003 -0.00207
Ba18 0.00028 -0.00009 -0.00207
Ba19 0.00315 -0.00265 -0.00169
Ba20 0.00195 0.00202 0.00205

Ba11 moved by 0.01500 0.00000 -0.00001; energy -221689.057769
N1 0.00053 0.00016 -0.00024
N2 0.00019 -0.00023 -0.00047
N3 0.00064 -0.00057 -0.00034
N4 0.00041 0.00003 0.00054
N5 -0.00004 0.00014 -0.00050
N6 0.00050 -0.00028 -0.00026
N7 0.00008 0.00171 0.00017
N8 -0.00048 -0.00099 -0.00039
V1 -0.00105 -0.00032 0.00081
V2 -0.00114 -0.00010 0.00026
V3 0.00033 -0.00066 0.00040
V4 0.00045 0.00059 0.00093
Se1 0.00369 -0.00033 0.00053
Se2 0.00955 -0.00781 0.00060
Se3 0.00008 0.00011 0.00018
Se4 -0.00180 -0.00002 -0.00014
Se5 -0.00249 -0.00021 0.00057
Se6 0.00914 0.00754 -0.00020
Se7 0.00017 0.00007 0.00021
Se8 0.00151 -0.00010 -0.00035
Se9 -0.00160 0.00020 0.00058
Se10 0.00851 -0.00654 -0.00013
Se11 0.00013 -0.00001 -0.00088
Se12 0.00349 0.00029 -0.00008
Se13 0.00154 0.00019 0.00025
Se14 0.00937 0.00739 -0.00089
Se15 -0.00022 -0.00006 -0.00055
Se16 -0.00207 0.00018 -0.00038
Ba1 0.00853 -0.00035 -0.00024
Ba2 0.00123 0.00229 0.00541
Ba3 -0.00017 -0.00035 0.00008
Ba4 -0.00066 -0.00028 -0.00006
Ba5 0.00061 -0.00092 0.00442
Ba6 -0.00845 -0.00035 -0.00017
Ba7 0.00084 -0.00159 0.00453
Ba8 0.00013 -0.00017 0.00008
Ba9 0.00018 0.00013 0.00019
Ba10 0.00145 0.00198 0.00542
Ba11 -0.06703 -0.00169 -0.00172
Ba12 0.00133 0.00150 -0.00516
Ba13 0.00023 0.00012 -0.00027
Ba14 -0.00011 0.00042 0.00038
Ba15 0.00046 -0.00139 -0.00410
Ba16 0.02027 0.00034 -0.00018
Ba17 0.00128 -0.00163 -0.00524
Ba18 -0.00022 0.00022 -0.00042
Ba19 0.00026 0.00021 0.00044
Ba20 0.00040 0.00116 -0.00358

Ba11 moved by -0.01500 0.00000 0.00001; energy -221689.057769
N1 0.00051 0.00003 -0.00168
N2 0.00025 -0.00031 -0.00045
N3 0.00060 -0.00063 -0.00028
N4 0.00034 0.00014 -0.00062
N5 0.00013 0.00030 -0.00051
N6 0.00056 -0.00028 0.00110
N7 0.00004 0.00173 0.00022
N8 -0.00033 -0.00087 -0.00015
V1 -0.00115 -0.00057 0.00115
V2 -0.00134 0.00012 0.00053
V3 0.00014 -0.00049 0.00003
V4 0.00033 0.00038 0.00084
Se1 -0.00377 0.00005 0.00010
Se2 -0.00941 0.00728 -0.00007
Se3 0.00008 0.00006 -0.00063
Se4 0.00171 0.00023 -0.00031
Se5 0.00257 -0.00006 0.00074
Se6 -0.00897 -0.00704 0.00092
Se7 0.00016 0.00002 -0.00041
Se8 -0.00151 0.00018 -0.00045
Se9 0.00174 0.00005 0.00046
Se10 -0.00868 0.00701 0.00075
Se11 0.00019 0.00000 0.00036
Se12 -0.00326 -0.00001 -0.00104
Se13 -0.00172 0.00007 0.00021
Se14 -0.00959 -0.00794 0.00154
Se15 -0.00011 0.00001 0.00026
Se16 0.00218 -0.00012 -0.00025
Ba1 -0.00852 0.00012 -0.00056
Ba2 -0.00175 -0.00254 -0.00616
Ba3 -0.00023 -0.00035 0.00013
Ba4 -0.00079 -0.00024 -0.00010
Ba5 -0.00049 0.00102 -0.00365
Ba6 0.00846 0.00008 -0.00052
Ba7 -0.00140 0.00176 -0.00536
Ba8 0.00020 -0.00015 0.00016
Ba9 0.00024 0.00021 -0.00010
Ba10 -0.00124 -0.00229 -0.00516
Ba11 0.06703 0.00199 0.00139
Ba12 -0.00082 -0.00145 0.00410
Ba13 0.00017 0.00011 -0.00019
Ba14 -0.00024 0.00038 0.00049
Ba15 -0.00078 0.00110 0.00451
Ba16 -0.02029 -0.00007 -0.00035
Ba17 -0.00081 0.00154 0.00447
Ba18 -0.00018 0.00021 -0.00041
Ba19 0.00034 0.00017 0.00037
Ba20 -0.00061 -0.00089 0.00464

Ba11 moved by -0.00001 0.01500 0.00000; energy -221689.057769
N1 0.00049 0.00003 -0.00175
N2 0.00030 -0.00028 -0.00052
N3 0.00062 -0.00050 -0.00030
N4 0.00040 0.00005 0.00058
N5 0.00002 0.00021 -0.00048
N6 0.00044 -0.00024 0.00091
N7 0.00004 0.00167 0.00018
N8 -0.00047 -0.00102 -0.00039
V1 -0.00116 -0.00059 0.00119
V2 -0.00113 -0.00010 0.00025
V3 0.00020 -0.00055 0.00011
V4 0.00042 0.00058 0.00093
Se1 -0.00024 0.00364 0.00038
Se2 -0.00741 0.00920 -0.00009
Se3 0.00009 0.00010 0.00015
Se4 -0.00017 -0.00168 -0.00015
Se5 0.00008 0.00153 0.00060
Se6 0.00737 0.00916 -0.00020
Se7 0.00013 0.00002 -0.00042
Se8 0.00015 -0.00219 -0.00044
Se9 0.00015 -0.00157 0.00054
Se10 -0.00687 0.00883 0.00073
Se11 0.00015 -0.00004 -0.00088
Se12 0.00026 0.00351 -0.00006
Se13 -0.00018 -0.00237 0.00021
Se14 0.00747 0.00939 -0.00087
Se15 -0.00012 -0.00001 0.00028
Se16 -0.00009 0.00152 -0.00022
Ba1 -0.00025 0.00853 -0.00030
Ba2 0.00212 0.00154 0.00550
Ba3 -0.00018 -0.00031 0.00011
Ba4 -0.00070 -0.00022 -0.00012
Ba5 -0.00086 0.00074 -0.00373
Ba6 0.00020 0.01987 -0.00026
Ba7 -0.00202 0.00128 -0.00545
Ba8 0.00016 -0.00018 0.00013
Ba9 0.00022 0.00013 0.00009
Ba10 0.00218 0.00129 0.00549
Ba11 -0.00178 -0.06707 -0.00205
Ba12 0.00177 0.00102 -0.00517
Ba13 0.00019 0.00019 -0.00026
Ba14 -0.00018 0.00042 0.00047
Ba15 -0.00120 0.00075 0.00454
Ba16 -0.00021 -0.00849 -0.00017
Ba17 -0.00128 0.00101 0.00450
Ba18 -0.00019 0.00015 -0.00041
Ba19 0.00030 0.00017 0.00047
Ba20 0.00074 0.00090 -0.00364

Ba11 moved by 0.00001 -0.01500 0.00000; energy -221689.057765
N1 0.00055 0.00017 -0.00018
N2 0.00015 -0.00025 -0.00040
N3 0.00062 -0.00070 -0.00031
N4 0.00036 0.00012 -0.00066
N5 0.00007 0.00022 -0.00054
N6 0.00062 -0.00033 -0.00008
N7 0.00008 0.00177 0.00021
N8 -0.00034 -0.00083 -0.00015
V1 -0.00103 -0.00030 0.00078
V2 -0.00135 0.00011 0.00055
V3 0.00027 -0.00060 0.00032
V4 0.00036 0.00040 0.00084
Se1 0.00015 -0.00392 0.00024
Se2 0.00763 -0.00965 0.00062
Se3 0.00006 0.00007 -0.00061
Se4 0.00008 0.00190 -0.00030
Se5 0.00000 -0.00180 0.00068
Se6 -0.00712 -0.00874 0.00092
Se7 0.00019 0.00008 0.00022
Se8 -0.00015 0.00227 -0.00039
Se9 -0.00001 0.00182 0.00050
Se10 0.00662 -0.00843 -0.00011
Se11 0.00017 0.00002 0.00037
Se12 -0.00002 -0.00324 -0.00106
Se13 0.00000 0.00263 0.00029
Se14 -0.00778 -0.00987 0.00152
Se15 -0.00020 -0.00004 -0.00057
Se16 0.00019 -0.00146 -0.00038
Ba1 0.00025 -0.00876 -0.00050
Ba2 -0.00268 -0.00175 -0.00626
Ba3 -0.00021 -0.00040 0.00009
Ba4 -0.00075 -0.00030 -0.00004
Ba5 0.00100 -0.00062 0.00449
Ba6 -0.00019 -0.02015 -0.00043
Ba7 0.00143 -0.00114 0.00461
Ba8 0.00018 -0.00014 0.00010
Ba9 0.00020 0.00021 -0.00001
Ba10 -0.00193 -0.00163 -0.00523
Ba11 0.00179 0.06739 0.00172
Ba12 -0.00124 -0.00100 0.00411
Ba13 0.00021 0.00004 -0.00020
Ba14 -0.00016 0.00038 0.00039
Ba15 0.00085 -0.00107 -0.00413
Ba16 0.00019 0.00876 -0.00038
Ba17 0.00178 -0.00106 -0.00528
Ba18 -0.00021 0.00028 -0.00041
Ba19 0.00030 0.00021 0.00034
Ba20 -0.00098 -0.00061 0.00470

Ba11 moved by -0.00355 -0.00350 0.01415; energy -221689.057802
N1 0.00154 0.00028 -0.00396
N2 0.00020 -0.00057 -0.00146
N3 0.00104 -0.00074 -0.00146
N4 0.00149 0.00001 -0.00295
N5 0.00054 0.00071 -0.00177
N6 -0.00120 0.00154 -0.00310
N7 0.00015 0.00163 -0.00087
N8 -0.00138 -0.00206 -0.00228
V1 -0.00180 -0.00088 0.00294
V2 -0.00243 0.00070 0.00235
V3 0.00120 -0.00151 0.00249
V4 0.00102 0.00148 0.00198
Se1 -0.00096 -0.00108 0.01217
Se2 -0.00054 -0.00048 0.00516
Se3 0.00032 0.00043 -0.00255
Se4 0.00024 0.00046 0.00025
Se5 0.00057 -0.00052 0.00074
Se6 -0.00368 -0.00354 0.00573
Se7 0.00033 -0.00048 -0.00200
Se8 -0.00031 0.00035 -0.00037
Se9 0.00054 0.00052 0.00087
Se10 -0.00050 -0.00025 0.00510
Se11 -0.00029 -0.00065 -0.00210
Se12 -0.00061 -0.00058 0.01623
Se13 -0.00048 0.00076 0.00034
Se14 -0.00456 -0.00472 0.00555
Se15 -0.00057 0.00017 -0.00212
Se16 0.00040 -0.00030 -0.00028
Ba1 -0.00213 -0.00221 -0.00226
Ba2 0.00405 0.00426 -0.00094
Ba3 -0.00015 -0.00038 0.00150
Ba4 -0.00065 -0.00051 0.00457
Ba5 0.00390 -0.00387 0.00244
Ba6 0.00211 -0.00485 -0.00399
Ba7 0.00444 -0.00444 0.00167
Ba8 -0.00003 -0.00023 0.00197
Ba9 0.00055 0.00024 0.00168
Ba10 0.00447 0.00425 -0.00061
Ba11 0.01481 0.01449 -0.05900
Ba12 -0.00473 -0.00494 0.00363
Ba13 0.00055 -0.00012 0.00450
Ba14 -0.00030 0.00038 0.00179
Ba15 -0.00393 0.00391 0.00266
Ba16 -0.00491 0.00221 -0.00401
Ba17 -0.00418 0.00465 0.00175
Ba18 -0.00032 0.00030 0.00127
Ba19 0.00026 0.00031 0.00191
Ba20 -0.00406 -0.00409 0.00491

Ba11 moved by 0.00355 0.00350 -0.01415; energy -221689.057808
N1 -0.00049 -0.00008 0.00202
N2 0.00025 0.00004 0.00054
N3 0.00020 -0.00046 0.00084
N4 -0.00073 0.00017 0.00286
N5 -0.00045 -0.00028 0.00076
N6 0.00226 -0.00210 0.00392
N7 -0.00003 0.00181 0.00126
N8 0.00056 0.00020 0.00175
V1 -0.00039 0.00000 -0.00097
V2 -0.00006 -0.00068 -0.00155
V3 -0.00072 0.00036 -0.00206
V4 -0.00023 -0.00050 -0.00021
Se1 0.00086 0.00079 -0.01274
Se2 0.00015 0.00056 -0.00463
Se3 -0.00017 -0.00026 0.00210
Se4 -0.00033 -0.00025 -0.00068
Se5 -0.00050 0.00026 0.00052
Se6 0.00347 0.00359 -0.00496
Se7 0.00000 0.00057 0.00180
Se8 0.00030 -0.00027 -0.00040
Se9 -0.00040 -0.00028 0.00015
Se10 0.00083 0.00014 -0.00449
Se11 0.00061 0.00064 0.00158
Se12 0.00089 0.00091 -0.01599
Se13 0.00030 -0.00051 0.00010
Se14 0.00470 0.00461 -0.00500
Se15 0.00025 -0.00022 0.00183
Se16 -0.00028 0.00035 -0.00030
Ba1 0.00213 0.00197 0.00147
Ba2 -0.00461 -0.00450 0.00026
Ba3 -0.00025 -0.00033 -0.00130
Ba4 -0.00079 -0.00001 -0.00466
Ba5 -0.00372 0.00394 -0.00169
Ba6 -0.00210 0.00458 0.00330
Ba7 -0.00506 0.00463 -0.00248
Ba8 0.00036 -0.00009 -0.00173
Ba9 -0.00013 0.00010 -0.00159
Ba10 -0.00422 -0.00456 0.00080
Ba11 -0.01479 -0.01424 0.05851
Ba12 0.00534 0.00506 -0.00473
Ba13 -0.00015 0.00035 -0.00500
Ba14 -0.00005 0.00042 -0.00092
Ba15 0.00356 -0.00416 -0.00226
Ba16 0.00488 -0.00194 0.00346
Ba17 0.00471 -0.00477 -0.00251
Ba18 -0.00008 0.00012 -0.00209
Ba19 0.00034 0.00007 -0.00110
Ba20 0.00377 0.00429 -0.00379

Ba12 moved by 0.01500 0.00000 -0.00001; energy -221689.057767
N1 0.00046 0.00009 -0.00089
N2 0.00000 -0.00010 -0.00061
N3 0.00080 -0.00058 -0.00054
N4 0.00015 0.00009 0.00001
N5 -0.00008 0.00049 -0.00062
N6 0.00069 -0.00041 0.00059
N7 -0.00032 0.00181 0.00035
N8 -0.00063 -0.00122 -0.00004
V1 -0.00105 -0.00059 0.00090
V2 -0.00074 0.00004 0.00004
V3 -0.00011 -0.00053 -0.00003
V4 0.00037 0.00054 0.00088
Se1 0.00920 0.00699 0.00030
Se2 0.00154 0.00001 0.00033
Se3 0.00327 0.00008 -0.00045
Se4 -0.00003 0.00012 -0.00059
Se5 0.00931 -0.00776 0.00131
Se6 0.00359 -0.00002 0.00036
Se7 0.00125 0.00013 -0.00015
Se8 0.00000 0.00003 0.00003
Se9 0.00960 0.00795 0.00045
Se10 -0.00224 -0.00004 0.00028
Se11 -0.00169 -0.00008 -0.00025
Se12 0.00011 0.00014 -0.00010
Se13 0.00982 -0.00764 0.00008
Se14 -0.00137 0.00001 0.00033
Se15 -0.00216 -0.00006 0.00003
Se16 0.00006 0.00002 -0.00061
Ba1 0.00103 0.00147 0.00430
Ba2 0.00795 -0.00011 -0.00031
Ba3 0.00067 0.00105 -0.00407
Ba4 -0.00080 -0.00032 -0.00014
Ba5 -0.00001 0.00005 0.00030
Ba6 0.00100 -0.00150 -0.00487
Ba7 0.01993 0.00005 -0.00034
Ba8 0.00103 -0.00190 0.00519
Ba9 0.00028 0.00023 0.00010
Ba10 0.00010 -0.00016 0.00005
Ba11 0.00109 0.00163 -0.00484
Ba12 -0.06756 0.00109 -0.00083
Ba13 0.00139 0.00124 0.00419
Ba14 -0.00017 0.00042 0.00054
Ba15 -0.00011 -0.00016 0.00018
Ba16 0.00085 -0.00118 0.00413
Ba17 -0.00827 -0.00001 -0.00036
Ba18 0.00161 -0.00167 -0.00534
Ba19 0.00022 0.00017 0.00026
Ba20 -0.00004 0.00014 0.00048

Ba12 moved by -0.01500 0.00000 0.00001; energy -221689.057759
N1 0.00059 0.00011 -0.00104
N2 0.00045 -0.00043 -0.00030
N3 0.00044 -0.00061 -0.00008
N4 0.00060 0.00008 -0.00009
N5 0.00014 -0.00007 -0.00039
N6 0.00037 -0.00016 0.00024
N7 0.00044 0.00164 0.00004
N8 -0.00019 -0.00064 -0.00050
V1 -0.00115 -0.00030 0.00107
V2 -0.00173 -0.00002 0.00078
V3 0.00058 -0.00063 0.00045
V4 0.00042 0.00044 0.00089
Se1 -0.00975 -0.00781 0.00028
Se2 -0.00186 0.00000 0.00019
Se3 -0.00312 0.00008 0.00004
Se4 -0.00005 0.00010 0.00013
Se5 -0.00879 0.00697 -0.00001
Se6 -0.00386 0.00001 0.00031
Se7 -0.00092 -0.00003 -0.00005
Se8 -0.00001 0.00005 -0.00082
Se9 -0.00904 -0.00717 0.00060
Se10 0.00250 -0.00001 0.00029
Se11 0.00201 0.00007 -0.00028
Se12 0.00013 0.00014 -0.00094
Se13 -0.01046 0.00845 0.00040
Se14 0.00159 -0.00002 0.00027
Se15 0.00184 0.00001 -0.00029
Se16 0.00005 0.00004 0.00001
Ba1 -0.00105 -0.00169 -0.00507
Ba2 -0.00851 -0.00013 -0.00041
Ba3 -0.00109 -0.00175 0.00425
Ba4 -0.00065 -0.00020 0.00000
Ba5 0.00014 0.00005 0.00044
Ba6 -0.00097 0.00124 0.00420
Ba7 -0.02050 0.00011 -0.00047
Ba8 -0.00068 0.00159 -0.00497
Ba9 0.00014 0.00011 -0.00002
Ba10 0.00014 -0.00016 0.00017
Ba11 -0.00106 -0.00139 0.00455
Ba12 0.06816 -0.00108 -0.00028
Ba13 -0.00097 -0.00102 -0.00469
Ba14 -0.00017 0.00038 0.00033
Ba15 -0.00022 -0.00014 0.00022
Ba16 -0.00090 0.00144 -0.00465
Ba17 0.00877 -0.00006 -0.00040
Ba18 -0.00202 0.00208 0.00450
Ba19 0.00038 0.00021 0.00055
Ba20 -0.00019 0.00013 0.00057

Ba12 moved by -0.00001 0.01500 0.00000; energy -221689.057758
N1 0.00054 0.00024 -0.00106
N2 0.00022 -0.00051 -0.00029
N3 0.00029 -0.00044 -0.00020
N4 0.00050 -0.00007 -0.00018
N5 0.00014 0.00048 -0.00074
N6 0.00043 -0.00025 0.00026
N7 0.00026 0.00146 -0.00003
N8 -0.00070 -0.00114 -0.00003
V1 -0.00097 -0.00059 0.00113
V2 -0.00148 0.00060 0.00073
V3 0.00039 -0.00058 0.00013
V4 0.00041 0.00049 0.00089
Se1 0.00697 0.00870 0.00038
Se2 -0.00017 -0.00242 0.00025
Se3 0.00013 0.00307 0.00012
Se4 -0.00002 0.00008 -0.00068
Se5 -0.00687 0.00863 0.00006
Se6 -0.00015 0.00379 0.00024
Se7 0.00004 -0.00175 -0.00013
Se8 -0.00002 0.00002 -0.00082
Se9 0.00776 0.00996 0.00038
Se10 0.00013 0.00168 0.00027
Se11 0.00014 -0.00179 -0.00011
Se12 0.00013 0.00014 -0.00016
Se13 -0.00835 0.01048 0.00033
Se14 0.00012 -0.00153 0.00029
Se15 -0.00008 0.00138 -0.00005
Se16 0.00004 0.00003 0.00003
Ba1 0.00161 0.00104 0.00447
Ba2 -0.00026 0.00826 -0.00028
Ba3 0.00126 0.00072 -0.00433
Ba4 -0.00074 -0.00040 -0.00010
Ba5 0.00006 0.00011 0.00043
Ba6 -0.00138 0.00086 0.00426
Ba7 -0.00025 -0.00851 -0.00042
Ba8 -0.00133 0.00073 -0.00490
Ba9 0.00015 0.00004 -0.00006
Ba10 0.00012 -0.00019 0.00012
Ba11 0.00147 0.00115 -0.00482
Ba12 0.00142 -0.06855 -0.00084
Ba13 0.00167 0.00090 0.00407
Ba14 -0.00018 0.00051 0.00056
Ba15 -0.00017 -0.00022 0.00023
Ba16 -0.00129 0.00105 -0.00473
Ba17 0.00019 0.02024 -0.00029
Ba18 -0.00244 0.00164 0.00454
Ba19 0.00039 0.00028 0.00053
Ba20 -0.00011 0.00021 0.00058

Ba12 moved by 0.00001 -0.01500 0.00000; energy -221689.057758
N1 0.00050 -0.00003 -0.00087
N2 0.00023 -0.00002 -0.00062
N3 0.00095 -0.00075 -0.00042
N4 0.00026 0.00025 0.00009
N5 -0.00007 -0.00006 -0.00028
N6 0.00063 -0.00031 0.00056
N7 -0.00014 0.00199 0.00043
N8 -0.00012 -0.00071 -0.00050
V1 -0.00123 -0.00030 0.00083
V2 -0.00099 -0.00058 0.00008
V3 0.00008 -0.00057 0.00030
V4 0.00037 0.00048 0.00089
Se1 -0.00758 -0.00943 0.00020
Se2 -0.00015 0.00242 0.00024
Se3 0.00003 -0.00290 -0.00053
Se4 -0.00006 0.00014 0.00021
Se5 0.00747 -0.00934 0.00124
Se6 -0.00012 -0.00380 0.00043
Se7 0.00029 0.00184 -0.00003
Se8 0.00001 0.00006 0.00003
Se9 -0.00708 -0.00923 0.00066
Se10 0.00013 -0.00173 0.00033
Se11 0.00018 0.00178 -0.00041
Se12 0.00011 0.00014 -0.00088
Se13 0.00762 -0.00974 0.00015
Se14 0.00010 0.00152 0.00031
Se15 -0.00024 -0.00143 -0.00024
Se16 0.00007 0.00002 -0.00062
Ba1 -0.00159 -0.00129 -0.00523
Ba2 -0.00029 -0.00849 -0.00044
Ba3 -0.00165 -0.00144 0.00451
Ba4 -0.00071 -0.00012 -0.00004
Ba5 0.00007 -0.00001 0.00032
Ba6 0.00138 -0.00115 -0.00492
Ba7 -0.00033 0.00866 -0.00040
Ba8 0.00165 -0.00107 0.00512
Ba9 0.00028 0.00029 0.00014
Ba10 0.00012 -0.00013 0.00010
Ba11 -0.00147 -0.00088 0.00453
Ba12 -0.00086 0.06850 -0.00025
Ba13 -0.00128 -0.00065 -0.00457
Ba14 -0.00016 0.00030 0.00030
Ba15 -0.00017 -0.00007 0.00016
Ba16 0.00128 -0.00076 0.00420
Ba17 0.00030 -0.02031 -0.00046
Ba18 0.00206 -0.00119 -0.00538
Ba19 0.00021 0.00011 0.00027
Ba20 -0.00012 0.00006 0.00047

Ba12 moved by -0.00355 -0.00350 0.01415; energy -221689.057831
N1 0.00173 0.00145 -0.00492
N2 -0.00043 -0.00002 -0.00077
N3 0.00009 -0.00044 -0.00219
N4 0.00109 -0.00062 -0.00371
N5 -0.00189 -0.00064 -0.00207
N6 0.00017 0.00031 -0.00215
N7 0.00009 0.00151 -0.00016
N8 -0.00045 -0.00120 -0.00137
V1 -0.00218 -0.00199 0.00298
V2 -0.00052 0.00159 0.00507
V3 0.00145 -0.00080 0.00136
V4 0.00113 0.00105 0.00056
Se1 -0.00417 -0.00421 0.00502
Se2 -0.00054 0.00065 0.00039
Se3 -0.00049 -0.00092 0.01178
Se4 -0.00084 -0.00061 -0.00220
Se5 -0.00001 -0.00085 0.00537
Se6 -0.00102 -0.00084 0.01249
Se7 -0.00014 -0.00004 0.00021
Se8 0.00073 -0.00063 -0.00258
Se9 -0.00384 -0.00398 0.00521
Se10 0.00065 -0.00042 0.00040
Se11 0.00087 0.00033 0.00117
Se12 0.00082 0.00082 -0.00293
Se13 -0.00098 0.00002 0.00499
Se14 0.00046 0.00036 0.00043
Se15 0.00075 -0.00041 0.00032
Se16 -0.00054 0.00067 -0.00239
Ba1 0.00379 0.00374 -0.00065
Ba2 -0.00219 -0.00211 -0.00232
Ba3 -0.00417 -0.00457 0.00360
Ba4 -0.00121 -0.00083 0.00217
Ba5 -0.00002 0.00014 0.00253
Ba6 -0.00411 0.00421 0.00162
Ba7 -0.00504 0.00213 -0.00414
Ba8 0.00451 -0.00409 0.00202
Ba9 0.00053 -0.00029 0.00173
Ba10 0.00004 -0.00012 0.00531
Ba11 -0.00499 -0.00489 0.00408
Ba12 0.01579 0.01552 -0.05387
Ba13 0.00341 0.00341 -0.00107
Ba14 0.00020 0.00089 0.00215
Ba15 -0.00012 0.00004 0.00269
Ba16 0.00427 -0.00398 0.00172
Ba17 0.00226 -0.00478 -0.00392
Ba18 -0.00455 0.00469 0.00082
Ba19 -0.00038 0.00075 0.00235
Ba20 -0.00001 0.00003 0.00291

Ba12 moved by 0.00355 0.00350 -0.01415; energy -221689.057848
N1 -0.00068 -0.00124 0.00298
N2 0.00087 -0.00052 -0.00015
N3 0.00116 -0.00078 0.00159
N4 -0.00034 0.00080 0.00363
N5 0.00198 0.00108 0.00107
N6 0.00089 -0.00087 0.00298
N7 0.00004 0.00193 0.00055
N8 -0.00038 -0.00066 0.00083
V1 -0.00002 0.00112 -0.00101
V2 -0.00192 -0.00158 -0.00430
V3 -0.00099 -0.00036 -0.00093
V4 -0.00034 -0.00007 0.00122
Se1 0.00403 0.00387 -0.00450
Se2 0.00022 -0.00063 0.00015
Se3 0.00061 0.00104 -0.01343
Se4 0.00076 0.00083 0.00174
Se5 0.00003 0.00066 -0.00412
Se6 0.00077 0.00086 -0.01064
Se7 0.00047 0.00013 -0.00041
Se8 -0.00074 0.00071 0.00179
Se9 0.00403 0.00428 -0.00413
Se10 -0.00037 0.00037 0.00022
Se11 -0.00056 -0.00034 -0.00172
Se12 -0.00058 -0.00054 0.00189
Se13 0.00087 0.00017 -0.00454
Se14 -0.00023 -0.00036 0.00018
Se15 -0.00108 0.00036 -0.00063
Se16 0.00065 -0.00061 0.00179
Ba1 -0.00377 -0.00395 -0.00018
Ba2 0.00164 0.00188 0.00159
Ba3 0.00384 0.00394 -0.00345
Ba4 -0.00024 0.00031 -0.00231
Ba5 0.00016 -0.00004 -0.00179
Ba6 0.00409 -0.00443 -0.00230
Ba7 0.00445 -0.00197 0.00332
Ba8 -0.00423 0.00381 -0.00178
Ba9 -0.00011 0.00063 -0.00165
Ba10 0.00020 -0.00020 -0.00502
Ba11 0.00493 0.00506 -0.00433
Ba12 -0.01525 -0.01544 0.05287
Ba13 -0.00303 -0.00320 0.00062
Ba14 -0.00055 -0.00010 -0.00128
Ba15 -0.00022 -0.00033 -0.00230
Ba16 -0.00425 0.00421 -0.00226
Ba17 -0.00177 0.00471 0.00316
Ba18 0.00419 -0.00431 -0.00163
Ba19 0.00098 -0.00037 -0.00154
Ba20 -0.00022 0.00025 -0.00186

Ba13 moved by 0.01500 0.00000 -0.00001; energy -221689.057764
N1 0.00031 -0.00056 0.00103
N2 0.00610 -0.00210 -0.00252
N3 0.00224 0.00027 0.00215
N4 0.00056 -0.00165 0.00103
N5 0.01215 0.00264 -0.00012
N6 -0.00172 0.00259 -0.00398
N7 -0.00398 -0.00067 -0.00749
N8 -0.00162 -0.00110 -0.00111
V1 -0.00336 -0.00080 -0.00217
V2 -0.00631 0.00297 -0.00611
V3 0.00631 -0.01185 0.01462
V4 0.00240 0.01085 0.00900
Se1 0.00445 0.00000 -0.00043
Se2 -0.00022 0.00000 -0.00026
Se3 0.00694 0.00443 0.00112
Se4 0.00017 0.00001 -0.00030
Se5 -0.00169 -0.00009 0.00080
Se6 -0.00018 0.00000 -0.00005
Se7 0.01200 -0.00798 0.00079
Se8 -0.00023 -0.00008 -0.00046
Se9 -0.00132 0.00012 0.00060
Se10 0.00020 -0.00010 0.00046
Se11 0.00824 0.00758 -0.00294
Se12 -0.00008 0.00028 -0.00080
Se13 0.00110 0.00016 0.00012
Se14 0.00016 0.00005 0.00047
Se15 0.00557 -0.00473 -0.00096
Se16 0.00030 0.00012 -0.00049
Ba1 0.00003 -0.00011 -0.00031
Ba2 -0.00009 0.00048 -0.00392
Ba3 0.00619 -0.00079 -0.00015
Ba4 0.00148 -0.00051 -0.00042
Ba5 -0.00005 0.00010 0.00157
Ba6 -0.00001 -0.00013 -0.00020
Ba7 0.00012 -0.00100 -0.00429
Ba8 -0.00603 -0.00036 0.00021
Ba9 -0.00158 0.00037 0.00065
Ba10 0.00011 -0.00016 0.00047
Ba11 0.00004 0.00012 0.00021
Ba12 0.00144 0.00150 0.00357
Ba13 -0.06788 0.00038 -0.00135
Ba14 -0.00407 0.00027 -0.00065
Ba15 -0.00020 -0.00021 -0.00026
Ba16 -0.00003 0.00012 -0.00019
Ba17 0.00159 -0.00166 0.00390
Ba18 0.01725 0.00045 -0.00040
Ba19 0.00332 0.00067 -0.00068
Ba20 -0.00010 0.00014 0.00027

Ba13 moved by -0.01500 0.00000 0.00001; energy -221689.057758
N1 0.00074 0.00075 -0.00293
N2 -0.00566 0.00152 0.00157
N3 -0.00098 -0.00146 -0.00275
N4 0.00023 0.00179 -0.00112
N5 -0.01208 -0.00215 -0.00098
N6 0.00278 -0.00318 0.00483
N7 0.00391 0.00410 0.00785
N8 0.00079 -0.00077 0.00056
V1 0.00113 -0.00007 0.00412
V2 0.00372 -0.00297 0.00690
V3 -0.00584 0.01083 -0.01438
V4 -0.00158 -0.00994 -0.00729
Se1 -0.00453 -0.00029 0.00098
Se2 -0.00009 0.00000 0.00079
Se3 -0.00637 -0.00387 -0.00157
Se4 -0.00026 0.00021 -0.00017
Se5 0.00177 -0.00018 0.00043
Se6 -0.00008 -0.00001 0.00077
Se7 -0.01116 0.00757 -0.00102
Se8 0.00023 0.00015 -0.00033
Se9 0.00145 0.00013 0.00045
Se10 0.00006 0.00005 0.00015
Se11 -0.00827 -0.00807 0.00252
Se12 0.00032 0.00000 -0.00022
Se13 -0.00128 0.00010 0.00033
Se14 0.00006 -0.00006 0.00012
Se15 -0.00621 0.00505 0.00066
Se16 -0.00019 -0.00007 -0.00011
Ba1 -0.00002 -0.00013 -0.00048
Ba2 -0.00044 -0.00072 0.00320
Ba3 -0.00658 0.00008 0.00035
Ba4 -0.00293 -0.00001 0.00028
Ba5 0.00019 0.00000 -0.00083
Ba6 0.00003 -0.00015 -0.00048
Ba7 -0.00068 0.00117 0.00349
Ba8 0.00634 0.00003 0.00003
Ba9 0.00201 -0.00004 -0.00057
Ba10 0.00013 -0.00016 -0.00023
Ba11 -0.00002 0.00013 -0.00053
Ba12 -0.00093 -0.00145 -0.00458
Ba13 0.06836 0.00011 0.00112
Ba14 0.00371 0.00055 0.00159
Ba15 -0.00014 -0.00008 0.00064
Ba16 0.00001 0.00014 -0.00035
Ba17 -0.00112 0.00157 -0.00462
Ba18 -0.01770 -0.00003 -0.00041
Ba19 -0.00271 -0.00028 0.00147
Ba20 -0.00013 0.00013 0.00078

Ba13 moved by -0.00001 0.01500 0.00000; energy -221689.057804
N1 -0.00028 -0.00015 -0.00061
N2 -0.00114 -0.00561 -0.00806
N3 0.00027 -0.00251 0.00008
N4 -0.00209 0.00213 0.00401
N5 0.00252 0.00286 0.00379
N6 -0.00052 0.00012 -0.00046
N7 -0.00040 0.00659 -0.00098
N8 -0.00187 -0.00433 -0.00185
V1 -0.00211 0.00286 0.00331
V2 0.00689 0.00544 -0.01103
V3 -0.00868 -0.00243 -0.00681
V4 0.01064 0.00734 0.00797
Se1 0.00023 0.00484 0.00203
Se2 -0.00019 -0.00001 0.00062
Se3 0.00436 0.00596 -0.00012
Se4 0.00004 0.00023 -0.00020
Se5 -0.00002 0.00097 0.00057
Se6 -0.00006 0.00003 0.00027
Se7 -0.00836 0.00869 -0.00141
Se8 -0.00014 0.00020 -0.00026
Se9 -0.00001 -0.00123 0.00071
Se10 0.00005 0.00001 0.00019
Se11 0.00724 0.00901 -0.00352
Se12 0.00002 0.00002 -0.00037
Se13 -0.00004 -0.00171 0.00020
Se14 0.00012 0.00000 0.00087
Se15 -0.00548 0.00642 0.00146
Se16 0.00014 -0.00017 -0.00015
Ba1 0.00000 -0.00010 -0.00056
Ba2 0.00057 0.00044 -0.00425
Ba3 -0.00016 0.00614 -0.00051
Ba4 -0.00012 0.00170 -0.00015
Ba5 0.00005 0.00006 0.00002
Ba6 0.00002 -0.00017 -0.00051
Ba7 -0.00142 0.00093 0.00365
Ba8 0.00035 0.01573 0.00021
Ba9 -0.00055 0.00345 -0.00052
Ba10 0.00015 -0.00018 0.00035
Ba11 0.00002 0.00020 -0.00039
Ba12 0.00140 0.00078 0.00347
Ba13 0.00045 -0.06241 0.01033
Ba14 -0.00045 -0.00458 0.00259
Ba15 -0.00018 -0.00019 0.00032
Ba16 -0.00002 0.00012 -0.00042
Ba17 -0.00123 0.00082 -0.00420
Ba18 -0.00030 -0.00671 0.00007
Ba19 0.00037 -0.00179 0.00096
Ba20 -0.00007 0.00024 -0.00070

Ba13 moved by 0.00001 -0.01500 0.00000; energy -221689.057801
N1 0.00131 0.00033 -0.00130
N2 0.00162 0.00500 0.00719
N3 0.00097 0.00130 -0.00068
N4 0.00284 -0.00195 -0.00406
N5 -0.00240 -0.00215 -0.00503
N6 0.00155 -0.00066 0.00126
N7 0.00044 -0.00323 0.00130
N8 0.00108 0.00250 0.00132
V1 -0.00008 -0.00373 -0.00136
V2 -0.00928 -0.00537 0.01163
V3 0.00915 0.00117 0.00727
V4 -0.01001 -0.00637 -0.00630
Se1 -0.00032 -0.00515 -0.00141
Se2 -0.00012 0.00001 -0.00008
Se3 -0.00385 -0.00549 -0.00036
Se4 -0.00012 -0.00002 -0.00026
Se5 0.00011 -0.00124 0.00069
Se6 -0.00020 -0.00003 0.00046
Se7 0.00914 -0.00894 0.00116
Se8 0.00014 -0.00012 -0.00052
Se9 0.00015 0.00148 0.00034
Se10 0.00020 -0.00006 0.00042
Se11 -0.00740 -0.00944 0.00311
Se12 0.00022 0.00027 -0.00065
Se13 -0.00014 0.00197 0.00022
Se14 0.00011 -0.00001 -0.00027
Se15 0.00478 -0.00613 -0.00175
Se16 -0.00004 0.00023 -0.00044
Ba1 0.00001 -0.00013 -0.00024
Ba2 -0.00112 -0.00065 0.00355
Ba3 -0.00025 -0.00685 0.00071
Ba4 -0.00132 -0.00223 0.00001
Ba5 0.00009 0.00004 0.00072
Ba6 0.00000 -0.00010 -0.00017
Ba7 0.00083 -0.00080 -0.00444
Ba8 -0.00001 -0.01605 0.00002
Ba9 0.00097 -0.00312 0.00058
Ba10 0.00009 -0.00014 -0.00012
Ba11 0.00000 0.00005 0.00006
Ba12 -0.00087 -0.00077 -0.00449
Ba13 0.00006 0.06270 -0.01048
Ba14 0.00010 0.00540 -0.00165
Ba15 -0.00016 -0.00011 0.00006
Ba16 0.00000 0.00015 -0.00013
Ba17 0.00172 -0.00086 0.00347
Ba18 -0.00006 0.00714 -0.00089
Ba19 0.00024 0.00218 -0.00016
Ba20 -0.00016 0.00003 0.00174

Ba13 moved by -0.00355 -0.00350 0.01415; energy -221689.057773
N1 0.00202 -0.00081 -0.00338
N2 -0.00226 -0.00463 0.00130
N3 0.00127 0.00114 -0.00013
N4 0.00399 0.00010 -0.00526
N5 -0.00322 0.00252 0.00093
N6 -0.00067 0.00086 -0.00188
N7 -0.00633 -0.00048 0.00194
N8 -0.00224 -0.00270 0.00106
V1 -0.00356 -0.00016 0.00117
V2 -0.01177 -0.01070 0.01045
V3 0.01445 -0.00723 0.00774
V4 0.00689 0.00610 -0.00223
Se1 -0.00109 -0.00111 0.01076
Se2 -0.00069 0.00056 -0.00172
Se3 -0.00152 -0.00185 0.00562
Se4 -0.00059 -0.00008 -0.00357
Se5 0.00055 -0.00045 0.00077
Se6 -0.00064 -0.00053 -0.00155
Se7 -0.00173 0.00132 0.00477
Se8 0.00021 -0.00016 -0.00214
Se9 0.00036 0.00052 0.00087
Se10 0.00064 -0.00054 -0.00164
Se11 -0.00477 -0.00606 0.00706
Se12 0.00027 0.00031 -0.00255
Se13 -0.00037 0.00053 0.00036
Se14 0.00058 0.00044 -0.00186
Se15 -0.00002 0.00024 0.00496
Se16 -0.00001 0.00021 -0.00208
Ba1 0.00001 -0.00012 0.00117
Ba2 -0.00410 -0.00408 0.00328
Ba3 -0.00192 -0.00184 -0.00172
Ba4 -0.00135 -0.00133 -0.00023
Ba5 0.00022 -0.00005 0.00255
Ba6 -0.00001 -0.00013 0.00141
Ba7 -0.00424 0.00441 0.00131
Ba8 0.00209 -0.00420 -0.00419
Ba9 0.00133 -0.00203 0.00088
Ba10 0.00035 0.00007 0.00161
Ba11 -0.00003 0.00008 0.00456
Ba12 0.00392 0.00357 -0.00121
Ba13 0.01522 0.02427 -0.06040
Ba14 0.00043 0.00458 0.01600
Ba15 -0.00037 0.00027 0.00241
Ba16 0.00001 0.00014 0.00150
Ba17 0.00463 -0.00411 0.00132
Ba18 -0.00495 0.00200 -0.00454
Ba19 -0.00071 0.00145 0.00085
Ba20 -0.00031 -0.00026 0.00370

Ba13 moved by 0.00355 0.00350 -0.01415; energy -221689.057781
N1 -0.00099 0.00104 0.00145
N2 0.00271 0.00403 -0.00233
N3 -0.00002 -0.00235 -0.00047
N4 -0.00327 0.00003 0.00522
N5 0.00335 -0.00161 -0.00253
N6 0.00171 -0.00141 0.00268
N7 0.00640 0.00392 -0.00169
N8 0.00141 0.00082 -0.00161
V1 0.00134 -0.00074 0.00084
V2 0.00939 0.01101 -0.00988
V3 -0.01416 0.00608 -0.00732
V4 -0.00604 -0.00504 0.00405
Se1 0.00104 0.00084 -0.00921
Se2 0.00037 -0.00055 0.00225
Se3 0.00172 0.00208 -0.00607
Se4 0.00051 0.00030 0.00314
Se5 -0.00046 0.00019 0.00051
Se6 0.00037 0.00052 0.00227
Se7 0.00201 -0.00119 -0.00497
Se8 -0.00021 0.00023 0.00135
Se9 -0.00022 -0.00026 0.00019
Se10 -0.00038 0.00049 0.00225
Se11 0.00491 0.00586 -0.00756
Se12 -0.00003 -0.00002 0.00152
Se13 0.00019 -0.00026 0.00011
Se14 -0.00035 -0.00045 0.00245
Se15 -0.00023 -0.00035 -0.00527
Se16 0.00012 -0.00015 0.00148
Ba1 -0.00001 -0.00011 -0.00196
Ba2 0.00347 0.00377 -0.00394
Ba3 0.00151 0.00113 0.00191
Ba4 -0.00009 0.00082 0.00011
Ba5 -0.00009 0.00015 -0.00179
Ba6 0.00002 -0.00014 -0.00209
Ba7 0.00363 -0.00420 -0.00212
Ba8 -0.00175 0.00387 0.00443
Ba9 -0.00093 0.00240 -0.00081
Ba10 -0.00011 -0.00039 -0.00137
Ba11 0.00005 0.00017 -0.00484
Ba12 -0.00337 -0.00351 0.00014
Ba13 -0.01458 -0.02454 0.06002
Ba14 -0.00080 -0.00388 -0.01535
Ba15 0.00003 -0.00057 -0.00202
Ba16 -0.00004 0.00013 -0.00204
Ba17 -0.00408 0.00400 -0.00208
Ba18 0.00454 -0.00157 0.00369
Ba19 0.00133 -0.00108 -0.00004
Ba20 0.00009 0.00054 -0.00266

Ba14 moved by 0.01500 0.00000 -0.00001; energy -221689.057750
N1 0.01428 -0.00073 -0.00520
N2 0.01215 -0.00070 -0.00259
N3 0.00083 0.00074 -0.00043
N4 0.00526 -0.00699 -0.00400
N5 0.01435 0.00310 -0.00150
N6 -0.00469 0.00520 -0.00070
N7 -0.00493 0.00213 0.00502
N8 -0.00245 -0.00235 0.00044
V1 -0.00226 -0.02185 0.01548
V2 -0.00870 0.01776 0.01530
V3 0.01467 -0.01914 -0.01039
V4 0.00550 0.01375 -0.00843
Se1 0.00014 -0.00018 0.00035
Se2 -0.00026 0.00000 -0.00004
Se3 -0.00042 0.00011 -0.00146
Se4 0.00213 0.00006 0.00662
Se5 -0.00015 -0.00012 0.00071
Se6 -0.00020 0.00004 0.00002
Se7 -0.00029 0.00059 -0.00245
Se8 -0.00286 -0.00002 0.00039
Se9 -0.00016 0.00013 0.00054
Se10 0.00024 -0.00009 0.00068
Se11 0.00017 -0.00062 0.00032
Se12 -0.00102 0.00037 -0.00051
Se13 0.00011 0.00016 0.00024
Se14 0.00027 0.00008 0.00067
Se15 0.00014 0.00037 0.00074
Se16 0.00110 0.00012 -0.00051
Ba1 -0.00005 -0.00011 0.00015
Ba2 -0.00030 -0.00011 -0.00084
Ba3 0.00156 -0.00046 -0.00027
Ba4 0.00322 -0.00063 0.00011
Ba5 0.00282 -0.00254 0.00455
Ba6 0.00004 -0.00014 -0.00057
Ba7 -0.00031 0.00007 -0.00080
Ba8 -0.00166 0.00024 0.00058
Ba9 -0.00226 0.00066 -0.00031
Ba10 0.00186 0.00137 0.00281
Ba11 0.00007 0.00012 -0.00028
Ba12 0.00026 0.00001 -0.00013
Ba13 -0.00369 -0.00017 -0.00067
Ba14 -0.06956 0.00899 -0.00282
Ba15 0.00092 -0.00447 -0.00621
Ba16 -0.00010 0.00013 -0.00025
Ba17 0.00025 0.00000 0.00021
Ba18 0.00192 0.00038 -0.00128
Ba19 0.02132 0.00039 0.00221
Ba20 0.00072 0.00441 -0.00547

Ba14 moved by -0.01500 0.00000 0.00001; energy -221689.057759
N1 -0.01243 0.00020 0.00320
N2 -0.01174 0.00013 0.00179
N3 0.00041 -0.00189 -0.00017
N4 -0.00396 0.00757 0.00391
N5 -0.01435 -0.00267 0.00054
N6 0.00576 -0.00583 0.00151
N7 0.00472 0.00138 -0.00450
N8 0.00161 0.00048 -0.00102
V1 -0.00008 0.02081 -0.01343
V2 0.00612 -0.01772 -0.01448
V3 -0.01436 0.01828 0.01111
V4 -0.00464 -0.01292 0.01033
Se1 -0.00023 -0.00010 0.00023
Se2 -0.00006 0.00001 0.00057
Se3 0.00058 0.00006 0.00100
Se4 -0.00214 0.00016 -0.00703
Se5 0.00023 -0.00014 0.00055
Se6 -0.00007 -0.00005 0.00071
Se7 0.00062 -0.00048 0.00223
Se8 0.00284 0.00010 -0.00112
Se9 0.00030 0.00012 0.00049
Se10 0.00003 0.00003 -0.00007
Se11 0.00015 0.00061 -0.00083
Se12 0.00126 -0.00008 -0.00052
Se13 -0.00029 0.00011 0.00022
Se14 -0.00004 -0.00009 -0.00008
Se15 -0.00046 -0.00043 -0.00104
Se16 -0.00099 -0.00007 -0.00008
Ba1 0.00006 -0.00012 -0.00091
Ba2 -0.00025 -0.00012 0.00011
Ba3 -0.00196 -0.00025 0.00048
Ba4 -0.00469 0.00012 -0.00026
Ba5 -0.00265 0.00267 -0.00386
Ba6 -0.00003 -0.00014 -0.00013
Ba7 -0.00027 0.00009 -0.00001
Ba8 0.00198 -0.00057 -0.00035
Ba9 0.00270 -0.00032 0.00039
Ba10 -0.00158 -0.00170 -0.00260
Ba11 -0.00006 0.00013 -0.00003
Ba12 0.00026 0.00003 -0.00091
Ba13 0.00410 0.00039 0.00013
Ba14 0.06837 -0.00791 0.00300
Ba15 -0.00132 0.00416 0.00658
Ba16 0.00007 0.00014 -0.00029
Ba17 0.00024 -0.00007 -0.00096
Ba18 -0.00232 0.00005 0.00049
Ba19 -0.02042 -0.00001 -0.00134
Ba20 -0.00102 -0.00413 0.00650

Ba14 moved by -0.00001 0.01500 0.00000; energy -221689.057412
N1 -0.00112 0.00360 0.00486
N2 -0.00176 0.01129 -0.00256
N3 0.00085 -0.00961 -0.00056
N4 -0.01014 -0.00001 -0.00006
N5 0.00358 0.01272 0.00298
N6 0.00202 -0.00322 -0.00304
N7 -0.00019 0.00773 0.00059
N8 -0.00413 -0.00569 -0.00084
V1 -0.01571 0.03479 -0.02040
V2 0.01580 0.03364 0.02145
V3 -0.01460 0.00506 0.01234
V4 0.01772 0.00869 -0.00957
Se1 -0.00003 0.00009 0.00001
Se2 -0.00026 0.00005 0.00038
Se3 -0.00053 -0.00055 -0.00215
Se4 0.00018 0.00320 0.00015
Se5 0.00001 0.00007 0.00055
Se6 -0.00006 0.00001 0.00013
Se7 0.00083 0.00102 0.00160
Se8 -0.00017 0.00113 -0.00025
Se9 0.00004 -0.00014 0.00069
Se10 0.00012 -0.00004 -0.00005
Se11 0.00035 0.00009 0.00087
Se12 0.00013 -0.00098 -0.00056
Se13 -0.00004 -0.00012 0.00035
Se14 0.00023 0.00007 0.00089
Se15 0.00010 -0.00079 -0.00096
Se16 0.00018 -0.00303 -0.00036
Ba1 -0.00002 -0.00007 -0.00037
Ba2 -0.00032 -0.00021 -0.00099
Ba3 0.00000 0.00132 -0.00089
Ba4 -0.00058 0.00357 0.00058
Ba5 -0.00237 0.00119 -0.00304
Ba6 0.00004 -0.00018 -0.00045
Ba7 -0.00032 0.00015 -0.00005
Ba8 0.00017 0.00263 -0.00085
Ba9 0.00033 0.01091 0.00044
Ba10 0.00155 0.00049 0.00273
Ba11 0.00003 0.00014 -0.00016
Ba12 0.00029 0.00013 0.00005
Ba13 0.00006 -0.00489 0.00296
Ba14 0.00791 -0.11504 -0.00560
Ba15 -0.00469 0.00357 0.00791
Ba16 -0.00005 0.00011 -0.00029
Ba17 0.00030 -0.00010 -0.00085
Ba18 -0.00026 -0.00115 0.00038
Ba19 0.00015 -0.00553 0.00022
Ba20 0.00438 0.00392 -0.00816

Ba14 moved by 0.00001 -0.01500 0.00000; energy -221689.057400
N1 0.00275 -0.00395 -0.00679
N2 0.00186 -0.01285 0.00239
N3 0.00036 0.00823 -0.00009
N4 0.01098 0.00062 0.00009
N5 -0.00361 -0.01115 -0.00329
N6 -0.00096 0.00272 0.00379
N7 0.00019 -0.00439 -0.00011
N8 0.00335 0.00385 0.00027
V1 0.01402 -0.03610 0.02281
V2 -0.01767 -0.03291 -0.02007
V3 0.01496 -0.00628 -0.01173
V4 -0.01705 -0.00767 0.01154
Se1 -0.00006 -0.00037 0.00055
Se2 -0.00006 -0.00003 0.00014
Se3 0.00066 0.00071 0.00164
Se4 -0.00029 -0.00298 -0.00070
Se5 0.00007 -0.00033 0.00071
Se6 -0.00022 -0.00003 0.00058
Se7 -0.00051 -0.00094 -0.00181
Se8 0.00016 -0.00105 -0.00053
Se9 0.00010 0.00039 0.00032
Se10 0.00015 -0.00003 0.00065
Se11 -0.00003 -0.00010 -0.00140
Se12 0.00010 0.00126 -0.00046
Se13 -0.00014 0.00038 0.00009
Se14 0.00001 -0.00006 -0.00031
Se15 -0.00042 0.00073 0.00067
Se16 -0.00006 0.00309 -0.00017
Ba1 0.00002 -0.00016 -0.00035
Ba2 -0.00023 -0.00002 0.00028
Ba3 -0.00038 -0.00203 0.00112
Ba4 -0.00084 -0.00409 -0.00075
Ba5 0.00252 -0.00117 0.00375
Ba6 -0.00002 -0.00010 -0.00022
Ba7 -0.00026 0.00001 -0.00075
Ba8 0.00014 -0.00295 0.00113
Ba9 0.00002 -0.01059 -0.00033
Ba10 -0.00128 -0.00074 -0.00252
Ba11 -0.00001 0.00011 -0.00014
Ba12 0.00024 -0.00009 -0.00106
Ba13 0.00033 0.00509 -0.00348
Ba14 -0.00912 0.11588 0.00385
Ba15 0.00436 -0.00379 -0.00759
Ba16 0.00003 0.00016 -0.00026
Ba17 0.00019 0.00003 0.00011
Ba18 -0.00013 0.00158 -0.00119
Ba19 0.00040 0.00590 0.00056
Ba20 -0.00462 -0.00373 0.00912

Ba14 moved by -0.00355 -0.00350 0.01415; energy -221689.057427
N1 -0.00124 -0.00618 0.01250
N2 -0.00578 -0.00955 0.01170
N3 -0.00004 -0.00069 0.00012
N4 0.00011 0.00475 0.01347
N5 -0.00631 0.00446 0.01066
N6 0.00356 -0.00289 0.00923
N7 0.00746 -0.00243 0.00010
N8 0.00359 0.00399 0.00115
V1 0.01488 -0.01413 -0.00135
V2 0.00954 0.00295 -0.00741
V3 -0.01364 0.01686 -0.00102
V4 -0.01683 -0.01666 0.01216
Se1 -0.00017 -0.00018 -0.00247
Se2 -0.00052 0.00039 -0.00145
Se3 -0.00016 -0.00055 -0.00037
Se4 0.00545 -0.00009 0.03658
Se5 0.00009 -0.00027 -0.00099
Se6 -0.00045 -0.00033 -0.00157
Se7 -0.00130 0.00164 -0.00205
Se8 0.00112 -0.00012 -0.00005
Se9 0.00008 0.00032 -0.00135
Se10 0.00059 -0.00047 -0.00162
Se11 0.00044 0.00074 -0.00210
Se12 0.00065 0.00016 0.00045
Se13 -0.00011 0.00025 -0.00135
Se14 0.00053 0.00045 -0.00195
Se15 -0.00018 -0.00035 -0.00113
Se16 -0.00059 0.00052 0.00029
Ba1 0.00012 -0.00021 0.00430
Ba2 -0.00035 -0.00017 0.00201
Ba3 -0.00072 -0.00125 0.00109
Ba4 -0.00227 -0.00107 -0.00252
Ba5 0.00449 -0.00364 -0.00045
Ba6 -0.00003 -0.00017 0.00134
Ba7 -0.00037 0.00015 0.00139
Ba8 0.00058 -0.00160 0.00123
Ba9 0.00142 -0.00238 -0.00324
Ba10 0.00289 0.00256 0.00026
Ba11 -0.00006 0.00016 0.00123
Ba12 0.00036 0.00012 0.00102
Ba13 0.00011 0.00338 0.01511
Ba14 0.01199 0.02142 -0.11145
Ba15 -0.00592 0.00733 0.00283
Ba16 0.00004 0.00018 0.00137
Ba17 0.00034 -0.00013 0.00162
Ba18 -0.00083 0.00084 0.00079
Ba19 -0.00454 0.00115 -0.00445
Ba20 -0.00803 -0.00922 0.00638

Ba14 moved by 0.00355 0.00350 -0.01415; energy -221689.057413
N1 0.00232 0.00626 -0.01449
N2 0.00587 0.00802 -0.01194
N3 0.00130 -0.00051 -0.00072
N4 0.00083 -0.00444 -0.01365
N5 0.00623 -0.00370 -0.01151
N6 -0.00252 0.00235 -0.00844
N7 -0.00747 0.00580 0.00048
N8 -0.00438 -0.00580 -0.00170
V1 -0.01697 0.01329 0.00313
V2 -0.01211 -0.00311 0.00807
V3 0.01408 -0.01783 0.00137
V4 0.01732 0.01729 -0.01025
Se1 0.00008 -0.00010 0.00303
Se2 0.00020 -0.00038 0.00199
Se3 0.00032 0.00071 -0.00006
Se4 -0.00600 0.00018 -0.03889
Se5 -0.00001 0.00000 0.00227
Se6 0.00018 0.00032 0.00230
Se7 0.00160 -0.00152 0.00184
Se8 -0.00115 0.00020 -0.00074
Se9 0.00006 -0.00006 0.00239
Se10 -0.00033 0.00042 0.00224
Se11 -0.00011 -0.00073 0.00158
Se12 -0.00042 0.00012 -0.00150
Se13 -0.00007 0.00002 0.00182
Se14 -0.00030 -0.00046 0.00256
Se15 -0.00014 0.00029 0.00085
Se16 0.00070 -0.00048 -0.00089
Ba1 -0.00011 -0.00002 -0.00512
Ba2 -0.00020 -0.00007 -0.00274
Ba3 0.00031 0.00053 -0.00089
Ba4 0.00078 0.00054 0.00238
Ba5 -0.00438 0.00375 0.00121
Ba6 0.00005 -0.00011 -0.00204
Ba7 -0.00021 0.00001 -0.00222
Ba8 -0.00024 0.00125 -0.00102
Ba9 -0.00097 0.00270 0.00334
Ba10 -0.00266 -0.00288 -0.00002
Ba11 0.00008 0.00009 -0.00154
Ba12 0.00017 -0.00008 -0.00207
Ba13 0.00031 -0.00307 -0.01539
Ba14 -0.01112 -0.01966 0.11338
Ba15 0.00562 -0.00770 -0.00241
Ba16 -0.00007 0.00009 -0.00192
Ba17 0.00016 0.00006 -0.00237
Ba18 0.00042 -0.00039 -0.00161
Ba19 0.00505 -0.00076 0.00528
Ba20 0.00790 0.00962 -0.00535

Ba15 moved by 0.01500 0.00000 -0.00001; energy -221689.057736
N1 0.00936 0.00205 -0.00202
N2 -0.00017 -0.00056 0.00114
N3 0.00178 -0.00042 0.00003
N4 0.00243 -0.00013 -0.00075
N5 0.00054 0.00089 0.00027
N6 -0.00165 0.00002 -0.00038
N7 -0.00058 0.00186 0.00015
N8 -0.00248 -0.00174 -0.00136
V1 -0.00330 -0.00185 0.00211
V2 -0.00240 0.00020 0.00103
V3 0.00077 -0.00077 0.00074
V4 0.00219 0.00114 0.00107
Se1 -0.00003 -0.00017 0.00059
Se2 -0.00176 -0.00002 0.00028
Se3 0.00011 0.00010 -0.00034
Se4 0.00652 -0.00491 0.00104
Se5 -0.00001 -0.00014 0.00020
Se6 -0.00199 -0.00001 0.00040
Se7 0.00028 0.00000 -0.00035
Se8 0.00888 0.00737 -0.00070
Se9 0.00000 0.00015 0.00011
Se10 0.00372 0.00007 -0.00026
Se11 0.00015 0.00000 -0.00026
Se12 0.01080 -0.00861 -0.00146
Se13 -0.00010 0.00016 0.00053
Se14 0.00179 -0.00001 0.00033
Se15 -0.00021 -0.00007 -0.00020
Se16 0.00823 0.00667 0.00010
Ba1 0.00077 -0.00116 0.00355
Ba2 -0.00038 -0.00012 -0.00034
Ba3 -0.00009 -0.00033 0.00044
Ba4 0.00076 -0.00291 0.00446
Ba5 0.00784 0.00029 0.00009
Ba6 0.00069 0.00099 -0.00465
Ba7 -0.00035 0.00008 -0.00028
Ba8 0.00000 -0.00020 0.00000
Ba9 0.00244 0.00162 -0.00340
Ba10 0.01993 -0.00028 -0.00005
Ba11 0.00062 -0.00091 -0.00424
Ba12 0.00032 0.00002 -0.00046
Ba13 0.00018 0.00011 -0.00046
Ba14 0.00098 -0.00413 -0.00652
Ba15 -0.07133 0.00038 -0.00044
Ba16 0.00088 0.00143 0.00399
Ba17 0.00033 -0.00004 -0.00031
Ba18 -0.00013 0.00026 -0.00015
Ba19 0.00160 0.00337 0.00641
Ba20 -0.00794 0.00029 0.00033

Ba15 moved by -0.01500 0.00000 0.00001; energy -221689.057741
N1 -0.00837 -0.00192 0.00016
N2 0.00058 0.00005 -0.00207
N3 -0.00055 -0.00083 -0.00064
N4 -0.00166 0.00030 0.00064
N5 -0.00047 -0.00048 -0.00129
N6 0.00270 -0.00058 0.00121
N7 0.00071 0.00158 0.00024
N8 0.00165 -0.00013 0.00080
V1 0.00119 0.00105 -0.00026
V2 -0.00008 -0.00017 -0.00023
V3 -0.00030 -0.00039 -0.00031
V4 -0.00139 -0.00016 0.00069
Se1 -0.00006 -0.00011 -0.00001
Se2 0.00144 0.00002 0.00025
Se3 0.00005 0.00006 -0.00011
Se4 -0.00698 0.00554 -0.00157
Se5 0.00009 -0.00012 0.00107
Se6 0.00172 0.00001 0.00036
Se7 0.00005 0.00011 0.00017
Se8 -0.00843 -0.00678 -0.00013
Se9 0.00014 0.00010 0.00094
Se10 -0.00347 -0.00013 0.00093
Se11 0.00017 -0.00001 -0.00026
Se12 -0.01008 0.00833 0.00037
Se13 -0.00008 0.00010 -0.00007
Se14 -0.00156 0.00000 0.00027
Se15 -0.00011 0.00002 -0.00010
Se16 -0.00856 -0.00710 -0.00073
Ba1 -0.00075 0.00094 -0.00436
Ba2 -0.00017 -0.00011 -0.00040
Ba3 -0.00031 -0.00037 -0.00024
Ba4 -0.00224 0.00238 -0.00458
Ba5 -0.00770 -0.00018 0.00067
Ba6 -0.00069 -0.00125 0.00395
Ba7 -0.00023 0.00008 -0.00053
Ba8 0.00034 -0.00012 0.00023
Ba9 -0.00202 -0.00131 0.00352
Ba10 -0.01969 -0.00004 0.00025
Ba11 -0.00062 0.00114 0.00391
Ba12 0.00021 0.00002 -0.00060
Ba13 0.00023 0.00012 -0.00002
Ba14 -0.00127 0.00493 0.00739
Ba15 0.07087 -0.00052 0.00100
Ba16 -0.00089 -0.00117 -0.00456
Ba17 0.00016 -0.00003 -0.00045
Ba18 -0.00027 0.00016 -0.00067
Ba19 -0.00102 -0.00296 -0.00556
Ba20 0.00772 -0.00002 0.00073

Ba15 moved by -0.00001 0.01500 0.00000; energy -221689.057742
N1 0.00331 0.01074 -0.00042
N2 0.00148 0.00078 -0.00089
N3 0.00037 -0.00104 0.00225
N4 0.00018 -0.00273 -0.00058
N5 0.00097 -0.00102 -0.00089
N6 0.00107 -0.00268 0.00134
N7 -0.00009 0.00149 -0.00035
N8 0.00015 0.00054 0.00063
V1 -0.00303 -0.00450 0.00268
V2 -0.00135 0.00161 0.00087
V3 -0.00009 0.00022 -0.00046
V4 -0.00066 -0.00020 0.00076
Se1 0.00002 -0.00017 -0.00023
Se2 -0.00016 -0.00160 0.00022
Se3 -0.00005 0.00000 -0.00051
Se4 -0.00601 0.00826 -0.00144
Se5 -0.00001 -0.00016 0.00011
Se6 -0.00013 0.00132 0.00032
Se7 0.00021 -0.00001 -0.00044
Se8 0.00752 0.00973 -0.00069
Se9 0.00004 0.00014 0.00068
Se10 0.00021 0.00359 -0.00118
Se11 0.00016 0.00000 -0.00034
Se12 -0.00802 0.01006 0.00066
Se13 -0.00005 0.00017 0.00040
Se14 0.00011 -0.00228 0.00022
Se15 -0.00014 -0.00005 -0.00038
Se16 0.00667 0.00865 0.00043
Ba1 -0.00082 0.00045 -0.00418
Ba2 -0.00027 -0.00006 -0.00022
Ba3 -0.00011 -0.00038 -0.00003
Ba4 -0.00311 0.00193 -0.00522
Ba5 0.00024 0.00798 0.00034
Ba6 0.00104 0.00057 -0.00458
Ba7 -0.00027 0.00003 -0.00014
Ba8 -0.00001 -0.00018 0.00023
Ba9 0.00135 0.00066 -0.00333
Ba10 0.00024 -0.00850 0.00001
Ba11 -0.00123 0.00104 0.00403
Ba12 0.00026 -0.00006 -0.00034
Ba13 0.00014 0.00007 0.00018
Ba14 -0.00450 0.00406 0.00826
Ba15 0.00026 -0.07039 -0.00790
Ba16 0.00133 0.00113 0.00393
Ba17 0.00025 0.00003 -0.00020
Ba18 -0.00012 0.00022 -0.00009
Ba19 0.00297 0.00184 0.00633
Ba20 -0.00029 0.01870 0.00018

Ba15 moved by 0.00001 -0.01500 0.00000; energy -221689.057746
N1 -0.00229 -0.01065 -0.00136
N2 -0.00108 -0.00129 -0.00002
N3 0.00087 -0.00021 -0.00289
N4 0.00059 0.00288 0.00042
N5 -0.00089 0.00144 -0.00013
N6 -0.00002 0.00212 -0.00051
N7 0.00022 0.00196 0.00073
N8 -0.00098 -0.00242 -0.00118
V1 0.00091 0.00372 -0.00082
V2 -0.00115 -0.00157 -0.00004
V3 0.00056 -0.00137 0.00089
V4 0.00147 0.00118 0.00100
Se1 -0.00010 -0.00011 0.00081
Se2 -0.00015 0.00160 0.00030
Se3 0.00021 0.00016 0.00005
Se4 0.00548 -0.00767 0.00091
Se5 0.00009 -0.00011 0.00116
Se6 -0.00013 -0.00133 0.00042
Se7 0.00012 0.00011 0.00024
Se8 -0.00701 -0.00924 -0.00014
Se9 0.00011 0.00011 0.00037
Se10 0.00006 -0.00367 0.00184
Se11 0.00016 -0.00001 -0.00017
Se12 0.00879 -0.01021 -0.00175
Se13 -0.00013 0.00009 0.00006
Se14 0.00012 0.00227 0.00041
Se15 -0.00018 0.00000 0.00008
Se16 -0.00704 -0.00898 -0.00106
Ba1 0.00082 -0.00070 0.00338
Ba2 -0.00028 -0.00017 -0.00052
Ba3 -0.00029 -0.00032 0.00023
Ba4 0.00167 -0.00243 0.00511
Ba5 -0.00010 -0.00788 0.00041
Ba6 -0.00102 -0.00086 0.00388
Ba7 -0.00030 0.00013 -0.00067
Ba8 0.00034 -0.00013 0.00000
Ba9 -0.00093 -0.00031 0.00343
Ba10 0.00000 0.00819 0.00024
Ba11 0.00126 -0.00078 -0.00436
Ba12 0.00027 0.00009 -0.00070
Ba13 0.00027 0.00016 -0.00065
Ba14 0.00413 -0.00330 -0.00735
Ba15 -0.00075 0.07022 0.00835
Ba16 -0.00137 -0.00084 -0.00449
Ba17 0.00025 -0.00011 -0.00056
Ba18 -0.00028 0.00020 -0.00072
Ba19 -0.00234 -0.00147 -0.00548
Ba20 0.00006 -0.01843 0.00089

Ba15 moved by -0.00355 -0.00350 0.01415; energy -221689.057858
N1 0.00464 0.00450 0.01063
N2 0.00532 -0.00173 -0.00295
N3 0.00089 0.00429 -0.00393
N4 -0.00110 0.00079 0.00337
N5 0.00237 0.00065 -0.00160
N6 0.00090 0.00024 0.00365
N7 0.00063 0.00095 -0.00056
N8 0.00018 0.00029 -0.00035
V1 -0.00807 -0.00704 0.01797
V2 -0.00121 -0.00187 0.00034
V3 -0.00109 0.00020 -0.00012
V4 -0.00275 0.00043 0.00201
Se1 0.00052 -0.00065 -0.00222
Se2 0.00018 0.00033 -0.00010
Se3 -0.00050 0.00038 -0.00297
Se4 0.00017 -0.00035 0.00471
Se5 -0.00052 -0.00068 -0.00177
Se6 0.00028 -0.00027 -0.00008
Se7 -0.00038 -0.00095 -0.00329
Se8 -0.00468 -0.00434 0.00526
Se9 -0.00048 0.00064 -0.00195
Se10 -0.00076 -0.00089 0.00253
Se11 0.00024 -0.00024 -0.00253
Se12 -0.00084 0.00003 0.00456
Se13 0.00050 0.00062 -0.00252
Se14 -0.00025 0.00048 -0.00003
Se15 -0.00012 -0.00001 -0.00244
Se16 -0.00404 -0.00416 0.00448
Ba1 0.00377 -0.00379 0.00176
Ba2 -0.00026 -0.00011 0.00212
Ba3 0.00060 -0.00082 0.00229
Ba4 0.00492 -0.00440 0.00031
Ba5 -0.00154 -0.00188 -0.00190
Ba6 -0.00443 -0.00466 0.00385
Ba7 -0.00023 0.00002 0.00480
Ba8 -0.00121 -0.00043 0.00338
Ba9 -0.00407 -0.00249 0.00072
Ba10 -0.00447 0.00172 -0.00303
Ba11 -0.00389 0.00422 0.00228
Ba12 0.00023 0.00007 0.00192
Ba13 -0.00020 0.00025 0.00186
Ba14 -0.00548 0.00795 0.00316
Ba15 0.01576 0.00828 -0.05285
Ba16 0.00364 0.00381 0.00022
Ba17 0.00024 -0.00008 0.00183
Ba18 0.00010 0.00044 0.00122
Ba19 0.00501 0.00435 0.00019
Ba20 0.00151 -0.00404 -0.00420

Ba15 moved by 0.00355 0.00350 -0.01415; energy -221689.057855
N1 -0.00342 -0.00399 -0.01097
N2 -0.00483 0.00119 0.00200
N3 0.00036 -0.00548 0.00322
N4 0.00185 -0.00060 -0.00340
N5 -0.00227 -0.00022 0.00058
N6 0.00016 -0.00081 -0.00276
N7 -0.00051 0.00248 0.00095
N8 -0.00100 -0.00214 -0.00017
V1 0.00585 0.00622 -0.01567
V2 -0.00126 0.00186 0.00045
V3 0.00155 -0.00133 0.00053
V4 0.00350 0.00055 -0.00024
Se1 -0.00061 0.00036 0.00279
Se2 -0.00051 -0.00033 0.00061
Se3 0.00066 -0.00021 0.00250
Se4 -0.00022 0.00053 -0.00516
Se5 0.00061 0.00042 0.00303
Se6 -0.00056 0.00027 0.00079
Se7 0.00071 0.00104 0.00308
Se8 0.00476 0.00450 -0.00599
Se9 0.00062 -0.00039 0.00299
Se10 0.00102 0.00084 -0.00261
Se11 0.00008 0.00023 0.00201
Se12 0.00103 0.00030 -0.00556
Se13 -0.00068 -0.00036 0.00297
Se14 0.00049 -0.00050 0.00060
Se15 -0.00019 -0.00004 0.00214
Se16 0.00407 0.00415 -0.00509
Ba1 -0.00381 0.00359 -0.00255
Ba2 -0.00029 -0.00012 -0.00284
Ba3 -0.00099 0.00011 -0.00208
Ba4 -0.00631 0.00385 -0.00050
Ba5 0.00169 0.00199 0.00263
Ba6 0.00452 0.00446 -0.00460
Ba7 -0.00035 0.00014 -0.00564
Ba8 0.00153 0.00011 -0.00313
Ba9 0.00444 0.00278 -0.00065
Ba10 0.00474 -0.00206 0.00329
Ba11 0.00395 -0.00402 -0.00259
Ba12 0.00030 -0.00003 -0.00296
Ba13 0.00060 -0.00001 -0.00233
Ba14 0.00510 -0.00708 -0.00233
Ba15 -0.01628 -0.00903 0.05222
Ba16 -0.00368 -0.00356 -0.00072
Ba17 0.00026 0.00001 -0.00257
Ba18 -0.00050 -0.00001 -0.00203
Ba19 -0.00438 -0.00394 0.00057
Ba20 -0.00175 0.00434 0.00523

Ba16 moved by 0.01500 0.00000 -0.00001; energy -221689.057775
N1 0.00051 0.00004 -0.00171
N2 0.00024 -0.00032 -0.00045
N3 0.00060 -0.00063 -0.00025
N4 0.00033 0.00015 -0.00063
N5 0.00014 0.00030 -0.00050
N6 0.00055 -0.00029 0.00113
N7 0.00005 0.00174 0.00022
N8 -0.00034 -0.00088 -0.00015
V1 -0.00117 -0.00059 0.00115
V2 -0.00136 0.00014 0.00053
V3 0.00010 -0.00049 0.00001
V4 0.00033 0.00039 0.00085
Se1 -0.00229 -0.00007 0.00036
Se2 0.00874 0.00698 0.00021
Se3 0.00004 0.00006 -0.00062
Se4 0.00162 0.00025 -0.00030
Se5 0.00369 0.00005 0.00048
Se6 0.00830 -0.00669 0.00118
Se7 0.00014 0.00002 -0.00040
Se8 -0.00165 0.00018 -0.00045
Se9 0.00158 0.00007 0.00051
Se10 0.00872 0.00687 0.00044
Se11 0.00017 0.00001 0.00034
Se12 -0.00227 -0.00002 -0.00051
Se13 -0.00179 0.00004 0.00016
Se14 0.00970 -0.00786 0.00119
Se15 -0.00011 0.00001 0.00024
Se16 0.00337 -0.00009 -0.00076
Ba1 -0.00839 0.00008 -0.00054
Ba2 0.00114 -0.00229 -0.00591
Ba3 -0.00023 -0.00035 0.00013
Ba4 -0.00076 -0.00024 -0.00007
Ba5 0.00103 0.00113 -0.00380
Ba6 0.00859 0.00010 -0.00054
Ba7 0.00062 0.00157 -0.00513
Ba8 0.00019 -0.00014 0.00018
Ba9 0.00026 0.00020 -0.00022
Ba10 0.00172 -0.00250 -0.00530
Ba11 0.02029 -0.00006 -0.00030
Ba12 0.00115 -0.00126 0.00388
Ba13 0.00018 0.00010 -0.00022
Ba14 -0.00026 0.00036 0.00046
Ba15 0.00071 0.00120 0.00464
Ba16 -0.06626 0.00206 0.00148
Ba17 0.00121 0.00132 0.00423
Ba18 -0.00019 0.00021 -0.00038
Ba19 0.00034 0.00018 0.00038
Ba20 0.00073 -0.00102 0.00482

Ba16 moved by -0.01500 0.00000 0.00001; energy -221689.057775
N1 0.00053 0.00015 -0.00022
N2 0.00020 -0.00021 -0.00047
N3 0.00065 -0.00057 -0.00036
N4 0.00043 0.00003 0.00055
N5 -0.00005 0.00013 -0.00051
N6 0.00050 -0.00027 -0.00030
N7 0.00008 0.00171 0.00016
N8 -0.00049 -0.00099 -0.00038
V1 -0.00103 -0.00030 0.00082
V2 -0.00113 -0.00012 0.00027
V3 0.00037 -0.00067 0.00042
V4 0.00047 0.00059 0.00092
Se1 0.00221 -0.00022 0.00025
Se2 -0.00952 -0.00751 0.00030
Se3 0.00012 0.00011 0.00016
Se4 -0.00171 -0.00003 -0.00016
Se5 -0.00361 -0.00031 0.00086
Se6 -0.00899 0.00718 -0.00048
Se7 0.00019 0.00008 0.00020
Se8 0.00165 -0.00011 -0.00032
Se9 -0.00144 0.00018 0.00054
Se10 -0.00804 -0.00642 0.00017
Se11 0.00016 -0.00002 -0.00086
Se12 0.00251 0.00030 -0.00057
Se13 0.00161 0.00022 0.00029
Se14 -0.00902 0.00731 -0.00057
Se15 -0.00020 -0.00006 -0.00054
Se16 -0.00326 0.00014 0.00009
Ba1 0.00840 -0.00030 -0.00025
Ba2 -0.00172 0.00204 0.00516
Ba3 -0.00017 -0.00036 0.00008
Ba4 -0.00069 -0.00028 -0.00006
Ba5 -0.00088 -0.00104 0.00457
Ba6 -0.00857 -0.00038 -0.00015
Ba7 -0.00122 -0.00140 0.00429
Ba8 0.00013 -0.00017 0.00006
Ba9 0.00017 0.00014 0.00029
Ba10 -0.00145 0.00220 0.00555
Ba11 -0.02027 0.00032 -0.00001
Ba12 -0.00060 0.00131 -0.00495
Ba13 0.00022 0.00013 -0.00026
Ba14 -0.00009 0.00044 0.00041
Ba15 -0.00107 -0.00149 -0.00423
Ba16 0.06624 -0.00173 -0.00199
Ba17 -0.00070 -0.00141 -0.00501
Ba18 -0.00021 0.00022 -0.00042
Ba19 0.00027 0.00021 0.00043
Ba20 -0.00098 0.00128 -0.00375

Ba16 moved by -0.00001 0.01500 0.00000; energy -221689.057780
N1 0.00054 0.00004 -0.00180
N2 0.00031 -0.00028 -0.00049
N3 0.00062 -0.00050 -0.00030
N4 0.00038 0.00006 0.00062
N5 0.00002 0.00022 -0.00051
N6 0.00047 -0.00024 0.00093
N7 0.00003 0.00168 0.00018
N8 -0.00046 -0.00101 -0.00040
V1 -0.00120 -0.00061 0.00118
V2 -0.00112 -0.00011 0.00026
V3 0.00020 -0.00053 0.00010
V4 0.00043 0.00057 0.00092
Se1 -0.00009 0.00141 0.00028
Se2 0.00683 0.00882 0.00023
Se3 0.00009 0.00010 0.00013
Se4 -0.00020 -0.00243 -0.00021
Se5 0.00022 0.00356 0.00081
Se6 -0.00730 0.00895 -0.00050
Se7 0.00015 0.00002 -0.00041
Se8 0.00014 -0.00167 -0.00034
Se9 0.00014 -0.00210 0.00045
Se10 0.00699 0.00884 0.00039
Se11 0.00013 -0.00004 -0.00085
Se12 0.00026 0.00173 -0.00044
Se13 -0.00018 -0.00159 0.00026
Se14 -0.00722 0.00920 -0.00052
Se15 -0.00011 -0.00002 0.00027
Se16 -0.00008 0.00336 0.00007
Ba1 -0.00020 0.01971 -0.00031
Ba2 -0.00239 0.00134 0.00518
Ba3 -0.00019 -0.00035 0.00012
Ba4 -0.00071 -0.00029 -0.00008
Ba5 0.00128 0.00076 -0.00379
Ba6 0.00024 0.00856 -0.00022
Ba7 0.00119 0.00117 -0.00525
Ba8 0.00015 -0.00014 0.00013
Ba9 0.00019 0.00021 0.00008
Ba10 -0.00222 0.00146 0.00564
Ba11 0.00020 -0.00850 -0.00004
Ba12 -0.00105 0.00091 -0.00498
Ba13 0.00019 0.00010 -0.00024
Ba14 -0.00017 0.00038 0.00048
Ba15 0.00114 0.00083 0.00468
Ba16 0.00193 -0.06574 -0.00210
Ba17 0.00158 0.00084 0.00419
Ba18 -0.00018 0.00018 -0.00043
Ba19 0.00031 0.00021 0.00046
Ba20 -0.00128 0.00095 -0.00377

Ba16 moved by 0.00001 -0.01500 0.00000; energy -221689.057775
N1 0.00051 0.00016 -0.00013
N2 0.00014 -0.00024 -0.00043
N3 0.00062 -0.00070 -0.00031
N4 0.00038 0.00012 -0.00070
N5 0.00007 0.00021 -0.00050
N6 0.00058 -0.00033 -0.00010
N7 0.00009 0.00176 0.00021
N8 -0.00036 -0.00085 -0.00014
V1 -0.00100 -0.00027 0.00080
V2 -0.00137 0.00013 0.00054
V3 0.00027 -0.00062 0.00033
V4 0.00036 0.00041 0.00085
Se1 0.00000 -0.00170 0.00031
Se2 -0.00768 -0.00926 0.00029
Se3 0.00006 0.00007 -0.00059
Se4 0.00011 0.00264 -0.00029
Se5 -0.00014 -0.00383 0.00052
Se6 0.00653 -0.00853 0.00121
Se7 0.00018 0.00007 0.00021
Se8 -0.00014 0.00174 -0.00044
Se9 0.00000 0.00235 0.00063
Se10 -0.00622 -0.00844 0.00021
Se11 0.00019 0.00002 0.00034
Se12 -0.00002 -0.00144 -0.00060
Se13 0.00000 0.00185 0.00019
Se14 0.00799 -0.00967 0.00114
Se15 -0.00021 -0.00003 -0.00056
Se16 0.00018 -0.00331 -0.00074
Ba1 0.00020 -0.01995 -0.00049
Ba2 0.00185 -0.00155 -0.00593
Ba3 -0.00021 -0.00035 0.00008
Ba4 -0.00074 -0.00022 -0.00006
Ba5 -0.00115 -0.00064 0.00455
Ba6 -0.00022 -0.00883 -0.00047
Ba7 -0.00175 -0.00103 0.00441
Ba8 0.00018 -0.00018 0.00011
Ba9 0.00023 0.00012 -0.00001
Ba10 0.00244 -0.00181 -0.00538
Ba11 -0.00019 0.00875 -0.00027
Ba12 0.00157 -0.00089 0.00391
Ba13 0.00021 0.00013 -0.00024
Ba14 -0.00017 0.00042 0.00040
Ba15 -0.00146 -0.00114 -0.00427
Ba16 -0.00197 0.06604 0.00160
Ba17 -0.00109 -0.00089 -0.00497
Ba18 -0.00023 0.00024 -0.00037
Ba19 0.00029 0.00017 0.00035
Ba20 0.00106 -0.00066 0.00484

Ba16 moved by -0.00355 -0.00350 0.01415; energy -221689.057787
N1 0.00060 0.00030 -0.00325
N2 0.00028 -0.00081 -0.00187
N3 0.00015 -0.00076 -0.00173
N4 0.00059 -0.00012 -0.00229
N5 0.00032 0.00075 -0.00183
N6 0.00021 0.00127 -0.00309
N7 0.00069 0.00144 -0.00104
N8 -0.00022 -0.00157 -0.00182
V1 -0.00143 -0.00059 0.00265
V2 -0.00174 0.00060 0.00206
V3 0.00106 -0.00162 0.00247
V4 0.00052 0.00130 0.00188
Se1 0.00053 -0.00053 0.00027
Se2 -0.00388 -0.00364 0.00515
Se3 -0.00059 0.00042 -0.00235
Se4 -0.00050 0.00052 0.00006
Se5 -0.00082 -0.00116 0.01397
Se6 -0.00051 -0.00049 0.00551
Se7 -0.00038 -0.00052 -0.00184
Se8 0.00060 0.00030 0.00000
Se9 -0.00027 0.00056 0.00056
Se10 -0.00343 -0.00366 0.00510
Se11 0.00080 -0.00067 -0.00238
Se12 0.00088 -0.00008 -0.00043
Se13 0.00024 0.00058 0.00058
Se14 -0.00003 -0.00068 0.00497
Se15 0.00023 0.00030 -0.00231
Se16 -0.00034 -0.00085 0.01599
Ba1 0.00192 -0.00484 -0.00405
Ba2 -0.00513 0.00511 0.00178
Ba3 -0.00014 -0.00042 0.00163
Ba4 -0.00050 -0.00030 0.00159
Ba5 -0.00436 -0.00430 0.00460
Ba6 -0.00195 -0.00234 -0.00209
Ba7 -0.00518 -0.00497 0.00385
Ba8 0.00000 -0.00016 0.00174
Ba9 -0.00063 0.00035 0.00431
Ba10 -0.00505 0.00544 0.00183
Ba11 -0.00476 0.00228 -0.00383
Ba12 0.00448 -0.00408 0.00145
Ba13 0.00028 -0.00002 0.00152
Ba14 -0.00013 0.00040 0.00207
Ba15 0.00336 0.00328 0.00055
Ba16 0.01683 0.01331 -0.06072
Ba17 0.00399 0.00373 -0.00048
Ba18 -0.00085 0.00038 0.00463
Ba19 0.00041 0.00023 0.00172
Ba20 0.00387 -0.00363 0.00298

Ba16 moved by 0.00355 0.00350 -0.01415; energy -221689.057796
N1 0.00044 -0.00011 0.00131
N2 0.00017 0.00028 0.00096
N3 0.00110 -0.00044 0.00112
N4 0.00017 0.00029 0.00221
N5 -0.00024 -0.00032 0.00082
N6 0.00084 -0.00183 0.00390
N7 -0.00056 0.00200 0.00143
N8 -0.00060 -0.00029 0.00128
V1 -0.00076 -0.00029 -0.00068
V2 -0.00074 -0.00059 -0.00126
V3 -0.00059 0.00046 -0.00203
V4 0.00027 -0.00032 -0.00011
Se1 -0.00063 0.00025 0.00029
Se2 0.00352 0.00361 -0.00466
Se3 0.00075 -0.00025 0.00189
Se4 0.00041 -0.00029 -0.00050
Se5 0.00087 0.00088 -0.01392
Se6 0.00031 0.00042 -0.00478
Se7 0.00071 0.00062 0.00164
Se8 -0.00060 -0.00022 -0.00076
Se9 0.00042 -0.00032 0.00048
Se10 0.00375 0.00366 -0.00445
Se11 -0.00048 0.00066 0.00186
Se12 -0.00063 0.00037 -0.00059
Se13 -0.00042 -0.00032 -0.00014
Se14 0.00019 0.00074 -0.00438
Se15 -0.00055 -0.00036 0.00202
Se16 0.00046 0.00094 -0.01531
Ba1 -0.00191 0.00462 0.00326
Ba2 0.00462 -0.00539 -0.00250
Ba3 -0.00026 -0.00029 -0.00143
Ba4 -0.00095 -0.00022 -0.00173
Ba5 0.00443 0.00434 -0.00380
Ba6 0.00196 0.00207 0.00141
Ba7 0.00468 0.00521 -0.00473
Ba8 0.00033 -0.00016 -0.00150
Ba9 0.00105 -0.00001 -0.00419
Ba10 0.00525 -0.00570 -0.00161
Ba11 0.00478 -0.00203 0.00353
Ba12 -0.00400 0.00415 -0.00250
Ba13 0.00012 0.00025 -0.00199
Ba14 -0.00022 0.00040 -0.00120
Ba15 -0.00368 -0.00356 -0.00019
Ba16 -0.01686 -0.01311 0.06012
Ba17 -0.00351 -0.00382 -0.00025
Ba18 0.00045 0.00005 -0.00549
Ba19 0.00019 0.00016 -0.00091
Ba20 -0.00406 0.00387 -0.00192

Ba17 moved by 0.01500 0.00000 -0.00001; energy -221689.057765
N1 0.00044 0.00010 -0.00101
N2 0.00006 -0.00011 -0.00050
N3 0.00079 -0.00072 -0.00060
N4 0.00033 0.00007 -0.00004
N5 -0.00007 0.00045 -0.00076
N6 0.00068 -0.00040 0.00058
N7 -0.00032 0.00180 0.00036
N8 -0.00059 -0.00123 -0.00004
V1 -0.00073 -0.00066 0.00080
V2 -0.00123 0.00013 0.00027
V3 0.00004 -0.00047 0.00004
V4 0.00018 0.00052 0.00093
Se1 0.00861 -0.00712 0.00008
Se2 0.00454 0.00000 0.00020
Se3 0.00138 0.00007 -0.00023
Se4 -0.00004 0.00009 -0.00064
Se5 0.00919 0.00720 0.00148
Se6 0.00139 0.00000 0.00039
Se7 0.00322 0.00029 -0.00003
Se8 0.00002 0.00005 -0.00001
Se9 0.00997 -0.00794 0.00048
Se10 -0.00155 -0.00004 0.00031
Se11 -0.00280 -0.00008 -0.00027
Se12 0.00012 0.00012 -0.00013
Se13 0.00927 0.00786 -0.00009
Se14 -0.00192 0.00000 0.00034
Se15 -0.00152 -0.00004 -0.00007
Se16 0.00005 0.00003 -0.00063
Ba1 0.00114 -0.00176 0.00455
Ba2 0.01942 -0.00004 -0.00040
Ba3 0.00100 -0.00143 -0.00447
Ba4 -0.00080 -0.00030 -0.00018
Ba5 0.00006 0.00004 0.00034
Ba6 0.00099 0.00128 -0.00505
Ba7 0.00830 0.00001 -0.00034
Ba8 0.00095 0.00124 0.00471
Ba9 0.00029 0.00019 0.00015
Ba10 0.00005 -0.00016 0.00009
Ba11 0.00107 -0.00140 -0.00498
Ba12 -0.00826 -0.00004 -0.00054
Ba13 0.00157 -0.00135 0.00435
Ba14 -0.00017 0.00046 0.00054
Ba15 -0.00009 -0.00015 0.00020
Ba16 0.00093 0.00147 0.00428
Ba17 -0.06783 -0.00031 0.00023
Ba18 0.00179 0.00203 -0.00552
Ba19 0.00018 0.00012 0.00033
Ba20 -0.00009 0.00014 0.00052

Ba17 moved by -0.01500 0.00000 0.00001; energy -221689.057758
N1 0.00060 0.00010 -0.00091
N2 0.00038 -0.00042 -0.00041
N3 0.00045 -0.00048 -0.00002
N4 0.00043 0.00011 -0.00004
N5 0.00016 -0.00002 -0.00025
N6 0.00038 -0.00017 0.00026
N7 0.00045 0.00165 0.00003
N8 -0.00022 -0.00063 -0.00049
V1 -0.00145 -0.00021 0.00118
V2 -0.00124 -0.00012 0.00052
V3 0.00042 -0.00068 0.00039
V4 0.00061 0.00045 0.00082
Se1 -0.00914 0.00736 0.00050
Se2 -0.00485 0.00001 0.00030
Se3 -0.00122 0.00010 -0.00023
Se4 -0.00004 0.00012 0.00018
Se5 -0.00866 -0.00695 -0.00019
Se6 -0.00166 -0.00001 0.00033
Se7 -0.00289 -0.00020 -0.00018
Se8 -0.00002 0.00003 -0.00078
Se9 -0.00937 0.00764 0.00056
Se10 0.00181 -0.00001 0.00030
Se11 0.00313 0.00007 -0.00020
Se12 0.00011 0.00016 -0.00090
Se13 -0.00989 -0.00815 0.00057
Se14 0.00215 -0.00001 0.00022
Se15 0.00119 -0.00001 -0.00024
Se16 0.00006 0.00002 0.00004
Ba1 -0.00116 0.00152 -0.00532
Ba2 -0.01997 -0.00020 -0.00030
Ba3 -0.00142 0.00071 0.00466
Ba4 -0.00066 -0.00022 0.00003
Ba5 0.00008 0.00006 0.00038
Ba6 -0.00095 -0.00156 0.00439
Ba7 -0.00887 0.00015 -0.00048
Ba8 -0.00060 -0.00157 -0.00449
Ba9 0.00013 0.00014 -0.00007
Ba10 0.00019 -0.00016 0.00014
Ba11 -0.00103 0.00166 0.00469
Ba12 0.00878 0.00008 -0.00050
Ba13 -0.00115 0.00159 -0.00484
Ba14 -0.00017 0.00034 0.00032
Ba15 -0.00025 -0.00015 0.00019
Ba16 -0.00098 -0.00119 -0.00481
Ba17 0.06830 0.00029 -0.00105
Ba18 -0.00221 -0.00159 0.00468
Ba19 0.00042 0.00026 0.00048
Ba20 -0.00015 0.00013 0.00054

Ba17 moved by -0.00001 0.01500 0.00000; energy -221689.057756
N1 0.00049 -0.00018 -0.00089
N2 0.00028 -0.00002 -0.00063
N3 0.00094 -0.00068 -0.00045
N4 0.00032 0.00018 0.00003
N5 -0.00009 -0.00013 -0.00032
N6 0.00066 -0.00030 0.00056
N7 -0.00013 0.00193 0.00046
N8 -0.00005 -0.00064 -0.00053
V1 -0.00134 0.00003 0.00070
V2 -0.00107 -0.00023 0.00019
V3 0.00009 -0.00055 0.00033
V4 0.00031 0.00042 0.00088
Se1 -0.00735 0.00889 0.00037
Se2 -0.00016 0.00465 0.00020
Se3 0.00009 -0.00185 0.00000
Se4 -0.00007 0.00010 0.00022
Se5 0.00717 0.00869 0.00132
Se6 -0.00013 -0.00222 0.00034
Se7 0.00040 0.00339 -0.00019
Se8 0.00003 0.00002 0.00002
Se9 -0.00725 0.00953 0.00076
Se10 0.00011 -0.00182 0.00033
Se11 0.00015 0.00173 -0.00040
Se12 0.00011 0.00013 -0.00088
Se13 0.00744 0.00985 0.00012
Se14 0.00011 0.00143 0.00034
Se15 -0.00021 -0.00158 -0.00025
Se16 0.00007 0.00001 -0.00063
Ba1 -0.00164 0.00096 -0.00539
Ba2 -0.00032 -0.00858 -0.00044
Ba3 -0.00192 0.00015 0.00471
Ba4 -0.00073 -0.00016 0.00001
Ba5 0.00007 0.00002 0.00032
Ba6 0.00146 0.00082 -0.00515
Ba7 -0.00034 0.00878 -0.00040
Ba8 0.00161 0.00093 0.00490
Ba9 0.00029 0.00027 0.00015
Ba10 0.00012 -0.00013 0.00012
Ba11 -0.00158 0.00115 0.00471
Ba12 0.00029 0.02030 -0.00053
Ba13 -0.00142 0.00095 -0.00475
Ba14 -0.00014 0.00033 0.00032
Ba15 -0.00017 -0.00008 0.00017
Ba16 0.00136 0.00099 0.00429
Ba17 0.00002 -0.06871 -0.00043
Ba18 0.00211 0.00109 -0.00540
Ba19 0.00015 0.00013 0.00032
Ba20 -0.00012 0.00007 0.00049

Ba17 moved by 0.00001 -0.01500 0.00000; energy -221689.057756
N1 0.00054 0.00038 -0.00103
N2 0.00016 -0.00051 -0.00029
N3 0.00030 -0.00052 -0.00017
N4 0.00044 0.00000 -0.00010
N5 0.00018 0.00056 -0.00069
N6 0.00040 -0.00026 0.00028
N7 0.00025 0.00152 -0.00006
N8 -0.00077 -0.00122 0.00000
V1 -0.00084 -0.00090 0.00128
V2 -0.00142 0.00024 0.00060
V3 0.00038 -0.00060 0.00010
V4 0.00048 0.00055 0.00088
Se1 0.00674 -0.00872 0.00021
Se2 -0.00016 -0.00464 0.00029
Se3 0.00007 0.00202 -0.00041
Se4 -0.00001 0.00011 -0.00067
Se5 -0.00658 -0.00853 -0.00003
Se6 -0.00014 0.00221 0.00034
Se7 -0.00007 -0.00330 -0.00002
Se8 -0.00003 0.00005 -0.00081
Se9 0.00793 -0.00975 0.00029
Se10 0.00015 0.00177 0.00029
Se11 0.00017 -0.00173 -0.00010
Se12 0.00013 0.00016 -0.00016
Se13 -0.00818 -0.01009 0.00035
Se14 0.00011 -0.00145 0.00025
Se15 -0.00011 0.00153 -0.00005
Se16 0.00004 0.00005 0.00003
Ba1 0.00166 -0.00116 0.00462
Ba2 -0.00022 0.00835 -0.00029
Ba3 0.00153 -0.00084 -0.00453
Ba4 -0.00072 -0.00035 -0.00016
Ba5 0.00007 0.00008 0.00041
Ba6 -0.00146 -0.00107 0.00449
Ba7 -0.00024 -0.00862 -0.00042
Ba8 -0.00129 -0.00123 -0.00468
Ba9 0.00013 0.00007 -0.00006
Ba10 0.00012 -0.00018 0.00012
Ba11 0.00159 -0.00092 -0.00500
Ba12 0.00024 -0.02026 -0.00052
Ba13 0.00181 -0.00074 0.00426
Ba14 -0.00020 0.00046 0.00054
Ba15 -0.00016 -0.00022 0.00022
Ba16 -0.00137 -0.00074 -0.00482
Ba17 0.00050 0.06875 -0.00035
Ba18 -0.00249 -0.00069 0.00456
Ba19 0.00045 0.00025 0.00049
Ba20 -0.00011 0.00020 0.00056

Ba17 moved by -0.00355 -0.00350 0.01415; energy -221689.057916
N1 0.00075 0.00098 -0.00456
N2 -0.00110 -0.00059 -0.00173
N3 -0.00021 -0.00111 -0.00157
N4 0.00089 -0.00013 -0.00236
N5 -0.00024 0.00020 -0.00109
N6 -0.00024 0.00037 -0.00291
N7 0.00029 0.00195 -0.00040
N8 -0.00024 -0.00187 -0.00145
V1 -0.00053 -0.00038 0.00497
V2 -0.00165 0.00075 0.00149
V3 0.00132 -0.00160 0.00149
V4 0.00138 0.00092 0.00069
Se1 -0.00052 -0.00062 0.00480
Se2 -0.00123 -0.00109 0.01195
Se3 -0.00033 0.00085 0.00012
Se4 -0.00067 0.00056 -0.00238
Se5 -0.00336 -0.00361 0.00485
Se6 -0.00050 0.00043 0.00033
Se7 -0.00022 -0.00056 0.00114
Se8 0.00055 0.00046 -0.00287
Se9 -0.00038 -0.00016 0.00505
Se10 0.00055 0.00036 0.00066
Se11 0.00101 -0.00037 0.00064
Se12 0.00069 -0.00025 -0.00271
Se13 -0.00472 -0.00434 0.00482
Se14 0.00068 -0.00032 0.00022
Se15 0.00040 0.00026 0.00067
Se16 -0.00041 -0.00039 -0.00226
Ba1 0.00475 -0.00461 0.00166
Ba2 -0.00495 0.00174 -0.00412
Ba3 -0.00410 0.00372 0.00184
Ba4 -0.00105 0.00015 0.00166
Ba5 -0.00013 0.00018 0.00522
Ba6 -0.00504 -0.00523 0.00404
Ba7 -0.00232 -0.00182 -0.00222
Ba8 0.00346 0.00292 -0.00043
Ba9 0.00044 0.00045 0.00148
Ba10 0.00009 -0.00016 0.00181
Ba11 -0.00447 0.00488 0.00198
Ba12 0.00229 -0.00462 -0.00404
Ba13 0.00425 -0.00333 0.00154
Ba14 0.00037 -0.00005 0.00245
Ba15 -0.00012 0.00001 0.00246
Ba16 0.00381 0.00395 -0.00038
Ba17 0.01703 0.01607 -0.04173
Ba18 -0.00576 -0.00447 0.00354
Ba19 -0.00048 -0.00048 0.00284
Ba20 -0.00003 0.00006 0.00283

Ba17 moved by 0.00355 0.00350 -0.01415; energy -221689.057930
N1 0.00028 -0.00079 0.00264
N2 0.00156 0.00006 0.00082
N3 0.00145 -0.00009 0.00096
N4 -0.00013 0.00031 0.00227
N5 0.00033 0.00023 0.00008
N6 0.00130 -0.00093 0.00374
N7 -0.00017 0.00149 0.00079
N8 -0.00058 0.00001 0.00092
V1 -0.00163 -0.00047 -0.00302
V2 -0.00083 -0.00075 -0.00069
V3 -0.00086 0.00045 -0.00106
V4 -0.00060 0.00006 0.00108
Se1 0.00051 0.00026 -0.00422
Se2 0.00092 0.00111 -0.01031
Se3 0.00049 -0.00070 -0.00059
Se4 0.00059 -0.00034 0.00193
Se5 0.00347 0.00337 -0.00354
Se6 0.00023 -0.00043 0.00041
Se7 0.00051 0.00064 -0.00199
Se8 -0.00055 -0.00039 0.00208
Se9 0.00044 0.00049 -0.00400
Se10 -0.00028 -0.00041 -0.00002
Se11 -0.00071 0.00037 -0.00118
Se12 -0.00045 0.00054 0.00167
Se13 0.00448 0.00453 -0.00441
Se14 -0.00044 0.00031 0.00038
Se15 -0.00073 -0.00032 -0.00099
Se16 0.00052 0.00045 0.00166
Ba1 -0.00469 0.00435 -0.00245
Ba2 0.00439 -0.00197 0.00338
Ba3 0.00374 -0.00448 -0.00163
Ba4 -0.00040 -0.00067 -0.00180
Ba5 0.00027 -0.00008 -0.00446
Ba6 0.00497 0.00488 -0.00466
Ba7 0.00174 0.00198 0.00140
Ba8 -0.00315 -0.00326 0.00071
Ba9 -0.00001 -0.00011 -0.00140
Ba10 0.00015 -0.00016 -0.00157
Ba11 0.00445 -0.00458 -0.00228
Ba12 -0.00176 0.00466 0.00299
Ba13 -0.00389 0.00359 -0.00201
Ba14 -0.00072 0.00085 -0.00159
Ba15 -0.00022 -0.00030 -0.00207
Ba16 -0.00382 -0.00366 -0.00019
Ba17 -0.01649 -0.01612 0.04048
Ba18 0.00545 0.00497 -0.00440
Ba19 0.00109 0.00087 -0.00204
Ba20 -0.00020 0.00022 -0.00177

Ba18 moved by 0.01500 0.00000 -0.00001; energy -221689.057723
N1 0.00060 0.00095 -0.00277
N2 -0.00412 0.00040 0.00034
N3 -0.00075 -0.00101 -0.00251
N4 -0.00059 0.00138 -0.00095
N5 -0.00640 -0.00119 -0.00031
N6 0.00286 -0.00345 0.00519
N7 0.00194 0.00375 0.00387
N8 0.00200 -0.00033 0.00089
V1 0.00101 -0.00044 0.00425
V2 0.00381 0.00115 0.00279
V3 0.00616 0.00800 -0.01123
V4 0.00364 -0.00542 -0.00329
Se1 -0.00253 -0.00013 -0.00007
Se2 -0.00027 -0.00004 0.00093
Se3 0.00929 -0.00780 -0.00172
Se4 -0.00028 0.00023 0.00010
Se5 0.00451 -0.00020 0.00298
Se6 -0.00025 0.00004 0.00093
Se7 0.00920 0.00634 -0.00029
Se8 0.00028 0.00018 -0.00060
Se9 0.00158 0.00006 0.00039
Se10 0.00025 0.00012 0.00016
Se11 0.01245 -0.01285 0.00245
Se12 0.00034 0.00000 -0.00018
Se13 -0.00150 0.00015 0.00019
Se14 0.00021 -0.00012 0.00011
Se15 0.01198 0.01304 -0.00075
Se16 -0.00020 -0.00008 0.00020
Ba1 -0.00004 -0.00013 -0.00060
Ba2 0.00003 -0.00104 0.00416
Ba3 -0.00761 0.00052 0.00060
Ba4 -0.00324 -0.00013 0.00030
Ba5 0.00014 0.00001 -0.00114
Ba6 0.00004 -0.00015 -0.00043
Ba7 0.00031 0.00159 0.00451
Ba8 0.00650 -0.00009 0.00002
Ba9 0.00209 0.00040 -0.00069
Ba10 0.00009 -0.00014 -0.00040
Ba11 -0.00001 0.00014 -0.00028
Ba12 0.00209 -0.00222 -0.00524
Ba13 0.01769 0.00001 -0.00092
Ba14 0.00195 0.00033 0.00028
Ba15 -0.00010 -0.00006 0.00054
Ba16 0.00000 0.00016 -0.00097
Ba17 0.00226 0.00226 -0.00523
Ba18 -0.07306 -0.00463 -0.00098
Ba19 -0.00428 0.00038 0.00471
Ba20 -0.00008 0.00009 0.00067

Ba18 moved by -0.01500 0.00000 0.00001; energy -221689.057730
N1 0.00044 -0.00076 0.00087
N2 0.00459 -0.00092 -0.00126
N3 0.00201 -0.00018 0.00189
N4 0.00135 -0.00121 0.00088
N5 0.00651 0.00161 -0.00069
N6 -0.00184 0.00291 -0.00440
N7 -0.00158 -0.00043 -0.00365
N8 -0.00279 -0.00152 -0.00142
V1 -0.00324 -0.00046 -0.00229
V2 -0.00631 -0.00113 -0.00199
V3 -0.00562 -0.00902 0.01151
V4 -0.00288 0.00637 0.00505
Se1 0.00244 -0.00015 0.00060
Se2 -0.00006 0.00004 -0.00039
Se3 -0.00957 0.00844 0.00122
Se4 0.00019 -0.00002 -0.00055
Se5 -0.00448 -0.00006 -0.00171
Se6 -0.00003 -0.00004 -0.00020
Se7 -0.00933 -0.00672 -0.00001
Se8 -0.00028 -0.00010 -0.00018
Se9 -0.00144 0.00019 0.00064
Se10 0.00002 -0.00017 0.00046
Se11 -0.01168 0.01222 -0.00291
Se12 -0.00010 0.00029 -0.00085
Se13 0.00133 0.00011 0.00028
Se14 0.00002 0.00010 0.00049
Se15 -0.01191 -0.01247 0.00040
Se16 0.00031 0.00013 -0.00078
Ba1 0.00005 -0.00010 -0.00020
Ba2 -0.00061 0.00080 -0.00488
Ba3 0.00724 -0.00120 -0.00038
Ba4 0.00180 -0.00040 -0.00045
Ba5 -0.00001 0.00009 0.00188
Ba6 -0.00003 -0.00012 -0.00025
Ba7 -0.00093 -0.00142 -0.00532
Ba8 -0.00619 -0.00024 0.00023
Ba9 -0.00167 -0.00007 0.00078
Ba10 0.00014 -0.00018 0.00063
Ba11 0.00003 0.00011 -0.00002
Ba12 -0.00154 0.00227 0.00424
Ba13 -0.01726 0.00023 0.00042
Ba14 -0.00229 0.00047 0.00057
Ba15 -0.00024 -0.00023 -0.00017
Ba16 -0.00003 0.00011 0.00039
Ba17 -0.00174 -0.00234 0.00452
Ba18 0.07241 0.00502 0.00054
Ba19 0.00492 0.00001 -0.00386
Ba20 -0.00015 0.00018 0.00037

Ba18 moved by -0.00001 0.01500 0.00000; energy -221689.057713
N1 -0.00061 -0.00040 -0.00063
N2 0.00027 -0.00101 -0.00221
N3 0.00028 -0.00155 0.00005
N4 0.00033 0.00070 0.00163
N5 0.00035 0.00114 0.00210
N6 -0.00233 0.00032 -0.00081
N7 0.00114 0.00606 -0.00050
N8 0.00050 -0.00379 -0.00242
V1 0.00014 0.00158 0.00236
V2 -0.00173 0.00002 -0.00290
V3 0.00575 -0.00283 -0.00537
V4 -0.00291 0.00372 0.00573
Se1 -0.00003 0.00135 0.00020
Se2 -0.00009 0.00005 0.00045
Se3 -0.00725 0.00975 0.00100
Se4 0.00002 0.00015 -0.00025
Se5 -0.00023 0.00407 0.00073
Se6 -0.00015 -0.00003 0.00002
Se7 0.00748 0.00777 -0.00014
Se8 -0.00004 0.00008 -0.00072
Se9 0.00007 -0.00230 0.00074
Se10 0.00014 -0.00007 -0.00019
Se11 -0.01101 0.01350 -0.00378
Se12 0.00006 0.00007 -0.00057
Se13 -0.00003 -0.00134 0.00024
Se14 0.00010 0.00003 0.00071
Se15 0.01341 0.01705 0.00089
Se16 0.00009 -0.00003 -0.00040
Ba1 -0.00001 -0.00010 -0.00041
Ba2 -0.00159 0.00069 -0.00518
Ba3 -0.00044 0.01773 -0.00007
Ba4 -0.00032 0.00168 -0.00067
Ba5 0.00002 0.00005 0.00030
Ba6 0.00001 -0.00007 -0.00029
Ba7 0.00181 0.00183 0.00511
Ba8 0.00042 0.00603 -0.00016
Ba9 0.00016 0.00176 -0.00043
Ba10 0.00007 -0.00016 0.00042
Ba11 0.00001 0.00006 -0.00007
Ba12 -0.00162 0.00142 0.00414
Ba13 0.00042 -0.00681 0.00001
Ba14 -0.00001 -0.00097 0.00079
Ba15 -0.00012 -0.00013 0.00045
Ba16 -0.00002 0.00011 -0.00012
Ba17 0.00205 0.00087 -0.00470
Ba18 -0.00524 -0.07468 0.00215
Ba19 0.00076 -0.00352 0.00273
Ba20 -0.00010 0.00018 0.00007

Ba18 moved by 0.00001 -0.01500 0.00000; energy -221689.057708
N1 0.00165 0.00059 -0.00129
N2 0.00017 0.00048 0.00130
N3 0.00097 0.00033 -0.00067
N4 0.00042 -0.00051 -0.00170
N5 -0.00026 -0.00072 -0.00310
N6 0.00335 -0.00086 0.00161
N7 -0.00096 -0.00271 0.00086
N8 -0.00136 0.00193 0.00193
V1 -0.00235 -0.00246 -0.00037
V2 -0.00076 0.00003 0.00369
V3 -0.00527 0.00162 0.00580
V4 0.00378 -0.00269 -0.00402
Se1 -0.00006 -0.00163 0.00037
Se2 -0.00023 -0.00005 0.00009
Se3 0.00694 -0.00920 -0.00151
Se4 -0.00010 0.00006 -0.00021
Se5 0.00031 -0.00434 0.00048
Se6 -0.00012 0.00003 0.00071
Se7 -0.00763 -0.00803 -0.00014
Se8 0.00004 0.00000 -0.00007
Se9 0.00007 0.00255 0.00026
Se10 0.00012 0.00002 0.00080
Se11 0.01201 -0.01409 0.00337
Se12 0.00018 0.00021 -0.00046
Se13 -0.00015 0.00160 0.00023
Se14 0.00013 -0.00004 -0.00012
Se15 -0.01297 -0.01633 -0.00121
Se16 0.00001 0.00009 -0.00019
Ba1 0.00001 -0.00013 -0.00037
Ba2 0.00105 -0.00090 0.00448
Ba3 0.00004 -0.01847 0.00024
Ba4 -0.00113 -0.00220 0.00050
Ba5 0.00012 0.00005 0.00044
Ba6 0.00000 -0.00020 -0.00040
Ba7 -0.00237 -0.00170 -0.00589
Ba8 -0.00008 -0.00634 0.00040
Ba9 0.00027 -0.00144 0.00051
Ba10 0.00017 -0.00015 -0.00019
Ba11 0.00000 0.00019 -0.00024
Ba12 0.00214 -0.00141 -0.00516
Ba13 -0.00005 0.00703 -0.00047
Ba14 -0.00034 0.00176 0.00008
Ba15 -0.00022 -0.00016 -0.00006
Ba16 -0.00001 0.00016 -0.00045
Ba17 -0.00156 -0.00091 0.00396
Ba18 0.00429 0.07494 -0.00292
Ba19 -0.00014 0.00393 -0.00184
Ba20 -0.00013 0.00009 0.00097

Ba18 moved by -0.00355 -0.00350 0.01415; energy -221689.057789
N1 -0.00082 -0.00177 -0.00126
N2 0.00235 -0.00084 0.00089
N3 0.00128 0.00032 0.00122
N4 -0.00175 0.00134 -0.00164
N5 0.00395 0.00105 -0.00011
N6 -0.00031 0.00451 -0.00655
N7 0.00384 -0.00370 0.00144
N8 -0.00079 -0.00247 0.00006
V1 -0.00202 -0.00067 -0.00138
V2 -0.00253 -0.00173 -0.00143
V3 -0.01064 -0.01154 0.01203
V4 -0.00386 0.00861 -0.00021
Se1 0.00040 -0.00054 0.00084
Se2 0.00043 0.00058 -0.00203
Se3 0.00073 -0.00110 0.00414
Se4 0.00005 -0.00014 -0.00201
Se5 -0.00135 -0.00084 0.02109
Se6 0.00044 -0.00056 -0.00171
Se7 -0.00123 -0.00115 0.00404
Se8 0.00001 -0.00023 -0.00357
Se9 -0.00039 0.00091 0.00096
Se10 -0.00046 -0.00061 -0.00141
Se11 0.00248 -0.00265 0.00496
Se12 0.00002 0.00042 -0.00230
Se13 0.00032 0.00053 0.00083
Se14 -0.00042 0.00051 -0.00160
Se15 -0.00614 -0.00678 0.00472
Se16 0.00023 0.00026 -0.00233
Ba1 0.00003 -0.00013 0.00132
Ba2 0.00433 -0.00458 0.00178
Ba3 0.00159 -0.00481 -0.00352
Ba4 0.00100 -0.00195 0.00058
Ba5 -0.00036 -0.00008 0.00376
Ba6 -0.00002 -0.00013 0.00113
Ba7 0.00382 0.00442 -0.00113
Ba8 -0.00114 -0.00187 -0.00190
Ba9 -0.00097 -0.00106 0.00069
Ba10 -0.00015 0.00009 0.00182
Ba11 0.00001 0.00014 0.00153
Ba12 -0.00439 0.00492 0.00072
Ba13 -0.00399 0.00221 -0.00413
Ba14 -0.00154 0.00147 0.00155
Ba15 0.00005 0.00013 0.00181
Ba16 0.00000 0.00011 0.00493
Ba17 -0.00550 -0.00553 0.00341
Ba18 0.01709 0.02114 -0.05846
Ba19 0.00606 0.00403 0.01376
Ba20 0.00021 -0.00014 0.00271

Ba18 moved by 0.00355 0.00350 -0.01415; energy -221689.057803
N1 0.00189 0.00199 -0.00069
N2 -0.00193 0.00030 -0.00182
N3 -0.00004 -0.00152 -0.00186
N4 0.00255 -0.00119 0.00155
N5 -0.00389 -0.00062 -0.00090
N6 0.00128 -0.00508 0.00737
N7 -0.00334 0.00707 -0.00154
N8 -0.00001 0.00062 -0.00062
V1 -0.00018 -0.00022 0.00340
V2 0.00005 0.00179 0.00229
V3 0.01150 0.01058 -0.01185
V4 0.00468 -0.00767 0.00198
Se1 -0.00048 0.00026 -0.00025
Se2 -0.00075 -0.00058 0.00255
Se3 -0.00054 0.00124 -0.00461
Se4 -0.00013 0.00036 0.00155
Se5 0.00139 0.00064 -0.01834
Se6 -0.00070 0.00055 0.00244
Se7 0.00155 0.00123 -0.00425
Se8 -0.00001 0.00031 0.00280
Se9 0.00053 -0.00064 0.00010
Se10 0.00072 0.00056 0.00201
Se11 -0.00223 0.00277 -0.00554
Se12 0.00022 -0.00014 0.00127
Se13 -0.00050 -0.00026 -0.00036
Se14 0.00064 -0.00052 0.00219
Se15 0.00586 0.00674 -0.00493
Se16 -0.00013 -0.00020 0.00174
Ba1 -0.00002 -0.00010 -0.00210
Ba2 -0.00482 0.00430 -0.00248
Ba3 -0.00201 0.00412 0.00372
Ba4 -0.00246 0.00145 -0.00072
Ba5 0.00050 0.00019 -0.00302
Ba6 0.00003 -0.00014 -0.00181
Ba7 -0.00438 -0.00424 0.00029
Ba8 0.00149 0.00155 0.00214
Ba9 0.00141 0.00140 -0.00060
Ba10 0.00039 -0.00041 -0.00158
Ba11 0.00001 0.00012 -0.00184
Ba12 0.00488 -0.00483 -0.00177
Ba13 0.00439 -0.00198 0.00367
Ba14 0.00121 -0.00068 -0.00069
Ba15 -0.00039 -0.00042 -0.00142
Ba16 -0.00003 0.00016 -0.00544
Ba17 0.00591 0.00538 -0.00412
Ba18 -0.01811 -0.02089 0.05691
Ba19 -0.00557 -0.00371 -0.01310
Ba20 -0.00045 0.00041 -0.00165

Ba19 moved by 0.01500 0.00000 -0.00001; energy -221689.057693
N1 0.01318 0.00296 0.01014
N2 -0.01007 0.00109 0.00212
N3 -0.00008 -0.00117 -0.00053
N4 0.00995 -0.00026 0.00735
N5 -0.01621 -0.00291 0.00039
N6 -0.00272 -0.01420 0.00364
N7 -0.00090 0.00554 -0.00259
N8 -0.00400 0.00480 -0.00388
V1 0.01140 0.01213 -0.01122
V2 0.01376 -0.00650 -0.00915
V3 0.01990 0.01321 0.00862
V4 0.01884 -0.00782 0.00674
Se1 -0.00037 -0.00009 0.00037
Se2 -0.00018 0.00002 0.00066
Se3 0.00074 0.00034 0.00212
Se4 -0.00219 0.00024 -0.00054
Se5 0.00038 -0.00011 0.00013
Se6 -0.00012 -0.00007 0.00080
Se7 0.00060 -0.00067 0.00333
Se8 0.00463 0.00026 -0.00133
Se9 0.00042 0.00009 0.00055
Se10 0.00017 0.00006 -0.00006
Se11 0.00000 0.00044 -0.00111
Se12 0.00119 -0.00005 -0.00051
Se13 -0.00039 0.00008 0.00055
Se14 0.00019 -0.00009 0.00000
Se15 -0.00085 -0.00091 -0.00206
Se16 -0.00099 -0.00021 -0.00037
Ba1 -0.00001 -0.00012 -0.00042
Ba2 -0.00020 -0.00020 0.00000
Ba3 -0.00293 -0.00023 0.00083
Ba4 -0.00797 0.00077 -0.00008
Ba5 0.00221 0.00273 -0.00517
Ba6 0.00007 -0.00014 -0.00070
Ba7 -0.00018 0.00017 0.00013
Ba8 0.00267 -0.00032 -0.00091
Ba9 0.00454 0.00043 0.00014
Ba10 0.00134 -0.00172 -0.00300
Ba11 -0.00003 0.00013 -0.00021
Ba12 0.00018 0.00011 -0.00124
Ba13 0.00322 0.00018 -0.00053
Ba14 0.02056 0.00029 0.00055
Ba15 0.00116 0.00250 0.00614
Ba16 0.00002 0.00014 -0.00015
Ba17 0.00013 -0.00018 -0.00128
Ba18 -0.00483 0.00065 0.00467
Ba19 -0.07725 -0.00881 -0.01866
Ba20 0.00103 -0.00252 0.00576

Ba19 moved by -0.01500 0.00000 0.00001; energy -221689.057680
N1 -0.01317 -0.00371 -0.01232
N2 0.01053 -0.00158 -0.00306
N3 0.00134 -0.00009 -0.00006
N4 -0.00993 0.00124 -0.00750
N5 0.01619 0.00329 -0.00143
N6 0.00393 0.01350 -0.00271
N7 0.00169 -0.00200 0.00325
N8 0.00325 -0.00663 0.00336
V1 -0.01373 -0.01316 0.01326
V2 -0.01619 0.00662 0.00994
V3 -0.01914 -0.01400 -0.00798
V4 -0.01788 0.00861 -0.00484
Se1 0.00028 -0.00020 0.00020
Se2 -0.00013 -0.00001 -0.00014
Se3 -0.00059 -0.00017 -0.00258
Se4 0.00211 -0.00002 0.00013
Se5 -0.00030 -0.00016 0.00113
Se6 -0.00014 0.00006 -0.00008
Se7 -0.00029 0.00077 -0.00352
Se8 -0.00462 -0.00018 0.00051
Se9 -0.00028 0.00016 0.00049
Se10 0.00008 -0.00011 0.00066
Se11 0.00033 -0.00045 0.00059
Se12 -0.00095 0.00033 -0.00051
Se13 0.00022 0.00018 -0.00011
Se14 0.00003 0.00009 0.00059
Se15 0.00053 0.00085 0.00173
Se16 0.00109 0.00027 -0.00022
Ba1 0.00002 -0.00011 -0.00038
Ba2 -0.00035 -0.00003 -0.00072
Ba3 0.00252 -0.00047 -0.00062
Ba4 0.00650 -0.00131 -0.00007
Ba5 -0.00211 -0.00263 0.00586
Ba6 -0.00005 -0.00013 0.00005
Ba7 -0.00040 -0.00001 -0.00093
Ba8 -0.00233 0.00000 0.00117
Ba9 -0.00409 -0.00009 -0.00008
Ba10 -0.00114 0.00141 0.00322
Ba11 0.00005 0.00012 -0.00010
Ba12 0.00034 -0.00007 0.00020
Ba13 -0.00281 0.00005 0.00009
Ba14 -0.02118 0.00052 0.00031
Ba15 -0.00146 -0.00281 -0.00579
Ba16 -0.00005 0.00012 -0.00040
Ba17 0.00037 0.00011 0.00052
Ba18 0.00436 -0.00024 -0.00556
Ba19 0.07878 0.00931 0.01926
Ba20 -0.00122 0.00280 -0.00474

Ba19 moved by -0.00001 0.01500 0.00000; energy -221689.057903
N1 0.00259 0.00877 0.01121
N2 -0.00079 0.00077 -0.00078
N3 -0.00017 -0.00898 -0.00017
N4 0.00105 0.00800 -0.00936
N5 0.00293 0.00093 -0.00148
N6 -0.01137 -0.00603 -0.00380
N7 -0.00058 0.01225 -0.00189
N8 0.00967 -0.00518 0.00536
V1 0.01229 0.01497 -0.01270
V2 -0.01303 0.00964 0.01108
V3 0.01408 -0.00094 0.01134
V4 -0.00996 -0.00413 -0.00404
Se1 -0.00009 0.00011 0.00020
Se2 -0.00011 -0.00001 0.00048
Se3 0.00107 -0.00123 -0.00224
Se4 -0.00006 0.00082 -0.00012
Se5 0.00010 0.00003 0.00029
Se6 -0.00019 0.00004 0.00006
Se7 -0.00119 0.00084 0.00279
Se8 -0.00006 0.00407 -0.00015
Se9 0.00013 -0.00012 0.00066
Se10 0.00014 0.00001 -0.00001
Se11 0.00014 0.00047 0.00032
Se12 0.00013 -0.00186 -0.00086
Se13 -0.00013 -0.00012 0.00035
Se14 0.00006 -0.00001 0.00066
Se15 -0.00019 -0.00097 -0.00113
Se16 -0.00008 -0.00075 -0.00039
Ba1 -0.00002 -0.00014 -0.00046
Ba2 -0.00025 -0.00017 -0.00064
Ba3 -0.00058 0.00196 -0.00145
Ba4 -0.00123 0.01572 0.00046
Ba5 0.00249 0.00165 -0.00378
Ba6 0.00003 -0.00009 -0.00046
Ba7 -0.00025 0.00014 -0.00004
Ba8 0.00078 0.00161 -0.00077
Ba9 0.00085 0.00353 0.00051
Ba10 -0.00130 0.00028 0.00290
Ba11 0.00003 0.00010 -0.00003
Ba12 0.00024 0.00010 0.00009
Ba13 0.00067 -0.00187 0.00074
Ba14 0.00004 -0.00532 0.00008
Ba15 0.00299 0.00152 0.00576
Ba16 -0.00003 0.00015 -0.00024
Ba17 0.00018 -0.00010 -0.00113
Ba18 -0.00001 -0.00353 0.00278
Ba19 -0.00796 -0.04942 -0.00516
Ba20 -0.00310 0.00254 -0.00483

Ba19 moved by 0.00001 -0.01500 0.00000; energy -221689.057899
N1 -0.00227 -0.00915 -0.01333
N2 0.00120 -0.00129 -0.00012
N3 0.00146 0.00760 -0.00047
N4 -0.00098 -0.00703 0.00915
N5 -0.00277 -0.00048 0.00046
N6 0.01232 0.00563 0.00454
N7 0.00090 -0.00884 0.00239
N8 -0.01060 0.00325 -0.00596
V1 -0.01472 -0.01585 0.01479
V2 0.01038 -0.00945 -0.01016
V3 -0.01348 -0.00029 -0.01077
V4 0.01085 0.00526 0.00587
Se1 0.00000 -0.00039 0.00037
Se2 -0.00021 0.00002 0.00004
Se3 -0.00089 0.00139 0.00174
Se4 -0.00002 -0.00061 -0.00034
Se5 -0.00002 -0.00030 0.00098
Se6 -0.00007 -0.00005 0.00066
Se7 0.00152 -0.00077 -0.00299
Se8 0.00003 -0.00398 -0.00060
Se9 0.00001 0.00037 0.00038
Se10 0.00012 -0.00007 0.00062
Se11 0.00018 -0.00049 -0.00085
Se12 0.00010 0.00215 -0.00013
Se13 -0.00005 0.00038 0.00010
Se14 0.00016 0.00001 -0.00006
Se15 -0.00013 0.00092 0.00084
Se16 0.00019 0.00080 -0.00020
Ba1 0.00002 -0.00009 -0.00033
Ba2 -0.00030 -0.00006 -0.00009
Ba3 0.00019 -0.00268 0.00168
Ba4 -0.00018 -0.01616 -0.00060
Ba5 -0.00235 -0.00159 0.00451
Ba6 -0.00002 -0.00018 -0.00020
Ba7 -0.00033 0.00002 -0.00078
Ba8 -0.00045 -0.00192 0.00103
Ba9 -0.00043 -0.00320 -0.00043
Ba10 0.00153 -0.00056 -0.00268
Ba11 -0.00001 0.00015 -0.00029
Ba12 0.00028 -0.00006 -0.00112
Ba13 -0.00028 0.00210 -0.00121
Ba14 -0.00034 0.00611 0.00079
Ba15 -0.00335 -0.00179 -0.00544
Ba16 0.00000 0.00011 -0.00031
Ba17 0.00032 0.00003 0.00037
Ba18 -0.00039 0.00392 -0.00368
Ba19 0.01004 0.04946 0.00604
Ba20 0.00284 -0.00229 0.00581

Ba19 moved by -0.00355 -0.00350 0.01415; energy -221689.057816
N1 -0.00246 -0.00400 0.00605
N2 0.00094 -0.00029 0.00020
N3 0.00137 0.00085 0.00089
N4 -0.00391 0.00093 0.01162
N5 -0.00066 -0.00012 0.00033
N6 0.00670 0.00187 0.01129
N7 0.00065 -0.00105 0.00665
N8 -0.00443 0.00239 0.00180
V1 -0.00797 -0.00741 0.00178
V2 -0.00005 -0.00067 -0.00383
V3 -0.00232 0.00354 -0.00781
V4 0.00557 -0.00110 0.00273
Se1 0.00014 -0.00029 -0.00123
Se2 0.00029 0.00049 -0.00172
Se3 0.00143 -0.00145 -0.00148
Se4 0.00079 0.00011 -0.00005
Se5 0.00005 -0.00022 -0.00210
Se6 0.00024 -0.00038 -0.00183
Se7 0.00337 0.00338 -0.00482
Se8 -0.00103 -0.00128 0.02359
Se9 -0.00020 0.00030 -0.00107
Se10 -0.00038 -0.00053 -0.00133
Se11 -0.00048 0.00031 -0.00094
Se12 -0.00020 0.00010 -0.00015
Se13 0.00023 0.00029 -0.00177
Se14 -0.00041 0.00053 -0.00149
Se15 -0.00066 -0.00008 -0.00029
Se16 0.00031 0.00006 0.00033
Ba1 -0.00004 -0.00017 0.00122
Ba2 -0.00020 -0.00018 0.00137
Ba3 0.00125 -0.00204 0.00092
Ba4 -0.00019 -0.00408 -0.00361
Ba5 -0.00537 -0.00574 0.00295
Ba6 0.00001 -0.00023 0.00435
Ba7 -0.00020 0.00014 0.00103
Ba8 -0.00113 -0.00103 0.00017
Ba9 -0.00040 -0.00063 -0.00194
Ba10 -0.00349 0.00371 0.00226
Ba11 0.00005 0.00019 0.00135
Ba12 0.00015 0.00010 0.00144
Ba13 -0.00165 0.00110 -0.00008
Ba14 -0.00345 0.00161 -0.00399
Ba15 0.00441 0.00440 0.00009
Ba16 -0.00004 0.00018 0.00101
Ba17 0.00022 -0.00006 0.00242
Ba18 0.00493 0.00316 0.01267
Ba19 0.00282 0.00862 -0.06149
Ba20 0.00542 -0.00526 0.00257

Ba19 moved by 0.00355 0.00350 -0.01415; energy -221689.057799
N1 0.00360 0.00425 -0.00800
N2 -0.00050 -0.00024 -0.00109
N3 -0.00010 -0.00206 -0.00149
N4 0.00470 -0.00078 -0.01170
N5 0.00074 0.00055 -0.00132
N6 -0.00562 -0.00236 -0.01057
N7 -0.00039 0.00445 -0.00626
N8 0.00362 -0.00428 -0.00229
V1 0.00568 0.00646 0.00012
V2 -0.00239 0.00067 0.00453
V3 0.00269 -0.00478 0.00821
V4 -0.00479 0.00213 -0.00100
Se1 -0.00022 0.00000 0.00181
Se2 -0.00060 -0.00048 0.00226
Se3 -0.00126 0.00160 0.00103
Se4 -0.00088 0.00010 -0.00041
Se5 0.00003 -0.00004 0.00336
Se6 -0.00050 0.00037 0.00257
Se7 -0.00303 -0.00327 0.00463
Se8 0.00107 0.00134 -0.02604
Se9 0.00034 -0.00004 0.00212
Se10 0.00065 0.00048 0.00194
Se11 0.00079 -0.00031 0.00043
Se12 0.00044 0.00018 -0.00089
Se13 -0.00041 -0.00003 0.00223
Se14 0.00064 -0.00054 0.00209
Se15 0.00034 0.00003 0.00002
Se16 -0.00021 -0.00001 -0.00093
Ba1 0.00005 -0.00006 -0.00202
Ba2 -0.00035 -0.00006 -0.00210
Ba3 -0.00163 0.00130 -0.00072
Ba4 -0.00126 0.00356 0.00349
Ba5 0.00559 0.00592 -0.00225
Ba6 0.00000 -0.00005 -0.00507
Ba7 -0.00038 0.00001 -0.00186
Ba8 0.00145 0.00070 0.00006
Ba9 0.00082 0.00096 0.00204
Ba10 0.00375 -0.00405 -0.00204
Ba11 -0.00003 0.00006 -0.00167
Ba12 0.00037 -0.00006 -0.00249
Ba13 0.00203 -0.00085 -0.00041
Ba14 0.00317 -0.00080 0.00487
Ba15 -0.00477 -0.00472 0.00032
Ba16 0.00001 0.00009 -0.00156
Ba17 0.00027 -0.00001 -0.00317
Ba18 -0.00525 -0.00268 -0.01336
Ba19 -0.00254 -0.00820 0.06414
Ba20 -0.00572 0.00559 -0.00153

Ba20 moved by 0.01500 0.00000 -0.00001; energy -221689.057806
N1 0.00292 0.00008 -0.00130
N2 -0.00039 -0.00092 0.00077
N3 0.00180 -0.00089 -0.00003
N4 0.00856 -0.00192 -0.00156
N5 0.00116 0.00051 0.00129
N6 -0.00313 -0.00007 -0.00113
N7 -0.00059 0.00212 0.00003
N8 -0.00239 -0.00193 -0.00116
V1 -0.00175 -0.00047 0.00124
V2 -0.00477 0.00103 0.00164
V3 0.00127 -0.00097 0.00128
V4 0.00196 0.00084 0.00107
Se1 -0.00003 -0.00013 0.00051
Se2 -0.00202 0.00000 0.00033
Se3 0.00006 0.00007 -0.00056
Se4 0.00569 0.00417 0.00129
Se5 -0.00001 -0.00010 0.00016
Se6 -0.00147 -0.00001 0.00032
Se7 0.00025 0.00010 -0.00024
Se8 0.00658 -0.00514 -0.00097
Se9 0.00000 0.00010 0.00008
Se10 0.00162 -0.00002 0.00029
Se11 0.00018 0.00000 -0.00041
Se12 0.00812 0.00660 -0.00179
Se13 -0.00009 0.00012 0.00045
Se14 0.00366 -0.00017 -0.00064
Se15 -0.00028 -0.00010 -0.00025
Se16 0.00636 -0.00464 0.00045
Ba1 0.00073 0.00079 0.00341
Ba2 -0.00036 -0.00012 -0.00017
Ba3 -0.00014 -0.00030 0.00044
Ba4 0.00186 0.00374 0.00648
Ba5 0.01944 0.00014 0.00004
Ba6 0.00058 -0.00108 -0.00440
Ba7 -0.00036 0.00008 -0.00031
Ba8 0.00006 -0.00018 0.00000
Ba9 0.00247 -0.00111 -0.00344
Ba10 0.00830 -0.00030 -0.00006
Ba11 0.00051 0.00099 -0.00397
Ba12 0.00034 0.00002 -0.00039
Ba13 0.00022 0.00016 -0.00044
Ba14 0.00073 0.00491 -0.00668
Ba15 -0.00800 -0.00032 -0.00008
Ba16 0.00085 -0.00103 0.00385
Ba17 0.00028 -0.00004 -0.00029
Ba18 -0.00017 0.00023 -0.00005
Ba19 0.00141 -0.00278 0.00587
Ba20 -0.06199 -0.00205 -0.00091

Ba20 moved by -0.01500 0.00000 0.00001; energy -221689.057809
N1 -0.00186 0.00012 -0.00064
N2 0.00082 0.00039 -0.00169
N3 -0.00055 -0.00027 -0.00058
N4 -0.00786 0.00213 0.00162
N5 -0.00116 -0.00010 -0.00232
N6 0.00414 -0.00048 0.00187
N7 0.00072 0.00133 0.00036
N8 0.00156 0.00006 0.00062
V1 -0.00044 -0.00044 0.00074
V2 0.00241 -0.00106 -0.00093
V3 -0.00077 -0.00021 -0.00081
V4 -0.00116 0.00014 0.00070
Se1 -0.00006 -0.00016 0.00007
Se2 0.00171 0.00000 0.00023
Se3 0.00010 0.00010 0.00011
Se4 -0.00613 -0.00434 -0.00183
Se5 0.00009 -0.00016 0.00111
Se6 0.00120 0.00000 0.00040
Se7 0.00008 0.00000 0.00005
Se8 -0.00621 0.00477 0.00013
Se9 0.00014 0.00015 0.00096
Se10 -0.00136 -0.00003 0.00033
Se11 0.00015 -0.00001 -0.00011
Se12 -0.00748 -0.00583 0.00069
Se13 -0.00008 0.00014 0.00001
Se14 -0.00346 0.00016 0.00132
Se15 -0.00004 0.00005 -0.00005
Se16 -0.00664 0.00512 -0.00109
Ba1 -0.00071 -0.00103 -0.00422
Ba2 -0.00019 -0.00011 -0.00054
Ba3 -0.00026 -0.00041 -0.00023
Ba4 -0.00335 -0.00424 -0.00660
Ba5 -0.01929 -0.00004 0.00072
Ba6 -0.00058 0.00079 0.00370
Ba7 -0.00022 0.00008 -0.00051
Ba8 0.00027 -0.00014 0.00024
Ba9 -0.00204 0.00146 0.00355
Ba10 -0.00806 -0.00002 0.00029
Ba11 -0.00050 -0.00073 0.00365
Ba12 0.00019 0.00002 -0.00066
Ba13 0.00019 0.00007 -0.00004
Ba14 -0.00101 -0.00410 0.00755
Ba15 0.00767 0.00003 0.00048
Ba16 -0.00086 0.00131 -0.00441
Ba17 0.00022 -0.00003 -0.00048
Ba18 -0.00023 0.00020 -0.00077
Ba19 -0.00084 0.00315 -0.00504
Ba20 0.06174 0.00223 0.00208

Ba20 moved by -0.00001 0.01500 0.00000; energy -221689.057812
N1 -0.00001 -0.00470 0.00139
N2 -0.00071 -0.00167 0.00009
N3 0.00102 -0.00093 -0.00241
N4 -0.00134 0.00783 0.00013
N5 -0.00140 0.00145 -0.00015
N6 -0.00003 0.00212 -0.00050
N7 0.00028 0.00182 0.00082
N8 -0.00136 -0.00276 -0.00132
V1 -0.00045 0.00173 -0.00040
V2 0.00014 -0.00254 -0.00019
V3 0.00052 -0.00145 0.00077
V4 0.00155 0.00120 0.00108
Se1 -0.00008 -0.00020 0.00072
Se2 -0.00016 0.00148 0.00031
Se3 0.00026 0.00017 0.00002
Se4 0.00450 0.00633 0.00127
Se5 0.00007 -0.00019 0.00108
Se6 -0.00014 -0.00134 0.00036
Se7 0.00013 -0.00004 -0.00002
Se8 -0.00483 0.00649 0.00029
Se9 0.00008 0.00015 0.00030
Se10 0.00014 -0.00192 0.00038
Se11 0.00016 -0.00002 -0.00019
Se12 0.00622 0.00794 -0.00188
Se13 -0.00010 0.00014 0.00000
Se14 -0.00003 0.00361 0.00128
Se15 -0.00021 0.00001 0.00000
Se16 -0.00522 0.00693 -0.00116
Ba1 0.00075 0.00036 0.00327
Ba2 -0.00028 -0.00020 -0.00048
Ba3 -0.00021 -0.00038 0.00036
Ba4 0.00301 0.00127 0.00627
Ba5 -0.00004 -0.00807 0.00035
Ba6 -0.00093 0.00048 0.00374
Ba7 -0.00029 0.00012 -0.00050
Ba8 0.00022 -0.00025 0.00015
Ba9 -0.00106 0.00075 0.00342
Ba10 0.00000 0.00812 0.00013
Ba11 0.00104 0.00088 -0.00416
Ba12 0.00027 0.00009 -0.00062
Ba13 0.00021 0.00022 -0.00063
Ba14 0.00408 0.00425 -0.00751
Ba15 -0.00001 0.01842 0.00039
Ba16 -0.00117 0.00093 -0.00435
Ba17 0.00025 -0.00010 -0.00048
Ba18 -0.00024 0.00026 -0.00070
Ba19 -0.00235 0.00262 -0.00540
Ba20 -0.00224 -0.06139 0.00468

Ba20 moved by 0.00001 -0.01500 0.00000; energy -221689.057809
N1 0.00107 0.00495 -0.00342
N2 0.00116 0.00114 -0.00102
N3 0.00023 -0.00024 0.00177
N4 0.00207 -0.00759 -0.00008
N5 0.00142 -0.00104 -0.00085
N6 0.00109 -0.00267 0.00132
N7 -0.00016 0.00162 -0.00043
N8 0.00054 0.00090 0.00078
V1 -0.00177 -0.00265 0.00241
V2 -0.00254 0.00248 0.00090
V3 -0.00004 0.00030 -0.00034
V4 -0.00077 -0.00022 0.00069
Se1 -0.00001 -0.00008 -0.00014
Se2 -0.00016 -0.00148 0.00023
Se3 -0.00010 0.00000 -0.00047
Se4 -0.00500 -0.00646 -0.00181
Se5 0.00001 -0.00008 0.00019
Se6 -0.00012 0.00133 0.00036
Se7 0.00020 0.00013 -0.00018
Se8 0.00526 -0.00679 -0.00113
Se9 0.00006 0.00010 0.00075
Se10 0.00012 0.00187 0.00026
Se11 0.00016 0.00001 -0.00033
Se12 -0.00552 -0.00726 0.00078
Se13 -0.00008 0.00012 0.00046
Se14 0.00026 -0.00360 -0.00061
Se15 -0.00012 -0.00006 -0.00029
Se16 0.00490 -0.00651 0.00053
Ba1 -0.00075 -0.00058 -0.00407
Ba2 -0.00027 -0.00003 -0.00024
Ba3 -0.00018 -0.00033 -0.00016
Ba4 -0.00445 -0.00184 -0.00641
Ba5 0.00017 0.00817 0.00039
Ba6 0.00096 -0.00074 -0.00445
Ba7 -0.00028 0.00004 -0.00032
Ba8 0.00010 -0.00007 0.00009
Ba9 0.00147 -0.00043 -0.00333
Ba10 0.00025 -0.00844 0.00010
Ba11 -0.00101 -0.00064 0.00383
Ba12 0.00026 -0.00006 -0.00043
Ba13 0.00019 0.00002 0.00015
Ba14 -0.00445 -0.00340 0.00842
Ba15 -0.00033 -0.01871 0.00001
Ba16 0.00113 -0.00067 0.00379
Ba17 0.00024 0.00003 -0.00028
Ba18 -0.00015 0.00017 -0.00012
Ba19 0.00298 -0.00221 0.00625
Ba20 0.00193 0.06157 -0.00351

Ba20 moved by -0.00355 -0.00350 0.01415; energy -221689.057883
N1 -0.00149 0.00137 0.00293
N2 0.00220 0.00076 -0.00237
N3 0.00011 -0.00462 -0.00176
N4 0.00406 -0.00630 0.00262
N5 0.00828 0.00189 -0.00341
N6 0.00037 -0.00125 0.00308
N7 0.00066 0.00157 -0.00103
N8 0.00024 -0.00007 -0.00007
V1 -0.00020 0.00208 0.00010
V2 -0.01124 0.00643 0.01384
V3 -0.00159 -0.00009 0.00041
V4 -0.00153 0.00002 0.00178
Se1 0.00043 0.00040 -0.00247
Se2 0.00033 -0.00037 -0.00030
Se3 -0.00072 -0.00007 -0.00375
Se4 -0.00203 -0.00212 0.00425
Se5 -0.00044 0.00042 -0.00200
Se6 0.00016 0.00033 0.00002
Se7 -0.00019 0.00005 -0.00223
Se8 -0.00126 0.00054 0.00518
Se9 -0.00041 -0.00038 -0.00181
Se10 -0.00020 0.00041 -0.00017
Se11 0.00025 -0.00007 -0.00308
Se12 -0.00372 -0.00379 0.00529
Se13 0.00041 -0.00040 -0.00229
Se14 -0.00070 -0.00080 0.00670
Se15 0.00020 -0.00030 -0.00247
Se16 -0.00040 -0.00046 0.00488
Ba1 0.00333 0.00325 0.00013
Ba2 -0.00025 -0.00003 0.00541
Ba3 0.00009 -0.00015 0.00167
Ba4 0.00456 0.00428 -0.00067
Ba5 -0.00431 0.00185 -0.00392
Ba6 -0.00382 0.00392 0.00191
Ba7 -0.00024 0.00006 0.00203
Ba8 -0.00037 0.00052 0.00257
Ba9 -0.00271 0.00282 -0.00085
Ba10 -0.00160 -0.00209 -0.00133
Ba11 -0.00419 -0.00416 0.00406
Ba12 0.00020 0.00005 0.00186
Ba13 -0.00004 -0.00107 0.00274
Ba14 -0.00706 -0.00978 0.00642
Ba15 0.00145 -0.00477 -0.00464
Ba16 0.00408 -0.00382 0.00216
Ba17 0.00023 -0.00005 0.00192
Ba18 -0.00005 -0.00023 0.00169
Ba19 0.00564 -0.00471 0.00252
Ba20 0.01346 0.01894 -0.04751

Ba20 moved by 0.00355 0.00350 -0.01415; energy -221689.057870
N1 0.00252 -0.00115 -0.00482
N2 -0.00173 -0.00127 0.00144
N3 0.00114 0.00337 0.00113
N4 -0.00308 0.00629 -0.00142
N5 -0.00816 -0.00147 0.00235
N6 0.00070 0.00067 -0.00220
N7 -0.00053 0.00187 0.00142
N8 -0.00105 -0.00178 -0.00046
V1 -0.00199 -0.00293 0.00186
V2 0.00872 -0.00634 -0.01279
V3 0.00204 -0.00105 0.00001
V4 0.00229 0.00095 -0.00001
Se1 -0.00052 -0.00068 0.00304
Se2 -0.00066 0.00037 0.00082
Se3 0.00086 0.00024 0.00328
Se4 0.00191 0.00230 -0.00473
Se5 0.00052 -0.00068 0.00326
Se6 -0.00043 -0.00034 0.00067
Se7 0.00052 0.00005 0.00202
Se8 0.00121 -0.00043 -0.00594
Se9 0.00055 0.00063 0.00285
Se10 0.00047 -0.00047 0.00077
Se11 0.00007 0.00007 0.00255
Se12 0.00407 0.00419 -0.00628
Se13 -0.00059 0.00066 0.00274
Se14 0.00091 0.00078 -0.00702
Se15 -0.00052 0.00025 0.00216
Se16 0.00053 0.00049 -0.00545
Ba1 -0.00335 -0.00350 -0.00089
Ba2 -0.00030 -0.00020 -0.00618
Ba3 -0.00049 -0.00056 -0.00146
Ba4 -0.00600 -0.00480 0.00045
Ba5 0.00447 -0.00175 0.00465
Ba6 0.00387 -0.00424 -0.00260
Ba7 -0.00034 0.00010 -0.00284
Ba8 0.00070 -0.00083 -0.00232
Ba9 0.00311 -0.00245 0.00089
Ba10 0.00186 0.00178 0.00159
Ba11 0.00427 0.00448 -0.00442
Ba12 0.00032 -0.00001 -0.00289
Ba13 0.00044 0.00130 -0.00321
Ba14 0.00662 0.01044 -0.00553
Ba15 -0.00180 0.00448 0.00501
Ba16 -0.00415 0.00412 -0.00270
Ba17 0.00026 -0.00002 -0.00267
Ba18 -0.00035 0.00065 -0.00250
Ba19 -0.00497 0.00504 -0.00172
Ba20 -0.01396 -0.01853 0.04814
```

The force constants are Φ(iα, jβ) = −ΔF(jβ)/Δu(iα), with the forces at rest taken off. In the first cell the force on N1 changes by -0.09929 eV/Å along its shift, so its spring that way is 0.09929/0.015 = 6.619 eV/Å² from this one sense. The two senses are averaged, and symmetry supplies the other atoms.

An exact Φ is symmetric, and each row sums to zero over the atoms, since moving the whole crystal costs nothing. The raw one is asymmetric by 0.00066 eV/Å² in root mean square and 0.019 at most, and its sums miss zero by up to 0.0046. Both faults were taken out. That repair, weighted by the masses and applied to a mode's eigenvector, measures the mode's noise, which is taken as no less than the root-mean-square asymmetry divided by the mode's mean mass, weighted by the squared displacements. For the lowest mode its size is 4.53e-05 eV/Å²/amu, which is worth 521.47 × √4.53e-05 = 3.5 cm⁻¹. A mode whose frequency is under its own noise can't be told from zero.

Each site's own block of Φ gives the springs that hold it when all other atoms stand still, and the frequencies at which it would rattle alone:

| Site | Atoms | Principal springs (eV/Å²) | Lone frequencies (cm⁻¹) |
| --- | --- | --- | --- |
| N1 | 1 | 3.43 5.30 21.59 | 258 321 647 |
| N2 | 1 | 4.36 5.44 22.35 | 291 325 659 |
| N3 | 1 | 4.08 5.13 19.94 | 281 315 622 |
| N4 | 1 | 3.31 4.14 22.53 | 254 283 661 |
| N5 | 1 | 4.48 5.48 24.30 | 295 326 687 |
| N6 | 1 | 3.35 4.14 20.39 | 255 283 629 |
| N7 | 1 | 3.77 4.83 18.99 | 270 306 607 |
| N8 | 1 | 2.07 3.21 23.15 | 200 250 670 |
| V1 | 1 | 12.63 22.29 34.63 | 260 345 430 |
| V2 | 1 | 13.68 27.18 32.02 | 270 381 413 |
| V3 | 1 | 12.14 23.54 33.21 | 255 354 421 |
| V4 | 1 | 14.44 25.72 31.93 | 278 371 413 |
| Se1 | 1 | 3.23 3.80 3.86 | 105 114 115 |
| Se2 | 1 | 2.46 3.95 3.96 | 92 117 117 |
| Se3 | 1 | 2.93 3.39 6.05 | 100 108 144 |
| Se4 | 1 | 3.37 3.41 5.82 | 108 108 142 |
| Se5 | 1 | 3.74 3.79 3.97 | 113 114 117 |
| Se6 | 1 | 3.74 3.81 4.33 | 114 115 122 |
| Se7 | 1 | 2.06 4.54 5.10 | 84 125 133 |
| Se8 | 1 | 3.63 4.16 4.47 | 112 120 124 |
| Se9 | 1 | 3.13 3.88 3.88 | 104 116 116 |
| Se10 | 1 | 2.93 3.77 3.81 | 100 114 115 |
| Se11 | 1 | 4.07 4.29 10.82 | 118 122 193 |
| Se12 | 1 | 3.52 3.93 4.91 | 110 116 130 |
| Se13 | 1 | 3.32 3.93 3.94 | 107 116 117 |
| Se14 | 1 | 3.67 3.88 3.92 | 112 116 116 |
| Se15 | 1 | 3.40 4.71 5.98 | 108 127 144 |
| Se16 | 1 | 3.48 3.53 4.52 | 109 110 125 |
| Ba1 | 1 | 4.23 4.36 4.80 | 92 93 98 |
| Ba2 | 1 | 4.01 4.08 6.61 | 89 90 114 |
| Ba3 | 1 | 2.90 4.58 5.09 | 76 95 100 |
| Ba4 | 1 | 3.27 5.18 6.39 | 80 101 112 |
| Ba5 | 1 | 2.63 4.84 5.18 | 72 98 101 |
| Ba6 | 1 | 4.13 4.36 4.66 | 90 93 96 |
| Ba7 | 1 | 4.09 4.30 4.46 | 90 92 94 |
| Ba8 | 1 | 3.48 3.98 5.28 | 83 89 102 |
| Ba9 | 1 | 5.16 5.95 7.57 | 101 109 122 |
| Ba10 | 1 | 3.63 4.71 4.87 | 85 97 98 |
| Ba11 | 1 | 4.15 4.35 4.66 | 91 93 96 |
| Ba12 | 1 | 3.78 4.47 4.62 | 87 94 96 |
| Ba13 | 1 | 3.44 4.53 4.85 | 83 95 98 |
| Ba14 | 1 | 4.48 7.63 8.25 | 94 123 128 |
| Ba15 | 1 | 3.59 4.74 4.95 | 84 97 99 |
| Ba16 | 1 | 4.19 4.28 4.61 | 91 92 96 |
| Ba17 | 1 | 2.89 4.53 4.59 | 76 95 95 |
| Ba18 | 1 | 4.00 4.63 5.25 | 89 96 102 |
| Ba19 | 1 | 3.12 3.77 6.46 | 79 86 113 |
| Ba20 | 1 | 3.23 4.06 4.27 | 80 90 92 |

### The modes

Dividing Φ by the square roots of the two masses gives the dynamical matrix, whose eigenvalues are the squared frequencies. Three are the crystal's rigid translations, which leaves 141 optical modes. The matrix was first split by the point group's representations, so that each mode has a label however close two frequencies lie. By symmetry the optical modes are 141A, allowed in both Raman and infrared spectra.

For the highest mode the eigenvalue is 2.2710 eV/Å²/amu, and 521.47 × √2.2710 = 785.9 cm⁻¹. These are transverse frequencies, without the field of a long polar wave. The number of atoms that take part is the inverse of the sum of the squares of their shares of the kinetic energy.

| Mode | cm⁻¹ | THz | Symmetry | Allowed in | Atoms taking part | Kinetic energy and motion |
| --- | --- | --- | --- | --- | --- | --- |
| 1 | 28.1 | 0.84 | A | Raman and infrared | 24.5 | Ba 67%, Se 28% |
| 2 | 31.1 | 0.93 | A | Raman and infrared | 28.8 | Ba 66%, Se 24% |
| 3 | 31.8 | 0.95 | A | Raman and infrared | 36.6 | Ba 63%, Se 31% |
| 4 | 32.0 | 0.96 | A | Raman and infrared | 27.7 | Ba 61%, Se 33% |
| 5 | 42.6 | 1.28 | A | Raman and infrared | 24.0 | Ba 63%, Se 32% |
| 6 | 45.5 | 1.36 | A | Raman and infrared | 20.3 | Ba 63%, Se 32% |
| 7 | 46.0 | 1.38 | A | Raman and infrared | 17.4 | Ba 71%, Se 28% |
| 8 | 49.4 | 1.48 | A | Raman and infrared | 22.3 | Ba 64%, Se 35% |
| 9 | 49.8 | 1.49 | A | Raman and infrared | 24.2 | Ba 65%, Se 34% |
| 10 | 52.5 | 1.57 | A | Raman and infrared | 19.1 | Ba 67%, Se 30% |
| 11 | 53.5 | 1.60 | A | Raman and infrared | 7.8 | Ba 80%, Se 17% |
| 12 | 55.7 | 1.67 | A | Raman and infrared | 14.3 | Ba 78%, Se 19% |
| 13 | 57.0 | 1.71 | A | Raman and infrared | 13.1 | Ba 76%, Se 22% |
| 14 | 58.3 | 1.75 | A | Raman and infrared | 22.3 | Ba 76%, Se 22% |
| 15 | 60.4 | 1.81 | A | Raman and infrared | 7.5 | Ba 78%, Se 19% |
| 16 | 61.5 | 1.84 | A | Raman and infrared | 15.6 | Ba 75%, Se 22% |
| 17 | 62.9 | 1.88 | A | Raman and infrared | 13.8 | Ba 72%, Se 27% |
| 18 | 64.0 | 1.92 | A | Raman and infrared | 19.1 | Ba 77%, Se 21% |
| 19 | 64.7 | 1.94 | A | Raman and infrared | 13.0 | Ba 73%, Se 25% |
| 20 | 66.1 | 1.98 | A | Raman and infrared | 24.7 | Ba 62%, Se 37% |
| 21 | 68.1 | 2.04 | A | Raman and infrared | 14.3 | Ba 77%, Se 22% |
| 22 | 68.6 | 2.06 | A | Raman and infrared | 18.6 | Ba 77%, Se 16% |
| 23 | 70.1 | 2.10 | A | Raman and infrared | 17.8 | Ba 77%, Se 21% |
| 24 | 70.8 | 2.12 | A | Raman and infrared | 16.8 | Ba 82% |
| 25 | 72.8 | 2.18 | A | Raman and infrared | 16.9 | Ba 81%, Se 17% |
| 26 | 73.5 | 2.20 | A | Raman and infrared | 17.9 | Ba 79%, Se 16% |
| 27 | 73.8 | 2.21 | A | Raman and infrared | 17.0 | Ba 83%, Se 15% |
| 28 | 75.9 | 2.28 | A | Raman and infrared | 16.8 | Ba 81%, Se 18% |
| 29 | 76.3 | 2.29 | A | Raman and infrared | 12.1 | Ba 91% |
| 30 | 76.5 | 2.29 | A | Raman and infrared | 11.2 | Ba 93% |
| 31 | 77.2 | 2.31 | A | Raman and infrared | 15.3 | Ba 86% |
| 32 | 77.3 | 2.32 | A | Raman and infrared | 8.0 | Ba 91% |
| 33 | 78.5 | 2.35 | A | Raman and infrared | 5.4 | Ba 97% |
| 34 | 79.2 | 2.37 | A | Raman and infrared | 11.3 | Ba 82%, Se 16% |
| 35 | 79.6 | 2.39 | A | Raman and infrared | 6.7 | Ba 98% |
| 36 | 80.5 | 2.41 | A | Raman and infrared | 9.9 | Ba 84% |
| 37 | 80.9 | 2.42 | A | Raman and infrared | 18.0 | Ba 83% |
| 38 | 81.5 | 2.44 | A | Raman and infrared | 14.3 | Ba 80%, Se 17% |
| 39 | 82.6 | 2.48 | A | Raman and infrared | 21.6 | Ba 84% |
| 40 | 84.4 | 2.53 | A | Raman and infrared | 14.1 | Ba 86% |
| 41 | 84.6 | 2.53 | A | Raman and infrared | 24.0 | Ba 74%, Se 23% |
| 42 | 86.3 | 2.59 | A | Raman and infrared | 24.9 | Ba 67%, Se 32% |
| 43 | 88.0 | 2.64 | A | Raman and infrared | 19.6 | Ba 63%, Se 36% |
| 44 | 89.1 | 2.67 | A | Raman and infrared | 15.7 | Ba 73%, Se 25% |
| 45 | 89.9 | 2.70 | A | Raman and infrared | 17.8 | Ba 76%, Se 21% |
| 46 | 90.2 | 2.71 | A | Raman and infrared | 11.1 | Ba 57%, Se 41% |
| 47 | 94.0 | 2.82 | A | Raman and infrared | 18.0 | Ba 65%, Se 28% |
| 48 | 96.0 | 2.88 | A | Raman and infrared | 14.8 | Ba 51%, Se 41% |
| 49 | 97.4 | 2.92 | A | Raman and infrared | 18.5 | Ba 57%, Se 37% |
| 50 | 99.4 | 2.98 | A | Raman and infrared | 15.6 | Ba 61%, Se 32% |
| 51 | 101.1 | 3.03 | A | Raman and infrared | 11.2 | Ba 52%, Se 46% |
| 52 | 103.8 | 3.11 | A | Raman and infrared | 15.4 | Ba 75%, Se 22% |
| 53 | 104.4 | 3.13 | A | Raman and infrared | 8.2 | Se 69%, Ba 30% |
| 54 | 105.7 | 3.17 | A | Raman and infrared | 7.1 | Se 82%, Ba 17% |
| 55 | 106.5 | 3.19 | A | Raman and infrared | 12.0 | Se 70%, Ba 28% |
| 56 | 107.8 | 3.23 | A | Raman and infrared | 15.1 | Se 61%, Ba 37% |
| 57 | 108.6 | 3.25 | A | Raman and infrared | 7.0 | Se 80%, Ba 19% |
| 58 | 109.0 | 3.27 | A | Raman and infrared | 14.7 | Se 57%, Ba 40% |
| 59 | 110.4 | 3.31 | A | Raman and infrared | 16.3 | Se 62%, Ba 37% |
| 60 | 111.3 | 3.34 | A | Raman and infrared | 5.0 | Se 91% |
| 61 | 111.4 | 3.34 | A | Raman and infrared | 5.6 | Se 90% |
| 62 | 112.1 | 3.36 | A | Raman and infrared | 5.4 | Se 95% |
| 63 | 112.4 | 3.37 | A | Raman and infrared | 15.8 | Se 55%, Ba 43% |
| 64 | 112.8 | 3.38 | A | Raman and infrared | 5.4 | Se 92% |
| 65 | 113.2 | 3.39 | A | Raman and infrared | 16.1 | Ba 59%, Se 41% |
| 66 | 113.7 | 3.41 | A | Raman and infrared | 24.2 | Ba 49%, Se 49% |
| 67 | 114.2 | 3.42 | A | Raman and infrared | 21.8 | Ba 57%, Se 39% |
| 68 | 116.3 | 3.49 | A | Raman and infrared | 27.2 | Ba 56%, Se 38% |
| 69 | 116.9 | 3.51 | A | Raman and infrared | 23.3 | Ba 51%, Se 45% |
| 70 | 117.9 | 3.53 | A | Raman and infrared | 20.2 | Se 59%, Ba 38% |
| 71 | 118.8 | 3.56 | A | Raman and infrared | 21.9 | Se 63%, Ba 34% |
| 72 | 119.2 | 3.57 | A | Raman and infrared | 23.2 | Se 60%, Ba 37% |
| 73 | 119.5 | 3.58 | A | Raman and infrared | 22.2 | Se 61%, Ba 37% |
| 74 | 119.7 | 3.59 | A | Raman and infrared | 22.1 | Ba 54%, Se 44% |
| 75 | 119.9 | 3.59 | A | Raman and infrared | 26.0 | Se 56%, Ba 41% |
| 76 | 120.7 | 3.62 | A | Raman and infrared | 18.1 | Se 61%, Ba 38% |
| 77 | 121.3 | 3.64 | A | Raman and infrared | 16.3 | Se 62%, Ba 37% |
| 78 | 121.4 | 3.64 | A | Raman and infrared | 16.2 | Se 63%, Ba 37% |
| 79 | 122.4 | 3.67 | A | Raman and infrared | 16.4 | Se 53%, Ba 42% |
| 80 | 123.3 | 3.70 | A | Raman and infrared | 11.6 | Se 63%, Ba 27% |
| 81 | 124.4 | 3.73 | A | Raman and infrared | 22.9 | Se 56%, Ba 42% |
| 82 | 124.8 | 3.74 | A | Raman and infrared | 19.0 | Se 61%, Ba 37% |
| 83 | 125.2 | 3.75 | A | Raman and infrared | 19.9 | Se 58%, Ba 40% |
| 84 | 126.4 | 3.79 | A | Raman and infrared | 20.7 | Se 60%, Ba 38% |
| 85 | 126.5 | 3.79 | A | Raman and infrared | 19.3 | Se 58%, Ba 39% |
| 86 | 127.3 | 3.82 | A | Raman and infrared | 20.3 | Se 62%, Ba 37% |
| 87 | 128.2 | 3.84 | A | Raman and infrared | 20.1 | Se 55%, Ba 43% |
| 88 | 128.7 | 3.86 | A | Raman and infrared | 20.4 | Se 65%, Ba 33% |
| 89 | 129.8 | 3.89 | A | Raman and infrared | 19.7 | Ba 59%, Se 37% |
| 90 | 130.4 | 3.91 | A | Raman and infrared | 17.0 | Ba 50%, Se 46% |
| 91 | 131.9 | 3.95 | A | Raman and infrared | 7.2 | Se 54%, Ba 42% |
| 92 | 132.8 | 3.98 | A | Raman and infrared | 16.0 | Se 63%, Ba 33% |
| 93 | 133.4 | 4.00 | A | Raman and infrared | 15.9 | Se 56%, Ba 41% |
| 94 | 134.4 | 4.03 | A | Raman and infrared | 14.3 | Se 75%, Ba 21% |
| 95 | 136.4 | 4.09 | A | Raman and infrared | 16.2 | Se 66%, Ba 31% |
| 96 | 136.7 | 4.10 | A | Raman and infrared | 11.8 | Se 61%, Ba 34% |
| 97 | 137.1 | 4.11 | A | Raman and infrared | 9.3 | Se 73%, Ba 22% |
| 98 | 139.3 | 4.18 | A | Raman and infrared | 15.9 | Se 74%, Ba 23% |
| 99 | 140.4 | 4.21 | A | Raman and infrared | 13.7 | Se 71%, Ba 28% |
| 100 | 141.4 | 4.24 | A | Raman and infrared | 8.9 | Se 80%, Ba 17% |
| 101 | 143.3 | 4.29 | A | Raman and infrared | 12.6 | Se 68%, Ba 22% |
| 102 | 146.6 | 4.39 | A | Raman and infrared | 11.4 | Se 77%, Ba 22% |
| 103 | 147.4 | 4.42 | A | Raman and infrared | 18.9 | Se 31%, Ba 24%, V 23% |
| 104 | 150.0 | 4.50 | A | Raman and infrared | 21.2 | Se 27%, N 26%, Ba 24% |
| 105 | 151.6 | 4.54 | A | Raman and infrared | 7.4 | Se 64%, Ba 27% |
| 106 | 156.0 | 4.68 | A | Raman and infrared | 20.4 | Se 29%, Ba 26%, V 25% |
| 107 | 161.8 | 4.85 | A | Raman and infrared | 2.8 | Se 68%, Ba 25% |
| 108 | 172.6 | 5.17 | A | Raman and infrared | 13.4 | N 36%, V 33%, Se 19% |
| 109 | 176.1 | 5.28 | A | Raman and infrared | 13.3 | N 44%, V 23%, Se 17% |
| 110 | 181.8 | 5.45 | A | Raman and infrared | 16.5 | N 49%, Se 22%, V 21% |
| 111 | 188.1 | 5.64 | A | Raman and infrared | 8.6 | N 40%, V 39% |
| 112 | 194.7 | 5.84 | A | Raman and infrared | 10.3 | N 43%, V 34% |
| 113 | 204.1 | 6.12 | A | Raman and infrared | 6.5 | N 42%, V 36% |
| 114 | 205.5 | 6.16 | A | Raman and infrared | 8.6 | N 47%, V 35% |
| 115 | 216.5 | 6.49 | A | Raman and infrared | 9.5 | N 83% |
| 116 | 225.1 | 6.75 | A | Raman and infrared | 9.7 | N 60%, V 24% |
| 117 | 234.5 | 7.03 | A | Raman and infrared | 7.2 | N 65%, V 20% |
| 118 | 240.6 | 7.21 | A | Raman and infrared | 7.3 | N 54%, V 34% |
| 119 | 252.5 | 7.57 | A | Raman and infrared | 10.4 | N 65%, V 30% |
| 120 | 263.9 | 7.91 | A | Raman and infrared | 6.9 | N 74%, V 20% |
| 121 | 272.8 | 8.18 | A | Raman and infrared | 7.5 | N 66%, V 30% |
| 122 | 276.7 | 8.30 | A | Raman and infrared | 8.7 | N 72%, V 22% |
| 123 | 298.0 | 8.94 | A | Raman and infrared | 7.7 | N 74%, V 23% |
| 124 | 306.0 | 9.17 | A | Raman and infrared | 8.6 | V 53%, N 43% |
| 125 | 320.6 | 9.61 | A | Raman and infrared | 9.2 | N 67%, V 31% |
| 126 | 331.9 | 9.95 | A | Raman and infrared | 8.4 | N 57%, V 42% |
| 127 | 337.8 | 10.13 | A | Raman and infrared | 7.5 | N 70%, V 30% |
| 128 | 351.8 | 10.55 | A | Raman and infrared | 9.1 | N 70%, V 29% |
| 129 | 372.2 | 11.16 | A | Raman and infrared | 8.3 | V 56%, N 43% |
| 130 | 386.0 | 11.57 | A | Raman and infrared | 6.7 | N 84%, V 15% |
| 131 | 401.1 | 12.03 | A | Raman and infrared | 8.2 | N 78%, V 21% |
| 132 | 421.3 | 12.63 | A | Raman and infrared | 10.1 | N 59%, V 41% |
| 133 | 435.9 | 13.07 | A | Raman and infrared | 8.7 | V 55%, N 44% |
| 134 | 642.7 | 19.27 | A | Raman and infrared | 2.2 | N 86%; stretches V–N |
| 135 | 658.4 | 19.74 | A | Raman and infrared | 2.1 | N 86%; stretches V–N |
| 136 | 686.6 | 20.58 | A | Raman and infrared | 4.4 | N 79%, V 21%; stretches V–N |
| 137 | 691.3 | 20.73 | A | Raman and infrared | 9.7 | N 73%, V 27%; stretches V–N |
| 138 | 707.6 | 21.21 | A | Raman and infrared | 7.2 | N 77%, V 23%; stretches V–N |
| 139 | 719.8 | 21.58 | A | Raman and infrared | 4.5 | N 82%, V 18%; stretches V–N |
| 140 | 775.9 | 23.26 | A | Raman and infrared | 3.9 | N 82%, V 18%; stretches V–N |
| 141 | 785.9 | 23.56 | A | Raman and infrared | 4.5 | N 86%; stretches V–N |

The eigenvectors of the lowest and highest modes follow, weighted by mass and of unit length, with one partner of any degenerate set:

| Atom | 28 cm⁻¹ (A) | 31 cm⁻¹ (A) | 32 cm⁻¹ (A) | 776 cm⁻¹ (A) | 786 cm⁻¹ (A) |
| --- | --- | --- | --- | --- | --- |
| N1 | 0.025 -0.043 -0.013 | 0.070 0.024 0.021 | 0.006 -0.046 -0.021 | 0.065 0.053 -0.107 | -0.162 -0.218 0.317 |
| N2 | 0.017 -0.037 0.000 | 0.065 0.018 0.007 | 0.024 -0.044 -0.002 | 0.280 -0.082 -0.089 | 0.200 -0.070 -0.032 |
| N3 | 0.046 -0.021 0.019 | 0.077 0.020 0.016 | 0.009 -0.046 -0.016 | 0.027 0.028 -0.028 | -0.012 -0.163 0.021 |
| N4 | 0.057 -0.035 0.051 | 0.057 0.025 0.001 | 0.015 -0.047 -0.008 | 0.140 -0.089 -0.175 | -0.267 0.275 0.396 |
| N5 | 0.031 -0.011 0.003 | 0.060 0.031 0.009 | 0.024 -0.060 -0.008 | 0.103 0.040 -0.026 | 0.514 0.181 -0.005 |
| N6 | 0.055 -0.013 -0.036 | 0.055 0.018 0.000 | 0.013 -0.048 0.001 | -0.193 0.191 -0.298 | -0.024 0.054 -0.047 |
| N7 | 0.039 -0.005 -0.013 | 0.068 0.015 -0.005 | 0.018 -0.045 0.002 | -0.025 0.146 -0.043 | 0.009 0.025 0.008 |
| N8 | -0.001 0.027 -0.045 | 0.070 0.017 -0.029 | 0.022 -0.045 0.023 | -0.430 -0.451 -0.248 | -0.042 -0.064 -0.026 |
| V1 | 0.053 -0.049 -0.003 | 0.131 0.040 0.038 | 0.034 -0.088 -0.034 | -0.065 -0.030 0.062 | 0.049 0.183 -0.161 |
| V2 | 0.070 -0.038 0.058 | 0.124 0.039 0.018 | 0.035 -0.090 -0.017 | -0.105 0.032 0.096 | -0.060 -0.171 -0.182 |
| V3 | 0.060 -0.013 -0.043 | 0.114 0.037 0.000 | 0.041 -0.092 -0.006 | 0.066 -0.160 0.164 | -0.053 -0.052 0.024 |
| V4 | 0.035 -0.014 -0.027 | 0.116 0.026 -0.015 | 0.052 -0.077 0.016 | 0.112 0.234 0.150 | -0.049 0.044 0.029 |
| Se1 | -0.107 0.095 0.020 | -0.118 -0.071 0.009 | 0.049 0.107 -0.008 | 0.001 0.000 0.005 | 0.001 0.001 -0.002 |
| Se2 | -0.007 -0.001 -0.019 | -0.143 -0.022 0.008 | -0.099 0.104 -0.020 | 0.000 0.000 0.004 | 0.000 0.000 -0.002 |
| Se3 | -0.088 0.086 0.144 | 0.096 -0.036 0.032 | 0.130 -0.044 -0.038 | 0.003 0.000 0.000 | -0.006 0.003 -0.009 |
| Se4 | 0.096 -0.119 0.036 | 0.019 0.058 0.040 | -0.125 -0.055 0.000 | 0.000 0.001 -0.002 | -0.002 0.000 -0.001 |
| Se5 | -0.087 0.105 -0.036 | -0.109 -0.084 -0.017 | 0.054 0.099 0.004 | -0.001 0.000 0.005 | -0.001 0.000 -0.002 |
| Se6 | -0.012 -0.010 0.047 | -0.143 -0.017 0.015 | -0.106 0.094 -0.002 | 0.000 0.000 0.004 | 0.000 0.000 -0.003 |
| Se7 | -0.041 0.128 -0.044 | 0.078 -0.035 0.102 | 0.141 -0.033 -0.104 | 0.003 0.000 -0.001 | -0.003 -0.004 -0.002 |
| Se8 | 0.087 -0.116 -0.006 | 0.012 0.083 -0.032 | -0.125 -0.039 -0.006 | -0.001 0.001 0.003 | 0.003 0.000 -0.005 |
| Se9 | -0.101 0.097 -0.007 | -0.111 -0.074 -0.010 | 0.045 0.109 0.006 | -0.001 -0.001 0.002 | -0.001 0.000 -0.002 |
| Se10 | -0.017 -0.004 -0.038 | -0.152 -0.017 0.018 | -0.095 0.099 -0.019 | 0.000 0.000 0.004 | 0.000 0.000 -0.003 |
| Se11 | -0.090 0.072 -0.027 | 0.085 -0.037 -0.021 | 0.149 -0.045 0.026 | -0.006 -0.003 0.006 | 0.000 -0.001 0.001 |
| Se12 | 0.075 -0.120 -0.006 | 0.011 0.061 -0.023 | -0.117 -0.062 0.017 | 0.000 -0.002 0.007 | 0.002 -0.001 0.001 |
| Se13 | -0.097 0.110 0.002 | -0.113 -0.087 0.003 | 0.062 0.101 0.010 | 0.001 0.000 0.004 | 0.001 0.000 -0.003 |
| Se14 | -0.014 -0.014 0.011 | -0.149 -0.017 -0.005 | -0.107 0.098 0.017 | 0.000 0.000 0.005 | 0.000 0.000 -0.003 |
| Se15 | -0.069 0.121 -0.113 | 0.080 -0.022 0.017 | 0.141 -0.044 -0.021 | -0.003 0.006 0.003 | 0.000 0.003 0.004 |
| Se16 | 0.107 -0.126 -0.013 | 0.025 0.078 -0.019 | -0.132 -0.035 0.001 | 0.000 -0.001 0.000 | -0.001 -0.001 0.002 |
| Ba1 | -0.022 -0.005 0.025 | -0.200 -0.026 0.014 | -0.141 0.135 0.010 | 0.000 0.000 -0.002 | 0.000 0.000 0.002 |
| Ba2 | -0.141 0.125 -0.017 | -0.165 -0.116 -0.016 | 0.065 0.146 0.032 | 0.000 0.000 -0.005 | 0.000 0.000 0.001 |
| Ba3 | -0.158 0.141 -0.041 | 0.090 -0.046 -0.008 | 0.199 -0.046 0.014 | 0.003 0.002 0.006 | 0.005 0.002 0.001 |
| Ba4 | 0.129 -0.165 -0.017 | 0.199 0.113 -0.037 | 0.046 -0.176 0.040 | 0.003 0.002 0.009 | 0.010 0.000 -0.006 |
| Ba5 | 0.134 -0.143 -0.024 | 0.057 0.090 -0.030 | -0.137 -0.074 -0.008 | 0.004 -0.002 -0.001 | -0.001 -0.002 0.000 |
| Ba6 | -0.020 -0.008 0.003 | -0.203 -0.030 -0.015 | -0.129 0.137 0.014 | 0.000 0.000 -0.003 | 0.000 0.000 0.003 |
| Ba7 | -0.130 0.147 -0.060 | -0.155 -0.098 0.013 | 0.065 0.153 -0.017 | 0.000 0.000 -0.003 | 0.000 0.000 0.001 |
| Ba8 | -0.061 0.134 0.008 | 0.105 -0.061 -0.013 | 0.194 -0.036 0.018 | -0.002 0.003 -0.004 | -0.008 0.003 0.009 |
| Ba9 | 0.136 -0.055 -0.024 | 0.235 0.063 -0.012 | 0.027 -0.152 0.039 | 0.012 0.005 0.008 | -0.010 0.001 -0.006 |
| Ba10 | 0.113 -0.156 0.062 | 0.002 0.086 0.024 | -0.181 -0.054 0.009 | 0.003 0.001 -0.002 | -0.001 0.002 0.001 |
| Ba11 | -0.032 -0.007 0.010 | -0.201 -0.024 -0.004 | -0.137 0.133 0.005 | 0.000 0.000 -0.004 | 0.000 0.000 0.001 |
| Ba12 | -0.134 0.131 0.076 | -0.149 -0.110 0.018 | 0.071 0.132 -0.008 | 0.000 0.000 -0.002 | 0.000 0.000 0.004 |
| Ba13 | -0.101 0.121 0.062 | 0.112 -0.029 0.004 | 0.169 -0.056 -0.009 | -0.007 -0.003 -0.007 | -0.007 -0.005 0.001 |
| Ba14 | 0.161 -0.068 0.063 | 0.225 0.075 0.033 | 0.025 -0.158 -0.028 | -0.012 -0.002 0.013 | 0.002 -0.006 -0.006 |
| Ba15 | 0.104 -0.156 -0.024 | 0.042 0.093 0.031 | -0.136 -0.088 -0.038 | -0.003 0.001 0.000 | 0.002 0.003 -0.001 |
| Ba16 | -0.008 -0.007 -0.020 | -0.199 -0.028 -0.023 | -0.134 0.139 0.000 | 0.000 0.000 -0.003 | 0.000 0.000 0.001 |
| Ba17 | -0.115 0.138 -0.006 | -0.164 -0.102 -0.007 | 0.057 0.145 -0.009 | 0.000 0.000 -0.002 | 0.000 0.000 0.002 |
| Ba18 | -0.095 0.176 -0.052 | 0.113 -0.052 -0.019 | 0.183 -0.053 0.015 | 0.006 -0.002 -0.003 | 0.005 -0.002 -0.003 |
| Ba19 | 0.165 -0.288 -0.013 | 0.234 0.137 -0.068 | 0.005 -0.175 0.027 | 0.006 0.000 0.009 | 0.006 -0.003 -0.005 |
| Ba20 | 0.136 -0.169 0.048 | 0.037 0.107 -0.006 | -0.150 -0.062 0.032 | -0.004 0.000 -0.002 | 0.002 -0.003 -0.003 |

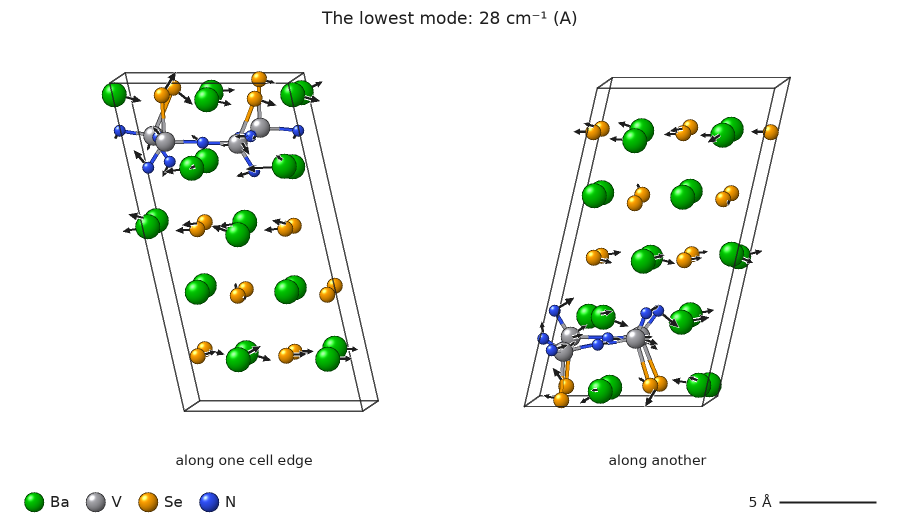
The lowest mode of polymorph S8 of Ba5VSe4N2, at 28 cm⁻¹ (A). Its kinetic energy and motion: Ba 67%, Se 28%. The arrows give the atoms' displacements, much enlarged and seen along two edges of the cell. Those under 15% of the largest are left out.

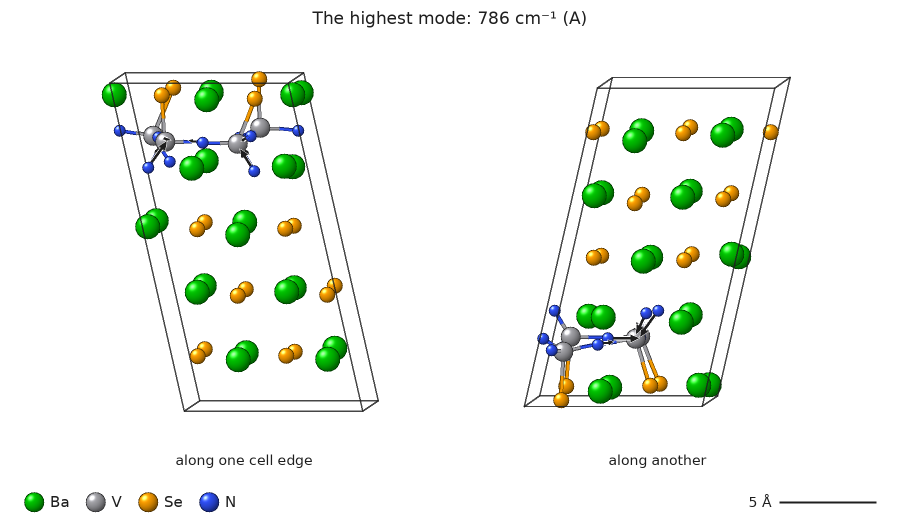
The highest mode of polymorph S8 of Ba5VSe4N2, at 786 cm⁻¹ (A). Its kinetic energy and motion: N 86%; stretches V–N. The arrows give the atoms' displacements, much enlarged and seen along two edges of the cell. Those under 15% of the largest are left out.

### Convergence and error bars

To test the settings, a mode was frozen in, by 0.03 Å for the atom that moves most, in both senses. The table has its normal coordinate Q in Å √amu, and the returned forces projected on it, in eV/(Å √amu). The frequency is 521.47 times the root of (F₋ − F₊)/2Q.

| Mode | k-mesh | Cutoff (eV) | Q | F₊ | F₋ | cm⁻¹ |
| --- | --- | --- | --- | --- | --- | --- |
| 119 cm⁻¹ (A) | 4×3×2 | 500 | 0.92964 | -0.049051 | 0.048715 | 119.58 |
| 119 cm⁻¹ (A) | 5×5×3 | 500 | 0.92964 | -0.049062 | 0.048727 | 119.59 |
| 119 cm⁻¹ (A) | 4×3×2 | 650 | 0.92964 | -0.049050 | 0.048713 | 119.58 |
| 786 cm⁻¹ (A) | 4×3×2 | 500 | 0.20378 | -0.498349 | 0.426071 | 785.37 |
| 786 cm⁻¹ (A) | 5×5×3 | 500 | 0.20378 | -0.498365 | 0.426061 | 785.37 |
| 786 cm⁻¹ (A) | 4×3×2 | 650 | 0.20378 | -0.497372 | 0.426411 | 785.10 |

So the mode at 119 cm⁻¹ (A) moves by 0.01 for the finer mesh, 0.00 for the higher cutoff, 0.12 for freezing the mode in place of single atoms and 0.06 for the noise in the force constants, which add in quadrature to ±0.2 cm⁻¹.

So the mode at 786 cm⁻¹ (A) moves by 0.00 for the finer mesh, 0.27 for the higher cutoff, 0.48 for freezing the mode in place of single atoms and 0.07 for the noise in the force constants, which add in quadrature to ±0.6 cm⁻¹.

The error bars are numerical, and rounded up. They leave out the functional's own error, which is usually the larger, and all effects of temperature.

### Against the learned potential

The search for structures calculated the same modes in its learned interatomic potential, which is neither PET-MAD nor PET-OMat, and returned the frequencies in the last column.

| Place | DFT (cm⁻¹) | Potential (cm⁻¹) |
| --- | --- | --- |
| 1 | 28 | 27 |
| 2 | 31 | 31 |
| 3 | 32 | 32 |
| 4 | 32 | 33 |
| 5 | 43 | 44 |
| 6 | 45 | 46 |
| 7 | 46 | 47 |
| 8 | 49 | 51 |
| 9 | 50 | 51 |
| 10 | 52 | 54 |
| 11 | 54 | 55 |
| 12 | 56 | 57 |
| 13 | 57 | 57 |
| 14 | 58 | 59 |
| 15 | 60 | 61 |
| 16 | 61 | 63 |
| 17 | 63 | 64 |
| 18 | 64 | 66 |
| 19 | 65 | 66 |
| 20 | 66 | 67 |
| 21 | 68 | 69 |
| 22 | 69 | 70 |
| 23 | 70 | 71 |
| 24 | 71 | 72 |
| 25 | 73 | 74 |
| 26 | 74 | 75 |
| 27 | 74 | 76 |
| 28 | 76 | 78 |
| 29 | 76 | 78 |
| 30 | 77 | 79 |
| 31 | 77 | 80 |
| 32 | 77 | 81 |
| 33 | 78 | 82 |
| 34 | 79 | 82 |
| 35 | 80 | 82 |
| 36 | 81 | 83 |
| 37 | 81 | 83 |
| 38 | 81 | 84 |
| 39 | 83 | 85 |
| 40 | 84 | 86 |
| 41 | 85 | 86 |
| 42 | 86 | 87 |
| 43 | 88 | 89 |
| 44 | 89 | 91 |
| 45 | 90 | 92 |
| 46 | 90 | 93 |
| 47 | 94 | 95 |
| 48 | 96 | 98 |
| 49 | 97 | 100 |
| 50 | 99 | 102 |
| 51 | 101 | 104 |
| 52 | 104 | 106 |
| 53 | 104 | 108 |
| 54 | 106 | 109 |
| 55 | 106 | 110 |
| 56 | 108 | 111 |
| 57 | 109 | 112 |
| 58 | 109 | 113 |
| 59 | 110 | 114 |
| 60 | 111 | 115 |
| 61 | 111 | 116 |
| 62 | 112 | 116 |
| 63 | 112 | 117 |
| 64 | 113 | 117 |
| 65 | 113 | 117 |
| 66 | 114 | 117 |
| 67 | 114 | 118 |
| 68 | 116 | 119 |
| 69 | 117 | 120 |
| 70 | 118 | 122 |
| 71 | 119 | 123 |
| 72 | 119 | 123 |
| 73 | 119 | 124 |
| 74 | 120 | 125 |
| 75 | 120 | 126 |
| 76 | 121 | 126 |
| 77 | 121 | 127 |
| 78 | 121 | 127 |
| 79 | 122 | 128 |
| 80 | 123 | 128 |
| 81 | 124 | 129 |
| 82 | 125 | 130 |
| 83 | 125 | 130 |
| 84 | 126 | 131 |
| 85 | 127 | 131 |
| 86 | 127 | 132 |
| 87 | 128 | 133 |
| 88 | 129 | 133 |
| 89 | 130 | 134 |
| 90 | 130 | 134 |
| 91 | 132 | 135 |
| 92 | 133 | 136 |
| 93 | 133 | 138 |
| 94 | 134 | 138 |
| 95 | 136 | 139 |
| 96 | 137 | 140 |
| 97 | 137 | 140 |
| 98 | 139 | 142 |
| 99 | 140 | 143 |
| 100 | 141 | 145 |
| 101 | 143 | 146 |
| 102 | 147 | 146 |
| 103 | 147 | 149 |
| 104 | 150 | 152 |
| 105 | 152 | 154 |
| 106 | 156 | 162 |
| 107 | 162 | 165 |
| 108 | 173 | 178 |
| 109 | 176 | 180 |
| 110 | 182 | 188 |
| 111 | 188 | 194 |
| 112 | 195 | 199 |
| 113 | 204 | 208 |
| 114 | 206 | 214 |
| 115 | 216 | 229 |
| 116 | 225 | 234 |
| 117 | 234 | 236 |
| 118 | 241 | 258 |
| 119 | 253 | 269 |
| 120 | 264 | 276 |
| 121 | 273 | 279 |
| 122 | 277 | 290 |
| 123 | 298 | 304 |
| 124 | 306 | 311 |
| 125 | 321 | 314 |
| 126 | 332 | 333 |
| 127 | 338 | 347 |
| 128 | 352 | 362 |
| 129 | 372 | 389 |
| 130 | 386 | 405 |
| 131 | 401 | 415 |
| 132 | 421 | 431 |
| 133 | 436 | 447 |
| 134 | 643 | 474 |
| 135 | 658 | 572 |
| 136 | 687 | 602 |
| 137 | 691 | 720 |
| 138 | 708 | 769 |
| 139 | 720 | 774 |
| 140 | 776 | 804 |
| 141 | 786 | 818 |

Paired in order of frequency, the learned potential's 141 optical modes differ from DFT's by 20 cm⁻¹ in root mean square (12.0% of DFT's mean frequency), and by 169 at most. Above 100 cm⁻¹ the potential is 3.3% higher at the median. Its lowest is 27 cm⁻¹ and its highest 818. Each method is on its own relaxed cell.

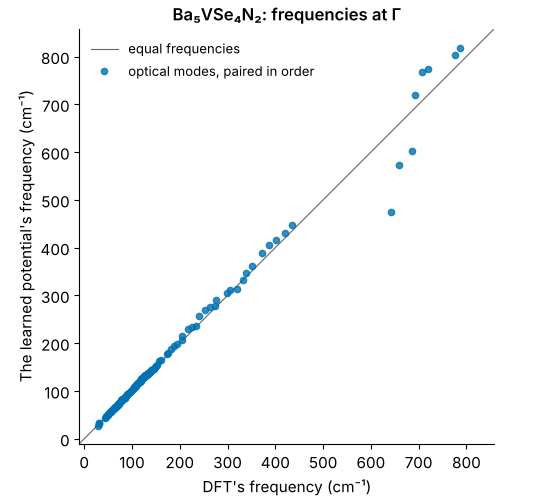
The optical frequencies at Γ of polymorph S8 of Ba5VSe4N2, in the learned potential against DFT, paired in order of frequency and not by symmetry. An imaginary frequency is drawn as negative.

```
Our DFT code, r²SCAN+rVV10+U with spin, the search for a lower electronic state: 48 atoms (P1 at rest), 2×2×1 k-points, 500 eV, 45 s on one NVIDIA H100 GPU
Our DFT code, r²SCAN+rVV10+U with spin, a relaxation of the cell and the atoms: 48 atoms (P1 at rest), 4×3×2 k-points, 500 eV, 34 s on one NVIDIA H100 GPU
Our DFT code, r²SCAN+rVV10+U with spin, the forces and stress at rest: 48 atoms (P1 at rest), 4×3×2 k-points, 500 eV, 9 s on one NVIDIA H100 GPU
Our DFT code, r²SCAN+rVV10+U with spin, the forces of a displaced cell: 48 atoms (P1 at rest), 4×3×2 k-points, 500 eV, 9 s (median of 288 runs) on one NVIDIA H100 GPU
Our DFT code, r²SCAN+rVV10+U with spin, the forces of a frozen mode: 48 atoms (P1 at rest), 4×3×2 k-points, 500 eV, 11 s (median of 4 runs) on one NVIDIA H100 GPU
Our DFT code, r²SCAN+rVV10+U with spin, the forces of a frozen mode: 48 atoms (P1 at rest), 5×5×3 k-points, 500 eV, 21 s (median of 4 runs) on one NVIDIA H100 GPU
Our DFT code, r²SCAN+rVV10+U with spin, the forces of a frozen mode: 48 atoms (P1 at rest), 4×3×2 k-points, 650 eV, 14 s (median of 4 runs) on one NVIDIA H100 GPU
```

### Limits

Only Γ was calculated, so these modes say nothing of distortions that enlarge the cell. They are harmonic, at 0 K.

## Permittivity and Born charges: polymorph S8 of Ba5VSe4N2

### The electrons' response

A steady field polarises the electrons while the nuclei stay where they are. Density-functional perturbation theory gives that response, local fields included, here in HSE06 in our DFT code, starting from a mesh of 3×3×2 k-points. The cell is the one that was relaxed for the vibrations, in r²SCAN+rVV10 with a Hubbard U of 4.9 eV on V, and the axes are its Cartesian ones. The gap in this run is 1.22 eV.

It printed the following, with the sites numbered from 0 in the order N1, N2, N3, N4, N5, N6, N7, N8, V1, V2, V3, V4, Se1, Se2, Se3, Se4, Se5, Se6, Se7, Se8, Se9, Se10, Se11, Se12, Se13, Se14, Se15, Se16, Ba1, Ba2, Ba3, Ba4, Ba5, Ba6, Ba7, Ba8, Ba9, Ba10, Ba11, Ba12, Ba13, Ba14, Ba15, Ba16, Ba17, Ba18, Ba19, Ba20.

```
  ε∞ (high-frequency dielectric tensor):
        5.095433     0.010368    -0.047459
        0.010371     5.358766    -0.053717
       -0.047457    -0.053723     4.927546
  Born effective charges Z* (e; rows j = field, columns β = displacement):
    site 0:
        -2.47743   -0.74157    1.25598
        -1.09365   -3.26205    1.92706
         0.75179    0.93159   -3.68260
    site 1:
        -3.74774    0.47187    0.74882
         1.38537   -1.94996   -0.59508
         0.35940   -0.09226   -1.18825
    site 2:
        -1.77011    0.02897    0.05207
         0.04162   -4.00482   -0.05228
         0.01048    0.13420   -1.04940
    site 3:
        -3.03485    1.03586    1.73906
         0.90902   -2.80500   -1.44356
         0.85863   -0.78098   -3.23247
    site 4:
        -4.26247   -0.97933    0.10011
        -1.93868   -2.33410   -0.19150
         0.52092    0.05633   -1.14166
    site 5:
        -2.71199    0.59833   -1.40301
         1.20271   -3.09619    2.06155
        -0.91195    0.99164   -3.55595
    site 6:
        -1.78783    0.00465   -0.05139
        -0.37002   -2.62944    0.31596
         0.16770    0.23752   -1.13572
    site 7:
        -3.67337   -2.08110   -0.83326
        -1.90624   -3.48478   -1.12726
        -0.30665   -0.56909   -1.67568
    site 8:
         1.49107    0.46010   -0.71514
         0.67909    3.55871   -1.14108
        -0.76196   -0.92309    2.01986
    site 9:
         3.38741    0.14662   -1.05960
         0.29264    1.75597    0.92772
        -1.01196    0.88316    1.89182
    site 10:
         1.75673   -0.02085    0.93091
         0.07452    2.60187   -1.39853
         0.82362   -1.01491    2.08824
    site 11:
         3.41577    1.12978   -0.07705
         0.71567    1.55979    0.87514
         0.22003    0.68988    0.69596
    site 12:
        -2.47638    0.01897    0.00962
         0.01077   -2.52919    0.08752
        -0.02079    0.02246   -2.51146
    site 13:
        -2.60613   -0.00843   -0.01059
        -0.00663   -2.58843    0.02761
         0.01057    0.00406   -2.53676
    site 14:
        -2.28177   -0.05833   -0.49068
         0.14507   -1.95744    0.33650
        -0.26254   -0.07019   -2.37139
    site 15:
        -2.36018   -0.06230   -0.06308
        -0.07739   -2.42380   -0.08423
        -0.14764   -0.10226   -2.60065
    site 16:
        -2.53091   -0.00216    0.06482
        -0.00264   -2.48746    0.04933
         0.03613   -0.01492   -2.59552
    site 17:
        -2.41675    0.00058   -0.01142
        -0.00530   -2.42820    0.03591
         0.01460   -0.01567   -2.69573
    site 18:
        -2.37382   -0.21286   -0.55462
        -0.16144   -2.14793   -0.32925
        -0.19769   -0.18404   -2.17890
    site 19:
        -2.57186    0.03075    0.11718
         0.04301   -2.49534   -0.03835
         0.09713   -0.08439   -2.58438
    site 20:
        -2.59408    0.01993    0.00601
         0.02297   -2.54593    0.05940
         0.00394    0.01465   -2.51332
    site 21:
        -2.57362    0.00209    0.05318
         0.00099   -2.61069    0.04058
        -0.01455    0.00999   -2.57397
    site 22:
        -1.74100    0.00798    0.22043
        -0.07895   -1.79302    0.20897
         0.08355   -0.12273   -2.40560
    site 23:
        -2.53377   -0.02993    0.01563
        -0.02733   -2.42809    0.08121
         0.08926    0.11590   -2.60179
    site 24:
        -2.47237   -0.02400    0.08660
        -0.02528   -2.53990   -0.01463
         0.01472   -0.02712   -2.50104
    site 25:
        -2.52764    0.00015    0.05616
         0.00626   -2.53328    0.00302
        -0.00809   -0.01527   -2.62676
    site 26:
        -1.96497   -0.00282    0.34262
        -0.09328   -2.29168   -0.40806
        -0.06542   -0.22793   -2.32625
    site 27:
        -2.38394    0.06053   -0.00361
         0.03068   -2.44594    0.03287
         0.03137    0.06538   -2.51819
    site 28:
         2.53015   -0.02976   -0.00785
        -0.02747    2.53286   -0.02285
        -0.00870   -0.01377    2.64848
    site 29:
         2.45292    0.00525   -0.08432
         0.01470    2.46243   -0.03268
         0.01653    0.03335    2.81655
    site 30:
         3.10608    0.12203   -0.28715
         0.11783    2.68090   -0.40126
        -0.04106   -0.13360    2.09017
    site 31:
         3.71811    0.01683    0.06161
        -0.33657    2.70044    0.37237
         0.12326    0.04230    2.18586
    site 32:
         2.45404    0.07001    0.17695
         0.05959    2.55777   -0.15715
        -0.13188    0.12929    2.97007
    site 33:
         2.53700    0.02793   -0.06831
         0.02854    2.55406   -0.01328
         0.00822   -0.01094    2.61906
    site 34:
         2.50109   -0.00239   -0.06375
        -0.00702    2.55544    0.04107
         0.05580   -0.02304    2.64392
    site 35:
         2.20615   -0.10912   -0.11026
        -0.03153    2.65644   -0.18461
        -0.21135   -0.03180    2.36870
    site 36:
         1.84590   -0.04061    0.17070
         0.25711    2.86452    0.34441
        -0.08725    0.10969    2.07737
    site 37:
         2.61526   -0.04077    0.09525
        -0.00043    2.65436    0.01199
        -0.03471   -0.00289    2.29553
    site 38:
         2.53788   -0.02762   -0.01402
        -0.03117    2.55529   -0.05635
         0.01220    0.01294    2.61837
    site 39:
         2.57072    0.01634    0.08285
         0.00766    2.57347   -0.05375
        -0.04868    0.04298    2.65635
    site 40:
         2.19312    0.08354    0.11243
         0.02017    2.66394   -0.26399
         0.13040   -0.17099    2.26000
    site 41:
         1.66351    0.00483   -0.19294
        -0.16796    3.05281    0.15740
        -0.07853   -0.02545    2.16313
    site 42:
         2.48258   -0.06322   -0.23207
        -0.02192    2.40611   -0.14374
         0.06815    0.20579    3.09714
    site 43:
         2.54370    0.02927   -0.02479
         0.02963    2.54679   -0.03357
        -0.01156    0.01681    2.63437
    site 44:
         2.61746   -0.02209    0.08589
        -0.01281    2.58310    0.02624
        -0.01716   -0.02748    2.52832
    site 45:
         3.00531   -0.07161   -0.42002
        -0.05025    2.48680   -0.02714
        -0.25796    0.06292    2.16742
    site 46:
         3.70626    0.16036    0.41452
         0.36190    2.69605    0.03820
        -0.00415   -0.00668    2.15308
    site 47:
         2.53674    0.07731   -0.22047
         0.01646    2.55273    0.15214
         0.13381   -0.12136    3.11364
  Z* charge neutrality: 1.793e-4 e pre-enforcement
```

The principal values of the electronic permittivity ε∞ are 4.910, 5.106 and 5.366, with a mean of 5.127. Their square roots, 2.216, 2.260 and 2.317, are the refractive indices well below the gap and above the vibrations.

The log of the vibrations tells of the spins and the U.

With spin, version 0.2.0 of this code has no perturbation theory for an electric field in r²SCAN, so that is in the hybrid HSE06, without a U, on the same structure and in the same spin order.

### Born charges

A Born charge Z*(αβ) is the dipole along α that appears for each Å that the atom moves along β, which is also the force along β in a field along α. The charges have to sum to zero over the cell. Our DFT code's raw ones missed that by 0.00018 e, which it took off itself. The printed tensors come to the following in e, for one atom of each site:

| Site | Atoms | Mean | Principal values of the symmetric part |
| --- | --- | --- | --- |
| N1 | 1 | -3.141 | -5.52 -2.03 -1.86 |
| N2 | 1 | -2.295 | -4.28 -1.57 -1.04 |
| N3 | 1 | -2.275 | -4.01 -1.77 -1.05 |
| N4 | 1 | -3.024 | -5.31 -1.95 -1.82 |
| N5 | 1 | -2.579 | -5.06 -1.63 -1.04 |
| N6 | 1 | -3.121 | -5.61 -1.99 -1.76 |
| N7 | 1 | -1.851 | -2.72 -1.75 -1.09 |
| N8 | 1 | -2.945 | -5.82 -1.74 -1.28 |
| V1 | 1 | 2.357 | 0.96 1.78 4.33 |
| V2 | 1 | 2.345 | 0.63 2.47 3.94 |
| V3 | 1 | 2.149 | 0.64 2.08 3.74 |
| V4 | 1 | 1.891 | 0.18 1.65 3.84 |
| Se1 | 1 | -2.506 | -2.58 -2.48 -2.46 |
| Se2 | 1 | -2.577 | -2.61 -2.59 -2.53 |
| Se3 | 1 | -2.204 | -2.73 -2.00 -1.89 |
| Se4 | 1 | -2.462 | -2.69 -2.39 -2.31 |
| Se5 | 1 | -2.538 | -2.63 -2.51 -2.48 |
| Se6 | 1 | -2.514 | -2.70 -2.43 -2.42 |
| Se7 | 1 | -2.234 | -2.81 -2.05 -1.85 |
| Se8 | 1 | -2.551 | -2.71 -2.49 -2.46 |
| Se9 | 1 | -2.551 | -2.60 -2.56 -2.49 |
| Se10 | 1 | -2.586 | -2.62 -2.59 -2.55 |
| Se11 | 1 | -1.980 | -2.44 -1.80 -1.70 |
| Se12 | 1 | -2.521 | -2.67 -2.51 -2.38 |
| Se13 | 1 | -2.504 | -2.55 -2.54 -2.43 |
| Se14 | 1 | -2.563 | -2.63 -2.53 -2.52 |
| Se15 | 1 | -2.194 | -2.63 -2.10 -1.84 |
| Se16 | 1 | -2.449 | -2.54 -2.45 -2.35 |
| Ba1 | 1 | 2.570 | 2.50 2.56 2.65 |
| Ba2 | 1 | 2.577 | 2.44 2.47 2.82 |
| Ba3 | 1 | 2.626 | 1.98 2.71 3.19 |
| Ba4 | 1 | 2.868 | 2.10 2.76 3.75 |
| Ba5 | 1 | 2.661 | 2.42 2.59 2.97 |
| Ba6 | 1 | 2.570 | 2.51 2.56 2.63 |
| Ba7 | 1 | 2.567 | 2.50 2.55 2.64 |
| Ba8 | 1 | 2.410 | 2.08 2.45 2.69 |
| Ba9 | 1 | 2.263 | 1.83 2.02 2.94 |
| Ba10 | 1 | 2.522 | 2.29 2.61 2.66 |
| Ba11 | 1 | 2.571 | 2.51 2.57 2.63 |
| Ba12 | 1 | 2.600 | 2.56 2.58 2.66 |
| Ba13 | 1 | 2.372 | 2.05 2.31 2.76 |
| Ba14 | 1 | 2.293 | 1.63 2.19 3.06 |
| Ba15 | 1 | 2.662 | 2.39 2.49 3.11 |
| Ba16 | 1 | 2.575 | 2.52 2.57 2.64 |
| Ba17 | 1 | 2.576 | 2.52 2.58 2.63 |
| Ba18 | 1 | 2.553 | 2.05 2.48 3.13 |
| Ba19 | 1 | 2.852 | 2.13 2.63 3.79 |
| Ba20 | 1 | 2.734 | 2.49 2.59 3.12 |

The mean Born charges are -2.65 on N (nominally -3), +2.19 on V (nominally +4), -2.43 on Se (nominally -2) and +2.57 on Ba (nominally +2). A Born charge differs from the ion's own charge because electrons shift along the bonds as their lengths change. The nominal charges are only those assumed for the formula, and needn't be the ions' own.

### The lattice's part

In a slow field the ions move too, along the modes that were calculated for the vibrations at Γ. A mode with the mass-weighted eigenvector e has the dipole p(α) = Σ Z*(αβ) e(β)/√m, summed over the atoms, and adds 4π(e²/4πε₀) p(α) p(β)/(V ω²) to the permittivity, where e²/4πε₀ = 14.400 eV Å.

For the mode that adds most, at 119 cm⁻¹ (A), |p|² is 0.90725 e²/amu, ω² is 0.05248 eV/Å²/amu and V is 1443.34 Å³. So it adds 4π × 14.400 × 0.90725/(1443.34 × 0.05248) = 2.167 to the trace, or 0.722 to the mean. All the real modes that carry a dipole follow.

| cm⁻¹ | Symmetry | Dipole p (e/√amu) | Δε xx | yy | zz | yz | xz | xy | Mean |
| --- | --- | --- | --- | --- | --- | --- | --- | --- | --- |
| 28.1 | A | -0.0263 -0.0270 0.0322 | 0.030 | 0.032 | 0.045 | -0.038 | -0.037 | 0.031 | 0.036 |
| 31.1 | A | -0.0189 -0.0019 -0.0460 | 0.013 | 0.000 | 0.075 | 0.003 | 0.031 | 0.001 | 0.029 |
| 31.8 | A | 0.0119 0.0194 0.0535 | 0.005 | 0.013 | 0.096 | 0.035 | 0.021 | 0.008 | 0.038 |
| 32.0 | A | -0.0115 0.0164 -0.0572 | 0.004 | 0.009 | 0.109 | -0.031 | 0.022 | -0.006 | 0.041 |
| 42.6 | A | 0.0048 0.0400 0.0092 | 0.000 | 0.030 | 0.002 | 0.007 | 0.001 | 0.004 | 0.011 |
| 45.5 | A | 0.0038 -0.0457 0.1516 | 0.000 | 0.034 | 0.378 | -0.114 | 0.009 | -0.003 | 0.138 |
| 46.0 | A | -0.0505 -0.0372 0.0611 | 0.041 | 0.022 | 0.060 | -0.037 | -0.050 | 0.030 | 0.041 |
| 49.4 | A | -0.0031 -0.0203 -0.0303 | 0.000 | 0.006 | 0.013 | 0.009 | 0.001 | 0.001 | 0.006 |
| 49.8 | A | -0.0053 0.0409 -0.0300 | 0.000 | 0.023 | 0.012 | -0.017 | 0.002 | -0.003 | 0.012 |
| 52.5 | A | 0.0044 0.0572 -0.0530 | 0.000 | 0.041 | 0.035 | -0.038 | -0.003 | 0.003 | 0.025 |
| 53.5 | A | -0.0135 -0.0727 -0.0111 | 0.002 | 0.063 | 0.001 | 0.010 | 0.002 | 0.012 | 0.022 |
| 55.7 | A | -0.0026 0.0201 0.1129 | 0.000 | 0.004 | 0.140 | 0.025 | -0.003 | -0.001 | 0.048 |
| 57.0 | A | 0.0369 0.0560 -0.1173 | 0.014 | 0.033 | 0.144 | -0.069 | -0.045 | 0.022 | 0.064 |
| 58.3 | A | -0.0382 -0.0730 -0.0892 | 0.015 | 0.053 | 0.080 | 0.065 | 0.034 | 0.028 | 0.049 |
| 60.4 | A | 0.0011 -0.1108 0.1340 | 0.000 | 0.115 | 0.168 | -0.139 | 0.001 | -0.001 | 0.094 |
| 61.5 | A | 0.0123 -0.0334 -0.0669 | 0.001 | 0.010 | 0.040 | 0.020 | -0.007 | -0.004 | 0.017 |
| 62.9 | A | 0.0043 -0.0505 -0.1708 | 0.000 | 0.022 | 0.252 | 0.074 | -0.006 | -0.002 | 0.091 |
| 64.0 | A | -0.0621 0.1420 0.0508 | 0.032 | 0.168 | 0.021 | 0.060 | -0.026 | -0.073 | 0.074 |
| 64.7 | A | -0.0162 0.0242 0.0587 | 0.002 | 0.005 | 0.028 | 0.012 | -0.008 | -0.003 | 0.012 |
| 66.1 | A | 0.0355 -0.0725 -0.0270 | 0.010 | 0.041 | 0.006 | 0.015 | -0.007 | -0.020 | 0.019 |
| 68.1 | A | -0.0179 0.0913 0.0430 | 0.002 | 0.061 | 0.014 | 0.029 | -0.006 | -0.012 | 0.026 |
| 68.6 | A | -0.0509 0.0946 0.1149 | 0.019 | 0.065 | 0.096 | 0.079 | -0.042 | -0.035 | 0.060 |
| 70.1 | A | 0.0009 -0.0877 -0.0030 | 0.000 | 0.053 | 0.000 | 0.002 | 0.000 | -0.001 | 0.018 |
| 70.8 | A | -0.0594 -0.1046 -0.1096 | 0.024 | 0.074 | 0.082 | 0.078 | 0.044 | 0.042 | 0.060 |
| 72.8 | A | 0.0003 -0.0269 0.0756 | 0.000 | 0.005 | 0.037 | -0.013 | 0.000 | 0.000 | 0.014 |
| 73.5 | A | -0.0570 0.0397 0.2410 | 0.021 | 0.010 | 0.366 | 0.060 | -0.087 | -0.014 | 0.132 |
| 73.8 | A | 0.0061 -0.0625 0.1937 | 0.000 | 0.024 | 0.235 | -0.076 | 0.007 | -0.002 | 0.087 |
| 75.9 | A | -0.0073 0.0375 0.0042 | 0.000 | 0.008 | 0.000 | 0.001 | 0.000 | -0.002 | 0.003 |
| 76.3 | A | -0.0329 0.0069 -0.0093 | 0.006 | 0.000 | 0.001 | 0.000 | 0.002 | -0.001 | 0.002 |
| 76.5 | A | 0.0115 -0.0069 -0.0364 | 0.001 | 0.000 | 0.008 | 0.001 | -0.002 | 0.000 | 0.003 |
| 77.2 | A | -0.0357 0.0030 -0.1943 | 0.007 | 0.000 | 0.216 | -0.003 | 0.040 | -0.001 | 0.074 |
| 77.3 | A | -0.0349 -0.0338 0.0214 | 0.007 | 0.007 | 0.003 | -0.004 | -0.004 | 0.007 | 0.005 |
| 78.5 | A | -0.0212 0.0367 0.0827 | 0.002 | 0.007 | 0.038 | 0.017 | -0.010 | -0.004 | 0.016 |
| 79.2 | A | -0.0568 -0.0310 -0.0254 | 0.018 | 0.005 | 0.003 | 0.004 | 0.008 | 0.010 | 0.009 |
| 79.6 | A | -0.0471 -0.0620 -0.0644 | 0.012 | 0.021 | 0.022 | 0.021 | 0.016 | 0.016 | 0.018 |
| 80.5 | A | -0.0260 -0.0346 -0.1699 | 0.004 | 0.006 | 0.152 | 0.031 | 0.023 | 0.005 | 0.054 |
| 80.9 | A | 0.0365 0.0008 0.0820 | 0.007 | 0.000 | 0.035 | 0.000 | 0.016 | 0.000 | 0.014 |
| 81.5 | A | 0.0156 0.1137 -0.0693 | 0.001 | 0.066 | 0.025 | -0.040 | -0.006 | 0.009 | 0.031 |
| 82.6 | A | -0.0092 -0.0252 0.0338 | 0.000 | 0.003 | 0.006 | -0.004 | -0.002 | 0.001 | 0.003 |
| 84.4 | A | 0.0395 0.0521 -0.1350 | 0.007 | 0.013 | 0.087 | -0.034 | -0.026 | 0.010 | 0.036 |
| 84.6 | A | -0.0346 -0.0182 -0.0024 | 0.006 | 0.002 | 0.000 | 0.000 | 0.000 | 0.003 | 0.002 |
| 86.3 | A | -0.0064 -0.0049 0.2534 | 0.000 | 0.000 | 0.294 | -0.006 | -0.007 | 0.000 | 0.098 |
| 88.0 | A | -0.0063 -0.0052 -0.2535 | 0.000 | 0.000 | 0.283 | 0.006 | 0.007 | 0.000 | 0.094 |
| 89.1 | A | 0.0484 0.0466 0.2727 | 0.010 | 0.009 | 0.319 | 0.055 | 0.057 | 0.010 | 0.113 |
| 89.9 | A | -0.0780 -0.0284 -0.1260 | 0.026 | 0.003 | 0.067 | 0.015 | 0.041 | 0.009 | 0.032 |
| 90.2 | A | 0.0006 0.0801 -0.2619 | 0.000 | 0.027 | 0.287 | -0.088 | -0.001 | 0.000 | 0.105 |
| 94.0 | A | 0.0778 0.0383 -0.2206 | 0.023 | 0.006 | 0.188 | -0.033 | -0.066 | 0.012 | 0.072 |
| 96.0 | A | 0.0418 -0.0087 0.2166 | 0.006 | 0.000 | 0.174 | -0.007 | 0.034 | -0.001 | 0.060 |
| 97.4 | A | -0.0021 -0.0343 0.2403 | 0.000 | 0.004 | 0.207 | -0.030 | -0.002 | 0.000 | 0.071 |
| 99.4 | A | 0.0181 -0.0242 0.5407 | 0.001 | 0.002 | 1.008 | -0.045 | 0.034 | -0.002 | 0.337 |
| 101.1 | A | -0.1584 0.0072 -0.0495 | 0.084 | 0.000 | 0.008 | -0.001 | 0.026 | -0.004 | 0.031 |
| 103.8 | A | -0.0626 -0.0638 0.0240 | 0.012 | 0.013 | 0.002 | -0.005 | -0.005 | 0.013 | 0.009 |
| 104.4 | A | 0.0735 0.0454 0.0259 | 0.017 | 0.006 | 0.002 | 0.004 | 0.006 | 0.010 | 0.008 |
| 105.7 | A | 0.0464 0.0296 0.1839 | 0.007 | 0.003 | 0.103 | 0.017 | 0.026 | 0.004 | 0.037 |
| 106.5 | A | -0.0707 -0.2383 -0.0023 | 0.015 | 0.171 | 0.000 | 0.002 | 0.000 | 0.051 | 0.062 |
| 107.8 | A | 0.0925 0.0763 0.0941 | 0.025 | 0.017 | 0.026 | 0.021 | 0.026 | 0.021 | 0.023 |
| 108.6 | A | -0.1250 0.1003 0.1079 | 0.045 | 0.029 | 0.034 | 0.031 | -0.039 | -0.036 | 0.036 |
| 109.0 | A | -0.0290 -0.0604 0.1565 | 0.002 | 0.010 | 0.070 | -0.027 | -0.013 | 0.005 | 0.028 |
| 110.4 | A | 0.0947 0.2370 0.0347 | 0.025 | 0.157 | 0.003 | 0.023 | 0.009 | 0.063 | 0.062 |
| 111.3 | A | -0.0129 -0.0034 0.1388 | 0.000 | 0.000 | 0.053 | -0.001 | -0.005 | 0.000 | 0.018 |
| 111.4 | A | -0.0935 0.0000 -0.0852 | 0.024 | 0.000 | 0.020 | 0.000 | 0.022 | 0.000 | 0.015 |
| 112.1 | A | 0.0549 -0.0628 0.0210 | 0.008 | 0.011 | 0.001 | -0.004 | 0.003 | -0.009 | 0.007 |
| 112.4 | A | 0.0250 0.0732 -0.2201 | 0.002 | 0.014 | 0.131 | -0.044 | -0.015 | 0.005 | 0.049 |
| 112.8 | A | -0.0461 -0.0483 -0.1598 | 0.006 | 0.006 | 0.068 | 0.021 | 0.020 | 0.006 | 0.027 |
| 113.2 | A | 0.4526 -0.0455 0.1564 | 0.545 | 0.006 | 0.065 | -0.019 | 0.188 | -0.055 | 0.205 |
| 113.7 | A | 0.1034 -0.1136 0.2297 | 0.028 | 0.034 | 0.139 | -0.069 | 0.063 | -0.031 | 0.067 |
| 114.2 | A | 0.0955 0.0499 0.1526 | 0.024 | 0.007 | 0.061 | 0.020 | 0.038 | 0.012 | 0.030 |
| 116.3 | A | -0.1090 -0.0809 -0.0337 | 0.030 | 0.017 | 0.003 | 0.007 | 0.009 | 0.022 | 0.016 |
| 116.9 | A | -0.1923 -0.0164 -0.2263 | 0.092 | 0.001 | 0.128 | 0.009 | 0.109 | 0.008 | 0.074 |
| 117.9 | A | -0.1663 -0.0898 -0.0782 | 0.068 | 0.020 | 0.015 | 0.017 | 0.032 | 0.037 | 0.034 |
| 118.8 | A | -0.7693 -0.0004 0.2527 | 1.429 | 0.000 | 0.154 | 0.000 | -0.469 | 0.001 | 0.528 |
| 119.2 | A | -0.5573 -0.7376 -0.0844 | 0.746 | 1.306 | 0.017 | 0.149 | 0.113 | 0.987 | 0.689 |
| 119.5 | A | 0.4715 -0.8195 -0.1151 | 0.531 | 1.605 | 0.032 | 0.225 | -0.130 | -0.923 | 0.722 |
| 119.7 | A | 0.2343 -0.1427 0.1660 | 0.131 | 0.049 | 0.066 | -0.056 | 0.093 | -0.080 | 0.082 |
| 119.9 | A | 0.1682 0.3278 -0.0617 | 0.067 | 0.255 | 0.009 | -0.048 | -0.025 | 0.131 | 0.110 |
| 120.7 | A | 0.1045 0.0841 -0.3085 | 0.026 | 0.017 | 0.223 | -0.061 | -0.075 | 0.021 | 0.088 |
| 121.3 | A | 0.0345 0.0409 -0.2146 | 0.003 | 0.004 | 0.107 | -0.020 | -0.017 | 0.003 | 0.038 |
| 121.4 | A | 0.0432 -0.0236 -0.1890 | 0.004 | 0.001 | 0.083 | 0.010 | -0.019 | -0.002 | 0.029 |
| 122.4 | A | 0.2871 -0.1858 0.2568 | 0.188 | 0.079 | 0.150 | -0.109 | 0.168 | -0.121 | 0.139 |
| 123.3 | A | -0.1987 -0.0219 -0.1591 | 0.089 | 0.001 | 0.057 | 0.008 | 0.071 | 0.010 | 0.049 |
| 124.4 | A | -0.0131 0.0534 -0.0760 | 0.000 | 0.006 | 0.013 | -0.009 | 0.002 | -0.002 | 0.006 |
| 124.8 | A | -0.1043 0.1348 0.2460 | 0.024 | 0.040 | 0.132 | 0.073 | -0.056 | -0.031 | 0.065 |
| 125.2 | A | -0.1248 0.0796 0.2315 | 0.034 | 0.014 | 0.116 | 0.040 | -0.063 | -0.022 | 0.055 |
| 126.4 | A | -0.0539 -0.0099 -0.2625 | 0.006 | 0.000 | 0.147 | 0.006 | 0.030 | 0.001 | 0.051 |
| 126.5 | A | -0.2738 0.0769 0.1129 | 0.160 | 0.013 | 0.027 | 0.018 | -0.066 | -0.045 | 0.066 |
| 127.3 | A | 0.1031 0.1752 -0.0834 | 0.022 | 0.065 | 0.015 | -0.031 | -0.018 | 0.038 | 0.034 |
| 128.2 | A | 0.1146 0.1540 -0.0436 | 0.027 | 0.049 | 0.004 | -0.014 | -0.010 | 0.037 | 0.027 |
| 128.7 | A | 0.1266 -0.0206 0.2764 | 0.033 | 0.001 | 0.157 | -0.012 | 0.072 | -0.005 | 0.064 |
| 129.8 | A | 0.0634 -0.0484 0.0217 | 0.008 | 0.005 | 0.001 | -0.002 | 0.003 | -0.006 | 0.005 |
| 130.4 | A | -0.0518 -0.0396 -0.0743 | 0.005 | 0.003 | 0.011 | 0.006 | 0.008 | 0.004 | 0.007 |
| 131.9 | A | 0.1153 0.2373 -0.1346 | 0.026 | 0.110 | 0.035 | -0.063 | -0.030 | 0.054 | 0.057 |
| 132.8 | A | -0.2368 0.2698 0.2825 | 0.108 | 0.141 | 0.154 | 0.147 | -0.129 | -0.124 | 0.135 |
| 133.4 | A | -0.0509 0.0666 -0.1182 | 0.005 | 0.009 | 0.027 | -0.015 | 0.012 | -0.006 | 0.013 |
| 134.4 | A | 0.0478 0.1936 -0.1790 | 0.004 | 0.071 | 0.060 | -0.065 | -0.016 | 0.017 | 0.045 |
| 136.4 | A | 0.1900 -0.2855 0.2159 | 0.066 | 0.149 | 0.085 | -0.113 | 0.075 | -0.099 | 0.100 |
| 136.7 | A | 0.4777 0.0774 -0.0442 | 0.416 | 0.011 | 0.004 | -0.006 | -0.038 | 0.067 | 0.144 |
| 137.1 | A | -0.0372 -0.2834 0.0115 | 0.003 | 0.146 | 0.000 | -0.006 | -0.001 | 0.019 | 0.049 |
| 139.3 | A | -0.2132 -0.0044 0.0580 | 0.080 | 0.000 | 0.006 | 0.000 | -0.022 | 0.002 | 0.029 |
| 140.4 | A | -0.1097 -0.0146 0.0500 | 0.021 | 0.000 | 0.004 | -0.001 | -0.009 | 0.003 | 0.008 |
| 141.4 | A | 0.0193 0.0097 -0.0199 | 0.001 | 0.000 | 0.001 | 0.000 | -0.001 | 0.000 | 0.000 |
| 143.3 | A | -0.1438 -0.1659 0.2692 | 0.034 | 0.046 | 0.120 | -0.074 | -0.064 | 0.040 | 0.067 |
| 146.6 | A | 0.0641 -0.0187 0.0332 | 0.007 | 0.001 | 0.002 | -0.001 | 0.003 | -0.002 | 0.003 |
| 147.4 | A | -0.2949 0.3074 -0.0902 | 0.137 | 0.148 | 0.013 | -0.044 | 0.042 | -0.142 | 0.099 |
| 150.0 | A | -0.1485 -0.3468 -0.0888 | 0.033 | 0.182 | 0.012 | 0.047 | 0.020 | 0.078 | 0.076 |
| 151.6 | A | -0.0636 0.0475 0.1366 | 0.006 | 0.003 | 0.028 | 0.010 | -0.013 | -0.004 | 0.012 |
| 156.0 | A | 0.5624 0.2016 -0.1574 | 0.443 | 0.057 | 0.035 | -0.044 | -0.124 | 0.159 | 0.178 |
| 161.8 | A | -0.1781 -0.0601 -0.2510 | 0.041 | 0.005 | 0.082 | 0.020 | 0.058 | 0.014 | 0.043 |
| 172.6 | A | 0.1172 -0.3372 0.0288 | 0.016 | 0.130 | 0.001 | -0.011 | 0.004 | -0.045 | 0.049 |
| 176.1 | A | -0.0840 0.4335 0.0535 | 0.008 | 0.207 | 0.003 | 0.026 | -0.005 | -0.040 | 0.072 |
| 181.8 | A | 0.1045 0.0740 0.0298 | 0.011 | 0.006 | 0.001 | 0.002 | 0.003 | 0.008 | 0.006 |
| 188.1 | A | -0.0580 -0.2475 0.0200 | 0.003 | 0.059 | 0.000 | -0.005 | -0.001 | 0.014 | 0.021 |
| 194.7 | A | 0.1918 0.2726 -0.0282 | 0.033 | 0.067 | 0.001 | -0.007 | -0.005 | 0.047 | 0.034 |
| 204.1 | A | 0.1447 -0.1399 -0.0559 | 0.017 | 0.016 | 0.003 | 0.006 | -0.007 | -0.017 | 0.012 |
| 205.5 | A | 0.0947 0.1043 -0.0775 | 0.007 | 0.009 | 0.005 | -0.007 | -0.006 | 0.008 | 0.007 |
| 216.5 | A | -0.0069 0.1202 -0.0156 | 0.000 | 0.011 | 0.000 | -0.001 | 0.000 | -0.001 | 0.004 |
| 225.1 | A | 0.0733 -0.0025 -0.0429 | 0.004 | 0.000 | 0.001 | 0.000 | -0.002 | 0.000 | 0.002 |
| 234.5 | A | -0.0555 0.0554 0.0810 | 0.002 | 0.002 | 0.004 | 0.003 | -0.003 | -0.002 | 0.003 |
| 240.6 | A | -0.0961 0.0932 -0.0440 | 0.005 | 0.005 | 0.001 | -0.002 | 0.002 | -0.005 | 0.004 |
| 252.5 | A | 0.1494 -0.2259 -0.0178 | 0.012 | 0.027 | 0.000 | 0.002 | -0.001 | -0.018 | 0.013 |
| 263.9 | A | 0.0167 0.0876 -0.2574 | 0.000 | 0.004 | 0.032 | -0.011 | -0.002 | 0.001 | 0.012 |
| 272.8 | A | -0.2813 0.0573 0.0706 | 0.036 | 0.002 | 0.002 | 0.002 | -0.009 | -0.007 | 0.013 |
| 276.7 | A | -0.1373 0.1123 -0.0629 | 0.008 | 0.006 | 0.002 | -0.003 | 0.004 | -0.007 | 0.005 |
| 298.0 | A | -0.0153 -0.0576 -0.0267 | 0.000 | 0.001 | 0.000 | 0.001 | 0.000 | 0.000 | 0.001 |
| 306.0 | A | 0.0311 0.1972 -0.1522 | 0.000 | 0.014 | 0.008 | -0.011 | -0.002 | 0.002 | 0.008 |
| 320.6 | A | -0.2226 -0.2180 -0.1829 | 0.016 | 0.016 | 0.011 | 0.013 | 0.014 | 0.016 | 0.014 |
| 331.9 | A | 0.5366 0.2007 -0.1369 | 0.089 | 0.012 | 0.006 | -0.009 | -0.023 | 0.033 | 0.036 |
| 337.8 | A | -0.1590 0.5759 0.0670 | 0.008 | 0.099 | 0.001 | 0.012 | -0.003 | -0.027 | 0.036 |
| 351.8 | A | -0.4467 0.0880 -0.0589 | 0.055 | 0.002 | 0.001 | -0.001 | 0.007 | -0.011 | 0.019 |
| 372.2 | A | 0.1376 -0.0558 -0.0680 | 0.005 | 0.001 | 0.001 | 0.001 | -0.002 | -0.002 | 0.002 |
| 386.0 | A | -0.1874 -0.1640 -0.1963 | 0.008 | 0.006 | 0.009 | 0.007 | 0.008 | 0.007 | 0.008 |
| 401.1 | A | 0.2064 0.2586 0.5551 | 0.009 | 0.014 | 0.065 | 0.030 | 0.024 | 0.011 | 0.029 |
| 421.3 | A | 0.2966 0.0423 -0.1175 | 0.017 | 0.000 | 0.003 | -0.001 | -0.007 | 0.002 | 0.007 |
| 435.9 | A | 0.0504 0.0476 -0.1839 | 0.000 | 0.000 | 0.006 | -0.002 | -0.002 | 0.000 | 0.002 |
| 642.7 | A | 0.5149 0.5851 0.2411 | 0.022 | 0.028 | 0.005 | 0.012 | 0.010 | 0.025 | 0.018 |
| 658.4 | A | 0.7796 -1.0544 -0.1729 | 0.048 | 0.087 | 0.002 | 0.014 | -0.011 | -0.065 | 0.046 |
| 686.6 | A | -1.5797 0.3298 -0.0566 | 0.180 | 0.008 | 0.000 | -0.001 | 0.006 | -0.038 | 0.063 |
| 691.3 | A | -0.1811 1.3124 -0.2873 | 0.002 | 0.123 | 0.006 | -0.027 | 0.004 | -0.017 | 0.044 |
| 707.6 | A | 0.7540 0.0146 -0.2423 | 0.039 | 0.000 | 0.004 | 0.000 | -0.012 | 0.001 | 0.014 |
| 719.8 | A | 1.1807 1.6598 -0.8417 | 0.092 | 0.181 | 0.047 | -0.092 | -0.065 | 0.129 | 0.107 |
| 775.9 | A | 0.3101 0.3053 1.2155 | 0.005 | 0.005 | 0.084 | 0.021 | 0.021 | 0.005 | 0.031 |
| 785.9 | A | 0.0255 -0.0859 -0.7875 | 0.000 | 0.000 | 0.034 | 0.004 | -0.001 | 0.000 | 0.012 |

With ε∞, the static permittivity is:

```
12.260   0.291  -0.234
 0.291  12.825  -0.253
-0.234  -0.253  14.356
```

Its principal values are 12.13, 12.88 and 14.43, with a mean of 13.15, of which the lattice gives 61%. It is the value at fixed cell shape, harmonic and at 0 K.

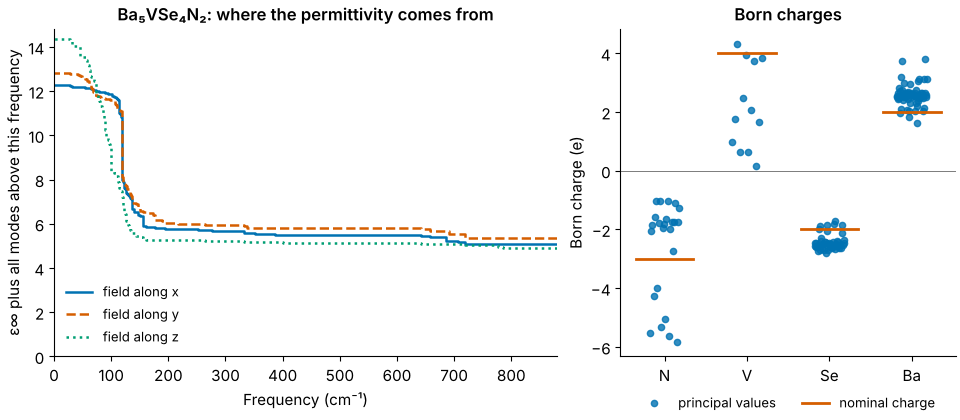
Left: the diagonal entries of the permittivity of polymorph S8 of Ba5VSe4N2, as ε∞ plus what each real polar mode adds, summed from the highest mode down, so that they reach the static values at zero frequency. Right: the three principal values of the Born charge of each site, by element.

### Longitudinal modes

A long longitudinal wave of polarisation carries its own field, which stiffens it. For a wave along the unit vector q, the dynamical matrix gains 4π(e²/4πε₀) (q·p)(q·p)′/(V q·ε∞·q) between any two polar modes. The table has the polar modes' frequencies in cm⁻¹, in order, without that field and for waves along each axis. A row needn't be one mode throughout, since the field mixes them.

| No field | q along x | q along y | q along z |
| --- | --- | --- | --- |
| 28.1 | 28.1 | 28.1 | 28.1 |
| 31.1 | 31.2 | 31.1 | 31.2 |
| 31.8 | 31.8 | 31.8 | 31.9 |
| 32.0 | 32.0 | 32.0 | 32.1 |
| 42.6 | 42.6 | 42.7 | 42.6 |
| 45.5 | 45.5 | 45.5 | 45.8 |
| 46.0 | 46.1 | 46.1 | 46.3 |
| 49.4 | 49.4 | 49.4 | 49.4 |
| 49.8 | 49.8 | 49.8 | 49.8 |
| 52.5 | 52.5 | 52.5 | 52.5 |
| 53.5 | 53.5 | 53.6 | 53.5 |
| 55.7 | 55.7 | 55.7 | 55.9 |
| 57.0 | 57.1 | 57.1 | 57.2 |
| 58.3 | 58.3 | 58.4 | 58.4 |
| 60.4 | 60.4 | 60.7 | 60.7 |
| 61.5 | 61.5 | 61.5 | 61.5 |
| 62.9 | 62.9 | 62.9 | 63.3 |
| 64.0 | 64.1 | 64.4 | 64.1 |
| 64.7 | 64.7 | 64.7 | 64.8 |
| 66.1 | 66.1 | 66.2 | 66.1 |
| 68.1 | 68.1 | 68.2 | 68.1 |
| 68.6 | 68.6 | 68.8 | 68.8 |
| 70.1 | 70.1 | 70.2 | 70.1 |
| 70.8 | 70.9 | 71.1 | 70.9 |
| 72.8 | 72.8 | 72.8 | 72.8 |
| 73.5 | 73.6 | 73.5 | 73.7 |
| 73.8 | 73.8 | 73.9 | 74.7 |
| 75.9 | 75.9 | 75.9 | 75.9 |
| 76.3 | 76.3 | 76.3 | 76.3 |
| 76.5 | 76.5 | 76.5 | 76.5 |
| 77.2 | 77.2 | 77.2 | 77.3 |
| 77.3 | 77.3 | 77.3 | 77.7 |
| 78.5 | 78.5 | 78.5 | 78.6 |
| 79.2 | 79.2 | 79.2 | 79.2 |
| 79.6 | 79.7 | 79.7 | 79.7 |
| 80.5 | 80.5 | 80.5 | 80.7 |
| 80.9 | 80.9 | 80.9 | 81.1 |
| 81.5 | 81.5 | 81.7 | 81.6 |
| 82.6 | 82.6 | 82.6 | 82.6 |
| 84.4 | 84.4 | 84.4 | 84.5 |
| 84.6 | 84.6 | 84.6 | 84.6 |
| 86.3 | 86.3 | 86.3 | 86.7 |
| 88.0 | 88.0 | 88.0 | 88.3 |
| 89.1 | 89.2 | 89.2 | 89.6 |
| 89.9 | 90.0 | 89.9 | 90.0 |
| 90.2 | 90.2 | 90.3 | 91.6 |
| 94.0 | 94.0 | 94.0 | 94.4 |
| 96.0 | 96.0 | 96.0 | 96.3 |
| 97.4 | 97.4 | 97.4 | 97.8 |
| 99.4 | 99.5 | 99.5 | 101.1 |
| 101.1 | 101.3 | 101.1 | 103.6 |
| 103.8 | 103.8 | 103.8 | 103.9 |
| 104.4 | 104.5 | 104.4 | 104.5 |
| 105.7 | 105.7 | 105.7 | 106.4 |
| 106.5 | 106.5 | 106.8 | 106.5 |
| 107.8 | 107.9 | 107.8 | 107.9 |
| 108.6 | 108.6 | 108.6 | 108.6 |
| 109.0 | 109.0 | 109.0 | 109.4 |
| 110.4 | 110.4 | 110.7 | 110.4 |
| 111.3 | 111.3 | 111.3 | 111.4 |
| 111.4 | 111.5 | 111.4 | 111.5 |
| 112.1 | 112.1 | 112.2 | 112.1 |
| 112.4 | 112.4 | 112.4 | 112.5 |
| 112.8 | 112.8 | 112.8 | 112.9 |
| 113.2 | 113.6 | 113.2 | 113.4 |
| 113.7 | 113.9 | 113.7 | 114.0 |
| 114.2 | 114.2 | 114.2 | 115.1 |
| 116.3 | 116.3 | 116.3 | 116.3 |
| 116.9 | 117.0 | 116.9 | 117.3 |
| 117.9 | 117.9 | 117.9 | 117.9 |
| 118.8 | 119.0 | 118.8 | 119.1 |
| 119.2 | 119.4 | 119.3 | 119.2 |
| 119.5 | 119.6 | 119.6 | 119.5 |
| 119.7 | 119.9 | 119.9 | 119.8 |
| 119.9 | 120.7 | 120.7 | 120.0 |
| 120.7 | 121.3 | 121.3 | 121.1 |
| 121.3 | 121.4 | 121.4 | 121.4 |
| 121.4 | 122.1 | 122.3 | 122.0 |
| 122.4 | 123.2 | 123.3 | 123.1 |
| 123.3 | 124.4 | 124.4 | 123.9 |
| 124.4 | 124.7 | 124.7 | 124.5 |
| 124.8 | 125.2 | 125.2 | 125.1 |
| 125.2 | 126.0 | 126.3 | 125.9 |
| 126.4 | 126.4 | 126.4 | 126.5 |
| 126.5 | 127.3 | 127.0 | 127.3 |
| 127.3 | 128.1 | 128.0 | 128.0 |
| 128.2 | 128.6 | 128.7 | 128.2 |
| 128.7 | 129.7 | 129.7 | 129.8 |
| 129.8 | 130.4 | 130.3 | 130.4 |
| 130.4 | 131.3 | 130.6 | 131.3 |
| 131.9 | 132.1 | 132.3 | 132.1 |
| 132.8 | 133.3 | 133.3 | 133.3 |
| 133.4 | 134.1 | 134.0 | 134.1 |
| 134.4 | 134.5 | 135.3 | 135.9 |
| 136.4 | 136.4 | 136.7 | 136.7 |
| 136.7 | 137.1 | 136.9 | 137.1 |
| 137.1 | 139.0 | 139.3 | 139.3 |
| 139.3 | 140.4 | 140.4 | 140.4 |
| 140.4 | 141.4 | 141.4 | 141.4 |
| 141.4 | 142.9 | 142.4 | 141.9 |
| 143.3 | 145.4 | 144.8 | 146.5 |
| 146.6 | 146.6 | 146.6 | 147.2 |
| 147.4 | 149.5 | 148.7 | 149.6 |
| 150.0 | 151.3 | 151.5 | 151.0 |
| 151.6 | 152.0 | 154.9 | 154.9 |
| 156.0 | 161.4 | 161.1 | 159.3 |
| 161.8 | 171.9 | 162.6 | 172.3 |
| 172.6 | 175.7 | 173.8 | 174.2 |
| 176.1 | 180.0 | 181.5 | 177.0 |
| 181.8 | 184.2 | 183.8 | 181.9 |
| 188.1 | 188.4 | 190.7 | 188.1 |
| 194.7 | 196.6 | 198.9 | 194.8 |
| 204.1 | 204.7 | 204.8 | 204.2 |
| 205.5 | 206.2 | 206.5 | 205.8 |
| 216.5 | 216.5 | 217.0 | 216.5 |
| 225.1 | 225.3 | 225.1 | 225.2 |
| 234.5 | 234.5 | 234.5 | 234.6 |
| 240.6 | 240.7 | 240.7 | 240.6 |
| 252.5 | 252.9 | 253.4 | 252.5 |
| 263.9 | 263.9 | 264.0 | 264.9 |
| 272.8 | 273.8 | 272.8 | 272.9 |
| 276.7 | 277.1 | 276.9 | 276.8 |
| 298.0 | 298.1 | 298.1 | 298.1 |
| 306.0 | 306.0 | 306.4 | 306.3 |
| 320.6 | 321.0 | 321.0 | 321.0 |
| 331.9 | 334.6 | 332.1 | 332.1 |
| 337.8 | 338.3 | 341.5 | 337.9 |
| 351.8 | 354.2 | 351.9 | 351.8 |
| 372.2 | 372.4 | 372.2 | 372.3 |
| 386.0 | 386.3 | 386.2 | 386.3 |
| 401.1 | 401.5 | 401.7 | 404.0 |
| 421.3 | 422.1 | 421.3 | 421.4 |
| 435.9 | 435.9 | 435.9 | 436.2 |
| 642.7 | 643.6 | 643.7 | 643.0 |
| 658.4 | 660.5 | 662.3 | 658.6 |
| 686.6 | 691.2 | 686.8 | 686.6 |
| 691.3 | 695.8 | 697.4 | 691.7 |
| 707.6 | 710.2 | 707.6 | 707.9 |
| 719.8 | 731.9 | 736.8 | 722.9 |
| 775.9 | 776.5 | 776.5 | 780.5 |
| 785.9 | 785.9 | 785.9 | 791.4 |

The Lyddane–Sachs–Teller relation checks the bookkeeping: the product of the squared frequencies with the field, over that without it, has to equal ε(0)/ε∞ along q. Along x the product is 2.406, and 12.260/5.095 = 2.406. Along y the product is 2.393, and 12.825/5.359 = 2.393. Along z the product is 2.913, and 14.356/4.928 = 2.913.

Over all directions the highest polar vibration reaches 791 cm⁻¹, against 786 without the field.

### Error bars

The response was calculated again on the same structure on a mesh of 2×2×1, to see how much rests on the k-points. That run printed:

```
  ε∞ (high-frequency dielectric tensor):
        5.033696     0.011232    -0.032119
        0.011234     5.302105    -0.040974
       -0.032116    -0.040979     4.813530
  Born effective charges Z* (e; rows j = field, columns β = displacement):
    site 0:
        -2.47356   -0.73662    1.24835
        -1.09479   -3.26600    1.92582
         0.75027    0.92852   -3.66901
    site 1:
        -3.75591    0.47323    0.75083
         1.38727   -1.95118   -0.59575
         0.35373   -0.09327   -1.19083
    site 2:
        -1.76937    0.03437    0.05509
         0.04494   -4.01197   -0.05209
         0.01257    0.13788   -1.05363
    site 3:
        -3.03485    1.03492    1.73347
         0.90787   -2.80638   -1.44692
         0.85470   -0.78160   -3.22549
    site 4:
        -4.26915   -0.98242    0.10064
        -1.93530   -2.34051   -0.19511
         0.51718    0.05273   -1.14540
    site 5:
        -2.71157    0.59869   -1.40593
         1.20177   -3.10010    2.06044
        -0.91112    0.98792   -3.54480
    site 6:
        -1.78811    0.00261   -0.05122
        -0.37233   -2.63502    0.31785
         0.16698    0.23376   -1.14238
    site 7:
        -3.67525   -2.08220   -0.83161
        -1.90856   -3.48880   -1.12764
        -0.29609   -0.55964   -1.67388
    site 8:
         1.49290    0.45323   -0.71873
         0.68200    3.56748   -1.14048
        -0.76314   -0.92010    2.02415
    site 9:
         3.39095    0.14355   -1.06113
         0.28978    1.76195    0.93050
        -1.00827    0.88448    1.89868
    site 10:
         1.76030   -0.02124    0.93182
         0.07305    2.61190   -1.39579
         0.82587   -1.01010    2.09410
    site 11:
         3.42304    1.13052   -0.08463
         0.71478    1.55993    0.87230
         0.21311    0.68633    0.71896
    site 12:
        -2.48111    0.01938    0.01108
         0.01084   -2.53358    0.08886
        -0.02075    0.02174   -2.51898
    site 13:
        -2.61122   -0.01021   -0.01152
        -0.00892   -2.59524    0.02726
         0.00947    0.00450   -2.53885
    site 14:
        -2.28387   -0.05976   -0.48852
         0.14312   -1.95935    0.33768
        -0.26374   -0.07002   -2.37444
    site 15:
        -2.36498   -0.06352   -0.06490
        -0.07874   -2.42829   -0.08601
        -0.14874   -0.10118   -2.59663
    site 16:
        -2.53560   -0.00231    0.06581
        -0.00315   -2.49392    0.05075
         0.03537   -0.01436   -2.60342
    site 17:
        -2.42231   -0.00260   -0.01205
        -0.00692   -2.43398    0.03608
         0.01422   -0.01460   -2.69758
    site 18:
        -2.37560   -0.21347   -0.54806
        -0.16415   -2.15220   -0.32847
        -0.19729   -0.18580   -2.18344
    site 19:
        -2.57611    0.03029    0.11506
         0.04333   -2.49928   -0.03987
         0.09723   -0.08369   -2.58009
    site 20:
        -2.60044    0.01791    0.00538
         0.02178   -2.55212    0.05876
         0.00272    0.01426   -2.52191
    site 21:
        -2.57835    0.00215    0.05404
        -0.00093   -2.61634    0.04090
        -0.01297    0.01095   -2.57592
    site 22:
        -1.74661    0.00694    0.22541
        -0.07914   -1.79653    0.21105
         0.08186   -0.12299   -2.42044
    site 23:
        -2.53909   -0.02992    0.01344
        -0.02659   -2.43275    0.07928
         0.08721    0.11549   -2.59718
    site 24:
        -2.47629   -0.02335    0.08798
        -0.02400   -2.54303   -0.01375
         0.01299   -0.02699   -2.50902
    site 25:
        -2.53218   -0.00080    0.05610
         0.00661   -2.53796    0.00303
        -0.00858   -0.01495   -2.62952
    site 26:
        -1.96836   -0.00224    0.34460
        -0.09466   -2.29412   -0.40689
        -0.06405   -0.22664   -2.33089
    site 27:
        -2.38843    0.06099   -0.00612
         0.03010   -2.45199    0.03093
         0.03073    0.06605   -2.51352
    site 28:
         2.53531   -0.02845   -0.00660
        -0.02582    2.53803   -0.02177
        -0.00655   -0.01365    2.65018
    site 29:
         2.45916    0.00763   -0.08500
         0.01412    2.46859   -0.03397
         0.01648    0.03190    2.82441
    site 30:
         3.10987    0.12414   -0.28888
         0.12014    2.68378   -0.40261
        -0.04098   -0.13269    2.09441
    site 31:
         3.71884    0.01829    0.06353
        -0.33618    2.70566    0.37348
         0.12244    0.03981    2.18016
    site 32:
         2.45770    0.07017    0.17989
         0.06003    2.56150   -0.15427
        -0.12871    0.12780    2.96143
    site 33:
         2.54103    0.02849   -0.06722
         0.02852    2.55802   -0.01262
         0.00820   -0.01112    2.61923
    site 34:
         2.50609   -0.00267   -0.06597
        -0.00533    2.56072    0.03961
         0.05406   -0.02305    2.65032
    site 35:
         2.20806   -0.10934   -0.11370
        -0.03232    2.65791   -0.18551
        -0.20932   -0.03316    2.37307
    site 36:
         1.84562   -0.03829    0.17273
         0.25627    2.86482    0.34588
        -0.08524    0.10687    2.07301
    site 37:
         2.62114   -0.03881    0.09739
         0.00080    2.65922    0.01410
        -0.03262   -0.00384    2.29027
    site 38:
         2.54242   -0.02717   -0.01367
        -0.03118    2.55993   -0.05582
         0.01305    0.01374    2.61988
    site 39:
         2.57560    0.01775    0.08314
         0.00872    2.57839   -0.05385
        -0.04702    0.04140    2.66312
    site 40:
         2.19549    0.08370    0.10996
         0.01955    2.66655   -0.26580
         0.13157   -0.16859    2.26334
    site 41:
         1.66641    0.00554   -0.19045
        -0.16730    3.05649    0.15768
        -0.07623   -0.02415    2.15991
    site 42:
         2.48508   -0.06237   -0.22916
        -0.02032    2.41089   -0.14296
         0.06590    0.20272    3.08824
    site 43:
         2.54818    0.03026   -0.02375
         0.03106    2.55301   -0.03301
        -0.01088    0.01657    2.63490
    site 44:
         2.62146   -0.02049    0.08581
        -0.01112    2.58893    0.02627
        -0.01552   -0.02690    2.53387
    site 45:
         3.00881   -0.07238   -0.42189
        -0.04793    2.48947   -0.02930
        -0.25726    0.06226    2.16990
    site 46:
         3.70369    0.15977    0.41662
         0.36329    2.70023    0.03751
        -0.00532   -0.00610    2.14707
    site 47:
         2.54116    0.07610   -0.21749
         0.01593    2.55725    0.15426
         0.13249   -0.11847    3.10463
  Z* charge neutrality: 2.363e-4 e pre-enforcement
```

Its mean ε∞ is 5.0498, and its Born charges differ from the first run's by at most 0.023 e. Our DFT code warns that this run's mesh is coarse for a field.

The mean of ε∞ is 5.13 ± 0.08. Worked out again, it changes by 0.077 with the field's response from the other k-mesh.

The mean static permittivity is 13.15 ± 0.08. Worked out again, it changes by 0.032 with every frequency raised by 0.10%, as the tests moved the first frozen mode, with its noise added in quadrature; by 0.064 with the field's response from the other k-mesh. In quadrature those give 0.071.

The error bars are numerical, and rounded up. They leave out the functional's own error, which is usually the larger, and all effects of temperature.

```
Our DFT code, HSE06 with spin, ε∞ and the Born charges: 48 atoms (P1 at rest), 2×2×1 k-points, 500 eV, 10.7 min on one NVIDIA H100 GPU
Our DFT code, HSE06 with spin, ε∞ and the Born charges on the finer mesh: 48 atoms (P1 at rest), 3×3×2 k-points, 500 eV, 36.4 min on one NVIDIA H100 GPU
```

### Limits

The static value is harmonic, at 0 K and fixed cell shape, and leaves out any conduction by ions or electrons.

## Infrared spectrum and reflectivity: polymorph S8 of Ba5VSe4N2

### The lines

A vibration absorbs infrared light if it moves charge. Its dipole p is the sum over the atoms of the Born charge times the mass-weighted eigenvector over the root of the mass. The modes are from r²SCAN+rVV10 with a Hubbard U of 4.9 eV on V and the Born charges from HSE06, both in our DFT code. A line's strength, averaged over directions, is 974.88 |p|² in km/mol of cells, with p in e/√amu. For the strongest, at 720 cm⁻¹ (A), that is 974.88 × 4.85726 = 4735.2 km/mol, or 1183.8 for each of the cell's 4 formula units.

The log of the vibrations tells of the spins and the U.

| cm⁻¹ | µm | Symmetry | Strength (km/mol per formula unit) | Share of all (%) | Share along x, y, z (%) | Kinetic energy and motion |
| --- | --- | --- | --- | --- | --- | --- |
| 28.1 | 356.5 | A | 0.599 | 0.0 | 28 30 42 | Ba 67%, Se 28% |
| 31.1 | 321.1 | A | 0.605 | 0.0 | 14 0 85 | Ba 66%, Se 24% |
| 31.8 | 314.4 | A | 0.824 | 0.0 | 4 11 85 | Ba 63%, Se 31% |
| 32.0 | 312.7 | A | 0.894 | 0.0 | 4 7 89 | Ba 61%, Se 33% |
| 42.6 | 234.6 | A | 0.416 | 0.0 | 1 94 5 | Ba 63%, Se 32% |
| 45.5 | 219.8 | A | 6.11 | 0.1 | 0 8 92 | Ba 63%, Se 32% |
| 46.0 | 217.3 | A | 1.87 | 0.0 | 33 18 49 | Ba 71%, Se 28% |
| 49.4 | 202.4 | A | 0.325 | 0.0 | 1 31 69 | Ba 64%, Se 35% |
| 49.8 | 200.8 | A | 0.636 | 0.0 | 1 64 35 | Ba 65%, Se 34% |
| 52.5 | 190.6 | A | 1.49 | 0.0 | 0 54 46 | Ba 67%, Se 30% |
| 53.5 | 186.8 | A | 1.36 | 0.0 | 3 95 2 | Ba 80%, Se 17% |
| 55.7 | 179.5 | A | 3.20 | 0.1 | 0 3 97 | Ba 78%, Se 19% |
| 57.0 | 175.3 | A | 4.45 | 0.1 | 7 17 75 | Ba 76%, Se 22% |
| 58.3 | 171.6 | A | 3.59 | 0.1 | 10 36 54 | Ba 76%, Se 22% |
| 60.4 | 165.4 | A | 7.37 | 0.1 | 0 41 59 | Ba 78%, Se 19% |
| 61.5 | 162.7 | A | 1.40 | 0.0 | 3 19 78 | Ba 75%, Se 22% |
| 62.9 | 159.1 | A | 7.73 | 0.1 | 0 8 92 | Ba 72%, Se 27% |
| 64.0 | 156.2 | A | 6.48 | 0.1 | 14 76 10 | Ba 77%, Se 21% |
| 64.7 | 154.6 | A | 1.05 | 0.0 | 6 14 80 | Ba 73%, Se 25% |
| 66.1 | 151.3 | A | 1.77 | 0.0 | 17 73 10 | Ba 62%, Se 37% |
| 68.1 | 146.9 | A | 2.56 | 0.0 | 3 79 18 | Ba 77%, Se 22% |
| 68.6 | 145.8 | A | 6.03 | 0.1 | 10 36 53 | Ba 77%, Se 16% |
| 70.1 | 142.7 | A | 1.88 | 0.0 | 0 100 0 | Ba 77%, Se 21% |
| 70.8 | 141.2 | A | 6.45 | 0.1 | 13 41 45 | Ba 82% |
| 72.8 | 137.4 | A | 1.57 | 0.0 | 0 11 89 | Ba 81%, Se 17% |
| 73.5 | 136.0 | A | 15.3 | 0.3 | 5 3 92 | Ba 79%, Se 16% |
| 73.8 | 135.5 | A | 10.1 | 0.2 | 0 9 90 | Ba 83%, Se 15% |
| 75.9 | 131.7 | A | 0.361 | 0.0 | 4 95 1 | Ba 81%, Se 18% |
| 76.3 | 131.1 | A | 0.297 | 0.0 | 89 4 7 | Ba 91% |
| 76.5 | 130.7 | A | 0.367 | 0.0 | 9 3 88 | Ba 93% |
| 77.2 | 129.5 | A | 9.51 | 0.2 | 3 0 97 | Ba 86% |
| 77.3 | 129.4 | A | 0.688 | 0.0 | 43 40 16 | Ba 91% |
| 78.5 | 127.5 | A | 2.10 | 0.0 | 5 16 79 | Ba 97% |
| 79.2 | 126.3 | A | 1.18 | 0.0 | 67 20 13 | Ba 82%, Se 16% |
| 79.6 | 125.6 | A | 2.49 | 0.0 | 22 38 41 | Ba 98% |
| 80.5 | 124.2 | A | 7.49 | 0.1 | 2 4 94 | Ba 84% |
| 80.9 | 123.6 | A | 1.96 | 0.0 | 17 0 83 | Ba 83% |
| 81.5 | 122.7 | A | 4.38 | 0.1 | 1 72 27 | Ba 80%, Se 17% |
| 82.6 | 121.0 | A | 0.453 | 0.0 | 5 34 61 | Ba 84% |
| 84.4 | 118.5 | A | 5.48 | 0.1 | 7 12 81 | Ba 86% |
| 84.6 | 118.3 | A | 0.374 | 0.0 | 78 22 0 | Ba 74%, Se 23% |
| 86.3 | 115.9 | A | 15.7 | 0.3 | 0 0 100 | Ba 67%, Se 32% |
| 88.0 | 113.6 | A | 15.7 | 0.3 | 0 0 100 | Ba 63%, Se 36% |
| 89.1 | 112.2 | A | 19.2 | 0.3 | 3 3 94 | Ba 73%, Se 25% |
| 89.9 | 111.2 | A | 5.55 | 0.1 | 27 4 70 | Ba 76%, Se 21% |
| 90.2 | 110.8 | A | 18.3 | 0.3 | 0 9 91 | Ba 57%, Se 41% |
| 94.0 | 106.4 | A | 13.7 | 0.2 | 11 3 87 | Ba 65%, Se 28% |
| 96.0 | 104.2 | A | 11.9 | 0.2 | 4 0 96 | Ba 51%, Se 41% |
| 97.4 | 102.6 | A | 14.4 | 0.2 | 0 2 98 | Ba 57%, Se 37% |
| 99.4 | 100.6 | A | 71.5 | 1.2 | 0 0 100 | Ba 61%, Se 32% |
| 101.1 | 98.9 | A | 6.73 | 0.1 | 91 0 9 | Ba 52%, Se 46% |
| 103.8 | 96.4 | A | 2.08 | 0.0 | 46 48 7 | Ba 75%, Se 22% |
| 104.4 | 95.8 | A | 1.98 | 0.0 | 66 25 8 | Se 69%, Ba 30% |
| 105.7 | 94.6 | A | 8.98 | 0.1 | 6 2 92 | Se 82%, Ba 17% |
| 106.5 | 93.9 | A | 15.1 | 0.2 | 8 92 0 | Se 70%, Ba 28% |
| 107.8 | 92.8 | A | 5.66 | 0.1 | 37 25 38 | Se 61%, Ba 37% |
| 108.6 | 92.1 | A | 9.10 | 0.1 | 42 27 31 | Se 80%, Ba 19% |
| 109.0 | 91.8 | A | 7.06 | 0.1 | 3 13 85 | Se 57%, Ba 40% |
| 110.4 | 90.6 | A | 16.2 | 0.3 | 14 85 2 | Se 62%, Ba 37% |
| 111.3 | 89.8 | A | 4.74 | 0.1 | 1 0 99 | Se 91% |
| 111.4 | 89.7 | A | 3.90 | 0.1 | 55 0 45 | Se 90% |
| 112.1 | 89.2 | A | 1.80 | 0.0 | 41 53 6 | Se 95% |
| 112.4 | 89.0 | A | 13.3 | 0.2 | 1 10 89 | Se 55%, Ba 43% |
| 112.8 | 88.7 | A | 7.31 | 0.1 | 7 8 85 | Se 92% |
| 113.2 | 88.3 | A | 56.4 | 0.9 | 89 1 11 | Ba 59%, Se 41% |
| 113.7 | 88.0 | A | 18.6 | 0.3 | 14 17 69 | Ba 49%, Se 49% |
| 114.2 | 87.6 | A | 8.51 | 0.1 | 26 7 67 | Ba 57%, Se 39% |
| 116.3 | 86.0 | A | 4.77 | 0.1 | 61 33 6 | Ba 56%, Se 38% |
| 116.9 | 85.5 | A | 21.6 | 0.4 | 42 0 58 | Ba 51%, Se 45% |
| 117.9 | 84.8 | A | 10.2 | 0.2 | 66 19 15 | Se 59%, Ba 38% |
| 118.8 | 84.1 | A | 160 | 2.6 | 90 0 10 | Se 63%, Ba 34% |
| 119.2 | 83.9 | A | 210 | 3.4 | 36 63 1 | Se 60%, Ba 37% |
| 119.5 | 83.7 | A | 221 | 3.6 | 25 74 1 | Se 61%, Ba 37% |
| 119.7 | 83.6 | A | 25.1 | 0.4 | 53 20 27 | Ba 54%, Se 44% |
| 119.9 | 83.4 | A | 34.0 | 0.6 | 20 77 3 | Se 56%, Ba 41% |
| 120.7 | 82.9 | A | 27.6 | 0.4 | 10 6 84 | Se 61%, Ba 38% |
| 121.3 | 82.4 | A | 11.9 | 0.2 | 2 3 94 | Se 62%, Ba 37% |
| 121.4 | 82.3 | A | 9.29 | 0.2 | 5 1 94 | Se 63%, Ba 37% |
| 122.4 | 81.7 | A | 44.6 | 0.7 | 45 19 36 | Se 53%, Ba 42% |
| 123.3 | 81.1 | A | 15.9 | 0.3 | 60 1 39 | Se 63%, Ba 27% |
| 124.4 | 80.4 | A | 2.14 | 0.0 | 2 32 66 | Se 56%, Ba 42% |
| 124.8 | 80.1 | A | 21.8 | 0.4 | 12 20 68 | Se 61%, Ba 37% |
| 125.2 | 79.8 | A | 18.4 | 0.3 | 21 8 71 | Se 58%, Ba 40% |
| 126.4 | 79.1 | A | 17.5 | 0.3 | 4 0 96 | Se 60%, Ba 38% |
| 126.5 | 79.0 | A | 22.8 | 0.4 | 80 6 14 | Se 58%, Ba 39% |
| 127.3 | 78.5 | A | 11.8 | 0.2 | 22 64 14 | Se 62%, Ba 37% |
| 128.2 | 78.0 | A | 9.44 | 0.2 | 34 61 5 | Se 55%, Ba 43% |
| 128.7 | 77.7 | A | 22.6 | 0.4 | 17 0 82 | Se 65%, Ba 33% |
| 129.8 | 77.1 | A | 1.67 | 0.0 | 59 34 7 | Ba 59%, Se 37% |
| 130.4 | 76.7 | A | 2.38 | 0.0 | 27 16 56 | Ba 50%, Se 46% |
| 131.9 | 75.8 | A | 21.4 | 0.3 | 15 64 21 | Se 54%, Ba 42% |
| 132.8 | 75.3 | A | 50.9 | 0.8 | 27 35 38 | Se 63%, Ba 33% |
| 133.4 | 75.0 | A | 5.12 | 0.1 | 12 21 67 | Se 56%, Ba 41% |
| 134.4 | 74.4 | A | 17.5 | 0.3 | 3 52 45 | Se 75%, Ba 21% |
| 136.4 | 73.3 | A | 40.0 | 0.7 | 22 50 28 | Se 66%, Ba 31% |
| 136.7 | 73.1 | A | 57.5 | 0.9 | 97 3 1 | Se 61%, Ba 34% |
| 137.1 | 72.9 | A | 19.9 | 0.3 | 2 98 0 | Se 73%, Ba 22% |
| 139.3 | 71.8 | A | 11.9 | 0.2 | 93 0 7 | Se 74%, Ba 23% |
| 140.4 | 71.2 | A | 3.59 | 0.1 | 82 1 17 | Se 71%, Ba 28% |
| 141.4 | 70.7 | A | 0.210 | 0.0 | 43 11 46 | Se 80%, Ba 17% |
| 143.3 | 69.8 | A | 29.4 | 0.5 | 17 23 60 | Se 68%, Ba 22% |
| 146.6 | 68.2 | A | 1.36 | 0.0 | 74 6 20 | Se 77%, Ba 22% |
| 147.4 | 67.9 | A | 46.2 | 0.8 | 46 50 4 | Se 31%, Ba 24%, V 23% |
| 150.0 | 66.7 | A | 36.6 | 0.6 | 15 80 5 | Se 27%, N 26%, Ba 24% |
| 151.6 | 66.0 | A | 6.09 | 0.1 | 16 9 75 | Se 64%, Ba 27% |
| 156.0 | 64.1 | A | 93.0 | 1.5 | 83 11 6 | Se 29%, Ba 26%, V 25% |
| 161.8 | 61.8 | A | 24.0 | 0.4 | 32 4 64 | Se 68%, Ba 25% |
| 172.6 | 58.0 | A | 31.3 | 0.5 | 11 89 1 | N 36%, V 33%, Se 19% |
| 176.1 | 56.8 | A | 48.2 | 0.8 | 4 95 1 | N 44%, V 23%, Se 17% |
| 181.8 | 55.0 | A | 4.21 | 0.1 | 63 32 5 | N 49%, Se 22%, V 21% |
| 188.1 | 53.2 | A | 15.8 | 0.3 | 5 94 1 | N 40%, V 39% |
| 194.7 | 51.4 | A | 27.3 | 0.4 | 33 66 1 | N 43%, V 34% |
| 204.1 | 49.0 | A | 10.6 | 0.2 | 48 45 7 | N 42%, V 36% |
| 205.5 | 48.7 | A | 6.30 | 0.1 | 35 42 23 | N 47%, V 35% |
| 216.5 | 46.2 | A | 3.59 | 0.1 | 0 98 2 | N 83% |
| 225.1 | 44.4 | A | 1.76 | 0.0 | 74 0 25 | N 60%, V 24% |
| 234.5 | 42.7 | A | 3.10 | 0.1 | 24 24 52 | N 65%, V 20% |
| 240.6 | 41.6 | A | 4.84 | 0.1 | 47 44 10 | N 54%, V 34% |
| 252.5 | 39.6 | A | 18.0 | 0.3 | 30 69 0 | N 65%, V 30% |
| 263.9 | 37.9 | A | 18.1 | 0.3 | 0 10 89 | N 74%, V 20% |
| 272.8 | 36.7 | A | 21.3 | 0.3 | 91 4 6 | N 66%, V 30% |
| 276.7 | 36.1 | A | 8.63 | 0.1 | 53 36 11 | N 72%, V 22% |
| 298.0 | 33.6 | A | 1.04 | 0.0 | 5 78 17 | N 74%, V 23% |
| 306.0 | 32.7 | A | 15.4 | 0.3 | 2 62 37 | V 53%, N 43% |
| 320.6 | 31.2 | A | 31.8 | 0.5 | 38 36 26 | N 67%, V 31% |
| 331.9 | 30.1 | A | 84.6 | 1.4 | 83 12 5 | N 57%, V 42% |
| 337.8 | 29.6 | A | 88.1 | 1.4 | 7 92 1 | N 70%, V 30% |
| 351.8 | 28.4 | A | 51.4 | 0.8 | 95 4 2 | N 70%, V 29% |
| 372.2 | 26.9 | A | 6.50 | 0.1 | 71 12 17 | V 56%, N 43% |
| 386.0 | 25.9 | A | 24.5 | 0.4 | 35 27 38 | N 84%, V 15% |
| 401.1 | 24.9 | A | 102 | 1.7 | 10 16 74 | N 78%, V 21% |
| 421.3 | 23.7 | A | 25.2 | 0.4 | 85 2 13 | N 59%, V 41% |
| 435.9 | 22.9 | A | 9.41 | 0.2 | 7 6 88 | V 55%, N 44% |
| 642.7 | 15.6 | A | 162 | 2.6 | 40 51 9 | N 86%; stretches V–N |
| 658.4 | 15.2 | A | 426 | 7.0 | 35 64 2 | N 86%; stretches V–N |
| 686.6 | 14.6 | A | 636 | 10.4 | 96 4 0 | N 79%, V 21%; stretches V–N |
| 691.3 | 14.5 | A | 448 | 7.3 | 2 94 4 | N 73%, V 27%; stretches V–N |
| 707.6 | 14.1 | A | 153 | 2.5 | 91 0 9 | N 77%, V 23%; stretches V–N |
| 719.8 | 13.9 | A | 1184 | 19.3 | 29 57 15 | N 82%, V 18%; stretches V–N |
| 775.9 | 12.9 | A | 406 | 6.6 | 6 6 89 | N 82%, V 18%; stretches V–N |
| 785.9 | 12.7 | A | 153 | 2.5 | 0 1 99 | N 86%; stretches V–N |

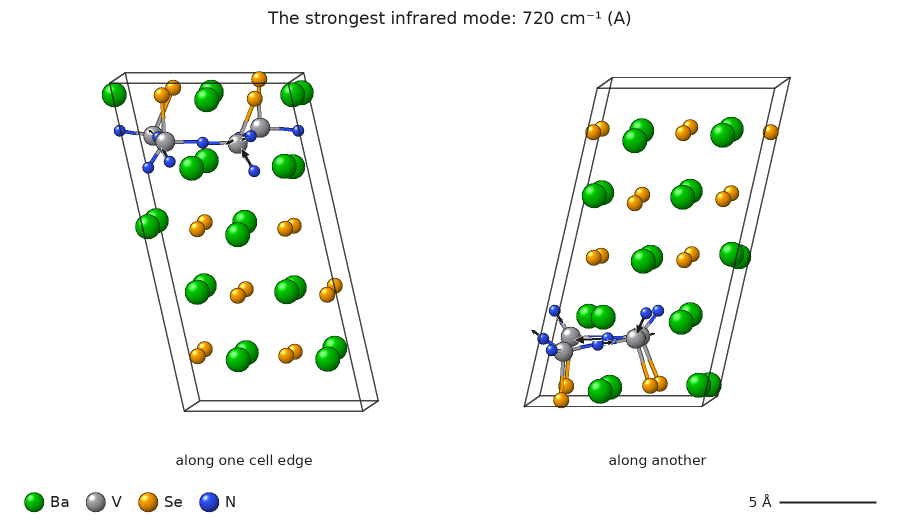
The strongest infrared mode of polymorph S8 of Ba5VSe4N2, at 720 cm⁻¹ (A). Its kinetic energy and motion: N 82%, V 18%; stretches V–N. The arrows give the atoms' displacements, much enlarged and seen along two edges of the cell. Those under 15% of the largest are left out.

### The spectrum

A line's oscillator tensor is S(αβ) = 4π(e²/4πε₀) p(α) p(β)/V, with e²/4πε₀ = 14.400 eV Å and V = 1443.34 Å³, times 521.47² to put it in cm⁻². With ε∞, from the permittivity's run, in the last row:

| cm⁻¹ | S xx | yy | zz | yz | xz | xy |
| --- | --- | --- | --- | --- | --- | --- |
| 28.1 | 24 | 25 | 35 | -30 | -29 | 24 |
| 31.1 | 12 | 0 | 72 | 3 | 30 | 1 |
| 31.8 | 5 | 13 | 98 | 35 | 22 | 8 |
| 32.0 | 4 | 9 | 111 | -32 | 22 | -6 |
| 42.6 | 1 | 55 | 3 | 13 | 1 | 6 |
| 45.5 | 0 | 71 | 783 | -236 | 19 | -6 |
| 46.0 | 87 | 47 | 127 | -77 | -105 | 64 |
| 49.4 | 0 | 14 | 31 | 21 | 3 | 2 |
| 49.8 | 1 | 57 | 31 | -42 | 5 | -7 |
| 52.5 | 1 | 112 | 96 | -103 | -8 | 9 |
| 53.5 | 6 | 180 | 4 | 28 | 5 | 34 |
| 55.7 | 0 | 14 | 434 | 77 | -10 | -2 |
| 57.0 | 46 | 107 | 469 | -224 | -148 | 70 |
| 58.3 | 50 | 182 | 271 | 222 | 116 | 95 |
| 60.4 | 0 | 419 | 612 | -506 | 5 | -4 |
| 61.5 | 5 | 38 | 153 | 76 | -28 | -14 |
| 62.9 | 1 | 87 | 994 | 294 | -25 | -7 |
| 64.0 | 131 | 687 | 88 | 246 | -108 | -300 |
| 64.7 | 9 | 20 | 117 | 49 | -32 | -13 |
| 66.1 | 43 | 179 | 25 | 67 | -33 | -88 |
| 68.1 | 11 | 284 | 63 | 134 | -26 | -56 |
| 68.6 | 88 | 305 | 450 | 371 | -199 | -164 |
| 70.1 | 0 | 262 | 0 | 9 | 0 | -3 |
| 70.8 | 120 | 373 | 410 | 391 | 222 | 212 |
| 72.8 | 0 | 25 | 195 | -69 | 1 | 0 |
| 73.5 | 111 | 54 | 1980 | 326 | -469 | -77 |
| 73.8 | 1 | 133 | 1279 | -413 | 40 | -13 |
| 75.9 | 2 | 48 | 1 | 5 | -1 | -9 |
| 76.3 | 37 | 2 | 3 | -2 | 10 | -8 |
| 76.5 | 5 | 2 | 45 | 9 | -14 | -3 |
| 77.2 | 44 | 0 | 1287 | -20 | 237 | -4 |
| 77.3 | 42 | 39 | 16 | -25 | -26 | 40 |
| 78.5 | 15 | 46 | 233 | 103 | -60 | -27 |
| 79.2 | 110 | 33 | 22 | 27 | 49 | 60 |
| 79.6 | 75 | 131 | 141 | 136 | 103 | 100 |
| 80.5 | 23 | 41 | 985 | 200 | 151 | 31 |
| 80.9 | 45 | 0 | 229 | 2 | 102 | 1 |
| 81.5 | 8 | 441 | 164 | -269 | -37 | 60 |
| 82.6 | 3 | 22 | 39 | -29 | -11 | 8 |
| 84.4 | 53 | 92 | 621 | -240 | -182 | 70 |
| 84.6 | 41 | 11 | 0 | 1 | 3 | 21 |
| 86.3 | 1 | 1 | 2188 | -43 | -55 | 1 |
| 88.0 | 1 | 1 | 2192 | 45 | 54 | 1 |
| 89.1 | 80 | 74 | 2536 | 434 | 450 | 77 |
| 89.9 | 208 | 27 | 541 | 122 | 335 | 76 |
| 90.2 | 0 | 219 | 2339 | -715 | -5 | 2 |
| 94.0 | 206 | 50 | 1659 | -288 | -585 | 102 |
| 96.0 | 60 | 3 | 1599 | -64 | 309 | -12 |
| 97.4 | 0 | 40 | 1968 | -281 | -18 | 3 |
| 99.4 | 11 | 20 | 9968 | -447 | 333 | -15 |
| 101.1 | 856 | 2 | 84 | -12 | 267 | -39 |
| 103.8 | 133 | 139 | 20 | -52 | -51 | 136 |
| 104.4 | 184 | 70 | 23 | 40 | 65 | 114 |
| 105.7 | 74 | 30 | 1153 | 185 | 291 | 47 |
| 106.5 | 170 | 1935 | 0 | 18 | 5 | 574 |
| 107.8 | 291 | 198 | 302 | 245 | 297 | 240 |
| 108.6 | 533 | 343 | 397 | 369 | -460 | -428 |
| 109.0 | 29 | 124 | 835 | -322 | -155 | 60 |
| 110.4 | 306 | 1915 | 41 | 280 | 112 | 765 |
| 111.3 | 6 | 0 | 657 | -16 | -61 | 1 |
| 111.4 | 298 | 0 | 247 | 0 | 271 | 0 |
| 112.1 | 103 | 135 | 15 | -45 | 39 | -118 |
| 112.4 | 21 | 183 | 1651 | -549 | -187 | 62 |
| 112.8 | 72 | 79 | 870 | 263 | 251 | 76 |
| 113.2 | 6985 | 71 | 834 | -243 | 2414 | -702 |
| 113.7 | 365 | 440 | 1799 | -889 | 810 | -400 |
| 114.2 | 311 | 85 | 794 | 260 | 497 | 162 |
| 116.3 | 405 | 223 | 39 | 93 | 125 | 301 |
| 116.9 | 1261 | 9 | 1746 | 126 | 1484 | 107 |
| 117.9 | 943 | 275 | 209 | 240 | 443 | 509 |
| 118.8 | 20177 | 0 | 2177 | -4 | -6628 | 12 |
| 119.2 | 10588 | 18546 | 243 | 2122 | 1604 | 14013 |
| 119.5 | 7580 | 22898 | 452 | 3216 | -1850 | -13175 |
| 119.7 | 1871 | 694 | 939 | -808 | 1326 | -1140 |
| 119.9 | 965 | 3663 | 130 | -689 | -354 | 1880 |
| 120.7 | 372 | 241 | 3244 | -884 | -1099 | 300 |
| 121.3 | 41 | 57 | 1570 | -299 | -252 | 48 |
| 121.4 | 64 | 19 | 1217 | 152 | -278 | -35 |
| 122.4 | 2810 | 1176 | 2248 | -1626 | 2513 | -1818 |
| 123.3 | 1346 | 16 | 863 | 119 | 1078 | 149 |
| 124.4 | 6 | 97 | 197 | -138 | 34 | -24 |
| 124.8 | 371 | 620 | 2063 | 1131 | -875 | -479 |
| 125.2 | 531 | 216 | 1827 | 628 | -985 | -339 |
| 126.4 | 99 | 3 | 2350 | 88 | 483 | 18 |
| 126.5 | 2556 | 201 | 435 | 296 | -1054 | -718 |
| 127.3 | 362 | 1047 | 237 | -498 | -293 | 616 |
| 128.2 | 448 | 808 | 65 | -229 | -171 | 602 |
| 128.7 | 547 | 15 | 2604 | -194 | 1193 | -89 |
| 129.8 | 137 | 80 | 16 | -36 | 47 | -105 |
| 130.4 | 92 | 53 | 188 | 100 | 131 | 70 |
| 131.9 | 453 | 1919 | 617 | -1088 | -529 | 933 |
| 132.8 | 1912 | 2482 | 2721 | 2599 | -2281 | -2178 |
| 133.4 | 88 | 151 | 476 | -268 | 205 | -116 |
| 134.4 | 78 | 1278 | 1092 | -1181 | -291 | 315 |
| 136.4 | 1230 | 2778 | 1590 | -2101 | 1399 | -1849 |
| 136.7 | 7779 | 204 | 66 | -117 | -719 | 1261 |
| 137.1 | 47 | 2737 | 5 | -111 | -15 | 359 |
| 139.3 | 1550 | 1 | 115 | -9 | -422 | 32 |
| 140.4 | 410 | 7 | 85 | -25 | -187 | 54 |
| 141.4 | 13 | 3 | 14 | -7 | -13 | 6 |
| 143.3 | 705 | 939 | 2470 | -1523 | -1320 | 813 |
| 146.6 | 140 | 12 | 38 | -21 | 73 | -41 |
| 147.4 | 2964 | 3222 | 277 | -945 | 907 | -3091 |
| 150.0 | 751 | 4100 | 269 | 1050 | 450 | 1755 |
| 151.6 | 138 | 77 | 637 | 221 | -296 | -103 |
| 156.0 | 10783 | 1385 | 845 | -1082 | -3018 | 3865 |
| 161.8 | 1081 | 123 | 2147 | 515 | 1524 | 365 |
| 172.6 | 468 | 3877 | 28 | -331 | 115 | -1347 |
| 176.1 | 241 | 6406 | 98 | 791 | -153 | -1242 |
| 181.8 | 373 | 187 | 30 | 75 | 106 | 264 |
| 188.1 | 115 | 2088 | 14 | -169 | -40 | 489 |
| 194.7 | 1254 | 2533 | 27 | -262 | -185 | 1782 |
| 204.1 | 714 | 668 | 107 | 267 | -276 | -690 |
| 205.5 | 305 | 371 | 205 | -276 | -250 | 337 |
| 216.5 | 2 | 492 | 8 | -64 | 4 | -28 |
| 225.1 | 183 | 0 | 63 | 4 | -107 | -6 |
| 234.5 | 105 | 105 | 224 | 153 | -153 | -105 |
| 240.6 | 315 | 296 | 66 | -140 | 144 | -305 |
| 252.5 | 761 | 1739 | 11 | 137 | -91 | -1151 |
| 263.9 | 10 | 262 | 2258 | -769 | -147 | 50 |
| 272.8 | 2698 | 112 | 170 | 138 | -677 | -549 |
| 276.7 | 643 | 430 | 135 | -241 | 294 | -526 |
| 298.0 | 8 | 113 | 24 | 53 | 14 | 30 |
| 306.0 | 33 | 1326 | 789 | -1023 | -161 | 209 |
| 320.6 | 1689 | 1621 | 1140 | 1359 | 1388 | 1655 |
| 331.9 | 9817 | 1373 | 639 | -936 | -2504 | 3671 |
| 337.8 | 862 | 11307 | 153 | 1315 | -363 | -3122 |
| 351.8 | 6802 | 264 | 118 | -177 | 896 | -1340 |
| 372.2 | 646 | 106 | 158 | 129 | -319 | -262 |
| 386.0 | 1197 | 917 | 1313 | 1098 | 1254 | 1048 |
| 401.1 | 1452 | 2280 | 10506 | 4894 | 3906 | 1820 |
| 421.3 | 2999 | 61 | 471 | -170 | -1188 | 428 |
| 435.9 | 86 | 77 | 1152 | -298 | -316 | 82 |
| 642.7 | 9037 | 11671 | 1981 | 4809 | 4232 | 10270 |
| 658.4 | 20721 | 37906 | 1019 | 6214 | -4595 | -28026 |
| 686.6 | 85078 | 3708 | 109 | -636 | 3048 | -17762 |
| 691.3 | 1118 | 58719 | 2814 | -12856 | 1774 | -8101 |
| 707.6 | 19381 | 7 | 2002 | -121 | -6229 | 376 |
| 719.8 | 47526 | 93917 | 24151 | -47626 | -33879 | 66809 |
| 775.9 | 3278 | 3179 | 50371 | 12654 | 12850 | 3228 |
| 785.9 | 22 | 252 | 21141 | 2307 | -685 | -75 |
| ε∞ | 5.095 | 5.359 | 4.928 | -0.054 | -0.047 | 0.010 |

Each line is a damped oscillator, which adds S/(ω₀² − ω² − iγω) to ε∞. A harmonic calculation gives no γ, so for drawing and tabulating the curves it is set to 3 cm⁻¹ plus 2% of ω₀, which is a setting and not a result. The peaks' heights rest on that, and their areas don't. With the complex index N = √ε, the reflectivity at normal incidence is |(N − 1)/(N + 1)|² and the absorption coefficient is 4πω Im N, with ω in cm⁻¹. Where a line is strong enough for its longitudinal frequency to lie well above it compared with the damping, the real part of the permittivity along its polarisation is negative over much of the range between the two, so light of that polarisation is strongly reflected there (a reststrahlen band), with a peak reflectivity that depends on the assumed damping. The permittivity has off-diagonal entries, which mix the polarisations, so these curves from its diagonal are approximate.

| cm⁻¹ | ε xx (real, imaginary) | ε yy (real, imaginary) | ε zz (real, imaginary) | Reflectivity along x, y, z (%) | Mean absorption (cm⁻¹) |
| --- | --- | --- | --- | --- | --- |
| 10 | 12.31, 0.03 | 12.90, 0.04 | 14.52, 0.08 | 31.0 31.9 34.1 | 0.801 |
| 20 | 12.50, 0.07 | 13.15, 0.09 | 15.13, 0.21 | 31.3 32.2 34.9 | 4.15 |
| 30 | 12.67, 0.32 | 13.47, 0.35 | 16.57, 1.80 | 31.5 32.7 36.9 | 39.3 |
| 40 | 13.12, 0.20 | 14.36, 0.44 | 17.21, 1.10 | 32.2 33.9 37.5 | 36.5 |
| 50 | 13.48, 0.34 | 15.17, 1.36 | 16.70, 2.43 | 32.7 35.1 37.1 | 108 |
| 60 | 14.34, 0.65 | 15.60, 3.65 | 18.16, 6.97 | 33.9 36.3 40.4 | 339 |
| 70 | 15.16, 1.23 | 12.85, 4.39 | 20.62, 7.50 | 35.1 33.4 42.6 | 462 |
| 80 | 16.24, 1.58 | 14.60, 2.51 | 16.37, 10.30 | 36.4 34.7 41.3 | 584 |
| 90 | 19.06, 1.99 | 16.73, 1.95 | 10.86, 21.11 | 39.5 37.1 49.7 | 1132 |
| 100 | 24.70, 4.21 | 22.38, 2.81 | -0.05, 25.53 | 44.6 42.6 57.6 | 1799 |
| 110 | 37.06, 14.21 | 29.37, 12.26 | 9.21, 12.28 | 53.3 49.6 40.0 | 1846 |
| 120 | -9.08, 66.61 | -4.49, 70.93 | 4.88, 22.56 | 72.7 72.4 52.6 | 7711 |
| 130 | -7.64, 12.61 | -5.04, 12.46 | -7.45, 12.43 | 61.4 55.8 61.0 | 5281 |
| 140 | -8.53, 10.80 | -5.96, 7.38 | -5.67, 4.91 | 64.0 59.6 63.2 | 5092 |
| 150 | -2.00, 7.03 | -3.50, 8.55 | -3.05, 2.72 | 43.7 50.3 55.9 | 4128 |
| 160 | -7.36, 5.95 | -0.91, 2.30 | -1.07, 2.61 | 67.2 32.5 34.2 | 3748 |
| 170 | -2.45, 1.50 | 4.32, 4.12 | -0.72, 0.70 | 61.5 21.2 45.5 | 2468 |
| 180 | -0.31, 1.00 | -1.62, 3.66 | 0.66, 0.37 | 25.6 39.2 2.2 | 2052 |
| 190 | 1.23, 0.84 | 0.68, 2.61 | 1.56, 0.24 | 3.2 17.4 1.4 | 1160 |
| 200 | 1.60, 0.82 | 0.85, 1.30 | 2.23, 0.23 | 3.5 7.6 4.0 | 826 |
| 210 | 1.92, 0.46 | 1.76, 0.65 | 2.52, 0.20 | 3.2 3.2 5.2 | 411 |
| 220 | 2.78, 0.26 | 2.51, 0.43 | 2.98, 0.14 | 6.3 5.4 7.1 | 232 |
| 230 | 3.27, 0.25 | 3.29, 0.26 | 3.32, 0.17 | 8.4 8.5 8.5 | 180 |
| 240 | 3.70, 0.36 | 3.80, 0.40 | 3.51, 0.18 | 10.1 10.5 9.3 | 244 |
| 250 | 4.10, 0.45 | 4.27, 0.78 | 3.86, 0.16 | 11.6 12.5 10.6 | 355 |
| 260 | 4.26, 0.32 | 3.93, 0.38 | 4.31, 0.63 | 12.1 11.0 12.5 | 352 |
| 270 | 4.85, 1.01 | 4.32, 0.27 | 3.51, 0.44 | 14.7 12.3 9.5 | 465 |
| 280 | 3.84, 0.57 | 4.48, 0.26 | 3.79, 0.17 | 10.8 12.9 10.4 | 296 |
| 290 | 4.42, 0.21 | 4.88, 0.18 | 4.08, 0.11 | 12.7 14.2 11.4 | 144 |
| 300 | 4.87, 0.21 | 5.28, 0.36 | 4.33, 0.19 | 14.2 15.6 12.3 | 215 |
| 310 | 5.38, 0.34 | 5.23, 0.54 | 4.27, 0.28 | 15.9 15.5 12.1 | 335 |
| 320 | 5.92, 1.11 | 5.68, 0.92 | 4.38, 0.47 | 17.9 17.1 12.7 | 714 |
| 330 | 5.88, 3.02 | 6.24, 1.51 | 4.34, 0.32 | 20.7 19.2 12.4 | 1354 |
| 340 | 3.80, 1.38 | 3.32, 3.05 | 4.34, 0.17 | 12.0 16.4 12.4 | 1654 |
| 350 | 4.46, 2.02 | 3.66, 0.63 | 4.53, 0.12 | 15.4 10.2 13.0 | 965 |
| 360 | 3.44, 0.71 | 4.24, 0.25 | 4.69, 0.11 | 9.5 12.0 13.6 | 416 |
| 370 | 4.09, 0.41 | 4.62, 0.19 | 4.91, 0.17 | 11.6 13.3 14.3 | 284 |
| 380 | 4.38, 0.34 | 4.89, 0.22 | 5.18, 0.33 | 12.6 14.3 15.2 | 325 |
| 390 | 4.41, 0.37 | 4.92, 0.31 | 5.31, 0.70 | 12.7 14.4 15.8 | 505 |
| 400 | 4.61, 0.47 | 4.98, 0.58 | 4.94, 2.36 | 13.4 14.7 17.3 | 1264 |
| 410 | 4.66, 0.29 | 4.78, 0.20 | 3.53, 0.72 | 13.5 13.9 9.9 | 524 |
| 420 | 4.72, 0.68 | 4.98, 0.10 | 4.02, 0.33 | 14.0 14.5 11.3 | 459 |
| 430 | 4.44, 0.25 | 5.11, 0.07 | 4.25, 0.24 | 12.8 14.9 12.1 | 244 |
| 440 | 4.64, 0.11 | 5.20, 0.06 | 4.19, 0.22 | 13.4 15.2 11.9 | 174 |
| 450 | 4.79, 0.07 | 5.29, 0.05 | 4.33, 0.08 | 13.9 15.5 12.3 | 87.9 |
| 460 | 4.90, 0.06 | 5.37, 0.04 | 4.45, 0.05 | 14.3 15.8 12.7 | 66.3 |
| 470 | 5.00, 0.05 | 5.45, 0.04 | 4.53, 0.04 | 14.6 16.0 13.0 | 57.9 |
| 480 | 5.09, 0.05 | 5.53, 0.04 | 4.59, 0.03 | 14.9 16.2 13.2 | 54.3 |
| 490 | 5.17, 0.05 | 5.60, 0.04 | 4.65, 0.03 | 15.1 16.5 13.4 | 53.3 |
| 500 | 5.24, 0.05 | 5.67, 0.05 | 4.70, 0.03 | 15.4 16.7 13.6 | 54.0 |
| 510 | 5.32, 0.05 | 5.74, 0.05 | 4.74, 0.02 | 15.6 16.9 13.7 | 56.2 |
| 520 | 5.40, 0.05 | 5.82, 0.05 | 4.79, 0.02 | 15.9 17.1 13.9 | 59.7 |
| 530 | 5.48, 0.06 | 5.90, 0.06 | 4.83, 0.02 | 16.1 17.4 14.0 | 64.7 |
| 540 | 5.56, 0.06 | 5.99, 0.07 | 4.87, 0.02 | 16.4 17.6 14.1 | 71.4 |
| 550 | 5.65, 0.07 | 6.08, 0.07 | 4.90, 0.02 | 16.6 17.9 14.3 | 80.3 |
| 560 | 5.75, 0.08 | 6.19, 0.09 | 4.94, 0.03 | 16.9 18.2 14.4 | 91.8 |
| 570 | 5.87, 0.09 | 6.31, 0.10 | 4.98, 0.03 | 17.3 18.5 14.5 | 107 |
| 580 | 5.99, 0.11 | 6.45, 0.12 | 5.02, 0.03 | 17.6 18.9 14.7 | 128 |
| 590 | 6.15, 0.13 | 6.62, 0.15 | 5.07, 0.03 | 18.1 19.4 14.8 | 158 |
| 600 | 6.34, 0.17 | 6.83, 0.20 | 5.12, 0.04 | 18.6 19.9 15.0 | 202 |
| 610 | 6.58, 0.23 | 7.10, 0.27 | 5.18, 0.05 | 19.3 20.7 15.2 | 272 |
| 620 | 6.90, 0.35 | 7.48, 0.41 | 5.24, 0.07 | 20.2 21.6 15.4 | 403 |
| 630 | 7.37, 0.62 | 8.05, 0.76 | 5.33, 0.11 | 21.4 23.0 15.7 | 717 |
| 640 | 7.75, 1.42 | 8.49, 1.84 | 5.38, 0.25 | 22.7 24.6 15.8 | 1667 |
| 650 | 7.72, 1.88 | 8.36, 2.67 | 5.31, 0.22 | 23.0 25.1 15.6 | 2289 |
| 660 | 7.14, 2.83 | 6.49, 4.15 | 5.37, 0.22 | 22.9 24.1 15.8 | 3726 |
| 670 | 7.75, 2.42 | 6.34, 2.23 | 5.49, 0.19 | 23.6 20.3 16.1 | 2539 |
| 680 | 8.97, 5.22 | 7.94, 2.84 | 5.68, 0.26 | 29.3 24.5 16.8 | 3957 |
| 690 | 3.36, 7.18 | 6.84, 6.06 | 5.81, 0.50 | 30.5 28.4 17.2 | 7762 |
| 700 | 3.27, 3.72 | 4.51, 3.91 | 5.94, 0.60 | 19.0 20.7 17.6 | 5559 |
| 710 | 3.63, 4.09 | 6.30, 4.33 | 6.19, 1.15 | 20.5 24.2 18.7 | 5977 |
| 720 | 1.97, 4.80 | 2.98, 7.99 | 5.28, 2.13 | 24.1 33.0 17.6 | 10222 |
| 730 | 0.87, 2.10 | -0.04, 3.43 | 4.59, 1.02 | 13.2 26.0 13.9 | 7310 |
| 740 | 1.81, 0.91 | 1.23, 1.38 | 5.09, 0.60 | 4.4 6.9 15.1 | 3157 |
| 750 | 2.48, 0.53 | 2.17, 0.74 | 5.63, 0.65 | 5.5 4.9 16.8 | 1734 |
| 760 | 2.95, 0.38 | 2.79, 0.50 | 6.29, 1.16 | 7.2 6.7 19.0 | 1561 |
| 770 | 3.26, 0.39 | 3.20, 0.47 | 6.60, 2.95 | 8.4 8.2 22.0 | 2577 |
| 780 | 3.30, 0.36 | 3.31, 0.42 | 3.78, 4.00 | 8.6 8.6 20.3 | 3734 |
| 790 | 3.46, 0.20 | 3.50, 0.25 | 2.36, 2.28 | 9.1 9.3 12.1 | 2650 |
| 800 | 3.63, 0.14 | 3.70, 0.17 | 2.71, 0.91 | 9.7 10.0 7.2 | 1183 |
| 810 | 3.77, 0.11 | 3.86, 0.13 | 3.20, 0.45 | 10.2 10.6 8.3 | 626 |
| 820 | 3.88, 0.08 | 3.99, 0.10 | 3.53, 0.27 | 10.7 11.1 9.4 | 404 |
| 830 | 3.97, 0.07 | 4.10, 0.08 | 3.74, 0.18 | 11.0 11.5 10.2 | 292 |
| 840 | 4.05, 0.06 | 4.19, 0.07 | 3.90, 0.13 | 11.3 11.8 10.7 | 226 |
| 850 | 4.12, 0.05 | 4.27, 0.06 | 4.02, 0.10 | 11.5 12.1 11.2 | 182 |
| 860 | 4.17, 0.05 | 4.34, 0.05 | 4.11, 0.07 | 11.8 12.3 11.5 | 152 |
| 870 | 4.23, 0.04 | 4.40, 0.05 | 4.18, 0.06 | 11.9 12.6 11.8 | 129 |
| 880 | 4.27, 0.04 | 4.45, 0.04 | 4.24, 0.05 | 12.1 12.7 12.0 | 112 |
| 890 | 4.32, 0.03 | 4.50, 0.04 | 4.29, 0.04 | 12.3 12.9 12.2 | 98.3 |
| 900 | 4.35, 0.03 | 4.55, 0.03 | 4.34, 0.04 | 12.4 13.1 12.3 | 87.3 |
| 910 | 4.39, 0.03 | 4.59, 0.03 | 4.37, 0.03 | 12.5 13.2 12.5 | 78.2 |
| 920 | 4.42, 0.02 | 4.62, 0.03 | 4.41, 0.03 | 12.6 13.3 12.6 | 70.7 |

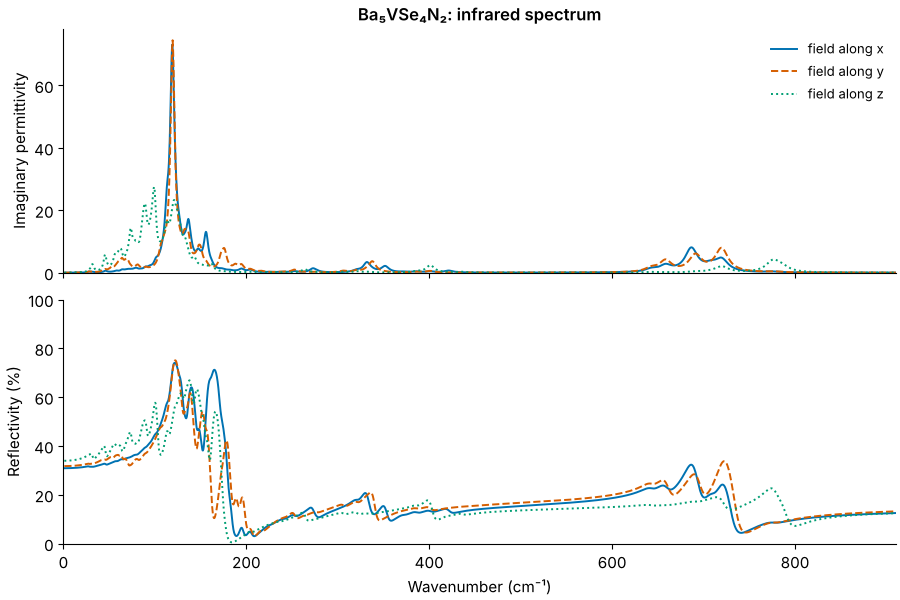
The imaginary permittivity (top) and the reflectivity at normal incidence (bottom) of polymorph S8 of Ba5VSe4N2, for light polarised along each Cartesian axis. Each line has an assumed width of 3 cm⁻¹ plus 2% of its frequency.

Without damping, the widest bands of negative permittivity are 720–732 cm⁻¹ along x; 720–737 cm⁻¹ along y; 162–174 cm⁻¹ along z.

### Error bars

The whole strength is 6128 ± 7 km/mol per formula unit. Worked out again, it changes by 6.6 with the field's response from the other k-mesh.

The error bars are numerical, and rounded up. They leave out the functional's own error, which is usually the larger, and all effects of temperature.

### Limits

Widths are assumed. Overtones, combinations, free carriers and the shifts that a powder's grains cause are left out.

## Phonon polaritons: polymorph S8 of Ba5VSe4N2

The modes are from r²SCAN+rVV10 with a Hubbard U of 4.9 eV on V, and the response to a field from HSE06, in our DFT code. The log of the vibrations tells of the spins and the U.

Light and a polar vibration of the same frequency mix into a phonon polariton. Its wave vector is k = 2πν√ε(ν), where ε(ν) is ε∞ plus each mode's S/(ν₀² − ν²). The strengths S follow from the Born charges and the modes, and are printed in the log of the infrared spectrum.

With ε∞ of 5.095, 5.359 and 4.928 along x, y and z, and without damping, these give the following. A dash marks a negative permittivity, at which no wave travels. Only the diagonal is used, which is approximate in a crystal of this low symmetry.

| cm⁻¹ | ε xx | ε yy | ε zz | k/2π along x, y, z's fields (cm⁻¹) |
| --- | --- | --- | --- | --- |
| 10.4 | 12.32 | 12.91 | 14.54 | 37 37 40 |
| 20.4 | 12.52 | 13.17 | 15.19 | 72 74 80 |
| 30.4 | 12.90 | 13.58 | 19.13 | 109 112 133 |
| 40.4 | 13.17 | 14.58 | 17.64 | 147 154 170 |
| 50.4 | 13.49 | 14.65 | 16.36 | 185 193 204 |
| 60.4 | 14.42 | 86.04 | 122.18 | 229 560 668 |
| 70.4 | 17.10 | 12.45 | 29.34 | 291 248 381 |
| 80.4 | 17.15 | 17.76 | 74.10 | 333 339 692 |
| 90.4 | 16.71 | 9.24 | -82.44 | 370 275 – |
| 100.4 | 30.73 | 23.24 | -48.96 | 557 484 – |
| 110.4 | 141.92 | 634.69 | 28.53 | 1315 2781 590 |
| 120.4 | -123.43 | -182.58 | 49.70 | – – 849 |
| 130.4 | 6.10 | 7.60 | 19.21 | 322 360 572 |
| 140.4 | 17.80 | -6.76 | 1.86 | 592 – 192 |
| 150.4 | -7.35 | -35.27 | -3.63 | – – – |
| 160.4 | -7.74 | -0.88 | 2.66 | – – 262 |
| 170.4 | -2.03 | 8.74 | -0.72 | – 504 – |
| 180.4 | 0.29 | -2.77 | 0.70 | 97 – 151 |
| 190.4 | 1.46 | -0.43 | 1.57 | 230 – 239 |
| 200.4 | 1.76 | 0.84 | 2.31 | 266 183 305 |
| 210.4 | 1.83 | 1.70 | 2.49 | 285 274 332 |
| 220.4 | 2.82 | 2.38 | 3.00 | 370 340 382 |
| 230.4 | 3.30 | 3.34 | 3.38 | 419 421 424 |
| 240.4 | 7.89 | 7.76 | 4.38 | 675 670 503 |
| 250.4 | 4.66 | 5.53 | 3.91 | 541 589 495 |
| 260.4 | 4.29 | 3.95 | 5.04 | 540 517 585 |
| 270.4 | 6.45 | 4.41 | 3.46 | 687 568 503 |
| 280.4 | 3.53 | 4.37 | 3.74 | 527 586 542 |
| 290.4 | 4.42 | 4.91 | 4.09 | 611 643 587 |
| 300.4 | 4.90 | 5.40 | 4.42 | 665 698 632 |
| 310.4 | 5.48 | 5.05 | 4.15 | 727 698 632 |
| 320.4 | 18.45 | 17.59 | 12.69 | 1376 1344 1142 |
| 330.4 | 15.03 | 8.18 | 4.91 | 1281 945 732 |
| 340.4 | 3.16 | -1.97 | 4.25 | 605 – 702 |
| 350.4 | 10.66 | 3.75 | 4.65 | 1144 679 755 |
| 360.4 | 3.19 | 4.22 | 4.71 | 643 740 782 |
| 370.4 | 4.50 | 4.70 | 5.04 | 786 803 832 |
| 380.4 | 4.49 | 5.00 | 5.38 | 806 851 882 |
| 390.4 | 4.24 | 4.82 | 5.35 | 804 857 903 |
| 400.4 | 6.98 | 8.69 | 22.06 | 1058 1180 1881 |
| 410.4 | 4.68 | 4.71 | 3.19 | 888 890 733 |
| 420.4 | 8.59 | 5.05 | 4.60 | 1232 945 902 |
| 430.4 | 4.35 | 5.11 | 4.35 | 897 973 897 |
| 440.4 | 4.62 | 5.19 | 4.00 | 947 1003 881 |
| 450.4 | 4.79 | 5.29 | 4.32 | 986 1036 936 |
| 460.4 | 4.91 | 5.38 | 4.44 | 1020 1068 971 |
| 470.4 | 5.00 | 5.45 | 4.53 | 1052 1099 1001 |
| 480.4 | 5.09 | 5.53 | 4.59 | 1084 1130 1030 |
| 490.4 | 5.17 | 5.60 | 4.65 | 1115 1161 1058 |
| 500.4 | 5.25 | 5.67 | 4.70 | 1146 1192 1085 |
| 510.4 | 5.32 | 5.75 | 4.75 | 1178 1224 1112 |
| 520.4 | 5.40 | 5.83 | 4.79 | 1209 1256 1139 |
| 530.4 | 5.48 | 5.91 | 4.83 | 1242 1289 1165 |
| 540.4 | 5.57 | 5.99 | 4.87 | 1275 1323 1192 |
| 550.4 | 5.66 | 6.09 | 4.91 | 1309 1358 1219 |
| 560.4 | 5.76 | 6.20 | 4.95 | 1345 1395 1246 |
| 570.4 | 5.88 | 6.32 | 4.99 | 1383 1434 1274 |
| 580.4 | 6.01 | 6.46 | 5.03 | 1423 1476 1301 |
| 590.4 | 6.17 | 6.64 | 5.07 | 1466 1521 1330 |
| 600.4 | 6.36 | 6.86 | 5.12 | 1515 1573 1359 |
| 610.4 | 6.62 | 7.16 | 5.18 | 1571 1633 1390 |
| 620.4 | 6.99 | 7.59 | 5.26 | 1640 1709 1423 |
| 630.4 | 7.63 | 8.38 | 5.38 | 1742 1825 1462 |
| 640.4 | 10.75 | 12.40 | 6.00 | 2100 2255 1569 |
| 650.4 | 8.36 | 9.62 | 5.27 | 1880 2017 1493 |
| 660.4 | -0.31 | -7.45 | 4.99 | – – 1476 |
| 670.4 | 8.22 | 5.97 | 5.50 | 1922 1638 1572 |
| 680.4 | 15.40 | 9.62 | 5.79 | 2670 2111 1637 |
| 690.4 | -9.29 | 50.66 | 7.99 | – 4914 1951 |
| 700.4 | 3.45 | 2.87 | 6.11 | 1300 1186 1732 |
| 710.4 | 0.46 | 9.18 | 6.55 | 480 2152 1818 |
| 720.4 | -49.83 | -98.65 | -20.85 | – – – |
| 730.4 | -0.47 | -2.52 | 3.99 | – – 1460 |
| 740.4 | 1.54 | 0.76 | 5.05 | 919 647 1664 |
| 750.4 | 2.40 | 2.03 | 5.78 | 1163 1068 1805 |
| 760.4 | 2.94 | 2.76 | 6.91 | 1305 1263 1999 |
| 770.4 | 3.52 | 3.44 | 11.16 | 1445 1429 2574 |
| 780.4 | 2.91 | 2.94 | -0.29 | 1331 1338 – |
| 790.4 | 3.41 | 3.42 | -0.70 | 1459 1461 – |
| 800.4 | 3.62 | 3.68 | 2.29 | 1522 1535 1211 |
| 810.4 | 3.76 | 3.85 | 3.08 | 1572 1591 1422 |
| 820.4 | 3.87 | 3.99 | 3.48 | 1615 1638 1530 |
| 830.4 | 3.97 | 4.10 | 3.72 | 1654 1681 1601 |
| 840.4 | 4.05 | 4.19 | 3.89 | 1691 1721 1657 |
| 850.4 | 4.11 | 4.27 | 4.01 | 1725 1758 1703 |
| 860.4 | 4.17 | 4.34 | 4.10 | 1758 1792 1743 |
| 870.4 | 4.23 | 4.40 | 4.18 | 1789 1826 1779 |
| 880.4 | 4.27 | 4.45 | 4.24 | 1820 1858 1813 |
| 890.4 | 4.32 | 4.50 | 4.29 | 1850 1889 1844 |
| 900.4 | 4.35 | 4.55 | 4.33 | 1879 1920 1874 |
| 910.4 | 4.39 | 4.59 | 4.37 | 1907 1949 1904 |
| 920.4 | 4.42 | 4.62 | 4.40 | 1935 1979 1932 |
| 930.4 | 4.45 | 4.65 | 4.43 | 1962 2007 1959 |
| 940.4 | 4.47 | 4.68 | 4.46 | 1989 2035 1986 |
| 950.4 | 4.50 | 4.71 | 4.48 | 2016 2063 2012 |
| 960.4 | 4.52 | 4.74 | 4.50 | 2042 2090 2038 |
| 970.4 | 4.54 | 4.76 | 4.52 | 2068 2117 2064 |
| 980.4 | 4.56 | 4.78 | 4.54 | 2094 2144 2089 |

Where some of the whole tensor's principal values are negative and others positive the crystal is hyperbolic, and guides light on cones. These are the ranges over which the number of negative values stays the same, leaving out those narrower than 3 cm⁻¹:

| From (cm⁻¹) | To (cm⁻¹) | Signs |
| --- | --- | --- |
| 152 | 156 | two negative |
| 158 | 161 | two negative |
| 162 | 172 | two negative |
| 195 | 200 | one principal value negative |
| 332 | 335 | one principal value negative |
| 338 | 341 | one principal value negative |
| 401 | 405 | one principal value negative |
| 659 | 664 | one principal value negative |
| 687 | 691 | one principal value negative |
| 693 | 702 | one principal value negative |
| 708 | 714 | one principal value negative |
| 720 | 746 | one principal value negative |
| 776 | 781 | one principal value negative |
| 786 | 791 | one principal value negative |

A flat face binds a surface polariton near where ε rises through −1, and a small sphere resonates where it rises through −2. Taking each axis as if it were isotropic, and leaving out crossings that lie within 1 cm⁻¹ of a mode with strength along that axis:

| Axis | ε = −1 (cm⁻¹) | ε = −2 (cm⁻¹) |
| --- | --- | --- |
| x | 145, 171, 178, 196, 334, 354, 660, 695, 710, 729 | 145, 170, 174, 334, 353, 660, 694, 710, 727 |
| y | 145, 149, 155, 160, 174, 183, 190, 198, 341, 662, 697, 734 | 144, 149, 154, 159, 174, 190, 197, 340, 662, 696, 731 |
| z | 92, 154, 159, 169, 404, 722, 780, 790 | 91, 154, 158, 167, 403, 722, 780, 789 |

With a break of under 0.5 cm⁻¹ taken as none, the widest band in which ε is under −1 is 156.0–171.5 cm⁻¹ along x, 719.8–733.6 cm⁻¹ along y and 143.3–150.9 cm⁻¹ along z. Such a band can end within 1 cm⁻¹ of a mode, and so at a crossing that the table leaves out.

Along x the end at 171.5 cm⁻¹ is only a weak mode's break. With breaks of under 2 cm⁻¹ passed over, as a little damping would close them, the band goes on to 178.0 cm⁻¹.

Along z the end at 150.9 cm⁻¹ is only a weak mode's break. With breaks of under 2 cm⁻¹ passed over, as a little damping would close them, the band goes on to 158.6 cm⁻¹.

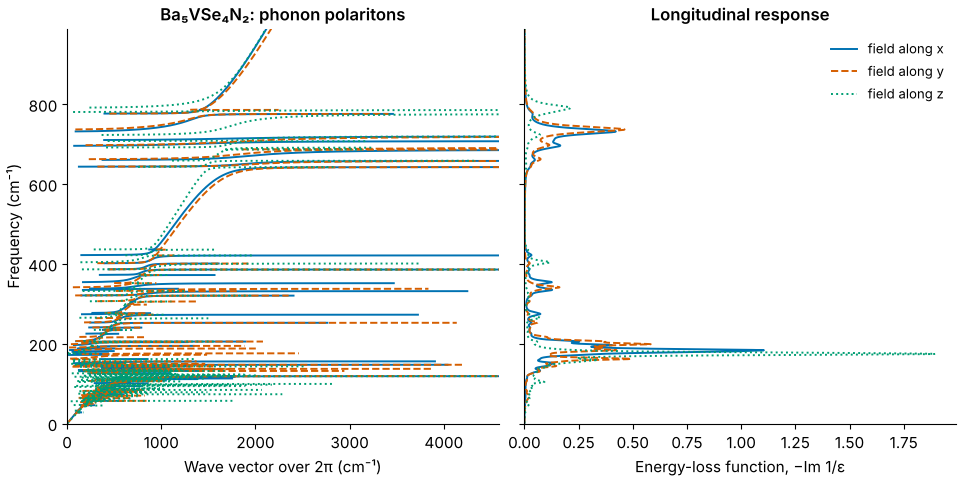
Left: the dispersion of light in polymorph S8 of Ba5VSe4N2, without damping, for a field along each Cartesian axis. No wave travels where a curve is missing. Right: the energy-loss function with the assumed widths, which peaks at the longitudinal frequencies.

The widest ranges over which it is hyperbolic without a break, on a grid with steps of 0.16 cm⁻¹, are 720–746, 687–702 and 158–172 cm⁻¹.

## Raman spectrum: polymorph S8 of Ba5VSe4N2

### The Raman tensors

A vibration scatters light if it changes the polarisability. The modes are from r²SCAN+rVV10 with a Hubbard U of 4.9 eV on V. Each allowed mode was frozen in, by 0.03 Å for the atom that moves most and in both senses, and ε∞ was calculated for both in HSE06, in our DFT code, on a mesh of 2×2×1 k-points. The slope of the polarisability is V/4π times that of ε∞, and was averaged over the symmetry. This took the place of third-order perturbation theory, which gave no estimate of its own error, as the finer k-mesh for that didn't fit in the GPU's memory.

The log of the vibrations tells of the spins and the U.

Our DFT code returned these values of ε∞, as xx, yy, zz, yz, xz and xy, with the normal coordinate Q in Å √amu:

| cm⁻¹ | Symmetry | Q | At +Q | At −Q |
| --- | --- | --- | --- | --- |
| 28.1 | A | 1.0570 | 5.032942 5.293080 4.812721 -0.041039 -0.029945 0.013925 | 5.033651 5.302904 4.814319 -0.039669 -0.034163 0.009551 |
| 31.1 | A | 1.2591 | 5.033551 5.299735 4.814540 -0.039252 -0.030612 0.010940 | 5.033252 5.296264 4.812550 -0.041429 -0.033530 0.012785 |
| 31.8 | A | 1.4956 | 5.033031 5.297411 4.812259 -0.041393 -0.033545 0.011666 | 5.033822 5.298785 4.814896 -0.039302 -0.030584 0.011979 |
| 32.0 | A | 1.3243 | 5.033117 5.298494 4.814709 -0.040068 -0.031094 0.011821 | 5.033593 5.297737 4.812401 -0.040595 -0.033034 0.011936 |
| 42.6 | A | 1.0589 | 5.033665 5.299417 4.812910 -0.040404 -0.034882 0.010476 | 5.033267 5.296559 4.814248 -0.040272 -0.029231 0.013089 |
| 45.5 | A | 0.9063 | 5.033249 5.298285 4.812058 -0.042247 -0.032927 0.013494 | 5.033362 5.297823 4.815034 -0.038408 -0.031198 0.010270 |
| 46.0 | A | 1.0323 | 5.034491 5.298499 4.813049 -0.039072 -0.032227 0.014075 | 5.032208 5.297580 4.814243 -0.041568 -0.031801 0.009632 |
| 49.4 | A | 1.1742 | 5.033787 5.297514 4.814122 -0.040139 -0.031703 0.012117 | 5.033424 5.298604 4.813187 -0.040534 -0.032426 0.011527 |
| 49.8 | A | 1.2963 | 5.033096 5.297382 4.814253 -0.040342 -0.031932 0.011196 | 5.033764 5.299294 4.813169 -0.040332 -0.032208 0.012525 |
| 52.5 | A | 0.9030 | 5.032550 5.297214 4.814283 -0.040763 -0.032046 0.011534 | 5.034043 5.298560 4.812825 -0.039874 -0.032093 0.012100 |
| 53.5 | A | 0.6682 | 5.032931 5.297899 4.813350 -0.040002 -0.031719 0.013398 | 5.033579 5.297897 4.813698 -0.040664 -0.032424 0.010269 |
| 55.7 | A | 0.8658 | 5.035550 5.304987 4.815154 -0.039816 -0.032163 0.012143 | 5.031034 5.291276 4.811886 -0.040883 -0.031975 0.011540 |
| 57.0 | A | 0.7453 | 5.034589 5.296889 4.813513 -0.041290 -0.032476 0.011137 | 5.031954 5.298932 4.813551 -0.039421 -0.031737 0.012566 |
| 58.3 | A | 1.1605 | 5.034130 5.300569 4.813303 -0.041181 -0.032940 0.013747 | 5.032693 5.295664 4.814038 -0.039575 -0.031226 0.009901 |
| 60.4 | A | 0.6113 | 5.033371 5.299697 4.813287 -0.039728 -0.030890 0.012072 | 5.033108 5.296145 4.813755 -0.040971 -0.033240 0.011583 |
| 61.5 | A | 0.8760 | 5.032928 5.300297 4.815013 -0.040836 -0.030834 0.010950 | 5.033628 5.295694 4.812183 -0.039812 -0.033306 0.012739 |
| 62.9 | A | 0.7518 | 5.034219 5.299083 4.814027 -0.041379 -0.032467 0.012341 | 5.032362 5.296925 4.813082 -0.039332 -0.031678 0.011257 |
| 64.0 | A | 1.1543 | 5.032411 5.294099 4.813447 -0.039656 -0.033603 0.011795 | 5.034263 5.301912 4.813980 -0.041047 -0.030553 0.011835 |
| 64.7 | A | 0.9016 | 5.031744 5.297131 4.813556 -0.040329 -0.031273 0.012218 | 5.034932 5.298877 4.813824 -0.040377 -0.032830 0.011460 |
| 66.1 | A | 0.9002 | 5.034857 5.303111 4.814051 -0.042011 -0.032365 0.011022 | 5.031995 5.293129 4.813268 -0.038683 -0.031780 0.012760 |
| 68.1 | A | 0.8868 | 5.032539 5.298473 4.816442 -0.040257 -0.031746 0.011910 | 5.034123 5.297584 4.810881 -0.040420 -0.032351 0.011778 |
| 68.6 | A | 0.8087 | 5.030216 5.293552 4.812168 -0.040836 -0.031678 0.011891 | 5.036314 5.302207 4.814821 -0.039814 -0.032412 0.011741 |
| 70.1 | A | 0.9332 | 5.035538 5.303001 4.810580 -0.040285 -0.032234 0.011708 | 5.031184 5.292950 4.816623 -0.040366 -0.031915 0.011938 |
| 70.8 | A | 1.0280 | 5.028772 5.298832 4.813658 -0.041694 -0.032940 0.012088 | 5.037877 5.297567 4.813429 -0.039057 -0.031162 0.011563 |
| 72.8 | A | 0.9211 | 5.035252 5.299468 4.812276 -0.039237 -0.032126 0.010885 | 5.031368 5.296507 4.814860 -0.041456 -0.032039 0.012812 |
| 73.5 | A | 1.0494 | 5.033056 5.295322 4.810661 -0.037366 -0.032519 0.010189 | 5.033637 5.300714 4.816379 -0.043326 -0.031631 0.013555 |
| 73.8 | A | 0.9464 | 5.033772 5.302291 4.812378 -0.040469 -0.032900 0.012034 | 5.032841 5.293788 4.814767 -0.040241 -0.031247 0.011582 |
| 75.9 | A | 0.9107 | 5.032816 5.289676 4.810779 -0.038590 -0.031820 0.012161 | 5.033912 5.306657 4.816350 -0.042115 -0.032289 0.011560 |
| 76.3 | A | 0.9184 | 5.033951 5.300737 4.814990 -0.039962 -0.032390 0.011323 | 5.032570 5.295108 4.811777 -0.040722 -0.031791 0.012330 |
| 76.5 | A | 0.8546 | 5.032564 5.295605 4.812210 -0.040751 -0.031813 0.012176 | 5.033821 5.300255 4.814495 -0.039932 -0.032307 0.011449 |
| 77.2 | A | 0.9255 | 5.033991 5.294289 4.813662 -0.040122 -0.032566 0.011328 | 5.032538 5.301273 4.813215 -0.040525 -0.031542 0.012315 |
| 77.3 | A | 0.7671 | 5.033236 5.296861 4.813252 -0.039672 -0.032049 0.012198 | 5.033280 5.298916 4.813564 -0.041005 -0.032064 0.011470 |
| 78.5 | A | 0.7054 | 5.033163 5.298804 4.813574 -0.040034 -0.031998 0.011877 | 5.033279 5.296945 4.813151 -0.040631 -0.032134 0.011775 |
| 79.2 | A | 0.7935 | 5.032309 5.302340 4.814720 -0.042012 -0.030927 0.011065 | 5.034007 5.293604 4.812123 -0.038659 -0.033084 0.012663 |
| 79.6 | A | 0.7795 | 5.032778 5.298745 4.813968 -0.040423 -0.032336 0.011527 | 5.033663 5.296969 4.812755 -0.040284 -0.031814 0.012148 |
| 80.5 | A | 0.7934 | 5.033878 5.302849 4.813644 -0.040712 -0.033342 0.011650 | 5.032551 5.293295 4.813287 -0.040005 -0.030766 0.011994 |
| 80.9 | A | 1.1281 | 5.029791 5.297348 4.814908 -0.040961 -0.031852 0.009114 | 5.036730 5.298476 4.812012 -0.039807 -0.032354 0.014712 |
| 81.5 | A | 0.8718 | 5.035134 5.296379 4.812980 -0.041000 -0.031869 0.011510 | 5.031448 5.299517 4.813968 -0.039706 -0.032209 0.012228 |
| 82.6 | A | 1.0708 | 5.031281 5.295334 4.814964 -0.039830 -0.032163 0.011869 | 5.035373 5.300633 4.812268 -0.040822 -0.032038 0.011895 |
| 84.4 | A | 0.9014 | 5.036435 5.297724 4.811994 -0.041331 -0.032725 0.011322 | 5.030362 5.298115 4.815157 -0.039340 -0.031412 0.012303 |
| 84.6 | A | 1.1667 | 5.034719 5.297940 4.813910 -0.040276 -0.034206 0.011976 | 5.032419 5.298500 4.813692 -0.040367 -0.029915 0.011776 |
| 86.3 | A | 1.0605 | 5.031792 5.298920 4.816690 -0.038454 -0.031928 0.011887 | 5.035516 5.297650 4.811057 -0.042237 -0.032207 0.011658 |
| 88.0 | A | 0.8538 | 5.032030 5.298151 4.811627 -0.042005 -0.031739 0.011462 | 5.034665 5.297906 4.815710 -0.038671 -0.032332 0.012279 |
| 89.1 | A | 0.9388 | 5.038874 5.297592 4.816455 -0.038873 -0.033115 0.012096 | 5.027677 5.298472 4.810976 -0.041875 -0.031081 0.011539 |
| 89.9 | A | 0.9826 | 5.032065 5.291871 4.813384 -0.040533 -0.031890 0.012327 | 5.034651 5.304629 4.814096 -0.040114 -0.032219 0.011528 |
| 90.2 | A | 0.6022 | 5.034748 5.294689 4.813657 -0.039231 -0.032392 0.012303 | 5.031709 5.301146 4.813497 -0.041447 -0.031764 0.011365 |
| 94.0 | A | 0.9802 | 5.037046 5.285218 4.814618 -0.038277 -0.031718 0.013493 | 5.029765 5.311294 4.813202 -0.042507 -0.032418 0.010040 |
| 96.0 | A | 0.6169 | 5.035340 5.304404 4.814376 -0.039932 -0.031939 0.011671 | 5.031141 5.291555 4.812838 -0.040738 -0.032215 0.012070 |
| 97.4 | A | 0.9012 | 5.033034 5.305996 4.815454 -0.041855 -0.033966 0.009325 | 5.033777 5.290177 4.811875 -0.038984 -0.030095 0.014381 |
| 99.4 | A | 0.6283 | 5.032595 5.300717 4.815788 -0.039508 -0.030495 0.012093 | 5.033883 5.295069 4.811370 -0.041188 -0.033618 0.011609 |
| 101.1 | A | 0.5356 | 5.032464 5.294707 4.811977 -0.040553 -0.031961 0.011864 | 5.034042 5.301219 4.815017 -0.040139 -0.032170 0.011807 |
| 103.8 | A | 0.9668 | 5.034140 5.284900 4.816734 -0.039488 -0.032563 0.012879 | 5.032597 5.311873 4.810376 -0.041224 -0.031476 0.011138 |
| 104.4 | A | 0.5265 | 5.033543 5.301685 4.813643 -0.040478 -0.031832 0.011659 | 5.032797 5.294036 4.813535 -0.040213 -0.032303 0.011971 |
| 105.7 | A | 0.5257 | 5.032916 5.296996 4.812935 -0.039863 -0.031969 0.011683 | 5.033634 5.299080 4.813979 -0.040822 -0.032139 0.012019 |
| 106.5 | A | 0.5716 | 5.033420 5.301569 4.815230 -0.040206 -0.031854 0.011569 | 5.033210 5.294398 4.811841 -0.040505 -0.032262 0.012089 |
| 107.8 | A | 0.7107 | 5.034838 5.299121 4.816632 -0.040099 -0.031590 0.012387 | 5.031570 5.296735 4.810795 -0.040673 -0.032529 0.011348 |
| 108.6 | A | 0.5229 | 5.033299 5.298955 4.813259 -0.040467 -0.031786 0.011951 | 5.033345 5.296890 4.813703 -0.040234 -0.032353 0.011676 |
| 109.0 | A | 0.6446 | 5.033623 5.296856 4.813396 -0.040149 -0.031658 0.011704 | 5.033053 5.299274 4.813898 -0.040431 -0.032492 0.011958 |
| 110.4 | A | 0.7102 | 5.033487 5.297672 4.814972 -0.040597 -0.032975 0.011573 | 5.033056 5.297988 4.812169 -0.040101 -0.031203 0.012107 |
| 111.3 | A | 0.4877 | 5.033620 5.298146 4.813106 -0.040285 -0.032145 0.011760 | 5.032831 5.297911 4.813824 -0.040388 -0.031977 0.011912 |
| 111.4 | A | 0.5057 | 5.032576 5.298761 4.814057 -0.040701 -0.032129 0.011830 | 5.033932 5.297253 4.812857 -0.039968 -0.032009 0.011858 |
| 112.1 | A | 0.5475 | 5.033441 5.298203 4.814097 -0.040366 -0.032311 0.011498 | 5.033330 5.297640 4.812834 -0.040333 -0.031831 0.012191 |
| 112.4 | A | 0.6922 | 5.032784 5.300491 4.815353 -0.041185 -0.032344 0.012146 | 5.033968 5.295458 4.811750 -0.039509 -0.031806 0.011510 |
| 112.8 | A | 0.5315 | 5.032948 5.297979 4.814131 -0.040713 -0.032253 0.011841 | 5.033730 5.297948 4.812771 -0.039956 -0.031872 0.011812 |
| 113.2 | A | 0.8765 | 5.033790 5.303521 4.814111 -0.041605 -0.031915 0.011310 | 5.032739 5.292971 4.812879 -0.039041 -0.032283 0.012283 |
| 113.7 | A | 0.9116 | 5.035376 5.297443 4.814545 -0.041038 -0.031390 0.010890 | 5.031729 5.298841 4.812836 -0.039766 -0.032721 0.012695 |
| 114.2 | A | 0.9393 | 5.034371 5.299102 4.810131 -0.039798 -0.030212 0.012818 | 5.032678 5.297183 4.817245 -0.040832 -0.033960 0.010816 |
| 116.3 | A | 0.8856 | 5.029854 5.295992 4.811936 -0.041669 -0.032596 0.010900 | 5.037123 5.300479 4.815467 -0.038974 -0.031472 0.012840 |
| 116.9 | A | 0.8304 | 5.035996 5.299928 4.816024 -0.040279 -0.030779 0.012492 | 5.031080 5.296057 4.811416 -0.040333 -0.033253 0.011318 |
| 117.9 | A | 0.7908 | 5.032395 5.295096 4.813419 -0.040774 -0.033502 0.012398 | 5.033770 5.301009 4.813406 -0.039981 -0.030584 0.011185 |
| 118.8 | A | 0.8164 | 5.036637 5.302458 4.813795 -0.041359 -0.030899 0.012159 | 5.029572 5.293995 4.812842 -0.039363 -0.033125 0.011457 |
| 119.2 | A | 0.9728 | 5.031205 5.300038 4.813415 -0.041511 -0.032988 0.011613 | 5.035497 5.295670 4.812733 -0.039308 -0.031246 0.012366 |
| 119.5 | A | 0.9296 | 5.035218 5.295003 4.813343 -0.040617 -0.032135 0.012596 | 5.031867 5.300510 4.812883 -0.040176 -0.031967 0.010755 |
| 119.7 | A | 0.9361 | 5.035313 5.302985 4.813553 -0.040412 -0.031073 0.011947 | 5.031177 5.293611 4.813266 -0.040295 -0.033180 0.011803 |
| 119.9 | A | 1.1077 | 5.031092 5.298645 4.812652 -0.042990 -0.034039 0.011235 | 5.036757 5.296380 4.813548 -0.037670 -0.030098 0.012640 |
| 120.7 | A | 0.6607 | 5.032126 5.294114 4.813126 -0.040930 -0.032333 0.012785 | 5.034167 5.301859 4.813970 -0.039781 -0.031685 0.010808 |
| 121.3 | A | 0.7408 | 5.032589 5.298100 4.812438 -0.040063 -0.031448 0.012076 | 5.032846 5.298404 4.813952 -0.040646 -0.032704 0.011851 |
| 121.4 | A | 0.8309 | 5.034118 5.295265 4.813398 -0.040794 -0.032113 0.012115 | 5.033479 5.298996 4.812725 -0.039875 -0.031986 0.011335 |
| 122.4 | A | 0.6516 | 5.031705 5.292364 4.812757 -0.040563 -0.032142 0.012130 | 5.034976 5.303610 4.814110 -0.040135 -0.032068 0.011445 |
| 123.3 | A | 0.5938 | 5.033050 5.297444 4.812878 -0.038939 -0.032234 0.010786 | 5.033703 5.298426 4.814021 -0.041729 -0.031936 0.012822 |
| 124.4 | A | 0.8478 | 5.032471 5.295146 4.812891 -0.038945 -0.033874 0.012424 | 5.033900 5.300704 4.812870 -0.041724 -0.030243 0.010962 |
| 124.8 | A | 0.8710 | 5.035856 5.304087 4.813529 -0.042853 -0.033120 0.011667 | 5.030734 5.291762 4.812645 -0.038000 -0.031135 0.012275 |
| 125.2 | A | 0.7751 | 5.033958 5.301820 4.812222 -0.040024 -0.031820 0.011459 | 5.032593 5.293933 4.814132 -0.040679 -0.032324 0.012214 |
| 126.4 | A | 0.8647 | 5.033285 5.293251 4.814276 -0.039903 -0.031165 0.011485 | 5.033086 5.302646 4.811634 -0.040802 -0.033043 0.012294 |
| 126.5 | A | 0.7057 | 5.034614 5.297826 4.814334 -0.039846 -0.031121 0.011646 | 5.031774 5.298074 4.812418 -0.040809 -0.032881 0.012013 |
| 127.3 | A | 0.9066 | 5.030131 5.298074 4.812808 -0.041389 -0.032270 0.011355 | 5.036374 5.297318 4.812883 -0.039253 -0.031796 0.012248 |
| 128.2 | A | 0.9120 | 5.031884 5.296775 4.813190 -0.040170 -0.032678 0.010646 | 5.034833 5.298904 4.813163 -0.040459 -0.031418 0.013107 |
| 128.7 | A | 0.8869 | 5.033093 5.303747 4.811796 -0.041124 -0.032913 0.012920 | 5.033166 5.291911 4.814426 -0.039578 -0.031250 0.010840 |
| 129.8 | A | 0.9280 | 5.036720 5.294737 4.813161 -0.037447 -0.030452 0.012177 | 5.030277 5.301434 4.814386 -0.043211 -0.033716 0.011434 |
| 130.4 | A | 0.6596 | 5.034220 5.295781 4.813450 -0.040627 -0.033216 0.011333 | 5.032398 5.299945 4.813335 -0.040015 -0.030920 0.012404 |
| 131.9 | A | 0.4574 | 5.032197 5.299533 4.812952 -0.040813 -0.031900 0.011544 | 5.034398 5.296305 4.813885 -0.039862 -0.032198 0.012014 |
| 132.8 | A | 0.7314 | 5.034886 5.306328 4.815291 -0.042403 -0.032433 0.009714 | 5.031851 5.290517 4.811808 -0.038549 -0.031743 0.013444 |
| 133.4 | A | 0.6642 | 5.037951 5.299327 4.814560 -0.041078 -0.031059 0.012768 | 5.028711 5.296619 4.812819 -0.039621 -0.033083 0.010913 |
| 134.4 | A | 0.6658 | 5.030976 5.299830 4.814079 -0.041701 -0.032679 0.011958 | 5.035886 5.296672 4.813122 -0.039087 -0.031394 0.011761 |
| 136.4 | A | 0.7260 | 5.031236 5.300436 4.813729 -0.039740 -0.031824 0.011173 | 5.035737 5.295857 4.813569 -0.041012 -0.032256 0.012364 |
| 136.7 | A | 0.5996 | 5.034108 5.301729 4.814663 -0.041303 -0.033040 0.011336 | 5.032593 5.294747 4.812398 -0.039471 -0.031080 0.012363 |
| 137.1 | A | 0.5210 | 5.036215 5.297532 4.813384 -0.039888 -0.031402 0.013122 | 5.030567 5.298696 4.813575 -0.040834 -0.032735 0.010616 |
| 139.3 | A | 0.7040 | 5.031398 5.296638 4.813966 -0.040899 -0.033819 0.011294 | 5.036029 5.300257 4.813818 -0.039759 -0.030289 0.012264 |
| 140.4 | A | 0.6663 | 5.031916 5.295078 4.816328 -0.039522 -0.033089 0.013019 | 5.035035 5.301234 4.811540 -0.041156 -0.031028 0.010652 |
| 141.4 | A | 0.6160 | 5.033354 5.297161 4.813431 -0.040357 -0.031308 0.013022 | 5.034086 5.299578 4.814001 -0.040305 -0.032804 0.010628 |
| 143.3 | A | 0.6333 | 5.034236 5.303340 4.814931 -0.041183 -0.033370 0.011319 | 5.032976 5.293279 4.812613 -0.039534 -0.030761 0.012396 |
| 146.6 | A | 0.6332 | 5.034598 5.296170 4.812434 -0.040583 -0.030906 0.013223 | 5.032655 5.300305 4.815384 -0.040047 -0.033229 0.010431 |
| 147.4 | A | 0.4078 | 5.032564 5.293068 4.816395 -0.038675 -0.033439 0.011315 | 5.034134 5.303073 4.810589 -0.042066 -0.030681 0.012221 |
| 150.0 | A | 0.3566 | 5.032774 5.302188 4.815354 -0.042701 -0.033116 0.011628 | 5.033884 5.293866 4.811628 -0.038066 -0.031060 0.012149 |
| 151.6 | A | 0.4583 | 5.034508 5.296082 4.813977 -0.039198 -0.032643 0.011852 | 5.032204 5.299971 4.813838 -0.041460 -0.031430 0.011796 |
| 156.0 | A | 0.4494 | 5.032116 5.295493 4.816175 -0.040449 -0.028982 0.012735 | 5.034581 5.300556 4.811174 -0.040197 -0.035191 0.011058 |
| 161.8 | A | 0.3537 | 5.033437 5.296917 4.815590 -0.041210 -0.032592 0.011232 | 5.033105 5.298951 4.811748 -0.039485 -0.031554 0.012449 |
| 172.6 | A | 0.3693 | 5.034665 5.298129 4.814039 -0.041193 -0.033021 0.009520 | 5.032426 5.297448 4.813053 -0.039431 -0.031012 0.014220 |
| 176.1 | A | 0.2714 | 5.031149 5.294241 4.813825 -0.040070 -0.032588 0.013788 | 5.035483 5.301694 4.813217 -0.040657 -0.031470 0.009789 |
| 181.8 | A | 0.3765 | 5.036501 5.305708 4.812803 -0.043127 -0.031464 0.008376 | 5.029903 5.290359 4.814294 -0.037637 -0.032708 0.015340 |
| 188.1 | A | 0.3541 | 5.035406 5.309307 4.815802 -0.046264 -0.032631 0.010614 | 5.031470 5.287371 4.811633 -0.034748 -0.031555 0.013027 |
| 194.7 | A | 0.2756 | 5.035052 5.303584 4.814608 -0.038909 -0.031508 0.009418 | 5.031732 5.292920 4.812627 -0.041924 -0.032627 0.014242 |
| 204.1 | A | 0.3313 | 5.035816 5.302902 4.814782 -0.039847 -0.030344 0.013243 | 5.030845 5.293577 4.812641 -0.040920 -0.033645 0.010457 |
| 205.5 | A | 0.2597 | 5.035429 5.293617 4.814036 -0.038863 -0.032810 0.012968 | 5.031566 5.302707 4.813408 -0.041905 -0.031183 0.010660 |
| 216.5 | A | 0.2529 | 5.027360 5.294233 4.814467 -0.040186 -0.031367 0.011774 | 5.039337 5.302008 4.812565 -0.040478 -0.032764 0.012032 |
| 225.1 | A | 0.2504 | 5.036586 5.298337 4.812907 -0.039555 -0.030082 0.005716 | 5.030063 5.297691 4.814385 -0.041117 -0.034065 0.017921 |
| 234.5 | A | 0.2346 | 5.030206 5.296687 4.816668 -0.041007 -0.032125 0.014612 | 5.036509 5.299984 4.810549 -0.039843 -0.032074 0.009168 |
| 240.6 | A | 0.2281 | 5.027898 5.283793 4.809796 -0.038921 -0.030825 0.012274 | 5.038960 5.312696 4.817428 -0.041864 -0.033430 0.011400 |
| 252.5 | A | 0.2763 | 5.030171 5.301476 4.812336 -0.041445 -0.032450 0.012344 | 5.037059 5.294640 4.814870 -0.039213 -0.031741 0.011364 |
| 263.9 | A | 0.2372 | 5.035437 5.294695 4.808177 -0.038628 -0.031437 0.011639 | 5.031202 5.301348 4.819249 -0.042135 -0.032568 0.011997 |
| 272.8 | A | 0.2124 | 5.032741 5.288756 4.812537 -0.039468 -0.031976 0.014313 | 5.034145 5.308724 4.814686 -0.041443 -0.032230 0.009295 |
| 276.7 | A | 0.2668 | 5.034585 5.301447 4.812663 -0.039707 -0.032288 0.013713 | 5.032061 5.294739 4.814836 -0.041107 -0.031892 0.009914 |
| 298.0 | A | 0.2229 | 5.038707 5.312234 4.815486 -0.040136 -0.031299 0.009726 | 5.028461 5.284945 4.811829 -0.040660 -0.032737 0.013761 |
| 306.0 | A | 0.3516 | 5.042205 5.297544 4.816075 -0.043154 -0.030034 0.009417 | 5.025831 5.300197 4.812430 -0.037930 -0.034034 0.014033 |
| 320.6 | A | 0.2641 | 5.034652 5.318721 4.810359 -0.041014 -0.033889 0.009956 | 5.032479 5.279194 4.817546 -0.039759 -0.030277 0.013711 |
| 331.9 | A | 0.3110 | 5.034759 5.303594 4.814544 -0.040555 -0.028549 0.012590 | 5.033749 5.295109 4.814151 -0.040607 -0.036103 0.011071 |
| 337.8 | A | 0.2416 | 5.032738 5.312515 4.815916 -0.039800 -0.033361 0.007539 | 5.034319 5.284724 4.811741 -0.041189 -0.030737 0.016015 |
| 351.8 | A | 0.2635 | 5.038931 5.312884 4.815671 -0.040839 -0.031844 0.009742 | 5.028838 5.284453 4.812333 -0.039930 -0.032162 0.013839 |
| 372.2 | A | 0.3627 | 5.041349 5.294798 4.816624 -0.039326 -0.027877 0.012058 | 5.031345 5.304521 4.812647 -0.041987 -0.036560 0.010458 |
| 386.0 | A | 0.2435 | 5.031895 5.295301 4.813621 -0.042893 -0.032158 0.011330 | 5.035566 5.301856 4.813948 -0.037870 -0.031876 0.012310 |
| 401.1 | A | 0.2452 | 5.034695 5.288714 4.814678 -0.034375 -0.032382 0.012955 | 5.032624 5.307811 4.813767 -0.046487 -0.031581 0.010866 |
| 421.3 | A | 0.3206 | 5.030484 5.298049 4.809802 -0.039263 -0.027452 0.018241 | 5.037369 5.303895 4.818599 -0.042307 -0.036829 0.005228 |
| 435.9 | A | 0.2937 | 5.039305 5.256806 4.813462 -0.036528 -0.032461 0.014467 | 5.032024 5.349372 4.815032 -0.045071 -0.031965 0.008449 |
| 642.7 | A | 0.1403 | 5.043758 5.403349 4.821023 -0.054691 -0.031020 0.006059 | 5.024785 5.226213 4.807598 -0.031682 -0.033544 0.015220 |
| 658.4 | A | 0.1364 | 5.027943 5.272299 4.811583 -0.041415 -0.031084 0.014587 | 5.040323 5.347222 4.816373 -0.041671 -0.032761 0.007561 |
| 686.6 | A | 0.1727 | 5.058590 5.301454 4.815007 -0.039218 -0.034666 -0.006359 | 5.019448 5.304669 4.813789 -0.042222 -0.029640 0.024806 |
| 691.3 | A | 0.2667 | 5.013321 5.345085 4.812508 -0.044570 -0.032024 0.015388 | 5.060735 5.264283 4.817632 -0.038060 -0.032519 0.006477 |
| 707.6 | A | 0.2500 | 5.025599 5.324940 4.813844 -0.042033 -0.034761 0.021517 | 5.047252 5.282114 4.816281 -0.039439 -0.028495 0.000784 |
| 719.8 | A | 0.1796 | 5.064145 5.284299 4.814025 -0.033308 -0.033528 0.016624 | 5.009219 5.318734 4.814986 -0.048173 -0.031328 0.006831 |
| 775.9 | A | 0.1674 | 5.048638 5.292378 4.816155 -0.035393 -0.032801 0.008100 | 5.024777 5.310581 4.813615 -0.045527 -0.031983 0.013565 |
| 785.9 | A | 0.2038 | 5.035741 5.319015 4.811195 -0.043506 -0.027388 -0.000497 | 5.044779 5.290918 4.819362 -0.038180 -0.037918 0.024516 |

The mean of a mode's two senses misses the relaxed cell's ε∞ by up to 0.115. Some may also be the change of ε∞ in second order. What the two senses share cancels in their difference.

So the Raman tensors, in Å²/√amu, are as follows, with one for each partner of a degenerate mode.

| cm⁻¹ | Symmetry | xx | yy | zz | yz | xz | xy |
| --- | --- | --- | --- | --- | --- | --- | --- |
| 28.1 | A | -0.038 | -0.534 | -0.087 | -0.074 | 0.229 | 0.238 |
| 31.1 | A | 0.014 | 0.158 | 0.091 | 0.099 | 0.133 | -0.084 |
| 31.8 | A | -0.030 | -0.053 | -0.101 | -0.080 | -0.114 | -0.012 |
| 32.0 | A | -0.021 | 0.033 | 0.100 | 0.023 | 0.084 | -0.005 |
| 42.6 | A | 0.022 | 0.155 | -0.073 | -0.007 | -0.306 | -0.142 |
| 45.5 | A | -0.007 | 0.029 | -0.189 | -0.243 | -0.110 | 0.204 |
| 46.0 | A | 0.127 | 0.051 | -0.066 | 0.139 | -0.024 | 0.247 |
| 49.4 | A | 0.018 | -0.053 | 0.046 | 0.019 | 0.035 | 0.029 |
| 49.8 | A | -0.030 | -0.085 | 0.048 | 0.000 | 0.012 | -0.059 |
| 52.5 | A | -0.095 | -0.086 | 0.093 | -0.056 | 0.003 | -0.036 |
| 53.5 | A | -0.056 | 0.000 | -0.030 | 0.057 | 0.061 | 0.269 |
| 55.7 | A | 0.300 | 0.909 | 0.217 | 0.071 | -0.013 | 0.040 |
| 57.0 | A | 0.203 | -0.157 | -0.003 | -0.144 | -0.057 | -0.110 |
| 58.3 | A | 0.071 | 0.243 | -0.036 | -0.080 | -0.085 | 0.190 |
| 60.4 | A | 0.025 | 0.334 | -0.044 | 0.117 | 0.221 | 0.046 |
| 61.5 | A | -0.046 | 0.302 | 0.185 | -0.067 | 0.162 | -0.117 |
| 62.9 | A | 0.142 | 0.165 | 0.072 | -0.156 | -0.060 | 0.083 |
| 64.0 | A | -0.092 | -0.389 | -0.027 | 0.069 | -0.152 | -0.002 |
| 64.7 | A | -0.203 | -0.111 | -0.017 | 0.003 | 0.099 | 0.048 |
| 66.1 | A | 0.183 | 0.637 | 0.050 | -0.212 | -0.037 | -0.111 |
| 68.1 | A | -0.103 | 0.058 | 0.360 | 0.011 | 0.039 | 0.009 |
| 68.6 | A | -0.433 | -0.615 | -0.188 | -0.073 | 0.052 | 0.011 |
| 70.1 | A | 0.268 | 0.619 | -0.372 | 0.005 | -0.020 | -0.014 |
| 70.8 | A | -0.509 | 0.071 | 0.013 | -0.147 | -0.099 | 0.029 |
| 72.8 | A | 0.242 | 0.185 | -0.161 | 0.138 | -0.005 | -0.120 |
| 73.5 | A | -0.032 | -0.295 | -0.313 | 0.326 | -0.049 | -0.184 |
| 73.8 | A | 0.056 | 0.516 | -0.145 | -0.014 | -0.100 | 0.027 |
| 75.9 | A | -0.069 | -1.071 | -0.351 | 0.222 | 0.030 | 0.038 |
| 76.3 | A | 0.086 | 0.352 | 0.201 | 0.048 | -0.037 | -0.063 |
| 76.5 | A | -0.084 | -0.312 | -0.154 | -0.055 | 0.033 | 0.049 |
| 77.2 | A | 0.090 | -0.433 | 0.028 | 0.025 | -0.064 | -0.061 |
| 77.3 | A | -0.003 | -0.154 | -0.023 | 0.100 | 0.001 | 0.055 |
| 78.5 | A | -0.009 | 0.151 | 0.034 | 0.049 | 0.011 | 0.008 |
| 79.2 | A | -0.123 | 0.632 | 0.188 | -0.243 | 0.156 | -0.116 |
| 79.6 | A | -0.065 | 0.131 | 0.089 | -0.010 | -0.038 | -0.046 |
| 80.5 | A | 0.096 | 0.692 | 0.026 | -0.051 | -0.186 | -0.025 |
| 80.9 | A | -0.353 | -0.057 | 0.147 | -0.059 | 0.026 | -0.285 |
| 81.5 | A | 0.243 | -0.207 | -0.065 | -0.085 | 0.022 | -0.047 |
| 82.6 | A | -0.219 | -0.284 | 0.145 | 0.053 | -0.007 | -0.001 |
| 84.4 | A | 0.387 | -0.025 | -0.202 | -0.127 | -0.084 | -0.063 |
| 84.6 | A | 0.113 | -0.028 | 0.011 | 0.004 | -0.211 | 0.010 |
| 86.3 | A | -0.202 | 0.069 | 0.305 | 0.205 | 0.015 | 0.012 |
| 88.0 | A | -0.177 | 0.016 | -0.275 | -0.224 | 0.040 | -0.055 |
| 89.1 | A | 0.685 | -0.054 | 0.335 | 0.184 | -0.124 | 0.034 |
| 89.9 | A | -0.151 | -0.746 | -0.042 | -0.024 | 0.019 | 0.047 |
| 90.2 | A | 0.290 | -0.616 | 0.015 | 0.211 | -0.060 | 0.089 |
| 94.0 | A | 0.427 | -1.528 | 0.083 | 0.248 | 0.041 | 0.202 |
| 96.0 | A | 0.391 | 1.196 | 0.143 | 0.075 | 0.026 | -0.037 |
| 97.4 | A | -0.047 | 1.008 | 0.228 | -0.183 | -0.247 | -0.322 |
| 99.4 | A | -0.118 | 0.516 | 0.404 | 0.154 | 0.285 | 0.044 |
| 101.1 | A | -0.169 | -0.698 | -0.326 | -0.044 | 0.022 | 0.006 |
| 103.8 | A | 0.092 | -1.602 | 0.378 | 0.103 | -0.065 | 0.103 |
| 104.4 | A | 0.081 | 0.834 | 0.012 | -0.029 | 0.051 | -0.034 |
| 105.7 | A | -0.078 | -0.228 | -0.114 | 0.105 | 0.019 | -0.037 |
| 106.5 | A | 0.021 | 0.720 | 0.341 | 0.030 | 0.041 | -0.052 |
| 107.8 | A | 0.264 | 0.193 | 0.472 | 0.046 | 0.076 | 0.084 |
| 108.6 | A | -0.005 | 0.227 | -0.049 | -0.026 | 0.062 | 0.030 |
| 109.0 | A | 0.051 | -0.215 | -0.045 | 0.025 | 0.074 | -0.023 |
| 110.4 | A | 0.035 | -0.026 | 0.227 | -0.040 | -0.143 | -0.043 |
| 111.3 | A | 0.093 | 0.028 | -0.085 | 0.012 | -0.020 | -0.018 |
| 111.4 | A | -0.154 | 0.171 | 0.136 | -0.083 | -0.014 | -0.003 |
| 112.1 | A | 0.012 | 0.059 | 0.133 | -0.003 | -0.050 | -0.073 |
| 112.4 | A | -0.098 | 0.418 | 0.299 | -0.139 | -0.045 | 0.053 |
| 112.8 | A | -0.084 | 0.003 | 0.147 | -0.082 | -0.041 | 0.003 |
| 113.2 | A | 0.069 | 0.691 | 0.081 | -0.168 | 0.024 | -0.064 |
| 113.7 | A | 0.230 | -0.088 | 0.108 | -0.080 | 0.084 | -0.114 |
| 114.2 | A | 0.104 | 0.117 | -0.435 | 0.063 | 0.229 | 0.122 |
| 116.3 | A | -0.471 | -0.291 | -0.229 | -0.175 | -0.073 | -0.126 |
| 116.9 | A | 0.340 | 0.268 | 0.319 | 0.004 | 0.171 | 0.081 |
| 117.9 | A | -0.100 | -0.429 | 0.001 | -0.058 | -0.212 | 0.088 |
| 118.8 | A | 0.497 | 0.595 | 0.067 | -0.140 | 0.157 | 0.049 |
| 119.2 | A | -0.253 | 0.258 | 0.040 | -0.130 | -0.103 | -0.044 |
| 119.5 | A | 0.207 | -0.340 | 0.028 | -0.027 | -0.010 | 0.114 |
| 119.7 | A | 0.254 | 0.575 | 0.018 | -0.007 | 0.129 | 0.009 |
| 119.9 | A | -0.294 | 0.117 | -0.046 | -0.276 | -0.204 | -0.073 |
| 120.7 | A | -0.177 | -0.673 | -0.073 | -0.100 | -0.056 | 0.172 |
| 121.3 | A | -0.020 | -0.024 | -0.117 | 0.045 | 0.097 | 0.017 |
| 121.4 | A | 0.044 | -0.258 | 0.047 | -0.064 | -0.009 | 0.054 |
| 122.4 | A | -0.288 | -0.991 | -0.119 | -0.038 | -0.007 | 0.060 |
| 123.3 | A | -0.063 | -0.095 | -0.110 | 0.270 | -0.029 | -0.197 |
| 124.4 | A | -0.097 | -0.377 | 0.001 | 0.188 | -0.246 | 0.099 |
| 124.8 | A | 0.338 | 0.813 | 0.058 | -0.320 | -0.131 | -0.040 |
| 125.2 | A | 0.101 | 0.584 | -0.142 | 0.049 | 0.037 | -0.056 |
| 126.4 | A | 0.013 | -0.624 | 0.175 | 0.060 | 0.125 | -0.054 |
| 126.5 | A | 0.231 | -0.020 | 0.156 | 0.078 | 0.143 | -0.030 |
| 127.3 | A | -0.395 | 0.048 | -0.005 | -0.135 | -0.030 | -0.057 |
| 128.2 | A | -0.186 | -0.134 | 0.002 | 0.018 | -0.079 | -0.155 |
| 128.7 | A | -0.005 | 0.766 | -0.170 | -0.100 | -0.108 | 0.135 |
| 129.8 | A | 0.399 | -0.414 | -0.076 | 0.357 | 0.202 | 0.046 |
| 130.4 | A | 0.159 | -0.363 | 0.010 | -0.053 | -0.200 | -0.093 |
| 131.9 | A | -0.276 | 0.405 | -0.117 | -0.119 | 0.037 | -0.059 |
| 132.8 | A | 0.238 | 1.241 | 0.273 | -0.303 | -0.054 | -0.293 |
| 133.4 | A | 0.799 | 0.234 | 0.151 | -0.126 | 0.175 | 0.160 |
| 134.4 | A | -0.424 | 0.272 | 0.083 | -0.225 | -0.111 | 0.017 |
| 136.4 | A | -0.356 | 0.362 | 0.013 | 0.101 | 0.034 | -0.094 |
| 136.7 | A | 0.145 | 0.669 | 0.217 | -0.175 | -0.188 | -0.098 |
| 137.1 | A | 0.623 | -0.128 | -0.021 | 0.104 | 0.147 | 0.276 |
| 139.3 | A | -0.378 | -0.295 | 0.012 | -0.093 | -0.288 | -0.079 |
| 140.4 | A | -0.269 | -0.531 | 0.413 | 0.141 | -0.178 | 0.204 |
| 141.4 | A | -0.068 | -0.225 | -0.053 | -0.005 | 0.140 | 0.223 |
| 143.3 | A | 0.114 | 0.912 | 0.210 | -0.150 | -0.237 | -0.098 |
| 146.6 | A | 0.176 | -0.375 | -0.268 | -0.049 | 0.211 | 0.253 |
| 147.4 | A | -0.221 | -1.409 | 0.818 | 0.478 | -0.388 | -0.128 |
| 150.0 | A | -0.179 | 1.340 | 0.600 | -0.747 | -0.331 | -0.084 |
| 151.6 | A | 0.289 | -0.487 | 0.018 | 0.283 | -0.152 | 0.007 |
| 156.0 | A | -0.315 | -0.647 | 0.639 | -0.032 | 0.794 | 0.214 |
| 161.8 | A | 0.054 | -0.330 | 0.624 | -0.280 | -0.169 | -0.198 |
| 172.6 | A | 0.348 | 0.106 | 0.153 | -0.274 | -0.312 | -0.731 |
| 176.1 | A | -0.917 | -1.577 | 0.129 | 0.124 | -0.236 | 0.846 |
| 181.8 | A | 1.006 | 2.341 | -0.227 | -0.837 | 0.190 | -1.062 |
| 188.1 | A | 0.638 | 3.558 | 0.676 | -1.868 | -0.175 | -0.391 |
| 194.7 | A | 0.692 | 2.222 | 0.413 | 0.628 | 0.233 | -1.005 |
| 204.1 | A | 0.862 | 1.617 | 0.371 | 0.186 | 0.572 | 0.483 |
| 205.5 | A | 0.854 | -2.010 | 0.139 | 0.673 | -0.360 | 0.511 |
| 216.5 | A | -2.719 | -1.765 | 0.432 | 0.066 | 0.317 | -0.059 |
| 225.1 | A | 1.496 | 0.148 | -0.339 | 0.358 | 0.913 | -2.799 |
| 234.5 | A | -1.543 | -0.807 | 1.498 | -0.285 | -0.012 | 1.333 |
| 240.6 | A | -2.786 | -7.278 | -1.922 | 0.741 | 0.656 | 0.220 |
| 252.5 | A | -1.432 | 1.421 | -0.527 | -0.464 | -0.148 | 0.204 |
| 263.9 | A | 1.026 | -1.611 | -2.681 | 0.849 | 0.274 | -0.087 |
| 272.8 | A | -0.380 | -5.398 | -0.581 | 0.534 | 0.069 | 1.356 |
| 276.7 | A | 0.543 | 1.444 | -0.468 | 0.301 | -0.085 | 0.818 |
| 298.0 | A | 2.640 | 7.031 | 0.942 | 0.135 | 0.371 | -1.040 |
| 306.0 | A | 2.675 | -0.433 | 0.595 | -0.853 | 0.653 | -0.754 |
| 320.6 | A | 0.473 | 8.594 | -1.563 | -0.273 | -0.785 | -0.817 |
| 331.9 | A | 0.187 | 1.567 | 0.072 | 0.010 | 1.395 | 0.281 |
| 337.8 | A | -0.376 | 6.605 | 0.992 | 0.330 | -0.624 | -2.015 |
| 351.8 | A | 2.200 | 6.196 | 0.727 | -0.198 | 0.069 | -0.893 |
| 372.2 | A | 1.584 | -1.539 | 0.630 | 0.421 | 1.375 | 0.253 |
| 386.0 | A | -0.866 | -1.546 | -0.077 | -1.185 | -0.066 | -0.231 |
| 401.1 | A | 0.485 | -4.473 | 0.213 | 2.837 | -0.188 | 0.489 |
| 421.3 | A | -1.233 | -1.047 | -1.576 | 0.545 | 1.680 | 2.331 |
| 435.9 | A | 1.424 | -18.101 | -0.307 | 1.671 | -0.097 | 1.177 |
| 642.7 | A | 7.767 | 72.520 | 5.496 | -9.420 | 1.033 | -3.751 |
| 658.4 | A | -5.213 | -31.549 | -2.017 | 0.108 | 0.706 | 2.959 |
| 686.6 | A | 13.016 | -1.069 | 0.405 | 0.999 | -1.671 | -10.363 |
| 691.3 | A | -10.210 | 17.400 | -1.103 | -1.402 | 0.107 | 1.919 |
| 707.6 | A | -4.974 | 9.838 | -0.560 | -0.596 | -1.439 | 4.763 |
| 719.8 | A | 17.562 | -11.011 | -0.307 | 4.753 | -0.703 | 3.131 |
| 775.9 | A | 8.186 | -6.245 | 0.872 | 3.477 | -0.280 | -1.875 |
| 785.9 | A | -2.547 | 7.918 | -2.302 | -1.501 | 2.968 | -7.049 |

### The lines of a powder

A powder sees only a tensor's mean a and its anisotropy γ, summed in squares over any partners. The activity, here for each primitive cell, is 45a² + 7γ², and the depolarisation ratio is 3γ²/(45a² + 4γ²), which is 0.75 unless the mode keeps the whole symmetry. For the strongest line, at 643 cm⁻¹ (A), a² = 817.6398 and γ² = 4656.7101 Å⁴/amu, so 45a² + 7γ² = 69390.76. A line's area is the activity times (ν₀ − ν)⁴ (n + 1)/ν, where ν₀ is the laser's 18,797 cm⁻¹ and n is the mode's occupation, here 0.048 at 300 K. These modes include polar ones. Light that is sent straight back makes a wave along its own path, whose field mixes those modes and moves some of their scattering to other frequencies. So the waves were found for 300 directions, and each one's scattering was shared among the modes that it is made of, with a weight of 1/(1 + (Δ/15 cm⁻¹)⁴) for its distance Δ from each. That usually lowers a polar line's activity, and mixing can raise it. The depolarisation ratios are those of the plain tensors. For this line the activity that is seen becomes 69532.60. As the share of the light that is sent straight back, this line's is 4982 × 10⁻⁹ per cm and steradian.

| cm⁻¹ | Symmetry | a² | γ² | Activity (Å⁴/amu) | Activity seen | Depolarisation | Area (strongest = 100) | Kinetic energy and motion |
| --- | --- | --- | --- | --- | --- | --- | --- | --- |
| 28.1 | A | 0.0483 | 0.567 | 6.14 | 6.23 | 0.38 | 1.8 | Ba 67%, Se 28% |
| 31.1 | A | 0.0077 | 0.120 | 1.18 | 1.16 | 0.44 | 0.3 | Ba 66%, Se 24% |
| 31.8 | A | 0.0038 | 0.0625 | 0.608 | 0.593 | 0.45 | 0.1 | Ba 63%, Se 31% |
| 32.0 | A | 0.0014 | 0.0339 | 0.300 | 0.488 | 0.51 | 0.1 | Ba 61%, Se 33% |
| 42.6 | A | 0.0012 | 0.381 | 2.72 | 2.71 | 0.72 | 0.3 | Ba 63%, Se 32% |
| 45.5 | A | 0.0031 | 0.380 | 2.80 | 2.80 | 0.69 | 0.3 | Ba 63%, Se 32% |
| 46.0 | A | 0.0014 | 0.271 | 1.96 | 2.16 | 0.71 | 0.2 | Ba 71%, Se 28% |
| 49.4 | A | 0 | 0.0152 | 0.107 | 0.0980 | 0.74 | 0.0 | Ba 64%, Se 35% |
| 49.8 | A | 0.0005 | 0.0242 | 0.191 | 0.175 | 0.61 | 0.0 | Ba 65%, Se 34% |
| 52.5 | A | 0.0009 | 0.0471 | 0.368 | 0.323 | 0.62 | 0.0 | Ba 67%, Se 30% |
| 53.5 | A | 0.0008 | 0.240 | 1.72 | 1.66 | 0.72 | 0.1 | Ba 80%, Se 17% |
| 55.7 | A | 0.226 | 0.450 | 13.3 | 12.7 | 0.11 | 1.0 | Ba 78%, Se 19% |
| 57.0 | A | 0.0002 | 0.206 | 1.45 | 1.60 | 0.74 | 0.1 | Ba 76%, Se 22% |
| 58.3 | A | 0.0086 | 0.209 | 1.85 | 1.62 | 0.51 | 0.1 | Ba 76%, Se 22% |
| 60.4 | A | 0.0110 | 0.315 | 2.70 | 2.69 | 0.54 | 0.2 | Ba 78%, Se 19% |
| 61.5 | A | 0.0216 | 0.228 | 2.57 | 2.34 | 0.36 | 0.1 | Ba 75%, Se 22% |
| 62.9 | A | 0.0160 | 0.112 | 1.50 | 1.24 | 0.29 | 0.1 | Ba 72%, Se 27% |
| 64.0 | A | 0.0286 | 0.195 | 2.65 | 2.52 | 0.28 | 0.1 | Ba 77%, Se 21% |
| 64.7 | A | 0.0122 | 0.0624 | 0.986 | 1.16 | 0.23 | 0.1 | Ba 73%, Se 25% |
| 66.1 | A | 0.0840 | 0.461 | 7.00 | 7.16 | 0.25 | 0.4 | Ba 62%, Se 37% |
| 68.1 | A | 0.0110 | 0.171 | 1.69 | 1.95 | 0.43 | 0.1 | Ba 77%, Se 22% |
| 68.6 | A | 0.170 | 0.161 | 8.77 | 9.39 | 0.06 | 0.5 | Ba 77%, Se 16% |
| 70.1 | A | 0.0294 | 0.758 | 6.63 | 7.26 | 0.52 | 0.4 | Ba 77%, Se 21% |
| 70.8 | A | 0.0201 | 0.403 | 3.72 | 3.08 | 0.48 | 0.2 | Ba 82% |
| 72.8 | A | 0.0078 | 0.244 | 2.06 | 1.83 | 0.55 | 0.1 | Ba 81%, Se 17% |
| 73.5 | A | 0.0455 | 0.502 | 5.56 | 5.53 | 0.37 | 0.3 | Ba 79%, Se 16% |
| 73.8 | A | 0.0203 | 0.377 | 3.55 | 4.36 | 0.47 | 0.2 | Ba 83%, Se 15% |
| 75.9 | A | 0.247 | 0.956 | 17.8 | 18.4 | 0.19 | 0.8 | Ba 81%, Se 18% |
| 76.3 | A | 0.0454 | 0.0761 | 2.58 | 2.52 | 0.10 | 0.1 | Ba 91% |
| 76.5 | A | 0.0337 | 0.0606 | 1.94 | 1.70 | 0.10 | 0.1 | Ba 93% |
| 77.2 | A | 0.0111 | 0.270 | 2.39 | 1.67 | 0.51 | 0.1 | Ba 86% |
| 77.3 | A | 0.0036 | 0.0589 | 0.575 | 0.795 | 0.44 | 0.0 | Ba 91% |
| 78.5 | A | 0.0035 | 0.0284 | 0.354 | 0.465 | 0.32 | 0.0 | Ba 97% |
| 79.2 | A | 0.0540 | 0.722 | 7.49 | 7.02 | 0.41 | 0.3 | Ba 82%, Se 16% |
| 79.6 | A | 0.0027 | 0.0431 | 0.422 | 0.655 | 0.44 | 0.0 | Ba 98% |
| 80.5 | A | 0.0735 | 0.515 | 6.92 | 7.25 | 0.29 | 0.3 | Ba 84% |
| 80.9 | A | 0.0077 | 0.446 | 3.47 | 5.04 | 0.63 | 0.2 | Ba 83% |
| 81.5 | A | 0.0001 | 0.188 | 1.32 | 1.14 | 0.75 | 0.0 | Ba 80%, Se 17% |
| 82.6 | A | 0.0143 | 0.169 | 1.83 | 2.04 | 0.38 | 0.1 | Ba 84% |
| 84.4 | A | 0.0029 | 0.355 | 2.61 | 2.48 | 0.69 | 0.1 | Ba 86% |
| 84.6 | A | 0.0010 | 0.150 | 1.10 | 1.45 | 0.70 | 0.1 | Ba 74%, Se 23% |
| 86.3 | A | 0.0033 | 0.320 | 2.39 | 3.04 | 0.67 | 0.1 | Ba 67%, Se 32% |
| 88.0 | A | 0.0211 | 0.230 | 2.56 | 3.08 | 0.37 | 0.1 | Ba 63%, Se 36% |
| 89.1 | A | 0.104 | 0.561 | 8.59 | 9.92 | 0.24 | 0.3 | Ba 73%, Se 25% |
| 89.9 | A | 0.0978 | 0.440 | 7.48 | 6.24 | 0.21 | 0.2 | Ba 76%, Se 21% |
| 90.2 | A | 0.0107 | 0.816 | 6.19 | 4.25 | 0.65 | 0.1 | Ba 57%, Se 41% |
| 94.0 | A | 0.115 | 3.58 | 30.2 | 21.4 | 0.55 | 0.6 | Ba 65%, Se 28% |
| 96.0 | A | 0.333 | 0.932 | 21.5 | 17.1 | 0.15 | 0.5 | Ba 51%, Se 41% |
| 97.4 | A | 0.157 | 1.49 | 17.5 | 17.6 | 0.34 | 0.5 | Ba 57%, Se 37% |
| 99.4 | A | 0.0715 | 0.664 | 7.87 | 11.7 | 0.34 | 0.3 | Ba 61%, Se 32% |
| 101.1 | A | 0.158 | 0.229 | 8.72 | 8.72 | 0.09 | 0.2 | Ba 52%, Se 46% |
| 103.8 | A | 0.143 | 3.51 | 31.0 | 28.7 | 0.51 | 0.7 | Ba 75%, Se 22% |
| 104.4 | A | 0.0956 | 0.638 | 8.77 | 10.4 | 0.28 | 0.3 | Se 69%, Ba 30% |
| 105.7 | A | 0.0196 | 0.0563 | 1.28 | 1.94 | 0.15 | 0.0 | Se 82%, Ba 17% |
| 106.5 | A | 0.130 | 0.384 | 8.54 | 8.56 | 0.16 | 0.2 | Se 70%, Ba 28% |
| 107.8 | A | 0.0958 | 0.108 | 5.07 | 4.84 | 0.07 | 0.1 | Se 61%, Ba 37% |
| 108.6 | A | 0.0033 | 0.0821 | 0.724 | 0.959 | 0.52 | 0.0 | Se 80%, Ba 19% |
| 109.0 | A | 0.0049 | 0.0746 | 0.741 | 0.662 | 0.43 | 0.0 | Se 57%, Ba 40% |
| 110.4 | A | 0.0062 | 0.124 | 1.15 | 1.27 | 0.48 | 0.0 | Se 62%, Ba 37% |
| 111.3 | A | 0.0001 | 0.0267 | 0.194 | 0.290 | 0.71 | 0.0 | Se 91% |
| 111.4 | A | 0.0026 | 0.117 | 0.937 | 0.837 | 0.60 | 0.0 | Se 90% |
| 112.1 | A | 0.0046 | 0.0346 | 0.449 | 0.484 | 0.30 | 0.0 | Se 95% |
| 112.4 | A | 0.0425 | 0.291 | 3.95 | 3.88 | 0.28 | 0.1 | Se 55%, Ba 43% |
| 112.8 | A | 0.0005 | 0.0661 | 0.484 | 1.29 | 0.69 | 0.0 | Se 92% |
| 113.2 | A | 0.0786 | 0.479 | 6.89 | 5.52 | 0.26 | 0.1 | Ba 59%, Se 41% |
| 113.7 | A | 0.0069 | 0.156 | 1.40 | 3.44 | 0.50 | 0.1 | Ba 49%, Se 49% |
| 114.2 | A | 0.0051 | 0.512 | 3.81 | 3.98 | 0.67 | 0.1 | Ba 57%, Se 39% |
| 116.3 | A | 0.109 | 0.203 | 6.33 | 6.86 | 0.11 | 0.1 | Ba 56%, Se 38% |
| 116.9 | A | 0.0953 | 0.112 | 5.07 | 5.15 | 0.07 | 0.1 | Ba 51%, Se 45% |
| 117.9 | A | 0.0310 | 0.320 | 3.64 | 4.03 | 0.36 | 0.1 | Se 59%, Ba 38% |
| 118.8 | A | 0.149 | 0.377 | 9.36 | 5.86 | 0.14 | 0.1 | Se 63%, Ba 34% |
| 119.2 | A | 0.0002 | 0.286 | 2.01 | 3.34 | 0.74 | 0.1 | Se 60%, Ba 37% |
| 119.5 | A | 0.0012 | 0.275 | 1.98 | 3.31 | 0.71 | 0.1 | Se 61%, Ba 37% |
| 119.7 | A | 0.0796 | 0.285 | 5.58 | 5.83 | 0.18 | 0.1 | Ba 54%, Se 44% |
| 119.9 | A | 0.0055 | 0.498 | 3.73 | 3.54 | 0.67 | 0.1 | Se 56%, Ba 41% |
| 120.7 | A | 0.0948 | 0.436 | 7.32 | 5.23 | 0.22 | 0.1 | Se 61%, Ba 38% |
| 121.3 | A | 0.0029 | 0.0447 | 0.442 | 1.58 | 0.43 | 0.0 | Se 62%, Ba 37% |
| 121.4 | A | 0.0031 | 0.113 | 0.931 | 1.30 | 0.57 | 0.0 | Se 63%, Ba 37% |
| 122.4 | A | 0.217 | 0.657 | 14.4 | 11.3 | 0.16 | 0.2 | Se 53%, Ba 42% |
| 123.3 | A | 0.0080 | 0.339 | 2.73 | 4.94 | 0.59 | 0.1 | Se 63%, Ba 27% |
| 124.4 | A | 0.0247 | 0.433 | 4.14 | 4.94 | 0.46 | 0.1 | Se 56%, Ba 42% |
| 124.8 | A | 0.162 | 0.800 | 12.9 | 8.62 | 0.23 | 0.2 | Se 61%, Ba 37% |
| 125.2 | A | 0.0329 | 0.430 | 4.49 | 3.08 | 0.40 | 0.1 | Se 58%, Ba 40% |
| 126.4 | A | 0.0211 | 0.602 | 5.16 | 3.83 | 0.54 | 0.1 | Se 60%, Ba 38% |
| 126.5 | A | 0.0150 | 0.133 | 1.60 | 3.27 | 0.33 | 0.1 | Se 58%, Ba 39% |
| 127.3 | A | 0.0138 | 0.243 | 2.32 | 2.41 | 0.46 | 0.0 | Se 62%, Ba 37% |
| 128.2 | A | 0.0112 | 0.120 | 1.35 | 1.85 | 0.37 | 0.0 | Se 55%, Ba 43% |
| 128.7 | A | 0.0389 | 0.869 | 7.83 | 5.37 | 0.50 | 0.1 | Se 65%, Ba 33% |
| 129.8 | A | 0.0009 | 1.01 | 7.12 | 7.06 | 0.74 | 0.1 | Ba 59%, Se 37% |
| 130.4 | A | 0.0042 | 0.371 | 2.78 | 2.51 | 0.67 | 0.0 | Ba 50%, Se 46% |
| 131.9 | A | 0 | 0.439 | 3.07 | 6.35 | 0.75 | 0.1 | Se 54%, Ba 42% |
| 132.8 | A | 0.342 | 1.51 | 26.0 | 12.5 | 0.21 | 0.2 | Se 63%, Ba 33% |
| 133.4 | A | 0.156 | 0.590 | 11.1 | 11.7 | 0.19 | 0.2 | Se 56%, Ba 41% |
| 134.4 | A | 0.0005 | 0.578 | 4.07 | 8.84 | 0.74 | 0.1 | Se 75%, Ba 21% |
| 136.4 | A | 0 | 0.448 | 3.14 | 5.57 | 0.75 | 0.1 | Se 66%, Ba 31% |
| 136.7 | A | 0.118 | 0.469 | 8.59 | 9.90 | 0.20 | 0.1 | Se 61%, Ba 34% |
| 137.1 | A | 0.0249 | 0.821 | 6.87 | 6.83 | 0.56 | 0.1 | Se 73%, Ba 22% |
| 139.3 | A | 0.0485 | 0.420 | 5.12 | 6.35 | 0.33 | 0.1 | Se 74%, Ba 23% |
| 140.4 | A | 0.0166 | 0.990 | 7.68 | 6.80 | 0.63 | 0.1 | Se 71%, Ba 28% |
| 141.4 | A | 0.0134 | 0.235 | 2.25 | 2.98 | 0.46 | 0.0 | Se 80%, Ba 17% |
| 143.3 | A | 0.170 | 0.833 | 13.5 | 11.9 | 0.23 | 0.2 | Se 68%, Ba 22% |
| 146.6 | A | 0.0242 | 0.589 | 5.21 | 8.42 | 0.51 | 0.1 | Se 77%, Ba 22% |
| 147.4 | A | 0.0733 | 4.91 | 37.7 | 31.3 | 0.64 | 0.4 | Se 31%, Ba 24%, V 23% |
| 150.0 | A | 0.345 | 3.75 | 41.8 | 38.5 | 0.37 | 0.5 | Se 27%, N 26%, Ba 24% |
| 151.6 | A | 0.0036 | 0.776 | 5.59 | 8.11 | 0.71 | 0.1 | Se 64%, Ba 27% |
| 156.0 | A | 0.0116 | 3.37 | 24.1 | 18.6 | 0.72 | 0.2 | Se 29%, Ba 26%, V 25% |
| 161.8 | A | 0.0134 | 1.13 | 8.51 | 10.7 | 0.66 | 0.1 | Se 68%, Ba 25% |
| 172.6 | A | 0.0410 | 2.17 | 17.0 | 19.8 | 0.62 | 0.2 | N 36%, V 33%, Se 19% |
| 176.1 | A | 0.622 | 4.58 | 60.0 | 55.6 | 0.30 | 0.5 | N 44%, V 23%, Se 17% |
| 181.8 | A | 1.08 | 10.5 | 122 | 102 | 0.35 | 0.9 | N 49%, Se 22%, V 21% |
| 188.1 | A | 2.64 | 19.4 | 255 | 249 | 0.30 | 2.2 | N 40%, V 39% |
| 194.7 | A | 1.23 | 7.23 | 106 | 82.9 | 0.26 | 0.7 | N 43%, V 34% |
| 204.1 | A | 0.902 | 2.97 | 61.4 | 68.2 | 0.17 | 0.5 | N 42%, V 36% |
| 205.5 | A | 0.115 | 9.19 | 69.5 | 66.0 | 0.66 | 0.5 | N 47%, V 35% |
| 216.5 | A | 1.82 | 8.16 | 139 | 147 | 0.21 | 1.0 | N 83% |
| 225.1 | A | 0.189 | 29.1 | 212 | 208 | 0.70 | 1.4 | N 60%, V 24% |
| 234.5 | A | 0.0807 | 13.1 | 95.5 | 97.1 | 0.70 | 0.6 | N 65%, V 20% |
| 240.6 | A | 16.0 | 27.9 | 914 | 922 | 0.10 | 5.4 | N 54%, V 34% |
| 252.5 | A | 0.0321 | 7.21 | 51.9 | 52.6 | 0.71 | 0.3 | N 65%, V 30% |
| 263.9 | A | 1.19 | 13.3 | 147 | 154 | 0.37 | 0.8 | N 74%, V 20% |
| 272.8 | A | 4.49 | 30.6 | 416 | 439 | 0.28 | 2.1 | N 66%, V 30% |
| 276.7 | A | 0.257 | 5.04 | 46.9 | 36.8 | 0.48 | 0.2 | N 72%, V 22% |
| 298.0 | A | 12.5 | 33.3 | 797 | 797 | 0.14 | 3.3 | N 74%, V 23% |
| 306.0 | A | 0.894 | 12.7 | 129 | 127 | 0.42 | 0.5 | V 53%, N 43% |
| 320.6 | A | 6.26 | 90.7 | 916 | 915 | 0.42 | 3.4 | N 67%, V 31% |
| 331.9 | A | 0.370 | 8.15 | 73.7 | 127 | 0.50 | 0.5 | N 57%, V 42% |
| 337.8 | A | 5.79 | 54.7 | 644 | 553 | 0.34 | 1.9 | N 70%, V 30% |
| 351.8 | A | 9.25 | 26.5 | 602 | 598 | 0.15 | 2.0 | N 70%, V 29% |
| 372.2 | A | 0.0505 | 14.1 | 101 | 104 | 0.72 | 0.3 | V 56%, N 43% |
| 386.0 | A | 0.689 | 6.01 | 73.0 | 69.1 | 0.33 | 0.2 | N 84%, V 15% |
| 401.1 | A | 1.58 | 48.3 | 409 | 477 | 0.55 | 1.3 | N 78%, V 21% |
| 421.3 | A | 1.65 | 25.9 | 256 | 252 | 0.44 | 0.6 | N 59%, V 41% |
| 435.9 | A | 32.1 | 363 | 3983 | 3962 | 0.38 | 9.6 | V 55%, N 44% |
| 642.7 | A | 818 | 4657 | 69391 | 69533 | 0.25 | 100.0 | N 86%; stretches V–N |
| 658.4 | A | 167 | 816 | 13229 | 12684 | 0.23 | 17.7 | N 86%; stretches V–N |
| 686.6 | A | 17.0 | 513 | 4356 | 4522 | 0.55 | 6.0 | N 79%, V 21%; stretches V–N |
| 691.3 | A | 4.12 | 611 | 4461 | 4676 | 0.70 | 6.1 | N 73%, V 27%; stretches V–N |
| 707.6 | A | 2.06 | 249 | 1834 | 2118 | 0.69 | 2.7 | N 77%, V 23%; stretches V–N |
| 719.8 | A | 4.33 | 724 | 5262 | 3574 | 0.70 | 4.4 | N 82%, V 18%; stretches V–N |
| 775.9 | A | 0.879 | 203 | 1462 | 1190 | 0.72 | 1.3 | N 82%, V 18%; stretches V–N |
| 785.9 | A | 1.05 | 289 | 2072 | 1924 | 0.72 | 2.1 | N 86%; stretches V–N |

The Raman tensors are static ones, which hold for a laser well below the crystal's electronic transitions. On its k-mesh, r²SCAN+rVV10+U gives 1.30 eV for both the gap and the smallest direct gap. The HSE06 run for the field gives a gap of 1.22 eV on its own mesh. The laser's 2.33 eV is above every gap calculated here, so the crystal is likely to absorb the light and scatter it resonantly.

These gaps are only a guide to where absorption starts, since semilocal functionals tend to make gaps too small, a k-mesh can miss the band edges, and excitons are left out. The modes' frequencies and symmetries don't depend on the laser, but the strengths are those of scattering far from resonance, and a spectrum measured with this laser may have different ones.

A band gap doesn't give the energies of any transitions within the d shell of V, which can lie below it. One near the laser's energy could change the lines' strengths.

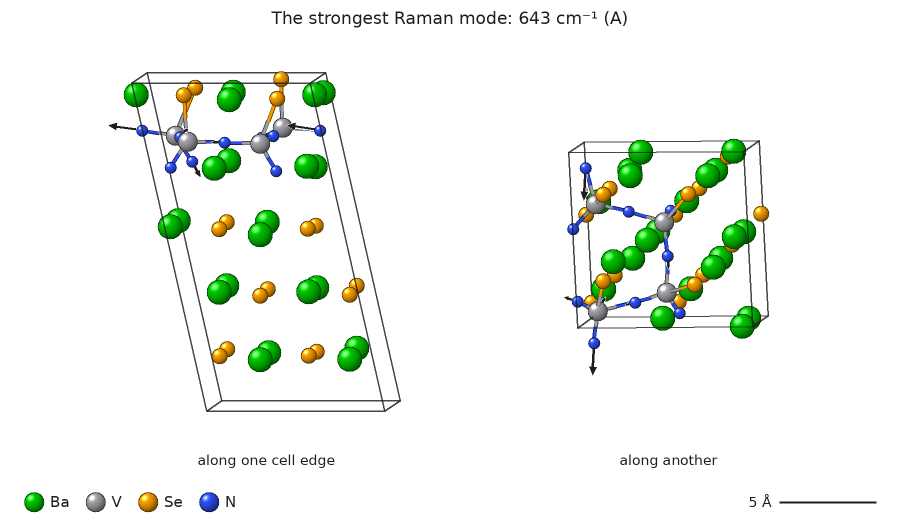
The strongest Raman mode of polymorph S8 of Ba5VSe4N2, at 643 cm⁻¹ (A). Its kinetic energy and motion: N 86%; stretches V–N. The arrows give the atoms' displacements, much enlarged and seen along two edges of the cell. Those under 15% of the largest are left out.

With each line a Lorentzian of 6 cm⁻¹, an assumed width, the spectrum's peaks are as follows, in % of the tallest.

| cm⁻¹ | Height |
| --- | --- |
| 28 | 2.1 |
| 45 | 1.0 |
| 56 | 1.6 |
| 70 | 1.9 |
| 76 | 2.1 |
| 90 | 1.5 |
| 96 | 1.9 |
| 104 | 1.8 |
| 120 | 1.3 |
| 133 | 1.1 |
| 148 | 1.1 |
| 177 | 1.1 |
| 182 | 1.6 |
| 188 | 2.6 |
| 205 | 1.3 |
| 216 | 1.4 |
| 225 | 1.8 |
| 240 | 5.6 |
| 264 | 1.2 |
| 273 | 2.4 |
| 298 | 3.5 |
| 320 | 3.6 |
| 338 | 2.3 |
| 352 | 2.1 |
| 372 | 0.5 |
| 386 | 0.4 |
| 401 | 1.4 |
| 422 | 1.1 |
| 436 | 9.6 |
| 643 | 100.0 |
| 658 | 21.2 |
| 687 | 8.5 |
| 691 | 8.6 |
| 708 | 3.5 |
| 720 | 4.9 |
| 776 | 1.6 |
| 786 | 2.3 |

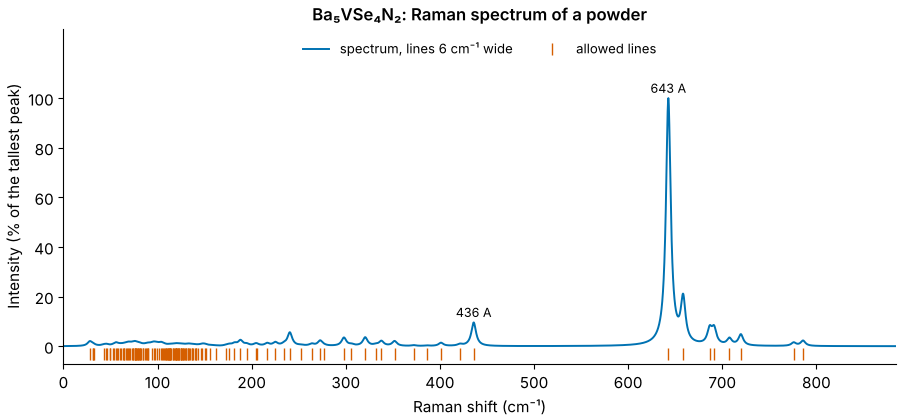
The Stokes Raman spectrum of a powder of polymorph S8 of Ba5VSe4N2, for a laser at 532 nm and 300 K, with resonance left out, with an assumed width of 6 cm⁻¹. The ticks mark every real line that symmetry allows.

### Error bars

Strong modes were repeated from a mesh of 3×3×2, which returned:

| cm⁻¹ | Symmetry | Q | At +Q | At −Q |
| --- | --- | --- | --- | --- |
| 642.7 | A | 0.1403 | 5.104354 5.458549 4.936050 -0.067520 -0.046418 0.005687 | 5.084123 5.280744 4.920891 -0.044309 -0.048573 0.014761 |
| 719.8 | A | 0.1796 | 5.125813 5.339828 4.928875 -0.046036 -0.049076 0.016206 | 5.067793 5.373294 4.928763 -0.060917 -0.046266 0.006379 |

For the mode at 643 cm⁻¹ (A), the tensor above, which is averaged over the symmetry, has a summed square of 5557 Å⁴/amu. Times (8πQ/V)², with V = 1443.34 Å³, that is 0.03316 for the change in ε∞. The repeat gives 0.03351, which differs by 2%, rounded up. For the mode at 720 cm⁻¹ (A), the tensor above, which is averaged over the symmetry, has a summed square of 495.5 Å⁴/amu. Times (8πQ/V)², with V = 1443.34 Å³, that is 0.004847 for the change in ε∞. The repeat gives 0.005138, which differs by 7%, rounded up. The areas are uncertain by about as much.

The error bars are numerical, and rounded up. They leave out the functional's own error, which is usually the larger, and all effects of temperature.

```
Our DFT code, HSE06 with spin, the Raman tensors by third-order perturbation theory: 48 atoms (P1 at rest), 2×2×1 k-points as a start, which the program refines itself where it can, 528 eV, 15.4 min on one NVIDIA H100 GPU
Our DFT code, HSE06 with spin, ε∞ of a frozen mode: 48 atoms (P1 at rest), 2×2×1 k-points, 528 eV, 24 s (median of 282 runs) on one NVIDIA H100 GPU
Our DFT code, HSE06 with spin, ε∞ of a frozen mode, from a finer mesh: 48 atoms (P1 at rest), 3×3×2 k-points, 528 eV, 79 s (median of 4 runs) on one NVIDIA H100 GPU
```

### Limits

The polarisability is the static one. Widths are assumed, and overtones and longitudinal lines are left out.

## Raman spectra of a single crystal: polymorph S8 of Ba5VSe4N2

The modes are from r²SCAN+rVV10 with a Hubbard U of 4.9 eV on V, and the response to a field from HSE06, in our DFT code. The log of the vibrations tells of the spins and the U.

A single crystal shows a mode's Raman tensor entry by entry. With the laser polarised along i and the analyser along j, a line's area goes as the square of the entry ij, summed over a degenerate mode's partners, times (ν₀ − ν)⁴ (n + 1)/ν, as in a powder. The tensors are those calculated for the Raman spectrum, in the Cartesian axes of the relaxed cell, and are printed in its log.

The largest area is that of the mode at 643 cm⁻¹ (A) in the geometry yy, where the squared entry is 5259.1097 Å⁴/amu. With that as 100, at 532 nm and 300 K, the areas are:

| cm⁻¹ | Symmetry | xx | yy | zz | yz | xz | xy |
| --- | --- | --- | --- | --- | --- | --- | --- |
| 28.1 | A | 0.0 | 1.1 | 0.0 | 0.0 | 0.2 | 0.2 |
| 31.1 | A | 0.0 | 0.1 | 0.0 | 0.0 | 0.1 | 0.0 |
| 31.8 | A | 0.0 | 0.0 | 0.0 | 0.0 | 0.0 | 0.0 |
| 32.0 | A | 0.0 | 0.0 | 0.0 | 0.0 | 0.0 | 0.0 |
| 42.6 | A | 0.0 | 0.0 | 0.0 | 0.0 | 0.2 | 0.0 |
| 45.5 | A | 0.0 | 0.0 | 0.1 | 0.1 | 0.0 | 0.1 |
| 46.0 | A | 0.0 | 0.0 | 0.0 | 0.0 | 0.0 | 0.1 |
| 49.4 | A | 0.0 | 0.0 | 0.0 | 0.0 | 0.0 | 0.0 |
| 49.8 | A | 0.0 | 0.0 | 0.0 | 0.0 | 0.0 | 0.0 |
| 52.5 | A | 0.0 | 0.0 | 0.0 | 0.0 | 0.0 | 0.0 |
| 53.5 | A | 0.0 | 0.0 | 0.0 | 0.0 | 0.0 | 0.1 |
| 55.7 | A | 0.1 | 0.8 | 0.0 | 0.0 | 0.0 | 0.0 |
| 57.0 | A | 0.0 | 0.0 | 0.0 | 0.0 | 0.0 | 0.0 |
| 58.3 | A | 0.0 | 0.1 | 0.0 | 0.0 | 0.0 | 0.0 |
| 60.4 | A | 0.0 | 0.1 | 0.0 | 0.0 | 0.0 | 0.0 |
| 61.5 | A | 0.0 | 0.1 | 0.0 | 0.0 | 0.0 | 0.0 |
| 62.9 | A | 0.0 | 0.0 | 0.0 | 0.0 | 0.0 | 0.0 |
| 64.0 | A | 0.0 | 0.1 | 0.0 | 0.0 | 0.0 | 0.0 |
| 64.7 | A | 0.0 | 0.0 | 0.0 | 0.0 | 0.0 | 0.0 |
| 66.1 | A | 0.0 | 0.3 | 0.0 | 0.0 | 0.0 | 0.0 |
| 68.1 | A | 0.0 | 0.0 | 0.1 | 0.0 | 0.0 | 0.0 |
| 68.6 | A | 0.1 | 0.3 | 0.0 | 0.0 | 0.0 | 0.0 |
| 70.1 | A | 0.0 | 0.3 | 0.1 | 0.0 | 0.0 | 0.0 |
| 70.8 | A | 0.2 | 0.0 | 0.0 | 0.0 | 0.0 | 0.0 |
| 72.8 | A | 0.0 | 0.0 | 0.0 | 0.0 | 0.0 | 0.0 |
| 73.5 | A | 0.0 | 0.1 | 0.1 | 0.1 | 0.0 | 0.0 |
| 73.8 | A | 0.0 | 0.2 | 0.0 | 0.0 | 0.0 | 0.0 |
| 75.9 | A | 0.0 | 0.7 | 0.1 | 0.0 | 0.0 | 0.0 |
| 76.3 | A | 0.0 | 0.1 | 0.0 | 0.0 | 0.0 | 0.0 |
| 76.5 | A | 0.0 | 0.1 | 0.0 | 0.0 | 0.0 | 0.0 |
| 77.2 | A | 0.0 | 0.1 | 0.0 | 0.0 | 0.0 | 0.0 |
| 77.3 | A | 0.0 | 0.0 | 0.0 | 0.0 | 0.0 | 0.0 |
| 78.5 | A | 0.0 | 0.0 | 0.0 | 0.0 | 0.0 | 0.0 |
| 79.2 | A | 0.0 | 0.2 | 0.0 | 0.0 | 0.0 | 0.0 |
| 79.6 | A | 0.0 | 0.0 | 0.0 | 0.0 | 0.0 | 0.0 |
| 80.5 | A | 0.0 | 0.2 | 0.0 | 0.0 | 0.0 | 0.0 |
| 80.9 | A | 0.1 | 0.0 | 0.0 | 0.0 | 0.0 | 0.0 |
| 81.5 | A | 0.0 | 0.0 | 0.0 | 0.0 | 0.0 | 0.0 |
| 82.6 | A | 0.0 | 0.0 | 0.0 | 0.0 | 0.0 | 0.0 |
| 84.4 | A | 0.1 | 0.0 | 0.0 | 0.0 | 0.0 | 0.0 |
| 84.6 | A | 0.0 | 0.0 | 0.0 | 0.0 | 0.0 | 0.0 |
| 86.3 | A | 0.0 | 0.0 | 0.0 | 0.0 | 0.0 | 0.0 |
| 88.0 | A | 0.0 | 0.0 | 0.0 | 0.0 | 0.0 | 0.0 |
| 89.1 | A | 0.2 | 0.0 | 0.0 | 0.0 | 0.0 | 0.0 |
| 89.9 | A | 0.0 | 0.2 | 0.0 | 0.0 | 0.0 | 0.0 |
| 90.2 | A | 0.0 | 0.2 | 0.0 | 0.0 | 0.0 | 0.0 |
| 94.0 | A | 0.1 | 0.9 | 0.0 | 0.0 | 0.0 | 0.0 |
| 96.0 | A | 0.1 | 0.5 | 0.0 | 0.0 | 0.0 | 0.0 |
| 97.4 | A | 0.0 | 0.4 | 0.0 | 0.0 | 0.0 | 0.0 |
| 99.4 | A | 0.0 | 0.1 | 0.1 | 0.0 | 0.0 | 0.0 |
| 101.1 | A | 0.0 | 0.2 | 0.0 | 0.0 | 0.0 | 0.0 |
| 103.8 | A | 0.0 | 0.8 | 0.0 | 0.0 | 0.0 | 0.0 |
| 104.4 | A | 0.0 | 0.2 | 0.0 | 0.0 | 0.0 | 0.0 |
| 105.7 | A | 0.0 | 0.0 | 0.0 | 0.0 | 0.0 | 0.0 |
| 106.5 | A | 0.0 | 0.2 | 0.0 | 0.0 | 0.0 | 0.0 |
| 107.8 | A | 0.0 | 0.0 | 0.1 | 0.0 | 0.0 | 0.0 |
| 108.6 | A | 0.0 | 0.0 | 0.0 | 0.0 | 0.0 | 0.0 |
| 109.0 | A | 0.0 | 0.0 | 0.0 | 0.0 | 0.0 | 0.0 |
| 110.4 | A | 0.0 | 0.0 | 0.0 | 0.0 | 0.0 | 0.0 |
| 111.3 | A | 0.0 | 0.0 | 0.0 | 0.0 | 0.0 | 0.0 |
| 111.4 | A | 0.0 | 0.0 | 0.0 | 0.0 | 0.0 | 0.0 |
| 112.1 | A | 0.0 | 0.0 | 0.0 | 0.0 | 0.0 | 0.0 |
| 112.4 | A | 0.0 | 0.0 | 0.0 | 0.0 | 0.0 | 0.0 |
| 112.8 | A | 0.0 | 0.0 | 0.0 | 0.0 | 0.0 | 0.0 |
| 113.2 | A | 0.0 | 0.1 | 0.0 | 0.0 | 0.0 | 0.0 |
| 113.7 | A | 0.0 | 0.0 | 0.0 | 0.0 | 0.0 | 0.0 |
| 114.2 | A | 0.0 | 0.0 | 0.1 | 0.0 | 0.0 | 0.0 |
| 116.3 | A | 0.1 | 0.0 | 0.0 | 0.0 | 0.0 | 0.0 |
| 116.9 | A | 0.0 | 0.0 | 0.0 | 0.0 | 0.0 | 0.0 |
| 117.9 | A | 0.0 | 0.0 | 0.0 | 0.0 | 0.0 | 0.0 |
| 118.8 | A | 0.1 | 0.1 | 0.0 | 0.0 | 0.0 | 0.0 |
| 119.2 | A | 0.0 | 0.0 | 0.0 | 0.0 | 0.0 | 0.0 |
| 119.5 | A | 0.0 | 0.0 | 0.0 | 0.0 | 0.0 | 0.0 |
| 119.7 | A | 0.0 | 0.1 | 0.0 | 0.0 | 0.0 | 0.0 |
| 119.9 | A | 0.0 | 0.0 | 0.0 | 0.0 | 0.0 | 0.0 |
| 120.7 | A | 0.0 | 0.1 | 0.0 | 0.0 | 0.0 | 0.0 |
| 121.3 | A | 0.0 | 0.0 | 0.0 | 0.0 | 0.0 | 0.0 |
| 121.4 | A | 0.0 | 0.0 | 0.0 | 0.0 | 0.0 | 0.0 |
| 122.4 | A | 0.0 | 0.2 | 0.0 | 0.0 | 0.0 | 0.0 |
| 123.3 | A | 0.0 | 0.0 | 0.0 | 0.0 | 0.0 | 0.0 |
| 124.4 | A | 0.0 | 0.0 | 0.0 | 0.0 | 0.0 | 0.0 |
| 124.8 | A | 0.0 | 0.2 | 0.0 | 0.0 | 0.0 | 0.0 |
| 125.2 | A | 0.0 | 0.1 | 0.0 | 0.0 | 0.0 | 0.0 |
| 126.4 | A | 0.0 | 0.1 | 0.0 | 0.0 | 0.0 | 0.0 |
| 126.5 | A | 0.0 | 0.0 | 0.0 | 0.0 | 0.0 | 0.0 |
| 127.3 | A | 0.0 | 0.0 | 0.0 | 0.0 | 0.0 | 0.0 |
| 128.2 | A | 0.0 | 0.0 | 0.0 | 0.0 | 0.0 | 0.0 |
| 128.7 | A | 0.0 | 0.1 | 0.0 | 0.0 | 0.0 | 0.0 |
| 129.8 | A | 0.0 | 0.0 | 0.0 | 0.0 | 0.0 | 0.0 |
| 130.4 | A | 0.0 | 0.0 | 0.0 | 0.0 | 0.0 | 0.0 |
| 131.9 | A | 0.0 | 0.0 | 0.0 | 0.0 | 0.0 | 0.0 |
| 132.8 | A | 0.0 | 0.3 | 0.0 | 0.0 | 0.0 | 0.0 |
| 133.4 | A | 0.1 | 0.0 | 0.0 | 0.0 | 0.0 | 0.0 |
| 134.4 | A | 0.0 | 0.0 | 0.0 | 0.0 | 0.0 | 0.0 |
| 136.4 | A | 0.0 | 0.0 | 0.0 | 0.0 | 0.0 | 0.0 |
| 136.7 | A | 0.0 | 0.1 | 0.0 | 0.0 | 0.0 | 0.0 |
| 137.1 | A | 0.1 | 0.0 | 0.0 | 0.0 | 0.0 | 0.0 |
| 139.3 | A | 0.0 | 0.0 | 0.0 | 0.0 | 0.0 | 0.0 |
| 140.4 | A | 0.0 | 0.1 | 0.0 | 0.0 | 0.0 | 0.0 |
| 141.4 | A | 0.0 | 0.0 | 0.0 | 0.0 | 0.0 | 0.0 |
| 143.3 | A | 0.0 | 0.2 | 0.0 | 0.0 | 0.0 | 0.0 |
| 146.6 | A | 0.0 | 0.0 | 0.0 | 0.0 | 0.0 | 0.0 |
| 147.4 | A | 0.0 | 0.3 | 0.1 | 0.0 | 0.0 | 0.0 |
| 150.0 | A | 0.0 | 0.3 | 0.1 | 0.1 | 0.0 | 0.0 |
| 151.6 | A | 0.0 | 0.0 | 0.0 | 0.0 | 0.0 | 0.0 |
| 156.0 | A | 0.0 | 0.1 | 0.1 | 0.0 | 0.1 | 0.0 |
| 161.8 | A | 0.0 | 0.0 | 0.1 | 0.0 | 0.0 | 0.0 |
| 172.6 | A | 0.0 | 0.0 | 0.0 | 0.0 | 0.0 | 0.1 |
| 176.1 | A | 0.1 | 0.3 | 0.0 | 0.0 | 0.0 | 0.1 |
| 181.8 | A | 0.1 | 0.7 | 0.0 | 0.1 | 0.0 | 0.1 |
| 188.1 | A | 0.0 | 1.5 | 0.1 | 0.4 | 0.0 | 0.0 |
| 194.7 | A | 0.1 | 0.5 | 0.0 | 0.0 | 0.0 | 0.1 |
| 204.1 | A | 0.1 | 0.3 | 0.0 | 0.0 | 0.0 | 0.0 |
| 205.5 | A | 0.1 | 0.4 | 0.0 | 0.0 | 0.0 | 0.0 |
| 216.5 | A | 0.7 | 0.3 | 0.0 | 0.0 | 0.0 | 0.0 |
| 225.1 | A | 0.2 | 0.0 | 0.0 | 0.0 | 0.1 | 0.7 |
| 234.5 | A | 0.2 | 0.1 | 0.2 | 0.0 | 0.0 | 0.1 |
| 240.6 | A | 0.6 | 4.1 | 0.3 | 0.0 | 0.0 | 0.0 |
| 252.5 | A | 0.1 | 0.1 | 0.0 | 0.0 | 0.0 | 0.0 |
| 263.9 | A | 0.1 | 0.2 | 0.5 | 0.0 | 0.0 | 0.0 |
| 272.8 | A | 0.0 | 1.9 | 0.0 | 0.0 | 0.0 | 0.1 |
| 276.7 | A | 0.0 | 0.1 | 0.0 | 0.0 | 0.0 | 0.0 |
| 298.0 | A | 0.4 | 2.7 | 0.0 | 0.0 | 0.0 | 0.1 |
| 306.0 | A | 0.4 | 0.0 | 0.0 | 0.0 | 0.0 | 0.0 |
| 320.6 | A | 0.0 | 3.7 | 0.1 | 0.0 | 0.0 | 0.0 |
| 331.9 | A | 0.0 | 0.1 | 0.0 | 0.0 | 0.1 | 0.0 |
| 337.8 | A | 0.0 | 2.0 | 0.0 | 0.0 | 0.0 | 0.2 |
| 351.8 | A | 0.2 | 1.7 | 0.0 | 0.0 | 0.0 | 0.0 |
| 372.2 | A | 0.1 | 0.1 | 0.0 | 0.0 | 0.1 | 0.0 |
| 386.0 | A | 0.0 | 0.1 | 0.0 | 0.1 | 0.0 | 0.0 |
| 401.1 | A | 0.0 | 0.7 | 0.0 | 0.3 | 0.0 | 0.0 |
| 421.3 | A | 0.1 | 0.0 | 0.1 | 0.0 | 0.1 | 0.2 |
| 435.9 | A | 0.1 | 10.5 | 0.0 | 0.1 | 0.0 | 0.0 |
| 642.7 | A | 1.1 | 100.0 | 0.6 | 1.7 | 0.0 | 0.3 |
| 658.4 | A | 0.5 | 18.3 | 0.1 | 0.0 | 0.0 | 0.2 |
| 686.6 | A | 3.0 | 0.0 | 0.0 | 0.0 | 0.0 | 1.9 |
| 691.3 | A | 1.8 | 5.2 | 0.0 | 0.0 | 0.0 | 0.1 |
| 707.6 | A | 0.4 | 1.6 | 0.0 | 0.0 | 0.0 | 0.4 |
| 719.8 | A | 5.1 | 2.0 | 0.0 | 0.4 | 0.0 | 0.2 |
| 775.9 | A | 1.0 | 0.6 | 0.0 | 0.2 | 0.0 | 0.1 |
| 785.9 | A | 0.1 | 0.9 | 0.1 | 0.0 | 0.1 | 0.7 |

The polar modes' values are for transverse waves, and a geometry that makes a longitudinal or an oblique wave would shift them.

The Raman tensors are static ones, which hold for a laser well below the crystal's electronic transitions. On its k-mesh, r²SCAN+rVV10+U gives 1.30 eV for both the gap and the smallest direct gap. The HSE06 run for the field gives a gap of 1.22 eV on its own mesh. The laser's 2.33 eV is above every gap calculated here, so the crystal is likely to absorb the light and scatter it resonantly.

These gaps are only a guide to where absorption starts, since semilocal functionals tend to make gaps too small, a k-mesh can miss the band edges, and excitons are left out. The modes' frequencies and symmetries don't depend on the laser, but the strengths are those of scattering far from resonance, and a spectrum measured with this laser may have different ones.

A band gap doesn't give the energies of any transitions within the d shell of V, which can lie below it. One near the laser's energy could change the lines' strengths.

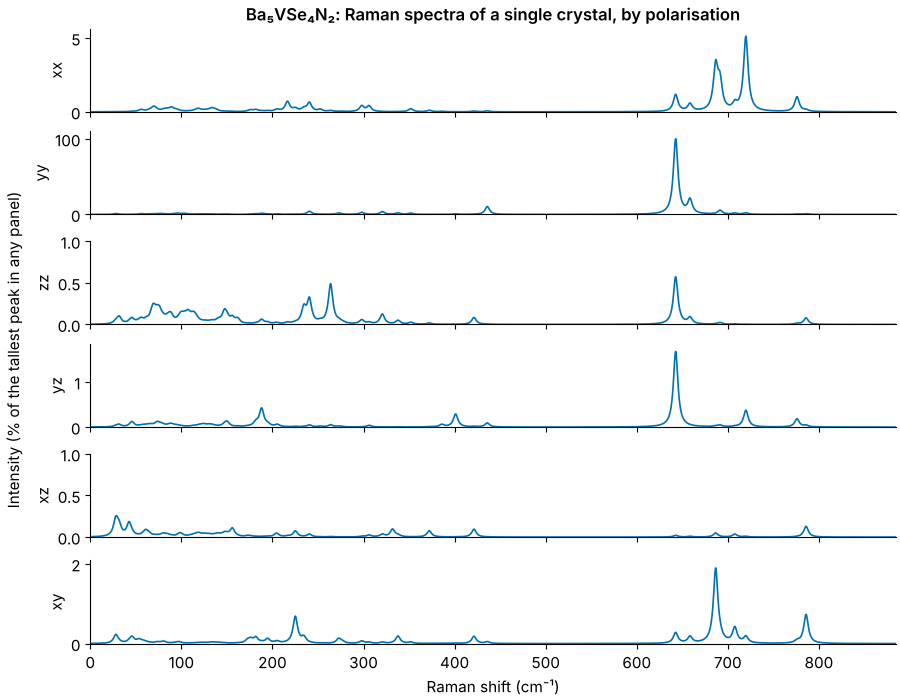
The Raman spectra of a single crystal of polymorph S8 of Ba5VSe4N2 at 532 nm and 300 K, with resonance left out. Each panel's two letters are the Cartesian axes along which the incoming and the scattered light are polarised, and each has its own scale. Lines are drawn 6 cm⁻¹ wide.

## Isotope shifts of the vibrations: polymorph S8 of Ba5VSe4N2

The modes are from r²SCAN+rVV10 with a Hubbard U of 4.9 eV on V, in our DFT code. The log of the vibrations tells of the spins and the U.

Changing an isotope changes the masses and leaves the force constants alone, so the shifts show which atoms each line belongs to. The dynamical matrix was built again from the force constants that were calculated for the vibrations at Γ, with each of the elements below in turn given another mass, and modes were paired by the overlap of their eigenvectors. A star marks a pair whose squared overlap is under 0.7, where the new mass mixes neighbouring modes and the shift means little. The masses are physical constants.

| Element | Usual mass (amu) | Substituted mass (amu) |
| --- | --- | --- |
| N | 14.007 | 15.000 |
| Se | 78.971 | 81.917 |
| Ba | 137.327 | 133.905 |

| cm⁻¹ | Symmetry | N's share (%), and shift with ¹⁵N (cm⁻¹) | Se's share (%), and shift with ⁸²Se (cm⁻¹) | Ba's share (%), and shift with ¹³⁴Ba (cm⁻¹) |
| --- | --- | --- | --- | --- |
| 28.1 | A | 2, -0.02 | 28, -0.15 | 67, 0.24 |
| 31.1 | A | 4, -0.04 | 24, -0.14 | 66, 0.26 |
| 31.8 | A | 2, -0.03 | 31, -0.19 | 63, 0.25 |
| 32.0 | A | 2, -0.02 | 33, -0.19 | 61, 0.25 |
| 42.6 | A | 3, -0.04 | 32, -0.25 | 63, 0.34 |
| 45.5 | A | 2, -0.04 | 32, -0.27 | 63, 0.36 |
| 46.0 | A | 1, -0.02 | 28, -0.24 | 71, 0.41 |
| 49.4 | A | 0, -0.01 | 35, -0.33 | 64, 0.40 |
| 49.8 | A | 1, -0.01 | 34, -0.31 | 65, 0.41 |
| 52.5 | A | 2, -0.04 | 30, -0.29 | 67, 0.44 |
| 53.5 | A | 2, -0.04 | 17, -0.17 | 80, 0.54 |
| 55.7 | A | 2, -0.04 | 19, -0.20 | 78, 0.54 |
| 57.0 | A | 1, -0.02 | 22, -0.24 | 76, 0.55 |
| 58.3 | A | 1, -0.02 | 22, -0.24 | 76, 0.56 |
| 60.4 | A | 2, -0.04 | 19, -0.21 | 78, 0.60 |
| 61.5 | A | 1, -0.02 | 22, -0.25 | 75, 0.58 |
| 62.9 | A | 1, -0.02 | 27, -0.32 | 72, 0.57 |
| 64.0 | A | 1, -0.02 | 21, -0.25 | 77, 0.62 |
| 64.7 | A | 1, -0.01 | 25, -0.31 | 73, 0.59 |
| 66.1 | A | 1, -0.02 | 37, -0.45 | 62, 0.51 |
| 68.1 | A | 0, -0.01 | 22, -0.28 | 77, 0.66 |
| 68.6 | A | 3, -0.08 | 16, -0.20 | 77, 0.67 |
| 70.1 | A | 1, -0.04 | 21, -0.27 | 77, 0.68 |
| 70.8 | A | 3, -0.07 | 13, -0.17 | 82, 0.74 |
| 72.8 | A | 1, -0.02 | 17, -0.24 | 81, 0.74 |
| 73.5 | A | 2, -0.05 | 16, -0.23 | 79, 0.74 |
| 73.8 | A | 1, -0.01 | 15, -0.22 | 83, 0.77 |
| 75.9 | A | 1, -0.02 | 18, -0.28 | 81, 0.76 |
| 76.3 | A | 1, -0.02 | 8, -0.14 | 91, 0.86 |
| 76.5 | A | 0, -0.01 | 6, -0.06 | 93, 0.93 |
| 77.2 | A | 1, -0.03 | 12, -0.18 | 86, 0.83 |
| 77.3 | A | 0, -0.01 | 8, -0.10 | 91, 0.90 |
| 78.5 | A | 0, 0.00 | 3, -0.05 | 97, 0.96 |
| 79.2 | A | 1, -0.02 | 16, -0.26 | 82, 0.81 |
| 79.6 | A | 0, 0.00 | 2, -0.03 | 98, 0.99 |
| 80.5 | A | 1, -0.02 | 14, -0.23 | 84, 0.85 |
| 80.9 | A | 2, -0.05 | 13, -0.18 | 83, 0.86 |
| 81.5 | A | 1, -0.03 | 17, -0.23 | 80, 0.84 |
| 82.6 | A | 1, -0.02 | 14, -0.21 | 84, 0.88 |
| 84.4 | A | 1, -0.05 | 12, -0.09* | 86, 0.87* |
| 84.6 | A | 1, -0.02 | 23, -0.47* | 74, 0.84* |
| 86.3 | A | 1, -0.02 | 32, -0.52 | 67, 0.73 |
| 88.0 | A | 0, -0.02 | 36, -0.59 | 63, 0.70 |
| 89.1 | A | 1, -0.03 | 25, -0.47 | 73, 0.79 |
| 89.9 | A | 2, -0.05 | 21, -0.13* | 76, 0.76* |
| 90.2 | A | 1, -0.04 | 41, -0.84* | 57, 0.77* |
| 94.0 | A | 3, -0.10 | 28, -0.50 | 65, 0.76 |
| 96.0 | A | 3, -0.09 | 41, -0.76 | 51, 0.61 |
| 97.4 | A | 2, -0.06 | 37, -0.68 | 57, 0.70 |
| 99.4 | A | 3, -0.09 | 32, -0.59 | 61, 0.75 |
| 101.1 | A | 1, -0.04 | 46, -0.83 | 52, 0.66 |
| 103.8 | A | 1, -0.05 | 22, -0.30* | 75, 0.86* |
| 104.4 | A | 0, -0.02 | 69, -1.46* | 30, 0.52* |
| 105.7 | A | 0, -0.01 | 82, -1.60 | 17, 0.21 |
| 106.5 | A | 1, -0.03 | 70, -1.34 | 28, 0.38 |
| 107.8 | A | 1, -0.03 | 61, -1.20 | 37, 0.51 |
| 108.6 | A | 0, -0.01 | 80, -1.62 | 19, 0.24 |
| 109.0 | A | 2, -0.06 | 57, -1.13 | 40, 0.55 |
| 110.4 | A | 0, -0.02 | 62, -1.27 | 37, 0.51 |
| 111.3 | A | 0, 0.00 | 91, -1.91 | 8, 0.08 |
| 111.4 | A | 0, -0.01 | 90, -1.89 | 10, 0.10 |
| 112.1 | A | 0, 0.00 | 95, -1.96 | 5, 0.05 |
| 112.4 | A | 1, -0.06 | 55, -0.92* | 43, 0.79* |
| 112.8 | A | 0, -0.01 | 92, -2.04 | 8, -0.04* |
| 113.2 | A | 0, -0.01 | 41, -0.81 | 59, 0.86 |
| 113.7 | A | 1, -0.06 | 49, -0.91 | 49, 0.76 |
| 114.2 | A | 2, -0.08 | 39, -0.75 | 57, 0.84 |
| 116.3 | A | 3, -0.12 | 38, -0.85 | 56, 0.78 |
| 116.9 | A | 2, -0.08 | 45, -0.97 | 51, 0.75 |
| 117.9 | A | 2, -0.07 | 59, -1.32 | 38, 0.53 |
| 118.8 | A | 1, -0.04 | 63, -1.34 | 34, 0.52 |
| 119.2 | A | 1, -0.06 | 60, -1.31 | 37, 0.56 |
| 119.5 | A | 1, -0.02 | 61, -1.38 | 37, 0.53 |
| 119.7 | A | 1, -0.03 | 44, -1.09* | 54, 0.75* |
| 119.9 | A | 1, -0.04 | 56, -1.12* | 41, 0.71* |
| 120.7 | A | 0, -0.02 | 61, -1.22 | 38, 0.65 |
| 121.3 | A | 0, -0.02 | 62, -1.36 | 37, 0.58 |
| 121.4 | A | 0, -0.01 | 63, -1.38 | 37, 0.57 |
| 122.4 | A | 3, -0.12 | 53, -1.17 | 42, 0.66 |
| 123.3 | A | 6, -0.28 | 63, -1.43 | 27, 0.41 |
| 124.4 | A | 1, -0.04 | 56, -1.28 | 42, 0.67 |
| 124.8 | A | 1, -0.04 | 61, -1.36 | 37, 0.60 |
| 125.2 | A | 1, -0.05 | 58, -1.26 | 40, 0.66 |
| 126.4 | A | 1, -0.05 | 60, -1.37 | 38, 0.62 |
| 126.5 | A | 1, -0.05 | 58, -1.33 | 39, 0.63 |
| 127.3 | A | 0, -0.02 | 62, -1.44 | 37, 0.60 |
| 128.2 | A | 1, -0.06 | 55, -1.31 | 43, 0.69 |
| 128.7 | A | 1, -0.05 | 65, -1.50 | 33, 0.55 |
| 129.8 | A | 2, -0.12 | 37, -1.01 | 59, 0.94 |
| 130.4 | A | 3, -0.11 | 46, -0.97 | 50, 0.87 |
| 131.9 | A | 3, -0.13 | 54, -1.24 | 42, 0.74 |
| 132.8 | A | 2, -0.10 | 63, -1.52 | 33, 0.55 |
| 133.4 | A | 1, -0.07 | 56, -1.31 | 41, 0.73 |
| 134.4 | A | 3, -0.13 | 75, -1.76 | 21, 0.38 |
| 136.4 | A | 1, -0.07 | 66, -1.61 | 31, 0.55 |
| 136.7 | A | 2, -0.14 | 61, -1.56* | 34, 0.61 |
| 137.1 | A | 3, -0.12 | 73, -1.75* | 22, 0.40 |
| 139.3 | A | 1, -0.07 | 74, -1.85 | 23, 0.42 |
| 140.4 | A | 1, -0.05 | 71, -1.78 | 28, 0.50 |
| 141.4 | A | 1, -0.07 | 80, -2.03 | 17, 0.32 |
| 143.3 | A | 5, -0.30 | 68, -1.73 | 22, 0.43 |
| 146.6 | A | 1, 0.00 | 77, -2.02 | 22, 0.42 |
| 147.4 | A | 23, -1.32 | 31, -0.83 | 24, 0.44 |
| 150.0 | A | 26, -1.22 | 27, -0.74 | 24, 0.47 |
| 151.6 | A | 4, -0.20 | 64, -1.68 | 27, 0.52 |
| 156.0 | A | 20, -1.01 | 29, -0.81 | 26, 0.53 |
| 161.8 | A | 3, -0.22 | 68, -1.94 | 25, 0.52 |
| 172.6 | A | 36, -2.28 | 19, -0.60 | 11, 0.24 |
| 176.1 | A | 44, -2.85 | 17, -0.55 | 16, 0.35 |
| 181.8 | A | 49, -2.90 | 22, -0.73 | 8, 0.18 |
| 188.1 | A | 40, -2.71 | 14, -0.45 | 7, 0.18 |
| 194.7 | A | 43, -2.70 | 14, -0.50 | 9, 0.22 |
| 204.1 | A | 42, -3.08 | 14, -0.51 | 8, 0.22 |
| 205.5 | A | 47, -3.04 | 12, -0.44 | 6, 0.16 |
| 216.5 | A | 83, -6.06 | 3, -0.13 | 3, 0.09 |
| 225.1 | A | 60, -4.56 | 14, -0.57 | 3, 0.08 |
| 234.5 | A | 65, -5.39 | 12, -0.51 | 3, 0.09 |
| 240.6 | A | 54, -4.46 | 10, -0.38 | 2, 0.05 |
| 252.5 | A | 65, -5.48 | 3, -0.14 | 2, 0.07 |
| 263.9 | A | 74, -6.65 | 3, -0.15 | 2, 0.08 |
| 272.8 | A | 66, -6.02 | 2, -0.09 | 2, 0.08 |
| 276.7 | A | 72, -6.69 | 4, -0.21 | 2, 0.07 |
| 298.0 | A | 74, -7.50 | 1, -0.06 | 2, 0.07 |
| 306.0 | A | 43, -4.60 | 3, -0.17 | 1, 0.04 |
| 320.6 | A | 67, -7.05 | 1, -0.08 | 1, 0.05 |
| 331.9 | A | 57, -6.52 | 1, -0.04 | 1, 0.04 |
| 337.8 | A | 70, -7.63 | 0, -0.01 | 0, 0.02 |
| 351.8 | A | 70, -8.25 | 0, -0.02 | 1, 0.03 |
| 372.2 | A | 43, -5.37 | 0, -0.03 | 1, 0.05 |
| 386.0 | A | 84, -10.72 | 0, -0.02 | 0, 0.02 |
| 401.1 | A | 78, -10.41 | 0, -0.02 | 1, 0.03 |
| 421.3 | A | 59, -8.18 | 0, -0.01 | 0, 0.02 |
| 435.9 | A | 44, -6.29 | 0, -0.01 | 0, 0.03 |
| 642.7 | A | 86, -18.59 | 0, 0.00 | 0, 0.00 |
| 658.4 | A | 86, -18.96 | 0, 0.00 | 0, 0.01 |
| 686.6 | A | 79, -18.19 | 0, 0.00 | 0, 0.01 |
| 691.3 | A | 73, -16.80 | 0, 0.00 | 0, 0.00 |
| 707.6 | A | 77, -18.11 | 0, 0.00 | 0, 0.01 |
| 719.8 | A | 82, -19.66 | 0, 0.00 | 0, 0.01 |
| 775.9 | A | 82, -21.35 | 0, -0.01 | 0, 0.01 |
| 785.9 | A | 86, -22.61 | 0, 0.00 | 0, 0.01 |

For a small change of mass, or a mode that the element dominates, and unless the mode mixes with a near one of its own symmetry, a shift is close to ω[√(1 − s(1 − m/m′)) − 1], where m and m′ are the two masses and s is the element's share of the kinetic energy. That is exact for a diatomic molecule, and for any mode to first order in the change of mass. For the mode at 786 cm⁻¹ (A) with ¹⁵N that is 785.9 × [√(1 − 0.860 × 0.0662) − 1] = -22.71 cm⁻¹, against -22.61 from the whole matrix. The shifts are harmonic, and leave out the change of volume and the disorder of a mixture of isotopes.

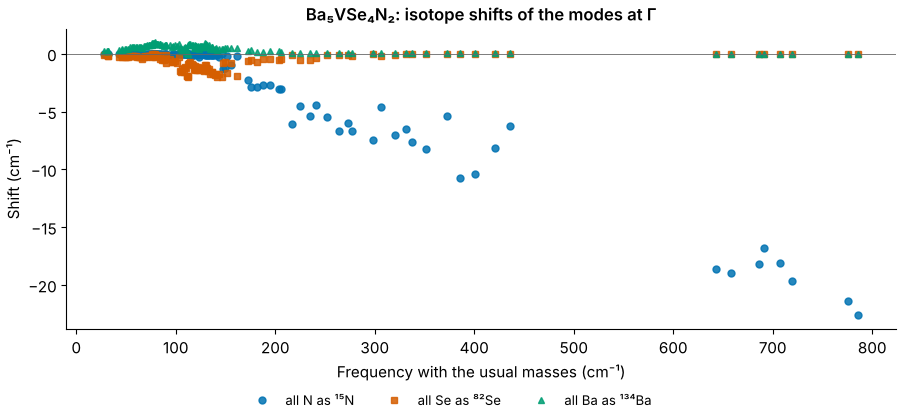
How far each real mode at Γ of polymorph S8 of Ba5VSe4N2 moves when all atoms of one element are given another isotope's mass.

## The vibrations under pressure: polymorph S8 of Ba5VSe4N2

The modes are from r²SCAN+rVV10 with a Hubbard U of 4.9 eV on V, in our DFT code. The log of the vibrations tells of the spins and the U.

Pressure shortens bonds and usually raises their frequencies, and a mode that falls instead may point to a coming distortion. The elastic constants and the atoms' shifts under strain, from strained cells, gave the cell and the atoms for a small pressure of each sign. Each of those cells then had its force constants calculated as the relaxed one had, by displacements of 0.015 Å in r²SCAN+rVV10 with a Hubbard U of 4.9 eV on V, in our DFT code.

### The squeezed cell

Its vectors, as rows in Å, are:

```
 9.2188   0.0041  -0.0102
-0.0038   9.2587   0.0023
-4.2096  -4.1450  16.7116
```

It returned this stress in GPa, positive in tension:

```
-0.5316   0.0013   0.0002
 0.0013  -0.5318   0.0000
 0.0002   0.0000  -0.5357
```

So its pressure is +0.5328 GPa from the relaxed cell's 0.0002, at a volume -1.20% from it. The largest force left on an atom is 5.8 meV/Å. Its displaced cells returned these forces in eV/Å, with the shifts in Å:

```
at rest
N1 -0.00041 -0.00081 -0.00043
N2 -0.00041 0.00005 -0.00047
N3 0.00159 -0.00065 0.00122
N4 -0.00002 0.00062 0.00122
N5 0.00109 0.00095 -0.00060
N6 0.00101 -0.00024 0.00112
N7 0.00099 0.00098 0.00059
N8 0.00407 0.00414 -0.00022
V1 -0.00262 0.00043 -0.00050
V2 -0.00198 -0.00070 -0.00110
V3 -0.00013 -0.00022 -0.00141
V4 -0.00162 -0.00407 0.00020
Se1 -0.00010 -0.00012 0.00032
Se2 -0.00024 0.00012 -0.00044
Se3 -0.00038 -0.00023 -0.00108
Se4 -0.00020 -0.00001 -0.00030
Se5 0.00005 -0.00013 0.00012
Se6 -0.00015 -0.00008 0.00122
Se7 -0.00021 -0.00018 -0.00089
Se8 0.00011 0.00007 -0.00042
Se9 -0.00010 0.00014 0.00034
Se10 0.00020 -0.00003 -0.00024
Se11 -0.00006 0.00005 -0.00103
Se12 0.00016 0.00014 -0.00060
Se13 0.00008 0.00016 0.00001
Se14 0.00016 0.00001 0.00011
Se15 -0.00047 -0.00009 0.00021
Se16 -0.00001 0.00003 -0.00061
Ba1 0.00005 0.00002 -0.00084
Ba2 -0.00020 -0.00016 -0.00025
Ba3 -0.00020 -0.00090 -0.00056
Ba4 -0.00073 -0.00127 0.00052
Ba5 -0.00008 0.00006 0.00093
Ba6 -0.00004 -0.00003 -0.00054
Ba7 -0.00024 0.00006 -0.00016
Ba8 0.00058 -0.00006 -0.00020
Ba9 0.00006 0.00001 0.00093
Ba10 0.00012 -0.00034 0.00137
Ba11 -0.00015 -0.00001 -0.00112
Ba12 0.00014 0.00005 0.00145
Ba13 0.00007 0.00065 -0.00055
Ba14 -0.00015 0.00047 0.00045
Ba15 0.00010 -0.00007 0.00118
Ba16 0.00005 0.00006 -0.00059
Ba17 0.00016 0.00003 0.00140
Ba18 0.00083 0.00035 -0.00101
Ba19 -0.00079 0.00060 -0.00057
Ba20 0.00015 0.00011 0.00171

N1 moved by 0.01500 0.00001 -0.00002
N1 -0.10083 -0.06210 0.07370
N2 0.01102 0.00230 -0.01353
N3 -0.00478 -0.00156 0.00325
N4 -0.01041 0.00779 0.00753
N5 0.00745 -0.00013 -0.00326
N6 0.00619 0.00154 0.00275
N7 0.00891 0.00013 0.00261
N8 0.01374 0.00525 0.00431
V1 0.06345 0.04030 -0.07613
V2 0.00017 0.00172 -0.00283
V3 -0.00452 -0.00049 -0.00352
V4 -0.01356 -0.00575 -0.00026
Se1 -0.00006 0.00007 -0.00041
Se2 0.00030 0.00022 -0.00099
Se3 -0.00159 0.00060 -0.00422
Se4 0.00039 0.00015 0.00229
Se5 -0.00004 0.00005 -0.00035
Se6 0.00020 -0.00014 0.00040
Se7 -0.00271 -0.00245 0.00203
Se8 0.00141 0.00253 -0.00581
Se9 -0.00008 -0.00008 -0.00016
Se10 0.00006 -0.00021 -0.00088
Se11 0.00013 -0.00026 -0.00111
Se12 0.00061 -0.00153 -0.00196
Se13 0.00009 -0.00004 -0.00111
Se14 -0.00038 0.00010 -0.00031
Se15 -0.00009 0.00028 0.00014
Se16 0.00021 0.00029 0.00086
Ba1 0.00001 0.00005 -0.00095
Ba2 -0.00015 -0.00013 0.00040
Ba3 0.00113 0.00047 -0.00046
Ba4 -0.00175 0.00769 -0.00270
Ba5 -0.00264 -0.00064 0.00076
Ba6 -0.00004 -0.00001 0.00143
Ba7 -0.00019 0.00001 0.00050
Ba8 -0.00143 0.00075 0.00321
Ba9 -0.00548 -0.00162 0.00016
Ba10 -0.00332 0.00026 0.00225
Ba11 -0.00014 -0.00004 -0.00005
Ba12 0.00008 0.00006 0.00271
Ba13 -0.00018 -0.00011 0.00079
Ba14 0.01292 -0.00132 0.00149
Ba15 0.00886 0.00278 0.00851
Ba16 0.00004 0.00006 -0.00050
Ba17 0.00007 0.00001 0.00167
Ba18 0.00096 -0.00078 -0.00278
Ba19 0.01356 0.00431 0.00035
Ba20 0.00256 -0.00042 0.00006

N1 moved by -0.01500 -0.00001 0.00002
N1 0.09929 0.06005 -0.07696
N2 -0.01221 -0.00227 0.01294
N3 0.00806 -0.00087 -0.00089
N4 0.01026 -0.00648 -0.00498
N5 -0.00506 0.00213 0.00209
N6 -0.00414 -0.00195 -0.00055
N7 -0.00689 0.00186 -0.00140
N8 -0.00555 0.00296 -0.00474
V1 -0.06819 -0.03952 0.07692
V2 -0.00418 -0.00294 0.00060
V3 0.00422 -0.00001 0.00070
V4 0.01040 -0.00236 0.00063
Se1 -0.00015 -0.00029 0.00106
Se2 -0.00077 0.00003 0.00011
Se3 0.00081 -0.00106 0.00202
Se4 -0.00077 -0.00018 -0.00291
Se5 0.00013 -0.00031 0.00058
Se6 -0.00050 -0.00002 0.00202
Se7 0.00231 0.00209 -0.00371
Se8 -0.00121 -0.00237 0.00493
Se9 -0.00012 0.00037 0.00083
Se10 0.00034 0.00014 0.00044
Se11 -0.00026 0.00035 -0.00094
Se12 -0.00031 0.00179 0.00076
Se13 0.00008 0.00037 0.00112
Se14 0.00070 -0.00009 0.00054
Se15 -0.00085 -0.00046 0.00028
Se16 -0.00021 -0.00022 -0.00208
Ba1 0.00010 -0.00001 -0.00073
Ba2 -0.00025 -0.00019 -0.00090
Ba3 -0.00148 -0.00224 -0.00067
Ba4 0.00043 -0.01018 0.00371
Ba5 0.00247 0.00075 0.00111
Ba6 -0.00004 -0.00004 -0.00251
Ba7 -0.00030 0.00010 -0.00083
Ba8 0.00255 -0.00082 -0.00356
Ba9 0.00553 0.00170 0.00171
Ba10 0.00353 -0.00092 0.00052
Ba11 -0.00015 0.00002 -0.00219
Ba12 0.00020 0.00003 0.00021
Ba13 0.00029 0.00139 -0.00188
Ba14 -0.01390 0.00270 -0.00053
Ba15 -0.00852 -0.00287 -0.00613
Ba16 0.00006 0.00004 -0.00070
Ba17 0.00025 0.00005 0.00113
Ba18 0.00072 0.00145 0.00072
Ba19 -0.01432 -0.00238 -0.00128
Ba20 -0.00224 0.00062 0.00332

N1 moved by -0.00001 0.01500 0.00000
N1 -0.06026 -0.12813 0.09182
N2 0.00971 -0.01213 0.00099
N3 0.00720 0.00816 -0.01085
N4 -0.00615 0.01830 0.01142
N5 0.00682 0.00902 0.00296
N6 0.00109 0.00621 0.00125
N7 0.00559 -0.00015 0.00590
N8 0.00413 0.00275 0.00030
V1 0.03225 0.10518 -0.08983
V2 -0.00022 -0.00801 -0.00813
V3 -0.00195 -0.00342 -0.00164
V4 -0.00499 -0.00111 0.00022
Se1 0.00009 -0.00003 -0.00032
Se2 -0.00020 0.00068 -0.00123
Se3 -0.00142 0.00092 -0.00395
Se4 -0.00114 -0.00012 -0.00382
Se5 -0.00015 -0.00004 -0.00046
Se6 -0.00015 -0.00054 0.00020
Se7 -0.00144 -0.00789 -0.00070
Se8 0.00243 0.00068 -0.00536
Se9 -0.00016 -0.00002 -0.00061
Se10 0.00007 -0.00033 -0.00034
Se11 -0.00015 -0.00064 -0.00143
Se12 -0.00041 0.00016 0.00138
Se13 0.00011 0.00002 -0.00120
Se14 0.00013 0.00052 -0.00058
Se15 -0.00031 0.00040 0.00063
Se16 0.00066 0.00020 0.00099
Ba1 -0.00003 0.00006 0.00080
Ba2 -0.00022 -0.00023 0.00048
Ba3 0.00220 -0.00046 0.00164
Ba4 0.01065 -0.00829 -0.00142
Ba5 -0.00031 -0.00294 0.00101
Ba6 0.00007 0.00002 0.00145
Ba7 -0.00027 0.00012 0.00041
Ba8 -0.00267 0.00046 0.00404
Ba9 -0.00623 -0.00304 -0.00049
Ba10 -0.00017 0.00248 0.00153
Ba11 -0.00008 -0.00008 -0.00094
Ba12 0.00013 0.00018 0.00288
Ba13 -0.00060 0.00047 -0.00177
Ba14 -0.00107 0.00470 -0.00531
Ba15 0.00211 0.01054 0.00891
Ba16 -0.00001 -0.00001 -0.00040
Ba17 0.00015 -0.00024 0.00231
Ba18 0.00170 -0.00012 -0.00296
Ba19 0.00360 0.01055 -0.00180
Ba20 0.00012 -0.00479 0.00192

N1 moved by 0.00001 -0.01500 0.00000
N1 0.06146 0.12690 -0.09740
N2 -0.01075 0.01233 -0.00204
N3 -0.00407 -0.01091 0.01374
N4 0.00609 -0.01690 -0.00890
N5 -0.00459 -0.00706 -0.00415
N6 0.00092 -0.00661 0.00096
N7 -0.00360 0.00211 -0.00466
N8 0.00398 0.00552 -0.00079
V1 -0.03946 -0.10470 0.09310
V2 -0.00372 0.00694 0.00590
V3 0.00169 0.00292 -0.00118
V4 0.00179 -0.00699 0.00019
Se1 -0.00029 -0.00020 0.00098
Se2 -0.00028 -0.00044 0.00036
Se3 0.00066 -0.00140 0.00177
Se4 0.00076 0.00006 0.00318
Se5 0.00025 -0.00023 0.00070
Se6 -0.00016 0.00038 0.00223
Se7 0.00113 0.00755 -0.00096
Se8 -0.00221 -0.00058 0.00450
Se9 -0.00004 0.00030 0.00129
Se10 0.00034 0.00025 -0.00010
Se11 0.00002 0.00074 -0.00064
Se12 0.00072 0.00014 -0.00257
Se13 0.00005 0.00030 0.00123
Se14 0.00019 -0.00050 0.00081
Se15 -0.00063 -0.00058 -0.00020
Se16 -0.00066 -0.00012 -0.00220
Ba1 0.00014 -0.00002 -0.00249
Ba2 -0.00018 -0.00010 -0.00098
Ba3 -0.00259 -0.00133 -0.00276
Ba4 -0.01214 0.00571 0.00245
Ba5 0.00015 0.00304 0.00087
Ba6 -0.00014 -0.00007 -0.00254
Ba7 -0.00022 0.00000 -0.00074
Ba8 0.00385 -0.00054 -0.00446
Ba9 0.00631 0.00303 0.00239
Ba10 0.00041 -0.00313 0.00121
Ba11 -0.00022 0.00006 -0.00131
Ba12 0.00016 -0.00008 0.00002
Ba13 0.00075 0.00082 0.00065
Ba14 0.00037 -0.00336 0.00623
Ba15 -0.00192 -0.01054 -0.00673
Ba16 0.00011 0.00012 -0.00080
Ba17 0.00016 0.00030 0.00049
Ba18 -0.00003 0.00079 0.00091
Ba19 -0.00455 -0.00887 0.00078
Ba20 0.00019 0.00494 0.00151

N1 moved by -0.00356 -0.00351 0.01414
N1 0.11319 0.13923 -0.26932
N2 -0.01974 0.00788 -0.00110
N3 0.00289 -0.01655 -0.00995
N4 0.01061 -0.01512 -0.01665
N5 -0.01188 -0.00698 -0.00321
N6 -0.00244 -0.00291 -0.00510
N7 -0.00406 0.00255 -0.00280
N8 -0.00119 0.00258 -0.00458
V1 -0.09666 -0.11918 0.24202
V2 -0.00261 -0.00082 0.00534
V3 0.00512 0.00074 0.00164
V4 0.00826 -0.00438 -0.00082
Se1 -0.00065 -0.00004 0.00376
Se2 -0.00053 -0.00025 0.00263
Se3 0.00177 -0.00158 0.00607
Se4 0.00334 -0.00368 -0.00013
Se5 0.00058 -0.00010 0.00340
Se6 -0.00029 0.00022 0.00433
Se7 0.00032 0.00414 0.00378
Se8 -0.00580 -0.00574 0.00377
Se9 0.00040 0.00015 0.00386
Se10 0.00037 -0.00020 0.00866
Se11 0.00008 0.00083 0.00097
Se12 -0.00337 0.00536 -0.00169
Se13 -0.00041 0.00010 0.00406
Se14 0.00045 -0.00036 0.00227
Se15 -0.00079 -0.00070 0.00171
Se16 0.00318 0.00396 -0.00321
Ba1 -0.00057 0.00075 -0.00447
Ba2 -0.00019 -0.00017 -0.00355
Ba3 -0.00458 -0.00144 -0.00391
Ba4 -0.00694 -0.00462 0.01101
Ba5 0.00109 0.00223 0.00438
Ba6 0.00062 0.00076 -0.00525
Ba7 -0.00030 0.00009 -0.00405
Ba8 0.00652 -0.00044 -0.00837
Ba9 0.00645 -0.00014 0.00791
Ba10 0.00205 -0.00232 0.00113
Ba11 0.00052 -0.00073 -0.00445
Ba12 0.00023 -0.00006 -0.00311
Ba13 0.00215 0.00110 -0.00240
Ba14 -0.00709 0.00536 0.01539
Ba15 -0.00338 -0.00267 0.00827
Ba16 -0.00065 -0.00073 -0.00336
Ba17 0.00014 0.00016 -0.00256
Ba18 -0.00113 0.00095 -0.00075
Ba19 0.00583 0.00915 0.01199
Ba20 -0.00069 0.00364 0.00635

N1 moved by 0.00356 0.00351 -0.01414
N1 -0.10455 -0.12824 0.25202
N2 0.01765 -0.00743 0.00017
N3 0.00093 0.00865 0.01184
N4 -0.01072 0.01623 0.01927
N5 0.01435 0.00885 0.00189
N6 0.00436 0.00247 0.00728
N7 0.00597 -0.00055 0.00390
N8 0.00903 0.00548 0.00397
V1 0.08213 0.11298 -0.22498
V2 -0.00124 0.00075 -0.00741
V3 -0.00539 -0.00122 -0.00438
V4 -0.01111 -0.00360 0.00123
Se1 0.00044 -0.00018 -0.00313
Se2 0.00006 0.00050 -0.00351
Se3 -0.00259 0.00108 -0.00836
Se4 -0.00374 0.00368 -0.00040
Se5 -0.00048 -0.00015 -0.00318
Se6 -0.00001 -0.00038 -0.00193
Se7 -0.00051 -0.00448 -0.00511
Se8 0.00607 0.00593 -0.00459
Se9 -0.00060 0.00012 -0.00319
Se10 0.00004 0.00014 -0.00919
Se11 -0.00019 -0.00073 -0.00300
Se12 0.00370 -0.00512 0.00054
Se13 0.00058 0.00022 -0.00405
Se14 -0.00013 0.00037 -0.00203
Se15 -0.00013 0.00051 -0.00131
Se16 -0.00322 -0.00392 0.00204
Ba1 0.00068 -0.00072 0.00278
Ba2 -0.00021 -0.00016 0.00305
Ba3 0.00424 -0.00028 0.00283
Ba4 0.00565 0.00198 -0.01005
Ba5 -0.00126 -0.00210 -0.00256
Ba6 -0.00071 -0.00083 0.00418
Ba7 -0.00018 0.00002 0.00376
Ba8 -0.00535 0.00048 0.00794
Ba9 -0.00649 0.00017 -0.00598
Ba10 -0.00183 0.00165 0.00163
Ba11 -0.00083 0.00072 0.00223
Ba12 0.00006 0.00016 0.00607
Ba13 -0.00202 0.00010 0.00138
Ba14 0.00677 -0.00452 -0.01443
Ba15 0.00349 0.00226 -0.00742
Ba16 0.00076 0.00086 0.00218
Ba17 0.00018 -0.00010 0.00533
Ba18 0.00279 -0.00034 -0.00123
Ba19 -0.00730 -0.00792 -0.01321
Ba20 0.00101 -0.00345 -0.00301

N2 moved by 0.01500 0.00001 -0.00002
N1 0.01132 0.00959 -0.01509
N2 -0.31279 0.05599 0.05001
N3 0.00611 -0.00844 -0.00213
N4 0.00493 0.00048 -0.00158
N5 -0.01158 -0.00045 -0.00137
N6 0.00891 -0.00466 0.01346
N7 0.00404 -0.00909 -0.00096
N8 0.03221 0.02818 0.01592
V1 0.07652 -0.02280 -0.00276
V2 -0.00118 0.00159 -0.00184
V3 -0.00153 0.00508 -0.00779
V4 0.16738 -0.04391 -0.04304
Se1 -0.00086 -0.00035 0.00043
Se2 -0.00019 0.00027 -0.00012
Se3 0.00115 -0.00016 0.00137
Se4 -0.00142 -0.00017 -0.00229
Se5 0.00082 -0.00021 -0.00008
Se6 -0.00015 -0.00020 0.00150
Se7 0.00813 0.00115 0.00633
Se8 0.00141 0.00050 -0.00060
Se9 0.00060 0.00009 -0.00042
Se10 0.00023 -0.00009 -0.00112
Se11 0.00082 -0.00193 -0.00637
Se12 0.00137 -0.00041 0.00020
Se13 -0.00048 0.00040 0.00050
Se14 0.00020 0.00012 -0.00060
Se15 -0.00145 0.00052 -0.00291
Se16 -0.00149 -0.00061 0.00071
Ba1 0.00008 -0.00007 -0.00020
Ba2 -0.00016 -0.00009 0.00181
Ba3 -0.00753 -0.00187 0.00340
Ba4 -0.01449 -0.00270 -0.00073
Ba5 0.00035 -0.00089 -0.00186
Ba6 -0.00006 -0.00011 -0.00033
Ba7 -0.00005 0.00005 0.00086
Ba8 0.01073 -0.00107 -0.00378
Ba9 0.01563 -0.00306 0.00061
Ba10 0.00042 0.00054 -0.00077
Ba11 -0.00018 0.00007 -0.00112
Ba12 -0.00008 0.00005 0.00072
Ba13 0.00609 -0.00062 -0.00187
Ba14 0.01183 -0.00136 -0.00334
Ba15 -0.00023 0.00124 0.00688
Ba16 0.00007 0.00014 -0.00051
Ba17 0.00000 0.00009 -0.00007
Ba18 -0.00358 0.00039 0.00018
Ba19 -0.01123 -0.00042 -0.00270
Ba20 -0.00045 -0.00087 0.00339

N2 moved by -0.01500 -0.00001 0.00002
N1 -0.01190 -0.01086 0.01359
N2 0.32428 -0.05818 -0.05303
N3 -0.00317 0.00669 0.00437
N4 -0.00535 0.00074 0.00421
N5 0.01439 0.00245 0.00015
N6 -0.00730 0.00462 -0.01220
N7 -0.00198 0.01072 0.00217
N8 -0.02654 -0.02392 -0.01795
V1 -0.07615 0.02206 0.00180
V2 -0.00275 -0.00282 -0.00047
V3 0.00165 -0.00523 0.00542
V4 -0.18676 0.04337 0.04730
Se1 0.00070 0.00013 0.00016
Se2 -0.00028 -0.00003 -0.00082
Se3 -0.00203 -0.00031 -0.00360
Se4 0.00111 0.00015 0.00181
Se5 -0.00077 -0.00007 0.00028
Se6 -0.00015 0.00005 0.00087
Se7 -0.00877 -0.00166 -0.00833
Se8 -0.00124 -0.00035 -0.00028
Se9 -0.00085 0.00019 0.00112
Se10 0.00017 0.00002 0.00065
Se11 -0.00038 0.00201 0.00507
Se12 -0.00109 0.00068 -0.00149
Se13 0.00070 -0.00010 -0.00059
Se14 0.00012 -0.00011 0.00085
Se15 0.00060 -0.00072 0.00354
Se16 0.00148 0.00067 -0.00182
Ba1 0.00003 0.00011 -0.00150
Ba2 -0.00026 -0.00024 -0.00238
Ba3 0.00755 0.00026 -0.00484
Ba4 0.01354 0.00038 0.00177
Ba5 -0.00060 0.00103 0.00386
Ba6 -0.00002 0.00005 -0.00072
Ba7 -0.00045 0.00006 -0.00120
Ba8 -0.00969 0.00057 0.00387
Ba9 -0.01650 0.00266 0.00120
Ba10 -0.00029 -0.00121 0.00364
Ba11 -0.00012 -0.00009 -0.00108
Ba12 0.00038 0.00005 0.00225
Ba13 -0.00612 0.00223 0.00111
Ba14 -0.01221 0.00248 0.00414
Ba15 0.00055 -0.00137 -0.00456
Ba16 0.00003 -0.00003 -0.00069
Ba17 0.00032 -0.00004 0.00299
Ba18 0.00548 0.00030 -0.00228
Ba19 0.00997 0.00145 0.00155
Ba20 0.00085 0.00110 -0.00006

N2 moved by -0.00001 0.01500 0.00000
N1 0.00187 -0.01308 0.00523
N2 0.05668 -0.09453 -0.00804
N3 -0.01324 0.00481 0.00417
N4 0.00144 0.00449 0.00396
N5 0.00111 0.01003 -0.00014
N6 0.00287 0.00562 -0.00264
N7 -0.01075 0.00878 0.00237
N8 0.00852 -0.01139 -0.00603
V1 -0.01632 0.04188 -0.00882
V2 -0.00067 -0.00586 -0.00232
V3 0.00095 -0.00907 0.00219
V4 -0.03135 0.05026 0.01549
Se1 -0.00004 -0.00019 0.00140
Se2 -0.00028 0.00026 -0.00037
Se3 -0.00080 0.00088 -0.00142
Se4 -0.00099 -0.00120 -0.00426
Se5 0.00003 -0.00003 0.00036
Se6 -0.00024 -0.00023 0.00115
Se7 0.00158 -0.00309 0.00036
Se8 -0.00016 -0.00004 -0.00036
Se9 -0.00021 -0.00010 0.00048
Se10 0.00029 -0.00023 -0.00005
Se11 -0.00022 -0.00244 -0.00005
Se12 0.00006 0.00026 -0.00036
Se13 0.00026 -0.00026 -0.00161
Se14 0.00023 0.00016 0.00021
Se15 0.00016 0.00110 0.00020
Se16 -0.00062 -0.00025 0.00245
Ba1 0.00001 0.00002 -0.00031
Ba2 -0.00032 0.00005 -0.00084
Ba3 0.00075 -0.00007 -0.00051
Ba4 0.00014 -0.00183 0.00014
Ba5 -0.00007 -0.00136 0.00058
Ba6 0.00001 -0.00001 -0.00037
Ba7 -0.00037 -0.00020 -0.00016
Ba8 0.00044 -0.00032 0.00649
Ba9 -0.00071 0.00633 0.00289
Ba10 0.00038 0.00095 0.00135
Ba11 -0.00011 -0.00002 -0.00144
Ba12 0.00031 -0.00021 0.00170
Ba13 -0.00178 -0.00453 -0.00693
Ba14 -0.00042 0.01345 -0.00672
Ba15 -0.00019 0.00101 -0.00020
Ba16 0.00000 0.00004 -0.00121
Ba17 0.00031 0.00029 0.00116
Ba18 0.00153 -0.00042 -0.00167
Ba19 0.00059 0.00160 0.00001
Ba20 -0.00052 -0.00134 0.00232

N2 moved by 0.00001 -0.01500 0.00000
N1 -0.00270 0.01138 -0.00610
N2 -0.05773 0.09504 0.00823
N3 0.01682 -0.00633 -0.00177
N4 -0.00142 -0.00321 -0.00151
N5 0.00106 -0.00813 -0.00103
N6 -0.00084 -0.00619 0.00499
N7 0.01248 -0.00663 -0.00119
N8 -0.00040 0.01970 0.00548
V1 0.01080 -0.04082 0.00799
V2 -0.00332 0.00452 0.00010
V3 -0.00128 0.00859 -0.00507
V4 0.02850 -0.05868 -0.01495
Se1 -0.00017 -0.00006 -0.00074
Se2 -0.00019 -0.00001 -0.00052
Se3 0.00006 -0.00134 -0.00073
Se4 0.00058 0.00114 0.00360
Se5 0.00007 -0.00024 -0.00014
Se6 -0.00007 0.00007 0.00128
Se7 -0.00202 0.00269 -0.00221
Se8 0.00038 0.00018 -0.00048
Se9 0.00001 0.00040 0.00018
Se10 0.00012 0.00016 -0.00043
Se11 0.00014 0.00248 -0.00209
Se12 0.00026 0.00002 -0.00083
Se13 -0.00010 0.00060 0.00164
Se14 0.00009 -0.00015 0.00001
Se15 -0.00113 -0.00128 0.00021
Se16 0.00060 0.00033 -0.00370
Ba1 0.00009 0.00002 -0.00136
Ba2 -0.00008 -0.00037 0.00037
Ba3 -0.00118 -0.00177 -0.00059
Ba4 -0.00161 -0.00074 0.00089
Ba5 -0.00005 0.00150 0.00128
Ba6 -0.00008 -0.00005 -0.00072
Ba7 -0.00011 0.00031 -0.00016
Ba8 0.00079 0.00000 -0.00672
Ba9 0.00065 -0.00721 -0.00158
Ba10 -0.00012 -0.00162 0.00137
Ba11 -0.00019 0.00000 -0.00080
Ba12 -0.00003 0.00031 0.00120
Ba13 0.00191 0.00593 0.00581
Ba14 0.00032 -0.01157 0.00690
Ba15 0.00038 -0.00115 0.00254
Ba16 0.00011 0.00008 0.00003
Ba17 0.00000 -0.00023 0.00166
Ba18 0.00014 0.00114 -0.00037
Ba19 -0.00217 -0.00037 -0.00115
Ba20 0.00080 0.00154 0.00111

N2 moved by -0.00356 -0.00351 0.01414
N1 -0.01598 0.00103 -0.00180
N2 0.11049 0.00045 -0.08360
N3 0.00352 0.00287 -0.00453
N4 -0.00485 -0.00186 0.00095
N5 0.00727 -0.00024 -0.00443
N6 -0.00155 0.00373 -0.00703
N7 0.00412 0.00301 -0.00491
N8 -0.00638 -0.00815 -0.01694
V1 -0.02562 -0.00972 0.03473
V2 -0.00215 0.00039 0.00084
V3 0.00056 -0.00092 0.00454
V4 -0.06043 0.00949 0.05162
Se1 0.00040 0.00023 0.00125
Se2 -0.00003 0.00004 0.00048
Se3 -0.00046 -0.00069 -0.00385
Se4 0.00085 0.00017 0.00405
Se5 -0.00044 0.00034 0.00112
Se6 -0.00001 0.00001 0.00224
Se7 0.00478 -0.00034 -0.00224
Se8 -0.00036 -0.00004 0.00008
Se9 -0.00055 -0.00049 0.00170
Se10 0.00001 0.00001 0.00113
Se11 -0.00987 0.00323 0.00662
Se12 -0.00028 0.00040 -0.00048
Se13 0.00028 0.00009 0.00226
Se14 -0.00013 -0.00005 0.00164
Se15 -0.00082 -0.00111 0.00067
Se16 0.00050 0.00077 0.00038
Ba1 0.00007 0.00008 -0.00280
Ba2 -0.00007 -0.00036 -0.00356
Ba3 0.00340 0.00161 -0.00090
Ba4 0.00525 -0.00048 0.00134
Ba5 -0.00124 0.00068 0.00154
Ba6 -0.00006 0.00004 -0.00180
Ba7 -0.00013 0.00025 -0.00126
Ba8 -0.00418 0.00597 0.00038
Ba9 -0.00617 0.00048 0.00923
Ba10 -0.00155 -0.00098 0.00052
Ba11 -0.00016 -0.00008 -0.00208
Ba12 0.00001 0.00027 0.00125
Ba13 -0.00287 -0.00501 0.00091
Ba14 -0.00489 -0.00424 0.01350
Ba15 0.00177 -0.00103 -0.00206
Ba16 0.00006 0.00001 -0.00191
Ba17 0.00011 -0.00022 0.00046
Ba18 0.00250 -0.00114 0.00000
Ba19 0.00381 0.00026 0.00098
Ba20 0.00163 0.00120 -0.00034

N2 moved by 0.00356 0.00351 -0.01414
N1 0.01557 -0.00268 0.00088
N2 -0.11085 -0.00152 0.08308
N3 -0.00037 -0.00438 0.00697
N4 0.00485 0.00316 0.00155
N5 -0.00515 0.00219 0.00324
N6 0.00362 -0.00424 0.00937
N7 -0.00203 -0.00114 0.00610
N8 0.01463 0.01632 0.01642
V1 0.02041 0.01080 -0.03551
V2 -0.00176 -0.00174 -0.00305
V3 -0.00080 0.00061 -0.00741
V4 0.05607 -0.01694 -0.05160
Se1 -0.00061 -0.00047 -0.00061
Se2 -0.00045 0.00020 -0.00137
Se3 -0.00028 0.00021 0.00168
Se4 -0.00125 -0.00019 -0.00469
Se5 0.00053 -0.00061 -0.00090
Se6 -0.00030 -0.00017 0.00018
Se7 -0.00514 -0.00001 0.00042
Se8 0.00058 0.00019 -0.00091
Se9 0.00035 0.00078 -0.00103
Se10 0.00040 -0.00008 -0.00160
Se11 0.00949 -0.00310 -0.00855
Se12 0.00061 -0.00013 -0.00070
Se13 -0.00012 0.00024 -0.00222
Se14 0.00045 0.00006 -0.00142
Se15 -0.00015 0.00091 -0.00028
Se16 -0.00053 -0.00073 -0.00159
Ba1 0.00004 -0.00005 0.00113
Ba2 -0.00033 0.00003 0.00305
Ba3 -0.00380 -0.00342 -0.00017
Ba4 -0.00675 -0.00206 -0.00033
Ba5 0.00111 -0.00056 0.00029
Ba6 -0.00002 -0.00009 0.00071
Ba7 -0.00036 -0.00013 0.00094
Ba8 0.00538 -0.00625 -0.00053
Ba9 0.00629 -0.00052 -0.00736
Ba10 0.00182 0.00032 0.00224
Ba11 -0.00014 0.00006 -0.00016
Ba12 0.00028 -0.00017 0.00166
Ba13 0.00301 0.00635 -0.00195
Ba14 0.00483 0.00588 -0.01319
Ba15 -0.00160 0.00092 0.00444
Ba16 0.00004 0.00010 0.00072
Ba17 0.00021 0.00027 0.00236
Ba18 -0.00084 0.00183 -0.00200
Ba19 -0.00544 0.00093 -0.00214
Ba20 -0.00135 -0.00101 0.00376

N3 moved by 0.01500 0.00001 -0.00002
N1 -0.00696 0.00468 0.00060
N2 0.00431 -0.01484 -0.00100
N3 -0.07052 0.00021 0.01034
N4 -0.00797 -0.00427 0.00511
N5 0.00132 0.01497 -0.00236
N6 0.00952 -0.00360 0.00305
N7 0.00153 0.00045 0.00044
N8 0.01191 0.00758 0.00119
V1 0.03387 -0.01054 -0.00796
V2 0.03679 0.01062 -0.00368
V3 -0.00370 -0.00016 -0.00261
V4 -0.00882 -0.00490 0.00006
Se1 -0.00045 -0.00010 0.00036
Se2 -0.00012 0.00002 -0.00029
Se3 -0.00307 -0.00477 0.00178
Se4 -0.00007 0.00002 0.00011
Se5 0.00033 -0.00009 0.00035
Se6 -0.00006 0.00000 0.00130
Se7 -0.00181 0.00300 0.00315
Se8 0.00012 0.00018 -0.00031
Se9 0.00003 0.00005 0.00082
Se10 0.00006 0.00003 -0.00023
Se11 0.00098 -0.00013 -0.00109
Se12 0.00017 0.00053 -0.00404
Se13 -0.00033 0.00011 -0.00168
Se14 -0.00001 -0.00008 0.00017
Se15 0.00075 0.00067 -0.00016
Se16 -0.00049 0.00000 0.00162
Ba1 0.00003 0.00003 -0.00105
Ba2 -0.00035 0.00004 -0.00011
Ba3 -0.00581 -0.00162 -0.00550
Ba4 0.00270 0.00115 -0.00412
Ba5 -0.00111 0.00015 0.00061
Ba6 -0.00002 -0.00002 -0.00037
Ba7 -0.00042 -0.00016 0.00007
Ba8 0.00459 0.00029 0.00339
Ba9 0.00112 -0.00040 -0.00145
Ba10 -0.00091 -0.00044 0.00099
Ba11 -0.00013 -0.00001 -0.00064
Ba12 0.00034 -0.00028 0.00084
Ba13 0.00165 0.00035 0.00045
Ba14 -0.00004 0.00082 -0.00010
Ba15 0.00128 -0.00039 0.00150
Ba16 0.00003 0.00005 -0.00109
Ba17 0.00033 0.00035 0.00068
Ba18 -0.00052 0.00003 -0.00073
Ba19 -0.00135 -0.00010 -0.00014
Ba20 0.00136 0.00055 0.00154

N3 moved by -0.01500 -0.00001 0.00002
N1 0.00589 -0.00662 -0.00105
N2 -0.00497 0.01521 -0.00002
N3 0.07348 -0.00011 -0.00742
N4 0.00793 0.00544 -0.00269
N5 0.00087 -0.01329 0.00116
N6 -0.00744 0.00290 -0.00069
N7 0.00042 0.00152 0.00073
N8 -0.00368 0.00094 -0.00155
V1 -0.03890 0.00986 0.00678
V2 -0.04073 -0.01146 0.00146
V3 0.00344 -0.00019 -0.00032
V4 0.00544 -0.00339 0.00034
Se1 0.00025 -0.00014 0.00029
Se2 -0.00035 0.00022 -0.00059
Se3 0.00229 0.00430 -0.00389
Se4 -0.00031 -0.00005 -0.00070
Se5 -0.00023 -0.00018 -0.00012
Se6 -0.00025 -0.00016 0.00113
Se7 0.00138 -0.00338 -0.00499
Se8 0.00008 -0.00005 -0.00051
Se9 -0.00023 0.00024 -0.00013
Se10 0.00034 -0.00009 -0.00023
Se11 -0.00110 0.00024 -0.00099
Se12 0.00013 -0.00023 0.00279
Se13 0.00050 0.00022 0.00172
Se14 0.00034 0.00008 0.00005
Se15 -0.00170 -0.00086 0.00058
Se16 0.00051 0.00007 -0.00287
Ba1 0.00008 0.00001 -0.00064
Ba2 -0.00005 -0.00036 -0.00038
Ba3 0.00539 -0.00023 0.00431
Ba4 -0.00327 -0.00379 0.00469
Ba5 0.00095 0.00002 0.00126
Ba6 -0.00005 -0.00004 -0.00072
Ba7 -0.00007 0.00028 -0.00040
Ba8 -0.00355 -0.00039 -0.00360
Ba9 -0.00179 0.00041 0.00301
Ba10 0.00115 -0.00027 0.00176
Ba11 -0.00017 -0.00001 -0.00159
Ba12 -0.00006 0.00038 0.00207
Ba13 -0.00153 0.00098 -0.00155
Ba14 -0.00031 0.00019 0.00103
Ba15 -0.00107 0.00021 0.00074
Ba16 0.00007 0.00006 -0.00009
Ba17 -0.00002 -0.00030 0.00214
Ba18 0.00220 0.00068 -0.00130
Ba19 -0.00012 0.00138 -0.00098
Ba20 -0.00104 -0.00031 0.00186

N3 moved by -0.00001 0.01500 0.00000
N1 0.00195 0.01138 -0.01681
N2 -0.01001 0.00565 0.00342
N3 0.00318 -0.32234 0.00848
N4 -0.01014 0.01726 0.01719
N5 0.01807 0.01333 0.00324
N6 0.00114 -0.00139 0.00137
N7 0.00139 0.00496 0.00099
N8 0.00274 -0.00033 -0.00191
V1 -0.00874 0.19952 0.01079
V2 0.00235 0.06545 -0.01893
V3 -0.00435 -0.00388 -0.00084
V4 0.00496 -0.00442 -0.00259
Se1 -0.00022 0.00008 0.00008
Se2 -0.00021 0.00020 -0.00028
Se3 -0.00089 0.00350 -0.00584
Se4 -0.00031 0.00078 0.00008
Se5 0.00009 0.00010 0.00004
Se6 -0.00014 -0.00014 0.00123
Se7 -0.00245 0.00478 0.00172
Se8 0.00047 0.00148 -0.00070
Se9 -0.00001 -0.00008 0.00051
Se10 0.00025 0.00003 -0.00095
Se11 0.00024 0.00032 -0.00010
Se12 0.00044 -0.00095 -0.00016
Se13 0.00019 0.00008 0.00046
Se14 0.00008 0.00010 0.00088
Se15 0.00000 -0.00063 -0.00137
Se16 -0.00033 -0.00104 -0.00023
Ba1 0.00004 -0.00010 -0.00094
Ba2 -0.00018 -0.00031 -0.00073
Ba3 -0.00242 0.00156 -0.00297
Ba4 -0.00136 0.00985 0.00330
Ba5 -0.00013 -0.00020 0.00000
Ba6 -0.00003 -0.00015 -0.00057
Ba7 -0.00016 0.00018 0.00034
Ba8 0.00177 0.00694 -0.00251
Ba9 0.00157 0.01001 -0.00011
Ba10 -0.00016 -0.00018 0.00165
Ba11 -0.00014 0.00010 -0.00117
Ba12 0.00015 0.00022 0.00207
Ba13 0.00083 -0.00178 0.00111
Ba14 0.00167 -0.00965 -0.00177
Ba15 0.00046 -0.00010 0.00723
Ba16 0.00004 0.00017 -0.00069
Ba17 0.00006 -0.00007 0.00071
Ba18 0.00056 -0.00104 -0.00041
Ba19 -0.00204 -0.00886 -0.00146
Ba20 -0.00013 -0.00044 -0.00301

N3 moved by 0.00001 -0.01500 0.00000
N1 0.00279 -0.00756 0.00491
N2 0.00497 -0.00548 -0.00315
N3 0.00245 0.29247 -0.00591
N4 0.00861 -0.01452 -0.01294
N5 -0.01320 -0.01042 -0.00453
N6 0.00060 0.00163 0.00046
N7 0.00075 -0.00254 0.00038
N8 0.00471 0.00693 0.00093
V1 -0.00214 -0.17392 -0.00543
V2 -0.00621 -0.06879 0.01817
V3 0.00372 0.00296 -0.00165
V4 -0.00654 -0.00290 0.00277
Se1 0.00007 -0.00019 0.00042
Se2 -0.00025 0.00007 -0.00068
Se3 -0.00062 -0.00397 0.00167
Se4 -0.00020 -0.00061 -0.00084
Se5 -0.00006 -0.00023 0.00004
Se6 -0.00017 -0.00004 0.00093
Se7 0.00269 -0.00550 -0.00160
Se8 -0.00007 -0.00103 -0.00042
Se9 -0.00024 0.00019 0.00003
Se10 0.00015 -0.00012 0.00014
Se11 -0.00026 -0.00027 -0.00163
Se12 -0.00002 0.00093 -0.00090
Se13 0.00000 0.00013 -0.00072
Se14 0.00024 -0.00006 -0.00069
Se15 -0.00082 0.00050 0.00181
Se16 0.00025 0.00085 -0.00083
Ba1 0.00009 0.00012 -0.00056
Ba2 -0.00023 -0.00001 0.00024
Ba3 0.00269 -0.00240 0.00197
Ba4 0.00078 -0.01171 -0.00290
Ba5 -0.00007 0.00016 0.00175
Ba6 -0.00007 0.00008 -0.00028
Ba7 -0.00033 -0.00008 -0.00046
Ba8 -0.00143 -0.00621 0.00289
Ba9 -0.00233 -0.00890 0.00207
Ba10 0.00033 -0.00032 0.00126
Ba11 -0.00018 -0.00011 -0.00095
Ba12 0.00012 -0.00011 0.00142
Ba13 -0.00089 0.00220 -0.00205
Ba14 -0.00112 0.00861 0.00235
Ba15 -0.00001 0.00054 -0.00330
Ba16 0.00009 -0.00004 -0.00039
Ba17 0.00028 0.00012 0.00195
Ba18 0.00129 0.00103 -0.00170
Ba19 -0.00062 0.00818 -0.00002
Ba20 0.00047 0.00036 0.00584

N3 moved by -0.00356 -0.00351 0.01414
N1 0.00317 -0.01568 -0.01144
N2 -0.00280 0.00504 -0.00694
N3 0.02683 0.07769 -0.06644
N4 0.00691 0.00797 -0.01091
N5 0.00097 -0.00415 -0.00644
N6 -0.00311 0.00594 -0.00162
N7 0.00104 0.00096 -0.00096
N8 0.00204 0.00228 -0.00363
V1 -0.01573 -0.03913 0.04422
V2 -0.02187 -0.02679 0.03873
V3 0.00197 -0.00202 0.00200
V4 0.00111 -0.00371 0.00251
Se1 -0.00034 -0.00026 0.00108
Se2 -0.00017 0.00033 0.00051
Se3 0.00224 -0.00902 0.00363
Se4 -0.00027 -0.00017 -0.00001
Se5 0.00031 -0.00028 0.00105
Se6 -0.00010 -0.00029 0.00229
Se7 0.00144 0.00395 -0.00140
Se8 0.00018 -0.00027 0.00010
Se9 0.00010 0.00021 0.00083
Se10 0.00013 -0.00026 0.00072
Se11 -0.00096 0.00109 -0.00220
Se12 -0.00023 0.00021 0.00171
Se13 0.00015 0.00027 0.00298
Se14 0.00015 0.00018 0.00082
Se15 -0.00165 -0.00150 -0.00079
Se16 0.00118 0.00022 0.00126
Ba1 0.00006 0.00004 -0.00161
Ba2 0.00003 -0.00031 -0.00072
Ba3 -0.00296 -0.00214 0.00110
Ba4 -0.00019 -0.00549 0.00652
Ba5 0.00000 -0.00071 0.00044
Ba6 -0.00004 -0.00002 -0.00166
Ba7 0.00003 0.00028 -0.00088
Ba8 0.00181 -0.00204 0.00189
Ba9 -0.00112 -0.00133 0.00724
Ba10 0.00024 0.00046 0.00067
Ba11 -0.00018 -0.00003 -0.00239
Ba12 -0.00012 0.00020 -0.00047
Ba13 0.00186 0.00159 -0.00029
Ba14 -0.00060 0.00231 0.00143
Ba15 0.00005 0.00245 -0.00300
Ba16 0.00011 0.00004 -0.00186
Ba17 -0.00014 -0.00017 0.00032
Ba18 -0.00086 0.00101 -0.00008
Ba19 -0.00073 0.00293 0.00067
Ba20 0.00017 -0.00185 0.00091

N3 moved by 0.00356 0.00351 -0.01414
N1 -0.00393 0.01462 0.01035
N2 0.00199 -0.00510 0.00602
N3 -0.02382 -0.07960 0.06819
N4 -0.00694 -0.00668 0.01340
N5 0.00135 0.00605 0.00520
N6 0.00516 -0.00644 0.00388
N7 0.00095 0.00103 0.00213
N8 0.00614 0.00599 0.00318
V1 0.01050 0.04009 -0.04480
V2 0.01780 0.02562 -0.04089
V3 -0.00225 0.00157 -0.00482
V4 -0.00439 -0.00440 -0.00210
Se1 0.00014 0.00004 -0.00044
Se2 -0.00030 -0.00009 -0.00139
Se3 -0.00296 0.00842 -0.00578
Se4 -0.00012 0.00015 -0.00059
Se5 -0.00022 0.00002 -0.00082
Se6 -0.00020 0.00013 0.00013
Se7 -0.00179 -0.00429 -0.00028
Se8 0.00005 0.00042 -0.00094
Se9 -0.00030 0.00007 -0.00017
Se10 0.00027 0.00020 -0.00120
Se11 0.00082 -0.00097 0.00013
Se12 0.00057 0.00006 -0.00290
Se13 0.00002 0.00006 -0.00294
Se14 0.00017 -0.00017 -0.00059
Se15 0.00069 0.00130 0.00119
Se16 -0.00123 -0.00017 -0.00248
Ba1 0.00004 0.00000 -0.00008
Ba2 -0.00042 -0.00001 0.00023
Ba3 0.00261 0.00037 -0.00219
Ba4 -0.00091 0.00298 -0.00565
Ba5 -0.00015 0.00084 0.00141
Ba6 -0.00004 -0.00004 0.00056
Ba7 -0.00051 -0.00016 0.00056
Ba8 -0.00104 0.00201 -0.00169
Ba9 0.00109 0.00138 -0.00548
Ba10 0.00000 -0.00113 0.00207
Ba11 -0.00012 0.00001 0.00015
Ba12 0.00040 -0.00010 0.00339
Ba13 -0.00172 -0.00031 -0.00079
Ba14 0.00035 -0.00143 -0.00054
Ba15 0.00017 -0.00262 0.00543
Ba16 0.00000 0.00007 0.00067
Ba17 0.00045 0.00022 0.00248
Ba18 0.00253 -0.00035 -0.00194
Ba19 -0.00088 -0.00181 -0.00182
Ba20 0.00014 0.00209 0.00248

N4 moved by 0.01500 0.00001 -0.00002
N1 -0.01076 -0.00692 0.00676
N2 0.00473 0.00148 -0.00396
N3 -0.00632 -0.01012 0.00416
N4 -0.13298 0.07352 0.10282
N5 0.02628 0.00256 -0.01636
N6 0.01396 -0.00144 0.00722
N7 0.00687 0.00125 0.00223
N8 0.01246 0.00841 0.00533
V1 -0.00023 0.00562 -0.00598
V2 0.09724 -0.05115 -0.08754
V3 -0.00858 0.00108 -0.00637
V4 -0.00891 -0.00636 -0.00087
Se1 -0.00020 -0.00016 -0.00065
Se2 0.00014 0.00015 -0.00100
Se3 -0.00746 0.00154 -0.00229
Se4 0.00026 -0.00009 0.00189
Se5 0.00005 0.00000 -0.00036
Se6 0.00023 -0.00011 0.00053
Se7 -0.00118 -0.00041 -0.00107
Se8 0.00077 -0.00177 -0.00482
Se9 -0.00001 -0.00002 -0.00015
Se10 -0.00020 -0.00008 -0.00079
Se11 0.00014 0.00013 -0.00134
Se12 0.00046 0.00105 -0.00299
Se13 -0.00002 0.00016 -0.00077
Se14 0.00001 0.00017 -0.00037
Se15 0.00090 -0.00036 -0.00116
Se16 0.00012 -0.00024 0.00055
Ba1 -0.00001 0.00000 -0.00081
Ba2 -0.00012 -0.00019 0.00040
Ba3 -0.00025 -0.00078 -0.00158
Ba4 -0.00288 -0.01026 -0.00292
Ba5 -0.00374 -0.00024 0.00153
Ba6 -0.00001 -0.00005 0.00109
Ba7 -0.00014 0.00009 0.00080
Ba8 0.00105 0.00151 0.00160
Ba9 -0.00412 0.00401 -0.00098
Ba10 -0.00217 -0.00001 0.00162
Ba11 -0.00011 0.00001 0.00007
Ba12 -0.00007 0.00017 0.00222
Ba13 0.00015 -0.00181 0.00272
Ba14 0.00469 -0.00979 -0.00130
Ba15 0.00216 -0.00027 0.00010
Ba16 0.00000 0.00006 -0.00038
Ba17 0.00011 -0.00003 0.00193
Ba18 -0.00012 0.00034 -0.00370
Ba19 0.00966 0.00100 -0.00242
Ba20 0.00826 -0.00168 0.00717

N4 moved by -0.01500 -0.00001 0.00002
N1 0.00989 0.00534 -0.00767
N2 -0.00556 -0.00138 0.00303
N3 0.00956 0.00877 -0.00187
N4 0.13376 -0.07416 -0.10492
N5 -0.02465 -0.00059 0.01565
N6 -0.01182 0.00100 -0.00499
N7 -0.00487 0.00071 -0.00104
N8 -0.00427 -0.00015 -0.00577
V1 -0.00499 -0.00469 0.00502
V2 -0.10205 0.05220 0.08942
V3 0.00839 -0.00151 0.00352
V4 0.00564 -0.00176 0.00125
Se1 -0.00001 -0.00008 0.00130
Se2 -0.00061 0.00010 0.00012
Se3 0.00672 -0.00207 0.00021
Se4 -0.00064 0.00007 -0.00249
Se5 0.00005 -0.00027 0.00060
Se6 -0.00053 -0.00005 0.00190
Se7 0.00076 0.00005 -0.00070
Se8 -0.00058 0.00192 0.00395
Se9 -0.00019 0.00031 0.00083
Se10 0.00061 0.00002 0.00032
Se11 -0.00026 -0.00004 -0.00072
Se12 -0.00016 -0.00078 0.00178
Se13 0.00018 0.00017 0.00080
Se14 0.00031 -0.00015 0.00064
Se15 -0.00184 0.00017 0.00159
Se16 -0.00012 0.00028 -0.00177
Ba1 0.00011 0.00003 -0.00089
Ba2 -0.00028 -0.00014 -0.00090
Ba3 -0.00015 -0.00102 0.00043
Ba4 0.00160 0.00786 0.00396
Ba5 0.00355 0.00036 0.00035
Ba6 -0.00006 -0.00001 -0.00218
Ba7 -0.00034 0.00002 -0.00113
Ba8 0.00013 -0.00163 -0.00201
Ba9 0.00421 -0.00398 0.00287
Ba10 0.00239 -0.00066 0.00114
Ba11 -0.00018 -0.00002 -0.00231
Ba12 0.00036 -0.00007 0.00068
Ba13 -0.00004 0.00309 -0.00378
Ba14 -0.00542 0.01049 0.00224
Ba15 -0.00194 0.00013 0.00226
Ba16 0.00010 0.00005 -0.00081
Ba17 0.00021 0.00009 0.00088
Ba18 0.00178 0.00036 0.00164
Ba19 -0.01071 -0.00035 0.00133
Ba20 -0.00786 0.00189 -0.00390

N4 moved by -0.00001 0.01500 0.00000
N1 0.00670 0.01675 -0.01091
N2 -0.00058 0.00389 -0.00219
N3 -0.00333 0.01543 0.01187
N4 0.07469 -0.11552 -0.09385
N5 -0.02079 -0.01645 -0.00331
N6 0.00083 -0.00372 0.00026
N7 -0.00387 -0.00078 -0.00229
N8 0.00481 0.00849 0.00077
V1 -0.00563 -0.01415 0.00906
V2 -0.03646 0.10010 0.08749
V3 0.00147 0.00183 -0.00391
V4 -0.00177 -0.00535 0.00004
Se1 -0.00001 -0.00016 0.00098
Se2 -0.00027 -0.00025 0.00003
Se3 0.00154 -0.00328 -0.00009
Se4 0.00020 0.00027 0.00184
Se5 0.00001 -0.00025 0.00059
Se6 -0.00018 0.00030 0.00192
Se7 0.00031 0.00075 -0.00148
Se8 -0.00123 0.00076 0.00382
Se9 -0.00025 0.00028 0.00100
Se10 0.00023 0.00034 0.00038
Se11 -0.00025 0.00006 -0.00067
Se12 0.00036 0.00038 -0.00246
Se13 0.00023 0.00026 0.00086
Se14 0.00032 -0.00015 0.00043
Se15 -0.00159 0.00028 0.00180
Se16 -0.00013 0.00016 -0.00156
Ba1 0.00010 0.00003 -0.00193
Ba2 -0.00018 -0.00009 -0.00088
Ba3 0.00004 -0.00160 -0.00117
Ba4 -0.00789 -0.00046 -0.00002
Ba5 0.00034 0.00212 0.00154
Ba6 -0.00010 -0.00001 -0.00213
Ba7 -0.00025 0.00000 -0.00117
Ba8 0.00018 -0.00169 -0.00172
Ba9 0.00214 -0.00311 0.00264
Ba10 0.00052 -0.00246 0.00106
Ba11 -0.00020 -0.00005 -0.00123
Ba12 0.00015 -0.00011 0.00061
Ba13 -0.00161 0.00267 -0.00036
Ba14 -0.00706 0.00036 0.00343
Ba15 -0.00009 -0.00289 0.00114
Ba16 0.00011 0.00002 -0.00081
Ba17 0.00013 0.00012 0.00118
Ba18 0.00211 0.00096 0.00090
Ba19 -0.00167 0.00818 0.00212
Ba20 -0.00196 0.00766 -0.00374

N4 moved by 0.00001 -0.01500 0.00000
N1 -0.00754 -0.01847 0.01004
N2 -0.00030 -0.00380 0.00128
N3 0.00636 -0.01647 -0.00913
N4 -0.07300 0.11668 0.09233
N5 0.02221 0.01811 0.00195
N6 0.00116 0.00324 0.00199
N7 0.00589 0.00280 0.00350
N8 0.00340 -0.00020 -0.00120
V1 0.00041 0.01503 -0.01009
V2 0.03084 -0.10068 -0.08592
V3 -0.00150 -0.00229 0.00111
V4 -0.00149 -0.00278 0.00033
Se1 -0.00020 -0.00007 -0.00034
Se2 -0.00020 0.00049 -0.00091
Se3 -0.00226 0.00280 -0.00200
Se4 -0.00059 -0.00028 -0.00246
Se5 0.00009 -0.00002 -0.00036
Se6 -0.00012 -0.00045 0.00051
Se7 -0.00072 -0.00111 -0.00026
Se8 0.00145 -0.00059 -0.00469
Se9 0.00005 0.00000 -0.00032
Se10 0.00018 -0.00041 -0.00086
Se11 0.00013 0.00004 -0.00139
Se12 -0.00005 -0.00012 0.00126
Se13 -0.00007 0.00007 -0.00084
Se14 0.00000 0.00016 -0.00018
Se15 0.00068 -0.00048 -0.00141
Se16 0.00011 -0.00012 0.00035
Ba1 0.00000 0.00000 0.00025
Ba2 -0.00021 -0.00023 0.00038
Ba3 -0.00046 -0.00018 0.00003
Ba4 0.00655 -0.00174 0.00106
Ba5 -0.00050 -0.00201 0.00031
Ba6 0.00003 -0.00005 0.00105
Ba7 -0.00023 0.00011 0.00086
Ba8 0.00102 0.00162 0.00133
Ba9 -0.00203 0.00322 -0.00078
Ba10 -0.00029 0.00180 0.00170
Ba11 -0.00009 0.00003 -0.00101
Ba12 0.00014 0.00021 0.00229
Ba13 0.00178 -0.00143 -0.00071
Ba14 0.00663 0.00020 -0.00258
Ba15 0.00031 0.00278 0.00125
Ba16 -0.00001 0.00009 -0.00038
Ba17 0.00018 -0.00006 0.00162
Ba18 -0.00048 -0.00029 -0.00293
Ba19 0.00065 -0.00768 -0.00323
Ba20 0.00227 -0.00752 0.00701

N4 moved by -0.00356 -0.00351 0.01414
N1 0.00632 0.00621 -0.01388
N2 -0.00438 0.00141 0.00042
N3 0.00841 0.01219 -0.00978
N4 0.11537 -0.08117 -0.19837
N5 -0.03598 -0.00631 -0.00504
N6 -0.00774 0.00335 -0.00895
N7 -0.00131 0.00074 -0.00010
N8 -0.00263 -0.00130 -0.00478
V1 -0.00575 -0.00541 0.00584
V2 -0.08790 0.07749 0.17668
V3 0.00601 -0.00407 0.00324
V4 0.00357 -0.00180 -0.00004
Se1 -0.00036 -0.00047 0.00325
Se2 -0.00045 0.00012 0.00132
Se3 0.00203 0.00165 0.00622
Se4 0.00226 0.00284 -0.00171
Se5 0.00026 -0.00051 0.00272
Se6 -0.00039 -0.00003 0.00383
Se7 0.00043 -0.00095 0.00101
Se8 -0.00351 0.00462 0.00102
Se9 0.00018 0.00057 0.00281
Se10 0.00042 0.00002 0.00148
Se11 -0.00014 -0.00004 0.00078
Se12 -0.00300 -0.00349 0.00040
Se13 -0.00021 0.00054 0.00263
Se14 0.00016 0.00020 0.00809
Se15 -0.00144 0.00034 0.00298
Se16 0.00311 -0.00301 -0.00182
Ba1 -0.00048 -0.00055 -0.00308
Ba2 -0.00024 -0.00017 -0.00333
Ba3 -0.00098 -0.00194 -0.00043
Ba4 0.00428 0.00495 0.01065
Ba5 0.00232 0.00030 0.00294
Ba6 0.00056 -0.00066 -0.00357
Ba7 -0.00032 0.00004 -0.00296
Ba8 0.00096 -0.00237 -0.00243
Ba9 0.00074 -0.00194 0.00643
Ba10 0.00134 -0.00047 0.00206
Ba11 0.00040 0.00059 -0.00401
Ba12 0.00024 -0.00007 -0.00228
Ba13 0.00153 0.00456 -0.00531
Ba14 -0.00346 0.00267 0.01273
Ba15 -0.00098 0.00013 0.00452
Ba16 -0.00052 0.00069 -0.00284
Ba17 0.00018 0.00009 -0.00099
Ba18 -0.00021 0.00182 -0.00223
Ba19 0.00418 -0.01028 0.01035
Ba20 -0.00272 -0.00116 0.00335

N4 moved by 0.00356 0.00351 -0.01414
N1 -0.00701 -0.00764 0.01285
N2 0.00349 -0.00127 -0.00136
N3 -0.00495 -0.01340 0.01194
N4 -0.10905 0.07508 0.19453
N5 0.03688 0.00777 0.00366
N6 0.00967 -0.00382 0.01122
N7 0.00325 0.00125 0.00121
N8 0.01074 0.00958 0.00430
V1 0.00042 0.00635 -0.00667
V2 0.07846 -0.07153 -0.17116
V3 -0.00598 0.00362 -0.00596
V4 -0.00679 -0.00632 0.00043
Se1 0.00015 0.00024 -0.00262
Se2 -0.00003 0.00012 -0.00221
Se3 -0.00279 -0.00213 -0.00828
Se4 -0.00268 -0.00289 0.00116
Se5 -0.00016 0.00024 -0.00251
Se6 0.00008 -0.00012 -0.00141
Se7 -0.00083 0.00059 -0.00278
Se8 0.00375 -0.00451 -0.00180
Se9 -0.00038 -0.00029 -0.00216
Se10 -0.00002 -0.00009 -0.00196
Se11 0.00003 0.00014 -0.00287
Se12 0.00335 0.00380 -0.00157
Se13 0.00038 -0.00021 -0.00264
Se14 0.00017 -0.00019 -0.00794
Se15 0.00053 -0.00054 -0.00260
Se16 -0.00316 0.00309 0.00062
Ba1 0.00059 0.00060 0.00140
Ba2 -0.00015 -0.00015 0.00287
Ba3 0.00056 0.00014 -0.00068
Ba4 -0.00565 -0.00736 -0.00967
Ba5 -0.00249 -0.00016 -0.00111
Ba6 -0.00065 0.00061 0.00249
Ba7 -0.00017 0.00007 0.00266
Ba8 0.00022 0.00226 0.00205
Ba9 -0.00065 0.00201 -0.00462
Ba10 -0.00109 -0.00022 0.00067
Ba11 -0.00071 -0.00061 0.00179
Ba12 0.00005 0.00017 0.00520
Ba13 -0.00137 -0.00328 0.00426
Ba14 0.00309 -0.00188 -0.01182
Ba15 0.00119 -0.00029 -0.00217
Ba16 0.00063 -0.00059 0.00168
Ba17 0.00014 -0.00003 0.00382
Ba18 0.00186 -0.00113 0.00025
Ba19 -0.00561 0.01128 -0.01160
Ba20 0.00286 0.00154 -0.00109

N5 moved by 0.01500 0.00001 -0.00002
N1 0.00586 0.00501 -0.01158
N2 -0.01348 0.00010 0.00286
N3 0.00158 0.01526 0.00501
N4 0.02600 -0.02199 -0.03777
N5 -0.35078 -0.08015 0.01665
N6 0.01618 -0.00974 0.01519
N7 0.00812 0.00812 0.00006
N8 0.01023 0.00522 0.00109
V1 -0.00663 -0.00707 0.00481
V2 0.21099 0.06371 0.00570
V3 0.07609 0.01584 -0.00290
V4 0.00051 -0.00425 0.00061
Se1 -0.00078 -0.00027 -0.00035
Se2 -0.00012 0.00021 -0.00020
Se3 0.00475 0.00188 0.00873
Se4 -0.00154 0.00011 -0.00142
Se5 0.00078 -0.00018 -0.00098
Se6 -0.00006 -0.00022 0.00122
Se7 0.00055 -0.00030 0.00207
Se8 0.00219 -0.00009 -0.00148
Se9 0.00091 0.00009 -0.00021
Se10 0.00015 -0.00019 -0.00143
Se11 0.00015 -0.00011 -0.00309
Se12 0.00188 0.00020 -0.00061
Se13 -0.00069 0.00027 -0.00030
Se14 0.00008 0.00012 -0.00167
Se15 0.00500 -0.00239 -0.01223
Se16 -0.00220 0.00045 0.00117
Ba1 0.00014 0.00004 -0.00019
Ba2 -0.00013 -0.00031 0.00111
Ba3 -0.00516 -0.00059 0.00025
Ba4 -0.01317 -0.00263 -0.00022
Ba5 -0.00086 -0.00102 -0.00455
Ba6 -0.00015 0.00000 0.00023
Ba7 -0.00001 0.00015 0.00259
Ba8 0.00695 -0.00059 -0.00083
Ba9 0.01160 0.00415 0.00322
Ba10 -0.00047 0.00048 0.00048
Ba11 -0.00023 -0.00003 -0.00062
Ba12 0.00004 0.00014 -0.00069
Ba13 0.01235 0.00296 -0.00012
Ba14 0.01443 0.00391 -0.00179
Ba15 0.00064 0.00088 0.00403
Ba16 0.00015 0.00003 -0.00030
Ba17 0.00006 -0.00011 0.00102
Ba18 -0.00579 0.00067 0.00153
Ba19 -0.01721 0.00350 -0.00472
Ba20 0.00137 -0.00133 0.01048

N5 moved by -0.01500 -0.00001 0.00002
N1 -0.00663 -0.00642 0.01029
N2 0.01251 0.00007 -0.00378
N3 0.00113 -0.01618 -0.00251
N4 -0.02486 0.02095 0.03730
N5 0.34125 0.07767 -0.01585
N6 -0.01449 0.00969 -0.01367
N7 -0.00610 -0.00697 0.00103
N8 -0.00193 0.00302 -0.00152
V1 0.00119 0.00800 -0.00556
V2 -0.19687 -0.05742 -0.00724
V3 -0.08291 -0.01782 0.00046
V4 -0.00387 -0.00358 -0.00019
Se1 0.00055 0.00002 0.00087
Se2 -0.00034 0.00003 -0.00071
Se3 -0.00568 -0.00239 -0.01051
Se4 0.00115 -0.00018 0.00094
Se5 -0.00067 -0.00008 0.00117
Se6 -0.00024 0.00006 0.00118
Se7 -0.00098 -0.00005 -0.00373
Se8 -0.00191 0.00020 0.00055
Se9 -0.00109 0.00018 0.00085
Se10 0.00025 0.00013 0.00090
Se11 -0.00021 0.00020 0.00101
Se12 -0.00152 0.00009 -0.00063
Se13 0.00085 0.00006 0.00027
Se14 0.00023 -0.00011 0.00182
Se15 -0.00572 0.00217 0.01267
Se16 0.00213 -0.00037 -0.00234
Ba1 -0.00003 0.00000 -0.00147
Ba2 -0.00028 -0.00002 -0.00156
Ba3 0.00467 -0.00116 -0.00143
Ba4 0.01147 -0.00014 0.00124
Ba5 0.00060 0.00116 0.00645
Ba6 0.00007 -0.00005 -0.00125
Ba7 -0.00047 -0.00004 -0.00281
Ba8 -0.00562 0.00074 0.00060
Ba9 -0.01155 -0.00397 -0.00149
Ba10 0.00065 -0.00115 0.00226
Ba11 -0.00007 0.00001 -0.00156
Ba12 0.00025 -0.00003 0.00361
Ba13 -0.01219 -0.00194 -0.00074
Ba14 -0.01418 -0.00308 0.00251
Ba15 -0.00036 -0.00101 -0.00160
Ba16 -0.00004 0.00008 -0.00086
Ba17 0.00027 0.00016 0.00180
Ba18 0.00734 0.00001 -0.00362
Ba19 0.01540 -0.00208 0.00351
Ba20 -0.00094 0.00150 -0.00680

N5 moved by -0.00001 0.01500 0.00000
N1 -0.00155 0.00719 -0.00706
N2 -0.00186 0.00912 0.00016
N3 0.01588 0.01132 0.00228
N4 0.00143 -0.01663 -0.01013
N5 -0.07782 -0.09552 -0.00264
N6 0.00049 -0.01061 0.00726
N7 0.01408 0.00115 -0.00016
N8 0.00406 0.00762 0.00252
V1 -0.00534 -0.01080 0.00289
V2 0.04733 0.05703 0.00835
V3 0.00999 0.03774 -0.01005
V4 -0.00349 -0.00755 0.00003
Se1 -0.00034 -0.00063 -0.00212
Se2 -0.00021 -0.00006 -0.00031
Se3 0.00024 -0.00215 0.00143
Se4 0.00033 -0.00083 0.00398
Se5 0.00007 -0.00037 0.00000
Se6 -0.00015 0.00002 0.00116
Se7 -0.00104 0.00112 0.00005
Se8 0.00069 0.00005 -0.00077
Se9 0.00006 0.00029 0.00052
Se10 0.00018 0.00007 -0.00037
Se11 0.00069 0.00125 -0.00124
Se12 0.00049 0.00011 -0.00092
Se13 -0.00005 0.00022 0.00063
Se14 0.00017 -0.00022 -0.00038
Se15 -0.00371 -0.00438 0.00270
Se16 0.00028 -0.00048 -0.00346
Ba1 0.00013 -0.00002 -0.00150
Ba2 -0.00039 -0.00041 0.00007
Ba3 -0.00105 -0.00147 -0.00073
Ba4 -0.00339 -0.00129 0.00087
Ba5 -0.00036 0.00135 -0.00008
Ba6 -0.00013 -0.00003 -0.00050
Ba7 -0.00050 0.00040 -0.00032
Ba8 0.00124 -0.00547 -0.00740
Ba9 0.00108 0.00644 -0.00255
Ba10 -0.00006 -0.00162 0.00176
Ba11 -0.00023 -0.00001 -0.00063
Ba12 0.00043 0.00032 0.00067
Ba13 0.00247 0.00322 0.00272
Ba14 0.00265 0.01214 0.00829
Ba15 0.00075 -0.00132 0.00146
Ba16 0.00014 0.00006 0.00001
Ba17 0.00039 -0.00032 0.00137
Ba18 -0.00056 0.00128 -0.00027
Ba19 -0.00376 0.00122 -0.00150
Ba20 0.00043 0.00141 0.00374

N5 moved by 0.00001 -0.01500 0.00000
N1 0.00074 -0.00889 0.00630
N2 0.00105 -0.00904 -0.00103
N3 -0.01238 -0.01251 0.00008
N4 -0.00169 0.01790 0.01255
N5 0.07942 0.09805 0.00219
N6 0.00148 0.01008 -0.00505
N7 -0.01242 0.00066 0.00134
N8 0.00404 0.00068 -0.00296
V1 0.00016 0.01164 -0.00394
V2 -0.05078 -0.05868 -0.01022
V3 -0.00981 -0.03793 0.00736
V4 0.00027 -0.00052 0.00037
Se1 0.00014 0.00041 0.00279
Se2 -0.00027 0.00030 -0.00058
Se3 -0.00105 0.00163 -0.00367
Se4 -0.00073 0.00082 -0.00465
Se5 0.00002 0.00011 0.00022
Se6 -0.00016 -0.00018 0.00126
Se7 0.00064 -0.00149 -0.00184
Se8 -0.00047 0.00010 -0.00005
Se9 -0.00026 0.00000 0.00014
Se10 0.00023 -0.00014 -0.00011
Se11 -0.00083 -0.00117 -0.00083
Se12 -0.00018 0.00016 -0.00027
Se13 0.00021 0.00011 -0.00061
Se14 0.00016 0.00023 0.00061
Se15 0.00280 0.00416 -0.00235
Se16 -0.00029 0.00052 0.00220
Ba1 -0.00002 0.00006 -0.00017
Ba2 0.00000 0.00009 -0.00057
Ba3 0.00067 -0.00030 -0.00042
Ba4 0.00195 -0.00121 0.00017
Ba5 0.00023 -0.00123 0.00192
Ba6 0.00005 -0.00002 -0.00059
Ba7 0.00002 -0.00029 0.00001
Ba8 -0.00009 0.00542 0.00697
Ba9 -0.00121 -0.00566 0.00398
Ba10 0.00033 0.00094 0.00100
Ba11 -0.00007 -0.00001 -0.00162
Ba12 -0.00014 -0.00023 0.00227
Ba13 -0.00236 -0.00219 -0.00354
Ba14 -0.00288 -0.01218 -0.00814
Ba15 -0.00058 0.00120 0.00090
Ba16 -0.00004 0.00005 -0.00119
Ba17 -0.00008 0.00038 0.00144
Ba18 0.00225 -0.00062 -0.00175
Ba19 0.00225 -0.00009 0.00036
Ba20 -0.00013 -0.00119 -0.00041

N5 moved by -0.00356 -0.00351 0.01414
N1 -0.00416 -0.00070 0.00139
N2 0.00231 -0.00165 -0.00532
N3 -0.00347 -0.00349 -0.00521
N4 -0.02134 0.00728 0.00412
N5 0.11612 0.04013 -0.07751
N6 0.00611 0.00739 -0.01093
N7 -0.00451 -0.00016 -0.00471
N8 0.00460 0.00278 -0.00331
V1 -0.00046 0.00234 0.00079
V2 -0.06815 -0.02544 0.03869
V3 -0.01621 -0.02141 0.03344
V4 -0.00246 -0.00212 0.00128
Se1 0.00019 -0.00005 0.00379
Se2 -0.00012 0.00007 0.00052
Se3 0.00534 0.00107 -0.00336
Se4 0.00038 0.00031 0.00143
Se5 -0.00025 -0.00051 0.00122
Se6 -0.00002 0.00001 0.00244
Se7 0.00069 -0.00148 -0.00338
Se8 -0.00052 0.00014 0.00057
Se9 -0.00047 0.00064 0.00151
Se10 0.00000 0.00004 0.00127
Se11 -0.00126 -0.00106 -0.00164
Se12 -0.00036 0.00011 0.00019
Se13 0.00026 0.00038 0.00090
Se14 0.00001 0.00001 0.00172
Se15 -0.01257 0.00249 0.00856
Se16 0.00030 -0.00044 0.00142
Ba1 0.00002 0.00001 -0.00234
Ba2 -0.00001 0.00008 -0.00132
Ba3 0.00132 -0.00297 0.00099
Ba4 0.00275 -0.00062 0.00160
Ba5 -0.00115 0.00007 0.00109
Ba6 0.00000 -0.00005 -0.00178
Ba7 -0.00016 -0.00022 -0.00304
Ba8 -0.00117 -0.00583 -0.00010
Ba9 -0.00232 -0.00155 0.00812
Ba10 -0.00036 -0.00027 0.00058
Ba11 -0.00011 0.00002 -0.00263
Ba12 -0.00002 -0.00026 0.00043
Ba13 -0.00295 0.00315 0.00216
Ba14 -0.00515 -0.00021 0.01057
Ba15 0.00058 -0.00035 -0.00057
Ba16 0.00001 0.00005 -0.00215
Ba17 -0.00013 0.00032 0.00089
Ba18 0.00289 0.00253 -0.00074
Ba19 0.00461 -0.00110 0.00143
Ba20 0.00154 0.00045 -0.00321

N5 moved by 0.00356 0.00351 -0.01414
N1 0.00332 -0.00093 -0.00222
N2 -0.00310 0.00176 0.00436
N3 0.00658 0.00225 0.00776
N4 0.02166 -0.00604 -0.00151
N5 -0.11542 -0.03813 0.07528
N6 -0.00418 -0.00786 0.01314
N7 0.00646 0.00195 0.00582
N8 0.00355 0.00552 0.00286
V1 -0.00479 -0.00148 -0.00179
V2 0.06547 0.02394 -0.04043
V3 0.01622 0.02117 -0.03634
V4 -0.00081 -0.00596 -0.00085
Se1 -0.00040 -0.00018 -0.00310
Se2 -0.00035 0.00017 -0.00139
Se3 -0.00605 -0.00152 0.00129
Se4 -0.00076 -0.00034 -0.00201
Se5 0.00035 0.00024 -0.00098
Se6 -0.00028 -0.00016 0.00000
Se7 -0.00108 0.00108 0.00156
Se8 0.00073 0.00000 -0.00140
Se9 0.00027 -0.00034 -0.00083
Se10 0.00040 -0.00010 -0.00174
Se11 0.00112 0.00113 -0.00044
Se12 0.00068 0.00016 -0.00137
Se13 -0.00010 -0.00005 -0.00088
Se14 0.00031 0.00000 -0.00148
Se15 0.01144 -0.00260 -0.00805
Se16 -0.00033 0.00051 -0.00265
Ba1 0.00008 0.00003 0.00064
Ba2 -0.00038 -0.00040 0.00081
Ba3 -0.00172 0.00116 -0.00211
Ba4 -0.00421 -0.00192 -0.00054
Ba5 0.00101 0.00006 0.00076
Ba6 -0.00008 -0.00001 0.00068
Ba7 -0.00032 0.00033 0.00271
Ba8 0.00235 0.00574 -0.00024
Ba9 0.00230 0.00194 -0.00646
Ba10 0.00060 -0.00041 0.00216
Ba11 -0.00019 -0.00004 0.00037
Ba12 0.00030 0.00035 0.00246
Ba13 0.00312 -0.00224 -0.00274
Ba14 0.00490 0.00094 -0.00976
Ba15 -0.00037 0.00020 0.00291
Ba16 0.00009 0.00006 0.00095
Ba17 0.00043 -0.00026 0.00191
Ba18 -0.00123 -0.00183 -0.00127
Ba19 -0.00617 0.00229 -0.00256
Ba20 -0.00126 -0.00023 0.00661

N6 moved by 0.01500 0.00001 -0.00002
N1 0.00473 -0.00070 -0.00272
N2 0.00756 0.00194 -0.00064
N3 0.01005 -0.00035 -0.00094
N4 0.01281 0.00043 -0.00480
N5 0.01666 0.00043 0.00877
N6 -0.10459 0.05705 -0.08698
N7 -0.01045 0.00508 -0.00064
N8 -0.00803 -0.00589 -0.00524
V1 -0.00600 0.00119 0.00293
V2 -0.01611 -0.00138 0.00593
V3 0.07784 -0.03840 0.08331
V4 0.00068 -0.00933 0.00012
Se1 0.00001 0.00012 0.00138
Se2 -0.00042 0.00024 0.00018
Se3 0.00025 0.00037 -0.00206
Se4 -0.00031 -0.00013 -0.00131
Se5 0.00002 0.00019 0.00141
Se6 -0.00055 -0.00012 0.00191
Se7 -0.00015 -0.00061 -0.00100
Se8 0.00051 0.00166 0.00151
Se9 -0.00027 -0.00005 0.00098
Se10 0.00070 -0.00005 0.00050
Se11 -0.00046 0.00005 0.00174
Se12 0.00018 -0.00148 0.00405
Se13 0.00019 -0.00005 0.00073
Se14 0.00057 0.00004 0.00111
Se15 -0.00254 0.00218 -0.00107
Se16 0.00032 0.00014 -0.00253
Ba1 0.00007 0.00008 -0.00127
Ba2 -0.00035 -0.00008 -0.00172
Ba3 0.00057 0.00132 0.00138
Ba4 0.01053 -0.00404 0.00348
Ba5 0.00854 -0.00136 -0.00604
Ba6 -0.00007 0.00006 -0.00181
Ba7 -0.00046 -0.00002 -0.00075
Ba8 -0.00017 0.00111 -0.00109
Ba9 0.00955 0.00212 -0.00050
Ba10 0.00225 -0.00006 0.00176
Ba11 -0.00018 -0.00010 -0.00298
Ba12 0.00030 -0.00005 0.00106
Ba13 -0.00213 -0.00027 -0.00263
Ba14 -0.00535 0.00212 0.00269
Ba15 -0.00208 0.00047 0.00112
Ba16 0.00007 0.00000 -0.00092
Ba17 0.00031 0.00016 0.00067
Ba18 0.00306 -0.00243 -0.00184
Ba19 -0.00405 -0.01113 0.00219
Ba20 -0.00354 -0.00046 0.00045

N6 moved by -0.01500 -0.00001 0.00002
N1 -0.00559 -0.00088 0.00183
N2 -0.00862 -0.00180 -0.00019
N3 -0.00690 -0.00090 0.00341
N4 -0.01295 0.00073 0.00722
N5 -0.01399 0.00143 -0.00966
N6 0.10641 -0.05709 0.08565
N7 0.01218 -0.00511 0.00177
N8 0.01640 0.01431 0.00489
V1 0.00079 -0.00042 -0.00394
V2 0.01205 -0.00001 -0.00816
V3 -0.07758 0.03798 -0.08314
V4 -0.00398 0.00168 0.00028
Se1 -0.00022 -0.00037 -0.00074
Se2 -0.00005 0.00000 -0.00105
Se3 -0.00100 -0.00084 -0.00005
Se4 -0.00009 0.00011 0.00071
Se5 0.00007 -0.00048 -0.00120
Se6 0.00025 -0.00003 0.00051
Se7 -0.00027 0.00024 -0.00078
Se8 -0.00027 -0.00153 -0.00236
Se9 0.00007 0.00035 -0.00031
Se10 -0.00029 -0.00002 -0.00097
Se11 0.00035 0.00001 -0.00390
Se12 0.00018 0.00176 -0.00528
Se13 -0.00002 0.00039 -0.00071
Se14 -0.00025 -0.00003 -0.00090
Se15 0.00157 -0.00236 0.00166
Se16 -0.00036 -0.00008 0.00130
Ba1 0.00004 -0.00004 -0.00042
Ba2 -0.00004 -0.00024 0.00125
Ba3 -0.00099 -0.00319 -0.00252
Ba4 -0.01272 0.00216 -0.00240
Ba5 -0.00878 0.00150 0.00782
Ba6 -0.00001 -0.00012 0.00073
Ba7 -0.00002 0.00013 0.00041
Ba8 0.00135 -0.00129 0.00070
Ba9 -0.00901 -0.00183 0.00241
Ba10 -0.00202 -0.00063 0.00098
Ba11 -0.00012 0.00008 0.00075
Ba12 -0.00001 0.00015 0.00183
Ba13 0.00232 0.00166 0.00154
Ba14 0.00512 -0.00107 -0.00180
Ba15 0.00231 -0.00063 0.00125
Ba16 0.00004 0.00012 -0.00026
Ba17 0.00001 -0.00010 0.00214
Ba18 -0.00146 0.00320 -0.00014
Ba19 0.00230 0.01237 -0.00336
Ba20 0.00389 0.00068 0.00301

N6 moved by -0.00001 0.01500 0.00000
N1 0.00133 0.00563 -0.00128
N2 -0.00510 0.00597 0.00408
N3 -0.00165 -0.00217 0.00663
N4 -0.00124 -0.00287 0.00385
N5 -0.00857 -0.00938 0.00241
N6 0.05751 -0.11057 0.08556
N7 -0.00214 0.00319 -0.01521
N8 0.01173 0.02096 0.00768
V1 -0.00243 -0.00414 0.00009
V2 0.00203 0.00392 -0.00323
V3 -0.03185 0.09093 -0.07519
V4 -0.00435 -0.00785 -0.00291
Se1 -0.00019 -0.00021 -0.00067
Se2 -0.00009 -0.00013 -0.00103
Se3 -0.00018 -0.00114 -0.00086
Se4 -0.00030 0.00005 0.00065
Se5 0.00010 -0.00029 -0.00159
Se6 -0.00010 0.00027 0.00032
Se7 0.00015 0.00056 -0.00042
Se8 0.00049 0.00053 0.00170
Se9 0.00014 0.00015 -0.00034
Se10 0.00015 0.00042 -0.00113
Se11 0.00003 0.00063 -0.00276
Se12 -0.00132 0.00088 -0.00524
Se13 -0.00011 0.00022 -0.00054
Se14 0.00012 -0.00047 -0.00082
Se15 0.00022 -0.00719 -0.00150
Se16 0.00124 0.00020 -0.00375
Ba1 0.00004 -0.00004 -0.00040
Ba2 -0.00009 -0.00016 0.00105
Ba3 -0.00070 -0.00191 -0.00340
Ba4 -0.00524 0.01079 -0.00274
Ba5 -0.00126 0.00922 0.00509
Ba6 -0.00003 -0.00009 -0.00036
Ba7 -0.00002 -0.00006 0.00106
Ba8 0.00122 -0.00039 -0.00133
Ba9 -0.00153 0.00390 -0.00435
Ba10 0.00006 -0.00360 0.00204
Ba11 -0.00015 0.00004 0.00083
Ba12 0.00002 0.00008 0.00206
Ba13 0.00295 0.00101 0.00149
Ba14 0.00535 -0.00258 -0.00162
Ba15 0.00040 -0.00251 0.00125
Ba16 0.00005 0.00011 0.00106
Ba17 0.00004 0.00001 0.00205
Ba18 -0.00232 0.00092 0.00336
Ba19 -0.01462 -0.00539 -0.00319
Ba20 0.00035 0.00254 0.00134

N6 moved by 0.00001 -0.01500 0.00000
N1 -0.00215 -0.00719 0.00038
N2 0.00419 -0.00583 -0.00495
N3 0.00483 0.00084 -0.00412
N4 0.00121 0.00409 -0.00141
N5 0.01085 0.01132 -0.00372
N6 -0.05697 0.10965 -0.08685
N7 0.00415 -0.00257 0.01694
N8 -0.00349 -0.01251 -0.00806
V1 -0.00282 0.00493 -0.00107
V2 -0.00598 -0.00527 0.00104
V3 0.03321 -0.09094 0.07512
V4 0.00100 0.00007 0.00330
Se1 -0.00001 -0.00003 0.00132
Se2 -0.00038 0.00037 0.00016
Se3 -0.00058 0.00067 -0.00129
Se4 -0.00010 -0.00006 -0.00125
Se5 0.00000 0.00001 0.00181
Se6 -0.00021 -0.00042 0.00211
Se7 -0.00057 -0.00093 -0.00136
Se8 -0.00026 -0.00038 -0.00254
Se9 -0.00034 0.00015 0.00101
Se10 0.00026 -0.00048 0.00066
Se11 -0.00014 -0.00056 0.00064
Se12 0.00164 -0.00063 0.00402
Se13 0.00028 0.00012 0.00055
Se14 0.00021 0.00048 0.00104
Se15 -0.00121 0.00704 0.00208
Se16 -0.00127 -0.00016 0.00250
Ba1 0.00007 0.00007 -0.00129
Ba2 -0.00031 -0.00016 -0.00153
Ba3 0.00031 0.00009 0.00226
Ba4 0.00317 -0.01286 0.00378
Ba5 0.00110 -0.00900 -0.00331
Ba6 -0.00005 0.00003 -0.00073
Ba7 -0.00046 0.00017 -0.00139
Ba8 -0.00006 0.00025 0.00093
Ba9 0.00202 -0.00346 0.00623
Ba10 0.00017 0.00289 0.00071
Ba11 -0.00015 -0.00006 -0.00307
Ba12 0.00026 0.00002 0.00084
Ba13 -0.00282 0.00033 -0.00259
Ba14 -0.00563 0.00350 0.00252
Ba15 -0.00019 0.00236 0.00111
Ba16 0.00006 0.00001 -0.00224
Ba17 0.00027 0.00005 0.00076
Ba18 0.00397 -0.00020 -0.00536
Ba19 0.01306 0.00649 0.00205
Ba20 -0.00004 -0.00231 0.00207

N6 moved by -0.00356 -0.00351 0.01414
N1 -0.00048 -0.00220 -0.00543
N2 0.01078 -0.00540 -0.00749
N3 0.00213 0.00010 -0.00173
N4 0.00301 0.00063 -0.00684
N5 0.01363 0.00944 -0.01076
N6 -0.07290 0.09643 -0.20039
N7 -0.00190 -0.00780 -0.00238
N8 -0.00364 -0.00672 -0.00728
V1 -0.00436 0.00198 0.00163
V2 -0.00719 -0.00292 0.00219
V3 0.06738 -0.08859 0.18363
V4 -0.00391 -0.00748 0.00253
Se1 0.00038 -0.00025 0.00348
Se2 -0.00029 0.00002 0.00709
Se3 -0.00118 0.00068 -0.00008
Se4 -0.00383 0.00340 -0.00107
Se5 -0.00037 -0.00011 0.00425
Se6 -0.00024 -0.00022 0.00369
Se7 -0.00046 -0.00079 0.00001
Se8 0.00379 0.00401 -0.00125
Se9 -0.00060 0.00021 0.00331
Se10 0.00034 -0.00020 0.00254
Se11 -0.00015 -0.00005 0.00366
Se12 0.00486 -0.00384 0.00099
Se13 0.00055 0.00032 0.00283
Se14 0.00024 0.00019 0.00255
Se15 0.00162 0.00365 0.00462
Se16 -0.00392 -0.00350 0.00065
Ba1 0.00067 -0.00046 -0.00370
Ba2 -0.00036 -0.00011 -0.00417
Ba3 0.00199 -0.00104 -0.00187
Ba4 -0.01129 0.00704 0.01220
Ba5 -0.00035 -0.00294 0.00198
Ba6 -0.00072 -0.00053 -0.00342
Ba7 -0.00048 0.00003 -0.00391
Ba8 -0.00084 0.00080 -0.00083
Ba9 0.00160 0.00533 0.01406
Ba10 0.00029 0.00128 0.00166
Ba11 -0.00080 0.00049 -0.00473
Ba12 0.00030 -0.00007 -0.00119
Ba13 -0.00430 0.00013 -0.00416
Ba14 -0.00105 -0.00233 0.00817
Ba15 -0.00019 0.00124 0.00437
Ba16 0.00073 0.00057 -0.00413
Ba17 0.00029 0.00013 -0.00186
Ba18 0.00555 -0.00019 -0.00787
Ba19 0.00625 0.00084 0.01014
Ba20 -0.00045 -0.00120 0.00419

N6 moved by 0.00356 0.00351 -0.01414
N1 -0.00030 0.00057 0.00462
N2 -0.01175 0.00543 0.00659
N3 0.00111 -0.00135 0.00414
N4 -0.00293 0.00056 0.00921
N5 -0.01082 -0.00725 0.00938
N6 0.06712 -0.09062 0.19448
N7 0.00332 0.00576 0.00363
N8 0.01193 0.01497 0.00682
V1 -0.00090 -0.00113 -0.00262
V2 0.00312 0.00151 -0.00431
V3 -0.05993 0.08493 -0.17731
V4 0.00043 0.00040 -0.00195
Se1 -0.00059 0.00001 -0.00285
Se2 -0.00019 0.00023 -0.00805
Se3 0.00043 -0.00115 -0.00207
Se4 0.00347 -0.00347 0.00049
Se5 0.00047 -0.00018 -0.00406
Se6 -0.00007 0.00006 -0.00128
Se7 0.00004 0.00042 -0.00182
Se8 -0.00360 -0.00391 0.00045
Se9 0.00040 0.00010 -0.00266
Se10 0.00007 0.00013 -0.00302
Se11 0.00006 0.00006 -0.00588
Se12 -0.00459 0.00414 -0.00213
Se13 -0.00038 0.00002 -0.00284
Se14 0.00009 -0.00018 -0.00235
Se15 -0.00261 -0.00381 -0.00391
Se16 0.00393 0.00361 -0.00184
Ba1 -0.00058 0.00051 0.00204
Ba2 -0.00004 -0.00022 0.00373
Ba3 -0.00238 -0.00082 0.00081
Ba4 0.00975 -0.00953 -0.01130
Ba5 0.00033 0.00294 -0.00124
Ba6 0.00065 0.00049 0.00235
Ba7 0.00000 0.00008 0.00357
Ba8 0.00200 -0.00100 0.00049
Ba9 -0.00142 -0.00535 -0.01222
Ba10 -0.00004 -0.00196 0.00107
Ba11 0.00052 -0.00052 0.00251
Ba12 -0.00001 0.00017 0.00411
Ba13 0.00444 0.00127 0.00306
Ba14 0.00089 0.00331 -0.00735
Ba15 0.00039 -0.00138 -0.00207
Ba16 -0.00064 -0.00046 0.00298
Ba17 0.00002 -0.00008 0.00471
Ba18 -0.00388 0.00098 0.00587
Ba19 -0.00792 0.00028 -0.01130
Ba20 0.00075 0.00140 -0.00080

N7 moved by 0.01500 0.00001 -0.00002
N1 0.00745 0.00371 -0.00260
N2 0.00260 -0.01167 0.00068
N3 0.00216 -0.00033 0.00149
N4 0.00582 -0.00419 -0.00091
N5 0.00816 0.01433 -0.00137
N6 -0.01020 -0.00350 -0.00516
N7 -0.06845 -0.01561 -0.00417
N8 -0.00751 0.00900 -0.00299
V1 -0.00593 -0.00092 0.00160
V2 -0.00960 -0.00033 0.00122
V3 0.04323 0.03906 0.00632
V4 0.04281 -0.02799 0.00308
Se1 -0.00022 -0.00012 0.00142
Se2 -0.00028 0.00012 -0.00076
Se3 0.00145 -0.00082 -0.00061
Se4 -0.00055 -0.00021 -0.00196
Se5 -0.00015 -0.00013 -0.00298
Se6 -0.00017 -0.00007 0.00106
Se7 0.00215 0.00048 -0.00066
Se8 -0.00034 -0.00019 0.00243
Se9 -0.00011 0.00009 0.00045
Se10 0.00022 -0.00003 -0.00050
Se11 -0.00366 0.00137 -0.00015
Se12 0.00007 0.00036 -0.00110
Se13 -0.00003 0.00021 0.00006
Se14 0.00019 -0.00001 -0.00007
Se15 -0.00286 -0.00103 -0.00061
Se16 0.00014 0.00015 -0.00119
Ba1 0.00004 0.00004 -0.00044
Ba2 0.00019 -0.00037 -0.00018
Ba3 -0.00028 -0.00106 -0.00123
Ba4 -0.00011 -0.00175 0.00008
Ba5 0.00075 0.00063 0.00191
Ba6 -0.00003 -0.00001 -0.00085
Ba7 0.00015 0.00023 -0.00011
Ba8 0.00076 0.00006 -0.00137
Ba9 -0.00026 -0.00076 0.00104
Ba10 0.00091 -0.00082 0.00148
Ba11 -0.00013 -0.00003 -0.00104
Ba12 -0.00024 0.00024 0.00142
Ba13 -0.00346 0.00033 -0.00826
Ba14 -0.00463 0.00027 0.00693
Ba15 -0.00055 -0.00022 0.00157
Ba16 0.00004 0.00002 0.00005
Ba17 -0.00024 -0.00015 0.00150
Ba18 0.00270 0.00137 0.00319
Ba19 -0.00138 -0.00013 0.00002
Ba20 -0.00052 0.00032 0.00223

N7 moved by -0.01500 -0.00001 0.00002
N1 -0.00833 -0.00547 0.00178
N2 -0.00344 0.01155 -0.00161
N3 0.00104 -0.00098 0.00095
N4 -0.00591 0.00556 0.00339
N5 -0.00605 -0.01218 0.00009
N6 0.01243 0.00276 0.00763
N7 0.07147 0.01866 0.00564
N8 0.01561 -0.00081 0.00250
V1 0.00072 0.00184 -0.00263
V2 0.00569 -0.00113 -0.00346
V3 -0.04414 -0.04032 -0.00902
V4 -0.04608 0.01990 -0.00272
Se1 0.00001 -0.00011 -0.00076
Se2 -0.00019 0.00012 -0.00010
Se3 -0.00221 0.00037 -0.00155
Se4 0.00014 0.00019 0.00135
Se5 0.00025 -0.00014 0.00325
Se6 -0.00013 -0.00009 0.00137
Se7 -0.00258 -0.00087 -0.00112
Se8 0.00058 0.00034 -0.00332
Se9 -0.00008 0.00020 0.00023
Se10 0.00018 -0.00003 0.00003
Se11 0.00353 -0.00125 -0.00193
Se12 0.00026 -0.00009 -0.00007
Se13 0.00019 0.00011 -0.00005
Se14 0.00014 0.00002 0.00030
Se15 0.00189 0.00081 0.00095
Se16 -0.00017 -0.00010 -0.00002
Ba1 0.00007 -0.00001 -0.00125
Ba2 -0.00059 0.00006 -0.00032
Ba3 -0.00015 -0.00071 0.00011
Ba4 -0.00143 -0.00073 0.00097
Ba5 -0.00090 -0.00053 -0.00014
Ba6 -0.00005 -0.00005 -0.00023
Ba7 -0.00064 -0.00013 -0.00020
Ba8 0.00043 -0.00015 0.00097
Ba9 0.00043 0.00080 0.00085
Ba10 -0.00067 0.00016 0.00126
Ba11 -0.00017 0.00001 -0.00121
Ba12 0.00054 -0.00015 0.00147
Ba13 0.00374 0.00097 0.00722
Ba14 0.00461 0.00068 -0.00610
Ba15 0.00077 0.00010 0.00079
Ba16 0.00007 0.00009 -0.00125
Ba17 0.00056 0.00022 0.00130
Ba18 -0.00124 -0.00069 -0.00503
Ba19 -0.00090 0.00126 -0.00157
Ba20 0.00083 -0.00013 0.00119

N7 moved by -0.00001 0.01500 0.00000
N1 -0.00116 -0.00183 0.00077
N2 -0.01203 0.00784 0.00184
N3 0.00100 0.00347 0.00215
N4 0.00029 -0.00164 0.00027
N5 0.01085 0.00141 0.00059
N6 0.00237 0.00529 -0.00989
N7 -0.01933 -0.30255 0.04003
N8 0.01127 0.01937 0.00960
V1 0.00162 -0.00282 0.00072
V2 -0.00707 -0.00316 -0.00117
V3 0.02141 0.20609 -0.01285
V4 -0.01379 0.04777 -0.02530
Se1 -0.00006 -0.00027 0.00035
Se2 -0.00027 0.00009 -0.00088
Se3 -0.00075 0.00054 -0.00073
Se4 0.00007 -0.00041 0.00039
Se5 0.00006 0.00001 0.00103
Se6 -0.00014 0.00000 0.00147
Se7 -0.00008 -0.00105 -0.00237
Se8 -0.00015 -0.00065 -0.00019
Se9 -0.00012 0.00034 0.00001
Se10 0.00022 0.00008 -0.00009
Se11 -0.00054 0.00473 -0.00165
Se12 -0.00009 0.00091 -0.00070
Se13 0.00015 0.00037 -0.00026
Se14 0.00015 -0.00005 0.00022
Se15 0.00297 0.00627 0.00149
Se16 0.00025 0.00055 -0.00017
Ba1 0.00005 0.00006 -0.00091
Ba2 -0.00030 0.00008 0.00056
Ba3 -0.00104 -0.00353 0.00166
Ba4 0.00078 -0.00893 -0.00191
Ba5 -0.00078 0.00039 0.00484
Ba6 -0.00003 0.00003 -0.00045
Ba7 -0.00036 -0.00025 -0.00087
Ba8 0.00048 -0.00175 0.00126
Ba9 -0.00076 -0.00737 -0.00251
Ba10 0.00007 -0.00065 0.00003
Ba11 -0.00014 -0.00006 -0.00107
Ba12 0.00021 -0.00020 0.00119
Ba13 -0.00182 0.00636 -0.00206
Ba14 0.00050 0.00750 -0.00254
Ba15 0.00028 -0.00035 0.00023
Ba16 0.00005 0.00001 -0.00074
Ba17 0.00021 0.00021 0.00188
Ba18 0.00250 0.00550 -0.00465
Ba19 0.00248 0.01187 -0.00045
Ba20 0.00062 0.00024 0.00182

N7 moved by 0.00001 -0.01500 0.00000
N1 0.00057 0.00043 -0.00149
N2 0.00753 -0.00755 -0.00126
N3 0.00205 -0.00401 0.00065
N4 -0.00026 0.00191 0.00154
N5 -0.00401 0.00096 -0.00105
N6 -0.00811 -0.00028 -0.00008
N7 0.01466 0.27021 -0.03559
N8 -0.00021 -0.00849 -0.00940
V1 -0.00699 0.00301 -0.00202
V2 0.00168 0.00168 -0.00071
V3 -0.01048 -0.18052 0.01311
V4 0.01100 -0.05371 0.02815
Se1 -0.00017 -0.00013 0.00006
Se2 -0.00019 0.00015 -0.00042
Se3 0.00008 -0.00110 -0.00104
Se4 -0.00029 0.00013 -0.00099
Se5 0.00004 -0.00050 -0.00131
Se6 -0.00014 -0.00015 0.00079
Se7 -0.00036 0.00076 0.00048
Se8 0.00022 0.00049 -0.00066
Se9 -0.00004 0.00015 0.00044
Se10 0.00017 -0.00015 -0.00048
Se11 0.00071 -0.00519 -0.00247
Se12 0.00022 -0.00035 -0.00077
Se13 -0.00002 0.00012 0.00009
Se14 0.00016 0.00005 -0.00037
Se15 -0.00408 -0.00683 0.00142
Se16 -0.00011 -0.00025 -0.00120
Ba1 0.00003 -0.00003 -0.00056
Ba2 -0.00005 -0.00043 -0.00040
Ba3 0.00050 0.00072 -0.00263
Ba4 -0.00100 0.00439 0.00241
Ba5 0.00035 0.00005 -0.00116
Ba6 -0.00002 -0.00009 -0.00041
Ba7 -0.00010 0.00040 0.00035
Ba8 0.00084 0.00055 -0.00144
Ba9 -0.00019 0.00502 0.00397
Ba10 0.00011 -0.00014 0.00256
Ba11 -0.00012 0.00004 -0.00087
Ba12 0.00005 0.00034 0.00176
Ba13 0.00279 -0.00398 0.00130
Ba14 -0.00045 -0.00502 0.00309
Ba15 0.00000 0.00013 0.00195
Ba16 0.00002 0.00010 -0.00016
Ba17 0.00007 -0.00020 0.00124
Ba18 -0.00136 -0.00334 0.00325
Ba19 -0.00476 -0.00954 -0.00156
Ba20 -0.00020 0.00003 0.00184

N7 moved by -0.00356 -0.00351 0.01414
N1 -0.00017 0.00334 -0.00180
N2 -0.00043 0.00273 -0.00652
N3 0.00145 -0.00128 -0.00052
N4 0.00007 -0.00057 0.00094
N5 -0.00274 -0.00301 -0.00613
N6 0.00115 -0.01494 -0.00355
N7 0.01690 0.10578 -0.07249
N8 0.00241 0.00012 -0.00790
V1 -0.00306 -0.00056 0.00170
V2 0.00024 0.00021 0.00106
V3 -0.00886 -0.06914 0.04252
V4 -0.00443 -0.01515 0.03473
Se1 0.00023 -0.00005 0.00133
Se2 -0.00025 -0.00003 0.00073
Se3 -0.00174 0.00095 -0.00312
Se4 -0.00042 0.00015 0.00174
Se5 -0.00001 -0.00024 0.00337
Se6 -0.00019 0.00001 0.00225
Se7 -0.00152 -0.00160 -0.00254
Se8 0.00062 0.00042 0.00076
Se9 -0.00063 0.00003 0.00132
Se10 0.00024 0.00011 0.00089
Se11 0.00312 -0.01166 0.00344
Se12 0.00020 -0.00014 0.00028
Se13 0.00055 -0.00004 0.00088
Se14 0.00023 -0.00020 0.00128
Se15 -0.00052 0.00668 0.00159
Se16 -0.00010 -0.00017 0.00011
Ba1 0.00006 0.00002 -0.00224
Ba2 -0.00047 0.00006 -0.00282
Ba3 0.00200 -0.00006 0.00059
Ba4 -0.00160 0.00216 0.00202
Ba5 0.00011 0.00109 -0.00230
Ba6 -0.00005 -0.00003 -0.00177
Ba7 -0.00051 -0.00010 -0.00174
Ba8 -0.00161 0.00069 0.00174
Ba9 0.00002 0.00232 0.00245
Ba10 0.00002 -0.00101 0.00041
Ba11 -0.00018 -0.00001 -0.00222
Ba12 0.00036 -0.00016 0.00114
Ba13 -0.00561 -0.00151 0.00170
Ba14 0.00526 -0.00053 0.00056
Ba15 0.00018 -0.00049 0.00036
Ba16 0.00008 0.00006 -0.00193
Ba17 0.00039 0.00028 0.00080
Ba18 0.00307 -0.00150 0.00181
Ba19 -0.00381 -0.00378 0.00470
Ba20 0.00006 0.00063 0.00044

N7 moved by 0.00356 0.00351 -0.01414
N1 -0.00059 -0.00497 0.00098
N2 -0.00069 -0.00255 0.00569
N3 0.00173 0.00004 0.00298
N4 -0.00010 0.00175 0.00150
N5 0.00509 0.00482 0.00502
N6 0.00043 0.01523 0.00511
N7 -0.01485 -0.10770 0.07281
N8 0.00597 0.00840 0.00753
V1 -0.00215 0.00135 -0.00269
V2 -0.00426 -0.00160 -0.00326
V3 0.00900 0.07115 -0.04462
V4 0.00106 0.00766 -0.03424
Se1 -0.00043 -0.00019 -0.00070
Se2 -0.00022 0.00028 -0.00164
Se3 0.00097 -0.00141 0.00096
Se4 0.00005 -0.00019 -0.00236
Se5 0.00010 -0.00005 -0.00314
Se6 -0.00011 -0.00017 0.00018
Se7 0.00109 0.00123 0.00073
Se8 -0.00041 -0.00030 -0.00159
Se9 0.00043 0.00028 -0.00065
Se10 0.00016 -0.00017 -0.00136
Se11 -0.00316 0.01151 -0.00547
Se12 0.00011 0.00043 -0.00148
Se13 -0.00038 0.00038 -0.00087
Se14 0.00010 0.00021 -0.00108
Se15 -0.00041 -0.00682 -0.00090
Se16 0.00008 0.00025 -0.00134
Ba1 0.00005 0.00001 0.00056
Ba2 0.00007 -0.00038 0.00234
Ba3 -0.00239 -0.00181 -0.00168
Ba4 0.00023 -0.00485 -0.00102
Ba5 -0.00026 -0.00097 0.00427
Ba6 -0.00002 -0.00003 0.00069
Ba7 0.00002 0.00021 0.00139
Ba8 0.00277 -0.00087 -0.00210
Ba9 -0.00002 -0.00250 -0.00058
Ba10 0.00023 0.00034 0.00233
Ba11 -0.00011 -0.00001 -0.00001
Ba12 -0.00007 0.00025 0.00177
Ba13 0.00587 0.00290 -0.00267
Ba14 -0.00539 0.00161 0.00011
Ba15 0.00003 0.00035 0.00197
Ba16 0.00002 0.00005 0.00075
Ba17 -0.00007 -0.00022 0.00203
Ba18 -0.00182 0.00235 -0.00332
Ba19 0.00212 0.00505 -0.00589
Ba20 0.00025 -0.00042 0.00297

N8 moved by 0.01500 0.00001 -0.00002
N1 0.00921 -0.00070 -0.00342
N2 0.02956 0.00452 -0.00302
N3 0.00938 -0.00163 0.00076
N4 0.00832 0.00131 -0.00358
N5 0.00723 0.00098 0.00150
N6 -0.01125 0.00742 -0.00841
N7 -0.01075 0.00673 -0.00284
N8 -0.17733 -0.13157 -0.07625
V1 -0.01150 -0.00087 0.00203
V2 -0.00883 -0.00015 0.00275
V3 0.00277 -0.00377 0.00426
V4 0.14481 0.10900 0.07034
Se1 0.00009 -0.00018 0.00093
Se2 -0.00044 0.00015 -0.00044
Se3 0.00139 0.00096 -0.00051
Se4 -0.00042 -0.00030 -0.00158
Se5 -0.00021 0.00016 0.00056
Se6 -0.00032 -0.00008 0.00184
Se7 0.00483 -0.00089 -0.00102
Se8 0.00033 -0.00067 0.00048
Se9 -0.00066 -0.00023 -0.00201
Se10 0.00044 -0.00003 -0.00009
Se11 -0.00702 -0.00106 0.00437
Se12 -0.00016 0.00027 0.00384
Se13 0.00035 0.00019 0.00074
Se14 0.00039 0.00003 0.00057
Se15 -0.00205 0.00119 0.00195
Se16 0.00018 0.00033 -0.00308
Ba1 0.00012 0.00008 -0.00044
Ba2 -0.00005 0.00003 -0.00148
Ba3 0.00281 -0.00398 0.00856
Ba4 0.00650 -0.00383 0.00364
Ba5 0.00151 -0.00016 0.00244
Ba6 -0.00010 0.00004 -0.00104
Ba7 -0.00001 -0.00018 -0.00063
Ba8 -0.00191 0.00238 -0.00454
Ba9 0.00866 0.00628 0.00316
Ba10 0.00280 0.00020 0.00009
Ba11 -0.00023 -0.00008 -0.00224
Ba12 -0.00006 -0.00022 0.00126
Ba13 -0.00119 -0.00084 -0.00313
Ba14 -0.00232 -0.00318 0.00329
Ba15 -0.00201 0.00050 0.00132
Ba16 0.00013 0.00000 -0.00042
Ba17 -0.00002 0.00037 0.00160
Ba18 0.00336 0.00128 -0.00059
Ba19 -0.00430 0.01105 -0.00319
Ba20 -0.00189 -0.00088 0.00158

N8 moved by -0.01500 -0.00001 0.00002
N1 -0.01007 -0.00086 0.00251
N2 -0.02927 -0.00443 0.00218
N3 -0.00621 0.00034 0.00167
N4 -0.00840 -0.00011 0.00604
N5 -0.00494 0.00097 -0.00270
N6 0.01320 -0.00780 0.01049
N7 0.01237 -0.00499 0.00384
N8 0.18021 0.13286 0.07215
V1 0.00605 0.00168 -0.00294
V2 0.00487 -0.00123 -0.00498
V3 -0.00296 0.00353 -0.00701
V4 -0.14331 -0.10946 -0.06589
Se1 -0.00029 -0.00005 -0.00029
Se2 -0.00003 0.00009 -0.00044
Se3 -0.00216 -0.00141 -0.00164
Se4 0.00003 0.00027 0.00098
Se5 0.00031 -0.00043 -0.00033
Se6 0.00002 -0.00007 0.00059
Se7 -0.00529 0.00052 -0.00075
Se8 -0.00011 0.00080 -0.00132
Se9 0.00045 0.00051 0.00269
Se10 -0.00003 -0.00004 -0.00038
Se11 0.00690 0.00106 -0.00632
Se12 0.00050 0.00002 -0.00506
Se13 -0.00019 0.00014 -0.00073
Se14 -0.00007 -0.00002 -0.00034
Se15 0.00110 -0.00134 -0.00151
Se16 -0.00021 -0.00026 0.00187
Ba1 -0.00001 -0.00004 -0.00125
Ba2 -0.00035 -0.00035 0.00099
Ba3 -0.00334 0.00213 -0.00954
Ba4 -0.00835 0.00078 -0.00293
Ba5 -0.00168 0.00029 -0.00056
Ba6 0.00002 -0.00010 -0.00005
Ba7 -0.00048 0.00030 0.00031
Ba8 0.00311 -0.00253 0.00420
Ba9 -0.00803 -0.00656 -0.00145
Ba10 -0.00257 -0.00087 0.00259
Ba11 -0.00007 0.00005 0.00000
Ba12 0.00035 0.00032 0.00164
Ba13 0.00130 0.00214 0.00203
Ba14 0.00204 0.00419 -0.00238
Ba15 0.00224 -0.00064 0.00104
Ba16 -0.00003 0.00011 -0.00077
Ba17 0.00033 -0.00031 0.00121
Ba18 -0.00169 -0.00058 -0.00145
Ba19 0.00265 -0.00981 0.00205
Ba20 0.00222 0.00110 0.00185

N8 moved by -0.00001 0.01500 0.00000
N1 0.00075 -0.00221 -0.00200
N2 0.02675 -0.01596 -0.01097
N3 0.00492 -0.00426 -0.00081
N4 0.00422 0.00495 -0.00237
N5 0.00230 0.00445 -0.00091
N6 -0.00918 0.01652 -0.00896
N7 0.00591 0.01510 0.00094
N8 -0.13214 -0.17490 -0.08493
V1 -0.00243 0.00229 -0.00497
V2 -0.00494 -0.00126 0.00065
V3 0.00369 -0.01263 0.00974
V4 0.09028 0.16587 0.08151
Se1 -0.00023 0.00016 0.00119
Se2 -0.00025 0.00038 -0.00002
Se3 0.00135 0.00091 -0.00036
Se4 -0.00052 -0.00022 -0.00156
Se5 0.00010 0.00030 0.00089
Se6 -0.00018 -0.00026 0.00206
Se7 0.00177 -0.00038 0.00192
Se8 0.00035 -0.00018 -0.00133
Se9 -0.00052 -0.00047 -0.00148
Se10 0.00023 -0.00020 -0.00011
Se11 -0.00297 -0.00408 0.00363
Se12 0.00016 -0.00018 0.00378
Se13 0.00016 -0.00012 0.00086
Se14 0.00018 0.00024 0.00074
Se15 -0.00188 0.00392 -0.00088
Se16 -0.00050 0.00000 0.00134
Ba1 0.00010 0.00011 -0.00066
Ba2 0.00007 -0.00009 -0.00189
Ba3 -0.00286 0.00438 0.00682
Ba4 -0.00148 0.00178 0.00335
Ba5 0.00040 -0.00168 0.00132
Ba6 -0.00009 0.00007 -0.00081
Ba7 0.00007 -0.00007 0.00012
Ba8 0.00295 0.00330 -0.00106
Ba9 0.00934 0.00581 0.00147
Ba10 0.00101 0.00191 0.00046
Ba11 -0.00021 -0.00011 -0.00240
Ba12 -0.00013 -0.00015 0.00103
Ba13 -0.00023 -0.00272 -0.00325
Ba14 -0.00168 -0.00414 0.00409
Ba15 -0.00069 0.00145 0.00255
Ba16 0.00011 -0.00003 -0.00132
Ba17 -0.00013 0.00030 0.00042
Ba18 0.00159 -0.00248 -0.00326
Ba19 0.00548 -0.00371 0.00352
Ba20 -0.00087 -0.00180 0.00182

N8 moved by 0.00001 -0.01500 0.00000
N1 -0.00153 0.00056 0.00118
N2 -0.02544 0.01510 0.00953
N3 -0.00172 0.00304 0.00326
N4 -0.00433 -0.00374 0.00486
N5 0.00011 -0.00249 -0.00029
N6 0.01105 -0.01695 0.01086
N7 -0.00390 -0.01297 0.00029
N8 0.13226 0.17738 0.07985
V1 -0.00349 -0.00136 0.00414
V2 0.00095 -0.00013 -0.00289
V3 -0.00389 0.01230 -0.01243
V4 -0.08690 -0.16690 -0.07603
Se1 0.00004 -0.00040 -0.00055
Se2 -0.00023 -0.00014 -0.00087
Se3 -0.00213 -0.00137 -0.00181
Se4 0.00014 0.00018 0.00097
Se5 -0.00002 -0.00057 -0.00067
Se6 -0.00012 0.00010 0.00037
Se7 -0.00218 -0.00003 -0.00379
Se8 -0.00014 0.00030 0.00050
Se9 0.00031 0.00076 0.00216
Se10 0.00018 0.00014 -0.00035
Se11 0.00293 0.00411 -0.00542
Se12 0.00017 0.00048 -0.00500
Se13 0.00002 0.00045 -0.00085
Se14 0.00014 -0.00023 -0.00051
Se15 0.00095 -0.00410 0.00141
Se16 0.00049 0.00008 -0.00255
Ba1 0.00001 -0.00007 -0.00103
Ba2 -0.00047 -0.00023 0.00139
Ba3 0.00245 -0.00632 -0.00782
Ba4 -0.00032 -0.00480 -0.00265
Ba5 -0.00058 0.00183 0.00061
Ba6 0.00001 -0.00012 -0.00028
Ba7 -0.00056 0.00019 -0.00047
Ba8 -0.00182 -0.00353 0.00079
Ba9 -0.00919 -0.00617 0.00027
Ba10 -0.00078 -0.00260 0.00224
Ba11 -0.00009 0.00009 0.00017
Ba12 0.00042 0.00025 0.00188
Ba13 0.00028 0.00408 0.00217
Ba14 0.00134 0.00521 -0.00320
Ba15 0.00091 -0.00160 -0.00023
Ba16 -0.00001 0.00014 0.00013
Ba17 0.00044 -0.00025 0.00242
Ba18 0.00015 0.00324 0.00123
Ba19 -0.00694 0.00501 -0.00465
Ba20 0.00120 0.00204 0.00159

N8 moved by -0.00356 -0.00351 0.01414
N1 0.00128 -0.00001 -0.00239
N2 0.00240 -0.00276 -0.01134
N3 0.00026 -0.00090 -0.00161
N4 0.00223 0.00039 0.00022
N5 0.00060 0.00271 -0.00317
N6 0.00152 0.00144 -0.00067
N7 0.00004 0.00526 -0.00480
N8 0.00820 -0.00011 -0.03432
V1 -0.00388 -0.00098 0.00309
V2 -0.00236 0.00019 0.00088
V3 -0.00027 -0.00128 0.00054
V4 -0.01186 -0.00699 0.03590
Se1 0.00030 0.00018 0.00148
Se2 -0.00037 0.00025 0.00073
Se3 -0.00226 -0.00164 -0.00239
Se4 -0.00063 -0.00043 0.00050
Se5 -0.00023 -0.00004 0.00109
Se6 -0.00020 -0.00012 0.00340
Se7 -0.00325 0.00091 -0.00188
Se8 0.00072 -0.00070 0.00072
Se9 -0.00001 0.00004 0.00457
Se10 0.00031 -0.00020 0.00099
Se11 0.00668 0.00623 0.00194
Se12 0.00163 0.00162 0.00048
Se13 0.00024 -0.00007 0.00087
Se14 0.00036 0.00021 0.00157
Se15 0.00129 -0.00376 0.00023
Se16 -0.00078 0.00048 0.00110
Ba1 0.00016 0.00012 -0.00247
Ba2 -0.00056 -0.00050 -0.00269
Ba3 0.00379 0.00244 -0.00241
Ba4 -0.00226 -0.00347 0.00712
Ba5 0.00004 -0.00057 0.00039
Ba6 -0.00014 0.00006 -0.00187
Ba7 -0.00060 0.00035 -0.00143
Ba8 -0.00164 0.00041 0.00098
Ba9 0.00033 -0.00512 0.00840
Ba10 0.00112 0.00081 -0.00535
Ba11 -0.00024 -0.00010 -0.00267
Ba12 0.00046 0.00037 0.00057
Ba13 -0.00040 0.00027 0.00139
Ba14 0.00140 0.00195 0.00048
Ba15 -0.00028 0.00030 0.00069
Ba16 0.00014 -0.00004 -0.00204
Ba17 0.00047 -0.00036 0.00036
Ba18 0.00122 -0.00132 -0.00056
Ba19 -0.00482 0.00460 0.00183
Ba20 0.00001 -0.00022 0.00146

N8 moved by 0.00356 0.00351 -0.01414
N1 -0.00213 -0.00165 0.00160
N2 -0.00337 0.00292 0.01062
N3 0.00294 -0.00040 0.00403
N4 -0.00227 0.00089 0.00223
N5 0.00154 -0.00084 0.00195
N6 0.00055 -0.00196 0.00303
N7 0.00204 -0.00338 0.00605
N8 0.00139 0.00999 0.03397
V1 -0.00141 0.00188 -0.00405
V2 -0.00157 -0.00156 -0.00307
V3 -0.00002 0.00092 -0.00336
V4 0.00722 -0.00279 -0.03679
Se1 -0.00050 -0.00041 -0.00083
Se2 -0.00011 0.00000 -0.00160
Se3 0.00147 0.00115 0.00019
Se4 0.00026 0.00042 -0.00109
Se5 0.00033 -0.00023 -0.00086
Se6 -0.00011 -0.00004 -0.00100
Se7 0.00278 -0.00126 0.00003
Se8 -0.00052 0.00086 -0.00155
Se9 -0.00019 0.00025 -0.00381
Se10 0.00010 0.00013 -0.00145
Se11 -0.00669 -0.00602 -0.00389
Se12 -0.00134 -0.00137 -0.00166
Se13 -0.00008 0.00040 -0.00086
Se14 -0.00003 -0.00020 -0.00133
Se15 -0.00221 0.00352 0.00016
Se16 0.00078 -0.00044 -0.00230
Ba1 -0.00005 -0.00009 0.00077
Ba2 0.00015 0.00017 0.00219
Ba3 -0.00443 -0.00442 0.00188
Ba4 0.00100 0.00110 -0.00592
Ba5 -0.00020 0.00070 0.00143
Ba6 0.00006 -0.00012 0.00078
Ba7 0.00011 -0.00023 0.00111
Ba8 0.00280 -0.00055 -0.00132
Ba9 -0.00014 0.00507 -0.00664
Ba10 -0.00090 -0.00150 0.00823
Ba11 -0.00005 0.00008 0.00043
Ba12 -0.00016 -0.00026 0.00234
Ba13 0.00053 0.00105 -0.00243
Ba14 -0.00172 -0.00100 0.00037
Ba15 0.00050 -0.00044 0.00163
Ba16 -0.00004 0.00016 0.00085
Ba17 -0.00014 0.00040 0.00245
Ba18 0.00044 0.00201 -0.00143
Ba19 0.00328 -0.00343 -0.00303
Ba20 0.00030 0.00043 0.00191

V1 moved by 0.01500 0.00001 -0.00002
N1 0.06502 0.03598 -0.07102
N2 0.07224 -0.01236 -0.00844
N3 0.03781 -0.00410 -0.00429
N4 0.00233 -0.00239 -0.00214
N5 -0.00270 -0.00178 0.00002
N6 -0.00243 0.00001 -0.00160
N7 -0.00233 0.00522 0.00030
N8 -0.00495 0.00430 -0.00376
V1 -0.26454 -0.00886 0.09212
V2 -0.00146 -0.00852 -0.00307
V3 0.00086 -0.00184 0.00067
V4 0.03943 -0.01299 -0.00147
Se1 0.00037 -0.00054 0.00106
Se2 -0.00033 0.00006 -0.00036
Se3 0.00075 -0.00145 0.00146
Se4 0.00035 -0.00087 -0.00082
Se5 -0.00026 -0.00027 0.00083
Se6 -0.00025 -0.00006 0.00189
Se7 0.01270 0.00256 0.00170
Se8 -0.00107 -0.00110 0.00081
Se9 -0.00041 0.00035 0.00117
Se10 0.00038 -0.00001 0.00132
Se11 -0.00217 0.00039 -0.00066
Se12 -0.00098 0.00133 -0.00027
Se13 0.00040 0.00064 0.00133
Se14 0.00027 -0.00005 0.00064
Se15 -0.00094 -0.00064 0.00066
Se16 0.00092 0.00083 -0.00206
Ba1 0.00001 0.00008 -0.00150
Ba2 -0.00026 -0.00028 -0.00172
Ba3 0.00277 -0.00337 0.00103
Ba4 0.01452 -0.01579 -0.00264
Ba5 0.00043 0.00054 0.00208
Ba6 0.00001 0.00006 -0.00159
Ba7 -0.00028 0.00020 -0.00131
Ba8 0.00265 0.00909 -0.01702
Ba9 0.02043 0.01686 0.01338
Ba10 0.00108 -0.00073 0.00161
Ba11 -0.00010 -0.00008 -0.00188
Ba12 0.00019 0.00019 0.00040
Ba13 -0.00220 -0.00040 -0.00388
Ba14 -0.00109 -0.01453 0.01331
Ba15 -0.00213 -0.00199 -0.00725
Ba16 -0.00002 -0.00005 -0.00102
Ba17 0.00054 -0.00022 0.00191
Ba18 0.00299 0.00152 -0.00112
Ba19 0.01209 0.01427 -0.00152
Ba20 -0.00049 0.00073 0.00256

V1 moved by -0.01500 -0.00001 0.00002
N1 -0.06662 -0.03609 0.06792
N2 -0.08055 0.01470 0.00875
N3 -0.03493 0.00229 0.00695
N4 -0.00244 0.00369 0.00473
N5 0.00515 0.00375 -0.00123
N6 0.00437 -0.00036 0.00368
N7 0.00433 -0.00338 0.00082
N8 0.01260 0.00322 0.00302
V1 0.26916 0.00568 -0.09259
V2 -0.00267 0.00785 0.00077
V3 -0.00108 0.00143 -0.00341
V4 -0.04363 0.00595 0.00211
Se1 -0.00057 0.00032 -0.00044
Se2 -0.00014 0.00019 -0.00051
Se3 -0.00157 0.00098 -0.00369
Se4 -0.00074 0.00086 0.00024
Se5 0.00036 0.00002 -0.00060
Se6 -0.00006 -0.00010 0.00053
Se7 -0.01304 -0.00281 -0.00302
Se8 0.00130 0.00125 -0.00165
Se9 0.00020 -0.00008 -0.00049
Se10 0.00002 -0.00005 -0.00181
Se11 0.00221 -0.00029 -0.00124
Se12 0.00130 -0.00107 -0.00092
Se13 -0.00023 -0.00033 -0.00135
Se14 0.00005 0.00007 -0.00040
Se15 0.00002 0.00046 -0.00022
Se16 -0.00095 -0.00078 0.00089
Ba1 0.00010 -0.00005 -0.00018
Ba2 -0.00015 -0.00004 0.00122
Ba3 -0.00305 0.00162 -0.00211
Ba4 -0.01570 0.01310 0.00353
Ba5 -0.00060 -0.00042 -0.00022
Ba6 -0.00009 -0.00012 0.00051
Ba7 -0.00021 -0.00008 0.00100
Ba8 -0.00142 -0.00935 0.01695
Ba9 -0.02095 -0.01732 -0.01189
Ba10 -0.00085 0.00007 0.00115
Ba11 -0.00020 0.00006 -0.00035
Ba12 0.00010 -0.00009 0.00254
Ba13 0.00233 0.00174 0.00292
Ba14 0.00090 0.01560 -0.01256
Ba15 0.00236 0.00186 0.00963
Ba16 0.00012 0.00016 -0.00017
Ba17 -0.00021 0.00028 0.00089
Ba18 -0.00133 -0.00088 -0.00088
Ba19 -0.01362 -0.01302 0.00027
Ba20 0.00081 -0.00054 0.00080

V1 moved by -0.00001 0.01500 0.00000
N1 0.04092 0.10494 -0.09061
N2 -0.02381 0.04115 -0.00660
N3 -0.00814 0.17597 0.00322
N4 0.00501 -0.01380 -0.00720
N5 -0.00626 -0.01013 -0.00325
N6 0.00178 -0.00468 0.00181
N7 -0.00037 -0.00187 -0.00148
N8 0.00272 0.00579 -0.00169
V1 -0.01091 -0.43953 0.10506
V2 -0.00022 0.06134 0.00251
V3 0.00201 0.00333 -0.00259
V4 -0.00831 0.00056 0.00449
Se1 -0.00024 -0.00041 0.00111
Se2 -0.00028 -0.00006 -0.00024
Se3 0.00034 -0.00265 0.00230
Se4 0.00083 -0.00119 0.00095
Se5 0.00020 -0.00047 0.00083
Se6 -0.00014 0.00010 0.00190
Se7 0.00460 0.01934 0.00850
Se8 -0.00122 -0.00181 0.00121
Se9 -0.00034 0.00068 0.00093
Se10 0.00020 0.00015 0.00187
Se11 -0.00019 0.00077 -0.00106
Se12 -0.00079 0.00208 -0.00214
Se13 0.00036 0.00057 0.00168
Se14 0.00021 -0.00026 0.00028
Se15 -0.00107 -0.00053 0.00097
Se16 0.00046 0.00137 -0.00248
Ba1 -0.00006 0.00016 -0.00175
Ba2 -0.00008 -0.00007 -0.00055
Ba3 -0.00368 -0.00368 -0.00399
Ba4 -0.01632 0.00092 0.00739
Ba5 0.00013 0.00141 0.00235
Ba6 0.00009 0.00012 -0.00173
Ba7 -0.00013 0.00002 -0.00137
Ba8 0.01187 -0.00035 -0.01867
Ba9 0.02069 0.00542 0.01260
Ba10 0.00058 -0.00166 0.00116
Ba11 -0.00003 -0.00015 -0.00160
Ba12 0.00000 -0.00010 -0.00029
Ba13 -0.00029 0.00393 0.00054
Ba14 -0.02174 0.03620 -0.01085
Ba15 -0.00131 -0.00418 -0.00728
Ba16 -0.00009 -0.00011 -0.00085
Ba17 -0.00005 0.00050 0.00143
Ba18 0.00082 0.00238 -0.00072
Ba19 0.01226 0.01613 -0.00109
Ba20 0.00016 0.00231 0.00484

V1 moved by 0.00001 -0.01500 0.00000
N1 -0.03855 -0.10492 0.08310
N2 0.02111 -0.04153 0.00592
N3 0.01249 -0.19781 -0.00016
N4 -0.00528 0.01536 0.00990
N5 0.00881 0.01231 0.00206
N6 0.00017 0.00439 0.00036
N7 0.00239 0.00400 0.00269
N8 0.00527 0.00214 0.00106
V1 0.00279 0.45977 -0.10070
V2 -0.00371 -0.06346 -0.00464
V3 -0.00234 -0.00389 -0.00016
V4 0.00546 -0.00869 -0.00402
Se1 0.00004 0.00020 -0.00049
Se2 -0.00019 0.00031 -0.00065
Se3 -0.00118 0.00231 -0.00474
Se4 -0.00124 0.00120 -0.00155
Se5 -0.00010 0.00023 -0.00062
Se6 -0.00017 -0.00026 0.00049
Se7 -0.00464 -0.01975 -0.00960
Se8 0.00148 0.00202 -0.00210
Se9 0.00013 -0.00042 -0.00028
Se10 0.00021 -0.00021 -0.00242
Se11 0.00007 -0.00069 -0.00099
Se12 0.00113 -0.00187 0.00101
Se13 -0.00019 -0.00026 -0.00173
Se14 0.00011 0.00027 -0.00006
Se15 0.00016 0.00037 -0.00057
Se16 -0.00050 -0.00136 0.00129
Ba1 0.00018 -0.00013 0.00008
Ba2 -0.00033 -0.00025 0.00006
Ba3 0.00346 0.00204 0.00295
Ba4 0.01537 -0.00341 -0.00654
Ba5 -0.00030 -0.00132 -0.00052
Ba6 -0.00017 -0.00018 0.00068
Ba7 -0.00036 0.00008 0.00108
Ba8 -0.01097 0.00053 0.01859
Ba9 -0.02109 -0.00524 -0.01092
Ba10 -0.00036 0.00101 0.00161
Ba11 -0.00028 0.00014 -0.00062
Ba12 0.00029 0.00019 0.00329
Ba13 0.00042 -0.00280 -0.00162
Ba14 0.02127 -0.03522 0.01149
Ba15 0.00155 0.00411 0.00984
Ba16 0.00020 0.00023 -0.00032
Ba17 0.00038 -0.00044 0.00135
Ba18 0.00086 -0.00181 -0.00131
Ba19 -0.01385 -0.01519 -0.00015
Ba20 0.00015 -0.00215 -0.00156

V1 moved by -0.00356 -0.00351 0.01414
N1 -0.09293 -0.11443 0.22169
N2 -0.01564 -0.01426 0.03544
N3 -0.01128 -0.03691 0.04646
N4 -0.00685 0.01358 0.01109
N5 0.00859 0.00739 0.00315
N6 0.00481 0.00131 0.00459
N7 0.00406 0.00191 0.00413
N8 0.00866 -0.00077 0.00393
V1 0.14454 0.19918 -0.36110
V2 -0.00359 -0.01244 -0.00685
V3 -0.00372 -0.00101 -0.00429
V4 -0.01611 0.00226 -0.00209
Se1 0.00025 -0.00016 -0.00186
Se2 -0.00016 0.00027 -0.00244
Se3 -0.00148 0.00016 -0.00393
Se4 -0.00182 0.00180 -0.00225
Se5 -0.00043 -0.00035 -0.00223
Se6 -0.00009 -0.00024 -0.00089
Se7 0.00040 -0.00068 0.02567
Se8 0.00214 0.00252 -0.00327
Se9 -0.00044 0.00027 -0.00180
Se10 0.00009 -0.00009 -0.00419
Se11 0.00083 -0.00081 -0.00128
Se12 0.00207 -0.00263 -0.00124
Se13 0.00042 0.00016 -0.00285
Se14 0.00004 0.00022 -0.00146
Se15 0.00005 0.00036 0.00030
Se16 -0.00166 -0.00216 -0.00002
Ba1 0.00025 -0.00021 0.00163
Ba2 -0.00018 -0.00022 0.00169
Ba3 0.00471 -0.00161 0.00030
Ba4 -0.00679 0.01105 -0.00394
Ba5 -0.00057 -0.00117 -0.00033
Ba6 -0.00023 -0.00026 0.00222
Ba7 -0.00019 0.00011 0.00190
Ba8 -0.01746 -0.01520 0.02730
Ba9 -0.00317 0.00128 -0.00768
Ba10 -0.00092 0.00072 0.00215
Ba11 -0.00035 0.00023 0.00114
Ba12 0.00009 0.00019 0.00413
Ba13 -0.00232 0.00239 -0.00003
Ba14 0.01868 -0.02468 -0.00375
Ba15 0.00213 0.00299 0.02238
Ba16 0.00026 0.00030 0.00133
Ba17 -0.00004 -0.00028 0.00525
Ba18 0.00343 0.00088 -0.00238
Ba19 -0.01841 -0.01912 -0.00551
Ba20 0.00052 -0.00189 -0.00035

V1 moved by 0.00356 0.00351 -0.01414
N1 0.10089 0.12461 -0.23971
N2 0.01436 0.01452 -0.03676
N3 0.01499 0.03335 -0.04474
N4 0.00704 -0.01271 -0.00890
N5 -0.00658 -0.00561 -0.00443
N6 -0.00291 -0.00181 -0.00248
N7 -0.00217 0.00003 -0.00300
N8 -0.00080 0.00892 -0.00452
V1 -0.15894 -0.20877 0.37683
V2 -0.00037 0.01137 0.00469
V3 0.00354 0.00060 0.00153
V4 0.01288 -0.01011 0.00250
Se1 -0.00046 -0.00007 0.00254
Se2 -0.00031 -0.00004 0.00160
Se3 0.00073 -0.00064 0.00189
Se4 0.00148 -0.00188 0.00169
Se5 0.00053 0.00008 0.00249
Se6 -0.00021 0.00009 0.00336
Se7 -0.00014 0.00087 -0.02615
Se8 -0.00199 -0.00246 0.00252
Se9 0.00024 0.00001 0.00252
Se10 0.00032 0.00002 0.00381
Se11 -0.00090 0.00089 -0.00075
Se12 -0.00180 0.00297 0.00004
Se13 -0.00025 0.00017 0.00290
Se14 0.00028 -0.00021 0.00171
Se15 -0.00098 -0.00055 0.00015
Se16 0.00167 0.00228 -0.00123
Ba1 -0.00014 0.00026 -0.00336
Ba2 -0.00022 -0.00010 -0.00221
Ba3 -0.00510 -0.00024 -0.00145
Ba4 0.00538 -0.01379 0.00512
Ba5 0.00043 0.00134 0.00223
Ba6 0.00015 0.00021 -0.00336
Ba7 -0.00030 0.00000 -0.00226
Ba8 0.01836 0.01478 -0.02731
Ba9 0.00338 -0.00133 0.00960
Ba10 0.00118 -0.00144 0.00060
Ba11 0.00006 -0.00026 -0.00342
Ba12 0.00020 -0.00009 -0.00127
Ba13 0.00246 -0.00102 -0.00106
Ba14 -0.01934 0.02600 0.00496
Ba15 -0.00197 -0.00323 -0.02072
Ba16 -0.00016 -0.00019 -0.00254
Ba17 0.00036 0.00035 -0.00246
Ba18 -0.00178 -0.00018 0.00037
Ba19 0.01730 0.02080 0.00452
Ba20 -0.00022 0.00216 0.00383

V2 moved by 0.01500 0.00001 -0.00002
N1 0.00167 0.00088 -0.00010
N2 0.00036 0.00137 -0.00014
N3 0.04000 0.00438 -0.00913
N4 0.09996 -0.03454 -0.07258
N5 0.19583 0.04706 -0.00726
N6 -0.01311 0.00377 -0.00695
N7 -0.00666 -0.00348 -0.00003
N8 -0.00278 0.00118 -0.00311
V1 -0.00187 0.00196 -0.00162
V2 -0.42339 -0.02920 0.08850
V3 0.04084 0.00674 -0.00112
V4 0.00113 -0.00154 0.00080
Se1 0.00079 0.00043 0.00239
Se2 -0.00046 0.00007 -0.00009
Se3 0.02113 -0.00229 0.01041
Se4 0.00083 0.00096 -0.00135
Se5 -0.00058 -0.00019 0.00121
Se6 -0.00026 0.00003 0.00132
Se7 0.00052 -0.00035 -0.00239
Se8 -0.00184 0.00123 0.00124
Se9 -0.00087 0.00027 0.00128
Se10 0.00035 0.00007 0.00085
Se11 -0.00102 -0.00046 0.00053
Se12 -0.00155 -0.00082 0.00076
Se13 0.00081 -0.00018 0.00077
Se14 0.00045 -0.00004 0.00268
Se15 -0.00366 0.00093 0.00576
Se16 0.00192 -0.00081 -0.00264
Ba1 -0.00004 -0.00007 -0.00151
Ba2 -0.00027 -0.00002 -0.00196
Ba3 0.00365 -0.00030 -0.00033
Ba4 0.03013 0.01859 -0.00806
Ba5 0.00171 0.00065 0.00409
Ba6 0.00008 -0.00013 -0.00175
Ba7 -0.00042 -0.00010 -0.00277
Ba8 -0.00222 -0.00840 -0.00930
Ba9 0.01366 -0.02332 0.01452
Ba10 0.00131 -0.00081 0.00212
Ba11 -0.00005 0.00010 -0.00232
Ba12 0.00063 -0.00020 0.00221
Ba13 -0.00493 0.00881 -0.01104
Ba14 -0.00743 0.01741 0.01434
Ba15 -0.00106 -0.00018 0.00083
Ba16 -0.00007 0.00018 -0.00112
Ba17 0.00016 0.00020 0.00102
Ba18 0.00595 -0.00017 -0.00111
Ba19 0.01433 -0.01119 0.00146
Ba20 -0.00349 0.00145 -0.00945

V2 moved by -0.01500 -0.00001 0.00002
N1 -0.00268 -0.00262 -0.00058
N2 -0.00122 -0.00128 -0.00078
N3 -0.03749 -0.00437 0.01137
N4 -0.09932 0.03275 0.07060
N5 -0.21199 -0.05143 0.00762
N6 0.01509 -0.00424 0.00911
N7 0.00864 0.00534 0.00124
N8 0.01093 0.00709 0.00265
V1 -0.00308 -0.00157 0.00061
V2 0.43814 0.03648 -0.08786
V3 -0.04164 -0.00731 -0.00171
V4 -0.00438 -0.00657 -0.00040
Se1 -0.00101 -0.00067 -0.00177
Se2 -0.00001 0.00018 -0.00080
Se3 -0.02187 0.00157 -0.01191
Se4 -0.00123 -0.00100 0.00077
Se5 0.00069 -0.00008 -0.00099
Se6 -0.00004 -0.00019 0.00111
Se7 -0.00096 0.00001 0.00056
Se8 0.00207 -0.00109 -0.00208
Se9 0.00067 0.00002 -0.00062
Se10 0.00005 -0.00013 -0.00133
Se11 0.00090 0.00055 -0.00261
Se12 0.00188 0.00110 -0.00194
Se13 -0.00064 0.00052 -0.00077
Se14 -0.00013 0.00005 -0.00248
Se15 0.00279 -0.00111 -0.00539
Se16 -0.00196 0.00088 0.00143
Ba1 0.00015 0.00010 -0.00017
Ba2 -0.00013 -0.00030 0.00148
Ba3 -0.00409 -0.00151 -0.00083
Ba4 -0.03145 -0.02082 0.00902
Ba5 -0.00186 -0.00053 -0.00224
Ba6 -0.00016 0.00007 0.00067
Ba7 -0.00006 0.00021 0.00247
Ba8 0.00350 0.00840 0.00892
Ba9 -0.01377 0.02374 -0.01295
Ba10 -0.00107 0.00013 0.00063
Ba11 -0.00025 -0.00012 0.00009
Ba12 -0.00034 0.00029 0.00073
Ba13 0.00503 -0.00766 0.01008
Ba14 0.00722 -0.01668 -0.01356
Ba15 0.00127 0.00004 0.00151
Ba16 0.00017 -0.00007 -0.00006
Ba17 0.00016 -0.00014 0.00180
Ba18 -0.00429 0.00087 -0.00090
Ba19 -0.01583 0.01226 -0.00269
Ba20 0.00378 -0.00123 0.01283

V2 moved by -0.00001 0.01500 0.00000
N1 0.00212 -0.00807 -0.00314
N2 0.00156 -0.00516 0.00000
N3 0.01310 0.07005 -0.00761
N4 -0.05034 0.10083 0.08968
N5 0.06036 0.05913 0.00270
N6 0.00029 0.00440 -0.00027
N7 0.00141 -0.00148 0.00106
N8 0.00457 0.00348 0.00067
V1 -0.01097 0.06411 0.00067
V2 -0.03506 -0.35426 -0.08882
V3 0.00985 0.00437 0.00179
V4 -0.00377 -0.00248 0.00068
Se1 0.00032 0.00002 -0.00034
Se2 -0.00024 0.00024 -0.00110
Se3 -0.00351 0.01244 -0.00585
Se4 -0.00074 -0.00091 -0.00144
Se5 -0.00042 0.00006 -0.00087
Se6 -0.00016 -0.00009 0.00035
Se7 0.00096 -0.00326 0.00000
Se8 0.00069 -0.00101 -0.00151
Se9 -0.00012 0.00022 -0.00025
Se10 0.00017 -0.00022 -0.00077
Se11 -0.00004 -0.00066 -0.00104
Se12 0.00076 0.00095 0.00009
Se13 -0.00003 0.00008 -0.00158
Se14 0.00016 0.00022 -0.00164
Se15 -0.00062 0.00034 0.00137
Se16 -0.00002 0.00083 0.00001
Ba1 0.00017 0.00012 0.00009
Ba2 -0.00027 -0.00024 0.00060
Ba3 0.00318 -0.00028 0.00204
Ba4 0.01736 -0.00345 -0.01018
Ba5 -0.00044 -0.00066 0.00163
Ba6 -0.00015 0.00007 0.00054
Ba7 -0.00036 0.00013 0.00024
Ba8 -0.00787 0.00496 0.01295
Ba9 -0.01908 0.00539 -0.00873
Ba10 0.00005 0.00031 0.00152
Ba11 -0.00026 -0.00012 -0.00042
Ba12 0.00017 0.00062 0.00344
Ba13 0.00309 0.00603 -0.01003
Ba14 0.01782 0.03369 0.01651
Ba15 0.00029 0.00155 -0.00024
Ba16 0.00019 -0.00007 0.00008
Ba17 0.00028 -0.00021 0.00217
Ba18 0.00196 0.00030 -0.00271
Ba19 -0.00745 0.01010 -0.00055
Ba20 0.00120 -0.00246 0.00807

V2 moved by 0.00001 -0.01500 0.00000
N1 -0.00254 0.00688 0.00114
N2 -0.00285 0.00523 -0.00080
N3 -0.00889 -0.06459 0.00908
N4 0.05301 -0.09991 -0.09218
N5 -0.06041 -0.05658 -0.00412
N6 0.00165 -0.00479 0.00248
N7 0.00060 0.00337 0.00014
N8 0.00348 0.00461 -0.00119
V1 0.00544 -0.06072 -0.00091
V2 0.02998 0.34340 0.09349
V3 -0.00965 -0.00444 -0.00466
V4 0.00068 -0.00553 -0.00030
Se1 -0.00052 -0.00023 0.00097
Se2 -0.00023 0.00001 0.00021
Se3 0.00252 -0.01289 0.00329
Se4 0.00033 0.00089 0.00085
Se5 0.00051 -0.00031 0.00108
Se6 -0.00015 -0.00007 0.00205
Se7 -0.00128 0.00279 -0.00156
Se8 -0.00045 0.00115 0.00063
Se9 -0.00009 0.00005 0.00090
Se10 0.00023 0.00015 0.00026
Se11 -0.00006 0.00074 -0.00099
Se12 -0.00042 -0.00068 -0.00126
Se13 0.00019 0.00023 0.00154
Se14 0.00017 -0.00021 0.00183
Se15 -0.00028 -0.00052 -0.00097
Se16 -0.00001 -0.00078 -0.00121
Ba1 -0.00005 -0.00008 -0.00176
Ba2 -0.00013 -0.00007 -0.00108
Ba3 -0.00347 -0.00140 -0.00314
Ba4 -0.01849 0.00084 0.01105
Ba5 0.00026 0.00077 0.00023
Ba6 0.00006 -0.00013 -0.00160
Ba7 -0.00013 -0.00003 -0.00053
Ba8 0.00879 -0.00493 -0.01300
Ba9 0.01888 -0.00530 0.01046
Ba10 0.00018 -0.00096 0.00125
Ba11 -0.00004 0.00010 -0.00180
Ba12 0.00012 -0.00052 -0.00044
Ba13 -0.00305 -0.00490 0.00909
Ba14 -0.01832 -0.03345 -0.01594
Ba15 -0.00005 -0.00163 0.00271
Ba16 -0.00008 0.00018 -0.00126
Ba17 0.00004 0.00027 0.00062
Ba18 -0.00029 0.00032 0.00066
Ba19 0.00585 -0.00902 -0.00065
Ba20 -0.00087 0.00266 -0.00479

V2 moved by -0.00356 -0.00351 0.01414
N1 -0.00315 -0.00615 0.00443
N2 -0.00170 -0.00020 0.00085
N3 -0.01247 -0.03382 0.04056
N4 -0.09170 0.06335 0.16639
N5 -0.05611 -0.01571 0.04349
N6 0.01110 -0.00427 0.00776
N7 0.00489 0.00236 0.00329
N8 0.00920 0.00665 0.00354
V1 -0.00256 -0.01133 -0.00576
V2 0.18754 0.00564 -0.30536
V3 -0.01635 0.00158 -0.00510
V4 -0.00380 -0.00602 -0.00060
Se1 0.00015 0.00032 -0.00178
Se2 -0.00007 0.00017 -0.00171
Se3 0.00165 -0.00132 0.03529
Se4 -0.00123 -0.00107 -0.00107
Se5 -0.00021 0.00049 -0.00181
Se6 -0.00007 -0.00012 -0.00068
Se7 -0.00051 0.00074 -0.00008
Se8 0.00150 -0.00097 -0.00278
Se9 -0.00032 -0.00054 -0.00136
Se10 0.00008 -0.00010 -0.00180
Se11 -0.00017 0.00052 -0.00159
Se12 0.00167 0.00127 -0.00270
Se13 0.00034 -0.00026 -0.00135
Se14 -0.00001 -0.00003 -0.00290
Se15 -0.00049 -0.00036 -0.00146
Se16 -0.00172 0.00122 -0.00080
Ba1 0.00019 0.00015 0.00088
Ba2 -0.00003 -0.00027 0.00129
Ba3 0.00003 0.00199 -0.00286
Ba4 -0.02819 -0.01704 0.00262
Ba5 -0.00150 -0.00029 -0.00031
Ba6 -0.00018 0.00011 0.00146
Ba7 0.00002 0.00019 0.00190
Ba8 -0.00263 0.01119 0.00551
Ba9 0.00957 -0.00149 -0.00168
Ba10 -0.00078 0.00003 0.00163
Ba11 -0.00027 -0.00015 0.00089
Ba12 -0.00030 0.00028 0.00561
Ba13 -0.00585 -0.01350 0.01022
Ba14 0.01158 0.00863 -0.00577
Ba15 0.00092 0.00001 0.00177
Ba16 0.00017 -0.00008 0.00103
Ba17 0.00002 -0.00015 0.00234
Ba18 0.00164 -0.00264 -0.00279
Ba19 -0.01169 0.01111 -0.00499
Ba20 0.00199 -0.00013 0.01622

V2 moved by 0.00356 0.00351 -0.01414
N1 0.00218 0.00441 -0.00510
N2 0.00099 0.00029 -0.00181
N3 0.01583 0.03463 -0.03794
N4 0.09807 -0.06913 -0.17147
N5 0.05656 0.01721 -0.04498
N6 -0.00921 0.00380 -0.00555
N7 -0.00298 -0.00043 -0.00212
N8 -0.00109 0.00165 -0.00400
V1 -0.00246 0.01192 0.00485
V2 -0.19793 -0.00120 0.30791
V3 0.01644 -0.00200 0.00219
V4 0.00053 -0.00213 0.00099
Se1 -0.00037 -0.00055 0.00243
Se2 -0.00041 0.00008 0.00084
Se3 -0.00141 0.00079 -0.03492
Se4 0.00086 0.00105 0.00048
Se5 0.00032 -0.00078 0.00206
Se6 -0.00024 -0.00003 0.00315
Se7 0.00007 -0.00109 -0.00177
Se8 -0.00131 0.00113 0.00197
Se9 0.00013 0.00085 0.00205
Se10 0.00033 0.00004 0.00134
Se11 0.00005 -0.00042 -0.00050
Se12 -0.00137 -0.00101 0.00153
Se13 -0.00018 0.00060 0.00138
Se14 0.00033 0.00005 0.00317
Se15 -0.00045 0.00018 0.00188
Se16 0.00173 -0.00116 -0.00042
Ba1 -0.00009 -0.00011 -0.00258
Ba2 -0.00037 -0.00005 -0.00179
Ba3 -0.00047 -0.00382 0.00173
Ba4 0.02712 0.01479 -0.00147
Ba5 0.00136 0.00043 0.00218
Ba6 0.00010 -0.00017 -0.00257
Ba7 -0.00051 -0.00008 -0.00223
Ba8 0.00381 -0.01120 -0.00591
Ba9 -0.00945 0.00150 0.00357
Ba10 0.00103 -0.00071 0.00112
Ba11 -0.00002 0.00013 -0.00315
Ba12 0.00060 -0.00018 -0.00273
Ba13 0.00583 0.01451 -0.01110
Ba14 -0.01193 -0.00765 0.00681
Ba15 -0.00072 -0.00017 0.00056
Ba16 -0.00007 0.00019 -0.00224
Ba17 0.00030 0.00021 0.00047
Ba18 0.00000 0.00335 0.00078
Ba19 0.01030 -0.01008 0.00390
Ba20 -0.00170 0.00032 -0.01310

V3 moved by 0.01500 0.00001 -0.00002
N1 -0.00477 -0.00260 0.00359
N2 -0.00214 0.00118 0.00019
N3 -0.00202 -0.00468 0.00154
N4 -0.00843 0.00192 0.00560
N5 0.08482 0.01199 0.00481
N6 0.07850 -0.03153 0.07760
N7 0.04491 0.01573 0.00609
N8 0.00702 0.00802 0.00133
V1 -0.00166 0.00259 -0.00355
V2 0.03981 0.00935 -0.00555
V3 -0.29435 -0.02250 -0.08833
V4 -0.00331 0.01479 0.00217
Se1 0.00004 -0.00049 -0.00096
Se2 -0.00002 0.00012 -0.00213
Se3 -0.00271 -0.00064 -0.00196
Se4 0.00099 -0.00085 0.00087
Se5 -0.00014 -0.00024 -0.00114
Se6 -0.00003 -0.00006 0.00048
Se7 -0.00094 0.00041 -0.00128
Se8 -0.00123 -0.00109 -0.00125
Se9 -0.00019 -0.00001 -0.00062
Se10 0.00015 -0.00003 -0.00053
Se11 0.00072 -0.00056 -0.00279
Se12 -0.00101 0.00111 -0.00172
Se13 0.00044 0.00048 -0.00060
Se14 0.00000 0.00000 -0.00046
Se15 0.01186 -0.00079 0.00320
Se16 0.00107 0.00085 -0.00056
Ba1 -0.00006 0.00007 -0.00017
Ba2 0.00001 -0.00028 0.00062
Ba3 0.00137 -0.00192 -0.00193
Ba4 0.01128 -0.01143 0.00097
Ba5 -0.00230 0.00109 0.00986
Ba6 0.00008 0.00001 0.00034
Ba7 0.00031 0.00020 0.00008
Ba8 -0.00056 0.00106 0.00271
Ba9 -0.00516 0.01189 -0.00852
Ba10 -0.00046 -0.00056 0.00150
Ba11 -0.00005 -0.00005 -0.00007
Ba12 -0.00020 0.00021 0.00275
Ba13 0.00626 -0.00872 0.01439
Ba14 0.01475 -0.01459 -0.01457
Ba15 0.00065 -0.00039 -0.00015
Ba16 -0.00008 0.00002 0.00024
Ba17 -0.00003 -0.00012 0.00249
Ba18 0.00692 0.00593 -0.01005
Ba19 0.01884 0.01468 0.00517
Ba20 0.00120 0.00037 0.00016

V3 moved by -0.01500 -0.00001 0.00002
N1 0.00395 0.00104 -0.00445
N2 0.00103 -0.00103 -0.00099
N3 0.00512 0.00343 0.00088
N4 0.00851 -0.00104 -0.00355
N5 -0.07429 -0.00799 -0.00568
N6 -0.07687 0.03325 -0.07980
N7 -0.04244 -0.01654 -0.00482
N8 0.00130 0.00047 -0.00172
V1 -0.00359 -0.00177 0.00257
V2 -0.04266 -0.01019 0.00361
V3 0.28482 0.01972 0.08931
V4 0.00007 -0.02184 -0.00185
Se1 -0.00025 0.00023 0.00156
Se2 -0.00045 0.00012 0.00121
Se3 0.00187 0.00016 -0.00012
Se4 -0.00135 0.00079 -0.00143
Se5 0.00023 -0.00005 0.00134
Se6 -0.00027 -0.00010 0.00194
Se7 0.00050 -0.00076 -0.00052
Se8 0.00144 0.00120 0.00042
Se9 -0.00002 0.00032 0.00129
Se10 0.00025 -0.00004 0.00006
Se11 -0.00082 0.00064 0.00059
Se12 0.00131 -0.00081 0.00052
Se13 -0.00027 -0.00014 0.00059
Se14 0.00032 0.00001 0.00066
Se15 -0.01279 0.00063 -0.00243
Se16 -0.00107 -0.00076 -0.00065
Ba1 0.00017 -0.00003 -0.00151
Ba2 -0.00041 -0.00005 -0.00107
Ba3 -0.00174 0.00002 0.00083
Ba4 -0.01267 0.00879 -0.00005
Ba5 0.00212 -0.00093 -0.00795
Ba6 -0.00015 -0.00006 -0.00141
Ba7 -0.00080 -0.00008 -0.00042
Ba8 0.00171 -0.00122 -0.00302
Ba9 0.00504 -0.01196 0.01032
Ba10 0.00069 -0.00013 0.00123
Ba11 -0.00025 0.00003 -0.00215
Ba12 0.00049 -0.00010 0.00018
Ba13 -0.00606 0.00989 -0.01512
Ba14 -0.01469 0.01529 0.01509
Ba15 -0.00043 0.00024 0.00247
Ba16 0.00018 0.00010 -0.00141
Ba17 0.00034 0.00017 0.00035
Ba18 -0.00533 -0.00519 0.00825
Ba19 -0.02075 -0.01363 -0.00652
Ba20 -0.00088 -0.00016 0.00327

V3 moved by -0.00001 0.01500 0.00000
N1 -0.00061 -0.00392 -0.00025
N2 0.00448 -0.00872 -0.00205
N3 0.00159 -0.00398 -0.00149
N4 0.00130 0.00255 -0.00212
N5 0.01868 0.03856 -0.00953
N6 -0.03897 0.09098 -0.08065
N7 0.03846 0.18422 -0.01431
N8 0.00063 -0.00811 -0.00534
V1 -0.00425 0.00396 -0.00087
V2 0.00484 0.00365 0.00374
V3 -0.01772 -0.42285 0.10603
V4 -0.00690 0.05345 0.00011
Se1 -0.00029 0.00029 0.00134
Se2 -0.00026 0.00029 0.00117
Se3 -0.00083 0.00036 -0.00190
Se4 -0.00100 0.00082 -0.00125
Se5 0.00031 0.00031 0.00188
Se6 -0.00020 -0.00020 0.00175
Se7 -0.00065 -0.00094 -0.00055
Se8 0.00107 0.00141 -0.00121
Se9 -0.00039 -0.00018 0.00119
Se10 0.00028 -0.00007 0.00009
Se11 0.00006 -0.00301 0.00047
Se12 0.00105 -0.00106 0.00062
Se13 0.00028 -0.00009 0.00079
Se14 0.00020 0.00012 0.00077
Se15 -0.00174 0.02202 0.01585
Se16 -0.00099 -0.00089 0.00074
Ba1 0.00014 -0.00003 -0.00142
Ba2 -0.00027 -0.00023 -0.00199
Ba3 0.00029 0.00193 -0.00003
Ba4 -0.00960 0.00886 0.00067
Ba5 0.00098 -0.00210 -0.00603
Ba6 -0.00013 -0.00007 -0.00122
Ba7 -0.00041 0.00048 -0.00088
Ba8 0.00041 0.00222 0.00084
Ba9 0.01782 0.03501 -0.00937
Ba10 0.00019 0.00070 0.00201
Ba11 -0.00024 0.00002 -0.00213
Ba12 0.00019 0.00005 0.00124
Ba13 -0.01149 -0.00094 -0.01124
Ba14 -0.01881 0.00615 0.01549
Ba15 -0.00007 0.00074 0.00214
Ba16 0.00014 0.00010 -0.00167
Ba17 0.00026 0.00006 0.00035
Ba18 0.00946 -0.00178 -0.01111
Ba19 0.01311 0.00058 0.00728
Ba20 -0.00021 -0.00078 0.00190

V3 moved by 0.00001 -0.01500 0.00000
N1 -0.00014 0.00242 -0.00063
N2 -0.00585 0.00893 0.00133
N3 0.00155 0.00288 0.00401
N4 -0.00129 -0.00157 0.00438
N5 -0.01482 -0.03710 0.00839
N6 0.03770 -0.09087 0.07750
N7 -0.04083 -0.20299 0.01867
N8 0.00792 0.01682 0.00501
V1 -0.00097 -0.00325 -0.00013
V2 -0.00917 -0.00517 -0.00579
V3 0.02376 0.44240 -0.10761
V4 0.00377 -0.06161 0.00036
Se1 0.00009 -0.00055 -0.00074
Se2 -0.00021 -0.00004 -0.00213
Se3 0.00010 -0.00085 -0.00018
Se4 0.00064 -0.00090 0.00066
Se5 -0.00022 -0.00062 -0.00177
Se6 -0.00010 0.00004 0.00065
Se7 0.00024 0.00060 -0.00125
Se8 -0.00087 -0.00133 0.00039
Se9 0.00019 0.00051 -0.00055
Se10 0.00012 0.00000 -0.00057
Se11 -0.00017 0.00316 -0.00280
Se12 -0.00075 0.00139 -0.00186
Se13 -0.00011 0.00045 -0.00081
Se14 0.00013 -0.00011 -0.00061
Se15 0.00058 -0.02223 -0.01442
Se16 0.00098 0.00100 -0.00196
Ba1 -0.00004 0.00006 -0.00024
Ba2 -0.00012 -0.00010 0.00161
Ba3 -0.00071 -0.00391 -0.00106
Ba4 0.00823 -0.01169 0.00023
Ba5 -0.00118 0.00226 0.00813
Ba6 0.00006 0.00002 0.00017
Ba7 -0.00007 -0.00035 0.00052
Ba8 0.00076 -0.00252 -0.00120
Ba9 -0.01757 -0.03503 0.01101
Ba10 0.00004 -0.00139 0.00069
Ba11 -0.00005 -0.00004 -0.00006
Ba12 0.00009 0.00006 0.00167
Ba13 0.01191 0.00254 0.01029
Ba14 0.01893 -0.00497 -0.01490
Ba15 0.00030 -0.00089 0.00018
Ba16 -0.00004 0.00001 0.00053
Ba17 0.00005 -0.00001 0.00251
Ba18 -0.00802 0.00274 0.00937
Ba19 -0.01520 0.00076 -0.00872
Ba20 0.00056 0.00100 0.00157

V3 moved by -0.00356 -0.00351 0.01414
N1 -0.00128 0.00013 0.00100
N2 -0.00743 0.00523 0.00500
N3 0.00137 0.00153 0.00502
N4 -0.00295 -0.00255 0.00372
N5 -0.02286 -0.01838 0.03278
N6 0.06671 -0.08183 0.17918
N7 -0.01156 -0.06122 0.04538
N8 0.00950 0.01650 0.00646
V1 -0.00055 -0.00208 -0.00237
V2 -0.01312 -0.00104 -0.00393
V3 -0.00726 0.20411 -0.31131
V4 0.00261 -0.02722 -0.00330
Se1 -0.00072 0.00017 -0.00155
Se2 -0.00019 0.00003 -0.00338
Se3 0.00110 -0.00089 0.00018
Se4 0.00096 -0.00141 -0.00104
Se5 0.00067 0.00023 -0.00231
Se6 -0.00007 0.00003 -0.00044
Se7 0.00028 0.00021 -0.00013
Se8 -0.00120 -0.00181 -0.00127
Se9 0.00078 -0.00030 -0.00176
Se10 0.00013 0.00002 -0.00242
Se11 -0.00037 0.00049 -0.00242
Se12 -0.00094 0.00164 -0.00315
Se13 -0.00059 -0.00014 -0.00172
Se14 0.00008 -0.00013 -0.00168
Se15 -0.00124 0.00011 0.02719
Se16 0.00135 0.00134 -0.00268
Ba1 -0.00011 0.00013 0.00110
Ba2 -0.00007 -0.00002 0.00211
Ba3 -0.00393 0.00008 -0.00278
Ba4 0.00980 -0.01379 -0.00375
Ba5 -0.00135 0.00159 0.01398
Ba6 0.00015 0.00009 0.00146
Ba7 0.00002 -0.00033 0.00455
Ba8 0.00399 0.00028 -0.00223
Ba9 -0.01432 -0.03179 0.00152
Ba10 -0.00012 -0.00130 0.00148
Ba11 0.00003 -0.00011 0.00119
Ba12 0.00000 -0.00006 0.00229
Ba13 0.01543 -0.00372 0.00817
Ba14 -0.00953 0.01409 -0.00052
Ba15 0.00051 -0.00083 0.00091
Ba16 -0.00014 -0.00006 0.00165
Ba17 0.00002 0.00016 0.00269
Ba18 -0.01368 -0.00590 0.01171
Ba19 -0.00076 0.00787 -0.00731
Ba20 0.00100 0.00078 0.00260

V3 moved by 0.00356 0.00351 -0.01414
N1 0.00051 -0.00178 -0.00191
N2 0.00670 -0.00521 -0.00602
N3 0.00183 -0.00278 -0.00258
N4 0.00295 0.00386 -0.00130
N5 0.02581 0.02047 -0.03383
N6 -0.07176 0.08710 -0.18568
N7 0.01314 0.06115 -0.04450
N8 -0.00148 -0.00844 -0.00699
V1 -0.00470 0.00294 0.00141
V2 0.00920 -0.00043 0.00176
V3 0.01384 -0.20953 0.31482
V4 -0.00583 0.01914 0.00359
Se1 0.00052 -0.00041 0.00221
Se2 -0.00028 0.00021 0.00255
Se3 -0.00186 0.00042 -0.00236
Se4 -0.00137 0.00141 0.00042
Se5 -0.00058 -0.00050 0.00257
Se6 -0.00024 -0.00019 0.00289
Se7 -0.00070 -0.00058 -0.00166
Se8 0.00144 0.00198 0.00044
Se9 -0.00099 0.00060 0.00247
Se10 0.00028 -0.00009 0.00199
Se11 0.00025 -0.00038 0.00038
Se12 0.00130 -0.00140 0.00201
Se13 0.00076 0.00048 0.00176
Se14 0.00025 0.00015 0.00194
Se15 0.00014 0.00057 -0.02448
Se16 -0.00141 -0.00131 0.00150
Ba1 0.00022 -0.00010 -0.00282
Ba2 -0.00033 -0.00031 -0.00263
Ba3 0.00355 -0.00189 0.00168
Ba4 -0.01157 0.01152 0.00486
Ba5 0.00120 -0.00152 -0.01246
Ba6 -0.00023 -0.00015 -0.00258
Ba7 -0.00051 0.00045 -0.00490
Ba8 -0.00285 -0.00041 0.00184
Ba9 0.01470 0.03242 0.00054
Ba10 0.00037 0.00066 0.00127
Ba11 -0.00033 0.00010 -0.00347
Ba12 0.00030 0.00016 0.00059
Ba13 -0.01515 0.00503 -0.00929
Ba14 0.00933 -0.01329 0.00151
Ba15 -0.00031 0.00071 0.00146
Ba16 0.00024 0.00018 -0.00287
Ba17 0.00030 -0.00011 0.00010
Ba18 0.01503 0.00642 -0.01346
Ba19 -0.00079 -0.00676 0.00627
Ba20 -0.00070 -0.00059 0.00081

V4 moved by 0.01500 0.00001 -0.00002
N1 -0.01242 -0.00421 0.00598
N2 0.18478 -0.03167 -0.02680
N3 -0.00557 0.00505 0.00380
N4 -0.00730 0.00047 0.00486
N5 0.00321 -0.00097 -0.00141
N6 0.00353 -0.00307 -0.00097
N7 0.04546 -0.01028 0.00563
N8 0.14556 0.08870 0.04572
V1 0.03939 -0.00652 -0.00721
V2 0.00081 -0.00291 -0.00324
V3 -0.00199 -0.00572 0.00120
V4 -0.45055 -0.04123 -0.01172
Se1 0.00050 0.00041 -0.00022
Se2 -0.00009 -0.00003 -0.00084
Se3 -0.00242 -0.00062 -0.00247
Se4 0.00106 0.00035 0.00241
Se5 -0.00024 -0.00061 -0.00033
Se6 0.00002 0.00002 0.00009
Se7 -0.00672 -0.00080 -0.00404
Se8 -0.00103 0.00054 -0.00135
Se9 -0.00019 0.00075 0.00117
Se10 -0.00003 0.00005 0.00001
Se11 0.02038 0.00385 -0.00489
Se12 -0.00086 -0.00020 -0.00314
Se13 0.00057 -0.00034 -0.00113
Se14 0.00014 -0.00011 0.00030
Se15 0.00132 -0.00162 0.00204
Se16 0.00071 0.00023 -0.00048
Ba1 0.00000 -0.00002 -0.00128
Ba2 0.00016 -0.00015 -0.00042
Ba3 0.01223 0.00811 -0.01589
Ba4 0.01443 0.01035 0.00512
Ba5 -0.00152 0.00072 0.00178
Ba6 0.00001 -0.00006 -0.00011
Ba7 -0.00026 0.00006 -0.00055
Ba8 -0.00034 -0.00815 0.01035
Ba9 -0.01399 -0.01537 -0.00834
Ba10 -0.00217 -0.00144 0.00503
Ba11 -0.00008 0.00002 -0.00039
Ba12 0.00012 0.00006 0.00228
Ba13 0.00209 0.01136 0.00975
Ba14 0.00519 0.01830 -0.01246
Ba15 0.00195 -0.00115 -0.00199
Ba16 -0.00003 0.00009 -0.00046
Ba17 -0.00006 -0.00005 0.00246
Ba18 0.00418 -0.00312 -0.00565
Ba19 0.01844 -0.01042 0.00737
Ba20 0.00178 0.00132 0.00035

V4 moved by -0.01500 -0.00001 0.00002
N1 0.01152 0.00258 -0.00684
N2 -0.16936 0.02812 0.02266
N3 0.00869 -0.00654 -0.00132
N4 0.00724 0.00076 -0.00240
N5 -0.00118 0.00279 0.00017
N6 -0.00112 0.00226 0.00382
N7 -0.04341 0.01452 -0.00470
N8 -0.14250 -0.08851 -0.05052
V1 -0.04364 0.00723 0.00603
V2 -0.00469 0.00155 0.00106
V3 0.00135 0.00489 -0.00428
V4 0.43513 0.04377 0.02034
Se1 -0.00070 -0.00062 0.00088
Se2 -0.00038 0.00028 -0.00002
Se3 0.00164 0.00017 0.00027
Se4 -0.00144 -0.00035 -0.00296
Se5 0.00033 0.00035 0.00059
Se6 -0.00033 -0.00018 0.00234
Se7 0.00627 0.00045 0.00223
Se8 0.00125 -0.00037 0.00053
Se9 -0.00002 -0.00049 -0.00048
Se10 0.00043 -0.00011 -0.00047
Se11 -0.02018 -0.00400 0.00267
Se12 0.00118 0.00045 0.00197
Se13 -0.00039 0.00065 0.00115
Se14 0.00018 0.00012 -0.00003
Se15 -0.00224 0.00142 -0.00183
Se16 -0.00074 -0.00019 -0.00071
Ba1 0.00011 0.00006 -0.00043
Ba2 -0.00056 -0.00017 -0.00012
Ba3 -0.01269 -0.01001 0.01493
Ba4 -0.01595 -0.01287 -0.00410
Ba5 0.00137 -0.00060 -0.00002
Ba6 -0.00009 0.00001 -0.00099
Ba7 -0.00022 0.00005 0.00024
Ba8 0.00149 0.00796 -0.01060
Ba9 0.01406 0.01527 0.01011
Ba10 0.00240 0.00076 -0.00227
Ba11 -0.00022 -0.00004 -0.00187
Ba12 0.00017 0.00004 0.00062
Ba13 -0.00207 -0.01000 -0.01072
Ba14 -0.00524 -0.01706 0.01303
Ba15 -0.00173 0.00101 0.00431
Ba16 0.00013 0.00002 -0.00075
Ba17 0.00037 0.00011 0.00035
Ba18 -0.00243 0.00373 0.00355
Ba19 -0.02014 0.01178 -0.00860
Ba20 -0.00146 -0.00109 0.00303

V4 moved by -0.00001 0.01500 0.00000
N1 -0.00205 0.00214 -0.00053
N2 -0.04258 0.05442 0.01583
N3 0.00084 -0.00134 0.00122
N4 -0.00232 -0.00075 0.00268
N5 0.00117 -0.00251 0.00053
N6 -0.00508 -0.00376 -0.00638
N7 -0.02429 0.05407 -0.00540
N8 0.10870 0.16709 0.06338
V1 -0.01270 0.00518 0.00486
V2 0.00042 0.00083 -0.00214
V3 0.01880 0.05870 -0.00682
V4 -0.03958 -0.40491 -0.07115
Se1 0.00012 -0.00013 -0.00064
Se2 -0.00018 -0.00003 -0.00113
Se3 -0.00088 -0.00162 -0.00098
Se4 0.00014 0.00005 0.00016
Se5 -0.00015 -0.00037 -0.00163
Se6 -0.00012 0.00002 -0.00026
Se7 -0.00212 0.00060 -0.00081
Se8 -0.00041 0.00059 -0.00018
Se9 0.00058 0.00068 0.00046
Se10 0.00013 0.00004 -0.00071
Se11 0.00274 0.01393 -0.00957
Se12 -0.00055 -0.00040 -0.00277
Se13 -0.00040 0.00048 -0.00095
Se14 0.00009 0.00008 -0.00080
Se15 -0.00090 -0.00476 0.00310
Se16 0.00059 -0.00038 -0.00171
Ba1 -0.00005 -0.00008 -0.00035
Ba2 -0.00022 0.00004 0.00184
Ba3 0.00736 0.00500 -0.01259
Ba4 0.00935 0.00933 0.00512
Ba5 -0.00050 0.00129 0.00131
Ba6 0.00007 -0.00013 0.00017
Ba7 -0.00028 -0.00006 0.00014
Ba8 -0.00455 0.00215 -0.00561
Ba9 -0.02107 0.02919 0.02174
Ba10 -0.00086 -0.00160 0.00456
Ba11 -0.00004 0.00009 0.00004
Ba12 0.00019 0.00006 0.00208
Ba13 0.01101 0.00787 0.01010
Ba14 0.01345 0.00882 -0.01239
Ba15 0.00076 -0.00077 0.00115
Ba16 -0.00005 0.00014 0.00031
Ba17 0.00019 -0.00003 0.00190
Ba18 -0.00534 0.00385 0.00712
Ba19 -0.00976 -0.00395 -0.00597
Ba20 0.00051 0.00082 0.00153

V4 moved by 0.00001 -0.01500 0.00000
N1 0.00133 -0.00374 -0.00029
N2 0.04485 -0.05445 -0.01726
N3 0.00234 0.00017 0.00125
N4 0.00227 0.00183 -0.00032
N5 0.00180 0.00452 -0.00164
N6 0.00598 0.00413 0.00680
N7 0.02376 -0.04800 0.00558
N8 -0.10970 -0.16567 -0.06979
V1 0.00629 -0.00406 -0.00580
V2 -0.00460 -0.00222 -0.00004
V3 -0.01779 -0.05644 0.00460
V4 0.04500 0.39669 0.08027
Se1 -0.00031 -0.00012 0.00125
Se2 -0.00029 0.00028 0.00019
Se3 0.00011 0.00115 -0.00114
Se4 -0.00049 -0.00012 -0.00076
Se5 0.00024 0.00006 0.00178
Se6 -0.00018 -0.00018 0.00266
Se7 0.00167 -0.00100 -0.00107
Se8 0.00059 -0.00048 -0.00065
Se9 -0.00079 -0.00037 0.00019
Se10 0.00027 -0.00011 0.00023
Se11 -0.00264 -0.01389 0.00692
Se12 0.00084 0.00071 0.00154
Se13 0.00057 -0.00013 0.00094
Se14 0.00023 -0.00007 0.00099
Se15 -0.00006 0.00449 -0.00226
Se16 -0.00059 0.00048 0.00052
Ba1 0.00016 0.00012 -0.00131
Ba2 -0.00017 -0.00037 -0.00225
Ba3 -0.00785 -0.00694 0.01161
Ba4 -0.01070 -0.01220 -0.00423
Ba5 0.00030 -0.00112 0.00082
Ba6 -0.00014 0.00008 -0.00123
Ba7 -0.00021 0.00018 -0.00049
Ba8 0.00581 -0.00254 0.00546
Ba9 0.02127 -0.03016 -0.02040
Ba10 0.00107 0.00092 -0.00183
Ba11 -0.00026 -0.00011 -0.00224
Ba12 0.00009 0.00005 0.00084
Ba13 -0.01061 -0.00634 -0.01093
Ba14 -0.01362 -0.00759 0.01311
Ba15 -0.00053 0.00063 0.00116
Ba16 0.00015 -0.00003 -0.00147
Ba17 0.00012 0.00008 0.00098
Ba18 0.00683 -0.00288 -0.00893
Ba19 0.00794 0.00529 0.00463
Ba20 -0.00018 -0.00061 0.00190

V4 moved by -0.00356 -0.00351 0.01414
N1 0.00241 -0.00067 -0.00308
N2 -0.07377 0.00823 0.04648
N3 0.00335 -0.00443 0.00224
N4 0.00123 0.00083 -0.00049
N5 0.00096 0.00203 0.00045
N6 0.00184 -0.00172 0.00486
N7 -0.00122 -0.03260 0.02986
N8 0.00912 0.01891 0.04460
V1 -0.01213 0.00507 -0.00171
V2 -0.00263 -0.00005 -0.00090
V3 -0.00229 -0.01257 -0.00370
V4 0.09689 0.02812 -0.22218
Se1 -0.00117 -0.00110 -0.00026
Se2 -0.00028 0.00016 -0.00087
Se3 0.00024 -0.00043 0.00022
Se4 -0.00058 -0.00004 -0.00211
Se5 0.00084 -0.00060 -0.00005
Se6 -0.00020 -0.00011 0.00092
Se7 0.00210 0.00082 0.00280
Se8 0.00052 -0.00006 -0.00126
Se9 0.00111 0.00124 -0.00070
Se10 0.00025 -0.00004 -0.00103
Se11 -0.00825 -0.00659 0.07966
Se12 0.00043 0.00015 -0.00094
Se13 -0.00074 0.00099 -0.00004
Se14 0.00017 0.00001 -0.00127
Se15 -0.00110 0.00060 -0.00040
Se16 -0.00023 -0.00001 -0.00181
Ba1 0.00005 0.00000 0.00017
Ba2 -0.00029 -0.00024 0.00490
Ba3 -0.01285 -0.01114 0.00377
Ba4 -0.00326 -0.00143 0.00138
Ba5 0.00019 0.00002 0.00115
Ba6 -0.00004 -0.00004 0.00015
Ba7 -0.00025 0.00003 0.00010
Ba8 0.00857 -0.00412 -0.00230
Ba9 -0.00107 0.01864 0.00579
Ba10 0.00060 -0.00021 0.00151
Ba11 -0.00014 0.00001 -0.00039
Ba12 0.00013 0.00004 0.00082
Ba13 0.00498 0.00354 -0.00475
Ba14 -0.01347 -0.01571 0.01282
Ba15 -0.00026 0.00022 0.00306
Ba16 0.00006 0.00006 0.00019
Ba17 0.00025 0.00006 0.00090
Ba18 -0.00254 0.00507 -0.00268
Ba19 0.00276 -0.00085 0.00098
Ba20 -0.00011 -0.00015 0.00301

V4 moved by 0.00356 0.00351 -0.01414
N1 -0.00323 -0.00094 0.00216
N2 0.07477 -0.00914 -0.04641
N3 -0.00013 0.00304 0.00016
N4 -0.00129 0.00045 0.00298
N5 0.00109 -0.00019 -0.00166
N6 0.00052 0.00101 -0.00231
N7 0.00313 0.03563 -0.02811
N8 0.00017 -0.00964 -0.04325
V1 0.00655 -0.00405 0.00109
V2 -0.00127 -0.00131 -0.00133
V3 0.00166 0.01203 0.00091
V4 -0.10247 -0.03687 0.21256
Se1 0.00095 0.00086 0.00088
Se2 -0.00019 0.00008 -0.00001
Se3 -0.00100 -0.00004 -0.00239
Se4 0.00020 0.00004 0.00151
Se5 -0.00075 0.00034 0.00028
Se6 -0.00011 -0.00005 0.00148
Se7 -0.00250 -0.00121 -0.00460
Se8 -0.00031 0.00023 0.00041
Se9 -0.00130 -0.00094 0.00136
Se10 0.00016 -0.00003 0.00055
Se11 0.00796 0.00658 -0.07594
Se12 -0.00012 0.00010 -0.00025
Se13 0.00091 -0.00066 0.00004
Se14 0.00015 0.00000 0.00152
Se15 0.00018 -0.00076 0.00078
Se16 0.00021 0.00005 0.00060
Ba1 0.00006 0.00004 -0.00185
Ba2 -0.00011 -0.00008 -0.00528
Ba3 0.01208 0.00905 -0.00476
Ba4 0.00185 -0.00095 -0.00028
Ba5 -0.00034 0.00010 0.00064
Ba6 -0.00004 -0.00001 -0.00123
Ba7 -0.00024 0.00009 -0.00040
Ba8 -0.00723 0.00387 0.00194
Ba9 0.00115 -0.01855 -0.00377
Ba10 -0.00036 -0.00046 0.00129
Ba11 -0.00016 -0.00003 -0.00184
Ba12 0.00015 0.00006 0.00209
Ba13 -0.00486 -0.00221 0.00359
Ba14 0.01335 0.01679 -0.01206
Ba15 0.00048 -0.00036 -0.00070
Ba16 0.00005 0.00005 -0.00137
Ba17 0.00007 -0.00001 0.00192
Ba18 0.00418 -0.00436 0.00064
Ba19 -0.00426 0.00195 -0.00207
Ba20 0.00042 0.00035 0.00037

Se1 moved by 0.01500 0.00001 -0.00002
N1 -0.00036 -0.00062 -0.00096
N2 -0.00119 0.00012 -0.00011
N3 0.00124 -0.00080 0.00084
N4 -0.00011 0.00072 0.00094
N5 0.00042 0.00070 -0.00051
N6 0.00112 -0.00033 0.00164
N7 0.00088 0.00104 0.00092
N8 0.00426 0.00401 0.00021
V1 -0.00214 0.00028 -0.00003
V2 -0.00107 -0.00028 -0.00049
V3 0.00002 -0.00041 -0.00207
V4 -0.00102 -0.00385 -0.00072
Se1 -0.05894 -0.00031 0.00120
Se2 0.00013 -0.00072 0.00163
Se3 0.00007 0.00052 -0.00353
Se4 0.00020 0.00000 -0.00025
Se5 0.00914 0.00002 0.00022
Se6 0.00019 0.00067 0.00328
Se7 -0.00009 -0.00085 -0.00287
Se8 -0.00017 0.00010 -0.00042
Se9 0.00939 -0.00004 0.00093
Se10 0.00064 -0.00098 -0.00225
Se11 0.00063 0.00156 0.00155
Se12 0.00016 0.00013 -0.00067
Se13 -0.00332 -0.00002 0.00016
Se14 0.00041 0.00058 -0.00159
Se15 0.00007 -0.00075 0.00237
Se16 0.00023 0.00001 -0.00057
Ba1 -0.00166 0.00009 -0.00094
Ba2 0.00816 0.00662 -0.00174
Ba3 -0.00157 -0.00093 -0.00041
Ba4 -0.00106 -0.00132 0.00054
Ba5 -0.00004 0.00002 0.00030
Ba6 0.00151 0.00004 -0.00057
Ba7 0.00857 -0.00710 -0.00064
Ba8 0.00187 -0.00010 -0.00016
Ba9 0.00030 -0.00005 0.00070
Ba10 0.00013 -0.00030 0.00081
Ba11 0.00341 -0.00021 -0.00125
Ba12 0.01025 0.00814 0.00133
Ba13 0.00450 0.00096 -0.00043
Ba14 0.00004 0.00049 0.00036
Ba15 0.00012 0.00000 0.00180
Ba16 -0.00222 0.00001 -0.00054
Ba17 0.00970 -0.00789 0.00134
Ba18 -0.00168 0.00036 -0.00119
Ba19 -0.00112 0.00055 -0.00048
Ba20 0.00017 0.00007 0.00221

Se1 moved by -0.01500 -0.00001 0.00002
N1 -0.00046 -0.00100 0.00009
N2 0.00038 -0.00001 -0.00082
N3 0.00194 -0.00051 0.00160
N4 0.00007 0.00052 0.00150
N5 0.00175 0.00118 -0.00068
N6 0.00089 -0.00015 0.00061
N7 0.00111 0.00093 0.00025
N8 0.00389 0.00428 -0.00066
V1 -0.00309 0.00057 -0.00096
V2 -0.00287 -0.00112 -0.00171
V3 -0.00028 -0.00002 -0.00075
V4 -0.00223 -0.00429 0.00112
Se1 0.05866 0.00002 -0.00059
Se2 -0.00062 0.00097 -0.00250
Se3 -0.00084 -0.00099 0.00137
Se4 -0.00059 -0.00003 -0.00035
Se5 -0.00905 -0.00029 0.00001
Se6 -0.00051 -0.00083 -0.00084
Se7 -0.00034 0.00049 0.00107
Se8 0.00039 0.00004 -0.00041
Se9 -0.00959 0.00033 -0.00026
Se10 -0.00021 0.00091 0.00179
Se11 -0.00074 -0.00147 -0.00363
Se12 0.00016 0.00014 -0.00055
Se13 0.00349 0.00035 -0.00014
Se14 -0.00007 -0.00056 0.00183
Se15 -0.00101 0.00057 -0.00196
Se16 -0.00025 0.00006 -0.00065
Ba1 0.00177 -0.00005 -0.00078
Ba2 -0.00894 -0.00743 0.00131
Ba3 0.00118 -0.00087 -0.00070
Ba4 -0.00039 -0.00122 0.00050
Ba5 -0.00011 0.00010 0.00156
Ba6 -0.00159 -0.00010 -0.00053
Ba7 -0.00947 0.00774 0.00033
Ba8 -0.00071 -0.00001 -0.00023
Ba9 -0.00019 0.00006 0.00117
Ba10 0.00012 -0.00037 0.00193
Ba11 -0.00371 0.00019 -0.00105
Ba12 -0.00952 -0.00749 0.00157
Ba13 -0.00438 0.00037 -0.00062
Ba14 -0.00033 0.00046 0.00053
Ba15 0.00009 -0.00013 0.00055
Ba16 0.00232 0.00010 -0.00068
Ba17 -0.00897 0.00741 0.00146
Ba18 0.00335 0.00033 -0.00081
Ba19 -0.00045 0.00064 -0.00066
Ba20 0.00014 0.00014 0.00120

Se1 moved by -0.00001 0.01500 0.00000
N1 -0.00023 -0.00072 -0.00029
N2 -0.00064 -0.00001 -0.00018
N3 0.00161 -0.00051 0.00110
N4 -0.00006 0.00058 0.00082
N5 0.00094 0.00042 -0.00069
N6 0.00125 -0.00033 0.00103
N7 0.00099 0.00091 0.00064
N8 0.00401 0.00443 0.00014
V1 -0.00305 0.00012 -0.00073
V2 -0.00142 -0.00058 -0.00047
V3 -0.00049 0.00021 -0.00109
V4 -0.00111 -0.00408 -0.00071
Se1 -0.00023 -0.05962 0.00032
Se2 -0.00124 0.00060 -0.00254
Se3 0.00045 -0.00003 -0.00339
Se4 -0.00020 0.00040 -0.00032
Se5 -0.00012 -0.00348 0.00025
Se6 0.00061 0.00024 0.00325
Se7 -0.00063 0.00002 0.00091
Se8 0.00010 0.00035 -0.00041
Se9 -0.00032 0.00978 0.00065
Se10 -0.00060 0.00031 0.00178
Se11 0.00141 0.00074 0.00175
Se12 0.00018 0.00011 -0.00077
Se13 0.00027 0.00916 0.00030
Se14 0.00074 0.00029 -0.00167
Se15 -0.00149 0.00020 -0.00205
Se16 0.00000 -0.00026 -0.00062
Ba1 0.00013 -0.00173 -0.00085
Ba2 0.00661 0.00874 -0.00186
Ba3 -0.00025 -0.00232 -0.00043
Ba4 -0.00076 -0.00153 0.00067
Ba5 -0.00010 0.00005 0.00151
Ba6 -0.00008 -0.00238 -0.00061
Ba7 -0.00789 0.00963 0.00028
Ba8 0.00055 -0.00213 0.00013
Ba9 0.00001 -0.00025 0.00104
Ba10 0.00017 -0.00033 0.00084
Ba11 -0.00035 0.00360 -0.00127
Ba12 0.00834 0.00969 0.00133
Ba13 0.00022 0.00564 -0.00023
Ba14 -0.00018 0.00070 0.00045
Ba15 0.00007 -0.00010 0.00062
Ba16 0.00012 0.00161 -0.00060
Ba17 -0.00745 0.00907 0.00129
Ba18 0.00084 0.00186 -0.00106
Ba19 -0.00073 0.00085 -0.00065
Ba20 0.00017 0.00004 0.00227

Se1 moved by 0.00001 -0.01500 0.00000
N1 -0.00059 -0.00090 -0.00057
N2 -0.00017 0.00012 -0.00076
N3 0.00158 -0.00080 0.00134
N4 0.00002 0.00066 0.00162
N5 0.00123 0.00146 -0.00050
N6 0.00076 -0.00015 0.00122
N7 0.00100 0.00106 0.00053
N8 0.00414 0.00386 -0.00059
V1 -0.00219 0.00073 -0.00027
V2 -0.00252 -0.00083 -0.00173
V3 0.00023 -0.00064 -0.00174
V4 -0.00214 -0.00406 0.00112
Se1 0.00000 0.05938 0.00028
Se2 0.00076 -0.00034 0.00167
Se3 -0.00121 -0.00045 0.00123
Se4 -0.00020 -0.00043 -0.00029
Se5 0.00022 0.00322 -0.00002
Se6 -0.00092 -0.00042 -0.00081
Se7 0.00021 -0.00037 -0.00271
Se8 0.00012 -0.00021 -0.00043
Se9 0.00012 -0.00949 0.00002
Se10 0.00102 -0.00039 -0.00224
Se11 -0.00154 -0.00063 -0.00383
Se12 0.00015 0.00016 -0.00045
Se13 -0.00011 -0.00882 -0.00027
Se14 -0.00041 -0.00027 0.00190
Se15 0.00054 -0.00040 0.00246
Se16 -0.00003 0.00033 -0.00060
Ba1 -0.00002 0.00177 -0.00086
Ba2 -0.00752 -0.00949 0.00144
Ba3 -0.00015 0.00052 -0.00068
Ba4 -0.00070 -0.00101 0.00037
Ba5 -0.00005 0.00007 0.00035
Ba6 0.00000 0.00232 -0.00051
Ba7 0.00687 -0.00908 -0.00059
Ba8 0.00062 0.00202 -0.00050
Ba9 0.00010 0.00026 0.00083
Ba10 0.00008 -0.00034 0.00190
Ba11 0.00005 -0.00362 -0.00102
Ba12 -0.00751 -0.00917 0.00156
Ba13 -0.00010 -0.00431 -0.00082
Ba14 -0.00011 0.00024 0.00045
Ba15 0.00013 -0.00003 0.00173
Ba16 -0.00002 -0.00150 -0.00059
Ba17 0.00830 -0.00945 0.00151
Ba18 0.00082 -0.00116 -0.00096
Ba19 -0.00084 0.00034 -0.00049
Ba20 0.00014 0.00016 0.00114

Se1 moved by -0.00356 -0.00351 0.01414
N1 -0.00115 -0.00149 0.00277
N2 -0.00004 0.00105 0.00059
N3 0.00170 -0.00081 0.00207
N4 -0.00090 0.00123 0.00423
N5 0.00071 -0.00117 0.00211
N6 0.00193 -0.00114 0.00421
N7 0.00203 0.00112 0.00180
N8 0.00462 0.00493 0.00109
V1 -0.00193 0.00128 -0.00239
V2 -0.00037 -0.00145 -0.00316
V3 -0.00127 0.00071 -0.00327
V4 -0.00240 -0.00500 -0.00029
Se1 0.01472 0.01390 -0.04836
Se2 0.00199 -0.00181 0.00029
Se3 -0.00226 -0.00190 0.00102
Se4 -0.00014 -0.00001 0.00170
Se5 -0.00221 0.00070 -0.00314
Se6 0.00140 0.00148 0.00109
Se7 -0.00131 0.00136 0.00000
Se8 0.00007 0.00011 0.00121
Se9 -0.00277 -0.00240 -0.00128
Se10 -0.00163 0.00213 0.00047
Se11 0.00123 0.00152 -0.00185
Se12 0.00013 0.00012 0.00482
Se13 0.00103 -0.00212 -0.00314
Se14 -0.00174 -0.00194 0.00162
Se15 0.00090 -0.00122 0.00089
Se16 -0.00005 0.00003 0.00100
Ba1 0.00040 0.00039 -0.00037
Ba2 -0.00509 -0.00515 0.00604
Ba3 0.00000 -0.00061 -0.00016
Ba4 -0.00073 -0.00109 -0.00141
Ba5 -0.00030 0.00032 -0.00154
Ba6 -0.00040 0.00056 -0.00051
Ba7 -0.00097 -0.00018 0.00474
Ba8 0.00034 0.00065 -0.00011
Ba9 0.00002 0.00012 -0.00055
Ba10 -0.00024 -0.00072 -0.00036
Ba11 -0.00068 -0.00073 0.01343
Ba12 -0.00399 -0.00386 0.00624
Ba13 -0.00171 0.00107 0.01069
Ba14 -0.00011 0.00016 -0.00239
Ba15 0.00040 -0.00058 -0.00141
Ba16 0.00063 -0.00031 -0.00061
Ba17 -0.00047 -0.00019 0.00582
Ba18 0.00107 -0.00009 -0.00053
Ba19 -0.00066 0.00047 -0.00210
Ba20 0.00036 0.00055 -0.00117

Se1 moved by 0.00356 0.00351 -0.01414
N1 0.00033 -0.00013 -0.00364
N2 -0.00078 -0.00097 -0.00153
N3 0.00148 -0.00049 0.00038
N4 0.00087 0.00001 -0.00180
N5 0.00147 0.00311 -0.00334
N6 0.00009 0.00065 -0.00196
N7 -0.00008 0.00085 -0.00063
N8 0.00353 0.00336 -0.00153
V1 -0.00331 -0.00043 0.00139
V2 -0.00360 0.00004 0.00095
V3 0.00102 -0.00115 0.00044
V4 -0.00083 -0.00313 0.00069
Se1 -0.01485 -0.01405 0.04888
Se2 -0.00244 0.00204 -0.00119
Se3 0.00153 0.00145 -0.00317
Se4 -0.00026 -0.00002 -0.00232
Se5 0.00230 -0.00096 0.00337
Se6 -0.00169 -0.00163 0.00130
Se7 0.00091 -0.00174 -0.00176
Se8 0.00016 0.00003 -0.00205
Se9 0.00257 0.00268 0.00196
Se10 0.00203 -0.00217 -0.00096
Se11 -0.00136 -0.00143 -0.00018
Se12 0.00020 0.00015 -0.00597
Se13 -0.00086 0.00245 0.00315
Se14 0.00204 0.00193 -0.00140
Se15 -0.00186 0.00105 -0.00044
Se16 0.00003 0.00003 -0.00223
Ba1 -0.00028 -0.00035 -0.00129
Ba2 0.00457 0.00471 -0.00659
Ba3 -0.00040 -0.00119 -0.00099
Ba4 -0.00072 -0.00146 0.00244
Ba5 0.00014 -0.00019 0.00340
Ba6 0.00032 -0.00060 -0.00056
Ba7 0.00054 0.00024 -0.00508
Ba8 0.00083 -0.00078 -0.00031
Ba9 0.00009 -0.00011 0.00242
Ba10 0.00048 0.00004 0.00310
Ba11 0.00042 0.00074 -0.01455
Ba12 0.00434 0.00403 -0.00329
Ba13 0.00180 0.00019 -0.01279
Ba14 -0.00018 0.00080 0.00331
Ba15 -0.00019 0.00044 0.00377
Ba16 -0.00052 0.00042 -0.00056
Ba17 0.00072 0.00030 -0.00301
Ba18 0.00059 0.00079 -0.00153
Ba19 -0.00092 0.00073 0.00095
Ba20 -0.00005 -0.00033 0.00458

Se2 moved by 0.01500 0.00001 -0.00002
N1 0.00012 -0.00077 -0.00060
N2 -0.00036 0.00000 -0.00025
N3 0.00171 -0.00063 0.00133
N4 0.00036 0.00059 0.00109
N5 0.00119 0.00098 -0.00045
N6 0.00082 -0.00010 0.00103
N7 0.00094 0.00095 0.00055
N8 0.00387 0.00414 -0.00041
V1 -0.00271 0.00038 -0.00045
V2 -0.00220 -0.00071 -0.00098
V3 0.00009 -0.00024 -0.00131
V4 -0.00147 -0.00401 0.00021
Se1 0.00028 -0.00112 0.00251
Se2 -0.06170 0.00027 -0.00045
Se3 -0.00065 -0.00023 -0.00109
Se4 0.00021 -0.00106 0.00183
Se5 0.00054 0.00102 -0.00224
Se6 -0.00346 -0.00007 0.00122
Se7 -0.00028 -0.00016 -0.00089
Se8 0.00035 0.00094 -0.00241
Se9 0.00019 -0.00080 -0.00179
Se10 0.00998 0.00000 -0.00021
Se11 0.00027 0.00005 -0.00103
Se12 0.00059 -0.00081 -0.00270
Se13 0.00039 0.00129 0.00220
Se14 0.00943 -0.00003 0.00011
Se15 -0.00017 -0.00010 0.00018
Se16 0.00027 0.00083 0.00138
Ba1 0.00966 -0.00799 -0.00135
Ba2 -0.00343 -0.00018 -0.00036
Ba3 -0.00023 -0.00099 0.00000
Ba4 -0.00072 -0.00132 0.00098
Ba5 0.00372 -0.00002 0.00097
Ba6 0.00932 0.00763 -0.00053
Ba7 -0.00208 0.00005 -0.00018
Ba8 0.00062 0.00002 -0.00078
Ba9 0.00022 0.00001 0.00054
Ba10 0.00183 -0.00034 0.00136
Ba11 0.00964 -0.00792 -0.00095
Ba12 0.00185 0.00003 0.00147
Ba13 0.00000 0.00062 -0.00114
Ba14 -0.00024 0.00037 0.00003
Ba15 -0.00150 -0.00008 0.00113
Ba16 0.00993 0.00823 -0.00043
Ba17 0.00477 0.00003 0.00145
Ba18 0.00072 0.00041 -0.00039
Ba19 -0.00080 0.00064 -0.00009
Ba20 -0.00172 0.00010 0.00174

Se2 moved by -0.01500 -0.00001 0.00002
N1 -0.00094 -0.00085 -0.00026
N2 -0.00045 0.00010 -0.00069
N3 0.00148 -0.00067 0.00112
N4 -0.00040 0.00065 0.00136
N5 0.00098 0.00092 -0.00075
N6 0.00120 -0.00039 0.00118
N7 0.00103 0.00102 0.00062
N8 0.00428 0.00415 -0.00003
V1 -0.00253 0.00047 -0.00055
V2 -0.00175 -0.00070 -0.00123
V3 -0.00034 -0.00020 -0.00151
V4 -0.00177 -0.00412 0.00019
Se1 -0.00047 0.00088 -0.00188
Se2 0.06123 -0.00006 -0.00050
Se3 -0.00011 -0.00024 -0.00106
Se4 -0.00062 0.00103 -0.00242
Se5 -0.00047 -0.00129 0.00246
Se6 0.00316 -0.00009 0.00121
Se7 -0.00013 -0.00020 -0.00087
Se8 -0.00012 -0.00080 0.00158
Se9 -0.00041 0.00109 0.00245
Se10 -0.00957 -0.00006 -0.00026
Se11 -0.00039 0.00004 -0.00104
Se12 -0.00025 0.00108 0.00152
Se13 -0.00021 -0.00096 -0.00219
Se14 -0.00911 0.00004 0.00012
Se15 -0.00078 -0.00008 0.00024
Se16 -0.00031 -0.00078 -0.00260
Ba1 -0.00912 0.00749 -0.00035
Ba2 0.00303 -0.00014 -0.00010
Ba3 -0.00017 -0.00081 -0.00113
Ba4 -0.00073 -0.00122 0.00005
Ba5 -0.00389 0.00015 0.00091
Ba6 -0.00983 -0.00823 -0.00055
Ba7 0.00159 0.00007 -0.00013
Ba8 0.00055 -0.00014 0.00038
Ba9 -0.00011 0.00000 0.00133
Ba10 -0.00158 -0.00034 0.00137
Ba11 -0.01039 0.00846 -0.00130
Ba12 -0.00157 0.00007 0.00144
Ba13 0.00013 0.00069 0.00004
Ba14 -0.00005 0.00057 0.00087
Ba15 0.00171 -0.00006 0.00120
Ba16 -0.00938 -0.00756 -0.00075
Ba17 -0.00445 0.00002 0.00140
Ba18 0.00095 0.00028 -0.00163
Ba19 -0.00077 0.00055 -0.00105
Ba20 0.00203 0.00011 0.00164

Se2 moved by -0.00001 0.01500 0.00000
N1 -0.00032 -0.00025 -0.00067
N2 -0.00026 0.00018 -0.00048
N3 0.00150 -0.00059 0.00144
N4 0.00000 0.00025 0.00114
N5 0.00118 0.00077 -0.00068
N6 0.00112 -0.00049 0.00096
N7 0.00099 0.00095 0.00042
N8 0.00411 0.00441 -0.00002
V1 -0.00268 0.00024 -0.00040
V2 -0.00203 -0.00058 -0.00104
V3 -0.00013 -0.00005 -0.00146
V4 -0.00178 -0.00423 0.00017
Se1 -0.00095 0.00034 -0.00182
Se2 0.00000 -0.06129 -0.00057
Se3 -0.00040 -0.00002 -0.00111
Se4 -0.00132 0.00058 -0.00250
Se5 0.00105 0.00033 -0.00213
Se6 -0.00016 0.00873 0.00121
Se7 -0.00018 -0.00024 -0.00084
Se8 0.00095 0.00060 -0.00251
Se9 -0.00091 0.00058 0.00240
Se10 0.00021 0.00991 -0.00038
Se11 -0.00006 -0.00031 -0.00101
Se12 -0.00092 0.00065 0.00164
Se13 0.00104 0.00078 0.00220
Se14 0.00020 -0.00363 0.00007
Se15 -0.00046 0.00026 0.00021
Se16 0.00083 0.00050 0.00148
Ba1 -0.00746 0.00919 -0.00037
Ba2 -0.00021 0.00160 -0.00025
Ba3 -0.00016 -0.00084 -0.00114
Ba4 -0.00073 -0.00121 0.00002
Ba5 -0.00016 0.00409 0.00097
Ba6 0.00765 0.00946 -0.00051
Ba7 -0.00026 -0.00173 -0.00015
Ba8 0.00064 -0.00005 -0.00077
Ba9 0.00009 -0.00003 0.00047
Ba10 0.00013 -0.00311 0.00127
Ba11 -0.00867 0.01017 -0.00126
Ba12 0.00015 -0.00241 0.00156
Ba13 0.00007 0.00065 0.00004
Ba14 -0.00015 0.00052 0.00087
Ba15 0.00009 -0.00168 0.00111
Ba16 0.00821 0.00980 -0.00037
Ba17 0.00015 0.00459 0.00141
Ba18 0.00080 0.00040 -0.00039
Ba19 -0.00076 0.00058 -0.00006
Ba20 0.00015 0.00159 0.00167

Se2 moved by 0.00001 -0.01500 0.00000
N1 -0.00050 -0.00137 -0.00019
N2 -0.00055 -0.00009 -0.00045
N3 0.00169 -0.00072 0.00100
N4 -0.00004 0.00099 0.00131
N5 0.00099 0.00113 -0.00052
N6 0.00089 0.00000 0.00125
N7 0.00099 0.00102 0.00076
N8 0.00404 0.00388 -0.00043
V1 -0.00256 0.00061 -0.00060
V2 -0.00192 -0.00082 -0.00117
V3 -0.00012 -0.00039 -0.00136
V4 -0.00147 -0.00391 0.00023
Se1 0.00075 -0.00059 0.00246
Se2 -0.00044 0.06154 -0.00036
Se3 -0.00036 -0.00044 -0.00105
Se4 0.00093 -0.00059 0.00190
Se5 -0.00096 -0.00062 0.00235
Se6 -0.00014 -0.00889 0.00122
Se7 -0.00023 -0.00012 -0.00092
Se8 -0.00073 -0.00045 0.00169
Se9 0.00070 -0.00027 -0.00174
Se10 0.00020 -0.00998 -0.00010
Se11 -0.00006 0.00041 -0.00105
Se12 0.00124 -0.00039 -0.00282
Se13 -0.00086 -0.00044 -0.00219
Se14 0.00012 0.00364 0.00016
Se15 -0.00049 -0.00044 0.00020
Se16 -0.00085 -0.00045 -0.00269
Ba1 0.00811 -0.00958 -0.00133
Ba2 -0.00019 -0.00192 -0.00024
Ba3 -0.00024 -0.00097 0.00001
Ba4 -0.00073 -0.00133 0.00102
Ba5 0.00000 -0.00395 0.00090
Ba6 -0.00828 -0.00996 -0.00057
Ba7 -0.00023 0.00184 -0.00015
Ba8 0.00053 -0.00006 0.00037
Ba9 0.00003 0.00005 0.00140
Ba10 0.00011 0.00243 0.00143
Ba11 0.00781 -0.00974 -0.00098
Ba12 0.00014 0.00251 0.00137
Ba13 0.00006 0.00066 -0.00114
Ba14 -0.00014 0.00043 0.00003
Ba15 0.00012 0.00154 0.00122
Ba16 -0.00756 -0.00926 -0.00080
Ba17 0.00016 -0.00454 0.00143
Ba18 0.00087 0.00030 -0.00163
Ba19 -0.00081 0.00061 -0.00109
Ba20 0.00015 -0.00138 0.00173

Se2 moved by -0.00356 -0.00351 0.01414
N1 -0.00108 -0.00171 0.00242
N2 -0.00012 0.00010 0.00051
N3 0.00173 -0.00049 0.00218
N4 -0.00064 0.00116 0.00301
N5 0.00129 0.00112 0.00043
N6 0.00161 -0.00078 0.00878
N7 0.00069 0.00077 0.00168
N8 0.00411 0.00448 0.00104
V1 -0.00251 0.00068 -0.00249
V2 -0.00158 -0.00134 -0.00249
V3 -0.00176 0.00132 -0.00441
V4 -0.00201 -0.00467 -0.00047
Se1 0.00194 -0.00197 0.00105
Se2 0.01431 0.01438 -0.03645
Se3 -0.00015 -0.00027 0.00040
Se4 0.00194 -0.00177 0.00071
Se5 -0.00237 -0.00255 0.00207
Se6 0.00064 -0.00211 -0.00195
Se7 0.00006 0.00006 0.00347
Se8 -0.00187 -0.00202 0.00161
Se9 -0.00196 0.00228 0.00108
Se10 -0.00216 -0.00228 -0.00136
Se11 -0.00024 0.00020 0.00037
Se12 -0.00153 0.00199 0.00062
Se13 0.00183 0.00194 -0.00024
Se14 -0.00209 0.00084 -0.00284
Se15 -0.00049 0.00005 0.00207
Se16 0.00132 0.00139 -0.00046
Ba1 -0.00083 0.00018 0.00407
Ba2 0.00047 -0.00058 0.00003
Ba3 0.00016 -0.00107 -0.00241
Ba4 -0.00049 -0.00157 -0.00135
Ba5 -0.00008 -0.00163 0.00174
Ba6 -0.00411 -0.00405 0.00423
Ba7 0.00016 0.00050 0.00024
Ba8 0.00046 -0.00026 -0.00202
Ba9 -0.00010 -0.00040 -0.00069
Ba10 -0.00030 0.00032 0.00164
Ba11 -0.00023 -0.00078 0.00369
Ba12 -0.00020 0.00063 0.00155
Ba13 -0.00044 0.00100 -0.00260
Ba14 -0.00042 0.00061 -0.00133
Ba15 0.00051 0.00028 0.00084
Ba16 -0.00408 -0.00404 0.00415
Ba17 -0.00097 -0.00109 0.01265
Ba18 0.00150 0.00050 -0.00341
Ba19 -0.00041 0.00081 -0.00266
Ba20 0.00065 -0.00020 0.00117

Se2 moved by 0.00356 0.00351 -0.01414
N1 0.00025 0.00008 -0.00329
N2 -0.00069 0.00000 -0.00144
N3 0.00145 -0.00082 0.00027
N4 0.00061 0.00008 -0.00058
N5 0.00090 0.00079 -0.00163
N6 0.00039 0.00030 -0.00648
N7 0.00129 0.00119 -0.00051
N8 0.00403 0.00380 -0.00149
V1 -0.00272 0.00018 0.00149
V2 -0.00238 -0.00006 0.00028
V3 0.00150 -0.00174 0.00157
V4 -0.00123 -0.00347 0.00087
Se1 -0.00217 0.00174 -0.00038
Se2 -0.01475 -0.01408 0.03599
Se3 -0.00061 -0.00019 -0.00254
Se4 -0.00231 0.00173 -0.00133
Se5 0.00249 0.00231 -0.00184
Se6 -0.00095 0.00195 0.00438
Se7 -0.00047 -0.00043 -0.00529
Se8 0.00207 0.00214 -0.00245
Se9 0.00178 -0.00201 -0.00038
Se10 0.00257 0.00221 0.00090
Se11 0.00012 -0.00011 -0.00243
Se12 0.00184 -0.00169 -0.00182
Se13 -0.00167 -0.00162 0.00029
Se14 0.00241 -0.00082 0.00306
Se15 -0.00046 -0.00023 -0.00165
Se16 -0.00133 -0.00132 -0.00078
Ba1 0.00088 -0.00008 -0.00575
Ba2 -0.00088 0.00026 -0.00055
Ba3 -0.00056 -0.00072 0.00128
Ba4 -0.00096 -0.00097 0.00239
Ba5 -0.00006 0.00174 0.00068
Ba6 0.00398 0.00393 -0.00537
Ba7 -0.00065 -0.00039 -0.00060
Ba8 0.00071 0.00015 0.00162
Ba9 0.00021 0.00041 0.00256
Ba10 0.00053 -0.00099 0.00113
Ba11 0.00000 0.00070 -0.00593
Ba12 0.00049 -0.00055 0.00133
Ba13 0.00057 0.00030 0.00150
Ba14 0.00013 0.00034 0.00224
Ba15 -0.00030 -0.00041 0.00154
Ba16 0.00422 0.00419 -0.00528
Ba17 0.00126 0.00113 -0.01087
Ba18 0.00016 0.00019 0.00139
Ba19 -0.00116 0.00038 0.00152
Ba20 -0.00033 0.00041 0.00226

Se3 moved by 0.01500 0.00001 -0.00002
N1 -0.00162 -0.00187 0.00134
N2 0.00120 -0.00038 -0.00028
N3 -0.00107 -0.00083 0.00327
N4 -0.00708 0.00248 0.00246
N5 0.00630 0.00158 0.00684
N6 0.00163 -0.00004 0.00046
N7 0.00282 0.00057 -0.00049
N8 0.00585 0.00589 -0.00133
V1 -0.00146 0.00120 -0.00119
V2 0.01943 -0.00364 0.00499
V3 -0.00241 -0.00068 -0.00053
V4 -0.00366 -0.00456 0.00023
Se1 0.00036 0.00071 -0.00136
Se2 -0.00051 0.00010 -0.00027
Se3 -0.06129 0.00570 -0.02265
Se4 -0.00006 0.00000 0.00012
Se5 0.00027 -0.00073 0.00212
Se6 -0.00021 -0.00007 0.00156
Se7 -0.00285 -0.00037 -0.00160
Se8 -0.00003 0.00009 -0.00030
Se9 0.00019 0.00094 0.00201
Se10 0.00044 -0.00002 0.00007
Se11 0.00669 -0.00059 -0.00136
Se12 0.00006 0.00015 -0.00086
Se13 0.00035 -0.00044 -0.00122
Se14 0.00043 -0.00001 0.00038
Se15 0.00666 -0.00003 0.00070
Se16 0.00009 0.00002 -0.00024
Ba1 0.00002 0.00001 -0.00150
Ba2 -0.00136 -0.00018 -0.00055
Ba3 0.00540 0.00337 -0.00026
Ba4 -0.00062 -0.00214 0.00356
Ba5 -0.00015 0.00013 0.00086
Ba6 -0.00004 -0.00004 -0.00043
Ba7 -0.00213 0.00004 -0.00076
Ba8 0.00687 -0.00515 0.00033
Ba9 -0.00079 0.00045 0.00045
Ba10 0.00009 -0.00040 0.00122
Ba11 -0.00015 0.00000 -0.00085
Ba12 0.00317 0.00010 0.00164
Ba13 0.00693 0.00496 0.00044
Ba14 -0.00064 -0.00012 -0.00008
Ba15 0.00013 -0.00019 0.00056
Ba16 0.00001 0.00007 -0.00131
Ba17 0.00147 0.00003 0.00129
Ba18 0.01145 -0.00797 0.00023
Ba19 -0.00014 0.00154 0.00124
Ba20 0.00013 0.00028 0.00092

Se3 moved by -0.01500 -0.00001 0.00002
N1 0.00077 0.00021 -0.00216
N2 -0.00198 0.00048 -0.00069
N3 0.00429 -0.00052 -0.00080
N4 0.00709 -0.00130 -0.00001
N5 -0.00412 0.00031 -0.00819
N6 0.00038 -0.00044 0.00177
N7 -0.00084 0.00139 0.00165
N8 0.00231 0.00240 0.00087
V1 -0.00376 -0.00030 0.00019
V2 -0.02357 0.00234 -0.00749
V3 0.00216 0.00025 -0.00228
V4 0.00040 -0.00357 0.00019
Se1 -0.00055 -0.00094 0.00202
Se2 0.00004 0.00014 -0.00061
Se3 0.06058 -0.00595 0.02099
Se4 -0.00033 -0.00003 -0.00072
Se5 -0.00019 0.00047 -0.00187
Se6 -0.00010 -0.00008 0.00085
Se7 0.00243 0.00002 -0.00020
Se8 0.00025 0.00005 -0.00054
Se9 -0.00040 -0.00065 -0.00132
Se10 -0.00003 -0.00004 -0.00053
Se11 -0.00680 0.00068 -0.00070
Se12 0.00026 0.00013 -0.00034
Se13 -0.00017 0.00076 0.00125
Se14 -0.00010 0.00002 -0.00015
Se15 -0.00754 -0.00015 -0.00028
Se16 -0.00011 0.00005 -0.00098
Ba1 0.00009 0.00003 -0.00019
Ba2 0.00096 -0.00014 0.00004
Ba3 -0.00556 -0.00483 -0.00088
Ba4 -0.00080 -0.00040 -0.00252
Ba5 -0.00001 0.00000 0.00101
Ba6 -0.00004 -0.00002 -0.00066
Ba7 0.00164 0.00007 0.00041
Ba8 -0.00606 0.00546 -0.00073
Ba9 0.00089 -0.00044 0.00143
Ba10 0.00015 -0.00027 0.00152
Ba11 -0.00015 -0.00002 -0.00140
Ba12 -0.00287 -0.00001 0.00120
Ba13 -0.00723 -0.00408 -0.00156
Ba14 0.00033 0.00107 0.00099
Ba15 0.00008 0.00005 0.00178
Ba16 0.00009 0.00004 0.00012
Ba17 -0.00115 0.00002 0.00152
Ba18 -0.00933 0.00813 -0.00222
Ba19 -0.00141 -0.00035 -0.00238
Ba20 0.00017 -0.00007 0.00248

Se3 moved by -0.00001 0.01500 0.00000
N1 0.00042 0.00036 -0.00136
N2 -0.00033 0.00116 -0.00067
N3 -0.00297 0.00304 -0.00830
N4 0.00178 -0.00241 0.00294
N5 0.00327 -0.00092 0.00085
N6 0.00161 -0.00115 0.00202
N7 0.00040 0.00180 0.00188
N8 0.00526 0.00529 -0.00113
V1 -0.00384 -0.00203 -0.00099
V2 -0.00389 0.01196 0.00051
V3 -0.00053 0.00038 -0.00205
V4 -0.00202 -0.00545 -0.00044
Se1 0.00065 0.00010 -0.00120
Se2 -0.00023 0.00033 -0.00043
Se3 0.00538 -0.05506 0.00571
Se4 -0.00018 0.00007 -0.00011
Se5 -0.00034 -0.00011 -0.00142
Se6 -0.00016 -0.00019 0.00142
Se7 0.00022 0.00721 -0.00082
Se8 0.00011 0.00017 -0.00016
Se9 0.00075 0.00052 0.00188
Se10 0.00020 -0.00029 -0.00025
Se11 -0.00005 0.00693 -0.00050
Se12 0.00019 0.00006 -0.00082
Se13 -0.00068 0.00056 0.00149
Se14 0.00017 0.00025 0.00024
Se15 -0.00048 -0.00256 0.00007
Se16 -0.00007 -0.00007 -0.00069
Ba1 0.00004 -0.00003 -0.00130
Ba2 -0.00021 -0.00124 -0.00029
Ba3 0.00574 0.00707 -0.00031
Ba4 -0.00123 -0.00085 0.00200
Ba5 -0.00008 0.00011 0.00067
Ba6 -0.00002 -0.00008 -0.00100
Ba7 -0.00022 0.00120 -0.00011
Ba8 -0.00501 0.00639 -0.00028
Ba9 0.00028 0.00060 0.00119
Ba10 0.00010 -0.00037 0.00137
Ba11 -0.00012 0.00001 -0.00075
Ba12 0.00014 0.00290 0.00122
Ba13 0.00444 0.00653 -0.00012
Ba14 -0.00012 -0.00015 -0.00037
Ba15 0.00012 -0.00015 0.00146
Ba16 0.00003 0.00008 -0.00025
Ba17 0.00014 -0.00194 0.00176
Ba18 -0.00805 0.01040 -0.00188
Ba19 -0.00055 -0.00066 -0.00239
Ba20 0.00014 0.00019 0.00156

Se3 moved by 0.00001 -0.01500 0.00000
N1 -0.00124 -0.00197 0.00047
N2 -0.00048 -0.00106 -0.00029
N3 0.00611 -0.00439 0.01064
N4 -0.00184 0.00368 -0.00047
N5 -0.00101 0.00286 -0.00202
N6 0.00039 0.00067 0.00022
N7 0.00158 0.00017 -0.00073
N8 0.00290 0.00300 0.00066
V1 -0.00141 0.00293 0.00001
V2 -0.00001 -0.01337 -0.00257
V3 0.00027 -0.00083 -0.00076
V4 -0.00123 -0.00268 0.00086
Se1 -0.00085 -0.00032 0.00186
Se2 -0.00024 -0.00009 -0.00045
Se3 -0.00637 0.05450 -0.00792
Se4 -0.00021 -0.00009 -0.00050
Se5 0.00042 -0.00015 0.00166
Se6 -0.00015 0.00003 0.00100
Se7 -0.00064 -0.00764 -0.00097
Se8 0.00011 -0.00003 -0.00068
Se9 -0.00095 -0.00025 -0.00120
Se10 0.00021 0.00022 -0.00022
Se11 -0.00006 -0.00682 -0.00156
Se12 0.00013 0.00022 -0.00037
Se13 0.00086 -0.00024 -0.00147
Se14 0.00016 -0.00024 -0.00001
Se15 -0.00047 0.00237 0.00034
Se16 0.00005 0.00013 -0.00053
Ba1 0.00007 0.00006 -0.00039
Ba2 -0.00019 0.00092 -0.00023
Ba3 -0.00569 -0.00845 -0.00084
Ba4 -0.00020 -0.00166 -0.00097
Ba5 -0.00007 0.00002 0.00119
Ba6 -0.00006 0.00002 -0.00009
Ba7 -0.00027 -0.00108 -0.00022
Ba8 0.00577 -0.00617 -0.00014
Ba9 -0.00018 -0.00057 0.00069
Ba10 0.00014 -0.00030 0.00137
Ba11 -0.00017 -0.00003 -0.00149
Ba12 0.00015 -0.00281 0.00167
Ba13 -0.00468 -0.00551 -0.00097
Ba14 -0.00017 0.00107 0.00129
Ba15 0.00009 0.00002 0.00090
Ba16 0.00008 0.00004 -0.00094
Ba17 0.00017 0.00200 0.00102
Ba18 0.01023 -0.01007 -0.00010
Ba19 -0.00102 0.00184 0.00127
Ba20 0.00017 0.00002 0.00183

Se3 moved by -0.00356 -0.00351 0.01414
N1 -0.00328 -0.00356 0.00521
N2 0.00156 -0.00044 -0.00272
N3 0.00593 -0.00508 0.00740
N4 0.00007 0.00174 0.00765
N5 0.00837 0.00361 -0.00208
N6 -0.00022 0.00012 0.00189
N7 0.00113 0.00104 -0.00135
N8 0.00392 0.00416 -0.00073
V1 -0.00017 0.00419 -0.00171
V2 0.00349 -0.00713 0.03266
V3 -0.00035 -0.00105 -0.00063
V4 -0.00235 -0.00356 0.00135
Se1 -0.00271 -0.00255 0.00206
Se2 -0.00019 0.00005 0.00098
Se3 -0.00740 0.01747 -0.07261
Se4 0.00024 0.00021 0.00162
Se5 0.00223 -0.00207 0.00081
Se6 -0.00014 -0.00008 0.00645
Se7 -0.00024 -0.00130 -0.00498
Se8 -0.00034 0.00029 0.00155
Se9 0.00176 0.00214 0.00040
Se10 0.00017 0.00004 0.00124
Se11 -0.00176 -0.00153 -0.00370
Se12 -0.00024 -0.00009 0.00163
Se13 -0.00181 0.00225 0.00069
Se14 0.00014 -0.00007 0.00197
Se15 -0.00202 0.00007 -0.00372
Se16 0.00034 -0.00018 0.00120
Ba1 -0.00035 -0.00035 -0.00270
Ba2 0.00004 0.00023 0.00054
Ba3 -0.00471 -0.00607 0.00391
Ba4 0.00164 0.00109 -0.00296
Ba5 0.00004 -0.00002 -0.00089
Ba6 0.00035 -0.00038 -0.00257
Ba7 0.00014 -0.00034 0.00031
Ba8 0.00085 -0.00157 0.00545
Ba9 -0.00056 0.00063 0.00046
Ba10 0.00020 -0.00035 -0.00039
Ba11 0.00025 0.00037 -0.00343
Ba12 -0.00085 -0.00018 0.01715
Ba13 -0.00141 -0.00176 0.00529
Ba14 -0.00120 -0.00108 -0.00015
Ba15 -0.00001 -0.00028 -0.00157
Ba16 -0.00033 0.00041 -0.00266
Ba17 -0.00014 0.00070 0.00179
Ba18 -0.00096 0.00109 0.00310
Ba19 0.00120 -0.00117 -0.00170
Ba20 -0.00016 0.00028 -0.00165

Se3 moved by 0.00356 0.00351 -0.01414
N1 0.00241 0.00188 -0.00600
N2 -0.00234 0.00052 0.00179
N3 -0.00283 0.00379 -0.00503
N4 -0.00011 -0.00059 -0.00532
N5 -0.00631 -0.00179 0.00104
N6 0.00225 -0.00062 0.00038
N7 0.00084 0.00091 0.00253
N8 0.00424 0.00415 0.00030
V1 -0.00503 -0.00326 0.00068
V2 -0.00833 0.00598 -0.03703
V3 0.00011 0.00063 -0.00222
V4 -0.00092 -0.00459 -0.00095
Se1 0.00247 0.00229 -0.00140
Se2 -0.00029 0.00019 -0.00186
Se3 0.00772 -0.01823 0.07131
Se4 -0.00063 -0.00024 -0.00222
Se5 -0.00211 0.00178 -0.00059
Se6 -0.00016 -0.00008 -0.00396
Se7 -0.00018 0.00094 0.00318
Se8 0.00056 -0.00015 -0.00238
Se9 -0.00195 -0.00184 0.00025
Se10 0.00024 -0.00010 -0.00171
Se11 0.00163 0.00164 0.00161
Se12 0.00056 0.00037 -0.00282
Se13 0.00196 -0.00190 -0.00069
Se14 0.00019 0.00008 -0.00174
Se15 0.00105 -0.00025 0.00414
Se16 -0.00036 0.00025 -0.00241
Ba1 0.00045 0.00038 0.00101
Ba2 -0.00044 -0.00055 -0.00102
Ba3 0.00441 0.00437 -0.00498
Ba4 -0.00311 -0.00366 0.00400
Ba5 -0.00020 0.00014 0.00274
Ba6 -0.00043 0.00032 0.00148
Ba7 -0.00062 0.00045 -0.00062
Ba8 0.00034 0.00143 -0.00583
Ba9 0.00068 -0.00065 0.00140
Ba10 0.00005 -0.00033 0.00312
Ba11 -0.00054 -0.00039 0.00117
Ba12 0.00114 0.00034 -0.01305
Ba13 0.00149 0.00302 -0.00640
Ba14 0.00091 0.00206 0.00105
Ba15 0.00022 0.00014 0.00390
Ba16 0.00043 -0.00029 0.00146
Ba17 0.00045 -0.00063 0.00104
Ba18 0.00257 -0.00035 -0.00510
Ba19 -0.00278 0.00241 0.00056
Ba20 0.00047 -0.00007 0.00507

Se4 moved by 0.01500 0.00001 -0.00002
N1 0.00016 -0.00176 0.00324
N2 -0.00166 -0.00072 0.00012
N3 0.00171 -0.00071 0.00116
N4 0.00042 0.00101 0.00407
N5 -0.00025 0.00146 -0.00021
N6 0.00090 -0.00034 -0.00279
N7 0.00065 0.00117 0.00030
N8 0.00386 0.00382 -0.00083
V1 -0.00207 0.00146 -0.00185
V2 -0.00094 -0.00123 -0.00209
V3 0.00103 -0.00103 -0.00009
V4 -0.00039 -0.00375 0.00018
Se1 0.00029 -0.00012 0.00048
Se2 0.00019 -0.00100 0.00163
Se3 -0.00025 -0.00022 -0.00058
Se4 -0.05467 0.00002 -0.00878
Se5 -0.00029 -0.00013 0.00024
Se6 0.00012 0.00075 0.00388
Se7 -0.00014 -0.00012 -0.00054
Se8 0.00928 -0.00035 -0.00034
Se9 -0.00009 0.00016 0.00027
Se10 0.00083 -0.00107 -0.00209
Se11 -0.00006 0.00010 -0.00117
Se12 0.00918 0.00058 -0.00134
Se13 0.00037 0.00016 0.00020
Se14 0.00095 0.00130 -0.00207
Se15 -0.00058 -0.00020 0.00009
Se16 -0.00322 0.00044 -0.00079
Ba1 0.00294 0.00016 -0.00117
Ba2 -0.00023 -0.00016 0.00025
Ba3 -0.00039 -0.00091 -0.00057
Ba4 -0.00181 -0.00119 0.00071
Ba5 0.01008 -0.00760 0.00034
Ba6 -0.00254 0.00011 -0.00098
Ba7 -0.00026 0.00007 0.00025
Ba8 0.00079 -0.00015 -0.00050
Ba9 0.00083 -0.00013 0.00160
Ba10 0.01131 0.00896 0.00103
Ba11 -0.00191 -0.00013 -0.00128
Ba12 0.00015 0.00006 0.00061
Ba13 0.00028 0.00073 -0.00106
Ba14 0.00182 0.00072 0.00730
Ba15 0.00762 -0.00673 0.00176
Ba16 0.00172 -0.00010 -0.00069
Ba17 0.00015 0.00000 0.00073
Ba18 0.00060 0.00040 -0.00096
Ba19 -0.00297 0.00058 -0.00023
Ba20 0.00665 0.00557 0.00240

Se4 moved by -0.01500 -0.00001 0.00002
N1 -0.00101 0.00014 -0.00407
N2 0.00087 0.00085 -0.00107
N3 0.00148 -0.00060 0.00129
N4 -0.00048 0.00022 -0.00160
N5 0.00243 0.00041 -0.00100
N6 0.00113 -0.00015 0.00506
N7 0.00133 0.00079 0.00088
N8 0.00430 0.00448 0.00039
V1 -0.00315 -0.00061 0.00085
V2 -0.00300 -0.00017 -0.00013
V3 -0.00131 0.00061 -0.00275
V4 -0.00288 -0.00439 0.00022
Se1 -0.00050 -0.00012 0.00016
Se2 -0.00064 0.00124 -0.00252
Se3 -0.00051 -0.00025 -0.00157
Se4 0.05456 0.00006 0.00798
Se5 0.00038 -0.00014 -0.00001
Se6 -0.00041 -0.00090 -0.00146
Se7 -0.00027 -0.00024 -0.00124
Se8 -0.00907 0.00049 -0.00049
Se9 -0.00011 0.00013 0.00044
Se10 -0.00043 0.00100 0.00160
Se11 -0.00007 0.00000 -0.00090
Se12 -0.00886 -0.00031 0.00015
Se13 -0.00020 0.00017 -0.00019
Se14 -0.00064 -0.00128 0.00227
Se15 -0.00037 0.00001 0.00034
Se16 0.00320 -0.00038 -0.00043
Ba1 -0.00284 -0.00013 -0.00039
Ba2 -0.00016 -0.00016 -0.00074
Ba3 -0.00001 -0.00089 -0.00056
Ba4 0.00035 -0.00135 0.00030
Ba5 -0.01066 0.00826 0.00159
Ba6 0.00246 -0.00017 -0.00008
Ba7 -0.00022 0.00004 -0.00058
Ba8 0.00038 0.00003 0.00010
Ba9 -0.00072 0.00014 0.00026
Ba10 -0.01154 -0.01024 0.00171
Ba11 0.00161 0.00011 -0.00094
Ba12 0.00013 0.00003 0.00229
Ba13 -0.00015 0.00058 -0.00003
Ba14 -0.00220 0.00023 -0.00655
Ba15 -0.00704 0.00615 0.00065
Ba16 -0.00162 0.00021 -0.00049
Ba17 0.00016 0.00006 0.00208
Ba18 0.00107 0.00029 -0.00107
Ba19 0.00140 0.00062 -0.00094
Ba20 -0.00599 -0.00495 0.00107

Se4 moved by -0.00001 0.01500 0.00000
N1 -0.00026 -0.00089 -0.00431
N2 -0.00056 -0.00111 -0.00061
N3 0.00163 0.00005 0.00124
N4 -0.00011 0.00089 0.00432
N5 0.00124 0.00011 -0.00042
N6 0.00090 -0.00019 0.00478
N7 0.00079 0.00070 0.00065
N8 0.00379 0.00395 -0.00079
V1 -0.00348 -0.00077 0.00094
V2 -0.00099 -0.00160 -0.00221
V3 -0.00096 0.00065 -0.00291
V4 -0.00128 -0.00399 0.00027
Se1 -0.00009 0.00030 0.00043
Se2 -0.00128 0.00070 -0.00242
Se3 -0.00036 -0.00015 -0.00081
Se4 0.00000 -0.05296 -0.00283
Se5 0.00002 0.00018 0.00026
Se6 0.00070 0.00032 0.00388
Se7 -0.00024 -0.00028 -0.00106
Se8 0.00054 -0.00333 -0.00061
Se9 -0.00011 0.00015 0.00038
Se10 -0.00096 0.00045 0.00174
Se11 -0.00005 0.00003 -0.00111
Se12 0.00070 0.00927 -0.00138
Se13 0.00011 -0.00019 0.00011
Se14 0.00145 0.00069 -0.00207
Se15 -0.00045 0.00007 0.00053
Se16 -0.00042 0.00943 -0.00072
Ba1 0.00019 0.00294 -0.00089
Ba2 -0.00018 -0.00016 0.00024
Ba3 -0.00011 -0.00096 -0.00055
Ba4 -0.00054 -0.00211 0.00040
Ba5 -0.00866 0.01003 0.00179
Ba6 -0.00019 0.00166 -0.00061
Ba7 -0.00026 0.00004 -0.00082
Ba8 0.00047 -0.00013 -0.00018
Ba9 -0.00015 -0.00189 0.00126
Ba10 0.00954 0.01104 0.00113
Ba11 -0.00027 -0.00181 -0.00121
Ba12 0.00015 0.00002 0.00068
Ba13 -0.00004 0.00078 -0.00075
Ba14 -0.00018 0.00344 0.00110
Ba15 -0.00561 0.00828 0.00132
Ba16 0.00019 -0.00250 -0.00074
Ba17 0.00015 0.00002 0.00188
Ba18 0.00096 0.00039 -0.00124
Ba19 -0.00066 0.00133 -0.00035
Ba20 0.00511 0.00707 0.00215

Se4 moved by 0.00001 -0.01500 0.00000
N1 -0.00058 -0.00071 0.00346
N2 -0.00024 0.00123 -0.00033
N3 0.00156 -0.00135 0.00121
N4 0.00005 0.00033 -0.00185
N5 0.00095 0.00176 -0.00078
N6 0.00113 -0.00031 -0.00249
N7 0.00120 0.00126 0.00052
N8 0.00436 0.00435 0.00036
V1 -0.00175 0.00162 -0.00193
V2 -0.00295 0.00020 -0.00001
V3 0.00069 -0.00107 0.00006
V4 -0.00198 -0.00416 0.00013
Se1 -0.00012 -0.00054 0.00021
Se2 0.00081 -0.00047 0.00153
Se3 -0.00039 -0.00031 -0.00134
Se4 -0.00004 0.05304 0.00210
Se5 0.00007 -0.00045 -0.00003
Se6 -0.00100 -0.00046 -0.00146
Se7 -0.00017 -0.00008 -0.00073
Se8 -0.00031 0.00347 -0.00023
Se9 -0.00009 0.00014 0.00033
Se10 0.00136 -0.00050 -0.00223
Se11 -0.00008 0.00007 -0.00096
Se12 -0.00038 -0.00899 0.00019
Se13 0.00006 0.00052 -0.00009
Se14 -0.00112 -0.00069 0.00227
Se15 -0.00050 -0.00025 -0.00011
Se16 0.00040 -0.00937 -0.00050
Ba1 -0.00009 -0.00291 -0.00066
Ba2 -0.00021 -0.00016 -0.00073
Ba3 -0.00029 -0.00084 -0.00059
Ba4 -0.00092 -0.00043 0.00061
Ba5 0.00797 -0.00947 0.00013
Ba6 0.00011 -0.00172 -0.00047
Ba7 -0.00022 0.00006 0.00049
Ba8 0.00069 0.00001 -0.00022
Ba9 0.00027 0.00190 0.00057
Ba10 -0.00992 -0.01221 0.00161
Ba11 -0.00003 0.00179 -0.00101
Ba12 0.00013 0.00008 0.00222
Ba13 0.00017 0.00053 -0.00034
Ba14 -0.00014 -0.00249 -0.00041
Ba15 0.00625 -0.00877 0.00108
Ba16 -0.00009 0.00262 -0.00042
Ba17 0.00017 0.00004 0.00093
Ba18 0.00071 0.00030 -0.00079
Ba19 -0.00091 -0.00013 -0.00080
Ba20 -0.00440 -0.00652 0.00132

Se4 moved by -0.00356 -0.00351 0.01414
N1 0.00188 -0.00387 -0.00049
N2 -0.00201 -0.00321 0.00239
N3 0.00194 -0.00037 0.00173
N4 0.00197 0.00249 -0.00062
N5 0.00026 0.00511 0.00171
N6 0.00010 0.00067 0.00038
N7 -0.00045 0.00166 0.00246
N8 0.00299 0.00307 0.00024
V1 -0.00306 0.00164 -0.00231
V2 -0.00346 -0.00144 -0.00190
V3 0.00088 -0.00114 -0.00205
V4 0.00054 -0.00372 -0.00088
Se1 -0.00015 -0.00023 0.00228
Se2 0.00190 -0.00182 0.00055
Se3 -0.00001 -0.00007 0.00081
Se4 0.00459 0.01006 -0.08032
Se5 0.00011 -0.00021 0.00170
Se6 0.00151 0.00158 0.00033
Se7 0.00017 -0.00017 0.00091
Se8 -0.00218 0.00079 -0.00350
Se9 0.00009 0.00016 0.00587
Se10 -0.00185 0.00220 0.00085
Se11 -0.00030 -0.00001 0.00123
Se12 -0.00150 -0.00126 -0.00161
Se13 0.00003 0.00027 0.00154
Se14 -0.00258 -0.00271 0.00211
Se15 -0.00057 0.00016 0.00221
Se16 0.00083 -0.00212 -0.00376
Ba1 -0.00143 -0.00112 0.02152
Ba2 0.00025 0.00026 -0.00297
Ba3 -0.00002 -0.00062 -0.00258
Ba4 -0.00073 -0.00118 0.00096
Ba5 -0.00213 0.00122 0.00565
Ba6 0.00056 -0.00052 -0.00021
Ba7 0.00013 -0.00031 -0.00242
Ba8 0.00070 0.00001 -0.00223
Ba9 0.00022 0.00066 0.00107
Ba10 -0.00564 -0.00610 0.00528
Ba11 0.00038 0.00051 -0.00058
Ba12 -0.00021 -0.00038 -0.00035
Ba13 -0.00002 0.00063 -0.00381
Ba14 0.00631 0.00022 0.04039
Ba15 0.00108 -0.00173 0.00590
Ba16 -0.00044 0.00072 -0.00027
Ba17 -0.00024 0.00047 -0.00072
Ba18 0.00117 0.00031 -0.00268
Ba19 -0.00059 0.00054 -0.00057
Ba20 -0.00084 -0.00114 0.00664

Se4 moved by 0.00356 0.00351 -0.01414
N1 -0.00268 0.00224 -0.00045
N2 0.00118 0.00327 -0.00332
N3 0.00125 -0.00093 0.00071
N4 -0.00198 -0.00124 0.00300
N5 0.00191 -0.00315 -0.00291
N6 0.00190 -0.00113 0.00181
N7 0.00241 0.00032 -0.00128
N8 0.00515 0.00521 -0.00070
V1 -0.00220 -0.00078 0.00133
V2 -0.00052 0.00004 -0.00030
V3 -0.00111 0.00068 -0.00076
V4 -0.00376 -0.00440 0.00127
Se1 -0.00005 -0.00001 -0.00163
Se2 -0.00240 0.00207 -0.00141
Se3 -0.00074 -0.00039 -0.00296
Se4 -0.00536 -0.01012 0.07967
Se5 -0.00002 -0.00006 -0.00146
Se6 -0.00182 -0.00175 0.00213
Se7 -0.00058 -0.00020 -0.00269
Se8 0.00240 -0.00065 0.00266
Se9 -0.00029 0.00013 -0.00525
Se10 0.00227 -0.00228 -0.00130
Se11 0.00018 0.00011 -0.00330
Se12 0.00182 0.00154 0.00043
Se13 0.00014 0.00006 -0.00152
Se14 0.00294 0.00275 -0.00188
Se15 -0.00038 -0.00035 -0.00179
Se16 -0.00085 0.00218 0.00253
Ba1 0.00151 0.00111 -0.02472
Ba2 -0.00066 -0.00059 0.00248
Ba3 -0.00038 -0.00118 0.00147
Ba4 -0.00072 -0.00135 0.00010
Ba5 0.00203 -0.00114 -0.00382
Ba6 -0.00065 0.00046 -0.00091
Ba7 -0.00062 0.00043 0.00210
Ba8 0.00046 -0.00012 0.00183
Ba9 -0.00011 -0.00064 0.00083
Ba10 0.00583 0.00537 -0.00263
Ba11 -0.00068 -0.00053 -0.00169
Ba12 0.00051 0.00049 0.00325
Ba13 0.00016 0.00067 0.00269
Ba14 -0.00616 0.00082 -0.03766
Ba15 -0.00090 0.00164 -0.00356
Ba16 0.00055 -0.00062 -0.00095
Ba17 0.00056 -0.00042 0.00353
Ba18 0.00050 0.00039 0.00066
Ba19 -0.00098 0.00066 -0.00054
Ba20 0.00115 0.00134 -0.00321

Se5 moved by 0.01500 0.00001 -0.00002
N1 -0.00049 -0.00101 0.00006
N2 0.00039 0.00003 -0.00079
N3 0.00187 -0.00058 0.00159
N4 -0.00002 0.00058 0.00143
N5 0.00181 0.00098 -0.00073
N6 0.00099 -0.00019 0.00069
N7 0.00078 0.00100 0.00049
N8 0.00382 0.00420 -0.00057
V1 -0.00293 0.00057 -0.00105
V2 -0.00261 -0.00116 -0.00166
V3 -0.00032 0.00005 -0.00073
V4 -0.00191 -0.00426 0.00093
Se1 0.00900 -0.00028 0.00019
Se2 0.00028 0.00113 -0.00263
Se3 -0.00014 -0.00061 0.00118
Se4 -0.00053 -0.00004 -0.00033
Se5 -0.05810 0.00042 -0.00032
Se6 0.00029 -0.00096 -0.00091
Se7 -0.00006 0.00025 0.00095
Se8 0.00049 0.00005 -0.00047
Se9 -0.00343 0.00031 0.00022
Se10 0.00069 0.00106 0.00187
Se11 0.00027 -0.00118 -0.00342
Se12 0.00044 0.00016 -0.00063
Se13 0.00939 0.00032 -0.00061
Se14 0.00048 -0.00068 0.00193
Se15 -0.00046 0.00040 -0.00174
Se16 0.00001 0.00003 -0.00060
Ba1 0.00170 -0.00005 -0.00083
Ba2 0.00905 -0.00775 0.00090
Ba3 0.00105 -0.00088 -0.00068
Ba4 -0.00045 -0.00121 0.00052
Ba5 -0.00012 0.00010 0.00158
Ba6 -0.00179 -0.00010 -0.00046
Ba7 0.00879 0.00777 -0.00016
Ba8 -0.00066 0.00005 -0.00020
Ba9 -0.00015 0.00004 0.00117
Ba10 0.00011 -0.00037 0.00195
Ba11 -0.00272 0.00003 -0.00122
Ba12 0.00950 -0.00752 0.00190
Ba13 -0.00168 0.00059 -0.00042
Ba14 -0.00034 0.00045 0.00045
Ba15 0.00005 -0.00012 0.00055
Ba16 0.00356 0.00024 -0.00057
Ba17 0.00933 0.00723 0.00173
Ba18 0.00529 0.00006 -0.00142
Ba19 -0.00045 0.00066 -0.00045
Ba20 0.00010 0.00013 0.00118

Se5 moved by -0.01500 -0.00001 0.00002
N1 -0.00033 -0.00061 -0.00092
N2 -0.00120 0.00007 -0.00015
N3 0.00131 -0.00072 0.00086
N4 -0.00002 0.00065 0.00101
N5 0.00036 0.00093 -0.00048
N6 0.00104 -0.00029 0.00157
N7 0.00117 0.00098 0.00070
N8 0.00433 0.00409 0.00012
V1 -0.00231 0.00028 0.00005
V2 -0.00134 -0.00024 -0.00055
V3 0.00006 -0.00047 -0.00210
V4 -0.00134 -0.00388 -0.00052
Se1 -0.00920 0.00005 0.00046
Se2 -0.00073 -0.00088 0.00177
Se3 -0.00060 0.00014 -0.00335
Se4 0.00014 0.00001 -0.00028
Se5 0.05825 -0.00069 0.00056
Se6 -0.00058 0.00080 0.00336
Se7 -0.00034 -0.00061 -0.00274
Se8 -0.00027 0.00009 -0.00036
Se9 0.00323 -0.00002 0.00046
Se10 -0.00030 -0.00113 -0.00232
Se11 -0.00042 0.00128 0.00134
Se12 -0.00012 0.00011 -0.00056
Se13 -0.00923 0.00001 0.00063
Se14 -0.00018 0.00070 -0.00169
Se15 -0.00050 -0.00059 0.00215
Se16 -0.00003 0.00003 -0.00065
Ba1 -0.00159 0.00009 -0.00087
Ba2 -0.00905 0.00692 -0.00135
Ba3 -0.00145 -0.00093 -0.00045
Ba4 -0.00101 -0.00132 0.00052
Ba5 -0.00004 0.00003 0.00027
Ba6 0.00171 0.00005 -0.00065
Ba7 -0.00888 -0.00714 -0.00017
Ba8 0.00183 -0.00016 -0.00018
Ba9 0.00027 -0.00003 0.00070
Ba10 0.00013 -0.00030 0.00079
Ba11 0.00242 -0.00005 -0.00106
Ba12 -0.00963 0.00815 0.00098
Ba13 0.00181 0.00072 -0.00065
Ba14 0.00005 0.00050 0.00045
Ba15 0.00016 -0.00002 0.00180
Ba16 -0.00346 -0.00013 -0.00069
Ba17 -0.00945 -0.00770 0.00105
Ba18 -0.00360 0.00064 -0.00050
Ba19 -0.00113 0.00053 -0.00070
Ba20 0.00021 0.00007 0.00223

Se5 moved by -0.00001 0.01500 0.00000
N1 -0.00023 -0.00072 -0.00034
N2 -0.00048 0.00015 0.00004
N3 0.00164 -0.00048 0.00112
N4 0.00011 0.00050 0.00083
N5 0.00103 0.00071 -0.00107
N6 0.00135 -0.00040 0.00121
N7 0.00098 0.00123 0.00056
N8 0.00437 0.00458 0.00006
V1 -0.00276 0.00007 -0.00085
V2 -0.00203 -0.00052 -0.00040
V3 -0.00022 0.00026 -0.00093
V4 -0.00210 -0.00429 -0.00047
Se1 0.00005 -0.00347 0.00041
Se2 0.00092 0.00061 -0.00260
Se3 -0.00098 -0.00022 -0.00327
Se4 -0.00019 0.00030 -0.00030
Se5 0.00066 -0.05895 0.00057
Se6 -0.00107 0.00033 0.00336
Se7 0.00007 0.00002 0.00084
Se8 0.00012 0.00048 -0.00040
Se9 -0.00028 0.00892 0.00038
Se10 0.00121 0.00044 0.00192
Se11 -0.00118 0.00069 0.00159
Se12 0.00016 -0.00020 -0.00059
Se13 0.00025 0.00962 0.00042
Se14 -0.00054 0.00031 -0.00173
Se15 -0.00008 0.00025 -0.00211
Se16 -0.00002 0.00003 -0.00071
Ba1 0.00010 -0.00263 -0.00075
Ba2 -0.00726 0.00885 -0.00134
Ba3 -0.00021 -0.00262 -0.00058
Ba4 -0.00081 -0.00149 0.00057
Ba5 -0.00010 0.00005 0.00148
Ba6 -0.00012 -0.00181 -0.00059
Ba7 0.00740 0.00961 -0.00025
Ba8 0.00065 -0.00125 -0.00011
Ba9 0.00005 -0.00024 0.00104
Ba10 0.00009 -0.00033 0.00079
Ba11 -0.00022 0.00167 -0.00114
Ba12 -0.00818 0.00976 0.00103
Ba13 0.00011 0.00176 -0.00060
Ba14 -0.00014 0.00068 0.00036
Ba15 0.00009 -0.00010 0.00057
Ba16 0.00024 0.00362 -0.00076
Ba17 0.00756 0.00887 0.00163
Ba18 0.00076 0.00449 -0.00069
Ba19 -0.00076 0.00076 -0.00063
Ba20 0.00019 0.00005 0.00228

Se5 moved by 0.00001 -0.01500 0.00000
N1 -0.00059 -0.00091 -0.00052
N2 -0.00034 -0.00005 -0.00098
N3 0.00154 -0.00082 0.00132
N4 -0.00015 0.00074 0.00161
N5 0.00114 0.00119 -0.00013
N6 0.00067 -0.00009 0.00104
N7 0.00097 0.00074 0.00063
N8 0.00378 0.00371 -0.00051
V1 -0.00247 0.00078 -0.00015
V2 -0.00192 -0.00089 -0.00181
V3 -0.00004 -0.00068 -0.00189
V4 -0.00114 -0.00386 0.00088
Se1 -0.00026 0.00323 0.00024
Se2 -0.00139 -0.00035 0.00173
Se3 0.00023 -0.00026 0.00111
Se4 -0.00020 -0.00033 -0.00030
Se5 -0.00056 0.05864 -0.00033
Se6 0.00077 -0.00051 -0.00092
Se7 -0.00047 -0.00037 -0.00263
Se8 0.00010 -0.00034 -0.00043
Se9 0.00008 -0.00864 0.00029
Se10 -0.00081 -0.00052 -0.00238
Se11 0.00106 -0.00057 -0.00368
Se12 0.00017 0.00048 -0.00060
Se13 -0.00008 -0.00929 -0.00040
Se14 0.00086 -0.00029 0.00197
Se15 -0.00087 -0.00045 0.00251
Se16 0.00000 0.00003 -0.00055
Ba1 0.00001 0.00266 -0.00097
Ba2 0.00738 -0.00958 0.00089
Ba3 -0.00019 0.00082 -0.00052
Ba4 -0.00065 -0.00104 0.00047
Ba5 -0.00005 0.00008 0.00038
Ba6 0.00004 0.00176 -0.00052
Ba7 -0.00736 -0.00905 -0.00009
Ba8 0.00052 0.00114 -0.00027
Ba9 0.00006 0.00026 0.00083
Ba10 0.00015 -0.00034 0.00195
Ba11 -0.00008 -0.00169 -0.00111
Ba12 0.00793 -0.00924 0.00185
Ba13 0.00002 -0.00045 -0.00049
Ba14 -0.00015 0.00027 0.00055
Ba15 0.00012 -0.00004 0.00178
Ba16 -0.00013 -0.00351 -0.00050
Ba17 -0.00776 -0.00922 0.00115
Ba18 0.00093 -0.00380 -0.00123
Ba19 -0.00082 0.00043 -0.00053
Ba20 0.00012 0.00016 0.00112

Se5 moved by -0.00356 -0.00351 0.01414
N1 -0.00087 -0.00134 0.00248
N2 -0.00075 0.00027 0.00052
N3 0.00174 -0.00071 0.00215
N4 -0.00050 0.00111 0.00387
N5 -0.00008 0.00090 0.00036
N6 0.00217 -0.00181 0.00527
N7 -0.00188 0.00200 0.00339
N8 0.00449 0.00476 0.00106
V1 -0.00184 0.00116 -0.00231
V2 -0.00078 -0.00155 -0.00304
V3 -0.00123 0.00133 -0.00399
V4 -0.00188 -0.00557 -0.00049
Se1 -0.00221 0.00083 -0.00286
Se2 -0.00285 -0.00235 0.00146
Se3 0.00158 -0.00159 -0.00027
Se4 0.00000 0.00005 0.00134
Se5 0.01321 0.01392 -0.05791
Se6 -0.00196 0.00196 0.00218
Se7 0.00133 0.00135 -0.00104
Se8 -0.00006 0.00007 0.00177
Se9 0.00057 -0.00202 -0.00275
Se10 0.00189 0.00175 -0.00045
Se11 -0.00195 0.00221 -0.00069
Se12 0.00002 0.00008 0.00108
Se13 -0.00168 -0.00238 -0.00132
Se14 0.00207 -0.00173 0.00084
Se15 -0.00212 -0.00202 0.00159
Se16 -0.00015 0.00002 0.00477
Ba1 -0.00033 0.00076 -0.00074
Ba2 0.00001 -0.00115 0.00533
Ba3 -0.00075 -0.00067 -0.00032
Ba4 -0.00108 -0.00105 -0.00108
Ba5 0.00042 0.00031 -0.00210
Ba6 0.00044 0.00040 -0.00018
Ba7 -0.00427 -0.00427 0.00489
Ba8 0.00096 0.00021 0.00011
Ba9 0.00048 0.00017 -0.00096
Ba10 0.00057 -0.00074 -0.00069
Ba11 0.00040 -0.00045 -0.00100
Ba12 0.00041 -0.00090 0.00613
Ba13 0.00066 0.00036 -0.00042
Ba14 -0.00002 0.00036 -0.00117
Ba15 -0.00031 -0.00056 -0.00117
Ba16 -0.00102 -0.00066 0.01532
Ba17 -0.00304 -0.00318 0.00571
Ba18 0.00203 -0.00044 0.01974
Ba19 -0.00137 0.00021 -0.00356
Ba20 -0.00030 0.00055 -0.00096

Se5 moved by 0.00356 0.00351 -0.01414
N1 0.00004 -0.00029 -0.00334
N2 -0.00006 -0.00017 -0.00145
N3 0.00145 -0.00059 0.00030
N4 0.00046 0.00013 -0.00143
N5 0.00227 0.00100 -0.00156
N6 -0.00016 0.00134 -0.00304
N7 0.00390 -0.00006 -0.00225
N8 0.00366 0.00353 -0.00150
V1 -0.00340 -0.00031 0.00131
V2 -0.00318 0.00015 0.00082
V3 0.00098 -0.00177 0.00117
V4 -0.00137 -0.00256 0.00088
Se1 0.00200 -0.00106 0.00351
Se2 0.00235 0.00257 -0.00234
Se3 -0.00235 0.00114 -0.00185
Se4 -0.00040 -0.00008 -0.00196
Se5 -0.01320 -0.01418 0.05832
Se6 0.00164 -0.00210 0.00023
Se7 -0.00176 -0.00172 -0.00071
Se8 0.00028 0.00007 -0.00262
Se9 -0.00077 0.00231 0.00343
Se10 -0.00148 -0.00180 -0.00005
Se11 0.00183 -0.00213 -0.00134
Se12 0.00030 0.00020 -0.00228
Se13 0.00185 0.00271 0.00134
Se14 -0.00173 0.00173 -0.00064
Se15 0.00118 0.00185 -0.00116
Se16 0.00013 0.00004 -0.00595
Ba1 0.00044 -0.00072 -0.00092
Ba2 -0.00046 0.00088 -0.00585
Ba3 0.00036 -0.00113 -0.00084
Ba4 -0.00037 -0.00150 0.00212
Ba5 -0.00057 -0.00018 0.00397
Ba6 -0.00052 -0.00045 -0.00088
Ba7 0.00384 0.00445 -0.00517
Ba8 0.00020 -0.00033 -0.00054
Ba9 -0.00037 -0.00017 0.00283
Ba10 -0.00032 0.00006 0.00344
Ba11 -0.00069 0.00043 -0.00122
Ba12 -0.00006 0.00094 -0.00322
Ba13 -0.00054 0.00095 -0.00070
Ba14 -0.00027 0.00059 0.00207
Ba15 0.00051 0.00042 0.00353
Ba16 0.00115 0.00080 -0.01532
Ba17 0.00332 0.00321 -0.00295
Ba18 -0.00038 0.00108 -0.02320
Ba19 -0.00020 0.00099 0.00245
Ba20 0.00061 -0.00033 0.00438

Se6 moved by 0.01500 0.00001 -0.00002
N1 -0.00006 -0.00081 -0.00049
N2 -0.00041 -0.00004 -0.00034
N3 0.00169 -0.00064 0.00130
N4 0.00036 0.00059 0.00106
N5 0.00118 0.00096 -0.00044
N6 0.00061 -0.00019 0.00095
N7 0.00096 0.00099 0.00054
N8 0.00390 0.00411 -0.00033
V1 -0.00271 0.00044 -0.00045
V2 -0.00209 -0.00071 -0.00104
V3 -0.00001 -0.00026 -0.00130
V4 -0.00144 -0.00404 0.00021
Se1 0.00026 0.00065 0.00224
Se2 -0.00354 0.00011 -0.00043
Se3 -0.00043 -0.00024 -0.00107
Se4 0.00006 0.00083 0.00175
Se5 0.00047 -0.00105 -0.00192
Se6 -0.05848 -0.00028 0.00126
Se7 -0.00041 -0.00019 -0.00092
Se8 0.00025 -0.00057 -0.00234
Se9 0.00012 0.00090 -0.00153
Se10 0.00930 -0.00002 -0.00021
Se11 0.00037 0.00006 -0.00105
Se12 0.00047 0.00089 -0.00258
Se13 0.00038 -0.00071 0.00196
Se14 0.00924 -0.00004 0.00012
Se15 -0.00027 -0.00010 0.00020
Se16 0.00012 -0.00052 0.00127
Ba1 0.00933 0.00786 -0.00138
Ba2 -0.00200 -0.00016 -0.00027
Ba3 -0.00022 -0.00092 -0.00003
Ba4 -0.00070 -0.00121 0.00087
Ba5 0.00128 0.00004 0.00090
Ba6 0.00896 -0.00742 -0.00038
Ba7 -0.00256 0.00006 -0.00012
Ba8 0.00063 -0.00008 -0.00073
Ba9 0.00024 -0.00012 0.00068
Ba10 0.00445 -0.00028 0.00124
Ba11 0.00919 0.00759 -0.00079
Ba12 0.00374 0.00003 0.00145
Ba13 0.00001 0.00073 -0.00108
Ba14 -0.00021 0.00056 0.00013
Ba15 -0.00179 -0.00007 0.00114
Ba16 0.00948 -0.00782 -0.00060
Ba17 0.00168 0.00004 0.00141
Ba18 0.00072 0.00033 -0.00044
Ba19 -0.00077 0.00053 -0.00019
Ba20 -0.00119 0.00010 0.00167

Se6 moved by -0.01500 -0.00001 0.00002
N1 -0.00076 -0.00082 -0.00036
N2 -0.00041 0.00014 -0.00060
N3 0.00150 -0.00067 0.00114
N4 -0.00040 0.00065 0.00138
N5 0.00100 0.00095 -0.00076
N6 0.00141 -0.00030 0.00131
N7 0.00101 0.00098 0.00063
N8 0.00424 0.00417 -0.00013
V1 -0.00252 0.00041 -0.00055
V2 -0.00187 -0.00070 -0.00117
V3 -0.00025 -0.00017 -0.00152
V4 -0.00180 -0.00410 0.00020
Se1 -0.00045 -0.00088 -0.00160
Se2 0.00307 0.00013 -0.00045
Se3 -0.00032 -0.00023 -0.00105
Se4 -0.00047 -0.00086 -0.00234
Se5 -0.00039 0.00079 0.00214
Se6 0.05819 0.00014 0.00121
Se7 -0.00001 -0.00018 -0.00087
Se8 -0.00001 0.00070 0.00152
Se9 -0.00034 -0.00062 0.00220
Se10 -0.00889 -0.00005 -0.00026
Se11 -0.00050 0.00003 -0.00102
Se12 -0.00013 -0.00061 0.00140
Se13 -0.00019 0.00104 -0.00195
Se14 -0.00892 0.00005 0.00011
Se15 -0.00068 -0.00009 0.00021
Se16 -0.00016 0.00059 -0.00248
Ba1 -0.00883 -0.00732 -0.00032
Ba2 0.00160 -0.00017 -0.00020
Ba3 -0.00018 -0.00088 -0.00109
Ba4 -0.00075 -0.00133 0.00017
Ba5 -0.00143 0.00008 0.00095
Ba6 -0.00944 0.00787 -0.00070
Ba7 0.00208 0.00005 -0.00018
Ba8 0.00054 -0.00003 0.00033
Ba9 -0.00012 0.00013 0.00120
Ba10 -0.00421 -0.00039 0.00134
Ba11 -0.00991 -0.00814 -0.00145
Ba12 -0.00345 0.00007 0.00152
Ba13 0.00012 0.00058 -0.00002
Ba14 -0.00008 0.00039 0.00078
Ba15 0.00200 -0.00007 0.00119
Ba16 -0.00897 0.00741 -0.00057
Ba17 -0.00137 0.00002 0.00141
Ba18 0.00095 0.00036 -0.00159
Ba19 -0.00080 0.00066 -0.00095
Ba20 0.00150 0.00011 0.00172

Se6 moved by -0.00001 0.01500 0.00000
N1 -0.00047 -0.00128 -0.00024
N2 -0.00053 -0.00010 -0.00045
N3 0.00168 -0.00070 0.00101
N4 -0.00005 0.00099 0.00135
N5 0.00095 0.00106 -0.00052
N6 0.00096 0.00010 0.00105
N7 0.00100 0.00106 0.00071
N8 0.00407 0.00397 -0.00032
V1 -0.00260 0.00061 -0.00062
V2 -0.00187 -0.00071 -0.00113
V3 -0.00011 -0.00034 -0.00133
V4 -0.00152 -0.00397 0.00022
Se1 0.00065 0.00022 0.00224
Se2 -0.00023 0.00893 -0.00040
Se3 -0.00037 -0.00034 -0.00109
Se4 0.00063 0.00037 0.00177
Se5 -0.00083 0.00029 0.00214
Se6 -0.00031 -0.05914 0.00130
Se7 -0.00020 0.00003 -0.00087
Se8 -0.00044 0.00030 0.00152
Se9 0.00056 0.00053 -0.00156
Se10 0.00020 -0.00336 -0.00020
Se11 -0.00006 0.00045 -0.00106
Se12 0.00091 0.00045 -0.00259
Se13 -0.00075 0.00057 -0.00197
Se14 0.00012 0.00924 0.00024
Se15 -0.00048 -0.00035 0.00022
Se16 -0.00056 0.00027 -0.00254
Ba1 0.00800 0.00958 -0.00139
Ba2 -0.00019 -0.00198 -0.00025
Ba3 -0.00022 -0.00093 -0.00003
Ba4 -0.00068 -0.00127 0.00086
Ba5 -0.00007 -0.00184 0.00092
Ba6 -0.00805 0.00942 -0.00072
Ba7 -0.00024 0.00159 -0.00015
Ba8 0.00052 -0.00003 0.00032
Ba9 -0.00003 0.00013 0.00125
Ba10 0.00016 0.00407 0.00134
Ba11 0.00749 0.00921 -0.00079
Ba12 0.00012 0.00373 0.00153
Ba13 0.00007 0.00068 -0.00110
Ba14 -0.00010 0.00049 0.00012
Ba15 0.00009 0.00127 0.00121
Ba16 -0.00735 0.00917 -0.00061
Ba17 0.00016 -0.00220 0.00132
Ba18 0.00088 0.00031 -0.00160
Ba19 -0.00086 0.00065 -0.00097
Ba20 0.00015 -0.00125 0.00172

Se6 moved by 0.00001 -0.01500 0.00000
N1 -0.00035 -0.00035 -0.00062
N2 -0.00028 0.00020 -0.00049
N3 0.00151 -0.00060 0.00144
N4 0.00001 0.00024 0.00109
N5 0.00123 0.00085 -0.00068
N6 0.00105 -0.00059 0.00120
N7 0.00098 0.00090 0.00047
N8 0.00408 0.00432 -0.00014
V1 -0.00263 0.00024 -0.00037
V2 -0.00209 -0.00069 -0.00108
V3 -0.00015 -0.00009 -0.00150
V4 -0.00172 -0.00416 0.00018
Se1 -0.00085 -0.00044 -0.00160
Se2 -0.00025 -0.00869 -0.00048
Se3 -0.00038 -0.00012 -0.00104
Se4 -0.00102 -0.00042 -0.00237
Se5 0.00092 -0.00055 -0.00193
Se6 0.00001 0.05898 0.00117
Se7 -0.00021 -0.00039 -0.00092
Se8 0.00067 -0.00018 -0.00234
Se9 -0.00077 -0.00025 0.00222
Se10 0.00021 0.00330 -0.00026
Se11 -0.00007 -0.00036 -0.00101
Se12 -0.00057 -0.00015 0.00142
Se13 0.00092 -0.00025 0.00197
Se14 0.00021 -0.00923 0.00000
Se15 -0.00047 0.00016 0.00020
Se16 0.00052 -0.00019 0.00132
Ba1 -0.00737 -0.00912 -0.00032
Ba2 -0.00020 0.00165 -0.00022
Ba3 -0.00017 -0.00087 -0.00109
Ba4 -0.00078 -0.00126 0.00018
Ba5 -0.00008 0.00197 0.00091
Ba6 0.00745 -0.00906 -0.00036
Ba7 -0.00025 -0.00147 -0.00017
Ba8 0.00065 -0.00008 -0.00071
Ba9 0.00014 -0.00012 0.00062
Ba10 0.00008 -0.00475 0.00125
Ba11 -0.00831 -0.00965 -0.00145
Ba12 0.00017 -0.00363 0.00144
Ba13 0.00006 0.00062 0.00001
Ba14 -0.00019 0.00046 0.00078
Ba15 0.00012 -0.00141 0.00113
Ba16 0.00798 -0.00947 -0.00057
Ba17 0.00015 0.00225 0.00151
Ba18 0.00079 0.00038 -0.00042
Ba19 -0.00072 0.00055 -0.00017
Ba20 0.00016 0.00146 0.00167

Se6 moved by -0.00356 -0.00351 0.01414
N1 -0.00124 -0.00167 0.00223
N2 -0.00008 0.00004 0.00058
N3 0.00164 -0.00051 0.00239
N4 -0.00075 0.00120 0.00384
N5 0.00112 0.00087 0.00055
N6 0.00178 -0.00118 0.00362
N7 0.00085 0.00128 0.00165
N8 0.00471 0.00499 0.00238
V1 -0.00196 0.00105 -0.00227
V2 -0.00188 -0.00149 -0.00320
V3 -0.00085 0.00034 -0.00317
V4 -0.00275 -0.00548 -0.00070
Se1 0.00157 0.00153 0.00029
Se2 0.00055 -0.00193 -0.00361
Se3 -0.00003 -0.00001 0.00425
Se4 0.00207 0.00222 -0.00093
Se5 -0.00186 0.00200 0.00110
Se6 0.01368 0.01382 -0.06144
Se7 -0.00003 -0.00001 0.00056
Se8 -0.00220 0.00259 0.00000
Se9 -0.00214 -0.00206 0.00208
Se10 -0.00200 0.00076 -0.00347
Se11 -0.00029 0.00010 0.00095
Se12 -0.00244 -0.00249 0.00088
Se13 0.00224 -0.00181 0.00092
Se14 -0.00203 -0.00219 -0.00121
Se15 -0.00055 0.00008 0.00167
Se16 0.00228 -0.00220 -0.00019
Ba1 -0.00359 -0.00368 0.00464
Ba2 0.00021 0.00022 0.00035
Ba3 0.00009 -0.00051 -0.00279
Ba4 -0.00059 -0.00094 -0.00180
Ba5 -0.00037 0.00043 0.00059
Ba6 -0.00105 0.00024 0.00450
Ba7 0.00031 -0.00027 -0.00027
Ba8 0.00053 0.00023 -0.00245
Ba9 -0.00026 0.00065 -0.00145
Ba10 -0.00059 -0.00132 0.03318
Ba11 -0.00475 -0.00457 0.00372
Ba12 -0.00066 -0.00092 0.01355
Ba13 -0.00032 0.00053 -0.00233
Ba14 -0.00048 0.00022 -0.00148
Ba15 0.00058 -0.00043 0.00076
Ba16 0.00039 -0.00107 0.00446
Ba17 -0.00018 0.00054 0.00136
Ba18 0.00140 0.00002 -0.00304
Ba19 -0.00035 0.00030 -0.00275
Ba20 0.00044 0.00042 0.00137

Se6 moved by 0.00356 0.00351 -0.01414
N1 0.00042 0.00005 -0.00311
N2 -0.00073 0.00006 -0.00152
N3 0.00155 -0.00080 0.00005
N4 0.00071 0.00004 -0.00141
N5 0.00106 0.00103 -0.00175
N6 0.00024 0.00069 -0.00138
N7 0.00113 0.00069 -0.00048
N8 0.00344 0.00330 -0.00280
V1 -0.00328 -0.00020 0.00128
V2 -0.00207 0.00010 0.00099
V3 0.00060 -0.00078 0.00034
V4 -0.00050 -0.00267 0.00110
Se1 -0.00179 -0.00177 0.00039
Se2 -0.00102 0.00218 0.00274
Se3 -0.00073 -0.00046 -0.00644
Se4 -0.00245 -0.00223 0.00029
Se5 0.00196 -0.00228 -0.00085
Se6 -0.01402 -0.01403 0.06326
Se7 -0.00039 -0.00035 -0.00233
Se8 0.00240 -0.00243 -0.00088
Se9 0.00196 0.00237 -0.00139
Se10 0.00241 -0.00082 0.00300
Se11 0.00016 0.00000 -0.00301
Se12 0.00274 0.00274 -0.00209
Se13 -0.00209 0.00215 -0.00088
Se14 0.00235 0.00221 0.00143
Se15 -0.00040 -0.00027 -0.00124
Se16 -0.00228 0.00224 -0.00107
Ba1 0.00376 0.00378 -0.00628
Ba2 -0.00061 -0.00055 -0.00087
Ba3 -0.00049 -0.00129 0.00166
Ba4 -0.00086 -0.00159 0.00284
Ba5 0.00021 -0.00029 0.00129
Ba6 0.00103 -0.00035 -0.00559
Ba7 -0.00080 0.00038 -0.00008
Ba8 0.00064 -0.00035 0.00205
Ba9 0.00036 -0.00062 0.00331
Ba10 0.00089 0.00070 -0.02862
Ba11 0.00440 0.00449 -0.00601
Ba12 0.00093 0.00099 -0.01174
Ba13 0.00045 0.00078 0.00123
Ba14 0.00018 0.00072 0.00238
Ba15 -0.00036 0.00029 0.00162
Ba16 -0.00034 0.00124 -0.00565
Ba17 0.00050 -0.00049 0.00143
Ba18 0.00027 0.00068 0.00101
Ba19 -0.00122 0.00089 0.00161
Ba20 -0.00013 -0.00021 0.00206

Se7 moved by 0.01500 0.00001 -0.00002
N1 -0.00291 -0.00209 -0.00094
N2 0.00804 0.00183 0.00731
N3 0.00002 -0.00321 0.00192
N4 -0.00099 0.00113 0.00178
N5 0.00187 0.00012 0.00031
N6 0.00106 0.00013 0.00096
N7 0.00335 0.00112 -0.00018
N8 0.00915 0.00612 -0.00167
V1 0.01022 0.00501 0.00408
V2 -0.00125 0.00041 -0.00095
V3 -0.00084 -0.00067 -0.00117
V4 -0.00814 -0.00596 0.00054
Se1 0.00003 -0.00054 -0.00093
Se2 -0.00031 0.00015 -0.00018
Se3 -0.00303 0.00020 -0.00166
Se4 -0.00013 -0.00005 0.00010
Se5 0.00018 0.00013 0.00187
Se6 -0.00035 -0.00007 0.00136
Se7 -0.06949 0.00442 -0.01590
Se8 0.00007 0.00002 -0.00085
Se9 0.00018 -0.00038 0.00180
Se10 0.00045 -0.00003 -0.00006
Se11 0.00486 -0.00008 -0.00099
Se12 0.00012 0.00014 -0.00054
Se13 0.00039 0.00059 -0.00123
Se14 0.00033 0.00000 0.00028
Se15 0.00731 -0.00015 0.00001
Se16 0.00003 0.00007 -0.00028
Ba1 0.00003 0.00003 -0.00136
Ba2 -0.00142 -0.00009 -0.00041
Ba3 0.01134 -0.01233 -0.00059
Ba4 -0.00006 -0.00088 0.00136
Ba5 -0.00016 0.00000 0.00080
Ba6 -0.00005 -0.00001 -0.00029
Ba7 -0.00138 -0.00003 -0.00044
Ba8 0.00496 0.00426 -0.00065
Ba9 -0.00074 -0.00023 0.00066
Ba10 -0.00001 -0.00029 0.00118
Ba11 -0.00015 -0.00004 -0.00095
Ba12 0.00123 -0.00008 0.00136
Ba13 0.01235 -0.00865 -0.00177
Ba14 -0.00060 0.00116 -0.00104
Ba15 0.00022 -0.00003 0.00064
Ba16 0.00003 0.00004 -0.00118
Ba17 0.00312 0.00025 0.00194
Ba18 0.01137 0.00917 0.00187
Ba19 -0.00037 -0.00075 0.00261
Ba20 0.00024 0.00007 0.00135

Se7 moved by -0.01500 -0.00001 0.00002
N1 0.00212 0.00048 0.00010
N2 -0.00887 -0.00176 -0.00837
N3 0.00321 0.00192 0.00056
N4 0.00095 0.00010 0.00067
N5 0.00034 0.00180 -0.00153
N6 0.00094 -0.00060 0.00127
N7 -0.00137 0.00083 0.00132
N8 -0.00097 0.00217 0.00120
V1 -0.01553 -0.00424 -0.00520
V2 -0.00274 -0.00182 -0.00126
V3 0.00059 0.00022 -0.00163
V4 0.00483 -0.00217 -0.00013
Se1 -0.00022 0.00030 0.00157
Se2 -0.00016 0.00010 -0.00071
Se3 0.00226 -0.00067 -0.00050
Se4 -0.00026 0.00002 -0.00071
Se5 -0.00009 -0.00040 -0.00162
Se6 0.00005 -0.00009 0.00108
Se7 0.06894 -0.00491 0.01419
Se8 0.00015 0.00012 0.00001
Se9 -0.00039 0.00068 -0.00111
Se10 -0.00004 -0.00004 -0.00040
Se11 -0.00498 0.00018 -0.00108
Se12 0.00020 0.00014 -0.00065
Se13 -0.00021 -0.00026 0.00125
Se14 0.00000 0.00001 -0.00005
Se15 -0.00825 -0.00001 0.00040
Se16 -0.00005 0.00000 -0.00094
Ba1 0.00008 0.00001 -0.00033
Ba2 0.00102 -0.00023 -0.00010
Ba3 -0.01130 0.00993 -0.00052
Ba4 -0.00137 -0.00166 -0.00031
Ba5 0.00001 0.00013 0.00106
Ba6 -0.00003 -0.00005 -0.00080
Ba7 0.00089 0.00014 0.00009
Ba8 -0.00407 -0.00474 0.00029
Ba9 0.00084 0.00024 0.00121
Ba10 0.00026 -0.00038 0.00156
Ba11 -0.00015 0.00002 -0.00130
Ba12 -0.00094 0.00017 0.00154
Ba13 -0.01275 0.01057 0.00073
Ba14 0.00028 -0.00020 0.00194
Ba15 -0.00002 -0.00011 0.00170
Ba16 0.00008 0.00007 -0.00002
Ba17 -0.00279 -0.00018 0.00087
Ba18 -0.00923 -0.00794 -0.00378
Ba19 -0.00116 0.00196 -0.00376
Ba20 0.00007 0.00014 0.00206

Se7 moved by -0.00001 0.01500 0.00000
N1 -0.00264 -0.00851 0.00166
N2 0.00105 -0.00284 -0.00100
N3 0.00478 0.00445 0.00761
N4 -0.00025 0.00155 0.00057
N5 0.00097 0.00227 -0.00168
N6 0.00058 0.00051 0.00055
N7 0.00167 0.00007 -0.00098
N8 0.00337 0.00399 0.00071
V1 -0.00006 0.01991 0.00409
V2 -0.00216 -0.00372 -0.00092
V3 0.00045 -0.00099 -0.00103
V4 -0.00226 -0.00326 0.00133
Se1 -0.00077 0.00007 0.00186
Se2 -0.00022 0.00006 -0.00019
Se3 -0.00058 0.00722 -0.00048
Se4 -0.00013 -0.00012 -0.00030
Se5 0.00048 0.00006 0.00191
Se6 -0.00016 0.00013 0.00145
Se7 0.00443 -0.06441 -0.01872
Se8 0.00001 -0.00011 -0.00087
Se9 -0.00067 0.00037 -0.00109
Se10 0.00021 0.00026 -0.00006
Se11 0.00020 -0.00248 -0.00169
Se12 0.00008 0.00027 -0.00022
Se13 0.00059 0.00042 -0.00135
Se14 0.00016 -0.00019 0.00019
Se15 -0.00026 0.00816 -0.00077
Se16 0.00008 0.00017 -0.00029
Ba1 0.00003 0.00003 -0.00062
Ba2 -0.00025 0.00091 -0.00026
Ba3 -0.01143 0.01173 -0.00029
Ba4 -0.00024 -0.00252 -0.00035
Ba5 -0.00013 0.00000 0.00095
Ba6 -0.00003 -0.00001 -0.00027
Ba7 -0.00030 -0.00119 -0.00015
Ba8 0.00427 0.00504 -0.00058
Ba9 -0.00018 -0.00076 0.00055
Ba10 0.00009 -0.00026 0.00111
Ba11 -0.00012 -0.00004 -0.00168
Ba12 0.00022 -0.00175 0.00090
Ba13 -0.00889 0.01022 0.00105
Ba14 0.00039 0.00147 0.00254
Ba15 0.00004 -0.00013 0.00009
Ba16 0.00002 0.00003 -0.00121
Ba17 0.00038 0.00329 0.00171
Ba18 0.00861 0.00911 0.00145
Ba19 -0.00151 0.00144 0.00293
Ba20 0.00020 0.00002 0.00170

Se7 moved by 0.00001 -0.01500 0.00000
N1 0.00188 0.00693 -0.00252
N2 -0.00178 0.00294 0.00008
N3 -0.00162 -0.00581 -0.00528
N4 0.00021 -0.00031 0.00186
N5 0.00122 -0.00035 0.00045
N6 0.00143 -0.00098 0.00169
N7 0.00031 0.00188 0.00213
N8 0.00478 0.00433 -0.00116
V1 -0.00541 -0.01918 -0.00532
V2 -0.00180 0.00233 -0.00127
V3 -0.00071 0.00055 -0.00178
V4 -0.00102 -0.00487 -0.00091
Se1 0.00056 -0.00032 -0.00120
Se2 -0.00026 0.00018 -0.00070
Se3 -0.00018 -0.00762 -0.00168
Se4 -0.00026 0.00008 -0.00031
Se5 -0.00038 -0.00034 -0.00166
Se6 -0.00015 -0.00029 0.00099
Se7 -0.00497 0.06419 0.01716
Se8 0.00021 0.00025 0.00003
Se9 0.00046 -0.00007 0.00177
Se10 0.00020 -0.00032 -0.00041
Se11 -0.00033 0.00257 -0.00038
Se12 0.00024 0.00000 -0.00097
Se13 -0.00042 -0.00008 0.00138
Se14 0.00016 0.00020 0.00004
Se15 -0.00069 -0.00835 0.00118
Se16 -0.00011 -0.00011 -0.00093
Ba1 0.00008 0.00000 -0.00107
Ba2 -0.00015 -0.00123 -0.00024
Ba3 0.01168 -0.01402 -0.00082
Ba4 -0.00120 -0.00002 0.00139
Ba5 -0.00003 0.00013 0.00091
Ba6 -0.00005 -0.00004 -0.00082
Ba7 -0.00019 0.00130 -0.00020
Ba8 -0.00347 -0.00548 0.00021
Ba9 0.00029 0.00077 0.00133
Ba10 0.00015 -0.00041 0.00163
Ba11 -0.00018 0.00002 -0.00057
Ba12 0.00007 0.00184 0.00198
Ba13 0.00853 -0.00859 -0.00210
Ba14 -0.00069 -0.00051 -0.00164
Ba15 0.00016 -0.00001 0.00225
Ba16 0.00008 0.00008 0.00001
Ba17 -0.00007 -0.00322 0.00108
Ba18 -0.00647 -0.00809 -0.00340
Ba19 -0.00005 -0.00021 -0.00408
Ba20 0.00011 0.00019 0.00171

Se7 moved by -0.00356 -0.00351 0.01414
N1 0.00341 0.00138 0.00431
N2 0.00424 0.00150 -0.00145
N3 0.00508 0.00034 0.00041
N4 0.00009 -0.00029 0.00296
N5 0.00366 0.00174 -0.00212
N6 0.00100 -0.00006 0.00231
N7 0.00049 -0.00018 -0.00078
N8 0.00293 0.00641 -0.00041
V1 -0.00432 0.00311 0.02530
V2 -0.00349 0.00046 -0.00052
V3 -0.00046 0.00040 -0.00081
V4 -0.00292 -0.00369 0.00285
Se1 -0.00185 0.00165 0.00109
Se2 -0.00023 0.00017 0.00385
Se3 -0.00037 -0.00201 -0.00531
Se4 0.00010 -0.00014 0.00145
Se5 0.00166 0.00140 -0.00004
Se6 -0.00012 -0.00011 0.00258
Se7 0.00121 -0.00284 -0.04120
Se8 -0.00016 0.00000 0.00213
Se9 0.00192 -0.00171 0.00134
Se10 0.00018 -0.00010 0.00153
Se11 -0.00131 0.00043 -0.00414
Se12 -0.00012 0.00029 0.00113
Se13 -0.00187 -0.00173 0.00145
Se14 0.00013 0.00004 0.00146
Se15 -0.00212 -0.00199 -0.00128
Se16 0.00024 0.00016 0.00106
Ba1 -0.00025 0.00033 -0.00273
Ba2 0.00012 -0.00041 -0.00019
Ba3 -0.00148 -0.00045 0.00351
Ba4 0.00089 -0.00239 -0.00034
Ba5 0.00009 0.00000 -0.00101
Ba6 0.00027 0.00027 -0.00264
Ba7 0.00004 0.00037 0.00033
Ba8 -0.00165 -0.00151 0.00543
Ba9 -0.00082 -0.00031 0.00059
Ba10 0.00025 -0.00040 -0.00008
Ba11 0.00016 -0.00032 -0.00296
Ba12 -0.00018 0.00045 0.00190
Ba13 0.00002 -0.00048 0.00408
Ba14 -0.00241 0.00174 -0.00182
Ba15 -0.00016 -0.00040 -0.00182
Ba16 -0.00024 -0.00024 -0.00222
Ba17 -0.00054 -0.00092 0.00476
Ba18 -0.00348 -0.00366 0.00170
Ba19 0.00256 0.00342 -0.00537
Ba20 -0.00002 0.00022 -0.00038

Se7 moved by 0.00356 0.00351 -0.01414
N1 -0.00427 -0.00308 -0.00527
N2 -0.00494 -0.00143 0.00058
N3 -0.00186 -0.00170 0.00213
N4 -0.00014 0.00154 -0.00051
N5 -0.00151 0.00016 0.00093
N6 0.00104 -0.00042 -0.00003
N7 0.00150 0.00215 0.00197
N8 0.00527 0.00190 -0.00001
V1 -0.00146 -0.00261 -0.02747
V2 -0.00045 -0.00188 -0.00171
V3 0.00019 -0.00083 -0.00204
V4 -0.00039 -0.00447 -0.00244
Se1 0.00162 -0.00187 -0.00046
Se2 -0.00025 0.00007 -0.00468
Se3 -0.00038 0.00153 0.00316
Se4 -0.00050 0.00011 -0.00205
Se5 -0.00155 -0.00166 0.00026
Se6 -0.00018 -0.00005 -0.00014
Se7 -0.00102 0.00313 0.03978
Se8 0.00038 0.00014 -0.00297
Se9 -0.00209 0.00199 -0.00067
Se10 0.00023 0.00003 -0.00199
Se11 0.00116 -0.00033 0.00205
Se12 0.00044 -0.00001 -0.00231
Se13 0.00201 0.00204 -0.00143
Se14 0.00019 -0.00003 -0.00123
Se15 0.00115 0.00180 0.00168
Se16 -0.00027 -0.00009 -0.00227
Ba1 0.00036 -0.00029 0.00103
Ba2 -0.00052 0.00009 -0.00029
Ba3 0.00100 -0.00127 -0.00461
Ba4 -0.00236 -0.00014 0.00137
Ba5 -0.00025 0.00012 0.00285
Ba6 -0.00035 -0.00033 0.00154
Ba7 -0.00052 -0.00026 -0.00063
Ba8 0.00275 0.00132 -0.00584
Ba9 0.00095 0.00031 0.00126
Ba10 -0.00001 -0.00027 0.00281
Ba11 -0.00045 0.00030 0.00071
Ba12 0.00046 -0.00035 0.00101
Ba13 0.00018 0.00174 -0.00517
Ba14 0.00214 -0.00079 0.00272
Ba15 0.00038 0.00026 0.00418
Ba16 0.00034 0.00035 0.00102
Ba17 0.00086 0.00097 -0.00130
Ba18 0.00510 0.00431 -0.00367
Ba19 -0.00415 -0.00224 0.00422
Ba20 0.00033 -0.00001 0.00378

Se8 moved by 0.01500 0.00001 -0.00002
N1 0.00092 0.00151 -0.00581
N2 0.00092 -0.00022 -0.00069
N3 0.00161 -0.00038 0.00137
N4 0.00067 -0.00073 -0.00278
N5 0.00314 0.00154 -0.00060
N6 0.00139 0.00012 0.00525
N7 0.00051 0.00079 0.00097
N8 0.00429 0.00440 0.00055
V1 -0.00380 -0.00093 0.00106
V2 -0.00394 -0.00013 0.00004
V3 -0.00147 0.00076 -0.00291
V4 -0.00275 -0.00457 0.00023
Se1 -0.00038 -0.00013 0.00020
Se2 -0.00001 0.00096 -0.00226
Se3 -0.00052 -0.00023 -0.00159
Se4 0.00899 0.00042 -0.00031
Se5 0.00042 -0.00013 0.00002
Se6 -0.00003 -0.00063 -0.00133
Se7 -0.00024 -0.00028 -0.00122
Se8 -0.06101 -0.00277 0.00360
Se9 0.00015 0.00015 0.00020
Se10 0.00085 0.00087 0.00150
Se11 -0.00005 0.00003 -0.00083
Se12 -0.00323 -0.00027 -0.00044
Se13 0.00005 0.00016 0.00014
Se14 0.00091 -0.00109 0.00208
Se15 -0.00036 0.00000 0.00039
Se16 0.00916 -0.00042 0.00007
Ba1 -0.00204 -0.00013 -0.00038
Ba2 -0.00025 -0.00016 -0.00073
Ba3 0.00007 -0.00087 -0.00055
Ba4 0.00049 -0.00122 0.00038
Ba5 0.01264 0.01064 0.00165
Ba6 0.00322 -0.00017 -0.00066
Ba7 -0.00030 0.00004 -0.00058
Ba8 0.00033 0.00005 0.00003
Ba9 -0.00087 -0.00004 0.00015
Ba10 0.01300 -0.01129 0.00113
Ba11 0.00136 0.00014 -0.00102
Ba12 0.00015 0.00003 0.00223
Ba13 -0.00017 0.00052 -0.00043
Ba14 -0.00303 0.00031 0.00089
Ba15 0.00902 0.00752 0.00011
Ba16 -0.00161 0.00020 -0.00033
Ba17 0.00018 0.00006 0.00200
Ba18 0.00111 0.00031 -0.00094
Ba19 0.00378 0.00057 -0.00059
Ba20 0.00690 -0.00538 0.00066

Se8 moved by -0.01500 -0.00001 0.00002
N1 -0.00170 -0.00314 0.00498
N2 -0.00173 0.00031 -0.00024
N3 0.00157 -0.00093 0.00108
N4 -0.00068 0.00196 0.00525
N5 -0.00097 0.00037 -0.00060
N6 0.00061 -0.00062 -0.00298
N7 0.00144 0.00118 0.00021
N8 0.00385 0.00390 -0.00099
V1 -0.00143 0.00178 -0.00206
V2 -0.00002 -0.00127 -0.00224
V3 0.00121 -0.00119 0.00008
V4 -0.00048 -0.00357 0.00017
Se1 0.00018 -0.00011 0.00045
Se2 -0.00048 -0.00073 0.00138
Se3 -0.00024 -0.00024 -0.00056
Se4 -0.00937 -0.00044 -0.00030
Se5 -0.00033 -0.00014 0.00020
Se6 -0.00029 0.00048 0.00375
Se7 -0.00017 -0.00008 -0.00057
Se8 0.06106 0.00304 -0.00452
Se9 -0.00035 0.00014 0.00048
Se10 -0.00042 -0.00093 -0.00199
Se11 -0.00007 0.00007 -0.00123
Se12 0.00355 0.00055 -0.00075
Se13 0.00011 0.00017 -0.00009
Se14 -0.00057 0.00110 -0.00187
Se15 -0.00059 -0.00018 0.00004
Se16 -0.00918 0.00048 -0.00129
Ba1 0.00215 0.00016 -0.00128
Ba2 -0.00016 -0.00016 0.00024
Ba3 -0.00047 -0.00093 -0.00057
Ba4 -0.00195 -0.00132 0.00065
Ba5 -0.01236 -0.00990 0.00026
Ba6 -0.00330 0.00011 -0.00034
Ba7 -0.00019 0.00007 0.00026
Ba8 0.00084 -0.00017 -0.00043
Ba9 0.00098 0.00005 0.00169
Ba10 -0.01227 0.00997 0.00157
Ba11 -0.00166 -0.00016 -0.00121
Ba12 0.00014 0.00006 0.00068
Ba13 0.00030 0.00079 -0.00067
Ba14 0.00274 0.00064 -0.00003
Ba15 -0.00924 -0.00819 0.00228
Ba16 0.00171 -0.00008 -0.00084
Ba17 0.00014 0.00000 0.00081
Ba18 0.00056 0.00039 -0.00108
Ba19 -0.00536 0.00062 -0.00068
Ba20 -0.00695 0.00603 0.00279

Se8 moved by -0.00001 0.01500 0.00000
N1 0.00204 -0.00016 -0.00585
N2 0.00002 -0.00006 -0.00051
N3 0.00171 0.00061 0.00120
N4 -0.00186 0.00127 0.00578
N5 0.00094 0.00093 -0.00057
N6 0.00261 0.00020 0.00586
N7 0.00071 0.00040 0.00076
N8 0.00334 0.00391 -0.00129
V1 -0.00379 -0.00149 0.00138
V2 -0.00082 -0.00178 -0.00219
V3 -0.00128 0.00116 -0.00338
V4 -0.00117 -0.00354 0.00029
Se1 -0.00008 0.00016 0.00044
Se2 0.00063 0.00064 -0.00230
Se3 -0.00035 -0.00013 -0.00081
Se4 -0.00062 -0.00341 -0.00049
Se5 0.00003 0.00028 0.00021
Se6 -0.00079 0.00017 0.00378
Se7 -0.00026 -0.00036 -0.00103
Se8 -0.00290 -0.06172 -0.00256
Se9 -0.00013 -0.00016 0.00041
Se10 0.00119 0.00031 0.00157
Se11 -0.00008 0.00000 -0.00114
Se12 0.00057 0.00881 -0.00067
Se13 0.00009 0.00012 -0.00001
Se14 -0.00095 0.00062 -0.00192
Se15 -0.00044 0.00009 0.00054
Se16 -0.00036 0.00941 -0.00143
Ba1 0.00020 0.00156 -0.00089
Ba2 -0.00020 -0.00016 0.00023
Ba3 -0.00011 -0.00103 -0.00049
Ba4 -0.00048 -0.00361 0.00025
Ba5 0.01107 0.01224 0.00199
Ba6 -0.00018 0.00334 -0.00046
Ba7 -0.00025 0.00005 -0.00076
Ba8 0.00044 -0.00015 -0.00009
Ba9 -0.00022 -0.00093 0.00094
Ba10 -0.01031 0.01176 0.00172
Ba11 -0.00029 -0.00224 -0.00137
Ba12 0.00014 0.00003 0.00074
Ba13 -0.00005 0.00082 -0.00074
Ba14 -0.00020 0.00158 0.00053
Ba15 0.00752 0.00966 0.00057
Ba16 0.00020 -0.00166 -0.00069
Ba17 0.00016 0.00002 0.00186
Ba18 0.00097 0.00039 -0.00124
Ba19 -0.00055 0.00454 -0.00105
Ba20 -0.00570 0.00747 0.00277

Se8 moved by 0.00001 -0.01500 0.00000
N1 -0.00284 -0.00142 0.00499
N2 -0.00083 0.00016 -0.00042
N3 0.00147 -0.00192 0.00125
N4 0.00183 -0.00007 -0.00331
N5 0.00123 0.00098 -0.00063
N6 -0.00059 -0.00071 -0.00357
N7 0.00124 0.00156 0.00041
N8 0.00481 0.00439 0.00085
V1 -0.00145 0.00233 -0.00237
V2 -0.00314 0.00038 -0.00001
V3 0.00102 -0.00157 0.00054
V4 -0.00208 -0.00461 0.00011
Se1 -0.00013 -0.00040 0.00020
Se2 -0.00111 -0.00041 0.00141
Se3 -0.00040 -0.00034 -0.00134
Se4 0.00022 0.00338 -0.00012
Se5 0.00006 -0.00054 0.00002
Se6 0.00047 -0.00031 -0.00136
Se7 -0.00015 0.00000 -0.00076
Se8 0.00281 0.06188 0.00164
Se9 -0.00008 0.00045 0.00026
Se10 -0.00078 -0.00036 -0.00205
Se11 -0.00004 0.00010 -0.00093
Se12 -0.00025 -0.00854 -0.00052
Se13 0.00007 0.00021 0.00006
Se14 0.00128 -0.00063 0.00213
Se15 -0.00051 -0.00027 -0.00012
Se16 0.00034 -0.00935 0.00020
Ba1 -0.00009 -0.00152 -0.00079
Ba2 -0.00020 -0.00016 -0.00072
Ba3 -0.00028 -0.00077 -0.00064
Ba4 -0.00097 0.00107 0.00075
Ba5 -0.01059 -0.01160 -0.00007
Ba6 0.00011 -0.00340 -0.00055
Ba7 -0.00024 0.00006 0.00044
Ba8 0.00073 0.00004 -0.00032
Ba9 0.00033 0.00094 0.00090
Ba10 0.01120 -0.01294 0.00098
Ba11 -0.00001 0.00222 -0.00085
Ba12 0.00015 0.00007 0.00217
Ba13 0.00018 0.00049 -0.00036
Ba14 -0.00010 -0.00063 0.00037
Ba15 -0.00784 -0.01021 0.00181
Ba16 -0.00009 0.00178 -0.00047
Ba17 0.00015 0.00004 0.00095
Ba18 0.00070 0.00031 -0.00077
Ba19 -0.00102 -0.00334 -0.00022
Ba20 0.00556 -0.00689 0.00069

Se8 moved by -0.00356 -0.00351 0.01414
N1 -0.00638 -0.00619 0.00386
N2 -0.00097 0.00020 0.00006
N3 0.00166 -0.00116 0.00170
N4 -0.00389 0.00480 0.00245
N5 -0.00032 0.00048 0.00005
N6 0.00236 0.00157 -0.00089
N7 0.00389 0.00139 0.00237
N8 0.00505 0.00327 0.00097
V1 -0.00090 0.00276 -0.00352
V2 -0.00023 -0.00159 -0.00335
V3 -0.00033 -0.00154 -0.00183
V4 -0.00235 -0.00385 -0.00083
Se1 -0.00005 -0.00017 0.00196
Se2 -0.00236 -0.00217 0.00150
Se3 -0.00024 -0.00001 0.00104
Se4 -0.00221 0.00050 -0.00336
Se5 -0.00009 -0.00021 0.00230
Se6 -0.00185 0.00181 0.00167
Se7 -0.00059 -0.00055 0.00156
Se8 0.01916 0.01326 -0.06486
Se9 -0.00015 0.00020 0.00195
Se10 0.00184 0.00158 0.00003
Se11 0.00002 0.00001 0.00093
Se12 0.00095 -0.00171 -0.00356
Se13 -0.00020 0.00032 0.00526
Se14 0.00231 -0.00193 0.00104
Se15 -0.00035 0.00017 0.00205
Se16 -0.00262 -0.00132 -0.00182
Ba1 0.00056 -0.00034 -0.00094
Ba2 -0.00061 0.00022 -0.00265
Ba3 -0.00039 -0.00065 -0.00211
Ba4 -0.00122 -0.00113 0.00097
Ba5 -0.00460 -0.00411 0.00509
Ba6 -0.00011 -0.00130 0.01672
Ba7 -0.00064 -0.00027 -0.00220
Ba8 0.00115 0.00003 -0.00248
Ba9 0.00047 0.00005 0.00193
Ba10 -0.00059 -0.00043 0.00510
Ba11 -0.00043 0.00045 -0.00108
Ba12 0.00055 -0.00036 -0.00077
Ba13 0.00008 0.00077 -0.00226
Ba14 0.00128 0.00038 0.00088
Ba15 -0.00420 -0.00459 0.00698
Ba16 0.00035 0.00047 -0.00028
Ba17 0.00052 0.00043 -0.00114
Ba18 0.00054 0.00002 -0.00436
Ba19 -0.00294 -0.00014 0.02651
Ba20 -0.00078 0.00054 0.00723

Se8 moved by 0.00356 0.00351 -0.01414
N1 0.00550 0.00452 -0.00474
N2 0.00016 -0.00010 -0.00100
N3 0.00153 -0.00016 0.00073
N4 0.00384 -0.00354 -0.00006
N5 0.00250 0.00142 -0.00126
N6 -0.00035 -0.00204 0.00307
N7 -0.00187 0.00058 -0.00120
N8 0.00311 0.00500 -0.00143
V1 -0.00433 -0.00190 0.00253
V2 -0.00373 0.00020 0.00115
V3 0.00007 0.00107 -0.00097
V4 -0.00090 -0.00428 0.00123
Se1 -0.00016 -0.00006 -0.00130
Se2 0.00191 0.00244 -0.00237
Se3 -0.00052 -0.00045 -0.00319
Se4 0.00182 -0.00053 0.00276
Se5 0.00019 -0.00005 -0.00206
Se6 0.00156 -0.00198 0.00079
Se7 0.00017 0.00017 -0.00334
Se8 -0.01868 -0.01308 0.06378
Se9 -0.00005 0.00009 -0.00127
Se10 -0.00144 -0.00165 -0.00047
Se11 -0.00015 0.00009 -0.00300
Se12 -0.00063 0.00199 0.00237
Se13 0.00037 0.00001 -0.00529
Se14 -0.00200 0.00196 -0.00079
Se15 -0.00060 -0.00036 -0.00163
Se16 0.00259 0.00138 0.00060
Ba1 -0.00045 0.00038 -0.00078
Ba2 0.00022 -0.00055 0.00216
Ba3 -0.00001 -0.00115 0.00098
Ba4 -0.00023 -0.00139 0.00010
Ba5 0.00445 0.00424 -0.00318
Ba6 -0.00004 0.00123 -0.01909
Ba7 0.00016 0.00039 0.00187
Ba8 0.00003 -0.00014 0.00209
Ba9 -0.00035 -0.00003 -0.00003
Ba10 0.00075 -0.00017 -0.00236
Ba11 0.00013 -0.00048 -0.00119
Ba12 -0.00027 0.00046 0.00367
Ba13 0.00005 0.00054 0.00117
Ba14 -0.00156 0.00057 0.00006
Ba15 0.00432 0.00437 -0.00466
Ba16 -0.00025 -0.00037 -0.00094
Ba17 -0.00022 -0.00038 0.00395
Ba18 0.00111 0.00067 0.00230
Ba19 0.00131 0.00136 -0.02606
Ba20 0.00114 -0.00037 -0.00384

Se9 moved by 0.01500 0.00001 -0.00002
N1 -0.00039 -0.00087 0.00008
N2 0.00032 -0.00006 -0.00079
N3 0.00172 -0.00054 0.00149
N4 0.00007 0.00047 0.00150
N5 0.00209 0.00111 -0.00070
N6 0.00084 0.00000 0.00061
N7 0.00097 0.00094 0.00001
N8 0.00351 0.00372 -0.00037
V1 -0.00292 0.00019 -0.00099
V2 -0.00275 -0.00072 -0.00154
V3 -0.00021 -0.00051 -0.00057
V4 -0.00170 -0.00338 0.00163
Se1 0.00939 -0.00033 -0.00017
Se2 0.00007 -0.00069 -0.00254
Se3 -0.00007 0.00062 0.00117
Se4 -0.00019 -0.00002 -0.00012
Se5 -0.00329 -0.00031 -0.00005
Se6 0.00009 0.00059 -0.00073
Se7 0.00008 -0.00075 0.00116
Se8 0.00036 0.00005 -0.00042
Se9 -0.06041 0.00036 0.00006
Se10 0.00070 -0.00098 0.00173
Se11 0.00084 0.00166 -0.00436
Se12 0.00053 0.00016 -0.00064
Se13 0.00920 0.00039 -0.00052
Se14 0.00051 0.00062 0.00187
Se15 -0.00046 -0.00096 -0.00212
Se16 -0.00028 0.00006 -0.00065
Ba1 0.00345 -0.00019 -0.00078
Ba2 0.00888 0.00711 0.00136
Ba3 0.00485 -0.00064 -0.00023
Ba4 -0.00041 -0.00122 0.00051
Ba5 -0.00010 0.00007 0.00157
Ba6 -0.00235 -0.00007 -0.00036
Ba7 0.00886 -0.00775 0.00043
Ba8 -0.00154 0.00000 -0.00057
Ba9 -0.00019 0.00005 0.00110
Ba10 0.00012 -0.00030 0.00189
Ba11 -0.00182 0.00007 -0.00104
Ba12 0.00976 0.00786 0.00138
Ba13 -0.00134 0.00058 -0.00060
Ba14 -0.00038 0.00044 0.00040
Ba15 0.00003 -0.00010 0.00056
Ba16 0.00156 0.00013 -0.00057
Ba17 0.01019 -0.00802 0.00149
Ba18 0.00236 0.00034 -0.00113
Ba19 -0.00043 0.00066 -0.00075
Ba20 0.00008 0.00012 0.00118

Se9 moved by -0.01500 -0.00001 0.00002
N1 -0.00043 -0.00076 -0.00095
N2 -0.00114 0.00016 -0.00014
N3 0.00147 -0.00076 0.00095
N4 -0.00011 0.00077 0.00094
N5 0.00009 0.00079 -0.00050
N6 0.00118 -0.00049 0.00164
N7 0.00100 0.00102 0.00116
N8 0.00461 0.00455 -0.00006
V1 -0.00231 0.00066 0.00000
V2 -0.00120 -0.00068 -0.00066
V3 -0.00005 0.00008 -0.00226
V4 -0.00154 -0.00475 -0.00123
Se1 -0.00959 0.00010 0.00081
Se2 -0.00053 0.00093 0.00167
Se3 -0.00067 -0.00108 -0.00333
Se4 -0.00020 -0.00001 -0.00052
Se5 0.00338 0.00004 0.00028
Se6 -0.00037 -0.00074 0.00317
Se7 -0.00049 0.00038 -0.00295
Se8 -0.00014 0.00010 -0.00042
Se9 0.06023 -0.00010 0.00058
Se10 -0.00031 0.00092 -0.00218
Se11 -0.00098 -0.00156 0.00227
Se12 -0.00021 0.00012 -0.00055
Se13 -0.00905 -0.00006 0.00054
Se14 -0.00020 -0.00062 -0.00163
Se15 -0.00050 0.00078 0.00253
Se16 0.00025 0.00001 -0.00057
Ba1 -0.00334 0.00023 -0.00096
Ba2 -0.00885 -0.00692 -0.00178
Ba3 -0.00522 -0.00115 -0.00087
Ba4 -0.00104 -0.00132 0.00052
Ba5 -0.00006 0.00006 0.00028
Ba6 0.00227 0.00002 -0.00076
Ba7 -0.00892 0.00734 -0.00073
Ba8 0.00271 -0.00012 0.00020
Ba9 0.00031 -0.00004 0.00077
Ba10 0.00012 -0.00038 0.00085
Ba11 0.00152 -0.00009 -0.00123
Ba12 -0.00988 -0.00830 0.00153
Ba13 0.00147 0.00073 -0.00048
Ba14 0.00009 0.00051 0.00051
Ba15 0.00018 -0.00004 0.00179
Ba16 -0.00145 -0.00002 -0.00063
Ba17 -0.01032 0.00864 0.00132
Ba18 -0.00069 0.00035 -0.00090
Ba19 -0.00114 0.00053 -0.00039
Ba20 0.00023 0.00010 0.00223

Se9 moved by -0.00001 0.01500 0.00000
N1 -0.00064 -0.00097 -0.00052
N2 -0.00046 -0.00020 -0.00122
N3 0.00150 -0.00079 0.00124
N4 -0.00018 0.00076 0.00167
N5 0.00104 0.00110 -0.00006
N6 0.00081 -0.00024 0.00113
N7 0.00093 0.00108 0.00046
N8 0.00369 0.00352 -0.00057
V1 -0.00240 0.00098 -0.00017
V2 -0.00185 -0.00062 -0.00179
V3 -0.00030 -0.00056 -0.00202
V4 -0.00099 -0.00355 0.00164
Se1 -0.00030 0.00952 -0.00003
Se2 -0.00118 0.00054 0.00171
Se3 0.00042 0.00016 0.00132
Se4 -0.00018 -0.00001 -0.00029
Se5 0.00021 0.00865 0.00003
Se6 0.00061 0.00032 -0.00084
Se7 -0.00074 0.00003 -0.00294
Se8 0.00012 -0.00024 -0.00043
Se9 0.00024 -0.06017 -0.00027
Se10 -0.00060 0.00037 -0.00215
Se11 0.00174 0.00086 -0.00440
Se12 0.00016 0.00053 -0.00063
Se13 -0.00011 -0.00339 -0.00008
Se14 0.00070 0.00023 0.00180
Se15 -0.00110 0.00057 0.00287
Se16 -0.00002 0.00029 -0.00061
Ba1 -0.00015 0.00348 -0.00080
Ba2 0.00703 0.00863 0.00113
Ba3 -0.00005 0.00404 -0.00052
Ba4 -0.00064 -0.00099 0.00056
Ba5 -0.00006 0.00005 0.00036
Ba6 0.00004 0.00152 -0.00054
Ba7 -0.00732 0.00879 -0.00048
Ba8 0.00057 0.00125 -0.00028
Ba9 0.00006 0.00035 0.00088
Ba10 0.00013 -0.00035 0.00194
Ba11 -0.00007 -0.00171 -0.00111
Ba12 0.00809 0.01000 0.00127
Ba13 0.00007 -0.00072 -0.00046
Ba14 -0.00014 0.00020 0.00059
Ba15 0.00013 -0.00005 0.00174
Ba16 0.00000 -0.00218 -0.00070
Ba17 -0.00868 0.01053 0.00153
Ba18 0.00076 -0.00210 -0.00080
Ba19 -0.00083 0.00035 -0.00046
Ba20 0.00013 0.00013 0.00117

Se9 moved by 0.00001 -0.01500 0.00000
N1 -0.00019 -0.00065 -0.00035
N2 -0.00036 0.00030 0.00028
N3 0.00169 -0.00051 0.00121
N4 0.00014 0.00048 0.00077
N5 0.00113 0.00081 -0.00115
N6 0.00121 -0.00024 0.00111
N7 0.00104 0.00088 0.00071
N8 0.00443 0.00475 0.00014
V1 -0.00283 -0.00012 -0.00082
V2 -0.00210 -0.00078 -0.00042
V3 0.00004 0.00013 -0.00081
V4 -0.00224 -0.00459 -0.00124
Se1 0.00009 -0.00976 0.00068
Se2 0.00071 -0.00032 -0.00258
Se3 -0.00117 -0.00061 -0.00348
Se4 -0.00021 -0.00002 -0.00034
Se5 -0.00011 -0.00891 0.00020
Se6 -0.00090 -0.00046 0.00328
Se7 0.00033 -0.00041 0.00115
Se8 0.00011 0.00038 -0.00040
Se9 -0.00032 0.06050 0.00091
Se10 0.00101 -0.00042 0.00170
Se11 -0.00186 -0.00077 0.00232
Se12 0.00016 -0.00025 -0.00056
Se13 0.00029 0.00372 0.00010
Se14 -0.00038 -0.00023 -0.00157
Se15 0.00015 -0.00074 -0.00246
Se16 0.00000 -0.00023 -0.00061
Ba1 0.00026 -0.00344 -0.00094
Ba2 -0.00694 -0.00857 -0.00156
Ba3 -0.00033 -0.00582 -0.00059
Ba4 -0.00081 -0.00155 0.00047
Ba5 -0.00010 0.00008 0.00150
Ba6 -0.00012 -0.00158 -0.00056
Ba7 0.00736 -0.00908 0.00018
Ba8 0.00059 -0.00137 -0.00011
Ba9 0.00006 -0.00034 0.00099
Ba10 0.00011 -0.00032 0.00080
Ba11 -0.00023 0.00169 -0.00116
Ba12 -0.00837 -0.01036 0.00164
Ba13 0.00007 0.00203 -0.00062
Ba14 -0.00015 0.00075 0.00031
Ba15 0.00008 -0.00009 0.00061
Ba16 0.00010 0.00230 -0.00051
Ba17 0.00842 -0.01002 0.00129
Ba18 0.00090 0.00280 -0.00120
Ba19 -0.00075 0.00085 -0.00068
Ba20 0.00018 0.00009 0.00224

Se9 moved by -0.00356 -0.00351 0.01414
N1 -0.00082 -0.00166 0.00265
N2 -0.00129 0.00027 0.00100
N3 0.00203 -0.00042 0.00182
N4 -0.00046 0.00124 0.00357
N5 0.00036 0.00106 0.00039
N6 0.00171 -0.00094 0.00423
N7 0.00111 0.00076 0.00171
N8 0.00210 0.00269 0.00309
V1 -0.00181 0.00092 -0.00228
V2 -0.00093 -0.00126 -0.00246
V3 -0.00097 0.00075 -0.00361
V4 -0.00098 -0.00423 -0.00128
Se1 -0.00175 -0.00203 -0.00088
Se2 -0.00209 0.00217 0.00026
Se3 0.00093 0.00092 -0.00133
Se4 -0.00027 0.00001 0.00521
Se5 0.00069 -0.00210 -0.00293
Se6 -0.00215 -0.00212 0.00301
Se7 0.00122 -0.00144 0.00012
Se8 -0.00008 0.00022 0.00118
Se9 0.01385 0.01365 -0.04506
Se10 0.00218 -0.00187 0.00044
Se11 -0.00337 -0.00290 0.00158
Se12 -0.00001 -0.00006 0.00153
Se13 -0.00161 0.00086 -0.00296
Se14 0.00164 0.00149 -0.00005
Se15 -0.00187 0.00199 0.00107
Se16 0.00005 -0.00010 0.00097
Ba1 -0.00069 -0.00094 0.01397
Ba2 -0.00254 -0.00250 0.00479
Ba3 0.00000 -0.00060 0.00701
Ba4 -0.00118 -0.00185 -0.00228
Ba5 0.00039 -0.00041 -0.00155
Ba6 0.00049 -0.00036 -0.00058
Ba7 -0.00023 -0.00048 0.00460
Ba8 0.00086 -0.00056 0.00008
Ba9 0.00035 -0.00030 -0.00062
Ba10 0.00057 0.00009 -0.00091
Ba11 0.00029 0.00039 -0.00077
Ba12 -0.00428 -0.00449 0.00604
Ba13 0.00047 0.00117 -0.00017
Ba14 -0.00007 0.00071 -0.00139
Ba15 -0.00029 0.00010 -0.00137
Ba16 -0.00031 0.00049 -0.00056
Ba17 -0.00032 -0.00017 0.00583
Ba18 0.00038 0.00114 -0.00058
Ba19 -0.00084 0.00078 -0.00211
Ba20 -0.00025 -0.00012 -0.00054

Se9 moved by 0.00356 0.00351 -0.01414
N1 0.00000 0.00003 -0.00352
N2 0.00048 -0.00018 -0.00193
N3 0.00115 -0.00088 0.00062
N4 0.00042 0.00000 -0.00113
N5 0.00181 0.00084 -0.00158
N6 0.00031 0.00045 -0.00198
N7 0.00086 0.00121 -0.00054
N8 0.00608 0.00563 -0.00356
V1 -0.00343 -0.00007 0.00128
V2 -0.00303 -0.00014 0.00024
V3 0.00072 -0.00118 0.00078
V4 -0.00228 -0.00392 0.00168
Se1 0.00154 0.00179 0.00153
Se2 0.00161 -0.00191 -0.00116
Se3 -0.00169 -0.00140 -0.00079
Se4 -0.00012 -0.00004 -0.00578
Se5 -0.00059 0.00183 0.00316
Se6 0.00182 0.00194 -0.00059
Se7 -0.00164 0.00109 -0.00189
Se8 0.00030 -0.00007 -0.00202
Se9 -0.01408 -0.01335 0.04555
Se10 -0.00176 0.00180 -0.00093
Se11 0.00329 0.00305 -0.00366
Se12 0.00033 0.00033 -0.00273
Se13 0.00177 -0.00053 0.00298
Se14 -0.00130 -0.00147 0.00025
Se15 0.00093 -0.00219 -0.00063
Se16 -0.00007 0.00016 -0.00221
Ba1 0.00084 0.00100 -0.01454
Ba2 0.00214 0.00218 -0.00526
Ba3 -0.00042 -0.00122 -0.00901
Ba4 -0.00026 -0.00068 0.00334
Ba5 -0.00054 0.00054 0.00341
Ba6 -0.00056 0.00030 -0.00049
Ba7 -0.00032 0.00065 -0.00494
Ba8 0.00031 0.00046 -0.00051
Ba9 -0.00024 0.00032 0.00249
Ba10 -0.00032 -0.00076 0.00366
Ba11 -0.00058 -0.00040 -0.00145
Ba12 0.00452 0.00453 -0.00319
Ba13 -0.00034 0.00014 -0.00096
Ba14 -0.00023 0.00023 0.00230
Ba15 0.00050 -0.00023 0.00372
Ba16 0.00041 -0.00037 -0.00060
Ba17 0.00070 0.00016 -0.00302
Ba18 0.00129 -0.00046 -0.00147
Ba19 -0.00073 0.00041 0.00097
Ba20 0.00055 0.00033 0.00396

Se10 moved by 0.01500 0.00001 -0.00002
N1 -0.00055 -0.00095 -0.00036
N2 -0.00037 0.00013 -0.00065
N3 0.00145 -0.00060 0.00112
N4 -0.00043 0.00064 0.00136
N5 0.00104 0.00093 -0.00083
N6 0.00150 -0.00030 0.00137
N7 0.00101 0.00101 0.00064
N8 0.00431 0.00417 -0.00005
V1 -0.00244 0.00041 -0.00057
V2 -0.00183 -0.00073 -0.00120
V3 -0.00018 -0.00014 -0.00149
V4 -0.00185 -0.00414 0.00017
Se1 0.00031 -0.00093 -0.00172
Se2 0.00954 0.00013 -0.00048
Se3 -0.00014 -0.00024 -0.00106
Se4 0.00044 -0.00118 -0.00261
Se5 0.00055 0.00088 0.00227
Se6 0.00894 -0.00008 0.00117
Se7 0.00004 -0.00018 -0.00086
Se8 0.00074 0.00105 0.00173
Se9 0.00041 -0.00066 0.00235
Se10 -0.05820 -0.00004 -0.00012
Se11 -0.00043 0.00004 -0.00101
Se12 0.00066 -0.00090 0.00153
Se13 0.00065 0.00103 -0.00211
Se14 -0.00334 0.00004 0.00010
Se15 -0.00057 -0.00007 0.00019
Se16 0.00049 0.00087 -0.00258
Ba1 0.00893 -0.00706 -0.00042
Ba2 0.00149 -0.00017 -0.00023
Ba3 -0.00016 -0.00088 -0.00113
Ba4 -0.00071 -0.00131 0.00006
Ba5 -0.00168 0.00007 0.00095
Ba6 0.00951 0.00773 -0.00052
Ba7 0.00373 0.00007 -0.00009
Ba8 0.00055 -0.00003 0.00037
Ba9 -0.00010 0.00006 0.00129
Ba10 -0.00272 -0.00033 0.00138
Ba11 0.00911 -0.00764 -0.00139
Ba12 -0.00227 0.00005 0.00141
Ba13 0.00013 0.00058 0.00000
Ba14 -0.00005 0.00046 0.00096
Ba15 0.00363 0.00002 0.00115
Ba16 0.00867 0.00700 -0.00066
Ba17 -0.00153 0.00001 0.00143
Ba18 0.00095 0.00036 -0.00161
Ba19 -0.00075 0.00061 -0.00111
Ba20 0.00164 0.00011 0.00172

Se10 moved by -0.01500 -0.00001 0.00002
N1 -0.00028 -0.00068 -0.00055
N2 -0.00044 -0.00003 -0.00028
N3 0.00173 -0.00070 0.00132
N4 0.00038 0.00060 0.00109
N5 0.00113 0.00098 -0.00037
N6 0.00051 -0.00019 0.00088
N7 0.00097 0.00096 0.00053
N8 0.00384 0.00412 -0.00040
V1 -0.00280 0.00043 -0.00042
V2 -0.00212 -0.00067 -0.00101
V3 -0.00008 -0.00029 -0.00135
V4 -0.00139 -0.00400 0.00023
Se1 -0.00054 0.00070 0.00235
Se2 -0.01001 0.00011 -0.00040
Se3 -0.00061 -0.00023 -0.00109
Se4 -0.00082 0.00115 0.00202
Se5 -0.00044 -0.00114 -0.00205
Se6 -0.00925 -0.00007 0.00126
Se7 -0.00045 -0.00019 -0.00093
Se8 -0.00053 -0.00091 -0.00256
Se9 -0.00059 0.00094 -0.00168
Se10 0.05859 -0.00005 -0.00038
Se11 0.00031 0.00006 -0.00106
Se12 -0.00035 0.00118 -0.00271
Se13 -0.00050 -0.00071 0.00212
Se14 0.00367 -0.00003 0.00012
Se15 -0.00037 -0.00011 0.00026
Se16 -0.00049 -0.00080 0.00137
Ba1 -0.00924 0.00763 -0.00128
Ba2 -0.00189 -0.00016 -0.00026
Ba3 -0.00024 -0.00092 0.00001
Ba4 -0.00075 -0.00123 0.00097
Ba5 0.00152 0.00006 0.00089
Ba6 -0.00916 -0.00725 -0.00057
Ba7 -0.00422 0.00004 -0.00017
Ba8 0.00062 -0.00008 -0.00077
Ba9 0.00021 -0.00005 0.00057
Ba10 0.00296 -0.00034 0.00133
Ba11 -0.00900 0.00710 -0.00086
Ba12 0.00256 0.00005 0.00152
Ba13 0.00000 0.00073 -0.00109
Ba14 -0.00025 0.00049 -0.00006
Ba15 -0.00342 -0.00014 0.00120
Ba16 -0.00897 -0.00741 -0.00052
Ba17 0.00184 0.00005 0.00140
Ba18 0.00072 0.00033 -0.00042
Ba19 -0.00082 0.00059 -0.00004
Ba20 -0.00134 0.00010 0.00168

Se10 moved by -0.00001 0.01500 0.00000
N1 -0.00058 -0.00111 -0.00075
N2 -0.00046 -0.00014 -0.00049
N3 0.00166 -0.00057 0.00101
N4 -0.00007 0.00100 0.00136
N5 0.00093 0.00106 -0.00054
N6 0.00099 0.00021 0.00106
N7 0.00099 0.00110 0.00076
N8 0.00408 0.00397 -0.00044
V1 -0.00260 0.00060 -0.00050
V2 -0.00187 -0.00088 -0.00120
V3 -0.00012 -0.00025 -0.00137
V4 -0.00154 -0.00400 0.00023
Se1 -0.00105 0.00024 0.00245
Se2 -0.00022 0.01007 -0.00035
Se3 -0.00037 -0.00049 -0.00107
Se4 -0.00123 0.00045 0.00194
Se5 0.00115 0.00035 0.00238
Se6 -0.00014 -0.00341 0.00123
Se7 -0.00020 0.00011 -0.00089
Se8 0.00101 0.00040 0.00161
Se9 -0.00105 0.00053 -0.00176
Se10 0.00026 -0.05912 0.00007
Se11 -0.00006 0.00034 -0.00107
Se12 -0.00080 0.00058 -0.00265
Se13 0.00120 0.00051 -0.00219
Se14 0.00012 0.00921 0.00022
Se15 -0.00046 -0.00014 0.00017
Se16 0.00084 0.00041 -0.00255
Ba1 -0.00763 0.00947 -0.00134
Ba2 -0.00021 -0.00332 -0.00009
Ba3 -0.00030 -0.00098 0.00003
Ba4 -0.00079 -0.00131 0.00097
Ba5 -0.00006 -0.00160 0.00086
Ba6 0.00782 0.00944 -0.00058
Ba7 -0.00023 0.00413 -0.00020
Ba8 0.00059 -0.00005 0.00041
Ba9 0.00010 0.00008 0.00135
Ba10 0.00012 0.00142 0.00141
Ba11 -0.00731 0.00890 -0.00085
Ba12 0.00013 0.00176 0.00145
Ba13 -0.00001 0.00069 -0.00111
Ba14 -0.00021 0.00047 -0.00004
Ba15 0.00020 0.00351 0.00118
Ba16 0.00703 0.00896 -0.00066
Ba17 0.00015 -0.00177 0.00138
Ba18 0.00098 0.00030 -0.00161
Ba19 -0.00071 0.00064 -0.00108
Ba20 0.00016 -0.00179 0.00168

Se10 moved by 0.00001 -0.01500 0.00000
N1 -0.00024 -0.00053 -0.00016
N2 -0.00035 0.00024 -0.00045
N3 0.00153 -0.00072 0.00143
N4 0.00003 0.00024 0.00109
N5 0.00125 0.00085 -0.00066
N6 0.00102 -0.00069 0.00119
N7 0.00099 0.00087 0.00041
N8 0.00407 0.00432 0.00000
V1 -0.00264 0.00024 -0.00048
V2 -0.00208 -0.00052 -0.00101
V3 -0.00013 -0.00018 -0.00147
V4 -0.00170 -0.00414 0.00017
Se1 0.00084 -0.00046 -0.00181
Se2 -0.00026 -0.00982 -0.00053
Se3 -0.00039 0.00002 -0.00109
Se4 0.00084 -0.00050 -0.00253
Se5 -0.00105 -0.00060 -0.00217
Se6 -0.00017 0.00325 0.00120
Se7 -0.00021 -0.00047 -0.00090
Se8 -0.00079 -0.00027 -0.00244
Se9 0.00086 -0.00026 0.00242
Se10 0.00014 0.05905 -0.00058
Se11 -0.00006 -0.00025 -0.00100
Se12 0.00112 -0.00029 0.00147
Se13 -0.00103 -0.00020 0.00219
Se14 0.00021 -0.00920 0.00001
Se15 -0.00048 -0.00004 0.00028
Se16 -0.00086 -0.00033 0.00133
Ba1 0.00721 -0.00900 -0.00037
Ba2 -0.00019 0.00300 -0.00037
Ba3 -0.00010 -0.00082 -0.00116
Ba4 -0.00066 -0.00123 0.00006
Ba5 -0.00009 0.00172 0.00097
Ba6 -0.00736 -0.00906 -0.00051
Ba7 -0.00026 -0.00402 -0.00007
Ba8 0.00058 -0.00006 -0.00081
Ba9 0.00002 -0.00007 0.00051
Ba10 0.00012 -0.00209 0.00133
Ba11 0.00754 -0.00936 -0.00141
Ba12 0.00016 -0.00166 0.00145
Ba13 0.00014 0.00062 0.00001
Ba14 -0.00009 0.00049 0.00094
Ba15 0.00001 -0.00363 0.00118
Ba16 -0.00746 -0.00929 -0.00052
Ba17 0.00017 0.00183 0.00145
Ba18 0.00069 0.00039 -0.00041
Ba19 -0.00086 0.00055 -0.00006
Ba20 0.00015 0.00200 0.00170

Se10 moved by -0.00356 -0.00351 0.01414
N1 -0.00095 -0.00082 0.00839
N2 -0.00124 0.00026 0.00078
N3 0.00162 -0.00121 0.00213
N4 -0.00043 0.00110 0.00288
N5 0.00004 0.00081 0.00064
N6 0.00159 -0.00118 0.00382
N7 0.00074 0.00113 0.00164
N8 0.00415 0.00429 0.00107
V1 -0.00119 0.00242 -0.00361
V2 -0.00102 -0.00113 -0.00249
V3 -0.00040 0.00008 -0.00361
V4 -0.00136 -0.00451 -0.00064
Se1 -0.00189 0.00188 0.00103
Se2 -0.00254 -0.00234 -0.00161
Se3 -0.00015 -0.00019 0.00047
Se4 -0.00185 0.00203 0.00082
Se5 0.00164 0.00154 -0.00011
Se6 -0.00230 0.00073 -0.00200
Se7 -0.00010 -0.00008 0.00094
Se8 0.00140 0.00147 -0.00033
Se9 0.00184 -0.00157 0.00106
Se10 0.01415 0.01411 -0.04359
Se11 -0.00007 0.00007 0.00030
Se12 0.00200 -0.00152 0.00043
Se13 -0.00230 -0.00199 0.00177
Se14 0.00099 -0.00224 -0.00283
Se15 -0.00011 0.00026 0.00558
Se16 -0.00198 -0.00185 0.00126
Ba1 0.00024 -0.00100 0.00403
Ba2 -0.00058 0.00068 -0.00004
Ba3 -0.00052 -0.00043 -0.00235
Ba4 -0.00120 -0.00107 -0.00131
Ba5 0.00032 0.00042 0.00061
Ba6 -0.00431 -0.00426 0.00424
Ba7 -0.00142 -0.00088 0.01424
Ba8 0.00118 0.00023 -0.00270
Ba9 0.00052 0.00000 -0.00096
Ba10 0.00079 -0.00071 0.00157
Ba11 -0.00105 0.00007 0.00359
Ba12 0.00070 -0.00038 0.00153
Ba13 0.00022 0.00055 -0.00250
Ba14 0.00021 0.00013 -0.00151
Ba15 -0.00133 -0.00240 0.00485
Ba16 -0.00365 -0.00375 0.00416
Ba17 0.00056 0.00047 0.00172
Ba18 0.00063 -0.00012 -0.00261
Ba19 -0.00118 0.00027 -0.00214
Ba20 -0.00023 0.00060 0.00125

Se10 moved by 0.00356 0.00351 -0.01414
N1 0.00013 -0.00079 -0.00918
N2 0.00042 -0.00016 -0.00171
N3 0.00157 -0.00010 0.00032
N4 0.00040 0.00013 -0.00046
N5 0.00214 0.00109 -0.00184
N6 0.00043 0.00069 -0.00158
N7 0.00124 0.00084 -0.00047
N8 0.00400 0.00400 -0.00151
V1 -0.00404 -0.00155 0.00260
V2 -0.00295 -0.00027 0.00028
V3 0.00014 -0.00051 0.00078
V4 -0.00188 -0.00363 0.00104
Se1 0.00169 -0.00213 -0.00036
Se2 0.00206 0.00258 0.00073
Se3 -0.00061 -0.00028 -0.00261
Se4 0.00144 -0.00204 -0.00144
Se5 -0.00155 -0.00181 0.00038
Se6 0.00199 -0.00089 0.00443
Se7 -0.00031 -0.00028 -0.00272
Se8 -0.00117 -0.00132 -0.00053
Se9 -0.00206 0.00187 -0.00036
Se10 -0.01371 -0.01413 0.04354
Se11 -0.00005 0.00003 -0.00236
Se12 -0.00166 0.00179 -0.00163
Se13 0.00249 0.00234 -0.00174
Se14 -0.00066 0.00225 0.00306
Se15 -0.00085 -0.00044 -0.00520
Se16 0.00194 0.00189 -0.00249
Ba1 -0.00007 0.00097 -0.00571
Ba2 0.00019 -0.00101 -0.00049
Ba3 0.00013 -0.00137 0.00122
Ba4 -0.00025 -0.00147 0.00234
Ba5 -0.00047 -0.00028 0.00127
Ba6 0.00428 0.00426 -0.00527
Ba7 0.00091 0.00097 -0.01574
Ba8 -0.00002 -0.00034 0.00230
Ba9 -0.00040 0.00001 0.00283
Ba10 -0.00054 0.00004 0.00119
Ba11 0.00069 -0.00003 -0.00583
Ba12 -0.00043 0.00049 0.00135
Ba13 -0.00009 0.00076 0.00140
Ba14 -0.00050 0.00082 0.00241
Ba15 0.00155 0.00225 -0.00180
Ba16 0.00369 0.00380 -0.00540
Ba17 -0.00025 -0.00042 0.00107
Ba18 0.00105 0.00082 0.00058
Ba19 -0.00039 0.00092 0.00100
Ba20 0.00053 -0.00038 0.00218

Se11 moved by 0.01500 0.00001 -0.00002
N1 -0.00021 -0.00090 -0.00026
N2 0.00019 -0.00014 -0.01069
N3 0.00263 -0.00040 0.00059
N4 0.00018 0.00042 0.00113
N5 0.00126 0.00172 -0.00164
N6 0.00061 -0.00016 0.00094
N7 -0.00260 0.00037 0.00287
N8 -0.00287 0.00116 0.00437
V1 -0.00482 0.00029 -0.00014
V2 -0.00294 -0.00069 -0.00145
V3 0.00064 -0.00009 -0.00152
V4 0.01864 -0.00135 -0.00255
Se1 0.00058 0.00136 0.00224
Se2 0.00009 0.00012 -0.00055
Se3 0.00636 -0.00023 -0.00117
Se4 -0.00019 0.00000 -0.00056
Se5 0.00040 -0.00126 -0.00207
Se6 0.00028 -0.00008 0.00109
Se7 0.00471 0.00009 -0.00091
Se8 0.00012 0.00005 -0.00033
Se9 0.00081 0.00194 -0.00251
Se10 -0.00016 -0.00003 -0.00034
Se11 -0.06264 -0.00026 0.00273
Se12 0.00016 0.00015 -0.00055
Se13 0.00094 -0.00146 0.00225
Se14 0.00003 -0.00001 0.00016
Se15 -0.00304 -0.00014 0.00026
Se16 0.00001 0.00001 -0.00081
Ba1 0.00006 0.00004 -0.00008
Ba2 0.00094 -0.00013 -0.00032
Ba3 0.01392 0.01026 0.00463
Ba4 -0.00060 -0.00124 -0.00028
Ba5 -0.00009 0.00009 0.00103
Ba6 -0.00007 -0.00002 -0.00108
Ba7 0.00149 0.00005 0.00003
Ba8 0.00934 -0.00776 -0.00166
Ba9 -0.00014 0.00010 0.00129
Ba10 0.00011 -0.00035 0.00152
Ba11 -0.00018 -0.00002 -0.00160
Ba12 -0.00171 0.00002 0.00174
Ba13 0.00860 0.00846 -0.00192
Ba14 -0.00014 0.00064 0.00081
Ba15 0.00009 -0.00007 0.00126
Ba16 0.00005 0.00003 0.00007
Ba17 -0.00283 0.00002 0.00157
Ba18 0.01293 -0.01136 0.00178
Ba19 -0.00097 0.00058 -0.00131
Ba20 0.00017 0.00011 0.00182

Se11 moved by -0.01500 -0.00001 0.00002
N1 -0.00061 -0.00072 -0.00060
N2 -0.00098 0.00021 0.00965
N3 0.00055 -0.00090 0.00183
N4 -0.00022 0.00081 0.00131
N5 0.00089 0.00019 0.00041
N6 0.00143 -0.00034 0.00133
N7 0.00459 0.00158 -0.00165
N8 0.01105 0.00708 -0.00483
V1 -0.00045 0.00055 -0.00081
V2 -0.00102 -0.00070 -0.00074
V3 -0.00090 -0.00032 -0.00131
V4 -0.02193 -0.00676 0.00328
Se1 -0.00080 -0.00159 -0.00158
Se2 -0.00057 0.00012 -0.00033
Se3 -0.00713 -0.00025 -0.00098
Se4 -0.00020 -0.00003 -0.00005
Se5 -0.00029 0.00098 0.00232
Se6 -0.00059 -0.00008 0.00135
Se7 -0.00513 -0.00046 -0.00091
Se8 0.00010 0.00009 -0.00051
Se9 -0.00101 -0.00166 0.00321
Se10 0.00057 -0.00003 -0.00013
Se11 0.06275 0.00051 -0.00436
Se12 0.00016 0.00013 -0.00065
Se13 -0.00078 0.00179 -0.00222
Se14 0.00029 0.00002 0.00006
Se15 0.00210 -0.00004 0.00016
Se16 -0.00004 0.00005 -0.00041
Ba1 0.00005 -0.00001 -0.00161
Ba2 -0.00134 -0.00019 -0.00034
Ba3 -0.01485 -0.01270 -0.00599
Ba4 -0.00087 -0.00130 0.00133
Ba5 -0.00006 0.00004 0.00083
Ba6 -0.00001 -0.00004 -0.00001
Ba7 -0.00197 0.00006 -0.00036
Ba8 -0.00780 0.00715 0.00115
Ba9 0.00025 -0.00010 0.00058
Ba10 0.00013 -0.00032 0.00122
Ba11 -0.00012 0.00000 -0.00064
Ba12 0.00200 0.00008 0.00114
Ba13 -0.00815 -0.00669 0.00073
Ba14 -0.00015 0.00032 0.00009
Ba15 0.00012 -0.00006 0.00109
Ba16 0.00005 0.00009 -0.00126
Ba17 0.00314 0.00004 0.00122
Ba18 -0.01164 0.01265 -0.00391
Ba19 -0.00062 0.00061 0.00019
Ba20 0.00014 0.00010 0.00159

Se11 moved by -0.00001 0.01500 0.00000
N1 -0.00071 -0.00150 0.00014
N2 -0.00240 -0.00240 0.00182
N3 0.00141 -0.00035 0.00233
N4 0.00007 0.00063 0.00115
N5 0.00093 0.00216 -0.00152
N6 0.00103 0.00036 0.00122
N7 0.00229 0.00591 -0.01020
N8 0.00303 0.00008 0.00498
V1 -0.00228 0.00114 -0.00113
V2 -0.00248 -0.00139 -0.00090
V3 -0.00072 -0.00329 -0.00187
V4 0.00227 0.00982 -0.00213
Se1 0.00141 0.00056 0.00244
Se2 -0.00023 -0.00024 -0.00036
Se3 -0.00102 0.00665 -0.00121
Se4 -0.00015 -0.00004 -0.00036
Se5 -0.00118 0.00049 0.00227
Se6 -0.00014 0.00033 0.00138
Se7 -0.00033 -0.00271 -0.00115
Se8 0.00009 0.00002 -0.00048
Se9 0.00150 0.00096 -0.00220
Se10 0.00020 0.00026 -0.00015
Se11 -0.00018 -0.06588 0.00371
Se12 0.00017 0.00019 -0.00031
Se13 -0.00101 0.00058 -0.00184
Se14 0.00016 -0.00015 0.00033
Se15 -0.00027 0.00558 0.00049
Se16 -0.00004 0.00009 -0.00037
Ba1 0.00009 0.00003 -0.00032
Ba2 -0.00015 0.00084 0.00003
Ba3 0.01131 0.01099 0.00424
Ba4 -0.00072 -0.00180 -0.00030
Ba5 -0.00008 -0.00003 0.00097
Ba6 -0.00008 -0.00001 -0.00015
Ba7 -0.00021 -0.00245 0.00005
Ba8 -0.00638 0.00836 0.00123
Ba9 -0.00009 -0.00057 0.00027
Ba10 0.00013 -0.00029 0.00119
Ba11 -0.00016 -0.00004 -0.00183
Ba12 0.00006 -0.00173 0.00133
Ba13 0.00838 0.01030 -0.00278
Ba14 -0.00077 0.00056 0.00112
Ba15 0.00011 -0.00006 0.00092
Ba16 0.00007 0.00002 -0.00131
Ba17 0.00007 0.00176 0.00141
Ba18 -0.01263 0.01503 -0.00393
Ba19 -0.00033 0.00108 0.00001
Ba20 0.00016 0.00009 0.00162

Se11 moved by 0.00001 -0.01500 0.00000
N1 -0.00010 -0.00012 -0.00101
N2 0.00155 0.00252 -0.00269
N3 0.00178 -0.00094 0.00009
N4 -0.00011 0.00060 0.00129
N5 0.00125 -0.00025 0.00029
N6 0.00098 -0.00083 0.00103
N7 -0.00031 -0.00394 0.01126
N8 0.00513 0.00826 -0.00545
V1 -0.00296 -0.00031 0.00015
V2 -0.00148 0.00000 -0.00129
V3 0.00047 0.00287 -0.00096
V4 -0.00555 -0.01801 0.00292
Se1 -0.00162 -0.00081 -0.00178
Se2 -0.00024 0.00048 -0.00052
Se3 0.00026 -0.00710 -0.00094
Se4 -0.00025 0.00001 -0.00025
Se5 0.00128 -0.00077 -0.00203
Se6 -0.00017 -0.00048 0.00105
Se7 -0.00007 0.00234 -0.00064
Se8 0.00013 0.00012 -0.00036
Se9 -0.00171 -0.00067 0.00289
Se10 0.00021 -0.00033 -0.00032
Se11 0.00047 0.06574 -0.00538
Se12 0.00015 0.00008 -0.00089
Se13 0.00117 -0.00024 0.00187
Se14 0.00017 0.00015 -0.00011
Se15 -0.00068 -0.00581 -0.00009
Se16 0.00001 -0.00003 -0.00086
Ba1 0.00002 0.00001 -0.00137
Ba2 -0.00025 -0.00116 -0.00066
Ba3 -0.01230 -0.01318 -0.00555
Ba4 -0.00074 -0.00075 0.00135
Ba5 -0.00008 0.00015 0.00089
Ba6 0.00000 -0.00005 -0.00093
Ba7 -0.00028 0.00256 -0.00040
Ba8 0.00801 -0.00882 -0.00172
Ba9 0.00020 0.00056 0.00161
Ba10 0.00012 -0.00038 0.00155
Ba11 -0.00014 0.00002 -0.00042
Ba12 0.00022 0.00183 0.00155
Ba13 -0.00776 -0.00859 0.00153
Ba14 0.00049 0.00041 -0.00021
Ba15 0.00010 -0.00007 0.00143
Ba16 0.00004 0.00009 0.00013
Ba17 0.00024 -0.00170 0.00139
Ba18 0.01359 -0.01376 0.00176
Ba19 -0.00124 0.00012 -0.00114
Ba20 0.00015 0.00012 0.00179

Se11 moved by -0.00356 -0.00351 0.01414
N1 -0.00047 -0.00101 0.00127
N2 -0.00541 0.00158 0.00783
N3 0.00134 -0.00007 0.00012
N4 -0.00038 0.00100 0.00310
N5 -0.00087 0.00029 -0.00127
N6 0.00378 -0.00202 0.00622
N7 0.00237 0.00026 0.00726
N8 0.01093 0.00995 0.00271
V1 -0.00191 0.00026 -0.00065
V2 -0.00014 -0.00057 -0.00125
V3 -0.00177 0.00206 -0.00271
V4 -0.01072 -0.01557 0.07385
Se1 0.00182 0.00200 -0.00022
Se2 -0.00031 0.00023 0.00097
Se3 -0.00213 -0.00134 -0.00363
Se4 -0.00034 -0.00008 0.00199
Se5 -0.00199 0.00248 0.00050
Se6 -0.00027 -0.00020 0.00318
Se7 -0.00131 -0.00027 -0.00407
Se8 0.00031 -0.00001 0.00157
Se9 -0.00384 -0.00367 0.00267
Se10 0.00032 -0.00014 0.00109
Se11 0.01780 0.01961 -0.15831
Se12 0.00037 0.00020 0.00163
Se13 0.00272 -0.00220 0.00052
Se14 0.00018 0.00010 0.00669
Se15 -0.00008 -0.00105 -0.00356
Se16 -0.00030 0.00014 0.00156
Ba1 0.00066 0.00063 -0.00341
Ba2 0.00005 0.00080 0.04463
Ba3 -0.00264 -0.00302 0.00434
Ba4 -0.00242 -0.00240 -0.00078
Ba5 0.00005 -0.00015 -0.00174
Ba6 -0.00062 0.00058 -0.00265
Ba7 -0.00068 0.00080 0.00083
Ba8 -0.00267 0.00164 0.00616
Ba9 0.00103 -0.00215 -0.00052
Ba10 0.00015 -0.00022 -0.00093
Ba11 -0.00074 -0.00061 -0.00299
Ba12 0.00063 0.00064 0.00289
Ba13 -0.00629 -0.00644 0.00616
Ba14 0.00056 0.00148 -0.00122
Ba15 0.00010 -0.00014 -0.00108
Ba16 0.00063 -0.00051 -0.00272
Ba17 0.00086 -0.00054 0.00225
Ba18 0.00354 -0.00369 0.00404
Ba19 -0.00169 0.00108 -0.00131
Ba20 -0.00001 0.00018 -0.00115

Se11 moved by 0.00356 0.00351 -0.01414
N1 -0.00036 -0.00062 -0.00212
N2 0.00477 -0.00157 -0.00886
N3 0.00185 -0.00126 0.00235
N4 0.00034 0.00024 -0.00064
N5 0.00302 0.00161 0.00009
N6 -0.00173 0.00150 -0.00392
N7 -0.00042 0.00167 -0.00616
N8 -0.00296 -0.00190 -0.00315
V1 -0.00335 0.00061 -0.00037
V2 -0.00380 -0.00084 -0.00097
V3 0.00150 -0.00242 -0.00013
V4 0.00770 0.00780 -0.07867
Se1 -0.00203 -0.00224 0.00082
Se2 -0.00016 0.00002 -0.00185
Se3 0.00140 0.00088 0.00148
Se4 -0.00006 0.00005 -0.00259
Se5 0.00208 -0.00272 -0.00029
Se6 -0.00003 0.00004 -0.00075
Se7 0.00089 -0.00009 0.00230
Se8 -0.00008 0.00015 -0.00240
Se9 0.00359 0.00391 -0.00197
Se10 0.00009 0.00007 -0.00157
Se11 -0.01848 -0.01997 0.15911
Se12 -0.00005 0.00007 -0.00281
Se13 -0.00252 0.00252 -0.00051
Se14 0.00014 -0.00009 -0.00638
Se15 -0.00087 0.00086 0.00398
Se16 0.00028 -0.00007 -0.00278
Ba1 -0.00054 -0.00058 0.00171
Ba2 -0.00032 -0.00096 -0.04279
Ba3 0.00234 0.00130 -0.00548
Ba4 0.00098 -0.00012 0.00181
Ba5 -0.00020 0.00027 0.00359
Ba6 0.00053 -0.00062 0.00155
Ba7 0.00018 -0.00067 -0.00114
Ba8 0.00382 -0.00175 -0.00654
Ba9 -0.00093 0.00220 0.00239
Ba10 0.00009 -0.00045 0.00367
Ba11 0.00044 0.00057 0.00075
Ba12 -0.00033 -0.00053 0.00003
Ba13 0.00663 0.00798 -0.00726
Ba14 -0.00087 -0.00057 0.00213
Ba15 0.00011 0.00001 0.00343
Ba16 -0.00051 0.00061 0.00152
Ba17 -0.00054 0.00059 0.00058
Ba18 -0.00185 0.00433 -0.00599
Ba19 0.00012 0.00010 0.00015
Ba20 0.00031 0.00003 0.00454

Se12 moved by 0.01500 0.00001 -0.00002
N1 0.00005 -0.00139 -0.00419
N2 0.00082 -0.00005 -0.00065
N3 0.00163 -0.00042 0.00086
N4 0.00030 0.00084 -0.00201
N5 0.00279 0.00129 -0.00064
N6 0.00099 -0.00171 0.00577
N7 0.00090 0.00082 0.00058
N8 0.00372 0.00412 0.00126
V1 -0.00375 -0.00053 0.00103
V2 -0.00370 -0.00012 0.00022
V3 -0.00128 0.00068 -0.00266
V4 -0.00263 -0.00476 0.00007
Se1 -0.00010 -0.00010 0.00030
Se2 0.00017 -0.00096 -0.00240
Se3 -0.00047 -0.00020 -0.00152
Se4 0.00883 0.00054 0.00034
Se5 0.00032 -0.00014 0.00003
Se6 0.00014 0.00066 -0.00128
Se7 -0.00025 -0.00026 -0.00122
Se8 -0.00328 0.00048 -0.00033
Se9 0.00027 0.00014 0.00024
Se10 0.00072 -0.00099 0.00159
Se11 -0.00006 0.00006 -0.00081
Se12 -0.05730 0.00223 0.00259
Se13 -0.00024 0.00017 -0.00010
Se14 0.00083 0.00123 0.00228
Se15 -0.00039 0.00000 0.00038
Se16 0.00945 -0.00041 -0.00064
Ba1 -0.00158 -0.00009 -0.00074
Ba2 -0.00022 -0.00016 -0.00079
Ba3 0.00003 -0.00079 -0.00033
Ba4 0.00316 -0.00111 -0.00168
Ba5 0.01005 -0.00805 0.00219
Ba6 0.00155 -0.00017 -0.00046
Ba7 -0.00028 0.00005 -0.00061
Ba8 0.00036 0.00004 -0.00003
Ba9 -0.00254 0.00011 -0.00110
Ba10 0.01130 0.00912 0.00133
Ba11 0.00306 0.00013 -0.00096
Ba12 0.00013 0.00006 0.00220
Ba13 -0.00013 0.00056 -0.00047
Ba14 -0.00130 0.00049 0.00073
Ba15 0.01083 -0.00881 0.00067
Ba16 -0.00238 0.00019 -0.00035
Ba17 0.00016 0.00002 0.00201
Ba18 0.00105 0.00029 -0.00107
Ba19 0.00028 0.00062 -0.00065
Ba20 0.00817 0.00624 0.00090

Se12 moved by -0.01500 -0.00001 0.00002
N1 -0.00086 -0.00025 0.00336
N2 -0.00164 0.00015 -0.00028
N3 0.00159 -0.00089 0.00159
N4 -0.00032 0.00042 0.00447
N5 -0.00062 0.00061 -0.00056
N6 0.00099 0.00124 -0.00351
N7 0.00108 0.00115 0.00060
N8 0.00439 0.00414 -0.00171
V1 -0.00148 0.00139 -0.00203
V2 -0.00026 -0.00129 -0.00243
V3 0.00103 -0.00112 -0.00016
V4 -0.00060 -0.00337 0.00034
Se1 -0.00011 -0.00013 0.00038
Se2 -0.00066 0.00121 0.00151
Se3 -0.00028 -0.00026 -0.00063
Se4 -0.00922 -0.00056 -0.00095
Se5 -0.00023 -0.00013 0.00020
Se6 -0.00046 -0.00083 0.00370
Se7 -0.00016 -0.00010 -0.00056
Se8 0.00350 -0.00034 -0.00051
Se9 -0.00047 0.00015 0.00043
Se10 -0.00030 0.00092 -0.00207
Se11 -0.00007 0.00004 -0.00126
Se12 0.05757 -0.00214 -0.00387
Se13 0.00040 0.00016 0.00012
Se14 -0.00049 -0.00122 -0.00207
Se15 -0.00056 -0.00018 0.00005
Se16 -0.00946 0.00047 -0.00058
Ba1 0.00169 0.00013 -0.00093
Ba2 -0.00018 -0.00017 0.00030
Ba3 -0.00043 -0.00100 -0.00078
Ba4 -0.00459 -0.00142 0.00255
Ba5 -0.00983 0.00767 -0.00027
Ba6 -0.00163 0.00012 -0.00063
Ba7 -0.00021 0.00006 0.00028
Ba8 0.00081 -0.00015 -0.00038
Ba9 0.00266 -0.00009 0.00293
Ba10 -0.01060 -0.00921 0.00138
Ba11 -0.00335 -0.00014 -0.00119
Ba12 0.00016 0.00004 0.00070
Ba13 0.00026 0.00075 -0.00063
Ba14 0.00101 0.00046 0.00014
Ba15 -0.01108 0.00924 0.00173
Ba16 0.00248 -0.00008 -0.00080
Ba17 0.00016 0.00004 0.00080
Ba18 0.00062 0.00041 -0.00095
Ba19 -0.00186 0.00058 -0.00050
Ba20 -0.00824 -0.00650 0.00257

Se12 moved by -0.00001 0.01500 0.00000
N1 -0.00207 -0.00082 0.00473
N2 -0.00096 0.00017 -0.00029
N3 0.00199 -0.00160 0.00116
N4 0.00089 0.00088 -0.00234
N5 0.00114 0.00093 -0.00061
N6 -0.00063 0.00053 -0.00332
N7 0.00121 0.00162 0.00050
N8 0.00419 0.00380 0.00131
V1 -0.00142 0.00241 -0.00268
V2 -0.00294 0.00011 0.00006
V3 0.00084 -0.00144 0.00014
V4 -0.00194 -0.00462 0.00000
Se1 -0.00011 -0.00014 0.00032
Se2 -0.00118 0.00064 0.00139
Se3 -0.00037 -0.00031 -0.00133
Se4 0.00024 0.00911 0.00058
Se5 0.00007 -0.00047 -0.00002
Se6 0.00059 0.00021 -0.00130
Se7 -0.00021 -0.00005 -0.00070
Se8 -0.00031 0.00875 -0.00033
Se9 -0.00008 0.00053 0.00023
Se10 -0.00084 0.00039 -0.00215
Se11 -0.00006 0.00010 -0.00095
Se12 0.00233 -0.05959 0.00484
Se13 0.00006 0.00045 -0.00010
Se14 0.00134 0.00070 0.00223
Se15 -0.00053 -0.00025 -0.00013
Se16 0.00040 -0.00333 -0.00046
Ba1 -0.00006 -0.00163 -0.00074
Ba2 -0.00019 -0.00020 -0.00072
Ba3 -0.00027 -0.00074 -0.00030
Ba4 -0.00067 0.00196 -0.00247
Ba5 -0.00825 0.00992 -0.00066
Ba6 0.00010 -0.00237 -0.00028
Ba7 -0.00024 0.00004 0.00048
Ba8 0.00069 0.00005 -0.00024
Ba9 0.00010 0.00103 0.00066
Ba10 0.00978 0.01081 0.00139
Ba11 0.00000 0.00321 -0.00096
Ba12 0.00014 0.00006 0.00218
Ba13 0.00020 0.00054 -0.00038
Ba14 0.00007 -0.00067 0.00025
Ba15 -0.00929 0.01078 0.00154
Ba16 -0.00011 0.00166 -0.00048
Ba17 0.00014 0.00001 0.00097
Ba18 0.00069 0.00027 -0.00078
Ba19 -0.00097 -0.00141 -0.00119
Ba20 0.00664 0.00793 0.00083

Se12 moved by 0.00001 -0.01500 0.00000
N1 0.00124 -0.00083 -0.00556
N2 0.00014 -0.00007 -0.00064
N3 0.00123 0.00029 0.00128
N4 -0.00093 0.00038 0.00481
N5 0.00103 0.00098 -0.00058
N6 0.00262 -0.00098 0.00559
N7 0.00077 0.00034 0.00068
N8 0.00393 0.00446 -0.00177
V1 -0.00381 -0.00154 0.00168
V2 -0.00102 -0.00152 -0.00228
V3 -0.00109 0.00101 -0.00296
V4 -0.00129 -0.00350 0.00040
Se1 -0.00010 -0.00009 0.00036
Se2 0.00071 -0.00039 -0.00229
Se3 -0.00039 -0.00015 -0.00082
Se4 -0.00063 -0.00914 -0.00119
Se5 0.00002 0.00021 0.00025
Se6 -0.00090 -0.00039 0.00372
Se7 -0.00021 -0.00032 -0.00108
Se8 0.00052 -0.00860 -0.00050
Se9 -0.00012 -0.00024 0.00044
Se10 0.00125 -0.00048 0.00167
Se11 -0.00007 -0.00001 -0.00112
Se12 -0.00215 0.05977 -0.00614
Se13 0.00011 -0.00012 0.00012
Se14 -0.00102 -0.00067 -0.00202
Se15 -0.00042 0.00007 0.00055
Se16 -0.00043 0.00339 -0.00076
Ba1 0.00017 0.00166 -0.00092
Ba2 -0.00021 -0.00012 0.00023
Ba3 -0.00012 -0.00106 -0.00081
Ba4 -0.00079 -0.00447 0.00334
Ba5 0.00865 -0.01026 0.00258
Ba6 -0.00018 0.00231 -0.00078
Ba7 -0.00025 0.00007 -0.00081
Ba8 0.00048 -0.00016 -0.00016
Ba9 0.00003 -0.00102 0.00121
Ba10 -0.00893 -0.01101 0.00133
Ba11 -0.00029 -0.00322 -0.00119
Ba12 0.00015 0.00005 0.00073
Ba13 -0.00007 0.00078 -0.00073
Ba14 -0.00036 0.00162 0.00062
Ba15 0.00895 -0.01050 0.00086
Ba16 0.00021 -0.00155 -0.00071
Ba17 0.00018 0.00005 0.00184
Ba18 0.00097 0.00042 -0.00125
Ba19 -0.00060 0.00261 0.00001
Ba20 -0.00680 -0.00810 0.00264

Se12 moved by -0.00356 -0.00351 0.01414
N1 -0.00141 0.00119 -0.00176
N2 0.00023 0.00026 -0.00010
N3 -0.00174 -0.00014 0.00290
N4 -0.00256 -0.00126 0.00279
N5 0.00068 0.00057 0.00011
N6 0.00580 -0.00444 0.00262
N7 0.00047 0.00090 0.00137
N8 0.00834 0.00838 0.00221
V1 -0.00232 -0.00131 -0.00127
V2 -0.00007 -0.00038 -0.00333
V3 -0.00114 0.00103 -0.00403
V4 -0.00372 -0.00581 -0.00117
Se1 -0.00015 -0.00027 0.00566
Se2 -0.00210 0.00235 0.00084
Se3 -0.00061 -0.00044 0.00120
Se4 -0.00315 -0.00302 -0.00204
Se5 -0.00005 -0.00005 0.00185
Se6 -0.00226 -0.00220 0.00294
Se7 -0.00014 0.00016 0.00096
Se8 0.00116 -0.00212 -0.00340
Se9 -0.00023 0.00002 0.00250
Se10 0.00232 -0.00184 0.00084
Se11 -0.00001 0.00031 0.00119
Se12 0.01628 0.01886 -0.07419
Se13 0.00019 0.00012 0.00169
Se14 0.00184 0.00170 0.00016
Se15 -0.00022 -0.00004 0.00226
Se16 -0.00240 0.00104 -0.00375
Ba1 0.00044 0.00034 -0.00060
Ba2 -0.00063 -0.00061 -0.00253
Ba3 -0.00035 -0.00127 -0.00409
Ba4 -0.00250 -0.00499 0.03744
Ba5 0.00057 -0.00137 0.00601
Ba6 -0.00042 0.00053 -0.00054
Ba7 -0.00066 0.00047 -0.00252
Ba8 0.00079 -0.00001 -0.00214
Ba9 -0.00105 -0.00013 0.00142
Ba10 -0.00430 -0.00469 0.00507
Ba11 -0.00049 -0.00032 0.01662
Ba12 0.00056 0.00040 -0.00114
Ba13 -0.00021 0.00083 -0.00269
Ba14 0.00008 0.00070 0.00138
Ba15 -0.00132 0.00083 0.00623
Ba16 0.00069 -0.00027 -0.00057
Ba17 0.00054 -0.00032 -0.00085
Ba18 0.00113 0.00032 -0.00278
Ba19 -0.00099 0.00070 -0.00013
Ba20 -0.00478 -0.00477 0.00721

Se12 moved by 0.00356 0.00351 -0.01414
N1 0.00060 -0.00279 0.00081
N2 -0.00104 -0.00017 -0.00085
N3 0.00488 -0.00116 -0.00046
N4 0.00250 0.00247 -0.00039
N5 0.00149 0.00133 -0.00132
N6 -0.00376 0.00395 -0.00044
N7 0.00150 0.00107 -0.00020
N8 -0.00015 -0.00005 -0.00267
V1 -0.00292 0.00213 0.00030
V2 -0.00388 -0.00099 0.00112
V3 0.00089 -0.00146 0.00122
V4 0.00045 -0.00234 0.00158
Se1 -0.00005 0.00004 -0.00506
Se2 0.00164 -0.00212 -0.00171
Se3 -0.00016 -0.00003 -0.00335
Se4 0.00275 0.00299 0.00144
Se5 0.00015 -0.00022 -0.00161
Se6 0.00198 0.00207 -0.00050
Se7 -0.00028 -0.00052 -0.00275
Se8 -0.00094 0.00226 0.00257
Se9 0.00003 0.00027 -0.00182
Se10 -0.00193 0.00179 -0.00129
Se11 -0.00011 -0.00021 -0.00326
Se12 -0.01588 -0.01838 0.07248
Se13 -0.00003 0.00021 -0.00167
Se14 -0.00152 -0.00171 0.00010
Se15 -0.00073 -0.00014 -0.00184
Se16 0.00237 -0.00098 0.00253
Ba1 -0.00033 -0.00030 -0.00111
Ba2 0.00024 0.00029 0.00203
Ba3 -0.00006 -0.00055 0.00293
Ba4 0.00105 0.00232 -0.03444
Ba5 -0.00077 0.00156 -0.00418
Ba6 0.00034 -0.00059 -0.00057
Ba7 0.00018 -0.00037 0.00219
Ba8 0.00038 -0.00010 0.00175
Ba9 0.00116 0.00015 0.00048
Ba10 0.00462 0.00410 -0.00228
Ba11 0.00012 0.00024 -0.02016
Ba12 -0.00028 -0.00031 0.00405
Ba13 0.00034 0.00048 0.00161
Ba14 -0.00038 0.00025 -0.00044
Ba15 0.00159 -0.00101 -0.00390
Ba16 -0.00060 0.00039 -0.00064
Ba17 -0.00023 0.00038 0.00366
Ba18 0.00054 0.00037 0.00075
Ba19 -0.00058 0.00050 -0.00098
Ba20 0.00496 0.00485 -0.00385

Se13 moved by 0.01500 0.00001 -0.00002
N1 -0.00041 -0.00078 -0.00095
N2 -0.00100 0.00023 -0.00036
N3 0.00117 -0.00056 0.00121
N4 -0.00012 0.00077 0.00091
N5 0.00032 0.00082 -0.00064
N6 0.00111 -0.00043 0.00159
N7 0.00088 0.00106 0.00107
N8 0.00434 0.00421 0.00003
V1 -0.00230 0.00070 0.00001
V2 -0.00125 -0.00081 -0.00067
V3 0.00023 -0.00002 -0.00199
V4 -0.00114 -0.00455 -0.00067
Se1 -0.00351 0.00008 0.00052
Se2 0.00005 0.00107 0.00173
Se3 -0.00013 -0.00100 -0.00320
Se4 0.00008 0.00001 -0.00028
Se5 0.00936 0.00003 0.00063
Se6 0.00012 -0.00091 0.00338
Se7 0.00009 0.00033 -0.00275
Se8 0.00008 0.00008 -0.00074
Se9 0.00903 -0.00005 0.00080
Se10 0.00078 0.00109 -0.00235
Se11 0.00081 -0.00104 0.00168
Se12 -0.00016 0.00011 -0.00056
Se13 -0.06077 0.00024 0.00029
Se14 0.00053 -0.00071 -0.00164
Se15 -0.00013 0.00031 0.00222
Se16 0.00035 0.00002 -0.00058
Ba1 -0.00256 0.00007 -0.00107
Ba2 0.00836 -0.00713 -0.00151
Ba3 -0.00209 -0.00096 -0.00012
Ba4 -0.00099 -0.00131 0.00058
Ba5 -0.00002 0.00007 0.00030
Ba6 0.00361 0.00019 -0.00075
Ba7 0.00908 0.00776 -0.00066
Ba8 0.00484 -0.00056 -0.00015
Ba9 0.00027 -0.00002 0.00092
Ba10 0.00015 -0.00039 0.00082
Ba11 0.00148 -0.00010 -0.00115
Ba12 0.01100 -0.00887 0.00106
Ba13 0.00126 0.00070 -0.00053
Ba14 0.00006 0.00053 0.00050
Ba15 0.00009 -0.00004 0.00182
Ba16 -0.00165 -0.00003 -0.00070
Ba17 0.01037 0.00870 0.00082
Ba18 -0.00058 0.00040 -0.00091
Ba19 -0.00109 0.00056 -0.00032
Ba20 0.00015 0.00010 0.00224

Se13 moved by -0.01500 -0.00001 0.00002
N1 -0.00041 -0.00085 0.00009
N2 0.00019 -0.00014 -0.00057
N3 0.00200 -0.00074 0.00125
N4 0.00008 0.00047 0.00152
N5 0.00186 0.00109 -0.00056
N6 0.00090 -0.00005 0.00065
N7 0.00109 0.00090 0.00010
N8 0.00381 0.00408 -0.00048
V1 -0.00293 0.00016 -0.00100
V2 -0.00271 -0.00059 -0.00153
V3 -0.00049 -0.00041 -0.00084
V4 -0.00211 -0.00359 0.00108
Se1 0.00330 -0.00031 0.00013
Se2 -0.00055 -0.00083 -0.00260
Se3 -0.00064 0.00054 0.00104
Se4 -0.00048 -0.00004 -0.00032
Se5 -0.00926 -0.00031 -0.00040
Se6 -0.00045 0.00076 -0.00094
Se7 -0.00051 -0.00070 0.00096
Se8 0.00014 0.00006 -0.00012
Se9 -0.00922 0.00034 -0.00012
Se10 -0.00036 -0.00115 0.00190
Se11 -0.00092 0.00114 -0.00377
Se12 0.00048 0.00016 -0.00062
Se13 0.06092 0.00014 -0.00027
Se14 -0.00019 0.00072 0.00188
Se15 -0.00081 -0.00049 -0.00181
Se16 -0.00037 0.00004 -0.00064
Ba1 0.00267 -0.00003 -0.00065
Ba2 -0.00916 0.00731 0.00108
Ba3 0.00169 -0.00084 -0.00098
Ba4 -0.00046 -0.00123 0.00046
Ba5 -0.00014 0.00006 0.00156
Ba6 -0.00369 -0.00025 -0.00040
Ba7 -0.01001 -0.00818 0.00034
Ba8 -0.00365 0.00046 -0.00020
Ba9 -0.00016 0.00003 0.00094
Ba10 0.00009 -0.00028 0.00192
Ba11 -0.00178 0.00008 -0.00110
Ba12 -0.01028 0.00840 0.00183
Ba13 -0.00113 0.00061 -0.00056
Ba14 -0.00035 0.00042 0.00040
Ba15 0.00011 -0.00010 0.00053
Ba16 0.00176 0.00014 -0.00051
Ba17 -0.00964 -0.00809 0.00197
Ba18 0.00225 0.00029 -0.00110
Ba19 -0.00048 0.00063 -0.00082
Ba20 0.00016 0.00011 0.00117

Se13 moved by -0.00001 0.01500 0.00000
N1 -0.00062 -0.00095 -0.00058
N2 -0.00015 -0.00039 -0.00059
N3 0.00153 -0.00068 0.00132
N4 -0.00002 0.00071 0.00164
N5 0.00119 0.00101 -0.00034
N6 0.00079 -0.00019 0.00124
N7 0.00104 0.00112 0.00041
N8 0.00410 0.00386 -0.00054
V1 -0.00213 0.00085 -0.00027
V2 -0.00233 -0.00078 -0.00167
V3 0.00018 -0.00049 -0.00173
V4 -0.00213 -0.00377 0.00103
Se1 -0.00029 0.00887 0.00008
Se2 0.00089 0.00072 0.00189
Se3 -0.00098 0.00017 0.00107
Se4 -0.00020 -0.00037 -0.00028
Se5 0.00020 0.00932 -0.00021
Se6 -0.00103 0.00034 -0.00100
Se7 0.00021 0.00006 -0.00273
Se8 0.00011 0.00003 -0.00028
Se9 0.00012 -0.00341 0.00025
Se10 0.00108 0.00033 -0.00221
Se11 -0.00169 0.00045 -0.00386
Se12 0.00017 0.00043 -0.00057
Se13 0.00012 -0.06075 -0.00081
Se14 -0.00047 0.00032 0.00187
Se15 0.00027 0.00019 0.00229
Se16 -0.00002 0.00041 -0.00060
Ba1 -0.00003 0.00168 -0.00086
Ba2 -0.00768 0.00888 0.00105
Ba3 -0.00016 0.00050 -0.00061
Ba4 -0.00069 -0.00102 0.00042
Ba5 -0.00005 0.00002 0.00029
Ba6 0.00016 0.00368 -0.00048
Ba7 0.00729 0.00920 -0.00037
Ba8 0.00035 0.00434 0.00012
Ba9 0.00009 0.00024 0.00086
Ba10 0.00007 -0.00033 0.00193
Ba11 -0.00009 -0.00255 -0.00106
Ba12 -0.00829 0.01049 0.00181
Ba13 0.00011 -0.00120 -0.00056
Ba14 -0.00012 0.00022 0.00052
Ba15 0.00013 -0.00003 0.00172
Ba16 -0.00003 -0.00168 -0.00058
Ba17 0.00904 0.01075 0.00114
Ba18 0.00086 -0.00113 -0.00094
Ba19 -0.00084 0.00035 -0.00048
Ba20 0.00014 0.00011 0.00114

Se13 moved by 0.00001 -0.01500 0.00000
N1 -0.00021 -0.00067 -0.00029
N2 -0.00066 0.00048 -0.00034
N3 0.00164 -0.00062 0.00114
N4 -0.00001 0.00052 0.00080
N5 0.00099 0.00090 -0.00087
N6 0.00122 -0.00029 0.00101
N7 0.00094 0.00085 0.00077
N8 0.00405 0.00443 0.00009
V1 -0.00310 0.00001 -0.00072
V2 -0.00163 -0.00063 -0.00054
V3 -0.00044 0.00006 -0.00109
V4 -0.00113 -0.00437 -0.00062
Se1 0.00008 -0.00911 0.00057
Se2 -0.00137 -0.00050 -0.00275
Se3 0.00022 -0.00063 -0.00323
Se4 -0.00019 0.00034 -0.00032
Se5 -0.00009 -0.00959 0.00043
Se6 0.00072 -0.00048 0.00344
Se7 -0.00063 -0.00044 0.00093
Se8 0.00011 0.00011 -0.00059
Se9 -0.00033 0.00370 0.00043
Se10 -0.00066 -0.00038 0.00176
Se11 0.00156 -0.00037 0.00177
Se12 0.00015 -0.00015 -0.00062
Se13 -0.00009 0.06107 0.00083
Se14 0.00080 -0.00033 -0.00163
Se15 -0.00122 -0.00036 -0.00188
Se16 -0.00001 -0.00035 -0.00063
Ba1 0.00014 -0.00164 -0.00083
Ba2 0.00678 -0.00881 -0.00149
Ba3 -0.00024 -0.00230 -0.00051
Ba4 -0.00076 -0.00152 0.00062
Ba5 -0.00010 0.00011 0.00156
Ba6 -0.00024 -0.00374 -0.00066
Ba7 -0.00830 -0.00949 0.00005
Ba8 0.00085 -0.00444 -0.00048
Ba9 0.00002 -0.00023 0.00100
Ba10 0.00017 -0.00035 0.00081
Ba11 -0.00020 0.00253 -0.00121
Ba12 0.00916 -0.01086 0.00108
Ba13 0.00003 0.00251 -0.00051
Ba14 -0.00017 0.00073 0.00038
Ba15 0.00007 -0.00011 0.00063
Ba16 0.00014 0.00179 -0.00063
Ba17 -0.00814 -0.01021 0.00166
Ba18 0.00081 0.00183 -0.00106
Ba19 -0.00073 0.00084 -0.00066
Ba20 0.00016 0.00010 0.00227

Se13 moved by -0.00356 -0.00351 0.01414
N1 -0.00141 -0.00193 0.00323
N2 0.00019 -0.00141 0.00152
N3 0.00012 -0.00012 0.00389
N4 -0.00073 0.00136 0.00384
N5 0.00098 0.00154 0.00031
N6 0.00172 -0.00072 0.00387
N7 0.00105 0.00076 0.00136
N8 0.00470 0.00500 0.00103
V1 -0.00156 0.00187 -0.00282
V2 -0.00135 -0.00212 -0.00263
V3 -0.00085 0.00055 -0.00290
V4 -0.00269 -0.00492 -0.00032
Se1 0.00089 -0.00199 -0.00271
Se2 0.00150 0.00182 -0.00075
Se3 -0.00146 0.00124 -0.00032
Se4 -0.00007 0.00016 0.00128
Se5 -0.00278 -0.00199 -0.00131
Se6 0.00184 -0.00184 0.00211
Se7 -0.00154 -0.00164 0.00081
Se8 0.00023 0.00004 0.00494
Se9 -0.00282 0.00094 -0.00287
Se10 -0.00214 -0.00246 0.00147
Se11 0.00221 -0.00153 -0.00040
Se12 0.00013 -0.00003 0.00102
Se13 0.01475 0.01361 -0.04906
Se14 -0.00151 0.00187 0.00077
Se15 0.00056 0.00117 -0.00035
Se16 -0.00008 -0.00009 0.00134
Ba1 0.00071 -0.00038 -0.00065
Ba2 -0.00151 0.00041 0.00519
Ba3 0.00033 -0.00136 -0.00046
Ba4 -0.00064 -0.00145 -0.00101
Ba5 -0.00035 -0.00042 -0.00119
Ba6 -0.00097 -0.00097 0.01394
Ba7 -0.00434 -0.00389 0.00461
Ba8 0.00185 -0.00030 0.01156
Ba9 -0.00033 -0.00036 -0.00161
Ba10 -0.00026 0.00009 -0.00061
Ba11 -0.00053 0.00058 -0.00100
Ba12 -0.00052 -0.00028 0.00612
Ba13 -0.00032 0.00107 -0.00047
Ba14 -0.00018 0.00065 -0.00114
Ba15 0.00039 0.00009 -0.00176
Ba16 0.00041 0.00052 -0.00022
Ba17 -0.00454 -0.00453 0.00606
Ba18 0.00112 0.00068 -0.00050
Ba19 -0.00041 0.00078 -0.00254
Ba20 0.00038 -0.00013 -0.00083

Se13 moved by 0.00356 0.00351 -0.01414
N1 0.00059 0.00031 -0.00410
N2 -0.00101 0.00154 -0.00247
N3 0.00309 -0.00119 -0.00147
N4 0.00069 -0.00013 -0.00140
N5 0.00120 0.00035 -0.00151
N6 0.00030 0.00024 -0.00162
N7 0.00092 0.00121 -0.00018
N8 0.00345 0.00329 -0.00147
V1 -0.00369 -0.00103 0.00184
V2 -0.00261 0.00073 0.00041
V3 0.00059 -0.00098 0.00007
V4 -0.00054 -0.00322 0.00071
Se1 -0.00110 0.00176 0.00336
Se2 -0.00197 -0.00157 -0.00016
Se3 0.00071 -0.00172 -0.00181
Se4 -0.00032 -0.00018 -0.00190
Se5 0.00288 0.00173 0.00154
Se6 -0.00213 0.00167 0.00029
Se7 0.00114 0.00129 -0.00258
Se8 -0.00001 0.00010 -0.00573
Se9 0.00262 -0.00065 0.00355
Se10 0.00253 0.00237 -0.00195
Se11 -0.00236 0.00164 -0.00165
Se12 0.00019 0.00030 -0.00221
Se13 -0.01453 -0.01332 0.04898
Se14 0.00182 -0.00185 -0.00057
Se15 -0.00151 -0.00136 0.00080
Se16 0.00005 0.00015 -0.00257
Ba1 -0.00059 0.00042 -0.00102
Ba2 0.00117 -0.00078 -0.00571
Ba3 -0.00074 -0.00044 -0.00069
Ba4 -0.00082 -0.00109 0.00204
Ba5 0.00019 0.00054 0.00305
Ba6 0.00091 0.00095 -0.01390
Ba7 0.00380 0.00395 -0.00499
Ba8 -0.00075 0.00014 -0.01300
Ba9 0.00045 0.00038 0.00350
Ba10 0.00049 -0.00076 0.00335
Ba11 0.00023 -0.00059 -0.00122
Ba12 0.00075 0.00044 -0.00321
Ba13 0.00046 0.00023 -0.00066
Ba14 -0.00011 0.00030 0.00204
Ba15 -0.00018 -0.00023 0.00411
Ba16 -0.00030 -0.00040 -0.00095
Ba17 0.00492 0.00466 -0.00319
Ba18 0.00055 0.00001 -0.00155
Ba19 -0.00117 0.00041 0.00140
Ba20 -0.00007 0.00033 0.00424

Se14 moved by 0.01500 0.00001 -0.00002
N1 -0.00095 -0.00084 -0.00026
N2 -0.00037 0.00012 -0.00075
N3 0.00142 -0.00074 0.00115
N4 -0.00017 0.00078 0.00118
N5 0.00102 0.00096 -0.00078
N6 0.00142 -0.00029 0.00130
N7 0.00101 0.00098 0.00066
N8 0.00430 0.00417 0.00005
V1 -0.00251 0.00048 -0.00058
V2 -0.00170 -0.00070 -0.00120
V3 -0.00029 -0.00018 -0.00153
V4 -0.00164 -0.00414 0.00019
Se1 0.00013 0.00046 -0.00148
Se2 0.00903 0.00017 -0.00048
Se3 -0.00011 -0.00023 -0.00104
Se4 0.00061 0.00127 -0.00271
Se5 0.00039 -0.00084 0.00203
Se6 0.00893 -0.00012 0.00117
Se7 -0.00005 -0.00018 -0.00089
Se8 0.00084 -0.00104 0.00178
Se9 0.00027 0.00069 0.00212
Se10 -0.00330 -0.00007 -0.00025
Se11 -0.00020 0.00004 -0.00103
Se12 0.00081 0.00131 0.00165
Se13 0.00044 -0.00047 -0.00183
Se14 -0.05996 0.00049 0.00043
Se15 -0.00068 -0.00009 0.00022
Se16 0.00065 -0.00094 -0.00266
Ba1 0.00948 0.00759 0.00009
Ba2 0.00238 -0.00023 -0.00026
Ba3 -0.00017 -0.00085 -0.00105
Ba4 -0.00069 -0.00121 0.00003
Ba5 -0.00240 0.00007 0.00085
Ba6 0.01034 -0.00864 -0.00106
Ba7 0.00115 0.00007 -0.00015
Ba8 0.00056 -0.00010 0.00030
Ba9 -0.00013 -0.00004 0.00130
Ba10 -0.00181 -0.00035 0.00137
Ba11 0.00989 0.00840 -0.00189
Ba12 -0.00134 0.00006 0.00145
Ba13 0.00011 0.00066 -0.00004
Ba14 0.00001 0.00059 0.00096
Ba15 0.00179 -0.00007 0.00120
Ba16 0.00967 -0.00790 -0.00021
Ba17 -0.00188 0.00003 0.00150
Ba18 0.00093 0.00033 -0.00155
Ba19 -0.00071 0.00055 -0.00112
Ba20 0.00364 -0.00006 0.00169

Se14 moved by -0.01500 -0.00001 0.00002
N1 0.00013 -0.00079 -0.00059
N2 -0.00045 -0.00002 -0.00019
N3 0.00177 -0.00057 0.00129
N4 0.00013 0.00046 0.00121
N5 0.00116 0.00094 -0.00043
N6 0.00060 -0.00020 0.00096
N7 0.00096 0.00099 0.00051
N8 0.00385 0.00412 -0.00049
V1 -0.00273 0.00038 -0.00041
V2 -0.00227 -0.00070 -0.00099
V3 0.00003 -0.00025 -0.00130
V4 -0.00160 -0.00400 0.00021
Se1 -0.00035 -0.00070 0.00212
Se2 -0.00950 0.00008 -0.00041
Se3 -0.00064 -0.00024 -0.00112
Se4 -0.00098 -0.00130 0.00212
Se5 -0.00027 0.00057 -0.00182
Se6 -0.00923 -0.00004 0.00126
Se7 -0.00037 -0.00018 -0.00090
Se8 -0.00064 0.00119 -0.00261
Se9 -0.00045 -0.00039 -0.00145
Se10 0.00371 0.00001 -0.00022
Se11 0.00007 0.00006 -0.00099
Se12 -0.00051 -0.00104 -0.00283
Se13 -0.00029 0.00080 0.00184
Se14 0.06029 -0.00047 -0.00010
Se15 -0.00026 -0.00010 0.00019
Se16 -0.00066 0.00100 0.00145
Ba1 -0.00980 -0.00808 -0.00183
Ba2 -0.00278 -0.00010 -0.00014
Ba3 -0.00023 -0.00096 -0.00008
Ba4 -0.00076 -0.00132 0.00100
Ba5 0.00225 0.00006 0.00098
Ba6 -0.00998 0.00803 -0.00007
Ba7 -0.00164 0.00005 -0.00016
Ba8 0.00061 -0.00001 -0.00070
Ba9 0.00025 0.00005 0.00056
Ba10 0.00205 -0.00033 0.00134
Ba11 -0.00977 -0.00788 -0.00040
Ba12 0.00163 0.00004 0.00147
Ba13 0.00002 0.00065 -0.00105
Ba14 -0.00031 0.00036 -0.00005
Ba15 -0.00159 -0.00006 0.00115
Ba16 -0.01000 0.00855 -0.00101
Ba17 0.00220 0.00003 0.00134
Ba18 0.00074 0.00036 -0.00047
Ba19 -0.00086 0.00064 -0.00002
Ba20 -0.00332 0.00026 0.00168

Se14 moved by -0.00001 0.01500 0.00000
N1 -0.00032 -0.00030 -0.00066
N2 -0.00029 0.00020 -0.00046
N3 0.00151 -0.00057 0.00141
N4 0.00014 0.00047 0.00140
N5 0.00121 0.00072 -0.00062
N6 0.00105 -0.00072 0.00122
N7 0.00097 0.00093 0.00035
N8 0.00410 0.00439 0.00006
V1 -0.00268 0.00016 -0.00035
V2 -0.00203 -0.00048 -0.00110
V3 -0.00013 -0.00010 -0.00154
V4 -0.00174 -0.00400 0.00019
Se1 0.00046 0.00015 -0.00152
Se2 -0.00028 -0.00352 -0.00047
Se3 -0.00039 0.00001 -0.00110
Se4 0.00109 0.00068 -0.00269
Se5 -0.00064 0.00016 -0.00182
Se6 -0.00020 0.00916 0.00116
Se7 -0.00021 -0.00038 -0.00090
Se8 -0.00099 0.00070 -0.00260
Se9 0.00052 0.00038 0.00212
Se10 0.00024 0.00917 -0.00033
Se11 -0.00007 -0.00010 -0.00095
Se12 0.00138 0.00081 0.00170
Se13 -0.00064 0.00050 0.00188
Se14 0.00068 -0.06005 -0.00021
Se15 -0.00047 0.00014 0.00023
Se16 -0.00108 0.00061 0.00146
Ba1 0.00763 0.00937 0.00008
Ba2 -0.00026 0.00248 -0.00004
Ba3 -0.00011 -0.00086 -0.00107
Ba4 -0.00062 -0.00123 0.00002
Ba5 -0.00009 0.00184 0.00096
Ba6 -0.00816 0.00990 -0.00004
Ba7 -0.00024 -0.00209 -0.00026
Ba8 0.00058 -0.00008 -0.00071
Ba9 -0.00002 -0.00003 0.00049
Ba10 0.00012 -0.00232 0.00133
Ba11 0.00829 0.01023 -0.00189
Ba12 0.00016 -0.00148 0.00147
Ba13 0.00012 0.00066 -0.00007
Ba14 -0.00006 0.00054 0.00097
Ba15 0.00010 -0.00239 0.00113
Ba16 -0.00846 0.01019 -0.00099
Ba17 0.00017 0.00147 0.00143
Ba18 0.00072 0.00038 -0.00049
Ba19 -0.00087 0.00058 -0.00002
Ba20 -0.00003 0.00363 0.00171

Se14 moved by 0.00001 -0.01500 0.00000
N1 -0.00051 -0.00132 -0.00019
N2 -0.00052 -0.00010 -0.00048
N3 0.00168 -0.00074 0.00104
N4 -0.00018 0.00078 0.00098
N5 0.00098 0.00118 -0.00058
N6 0.00097 0.00023 0.00104
N7 0.00100 0.00104 0.00083
N8 0.00405 0.00391 -0.00051
V1 -0.00256 0.00069 -0.00065
V2 -0.00194 -0.00091 -0.00109
V3 -0.00013 -0.00033 -0.00129
V4 -0.00151 -0.00414 0.00021
Se1 -0.00068 -0.00040 0.00216
Se2 -0.00020 0.00376 -0.00041
Se3 -0.00036 -0.00048 -0.00106
Se4 -0.00148 -0.00070 0.00210
Se5 0.00074 -0.00044 0.00204
Se6 -0.00010 -0.00932 0.00127
Se7 -0.00020 0.00001 -0.00088
Se8 0.00121 -0.00055 0.00177
Se9 -0.00072 -0.00008 -0.00145
Se10 0.00017 -0.00924 -0.00014
Se11 -0.00005 0.00020 -0.00107
Se12 -0.00106 -0.00055 -0.00287
Se13 0.00080 -0.00015 -0.00187
Se14 -0.00039 0.06004 0.00054
Se15 -0.00048 -0.00032 0.00019
Se16 0.00106 -0.00057 -0.00267
Ba1 -0.00805 -0.00975 -0.00182
Ba2 -0.00014 -0.00280 -0.00036
Ba3 -0.00029 -0.00094 -0.00006
Ba4 -0.00083 -0.00131 0.00102
Ba5 -0.00006 -0.00171 0.00090
Ba6 0.00863 -0.01040 -0.00109
Ba7 -0.00024 0.00220 -0.00004
Ba8 0.00060 -0.00004 0.00031
Ba9 0.00013 0.00004 0.00137
Ba10 0.00013 0.00165 0.00139
Ba11 -0.00804 -0.00981 -0.00041
Ba12 0.00013 0.00158 0.00146
Ba13 0.00001 0.00065 -0.00103
Ba14 -0.00024 0.00040 -0.00007
Ba15 0.00011 0.00225 0.00120
Ba16 0.00801 -0.00965 -0.00023
Ba17 0.00015 -0.00141 0.00138
Ba18 0.00094 0.00032 -0.00153
Ba19 -0.00070 0.00061 -0.00112
Ba20 0.00034 -0.00344 0.00166

Se14 moved by -0.00356 -0.00351 0.01414
N1 -0.00071 -0.00158 0.00146
N2 -0.00113 0.00009 0.00097
N3 0.00171 0.00009 0.00210
N4 -0.00049 0.00090 0.00918
N5 -0.00057 0.00053 0.00052
N6 0.00185 -0.00100 0.00353
N7 0.00081 0.00126 0.00183
N8 0.00444 0.00467 0.00135
V1 -0.00214 0.00064 -0.00193
V2 0.00040 -0.00239 -0.00391
V3 -0.00061 0.00040 -0.00314
V4 -0.00144 -0.00491 -0.00136
Se1 -0.00190 -0.00200 0.00188
Se2 -0.00243 0.00092 -0.00338
Se3 -0.00018 -0.00017 0.00088
Se4 -0.00275 -0.00255 0.00180
Se5 0.00183 -0.00178 0.00086
Se6 -0.00229 -0.00211 -0.00006
Se7 -0.00008 -0.00007 0.00052
Se8 0.00206 -0.00173 0.00047
Se9 0.00131 0.00155 0.00017
Se10 0.00101 -0.00207 -0.00313
Se11 0.00002 0.00029 0.00553
Se12 0.00177 0.00171 -0.00063
Se13 -0.00149 0.00188 0.00068
Se14 0.01448 0.01356 -0.05411
Se15 -0.00049 0.00006 0.00154
Se16 -0.00187 0.00197 0.00019
Ba1 -0.00270 -0.00274 0.00351
Ba2 -0.00089 -0.00091 0.01992
Ba3 -0.00060 -0.00119 -0.00192
Ba4 -0.00136 -0.00171 -0.00132
Ba5 0.00042 -0.00040 0.00055
Ba6 -0.00163 0.00072 0.00411
Ba7 -0.00059 0.00048 -0.00022
Ba8 0.00108 -0.00038 -0.00218
Ba9 0.00045 -0.00028 -0.00071
Ba10 0.00056 0.00016 0.00215
Ba11 -0.00561 -0.00549 0.00392
Ba12 0.00052 0.00039 0.00155
Ba13 0.00021 0.00120 -0.00278
Ba14 0.00017 0.00102 -0.00186
Ba15 -0.00027 0.00040 0.00088
Ba16 0.00058 -0.00121 0.00401
Ba17 0.00069 -0.00026 0.00128
Ba18 0.00065 0.00074 -0.00287
Ba19 -0.00109 0.00097 -0.00237
Ba20 -0.00157 0.00026 0.01039

Se14 moved by 0.00356 0.00351 -0.01414
N1 -0.00011 -0.00005 -0.00234
N2 0.00032 0.00000 -0.00191
N3 0.00148 -0.00139 0.00035
N4 0.00045 0.00033 -0.00666
N5 0.00273 0.00137 -0.00172
N6 0.00016 0.00051 -0.00130
N7 0.00116 0.00070 -0.00065
N8 0.00370 0.00361 -0.00180
V1 -0.00310 0.00021 0.00094
V2 -0.00434 0.00098 0.00169
V3 0.00036 -0.00083 0.00031
V4 -0.00181 -0.00322 0.00176
Se1 0.00171 0.00178 -0.00121
Se2 0.00196 -0.00068 0.00250
Se3 -0.00057 -0.00029 -0.00302
Se4 0.00232 0.00248 -0.00241
Se5 -0.00175 0.00152 -0.00060
Se6 0.00199 0.00196 0.00248
Se7 -0.00033 -0.00030 -0.00229
Se8 -0.00182 0.00185 -0.00133
Se9 -0.00152 -0.00127 0.00054
Se10 -0.00061 0.00201 0.00266
Se11 -0.00015 -0.00019 -0.00764
Se12 -0.00144 -0.00142 -0.00058
Se13 0.00167 -0.00156 -0.00063
Se14 -0.01421 -0.01360 0.05472
Se15 -0.00046 -0.00024 -0.00111
Se16 0.00183 -0.00189 -0.00144
Ba1 0.00280 0.00277 -0.00524
Ba2 0.00044 0.00054 -0.02184
Ba3 0.00021 -0.00061 0.00078
Ba4 -0.00010 -0.00084 0.00235
Ba5 -0.00057 0.00053 0.00134
Ba6 0.00148 -0.00072 -0.00518
Ba7 0.00011 -0.00038 -0.00013
Ba8 0.00008 0.00027 0.00177
Ba9 -0.00033 0.00029 0.00258
Ba10 -0.00031 -0.00083 0.00062
Ba11 0.00541 0.00557 -0.00610
Ba12 -0.00023 -0.00030 0.00133
Ba13 -0.00008 0.00011 0.00168
Ba14 -0.00046 -0.00006 0.00276
Ba15 0.00048 -0.00053 0.00150
Ba16 -0.00041 0.00125 -0.00519
Ba17 -0.00039 0.00032 0.00150
Ba18 0.00103 -0.00005 0.00084
Ba19 -0.00049 0.00023 0.00123
Ba20 0.00189 -0.00001 -0.00606

Se15 moved by 0.01500 0.00001 -0.00002
N1 -0.00002 -0.00065 -0.00066
N2 -0.00145 0.00069 -0.00093
N3 0.00282 -0.00024 0.00039
N4 0.00136 -0.00052 0.00023
N5 0.00643 -0.00233 -0.01288
N6 -0.00104 0.00046 0.00303
N7 -0.00138 0.00450 0.00083
N8 0.00251 0.00273 0.00088
V1 -0.00310 -0.00019 -0.00021
V2 -0.00519 -0.00086 -0.00198
V3 0.01221 -0.00133 0.00070
V4 0.00017 -0.00448 -0.00013
Se1 0.00043 -0.00113 0.00167
Se2 0.00007 0.00013 -0.00038
Se3 0.00669 -0.00024 -0.00091
Se4 -0.00030 0.00001 -0.00043
Se5 0.00007 0.00027 -0.00153
Se6 0.00005 -0.00009 0.00118
Se7 0.00757 0.00005 -0.00062
Se8 0.00023 0.00011 -0.00025
Se9 -0.00008 -0.00048 -0.00129
Se10 0.00011 -0.00002 0.00013
Se11 -0.00263 0.00026 -0.00121
Se12 0.00025 0.00008 -0.00032
Se13 0.00042 0.00090 0.00138
Se14 -0.00005 0.00002 0.00005
Se15 -0.06926 -0.00357 0.00871
Se16 -0.00009 0.00005 -0.00080
Ba1 0.00010 -0.00003 -0.00045
Ba2 0.00088 -0.00020 -0.00002
Ba3 0.01319 -0.01320 0.00025
Ba4 -0.00192 -0.00079 -0.00126
Ba5 0.00002 0.00003 0.00065
Ba6 -0.00009 -0.00007 -0.00095
Ba7 0.00228 0.00004 -0.00027
Ba8 0.01339 0.01042 0.00091
Ba9 0.00073 -0.00045 0.00200
Ba10 0.00017 -0.00034 0.00129
Ba11 -0.00021 0.00003 -0.00156
Ba12 -0.00184 0.00013 0.00194
Ba13 0.00620 -0.00491 -0.00028
Ba14 0.00014 0.00073 0.00058
Ba15 0.00005 -0.00005 0.00120
Ba16 0.00010 0.00010 -0.00017
Ba17 -0.00119 -0.00002 0.00166
Ba18 0.01282 0.01378 -0.00105
Ba19 -0.00147 0.00056 -0.00129
Ba20 0.00003 0.00006 0.00204

Se15 moved by -0.01500 -0.00001 0.00002
N1 -0.00079 -0.00097 -0.00022
N2 0.00060 -0.00059 -0.00001
N3 0.00037 -0.00107 0.00203
N4 -0.00138 0.00175 0.00219
N5 -0.00429 0.00419 0.01152
N6 0.00306 -0.00096 -0.00078
N7 0.00336 -0.00255 0.00038
N8 0.00566 0.00555 -0.00133
V1 -0.00214 0.00104 -0.00076
V2 0.00128 -0.00051 -0.00022
V3 -0.01244 0.00099 -0.00341
V4 -0.00339 -0.00363 0.00054
Se1 -0.00065 0.00090 -0.00102
Se2 -0.00054 0.00011 -0.00050
Se3 -0.00751 -0.00023 -0.00124
Se4 -0.00009 -0.00003 -0.00018
Se5 0.00003 -0.00053 0.00177
Se6 -0.00036 -0.00007 0.00125
Se7 -0.00798 -0.00040 -0.00118
Se8 -0.00001 0.00003 -0.00059
Se9 -0.00011 0.00076 0.00198
Se10 0.00030 -0.00004 -0.00060
Se11 0.00251 -0.00016 -0.00086
Se12 0.00007 0.00019 -0.00087
Se13 -0.00026 -0.00058 -0.00136
Se14 0.00037 0.00000 0.00018
Se15 0.06826 0.00309 -0.00816
Se16 0.00007 0.00001 -0.00042
Ba1 0.00001 0.00007 -0.00124
Ba2 -0.00128 -0.00013 -0.00049
Ba3 -0.01400 0.01204 -0.00142
Ba4 0.00045 -0.00175 0.00232
Ba5 -0.00017 0.00010 0.00119
Ba6 0.00001 0.00001 -0.00014
Ba7 -0.00277 0.00008 -0.00008
Ba8 -0.01170 -0.00994 -0.00131
Ba9 -0.00060 0.00048 -0.00015
Ba10 0.00007 -0.00034 0.00145
Ba11 -0.00009 -0.00005 -0.00069
Ba12 0.00212 -0.00003 0.00095
Ba13 -0.00577 0.00582 -0.00083
Ba14 -0.00042 0.00022 0.00033
Ba15 0.00016 -0.00008 0.00115
Ba16 0.00001 0.00001 -0.00102
Ba17 0.00150 0.00008 0.00113
Ba18 -0.01150 -0.01370 -0.00095
Ba19 -0.00013 0.00063 0.00015
Ba20 0.00028 0.00015 0.00137

Se15 moved by -0.00001 0.01500 0.00000
N1 -0.00004 -0.00032 -0.00087
N2 0.00020 0.00124 -0.00109
N3 0.00236 -0.00123 -0.00022
N4 -0.00029 0.00101 0.00172
N5 -0.00125 -0.00331 0.00050
N6 0.00325 -0.00733 0.00387
N7 0.00007 0.00746 0.00906
N8 0.00535 0.00818 -0.00278
V1 -0.00317 -0.00002 -0.00025
V2 -0.00093 -0.00026 -0.00103
V3 -0.00078 0.02183 0.00348
V4 -0.00314 -0.00867 -0.00060
Se1 -0.00077 0.00019 -0.00097
Se2 -0.00025 0.00047 -0.00021
Se3 -0.00031 -0.00270 -0.00151
Se4 -0.00030 0.00015 -0.00002
Se5 0.00054 0.00023 -0.00173
Se6 -0.00016 -0.00033 0.00134
Se7 -0.00030 0.00807 -0.00088
Se8 0.00020 0.00025 -0.00007
Se9 -0.00097 0.00080 0.00250
Se10 0.00023 -0.00008 0.00012
Se11 -0.00011 0.00577 -0.00065
Se12 0.00025 -0.00002 -0.00056
Se13 0.00048 0.00043 0.00153
Se14 0.00017 0.00024 0.00033
Se15 -0.00344 -0.07907 -0.01704
Se16 -0.00004 -0.00012 -0.00082
Ba1 0.00008 -0.00003 -0.00156
Ba2 -0.00018 -0.00172 -0.00068
Ba3 -0.01283 0.01274 -0.00134
Ba4 -0.00083 -0.00018 0.00222
Ba5 0.00011 -0.00001 -0.00023
Ba6 -0.00007 -0.00007 -0.00113
Ba7 -0.00032 0.00281 0.00021
Ba8 0.01021 0.00947 0.00106
Ba9 -0.00076 0.00085 0.00430
Ba10 0.00017 -0.00038 0.00138
Ba11 -0.00018 0.00000 -0.00092
Ba12 0.00010 0.00144 0.00138
Ba13 -0.00483 0.00695 0.00013
Ba14 0.00026 -0.00028 0.00003
Ba15 0.00006 -0.00009 0.00119
Ba16 0.00008 0.00006 -0.00023
Ba17 0.00015 -0.00152 0.00131
Ba18 0.01368 0.01729 -0.00073
Ba19 -0.00168 -0.00036 -0.00111
Ba20 0.00008 0.00014 0.00141

Se15 moved by 0.00001 -0.01500 0.00000
N1 -0.00078 -0.00130 -0.00001
N2 -0.00103 -0.00114 0.00014
N3 0.00083 -0.00010 0.00264
N4 0.00024 0.00024 0.00074
N5 0.00332 0.00523 -0.00164
N6 -0.00130 0.00690 -0.00165
N7 0.00190 -0.00560 -0.00804
N8 0.00282 0.00014 0.00231
V1 -0.00207 0.00087 -0.00072
V2 -0.00297 -0.00112 -0.00119
V3 0.00066 -0.02243 -0.00664
V4 -0.00010 0.00057 0.00102
Se1 0.00056 -0.00041 0.00162
Se2 -0.00023 -0.00023 -0.00067
Se3 -0.00043 0.00223 -0.00064
Se4 -0.00009 -0.00018 -0.00059
Se5 -0.00044 -0.00047 0.00196
Se6 -0.00015 0.00018 0.00110
Se7 -0.00014 -0.00844 -0.00092
Se8 0.00002 -0.00011 -0.00077
Se9 0.00077 -0.00052 -0.00181
Se10 0.00018 0.00002 -0.00061
Se11 -0.00001 -0.00562 -0.00142
Se12 0.00007 0.00029 -0.00063
Se13 -0.00032 -0.00011 -0.00149
Se14 0.00016 -0.00023 -0.00010
Se15 0.00313 0.07919 0.01813
Se16 0.00002 0.00018 -0.00040
Ba1 0.00002 0.00007 -0.00013
Ba2 -0.00022 0.00140 0.00017
Ba3 0.01175 -0.01398 0.00014
Ba4 -0.00063 -0.00234 -0.00118
Ba5 -0.00026 0.00014 0.00209
Ba6 -0.00001 0.00002 0.00004
Ba7 -0.00017 -0.00269 -0.00061
Ba8 -0.00857 -0.00927 -0.00145
Ba9 0.00087 -0.00081 -0.00243
Ba10 0.00008 -0.00030 0.00137
Ba11 -0.00011 -0.00002 -0.00133
Ba12 0.00018 -0.00134 0.00153
Ba13 0.00538 -0.00599 -0.00126
Ba14 -0.00055 0.00122 0.00088
Ba15 0.00015 -0.00005 0.00117
Ba16 0.00002 0.00005 -0.00096
Ba17 0.00016 0.00158 0.00148
Ba18 -0.01282 -0.01738 -0.00129
Ba19 0.00010 0.00154 -0.00003
Ba20 0.00023 0.00007 0.00199

Se15 moved by -0.00356 -0.00351 0.01414
N1 -0.00066 -0.00058 0.00132
N2 -0.00333 -0.00039 -0.00051
N3 0.00077 -0.00213 0.00031
N4 -0.00159 0.00233 0.00420
N5 -0.01138 0.00504 0.00794
N6 -0.00033 -0.00045 0.00353
N7 0.00100 -0.00131 -0.00031
N8 0.00577 0.00247 0.00029
V1 -0.00195 0.00141 -0.00027
V2 0.00384 0.00034 -0.00100
V3 -0.00008 0.00879 0.02603
V4 0.00012 -0.00038 0.00096
Se1 0.00198 -0.00208 0.00095
Se2 -0.00033 0.00004 0.00135
Se3 -0.00162 0.00022 -0.00487
Se4 -0.00026 0.00024 0.00171
Se5 -0.00192 -0.00250 0.00131
Se6 -0.00020 -0.00001 0.00265
Se7 -0.00222 -0.00309 -0.00272
Se8 0.00023 0.00033 0.00142
Se9 -0.00210 0.00266 0.00114
Se10 0.00019 -0.00008 0.00499
Se11 0.00061 -0.00107 -0.00478
Se12 0.00028 -0.00013 0.00135
Se13 0.00181 0.00189 -0.00029
Se14 0.00023 -0.00003 0.00142
Se15 0.02433 0.00311 -0.06520
Se16 -0.00024 -0.00022 0.00153
Ba1 0.00045 -0.00039 -0.00286
Ba2 -0.00053 0.00016 0.00031
Ba3 0.00162 -0.00395 0.00327
Ba4 -0.00226 -0.00046 -0.00080
Ba5 0.00003 -0.00009 -0.00192
Ba6 -0.00040 -0.00042 -0.00228
Ba7 -0.00007 -0.00057 0.01647
Ba8 -0.00705 -0.00692 0.00372
Ba9 0.00232 0.00193 -0.00328
Ba10 0.00012 -0.00034 -0.00031
Ba11 -0.00053 0.00040 -0.00306
Ba12 0.00078 -0.00020 0.00189
Ba13 -0.00092 0.00196 0.00451
Ba14 0.00054 -0.00019 -0.00044
Ba15 0.00007 -0.00029 -0.00120
Ba16 0.00042 0.00045 -0.00277
Ba17 0.00057 0.00030 0.00220
Ba18 -0.00575 -0.00599 0.00369
Ba19 -0.00224 -0.00011 -0.00113
Ba20 0.00010 0.00024 -0.00061

Se15 moved by 0.00356 0.00351 -0.01414
N1 -0.00017 -0.00106 -0.00215
N2 0.00255 0.00049 -0.00042
N3 0.00241 0.00081 0.00216
N4 0.00152 -0.00106 -0.00170
N5 0.01357 -0.00324 -0.00922
N6 0.00232 -0.00006 -0.00132
N7 0.00092 0.00321 0.00163
N8 0.00236 0.00584 -0.00074
V1 -0.00328 -0.00054 -0.00075
V2 -0.00772 -0.00175 -0.00124
V3 0.00009 -0.00993 -0.03071
V4 -0.00339 -0.00777 -0.00056
Se1 -0.00217 0.00183 -0.00032
Se2 -0.00014 0.00020 -0.00222
Se3 0.00086 -0.00068 0.00270
Se4 -0.00013 -0.00027 -0.00231
Se5 0.00199 0.00221 -0.00108
Se6 -0.00010 -0.00015 -0.00022
Se7 0.00181 0.00272 0.00093
Se8 -0.00001 -0.00019 -0.00225
Se9 0.00188 -0.00235 -0.00047
Se10 0.00021 0.00001 -0.00540
Se11 -0.00073 0.00114 0.00270
Se12 0.00004 0.00041 -0.00253
Se13 -0.00163 -0.00155 0.00029
Se14 0.00010 0.00004 -0.00118
Se15 -0.02564 -0.00233 0.06610
Se16 0.00022 0.00028 -0.00275
Ba1 -0.00033 0.00042 0.00117
Ba2 0.00012 -0.00047 -0.00079
Ba3 -0.00195 0.00208 -0.00435
Ba4 0.00083 -0.00209 0.00183
Ba5 -0.00019 0.00022 0.00378
Ba6 0.00032 0.00036 0.00118
Ba7 -0.00034 0.00070 -0.01558
Ba8 0.00832 0.00690 -0.00402
Ba9 -0.00224 -0.00192 0.00516
Ba10 0.00012 -0.00034 0.00304
Ba11 0.00022 -0.00041 0.00081
Ba12 -0.00048 0.00030 0.00103
Ba13 0.00102 -0.00064 -0.00558
Ba14 -0.00085 0.00112 0.00132
Ba15 0.00014 0.00015 0.00354
Ba16 -0.00031 -0.00033 0.00157
Ba17 -0.00024 -0.00024 0.00062
Ba18 0.00736 0.00661 -0.00580
Ba19 0.00070 0.00130 -0.00001
Ba20 0.00021 -0.00002 0.00400

Se16 moved by 0.01500 0.00001 -0.00002
N1 -0.00020 -0.00016 0.00320
N2 -0.00190 -0.00057 -0.00046
N3 0.00109 -0.00095 0.00230
N4 0.00009 0.00050 0.00457
N5 -0.00109 0.00125 -0.00075
N6 0.00136 0.00102 -0.00263
N7 0.00114 0.00116 0.00057
N8 0.00428 0.00364 -0.00112
V1 -0.00167 0.00092 -0.00192
V2 -0.00003 -0.00071 -0.00245
V3 0.00094 -0.00120 0.00007
V4 -0.00090 -0.00348 0.00030
Se1 0.00014 -0.00010 0.00034
Se2 0.00006 0.00096 0.00124
Se3 -0.00028 -0.00029 -0.00069
Se4 -0.00340 -0.00042 -0.00031
Se5 0.00007 -0.00015 -0.00002
Se6 0.00000 -0.00062 0.00353
Se7 -0.00016 -0.00009 -0.00059
Se8 0.00928 -0.00027 -0.00096
Se9 -0.00037 0.00014 0.00033
Se10 0.00069 0.00081 -0.00199
Se11 -0.00004 0.00003 -0.00134
Se12 0.00961 0.00056 -0.00064
Se13 0.00045 0.00016 0.00003
Se14 0.00081 -0.00106 -0.00196
Se15 -0.00056 -0.00012 -0.00007
Se16 -0.05653 -0.00101 0.00475
Ba1 0.00149 0.00016 -0.00084
Ba2 -0.00023 -0.00015 0.00037
Ba3 -0.00052 -0.00093 -0.00048
Ba4 -0.00361 -0.00128 0.00050
Ba5 0.00878 0.00688 0.00082
Ba6 -0.00162 0.00010 -0.00065
Ba7 -0.00025 0.00005 0.00037
Ba8 0.00101 -0.00009 0.00008
Ba9 0.00414 -0.00027 -0.00616
Ba10 0.01019 -0.00840 0.00180
Ba11 -0.00228 -0.00015 -0.00129
Ba12 0.00014 0.00004 0.00082
Ba13 0.00031 0.00074 -0.00053
Ba14 0.00092 0.00060 0.00004
Ba15 0.00930 0.00779 0.00071
Ba16 0.00319 -0.00007 -0.00017
Ba17 0.00015 0.00004 0.00092
Ba18 0.00058 0.00039 -0.00088
Ba19 -0.00184 0.00047 -0.00061
Ba20 0.00747 -0.00592 0.00170

Se16 moved by -0.01500 -0.00001 0.00002
N1 -0.00063 -0.00147 -0.00403
N2 0.00108 0.00065 -0.00049
N3 0.00209 -0.00036 0.00015
N4 -0.00015 0.00074 -0.00209
N5 0.00324 0.00067 -0.00046
N6 0.00068 -0.00150 0.00490
N7 0.00083 0.00080 0.00060
N8 0.00389 0.00464 0.00068
V1 -0.00354 -0.00006 0.00090
V2 -0.00390 -0.00070 0.00023
V3 -0.00120 0.00077 -0.00290
V4 -0.00235 -0.00466 0.00010
Se1 -0.00034 -0.00013 0.00030
Se2 -0.00052 -0.00071 -0.00213
Se3 -0.00048 -0.00017 -0.00146
Se4 0.00301 0.00039 -0.00029
Se5 0.00003 -0.00012 0.00028
Se6 -0.00028 0.00046 -0.00111
Se7 -0.00025 -0.00028 -0.00119
Se8 -0.00905 0.00041 0.00012
Se9 0.00017 0.00015 0.00034
Se10 -0.00030 -0.00089 0.00150
Se11 -0.00009 0.00007 -0.00072
Se12 -0.00930 -0.00028 -0.00056
Se13 -0.00028 0.00017 -0.00001
Se14 -0.00050 0.00108 0.00217
Se15 -0.00039 -0.00006 0.00049
Se16 0.05645 0.00094 -0.00608
Ba1 -0.00138 -0.00012 -0.00084
Ba2 -0.00017 -0.00017 -0.00086
Ba3 0.00012 -0.00087 -0.00065
Ba4 0.00215 -0.00125 0.00050
Ba5 -0.00931 -0.00724 0.00108
Ba6 0.00154 -0.00016 -0.00042
Ba7 -0.00023 0.00006 -0.00069
Ba8 0.00016 -0.00002 -0.00047
Ba9 -0.00397 0.00028 0.00798
Ba10 -0.01038 0.00828 0.00089
Ba11 0.00198 0.00013 -0.00092
Ba12 0.00014 0.00007 0.00208
Ba13 -0.00018 0.00057 -0.00057
Ba14 -0.00120 0.00035 0.00085
Ba15 -0.00866 -0.00740 0.00165
Ba16 -0.00309 0.00018 -0.00093
Ba17 0.00017 0.00001 0.00189
Ba18 0.00109 0.00030 -0.00115
Ba19 0.00026 0.00073 -0.00055
Ba20 -0.00678 0.00567 0.00174

Se16 moved by -0.00001 0.01500 0.00000
N1 -0.00016 -0.00067 0.00387
N2 -0.00105 -0.00025 0.00009
N3 0.00155 -0.00160 0.00117
N4 -0.00028 0.00076 -0.00203
N5 0.00149 0.00046 -0.00112
N6 0.00112 -0.00005 -0.00256
N7 0.00111 0.00139 0.00050
N8 0.00438 0.00410 0.00033
V1 -0.00181 0.00180 -0.00232
V2 -0.00281 0.00009 0.00014
V3 0.00068 -0.00116 -0.00004
V4 -0.00141 -0.00450 0.00012
Se1 -0.00013 -0.00041 0.00024
Se2 0.00057 0.00061 0.00131
Se3 -0.00039 -0.00033 -0.00133
Se4 0.00021 0.00939 -0.00015
Se5 0.00005 -0.00014 0.00012
Se6 -0.00071 0.00014 -0.00123
Se7 -0.00017 -0.00004 -0.00072
Se8 -0.00035 0.00945 0.00036
Se9 -0.00008 0.00041 0.00027
Se10 0.00103 0.00033 -0.00192
Se11 -0.00008 0.00011 -0.00091
Se12 -0.00028 -0.00322 -0.00047
Se13 0.00007 0.00054 -0.00003
Se14 -0.00081 0.00061 0.00206
Se15 -0.00046 -0.00024 -0.00008
Se16 -0.00089 -0.05440 0.00097
Ba1 -0.00008 -0.00201 -0.00070
Ba2 -0.00020 -0.00021 -0.00073
Ba3 -0.00028 -0.00078 -0.00060
Ba4 -0.00081 -0.00036 0.00061
Ba5 0.00652 0.00848 0.00091
Ba6 0.00009 -0.00164 -0.00045
Ba7 -0.00023 0.00004 0.00040
Ba8 0.00070 0.00007 -0.00025
Ba9 -0.00017 0.00356 0.00139
Ba10 -0.00853 0.01010 0.00081
Ba11 0.00000 0.00148 -0.00106
Ba12 0.00013 0.00006 0.00213
Ba13 0.00016 0.00046 -0.00039
Ba14 -0.00005 -0.00262 0.00026
Ba15 0.00797 0.00956 0.00072
Ba16 -0.00007 0.00323 -0.00071
Ba17 0.00016 0.00000 0.00095
Ba18 0.00074 0.00029 -0.00082
Ba19 -0.00102 -0.00019 -0.00080
Ba20 -0.00525 0.00725 0.00158

Se16 moved by 0.00001 -0.01500 0.00000
N1 -0.00067 -0.00098 -0.00470
N2 0.00022 0.00032 -0.00103
N3 0.00162 0.00030 0.00126
N4 0.00024 0.00048 0.00451
N5 0.00067 0.00146 -0.00008
N6 0.00091 -0.00041 0.00483
N7 0.00086 0.00058 0.00068
N8 0.00379 0.00417 -0.00078
V1 -0.00341 -0.00093 0.00131
V2 -0.00113 -0.00151 -0.00236
V3 -0.00094 0.00073 -0.00279
V4 -0.00183 -0.00364 0.00029
Se1 -0.00008 0.00018 0.00040
Se2 -0.00104 -0.00035 -0.00221
Se3 -0.00036 -0.00014 -0.00082
Se4 -0.00060 -0.00942 -0.00046
Se5 0.00005 -0.00013 0.00014
Se6 0.00041 -0.00032 0.00365
Se7 -0.00024 -0.00032 -0.00107
Se8 0.00056 -0.00931 -0.00120
Se9 -0.00013 -0.00012 0.00041
Se10 -0.00063 -0.00041 0.00145
Se11 -0.00005 -0.00001 -0.00115
Se12 0.00060 0.00350 -0.00073
Se13 0.00010 -0.00022 0.00005
Se14 0.00113 -0.00058 -0.00184
Se15 -0.00049 0.00006 0.00051
Se16 0.00095 0.05438 -0.00219
Ba1 0.00019 0.00205 -0.00096
Ba2 -0.00019 -0.00012 0.00024
Ba3 -0.00012 -0.00102 -0.00053
Ba4 -0.00064 -0.00219 0.00042
Ba5 -0.00717 -0.00877 0.00098
Ba6 -0.00017 0.00158 -0.00062
Ba7 -0.00026 0.00007 -0.00072
Ba8 0.00047 -0.00018 -0.00014
Ba9 0.00030 -0.00355 0.00033
Ba10 0.00820 -0.01031 0.00189
Ba11 -0.00030 -0.00150 -0.00118
Ba12 0.00015 0.00004 0.00078
Ba13 -0.00003 0.00085 -0.00071
Ba14 -0.00024 0.00357 0.00060
Ba15 -0.00726 -0.00931 0.00166
Ba16 0.00017 -0.00311 -0.00039
Ba17 0.00015 0.00005 0.00186
Ba18 0.00093 0.00041 -0.00121
Ba19 -0.00055 0.00139 -0.00037
Ba20 0.00601 -0.00741 0.00186

Se16 moved by -0.00356 -0.00351 0.01414
N1 0.00086 0.00050 -0.00423
N2 0.00130 0.00318 0.00140
N3 0.00385 -0.00008 0.00345
N4 0.00112 -0.00029 0.00000
N5 0.00318 -0.00168 0.00135
N6 -0.00092 -0.00353 0.00292
N7 0.00037 0.00133 0.00131
N8 0.00161 0.00612 0.00143
V1 -0.00443 -0.00180 0.00009
V2 -0.00418 -0.00031 -0.00160
V3 -0.00052 0.00152 -0.00385
V4 -0.00174 -0.00517 -0.00124
Se1 -0.00011 -0.00006 0.00196
Se2 0.00138 0.00177 -0.00012
Se3 -0.00005 -0.00027 0.00077
Se4 0.00030 -0.00222 -0.00355
Se5 0.00008 -0.00021 0.00548
Se6 0.00170 -0.00182 0.00168
Se7 0.00009 0.00006 0.00081
Se8 -0.00132 -0.00282 -0.00171
Se9 -0.00008 0.00008 0.00194
Se10 -0.00196 -0.00214 0.00153
Se11 -0.00025 0.00027 0.00119
Se12 -0.00201 0.00097 -0.00373
Se13 0.00003 0.00009 0.00198
Se14 -0.00169 0.00206 0.00097
Se15 -0.00064 -0.00025 0.00239
Se16 0.01886 0.01450 -0.06767
Ba1 -0.00027 0.00041 -0.00087
Ba2 0.00018 -0.00057 -0.00267
Ba3 0.00005 -0.00069 -0.00224
Ba4 0.00011 -0.00125 0.00083
Ba5 -0.00480 -0.00429 0.00528
Ba6 0.00031 0.00024 -0.00022
Ba7 0.00007 0.00043 -0.00266
Ba8 0.00021 -0.00013 -0.00335
Ba9 -0.00637 -0.00120 0.03294
Ba10 -0.00027 -0.00087 0.00523
Ba11 0.00026 -0.00025 -0.00110
Ba12 -0.00016 0.00037 -0.00068
Ba13 -0.00020 0.00083 -0.00239
Ba14 -0.00063 0.00111 0.00112
Ba15 -0.00336 -0.00332 0.00637
Ba16 -0.00105 -0.00028 0.01596
Ba17 -0.00017 -0.00029 -0.00051
Ba18 0.00138 0.00026 -0.00304
Ba19 -0.00054 0.00072 0.00008
Ba20 0.00059 -0.00111 0.00681

Se16 moved by 0.00356 0.00351 -0.01414
N1 -0.00168 -0.00211 0.00330
N2 -0.00209 -0.00304 -0.00233
N3 -0.00064 -0.00123 -0.00101
N4 -0.00114 0.00152 0.00239
N5 -0.00097 0.00355 -0.00255
N6 0.00291 0.00303 -0.00072
N7 0.00160 0.00064 -0.00015
N8 0.00650 0.00220 -0.00188
V1 -0.00084 0.00263 -0.00106
V2 0.00018 -0.00108 -0.00059
V3 0.00028 -0.00194 0.00103
V4 -0.00151 -0.00298 0.00164
Se1 -0.00009 -0.00017 -0.00131
Se2 -0.00186 -0.00154 -0.00074
Se3 -0.00071 -0.00019 -0.00292
Se4 -0.00069 0.00219 0.00295
Se5 0.00002 -0.00006 -0.00530
Se6 -0.00202 0.00167 0.00078
Se7 -0.00050 -0.00043 -0.00260
Se8 0.00154 0.00295 0.00088
Se9 -0.00012 0.00021 -0.00126
Se10 0.00239 0.00210 -0.00199
Se11 0.00013 -0.00017 -0.00326
Se12 0.00234 -0.00069 0.00254
Se13 0.00014 0.00024 -0.00196
Se14 0.00203 -0.00207 -0.00072
Se15 -0.00032 0.00006 -0.00197
Se16 -0.01848 -0.01439 0.06604
Ba1 0.00038 -0.00038 -0.00085
Ba2 -0.00058 0.00025 0.00217
Ba3 -0.00044 -0.00111 0.00111
Ba4 -0.00154 -0.00129 0.00023
Ba5 0.00455 0.00432 -0.00348
Ba6 -0.00040 -0.00029 -0.00090
Ba7 -0.00056 -0.00033 0.00234
Ba8 0.00095 0.00002 0.00292
Ba9 0.00613 0.00128 -0.02932
Ba10 0.00057 0.00013 -0.00249
Ba11 -0.00057 0.00023 -0.00117
Ba12 0.00045 -0.00027 0.00358
Ba13 0.00033 0.00048 0.00130
Ba14 0.00033 -0.00016 -0.00018
Ba15 0.00360 0.00321 -0.00397
Ba16 0.00114 0.00034 -0.01840
Ba17 0.00049 0.00035 0.00332
Ba18 0.00029 0.00044 0.00102
Ba19 -0.00103 0.00047 -0.00120
Ba20 -0.00033 0.00137 -0.00342

Ba1 moved by 0.01500 0.00001 -0.00002
N1 -0.00045 -0.00090 -0.00113
N2 -0.00039 0.00001 -0.00045
N3 0.00157 -0.00067 0.00122
N4 -0.00008 0.00067 0.00065
N5 0.00117 0.00103 -0.00059
N6 0.00102 -0.00026 0.00179
N7 0.00097 0.00099 0.00060
N8 0.00414 0.00419 -0.00009
V1 -0.00267 0.00031 -0.00034
V2 -0.00208 -0.00059 -0.00096
V3 -0.00024 -0.00013 -0.00160
V4 -0.00168 -0.00417 0.00015
Se1 -0.00182 -0.00005 0.00027
Se2 0.00892 -0.00739 -0.00091
Se3 -0.00041 -0.00025 -0.00151
Se4 0.00270 0.00013 -0.00120
Se5 0.00169 -0.00009 0.00014
Se6 0.00872 0.00735 0.00151
Se7 -0.00023 -0.00020 -0.00123
Se8 -0.00198 0.00022 -0.00039
Se9 0.00329 -0.00005 0.00034
Se10 0.00951 -0.00771 0.00039
Se11 -0.00006 0.00009 -0.00038
Se12 -0.00148 0.00002 -0.00063
Se13 -0.00253 0.00008 0.00004
Se14 0.01004 0.00812 0.00160
Se15 -0.00043 -0.00006 0.00064
Se16 0.00142 -0.00010 -0.00063
Ba1 -0.06780 -0.00152 0.00144
Ba2 0.00154 0.00245 -0.00634
Ba3 -0.00019 -0.00090 -0.00049
Ba4 -0.00071 -0.00125 0.00053
Ba5 0.00076 -0.00097 -0.00312
Ba6 0.02049 0.00018 -0.00071
Ba7 0.00094 -0.00184 -0.00543
Ba8 0.00057 -0.00004 -0.00016
Ba9 0.00003 0.00005 0.00079
Ba10 0.00150 0.00161 -0.00384
Ba11 0.00842 -0.00027 -0.00131
Ba12 0.00125 0.00173 0.00622
Ba13 0.00009 0.00065 -0.00053
Ba14 -0.00021 0.00045 0.00055
Ba15 0.00090 -0.00094 0.00528
Ba16 -0.00832 -0.00014 -0.00072
Ba17 0.00135 -0.00167 0.00635
Ba18 0.00079 0.00034 -0.00100
Ba19 -0.00080 0.00058 -0.00062
Ba20 0.00090 0.00088 0.00566

Ba1 moved by -0.01500 -0.00001 0.00002
N1 -0.00036 -0.00073 0.00026
N2 -0.00043 0.00009 -0.00048
N3 0.00162 -0.00063 0.00122
N4 0.00004 0.00057 0.00179
N5 0.00101 0.00088 -0.00061
N6 0.00099 -0.00023 0.00046
N7 0.00100 0.00097 0.00058
N8 0.00401 0.00410 -0.00036
V1 -0.00257 0.00054 -0.00066
V2 -0.00188 -0.00081 -0.00125
V3 -0.00001 -0.00030 -0.00123
V4 -0.00156 -0.00396 0.00025
Se1 0.00161 -0.00019 0.00038
Se2 -0.00985 0.00818 0.00004
Se3 -0.00035 -0.00022 -0.00064
Se4 -0.00308 -0.00016 0.00045
Se5 -0.00160 -0.00017 0.00010
Se6 -0.00945 -0.00803 0.00093
Se7 -0.00018 -0.00016 -0.00056
Se8 0.00220 -0.00007 -0.00048
Se9 -0.00349 0.00034 0.00039
Se10 -0.00866 0.00712 -0.00083
Se11 -0.00006 0.00001 -0.00168
Se12 0.00180 0.00026 -0.00056
Se13 0.00270 0.00025 0.00002
Se14 -0.00925 -0.00757 -0.00130
Se15 -0.00052 -0.00012 -0.00022
Se16 -0.00144 0.00016 -0.00060
Ba1 0.06787 0.00153 -0.00316
Ba2 -0.00198 -0.00276 0.00582
Ba3 -0.00021 -0.00090 -0.00062
Ba4 -0.00074 -0.00129 0.00051
Ba5 -0.00090 0.00111 0.00500
Ba6 -0.02057 -0.00024 -0.00037
Ba7 -0.00146 0.00194 0.00508
Ba8 0.00060 -0.00007 -0.00025
Ba9 0.00008 -0.00003 0.00108
Ba10 -0.00123 -0.00230 0.00660
Ba11 -0.00872 0.00025 -0.00094
Ba12 -0.00094 -0.00164 -0.00333
Ba13 0.00004 0.00066 -0.00057
Ba14 -0.00009 0.00049 0.00034
Ba15 -0.00071 0.00080 -0.00291
Ba16 0.00842 0.00024 -0.00048
Ba17 -0.00101 0.00174 -0.00356
Ba18 0.00088 0.00036 -0.00103
Ba19 -0.00078 0.00062 -0.00051
Ba20 -0.00061 -0.00066 -0.00224

Ba1 moved by -0.00001 0.01500 0.00000
N1 -0.00038 -0.00078 0.00036
N2 -0.00049 0.00004 -0.00042
N3 0.00160 -0.00076 0.00122
N4 -0.00004 0.00063 0.00061
N5 0.00111 0.00092 -0.00061
N6 0.00107 -0.00029 0.00061
N7 0.00101 0.00103 0.00061
N8 0.00413 0.00423 -0.00008
V1 -0.00255 0.00058 -0.00069
V2 -0.00206 -0.00060 -0.00096
V3 -0.00008 -0.00026 -0.00129
V4 -0.00166 -0.00417 0.00015
Se1 -0.00003 -0.00187 0.00030
Se2 -0.00826 0.00974 0.00009
Se3 -0.00039 -0.00028 -0.00147
Se4 -0.00005 0.00291 -0.00079
Se5 -0.00002 -0.00278 0.00025
Se6 0.00717 0.00904 0.00149
Se7 -0.00020 -0.00016 -0.00055
Se8 -0.00003 0.00161 -0.00046
Se9 -0.00031 0.00360 0.00015
Se10 -0.00688 0.00898 -0.00083
Se11 -0.00003 0.00006 -0.00038
Se12 0.00005 -0.00151 -0.00069
Se13 0.00013 0.00183 0.00001
Se14 0.00826 0.00979 0.00157
Se15 -0.00053 -0.00014 -0.00024
Se16 0.00013 -0.00200 -0.00068
Ba1 -0.00141 -0.06761 0.00093
Ba2 0.00242 0.00138 -0.00628
Ba3 -0.00021 -0.00092 -0.00053
Ba4 -0.00075 -0.00125 0.00055
Ba5 -0.00115 0.00073 0.00499
Ba6 -0.00023 -0.00862 -0.00066
Ba7 -0.00211 0.00132 0.00512
Ba8 0.00060 -0.00009 -0.00020
Ba9 0.00005 0.00001 0.00089
Ba10 0.00214 0.00102 -0.00392
Ba11 -0.00041 0.00870 -0.00125
Ba12 0.00181 0.00130 0.00632
Ba13 0.00008 0.00067 -0.00055
Ba14 -0.00014 0.00051 0.00036
Ba15 -0.00100 0.00055 -0.00294
Ba16 0.00024 0.02022 -0.00065
Ba17 -0.00155 0.00112 -0.00359
Ba18 0.00082 0.00037 -0.00103
Ba19 -0.00079 0.00057 -0.00063
Ba20 0.00110 0.00058 0.00568

Ba1 moved by 0.00001 -0.01500 0.00000
N1 -0.00044 -0.00086 -0.00123
N2 -0.00032 0.00005 -0.00051
N3 0.00158 -0.00054 0.00123
N4 0.00000 0.00061 0.00183
N5 0.00106 0.00099 -0.00059
N6 0.00095 -0.00019 0.00164
N7 0.00096 0.00094 0.00056
N8 0.00402 0.00406 -0.00037
V1 -0.00268 0.00028 -0.00030
V2 -0.00189 -0.00080 -0.00125
V3 -0.00018 -0.00017 -0.00153
V4 -0.00158 -0.00397 0.00026
Se1 -0.00018 0.00163 0.00035
Se2 0.00724 -0.00904 -0.00095
Se3 -0.00037 -0.00019 -0.00068
Se4 -0.00034 -0.00293 0.00004
Se5 0.00011 0.00251 0.00003
Se6 -0.00800 -0.00966 0.00094
Se7 -0.00022 -0.00020 -0.00123
Se8 0.00025 -0.00147 -0.00039
Se9 0.00011 -0.00331 0.00059
Se10 0.00782 -0.00950 0.00038
Se11 -0.00009 0.00004 -0.00169
Se12 0.00027 0.00179 -0.00050
Se13 0.00003 -0.00150 0.00001
Se14 -0.00740 -0.00933 -0.00127
Se15 -0.00042 -0.00004 0.00066
Se16 -0.00015 0.00206 -0.00058
Ba1 0.00152 0.06765 -0.00266
Ba2 -0.00281 -0.00174 0.00576
Ba3 -0.00018 -0.00088 -0.00058
Ba4 -0.00071 -0.00129 0.00049
Ba5 0.00099 -0.00061 -0.00311
Ba6 0.00015 0.00856 -0.00043
Ba7 0.00164 -0.00118 -0.00547
Ba8 0.00057 -0.00002 -0.00020
Ba9 0.00006 0.00000 0.00099
Ba10 -0.00191 -0.00168 0.00669
Ba11 0.00012 -0.00872 -0.00099
Ba12 -0.00154 -0.00118 -0.00344
Ba13 0.00006 0.00064 -0.00055
Ba14 -0.00016 0.00044 0.00053
Ba15 0.00122 -0.00067 0.00531
Ba16 -0.00014 -0.02010 -0.00053
Ba17 0.00185 -0.00109 0.00638
Ba18 0.00085 0.00032 -0.00101
Ba19 -0.00079 0.00062 -0.00051
Ba20 -0.00079 -0.00039 -0.00226

Ba1 moved by -0.00356 -0.00351 0.01414
N1 -0.00051 0.00075 -0.00372
N2 0.00022 0.00055 -0.00217
N3 0.00140 -0.00079 0.00037
N4 0.00004 -0.00042 -0.00099
N5 0.00167 0.00032 -0.00209
N6 0.00059 0.00020 -0.00178
N7 0.00136 0.00081 -0.00076
N8 0.00443 0.00429 -0.00177
V1 -0.00324 -0.00045 0.00163
V2 -0.00256 0.00012 0.00062
V3 0.00053 -0.00078 0.00059
V4 -0.00200 -0.00357 0.00124
Se1 0.00021 0.00028 0.00077
Se2 -0.00108 0.00019 0.00446
Se3 -0.00098 -0.00065 -0.00299
Se4 -0.00125 -0.00083 0.02380
Se5 -0.00031 0.00057 0.00020
Se6 -0.00461 -0.00463 0.00627
Se7 -0.00069 0.00003 -0.00284
Se8 0.00107 -0.00037 -0.00040
Se9 -0.00078 -0.00057 0.01408
Se10 0.00014 -0.00085 0.00462
Se11 0.00065 0.00053 -0.00359
Se12 0.00067 0.00064 -0.00026
Se13 0.00049 -0.00022 0.00013
Se14 -0.00304 -0.00319 0.00429
Se15 -0.00011 -0.00076 -0.00187
Se16 -0.00039 0.00066 -0.00057
Ba1 0.01864 0.01793 -0.07074
Ba2 -0.00675 -0.00661 0.00473
Ba3 -0.00038 -0.00122 0.00395
Ba4 -0.00048 -0.00111 0.00198
Ba5 -0.00390 0.00404 0.00339
Ba6 -0.00479 0.00184 -0.00429
Ba7 -0.00494 0.00507 0.00210
Ba8 0.00045 -0.00002 0.00170
Ba9 -0.00020 0.00004 0.00255
Ba10 -0.00593 -0.00644 0.00591
Ba11 -0.00198 -0.00189 -0.00293
Ba12 0.00398 0.00402 0.00127
Ba13 0.00014 0.00050 0.00101
Ba14 0.00038 0.00048 0.00538
Ba15 0.00399 -0.00365 0.00346
Ba16 0.00186 -0.00452 -0.00428
Ba17 0.00496 -0.00458 0.00352
Ba18 0.00065 0.00033 0.00066
Ba19 -0.00080 0.00055 0.00108
Ba20 0.00339 0.00330 0.00216

Ba1 moved by 0.00356 0.00351 -0.01414
N1 -0.00031 -0.00238 0.00285
N2 -0.00104 -0.00046 0.00124
N3 0.00178 -0.00051 0.00208
N4 -0.00007 0.00166 0.00342
N5 0.00051 0.00159 0.00089
N6 0.00143 -0.00068 0.00402
N7 0.00061 0.00115 0.00194
N8 0.00372 0.00400 0.00132
V1 -0.00200 0.00130 -0.00263
V2 -0.00139 -0.00152 -0.00282
V3 -0.00078 0.00035 -0.00341
V4 -0.00124 -0.00457 -0.00084
Se1 -0.00042 -0.00052 -0.00015
Se2 0.00069 -0.00002 -0.00534
Se3 0.00023 0.00018 0.00085
Se4 0.00088 0.00084 -0.02279
Se5 0.00041 -0.00085 0.00002
Se6 0.00424 0.00441 -0.00389
Se7 0.00028 -0.00039 0.00106
Se8 -0.00083 0.00051 -0.00043
Se9 0.00053 0.00083 -0.01463
Se10 0.00020 0.00086 -0.00509
Se11 -0.00077 -0.00044 0.00154
Se12 -0.00034 -0.00036 -0.00092
Se13 -0.00033 0.00055 -0.00012
Se14 0.00338 0.00321 -0.00401
Se15 -0.00084 0.00057 0.00230
Se16 0.00036 -0.00059 -0.00064
Ba1 -0.01845 -0.01782 0.06857
Ba2 0.00644 0.00637 -0.00527
Ba3 -0.00002 -0.00059 -0.00510
Ba4 -0.00098 -0.00143 -0.00094
Ba5 0.00371 -0.00388 -0.00151
Ba6 0.00470 -0.00190 0.00320
Ba7 0.00449 -0.00501 -0.00243
Ba8 0.00072 -0.00010 -0.00210
Ba9 0.00032 -0.00003 -0.00068
Ba10 0.00608 0.00567 -0.00310
Ba11 0.00168 0.00186 0.00068
Ba12 -0.00370 -0.00393 0.00166
Ba13 -0.00001 0.00081 -0.00211
Ba14 -0.00066 0.00047 -0.00442
Ba15 -0.00374 0.00348 -0.00110
Ba16 -0.00175 0.00462 0.00309
Ba17 -0.00469 0.00468 -0.00072
Ba18 0.00101 0.00037 -0.00269
Ba19 -0.00077 0.00065 -0.00222
Ba20 -0.00306 -0.00307 0.00123

Ba2 moved by 0.01500 0.00001 -0.00002
N1 -0.00036 -0.00083 -0.00042
N2 -0.00035 -0.00007 -0.00035
N3 0.00144 -0.00062 0.00143
N4 0.00006 0.00063 0.00120
N5 0.00116 0.00075 -0.00043
N6 0.00085 -0.00013 0.00095
N7 0.00137 0.00086 0.00037
N8 0.00423 0.00442 -0.00049
V1 -0.00267 0.00055 -0.00046
V2 -0.00204 -0.00078 -0.00096
V3 0.00008 -0.00029 -0.00124
V4 -0.00126 -0.00410 0.00019
Se1 0.00865 0.00721 -0.00094
Se2 -0.00346 0.00011 -0.00056
Se3 -0.00154 -0.00025 -0.00112
Se4 -0.00023 0.00000 0.00017
Se5 0.00888 -0.00719 0.00080
Se6 -0.00195 -0.00007 0.00120
Se7 -0.00143 -0.00023 -0.00086
Se8 0.00007 0.00007 -0.00087
Se9 0.00854 0.00689 0.00177
Se10 0.00189 -0.00005 -0.00022
Se11 0.00108 0.00010 -0.00043
Se12 0.00014 0.00015 -0.00105
Se13 0.00906 -0.00731 -0.00104
Se14 0.00274 -0.00005 -0.00002
Se15 0.00060 -0.00007 0.00015
Se16 -0.00005 0.00003 -0.00022
Ba1 0.00184 0.00264 -0.00674
Ba2 -0.06320 0.00064 -0.00104
Ba3 0.00007 -0.00055 0.00289
Ba4 -0.00066 -0.00123 0.00060
Ba5 -0.00002 0.00006 0.00099
Ba6 0.00145 -0.00243 0.00513
Ba7 -0.00841 0.00013 -0.00021
Ba8 0.00125 -0.00071 -0.00389
Ba9 0.00000 0.00000 0.00084
Ba10 0.00025 -0.00033 0.00140
Ba11 0.00138 0.00249 0.00455
Ba12 0.00841 0.00004 0.00147
Ba13 0.00025 0.00154 -0.00438
Ba14 -0.00017 0.00043 0.00035
Ba15 -0.00001 -0.00007 0.00117
Ba16 0.00155 -0.00214 -0.00601
Ba17 0.02019 0.00000 0.00135
Ba18 0.00117 -0.00100 0.00362
Ba19 -0.00071 0.00062 -0.00046
Ba20 0.00005 0.00010 0.00169

Ba2 moved by -0.01500 -0.00001 0.00002
N1 -0.00046 -0.00079 -0.00045
N2 -0.00045 0.00017 -0.00059
N3 0.00174 -0.00068 0.00101
N4 -0.00010 0.00060 0.00124
N5 0.00101 0.00115 -0.00077
N6 0.00116 -0.00035 0.00130
N7 0.00060 0.00111 0.00080
N8 0.00392 0.00387 0.00004
V1 -0.00257 0.00030 -0.00054
V2 -0.00191 -0.00063 -0.00125
V3 -0.00034 -0.00015 -0.00158
V4 -0.00198 -0.00404 0.00023
Se1 -0.00845 -0.00694 0.00151
Se2 0.00299 0.00013 -0.00037
Se3 0.00078 -0.00022 -0.00104
Se4 -0.00016 -0.00003 -0.00078
Se5 -0.00922 0.00743 -0.00062
Se6 0.00165 -0.00008 0.00123
Se7 0.00101 -0.00013 -0.00090
Se8 0.00016 0.00007 0.00002
Se9 -0.00919 -0.00710 -0.00118
Se10 -0.00148 -0.00002 -0.00025
Se11 -0.00120 0.00000 -0.00133
Se12 0.00019 0.00013 -0.00014
Se13 -0.00846 0.00713 0.00098
Se14 -0.00242 0.00006 0.00017
Se15 -0.00155 -0.00012 0.00028
Se16 0.00002 0.00003 -0.00101
Ba1 -0.00169 -0.00261 0.00508
Ba2 0.06283 -0.00096 0.00068
Ba3 -0.00046 -0.00126 -0.00404
Ba4 -0.00079 -0.00131 0.00043
Ba5 -0.00014 0.00006 0.00088
Ba6 -0.00157 0.00236 -0.00620
Ba7 0.00793 -0.00001 -0.00011
Ba8 -0.00009 0.00059 0.00347
Ba9 0.00012 0.00002 0.00103
Ba10 0.00000 -0.00034 0.00135
Ba11 -0.00172 -0.00250 -0.00677
Ba12 -0.00812 0.00005 0.00142
Ba13 -0.00013 -0.00022 0.00326
Ba14 -0.00012 0.00052 0.00055
Ba15 0.00022 -0.00007 0.00119
Ba16 -0.00141 0.00227 0.00485
Ba17 -0.01988 0.00006 0.00142
Ba18 0.00052 0.00171 -0.00567
Ba19 -0.00087 0.00057 -0.00068
Ba20 0.00026 0.00011 0.00170

Ba2 moved by -0.00001 0.01500 0.00000
N1 -0.00038 -0.00088 -0.00045
N2 -0.00033 0.00026 -0.00061
N3 0.00179 -0.00080 0.00108
N4 -0.00005 0.00069 0.00123
N5 0.00094 0.00070 -0.00044
N6 0.00109 -0.00024 0.00120
N7 0.00077 0.00124 0.00083
N8 0.00426 0.00421 -0.00052
V1 -0.00274 0.00052 -0.00056
V2 -0.00183 -0.00078 -0.00121
V3 -0.00024 -0.00028 -0.00131
V4 -0.00161 -0.00386 0.00018
Se1 0.00717 0.00922 -0.00091
Se2 -0.00025 0.00188 -0.00046
Se3 -0.00040 -0.00131 -0.00094
Se4 -0.00020 -0.00002 0.00014
Se5 -0.00755 0.00930 -0.00055
Se6 -0.00015 -0.00189 0.00118
Se7 -0.00014 0.00089 -0.00087
Se8 0.00012 0.00006 -0.00002
Se9 0.00666 0.00854 0.00171
Se10 0.00020 -0.00319 -0.00015
Se11 -0.00003 0.00106 0.00032
Se12 0.00017 0.00010 -0.00108
Se13 -0.00689 0.00880 0.00098
Se14 0.00010 0.00265 -0.00005
Se15 -0.00051 -0.00165 0.00017
Se16 0.00000 -0.00001 -0.00106
Ba1 0.00265 0.00160 -0.00667
Ba2 0.00065 -0.06296 0.00013
Ba3 0.00012 -0.00072 0.00277
Ba4 -0.00073 -0.00116 0.00063
Ba5 -0.00007 -0.00005 0.00094
Ba6 -0.00240 0.00143 -0.00618
Ba7 -0.00029 0.01954 -0.00010
Ba8 -0.00029 0.00058 0.00343
Ba9 0.00012 0.00014 0.00107
Ba10 0.00012 -0.00021 0.00142
Ba11 0.00238 0.00170 0.00466
Ba12 0.00012 0.00848 0.00140
Ba13 0.00070 0.00121 -0.00450
Ba14 -0.00014 0.00038 0.00038
Ba15 0.00010 0.00000 0.00120
Ba16 -0.00220 0.00155 0.00492
Ba17 0.00023 -0.00844 0.00129
Ba18 -0.00013 0.00116 -0.00585
Ba19 -0.00087 0.00054 -0.00067
Ba20 0.00015 0.00000 0.00177

Ba2 moved by 0.00001 -0.01500 0.00000
N1 -0.00044 -0.00075 -0.00042
N2 -0.00048 -0.00017 -0.00033
N3 0.00140 -0.00050 0.00137
N4 0.00001 0.00055 0.00122
N5 0.00123 0.00120 -0.00076
N6 0.00093 -0.00025 0.00104
N7 0.00120 0.00073 0.00034
N8 0.00388 0.00407 0.00007
V1 -0.00250 0.00033 -0.00043
V2 -0.00212 -0.00062 -0.00100
V3 -0.00001 -0.00015 -0.00153
V4 -0.00163 -0.00427 0.00024
Se1 -0.00687 -0.00900 0.00148
Se2 -0.00022 -0.00164 -0.00043
Se3 -0.00036 0.00085 -0.00122
Se4 -0.00020 -0.00002 -0.00075
Se5 0.00713 -0.00913 0.00072
Se6 -0.00016 0.00174 0.00126
Se7 -0.00028 -0.00125 -0.00091
Se8 0.00011 0.00007 -0.00083
Se9 -0.00736 -0.00866 -0.00112
Se10 0.00021 0.00313 -0.00037
Se11 -0.00009 -0.00095 -0.00208
Se12 0.00016 0.00018 -0.00011
Se13 0.00756 -0.00889 -0.00103
Se14 0.00023 -0.00264 0.00020
Se15 -0.00044 0.00147 0.00029
Se16 -0.00002 0.00008 -0.00017
Ba1 -0.00255 -0.00152 0.00501
Ba2 -0.00105 0.06256 -0.00050
Ba3 -0.00052 -0.00106 -0.00392
Ba4 -0.00072 -0.00138 0.00040
Ba5 -0.00008 0.00018 0.00092
Ba6 0.00233 -0.00145 0.00512
Ba7 -0.00020 -0.01943 -0.00025
Ba8 0.00147 -0.00068 -0.00385
Ba9 0.00000 -0.00012 0.00080
Ba10 0.00012 -0.00047 0.00132
Ba11 -0.00267 -0.00175 -0.00688
Ba12 0.00017 -0.00837 0.00149
Ba13 -0.00056 0.00009 0.00338
Ba14 -0.00015 0.00057 0.00053
Ba15 0.00011 -0.00013 0.00117
Ba16 0.00229 -0.00148 -0.00608
Ba17 0.00008 0.00849 0.00152
Ba18 0.00178 -0.00048 0.00380
Ba19 -0.00070 0.00066 -0.00047
Ba20 0.00015 0.00021 0.00161

Ba2 moved by -0.00356 -0.00351 0.01414
N1 0.00018 -0.00010 -0.00341
N2 0.00155 -0.00054 -0.00340
N3 0.00171 -0.00108 0.00065
N4 0.00058 0.00000 -0.00187
N5 0.00236 0.00136 -0.00135
N6 -0.00038 0.00095 -0.00286
N7 0.00101 0.00141 -0.00185
N8 0.00283 0.00252 -0.00320
V1 -0.00396 0.00008 0.00104
V2 -0.00362 0.00013 0.00021
V3 0.00065 -0.00187 0.00067
V4 -0.00186 -0.00218 0.00572
Se1 -0.00515 -0.00543 0.00647
Se2 0.00042 -0.00029 -0.00015
Se3 -0.00038 -0.00001 -0.00040
Se4 0.00027 0.00044 -0.00302
Se5 0.00071 -0.00164 0.00570
Se6 0.00025 0.00033 0.00184
Se7 -0.00008 -0.00043 -0.00089
Se8 -0.00034 0.00052 -0.00282
Se9 -0.00235 -0.00225 0.00535
Se10 -0.00018 0.00085 0.00000
Se11 -0.00033 0.00005 0.04114
Se12 -0.00035 -0.00030 -0.00290
Se13 -0.00156 0.00104 0.00546
Se14 -0.00044 -0.00042 0.02183
Se15 -0.00050 -0.00013 0.00075
Se16 0.00057 -0.00041 -0.00299
Ba1 -0.00674 -0.00669 0.00409
Ba2 0.01364 0.01462 -0.09592
Ba3 0.00355 0.00268 -0.00126
Ba4 -0.00003 -0.00079 0.00253
Ba5 -0.00017 0.00023 0.00353
Ba6 0.00572 -0.00538 0.00175
Ba7 0.00166 -0.00435 -0.00413
Ba8 -0.00287 0.00354 0.00125
Ba9 -0.00041 0.00078 0.00287
Ba10 0.00008 -0.00042 0.00297
Ba11 0.00442 0.00462 -0.00166
Ba12 -0.00177 -0.00184 -0.00054
Ba13 -0.00349 -0.00336 0.00317
Ba14 -0.00061 -0.00010 0.00263
Ba15 0.00017 0.00005 0.00373
Ba16 -0.00508 0.00557 0.00161
Ba17 -0.00468 0.00194 -0.00240
Ba18 0.00526 -0.00410 0.00115
Ba19 -0.00042 0.00033 0.00121
Ba20 0.00036 0.00003 0.00760

Ba2 moved by 0.00356 0.00351 -0.01414
N1 -0.00100 -0.00152 0.00254
N2 -0.00234 0.00064 0.00249
N3 0.00148 -0.00023 0.00179
N4 -0.00062 0.00123 0.00431
N5 -0.00019 0.00055 0.00015
N6 0.00239 -0.00143 0.00510
N7 0.00097 0.00052 0.00305
N8 0.00532 0.00577 0.00276
V1 -0.00127 0.00076 -0.00203
V2 -0.00033 -0.00153 -0.00242
V3 -0.00090 0.00146 -0.00349
V4 -0.00142 -0.00596 -0.00537
Se1 0.00505 0.00531 -0.00580
Se2 -0.00088 0.00053 -0.00072
Se3 -0.00038 -0.00046 -0.00176
Se4 -0.00066 -0.00047 0.00240
Se5 -0.00055 0.00130 -0.00546
Se6 -0.00055 -0.00049 0.00061
Se7 -0.00034 0.00006 -0.00089
Se8 0.00056 -0.00038 0.00198
Se9 0.00216 0.00255 -0.00471
Se10 0.00059 -0.00089 -0.00046
Se11 0.00011 -0.00009 -0.04567
Se12 0.00068 0.00058 0.00170
Se13 0.00165 -0.00064 -0.00543
Se14 0.00082 0.00049 -0.02008
Se15 -0.00045 -0.00005 -0.00033
Se16 -0.00060 0.00047 0.00176
Ba1 0.00676 0.00664 -0.00574
Ba2 -0.01406 -0.01497 0.09647
Ba3 -0.00398 -0.00451 0.00014
Ba4 -0.00142 -0.00175 -0.00150
Ba5 0.00002 -0.00010 -0.00166
Ba6 -0.00575 0.00529 -0.00284
Ba7 -0.00215 0.00448 0.00380
Ba8 0.00408 -0.00370 -0.00167
Ba9 0.00052 -0.00077 -0.00100
Ba10 0.00016 -0.00026 -0.00023
Ba11 -0.00471 -0.00464 -0.00063
Ba12 0.00206 0.00194 0.00345
Ba13 0.00369 0.00474 -0.00434
Ba14 0.00032 0.00105 -0.00173
Ba15 0.00004 -0.00019 -0.00137
Ba16 0.00515 -0.00541 -0.00280
Ba17 0.00500 -0.00188 0.00521
Ba18 -0.00365 0.00484 -0.00320
Ba19 -0.00115 0.00086 -0.00235
Ba20 -0.00005 0.00019 -0.00416

Ba3 moved by 0.01500 0.00001 -0.00002
N1 0.00088 0.00157 -0.00417
N2 -0.00794 0.00100 0.00170
N3 -0.00400 -0.00319 -0.00373
N4 -0.00008 0.00087 0.00046
N5 -0.00383 0.00010 -0.00045
N6 0.00179 -0.00074 0.00352
N7 0.00092 0.00020 0.00271
N8 0.00723 0.00152 0.00420
V1 0.00027 -0.00311 0.00452
V2 0.00189 0.00261 0.00096
V3 0.00143 0.00028 -0.00486
V4 0.01086 0.00361 -0.00808
Se1 -0.00147 -0.00016 0.00018
Se2 -0.00027 0.00016 -0.00005
Se3 0.00497 0.00531 -0.00312
Se4 -0.00038 0.00007 -0.00013
Se5 0.00130 -0.00014 -0.00016
Se6 -0.00017 -0.00010 0.00151
Se7 0.01089 -0.01144 -0.00223
Se8 0.00038 0.00016 -0.00053
Se9 0.00492 0.00029 0.00186
Se10 0.00025 -0.00013 -0.00059
Se11 0.01461 0.01220 0.00298
Se12 0.00039 0.00006 -0.00071
Se13 -0.00180 0.00021 0.00010
Se14 0.00020 0.00010 -0.00028
Se15 0.01336 -0.01269 0.00250
Se16 -0.00033 -0.00005 -0.00045
Ba1 0.00006 0.00000 -0.00105
Ba2 0.00006 0.00016 0.00390
Ba3 -0.07190 0.00234 -0.00311
Ba4 -0.00652 -0.00088 0.00341
Ba5 -0.00006 -0.00001 0.00017
Ba6 -0.00005 -0.00005 -0.00052
Ba7 0.00032 -0.00070 0.00385
Ba8 0.01816 -0.00010 -0.00056
Ba9 0.00311 -0.00074 -0.00093
Ba10 0.00011 -0.00028 0.00085
Ba11 -0.00012 0.00001 -0.00106
Ba12 0.00100 0.00149 -0.00225
Ba13 0.00647 0.00068 -0.00074
Ba14 0.00166 0.00064 0.00040
Ba15 0.00021 0.00002 0.00212
Ba16 0.00002 0.00007 -0.00052
Ba17 0.00136 -0.00170 -0.00294
Ba18 -0.00661 0.00013 -0.00098
Ba19 -0.00358 0.00021 0.00012
Ba20 0.00021 0.00009 0.00206

Ba3 moved by -0.01500 -0.00001 0.00002
N1 -0.00171 -0.00322 0.00334
N2 0.00718 -0.00093 -0.00261
N3 0.00720 0.00190 0.00626
N4 0.00002 0.00037 0.00200
N5 0.00601 0.00182 -0.00076
N6 0.00023 0.00026 -0.00126
N7 0.00104 0.00177 -0.00153
N8 0.00108 0.00684 -0.00477
V1 -0.00558 0.00403 -0.00558
V2 -0.00585 -0.00404 -0.00317
V3 -0.00167 -0.00072 0.00203
V4 -0.01407 -0.01164 0.00832
Se1 0.00127 -0.00007 0.00047
Se2 -0.00021 0.00008 -0.00082
Se3 -0.00598 -0.00613 0.00098
Se4 -0.00001 -0.00010 -0.00047
Se5 -0.00120 -0.00013 0.00038
Se6 -0.00013 -0.00005 0.00092
Se7 -0.01174 0.01164 0.00043
Se8 -0.00016 -0.00001 -0.00031
Se9 -0.00515 0.00000 -0.00117
Se10 0.00016 0.00007 0.00012
Se11 -0.01415 -0.01142 -0.00483
Se12 -0.00007 0.00021 -0.00049
Se13 0.00197 0.00013 -0.00011
Se14 0.00013 -0.00009 0.00051
Se15 -0.01384 0.01186 -0.00203
Se16 0.00031 0.00011 -0.00077
Ba1 0.00004 0.00003 -0.00066
Ba2 -0.00047 -0.00047 -0.00438
Ba3 0.07090 -0.00460 0.00181
Ba4 0.00511 -0.00164 -0.00226
Ba5 -0.00010 0.00014 0.00168
Ba6 -0.00002 -0.00001 -0.00057
Ba7 -0.00083 0.00081 -0.00416
Ba8 -0.01698 -0.00004 0.00016
Ba9 -0.00300 0.00075 0.00277
Ba10 0.00013 -0.00040 0.00189
Ba11 -0.00018 -0.00003 -0.00119
Ba12 -0.00069 -0.00139 0.00518
Ba13 -0.00635 0.00064 -0.00035
Ba14 -0.00195 0.00032 0.00050
Ba15 0.00000 -0.00016 0.00022
Ba16 0.00008 0.00004 -0.00067
Ba17 -0.00102 0.00176 0.00578
Ba18 0.00828 0.00054 -0.00104
Ba19 0.00203 0.00098 -0.00127
Ba20 0.00010 0.00012 0.00134

Ba3 moved by -0.00001 0.01500 0.00000
N1 0.00095 -0.00037 -0.00061
N2 -0.00145 0.00089 0.00215
N3 0.00088 0.00132 0.00021
N4 0.00009 -0.00009 -0.00002
N5 0.00137 0.00037 -0.00286
N6 0.00326 -0.00124 0.00133
N7 0.00080 -0.00118 0.00095
N8 0.00107 0.00957 0.00393
V1 -0.00512 -0.00244 -0.00256
V2 -0.00137 -0.00013 0.00225
V3 -0.00108 0.00271 0.00012
V4 0.00745 0.00191 -0.00682
Se1 -0.00013 -0.00153 0.00028
Se2 -0.00032 0.00019 -0.00063
Se3 0.00352 0.00732 -0.00364
Se4 -0.00020 -0.00008 -0.00002
Se5 0.00007 -0.00185 -0.00008
Se6 -0.00017 -0.00011 0.00162
Se7 -0.01167 0.01296 -0.00008
Se8 0.00014 -0.00006 -0.00018
Se9 0.00015 0.00506 0.00195
Se10 0.00023 -0.00011 0.00025
Se11 0.01173 0.01235 0.00266
Se12 0.00027 0.00030 -0.00092
Se13 0.00002 0.00157 -0.00015
Se14 0.00022 0.00005 -0.00017
Se15 -0.01279 0.01298 -0.00281
Se16 -0.00004 0.00015 -0.00036
Ba1 0.00006 0.00000 -0.00118
Ba2 0.00017 0.00000 0.00370
Ba3 0.00313 -0.07921 -0.00368
Ba4 -0.00050 -0.00568 0.00615
Ba5 -0.00013 0.00006 0.00109
Ba6 -0.00004 -0.00008 -0.00061
Ba7 -0.00159 0.00112 -0.00438
Ba8 0.00020 -0.00692 0.00029
Ba9 -0.00029 -0.00236 0.00143
Ba10 0.00011 -0.00031 0.00078
Ba11 -0.00015 0.00004 -0.00114
Ba12 0.00153 0.00114 -0.00250
Ba13 -0.00041 0.00715 -0.00063
Ba14 -0.00026 0.00217 -0.00010
Ba15 0.00012 -0.00010 0.00068
Ba16 0.00006 0.00006 -0.00066
Ba17 -0.00096 0.00056 0.00572
Ba18 0.00172 0.01872 -0.00104
Ba19 -0.00066 0.00299 -0.00180
Ba20 0.00021 0.00008 0.00194

Ba3 moved by 0.00001 -0.01500 0.00000
N1 -0.00176 -0.00124 -0.00027
N2 0.00067 -0.00080 -0.00306
N3 0.00227 -0.00269 0.00222
N4 -0.00014 0.00133 0.00248
N5 0.00080 0.00154 0.00167
N6 -0.00126 0.00076 0.00092
N7 0.00115 0.00312 0.00025
N8 0.00718 -0.00113 -0.00446
V1 -0.00013 0.00328 0.00157
V2 -0.00258 -0.00124 -0.00449
V3 0.00085 -0.00313 -0.00294
V4 -0.01063 -0.01003 0.00706
Se1 -0.00007 0.00130 0.00038
Se2 -0.00015 0.00006 -0.00025
Se3 -0.00467 -0.00820 0.00152
Se4 -0.00019 0.00005 -0.00058
Se5 0.00002 0.00158 0.00028
Se6 -0.00013 -0.00005 0.00081
Se7 0.01061 -0.01279 -0.00172
Se8 0.00008 0.00020 -0.00066
Se9 -0.00035 -0.00480 -0.00129
Se10 0.00018 0.00004 -0.00072
Se11 -0.01122 -0.01182 -0.00454
Se12 0.00006 -0.00002 -0.00028
Se13 0.00014 -0.00124 0.00016
Se14 0.00011 -0.00003 0.00040
Se15 0.01249 -0.01375 0.00331
Se16 0.00002 -0.00009 -0.00086
Ba1 0.00005 0.00003 -0.00052
Ba2 -0.00055 -0.00034 -0.00419
Ba3 -0.00393 0.07725 0.00242
Ba4 -0.00095 0.00321 -0.00505
Ba5 -0.00003 0.00007 0.00077
Ba6 -0.00004 0.00002 -0.00049
Ba7 0.00111 -0.00100 0.00408
Ba8 0.00097 0.00683 -0.00069
Ba9 0.00040 0.00238 0.00044
Ba10 0.00013 -0.00037 0.00196
Ba11 -0.00015 -0.00006 -0.00110
Ba12 -0.00126 -0.00102 0.00543
Ba13 0.00054 -0.00586 -0.00046
Ba14 -0.00003 -0.00124 0.00100
Ba15 0.00009 -0.00004 0.00168
Ba16 0.00004 0.00005 -0.00052
Ba17 0.00127 -0.00053 -0.00290
Ba18 -0.00002 -0.01800 -0.00097
Ba19 -0.00092 -0.00179 0.00063
Ba20 0.00010 0.00013 0.00146

Ba3 moved by -0.00356 -0.00351 0.01414
N1 -0.00092 0.00059 -0.00235
N2 0.00549 -0.00034 -0.00095
N3 -0.00155 -0.00285 0.00251
N4 -0.00098 0.00016 0.00143
N5 0.00298 0.00115 0.00159
N6 0.00212 -0.00254 -0.00104
N7 0.00041 0.00367 0.00147
N8 0.01270 0.01054 -0.00087
V1 -0.00128 -0.00134 -0.00075
V2 -0.00280 0.00084 -0.00400
V3 -0.00156 -0.00053 -0.00336
V4 -0.02104 -0.01854 0.00149
Se1 0.00037 0.00034 0.00085
Se2 0.00032 -0.00045 -0.00234
Se3 -0.00239 -0.00320 0.00457
Se4 -0.00015 0.00000 -0.00243
Se5 -0.00037 0.00024 0.00045
Se6 0.00036 0.00044 -0.00093
Se7 -0.00028 -0.00025 0.00333
Se8 0.00005 0.00015 -0.00197
Se9 -0.00104 -0.00102 0.00816
Se10 -0.00035 0.00057 -0.00205
Se11 -0.00120 -0.00101 0.00450
Se12 0.00029 0.00036 -0.00389
Se13 0.00096 -0.00022 0.00023
Se14 -0.00032 -0.00050 -0.00131
Se15 -0.00001 -0.00094 0.00421
Se16 0.00015 -0.00001 -0.00237
Ba1 0.00012 0.00005 0.00384
Ba2 0.00293 0.00289 -0.00125
Ba3 0.01347 0.01363 -0.04123
Ba4 0.00321 0.00544 0.01679
Ba5 -0.00037 0.00047 0.00297
Ba6 -0.00006 -0.00002 0.00102
Ba7 0.00378 -0.00384 0.00137
Ba8 -0.00358 0.00214 -0.00444
Ba9 -0.00220 0.00212 0.00276
Ba10 -0.00018 -0.00068 0.00351
Ba11 -0.00018 -0.00002 0.00028
Ba12 -0.00435 -0.00479 0.00488
Ba13 -0.00159 -0.00143 -0.00250
Ba14 -0.00088 -0.00088 0.00122
Ba15 0.00041 -0.00021 0.00333
Ba16 0.00008 0.00007 0.00095
Ba17 -0.00423 0.00477 0.00326
Ba18 0.00287 -0.00404 -0.00455
Ba19 0.00050 -0.00137 0.00018
Ba20 0.00046 0.00037 0.00328

Ba3 moved by 0.00356 0.00351 -0.01414
N1 0.00013 -0.00221 0.00145
N2 -0.00637 0.00043 0.00004
N3 0.00470 0.00155 -0.00013
N4 0.00095 0.00108 0.00099
N5 -0.00081 0.00075 -0.00282
N6 -0.00013 0.00210 0.00327
N7 0.00156 -0.00176 -0.00031
N8 -0.00432 -0.00203 -0.00022
V1 -0.00401 0.00217 -0.00020
V2 -0.00114 -0.00221 0.00182
V3 0.00133 0.00011 0.00058
V4 0.01816 0.01070 -0.00120
Se1 -0.00057 -0.00057 -0.00019
Se2 -0.00079 0.00069 0.00145
Se3 0.00154 0.00264 -0.00676
Se4 -0.00024 -0.00003 0.00183
Se5 0.00046 -0.00050 -0.00021
Se6 -0.00066 -0.00059 0.00336
Se7 -0.00004 -0.00021 -0.00515
Se8 0.00017 -0.00001 0.00113
Se9 0.00085 0.00129 -0.00655
Se10 0.00076 -0.00063 0.00157
Se11 0.00097 0.00102 -0.00658
Se12 0.00003 -0.00008 0.00270
Se13 -0.00078 0.00055 -0.00020
Se14 0.00064 0.00051 0.00154
Se15 -0.00103 0.00087 -0.00382
Se16 -0.00017 0.00007 0.00115
Ba1 -0.00001 -0.00001 -0.00550
Ba2 -0.00331 -0.00319 0.00075
Ba3 -0.01408 -0.01557 0.04016
Ba4 -0.00476 -0.00812 -0.01599
Ba5 0.00022 -0.00035 -0.00111
Ba6 -0.00002 -0.00003 -0.00210
Ba7 -0.00422 0.00391 -0.00168
Ba8 0.00474 -0.00226 0.00404
Ba9 0.00235 -0.00214 -0.00091
Ba10 0.00042 0.00001 -0.00077
Ba11 -0.00012 0.00000 -0.00252
Ba12 0.00457 0.00482 -0.00192
Ba13 0.00173 0.00275 0.00141
Ba14 0.00059 0.00184 -0.00031
Ba15 -0.00020 0.00007 -0.00097
Ba16 0.00002 0.00004 -0.00214
Ba17 0.00451 -0.00466 -0.00044
Ba18 -0.00121 0.00471 0.00252
Ba19 -0.00209 0.00259 -0.00133
Ba20 -0.00015 -0.00016 0.00013

Ba4 moved by 0.01500 0.00001 -0.00002
N1 -0.00157 0.01053 -0.00452
N2 -0.01436 0.00089 0.00255
N3 0.00409 -0.00165 0.00224
N4 -0.00237 -0.00664 0.00413
N5 -0.01122 -0.00170 -0.00068
N6 0.01312 -0.00493 -0.00818
N7 0.00164 0.00187 0.00002
N8 0.01177 0.00390 0.00000
V1 0.01240 -0.01524 -0.00701
V2 0.02861 0.01702 -0.01808
V3 0.01191 -0.00917 0.01076
V4 0.01351 0.00598 0.00381
Se1 -0.00043 -0.00015 0.00022
Se2 -0.00023 0.00012 -0.00019
Se3 -0.00030 -0.00075 0.00133
Se4 -0.00127 0.00018 -0.00053
Se5 0.00032 -0.00022 -0.00021
Se6 -0.00012 -0.00003 0.00137
Se7 0.00045 0.00029 0.00110
Se8 0.00133 0.00032 -0.00057
Se9 0.00021 0.00023 -0.00005
Se10 0.00022 -0.00010 -0.00075
Se11 0.00007 0.00005 -0.00280
Se12 0.00403 0.00021 -0.00155
Se13 -0.00018 0.00020 0.00004
Se14 0.00019 0.00011 -0.00052
Se15 -0.00166 -0.00018 -0.00175
Se16 -0.00288 -0.00006 -0.00045
Ba1 0.00007 0.00000 -0.00058
Ba2 -0.00013 -0.00017 0.00051
Ba3 -0.00602 -0.00070 0.00218
Ba4 -0.08991 -0.00277 0.01036
Ba5 0.00250 -0.00380 -0.00560
Ba6 -0.00008 -0.00005 -0.00035
Ba7 -0.00015 0.00008 0.00056
Ba8 0.00304 -0.00060 -0.00110
Ba9 0.02179 0.00159 0.00131
Ba10 0.00090 0.00109 -0.00142
Ba11 -0.00010 0.00001 -0.00103
Ba12 0.00008 0.00004 0.00091
Ba13 0.00228 0.00122 -0.00050
Ba14 0.00382 0.00058 -0.00012
Ba15 0.00166 -0.00255 0.00703
Ba16 0.00003 0.00007 -0.00036
Ba17 0.00009 0.00002 0.00103
Ba18 -0.00170 0.00076 0.00028
Ba19 -0.00811 0.00008 -0.00198
Ba20 0.00283 0.00395 0.00900

Ba4 moved by -0.01500 -0.00001 0.00002
N1 0.00061 -0.01226 0.00378
N2 0.01369 -0.00084 -0.00353
N3 -0.00190 0.00048 0.00053
N4 0.00209 0.00780 -0.00167
N5 0.01343 0.00365 -0.00053
N6 -0.01010 0.00346 0.01038
N7 0.00032 0.00002 0.00116
N8 -0.00306 0.00505 0.00002
V1 -0.01782 0.01646 0.00613
V2 -0.03296 -0.01890 0.01620
V3 -0.01207 0.00866 -0.01353
V4 -0.01686 -0.01406 -0.00339
Se1 0.00023 -0.00009 0.00041
Se2 -0.00023 0.00012 -0.00070
Se3 -0.00048 0.00028 -0.00350
Se4 0.00089 -0.00020 -0.00007
Se5 -0.00023 -0.00005 0.00043
Se6 -0.00017 -0.00013 0.00105
Se7 -0.00087 -0.00067 -0.00292
Se8 -0.00111 -0.00017 -0.00026
Se9 -0.00041 0.00006 0.00072
Se10 0.00018 0.00004 0.00028
Se11 -0.00020 0.00004 0.00073
Se12 -0.00372 0.00008 0.00032
Se13 0.00035 0.00013 -0.00003
Se14 0.00012 -0.00010 0.00074
Se15 0.00071 0.00002 0.00217
Se16 0.00287 0.00012 -0.00071
Ba1 0.00004 0.00004 -0.00111
Ba2 -0.00027 -0.00015 -0.00100
Ba3 0.00561 -0.00112 -0.00341
Ba4 0.08847 0.00078 -0.01041
Ba5 -0.00270 0.00391 0.00740
Ba6 0.00000 -0.00001 -0.00073
Ba7 -0.00034 0.00003 -0.00087
Ba8 -0.00189 0.00048 0.00072
Ba9 -0.02142 -0.00150 0.00057
Ba10 -0.00072 -0.00178 0.00414
Ba11 -0.00020 -0.00003 -0.00116
Ba12 0.00021 0.00006 0.00200
Ba13 -0.00215 0.00008 -0.00059
Ba14 -0.00414 0.00037 0.00101
Ba15 -0.00139 0.00240 -0.00473
Ba16 0.00008 0.00004 -0.00084
Ba17 0.00022 0.00004 0.00179
Ba18 0.00338 -0.00006 -0.00230
Ba19 0.00655 0.00113 0.00082
Ba20 -0.00246 -0.00375 -0.00565

Ba4 moved by -0.00001 0.01500 0.00000
N1 0.00859 -0.00776 -0.00345
N2 -0.00197 -0.00050 -0.00015
N3 0.00398 0.01016 0.00007
N4 -0.00915 0.00106 0.00561
N5 -0.00013 0.00093 -0.00023
N6 -0.00171 0.01127 0.01202
N7 0.00046 -0.00581 0.00250
N8 0.00201 0.00767 -0.00224
V1 -0.01715 0.00255 0.00965
V2 0.01762 -0.00277 -0.01350
V3 -0.01018 0.01009 -0.01480
V4 0.01004 0.00677 0.00557
Se1 -0.00016 -0.00037 0.00044
Se2 -0.00028 0.00018 -0.00076
Se3 -0.00125 0.00017 0.00132
Se4 -0.00012 -0.00085 -0.00040
Se5 0.00010 -0.00036 0.00031
Se6 -0.00009 -0.00008 0.00157
Se7 0.00019 -0.00143 -0.00230
Se8 0.00016 -0.00226 -0.00083
Se9 -0.00005 0.00042 -0.00020
Se10 0.00016 -0.00007 -0.00005
Se11 -0.00003 -0.00048 -0.00237
Se12 0.00032 0.00334 -0.00361
Se13 0.00005 0.00042 -0.00013
Se14 0.00021 0.00004 -0.00033
Se15 0.00001 0.00099 0.00146
Se16 -0.00003 0.00094 -0.00037
Ba1 0.00007 0.00004 -0.00066
Ba2 -0.00016 -0.00005 0.00030
Ba3 0.00019 -0.00538 0.00559
Ba4 -0.00288 -0.05359 -0.00659
Ba5 -0.00368 0.00159 0.00642
Ba6 -0.00006 -0.00004 -0.00036
Ba7 -0.00021 -0.00004 -0.00057
Ba8 0.00067 -0.00184 0.00072
Ba9 0.00081 -0.00594 0.00008
Ba10 0.00161 0.00103 -0.00167
Ba11 -0.00017 0.00002 -0.00133
Ba12 0.00008 -0.00009 0.00082
Ba13 -0.00017 0.00261 -0.00125
Ba14 -0.00049 0.00433 0.00043
Ba15 -0.00264 0.00213 -0.00347
Ba16 0.00007 0.00001 -0.00062
Ba17 0.00011 0.00013 0.00186
Ba18 0.00093 0.00229 -0.00225
Ba19 0.00014 0.01666 -0.00045
Ba20 0.00433 0.00183 0.00806

Ba4 moved by 0.00001 -0.01500 0.00000
N1 -0.00928 0.00623 0.00251
N2 0.00111 0.00060 -0.00077
N3 -0.00094 -0.01147 0.00245
N4 0.00896 -0.00022 -0.00320
N5 0.00237 0.00100 -0.00096
N6 0.00449 -0.01236 -0.00988
N7 0.00147 0.00765 -0.00135
N8 0.00663 0.00109 0.00213
V1 0.01173 -0.00178 -0.01050
V2 -0.02174 0.00152 0.01139
V3 0.01009 -0.01048 0.01207
V4 -0.01318 -0.01478 -0.00512
Se1 -0.00005 0.00014 0.00020
Se2 -0.00019 0.00006 -0.00013
Se3 0.00049 -0.00065 -0.00348
Se4 -0.00027 0.00082 -0.00020
Se5 -0.00001 0.00009 -0.00009
Se6 -0.00021 -0.00007 0.00086
Se7 -0.00059 0.00107 0.00051
Se8 0.00006 0.00241 0.00003
Se9 -0.00015 -0.00014 0.00088
Se10 0.00025 0.00001 -0.00043
Se11 -0.00009 0.00057 0.00029
Se12 0.00003 -0.00309 0.00245
Se13 0.00012 -0.00009 0.00014
Se14 0.00011 -0.00004 0.00055
Se15 -0.00096 -0.00118 -0.00105
Se16 0.00000 -0.00089 -0.00085
Ba1 0.00004 -0.00001 -0.00102
Ba2 -0.00024 -0.00027 -0.00079
Ba3 -0.00060 0.00352 -0.00679
Ba4 0.00056 0.05156 0.00715
Ba5 0.00354 -0.00141 -0.00460
Ba6 -0.00002 -0.00001 -0.00073
Ba7 -0.00027 0.00016 0.00025
Ba8 0.00051 0.00172 -0.00112
Ba9 -0.00078 0.00592 0.00178
Ba10 -0.00137 -0.00175 0.00438
Ba11 -0.00013 -0.00003 -0.00087
Ba12 0.00020 0.00019 0.00209
Ba13 0.00030 -0.00130 0.00016
Ba14 0.00019 -0.00338 0.00046
Ba15 0.00284 -0.00231 0.00579
Ba16 0.00003 0.00010 -0.00056
Ba17 0.00020 -0.00007 0.00096
Ba18 0.00074 -0.00160 0.00025
Ba19 -0.00177 -0.01557 -0.00069
Ba20 -0.00403 -0.00155 -0.00469

Ba4 moved by -0.00356 -0.00351 0.01414
N1 -0.00526 -0.00370 0.01056
N2 0.00213 -0.00038 -0.00082
N3 -0.00408 0.00003 0.00711
N4 -0.00065 0.00163 0.00868
N5 0.00365 0.00194 0.00032
N6 0.00174 -0.00507 0.01244
N7 0.00052 0.00027 0.00119
N8 0.00598 0.00638 0.00823
V1 -0.00573 0.01025 -0.00496
V2 -0.02206 -0.01454 0.00338
V3 -0.00015 -0.00028 -0.00534
V4 -0.00365 -0.00459 0.00111
Se1 0.00001 0.00009 -0.00157
Se2 0.00021 -0.00036 -0.00230
Se3 0.00269 0.00121 -0.00463
Se4 0.00023 0.00003 0.00022
Se5 -0.00003 -0.00002 -0.00144
Se6 0.00016 0.00023 -0.00106
Se7 0.00034 -0.00083 -0.00190
Se8 -0.00032 0.00032 0.00006
Se9 -0.00020 0.00010 -0.00225
Se10 -0.00022 0.00042 -0.00198
Se11 -0.00087 -0.00061 -0.00197
Se12 -0.00273 -0.00330 0.03404
Se13 0.00021 0.00000 -0.00150
Se14 -0.00032 -0.00050 -0.00170
Se15 -0.00201 0.00129 -0.00095
Se16 0.00067 -0.00007 -0.00038
Ba1 0.00006 0.00004 0.00052
Ba2 -0.00014 -0.00008 0.00150
Ba3 0.00383 0.00545 0.01580
Ba4 0.03093 0.00486 -0.08502
Ba5 -0.00603 0.00654 0.00387
Ba6 -0.00003 -0.00001 0.00097
Ba7 -0.00018 -0.00003 0.00169
Ba8 -0.00024 0.00067 0.00000
Ba9 -0.00508 0.00011 -0.00381
Ba10 -0.00370 -0.00449 0.00439
Ba11 -0.00013 -0.00006 0.00362
Ba12 0.00011 0.00005 0.00394
Ba13 -0.00071 0.00000 -0.00066
Ba14 -0.00087 0.00017 -0.00169
Ba15 0.00470 -0.00493 0.00119
Ba16 0.00005 0.00005 0.00103
Ba17 0.00008 0.00009 0.00313
Ba18 0.00175 -0.00076 -0.00043
Ba19 0.00074 -0.00253 -0.00370
Ba20 0.00478 0.00485 0.00096

Ba4 moved by 0.00356 0.00351 -0.01414
N1 0.00441 0.00211 -0.01145
N2 -0.00289 0.00048 -0.00013
N3 0.00678 -0.00124 -0.00456
N4 0.00052 -0.00048 -0.00632
N5 -0.00141 -0.00002 -0.00150
N6 0.00024 0.00461 -0.01022
N7 0.00143 0.00168 0.00000
N8 0.00222 0.00200 -0.00880
V1 0.00052 -0.00940 0.00389
V2 0.01787 0.01301 -0.00566
V3 -0.00014 -0.00012 0.00241
V4 0.00029 -0.00362 -0.00073
Se1 -0.00021 -0.00032 0.00221
Se2 -0.00069 0.00060 0.00143
Se3 -0.00340 -0.00165 0.00244
Se4 -0.00063 -0.00006 -0.00084
Se5 0.00013 -0.00025 0.00168
Se6 -0.00046 -0.00039 0.00350
Se7 -0.00074 0.00046 0.00012
Se8 0.00054 -0.00019 -0.00090
Se9 -0.00001 0.00018 0.00292
Se10 0.00063 -0.00048 0.00152
Se11 0.00073 0.00070 -0.00007
Se12 0.00308 0.00372 -0.03734
Se13 -0.00004 0.00033 0.00152
Se14 0.00064 0.00051 0.00194
Se15 0.00103 -0.00146 0.00138
Se16 -0.00071 0.00013 -0.00085
Ba1 0.00005 -0.00001 -0.00221
Ba2 -0.00026 -0.00024 -0.00201
Ba3 -0.00412 -0.00709 -0.01671
Ba4 -0.03164 -0.00766 0.08836
Ba5 0.00594 -0.00650 -0.00202
Ba6 -0.00005 -0.00004 -0.00207
Ba7 -0.00030 0.00014 -0.00202
Ba8 0.00139 -0.00076 -0.00042
Ba9 0.00514 -0.00010 0.00574
Ba10 0.00399 0.00386 -0.00169
Ba11 -0.00016 0.00004 -0.00590
Ba12 0.00018 0.00005 -0.00103
Ba13 0.00082 0.00130 -0.00046
Ba14 0.00056 0.00078 0.00261
Ba15 -0.00454 0.00483 0.00117
Ba16 0.00005 0.00006 -0.00222
Ba17 0.00023 -0.00003 -0.00032
Ba18 -0.00005 0.00143 -0.00161
Ba19 -0.00229 0.00373 0.00257
Ba20 -0.00449 -0.00466 0.00251

Ba5 moved by 0.01500 0.00001 -0.00002
N1 -0.00297 -0.00104 0.00011
N2 0.00009 0.00004 -0.00160
N3 0.00056 -0.00069 0.00103
N4 -0.00364 0.00103 0.00291
N5 0.00039 0.00067 -0.00201
N6 0.00970 -0.00143 0.00273
N7 0.00181 0.00039 0.00086
N8 0.00566 0.00463 0.00042
V1 -0.00210 0.00064 -0.00085
V2 -0.00022 -0.00104 -0.00224
V3 -0.00239 0.00091 -0.00312
V4 -0.00307 -0.00446 0.00003
Se1 -0.00007 -0.00014 0.00010
Se2 0.00358 0.00004 0.00050
Se3 -0.00045 -0.00024 -0.00097
Se4 0.01039 -0.00859 -0.00201
Se5 0.00001 -0.00016 0.00063
Se6 0.00120 -0.00007 0.00126
Se7 -0.00029 -0.00023 -0.00074
Se8 0.01238 0.01059 0.00057
Se9 -0.00012 0.00017 0.00084
Se10 -0.00140 -0.00002 -0.00022
Se11 -0.00008 0.00005 -0.00089
Se12 0.00989 -0.00803 0.00049
Se13 0.00014 0.00019 -0.00026
Se14 -0.00216 -0.00001 0.00007
Se15 -0.00038 0.00010 0.00040
Se16 0.00923 0.00712 -0.00162
Ba1 0.00088 -0.00106 -0.00495
Ba2 -0.00014 -0.00016 -0.00034
Ba3 -0.00017 -0.00095 -0.00089
Ba4 0.00189 -0.00487 -0.00605
Ba5 -0.07505 -0.00037 0.00181
Ba6 0.00065 0.00109 0.00370
Ba7 -0.00017 0.00006 -0.00027
Ba8 0.00063 -0.00002 -0.00005
Ba9 -0.00018 0.00360 0.00689
Ba10 -0.00817 -0.00030 0.00151
Ba11 0.00044 -0.00098 0.00289
Ba12 0.00006 0.00005 0.00133
Ba13 -0.00006 0.00063 -0.00041
Ba14 0.00261 -0.00201 0.00529
Ba15 0.00792 0.00011 0.00145
Ba16 0.00105 0.00135 -0.00480
Ba17 0.00014 0.00003 0.00118
Ba18 0.00092 0.00030 -0.00147
Ba19 0.00136 0.00306 -0.00525
Ba20 0.01986 0.00000 0.00188

Ba5 moved by -0.01500 -0.00001 0.00002
N1 0.00214 -0.00058 -0.00096
N2 -0.00088 0.00006 0.00065
N3 0.00263 -0.00062 0.00141
N4 0.00364 0.00020 -0.00056
N5 0.00184 0.00125 0.00079
N6 -0.00763 0.00092 -0.00033
N7 0.00016 0.00154 0.00033
N8 0.00247 0.00365 -0.00088
V1 -0.00313 0.00022 -0.00015
V2 -0.00378 -0.00034 0.00006
V3 0.00205 -0.00127 0.00020
V4 -0.00018 -0.00367 0.00038
Se1 -0.00014 -0.00009 0.00056
Se2 -0.00403 0.00019 -0.00134
Se3 -0.00031 -0.00023 -0.00119
Se4 -0.01035 0.00803 0.00131
Se5 0.00009 -0.00011 -0.00039
Se6 -0.00151 -0.00009 0.00118
Se7 -0.00012 -0.00013 -0.00104
Se8 -0.01263 -0.01109 -0.00148
Se9 -0.00008 0.00012 -0.00015
Se10 0.00180 -0.00005 -0.00025
Se11 -0.00005 0.00005 -0.00116
Se12 -0.00999 0.00885 -0.00175
Se13 0.00002 0.00014 0.00028
Se14 0.00249 0.00002 0.00020
Se15 -0.00057 -0.00027 0.00002
Se16 -0.00886 -0.00658 0.00035
Ba1 -0.00078 0.00109 0.00324
Ba2 -0.00026 -0.00016 -0.00017
Ba3 -0.00022 -0.00085 -0.00024
Ba4 -0.00331 0.00236 0.00713
Ba5 0.07495 0.00067 0.00021
Ba6 -0.00072 -0.00116 -0.00481
Ba7 -0.00032 0.00005 -0.00006
Ba8 0.00053 -0.00009 -0.00035
Ba9 0.00023 -0.00360 -0.00503
Ba10 0.00840 -0.00036 0.00124
Ba11 -0.00073 0.00097 -0.00514
Ba12 0.00022 0.00005 0.00157
Ba13 0.00019 0.00067 -0.00069
Ba14 -0.00292 0.00292 -0.00435
Ba15 -0.00771 -0.00025 0.00090
Ba16 -0.00096 -0.00122 0.00359
Ba17 0.00018 0.00003 0.00163
Ba18 0.00076 0.00040 -0.00057
Ba19 -0.00291 -0.00189 0.00414
Ba20 -0.01956 0.00021 0.00154

Ba5 moved by -0.00001 0.01500 0.00000
N1 -0.00110 -0.00380 0.00095
N2 -0.00136 -0.00138 -0.00041
N3 0.00166 -0.00083 0.00037
N4 -0.00032 0.00268 0.00189
N5 0.00002 0.00225 -0.00055
N6 -0.00041 0.00884 -0.00002
N7 0.00157 0.00115 0.00186
N8 0.00384 0.00238 -0.00140
V1 -0.00214 0.00179 -0.00137
V2 -0.00140 -0.00142 -0.00151
V3 0.00085 -0.00236 -0.00010
V4 -0.00096 -0.00286 0.00062
Se1 -0.00014 -0.00013 0.00058
Se2 -0.00033 0.00414 -0.00124
Se3 -0.00032 -0.00019 -0.00113
Se4 -0.00787 0.00951 0.00132
Se5 0.00009 -0.00015 0.00038
Se6 -0.00017 -0.00199 0.00114
Se7 -0.00027 -0.00025 -0.00099
Se8 0.01006 0.01172 0.00066
Se9 -0.00009 0.00013 -0.00017
Se10 0.00021 -0.00169 -0.00028
Se11 -0.00004 -0.00004 -0.00127
Se12 -0.00798 0.01048 -0.00166
Se13 0.00009 0.00012 -0.00051
Se14 0.00017 0.00178 0.00007
Se15 -0.00051 -0.00016 0.00002
Se16 0.00729 0.00888 -0.00129
Ba1 -0.00097 0.00069 0.00326
Ba2 -0.00020 -0.00028 -0.00010
Ba3 -0.00027 -0.00090 -0.00015
Ba4 -0.00459 0.00022 0.00686
Ba5 -0.00046 -0.07932 -0.00452
Ba6 0.00125 0.00085 0.00401
Ba7 -0.00024 0.00015 -0.00003
Ba8 0.00068 -0.00009 0.00012
Ba9 0.00365 0.00366 0.00876
Ba10 0.00003 0.01995 0.00142
Ba11 -0.00118 0.00070 -0.00543
Ba12 0.00014 0.00012 0.00156
Ba13 0.00011 0.00067 -0.00064
Ba14 -0.00278 0.00165 -0.00385
Ba15 0.00032 0.00793 0.00116
Ba16 0.00120 0.00079 -0.00482
Ba17 0.00015 -0.00002 0.00154
Ba18 0.00080 0.00034 -0.00117
Ba19 0.00188 0.00228 -0.00571
Ba20 0.00025 -0.00802 0.00163

Ba5 moved by 0.00001 -0.01500 0.00000
N1 0.00028 0.00218 -0.00181
N2 0.00056 0.00147 -0.00054
N3 0.00153 -0.00047 0.00207
N4 0.00028 -0.00145 0.00053
N5 0.00220 -0.00033 -0.00065
N6 0.00247 -0.00938 0.00243
N7 0.00040 0.00079 -0.00070
N8 0.00429 0.00589 0.00093
V1 -0.00310 -0.00094 0.00038
V2 -0.00258 0.00001 -0.00069
V3 -0.00118 0.00201 -0.00283
V4 -0.00228 -0.00527 -0.00022
Se1 -0.00006 -0.00010 0.00007
Se2 -0.00015 -0.00391 0.00040
Se3 -0.00044 -0.00027 -0.00101
Se4 0.00801 -0.00999 -0.00202
Se5 0.00001 -0.00012 -0.00014
Se6 -0.00013 0.00183 0.00133
Se7 -0.00014 -0.00012 -0.00079
Se8 -0.01047 -0.01212 -0.00157
Se9 -0.00011 0.00016 0.00085
Se10 0.00020 0.00163 -0.00020
Se11 -0.00009 0.00014 -0.00079
Se12 0.00776 -0.00971 0.00040
Se13 0.00008 0.00021 0.00053
Se14 0.00016 -0.00177 0.00017
Se15 -0.00044 -0.00001 0.00041
Se16 -0.00682 -0.00837 0.00002
Ba1 0.00109 -0.00065 -0.00496
Ba2 -0.00020 -0.00005 -0.00040
Ba3 -0.00012 -0.00090 -0.00098
Ba4 0.00311 -0.00279 -0.00579
Ba5 0.00046 0.07957 0.00654
Ba6 -0.00134 -0.00090 -0.00513
Ba7 -0.00025 -0.00004 -0.00030
Ba8 0.00049 -0.00003 -0.00052
Ba9 -0.00351 -0.00367 -0.00685
Ba10 0.00022 -0.02064 0.00129
Ba11 0.00087 -0.00073 0.00317
Ba12 0.00015 -0.00002 0.00133
Ba13 0.00001 0.00065 -0.00046
Ba14 0.00249 -0.00068 0.00477
Ba15 -0.00012 -0.00806 0.00120
Ba16 -0.00108 -0.00069 0.00361
Ba17 0.00016 0.00007 0.00128
Ba18 0.00088 0.00035 -0.00086
Ba19 -0.00346 -0.00107 0.00459
Ba20 0.00006 0.00823 0.00179

Ba5 moved by -0.00356 -0.00351 0.01414
N1 0.00020 0.00000 0.00259
N2 -0.00301 0.00005 -0.00035
N3 0.00152 -0.00143 0.00070
N4 0.00149 0.00062 0.00297
N5 -0.00369 -0.00023 -0.00166
N6 -0.00736 0.00196 0.00264
N7 0.00162 0.00394 -0.00213
N8 0.00517 0.00478 -0.00018
V1 -0.00176 0.00142 -0.00089
V2 0.00046 0.00022 -0.00106
V3 0.00863 -0.00663 0.01246
V4 -0.00059 -0.00402 0.00067
Se1 -0.00070 0.00044 -0.00217
Se2 -0.00109 -0.00076 -0.00023
Se3 -0.00045 -0.00049 -0.00299
Se4 -0.00141 0.00048 0.00450
Se5 0.00066 0.00039 -0.00282
Se6 -0.00049 0.00037 0.00086
Se7 -0.00029 -0.00013 -0.00286
Se8 -0.00462 -0.00434 0.00360
Se9 0.00051 -0.00039 -0.00212
Se10 0.00061 0.00030 -0.00058
Se11 0.00003 0.00011 -0.00365
Se12 0.00083 -0.00178 0.00441
Se13 -0.00052 -0.00043 -0.00222
Se14 0.00065 -0.00038 -0.00027
Se15 -0.00075 -0.00122 -0.00298
Se16 -0.00388 -0.00361 0.00414
Ba1 -0.00371 0.00391 0.00160
Ba2 -0.00016 -0.00013 0.00235
Ba3 -0.00090 -0.00074 0.00132
Ba4 -0.00660 0.00446 0.00329
Ba5 0.01863 0.01342 -0.03855
Ba6 0.00363 0.00368 -0.00013
Ba7 -0.00018 0.00002 0.00210
Ba8 0.00089 0.00001 0.00171
Ba9 0.00457 0.00538 0.00112
Ba10 0.00239 -0.00481 -0.00186
Ba11 0.00381 -0.00388 0.00106
Ba12 0.00010 0.00008 0.00365
Ba13 0.00123 0.00031 0.00184
Ba14 0.00384 -0.00248 -0.00028
Ba15 -0.00208 -0.00201 -0.00129
Ba16 -0.00445 -0.00442 0.00369
Ba17 0.00015 -0.00001 0.00632
Ba18 -0.00060 0.00029 0.00215
Ba19 -0.00723 -0.00440 0.00214
Ba20 -0.00490 0.00201 -0.00276

Ba5 moved by 0.00356 0.00351 -0.01414
N1 -0.00102 -0.00163 -0.00339
N2 0.00217 0.00004 -0.00058
N3 0.00167 0.00012 0.00175
N4 -0.00150 0.00062 -0.00050
N5 0.00583 0.00213 0.00045
N6 0.00916 -0.00226 0.00091
N7 0.00035 -0.00203 0.00326
N8 0.00299 0.00352 -0.00026
V1 -0.00346 -0.00055 -0.00012
V2 -0.00439 -0.00161 -0.00115
V3 -0.00879 0.00623 -0.01506
V4 -0.00266 -0.00410 -0.00026
Se1 0.00049 -0.00068 0.00281
Se2 0.00063 0.00102 -0.00126
Se3 -0.00031 0.00002 0.00083
Se4 0.00098 -0.00047 -0.00507
Se5 -0.00057 -0.00066 0.00305
Se6 0.00019 -0.00053 0.00154
Se7 -0.00012 -0.00023 0.00107
Se8 0.00480 0.00444 -0.00447
Se9 -0.00071 0.00068 0.00279
Se10 -0.00021 -0.00037 0.00008
Se11 -0.00015 -0.00001 0.00157
Se12 -0.00046 0.00199 -0.00556
Se13 0.00069 0.00076 0.00224
Se14 -0.00033 0.00039 0.00048
Se15 -0.00020 0.00102 0.00339
Se16 0.00394 0.00375 -0.00532
Ba1 0.00385 -0.00392 -0.00329
Ba2 -0.00024 -0.00020 -0.00284
Ba3 0.00049 -0.00106 -0.00244
Ba4 0.00509 -0.00693 -0.00227
Ba5 -0.01865 -0.01355 0.03961
Ba6 -0.00373 -0.00376 -0.00092
Ba7 -0.00030 0.00009 -0.00242
Ba8 0.00029 -0.00012 -0.00211
Ba9 -0.00445 -0.00536 0.00068
Ba10 -0.00215 0.00417 0.00462
Ba11 -0.00416 0.00390 -0.00331
Ba12 0.00019 0.00002 -0.00074
Ba13 -0.00109 0.00100 -0.00293
Ba14 -0.00411 0.00341 0.00112
Ba15 0.00230 0.00188 0.00363
Ba16 0.00463 0.00460 -0.00493
Ba17 0.00017 0.00006 -0.00354
Ba18 0.00226 0.00041 -0.00416
Ba19 0.00554 0.00550 -0.00327
Ba20 0.00521 -0.00181 0.00616

Ba6 moved by 0.01500 0.00001 -0.00002
N1 -0.00042 -0.00071 0.00031
N2 -0.00042 0.00010 -0.00048
N3 0.00161 -0.00063 0.00124
N4 0.00000 0.00056 0.00186
N5 0.00098 0.00086 -0.00061
N6 0.00098 -0.00023 0.00039
N7 0.00100 0.00098 0.00057
N8 0.00401 0.00409 -0.00035
V1 -0.00256 0.00055 -0.00066
V2 -0.00186 -0.00081 -0.00125
V3 -0.00001 -0.00031 -0.00121
V4 -0.00157 -0.00396 0.00024
Se1 0.00144 -0.00016 0.00032
Se2 0.00957 0.00837 -0.00035
Se3 -0.00038 -0.00022 -0.00066
Se4 -0.00269 -0.00016 -0.00035
Se5 -0.00170 -0.00021 0.00016
Se6 0.00927 -0.00808 0.00049
Se7 -0.00021 -0.00017 -0.00056
Se8 0.00336 -0.00007 0.00026
Se9 -0.00241 0.00022 0.00035
Se10 0.00931 0.00729 -0.00056
Se11 -0.00009 0.00001 -0.00165
Se12 0.00175 0.00027 -0.00057
Se13 0.00373 0.00037 0.00000
Se14 0.01009 -0.00810 -0.00104
Se15 -0.00053 -0.00012 -0.00019
Se16 -0.00159 0.00016 -0.00060
Ba1 0.02059 -0.00016 -0.00075
Ba2 0.00132 -0.00251 0.00562
Ba3 -0.00021 -0.00090 -0.00060
Ba4 -0.00076 -0.00129 0.00052
Ba5 0.00060 0.00136 0.00534
Ba6 -0.06926 0.00168 -0.00257
Ba7 0.00088 0.00168 0.00484
Ba8 0.00061 -0.00007 -0.00028
Ba9 0.00008 -0.00002 0.00109
Ba10 0.00159 -0.00260 0.00689
Ba11 -0.00857 0.00019 -0.00096
Ba12 0.00116 -0.00141 -0.00309
Ba13 0.00004 0.00066 -0.00056
Ba14 -0.00010 0.00050 0.00043
Ba15 0.00086 0.00103 -0.00322
Ba16 0.00868 0.00028 -0.00046
Ba17 0.00114 0.00153 -0.00335
Ba18 0.00087 0.00035 -0.00104
Ba19 -0.00074 0.00062 -0.00056
Ba20 0.00077 -0.00087 -0.00252

Ba6 moved by -0.01500 -0.00001 0.00002
N1 -0.00042 -0.00092 -0.00117
N2 -0.00039 0.00001 -0.00046
N3 0.00158 -0.00068 0.00121
N4 -0.00005 0.00068 0.00058
N5 0.00120 0.00104 -0.00060
N6 0.00104 -0.00025 0.00185
N7 0.00098 0.00099 0.00060
N8 0.00414 0.00419 -0.00009
V1 -0.00267 0.00030 -0.00034
V2 -0.00209 -0.00059 -0.00096
V3 -0.00025 -0.00012 -0.00162
V4 -0.00167 -0.00417 0.00016
Se1 -0.00165 -0.00007 0.00033
Se2 -0.00959 -0.00758 -0.00054
Se3 -0.00037 -0.00025 -0.00149
Se4 0.00230 0.00013 -0.00030
Se5 0.00179 -0.00006 0.00006
Se6 -0.00914 0.00740 0.00192
Se7 -0.00020 -0.00019 -0.00122
Se8 -0.00316 0.00022 -0.00119
Se9 0.00221 0.00007 0.00036
Se10 -0.00936 -0.00790 0.00009
Se11 -0.00004 0.00009 -0.00041
Se12 -0.00143 0.00000 -0.00063
Se13 -0.00357 -0.00004 0.00008
Se14 -0.01023 0.00868 0.00131
Se15 -0.00042 -0.00007 0.00061
Se16 0.00157 -0.00010 -0.00062
Ba1 -0.02048 0.00020 -0.00095
Ba2 -0.00169 0.00220 -0.00613
Ba3 -0.00018 -0.00090 -0.00054
Ba4 -0.00069 -0.00125 0.00052
Ba5 -0.00077 -0.00122 -0.00346
Ba6 0.06924 -0.00178 0.00150
Ba7 -0.00135 -0.00158 -0.00519
Ba8 0.00056 -0.00004 -0.00010
Ba9 0.00004 0.00003 0.00078
Ba10 -0.00137 0.00190 -0.00413
Ba11 0.00828 -0.00021 -0.00128
Ba12 -0.00090 0.00149 0.00597
Ba13 0.00009 0.00065 -0.00053
Ba14 -0.00019 0.00045 0.00048
Ba15 -0.00063 -0.00117 0.00559
Ba16 -0.00858 -0.00017 -0.00073
Ba17 -0.00084 -0.00146 0.00614
Ba18 0.00080 0.00034 -0.00099
Ba19 -0.00083 0.00057 -0.00059
Ba20 -0.00044 0.00109 0.00595

Ba6 moved by -0.00001 0.01500 0.00000
N1 -0.00040 -0.00077 0.00042
N2 -0.00049 0.00007 -0.00041
N3 0.00160 -0.00077 0.00121
N4 -0.00004 0.00064 0.00054
N5 0.00111 0.00095 -0.00062
N6 0.00109 -0.00030 0.00059
N7 0.00101 0.00104 0.00060
N8 0.00414 0.00424 -0.00009
V1 -0.00253 0.00058 -0.00069
V2 -0.00208 -0.00060 -0.00096
V3 -0.00009 -0.00026 -0.00129
V4 -0.00166 -0.00417 0.00015
Se1 -0.00003 -0.00247 0.00039
Se2 0.00796 0.01007 -0.00027
Se3 -0.00039 -0.00028 -0.00146
Se4 -0.00006 0.00168 -0.00037
Se5 -0.00003 -0.00192 0.00010
Se6 -0.00754 0.00894 0.00188
Se7 -0.00019 -0.00017 -0.00056
Se8 -0.00004 0.00344 -0.00101
Se9 -0.00015 0.00169 0.00036
Se10 0.00742 0.00899 -0.00057
Se11 -0.00005 0.00007 -0.00039
Se12 0.00002 -0.00220 -0.00064
Se13 0.00030 0.00387 0.00000
Se14 -0.00846 0.01039 0.00132
Se15 -0.00052 -0.00014 -0.00023
Se16 0.00012 -0.00158 -0.00069
Ba1 0.00026 -0.00857 -0.00094
Ba2 -0.00261 0.00126 -0.00617
Ba3 -0.00022 -0.00095 -0.00057
Ba4 -0.00075 -0.00128 0.00053
Ba5 0.00106 0.00093 0.00538
Ba6 0.00176 -0.06959 0.00128
Ba7 0.00145 0.00115 0.00487
Ba8 0.00058 -0.00004 -0.00015
Ba9 0.00007 0.00003 0.00091
Ba10 -0.00213 0.00120 -0.00420
Ba11 -0.00036 0.02031 -0.00122
Ba12 -0.00129 0.00112 0.00603
Ba13 0.00007 0.00062 -0.00056
Ba14 -0.00014 0.00043 0.00041
Ba15 0.00128 0.00070 -0.00328
Ba16 0.00027 0.00883 -0.00072
Ba17 0.00162 0.00099 -0.00342
Ba18 0.00082 0.00042 -0.00100
Ba19 -0.00079 0.00063 -0.00066
Ba20 -0.00082 0.00073 0.00603

Ba6 moved by 0.00001 -0.01500 0.00000
N1 -0.00043 -0.00086 -0.00129
N2 -0.00033 0.00003 -0.00052
N3 0.00159 -0.00054 0.00124
N4 0.00000 0.00060 0.00190
N5 0.00106 0.00096 -0.00058
N6 0.00092 -0.00018 0.00166
N7 0.00097 0.00093 0.00057
N8 0.00401 0.00405 -0.00036
V1 -0.00270 0.00028 -0.00031
V2 -0.00187 -0.00080 -0.00125
V3 -0.00017 -0.00017 -0.00154
V4 -0.00159 -0.00396 0.00025
Se1 -0.00018 0.00223 0.00029
Se2 -0.00788 -0.00935 -0.00061
Se3 -0.00037 -0.00018 -0.00069
Se4 -0.00033 -0.00171 -0.00024
Se5 0.00012 0.00165 0.00012
Se6 0.00777 -0.00954 0.00053
Se7 -0.00023 -0.00020 -0.00122
Se8 0.00026 -0.00329 0.00008
Se9 -0.00005 -0.00141 0.00032
Se10 -0.00755 -0.00951 0.00010
Se11 -0.00007 0.00003 -0.00167
Se12 0.00031 0.00248 -0.00059
Se13 -0.00013 -0.00354 0.00008
Se14 0.00822 -0.00991 -0.00105
Se15 -0.00043 -0.00005 0.00065
Se16 -0.00015 0.00164 -0.00052
Ba1 -0.00015 0.00861 -0.00075
Ba2 0.00220 -0.00162 0.00565
Ba3 -0.00018 -0.00085 -0.00055
Ba4 -0.00071 -0.00126 0.00051
Ba5 -0.00121 -0.00082 -0.00350
Ba6 -0.00182 0.06947 -0.00236
Ba7 -0.00195 -0.00101 -0.00522
Ba8 0.00058 -0.00008 -0.00023
Ba9 0.00005 -0.00002 0.00096
Ba10 0.00239 -0.00185 0.00696
Ba11 0.00006 -0.02032 -0.00103
Ba12 0.00159 -0.00100 -0.00315
Ba13 0.00006 0.00069 -0.00055
Ba14 -0.00015 0.00052 0.00049
Ba15 -0.00108 -0.00081 0.00566
Ba16 -0.00017 -0.00872 -0.00047
Ba17 -0.00129 -0.00096 0.00621
Ba18 0.00085 0.00028 -0.00103
Ba19 -0.00078 0.00057 -0.00049
Ba20 0.00112 -0.00054 -0.00260

Ba6 moved by -0.00356 -0.00351 0.01414
N1 0.00144 0.00104 -0.00460
N2 -0.00020 0.00020 -0.00165
N3 0.00175 -0.00076 0.00012
N4 0.00152 -0.00087 -0.00179
N5 0.00180 0.00102 -0.00163
N6 -0.00021 -0.00006 -0.00173
N7 0.00069 0.00096 -0.00072
N8 0.00360 0.00389 -0.00173
V1 -0.00364 -0.00078 0.00185
V2 -0.00312 0.00031 0.00088
V3 0.00067 -0.00084 0.00057
V4 -0.00121 -0.00341 0.00116
Se1 -0.00051 0.00039 0.00032
Se2 -0.00432 -0.00399 0.00433
Se3 -0.00027 -0.00065 -0.00319
Se4 -0.00005 -0.00044 -0.00005
Se5 0.00057 0.00027 0.00046
Se6 -0.00043 -0.00054 0.00627
Se7 0.00003 0.00007 -0.00301
Se8 -0.00073 -0.00064 0.01810
Se9 0.00064 -0.00023 0.00034
Se10 -0.00376 -0.00406 0.00465
Se11 -0.00056 0.00042 -0.00317
Se12 -0.00010 0.00090 -0.00050
Se13 -0.00098 -0.00069 0.01332
Se14 -0.00073 0.00008 0.00477
Se15 -0.00084 -0.00063 -0.00155
Se16 0.00022 0.00045 -0.00025
Ba1 -0.00503 0.00197 -0.00465
Ba2 0.00532 -0.00525 0.00207
Ba3 -0.00017 -0.00094 0.00100
Ba4 -0.00053 -0.00109 0.00213
Ba5 0.00351 0.00387 0.00131
Ba6 0.01396 0.01754 -0.06327
Ba7 0.00373 0.00398 -0.00022
Ba8 0.00016 -0.00006 0.00482
Ba9 0.00001 0.00021 0.00220
Ba10 0.00577 -0.00571 0.00327
Ba11 0.00207 -0.00472 -0.00479
Ba12 -0.00410 0.00453 0.00350
Ba13 0.00021 0.00050 0.00122
Ba14 -0.00038 0.00038 0.00211
Ba15 -0.00451 -0.00462 0.00560
Ba16 -0.00224 -0.00193 -0.00244
Ba17 -0.00486 -0.00511 0.00581
Ba18 0.00074 0.00038 0.00047
Ba19 -0.00111 0.00045 0.00414
Ba20 -0.00366 0.00414 0.00404

Ba6 moved by 0.00356 0.00351 -0.01414
N1 -0.00226 -0.00266 0.00372
N2 -0.00061 -0.00010 0.00071
N3 0.00144 -0.00054 0.00233
N4 -0.00156 0.00211 0.00423
N5 0.00037 0.00088 0.00043
N6 0.00222 -0.00043 0.00397
N7 0.00129 0.00101 0.00190
N8 0.00455 0.00440 0.00128
V1 -0.00160 0.00163 -0.00284
V2 -0.00084 -0.00171 -0.00309
V3 -0.00092 0.00041 -0.00340
V4 -0.00203 -0.00472 -0.00076
Se1 0.00030 -0.00063 0.00032
Se2 0.00390 0.00428 -0.00516
Se3 -0.00048 0.00019 0.00104
Se4 -0.00033 0.00041 -0.00055
Se5 -0.00048 -0.00054 -0.00025
Se6 0.00006 0.00045 -0.00384
Se7 -0.00044 -0.00044 0.00123
Se8 0.00101 0.00080 -0.01757
Se9 -0.00086 0.00052 0.00033
Se10 0.00412 0.00394 -0.00516
Se11 0.00044 -0.00032 0.00111
Se12 0.00042 -0.00061 -0.00068
Se13 0.00115 0.00098 -0.01451
Se14 0.00112 -0.00014 -0.00454
Se15 -0.00011 0.00044 0.00198
Se16 -0.00025 -0.00039 -0.00095
Ba1 0.00514 -0.00193 0.00297
Ba2 -0.00578 0.00496 -0.00255
Ba3 -0.00023 -0.00086 -0.00212
Ba4 -0.00092 -0.00145 -0.00109
Ba5 -0.00365 -0.00373 0.00053
Ba6 -0.01412 -0.01759 0.06199
Ba7 -0.00423 -0.00389 -0.00007
Ba8 0.00100 -0.00006 -0.00525
Ba9 0.00011 -0.00020 -0.00033
Ba10 -0.00547 0.00500 -0.00054
Ba11 -0.00237 0.00470 0.00255
Ba12 0.00442 -0.00447 -0.00061
Ba13 -0.00008 0.00081 -0.00232
Ba14 0.00008 0.00057 -0.00121
Ba15 0.00465 0.00441 -0.00318
Ba16 0.00235 0.00204 0.00125
Ba17 0.00525 0.00524 -0.00307
Ba18 0.00093 0.00031 -0.00250
Ba19 -0.00046 0.00075 -0.00523
Ba20 0.00393 -0.00388 -0.00062

Ba7 moved by 0.01500 0.00001 -0.00002
N1 -0.00036 -0.00084 -0.00048
N2 -0.00021 -0.00008 -0.00032
N3 0.00142 -0.00057 0.00149
N4 0.00008 0.00061 0.00117
N5 0.00132 0.00069 -0.00052
N6 0.00079 -0.00002 0.00087
N7 0.00138 0.00086 0.00037
N8 0.00431 0.00446 -0.00046
V1 -0.00265 0.00055 -0.00042
V2 -0.00216 -0.00082 -0.00091
V3 0.00043 -0.00038 -0.00103
V4 -0.00164 -0.00411 0.00018
Se1 0.00914 -0.00775 -0.00004
Se2 -0.00207 0.00010 -0.00047
Se3 -0.00227 -0.00020 -0.00112
Se4 -0.00022 -0.00003 0.00009
Se5 0.00867 0.00699 -0.00013
Se6 -0.00247 -0.00007 0.00120
Se7 -0.00134 -0.00024 -0.00090
Se8 0.00006 0.00007 -0.00085
Se9 0.00856 -0.00692 0.00079
Se10 0.00418 -0.00002 -0.00051
Se11 0.00167 0.00008 -0.00104
Se12 0.00013 0.00014 -0.00104
Se13 0.00987 0.00824 0.00002
Se14 0.00156 0.00001 0.00009
Se15 0.00205 -0.00016 0.00099
Se16 -0.00003 0.00005 -0.00028
Ba1 0.00127 -0.00186 -0.00600
Ba2 -0.00837 -0.00021 -0.00029
Ba3 0.00038 -0.00224 0.00347
Ba4 -0.00063 -0.00124 0.00061
Ba5 0.00000 0.00007 0.00101
Ba6 0.00106 0.00167 0.00439
Ba7 -0.06843 -0.00099 -0.00057
Ba8 0.00184 0.00156 -0.00520
Ba9 -0.00006 -0.00007 0.00087
Ba10 0.00015 -0.00033 0.00141
Ba11 0.00101 -0.00181 0.00386
Ba12 0.02072 0.00010 0.00149
Ba13 0.00048 -0.00052 -0.00497
Ba14 -0.00016 0.00044 0.00035
Ba15 0.00003 -0.00005 0.00122
Ba16 0.00101 0.00158 -0.00527
Ba17 0.00879 -0.00003 0.00138
Ba18 0.00147 0.00249 0.00405
Ba19 -0.00067 0.00064 -0.00043
Ba20 0.00008 0.00010 0.00174

Ba7 moved by -0.01500 -0.00001 0.00002
N1 -0.00046 -0.00079 -0.00038
N2 -0.00060 0.00018 -0.00061
N3 0.00177 -0.00074 0.00096
N4 -0.00012 0.00063 0.00127
N5 0.00087 0.00121 -0.00069
N6 0.00123 -0.00046 0.00137
N7 0.00059 0.00111 0.00080
N8 0.00384 0.00383 0.00001
V1 -0.00258 0.00031 -0.00057
V2 -0.00181 -0.00059 -0.00131
V3 -0.00069 -0.00005 -0.00178
V4 -0.00160 -0.00404 0.00022
Se1 -0.00890 0.00699 0.00068
Se2 0.00160 0.00014 -0.00040
Se3 0.00151 -0.00026 -0.00099
Se4 -0.00018 0.00000 -0.00070
Se5 -0.00900 -0.00779 0.00037
Se6 0.00217 -0.00008 0.00119
Se7 0.00092 -0.00013 -0.00089
Se8 0.00017 0.00007 0.00001
Se9 -0.00921 0.00774 -0.00014
Se10 -0.00377 -0.00005 -0.00002
Se11 -0.00179 0.00002 -0.00101
Se12 0.00020 0.00013 -0.00015
Se13 -0.00922 -0.00737 -0.00001
Se14 -0.00123 0.00000 0.00013
Se15 -0.00299 -0.00002 -0.00049
Se16 0.00000 0.00002 -0.00095
Ba1 -0.00113 0.00191 0.00433
Ba2 0.00797 -0.00012 -0.00020
Ba3 -0.00077 0.00045 -0.00462
Ba4 -0.00082 -0.00130 0.00042
Ba5 -0.00016 0.00006 0.00085
Ba6 -0.00117 -0.00172 -0.00546
Ba7 0.06788 0.00107 0.00027
Ba8 -0.00069 -0.00166 0.00478
Ba9 0.00017 0.00008 0.00100
Ba10 0.00010 -0.00034 0.00134
Ba11 -0.00133 0.00178 -0.00608
Ba12 -0.02043 -0.00001 0.00140
Ba13 -0.00036 0.00182 0.00386
Ba14 -0.00013 0.00050 0.00055
Ba15 0.00017 -0.00008 0.00111
Ba16 -0.00088 -0.00147 0.00410
Ba17 -0.00847 0.00009 0.00142
Ba18 0.00022 -0.00181 -0.00610
Ba19 -0.00090 0.00055 -0.00071
Ba20 0.00023 0.00011 0.00167

Ba7 moved by -0.00001 0.01500 0.00000
N1 -0.00045 -0.00075 -0.00039
N2 -0.00041 -0.00020 -0.00033
N3 0.00137 -0.00052 0.00143
N4 0.00001 0.00056 0.00120
N5 0.00119 0.00130 -0.00079
N6 0.00093 -0.00036 0.00105
N7 0.00117 0.00066 0.00039
N8 0.00383 0.00402 -0.00001
V1 -0.00248 0.00040 -0.00041
V2 -0.00214 -0.00062 -0.00099
V3 0.00001 0.00020 -0.00168
V4 -0.00162 -0.00420 0.00013
Se1 -0.00726 0.00901 0.00055
Se2 -0.00025 -0.00166 -0.00041
Se3 -0.00040 0.00091 -0.00121
Se4 -0.00018 -0.00002 -0.00070
Se5 0.00723 0.00896 -0.00031
Se6 -0.00015 0.00145 0.00125
Se7 -0.00029 -0.00143 -0.00089
Se8 0.00010 0.00007 -0.00078
Se9 -0.00793 0.00930 0.00004
Se10 0.00022 0.00404 -0.00023
Se11 -0.00007 -0.00245 -0.00085
Se12 0.00016 0.00012 -0.00015
Se13 0.00832 0.00972 0.00018
Se14 0.00017 -0.00214 0.00002
Se15 -0.00050 0.00266 0.00025
Se16 -0.00002 0.00001 -0.00021
Ba1 -0.00184 0.00126 0.00435
Ba2 -0.00013 0.01932 -0.00007
Ba3 -0.00096 0.00015 -0.00461
Ba4 -0.00070 -0.00137 0.00041
Ba5 -0.00008 0.00016 0.00092
Ba6 0.00160 0.00104 0.00432
Ba7 -0.00122 -0.06759 -0.00165
Ba8 0.00224 0.00075 -0.00495
Ba9 -0.00003 -0.00010 0.00084
Ba10 0.00012 -0.00043 0.00132
Ba11 -0.00189 0.00127 -0.00614
Ba12 0.00011 -0.00853 0.00150
Ba13 -0.00106 0.00157 0.00403
Ba14 -0.00015 0.00055 0.00054
Ba15 0.00011 -0.00013 0.00109
Ba16 0.00158 0.00121 -0.00541
Ba17 0.00007 0.00879 0.00154
Ba18 0.00239 0.00218 0.00447
Ba19 -0.00070 0.00066 -0.00046
Ba20 0.00015 0.00015 0.00170

Ba7 moved by 0.00001 -0.01500 0.00000
N1 -0.00037 -0.00087 -0.00046
N2 -0.00040 0.00030 -0.00060
N3 0.00181 -0.00078 0.00102
N4 -0.00005 0.00067 0.00124
N5 0.00100 0.00061 -0.00042
N6 0.00109 -0.00013 0.00120
N7 0.00081 0.00131 0.00079
N8 0.00431 0.00427 -0.00043
V1 -0.00276 0.00046 -0.00058
V2 -0.00182 -0.00078 -0.00122
V3 -0.00027 -0.00063 -0.00114
V4 -0.00162 -0.00395 0.00026
Se1 0.00759 -0.00970 0.00009
Se2 -0.00023 0.00190 -0.00046
Se3 -0.00036 -0.00137 -0.00093
Se4 -0.00021 0.00000 0.00009
Se5 -0.00767 -0.00970 0.00056
Se6 -0.00016 -0.00161 0.00117
Se7 -0.00012 0.00107 -0.00090
Se8 0.00012 0.00008 -0.00006
Se9 0.00719 -0.00857 0.00061
Se10 0.00019 -0.00411 -0.00030
Se11 -0.00006 0.00255 -0.00117
Se12 0.00017 0.00015 -0.00104
Se13 -0.00761 -0.00896 -0.00016
Se14 0.00015 0.00215 0.00017
Se15 -0.00045 -0.00284 0.00025
Se16 -0.00001 0.00004 -0.00101
Ba1 0.00193 -0.00125 -0.00602
Ba2 -0.00027 -0.01964 -0.00041
Ba3 0.00055 -0.00197 0.00347
Ba4 -0.00075 -0.00117 0.00063
Ba5 -0.00008 -0.00003 0.00094
Ba6 -0.00167 -0.00112 -0.00539
Ba7 0.00072 0.06776 0.00129
Ba8 -0.00106 -0.00088 0.00454
Ba9 0.00014 0.00011 0.00104
Ba10 0.00012 -0.00024 0.00142
Ba11 0.00161 -0.00126 0.00392
Ba12 0.00018 0.00863 0.00141
Ba13 0.00120 -0.00024 -0.00516
Ba14 -0.00014 0.00040 0.00037
Ba15 0.00010 -0.00001 0.00125
Ba16 -0.00149 -0.00108 0.00424
Ba17 0.00025 -0.00874 0.00127
Ba18 -0.00073 -0.00147 -0.00652
Ba19 -0.00088 0.00053 -0.00068
Ba20 0.00015 0.00006 0.00172

Ba7 moved by -0.00356 -0.00351 0.01414
N1 0.00021 -0.00028 -0.00403
N2 0.00052 0.00014 -0.00139
N3 0.00190 -0.00032 0.00054
N4 0.00086 -0.00033 -0.00158
N5 0.00356 0.00079 -0.00284
N6 0.00053 0.00089 -0.00239
N7 0.00089 0.00052 -0.00100
N8 0.00363 0.00438 -0.00153
V1 -0.00373 -0.00075 0.00098
V2 -0.00436 -0.00033 0.00035
V3 -0.00007 -0.00092 0.00317
V4 -0.00199 -0.00373 0.00046
Se1 -0.00100 -0.00011 0.00526
Se2 0.00018 0.00054 -0.00001
Se3 -0.00048 -0.00046 -0.00069
Se4 0.00020 -0.00063 -0.00262
Se5 -0.00381 -0.00417 0.00527
Se6 0.00043 -0.00043 0.00113
Se7 -0.00017 0.00014 -0.00048
Se8 -0.00027 -0.00049 -0.00251
Se9 0.00015 -0.00055 0.00513
Se10 -0.00067 -0.00105 0.01544
Se11 -0.00029 0.00083 0.00001
Se12 -0.00025 0.00075 -0.00290
Se13 -0.00448 -0.00404 0.00462
Se14 -0.00017 0.00041 0.00007
Se15 -0.00118 -0.00036 0.01547
Se16 0.00049 0.00056 -0.00303
Ba1 -0.00476 0.00519 0.00143
Ba2 0.00168 -0.00464 -0.00424
Ba3 0.00360 -0.00479 0.00090
Ba4 -0.00008 -0.00164 0.00245
Ba5 -0.00019 0.00016 0.00318
Ba6 0.00405 0.00408 -0.00057
Ba7 0.01573 0.01477 -0.06072
Ba8 -0.00436 -0.00460 0.00446
Ba9 -0.00057 -0.00046 0.00332
Ba10 0.00009 -0.00034 0.00322
Ba11 0.00474 -0.00472 0.00102
Ba12 -0.00469 0.00204 -0.00237
Ba13 -0.00347 0.00456 0.00122
Ba14 -0.00052 0.00080 0.00226
Ba15 0.00024 0.00018 0.00659
Ba16 -0.00506 -0.00523 0.00381
Ba17 -0.00181 -0.00200 -0.00048
Ba18 0.00501 0.00467 -0.00168
Ba19 -0.00032 0.00092 0.00105
Ba20 0.00027 0.00001 0.00416

Ba7 moved by 0.00356 0.00351 -0.01414
N1 -0.00104 -0.00135 0.00318
N2 -0.00133 -0.00004 0.00046
N3 0.00128 -0.00099 0.00190
N4 -0.00090 0.00156 0.00402
N5 -0.00138 0.00112 0.00166
N6 0.00149 -0.00138 0.00464
N7 0.00109 0.00146 0.00219
N8 0.00452 0.00391 0.00108
V1 -0.00150 0.00161 -0.00198
V2 0.00041 -0.00107 -0.00256
V3 -0.00022 0.00052 -0.00602
V4 -0.00125 -0.00441 -0.00005
Se1 0.00072 -0.00005 -0.00460
Se2 -0.00065 -0.00030 -0.00084
Se3 -0.00028 -0.00001 -0.00147
Se4 -0.00059 0.00060 0.00201
Se5 0.00385 0.00385 -0.00508
Se6 -0.00072 0.00027 0.00131
Se7 -0.00025 -0.00051 -0.00132
Se8 0.00049 0.00063 0.00167
Se9 -0.00027 0.00077 -0.00445
Se10 0.00111 0.00100 -0.01464
Se11 0.00017 -0.00075 -0.00209
Se12 0.00058 -0.00047 0.00171
Se13 0.00471 0.00443 -0.00455
Se14 0.00049 -0.00039 0.00016
Se15 0.00015 0.00012 -0.01637
Se16 -0.00051 -0.00050 0.00180
Ba1 0.00483 -0.00510 -0.00312
Ba2 -0.00207 0.00431 0.00374
Ba3 -0.00404 0.00303 -0.00204
Ba4 -0.00137 -0.00090 -0.00141
Ba5 0.00004 -0.00004 -0.00132
Ba6 -0.00411 -0.00412 -0.00055
Ba7 -0.01617 -0.01461 0.06040
Ba8 0.00561 0.00456 -0.00493
Ba9 0.00068 0.00048 -0.00145
Ba10 0.00015 -0.00033 -0.00047
Ba11 -0.00499 0.00466 -0.00326
Ba12 0.00498 -0.00194 0.00527
Ba13 0.00364 -0.00330 -0.00232
Ba14 0.00023 0.00014 -0.00136
Ba15 -0.00004 -0.00032 -0.00422
Ba16 0.00508 0.00526 -0.00493
Ba17 0.00212 0.00205 0.00329
Ba18 -0.00335 -0.00399 -0.00031
Ba19 -0.00126 0.00027 -0.00219
Ba20 0.00004 0.00020 -0.00075

Ba8 moved by 0.01500 0.00001 -0.00002
N1 -0.00239 -0.00408 0.00457
N2 0.00979 -0.00009 -0.00305
N3 0.00575 0.00090 0.00404
N4 0.00045 0.00019 0.00162
N5 0.00737 0.00160 -0.00074
N6 0.00024 0.00039 -0.00041
N7 0.00115 0.00081 -0.00173
N8 0.00156 0.00649 -0.00260
V1 -0.00066 0.01191 -0.01621
V2 -0.00488 -0.00903 -0.00730
V3 -0.00125 -0.00039 0.00187
V4 -0.00250 -0.00919 0.00703
Se1 0.00119 -0.00015 0.00038
Se2 -0.00020 0.00018 -0.00054
Se3 0.00626 -0.00582 -0.00053
Se4 0.00001 -0.00013 -0.00015
Se5 -0.00120 -0.00007 0.00022
Se6 -0.00010 -0.00014 0.00116
Se7 0.00445 0.00386 -0.00116
Se8 -0.00014 -0.00007 0.00008
Se9 -0.00223 0.00013 0.00008
Se10 0.00017 -0.00003 0.00040
Se11 0.00831 -0.00690 -0.00404
Se12 -0.00007 0.00025 -0.00041
Se13 0.00431 -0.00008 0.00238
Se14 0.00013 0.00000 0.00063
Se15 0.01179 0.00902 -0.00245
Se16 0.00041 0.00014 -0.00087
Ba1 0.00004 0.00003 -0.00099
Ba2 0.00048 -0.00104 -0.00398
Ba3 0.01736 -0.00126 -0.00065
Ba4 0.00173 -0.00119 0.00028
Ba5 -0.00003 0.00015 0.00128
Ba6 -0.00002 -0.00003 -0.00100
Ba7 0.00103 0.00171 -0.00472
Ba8 -0.06791 -0.00142 0.01095
Ba9 -0.00312 0.00064 0.00626
Ba10 0.00020 -0.00042 0.00147
Ba11 -0.00018 -0.00002 -0.00134
Ba12 0.00100 -0.00147 0.00602
Ba13 -0.00608 0.00084 -0.00003
Ba14 -0.00199 0.00046 0.00043
Ba15 -0.00007 -0.00024 -0.00037
Ba16 0.00008 0.00004 -0.00077
Ba17 0.00094 0.00153 0.00554
Ba18 0.00718 0.00059 -0.00080
Ba19 0.00173 0.00120 -0.00111
Ba20 0.00005 0.00017 0.00110

Ba8 moved by -0.01500 -0.00001 0.00002
N1 0.00158 0.00245 -0.00542
N2 -0.01064 0.00027 0.00204
N3 -0.00239 -0.00228 -0.00182
N4 -0.00047 0.00103 0.00081
N5 -0.00521 0.00025 -0.00051
N6 0.00177 -0.00089 0.00267
N7 0.00082 0.00116 0.00292
N8 0.00657 0.00171 0.00219
V1 -0.00473 -0.01099 0.01515
V2 0.00084 0.00765 0.00511
V3 0.00102 -0.00004 -0.00474
V4 -0.00066 0.00116 -0.00670
Se1 -0.00139 -0.00008 0.00026
Se2 -0.00027 0.00006 -0.00034
Se3 -0.00667 0.00495 -0.00165
Se4 -0.00040 0.00010 -0.00046
Se5 0.00129 -0.00019 0.00001
Se6 -0.00020 -0.00001 0.00127
Se7 -0.00458 -0.00388 -0.00067
Se8 0.00037 0.00021 -0.00091
Se9 0.00202 0.00015 0.00056
Se10 0.00024 -0.00004 -0.00087
Se11 -0.00883 0.00748 0.00211
Se12 0.00039 0.00003 -0.00078
Se13 -0.00419 0.00041 -0.00237
Se14 0.00019 0.00002 -0.00041
Se15 -0.01329 -0.00978 0.00290
Se16 -0.00044 -0.00008 -0.00036
Ba1 0.00007 0.00001 -0.00069
Ba2 -0.00086 0.00073 0.00350
Ba3 -0.01777 -0.00051 -0.00051
Ba4 -0.00319 -0.00135 0.00074
Ba5 -0.00013 -0.00003 0.00058
Ba6 -0.00006 -0.00003 -0.00011
Ba7 -0.00149 -0.00161 0.00442
Ba8 0.06943 0.00143 -0.01105
Ba9 0.00329 -0.00062 -0.00434
Ba10 0.00004 -0.00025 0.00127
Ba11 -0.00011 0.00000 -0.00090
Ba12 -0.00073 0.00156 -0.00309
Ba13 0.00621 0.00047 -0.00106
Ba14 0.00170 0.00049 0.00047
Ba15 0.00027 0.00010 0.00272
Ba16 0.00002 0.00007 -0.00042
Ba17 -0.00065 -0.00146 -0.00271
Ba18 -0.00552 0.00010 -0.00123
Ba19 -0.00331 0.00000 -0.00003
Ba20 0.00026 0.00004 0.00231

Ba8 moved by -0.00001 0.01500 0.00000
N1 0.00039 -0.00029 -0.00062
N2 -0.00127 0.00000 0.00573
N3 0.00195 0.00590 0.00075
N4 0.00153 -0.00103 -0.00123
N5 0.00041 -0.00451 -0.00822
N6 0.00221 -0.00057 0.00231
N7 0.00110 -0.00021 0.00116
N8 0.00654 0.00758 0.00176
V1 0.00660 -0.00010 -0.01418
V2 -0.01031 0.00426 0.00981
V3 0.00102 0.00216 -0.00018
V4 -0.00974 -0.00170 -0.00554
Se1 -0.00014 -0.00219 0.00054
Se2 -0.00016 0.00013 -0.00063
Se3 -0.00550 0.00588 -0.00246
Se4 -0.00028 -0.00008 -0.00027
Se5 0.00015 -0.00133 0.00013
Se6 -0.00018 -0.00005 0.00153
Se7 0.00447 0.00525 0.00002
Se8 0.00022 -0.00002 -0.00032
Se9 -0.00004 0.00145 0.00013
Se10 0.00023 -0.00003 0.00007
Se11 -0.00776 0.00882 0.00106
Se12 0.00025 0.00024 -0.00050
Se13 -0.00044 0.00455 0.00074
Se14 0.00011 -0.00001 -0.00025
Se15 0.00944 0.00911 -0.00224
Se16 -0.00005 0.00016 -0.00067
Ba1 0.00007 -0.00002 -0.00081
Ba2 -0.00085 0.00046 0.00360
Ba3 -0.00023 -0.00778 0.00006
Ba4 -0.00127 -0.00304 0.00069
Ba5 -0.00004 0.00003 0.00099
Ba6 -0.00006 -0.00001 -0.00055
Ba7 0.00136 0.00089 -0.00440
Ba8 -0.00065 -0.06031 0.00778
Ba9 0.00078 -0.00439 0.00290
Ba10 0.00011 -0.00032 0.00093
Ba11 -0.00016 -0.00002 -0.00121
Ba12 -0.00164 0.00098 -0.00301
Ba13 -0.00014 0.01672 -0.00093
Ba14 0.00028 0.00335 -0.00030
Ba15 0.00006 -0.00010 0.00086
Ba16 0.00007 0.00008 -0.00059
Ba17 0.00163 0.00115 0.00539
Ba18 0.00089 0.00655 -0.00127
Ba19 -0.00094 0.00236 -0.00109
Ba20 0.00013 0.00002 0.00240

Ba8 moved by 0.00001 -0.01500 0.00000
N1 -0.00119 -0.00130 -0.00028
N2 0.00036 0.00032 -0.00676
N3 0.00128 -0.00728 0.00161
N4 -0.00160 0.00228 0.00371
N5 0.00176 0.00637 0.00710
N6 -0.00019 0.00007 -0.00005
N7 0.00089 0.00216 0.00003
N8 0.00162 0.00074 -0.00220
V1 -0.01180 0.00080 0.01317
V2 0.00648 -0.00563 -0.01216
V3 -0.00128 -0.00258 -0.00267
V4 0.00638 -0.00640 0.00583
Se1 -0.00006 0.00196 0.00007
Se2 -0.00031 0.00012 -0.00025
Se3 0.00513 -0.00668 0.00029
Se4 -0.00011 0.00006 -0.00033
Se5 -0.00006 0.00106 0.00010
Se6 -0.00012 -0.00011 0.00091
Se7 -0.00452 -0.00527 -0.00185
Se8 0.00000 0.00017 -0.00051
Se9 -0.00016 -0.00116 0.00054
Se10 0.00018 -0.00004 -0.00054
Se11 0.00717 -0.00835 -0.00304
Se12 0.00007 0.00004 -0.00069
Se13 0.00059 -0.00422 -0.00072
Se14 0.00021 0.00003 0.00048
Se15 -0.01090 -0.00963 0.00265
Se16 0.00002 -0.00010 -0.00056
Ba1 0.00004 0.00005 -0.00088
Ba2 0.00044 -0.00080 -0.00408
Ba3 -0.00016 0.00597 -0.00117
Ba4 -0.00019 0.00051 0.00034
Ba5 -0.00011 0.00009 0.00086
Ba6 -0.00002 -0.00005 -0.00056
Ba7 -0.00185 -0.00074 0.00410
Ba8 0.00207 0.06009 -0.00791
Ba9 -0.00065 0.00442 -0.00095
Ba10 0.00013 -0.00035 0.00180
Ba11 -0.00014 0.00000 -0.00103
Ba12 0.00194 -0.00085 0.00595
Ba13 0.00025 -0.01542 -0.00019
Ba14 -0.00057 -0.00240 0.00118
Ba15 0.00014 -0.00004 0.00150
Ba16 0.00004 0.00003 -0.00060
Ba17 -0.00131 -0.00112 -0.00255
Ba18 0.00078 -0.00586 -0.00076
Ba19 -0.00064 -0.00118 -0.00005
Ba20 0.00017 0.00019 0.00100

Ba8 moved by -0.00356 -0.00351 0.01414
N1 0.00304 0.00383 -0.00790
N2 -0.00625 0.00645 -0.00042
N3 0.00401 -0.00513 0.00229
N4 0.00121 -0.00034 -0.00047
N5 -0.00090 -0.00472 -0.00060
N6 0.00006 -0.00138 0.00007
N7 -0.00018 0.00258 0.00296
N8 -0.00002 0.00190 -0.00023
V1 -0.02103 -0.01953 0.02506
V2 -0.00791 0.01229 0.00437
V3 0.00258 0.00023 -0.00360
V4 0.01030 -0.00857 -0.00104
Se1 -0.00037 0.00068 0.00044
Se2 -0.00081 -0.00043 -0.00246
Se3 -0.00017 -0.00048 0.00485
Se4 -0.00050 0.00005 -0.00245
Se5 0.00031 0.00021 0.00044
Se6 -0.00066 0.00042 -0.00110
Se7 -0.00273 -0.00267 0.00438
Se8 0.00036 0.00023 -0.00277
Se9 0.00003 -0.00024 0.00063
Se10 0.00074 0.00054 -0.00269
Se11 -0.00165 0.00113 0.00557
Se12 0.00036 0.00005 -0.00258
Se13 -0.00076 -0.00050 0.01217
Se14 0.00065 -0.00047 -0.00190
Se15 -0.00481 -0.00337 0.00582
Se16 0.00015 -0.00008 -0.00362
Ba1 0.00010 0.00002 0.00110
Ba2 -0.00370 0.00335 0.00119
Ba3 -0.00471 0.00126 -0.00490
Ba4 -0.00203 -0.00001 0.00075
Ba5 0.00005 0.00035 0.00285
Ba6 -0.00012 0.00001 0.00460
Ba7 -0.00566 -0.00504 0.00435
Ba8 0.02719 0.02154 -0.07075
Ba9 0.00526 0.00300 0.01366
Ba10 0.00030 -0.00052 0.00344
Ba11 -0.00018 0.00000 0.00082
Ba12 0.00525 -0.00462 0.00342
Ba13 0.00164 -0.00304 -0.00490
Ba14 0.00062 -0.00111 0.00164
Ba15 0.00004 0.00007 0.00486
Ba16 0.00010 0.00006 0.00110
Ba17 0.00403 0.00400 0.00116
Ba18 -0.00079 -0.00142 -0.00315
Ba19 -0.00232 -0.00079 -0.00071
Ba20 0.00007 0.00014 0.00412

Ba8 moved by 0.00356 0.00351 -0.01414
N1 -0.00389 -0.00551 0.00712
N2 0.00546 -0.00615 -0.00088
N3 -0.00049 0.00378 -0.00051
N4 -0.00124 0.00156 0.00289
N5 0.00311 0.00661 -0.00068
N6 0.00195 0.00091 0.00216
N7 0.00215 -0.00061 -0.00179
N8 0.00818 0.00637 -0.00024
V1 0.01620 0.02085 -0.02663
V2 0.00398 -0.01382 -0.00660
V3 -0.00282 -0.00066 0.00079
V4 -0.01365 0.00051 0.00142
Se1 0.00016 -0.00090 0.00022
Se2 0.00034 0.00067 0.00158
Se3 -0.00059 0.00003 -0.00703
Se4 0.00012 -0.00008 0.00183
Se5 -0.00021 -0.00048 -0.00019
Se6 0.00035 -0.00057 0.00352
Se7 0.00239 0.00237 -0.00616
Se8 -0.00014 -0.00009 0.00193
Se9 -0.00022 0.00053 0.00006
Se10 -0.00033 -0.00060 0.00221
Se11 0.00157 -0.00105 -0.00765
Se12 -0.00004 0.00023 0.00138
Se13 0.00094 0.00088 -0.01107
Se14 -0.00033 0.00048 0.00213
Se15 0.00381 0.00312 -0.00545
Se16 -0.00018 0.00014 0.00240
Ba1 0.00001 0.00002 -0.00278
Ba2 0.00326 -0.00363 -0.00167
Ba3 0.00432 -0.00306 0.00377
Ba4 0.00059 -0.00254 0.00030
Ba5 -0.00021 -0.00023 -0.00098
Ba6 0.00004 -0.00006 -0.00565
Ba7 0.00509 0.00507 -0.00461
Ba8 -0.02666 -0.02211 0.07106
Ba9 -0.00527 -0.00306 -0.01193
Ba10 -0.00006 -0.00015 -0.00069
Ba11 -0.00012 -0.00003 -0.00306
Ba12 -0.00490 0.00467 -0.00052
Ba13 -0.00151 0.00436 0.00380
Ba14 -0.00092 0.00210 -0.00075
Ba15 0.00017 -0.00021 -0.00252
Ba16 0.00000 0.00005 -0.00229
Ba17 -0.00370 -0.00393 0.00162
Ba18 0.00245 0.00211 0.00110
Ba19 0.00077 0.00200 -0.00041
Ba20 0.00024 0.00007 -0.00070

Ba9 moved by 0.01500 0.00001 -0.00002
N1 -0.00594 -0.00713 0.00349
N2 0.01579 -0.00059 -0.00314
N3 0.00354 0.00134 0.00110
N4 -0.00419 0.00272 0.00140
N5 0.01272 0.00204 0.00022
N6 0.01004 -0.00228 0.00460
N7 0.00065 0.00067 0.00045
N8 0.01208 0.01354 0.00455
V1 0.01821 0.02152 0.00656
V2 0.01180 -0.01984 0.00783
V3 -0.00515 0.01751 -0.01371
V4 -0.01557 -0.02520 -0.00977
Se1 0.00015 -0.00016 0.00034
Se2 -0.00007 0.00015 -0.00056
Se3 -0.00122 -0.00001 -0.00189
Se4 0.00058 -0.00023 0.00002
Se5 -0.00016 -0.00014 0.00051
Se6 0.00003 -0.00016 0.00091
Se7 -0.00100 -0.00042 -0.00209
Se8 -0.00082 -0.00021 -0.00028
Se9 -0.00035 0.00015 0.00059
Se10 0.00005 0.00001 0.00023
Se11 -0.00025 -0.00010 -0.00006
Se12 -0.00243 0.00018 -0.00238
Se13 0.00029 0.00020 -0.00034
Se14 -0.00002 -0.00007 0.00046
Se15 0.00019 -0.00090 0.00260
Se16 0.00404 -0.00020 -0.00635
Ba1 0.00003 0.00002 -0.00113
Ba2 -0.00026 -0.00010 -0.00074
Ba3 0.00285 -0.00124 -0.00228
Ba4 0.02075 -0.00048 0.00074
Ba5 -0.00024 0.00364 0.00655
Ba6 -0.00002 -0.00002 -0.00059
Ba7 -0.00036 -0.00003 -0.00088
Ba8 -0.00265 0.00064 0.00473
Ba9 -0.07932 -0.00475 -0.00376
Ba10 -0.00067 -0.00224 0.00511
Ba11 -0.00017 0.00000 -0.00077
Ba12 0.00021 -0.00001 0.00183
Ba13 -0.00177 -0.00011 0.00000
Ba14 -0.00265 0.00066 0.00111
Ba15 0.00237 0.00114 -0.00257
Ba16 0.00008 0.00004 -0.00147
Ba17 0.00024 0.00010 0.00170
Ba18 0.00274 0.00029 -0.00181
Ba19 0.00358 0.00122 0.00003
Ba20 0.00244 -0.00122 -0.00120

Ba9 moved by -0.01500 -0.00001 0.00002
N1 0.00506 0.00542 -0.00434
N2 -0.01639 0.00075 0.00232
N3 0.00063 -0.00256 0.00175
N4 0.00414 -0.00144 0.00101
N5 -0.01044 -0.00028 -0.00126
N6 -0.00854 0.00125 -0.00237
N7 0.00133 0.00129 0.00073
N8 -0.00461 -0.00499 -0.00472
V1 -0.02314 -0.02025 -0.00728
V2 -0.01561 0.01810 -0.00985
V3 0.00506 -0.01794 0.01088
V4 0.01247 0.01715 0.01015
Se1 -0.00035 -0.00007 0.00031
Se2 -0.00041 0.00009 -0.00033
Se3 0.00046 -0.00046 -0.00027
Se4 -0.00097 0.00020 -0.00062
Se5 0.00026 -0.00013 -0.00029
Se6 -0.00034 0.00001 0.00151
Se7 0.00058 0.00005 0.00030
Se8 0.00103 0.00035 -0.00055
Se9 0.00015 0.00014 0.00008
Se10 0.00036 -0.00007 -0.00070
Se11 0.00014 0.00019 -0.00198
Se12 0.00277 0.00010 0.00125
Se13 -0.00013 0.00013 0.00036
Se14 0.00036 0.00008 -0.00023
Se15 -0.00114 0.00073 -0.00218
Se16 -0.00407 0.00027 0.00505
Ba1 0.00008 0.00002 -0.00056
Ba2 -0.00014 -0.00022 0.00025
Ba3 -0.00326 -0.00054 0.00118
Ba4 -0.02246 -0.00208 0.00028
Ba5 0.00017 -0.00350 -0.00469
Ba6 -0.00006 -0.00004 -0.00050
Ba7 -0.00013 0.00014 0.00056
Ba8 0.00376 -0.00077 -0.00516
Ba9 0.07888 0.00492 0.00436
Ba10 0.00097 0.00154 -0.00236
Ba11 -0.00013 -0.00002 -0.00149
Ba12 0.00007 0.00011 0.00108
Ba13 0.00189 0.00142 -0.00110
Ba14 0.00233 0.00030 -0.00021
Ba15 -0.00219 -0.00127 0.00486
Ba16 0.00002 0.00007 0.00031
Ba17 0.00008 -0.00005 0.00112
Ba18 -0.00107 0.00040 -0.00022
Ba19 -0.00512 -0.00001 -0.00116
Ba20 -0.00216 0.00142 0.00456

Ba9 moved by -0.00001 0.01500 0.00000
N1 -0.00207 -0.00381 -0.00181
N2 -0.00313 0.00732 0.00134
N3 0.00126 0.00878 0.00209
N4 0.00393 -0.00253 -0.00063
N5 0.00532 0.00655 0.00028
N6 0.00272 0.00312 0.00816
N7 0.00023 -0.00540 0.00138
N8 0.01039 0.01028 -0.00243
V1 0.01452 0.00571 0.00658
V2 -0.02538 0.00469 -0.00725
V3 0.01156 0.03460 -0.02356
V4 -0.01716 0.02598 0.02375
Se1 -0.00016 -0.00037 0.00037
Se2 -0.00023 0.00008 -0.00088
Se3 0.00006 0.00034 -0.00015
Se4 -0.00033 -0.00191 -0.00010
Se5 0.00009 -0.00038 0.00023
Se6 -0.00028 0.00005 0.00189
Se7 -0.00044 -0.00094 -0.00146
Se8 0.00007 -0.00087 -0.00062
Se9 -0.00005 0.00049 0.00010
Se10 0.00026 0.00004 -0.00022
Se11 0.00004 -0.00052 -0.00348
Se12 0.00025 0.00116 -0.00046
Se13 0.00006 0.00040 -0.00034
Se14 0.00012 -0.00003 -0.00022
Se15 -0.00094 0.00072 0.00233
Se16 -0.00028 0.00358 -0.00113
Ba1 0.00010 0.00002 -0.00080
Ba2 -0.00021 -0.00003 0.00061
Ba3 -0.00095 -0.00326 0.00092
Ba4 0.00085 -0.00719 -0.00047
Ba5 0.00353 0.00376 0.00841
Ba6 -0.00007 0.00000 -0.00032
Ba7 -0.00032 -0.00005 -0.00070
Ba8 0.00122 -0.00447 0.00205
Ba9 -0.00452 -0.10961 -0.01009
Ba10 -0.00176 0.00095 -0.00412
Ba11 -0.00019 -0.00005 -0.00105
Ba12 0.00021 -0.00008 0.00094
Ba13 0.00030 0.00399 -0.00201
Ba14 0.00038 0.01149 0.00055
Ba15 0.00160 0.00039 -0.00123
Ba16 0.00008 0.00009 -0.00034
Ba17 0.00018 0.00013 0.00175
Ba18 0.00103 0.00197 -0.00183
Ba19 -0.00055 0.00401 -0.00053
Ba20 -0.00119 0.00077 0.00435

Ba9 moved by 0.00001 -0.01500 0.00000
N1 0.00124 0.00225 0.00086
N2 0.00259 -0.00621 -0.00165
N3 0.00207 -0.01020 0.00045
N4 -0.00406 0.00379 0.00311
N5 -0.00279 -0.00556 -0.00106
N6 -0.00124 -0.00423 -0.00599
N7 0.00178 0.00715 -0.00023
N8 -0.00243 -0.00170 0.00217
V1 -0.01966 -0.00495 -0.00744
V2 0.02170 -0.00599 0.00516
V3 -0.01222 -0.03547 0.02117
V4 0.01344 -0.03341 -0.02273
Se1 -0.00005 0.00014 0.00027
Se2 -0.00025 0.00016 -0.00001
Se3 -0.00083 -0.00082 -0.00202
Se4 -0.00007 0.00188 -0.00047
Se5 0.00001 0.00011 -0.00003
Se6 -0.00003 -0.00020 0.00054
Se7 0.00003 0.00058 -0.00030
Se8 0.00016 0.00101 -0.00021
Se9 -0.00014 -0.00020 0.00056
Se10 0.00015 -0.00010 -0.00027
Se11 -0.00016 0.00060 0.00136
Se12 0.00006 -0.00089 -0.00073
Se13 0.00010 -0.00007 0.00034
Se14 0.00021 0.00003 0.00043
Se15 -0.00001 -0.00093 -0.00192
Se16 0.00028 -0.00353 -0.00015
Ba1 0.00001 0.00001 -0.00089
Ba2 -0.00019 -0.00029 -0.00109
Ba3 0.00054 0.00147 -0.00206
Ba4 -0.00223 0.00466 0.00147
Ba5 -0.00369 -0.00357 -0.00662
Ba6 -0.00001 -0.00005 -0.00076
Ba7 -0.00017 0.00016 0.00039
Ba8 -0.00006 0.00434 -0.00251
Ba9 0.00502 0.10993 0.00971
Ba10 0.00202 -0.00170 0.00683
Ba11 -0.00011 0.00003 -0.00118
Ba12 0.00008 0.00018 0.00198
Ba13 -0.00016 -0.00271 0.00095
Ba14 -0.00060 -0.01052 0.00036
Ba15 -0.00141 -0.00058 0.00356
Ba16 0.00002 0.00002 -0.00079
Ba17 0.00013 -0.00007 0.00107
Ba18 0.00062 -0.00128 -0.00018
Ba19 -0.00104 -0.00283 -0.00063
Ba20 0.00149 -0.00051 -0.00099

Ba9 moved by -0.00356 -0.00351 0.01414
N1 0.00057 0.00004 0.00531
N2 -0.00376 0.00080 0.00857
N3 -0.00073 -0.00435 0.00669
N4 -0.00177 0.00247 0.00705
N5 -0.00024 -0.00407 0.00626
N6 -0.00309 -0.00574 0.01010
N7 0.00133 -0.00055 0.00122
N8 0.00265 0.00119 0.00747
V1 0.00028 0.00524 -0.00667
V2 0.01318 -0.00647 -0.00341
V3 -0.01060 -0.02233 0.00254
V4 -0.00341 0.01390 0.00457
Se1 -0.00038 0.00005 -0.00120
Se2 -0.00065 -0.00031 -0.00213
Se3 -0.00074 -0.00018 -0.00162
Se4 0.00028 0.00080 -0.00007
Se5 0.00031 0.00003 -0.00183
Se6 -0.00042 0.00021 -0.00123
Se7 -0.00023 -0.00032 -0.00095
Se8 -0.00038 0.00037 0.00039
Se9 0.00010 0.00001 -0.00119
Se10 0.00057 0.00034 -0.00206
Se11 0.00030 -0.00042 -0.00221
Se12 -0.00114 -0.00037 -0.00028
Se13 0.00002 0.00004 -0.00241
Se14 0.00057 -0.00038 -0.00155
Se15 0.00049 0.00311 -0.00405
Se16 -0.00734 -0.00030 0.02955
Ba1 -0.00008 -0.00003 0.00077
Ba2 -0.00027 -0.00008 0.00161
Ba3 -0.00251 0.00022 0.00101
Ba4 -0.00585 -0.00087 -0.00420
Ba5 0.00473 0.00570 0.00133
Ba6 0.00011 -0.00006 0.00070
Ba7 -0.00025 0.00001 0.00248
Ba8 0.00626 0.00265 0.01265
Ba9 0.01588 0.01776 -0.08679
Ba10 0.00478 -0.00553 0.00586
Ba11 0.00001 0.00004 0.00048
Ba12 0.00017 -0.00001 0.00319
Ba13 0.00101 -0.00050 0.00054
Ba14 0.00000 -0.00175 -0.00303
Ba15 -0.00407 -0.00366 0.00175
Ba16 -0.00020 0.00009 0.00383
Ba17 0.00024 0.00009 0.00276
Ba18 -0.00036 -0.00048 -0.00028
Ba19 -0.00178 0.00009 -0.00260
Ba20 -0.00340 0.00347 0.00090

Ba9 moved by 0.00356 0.00351 -0.01414
N1 -0.00138 -0.00163 -0.00630
N2 0.00308 -0.00055 -0.00952
N3 0.00397 0.00307 -0.00423
N4 0.00175 -0.00124 -0.00466
N5 0.00270 0.00546 -0.00724
N6 0.00496 0.00511 -0.00805
N7 0.00063 0.00252 -0.00002
N8 0.00525 0.00726 -0.00781
V1 -0.00570 -0.00452 0.00567
V2 -0.01720 0.00509 0.00111
V3 0.01029 0.02169 -0.00549
V4 0.00017 -0.02199 -0.00432
Se1 0.00017 -0.00028 0.00186
Se2 0.00018 0.00056 0.00126
Se3 -0.00001 -0.00028 -0.00051
Se4 -0.00068 -0.00085 -0.00055
Se5 -0.00021 -0.00029 0.00206
Se6 0.00011 -0.00037 0.00368
Se7 -0.00019 -0.00005 -0.00081
Se8 0.00061 -0.00024 -0.00125
Se9 -0.00030 0.00027 0.00188
Se10 -0.00016 -0.00040 0.00159
Se11 -0.00042 0.00051 0.00017
Se12 0.00147 0.00065 -0.00093
Se13 0.00014 0.00029 0.00242
Se14 -0.00024 0.00039 0.00178
Se15 -0.00142 -0.00324 0.00444
Se16 0.00772 0.00027 -0.03254
Ba1 0.00019 0.00007 -0.00247
Ba2 -0.00013 -0.00025 -0.00212
Ba3 0.00207 -0.00198 -0.00214
Ba4 0.00444 -0.00165 0.00522
Ba5 -0.00492 -0.00561 0.00060
Ba6 -0.00019 0.00001 -0.00180
Ba7 -0.00023 0.00010 -0.00280
Ba8 -0.00499 -0.00271 -0.01295
Ba9 -0.01608 -0.01723 0.09072
Ba10 -0.00461 0.00491 -0.00315
Ba11 -0.00031 -0.00007 -0.00274
Ba12 0.00011 0.00010 -0.00030
Ba13 -0.00087 0.00180 -0.00167
Ba14 -0.00030 0.00271 0.00397
Ba15 0.00435 0.00358 0.00059
Ba16 0.00031 0.00002 -0.00507
Ba17 0.00007 -0.00003 0.00003
Ba18 0.00201 0.00115 -0.00177
Ba19 0.00021 0.00109 0.00147
Ba20 0.00375 -0.00330 0.00253

Ba10 moved by 0.01500 0.00001 -0.00002
N1 -0.00383 -0.00110 0.00066
N2 -0.00004 0.00030 -0.00210
N3 0.00057 -0.00090 0.00103
N4 -0.00230 0.00102 0.00205
N5 0.00053 0.00075 -0.00130
N6 0.00314 -0.00030 0.00182
N7 0.00178 0.00096 0.00067
N8 0.00677 0.00504 0.00177
V1 -0.00167 0.00089 -0.00124
V2 -0.00079 -0.00077 -0.00178
V3 -0.00070 -0.00014 -0.00179
V4 -0.00392 -0.00504 -0.00011
Se1 -0.00010 -0.00007 -0.00004
Se2 0.00147 0.00013 -0.00044
Se3 -0.00041 -0.00025 -0.00101
Se4 0.01148 0.01004 -0.00109
Se5 0.00004 -0.00016 0.00057
Se6 0.00418 -0.00003 0.00153
Se7 -0.00034 -0.00021 -0.00080
Se8 0.01248 -0.01034 -0.00059
Se9 -0.00009 0.00015 0.00081
Se10 -0.00263 -0.00003 -0.00022
Se11 -0.00007 0.00005 -0.00100
Se12 0.01087 0.00920 -0.00023
Se13 0.00011 0.00011 -0.00039
Se14 -0.00177 0.00000 0.00009
Se15 -0.00042 -0.00005 0.00024
Se16 0.01050 -0.00861 -0.00052
Ba1 0.00140 0.00206 -0.00639
Ba2 -0.00008 -0.00016 -0.00026
Ba3 -0.00021 -0.00091 -0.00088
Ba4 0.00009 0.00022 -0.00299
Ba5 -0.00836 -0.00003 0.00123
Ba6 0.00146 -0.00228 0.00521
Ba7 -0.00022 0.00006 -0.00019
Ba8 0.00066 -0.00006 0.00001
Ba9 -0.00078 -0.00188 0.00522
Ba10 -0.07339 0.00040 0.00029
Ba11 0.00121 0.00202 0.00434
Ba12 0.00011 0.00005 0.00137
Ba13 0.00005 0.00069 -0.00029
Ba14 0.00162 0.00197 0.00422
Ba15 0.02038 0.00006 0.00132
Ba16 0.00162 -0.00229 -0.00627
Ba17 0.00008 0.00003 0.00136
Ba18 0.00082 0.00029 -0.00132
Ba19 0.00048 -0.00090 -0.00455
Ba20 0.00840 -0.00004 0.00188

Ba10 moved by -0.01500 -0.00001 0.00002
N1 0.00302 -0.00051 -0.00159
N2 -0.00076 -0.00020 0.00116
N3 0.00262 -0.00040 0.00141
N4 0.00226 0.00021 0.00042
N5 0.00165 0.00115 0.00009
N6 -0.00113 -0.00018 0.00042
N7 0.00020 0.00101 0.00050
N8 0.00138 0.00325 -0.00219
V1 -0.00359 -0.00006 0.00027
V2 -0.00316 -0.00064 -0.00043
V3 0.00044 -0.00029 -0.00103
V4 0.00066 -0.00310 0.00051
Se1 -0.00011 -0.00016 0.00069
Se2 -0.00194 0.00011 -0.00043
Se3 -0.00035 -0.00021 -0.00115
Se4 -0.01137 -0.00945 0.00050
Se5 0.00006 -0.00011 -0.00035
Se6 -0.00448 -0.00012 0.00097
Se7 -0.00007 -0.00015 -0.00099
Se8 -0.01279 0.01115 -0.00020
Se9 -0.00010 0.00014 -0.00014
Se10 0.00304 -0.00003 -0.00020
Se11 -0.00005 0.00004 -0.00107
Se12 -0.01103 -0.00953 -0.00092
Se13 0.00005 0.00022 0.00041
Se14 0.00209 0.00001 0.00013
Se15 -0.00053 -0.00014 0.00018
Se16 -0.01006 0.00810 -0.00065
Ba1 -0.00133 -0.00201 0.00467
Ba2 -0.00032 -0.00016 -0.00023
Ba3 -0.00019 -0.00089 -0.00024
Ba4 -0.00153 -0.00277 0.00403
Ba5 0.00821 0.00015 0.00062
Ba6 -0.00150 0.00223 -0.00632
Ba7 -0.00027 0.00006 -0.00014
Ba8 0.00050 -0.00005 -0.00041
Ba9 0.00086 0.00190 -0.00337
Ba10 0.07370 -0.00119 0.00227
Ba11 -0.00147 -0.00205 -0.00661
Ba12 0.00018 0.00005 0.00156
Ba13 0.00008 0.00062 -0.00080
Ba14 -0.00192 -0.00100 -0.00331
Ba15 -0.02018 -0.00020 0.00108
Ba16 -0.00156 0.00239 0.00506
Ba17 0.00024 0.00003 0.00145
Ba18 0.00085 0.00040 -0.00070
Ba19 -0.00204 0.00211 0.00341
Ba20 -0.00809 0.00025 0.00152

Ba10 moved by -0.00001 0.01500 0.00000
N1 0.00018 0.00200 -0.00170
N2 0.00047 0.00133 -0.00062
N3 0.00151 -0.00058 0.00206
N4 0.00031 -0.00151 0.00065
N5 0.00190 -0.00033 -0.00064
N6 0.00129 -0.00348 0.00208
N7 0.00050 0.00073 -0.00032
N8 0.00461 0.00639 0.00171
V1 -0.00302 -0.00091 0.00022
V2 -0.00244 -0.00007 -0.00068
V3 -0.00034 0.00082 -0.00223
V4 -0.00272 -0.00533 -0.00025
Se1 -0.00007 -0.00012 -0.00008
Se2 -0.00024 -0.00265 -0.00041
Se3 -0.00044 -0.00027 -0.00112
Se4 0.00971 0.01188 -0.00108
Se5 0.00002 -0.00014 -0.00032
Se6 -0.00010 0.00433 0.00129
Se7 -0.00016 -0.00010 -0.00093
Se8 -0.01086 0.01269 -0.00015
Se9 -0.00006 0.00013 0.00079
Se10 0.00021 0.00172 -0.00019
Se11 -0.00008 0.00009 -0.00090
Se12 0.00902 0.01080 -0.00023
Se13 0.00003 0.00018 0.00045
Se14 0.00016 -0.00198 0.00014
Se15 -0.00047 -0.00013 0.00020
Se16 -0.00808 0.00999 -0.00069
Ba1 0.00201 0.00135 -0.00645
Ba2 -0.00020 -0.00003 -0.00030
Ba3 -0.00014 -0.00087 -0.00090
Ba4 0.00069 0.00012 -0.00320
Ba5 -0.00005 0.02036 0.00122
Ba6 -0.00230 0.00148 -0.00643
Ba7 -0.00024 -0.00004 -0.00019
Ba8 0.00050 -0.00004 -0.00041
Ba9 -0.00183 0.00135 -0.00474
Ba10 0.00102 -0.07566 0.00274
Ba11 0.00197 0.00146 0.00445
Ba12 0.00014 0.00001 0.00150
Ba13 0.00006 0.00064 -0.00030
Ba14 0.00145 0.00115 0.00391
Ba15 -0.00001 -0.00844 0.00106
Ba16 -0.00230 0.00171 0.00514
Ba17 0.00016 0.00006 0.00141
Ba18 0.00086 0.00034 -0.00073
Ba19 -0.00242 0.00103 0.00337
Ba20 -0.00003 0.00846 0.00166

Ba10 moved by 0.00001 -0.01500 0.00000
N1 -0.00100 -0.00362 0.00083
N2 -0.00128 -0.00124 -0.00031
N3 0.00168 -0.00072 0.00038
N4 -0.00035 0.00275 0.00181
N5 0.00026 0.00223 -0.00057
N6 0.00072 0.00301 0.00011
N7 0.00148 0.00124 0.00148
N8 0.00355 0.00189 -0.00213
V1 -0.00222 0.00176 -0.00121
V2 -0.00150 -0.00134 -0.00154
V3 0.00010 -0.00127 -0.00057
V4 -0.00053 -0.00282 0.00065
Se1 -0.00014 -0.00012 0.00072
Se2 -0.00024 0.00289 -0.00042
Se3 -0.00032 -0.00020 -0.00104
Se4 -0.00947 -0.01138 0.00049
Se5 0.00008 -0.00014 0.00055
Se6 -0.00020 -0.00449 0.00121
Se7 -0.00025 -0.00026 -0.00086
Se8 0.01042 -0.01201 -0.00064
Se9 -0.00014 0.00016 -0.00012
Se10 0.00020 -0.00179 -0.00027
Se11 -0.00005 0.00000 -0.00117
Se12 -0.00930 -0.01103 -0.00093
Se13 0.00014 0.00016 -0.00043
Se14 0.00017 0.00199 0.00008
Se15 -0.00048 -0.00005 0.00022
Se16 0.00862 -0.01042 -0.00048
Ba1 -0.00189 -0.00135 0.00473
Ba2 -0.00020 -0.00029 -0.00019
Ba3 -0.00026 -0.00093 -0.00022
Ba4 -0.00216 -0.00265 0.00424
Ba5 -0.00011 -0.02022 0.00068
Ba6 0.00221 -0.00157 0.00531
Ba7 -0.00024 0.00015 -0.00013
Ba8 0.00067 -0.00007 0.00001
Ba9 0.00196 -0.00131 0.00663
Ba10 -0.00071 0.07488 -0.00020
Ba11 -0.00228 -0.00145 -0.00673
Ba12 0.00015 0.00009 0.00143
Ba13 0.00007 0.00067 -0.00079
Ba14 -0.00173 -0.00021 -0.00301
Ba15 0.00022 0.00831 0.00128
Ba16 0.00241 -0.00156 -0.00636
Ba17 0.00016 0.00000 0.00139
Ba18 0.00081 0.00035 -0.00129
Ba19 0.00083 0.00015 -0.00451
Ba20 0.00033 -0.00826 0.00175

Ba10 moved by -0.00356 -0.00351 0.01414
N1 0.00109 -0.00125 -0.00040
N2 -0.00279 -0.00032 -0.00144
N3 0.00150 -0.00042 0.00032
N4 0.00068 0.00072 0.00185
N5 0.00018 0.00166 -0.00134
N6 0.00080 0.00116 0.00128
N7 0.00102 -0.00016 -0.00046
N8 0.00212 0.00257 -0.00848
V1 -0.00253 0.00042 0.00029
V2 -0.00144 -0.00071 -0.00058
V3 0.00018 0.00015 -0.00084
V4 0.00263 -0.00052 0.00212
Se1 -0.00064 -0.00063 -0.00148
Se2 -0.00064 0.00068 -0.00021
Se3 -0.00050 -0.00022 -0.00287
Se4 -0.00543 -0.00524 0.00391
Se5 0.00061 -0.00067 -0.00195
Se6 -0.00123 -0.00112 0.03105
Se7 -0.00036 -0.00044 -0.00246
Se8 -0.00056 0.00004 0.00331
Se9 0.00038 0.00068 -0.00191
Se10 0.00089 -0.00041 -0.00004
Se11 0.00008 -0.00014 -0.00338
Se12 -0.00463 -0.00464 0.00287
Se13 -0.00043 0.00070 -0.00198
Se14 0.00063 0.00044 0.00086
Se15 -0.00056 -0.00009 -0.00149
Se16 -0.00010 -0.00084 0.00322
Ba1 -0.00560 -0.00574 0.00377
Ba2 -0.00020 -0.00015 0.00139
Ba3 -0.00070 -0.00146 0.00147
Ba4 -0.00390 -0.00483 0.00391
Ba5 0.00201 -0.00461 -0.00240
Ba6 0.00531 -0.00509 0.00137
Ba7 -0.00021 0.00003 0.00169
Ba8 0.00068 -0.00047 0.00179
Ba9 0.00425 -0.00504 0.00535
Ba10 0.01640 0.01851 -0.04879
Ba11 0.00403 0.00423 -0.00181
Ba12 0.00010 0.00007 0.00670
Ba13 0.00042 0.00089 0.00098
Ba14 0.00167 0.00250 0.00011
Ba15 -0.00485 0.00174 -0.00217
Ba16 -0.00490 0.00543 0.00126
Ba17 0.00015 0.00002 0.00313
Ba18 0.00033 0.00067 0.00067
Ba19 -0.00379 0.00362 0.00158
Ba20 -0.00194 -0.00178 0.00009

Ba10 moved by 0.00356 0.00351 -0.01414
N1 -0.00189 -0.00039 -0.00044
N2 0.00196 0.00042 0.00050
N3 0.00169 -0.00088 0.00212
N4 -0.00071 0.00052 0.00062
N5 0.00198 0.00025 0.00014
N6 0.00122 -0.00163 0.00099
N7 0.00096 0.00211 0.00163
N8 0.00601 0.00572 0.00794
V1 -0.00270 0.00044 -0.00129
V2 -0.00250 -0.00070 -0.00163
V3 -0.00044 -0.00057 -0.00199
V4 -0.00584 -0.00759 -0.00168
Se1 0.00044 0.00039 0.00213
Se2 0.00017 -0.00046 -0.00068
Se3 -0.00026 -0.00025 0.00072
Se4 0.00511 0.00528 -0.00447
Se5 -0.00051 0.00040 0.00218
Se6 0.00087 0.00089 -0.03060
Se7 -0.00005 0.00008 0.00067
Se8 0.00087 0.00001 -0.00419
Se9 -0.00057 -0.00039 0.00259
Se10 -0.00050 0.00034 -0.00044
Se11 -0.00020 0.00023 0.00131
Se12 0.00489 0.00486 -0.00415
Se13 0.00060 -0.00037 0.00200
Se14 -0.00031 -0.00044 -0.00066
Se15 -0.00039 -0.00010 0.00191
Se16 0.00001 0.00098 -0.00449
Ba1 0.00579 0.00586 -0.00552
Ba2 -0.00019 -0.00017 -0.00188
Ba3 0.00030 -0.00034 -0.00259
Ba4 0.00239 0.00223 -0.00284
Ba5 -0.00215 0.00471 0.00425
Ba6 -0.00544 0.00507 -0.00245
Ba7 -0.00027 0.00008 -0.00202
Ba8 0.00049 0.00035 -0.00218
Ba9 -0.00408 0.00501 -0.00348
Ba10 -0.01614 -0.01909 0.05380
Ba11 -0.00433 -0.00425 -0.00040
Ba12 0.00019 0.00003 -0.00382
Ba13 -0.00028 0.00043 -0.00208
Ba14 -0.00197 -0.00155 0.00074
Ba15 0.00503 -0.00187 0.00451
Ba16 0.00504 -0.00536 -0.00243
Ba17 0.00016 0.00003 -0.00032
Ba18 0.00134 0.00003 -0.00270
Ba19 0.00219 -0.00239 -0.00273
Ba20 0.00224 0.00198 0.00331

Ba11 moved by 0.01500 0.00001 -0.00002
N1 -0.00041 -0.00074 0.00030
N2 -0.00044 0.00009 -0.00047
N3 0.00161 -0.00063 0.00120
N4 0.00001 0.00056 0.00181
N5 0.00101 0.00087 -0.00060
N6 0.00098 -0.00024 0.00042
N7 0.00101 0.00098 0.00056
N8 0.00400 0.00408 -0.00036
V1 -0.00257 0.00055 -0.00067
V2 -0.00188 -0.00081 -0.00124
V3 -0.00003 -0.00031 -0.00122
V4 -0.00156 -0.00396 0.00025
Se1 0.00346 -0.00031 0.00060
Se2 0.01001 -0.00839 -0.00008
Se3 -0.00038 -0.00021 -0.00065
Se4 -0.00195 -0.00014 -0.00021
Se5 -0.00252 -0.00021 0.00005
Se6 0.00962 0.00810 0.00072
Se7 -0.00020 -0.00016 -0.00056
Se8 0.00162 -0.00007 -0.00037
Se9 -0.00177 0.00022 0.00040
Se10 0.00904 -0.00718 -0.00072
Se11 -0.00010 0.00004 -0.00166
Se12 0.00336 0.00028 -0.00015
Se13 0.00172 0.00022 0.00004
Se14 0.00977 0.00791 -0.00120
Se15 -0.00053 -0.00013 -0.00021
Se16 -0.00214 0.00018 -0.00069
Ba1 0.00863 -0.00024 -0.00069
Ba2 0.00137 0.00235 0.00560
Ba3 -0.00017 -0.00090 -0.00059
Ba4 -0.00068 -0.00129 0.00053
Ba5 0.00050 -0.00096 0.00506
Ba6 -0.00847 -0.00023 -0.00036
Ba7 0.00094 -0.00168 0.00484
Ba8 0.00055 -0.00007 -0.00025
Ba9 0.00003 -0.00003 0.00109
Ba10 0.00145 0.00179 0.00668
Ba11 -0.06935 -0.00158 -0.00261
Ba12 0.00127 0.00162 -0.00330
Ba13 0.00008 0.00066 -0.00058
Ba14 -0.00008 0.00049 0.00040
Ba15 0.00077 -0.00136 -0.00320
Ba16 0.02068 0.00026 -0.00052
Ba17 0.00123 -0.00161 -0.00353
Ba18 0.00082 0.00035 -0.00102
Ba19 -0.00083 0.00062 -0.00054
Ba20 0.00068 0.00115 -0.00243

Ba11 moved by -0.01500 -0.00001 0.00002
N1 -0.00042 -0.00088 -0.00117
N2 -0.00038 0.00001 -0.00046
N3 0.00157 -0.00068 0.00125
N4 -0.00006 0.00067 0.00063
N5 0.00117 0.00104 -0.00061
N6 0.00104 -0.00024 0.00183
N7 0.00096 0.00099 0.00062
N8 0.00416 0.00421 -0.00009
V1 -0.00267 0.00030 -0.00032
V2 -0.00208 -0.00059 -0.00097
V3 -0.00023 -0.00012 -0.00160
V4 -0.00169 -0.00418 0.00015
Se1 -0.00366 0.00008 0.00011
Se2 -0.01002 0.00807 -0.00079
Se3 -0.00037 -0.00026 -0.00150
Se4 0.00156 0.00011 -0.00039
Se5 0.00262 -0.00006 0.00022
Se6 -0.00947 -0.00772 0.00171
Se7 -0.00021 -0.00021 -0.00122
Se8 -0.00140 0.00021 -0.00047
Se9 0.00157 0.00007 0.00027
Se10 -0.00907 0.00765 0.00026
Se11 -0.00003 0.00006 -0.00040
Se12 -0.00305 -0.00001 -0.00115
Se13 -0.00155 0.00011 -0.00001
Se14 -0.00990 -0.00845 0.00149
Se15 -0.00042 -0.00006 0.00063
Se16 0.00212 -0.00012 -0.00057
Ba1 -0.00851 0.00028 -0.00100
Ba2 -0.00173 -0.00268 -0.00612
Ba3 -0.00023 -0.00090 -0.00054
Ba4 -0.00078 -0.00125 0.00049
Ba5 -0.00067 0.00108 -0.00318
Ba6 0.00838 0.00017 -0.00073
Ba7 -0.00140 0.00181 -0.00519
Ba8 0.00062 -0.00004 -0.00016
Ba9 0.00008 0.00004 0.00079
Ba10 -0.00123 -0.00245 -0.00392
Ba11 0.06902 0.00161 0.00034
Ba12 -0.00101 -0.00151 0.00618
Ba13 0.00005 0.00065 -0.00050
Ba14 -0.00021 0.00046 0.00051
Ba15 -0.00054 0.00123 0.00557
Ba16 -0.02058 -0.00015 -0.00066
Ba17 -0.00094 0.00166 0.00631
Ba18 0.00085 0.00034 -0.00101
Ba19 -0.00075 0.00057 -0.00061
Ba20 -0.00035 -0.00095 0.00586

Ba11 moved by -0.00001 0.01500 0.00000
N1 -0.00044 -0.00088 -0.00123
N2 -0.00033 0.00004 -0.00053
N3 0.00159 -0.00055 0.00123
N4 0.00000 0.00057 0.00185
N5 0.00107 0.00095 -0.00057
N6 0.00092 -0.00020 0.00165
N7 0.00096 0.00093 0.00057
N8 0.00401 0.00405 -0.00036
V1 -0.00269 0.00028 -0.00029
V2 -0.00187 -0.00081 -0.00126
V3 -0.00016 -0.00019 -0.00153
V4 -0.00159 -0.00397 0.00025
Se1 -0.00030 0.00350 0.00042
Se2 -0.00815 0.00984 -0.00081
Se3 -0.00037 -0.00021 -0.00066
Se4 -0.00032 -0.00181 -0.00023
Se5 0.00009 0.00154 0.00008
Se6 0.00797 0.00958 0.00073
Se7 -0.00023 -0.00021 -0.00123
Se8 0.00026 -0.00216 -0.00046
Se9 -0.00002 -0.00155 0.00035
Se10 -0.00744 0.00933 0.00024
Se11 -0.00007 0.00001 -0.00167
Se12 0.00029 0.00334 -0.00011
Se13 0.00000 -0.00238 -0.00001
Se14 0.00801 0.00979 -0.00119
Se15 -0.00043 -0.00008 0.00065
Se16 -0.00015 0.00152 -0.00054
Ba1 -0.00021 0.00873 -0.00074
Ba2 0.00229 0.00158 0.00571
Ba3 -0.00018 -0.00085 -0.00056
Ba4 -0.00070 -0.00124 0.00047
Ba5 -0.00105 0.00078 -0.00326
Ba6 0.00015 0.02029 -0.00045
Ba7 -0.00205 0.00131 -0.00529
Ba8 0.00058 -0.00007 -0.00020
Ba9 0.00007 -0.00004 0.00099
Ba10 0.00217 0.00111 0.00675
Ba11 -0.00169 -0.06938 -0.00297
Ba12 0.00174 0.00110 -0.00331
Ba13 0.00006 0.00071 -0.00057
Ba14 -0.00016 0.00050 0.00049
Ba15 -0.00097 0.00087 0.00561
Ba16 -0.00014 -0.00857 -0.00049
Ba17 -0.00142 0.00111 0.00635
Ba18 0.00085 0.00027 -0.00102
Ba19 -0.00078 0.00058 -0.00050
Ba20 0.00103 0.00090 -0.00250

Ba11 moved by 0.00001 -0.01500 0.00000
N1 -0.00038 -0.00074 0.00036
N2 -0.00049 0.00006 -0.00041
N3 0.00159 -0.00076 0.00122
N4 -0.00003 0.00066 0.00059
N5 0.00111 0.00095 -0.00063
N6 0.00110 -0.00029 0.00060
N7 0.00101 0.00104 0.00060
N8 0.00414 0.00424 -0.00009
V1 -0.00255 0.00057 -0.00070
V2 -0.00208 -0.00059 -0.00095
V3 -0.00009 -0.00024 -0.00130
V4 -0.00166 -0.00417 0.00015
Se1 0.00010 -0.00373 0.00028
Se2 0.00824 -0.01007 -0.00006
Se3 -0.00039 -0.00025 -0.00148
Se4 -0.00008 0.00178 -0.00037
Se5 0.00001 -0.00181 0.00016
Se6 -0.00774 -0.00929 0.00170
Se7 -0.00018 -0.00015 -0.00055
Se8 -0.00004 0.00230 -0.00041
Se9 -0.00018 0.00184 0.00032
Se10 0.00731 -0.00893 -0.00069
Se11 -0.00005 0.00008 -0.00039
Se12 0.00002 -0.00308 -0.00119
Se13 0.00017 0.00271 0.00007
Se14 -0.00824 -0.01025 0.00148
Se15 -0.00052 -0.00010 -0.00023
Se16 0.00013 -0.00146 -0.00069
Ba1 0.00032 -0.00869 -0.00095
Ba2 -0.00271 -0.00187 -0.00623
Ba3 -0.00021 -0.00095 -0.00057
Ba4 -0.00075 -0.00129 0.00055
Ba5 0.00090 -0.00064 0.00514
Ba6 -0.00023 -0.02035 -0.00063
Ba7 0.00155 -0.00122 0.00494
Ba8 0.00059 -0.00004 -0.00022
Ba9 0.00004 0.00005 0.00088
Ba10 -0.00191 -0.00180 -0.00399
Ba11 0.00138 0.06942 0.00070
Ba12 -0.00144 -0.00103 0.00619
Ba13 0.00007 0.00060 -0.00051
Ba14 -0.00014 0.00045 0.00041
Ba15 0.00117 -0.00103 -0.00323
Ba16 0.00024 0.00868 -0.00070
Ba17 0.00175 -0.00103 -0.00356
Ba18 0.00082 0.00042 -0.00101
Ba19 -0.00079 0.00061 -0.00063
Ba20 -0.00073 -0.00067 0.00593

Ba11 moved by -0.00356 -0.00351 0.01414
N1 0.00060 -0.00064 -0.00347
N2 -0.00044 -0.00026 -0.00149
N3 0.00203 -0.00078 0.00004
N4 0.00109 0.00054 -0.00172
N5 0.00156 0.00144 -0.00188
N6 -0.00073 0.00159 -0.00245
N7 0.00106 0.00091 -0.00051
N8 0.00305 0.00297 -0.00228
V1 -0.00333 -0.00003 0.00148
V2 -0.00316 0.00000 0.00086
V3 0.00084 -0.00118 0.00090
V4 -0.00095 -0.00305 0.00135
Se1 -0.00099 -0.00104 0.01358
Se2 -0.00057 -0.00034 0.00439
Se3 -0.00013 0.00011 -0.00342
Se4 0.00009 0.00034 0.00016
Se5 0.00057 -0.00052 0.00022
Se6 -0.00391 -0.00382 0.00649
Se7 -0.00004 -0.00070 -0.00281
Se8 -0.00019 0.00038 -0.00041
Se9 0.00037 0.00054 0.00068
Se10 -0.00043 -0.00018 0.00448
Se11 -0.00051 -0.00060 -0.00288
Se12 -0.00048 -0.00052 0.01829
Se13 -0.00031 0.00081 0.00013
Se14 -0.00482 -0.00503 0.00538
Se15 -0.00088 0.00011 -0.00178
Se16 0.00036 -0.00030 -0.00061
Ba1 -0.00209 -0.00208 -0.00278
Ba2 0.00418 0.00428 -0.00083
Ba3 -0.00015 -0.00093 0.00085
Ba4 -0.00067 -0.00149 0.00527
Ba5 0.00382 -0.00393 0.00307
Ba6 0.00206 -0.00482 -0.00426
Ba7 0.00456 -0.00454 0.00198
Ba8 0.00039 -0.00014 0.00167
Ba9 0.00040 0.00008 0.00260
Ba10 0.00449 0.00410 0.00074
Ba11 0.01519 0.01488 -0.06384
Ba12 -0.00498 -0.00503 0.00575
Ba13 0.00043 0.00044 0.00428
Ba14 -0.00028 0.00046 0.00185
Ba15 -0.00372 0.00406 0.00373
Ba16 -0.00496 0.00213 -0.00441
Ba17 -0.00433 0.00478 0.00363
Ba18 0.00072 0.00044 0.00068
Ba19 -0.00082 0.00072 0.00095
Ba20 -0.00382 -0.00417 0.00618

Ba11 moved by 0.00356 0.00351 -0.01414
N1 -0.00142 -0.00099 0.00259
N2 -0.00037 0.00036 0.00056
N3 0.00115 -0.00052 0.00240
N4 -0.00113 0.00070 0.00415
N5 0.00062 0.00047 0.00068
N6 0.00274 -0.00207 0.00469
N7 0.00091 0.00105 0.00168
N8 0.00510 0.00532 0.00183
V1 -0.00190 0.00088 -0.00247
V2 -0.00079 -0.00140 -0.00307
V3 -0.00110 0.00075 -0.00373
V4 -0.00230 -0.00509 -0.00094
Se1 0.00077 0.00080 -0.01414
Se2 0.00002 0.00066 -0.00527
Se3 -0.00063 -0.00057 0.00128
Se4 -0.00048 -0.00037 -0.00074
Se5 -0.00049 0.00026 -0.00001
Se6 0.00366 0.00372 -0.00402
Se7 -0.00038 0.00034 0.00103
Se8 0.00041 -0.00023 -0.00042
Se9 -0.00057 -0.00026 -0.00002
Se10 0.00091 0.00004 -0.00496
Se11 0.00038 0.00070 0.00082
Se12 0.00085 0.00084 -0.01811
Se13 0.00047 -0.00049 -0.00012
Se14 0.00504 0.00494 -0.00520
Se15 -0.00007 -0.00029 0.00220
Se16 -0.00037 0.00036 -0.00060
Ba1 0.00220 0.00212 0.00109
Ba2 -0.00459 -0.00461 0.00039
Ba3 -0.00025 -0.00087 -0.00198
Ba4 -0.00078 -0.00105 -0.00418
Ba5 -0.00393 0.00402 -0.00121
Ba6 -0.00214 0.00476 0.00317
Ba7 -0.00510 0.00469 -0.00231
Ba8 0.00078 0.00002 -0.00207
Ba9 -0.00029 -0.00007 -0.00073
Ba10 -0.00423 -0.00475 0.00196
Ba11 -0.01548 -0.01489 0.06138
Ba12 0.00534 0.00521 -0.00290
Ba13 -0.00029 0.00087 -0.00540
Ba14 -0.00001 0.00049 -0.00094
Ba15 0.00390 -0.00415 -0.00137
Ba16 0.00506 -0.00201 0.00322
Ba17 0.00468 -0.00477 -0.00082
Ba18 0.00095 0.00025 -0.00271
Ba19 -0.00075 0.00048 -0.00209
Ba20 0.00407 0.00431 -0.00271

Ba12 moved by 0.01500 0.00001 -0.00002
N1 -0.00047 -0.00082 -0.00036
N2 -0.00064 0.00022 -0.00062
N3 0.00179 -0.00064 0.00099
N4 -0.00023 0.00062 0.00127
N5 0.00097 0.00124 -0.00072
N6 0.00116 -0.00036 0.00130
N7 0.00060 0.00107 0.00074
N8 0.00387 0.00387 -0.00001
V1 -0.00257 0.00028 -0.00058
V2 -0.00149 -0.00067 -0.00145
V3 -0.00047 -0.00017 -0.00165
V4 -0.00165 -0.00402 0.00020
Se1 0.00955 0.00754 0.00036
Se2 0.00147 0.00013 -0.00038
Se3 0.00264 -0.00023 -0.00136
Se4 -0.00018 0.00000 -0.00068
Se5 0.00984 -0.00845 0.00079
Se6 0.00345 -0.00010 0.00122
Se7 0.00087 -0.00011 -0.00094
Se8 0.00012 0.00007 0.00002
Se9 0.00994 0.00866 0.00018
Se10 -0.00221 -0.00005 -0.00027
Se11 -0.00192 -0.00003 -0.00101
Se12 0.00014 0.00014 -0.00016
Se13 0.01049 -0.00827 -0.00014
Se14 -0.00132 0.00002 0.00015
Se15 -0.00245 -0.00013 0.00039
Se16 -0.00001 0.00002 -0.00094
Ba1 0.00114 0.00169 0.00393
Ba2 0.00806 -0.00018 -0.00019
Ba3 0.00064 0.00051 -0.00475
Ba4 -0.00080 -0.00133 0.00044
Ba5 -0.00016 0.00006 0.00086
Ba6 0.00100 -0.00146 -0.00515
Ba7 0.02033 0.00003 -0.00011
Ba8 0.00146 -0.00183 0.00494
Ba9 0.00013 0.00007 0.00100
Ba10 0.00009 -0.00034 0.00130
Ba11 0.00100 0.00158 -0.00591
Ba12 -0.07000 0.00128 0.00123
Ba13 0.00128 0.00180 0.00392
Ba14 -0.00015 0.00050 0.00056
Ba15 0.00017 -0.00008 0.00116
Ba16 0.00097 -0.00134 0.00389
Ba17 -0.00832 0.00007 0.00144
Ba18 0.00268 -0.00157 -0.00598
Ba19 -0.00087 0.00057 -0.00072
Ba20 0.00023 0.00011 0.00166

Ba12 moved by -0.01500 -0.00001 0.00002
N1 -0.00035 -0.00080 -0.00052
N2 -0.00018 -0.00012 -0.00031
N3 0.00139 -0.00067 0.00144
N4 0.00019 0.00061 0.00116
N5 0.00118 0.00066 -0.00048
N6 0.00085 -0.00012 0.00095
N7 0.00138 0.00090 0.00044
N8 0.00428 0.00442 -0.00043
V1 -0.00267 0.00056 -0.00041
V2 -0.00245 -0.00072 -0.00074
V3 0.00022 -0.00026 -0.00119
V4 -0.00159 -0.00411 0.00021
Se1 -0.01023 -0.00833 0.00029
Se2 -0.00195 0.00011 -0.00051
Se3 -0.00340 -0.00023 -0.00073
Se4 -0.00020 -0.00002 0.00007
Se5 -0.00929 0.00764 -0.00053
Se6 -0.00375 -0.00005 0.00114
Se7 -0.00129 -0.00026 -0.00084
Se8 0.00010 0.00008 -0.00086
Se9 -0.00970 -0.00782 0.00050
Se10 0.00262 -0.00001 -0.00024
Se11 0.00179 0.00013 -0.00106
Se12 0.00017 0.00014 -0.00104
Se13 -0.01079 0.00917 0.00018
Se14 0.00164 -0.00001 0.00009
Se15 0.00150 -0.00005 0.00008
Se16 -0.00001 0.00004 -0.00029
Ba1 -0.00105 -0.00165 -0.00560
Ba2 -0.00846 -0.00015 -0.00029
Ba3 -0.00105 -0.00229 0.00360
Ba4 -0.00066 -0.00121 0.00059
Ba5 0.00000 0.00007 0.00100
Ba6 -0.00106 0.00142 0.00408
Ba7 -0.02082 0.00009 -0.00021
Ba8 -0.00027 0.00173 -0.00536
Ba9 -0.00001 -0.00006 0.00087
Ba10 0.00015 -0.00033 0.00142
Ba11 -0.00128 -0.00162 0.00369
Ba12 0.07035 -0.00121 0.00162
Ba13 -0.00113 -0.00051 -0.00505
Ba14 -0.00014 0.00045 0.00034
Ba15 0.00004 -0.00006 0.00120
Ba16 -0.00088 0.00144 -0.00506
Ba17 0.00864 -0.00001 0.00137
Ba18 -0.00103 0.00224 0.00392
Ba19 -0.00071 0.00062 -0.00042
Ba20 0.00007 0.00010 0.00175

Ba12 moved by -0.00001 0.01500 0.00000
N1 -0.00039 -0.00068 -0.00052
N2 -0.00041 -0.00021 -0.00030
N3 0.00127 -0.00049 0.00134
N4 0.00010 0.00045 0.00108
N5 0.00117 0.00123 -0.00084
N6 0.00090 -0.00021 0.00098
N7 0.00118 0.00071 0.00035
N8 0.00380 0.00395 0.00000
V1 -0.00248 0.00028 -0.00035
V2 -0.00222 -0.00013 -0.00077
V3 0.00003 -0.00022 -0.00149
V4 -0.00161 -0.00407 0.00019
Se1 0.00743 0.00909 0.00045
Se2 -0.00025 -0.00234 -0.00045
Se3 -0.00032 0.00262 -0.00060
Se4 -0.00018 -0.00004 -0.00077
Se5 -0.00752 0.00914 -0.00046
Se6 -0.00018 0.00360 0.00108
Se7 -0.00033 -0.00198 -0.00092
Se8 0.00010 0.00005 -0.00086
Se9 0.00825 0.01057 0.00011
Se10 0.00021 0.00168 -0.00028
Se11 -0.00009 -0.00173 -0.00086
Se12 0.00017 0.00014 -0.00022
Se13 -0.00885 0.01109 0.00011
Se14 0.00018 -0.00153 0.00011
Se15 -0.00039 0.00130 0.00031
Se16 -0.00003 0.00004 -0.00028
Ba1 0.00175 0.00125 0.00412
Ba2 -0.00021 0.00827 -0.00016
Ba3 0.00124 0.00017 -0.00504
Ba4 -0.00074 -0.00141 0.00049
Ba5 -0.00008 0.00013 0.00099
Ba6 -0.00149 0.00102 0.00414
Ba7 -0.00019 -0.00853 -0.00017
Ba8 -0.00094 0.00084 -0.00530
Ba9 0.00000 -0.00013 0.00083
Ba10 0.00012 -0.00038 0.00138
Ba11 0.00140 0.00106 -0.00589
Ba12 0.00145 -0.07087 0.00109
Ba13 0.00156 0.00147 0.00379
Ba14 -0.00016 0.00059 0.00059
Ba15 0.00011 -0.00015 0.00121
Ba16 -0.00131 0.00101 -0.00514
Ba17 0.00010 0.02061 0.00150
Ba18 -0.00143 0.00180 0.00397
Ba19 -0.00070 0.00069 -0.00043
Ba20 0.00016 0.00018 0.00176

Ba12 moved by 0.00001 -0.01500 0.00000
N1 -0.00042 -0.00094 -0.00035
N2 -0.00041 0.00030 -0.00064
N3 0.00192 -0.00081 0.00110
N4 -0.00014 0.00078 0.00136
N5 0.00100 0.00067 -0.00037
N6 0.00111 -0.00027 0.00127
N7 0.00079 0.00125 0.00083
N8 0.00435 0.00434 -0.00044
V1 -0.00276 0.00057 -0.00065
V2 -0.00173 -0.00127 -0.00142
V3 -0.00028 -0.00021 -0.00134
V4 -0.00164 -0.00407 0.00021
Se1 -0.00818 -0.00977 0.00020
Se2 -0.00022 0.00259 -0.00047
Se3 -0.00043 -0.00308 -0.00149
Se4 -0.00021 0.00002 0.00016
Se5 0.00816 -0.00986 0.00072
Se6 -0.00013 -0.00375 0.00129
Se7 -0.00008 0.00161 -0.00082
Se8 0.00012 0.00010 0.00002
Se9 -0.00790 -0.00979 0.00056
Se10 0.00020 -0.00174 -0.00020
Se11 -0.00004 0.00183 -0.00121
Se12 0.00015 0.00013 -0.00097
Se13 0.00844 -0.01026 -0.00007
Se14 0.00015 0.00154 0.00013
Se15 -0.00056 -0.00148 0.00012
Se16 0.00000 0.00002 -0.00095
Ba1 -0.00163 -0.00123 -0.00578
Ba2 -0.00019 -0.00858 -0.00033
Ba3 -0.00163 -0.00199 0.00389
Ba4 -0.00071 -0.00113 0.00055
Ba5 -0.00007 0.00000 0.00088
Ba6 0.00140 -0.00110 -0.00521
Ba7 -0.00030 0.00863 -0.00016
Ba8 0.00210 -0.00098 0.00487
Ba9 0.00012 0.00014 0.00104
Ba10 0.00012 -0.00029 0.00135
Ba11 -0.00171 -0.00106 0.00366
Ba12 -0.00115 0.07087 0.00177
Ba13 -0.00144 -0.00014 -0.00492
Ba14 -0.00013 0.00037 0.00032
Ba15 0.00010 0.00001 0.00114
Ba16 0.00142 -0.00088 0.00397
Ba17 0.00021 -0.02055 0.00131
Ba18 0.00311 -0.00108 -0.00602
Ba19 -0.00088 0.00051 -0.00071
Ba20 0.00015 0.00003 0.00165

Ba12 moved by -0.00356 -0.00351 0.01414
N1 0.00078 0.00051 -0.00440
N2 -0.00107 0.00030 -0.00080
N3 0.00104 -0.00039 -0.00074
N4 0.00072 -0.00013 -0.00251
N5 -0.00093 0.00007 -0.00222
N6 0.00063 0.00036 -0.00149
N7 0.00101 0.00076 0.00022
N8 0.00400 0.00385 -0.00135
V1 -0.00367 -0.00119 0.00152
V2 -0.00131 0.00098 0.00369
V3 0.00113 -0.00043 -0.00023
V4 -0.00084 -0.00349 -0.00008
Se1 -0.00441 -0.00434 0.00497
Se2 -0.00062 0.00079 -0.00032
Se3 -0.00090 -0.00114 0.01335
Se4 -0.00100 -0.00074 -0.00229
Se5 0.00001 -0.00079 0.00478
Se6 -0.00101 -0.00088 0.01446
Se7 -0.00052 -0.00029 -0.00057
Se8 0.00084 -0.00060 -0.00263
Se9 -0.00436 -0.00434 0.00500
Se10 0.00073 -0.00043 -0.00014
Se11 0.00067 0.00038 0.00039
Se12 0.00087 0.00082 -0.00304
Se13 -0.00074 0.00005 0.00468
Se14 0.00051 0.00037 0.00023
Se15 0.00043 -0.00048 0.00068
Se16 -0.00060 0.00067 -0.00273
Ba1 0.00391 0.00394 -0.00107
Ba2 -0.00214 -0.00217 -0.00228
Ba3 -0.00420 -0.00519 0.00303
Ba4 -0.00122 -0.00182 0.00275
Ba5 -0.00016 0.00015 0.00313
Ba6 -0.00424 0.00441 0.00151
Ba7 -0.00511 0.00211 -0.00398
Ba8 0.00501 -0.00405 0.00177
Ba9 0.00041 -0.00047 0.00266
Ba10 0.00005 -0.00029 0.00666
Ba11 -0.00529 -0.00516 0.00325
Ba12 0.01627 0.01603 -0.05557
Ba13 0.00331 0.00399 -0.00135
Ba14 0.00023 0.00099 0.00219
Ba15 0.00016 0.00012 0.00370
Ba16 0.00443 -0.00414 0.00149
Ba17 0.00218 -0.00479 -0.00222
Ba18 -0.00359 0.00489 0.00030
Ba19 -0.00146 0.00115 0.00137
Ba20 0.00026 -0.00001 0.00412

Ba12 moved by 0.00356 0.00351 -0.01414
N1 -0.00159 -0.00213 0.00352
N2 0.00026 -0.00021 -0.00013
N3 0.00215 -0.00094 0.00320
N4 -0.00077 0.00137 0.00495
N5 0.00311 0.00184 0.00104
N6 0.00139 -0.00084 0.00373
N7 0.00096 0.00121 0.00095
N8 0.00414 0.00443 0.00091
V1 -0.00158 0.00206 -0.00251
V2 -0.00260 -0.00239 -0.00593
V3 -0.00139 -0.00001 -0.00259
V4 -0.00241 -0.00464 0.00049
Se1 0.00415 0.00405 -0.00438
Se2 0.00015 -0.00053 -0.00055
Se3 0.00011 0.00062 -0.01680
Se4 0.00060 0.00071 0.00168
Se5 0.00001 0.00060 -0.00456
Se6 0.00073 0.00075 -0.01086
Se7 0.00011 -0.00008 -0.00121
Se8 -0.00062 0.00074 0.00178
Se9 0.00421 0.00469 -0.00429
Se10 -0.00031 0.00036 -0.00032
Se11 -0.00080 -0.00029 -0.00248
Se12 -0.00054 -0.00055 0.00184
Se13 0.00099 0.00021 -0.00468
Se14 -0.00018 -0.00035 0.00002
Se15 -0.00140 0.00030 -0.00026
Se16 0.00058 -0.00061 0.00151
Ba1 -0.00378 -0.00389 -0.00065
Ba2 0.00174 0.00185 0.00178
Ba3 0.00387 0.00346 -0.00422
Ba4 -0.00024 -0.00072 -0.00171
Ba5 0.00001 -0.00003 -0.00126
Ba6 0.00412 -0.00442 -0.00260
Ba7 0.00462 -0.00200 0.00365
Ba8 -0.00389 0.00397 -0.00217
Ba9 -0.00030 0.00049 -0.00079
Ba10 0.00020 -0.00038 -0.00386
Ba11 0.00491 0.00506 -0.00544
Ba12 -0.01597 -0.01589 0.05858
Ba13 -0.00319 -0.00270 0.00028
Ba14 -0.00052 -0.00004 -0.00129
Ba15 0.00005 -0.00025 -0.00134
Ba16 -0.00428 0.00422 -0.00267
Ba17 -0.00186 0.00485 0.00503
Ba18 0.00529 -0.00425 -0.00232
Ba19 -0.00012 0.00004 -0.00251
Ba20 0.00005 0.00022 -0.00071

Ba13 moved by 0.01500 0.00001 -0.00002
N1 -0.00064 -0.00149 0.00156
N2 0.00570 -0.00181 -0.00252
N3 0.00319 0.00020 0.00374
N4 0.00009 -0.00109 0.00237
N5 0.01335 0.00340 -0.00017
N6 -0.00122 0.00263 -0.00334
N7 -0.00272 -0.00131 -0.00700
N8 0.00282 0.00388 -0.00110
V1 -0.00490 0.00007 -0.00371
V2 -0.00701 0.00238 -0.00781
V3 0.00603 -0.01184 0.01335
V4 0.00047 0.00669 0.00859
Se1 0.00434 0.00004 -0.00041
Se2 -0.00030 0.00012 -0.00099
Se3 0.00692 0.00453 0.00031
Se4 0.00002 -0.00012 -0.00037
Se5 -0.00170 -0.00009 0.00031
Se6 -0.00020 -0.00008 0.00079
Se7 0.01262 -0.00915 0.00001
Se8 -0.00012 -0.00004 -0.00049
Se9 -0.00151 0.00014 0.00041
Se10 0.00027 -0.00010 -0.00007
Se11 0.00814 0.00789 -0.00373
Se12 -0.00003 0.00027 -0.00090
Se13 0.00128 0.00020 -0.00010
Se14 0.00021 0.00006 0.00030
Se15 0.00535 -0.00500 -0.00058
Se16 0.00023 0.00013 -0.00080
Ba1 0.00008 0.00003 -0.00076
Ba2 0.00000 0.00047 -0.00385
Ba3 0.00622 -0.00138 -0.00083
Ba4 0.00149 -0.00150 0.00021
Ba5 -0.00020 0.00011 0.00214
Ba6 -0.00006 -0.00002 -0.00040
Ba7 0.00019 -0.00107 -0.00410
Ba8 -0.00557 -0.00025 -0.00012
Ba9 -0.00177 0.00024 0.00153
Ba10 0.00011 -0.00034 0.00173
Ba11 -0.00014 -0.00002 -0.00075
Ba12 0.00134 0.00155 0.00559
Ba13 -0.07075 0.00127 -0.00232
Ba14 -0.00411 0.00033 -0.00069
Ba15 0.00008 -0.00014 0.00073
Ba16 0.00003 0.00005 -0.00051
Ba17 0.00157 -0.00167 0.00580
Ba18 0.01857 0.00058 -0.00105
Ba19 0.00225 0.00106 -0.00158
Ba20 0.00017 0.00012 0.00145

Ba13 moved by -0.01500 -0.00001 0.00002
N1 -0.00017 -0.00014 -0.00241
N2 -0.00652 0.00186 0.00155
N3 0.00000 -0.00150 -0.00128
N4 -0.00010 0.00230 0.00006
N5 -0.01119 -0.00144 -0.00111
N6 0.00324 -0.00314 0.00562
N7 0.00448 0.00325 0.00813
N8 0.00531 0.00439 0.00065
V1 -0.00038 0.00079 0.00269
V2 0.00294 -0.00378 0.00560
V3 -0.00629 0.01154 -0.01637
V4 -0.00368 -0.01490 -0.00826
Se1 -0.00454 -0.00028 0.00103
Se2 -0.00017 0.00012 0.00011
Se3 -0.00724 -0.00460 -0.00244
Se4 -0.00041 0.00009 -0.00025
Se5 0.00179 -0.00018 -0.00011
Se6 -0.00010 -0.00008 0.00164
Se7 -0.01249 0.00825 -0.00182
Se8 0.00034 0.00018 -0.00035
Se9 0.00130 0.00014 0.00027
Se10 0.00013 0.00004 -0.00040
Se11 -0.00861 -0.00828 0.00176
Se12 0.00036 0.00000 -0.00029
Se13 -0.00111 0.00013 0.00011
Se14 0.00012 -0.00005 -0.00007
Se15 -0.00662 0.00519 0.00100
Se16 -0.00025 -0.00006 -0.00042
Ba1 0.00003 0.00001 -0.00093
Ba2 -0.00038 -0.00080 0.00337
Ba3 -0.00660 -0.00043 -0.00031
Ba4 -0.00294 -0.00104 0.00083
Ba5 0.00005 0.00001 -0.00028
Ba6 -0.00002 -0.00004 -0.00069
Ba7 -0.00065 0.00119 0.00379
Ba8 0.00672 0.00013 -0.00028
Ba9 0.00189 -0.00023 0.00034
Ba10 0.00014 -0.00033 0.00101
Ba11 -0.00016 0.00000 -0.00151
Ba12 -0.00107 -0.00144 -0.00265
Ba13 0.07093 0.00033 0.00149
Ba14 0.00381 0.00063 0.00167
Ba15 0.00013 0.00000 0.00162
Ba16 0.00007 0.00007 -0.00067
Ba17 -0.00128 0.00172 -0.00295
Ba18 -0.01695 0.00011 -0.00098
Ba19 -0.00382 0.00013 0.00042
Ba20 0.00013 0.00009 0.00196

Ba13 moved by -0.00001 0.01500 0.00000
N1 -0.00116 -0.00100 -0.00013
N2 -0.00183 -0.00522 -0.00812
N3 0.00127 -0.00267 0.00166
N4 -0.00247 0.00267 0.00528
N5 0.00355 0.00380 0.00343
N6 0.00003 0.00011 0.00034
N7 0.00062 0.00614 -0.00058
N8 0.00260 0.00076 -0.00185
V1 -0.00368 0.00380 0.00187
V2 0.00629 0.00479 -0.01263
V3 -0.00944 -0.00201 -0.00882
V4 0.00898 0.00303 0.00765
Se1 0.00019 0.00484 0.00212
Se2 -0.00027 0.00011 -0.00008
Se3 0.00432 0.00594 -0.00098
Se4 -0.00012 0.00011 -0.00028
Se5 -0.00001 0.00097 0.00006
Se6 -0.00008 -0.00005 0.00111
Se7 -0.00958 0.00905 -0.00218
Se8 -0.00003 0.00023 -0.00029
Se9 -0.00018 -0.00123 0.00052
Se10 0.00013 0.00000 -0.00036
Se11 0.00726 0.00928 -0.00437
Se12 0.00007 0.00002 -0.00046
Se13 0.00012 -0.00169 -0.00001
Se14 0.00017 0.00001 0.00069
Se15 -0.00604 0.00655 0.00185
Se16 0.00007 -0.00017 -0.00045
Ba1 0.00005 0.00003 -0.00100
Ba2 0.00067 0.00041 -0.00417
Ba3 -0.00019 0.00560 -0.00116
Ba4 -0.00015 0.00068 0.00046
Ba5 -0.00010 0.00007 0.00056
Ba6 -0.00003 -0.00006 -0.00071
Ba7 -0.00141 0.00095 0.00396
Ba8 0.00077 0.01601 -0.00010
Ba9 -0.00071 0.00336 0.00034
Ba10 0.00015 -0.00035 0.00161
Ba11 -0.00014 0.00005 -0.00135
Ba12 0.00131 0.00084 0.00550
Ba13 0.00065 -0.06429 0.01037
Ba14 -0.00042 -0.00461 0.00259
Ba15 0.00010 -0.00011 0.00131
Ba16 0.00004 0.00004 -0.00074
Ba17 -0.00138 0.00092 -0.00252
Ba18 0.00073 -0.00658 -0.00054
Ba19 -0.00074 -0.00139 -0.00002
Ba20 0.00020 0.00020 0.00049

Ba13 moved by 0.00001 -0.01500 0.00000
N1 0.00034 -0.00064 -0.00072
N2 0.00105 0.00523 0.00723
N3 0.00191 0.00136 0.00080
N4 0.00242 -0.00142 -0.00282
N5 -0.00134 -0.00161 -0.00487
N6 0.00196 -0.00057 0.00187
N7 0.00127 -0.00426 0.00168
N8 0.00558 0.00756 0.00141
V1 -0.00155 -0.00294 -0.00288
V2 -0.01015 -0.00614 0.01022
V3 0.00918 0.00147 0.00602
V4 -0.01239 -0.01117 -0.00735
Se1 -0.00040 -0.00510 -0.00143
Se2 -0.00020 0.00013 -0.00080
Se3 -0.00471 -0.00610 -0.00119
Se4 -0.00027 -0.00014 -0.00033
Se5 0.00011 -0.00124 0.00017
Se6 -0.00022 -0.00011 0.00132
Se7 0.00965 -0.00977 0.00035
Se8 0.00025 -0.00009 -0.00054
Se9 -0.00002 0.00152 0.00015
Se10 0.00028 -0.00006 -0.00011
Se11 -0.00787 -0.00961 0.00242
Se12 0.00025 0.00026 -0.00072
Se13 0.00004 0.00202 0.00000
Se14 0.00016 0.00000 -0.00046
Se15 0.00470 -0.00639 -0.00142
Se16 -0.00010 0.00023 -0.00076
Ba1 0.00006 0.00000 -0.00069
Ba2 -0.00107 -0.00071 0.00370
Ba3 -0.00022 -0.00741 0.00004
Ba4 -0.00129 -0.00323 0.00058
Ba5 -0.00006 0.00005 0.00129
Ba6 -0.00005 0.00000 -0.00037
Ba7 0.00092 -0.00086 -0.00425
Ba8 0.00041 -0.01612 -0.00031
Ba9 0.00082 -0.00335 0.00151
Ba10 0.00009 -0.00032 0.00112
Ba11 -0.00016 -0.00007 -0.00092
Ba12 -0.00101 -0.00077 -0.00257
Ba13 -0.00043 0.06565 -0.01112
Ba14 0.00013 0.00557 -0.00162
Ba15 0.00011 -0.00003 0.00103
Ba16 0.00006 0.00007 -0.00045
Ba17 0.00170 -0.00083 0.00535
Ba18 0.00097 0.00728 -0.00148
Ba19 -0.00082 0.00258 -0.00113
Ba20 0.00011 0.00001 0.00291

Ba13 moved by -0.00356 -0.00351 0.01414
N1 0.00107 -0.00174 -0.00283
N2 -0.00293 -0.00433 0.00134
N3 0.00223 0.00111 0.00139
N4 0.00357 0.00069 -0.00396
N5 -0.00208 0.00294 0.00127
N6 -0.00022 0.00092 -0.00127
N7 -0.00541 -0.00127 0.00253
N8 0.00228 0.00243 0.00102
V1 -0.00505 0.00074 -0.00032
V2 -0.01261 -0.01158 0.00896
V3 0.01441 -0.00717 0.00650
V4 0.00506 0.00166 -0.00281
Se1 -0.00111 -0.00103 0.01243
Se2 -0.00077 0.00068 -0.00245
Se3 -0.00214 -0.00229 0.00476
Se4 -0.00075 -0.00021 -0.00370
Se5 0.00059 -0.00045 0.00023
Se6 -0.00066 -0.00061 -0.00070
Se7 -0.00214 0.00119 0.00389
Se8 0.00031 -0.00012 -0.00217
Se9 0.00019 0.00054 0.00068
Se10 0.00072 -0.00055 -0.00220
Se11 -0.00515 -0.00622 0.00631
Se12 0.00030 0.00030 -0.00265
Se13 -0.00019 0.00057 0.00013
Se14 0.00062 0.00045 -0.00206
Se15 -0.00034 0.00023 0.00529
Se16 -0.00007 0.00020 -0.00241
Ba1 0.00007 0.00001 0.00074
Ba2 -0.00408 -0.00420 0.00349
Ba3 -0.00192 -0.00238 -0.00239
Ba4 -0.00134 -0.00233 0.00036
Ba5 0.00009 -0.00004 0.00313
Ba6 -0.00005 -0.00003 0.00123
Ba7 -0.00425 0.00447 0.00162
Ba8 0.00249 -0.00412 -0.00456
Ba9 0.00118 -0.00221 0.00181
Ba10 0.00036 -0.00010 0.00288
Ba11 -0.00018 -0.00005 0.00368
Ba12 0.00382 0.00362 0.00078
Ba13 0.01502 0.02561 -0.06383
Ba14 0.00037 0.00467 0.01634
Ba15 -0.00010 0.00035 0.00341
Ba16 0.00008 0.00006 0.00121
Ba17 0.00465 -0.00413 0.00318
Ba18 -0.00397 0.00213 -0.00518
Ba19 -0.00175 0.00185 -0.00014
Ba20 -0.00006 -0.00029 0.00488

Ba13 moved by 0.00356 0.00351 -0.01414
N1 -0.00191 0.00014 0.00196
N2 0.00212 0.00436 -0.00239
N3 0.00095 -0.00242 0.00107
N4 -0.00364 0.00050 0.00644
N5 0.00430 -0.00053 -0.00307
N6 0.00221 -0.00140 0.00349
N7 0.00732 0.00324 -0.00150
N8 0.00585 0.00583 -0.00148
V1 -0.00021 0.00010 -0.00065
V2 0.00876 0.01048 -0.01140
V3 -0.01485 0.00675 -0.00934
V4 -0.00824 -0.00972 0.00326
Se1 0.00094 0.00082 -0.01074
Se2 0.00029 -0.00044 0.00156
Se3 0.00143 0.00189 -0.00690
Se4 0.00037 0.00018 0.00312
Se5 -0.00048 0.00019 0.00000
Se6 0.00035 0.00045 0.00313
Se7 0.00167 -0.00151 -0.00567
Se8 -0.00009 0.00026 0.00132
Se9 -0.00039 -0.00025 0.00001
Se10 -0.00031 0.00048 0.00172
Se11 0.00485 0.00611 -0.00836
Se12 0.00002 -0.00002 0.00145
Se13 0.00036 -0.00023 -0.00011
Se14 -0.00030 -0.00043 0.00229
Se15 -0.00053 -0.00048 -0.00487
Se16 0.00005 -0.00014 0.00118
Ba1 0.00004 0.00002 -0.00243
Ba2 0.00361 0.00380 -0.00392
Ba3 0.00151 0.00058 0.00125
Ba4 -0.00010 -0.00020 0.00070
Ba5 -0.00025 0.00017 -0.00126
Ba6 -0.00003 -0.00003 -0.00231
Ba7 0.00373 -0.00430 -0.00193
Ba8 -0.00131 0.00400 0.00415
Ba9 -0.00109 0.00226 0.00005
Ba10 -0.00012 -0.00057 -0.00012
Ba11 -0.00011 0.00003 -0.00589
Ba12 -0.00351 -0.00350 0.00209
Ba13 -0.01465 -0.02482 0.06279
Ba14 -0.00068 -0.00382 -0.01567
Ba15 0.00031 -0.00049 -0.00105
Ba16 0.00003 0.00005 -0.00239
Ba17 -0.00428 0.00415 -0.00038
Ba18 0.00563 -0.00143 0.00313
Ba19 0.00019 -0.00066 -0.00099
Ba20 0.00037 0.00051 -0.00147

Ba14 moved by 0.01500 0.00001 -0.00002
N1 0.01340 -0.00189 -0.00463
N2 0.01160 -0.00033 -0.00264
N3 0.00173 0.00078 0.00111
N4 0.00532 -0.00601 -0.00270
N5 0.01536 0.00372 -0.00162
N6 -0.00422 0.00521 0.00011
N7 -0.00381 0.00148 0.00526
N8 0.00188 0.00263 0.00048
V1 -0.00369 -0.02114 0.01411
V2 -0.00936 0.01736 0.01402
V3 0.01451 -0.01894 -0.01224
V4 0.00363 0.00942 -0.00930
Se1 0.00008 -0.00016 0.00041
Se2 -0.00034 0.00011 -0.00076
Se3 -0.00087 -0.00021 -0.00231
Se4 0.00186 -0.00004 0.00679
Se5 -0.00014 -0.00012 0.00020
Se6 -0.00022 -0.00003 0.00086
Se7 -0.00065 0.00036 -0.00329
Se8 -0.00278 0.00002 0.00038
Se9 -0.00034 0.00015 0.00036
Se10 0.00031 -0.00009 0.00015
Se11 -0.00006 -0.00058 -0.00043
Se12 -0.00099 0.00035 -0.00059
Se13 0.00029 0.00019 0.00003
Se14 0.00033 0.00009 0.00051
Se15 -0.00019 0.00031 0.00112
Se16 0.00104 0.00012 -0.00083
Ba1 0.00000 0.00003 -0.00030
Ba2 -0.00022 -0.00016 -0.00074
Ba3 0.00161 -0.00101 -0.00092
Ba4 0.00324 -0.00160 0.00068
Ba5 0.00270 -0.00255 0.00516
Ba6 0.00000 -0.00003 -0.00079
Ba7 -0.00026 0.00005 -0.00057
Ba8 -0.00126 0.00037 0.00025
Ba9 -0.00243 0.00051 0.00059
Ba10 0.00191 0.00125 0.00413
Ba11 -0.00008 -0.00002 -0.00125
Ba12 0.00014 0.00004 0.00184
Ba13 -0.00389 0.00037 -0.00111
Ba14 -0.07078 0.00853 -0.00278
Ba15 0.00119 -0.00442 -0.00526
Ba16 -0.00004 0.00005 -0.00057
Ba17 0.00016 0.00006 0.00200
Ba18 0.00300 0.00051 -0.00188
Ba19 0.02048 0.00072 0.00123
Ba20 0.00102 0.00449 -0.00442

Ba14 moved by -0.01500 -0.00001 0.00002
N1 -0.01341 -0.00047 0.00369
N2 -0.01246 0.00038 0.00182
N3 0.00146 -0.00204 0.00135
N4 -0.00479 0.00768 0.00513
N5 -0.01327 -0.00182 0.00047
N6 0.00626 -0.00577 0.00211
N7 0.00543 0.00055 -0.00394
N8 0.00625 0.00566 -0.00097
V1 -0.00170 0.02184 -0.01503
V2 0.00530 -0.01874 -0.01620
V3 -0.01493 0.01881 0.00970
V4 -0.00681 -0.01770 0.00984
Se1 -0.00029 -0.00008 0.00024
Se2 -0.00014 0.00013 -0.00013
Se3 0.00011 -0.00026 0.00016
Se4 -0.00217 0.00001 -0.00734
Se5 0.00024 -0.00014 0.00003
Se6 -0.00009 -0.00013 0.00157
Se7 0.00023 -0.00071 0.00149
Se8 0.00299 0.00012 -0.00116
Se9 0.00014 0.00014 0.00030
Se10 0.00011 0.00002 -0.00063
Se11 -0.00007 0.00068 -0.00163
Se12 0.00132 -0.00008 -0.00060
Se13 -0.00012 0.00014 -0.00001
Se14 0.00001 -0.00008 -0.00029
Se15 -0.00076 -0.00050 -0.00070
Se16 -0.00107 -0.00006 -0.00039
Ba1 0.00012 0.00001 -0.00136
Ba2 -0.00018 -0.00016 0.00025
Ba3 -0.00201 -0.00079 -0.00021
Ba4 -0.00472 -0.00093 0.00035
Ba5 -0.00283 0.00271 -0.00335
Ba6 -0.00008 -0.00003 -0.00032
Ba7 -0.00023 0.00006 0.00025
Ba8 0.00243 -0.00049 -0.00066
Ba9 0.00256 -0.00048 0.00128
Ba10 -0.00162 -0.00193 -0.00141
Ba11 -0.00022 0.00000 -0.00100
Ba12 0.00014 0.00006 0.00106
Ba13 0.00403 0.00093 -0.00006
Ba14 0.06964 -0.00732 0.00297
Ba15 -0.00105 0.00428 0.00759
Ba16 0.00014 0.00006 -0.00061
Ba17 0.00016 0.00000 0.00082
Ba18 -0.00134 0.00018 -0.00012
Ba19 -0.02176 0.00047 -0.00232
Ba20 -0.00078 -0.00427 0.00781

Ba14 moved by -0.00001 0.01500 0.00000
N1 -0.00213 0.00294 0.00531
N2 -0.00252 0.01204 -0.00283
N3 0.00189 -0.00992 0.00099
N4 -0.01011 0.00092 0.00116
N5 0.00452 0.01369 0.00305
N6 0.00261 -0.00325 -0.00226
N7 0.00073 0.00725 0.00101
N8 0.00041 -0.00052 -0.00077
V1 -0.01747 0.03593 -0.02212
V2 0.01540 0.03324 0.02045
V3 -0.01512 0.00531 0.01081
V4 0.01597 0.00415 -0.01045
Se1 -0.00009 0.00011 0.00003
Se2 -0.00034 0.00018 -0.00032
Se3 -0.00099 -0.00085 -0.00307
Se4 0.00003 0.00295 0.00013
Se5 0.00002 0.00007 0.00003
Se6 -0.00007 -0.00007 0.00097
Se7 0.00047 0.00080 0.00086
Se8 -0.00006 0.00118 -0.00028
Se9 -0.00014 -0.00013 0.00050
Se10 0.00020 -0.00005 -0.00061
Se11 0.00010 0.00012 0.00010
Se12 0.00017 -0.00101 -0.00063
Se13 0.00014 -0.00009 0.00014
Se14 0.00028 0.00009 0.00073
Se15 -0.00022 -0.00085 -0.00060
Se16 0.00012 -0.00307 -0.00065
Ba1 0.00003 0.00006 -0.00080
Ba2 -0.00025 -0.00026 -0.00088
Ba3 -0.00003 0.00080 -0.00154
Ba4 -0.00061 0.00258 0.00116
Ba5 -0.00254 0.00119 -0.00255
Ba6 -0.00001 -0.00007 -0.00065
Ba7 -0.00027 0.00013 0.00021
Ba8 0.00056 0.00281 -0.00118
Ba9 0.00019 0.01100 0.00135
Ba10 0.00162 0.00038 0.00405
Ba11 -0.00013 0.00001 -0.00113
Ba12 0.00017 0.00016 0.00205
Ba13 -0.00008 -0.00445 0.00264
Ba14 0.00741 -0.11693 -0.00573
Ba15 -0.00443 0.00371 0.00898
Ba16 0.00001 0.00004 -0.00062
Ba17 0.00022 -0.00004 0.00093
Ba18 0.00080 -0.00106 -0.00022
Ba19 -0.00100 -0.00517 -0.00078
Ba20 0.00474 0.00390 -0.00711

Ba14 moved by 0.00001 -0.01500 0.00000
N1 0.00190 -0.00512 -0.00618
N2 0.00135 -0.01299 0.00266
N3 0.00126 0.00844 0.00142
N4 0.01018 0.00076 0.00140
N5 -0.00246 -0.01063 -0.00354
N6 -0.00059 0.00283 0.00443
N7 0.00113 -0.00538 0.00026
N8 0.00778 0.00883 0.00028
V1 0.01275 -0.03551 0.02156
V2 -0.01873 -0.03392 -0.02207
V3 0.01476 -0.00581 -0.01346
V4 -0.01933 -0.01224 0.01105
Se1 -0.00012 -0.00035 0.00059
Se2 -0.00014 0.00008 -0.00058
Se3 0.00021 0.00038 0.00086
Se4 -0.00046 -0.00298 -0.00083
Se5 0.00008 -0.00034 0.00019
Se6 -0.00024 -0.00010 0.00144
Se7 -0.00089 -0.00118 -0.00265
Se8 0.00027 -0.00104 -0.00055
Se9 -0.00007 0.00042 0.00014
Se10 0.00022 -0.00003 0.00013
Se11 -0.00023 -0.00002 -0.00218
Se12 0.00014 0.00128 -0.00055
Se13 0.00003 0.00042 -0.00013
Se14 0.00005 -0.00006 -0.00051
Se15 -0.00073 0.00066 0.00104
Se16 -0.00013 0.00313 -0.00052
Ba1 0.00007 -0.00002 -0.00082
Ba2 -0.00015 -0.00006 0.00041
Ba3 -0.00035 -0.00261 0.00043
Ba4 -0.00081 -0.00512 -0.00016
Ba5 0.00240 -0.00114 0.00438
Ba6 -0.00007 0.00002 -0.00043
Ba7 -0.00021 -0.00001 -0.00052
Ba8 0.00059 -0.00293 0.00081
Ba9 -0.00015 -0.01101 0.00055
Ba10 -0.00135 -0.00098 -0.00133
Ba11 -0.00016 -0.00003 -0.00111
Ba12 0.00012 -0.00006 0.00089
Ba13 0.00020 0.00573 -0.00378
Ba14 -0.00859 0.11792 0.00397
Ba15 0.00465 -0.00377 -0.00670
Ba16 0.00009 0.00007 -0.00057
Ba17 0.00010 0.00010 0.00190
Ba18 0.00088 0.00176 -0.00180
Ba19 -0.00063 0.00635 -0.00040
Ba20 -0.00443 -0.00377 0.01044

Ba14 moved by -0.00356 -0.00351 0.01414
N1 -0.00213 -0.00709 0.01298
N2 -0.00650 -0.00972 0.01191
N3 0.00096 -0.00080 0.00167
N4 -0.00041 0.00512 0.01469
N5 -0.00523 0.00535 0.01053
N6 0.00400 -0.00277 0.00993
N7 0.00821 -0.00330 0.00062
N8 0.00814 0.00906 0.00130
V1 0.01340 -0.01332 -0.00285
V2 0.00887 0.00237 -0.00892
V3 -0.01414 0.01738 -0.00268
V4 -0.01914 -0.02141 0.01149
Se1 -0.00023 -0.00016 -0.00251
Se2 -0.00059 0.00051 -0.00218
Se3 -0.00063 -0.00088 -0.00123
Se4 0.00561 -0.00006 0.03780
Se5 0.00010 -0.00027 -0.00153
Se6 -0.00047 -0.00041 -0.00073
Se7 -0.00168 0.00144 -0.00287
Se8 0.00126 -0.00010 -0.00010
Se9 -0.00009 0.00034 -0.00154
Se10 0.00066 -0.00048 -0.00219
Se11 0.00024 0.00081 -0.00288
Se12 0.00070 0.00017 0.00034
Se13 0.00006 0.00028 -0.00159
Se14 0.00057 0.00046 -0.00219
Se15 -0.00049 -0.00042 -0.00075
Se16 -0.00067 0.00057 -0.00004
Ba1 0.00018 -0.00007 0.00392
Ba2 -0.00028 -0.00021 0.00216
Ba3 -0.00071 -0.00180 0.00038
Ba4 -0.00225 -0.00211 -0.00196
Ba5 0.00437 -0.00364 0.00018
Ba6 -0.00008 -0.00005 0.00117
Ba7 -0.00033 0.00012 0.00165
Ba8 0.00101 -0.00154 0.00093
Ba9 0.00124 -0.00261 -0.00239
Ba10 0.00291 0.00239 0.00148
Ba11 -0.00022 0.00003 0.00030
Ba12 0.00024 0.00015 0.00301
Ba13 -0.00005 0.00393 0.01514
Ba14 0.01245 0.02199 -0.11349
Ba15 -0.00565 0.00745 0.00389
Ba16 0.00011 0.00010 0.00108
Ba17 0.00025 -0.00007 0.00343
Ba18 0.00018 0.00099 0.00018
Ba19 -0.00572 0.00158 -0.00545
Ba20 -0.00787 -0.00938 0.00773

Ba14 moved by 0.00356 0.00351 -0.01414
N1 0.00136 0.00534 -0.01391
N2 0.00533 0.00881 -0.01216
N3 0.00224 -0.00051 0.00079
N4 0.00056 -0.00375 -0.01235
N5 0.00724 -0.00311 -0.01157
N6 -0.00200 0.00231 -0.00772
N7 -0.00637 0.00519 0.00075
N8 0.00004 -0.00072 -0.00176
V1 -0.01853 0.01422 0.00166
V2 -0.01292 -0.00395 0.00656
V3 0.01385 -0.01762 -0.00024
V4 0.01559 0.01292 -0.01095
Se1 0.00002 -0.00007 0.00314
Se2 0.00012 -0.00026 0.00131
Se3 -0.00013 0.00041 -0.00089
Se4 -0.00648 -0.00009 -0.04032
Se5 0.00000 0.00000 0.00176
Se6 0.00016 0.00025 0.00316
Se7 0.00125 -0.00178 0.00108
Se8 -0.00107 0.00025 -0.00075
Se9 -0.00011 -0.00005 0.00221
Se10 -0.00025 0.00041 0.00173
Se11 -0.00036 -0.00070 0.00082
Se12 -0.00039 0.00009 -0.00155
Se13 0.00010 0.00005 0.00162
Se14 -0.00025 -0.00045 0.00243
Se15 -0.00047 0.00022 0.00120
Se16 0.00065 -0.00052 -0.00120
Ba1 -0.00007 0.00011 -0.00564
Ba2 -0.00012 -0.00011 -0.00266
Ba3 0.00031 -0.00002 -0.00151
Ba4 0.00076 -0.00044 0.00300
Ba5 -0.00455 0.00378 0.00170
Ba6 0.00001 0.00000 -0.00228
Ba7 -0.00016 -0.00001 -0.00199
Ba8 0.00017 0.00140 -0.00135
Ba9 -0.00110 0.00259 0.00428
Ba10 -0.00266 -0.00307 0.00127
Ba11 -0.00008 -0.00004 -0.00255
Ba12 0.00005 -0.00005 -0.00012
Ba13 0.00020 -0.00254 -0.01603
Ba14 -0.01150 -0.02006 0.11550
Ba15 0.00590 -0.00767 -0.00150
Ba16 -0.00001 0.00001 -0.00227
Ba17 0.00006 0.00013 -0.00062
Ba18 0.00147 -0.00028 -0.00221
Ba19 0.00405 -0.00038 0.00433
Ba20 0.00827 0.00972 -0.00434

Ba15 moved by 0.01500 0.00001 -0.00002
N1 0.00824 0.00117 -0.00137
N2 -0.00082 -0.00023 0.00114
N3 0.00276 -0.00044 0.00153
N4 0.00204 0.00042 0.00052
N5 0.00157 0.00161 0.00019
N6 -0.00119 0.00005 0.00034
N7 0.00032 0.00112 0.00054
N8 0.00194 0.00334 -0.00138
V1 -0.00481 -0.00096 0.00067
V2 -0.00314 -0.00053 -0.00048
V3 0.00041 -0.00040 -0.00089
V4 0.00023 -0.00342 0.00043
Se1 -0.00009 -0.00015 0.00064
Se2 -0.00184 0.00010 -0.00042
Se3 -0.00035 -0.00022 -0.00117
Se4 0.00693 -0.00572 0.00108
Se5 0.00000 -0.00015 -0.00033
Se6 -0.00205 -0.00009 0.00125
Se7 -0.00009 -0.00024 -0.00115
Se8 0.00947 0.00803 -0.00077
Se9 -0.00017 0.00017 -0.00009
Se10 0.00372 0.00006 -0.00082
Se11 -0.00007 0.00005 -0.00104
Se12 0.01136 -0.00927 -0.00168
Se13 0.00007 0.00020 0.00032
Se14 0.00185 0.00000 0.00015
Se15 -0.00053 -0.00014 0.00015
Se16 0.00875 0.00740 -0.00017
Ba1 0.00087 -0.00108 0.00317
Ba2 -0.00031 -0.00017 -0.00022
Ba3 -0.00010 -0.00089 -0.00021
Ba4 0.00078 -0.00401 0.00513
Ba5 0.00774 0.00029 0.00064
Ba6 0.00070 0.00116 -0.00494
Ba7 -0.00031 0.00006 -0.00004
Ba8 0.00042 -0.00010 -0.00033
Ba9 0.00234 0.00150 -0.00257
Ba10 0.02040 -0.00045 0.00120
Ba11 0.00050 -0.00109 -0.00528
Ba12 0.00020 0.00005 0.00151
Ba13 0.00004 0.00065 -0.00078
Ba14 0.00100 -0.00407 -0.00651
Ba15 -0.07370 0.00038 0.00041
Ba16 0.00100 0.00142 0.00375
Ba17 0.00025 0.00002 0.00148
Ba18 0.00090 0.00040 -0.00074
Ba19 0.00059 0.00381 0.00550
Ba20 -0.00767 0.00028 0.00151

Ba15 moved by -0.01500 -0.00001 0.00002
N1 -0.00912 -0.00286 0.00057
N2 -0.00003 0.00034 -0.00209
N3 0.00042 -0.00091 0.00093
N4 -0.00206 0.00082 0.00189
N5 0.00058 0.00028 -0.00140
N6 0.00320 -0.00053 0.00192
N7 0.00165 0.00084 0.00064
N8 0.00620 0.00494 0.00091
V1 -0.00034 0.00189 -0.00179
V2 -0.00081 -0.00086 -0.00172
V3 -0.00067 -0.00003 -0.00193
V4 -0.00346 -0.00471 -0.00003
Se1 -0.00012 -0.00009 0.00001
Se2 0.00137 0.00014 -0.00046
Se3 -0.00041 -0.00025 -0.00096
Se4 -0.00772 0.00613 -0.00176
Se5 0.00010 -0.00012 0.00057
Se6 0.00174 -0.00007 0.00122
Se7 -0.00032 -0.00012 -0.00062
Se8 -0.00879 -0.00735 -0.00012
Se9 -0.00003 0.00012 0.00077
Se10 -0.00332 -0.00014 0.00042
Se11 -0.00005 0.00005 -0.00102
Se12 -0.01055 0.00896 0.00042
Se13 0.00010 0.00013 -0.00030
Se14 -0.00153 0.00001 0.00009
Se15 -0.00042 -0.00005 0.00027
Se16 -0.00922 -0.00785 -0.00108
Ba1 -0.00075 0.00113 -0.00488
Ba2 -0.00008 -0.00015 -0.00028
Ba3 -0.00031 -0.00091 -0.00092
Ba4 -0.00227 0.00146 -0.00407
Ba5 -0.00789 -0.00016 0.00123
Ba6 -0.00079 -0.00120 0.00383
Ba7 -0.00017 0.00005 -0.00029
Ba8 0.00076 -0.00002 -0.00008
Ba9 -0.00222 -0.00152 0.00447
Ba10 -0.02015 -0.00022 0.00151
Ba11 -0.00081 0.00106 0.00302
Ba12 0.00008 0.00005 0.00138
Ba13 0.00009 0.00066 -0.00032
Ba14 -0.00124 0.00502 0.00742
Ba15 0.07380 -0.00036 0.00212
Ba16 -0.00088 -0.00132 -0.00496
Ba17 0.00007 0.00003 0.00133
Ba18 0.00076 0.00029 -0.00128
Ba19 -0.00219 -0.00260 -0.00660
Ba20 0.00798 -0.00007 0.00191

Ba15 moved by -0.00001 0.01500 0.00000
N1 0.00240 0.00967 0.00035
N2 0.00088 0.00114 -0.00090
N3 0.00130 -0.00099 0.00375
N4 -0.00022 -0.00223 0.00065
N5 0.00203 -0.00031 -0.00097
N6 0.00156 -0.00268 0.00205
N7 0.00083 0.00074 0.00004
N8 0.00464 0.00567 0.00069
V1 -0.00450 -0.00367 0.00124
V2 -0.00210 0.00090 -0.00063
V3 -0.00044 0.00060 -0.00211
V4 -0.00269 -0.00477 0.00006
Se1 -0.00004 -0.00015 -0.00021
Se2 -0.00024 -0.00149 -0.00048
Se3 -0.00050 -0.00032 -0.00135
Se4 -0.00688 0.00870 -0.00164
Se5 0.00000 -0.00017 -0.00042
Se6 -0.00015 0.00126 0.00118
Se7 -0.00017 -0.00024 -0.00124
Se8 0.00823 0.01022 -0.00075
Se9 -0.00013 0.00016 0.00051
Se10 0.00028 0.00352 -0.00177
Se11 -0.00007 0.00005 -0.00111
Se12 -0.00859 0.01056 0.00071
Se13 0.00012 0.00020 0.00020
Se14 0.00016 -0.00231 0.00005
Se15 -0.00046 -0.00011 -0.00002
Se16 0.00733 0.00927 0.00017
Ba1 -0.00083 0.00062 -0.00471
Ba2 -0.00020 -0.00010 -0.00011
Ba3 -0.00011 -0.00093 -0.00070
Ba4 -0.00320 0.00096 -0.00472
Ba5 0.00010 0.00806 0.00090
Ba6 0.00106 0.00072 -0.00488
Ba7 -0.00023 -0.00001 0.00010
Ba8 0.00041 -0.00008 -0.00010
Ba9 0.00125 0.00050 -0.00248
Ba10 0.00025 -0.00871 0.00124
Ba11 -0.00144 0.00095 0.00314
Ba12 0.00014 -0.00003 0.00163
Ba13 0.00000 0.00062 -0.00013
Ba14 -0.00451 0.00420 0.00833
Ba15 0.00045 -0.07283 -0.00703
Ba16 0.00146 0.00110 0.00369
Ba17 0.00016 0.00011 0.00159
Ba18 0.00092 0.00036 -0.00069
Ba19 0.00196 0.00224 0.00541
Ba20 -0.00003 0.01898 0.00136

Ba15 moved by 0.00001 -0.01500 0.00000
N1 -0.00325 -0.01141 -0.00107
N2 -0.00174 -0.00102 -0.00003
N3 0.00189 -0.00037 -0.00133
N4 0.00019 0.00344 0.00171
N5 0.00014 0.00221 -0.00024
N6 0.00045 0.00220 0.00020
N7 0.00115 0.00123 0.00113
N8 0.00350 0.00261 -0.00115
V1 -0.00066 0.00463 -0.00234
V2 -0.00188 -0.00228 -0.00155
V3 0.00019 -0.00103 -0.00072
V4 -0.00053 -0.00337 0.00034
Se1 -0.00017 -0.00009 0.00086
Se2 -0.00023 0.00173 -0.00041
Se3 -0.00026 -0.00015 -0.00080
Se4 0.00601 -0.00835 0.00095
Se5 0.00010 -0.00010 0.00066
Se6 -0.00015 -0.00142 0.00126
Se7 -0.00025 -0.00012 -0.00053
Se8 -0.00747 -0.00965 -0.00013
Se9 -0.00007 0.00013 0.00017
Se10 0.00013 -0.00362 0.00135
Se11 -0.00006 0.00005 -0.00095
Se12 0.00947 -0.01072 -0.00197
Se13 0.00005 0.00013 -0.00017
Se14 0.00017 0.00232 0.00021
Se15 -0.00049 -0.00007 0.00044
Se16 -0.00785 -0.00961 -0.00143
Ba1 0.00092 -0.00060 0.00301
Ba2 -0.00020 -0.00023 -0.00040
Ba3 -0.00029 -0.00087 -0.00043
Ba4 0.00177 -0.00348 0.00579
Ba5 -0.00025 -0.00793 0.00097
Ba6 -0.00112 -0.00079 0.00377
Ba7 -0.00026 0.00012 -0.00041
Ba8 0.00076 -0.00003 -0.00031
Ba9 -0.00114 -0.00047 0.00436
Ba10 -0.00001 0.00804 0.00151
Ba11 0.00115 -0.00095 -0.00540
Ba12 0.00015 0.00013 0.00127
Ba13 0.00014 0.00069 -0.00097
Ba14 0.00418 -0.00329 -0.00738
Ba15 -0.00039 0.07284 0.00945
Ba16 -0.00137 -0.00097 -0.00490
Ba17 0.00016 -0.00005 0.00122
Ba18 0.00075 0.00033 -0.00133
Ba19 -0.00350 -0.00106 -0.00650
Ba20 0.00034 -0.01877 0.00207

Ba15 moved by -0.00356 -0.00351 0.01414
N1 0.00387 0.00378 0.01185
N2 0.00480 -0.00143 -0.00297
N3 0.00173 0.00439 -0.00237
N4 -0.00148 0.00128 0.00460
N5 0.00341 0.00135 -0.00171
N6 0.00134 0.00032 0.00435
N7 0.00155 0.00019 -0.00019
N8 0.00458 0.00529 -0.00027
V1 -0.00958 -0.00631 0.01650
V2 -0.00199 -0.00251 -0.00118
V3 -0.00143 0.00057 -0.00175
V4 -0.00479 -0.00406 0.00131
Se1 0.00046 -0.00063 -0.00220
Se2 0.00011 0.00045 -0.00082
Se3 -0.00094 0.00005 -0.00380
Se4 0.00012 -0.00051 0.00456
Se5 -0.00052 -0.00069 -0.00230
Se6 0.00027 -0.00035 0.00078
Se7 -0.00075 -0.00118 -0.00413
Se8 -0.00487 -0.00462 0.00518
Se9 -0.00065 0.00066 -0.00216
Se10 -0.00067 -0.00089 0.00322
Se11 0.00002 -0.00019 -0.00331
Se12 -0.00085 0.00016 0.00437
Se13 0.00068 0.00066 -0.00276
Se14 -0.00021 0.00051 -0.00019
Se15 -0.00044 -0.00007 -0.00209
Se16 -0.00440 -0.00446 0.00403
Ba1 0.00391 -0.00373 0.00139
Ba2 -0.00018 -0.00016 0.00226
Ba3 0.00065 -0.00137 0.00164
Ba4 0.00506 -0.00552 0.00095
Ba5 -0.00171 -0.00187 -0.00139
Ba6 -0.00458 -0.00467 0.00377
Ba7 -0.00017 -0.00001 0.00513
Ba8 -0.00080 -0.00034 0.00305
Ba9 -0.00429 -0.00275 0.00170
Ba10 -0.00460 0.00154 -0.00189
Ba11 -0.00411 0.00416 0.00141
Ba12 0.00011 0.00010 0.00392
Ba13 -0.00033 0.00080 0.00156
Ba14 -0.00547 0.00810 0.00325
Ba15 0.01656 0.00888 -0.05387
Ba16 0.00376 0.00380 -0.00006
Ba17 0.00014 -0.00002 0.00365
Ba18 0.00113 0.00058 0.00062
Ba19 0.00396 0.00480 -0.00073
Ba20 0.00179 -0.00414 -0.00306

Ba15 moved by 0.00356 0.00351 -0.01414
N1 -0.00451 -0.00509 -0.01110
N2 -0.00557 0.00151 0.00200
N3 0.00145 -0.00568 0.00472
N4 0.00143 -0.00004 -0.00212
N5 -0.00122 0.00055 0.00051
N6 0.00067 -0.00081 -0.00204
N7 0.00042 0.00178 0.00136
N8 0.00357 0.00301 -0.00016
V1 0.00433 0.00723 -0.01716
V2 -0.00195 0.00109 -0.00103
V3 0.00115 -0.00098 -0.00110
V4 0.00151 -0.00407 -0.00090
Se1 -0.00067 0.00039 0.00285
Se2 -0.00059 -0.00021 -0.00009
Se3 0.00018 -0.00051 0.00165
Se4 -0.00047 0.00044 -0.00515
Se5 0.00062 0.00043 0.00252
Se6 -0.00058 0.00020 0.00162
Se7 0.00033 0.00080 0.00234
Se8 0.00517 0.00485 -0.00595
Se9 0.00045 -0.00038 0.00283
Se10 0.00107 0.00083 -0.00444
Se11 -0.00014 0.00029 0.00124
Se12 0.00112 0.00017 -0.00553
Se13 -0.00052 -0.00033 0.00278
Se14 0.00054 -0.00051 0.00040
Se15 -0.00050 -0.00012 0.00250
Se16 0.00429 0.00446 -0.00528
Ba1 -0.00384 0.00381 -0.00308
Ba2 -0.00022 -0.00016 -0.00275
Ba3 -0.00104 -0.00044 -0.00277
Ba4 -0.00646 0.00295 0.00004
Ba5 0.00157 0.00201 0.00324
Ba6 0.00458 0.00469 -0.00492
Ba7 -0.00031 0.00012 -0.00548
Ba8 0.00195 0.00023 -0.00345
Ba9 0.00435 0.00271 0.00016
Ba10 0.00488 -0.00223 0.00465
Ba11 0.00386 -0.00424 -0.00365
Ba12 0.00017 0.00000 -0.00101
Ba13 0.00046 0.00051 -0.00266
Ba14 0.00515 -0.00708 -0.00239
Ba15 -0.01655 -0.00948 0.05525
Ba16 -0.00368 -0.00371 -0.00108
Ba17 0.00017 0.00007 -0.00083
Ba18 0.00054 0.00011 -0.00265
Ba19 -0.00551 -0.00359 -0.00046
Ba20 -0.00149 0.00437 0.00645

Ba16 moved by 0.01500 0.00001 -0.00002
N1 -0.00042 -0.00087 -0.00120
N2 -0.00038 0.00000 -0.00046
N3 0.00157 -0.00068 0.00127
N4 -0.00007 0.00068 0.00061
N5 0.00118 0.00104 -0.00059
N6 0.00102 -0.00025 0.00186
N7 0.00097 0.00100 0.00062
N8 0.00415 0.00420 -0.00010
V1 -0.00269 0.00028 -0.00033
V2 -0.00210 -0.00057 -0.00098
V3 -0.00026 -0.00012 -0.00163
V4 -0.00170 -0.00417 0.00016
Se1 -0.00237 -0.00005 0.00040
Se2 0.00918 0.00774 -0.00047
Se3 -0.00042 -0.00026 -0.00149
Se4 0.00147 0.00012 -0.00038
Se5 0.00356 0.00005 -0.00009
Se6 0.00886 -0.00747 0.00202
Se7 -0.00023 -0.00021 -0.00121
Se8 -0.00155 0.00021 -0.00048
Se9 0.00140 0.00009 0.00032
Se10 0.00924 0.00749 -0.00012
Se11 -0.00006 0.00006 -0.00042
Se12 -0.00227 -0.00002 -0.00059
Se13 -0.00162 0.00008 -0.00007
Se14 0.01023 -0.00850 0.00109
Se15 -0.00043 -0.00006 0.00062
Se16 0.00313 -0.00009 -0.00108
Ba1 -0.00832 0.00022 -0.00098
Ba2 0.00126 -0.00242 -0.00587
Ba3 -0.00023 -0.00089 -0.00054
Ba4 -0.00075 -0.00125 0.00052
Ba5 0.00093 0.00120 -0.00334
Ba6 0.00859 0.00020 -0.00075
Ba7 0.00069 0.00160 -0.00494
Ba8 0.00062 -0.00004 -0.00014
Ba9 0.00009 0.00004 0.00067
Ba10 0.00172 -0.00269 -0.00407
Ba11 0.02048 -0.00019 -0.00128
Ba12 0.00108 -0.00131 0.00596
Ba13 0.00005 0.00064 -0.00054
Ba14 -0.00024 0.00044 0.00048
Ba15 0.00103 0.00135 0.00572
Ba16 -0.06853 0.00207 0.00113
Ba17 0.00115 0.00143 0.00606
Ba18 0.00083 0.00034 -0.00099
Ba19 -0.00075 0.00058 -0.00059
Ba20 0.00104 -0.00109 0.00606

Ba16 moved by -0.01500 -0.00001 0.00002
N1 -0.00040 -0.00075 0.00033
N2 -0.00043 0.00011 -0.00047
N3 0.00162 -0.00063 0.00117
N4 0.00003 0.00056 0.00182
N5 0.00100 0.00086 -0.00061
N6 0.00099 -0.00023 0.00039
N7 0.00101 0.00097 0.00056
N8 0.00399 0.00409 -0.00035
V1 -0.00255 0.00057 -0.00066
V2 -0.00186 -0.00083 -0.00123
V3 0.00000 -0.00031 -0.00120
V4 -0.00154 -0.00397 0.00024
Se1 0.00217 -0.00019 0.00029
Se2 -0.01013 -0.00805 -0.00043
Se3 -0.00034 -0.00021 -0.00066
Se4 -0.00187 -0.00015 -0.00024
Se5 -0.00347 -0.00032 0.00039
Se6 -0.00960 0.00784 0.00039
Se7 -0.00018 -0.00015 -0.00057
Se8 0.00177 -0.00007 -0.00035
Se9 -0.00160 0.00020 0.00036
Se10 -0.00841 -0.00703 -0.00036
Se11 -0.00006 0.00003 -0.00164
Se12 0.00259 0.00030 -0.00065
Se13 0.00179 0.00025 0.00008
Se14 -0.00944 0.00795 -0.00083
Se15 -0.00052 -0.00012 -0.00019
Se16 -0.00315 0.00014 -0.00023
Ba1 0.00843 -0.00018 -0.00070
Ba2 -0.00169 0.00208 0.00535
Ba3 -0.00016 -0.00091 -0.00059
Ba4 -0.00070 -0.00129 0.00053
Ba5 -0.00107 -0.00109 0.00523
Ba6 -0.00867 -0.00026 -0.00034
Ba7 -0.00120 -0.00148 0.00459
Ba8 0.00055 -0.00007 -0.00027
Ba9 0.00003 -0.00002 0.00119
Ba10 -0.00146 0.00203 0.00684
Ba11 -0.02078 0.00018 -0.00097
Ba12 -0.00077 0.00142 -0.00307
Ba13 0.00008 0.00067 -0.00057
Ba14 -0.00005 0.00051 0.00042
Ba15 -0.00085 -0.00148 -0.00334
Ba16 0.06864 -0.00189 -0.00228
Ba17 -0.00081 -0.00138 -0.00327
Ba18 0.00083 0.00035 -0.00102
Ba19 -0.00082 0.00061 -0.00055
Ba20 -0.00075 0.00129 -0.00263

Ba16 moved by -0.00001 0.01500 0.00000
N1 -0.00040 -0.00087 -0.00129
N2 -0.00032 0.00003 -0.00050
N3 0.00159 -0.00055 0.00123
N4 -0.00002 0.00058 0.00189
N5 0.00106 0.00096 -0.00061
N6 0.00094 -0.00019 0.00166
N7 0.00096 0.00094 0.00057
N8 0.00402 0.00406 -0.00037
V1 -0.00272 0.00025 -0.00030
V2 -0.00185 -0.00082 -0.00124
V3 -0.00017 -0.00017 -0.00154
V4 -0.00159 -0.00398 0.00024
Se1 -0.00015 0.00144 0.00031
Se2 0.00738 0.00943 -0.00046
Se3 -0.00037 -0.00021 -0.00069
Se4 -0.00035 -0.00257 -0.00029
Se5 0.00023 0.00344 0.00031
Se6 -0.00804 0.00947 0.00037
Se7 -0.00022 -0.00021 -0.00121
Se8 0.00025 -0.00165 -0.00036
Se9 -0.00003 -0.00210 0.00027
Se10 0.00767 0.00932 -0.00017
Se11 -0.00009 0.00001 -0.00164
Se12 0.00030 0.00174 -0.00052
Se13 0.00000 -0.00157 0.00004
Se14 -0.00779 0.00969 -0.00078
Se15 -0.00043 -0.00009 0.00064
Se16 -0.00014 0.00319 -0.00023
Ba1 -0.00014 0.02017 -0.00075
Ba2 -0.00239 0.00137 0.00538
Ba3 -0.00018 -0.00090 -0.00055
Ba4 -0.00071 -0.00131 0.00050
Ba5 0.00120 0.00082 -0.00334
Ba6 0.00018 0.00874 -0.00042
Ba7 0.00128 0.00119 -0.00507
Ba8 0.00057 -0.00003 -0.00019
Ba9 0.00004 0.00004 0.00097
Ba10 -0.00222 0.00129 0.00693
Ba11 0.00005 -0.00863 -0.00101
Ba12 -0.00125 0.00099 -0.00311
Ba13 0.00006 0.00064 -0.00055
Ba14 -0.00015 0.00046 0.00050
Ba15 0.00148 0.00096 0.00577
Ba16 0.00208 -0.06823 -0.00234
Ba17 0.00153 0.00093 0.00603
Ba18 0.00086 0.00030 -0.00104
Ba19 -0.00078 0.00062 -0.00052
Ba20 -0.00106 0.00095 -0.00266

Ba16 moved by 0.00001 -0.01500 0.00000
N1 -0.00042 -0.00075 0.00042
N2 -0.00049 0.00007 -0.00044
N3 0.00160 -0.00076 0.00122
N4 -0.00002 0.00065 0.00055
N5 0.00112 0.00094 -0.00059
N6 0.00107 -0.00029 0.00058
N7 0.00102 0.00103 0.00060
N8 0.00413 0.00423 -0.00008
V1 -0.00251 0.00060 -0.00069
V2 -0.00210 -0.00057 -0.00096
V3 -0.00009 -0.00026 -0.00129
V4 -0.00166 -0.00416 0.00016
Se1 -0.00006 -0.00167 0.00034
Se2 -0.00840 -0.00963 -0.00044
Se3 -0.00039 -0.00025 -0.00146
Se4 -0.00004 0.00254 -0.00036
Se5 -0.00014 -0.00370 -0.00001
Se6 0.00721 -0.00918 0.00204
Se7 -0.00019 -0.00016 -0.00057
Se8 -0.00003 0.00179 -0.00047
Se9 -0.00017 0.00239 0.00044
Se10 -0.00673 -0.00892 -0.00032
Se11 -0.00003 0.00008 -0.00042
Se12 0.00003 -0.00147 -0.00068
Se13 0.00017 0.00190 -0.00003
Se14 0.00868 -0.01015 0.00105
Se15 -0.00052 -0.00009 -0.00022
Se16 0.00012 -0.00314 -0.00108
Ba1 0.00025 -0.02014 -0.00095
Ba2 0.00201 -0.00166 -0.00590
Ba3 -0.00021 -0.00090 -0.00059
Ba4 -0.00074 -0.00123 0.00053
Ba5 -0.00136 -0.00067 0.00521
Ba6 -0.00026 -0.00880 -0.00067
Ba7 -0.00175 -0.00110 0.00472
Ba8 0.00060 -0.00008 -0.00021
Ba9 0.00008 -0.00003 0.00089
Ba10 0.00245 -0.00199 -0.00416
Ba11 -0.00035 0.00861 -0.00123
Ba12 0.00153 -0.00091 0.00599
Ba13 0.00008 0.00067 -0.00055
Ba14 -0.00014 0.00049 0.00042
Ba15 -0.00126 -0.00111 -0.00339
Ba16 -0.00199 0.06836 0.00120
Ba17 -0.00123 -0.00085 -0.00324
Ba18 0.00081 0.00039 -0.00097
Ba19 -0.00080 0.00057 -0.00062
Ba20 0.00137 -0.00073 0.00609

Ba16 moved by -0.00356 -0.00351 0.01414
N1 -0.00032 -0.00060 -0.00275
N2 -0.00035 -0.00052 -0.00190
N3 0.00113 -0.00081 -0.00021
N4 0.00019 0.00041 -0.00106
N5 0.00134 0.00149 -0.00195
N6 0.00070 0.00131 -0.00243
N7 0.00161 0.00073 -0.00067
N8 0.00423 0.00347 -0.00180
V1 -0.00297 0.00025 0.00119
V2 -0.00248 -0.00007 0.00056
V3 0.00070 -0.00129 0.00087
V4 -0.00148 -0.00323 0.00122
Se1 0.00050 -0.00050 0.00030
Se2 -0.00424 -0.00380 0.00435
Se3 -0.00105 0.00010 -0.00321
Se4 -0.00065 0.00040 -0.00001
Se5 -0.00077 -0.00115 0.01480
Se6 -0.00054 -0.00049 0.00627
Se7 -0.00075 -0.00074 -0.00264
Se8 0.00071 0.00033 -0.00004
Se9 -0.00045 0.00059 0.00036
Se10 -0.00361 -0.00393 0.00449
Se11 0.00057 -0.00062 -0.00316
Se12 0.00093 -0.00009 -0.00050
Se13 0.00042 0.00062 0.00036
Se14 0.00010 -0.00068 0.00471
Se15 -0.00009 0.00024 -0.00197
Se16 -0.00034 -0.00081 0.01729
Ba1 0.00197 -0.00479 -0.00455
Ba2 -0.00514 0.00517 0.00197
Ba3 -0.00012 -0.00097 0.00097
Ba4 -0.00050 -0.00129 0.00220
Ba5 -0.00460 -0.00439 0.00530
Ba6 -0.00202 -0.00225 -0.00237
Ba7 -0.00520 -0.00509 0.00421
Ba8 0.00041 -0.00006 0.00144
Ba9 -0.00078 0.00020 0.00530
Ba10 -0.00507 0.00528 0.00321
Ba11 -0.00503 0.00214 -0.00488
Ba12 0.00445 -0.00413 0.00352
Ba13 0.00015 0.00052 0.00123
Ba14 -0.00010 0.00047 0.00211
Ba15 0.00367 0.00341 0.00157
Ba16 0.01740 0.01385 -0.06427
Ba17 0.00392 0.00382 0.00135
Ba18 0.00019 0.00052 0.00411
Ba19 -0.00068 0.00063 0.00077
Ba20 0.00419 -0.00371 0.00423

Ba16 moved by 0.00356 0.00351 -0.01414
N1 -0.00050 -0.00103 0.00188
N2 -0.00046 0.00062 0.00097
N3 0.00206 -0.00050 0.00265
N4 -0.00023 0.00083 0.00349
N5 0.00084 0.00041 0.00074
N6 0.00131 -0.00179 0.00467
N7 0.00037 0.00124 0.00184
N8 0.00392 0.00482 0.00135
V1 -0.00226 0.00060 -0.00218
V2 -0.00148 -0.00133 -0.00277
V3 -0.00095 0.00085 -0.00369
V4 -0.00177 -0.00491 -0.00082
Se1 -0.00072 0.00027 0.00034
Se2 0.00373 0.00400 -0.00527
Se3 0.00029 -0.00056 0.00107
Se4 0.00026 -0.00042 -0.00058
Se5 0.00083 0.00086 -0.01585
Se6 0.00030 0.00027 -0.00384
Se7 0.00033 0.00038 0.00086
Se8 -0.00049 -0.00019 -0.00078
Se9 0.00025 -0.00031 0.00030
Se10 0.00407 0.00392 -0.00491
Se11 -0.00070 0.00072 0.00110
Se12 -0.00059 0.00037 -0.00068
Se13 -0.00025 -0.00029 -0.00036
Se14 0.00016 0.00077 -0.00448
Se15 -0.00086 -0.00043 0.00240
Se16 0.00034 0.00092 -0.01718
Ba1 -0.00186 0.00483 0.00287
Ba2 0.00478 -0.00555 -0.00246
Ba3 -0.00028 -0.00083 -0.00210
Ba4 -0.00096 -0.00124 -0.00116
Ba5 0.00438 0.00445 -0.00338
Ba6 0.00194 0.00220 0.00128
Ba7 0.00479 0.00528 -0.00460
Ba8 0.00076 -0.00005 -0.00184
Ba9 0.00089 -0.00019 -0.00339
Ba10 0.00528 -0.00590 -0.00048
Ba11 0.00474 -0.00217 0.00264
Ba12 -0.00421 0.00426 -0.00062
Ba13 -0.00002 0.00079 -0.00233
Ba14 -0.00019 0.00048 -0.00120
Ba15 -0.00345 -0.00354 0.00076
Ba16 -0.01731 -0.01382 0.06301
Ba17 -0.00362 -0.00378 0.00148
Ba18 0.00147 0.00018 -0.00618
Ba19 -0.00090 0.00056 -0.00191
Ba20 -0.00384 0.00389 -0.00081

Ba17 moved by 0.01500 0.00001 -0.00002
N1 -0.00050 -0.00082 -0.00047
N2 -0.00058 0.00020 -0.00052
N3 0.00177 -0.00076 0.00093
N4 -0.00007 0.00059 0.00122
N5 0.00098 0.00119 -0.00086
N6 0.00116 -0.00036 0.00129
N7 0.00059 0.00105 0.00075
N8 0.00390 0.00386 -0.00001
V1 -0.00224 0.00021 -0.00067
V2 -0.00197 -0.00058 -0.00123
V3 -0.00032 -0.00011 -0.00159
V4 -0.00184 -0.00403 0.00024
Se1 0.00901 -0.00771 0.00009
Se2 0.00437 0.00012 -0.00050
Se3 0.00093 -0.00025 -0.00106
Se4 -0.00020 -0.00003 -0.00073
Se5 0.00967 0.00780 0.00102
Se6 0.00137 -0.00007 0.00124
Se7 0.00275 0.00004 -0.00083
Se8 0.00013 0.00007 -0.00002
Se9 0.01039 -0.00869 0.00025
Se10 -0.00148 -0.00004 -0.00023
Se11 -0.00305 -0.00003 -0.00104
Se12 0.00016 0.00012 -0.00019
Se13 0.00986 0.00848 -0.00036
Se14 -0.00188 0.00001 0.00016
Se15 -0.00182 -0.00010 0.00029
Se16 -0.00002 0.00004 -0.00096
Ba1 0.00123 -0.00168 0.00416
Ba2 0.01983 -0.00008 -0.00030
Ba3 0.00098 -0.00202 -0.00519
Ba4 -0.00079 -0.00131 0.00041
Ba5 -0.00010 0.00006 0.00089
Ba6 0.00096 0.00143 -0.00529
Ba7 0.00839 -0.00003 -0.00009
Ba8 0.00139 0.00140 0.00446
Ba9 0.00014 0.00003 0.00105
Ba10 0.00004 -0.00034 0.00134
Ba11 0.00095 -0.00159 -0.00601
Ba12 -0.00834 0.00000 0.00145
Ba13 0.00150 -0.00087 0.00415
Ba14 -0.00014 0.00053 0.00056
Ba15 0.00019 -0.00007 0.00118
Ba16 0.00102 0.00143 0.00400
Ba17 -0.07033 -0.00002 0.00201
Ba18 0.00290 0.00222 -0.00620
Ba19 -0.00091 0.00053 -0.00066
Ba20 0.00019 0.00011 0.00170

Ba17 moved by -0.01500 -0.00001 0.00002
N1 -0.00033 -0.00081 -0.00040
N2 -0.00025 -0.00010 -0.00041
N3 0.00141 -0.00055 0.00151
N4 0.00003 0.00065 0.00121
N5 0.00119 0.00071 -0.00033
N6 0.00086 -0.00013 0.00097
N7 0.00138 0.00091 0.00043
N8 0.00425 0.00443 -0.00043
V1 -0.00298 0.00064 -0.00032
V2 -0.00198 -0.00082 -0.00098
V3 0.00006 -0.00032 -0.00124
V4 -0.00140 -0.00411 0.00014
Se1 -0.00967 0.00802 0.00056
Se2 -0.00484 0.00012 -0.00042
Se3 -0.00169 -0.00021 -0.00108
Se4 -0.00019 -0.00001 0.00012
Se5 -0.00911 -0.00754 -0.00076
Se6 -0.00168 -0.00008 0.00118
Se7 -0.00316 -0.00041 -0.00095
Se8 0.00009 0.00007 -0.00082
Se9 -0.01012 0.00840 0.00042
Se10 0.00189 -0.00002 -0.00024
Se11 0.00293 0.00013 -0.00097
Se12 0.00016 0.00015 -0.00100
Se13 -0.01014 -0.00872 0.00039
Se14 0.00220 0.00000 0.00004
Se15 0.00087 -0.00008 0.00012
Se16 0.00000 0.00003 -0.00026
Ba1 -0.00114 0.00171 -0.00582
Ba2 -0.02024 -0.00024 -0.00017
Ba3 -0.00140 0.00021 0.00404
Ba4 -0.00066 -0.00123 0.00063
Ba5 -0.00005 0.00007 0.00095
Ba6 -0.00102 -0.00150 0.00422
Ba7 -0.00887 0.00014 -0.00023
Ba8 -0.00020 -0.00153 -0.00487
Ba9 -0.00002 -0.00002 0.00082
Ba10 0.00020 -0.00034 0.00140
Ba11 -0.00122 0.00158 0.00379
Ba12 0.00862 0.00010 0.00145
Ba13 -0.00135 0.00220 -0.00527
Ba14 -0.00014 0.00041 0.00034
Ba15 0.00002 -0.00007 0.00117
Ba16 -0.00094 -0.00131 -0.00517
Ba17 0.07061 0.00013 0.00072
Ba18 -0.00125 -0.00151 0.00415
Ba19 -0.00067 0.00066 -0.00048
Ba20 0.00012 0.00010 0.00172

Ba17 moved by -0.00001 0.01500 0.00000
N1 -0.00043 -0.00109 -0.00037
N2 -0.00034 0.00031 -0.00064
N3 0.00192 -0.00075 0.00108
N4 -0.00008 0.00071 0.00129
N5 0.00096 0.00060 -0.00041
N6 0.00114 -0.00026 0.00127
N7 0.00080 0.00119 0.00086
N8 0.00442 0.00442 -0.00047
V1 -0.00286 0.00090 -0.00077
V2 -0.00181 -0.00094 -0.00131
V3 -0.00028 -0.00018 -0.00130
V4 -0.00170 -0.00413 0.00020
Se1 -0.00804 0.00937 0.00044
Se2 -0.00023 0.00468 -0.00050
Se3 -0.00037 -0.00220 -0.00083
Se4 -0.00023 -0.00003 0.00016
Se5 0.00777 0.00913 0.00087
Se6 -0.00014 -0.00230 0.00119
Se7 0.00001 0.00307 -0.00104
Se8 0.00014 0.00005 0.00001
Se9 -0.00815 0.01018 0.00061
Se10 0.00019 -0.00184 -0.00021
Se11 -0.00007 0.00178 -0.00120
Se12 0.00015 0.00012 -0.00098
Se13 0.00818 0.01038 -0.00014
Se14 0.00016 0.00144 0.00016
Se15 -0.00052 -0.00164 0.00010
Se16 0.00000 0.00001 -0.00095
Ba1 -0.00165 0.00113 -0.00590
Ba2 -0.00023 -0.00862 -0.00033
Ba3 -0.00192 -0.00035 0.00413
Ba4 -0.00074 -0.00117 0.00060
Ba5 -0.00008 0.00002 0.00087
Ba6 0.00145 0.00096 -0.00540
Ba7 -0.00031 0.00882 -0.00015
Ba8 0.00208 0.00109 0.00466
Ba9 0.00013 0.00011 0.00104
Ba10 0.00012 -0.00031 0.00138
Ba11 -0.00179 0.00105 0.00381
Ba12 0.00018 0.02063 0.00145
Ba13 -0.00164 0.00152 -0.00516
Ba14 -0.00011 0.00040 0.00034
Ba15 0.00010 0.00001 0.00115
Ba16 0.00147 0.00094 0.00402
Ba17 0.00015 -0.07109 0.00133
Ba18 0.00320 0.00126 -0.00607
Ba19 -0.00094 0.00053 -0.00066
Ba20 0.00015 0.00003 0.00167

Ba17 moved by 0.00001 -0.01500 0.00000
N1 -0.00040 -0.00054 -0.00050
N2 -0.00048 -0.00021 -0.00029
N3 0.00127 -0.00056 0.00137
N4 0.00004 0.00053 0.00115
N5 0.00122 0.00130 -0.00079
N6 0.00088 -0.00022 0.00099
N7 0.00117 0.00078 0.00032
N8 0.00373 0.00387 0.00002
V1 -0.00237 -0.00004 -0.00022
V2 -0.00215 -0.00046 -0.00091
V3 0.00001 -0.00025 -0.00153
V4 -0.00154 -0.00402 0.00019
Se1 0.00729 -0.00915 0.00022
Se2 -0.00024 -0.00444 -0.00042
Se3 -0.00038 0.00174 -0.00127
Se4 -0.00016 -0.00001 -0.00076
Se5 -0.00715 -0.00896 -0.00061
Se6 -0.00016 0.00215 0.00120
Se7 -0.00042 -0.00344 -0.00075
Se8 0.00008 0.00008 -0.00086
Se9 0.00853 -0.01037 0.00006
Se10 0.00022 0.00177 -0.00025
Se11 -0.00006 -0.00168 -0.00085
Se12 0.00017 0.00016 -0.00022
Se13 -0.00860 -0.01057 0.00018
Se14 0.00016 -0.00143 0.00007
Se15 -0.00043 0.00146 0.00031
Se16 -0.00002 0.00006 -0.00027
Ba1 0.00177 -0.00107 0.00424
Ba2 -0.00016 0.00831 -0.00017
Ba3 0.00153 -0.00143 -0.00528
Ba4 -0.00071 -0.00137 0.00043
Ba5 -0.00007 0.00011 0.00097
Ba6 -0.00154 -0.00099 0.00433
Ba7 -0.00018 -0.00871 -0.00017
Ba8 -0.00092 -0.00118 -0.00508
Ba9 -0.00002 -0.00010 0.00082
Ba10 0.00012 -0.00037 0.00137
Ba11 0.00148 -0.00109 -0.00603
Ba12 0.00011 -0.02053 0.00145
Ba13 0.00176 -0.00023 0.00405
Ba14 -0.00017 0.00054 0.00057
Ba15 0.00011 -0.00015 0.00121
Ba16 -0.00135 -0.00085 -0.00518
Ba17 0.00019 0.07127 0.00145
Ba18 -0.00152 -0.00059 0.00403
Ba19 -0.00064 0.00066 -0.00048
Ba20 0.00016 0.00018 0.00174

Ba17 moved by -0.00356 -0.00351 0.01414
N1 -0.00014 0.00011 -0.00410
N2 -0.00183 -0.00029 -0.00178
N3 0.00079 -0.00119 -0.00007
N4 0.00050 0.00040 -0.00113
N5 0.00077 0.00094 -0.00120
N6 0.00025 0.00040 -0.00225
N7 0.00122 0.00123 -0.00003
N8 0.00422 0.00320 -0.00145
V1 -0.00215 0.00042 0.00358
V2 -0.00239 0.00005 0.00000
V3 0.00096 -0.00126 -0.00010
V4 -0.00056 -0.00363 0.00004
Se1 -0.00054 -0.00056 0.00473
Se2 -0.00129 -0.00095 0.01191
Se3 -0.00079 0.00057 -0.00070
Se4 -0.00083 0.00044 -0.00248
Se5 -0.00359 -0.00383 0.00422
Se6 -0.00052 0.00036 0.00116
Se7 -0.00046 -0.00071 0.00199
Se8 0.00065 0.00050 -0.00292
Se9 -0.00054 -0.00007 0.00477
Se10 0.00062 0.00036 0.00009
Se11 0.00081 -0.00032 -0.00011
Se12 0.00073 -0.00027 -0.00281
Se13 -0.00482 -0.00461 0.00454
Se14 0.00073 -0.00031 0.00001
Se15 0.00010 0.00019 0.00104
Se16 -0.00047 -0.00039 -0.00259
Ba1 0.00487 -0.00455 0.00129
Ba2 -0.00499 0.00169 -0.00406
Ba3 -0.00417 0.00328 0.00125
Ba4 -0.00106 -0.00086 0.00226
Ba5 -0.00027 0.00020 0.00586
Ba6 -0.00513 -0.00519 0.00395
Ba7 -0.00230 -0.00184 -0.00204
Ba8 0.00393 0.00307 -0.00075
Ba9 0.00030 0.00029 0.00239
Ba10 0.00010 -0.00033 0.00310
Ba11 -0.00468 0.00481 0.00111
Ba12 0.00218 -0.00466 -0.00214
Ba13 0.00423 -0.00288 0.00131
Ba14 0.00041 0.00002 0.00250
Ba15 0.00016 0.00009 0.00348
Ba16 0.00390 0.00390 -0.00065
Ba17 0.01749 0.01665 -0.04233
Ba18 -0.00485 -0.00444 0.00305
Ba19 -0.00158 -0.00008 0.00188
Ba20 0.00024 0.00002 0.00404

Ba17 moved by 0.00356 0.00351 -0.01414
N1 -0.00069 -0.00174 0.00324
N2 0.00102 0.00038 0.00086
N3 0.00240 -0.00011 0.00252
N4 -0.00054 0.00084 0.00357
N5 0.00140 0.00096 -0.00001
N6 0.00177 -0.00088 0.00450
N7 0.00076 0.00074 0.00120
N8 0.00393 0.00508 0.00100
V1 -0.00306 0.00047 -0.00461
V2 -0.00157 -0.00146 -0.00220
V3 -0.00122 0.00084 -0.00272
V4 -0.00269 -0.00450 0.00037
Se1 0.00041 0.00025 -0.00408
Se2 0.00083 0.00121 -0.01166
Se3 0.00004 -0.00105 -0.00146
Se4 0.00044 -0.00047 0.00187
Se5 0.00371 0.00359 -0.00394
Se6 0.00021 -0.00050 0.00128
Se7 0.00001 0.00032 -0.00451
Se8 -0.00043 -0.00036 0.00208
Se9 0.00026 0.00044 -0.00409
Se10 -0.00021 -0.00042 -0.00054
Se11 -0.00095 0.00042 -0.00197
Se12 -0.00041 0.00054 0.00162
Se13 0.00492 0.00487 -0.00457
Se14 -0.00039 0.00032 0.00023
Se15 -0.00106 -0.00038 -0.00064
Se16 0.00045 0.00046 0.00136
Ba1 -0.00471 0.00455 -0.00298
Ba2 0.00458 -0.00201 0.00355
Ba3 0.00381 -0.00513 -0.00238
Ba4 -0.00039 -0.00168 -0.00123
Ba5 0.00012 -0.00007 -0.00399
Ba6 0.00497 0.00505 -0.00497
Ba7 0.00181 0.00195 0.00172
Ba8 -0.00277 -0.00319 0.00039
Ba9 -0.00019 -0.00028 -0.00052
Ba10 0.00014 -0.00034 -0.00035
Ba11 0.00435 -0.00478 -0.00335
Ba12 -0.00189 0.00476 0.00504
Ba13 -0.00414 0.00422 -0.00241
Ba14 -0.00070 0.00093 -0.00160
Ba15 0.00005 -0.00022 -0.00113
Ba16 -0.00378 -0.00377 -0.00057
Ba17 -0.01713 -0.01656 0.04470
Ba18 0.00661 0.00521 -0.00512
Ba19 0.00000 0.00127 -0.00303
Ba20 0.00007 0.00019 -0.00063

Ba18 moved by 0.01500 0.00001 -0.00002
N1 -0.00030 0.00005 -0.00226
N2 -0.00494 0.00075 0.00033
N3 0.00024 -0.00101 -0.00101
N4 -0.00097 0.00190 0.00021
N5 -0.00547 -0.00046 -0.00041
N6 0.00326 -0.00338 0.00591
N7 0.00308 0.00285 0.00406
N8 0.00661 0.00488 0.00101
V1 -0.00047 0.00040 0.00281
V2 0.00314 0.00043 0.00134
V3 0.00603 0.00861 -0.01302
V4 0.00167 -0.01017 -0.00404
Se1 -0.00262 -0.00011 -0.00008
Se2 -0.00035 0.00008 0.00024
Se3 0.00978 -0.00911 -0.00262
Se4 -0.00043 0.00011 0.00003
Se5 0.00447 -0.00022 0.00246
Se6 -0.00027 -0.00004 0.00180
Se7 0.00985 0.00712 -0.00103
Se8 0.00039 0.00020 -0.00062
Se9 0.00143 0.00007 0.00022
Se10 0.00033 0.00011 -0.00039
Se11 0.01244 -0.01337 0.00169
Se12 0.00038 0.00000 -0.00025
Se13 -0.00133 0.00019 -0.00004
Se14 0.00026 -0.00011 -0.00009
Se15 0.01188 0.01349 -0.00042
Se16 -0.00026 -0.00007 -0.00011
Ba1 0.00000 0.00001 -0.00105
Ba2 0.00011 -0.00112 0.00432
Ba3 -0.00762 -0.00002 -0.00005
Ba4 -0.00326 -0.00117 0.00086
Ba5 0.00000 0.00002 -0.00059
Ba6 0.00000 -0.00004 -0.00064
Ba7 0.00037 0.00161 0.00482
Ba8 0.00692 0.00000 -0.00030
Ba9 0.00196 0.00021 0.00021
Ba10 0.00010 -0.00031 0.00083
Ba11 -0.00016 0.00000 -0.00125
Ba12 0.00201 -0.00222 -0.00333
Ba13 0.01784 0.00054 -0.00121
Ba14 0.00202 0.00044 0.00030
Ba15 0.00017 0.00001 0.00152
Ba16 0.00005 0.00008 -0.00129
Ba17 0.00225 0.00239 -0.00355
Ba18 -0.07502 -0.00458 -0.00101
Ba19 -0.00557 0.00082 0.00367
Ba20 0.00018 0.00006 0.00187

Ba18 moved by -0.01500 -0.00001 0.00002
N1 -0.00053 -0.00168 0.00142
N2 0.00414 -0.00064 -0.00126
N3 0.00297 -0.00029 0.00345
N4 0.00093 -0.00068 0.00224
N5 0.00767 0.00236 -0.00077
N6 -0.00127 0.00292 -0.00369
N7 -0.00086 -0.00100 -0.00307
N8 0.00157 0.00342 -0.00146
V1 -0.00480 0.00044 -0.00381
V2 -0.00711 -0.00182 -0.00354
V3 -0.00622 -0.00891 0.01003
V4 -0.00494 0.00201 0.00444
Se1 0.00241 -0.00012 0.00068
Se2 -0.00013 0.00016 -0.00112
Se3 -0.01100 0.00915 0.00043
Se4 0.00004 -0.00014 -0.00063
Se5 -0.00442 -0.00005 -0.00223
Se6 -0.00004 -0.00012 0.00063
Se7 -0.01075 -0.00799 -0.00085
Se8 -0.00017 -0.00006 -0.00022
Se9 -0.00163 0.00022 0.00045
Se10 0.00009 -0.00018 -0.00008
Se11 -0.01213 0.01283 -0.00370
Se12 -0.00006 0.00028 -0.00093
Se13 0.00150 0.00014 0.00006
Se14 0.00007 0.00011 0.00032
Se15 -0.01244 -0.01304 0.00080
Se16 0.00024 0.00013 -0.00110
Ba1 0.00010 0.00003 -0.00064
Ba2 -0.00054 0.00079 -0.00480
Ba3 0.00726 -0.00176 -0.00106
Ba4 0.00182 -0.00137 0.00017
Ba5 -0.00016 0.00010 0.00244
Ba6 -0.00008 -0.00001 -0.00045
Ba7 -0.00089 -0.00150 -0.00514
Ba8 -0.00578 -0.00012 -0.00009
Ba9 -0.00185 -0.00021 0.00166
Ba10 0.00014 -0.00036 0.00190
Ba11 -0.00013 -0.00002 -0.00099
Ba12 -0.00170 0.00233 0.00628
Ba13 -0.01768 0.00077 0.00008
Ba14 -0.00231 0.00051 0.00059
Ba15 0.00004 -0.00015 0.00082
Ba16 0.00005 0.00003 0.00007
Ba17 -0.00190 -0.00234 0.00640
Ba18 0.07649 0.00524 -0.00062
Ba19 0.00403 0.00038 -0.00477
Ba20 0.00012 0.00015 0.00153

Ba18 moved by -0.00001 0.01500 0.00000
N1 -0.00153 -0.00127 -0.00014
N2 -0.00036 -0.00073 -0.00222
N3 0.00127 -0.00172 0.00160
N4 -0.00003 0.00125 0.00294
N5 0.00142 0.00190 0.00204
N6 -0.00182 0.00033 -0.00009
N7 0.00204 0.00540 -0.00011
N8 0.00498 0.00128 -0.00245
V1 -0.00142 0.00252 0.00089
V2 -0.00250 -0.00069 -0.00442
V3 0.00542 -0.00251 -0.00710
V4 -0.00500 -0.00069 0.00514
Se1 -0.00009 0.00139 0.00023
Se2 -0.00017 0.00017 -0.00025
Se3 -0.00868 0.01020 0.00018
Se4 -0.00014 0.00003 -0.00032
Se5 -0.00025 0.00401 0.00023
Se6 -0.00017 -0.00011 0.00085
Se7 0.00809 0.00824 -0.00087
Se8 0.00007 0.00011 -0.00077
Se9 -0.00010 -0.00230 0.00056
Se10 0.00022 -0.00008 -0.00075
Se11 -0.01173 0.01415 -0.00469
Se12 0.00010 0.00007 -0.00065
Se13 0.00014 -0.00132 0.00002
Se14 0.00015 0.00004 0.00054
Se15 0.01365 0.01764 0.00128
Se16 0.00003 -0.00003 -0.00071
Ba1 0.00004 0.00004 -0.00086
Ba2 -0.00155 0.00067 -0.00512
Ba3 -0.00041 0.01745 -0.00073
Ba4 -0.00032 0.00067 -0.00007
Ba5 -0.00013 0.00006 0.00085
Ba6 -0.00003 0.00004 -0.00049
Ba7 0.00192 0.00187 0.00544
Ba8 0.00083 0.00615 -0.00047
Ba9 0.00000 0.00163 0.00046
Ba10 0.00007 -0.00034 0.00169
Ba11 -0.00014 -0.00008 -0.00104
Ba12 -0.00177 0.00148 0.00619
Ba13 0.00028 -0.00628 -0.00031
Ba14 0.00001 -0.00094 0.00082
Ba15 0.00016 -0.00005 0.00145
Ba16 0.00004 0.00001 -0.00044
Ba17 0.00201 0.00097 -0.00301
Ba18 -0.00427 -0.07762 0.00140
Ba19 -0.00033 -0.00320 0.00187
Ba20 0.00017 0.00015 0.00124

Ba18 moved by 0.00001 -0.01500 0.00000
N1 0.00070 -0.00036 -0.00072
N2 -0.00046 0.00084 0.00129
N3 0.00192 0.00039 0.00084
N4 -0.00002 0.00000 -0.00049
N5 0.00075 0.00001 -0.00322
N6 0.00381 -0.00079 0.00230
N7 -0.00002 -0.00353 0.00125
N8 0.00313 0.00701 0.00204
V1 -0.00383 -0.00167 -0.00187
V2 -0.00146 -0.00068 0.00220
V3 -0.00568 0.00202 0.00428
V4 0.00185 -0.00741 -0.00480
Se1 -0.00012 -0.00162 0.00041
Se2 -0.00030 0.00007 -0.00063
Se3 0.00743 -0.01027 -0.00237
Se4 -0.00025 -0.00006 -0.00029
Se5 0.00034 -0.00428 -0.00007
Se6 -0.00014 -0.00004 0.00158
Se7 -0.00901 -0.00896 -0.00099
Se8 0.00015 0.00003 -0.00008
Se9 -0.00010 0.00259 0.00008
Se10 0.00019 0.00002 0.00027
Se11 0.01231 -0.01465 0.00274
Se12 0.00022 0.00021 -0.00053
Se13 0.00003 0.00164 0.00001
Se14 0.00018 -0.00003 -0.00031
Se15 -0.01381 -0.01703 -0.00087
Se16 -0.00005 0.00009 -0.00051
Ba1 0.00006 0.00000 -0.00082
Ba2 0.00116 -0.00097 0.00465
Ba3 0.00000 -0.01928 -0.00044
Ba4 -0.00114 -0.00321 0.00108
Ba5 -0.00003 0.00007 0.00101
Ba6 -0.00004 -0.00010 -0.00060
Ba7 -0.00239 -0.00178 -0.00573
Ba8 0.00035 -0.00625 0.00007
Ba9 0.00012 -0.00162 0.00141
Ba10 0.00017 -0.00033 0.00105
Ba11 -0.00015 0.00006 -0.00121
Ba12 0.00204 -0.00141 -0.00326
Ba13 -0.00018 0.00758 -0.00077
Ba14 -0.00031 0.00189 0.00009
Ba15 0.00005 -0.00009 0.00091
Ba16 0.00006 0.00010 -0.00078
Ba17 -0.00171 -0.00088 0.00583
Ba18 0.00541 0.07815 -0.00338
Ba19 -0.00122 0.00443 -0.00293
Ba20 0.00014 0.00006 0.00216

Ba18 moved by -0.00356 -0.00351 0.01414
N1 -0.00181 -0.00272 -0.00071
N2 0.00181 -0.00054 0.00089
N3 0.00226 0.00028 0.00279
N4 -0.00229 0.00196 -0.00037
N5 0.00499 0.00176 -0.00021
N6 0.00028 0.00448 -0.00579
N7 0.00436 -0.00427 0.00226
N8 0.00367 0.00253 0.00001
V1 -0.00353 0.00022 -0.00292
V2 -0.00317 -0.00253 -0.00308
V3 -0.01130 -0.01133 0.01054
V4 -0.00593 0.00413 -0.00083
Se1 0.00032 -0.00052 0.00089
Se2 0.00036 0.00070 -0.00276
Se3 0.00022 -0.00132 0.00316
Se4 -0.00011 -0.00026 -0.00209
Se5 -0.00137 -0.00080 0.02171
Se6 0.00042 -0.00063 -0.00087
Se7 -0.00199 -0.00170 0.00303
Se8 0.00012 -0.00019 -0.00365
Se9 -0.00057 0.00093 0.00078
Se10 -0.00039 -0.00062 -0.00196
Se11 0.00248 -0.00282 0.00419
Se12 0.00007 0.00041 -0.00239
Se13 0.00050 0.00056 0.00059
Se14 -0.00037 0.00052 -0.00180
Se15 -0.00659 -0.00703 0.00495
Se16 0.00017 0.00025 -0.00266
Ba1 0.00008 0.00000 0.00088
Ba2 0.00446 -0.00470 0.00198
Ba3 0.00163 -0.00542 -0.00419
Ba4 0.00099 -0.00292 0.00118
Ba5 -0.00051 -0.00007 0.00432
Ba6 -0.00007 -0.00003 0.00095
Ba7 0.00390 0.00445 -0.00086
Ba8 -0.00076 -0.00176 -0.00225
Ba9 -0.00113 -0.00120 0.00158
Ba10 -0.00015 -0.00008 0.00310
Ba11 -0.00015 0.00000 0.00059
Ba12 -0.00454 0.00498 0.00278
Ba13 -0.00424 0.00274 -0.00450
Ba14 -0.00152 0.00155 0.00157
Ba15 0.00033 0.00021 0.00281
Ba16 0.00007 0.00003 0.00469
Ba17 -0.00568 -0.00555 0.00531
Ba18 0.01939 0.02190 -0.06089
Ba19 0.00501 0.00455 0.01322
Ba20 0.00049 -0.00018 0.00390

Ba18 moved by 0.00356 0.00351 -0.01414
N1 0.00102 0.00113 -0.00019
N2 -0.00265 0.00064 -0.00184
N3 0.00092 -0.00160 -0.00038
N4 0.00230 -0.00074 0.00279
N5 -0.00284 0.00014 -0.00099
N6 0.00166 -0.00497 0.00804
N7 -0.00198 0.00617 -0.00160
N8 0.00450 0.00577 -0.00047
V1 -0.00171 0.00063 0.00197
V2 -0.00078 0.00117 0.00094
V3 0.01144 0.01109 -0.01363
V4 0.00272 -0.01232 0.00124
Se1 -0.00051 0.00028 -0.00023
Se2 -0.00083 -0.00046 0.00187
Se3 -0.00093 0.00081 -0.00533
Se4 -0.00029 0.00023 0.00148
Se5 0.00143 0.00060 -0.01995
Se6 -0.00072 0.00048 0.00330
Se7 0.00157 0.00133 -0.00483
Se8 0.00010 0.00033 0.00282
Se9 0.00037 -0.00062 -0.00009
Se10 0.00080 0.00056 0.00148
Se11 -0.00267 0.00305 -0.00632
Se12 0.00026 -0.00013 0.00119
Se13 -0.00033 -0.00023 -0.00056
Se14 0.00069 -0.00051 0.00202
Se15 0.00569 0.00685 -0.00444
Se16 -0.00019 -0.00019 0.00144
Ba1 0.00003 0.00003 -0.00256
Ba2 -0.00479 0.00433 -0.00244
Ba3 -0.00205 0.00364 0.00306
Ba4 -0.00246 0.00040 -0.00014
Ba5 0.00035 0.00020 -0.00246
Ba6 -0.00001 -0.00003 -0.00204
Ba7 -0.00437 -0.00432 0.00051
Ba8 0.00195 0.00165 0.00184
Ba9 0.00125 0.00122 0.00029
Ba10 0.00040 -0.00059 -0.00035
Ba11 -0.00015 -0.00002 -0.00283
Ba12 0.00479 -0.00483 0.00011
Ba13 0.00438 -0.00143 0.00342
Ba14 0.00125 -0.00061 -0.00067
Ba15 -0.00012 -0.00035 -0.00045
Ba16 0.00003 0.00008 -0.00584
Ba17 0.00592 0.00553 -0.00246
Ba18 -0.01837 -0.02137 0.05811
Ba19 -0.00670 -0.00343 -0.01452
Ba20 -0.00019 0.00039 -0.00049

Ba19 moved by 0.01500 0.00001 -0.00002
N1 0.01301 0.00279 0.01092
N2 -0.01101 0.00144 0.00209
N3 0.00098 -0.00141 0.00098
N4 0.00980 -0.00013 0.00864
N5 -0.01527 -0.00209 0.00024
N6 -0.00209 -0.01415 0.00444
N7 0.00110 0.00466 -0.00157
N8 0.00064 0.01036 -0.00385
V1 0.01016 0.01342 -0.01292
V2 0.01311 -0.00728 -0.01062
V3 0.01982 0.01413 0.00721
V4 0.01776 -0.01302 0.00665
Se1 -0.00044 -0.00006 0.00039
Se2 -0.00025 0.00015 -0.00004
Se3 0.00025 0.00000 0.00125
Se4 -0.00238 0.00011 -0.00059
Se5 0.00039 -0.00011 -0.00041
Se6 -0.00013 -0.00015 0.00166
Se7 0.00017 -0.00092 0.00260
Se8 0.00468 0.00031 -0.00151
Se9 0.00025 0.00010 0.00036
Se10 0.00024 0.00004 -0.00063
Se11 -0.00024 0.00050 -0.00192
Se12 0.00123 -0.00005 -0.00059
Se13 -0.00022 0.00011 0.00032
Se14 0.00023 -0.00008 -0.00020
Se15 -0.00114 -0.00099 -0.00176
Se16 -0.00106 -0.00021 -0.00067
Ba1 0.00004 0.00002 -0.00087
Ba2 -0.00012 -0.00024 0.00014
Ba3 -0.00301 -0.00076 0.00013
Ba4 -0.00807 -0.00032 0.00052
Ba5 0.00204 0.00274 -0.00468
Ba6 0.00001 -0.00003 -0.00086
Ba7 -0.00013 0.00015 0.00039
Ba8 0.00311 -0.00020 -0.00123
Ba9 0.00441 0.00025 0.00103
Ba10 0.00136 -0.00196 -0.00190
Ba11 -0.00019 -0.00001 -0.00117
Ba12 0.00006 0.00014 0.00074
Ba13 0.00311 0.00069 -0.00079
Ba14 0.02083 0.00030 0.00054
Ba15 0.00151 0.00264 0.00720
Ba16 0.00009 0.00007 -0.00047
Ba17 0.00003 -0.00012 0.00050
Ba18 -0.00400 0.00078 0.00404
Ba19 -0.08189 -0.00905 -0.02089
Ba20 0.00137 -0.00264 0.00698

Ba19 moved by -0.01500 -0.00001 0.00002
N1 -0.01490 -0.00539 -0.01205
N2 0.01021 -0.00131 -0.00305
N3 0.00222 0.00005 0.00149
N4 -0.01059 0.00218 -0.00627
N5 0.01734 0.00394 -0.00148
N6 0.00426 0.01354 -0.00210
N7 0.00159 -0.00259 0.00305
N8 0.00759 -0.00205 0.00342
V1 -0.01553 -0.01273 0.01200
V2 -0.01701 0.00599 0.00839
V3 -0.01978 -0.01418 -0.00983
V4 -0.02081 0.00467 -0.00612
Se1 0.00023 -0.00017 0.00025
Se2 -0.00022 0.00010 -0.00085
Se3 -0.00101 -0.00047 -0.00341
Se4 0.00199 -0.00014 0.00003
Se5 -0.00029 -0.00016 0.00064
Se6 -0.00016 -0.00001 0.00076
Se7 -0.00061 0.00055 -0.00437
Se8 -0.00445 -0.00016 0.00065
Se9 -0.00045 0.00018 0.00031
Se10 0.00016 -0.00011 0.00015
Se11 0.00011 -0.00040 -0.00015
Se12 -0.00091 0.00032 -0.00060
Se13 0.00039 0.00022 -0.00031
Se14 0.00008 0.00009 0.00043
Se15 0.00020 0.00080 0.00214
Se16 0.00104 0.00026 -0.00055
Ba1 0.00006 0.00002 -0.00083
Ba2 -0.00028 -0.00008 -0.00063
Ba3 0.00260 -0.00103 -0.00126
Ba4 0.00659 -0.00224 0.00051
Ba5 -0.00223 -0.00261 0.00648
Ba6 -0.00009 -0.00002 -0.00019
Ba7 -0.00035 -0.00003 -0.00070
Ba8 -0.00193 0.00009 0.00085
Ba9 -0.00428 -0.00024 0.00082
Ba10 -0.00116 0.00129 0.00462
Ba11 -0.00011 -0.00001 -0.00107
Ba12 0.00023 -0.00004 0.00217
Ba13 -0.00297 0.00061 -0.00028
Ba14 -0.02140 0.00067 0.00035
Ba15 -0.00126 -0.00280 -0.00490
Ba16 0.00001 0.00005 -0.00072
Ba17 0.00028 0.00018 0.00231
Ba18 0.00560 -0.00010 -0.00615
Ba19 0.08121 0.01038 0.01949
Ba20 -0.00101 0.00286 -0.00360

Ba19 moved by -0.00001 0.01500 0.00000
N1 0.00256 0.00860 0.01177
N2 -0.00135 0.00103 -0.00081
N3 0.00088 -0.00931 0.00141
N4 0.00029 0.00895 -0.00814
N5 0.00392 0.00161 -0.00153
N6 -0.01080 -0.00610 -0.00306
N7 0.00038 0.01171 -0.00155
N8 0.01446 -0.00025 0.00556
V1 0.01088 0.01609 -0.01428
V2 -0.01379 0.00895 0.00962
V3 0.01410 -0.00035 0.00996
V4 -0.01268 -0.00862 -0.00521
Se1 -0.00015 0.00013 0.00024
Se2 -0.00019 0.00011 -0.00021
Se3 0.00057 -0.00149 -0.00307
Se4 -0.00021 0.00071 -0.00019
Se5 0.00011 0.00003 -0.00024
Se6 -0.00021 -0.00003 0.00089
Se7 -0.00155 0.00063 0.00198
Se8 0.00007 0.00401 -0.00022
Se9 -0.00004 -0.00011 0.00048
Se10 0.00021 0.00001 -0.00056
Se11 -0.00008 0.00053 -0.00040
Se12 0.00018 -0.00187 -0.00096
Se13 0.00005 -0.00008 0.00013
Se14 0.00012 -0.00001 0.00049
Se15 -0.00051 -0.00104 -0.00078
Se16 -0.00014 -0.00076 -0.00070
Ba1 0.00003 -0.00001 -0.00091
Ba2 -0.00017 -0.00022 -0.00054
Ba3 -0.00058 0.00149 -0.00216
Ba4 -0.00124 0.01488 0.00106
Ba5 0.00239 0.00172 -0.00329
Ba6 -0.00001 0.00000 -0.00067
Ba7 -0.00020 0.00012 0.00021
Ba8 0.00118 0.00172 -0.00108
Ba9 0.00067 0.00343 0.00140
Ba10 -0.00138 0.00013 0.00429
Ba11 -0.00013 -0.00003 -0.00100
Ba12 0.00012 0.00014 0.00206
Ba13 0.00053 -0.00133 0.00041
Ba14 0.00000 -0.00529 0.00010
Ba15 0.00330 0.00160 0.00681
Ba16 0.00004 0.00008 -0.00056
Ba17 0.00009 -0.00004 0.00066
Ba18 0.00106 -0.00349 0.00229
Ba19 -0.00970 -0.05061 -0.00615
Ba20 -0.00291 0.00256 -0.00370

Ba19 moved by 0.00001 -0.01500 0.00000
N1 -0.00413 -0.01081 -0.01284
N2 0.00050 -0.00093 -0.00011
N3 0.00235 0.00783 0.00101
N4 -0.00102 -0.00691 0.01045
N5 -0.00167 0.00030 0.00033
N6 0.01271 0.00578 0.00521
N7 0.00178 -0.00978 0.00283
N8 -0.00642 0.00846 -0.00606
V1 -0.01636 -0.01525 0.01341
V2 0.00966 -0.01017 -0.01171
V3 -0.01422 -0.00017 -0.01264
V4 0.00954 0.00064 0.00567
Se1 -0.00006 -0.00037 0.00041
Se2 -0.00028 0.00014 -0.00068
Se3 -0.00131 0.00101 0.00088
Se4 -0.00017 -0.00074 -0.00041
Se5 -0.00002 -0.00030 0.00047
Se6 -0.00009 -0.00013 0.00153
Se7 0.00114 -0.00102 -0.00376
Se8 0.00013 -0.00386 -0.00058
Se9 -0.00016 0.00039 0.00019
Se10 0.00019 -0.00008 0.00009
Se11 -0.00005 -0.00043 -0.00167
Se12 0.00014 0.00215 -0.00019
Se13 0.00012 0.00041 -0.00013
Se14 0.00021 0.00002 -0.00027
Se15 -0.00044 0.00086 0.00120
Se16 0.00012 0.00082 -0.00052
Ba1 0.00007 0.00005 -0.00078
Ba2 -0.00023 -0.00010 0.00005
Ba3 0.00019 -0.00329 0.00106
Ba4 -0.00017 -0.01734 -0.00003
Ba5 -0.00254 -0.00163 0.00513
Ba6 -0.00006 -0.00006 -0.00039
Ba7 -0.00029 -0.00001 -0.00053
Ba8 -0.00002 -0.00183 0.00069
Ba9 -0.00056 -0.00342 0.00046
Ba10 0.00162 -0.00076 -0.00156
Ba11 -0.00017 0.00001 -0.00126
Ba12 0.00017 -0.00004 0.00085
Ba13 -0.00040 0.00264 -0.00150
Ba14 -0.00024 0.00623 0.00081
Ba15 -0.00312 -0.00170 -0.00452
Ba16 0.00007 0.00003 -0.00063
Ba17 0.00023 0.00009 0.00215
Ba18 0.00061 0.00415 -0.00440
Ba19 0.00963 0.05146 0.00507
Ba20 0.00319 -0.00238 0.00705

Ba19 moved by -0.00356 -0.00351 0.01414
N1 -0.00367 -0.00524 0.00643
N2 0.00033 0.00004 0.00020
N3 0.00232 0.00083 0.00242
N4 -0.00433 0.00154 0.01278
N5 0.00042 0.00064 0.00022
N6 0.00715 0.00200 0.01203
N7 0.00203 -0.00190 0.00725
N8 -0.00001 0.00752 0.00207
V1 -0.00975 -0.00682 0.00033
V2 -0.00084 -0.00132 -0.00533
V3 -0.00269 0.00394 -0.00962
V4 0.00392 -0.00585 0.00212
Se1 0.00007 -0.00027 -0.00119
Se2 0.00021 0.00060 -0.00244
Se3 0.00096 -0.00173 -0.00229
Se4 0.00066 -0.00001 -0.00014
Se5 0.00007 -0.00023 -0.00267
Se6 0.00022 -0.00045 -0.00100
Se7 0.00302 0.00311 -0.00560
Se8 -0.00088 -0.00131 0.02513
Se9 -0.00037 0.00032 -0.00125
Se10 -0.00031 -0.00054 -0.00187
Se11 -0.00073 0.00038 -0.00174
Se12 -0.00016 0.00008 -0.00024
Se13 0.00040 0.00032 -0.00199
Se14 -0.00037 0.00055 -0.00170
Se15 -0.00099 -0.00017 0.00006
Se16 0.00024 0.00007 0.00000
Ba1 0.00001 -0.00004 0.00079
Ba2 -0.00012 -0.00023 0.00151
Ba3 0.00122 -0.00265 0.00028
Ba4 -0.00019 -0.00515 -0.00304
Ba5 -0.00554 -0.00578 0.00360
Ba6 -0.00004 -0.00012 0.00422
Ba7 -0.00014 0.00012 0.00129
Ba8 -0.00067 -0.00093 -0.00015
Ba9 -0.00056 -0.00081 -0.00107
Ba10 -0.00357 0.00364 0.00359
Ba11 -0.00011 0.00006 0.00040
Ba12 0.00003 0.00014 0.00341
Ba13 -0.00172 0.00164 -0.00040
Ba14 -0.00349 0.00169 -0.00399
Ba15 0.00472 0.00450 0.00112
Ba16 0.00003 0.00010 0.00071
Ba17 0.00012 -0.00001 0.00421
Ba18 0.00596 0.00343 0.01250
Ba19 0.00158 0.00957 -0.06485
Ba20 0.00575 -0.00534 0.00378

Ba19 moved by 0.00356 0.00351 -0.01414
N1 0.00296 0.00367 -0.00734
N2 -0.00114 0.00006 -0.00112
N3 0.00089 -0.00215 0.00005
N4 0.00433 -0.00034 -0.01034
N5 0.00175 0.00127 -0.00140
N6 -0.00511 -0.00241 -0.00989
N7 0.00008 0.00383 -0.00609
N8 0.00816 0.00073 -0.00247
V1 0.00442 0.00760 -0.00139
V2 -0.00307 -0.00010 0.00302
V3 0.00233 -0.00447 0.00677
V4 -0.00717 -0.00224 -0.00176
Se1 -0.00028 0.00003 0.00185
Se2 -0.00068 -0.00036 0.00157
Se3 -0.00171 0.00124 0.00015
Se4 -0.00106 -0.00002 -0.00048
Se5 0.00003 -0.00004 0.00289
Se6 -0.00052 0.00029 0.00344
Se7 -0.00342 -0.00346 0.00383
Se8 0.00113 0.00144 -0.02771
Se9 0.00017 -0.00003 0.00194
Se10 0.00072 0.00047 0.00141
Se11 0.00059 -0.00027 -0.00032
Se12 0.00049 0.00019 -0.00096
Se13 -0.00023 0.00001 0.00200
Se14 0.00069 -0.00054 0.00193
Se15 0.00003 -0.00002 0.00038
Se16 -0.00027 -0.00001 -0.00124
Ba1 0.00010 0.00007 -0.00249
Ba2 -0.00028 -0.00010 -0.00201
Ba3 -0.00160 0.00082 -0.00141
Ba4 -0.00127 0.00261 0.00410
Ba5 0.00546 0.00599 -0.00179
Ba6 -0.00004 0.00006 -0.00534
Ba7 -0.00034 -0.00001 -0.00163
Ba8 0.00183 0.00080 -0.00026
Ba9 0.00068 0.00081 0.00296
Ba10 0.00383 -0.00434 -0.00086
Ba11 -0.00019 -0.00008 -0.00265
Ba12 0.00026 -0.00004 -0.00052
Ba13 0.00183 -0.00032 -0.00071
Ba14 0.00326 -0.00073 0.00491
Ba15 -0.00453 -0.00466 0.00126
Ba16 0.00008 0.00002 -0.00190
Ba17 0.00019 0.00007 -0.00140
Ba18 -0.00420 -0.00267 -0.01438
Ba19 -0.00348 -0.00834 0.06564
Ba20 -0.00551 0.00561 -0.00038

Ba20 moved by 0.01500 0.00001 -0.00002
N1 0.00200 -0.00085 -0.00076
N2 -0.00107 -0.00061 0.00079
N3 0.00280 -0.00093 0.00147
N4 0.00800 -0.00147 -0.00017
N5 0.00219 0.00122 0.00124
N6 -0.00273 -0.00004 -0.00045
N7 0.00031 0.00140 0.00042
N8 0.00202 0.00310 -0.00116
V1 -0.00327 0.00042 -0.00026
V2 -0.00554 0.00030 0.00013
V3 0.00093 -0.00062 -0.00033
V4 0.00001 -0.00372 0.00041
Se1 -0.00009 -0.00010 0.00055
Se2 -0.00211 0.00012 -0.00038
Se3 -0.00040 -0.00025 -0.00141
Se4 0.00594 0.00455 0.00137
Se5 -0.00001 -0.00010 -0.00037
Se6 -0.00150 -0.00008 0.00118
Se7 -0.00012 -0.00014 -0.00104
Se8 0.00723 -0.00579 -0.00112
Se9 -0.00018 0.00012 -0.00011
Se10 0.00169 -0.00003 -0.00026
Se11 -0.00005 0.00006 -0.00120
Se12 0.00857 0.00712 -0.00207
Se13 0.00008 0.00015 0.00024
Se14 0.00363 -0.00017 -0.00085
Se15 -0.00060 -0.00017 0.00011
Se16 0.00692 -0.00537 0.00025
Ba1 0.00081 0.00095 0.00299
Ba2 -0.00030 -0.00016 -0.00006
Ba3 -0.00015 -0.00085 -0.00021
Ba4 0.00189 0.00292 0.00715
Ba5 0.01964 0.00016 0.00057
Ba6 0.00056 -0.00100 -0.00467
Ba7 -0.00032 0.00006 -0.00006
Ba8 0.00048 -0.00008 -0.00033
Ba9 0.00236 -0.00132 -0.00260
Ba10 0.00836 -0.00051 0.00119
Ba11 0.00036 0.00088 -0.00497
Ba12 0.00022 0.00005 0.00158
Ba13 0.00009 0.00071 -0.00076
Ba14 0.00079 0.00508 -0.00675
Ba15 -0.00772 -0.00025 0.00091
Ba16 0.00095 -0.00115 0.00358
Ba17 0.00019 0.00003 0.00149
Ba18 0.00086 0.00036 -0.00064
Ba19 0.00039 -0.00246 0.00495
Ba20 -0.06397 -0.00159 0.00027

Ba20 moved by -0.01500 -0.00001 0.00002
N1 -0.00281 -0.00078 -0.00013
N2 0.00024 0.00071 -0.00172
N3 0.00039 -0.00034 0.00098
N4 -0.00810 0.00274 0.00274
N5 -0.00010 0.00067 -0.00246
N6 0.00470 -0.00043 0.00260
N7 0.00166 0.00057 0.00075
N8 0.00613 0.00517 0.00071
V1 -0.00197 0.00041 -0.00073
V2 0.00170 -0.00175 -0.00244
V3 -0.00116 0.00016 -0.00246
V4 -0.00324 -0.00441 -0.00001
Se1 -0.00012 -0.00013 0.00010
Se2 0.00164 0.00012 -0.00047
Se3 -0.00036 -0.00022 -0.00073
Se4 -0.00670 -0.00498 -0.00206
Se5 0.00010 -0.00017 0.00060
Se6 0.00120 -0.00007 0.00125
Se7 -0.00029 -0.00023 -0.00074
Se8 -0.00662 0.00547 0.00022
Se9 -0.00003 0.00017 0.00079
Se10 -0.00129 -0.00004 -0.00020
Se11 -0.00008 0.00004 -0.00087
Se12 -0.00784 -0.00635 0.00080
Se13 0.00009 0.00018 -0.00022
Se14 -0.00333 0.00019 0.00117
Se15 -0.00035 -0.00002 0.00031
Se16 -0.00733 0.00588 -0.00152
Ba1 -0.00069 -0.00093 -0.00469
Ba2 -0.00010 -0.00016 -0.00042
Ba3 -0.00025 -0.00095 -0.00091
Ba4 -0.00339 -0.00543 -0.00609
Ba5 -0.01978 -0.00003 0.00130
Ba6 -0.00065 0.00093 0.00356
Ba7 -0.00017 0.00006 -0.00026
Ba8 0.00069 -0.00004 -0.00007
Ba9 -0.00224 0.00136 0.00449
Ba10 -0.00812 -0.00017 0.00155
Ba11 -0.00067 -0.00089 0.00272
Ba12 0.00006 0.00005 0.00132
Ba13 0.00005 0.00061 -0.00034
Ba14 -0.00101 -0.00412 0.00766
Ba15 0.00793 0.00011 0.00146
Ba16 -0.00084 0.00127 -0.00479
Ba17 0.00012 0.00003 0.00130
Ba18 0.00080 0.00033 -0.00138
Ba19 -0.00199 0.00363 -0.00607
Ba20 0.06427 0.00171 0.00327

Ba20 moved by -0.00001 0.01500 0.00000
N1 -0.00092 -0.00565 0.00194
N2 -0.00139 -0.00139 0.00010
N3 0.00203 -0.00104 -0.00087
N4 -0.00182 0.00824 0.00129
N5 -0.00036 0.00224 -0.00027
N6 0.00044 0.00219 0.00020
N7 0.00121 0.00109 0.00122
N8 0.00308 0.00222 -0.00129
V1 -0.00200 0.00264 -0.00191
V2 -0.00059 -0.00329 -0.00168
V3 0.00014 -0.00111 -0.00084
V4 -0.00042 -0.00335 0.00042
Se1 -0.00014 -0.00018 0.00077
Se2 -0.00024 0.00161 -0.00039
Se3 -0.00020 -0.00014 -0.00082
Se4 0.00485 0.00660 0.00135
Se5 0.00008 -0.00019 0.00058
Se6 -0.00016 -0.00143 0.00121
Se7 -0.00024 -0.00027 -0.00080
Se8 -0.00537 0.00705 0.00037
Se9 -0.00009 0.00017 0.00011
Se10 0.00021 -0.00193 -0.00017
Se11 -0.00006 0.00004 -0.00096
Se12 0.00676 0.00835 -0.00215
Se13 0.00008 0.00017 -0.00023
Se14 0.00000 0.00355 0.00115
Se15 -0.00052 -0.00005 0.00035
Se16 -0.00604 0.00755 -0.00160
Ba1 0.00083 0.00051 0.00284
Ba2 -0.00021 -0.00026 -0.00035
Ba3 -0.00022 -0.00093 -0.00030
Ba4 0.00314 0.00040 0.00696
Ba5 -0.00019 -0.00807 0.00091
Ba6 -0.00101 0.00061 0.00361
Ba7 -0.00025 0.00010 -0.00026
Ba8 0.00064 -0.00015 -0.00017
Ba9 -0.00127 0.00064 0.00436
Ba10 -0.00003 0.00802 0.00141
Ba11 0.00090 0.00077 -0.00516
Ba12 0.00015 0.00013 0.00135
Ba13 0.00008 0.00076 -0.00095
Ba14 0.00421 0.00434 -0.00760
Ba15 0.00027 0.01881 0.00139
Ba16 -0.00115 0.00089 -0.00473
Ba17 0.00016 -0.00004 0.00130
Ba18 0.00079 0.00039 -0.00131
Ba19 -0.00353 0.00308 -0.00644
Ba20 -0.00147 -0.06373 0.00593

Ba20 moved by 0.00001 -0.01500 0.00000
N1 0.00011 0.00408 -0.00291
N2 0.00058 0.00149 -0.00104
N3 0.00117 -0.00023 0.00329
N4 0.00176 -0.00693 0.00129
N5 0.00247 -0.00036 -0.00092
N6 0.00158 -0.00267 0.00204
N7 0.00076 0.00088 -0.00005
N8 0.00506 0.00606 0.00084
V1 -0.00327 -0.00182 0.00096
V2 -0.00327 0.00182 -0.00062
V3 -0.00039 0.00068 -0.00199
V4 -0.00283 -0.00479 -0.00002
Se1 -0.00006 -0.00006 -0.00011
Se2 -0.00024 -0.00136 -0.00048
Se3 -0.00056 -0.00032 -0.00132
Se4 -0.00567 -0.00699 -0.00204
Se5 0.00002 -0.00008 -0.00035
Se6 -0.00015 0.00128 0.00121
Se7 -0.00018 -0.00010 -0.00098
Se8 0.00605 -0.00730 -0.00127
Se9 -0.00011 0.00012 0.00057
Se10 0.00020 0.00187 -0.00027
Se11 -0.00007 0.00006 -0.00111
Se12 -0.00596 -0.00767 0.00088
Se13 0.00009 0.00016 0.00026
Se14 0.00032 -0.00352 -0.00082
Se15 -0.00043 -0.00013 0.00008
Se16 0.00556 -0.00711 0.00033
Ba1 -0.00073 -0.00046 -0.00454
Ba2 -0.00019 -0.00006 -0.00013
Ba3 -0.00018 -0.00088 -0.00083
Ba4 -0.00458 -0.00299 -0.00591
Ba5 0.00003 0.00819 0.00095
Ba6 0.00095 -0.00066 -0.00472
Ba7 -0.00024 0.00001 -0.00008
Ba8 0.00052 0.00002 -0.00023
Ba9 0.00137 -0.00064 -0.00248
Ba10 0.00028 -0.00870 0.00133
Ba11 -0.00119 -0.00080 0.00290
Ba12 0.00014 -0.00003 0.00155
Ba13 0.00005 0.00056 -0.00015
Ba14 -0.00452 -0.00333 0.00854
Ba15 -0.00007 -0.01894 0.00097
Ba16 0.00124 -0.00079 0.00352
Ba17 0.00015 0.00010 0.00151
Ba18 0.00088 0.00030 -0.00071
Ba19 0.00199 -0.00187 0.00534
Ba20 0.00171 0.06383 -0.00239

Ba20 moved by -0.00356 -0.00351 0.01414
N1 -0.00240 0.00053 0.00344
N2 0.00162 0.00112 -0.00240
N3 0.00105 -0.00470 -0.00022
N4 0.00383 -0.00581 0.00450
N5 0.00931 0.00254 -0.00351
N6 0.00082 -0.00121 0.00383
N7 0.00159 0.00086 -0.00067
N8 0.00467 0.00495 0.00003
V1 -0.00178 0.00294 -0.00136
V2 -0.01194 0.00574 0.01235
V3 -0.00191 0.00024 -0.00124
V4 -0.00357 -0.00450 0.00106
Se1 0.00037 0.00042 -0.00246
Se2 0.00025 -0.00025 -0.00101
Se3 -0.00116 -0.00037 -0.00464
Se4 -0.00231 -0.00237 0.00406
Se5 -0.00044 0.00042 -0.00254
Se6 0.00014 0.00026 0.00086
Se7 -0.00056 -0.00018 -0.00304
Se8 -0.00122 0.00073 0.00509
Se9 -0.00058 -0.00036 -0.00200
Se10 -0.00013 0.00040 -0.00071
Se11 0.00004 -0.00003 -0.00385
Se12 -0.00400 -0.00413 0.00524
Se13 0.00059 -0.00037 -0.00253
Se14 -0.00062 -0.00076 0.00786
Se15 -0.00012 -0.00035 -0.00209
Se16 -0.00035 -0.00050 0.00449
Ba1 0.00341 0.00341 -0.00027
Ba2 -0.00017 -0.00006 0.00562
Ba3 0.00013 -0.00068 0.00101
Ba4 0.00465 0.00336 -0.00014
Ba5 -0.00457 0.00187 -0.00342
Ba6 -0.00392 0.00409 0.00179
Ba7 -0.00019 0.00004 0.00230
Ba8 0.00003 0.00063 0.00226
Ba9 -0.00291 0.00270 0.00008
Ba10 -0.00162 -0.00229 -0.00017
Ba11 -0.00438 -0.00434 0.00318
Ba12 0.00008 0.00008 0.00387
Ba13 -0.00018 -0.00052 0.00243
Ba14 -0.00719 -0.00986 0.00659
Ba15 0.00173 -0.00477 -0.00370
Ba16 0.00420 -0.00395 0.00191
Ba17 0.00014 0.00001 0.00373
Ba18 0.00100 -0.00010 0.00110
Ba19 0.00460 -0.00435 0.00158
Ba20 0.01415 0.01940 -0.04841

Ba20 moved by 0.00356 0.00351 -0.01414
N1 0.00156 -0.00213 -0.00426
N2 -0.00241 -0.00100 0.00145
N3 0.00213 0.00335 0.00264
N4 -0.00364 0.00687 -0.00075
N5 -0.00710 -0.00064 0.00226
N6 0.00120 0.00071 -0.00153
N7 0.00039 0.00111 0.00184
N8 0.00349 0.00335 -0.00046
V1 -0.00345 -0.00206 0.00035
V2 0.00795 -0.00707 -0.01431
V3 0.00164 -0.00066 -0.00160
V4 0.00030 -0.00365 -0.00066
Se1 -0.00058 -0.00066 0.00310
Se2 -0.00074 0.00050 0.00011
Se3 0.00039 -0.00009 0.00247
Se4 0.00188 0.00230 -0.00469
Se5 0.00054 -0.00069 0.00276
Se6 -0.00045 -0.00042 0.00153
Se7 0.00014 -0.00019 0.00125
Se8 0.00140 -0.00054 -0.00590
Se9 0.00038 0.00065 0.00267
Se10 0.00054 -0.00047 0.00023
Se11 -0.00016 0.00013 0.00178
Se12 0.00443 0.00452 -0.00639
Se13 -0.00042 0.00070 0.00254
Se14 0.00093 0.00076 -0.00862
Se15 -0.00082 0.00017 0.00251
Se16 0.00035 0.00053 -0.00570
Ba1 -0.00332 -0.00340 -0.00138
Ba2 -0.00023 -0.00026 -0.00615
Ba3 -0.00053 -0.00112 -0.00214
Ba4 -0.00610 -0.00589 0.00110
Ba5 0.00443 -0.00175 0.00527
Ba6 0.00389 -0.00420 -0.00289
Ba7 -0.00030 0.00008 -0.00262
Ba8 0.00114 -0.00073 -0.00265
Ba9 0.00300 -0.00266 0.00175
Ba10 0.00189 0.00163 0.00293
Ba11 0.00416 0.00439 -0.00548
Ba12 0.00020 0.00002 -0.00096
Ba13 0.00031 0.00183 -0.00352
Ba14 0.00680 0.01067 -0.00567
Ba15 -0.00153 0.00463 0.00603
Ba16 -0.00414 0.00411 -0.00310
Ba17 0.00017 0.00005 -0.00092
Ba18 0.00067 0.00079 -0.00312
Ba19 -0.00610 0.00549 -0.00272
Ba20 -0.01412 -0.01906 0.05145
```

### The stretched cell

Its vectors, as rows in Å, are:

```
 9.2915  -0.0002   0.0023
-0.0081   9.3219   0.0012
-4.2180  -4.1734  16.8632
```

It returned this stress in GPa, positive in tension:

```
0.5067  0.0013  0.0002
0.0013  0.5066  0.0000
0.0002  0.0000  0.5019
```

So its pressure is -0.5053 GPa from the relaxed cell's 0.0002, at a volume +1.20% from it. The largest force left on an atom is 5.6 meV/Å. Its displaced cells returned these forces in eV/Å, with the shifts in Å:

```
at rest
N1 -0.00042 -0.00089 -0.00027
N2 -0.00015 -0.00001 -0.00053
N3 0.00145 -0.00036 0.00118
N4 0.00015 0.00043 0.00117
N5 0.00102 0.00100 -0.00057
N6 0.00101 -0.00036 0.00120
N7 0.00083 0.00132 0.00080
N8 0.00379 0.00411 -0.00034
V1 -0.00236 0.00071 -0.00057
V2 -0.00191 -0.00096 -0.00103
V3 -0.00028 -0.00019 -0.00141
V4 -0.00155 -0.00423 0.00018
Se1 -0.00009 -0.00010 0.00031
Se2 -0.00024 0.00012 -0.00037
Se3 -0.00036 -0.00025 -0.00095
Se4 -0.00022 0.00000 -0.00029
Se5 0.00003 -0.00012 0.00014
Se6 -0.00017 -0.00008 0.00119
Se7 -0.00021 -0.00015 -0.00085
Se8 0.00011 0.00007 -0.00041
Se9 -0.00009 0.00014 0.00034
Se10 0.00021 -0.00004 -0.00016
Se11 -0.00009 0.00005 -0.00088
Se12 0.00016 0.00015 -0.00064
Se13 0.00008 0.00016 0.00003
Se14 0.00015 0.00000 0.00017
Se15 -0.00045 -0.00007 0.00017
Se16 0.00001 0.00002 -0.00060
Ba1 0.00006 0.00002 -0.00086
Ba2 -0.00021 -0.00016 -0.00023
Ba3 -0.00028 -0.00087 -0.00072
Ba4 -0.00067 -0.00121 0.00056
Ba5 -0.00005 0.00004 0.00086
Ba6 -0.00005 -0.00003 -0.00056
Ba7 -0.00024 0.00006 -0.00018
Ba8 0.00054 -0.00007 -0.00027
Ba9 -0.00005 0.00004 0.00094
Ba10 0.00013 -0.00034 0.00144
Ba11 -0.00015 -0.00001 -0.00110
Ba12 0.00014 0.00004 0.00131
Ba13 0.00002 0.00063 -0.00062
Ba14 -0.00011 0.00047 0.00053
Ba15 0.00007 -0.00011 0.00110
Ba16 0.00006 0.00005 -0.00059
Ba17 0.00017 0.00004 0.00123
Ba18 0.00082 0.00033 -0.00106
Ba19 -0.00070 0.00047 -0.00038
Ba20 0.00011 0.00012 0.00170

N1 moved by 0.01500 0.00000 0.00000
N1 -0.09876 -0.06009 0.07109
N2 0.01059 0.00237 -0.01344
N3 -0.00417 -0.00353 0.00337
N4 -0.01024 0.00782 0.00741
N5 0.00712 0.00000 -0.00326
N6 0.00612 0.00147 0.00286
N7 0.00840 0.00038 0.00263
N8 0.01274 0.00535 0.00371
V1 0.06312 0.04186 -0.07339
V2 0.00048 0.00144 -0.00261
V3 -0.00453 -0.00035 -0.00339
V4 -0.01281 -0.00585 0.00019
Se1 -0.00005 0.00010 -0.00043
Se2 0.00029 0.00022 -0.00091
Se3 -0.00171 0.00068 -0.00428
Se4 0.00035 0.00015 0.00232
Se5 -0.00005 0.00008 -0.00035
Se6 0.00018 -0.00015 0.00038
Se7 -0.00260 -0.00242 0.00250
Se8 0.00147 0.00254 -0.00579
Se9 -0.00006 -0.00010 -0.00014
Se10 0.00004 -0.00021 -0.00086
Se11 0.00010 -0.00023 -0.00099
Se12 0.00065 -0.00160 -0.00203
Se13 0.00007 -0.00006 -0.00108
Se14 -0.00039 0.00009 -0.00026
Se15 -0.00004 0.00025 0.00003
Se16 0.00024 0.00025 0.00093
Ba1 0.00003 0.00004 -0.00097
Ba2 -0.00017 -0.00014 0.00040
Ba3 0.00086 0.00044 -0.00055
Ba4 -0.00172 0.00753 -0.00269
Ba5 -0.00261 -0.00067 0.00061
Ba6 -0.00004 -0.00001 0.00140
Ba7 -0.00019 0.00003 0.00050
Ba8 -0.00142 0.00084 0.00326
Ba9 -0.00555 -0.00143 0.00024
Ba10 -0.00318 0.00026 0.00226
Ba11 -0.00015 -0.00004 -0.00003
Ba12 0.00008 0.00007 0.00260
Ba13 -0.00019 -0.00023 0.00074
Ba14 0.01284 -0.00116 0.00151
Ba15 0.00917 0.00271 0.00817
Ba16 0.00005 0.00007 -0.00051
Ba17 0.00009 0.00001 0.00140
Ba18 0.00087 -0.00083 -0.00272
Ba19 0.01211 0.00238 0.00029
Ba20 0.00249 -0.00043 0.00000

N1 moved by -0.01500 0.00000 0.00000
N1 0.09721 0.05783 -0.07407
N2 -0.01126 -0.00246 0.01271
N3 0.00718 0.00170 -0.00109
N4 0.01044 -0.00689 -0.00498
N5 -0.00489 0.00210 0.00215
N6 -0.00406 -0.00210 -0.00051
N7 -0.00670 0.00228 -0.00100
N8 -0.00511 0.00281 -0.00438
V1 -0.06740 -0.04052 0.07402
V2 -0.00436 -0.00322 0.00053
V3 0.00393 -0.00011 0.00056
V4 0.00980 -0.00258 0.00015
Se1 -0.00014 -0.00029 0.00105
Se2 -0.00078 0.00002 0.00017
Se3 0.00096 -0.00118 0.00234
Se4 -0.00078 -0.00016 -0.00290
Se5 0.00011 -0.00031 0.00063
Se6 -0.00051 -0.00002 0.00199
Se7 0.00220 0.00213 -0.00411
Se8 -0.00128 -0.00239 0.00492
Se9 -0.00011 0.00037 0.00082
Se10 0.00038 0.00013 0.00057
Se11 -0.00028 0.00032 -0.00075
Se12 -0.00035 0.00189 0.00075
Se13 0.00009 0.00037 0.00113
Se14 0.00068 -0.00010 0.00060
Se15 -0.00085 -0.00040 0.00031
Se16 -0.00019 -0.00020 -0.00211
Ba1 0.00010 0.00000 -0.00074
Ba2 -0.00026 -0.00018 -0.00088
Ba3 -0.00139 -0.00215 -0.00089
Ba4 0.00051 -0.00990 0.00379
Ba5 0.00249 0.00074 0.00112
Ba6 -0.00006 -0.00005 -0.00251
Ba7 -0.00029 0.00009 -0.00087
Ba8 0.00245 -0.00095 -0.00375
Ba9 0.00540 0.00157 0.00164
Ba10 0.00341 -0.00092 0.00065
Ba11 -0.00016 0.00002 -0.00216
Ba12 0.00021 0.00001 0.00003
Ba13 0.00021 0.00145 -0.00197
Ba14 -0.01377 0.00254 -0.00040
Ba15 -0.00890 -0.00288 -0.00595
Ba16 0.00006 0.00003 -0.00067
Ba17 0.00025 0.00007 0.00104
Ba18 0.00078 0.00147 0.00057
Ba19 -0.01274 -0.00073 -0.00086
Ba20 -0.00226 0.00067 0.00337

N1 moved by -0.00001 0.01500 0.00000
N1 -0.05840 -0.12730 0.08921
N2 0.00914 -0.01216 0.00088
N3 0.00800 0.00665 -0.01011
N4 -0.00618 0.01822 0.01126
N5 0.00678 0.00937 0.00306
N6 0.00126 0.00605 0.00131
N7 0.00520 0.00024 0.00584
N8 0.00400 0.00293 -0.00003
V1 0.03187 0.10679 -0.08752
V2 -0.00003 -0.00841 -0.00783
V3 -0.00202 -0.00336 -0.00156
V4 -0.00469 -0.00143 0.00035
Se1 0.00010 0.00000 -0.00036
Se2 -0.00020 0.00069 -0.00116
Se3 -0.00156 0.00103 -0.00407
Se4 -0.00122 -0.00005 -0.00382
Se5 -0.00017 0.00000 -0.00047
Se6 -0.00016 -0.00054 0.00017
Se7 -0.00130 -0.00768 -0.00021
Se8 0.00244 0.00073 -0.00537
Se9 -0.00014 -0.00004 -0.00057
Se10 0.00009 -0.00035 -0.00034
Se11 -0.00015 -0.00059 -0.00126
Se12 -0.00044 0.00017 0.00134
Se13 0.00010 0.00001 -0.00120
Se14 0.00012 0.00050 -0.00051
Se15 -0.00026 0.00038 0.00056
Se16 0.00070 0.00017 0.00107
Ba1 -0.00002 0.00005 0.00078
Ba2 -0.00024 -0.00023 0.00049
Ba3 0.00184 -0.00038 0.00131
Ba4 0.01036 -0.00813 -0.00122
Ba5 -0.00031 -0.00296 0.00089
Ba6 0.00006 0.00002 0.00143
Ba7 -0.00027 0.00013 0.00040
Ba8 -0.00269 0.00059 0.00413
Ba9 -0.00654 -0.00286 -0.00045
Ba10 -0.00018 0.00245 0.00162
Ba11 -0.00009 -0.00008 -0.00092
Ba12 0.00013 0.00018 0.00278
Ba13 -0.00061 0.00031 -0.00183
Ba14 -0.00055 0.00420 -0.00524
Ba15 0.00202 0.01080 0.00846
Ba16 0.00001 0.00000 -0.00041
Ba17 0.00018 -0.00025 0.00204
Ba18 0.00166 -0.00020 -0.00293
Ba19 0.00219 0.00895 -0.00168
Ba20 0.00011 -0.00468 0.00178

N1 moved by 0.00001 -0.01500 0.00000
N1 0.05943 0.12586 -0.09452
N2 -0.00965 0.01224 -0.00207
N3 -0.00517 -0.00883 0.01290
N4 0.00648 -0.01721 -0.00887
N5 -0.00471 -0.00733 -0.00417
N6 0.00077 -0.00668 0.00105
N7 -0.00353 0.00239 -0.00418
N8 0.00355 0.00528 -0.00067
V1 -0.03863 -0.10589 0.09070
V2 -0.00377 0.00680 0.00576
V3 0.00148 0.00290 -0.00126
V4 0.00163 -0.00698 0.00003
Se1 -0.00028 -0.00020 0.00099
Se2 -0.00029 -0.00044 0.00042
Se3 0.00083 -0.00154 0.00216
Se4 0.00079 0.00002 0.00321
Se5 0.00023 -0.00023 0.00075
Se6 -0.00018 0.00037 0.00222
Se7 0.00098 0.00741 -0.00138
Se8 -0.00223 -0.00062 0.00452
Se9 -0.00003 0.00031 0.00125
Se10 0.00033 0.00027 0.00006
Se11 -0.00004 0.00069 -0.00049
Se12 0.00074 0.00016 -0.00261
Se13 0.00006 0.00031 0.00125
Se14 0.00018 -0.00051 0.00085
Se15 -0.00063 -0.00053 -0.00023
Se16 -0.00064 -0.00010 -0.00225
Ba1 0.00015 -0.00001 -0.00250
Ba2 -0.00019 -0.00009 -0.00096
Ba3 -0.00240 -0.00135 -0.00274
Ba4 -0.01174 0.00567 0.00233
Ba5 0.00020 0.00302 0.00085
Ba6 -0.00016 -0.00007 -0.00255
Ba7 -0.00021 0.00000 -0.00077
Ba8 0.00378 -0.00070 -0.00469
Ba9 0.00642 0.00291 0.00236
Ba10 0.00044 -0.00310 0.00127
Ba11 -0.00021 0.00005 -0.00129
Ba12 0.00016 -0.00010 -0.00017
Ba13 0.00067 0.00092 0.00057
Ba14 -0.00008 -0.00286 0.00631
Ba15 -0.00188 -0.01089 -0.00646
Ba16 0.00010 0.00010 -0.00078
Ba17 0.00016 0.00032 0.00040
Ba18 -0.00002 0.00085 0.00079
Ba19 -0.00299 -0.00751 0.00102
Ba20 0.00012 0.00488 0.00164

N1 moved by -0.00354 -0.00350 0.01415
N1 0.10961 0.13553 -0.25710
N2 -0.01779 0.00755 -0.00114
N3 0.00126 -0.01173 -0.01037
N4 0.01082 -0.01544 -0.01641
N5 -0.01164 -0.00728 -0.00317
N6 -0.00241 -0.00318 -0.00485
N7 -0.00399 0.00279 -0.00239
N8 -0.00121 0.00259 -0.00402
V1 -0.09330 -0.11938 0.23175
V2 -0.00277 -0.00088 0.00498
V3 0.00485 0.00080 0.00129
V4 0.00754 -0.00451 -0.00114
Se1 -0.00064 -0.00005 0.00371
Se2 -0.00054 -0.00027 0.00266
Se3 0.00204 -0.00180 0.00654
Se4 0.00333 -0.00367 -0.00002
Se5 0.00055 -0.00012 0.00340
Se6 -0.00031 0.00022 0.00430
Se7 0.00019 0.00405 0.00334
Se8 -0.00577 -0.00575 0.00380
Se9 0.00038 0.00016 0.00377
Se10 0.00038 -0.00016 0.00840
Se11 0.00001 0.00074 0.00107
Se12 -0.00336 0.00543 -0.00173
Se13 -0.00040 0.00012 0.00402
Se14 0.00044 -0.00036 0.00230
Se15 -0.00081 -0.00059 0.00167
Se16 0.00314 0.00393 -0.00325
Ba1 -0.00051 0.00072 -0.00442
Ba2 -0.00019 -0.00015 -0.00345
Ba3 -0.00424 -0.00145 -0.00385
Ba4 -0.00688 -0.00438 0.01069
Ba5 0.00113 0.00222 0.00436
Ba6 0.00056 0.00072 -0.00518
Ba7 -0.00028 0.00007 -0.00403
Ba8 0.00637 -0.00070 -0.00851
Ba9 0.00674 -0.00022 0.00757
Ba10 0.00199 -0.00230 0.00110
Ba11 0.00049 -0.00071 -0.00435
Ba12 0.00024 -0.00008 -0.00326
Ba13 0.00208 0.00123 -0.00249
Ba14 -0.00720 0.00559 0.01558
Ba15 -0.00369 -0.00321 0.00686
Ba16 -0.00061 -0.00071 -0.00325
Ba17 0.00013 0.00018 -0.00256
Ba18 -0.00109 0.00103 -0.00087
Ba19 0.00618 0.00976 0.01236
Ba20 -0.00077 0.00361 0.00643

N1 moved by 0.00354 0.00350 -0.01415
N1 -0.10139 -0.12521 0.24112
N2 0.01635 -0.00724 0.00007
N3 0.00222 0.00465 0.01215
N4 -0.01056 0.01615 0.01889
N5 0.01392 0.00924 0.00193
N6 0.00435 0.00251 0.00717
N7 0.00558 -0.00012 0.00392
N8 0.00852 0.00542 0.00322
V1 0.07958 0.11398 -0.21576
V2 -0.00096 0.00013 -0.00691
V3 -0.00541 -0.00123 -0.00403
V4 -0.01031 -0.00379 0.00151
Se1 0.00045 -0.00013 -0.00311
Se2 0.00006 0.00051 -0.00341
Se3 -0.00280 0.00127 -0.00854
Se4 -0.00378 0.00369 -0.00048
Se5 -0.00049 -0.00010 -0.00314
Se6 -0.00002 -0.00038 -0.00194
Se7 -0.00039 -0.00432 -0.00463
Se8 0.00604 0.00594 -0.00460
Se9 -0.00056 0.00010 -0.00310
Se10 0.00004 0.00009 -0.00877
Se11 -0.00018 -0.00064 -0.00279
Se12 0.00369 -0.00515 0.00049
Se13 0.00056 0.00019 -0.00398
Se14 -0.00014 0.00035 -0.00196
Se15 -0.00007 0.00043 -0.00137
Se16 -0.00312 -0.00390 0.00211
Ba1 0.00065 -0.00069 0.00270
Ba2 -0.00023 -0.00017 0.00299
Ba3 0.00373 -0.00022 0.00244
Ba4 0.00569 0.00186 -0.00963
Ba5 -0.00125 -0.00212 -0.00267
Ba6 -0.00068 -0.00078 0.00408
Ba7 -0.00019 0.00005 0.00370
Ba8 -0.00529 0.00068 0.00795
Ba9 -0.00696 0.00030 -0.00564
Ba10 -0.00176 0.00162 0.00180
Ba11 -0.00081 0.00069 0.00217
Ba12 0.00005 0.00016 0.00592
Ba13 -0.00203 -0.00006 0.00133
Ba14 0.00694 -0.00473 -0.01449
Ba15 0.00376 0.00273 -0.00613
Ba16 0.00073 0.00082 0.00209
Ba17 0.00021 -0.00010 0.00498
Ba18 0.00273 -0.00044 -0.00120
Ba19 -0.00745 -0.00874 -0.01321
Ba20 0.00101 -0.00337 -0.00310

N2 moved by 0.01500 0.00000 0.00000
N1 0.01060 0.00868 -0.01356
N2 -0.29783 0.05225 0.04997
N3 0.00545 -0.00658 -0.00247
N4 0.00478 0.00022 -0.00130
N5 -0.01090 -0.00042 -0.00127
N6 0.00864 -0.00450 0.01266
N7 0.00379 -0.00792 -0.00079
N8 0.02969 0.02500 0.01327
V1 0.07146 -0.02193 -0.00273
V2 -0.00130 0.00145 -0.00211
V3 -0.00162 0.00475 -0.00729
V4 0.16113 -0.03851 -0.04196
Se1 -0.00078 -0.00030 0.00037
Se2 -0.00019 0.00025 -0.00012
Se3 0.00120 -0.00023 0.00153
Se4 -0.00136 -0.00011 -0.00215
Se5 0.00074 -0.00019 -0.00007
Se6 -0.00016 -0.00020 0.00138
Se7 0.00771 0.00094 0.00553
Se8 0.00132 0.00050 -0.00061
Se9 0.00052 0.00006 -0.00044
Se10 0.00023 -0.00010 -0.00096
Se11 0.00093 -0.00206 -0.00506
Se12 0.00134 -0.00041 0.00011
Se13 -0.00043 0.00036 0.00048
Se14 0.00018 0.00010 -0.00047
Se15 -0.00140 0.00065 -0.00267
Se16 -0.00140 -0.00058 0.00067
Ba1 0.00008 -0.00006 -0.00024
Ba2 -0.00017 -0.00012 0.00161
Ba3 -0.00694 -0.00170 0.00354
Ba4 -0.01392 -0.00251 -0.00105
Ba5 0.00032 -0.00085 -0.00182
Ba6 -0.00006 -0.00010 -0.00035
Ba7 -0.00006 0.00008 0.00080
Ba8 0.01018 -0.00115 -0.00359
Ba9 0.01509 -0.00411 0.00013
Ba10 0.00036 0.00047 -0.00041
Ba11 -0.00018 0.00006 -0.00107
Ba12 -0.00007 0.00004 0.00063
Ba13 0.00554 -0.00051 -0.00191
Ba14 0.01164 -0.00104 -0.00308
Ba15 -0.00022 0.00114 0.00652
Ba16 0.00007 0.00013 -0.00051
Ba17 0.00001 0.00009 -0.00004
Ba18 -0.00318 0.00038 0.00004
Ba19 -0.01045 -0.00068 -0.00241
Ba20 -0.00040 -0.00075 0.00330

N2 moved by -0.01500 0.00000 0.00000
N1 -0.01124 -0.01012 0.01245
N2 0.31042 -0.05474 -0.05323
N3 -0.00278 0.00554 0.00460
N4 -0.00488 0.00063 0.00385
N5 0.01369 0.00254 0.00014
N6 -0.00710 0.00433 -0.01138
N7 -0.00211 0.01027 0.00242
N8 -0.02497 -0.02144 -0.01555
V1 -0.07119 0.02188 0.00176
V2 -0.00251 -0.00326 -0.00008
V3 0.00149 -0.00489 0.00498
V4 -0.18005 0.03814 0.04612
Se1 0.00066 0.00012 0.00020
Se2 -0.00028 -0.00002 -0.00068
Se3 -0.00207 -0.00027 -0.00352
Se4 0.00102 0.00012 0.00171
Se5 -0.00073 -0.00005 0.00031
Se6 -0.00017 0.00004 0.00094
Se7 -0.00843 -0.00142 -0.00757
Se8 -0.00116 -0.00035 -0.00027
Se9 -0.00076 0.00020 0.00115
Se10 0.00018 0.00002 0.00065
Se11 -0.00046 0.00216 0.00422
Se12 -0.00107 0.00071 -0.00148
Se13 0.00065 -0.00008 -0.00054
Se14 0.00011 -0.00011 0.00084
Se15 0.00061 -0.00081 0.00325
Se16 0.00146 0.00063 -0.00175
Ba1 0.00005 0.00010 -0.00150
Ba2 -0.00027 -0.00021 -0.00218
Ba3 0.00689 0.00019 -0.00538
Ba4 0.01320 0.00034 0.00218
Ba5 -0.00053 0.00095 0.00372
Ba6 -0.00004 0.00005 -0.00073
Ba7 -0.00044 0.00005 -0.00119
Ba8 -0.00927 0.00057 0.00365
Ba9 -0.01633 0.00368 0.00169
Ba10 -0.00022 -0.00115 0.00345
Ba11 -0.00013 -0.00009 -0.00107
Ba12 0.00037 0.00005 0.00206
Ba13 -0.00570 0.00209 0.00105
Ba14 -0.01201 0.00223 0.00399
Ba15 0.00049 -0.00136 -0.00439
Ba16 0.00004 -0.00003 -0.00067
Ba17 0.00033 -0.00002 0.00263
Ba18 0.00510 0.00028 -0.00224
Ba19 0.00944 0.00147 0.00162
Ba20 0.00072 0.00102 -0.00001

N2 moved by -0.00001 0.01500 0.00000
N1 0.00197 -0.01313 0.00515
N2 0.05349 -0.09252 -0.00789
N3 -0.01351 0.00552 0.00441
N4 0.00153 0.00420 0.00373
N5 0.00104 0.00975 -0.00002
N6 0.00277 0.00535 -0.00239
N7 -0.01063 0.00874 0.00246
N8 0.00948 -0.01074 -0.00545
V1 -0.01469 0.04231 -0.00886
V2 -0.00077 -0.00622 -0.00205
V3 0.00069 -0.00879 0.00203
V4 -0.02960 0.05003 0.01517
Se1 -0.00004 -0.00016 0.00128
Se2 -0.00030 0.00025 -0.00031
Se3 -0.00077 0.00082 -0.00132
Se4 -0.00100 -0.00111 -0.00416
Se5 0.00002 -0.00002 0.00036
Se6 -0.00026 -0.00023 0.00113
Se7 0.00146 -0.00289 0.00036
Se8 -0.00015 -0.00005 -0.00033
Se9 -0.00018 -0.00009 0.00047
Se10 0.00029 -0.00022 0.00001
Se11 -0.00045 -0.00237 -0.00014
Se12 0.00006 0.00029 -0.00038
Se13 0.00023 -0.00021 -0.00146
Se14 0.00022 0.00014 0.00025
Se15 0.00013 0.00106 0.00015
Se16 -0.00051 -0.00021 0.00221
Ba1 0.00002 0.00001 -0.00033
Ba2 -0.00032 0.00003 -0.00076
Ba3 0.00055 -0.00013 -0.00069
Ba4 0.00019 -0.00185 0.00023
Ba5 -0.00001 -0.00131 0.00054
Ba6 -0.00001 -0.00001 -0.00039
Ba7 -0.00036 -0.00017 -0.00018
Ba8 0.00071 -0.00060 0.00671
Ba9 -0.00120 0.00486 0.00160
Ba10 0.00042 0.00087 0.00139
Ba11 -0.00012 -0.00002 -0.00141
Ba12 0.00030 -0.00020 0.00154
Ba13 -0.00176 -0.00470 -0.00698
Ba14 -0.00049 0.01256 -0.00587
Ba15 -0.00026 0.00089 -0.00028
Ba16 0.00001 0.00003 -0.00115
Ba17 0.00031 0.00027 0.00099
Ba18 0.00144 -0.00037 -0.00167
Ba19 0.00060 0.00157 0.00016
Ba20 -0.00055 -0.00125 0.00224

N2 moved by 0.00001 -0.01500 0.00000
N1 -0.00283 0.01128 -0.00570
N2 -0.05398 0.09286 0.00786
N3 0.01681 -0.00647 -0.00209
N4 -0.00117 -0.00330 -0.00137
N5 0.00100 -0.00776 -0.00108
N6 -0.00073 -0.00613 0.00487
N7 0.01204 -0.00592 -0.00086
N8 -0.00196 0.01893 0.00465
V1 0.00971 -0.04072 0.00789
V2 -0.00309 0.00436 -0.00002
V3 -0.00131 0.00834 -0.00490
V4 0.02687 -0.05867 -0.01466
Se1 -0.00014 -0.00005 -0.00065
Se2 -0.00019 -0.00001 -0.00045
Se3 0.00006 -0.00131 -0.00057
Se4 0.00053 0.00108 0.00353
Se5 0.00005 -0.00022 -0.00010
Se6 -0.00008 0.00006 0.00125
Se7 -0.00190 0.00256 -0.00213
Se8 0.00037 0.00019 -0.00049
Se9 0.00001 0.00037 0.00019
Se10 0.00013 0.00014 -0.00033
Se11 0.00031 0.00241 -0.00167
Se12 0.00026 0.00002 -0.00088
Se13 -0.00008 0.00054 0.00152
Se14 0.00008 -0.00015 0.00008
Se15 -0.00104 -0.00121 0.00018
Se16 0.00055 0.00027 -0.00343
Ba1 0.00011 0.00003 -0.00138
Ba2 -0.00010 -0.00036 0.00032
Ba3 -0.00114 -0.00165 -0.00072
Ba4 -0.00155 -0.00060 0.00088
Ba5 -0.00007 0.00140 0.00119
Ba6 -0.00009 -0.00004 -0.00073
Ba7 -0.00012 0.00030 -0.00018
Ba8 0.00043 0.00025 -0.00709
Ba9 0.00094 -0.00564 -0.00023
Ba10 -0.00015 -0.00154 0.00147
Ba11 -0.00019 0.00000 -0.00079
Ba12 -0.00002 0.00028 0.00107
Ba13 0.00180 0.00603 0.00572
Ba14 0.00045 -0.01072 0.00623
Ba15 0.00039 -0.00110 0.00246
Ba16 0.00011 0.00007 -0.00001
Ba17 0.00001 -0.00019 0.00148
Ba18 0.00020 0.00105 -0.00047
Ba19 -0.00199 -0.00059 -0.00093
Ba20 0.00075 0.00148 0.00117

N2 moved by -0.00354 -0.00350 0.01415
N1 -0.01569 0.00111 -0.00184
N2 0.10809 0.00101 -0.08294
N3 0.00364 0.00221 -0.00453
N4 -0.00451 -0.00191 0.00090
N5 0.00717 -0.00013 -0.00424
N6 -0.00173 0.00367 -0.00691
N7 0.00382 0.00261 -0.00458
N8 -0.00672 -0.00744 -0.01629
V1 -0.02381 -0.00908 0.03469
V2 -0.00198 0.00005 0.00093
V3 0.00061 -0.00061 0.00438
V4 -0.05941 0.00777 0.05142
Se1 0.00040 0.00024 0.00121
Se2 -0.00004 0.00004 0.00054
Se3 -0.00055 -0.00066 -0.00378
Se4 0.00080 0.00014 0.00398
Se5 -0.00046 0.00036 0.00113
Se6 -0.00003 0.00000 0.00221
Se7 0.00453 -0.00030 -0.00214
Se8 -0.00035 -0.00005 0.00006
Se9 -0.00053 -0.00048 0.00169
Se10 0.00001 0.00000 0.00116
Se11 -0.00957 0.00331 0.00665
Se12 -0.00031 0.00041 -0.00055
Se13 0.00028 0.00007 0.00215
Se14 -0.00013 -0.00005 0.00164
Se15 -0.00071 -0.00112 0.00061
Se16 0.00052 0.00076 0.00041
Ba1 0.00009 0.00008 -0.00278
Ba2 -0.00011 -0.00033 -0.00343
Ba3 0.00318 0.00160 -0.00133
Ba4 0.00533 -0.00038 0.00164
Ba5 -0.00119 0.00063 0.00155
Ba6 -0.00007 0.00004 -0.00177
Ba7 -0.00014 0.00023 -0.00125
Ba8 -0.00434 0.00629 -0.00038
Ba9 -0.00654 0.00027 0.00918
Ba10 -0.00146 -0.00096 0.00066
Ba11 -0.00016 -0.00008 -0.00201
Ba12 0.00002 0.00025 0.00114
Ba13 -0.00282 -0.00494 0.00075
Ba14 -0.00471 -0.00362 0.01307
Ba15 0.00172 -0.00104 -0.00205
Ba16 0.00007 0.00001 -0.00187
Ba17 0.00014 -0.00019 0.00032
Ba18 0.00241 -0.00117 -0.00006
Ba19 0.00379 0.00017 0.00113
Ba20 0.00152 0.00115 -0.00028

N2 moved by 0.00354 0.00350 -0.01415
N1 0.01525 -0.00291 0.00125
N2 -0.10780 -0.00225 0.08240
N3 -0.00078 -0.00314 0.00688
N4 0.00485 0.00282 0.00149
N5 -0.00519 0.00216 0.00314
N6 0.00382 -0.00440 0.00938
N7 -0.00205 -0.00006 0.00617
N8 0.01439 0.01552 0.01556
V1 0.01913 0.01073 -0.03565
V2 -0.00178 -0.00193 -0.00298
V3 -0.00115 0.00034 -0.00724
V4 0.05515 -0.01551 -0.05138
Se1 -0.00059 -0.00044 -0.00060
Se2 -0.00045 0.00020 -0.00129
Se3 -0.00016 0.00014 0.00187
Se4 -0.00125 -0.00014 -0.00459
Se5 0.00052 -0.00059 -0.00086
Se6 -0.00031 -0.00017 0.00016
Se7 -0.00490 0.00003 0.00040
Se8 0.00057 0.00019 -0.00088
Se9 0.00035 0.00075 -0.00102
Se10 0.00041 -0.00008 -0.00147
Se11 0.00914 -0.00318 -0.00826
Se12 0.00063 -0.00011 -0.00071
Se13 -0.00012 0.00025 -0.00207
Se14 0.00043 0.00005 -0.00132
Se15 -0.00020 0.00096 -0.00030
Se16 -0.00050 -0.00074 -0.00160
Ba1 0.00004 -0.00005 0.00107
Ba2 -0.00031 0.00000 0.00296
Ba3 -0.00375 -0.00335 -0.00007
Ba4 -0.00672 -0.00205 -0.00054
Ba5 0.00111 -0.00056 0.00015
Ba6 -0.00003 -0.00009 0.00065
Ba7 -0.00033 -0.00010 0.00090
Ba8 0.00544 -0.00658 0.00008
Ba9 0.00646 -0.00025 -0.00730
Ba10 0.00175 0.00030 0.00224
Ba11 -0.00015 0.00006 -0.00018
Ba12 0.00026 -0.00017 0.00148
Ba13 0.00287 0.00622 -0.00194
Ba14 0.00472 0.00523 -0.01260
Ba15 -0.00160 0.00084 0.00427
Ba16 0.00004 0.00010 0.00070
Ba17 0.00019 0.00027 0.00214
Ba18 -0.00077 0.00183 -0.00205
Ba19 -0.00523 0.00077 -0.00191
Ba20 -0.00133 -0.00093 0.00368

N3 moved by 0.01500 0.00000 0.00000
N1 -0.00621 0.00554 -0.00039
N2 0.00402 -0.01502 -0.00096
N3 -0.06928 -0.00168 0.00775
N4 -0.00778 -0.00449 0.00501
N5 0.00079 0.01466 -0.00226
N6 0.00933 -0.00330 0.00282
N7 0.00142 0.00079 0.00067
N8 0.01133 0.00685 0.00080
V1 0.03408 -0.00761 -0.00746
V2 0.03727 0.00913 -0.00357
V3 -0.00370 -0.00024 -0.00232
V4 -0.00825 -0.00477 0.00019
Se1 -0.00044 -0.00007 0.00037
Se2 -0.00012 0.00003 -0.00022
Se3 -0.00294 -0.00471 0.00179
Se4 -0.00013 0.00005 0.00009
Se5 0.00031 -0.00006 0.00038
Se6 -0.00007 -0.00001 0.00128
Se7 -0.00163 0.00302 0.00340
Se8 0.00015 0.00021 -0.00035
Se9 0.00005 0.00004 0.00071
Se10 0.00007 0.00002 -0.00017
Se11 0.00084 -0.00019 -0.00093
Se12 0.00029 0.00046 -0.00379
Se13 -0.00031 0.00010 -0.00154
Se14 -0.00002 -0.00007 0.00023
Se15 0.00065 0.00069 -0.00021
Se16 -0.00049 -0.00005 0.00165
Ba1 0.00004 0.00003 -0.00105
Ba2 -0.00035 0.00003 -0.00010
Ba3 -0.00534 -0.00135 -0.00497
Ba4 0.00016 0.00173 -0.00271
Ba5 -0.00105 0.00004 0.00052
Ba6 -0.00004 -0.00002 -0.00038
Ba7 -0.00039 -0.00015 0.00005
Ba8 0.00432 0.00042 0.00366
Ba9 0.00154 -0.00044 -0.00114
Ba10 -0.00085 -0.00038 0.00108
Ba11 -0.00014 -0.00001 -0.00066
Ba12 0.00031 -0.00029 0.00072
Ba13 0.00164 0.00026 0.00038
Ba14 0.00014 0.00067 -0.00009
Ba15 0.00123 -0.00034 0.00169
Ba16 0.00004 0.00005 -0.00110
Ba17 0.00032 0.00036 0.00045
Ba18 -0.00057 -0.00002 -0.00081
Ba19 -0.00145 -0.00037 0.00000
Ba20 0.00126 0.00050 0.00154

N3 moved by -0.01500 0.00000 0.00000
N1 0.00514 -0.00762 0.00025
N2 -0.00419 0.01528 -0.00019
N3 0.07229 0.00228 -0.00501
N4 0.00810 0.00529 -0.00270
N5 0.00126 -0.01288 0.00114
N6 -0.00723 0.00237 -0.00031
N7 0.00021 0.00185 0.00092
N8 -0.00365 0.00161 -0.00138
V1 -0.03864 0.00756 0.00613
V2 -0.04107 -0.01051 0.00152
V3 0.00314 -0.00008 -0.00062
V4 0.00503 -0.00386 0.00019
Se1 0.00025 -0.00013 0.00025
Se2 -0.00036 0.00020 -0.00053
Se3 0.00220 0.00419 -0.00365
Se4 -0.00030 -0.00006 -0.00065
Se5 -0.00025 -0.00018 -0.00011
Se6 -0.00026 -0.00015 0.00111
Se7 0.00119 -0.00331 -0.00515
Se8 0.00005 -0.00008 -0.00046
Se9 -0.00023 0.00024 -0.00003
Se10 0.00035 -0.00009 -0.00013
Se11 -0.00103 0.00029 -0.00084
Se12 0.00001 -0.00014 0.00245
Se13 0.00047 0.00021 0.00161
Se14 0.00032 0.00006 0.00010
Se15 -0.00154 -0.00084 0.00054
Se16 0.00056 0.00011 -0.00287
Ba1 0.00009 0.00001 -0.00068
Ba2 -0.00008 -0.00036 -0.00036
Ba3 0.00475 -0.00042 0.00347
Ba4 -0.00070 -0.00423 0.00343
Ba5 0.00095 0.00008 0.00123
Ba6 -0.00006 -0.00003 -0.00075
Ba7 -0.00008 0.00027 -0.00041
Ba8 -0.00336 -0.00056 -0.00402
Ba9 -0.00245 0.00052 0.00269
Ba10 0.00111 -0.00033 0.00181
Ba11 -0.00017 -0.00001 -0.00153
Ba12 -0.00002 0.00038 0.00190
Ba13 -0.00160 0.00101 -0.00162
Ba14 -0.00043 0.00033 0.00117
Ba15 -0.00109 0.00008 0.00039
Ba16 0.00008 0.00005 -0.00007
Ba17 0.00001 -0.00028 0.00202
Ba18 0.00223 0.00070 -0.00132
Ba19 0.00016 0.00140 -0.00075
Ba20 -0.00103 -0.00022 0.00184

N3 moved by -0.00001 0.01500 0.00000
N1 -0.00030 0.00955 -0.01290
N2 -0.00818 0.00600 0.00285
N3 0.00074 -0.30465 0.00581
N4 -0.00967 0.01641 0.01610
N5 0.01713 0.01331 0.00320
N6 0.00101 -0.00155 0.00125
N7 0.00110 0.00506 0.00115
N8 0.00223 -0.00014 -0.00188
V1 -0.00453 0.18976 0.01016
V2 0.00170 0.06062 -0.01769
V3 -0.00442 -0.00371 -0.00077
V4 0.00456 -0.00458 -0.00256
Se1 -0.00023 0.00007 0.00012
Se2 -0.00021 0.00018 -0.00021
Se3 -0.00087 0.00295 -0.00501
Se4 -0.00029 0.00073 0.00013
Se5 0.00009 0.00008 0.00010
Se6 -0.00015 -0.00013 0.00127
Se7 -0.00245 0.00472 0.00112
Se8 0.00040 0.00138 -0.00060
Se9 0.00000 -0.00003 0.00051
Se10 0.00025 0.00003 -0.00075
Se11 0.00023 0.00035 -0.00002
Se12 0.00038 -0.00092 -0.00030
Se13 0.00017 0.00010 0.00053
Se14 0.00007 0.00007 0.00092
Se15 0.00003 -0.00063 -0.00140
Se16 -0.00028 -0.00098 -0.00030
Ba1 0.00005 -0.00009 -0.00100
Ba2 -0.00018 -0.00029 -0.00070
Ba3 -0.00230 0.00105 -0.00291
Ba4 -0.00109 0.00967 0.00342
Ba5 -0.00010 -0.00015 0.00001
Ba6 -0.00003 -0.00014 -0.00065
Ba7 -0.00015 0.00018 0.00027
Ba8 0.00203 0.00641 -0.00303
Ba9 0.00195 0.00977 0.00000
Ba10 -0.00011 -0.00025 0.00169
Ba11 -0.00013 0.00009 -0.00117
Ba12 0.00015 0.00019 0.00170
Ba13 0.00081 -0.00158 0.00106
Ba14 0.00151 -0.00913 -0.00151
Ba15 0.00036 -0.00035 0.00679
Ba16 0.00004 0.00015 -0.00070
Ba17 0.00005 -0.00002 0.00060
Ba18 0.00045 -0.00082 -0.00047
Ba19 -0.00156 -0.00844 -0.00112
Ba20 -0.00019 -0.00030 -0.00293

N3 moved by 0.00001 -0.01500 0.00000
N1 0.00498 -0.00582 0.00152
N2 0.00386 -0.00599 -0.00269
N3 0.00454 0.27577 -0.00349
N4 0.00851 -0.01401 -0.01201
N5 -0.01246 -0.01023 -0.00440
N6 0.00075 0.00161 0.00070
N7 0.00071 -0.00201 0.00063
N8 0.00462 0.00658 0.00072
V1 -0.00564 -0.16391 -0.00489
V2 -0.00535 -0.06465 0.01716
V3 0.00352 0.00285 -0.00168
V4 -0.00607 -0.00295 0.00267
Se1 0.00010 -0.00014 0.00035
Se2 -0.00026 0.00009 -0.00062
Se3 -0.00064 -0.00341 0.00102
Se4 -0.00028 -0.00054 -0.00086
Se5 -0.00010 -0.00017 0.00002
Se6 -0.00018 -0.00006 0.00085
Se7 0.00266 -0.00541 -0.00098
Se8 0.00000 -0.00092 -0.00052
Se9 -0.00023 0.00014 0.00003
Se10 0.00016 -0.00013 0.00010
Se11 -0.00029 -0.00027 -0.00138
Se12 0.00004 0.00093 -0.00085
Se13 0.00002 0.00009 -0.00076
Se14 0.00022 -0.00005 -0.00063
Se15 -0.00079 0.00052 0.00175
Se16 0.00025 0.00077 -0.00072
Ba1 0.00010 0.00012 -0.00054
Ba2 -0.00025 -0.00003 0.00024
Ba3 0.00236 -0.00188 0.00153
Ba4 0.00067 -0.01143 -0.00293
Ba5 -0.00006 0.00006 0.00162
Ba6 -0.00010 0.00007 -0.00023
Ba7 -0.00033 -0.00006 -0.00043
Ba8 -0.00179 -0.00573 0.00334
Ba9 -0.00296 -0.00861 0.00198
Ba10 0.00029 -0.00024 0.00137
Ba11 -0.00020 -0.00010 -0.00089
Ba12 0.00011 -0.00009 0.00151
Ba13 -0.00096 0.00196 -0.00214
Ba14 -0.00087 0.00807 0.00220
Ba15 0.00003 0.00072 -0.00297
Ba16 0.00010 -0.00004 -0.00037
Ba17 0.00032 0.00010 0.00171
Ba18 0.00139 0.00079 -0.00174
Ba19 -0.00089 0.00749 -0.00002
Ba20 0.00045 0.00026 0.00574

N3 moved by -0.00354 -0.00350 0.01415
N1 0.00367 -0.01482 -0.01202
N2 -0.00302 0.00515 -0.00686
N3 0.02453 0.07194 -0.06449
N4 0.00681 0.00805 -0.01056
N5 0.00110 -0.00409 -0.00639
N6 -0.00282 0.00550 -0.00133
N7 0.00091 0.00129 -0.00066
N8 0.00210 0.00251 -0.00358
V1 -0.01651 -0.03568 0.04428
V2 -0.02153 -0.02559 0.03884
V3 0.00180 -0.00187 0.00176
V4 0.00121 -0.00400 0.00227
Se1 -0.00032 -0.00023 0.00103
Se2 -0.00017 0.00033 0.00055
Se3 0.00236 -0.00853 0.00328
Se4 -0.00031 -0.00015 -0.00002
Se5 0.00027 -0.00024 0.00104
Se6 -0.00011 -0.00029 0.00223
Se7 0.00150 0.00377 -0.00120
Se8 0.00019 -0.00025 0.00006
Se9 0.00008 0.00019 0.00080
Se10 0.00013 -0.00026 0.00075
Se11 -0.00100 0.00102 -0.00197
Se12 -0.00027 0.00024 0.00152
Se13 0.00015 0.00023 0.00292
Se14 0.00013 0.00017 0.00084
Se15 -0.00157 -0.00140 -0.00078
Se16 0.00125 0.00020 0.00134
Ba1 0.00008 0.00004 -0.00158
Ba2 0.00001 -0.00031 -0.00070
Ba3 -0.00255 -0.00185 0.00079
Ba4 0.00139 -0.00550 0.00563
Ba5 -0.00002 -0.00073 0.00043
Ba6 -0.00005 -0.00002 -0.00162
Ba7 0.00003 0.00027 -0.00086
Ba8 0.00207 -0.00200 0.00095
Ba9 -0.00142 -0.00130 0.00739
Ba10 0.00020 0.00045 0.00078
Ba11 -0.00020 -0.00003 -0.00230
Ba12 -0.00012 0.00018 -0.00042
Ba13 0.00170 0.00143 -0.00040
Ba14 -0.00056 0.00217 0.00142
Ba15 0.00011 0.00251 -0.00306
Ba16 0.00012 0.00003 -0.00183
Ba17 -0.00012 -0.00015 0.00020
Ba18 -0.00078 0.00091 -0.00020
Ba19 -0.00064 0.00262 0.00082
Ba20 0.00020 -0.00185 0.00087

N3 moved by 0.00354 0.00350 -0.01415
N1 -0.00444 0.01360 0.01126
N2 0.00272 -0.00533 0.00581
N3 -0.02178 -0.07323 0.06584
N4 -0.00649 -0.00712 0.01294
N5 0.00107 0.00607 0.00522
N6 0.00488 -0.00621 0.00373
N7 0.00076 0.00137 0.00225
N8 0.00552 0.00569 0.00291
V1 0.01183 0.03718 -0.04506
V2 0.01760 0.02386 -0.04081
V3 -0.00238 0.00145 -0.00458
V4 -0.00434 -0.00443 -0.00190
Se1 0.00013 0.00004 -0.00042
Se2 -0.00031 -0.00010 -0.00130
Se3 -0.00304 0.00791 -0.00519
Se4 -0.00014 0.00015 -0.00056
Se5 -0.00021 0.00001 -0.00077
Se6 -0.00022 0.00012 0.00014
Se7 -0.00185 -0.00404 -0.00040
Se8 0.00003 0.00040 -0.00088
Se9 -0.00026 0.00008 -0.00014
Se10 0.00029 0.00019 -0.00107
Se11 0.00081 -0.00090 0.00021
Se12 0.00061 0.00006 -0.00279
Se13 0.00002 0.00008 -0.00284
Se14 0.00017 -0.00018 -0.00051
Se15 0.00066 0.00124 0.00110
Se16 -0.00124 -0.00016 -0.00253
Ba1 0.00005 0.00000 -0.00013
Ba2 -0.00043 -0.00001 0.00023
Ba3 0.00203 0.00015 -0.00221
Ba4 -0.00244 0.00312 -0.00464
Ba5 -0.00008 0.00082 0.00128
Ba6 -0.00005 -0.00004 0.00051
Ba7 -0.00050 -0.00014 0.00050
Ba8 -0.00136 0.00193 -0.00091
Ba9 0.00119 0.00141 -0.00561
Ba10 0.00006 -0.00113 0.00210
Ba11 -0.00012 0.00001 0.00011
Ba12 0.00040 -0.00009 0.00306
Ba13 -0.00165 -0.00021 -0.00082
Ba14 0.00039 -0.00129 -0.00038
Ba15 0.00005 -0.00276 0.00535
Ba16 -0.00001 0.00007 0.00066
Ba17 0.00045 0.00023 0.00224
Ba18 0.00243 -0.00028 -0.00192
Ba19 -0.00079 -0.00175 -0.00160
Ba20 0.00003 0.00213 0.00251

N4 moved by 0.01500 0.00000 0.00000
N1 -0.01078 -0.00720 0.00689
N2 0.00468 0.00135 -0.00395
N3 -0.00646 -0.00953 0.00390
N4 -0.13120 0.07205 0.10125
N5 0.02583 0.00298 -0.01620
N6 0.01381 -0.00170 0.00726
N7 0.00664 0.00148 0.00237
N8 0.01186 0.00861 0.00490
V1 0.00023 0.00582 -0.00599
V2 0.09724 -0.04980 -0.08616
V3 -0.00862 0.00119 -0.00603
V4 -0.00843 -0.00658 -0.00061
Se1 -0.00020 -0.00014 -0.00065
Se2 0.00014 0.00015 -0.00093
Se3 -0.00715 0.00135 -0.00157
Se4 0.00024 -0.00005 0.00188
Se5 0.00006 0.00001 -0.00037
Se6 0.00022 -0.00012 0.00052
Se7 -0.00118 -0.00038 -0.00099
Se8 0.00084 -0.00182 -0.00481
Se9 0.00002 -0.00001 -0.00017
Se10 -0.00020 -0.00009 -0.00072
Se11 0.00008 0.00015 -0.00125
Se12 0.00051 0.00118 -0.00304
Se13 -0.00004 0.00016 -0.00073
Se14 -0.00002 0.00014 -0.00036
Se15 0.00098 -0.00039 -0.00141
Se16 0.00016 -0.00026 0.00058
Ba1 0.00001 0.00000 -0.00083
Ba2 -0.00013 -0.00019 0.00043
Ba3 -0.00050 -0.00073 -0.00168
Ba4 -0.00339 -0.01060 -0.00300
Ba5 -0.00371 -0.00027 0.00137
Ba6 -0.00002 -0.00006 0.00106
Ba7 -0.00013 0.00010 0.00082
Ba8 0.00112 0.00144 0.00147
Ba9 -0.00413 0.00401 -0.00092
Ba10 -0.00212 -0.00003 0.00165
Ba11 -0.00012 0.00001 0.00009
Ba12 -0.00009 0.00016 0.00199
Ba13 0.00026 -0.00187 0.00271
Ba14 0.00388 -0.01059 -0.00136
Ba15 0.00213 -0.00031 -0.00002
Ba16 0.00001 0.00005 -0.00039
Ba17 0.00011 -0.00002 0.00172
Ba18 -0.00017 0.00025 -0.00347
Ba19 0.00924 0.00158 -0.00213
Ba20 0.00851 -0.00149 0.00693

N4 moved by -0.01500 0.00000 0.00000
N1 0.00990 0.00547 -0.00748
N2 -0.00500 -0.00137 0.00288
N3 0.00942 0.00877 -0.00170
N4 0.13242 -0.07306 -0.10353
N5 -0.02441 -0.00096 0.01556
N6 -0.01166 0.00103 -0.00488
N7 -0.00496 0.00116 -0.00077
N8 -0.00424 -0.00042 -0.00555
V1 -0.00492 -0.00432 0.00488
V2 -0.10199 0.05037 0.08825
V3 0.00814 -0.00159 0.00319
V4 0.00532 -0.00187 0.00095
Se1 0.00002 -0.00006 0.00128
Se2 -0.00062 0.00009 0.00018
Se3 0.00646 -0.00192 -0.00025
Se4 -0.00067 0.00005 -0.00245
Se5 0.00000 -0.00024 0.00065
Se6 -0.00055 -0.00005 0.00187
Se7 0.00076 0.00009 -0.00071
Se8 -0.00065 0.00197 0.00396
Se9 -0.00020 0.00029 0.00084
Se10 0.00062 0.00001 0.00041
Se11 -0.00026 -0.00005 -0.00049
Se12 -0.00021 -0.00088 0.00175
Se13 0.00020 0.00016 0.00079
Se14 0.00032 -0.00015 0.00072
Se15 -0.00187 0.00024 0.00175
Se16 -0.00011 0.00028 -0.00177
Ba1 0.00012 0.00003 -0.00090
Ba2 -0.00029 -0.00013 -0.00091
Ba3 -0.00006 -0.00101 0.00022
Ba4 0.00222 0.00831 0.00413
Ba5 0.00358 0.00035 0.00037
Ba6 -0.00008 0.00000 -0.00218
Ba7 -0.00035 0.00003 -0.00118
Ba8 -0.00003 -0.00160 -0.00202
Ba9 0.00402 -0.00391 0.00282
Ba10 0.00236 -0.00064 0.00124
Ba11 -0.00019 -0.00003 -0.00229
Ba12 0.00038 -0.00008 0.00062
Ba13 -0.00022 0.00310 -0.00392
Ba14 -0.00451 0.01131 0.00245
Ba15 -0.00196 0.00009 0.00222
Ba16 0.00010 0.00005 -0.00079
Ba17 0.00022 0.00010 0.00072
Ba18 0.00181 0.00042 0.00132
Ba19 -0.01012 -0.00116 0.00142
Ba20 -0.00821 0.00174 -0.00369

N4 moved by -0.00001 0.01500 0.00000
N1 0.00693 0.01679 -0.01082
N2 -0.00040 0.00374 -0.00215
N3 -0.00352 0.01503 0.01191
N4 0.07371 -0.11225 -0.09088
N5 -0.01958 -0.01683 -0.00337
N6 0.00073 -0.00380 0.00039
N7 -0.00406 -0.00001 -0.00195
N8 0.00453 0.00787 0.00072
V1 -0.00569 -0.01353 0.00878
V2 -0.03582 0.09867 0.08513
V3 0.00125 0.00148 -0.00396
V4 -0.00167 -0.00552 -0.00008
Se1 0.00001 -0.00014 0.00097
Se2 -0.00028 -0.00025 0.00010
Se3 0.00131 -0.00312 -0.00040
Se4 0.00024 0.00031 0.00174
Se5 -0.00002 -0.00023 0.00063
Se6 -0.00020 0.00029 0.00187
Se7 0.00035 0.00074 -0.00139
Se8 -0.00131 0.00083 0.00384
Se9 -0.00025 0.00026 0.00098
Se10 0.00024 0.00033 0.00044
Se11 -0.00027 0.00004 -0.00048
Se12 0.00040 0.00041 -0.00250
Se13 0.00024 0.00025 0.00085
Se14 0.00030 -0.00017 0.00052
Se15 -0.00161 0.00035 0.00187
Se16 -0.00011 0.00016 -0.00154
Ba1 0.00012 0.00003 -0.00192
Ba2 -0.00020 -0.00009 -0.00087
Ba3 0.00006 -0.00150 -0.00130
Ba4 -0.00793 -0.00066 -0.00010
Ba5 0.00041 0.00207 0.00148
Ba6 -0.00012 -0.00001 -0.00213
Ba7 -0.00025 0.00001 -0.00120
Ba8 0.00002 -0.00160 -0.00173
Ba9 0.00196 -0.00293 0.00260
Ba10 0.00054 -0.00239 0.00118
Ba11 -0.00020 -0.00005 -0.00120
Ba12 0.00015 -0.00012 0.00056
Ba13 -0.00171 0.00263 -0.00056
Ba14 -0.00787 -0.00041 0.00343
Ba15 -0.00015 -0.00287 0.00115
Ba16 0.00011 0.00003 -0.00079
Ba17 0.00014 0.00013 0.00100
Ba18 0.00211 0.00091 0.00065
Ba19 -0.00080 0.00723 0.00213
Ba20 -0.00184 0.00791 -0.00356

N4 moved by 0.00001 -0.01500 0.00000
N1 -0.00779 -0.01866 0.01025
N2 0.00003 -0.00376 0.00111
N3 0.00626 -0.01550 -0.00927
N4 -0.07173 0.11316 0.08936
N5 0.02080 0.01855 0.00209
N6 0.00127 0.00310 0.00200
N7 0.00576 0.00270 0.00358
N8 0.00312 0.00035 -0.00136
V1 0.00098 0.01497 -0.00995
V2 0.03039 -0.09970 -0.08345
V3 -0.00158 -0.00190 0.00116
V4 -0.00142 -0.00292 0.00042
Se1 -0.00021 -0.00006 -0.00036
Se2 -0.00020 0.00049 -0.00085
Se3 -0.00199 0.00260 -0.00142
Se4 -0.00068 -0.00030 -0.00233
Se5 0.00009 -0.00001 -0.00036
Se6 -0.00013 -0.00045 0.00051
Se7 -0.00076 -0.00104 -0.00027
Se8 0.00152 -0.00066 -0.00470
Se9 0.00008 0.00001 -0.00031
Se10 0.00018 -0.00041 -0.00077
Se11 0.00009 0.00006 -0.00127
Se12 -0.00008 -0.00012 0.00122
Se13 -0.00008 0.00007 -0.00080
Se14 0.00000 0.00017 -0.00017
Se15 0.00075 -0.00052 -0.00158
Se16 0.00014 -0.00013 0.00036
Ba1 0.00001 0.00001 0.00020
Ba2 -0.00023 -0.00023 0.00040
Ba3 -0.00065 -0.00022 -0.00015
Ba4 0.00668 -0.00145 0.00123
Ba5 -0.00052 -0.00200 0.00023
Ba6 0.00002 -0.00005 0.00102
Ba7 -0.00022 0.00012 0.00085
Ba8 0.00109 0.00149 0.00120
Ba9 -0.00205 0.00309 -0.00073
Ba10 -0.00029 0.00173 0.00172
Ba11 -0.00010 0.00002 -0.00099
Ba12 0.00014 0.00020 0.00205
Ba13 0.00179 -0.00145 -0.00064
Ba14 0.00753 0.00097 -0.00244
Ba15 0.00031 0.00268 0.00108
Ba16 0.00000 0.00008 -0.00038
Ba17 0.00019 -0.00005 0.00144
Ba18 -0.00050 -0.00027 -0.00278
Ba19 -0.00007 -0.00695 -0.00287
Ba20 0.00207 -0.00773 0.00680

N4 moved by -0.00354 -0.00350 0.01415
N1 0.00621 0.00607 -0.01344
N2 -0.00371 0.00122 0.00034
N3 0.00824 0.01162 -0.00963
N4 0.11417 -0.07892 -0.19394
N5 -0.03530 -0.00669 -0.00463
N6 -0.00758 0.00324 -0.00864
N7 -0.00149 0.00123 0.00019
N8 -0.00259 -0.00118 -0.00456
V1 -0.00563 -0.00472 0.00554
V2 -0.08763 0.07471 0.17264
V3 0.00607 -0.00403 0.00289
V4 0.00324 -0.00187 -0.00025
Se1 -0.00033 -0.00045 0.00320
Se2 -0.00045 0.00012 0.00138
Se3 0.00200 0.00174 0.00600
Se4 0.00225 0.00284 -0.00168
Se5 0.00022 -0.00048 0.00272
Se6 -0.00040 -0.00004 0.00379
Se7 0.00044 -0.00089 0.00095
Se8 -0.00351 0.00459 0.00101
Se9 0.00016 0.00055 0.00280
Se10 0.00043 0.00001 0.00156
Se11 -0.00015 -0.00006 0.00099
Se12 -0.00307 -0.00357 0.00036
Se13 -0.00019 0.00053 0.00261
Se14 0.00015 0.00018 0.00785
Se15 -0.00149 0.00042 0.00313
Se16 0.00308 -0.00293 -0.00181
Ba1 -0.00045 -0.00054 -0.00307
Ba2 -0.00025 -0.00016 -0.00333
Ba3 -0.00088 -0.00184 -0.00061
Ba4 0.00461 0.00499 0.01084
Ba5 0.00234 0.00026 0.00295
Ba6 0.00052 -0.00063 -0.00352
Ba7 -0.00031 0.00004 -0.00298
Ba8 0.00081 -0.00230 -0.00236
Ba9 0.00067 -0.00207 0.00630
Ba10 0.00133 -0.00044 0.00205
Ba11 0.00039 0.00056 -0.00396
Ba12 0.00024 -0.00006 -0.00230
Ba13 0.00133 0.00452 -0.00549
Ba14 -0.00311 0.00311 0.01294
Ba15 -0.00102 0.00013 0.00448
Ba16 -0.00049 0.00066 -0.00279
Ba17 0.00019 0.00009 -0.00111
Ba18 -0.00003 0.00174 -0.00229
Ba19 0.00415 -0.01028 0.01075
Ba20 -0.00310 -0.00103 0.00216

N4 moved by 0.00354 0.00350 -0.01415
N1 -0.00692 -0.00765 0.01274
N2 0.00334 -0.00120 -0.00141
N3 -0.00507 -0.01223 0.01172
N4 -0.10754 0.07272 0.19011
N5 0.03601 0.00821 0.00335
N6 0.00953 -0.00393 0.01105
N7 0.00311 0.00144 0.00134
N8 0.01013 0.00938 0.00386
V1 0.00081 0.00622 -0.00653
V2 0.07836 -0.06940 -0.16711
V3 -0.00634 0.00362 -0.00561
V4 -0.00631 -0.00657 0.00062
Se1 0.00014 0.00025 -0.00261
Se2 -0.00003 0.00012 -0.00214
Se3 -0.00271 -0.00226 -0.00779
Se4 -0.00272 -0.00288 0.00116
Se5 -0.00015 0.00025 -0.00247
Se6 0.00007 -0.00012 -0.00142
Se7 -0.00085 0.00060 -0.00265
Se8 0.00375 -0.00447 -0.00178
Se9 -0.00033 -0.00028 -0.00215
Se10 -0.00001 -0.00008 -0.00189
Se11 -0.00002 0.00016 -0.00276
Se12 0.00342 0.00390 -0.00160
Se13 0.00035 -0.00021 -0.00258
Se14 0.00015 -0.00019 -0.00760
Se15 0.00063 -0.00058 -0.00283
Se16 -0.00308 0.00300 0.00064
Ba1 0.00058 0.00058 0.00136
Ba2 -0.00017 -0.00016 0.00289
Ba3 0.00030 0.00010 -0.00081
Ba4 -0.00587 -0.00728 -0.00978
Ba5 -0.00246 -0.00016 -0.00126
Ba6 -0.00063 0.00058 0.00242
Ba7 -0.00016 0.00008 0.00265
Ba8 0.00028 0.00216 0.00185
Ba9 -0.00078 0.00221 -0.00448
Ba10 -0.00107 -0.00025 0.00082
Ba11 -0.00070 -0.00060 0.00178
Ba12 0.00004 0.00014 0.00492
Ba13 -0.00125 -0.00330 0.00430
Ba14 0.00281 -0.00233 -0.01189
Ba15 0.00118 -0.00037 -0.00229
Ba16 0.00061 -0.00057 0.00165
Ba17 0.00014 -0.00001 0.00358
Ba18 0.00165 -0.00108 0.00022
Ba19 -0.00539 0.01103 -0.01162
Ba20 0.00317 0.00145 0.00011

N5 moved by 0.01500 0.00000 0.00000
N1 0.00561 0.00498 -0.01111
N2 -0.01253 0.00004 0.00294
N3 0.00098 0.01470 0.00486
N4 0.02589 -0.02086 -0.03677
N5 -0.33910 -0.08037 0.01856
N6 0.01582 -0.00933 0.01398
N7 0.00766 0.00729 0.00047
N8 0.00930 0.00480 0.00059
V1 -0.00667 -0.00636 0.00457
V2 0.20565 0.06357 0.00415
V3 0.07175 0.01522 -0.00217
V4 0.00070 -0.00409 0.00069
Se1 -0.00075 -0.00022 -0.00034
Se2 -0.00012 0.00022 -0.00023
Se3 0.00465 0.00190 0.00843
Se4 -0.00158 0.00010 -0.00134
Se5 0.00074 -0.00014 -0.00102
Se6 -0.00007 -0.00022 0.00109
Se7 0.00060 -0.00030 0.00202
Se8 0.00219 -0.00011 -0.00151
Se9 0.00088 0.00007 -0.00024
Se10 0.00015 -0.00019 -0.00135
Se11 0.00013 -0.00006 -0.00289
Se12 0.00190 0.00024 -0.00068
Se13 -0.00068 0.00024 -0.00030
Se14 0.00007 0.00011 -0.00159
Se15 0.00458 -0.00246 -0.01207
Se16 -0.00213 0.00038 0.00107
Ba1 0.00015 0.00005 -0.00017
Ba2 -0.00012 -0.00031 0.00114
Ba3 -0.00496 -0.00056 0.00012
Ba4 -0.01290 -0.00250 -0.00042
Ba5 -0.00089 -0.00099 -0.00448
Ba6 -0.00016 0.00000 0.00025
Ba7 0.00001 0.00016 0.00252
Ba8 0.00650 -0.00070 -0.00088
Ba9 0.01120 0.00462 0.00283
Ba10 -0.00044 0.00041 0.00066
Ba11 -0.00024 -0.00004 -0.00055
Ba12 0.00003 0.00016 -0.00065
Ba13 0.01199 0.00296 -0.00048
Ba14 0.01452 0.00413 -0.00172
Ba15 0.00062 0.00081 0.00394
Ba16 0.00015 0.00002 -0.00023
Ba17 0.00005 -0.00011 0.00089
Ba18 -0.00557 0.00058 0.00155
Ba19 -0.01688 0.00347 -0.00452
Ba20 0.00134 -0.00129 0.01049

N5 moved by -0.01500 0.00000 0.00000
N1 -0.00640 -0.00653 0.01015
N2 0.01210 0.00002 -0.00400
N3 0.00145 -0.01505 -0.00242
N4 -0.02432 0.01943 0.03619
N5 0.32957 0.07774 -0.01757
N6 -0.01410 0.00905 -0.01227
N7 -0.00597 -0.00542 0.00103
N8 -0.00157 0.00335 -0.00123
V1 0.00172 0.00786 -0.00547
V2 -0.19200 -0.05758 -0.00566
V3 -0.07858 -0.01710 -0.00024
V4 -0.00393 -0.00408 -0.00031
Se1 0.00054 0.00002 0.00084
Se2 -0.00035 0.00003 -0.00055
Se3 -0.00553 -0.00246 -0.00995
Se4 0.00113 -0.00014 0.00088
Se5 -0.00066 -0.00008 0.00126
Se6 -0.00026 0.00005 0.00126
Se7 -0.00104 0.00003 -0.00360
Se8 -0.00191 0.00022 0.00059
Se9 -0.00103 0.00019 0.00088
Se10 0.00026 0.00012 0.00097
Se11 -0.00025 0.00016 0.00113
Se12 -0.00154 0.00009 -0.00065
Se13 0.00082 0.00008 0.00030
Se14 0.00022 -0.00011 0.00185
Se15 -0.00524 0.00228 0.01239
Se16 0.00210 -0.00031 -0.00221
Ba1 -0.00002 -0.00001 -0.00153
Ba2 -0.00031 -0.00002 -0.00155
Ba3 0.00430 -0.00113 -0.00161
Ba4 0.01131 -0.00015 0.00152
Ba5 0.00068 0.00108 0.00623
Ba6 0.00005 -0.00005 -0.00129
Ba7 -0.00049 -0.00003 -0.00276
Ba8 -0.00527 0.00080 0.00051
Ba9 -0.01137 -0.00435 -0.00111
Ba10 0.00064 -0.00108 0.00222
Ba11 -0.00007 0.00001 -0.00158
Ba12 0.00026 -0.00008 0.00328
Ba13 -0.01190 -0.00201 -0.00049
Ba14 -0.01421 -0.00332 0.00258
Ba15 -0.00040 -0.00102 -0.00167
Ba16 -0.00003 0.00008 -0.00091
Ba17 0.00029 0.00018 0.00158
Ba18 0.00710 0.00005 -0.00373
Ba19 0.01526 -0.00230 0.00367
Ba20 -0.00100 0.00150 -0.00683

N5 moved by -0.00001 0.01500 0.00000
N1 -0.00147 0.00742 -0.00717
N2 -0.00162 0.00873 0.00007
N3 0.01538 0.01151 0.00212
N4 0.00200 -0.01724 -0.01061
N5 -0.07804 -0.09491 -0.00315
N6 0.00047 -0.01055 0.00708
N7 0.01371 0.00117 0.00008
N8 0.00375 0.00743 0.00229
V1 -0.00527 -0.01041 0.00276
V2 0.04861 0.05887 0.00835
V3 0.00834 0.03774 -0.01004
V4 -0.00334 -0.00747 0.00017
Se1 -0.00031 -0.00056 -0.00201
Se2 -0.00021 -0.00005 -0.00026
Se3 0.00030 -0.00208 0.00152
Se4 0.00025 -0.00081 0.00392
Se5 0.00005 -0.00034 0.00002
Se6 -0.00016 0.00002 0.00112
Se7 -0.00098 0.00113 0.00015
Se8 0.00072 0.00003 -0.00082
Se9 0.00006 0.00027 0.00050
Se10 0.00018 0.00007 -0.00031
Se11 0.00070 0.00121 -0.00110
Se12 0.00053 0.00013 -0.00096
Se13 -0.00004 0.00022 0.00055
Se14 0.00015 -0.00022 -0.00034
Se15 -0.00353 -0.00433 0.00258
Se16 0.00021 -0.00038 -0.00326
Ba1 0.00014 -0.00002 -0.00150
Ba2 -0.00040 -0.00040 0.00010
Ba3 -0.00107 -0.00140 -0.00087
Ba4 -0.00348 -0.00126 0.00083
Ba5 -0.00037 0.00127 -0.00015
Ba6 -0.00014 -0.00003 -0.00047
Ba7 -0.00050 0.00037 -0.00031
Ba8 0.00103 -0.00543 -0.00719
Ba9 0.00168 0.00480 -0.00151
Ba10 -0.00012 -0.00153 0.00177
Ba11 -0.00024 -0.00002 -0.00059
Ba12 0.00041 0.00030 0.00057
Ba13 0.00238 0.00282 0.00321
Ba14 0.00289 0.01168 0.00797
Ba15 0.00077 -0.00131 0.00147
Ba16 0.00014 0.00006 0.00001
Ba17 0.00039 -0.00029 0.00119
Ba18 -0.00055 0.00123 -0.00027
Ba19 -0.00384 0.00119 -0.00138
Ba20 0.00044 0.00132 0.00391

N5 moved by 0.00001 -0.01500 0.00000
N1 0.00064 -0.00928 0.00672
N2 0.00132 -0.00877 -0.00108
N3 -0.01217 -0.01211 0.00016
N4 -0.00190 0.01810 0.01290
N5 0.07933 0.09746 0.00269
N6 0.00151 0.00980 -0.00474
N7 -0.01236 0.00130 0.00152
N8 0.00379 0.00080 -0.00294
V1 0.00060 0.01182 -0.00397
V2 -0.05172 -0.06096 -0.01007
V3 -0.00849 -0.03791 0.00735
V4 0.00027 -0.00092 0.00019
Se1 0.00013 0.00037 0.00265
Se2 -0.00028 0.00029 -0.00049
Se3 -0.00107 0.00152 -0.00349
Se4 -0.00070 0.00083 -0.00456
Se5 0.00001 0.00011 0.00025
Se6 -0.00018 -0.00018 0.00126
Se7 0.00057 -0.00142 -0.00187
Se8 -0.00052 0.00011 0.00001
Se9 -0.00024 0.00000 0.00016
Se10 0.00024 -0.00014 -0.00001
Se11 -0.00090 -0.00112 -0.00065
Se12 -0.00022 0.00017 -0.00031
Se13 0.00020 0.00009 -0.00049
Se14 0.00015 0.00021 0.00068
Se15 0.00266 0.00415 -0.00232
Se16 -0.00016 0.00040 0.00203
Ba1 -0.00002 0.00005 -0.00021
Ba2 -0.00002 0.00008 -0.00056
Ba3 0.00052 -0.00031 -0.00059
Ba4 0.00215 -0.00112 0.00029
Ba5 0.00029 -0.00119 0.00186
Ba6 0.00004 -0.00002 -0.00064
Ba7 0.00003 -0.00025 -0.00003
Ba8 0.00003 0.00533 0.00662
Ba9 -0.00198 -0.00400 0.00300
Ba10 0.00040 0.00086 0.00114
Ba11 -0.00007 -0.00001 -0.00161
Ba12 -0.00013 -0.00022 0.00207
Ba13 -0.00235 -0.00182 -0.00419
Ba14 -0.00306 -0.01173 -0.00766
Ba15 -0.00065 0.00110 0.00073
Ba16 -0.00003 0.00004 -0.00117
Ba17 -0.00007 0.00037 0.00126
Ba18 0.00221 -0.00060 -0.00185
Ba19 0.00250 -0.00030 0.00061
Ba20 -0.00023 -0.00107 -0.00059

N5 moved by -0.00354 -0.00350 0.01415
N1 -0.00415 -0.00079 0.00153
N2 0.00245 -0.00155 -0.00523
N3 -0.00335 -0.00302 -0.00517
N4 -0.02102 0.00673 0.00422
N5 0.11452 0.03940 -0.07682
N6 0.00588 0.00706 -0.01046
N7 -0.00468 0.00022 -0.00442
N8 0.00444 0.00298 -0.00335
V1 -0.00012 0.00248 0.00065
V2 -0.06752 -0.02639 0.03916
V3 -0.01512 -0.02112 0.03298
V4 -0.00247 -0.00242 0.00115
Se1 0.00018 -0.00007 0.00366
Se2 -0.00014 0.00006 0.00059
Se3 0.00501 0.00103 -0.00333
Se4 0.00037 0.00035 0.00143
Se5 -0.00026 -0.00050 0.00124
Se6 -0.00004 0.00001 0.00242
Se7 0.00061 -0.00143 -0.00332
Se8 -0.00054 0.00016 0.00059
Se9 -0.00045 0.00062 0.00151
Se10 0.00002 0.00004 0.00134
Se11 -0.00128 -0.00109 -0.00146
Se12 -0.00038 0.00011 0.00013
Se13 0.00027 0.00038 0.00088
Se14 0.00001 -0.00001 0.00175
Se15 -0.01224 0.00260 0.00856
Se16 0.00037 -0.00047 0.00134
Ba1 0.00004 0.00001 -0.00234
Ba2 -0.00004 0.00008 -0.00129
Ba3 0.00111 -0.00293 0.00081
Ba4 0.00286 -0.00055 0.00175
Ba5 -0.00108 0.00008 0.00104
Ba6 -0.00001 -0.00005 -0.00177
Ba7 -0.00019 -0.00021 -0.00299
Ba8 -0.00117 -0.00557 -0.00022
Ba9 -0.00281 -0.00058 0.00757
Ba10 -0.00030 -0.00030 0.00070
Ba11 -0.00011 0.00002 -0.00259
Ba12 0.00001 -0.00027 0.00034
Ba13 -0.00296 0.00371 0.00123
Ba14 -0.00512 -0.00046 0.01074
Ba15 0.00052 -0.00041 -0.00063
Ba16 0.00002 0.00005 -0.00211
Ba17 -0.00009 0.00033 0.00073
Ba18 0.00282 0.00248 -0.00082
Ba19 0.00475 -0.00134 0.00164
Ba20 0.00141 0.00053 -0.00326

N5 moved by 0.00354 0.00350 -0.01415
N1 0.00329 -0.00100 -0.00204
N2 -0.00272 0.00154 0.00414
N3 0.00617 0.00238 0.00764
N4 0.02171 -0.00587 -0.00176
N5 -0.11407 -0.03739 0.07464
N6 -0.00392 -0.00775 0.01282
N7 0.00630 0.00225 0.00595
N8 0.00314 0.00525 0.00268
V1 -0.00461 -0.00106 -0.00180
V2 0.06509 0.02445 -0.04074
V3 0.01479 0.02089 -0.03587
V4 -0.00065 -0.00599 -0.00075
Se1 -0.00037 -0.00013 -0.00300
Se2 -0.00034 0.00018 -0.00133
Se3 -0.00569 -0.00152 0.00152
Se4 -0.00081 -0.00036 -0.00198
Se5 0.00033 0.00026 -0.00097
Se6 -0.00029 -0.00017 -0.00003
Se7 -0.00101 0.00111 0.00158
Se8 0.00075 -0.00001 -0.00140
Se9 0.00028 -0.00034 -0.00083
Se10 0.00040 -0.00011 -0.00165
Se11 0.00108 0.00117 -0.00031
Se12 0.00070 0.00019 -0.00139
Se13 -0.00011 -0.00006 -0.00083
Se14 0.00029 0.00000 -0.00140
Se15 0.01117 -0.00267 -0.00815
Se16 -0.00034 0.00052 -0.00254
Ba1 0.00009 0.00003 0.00061
Ba2 -0.00038 -0.00040 0.00082
Ba3 -0.00168 0.00119 -0.00224
Ba4 -0.00421 -0.00187 -0.00061
Ba5 0.00100 0.00001 0.00068
Ba6 -0.00009 -0.00001 0.00065
Ba7 -0.00028 0.00033 0.00263
Ba8 0.00226 0.00544 -0.00025
Ba9 0.00260 0.00101 -0.00589
Ba10 0.00057 -0.00038 0.00219
Ba11 -0.00020 -0.00005 0.00038
Ba12 0.00027 0.00034 0.00226
Ba13 0.00306 -0.00282 -0.00198
Ba14 0.00494 0.00117 -0.00978
Ba15 -0.00037 0.00018 0.00282
Ba16 0.00009 0.00005 0.00093
Ba17 0.00042 -0.00025 0.00172
Ba18 -0.00119 -0.00181 -0.00129
Ba19 -0.00613 0.00228 -0.00240
Ba20 -0.00121 -0.00027 0.00664

N6 moved by 0.01500 0.00000 0.00000
N1 0.00465 -0.00062 -0.00253
N2 0.00762 0.00176 -0.00102
N3 0.00971 -0.00020 -0.00078
N4 0.01285 0.00014 -0.00480
N5 0.01623 0.00046 0.00839
N6 -0.10219 0.05557 -0.08395
N7 -0.01031 0.00785 -0.00090
N8 -0.00790 -0.00588 -0.00494
V1 -0.00555 0.00150 0.00277
V2 -0.01579 -0.00162 0.00598
V3 0.07698 -0.03980 0.08099
V4 0.00054 -0.00983 -0.00010
Se1 0.00003 0.00016 0.00135
Se2 -0.00045 0.00022 0.00032
Se3 0.00037 0.00034 -0.00204
Se4 -0.00036 -0.00009 -0.00130
Se5 0.00000 0.00021 0.00149
Se6 -0.00056 -0.00012 0.00191
Se7 -0.00014 -0.00052 -0.00093
Se8 0.00053 0.00166 0.00153
Se9 -0.00026 -0.00007 0.00102
Se10 0.00070 -0.00005 0.00058
Se11 -0.00049 0.00001 0.00202
Se12 0.00026 -0.00154 0.00403
Se13 0.00020 -0.00007 0.00075
Se14 0.00055 0.00004 0.00117
Se15 -0.00236 0.00212 -0.00133
Se16 0.00029 0.00012 -0.00246
Ba1 0.00008 0.00007 -0.00129
Ba2 -0.00037 -0.00007 -0.00175
Ba3 0.00057 0.00141 0.00109
Ba4 0.00890 -0.00259 0.00336
Ba5 0.00878 -0.00128 -0.00575
Ba6 -0.00008 0.00006 -0.00183
Ba7 -0.00047 -0.00001 -0.00075
Ba8 -0.00026 0.00120 -0.00118
Ba9 0.00905 0.00187 -0.00039
Ba10 0.00222 -0.00003 0.00179
Ba11 -0.00019 -0.00011 -0.00295
Ba12 0.00031 -0.00006 0.00096
Ba13 -0.00222 -0.00044 -0.00269
Ba14 -0.00529 0.00191 0.00283
Ba15 -0.00207 0.00043 0.00113
Ba16 0.00008 0.00000 -0.00094
Ba17 0.00032 0.00017 0.00048
Ba18 0.00322 -0.00250 -0.00210
Ba19 -0.00425 -0.01145 0.00233
Ba20 -0.00343 -0.00043 0.00054

N6 moved by -0.01500 0.00000 0.00000
N1 -0.00553 -0.00111 0.00197
N2 -0.00814 -0.00174 0.00005
N3 -0.00685 -0.00048 0.00317
N4 -0.01263 0.00066 0.00711
N5 -0.01370 0.00148 -0.00922
N6 0.10407 -0.05584 0.08276
N7 0.01166 -0.00727 0.00245
N8 0.01568 0.01421 0.00436
V1 0.00084 -0.00017 -0.00393
V2 0.01187 -0.00029 -0.00805
V3 -0.07680 0.03944 -0.08075
V4 -0.00371 0.00185 0.00046
Se1 -0.00022 -0.00037 -0.00073
Se2 -0.00002 0.00001 -0.00106
Se3 -0.00108 -0.00085 0.00019
Se4 -0.00009 0.00009 0.00073
Se5 0.00007 -0.00046 -0.00123
Se6 0.00022 -0.00004 0.00047
Se7 -0.00028 0.00023 -0.00078
Se8 -0.00030 -0.00152 -0.00237
Se9 0.00009 0.00036 -0.00035
Se10 -0.00028 -0.00002 -0.00090
Se11 0.00033 0.00005 -0.00387
Se12 0.00008 0.00185 -0.00534
Se13 -0.00004 0.00039 -0.00070
Se14 -0.00025 -0.00004 -0.00085
Se15 0.00144 -0.00227 0.00182
Se16 -0.00027 -0.00007 0.00127
Ba1 0.00005 -0.00004 -0.00043
Ba2 -0.00005 -0.00025 0.00131
Ba3 -0.00116 -0.00320 -0.00254
Ba4 -0.01094 0.00078 -0.00220
Ba5 -0.00896 0.00138 0.00738
Ba6 -0.00002 -0.00012 0.00072
Ba7 -0.00001 0.00014 0.00038
Ba8 0.00134 -0.00141 0.00066
Ba9 -0.00873 -0.00153 0.00230
Ba10 -0.00197 -0.00065 0.00109
Ba11 -0.00012 0.00009 0.00076
Ba12 -0.00002 0.00014 0.00165
Ba13 0.00233 0.00177 0.00147
Ba14 0.00513 -0.00086 -0.00179
Ba15 0.00224 -0.00066 0.00108
Ba16 0.00003 0.00011 -0.00022
Ba17 0.00001 -0.00009 0.00198
Ba18 -0.00165 0.00323 0.00003
Ba19 0.00269 0.01244 -0.00313
Ba20 0.00369 0.00069 0.00290

N6 moved by -0.00001 0.01500 0.00000
N1 0.00136 0.00551 -0.00128
N2 -0.00461 0.00574 0.00408
N3 -0.00140 -0.00195 0.00632
N4 -0.00122 -0.00303 0.00378
N5 -0.00814 -0.00916 0.00241
N6 0.05609 -0.10992 0.08342
N7 -0.00279 0.00222 -0.01441
N8 0.01120 0.02077 0.00736
V1 -0.00242 -0.00382 0.00012
V2 0.00199 0.00360 -0.00319
V3 -0.03099 0.09205 -0.07322
V4 -0.00420 -0.00774 -0.00259
Se1 -0.00018 -0.00020 -0.00067
Se2 -0.00011 -0.00015 -0.00105
Se3 -0.00021 -0.00116 -0.00066
Se4 -0.00031 0.00003 0.00066
Se5 0.00008 -0.00027 -0.00159
Se6 -0.00011 0.00025 0.00029
Se7 0.00016 0.00057 -0.00040
Se8 0.00045 0.00049 0.00166
Se9 0.00015 0.00016 -0.00037
Se10 0.00015 0.00041 -0.00106
Se11 0.00001 0.00067 -0.00269
Se12 -0.00138 0.00097 -0.00531
Se13 -0.00012 0.00022 -0.00055
Se14 0.00010 -0.00046 -0.00078
Se15 0.00011 -0.00693 -0.00123
Se16 0.00131 0.00026 -0.00367
Ba1 0.00004 -0.00003 -0.00041
Ba2 -0.00009 -0.00017 0.00109
Ba3 -0.00083 -0.00194 -0.00347
Ba4 -0.00360 0.00995 -0.00239
Ba5 -0.00116 0.00933 0.00468
Ba6 -0.00003 -0.00008 -0.00035
Ba7 -0.00002 -0.00006 0.00100
Ba8 0.00113 -0.00051 -0.00132
Ba9 -0.00252 0.00321 -0.00435
Ba10 0.00004 -0.00341 0.00205
Ba11 -0.00016 0.00004 0.00084
Ba12 0.00002 0.00007 0.00191
Ba13 0.00291 0.00109 0.00139
Ba14 0.00544 -0.00243 -0.00167
Ba15 0.00039 -0.00247 0.00112
Ba16 0.00005 0.00010 0.00107
Ba17 0.00005 0.00002 0.00189
Ba18 -0.00240 0.00095 0.00346
Ba19 -0.01453 -0.00530 -0.00311
Ba20 0.00034 0.00249 0.00132

N6 moved by 0.00001 -0.01500 0.00000
N1 -0.00220 -0.00722 0.00071
N2 0.00425 -0.00573 -0.00510
N3 0.00429 0.00120 -0.00389
N4 0.00153 0.00387 -0.00145
N5 0.01027 0.01120 -0.00364
N6 -0.05555 0.10878 -0.08449
N7 0.00447 -0.00095 0.01656
N8 -0.00353 -0.01240 -0.00796
V1 -0.00232 0.00518 -0.00126
V2 -0.00580 -0.00548 0.00115
V3 0.03216 -0.09211 0.07321
V4 0.00100 -0.00036 0.00295
Se1 0.00000 0.00000 0.00129
Se2 -0.00038 0.00038 0.00032
Se3 -0.00051 0.00065 -0.00123
Se4 -0.00014 -0.00003 -0.00123
Se5 -0.00002 0.00003 0.00185
Se6 -0.00022 -0.00042 0.00209
Se7 -0.00058 -0.00086 -0.00131
Se8 -0.00023 -0.00033 -0.00249
Se9 -0.00033 0.00013 0.00104
Se10 0.00027 -0.00048 0.00075
Se11 -0.00019 -0.00061 0.00089
Se12 0.00170 -0.00068 0.00401
Se13 0.00028 0.00010 0.00060
Se14 0.00020 0.00045 0.00110
Se15 -0.00106 0.00682 0.00172
Se16 -0.00128 -0.00023 0.00245
Ba1 0.00009 0.00007 -0.00132
Ba2 -0.00033 -0.00016 -0.00154
Ba3 0.00027 0.00018 0.00201
Ba4 0.00167 -0.01190 0.00352
Ba5 0.00105 -0.00916 -0.00305
Ba6 -0.00007 0.00002 -0.00076
Ba7 -0.00046 0.00018 -0.00137
Ba8 -0.00007 0.00034 0.00079
Ba9 0.00279 -0.00272 0.00624
Ba10 0.00021 0.00271 0.00085
Ba11 -0.00016 -0.00006 -0.00303
Ba12 0.00027 0.00001 0.00071
Ba13 -0.00286 0.00019 -0.00263
Ba14 -0.00565 0.00335 0.00272
Ba15 -0.00023 0.00224 0.00109
Ba16 0.00007 0.00000 -0.00223
Ba17 0.00028 0.00006 0.00057
Ba18 0.00403 -0.00028 -0.00555
Ba19 0.01316 0.00616 0.00235
Ba20 -0.00011 -0.00222 0.00207

N6 moved by -0.00354 -0.00350 0.01415
N1 -0.00043 -0.00232 -0.00505
N2 0.01034 -0.00521 -0.00762
N3 0.00167 0.00026 -0.00165
N4 0.00325 0.00053 -0.00667
N5 0.01231 0.00922 -0.01060
N6 -0.07001 0.09414 -0.18918
N7 -0.00145 -0.00477 -0.00248
N8 -0.00320 -0.00627 -0.00674
V1 -0.00384 0.00226 0.00135
V2 -0.00670 -0.00301 0.00228
V3 0.06405 -0.08864 0.17478
V4 -0.00389 -0.00780 0.00218
Se1 0.00037 -0.00022 0.00337
Se2 -0.00030 0.00006 0.00674
Se3 -0.00119 0.00060 -0.00004
Se4 -0.00378 0.00333 -0.00101
Se5 -0.00037 -0.00009 0.00421
Se6 -0.00026 -0.00022 0.00366
Se7 -0.00044 -0.00068 0.00000
Se8 0.00375 0.00395 -0.00113
Se9 -0.00058 0.00018 0.00326
Se10 0.00034 -0.00020 0.00257
Se11 -0.00020 -0.00011 0.00378
Se12 0.00482 -0.00382 0.00104
Se13 0.00053 0.00030 0.00280
Se14 0.00023 0.00018 0.00258
Se15 0.00173 0.00352 0.00422
Se16 -0.00388 -0.00351 0.00073
Ba1 0.00065 -0.00041 -0.00364
Ba2 -0.00036 -0.00009 -0.00408
Ba3 0.00181 -0.00093 -0.00210
Ba4 -0.01121 0.00688 0.01230
Ba5 -0.00004 -0.00336 -0.00025
Ba6 -0.00068 -0.00048 -0.00336
Ba7 -0.00046 0.00003 -0.00380
Ba8 -0.00081 0.00088 -0.00095
Ba9 0.00194 0.00570 0.01398
Ba10 0.00034 0.00117 0.00163
Ba11 -0.00076 0.00044 -0.00461
Ba12 0.00030 -0.00008 -0.00125
Ba13 -0.00419 -0.00008 -0.00402
Ba14 -0.00126 -0.00245 0.00819
Ba15 -0.00026 0.00119 0.00430
Ba16 0.00070 0.00051 -0.00405
Ba17 0.00030 0.00014 -0.00194
Ba18 0.00551 -0.00024 -0.00801
Ba19 0.00622 0.00063 0.01024
Ba20 -0.00050 -0.00115 0.00411

N6 moved by 0.00354 0.00350 -0.01415
N1 -0.00038 0.00053 0.00458
N2 -0.01073 0.00512 0.00656
N3 0.00129 -0.00094 0.00398
N4 -0.00283 0.00030 0.00894
N5 -0.00971 -0.00696 0.00930
N6 0.06467 -0.08893 0.18394
N7 0.00253 0.00359 0.00415
N8 0.01090 0.01441 0.00606
V1 -0.00092 -0.00084 -0.00250
V2 0.00279 0.00108 -0.00425
V3 -0.05716 0.08516 -0.16909
V4 0.00055 0.00033 -0.00165
Se1 -0.00055 0.00001 -0.00277
Se2 -0.00018 0.00019 -0.00757
Se3 0.00048 -0.00111 -0.00185
Se4 0.00337 -0.00337 0.00046
Se5 0.00043 -0.00017 -0.00398
Se6 -0.00008 0.00005 -0.00130
Se7 0.00002 0.00038 -0.00174
Se8 -0.00357 -0.00384 0.00035
Se9 0.00041 0.00011 -0.00261
Se10 0.00008 0.00012 -0.00290
Se11 0.00005 0.00013 -0.00567
Se12 -0.00454 0.00415 -0.00226
Se13 -0.00037 0.00003 -0.00277
Se14 0.00007 -0.00019 -0.00228
Se15 -0.00267 -0.00366 -0.00362
Se16 0.00394 0.00360 -0.00190
Ba1 -0.00053 0.00046 0.00194
Ba2 -0.00006 -0.00023 0.00366
Ba3 -0.00237 -0.00086 0.00071
Ba4 0.00977 -0.00922 -0.01132
Ba5 0.00006 0.00334 0.00094
Ba6 0.00059 0.00044 0.00227
Ba7 -0.00002 0.00009 0.00343
Ba8 0.00188 -0.00110 0.00047
Ba9 -0.00196 -0.00563 -0.01213
Ba10 -0.00007 -0.00184 0.00124
Ba11 0.00046 -0.00047 0.00244
Ba12 -0.00001 0.00016 0.00388
Ba13 0.00425 0.00140 0.00279
Ba14 0.00115 0.00342 -0.00722
Ba15 0.00040 -0.00140 -0.00215
Ba16 -0.00059 -0.00041 0.00291
Ba17 0.00002 -0.00007 0.00443
Ba18 -0.00387 0.00099 0.00590
Ba19 -0.00768 0.00024 -0.01102
Ba20 0.00071 0.00139 -0.00073

N7 moved by 0.01500 0.00000 0.00000
N1 0.00709 0.00342 -0.00235
N2 0.00279 -0.01144 0.00052
N3 0.00207 -0.00017 0.00146
N4 0.00593 -0.00441 -0.00102
N5 0.00782 0.01416 -0.00149
N6 -0.00989 -0.00411 -0.00449
N7 -0.06570 -0.01507 -0.00353
N8 -0.00788 0.00838 -0.00290
V1 -0.00561 -0.00056 0.00137
V2 -0.00942 -0.00059 0.00134
V3 0.04372 0.03911 0.00614
V4 0.04317 -0.02725 0.00282
Se1 -0.00018 -0.00010 0.00125
Se2 -0.00028 0.00012 -0.00070
Se3 0.00140 -0.00085 -0.00047
Se4 -0.00055 -0.00019 -0.00189
Se5 -0.00014 -0.00009 -0.00283
Se6 -0.00019 -0.00008 0.00103
Se7 0.00210 0.00062 -0.00059
Se8 -0.00029 -0.00016 0.00227
Se9 -0.00011 0.00008 0.00045
Se10 0.00023 -0.00004 -0.00043
Se11 -0.00365 0.00123 0.00015
Se12 0.00008 0.00037 -0.00116
Se13 -0.00002 0.00020 0.00006
Se14 0.00017 -0.00002 -0.00002
Se15 -0.00276 -0.00097 -0.00073
Se16 0.00015 0.00013 -0.00116
Ba1 0.00005 0.00004 -0.00046
Ba2 0.00014 -0.00037 -0.00019
Ba3 -0.00031 -0.00099 -0.00144
Ba4 -0.00009 -0.00159 0.00015
Ba5 0.00073 0.00059 0.00180
Ba6 -0.00005 -0.00001 -0.00084
Ba7 0.00012 0.00024 -0.00009
Ba8 0.00066 0.00009 -0.00149
Ba9 -0.00029 -0.00060 0.00104
Ba10 0.00087 -0.00078 0.00155
Ba11 -0.00013 -0.00004 -0.00100
Ba12 -0.00022 0.00024 0.00129
Ba13 -0.00416 0.00011 -0.00851
Ba14 -0.00501 0.00028 0.00728
Ba15 -0.00055 -0.00025 0.00152
Ba16 0.00004 0.00002 0.00007
Ba17 -0.00020 -0.00015 0.00133
Ba18 0.00228 0.00140 0.00391
Ba19 -0.00329 -0.00032 -0.00121
Ba20 -0.00052 0.00033 0.00222

N7 moved by -0.01500 0.00000 0.00000
N1 -0.00800 -0.00533 0.00185
N2 -0.00312 0.01122 -0.00157
N3 0.00085 -0.00057 0.00089
N4 -0.00566 0.00539 0.00338
N5 -0.00582 -0.01193 0.00029
N6 0.01209 0.00317 0.00703
N7 0.06855 0.01866 0.00520
N8 0.01542 -0.00025 0.00220
V1 0.00092 0.00203 -0.00256
V2 0.00564 -0.00138 -0.00342
V3 -0.04486 -0.04020 -0.00882
V4 -0.04626 0.01879 -0.00248
Se1 -0.00001 -0.00010 -0.00061
Se2 -0.00020 0.00012 -0.00004
Se3 -0.00213 0.00037 -0.00143
Se4 0.00010 0.00018 0.00131
Se5 0.00020 -0.00014 0.00314
Se6 -0.00014 -0.00009 0.00136
Se7 -0.00253 -0.00093 -0.00112
Se8 0.00053 0.00031 -0.00314
Se9 -0.00007 0.00020 0.00022
Se10 0.00019 -0.00004 0.00012
Se11 0.00346 -0.00111 -0.00192
Se12 0.00024 -0.00007 -0.00009
Se13 0.00017 0.00012 -0.00001
Se14 0.00013 0.00001 0.00036
Se15 0.00184 0.00078 0.00099
Se16 -0.00013 -0.00010 -0.00002
Ba1 0.00008 0.00000 -0.00126
Ba2 -0.00056 0.00006 -0.00028
Ba3 -0.00028 -0.00072 0.00001
Ba4 -0.00134 -0.00078 0.00098
Ba5 -0.00083 -0.00052 -0.00016
Ba6 -0.00006 -0.00005 -0.00027
Ba7 -0.00060 -0.00012 -0.00026
Ba8 0.00044 -0.00023 0.00095
Ba9 0.00026 0.00070 0.00086
Ba10 -0.00061 0.00013 0.00133
Ba11 -0.00018 0.00001 -0.00121
Ba12 0.00051 -0.00016 0.00131
Ba13 0.00432 0.00114 0.00730
Ba14 0.00504 0.00067 -0.00629
Ba15 0.00071 0.00005 0.00069
Ba16 0.00007 0.00008 -0.00125
Ba17 0.00054 0.00024 0.00111
Ba18 -0.00084 -0.00074 -0.00588
Ba19 0.00127 0.00122 0.00009
Ba20 0.00074 -0.00010 0.00118

N7 moved by -0.00001 0.01500 0.00000
N1 -0.00127 -0.00184 0.00082
N2 -0.01083 0.00740 0.00115
N3 0.00087 0.00352 0.00205
N4 0.00035 -0.00137 0.00047
N5 0.00954 0.00114 0.00028
N6 0.00479 0.00394 -0.00667
N7 -0.01939 -0.28375 0.03836
N8 0.00991 0.01843 0.00815
V1 0.00193 -0.00237 0.00067
V2 -0.00646 -0.00354 -0.00116
V3 0.01820 0.19787 -0.01379
V4 -0.01244 0.04063 -0.02354
Se1 -0.00004 -0.00023 0.00034
Se2 -0.00027 0.00008 -0.00073
Se3 -0.00080 0.00056 -0.00072
Se4 0.00003 -0.00035 0.00039
Se5 0.00006 0.00004 0.00114
Se6 -0.00016 -0.00001 0.00143
Se7 -0.00005 -0.00101 -0.00228
Se8 -0.00013 -0.00059 -0.00024
Se9 -0.00012 0.00029 0.00002
Se10 0.00022 0.00007 -0.00002
Se11 -0.00058 0.00444 -0.00128
Se12 -0.00007 0.00086 -0.00071
Se13 0.00015 0.00035 -0.00021
Se14 0.00014 -0.00006 0.00032
Se15 0.00288 0.00619 0.00108
Se16 0.00025 0.00049 -0.00015
Ba1 0.00006 0.00006 -0.00094
Ba2 -0.00033 0.00008 0.00045
Ba3 -0.00117 -0.00336 0.00165
Ba4 0.00091 -0.00836 -0.00164
Ba5 -0.00072 0.00031 0.00445
Ba6 -0.00005 0.00002 -0.00049
Ba7 -0.00035 -0.00022 -0.00080
Ba8 0.00051 -0.00159 0.00122
Ba9 -0.00076 -0.00678 -0.00240
Ba10 0.00006 -0.00060 0.00024
Ba11 -0.00015 -0.00006 -0.00108
Ba12 0.00022 -0.00021 0.00107
Ba13 -0.00206 0.00575 -0.00219
Ba14 0.00036 0.00701 -0.00238
Ba15 0.00025 -0.00037 0.00021
Ba16 0.00006 0.00001 -0.00077
Ba17 0.00023 0.00023 0.00166
Ba18 0.00282 0.00530 -0.00501
Ba19 0.00288 0.01134 -0.00004
Ba20 0.00054 0.00025 0.00174

N7 moved by 0.00001 -0.01500 0.00000
N1 0.00063 0.00030 -0.00124
N2 0.00717 -0.00725 -0.00064
N3 0.00191 -0.00354 0.00067
N4 0.00002 0.00130 0.00128
N5 -0.00299 0.00131 -0.00067
N6 -0.01059 0.00089 -0.00285
N7 0.01433 0.25244 -0.03367
N8 0.00034 -0.00775 -0.00828
V1 -0.00689 0.00315 -0.00209
V2 0.00127 0.00153 -0.00058
V3 -0.00711 -0.17248 0.01393
V4 0.00977 -0.04676 0.02631
Se1 -0.00018 -0.00013 0.00004
Se2 -0.00019 0.00015 -0.00043
Se3 0.00017 -0.00114 -0.00080
Se4 -0.00029 0.00009 -0.00096
Se5 0.00002 -0.00049 -0.00137
Se6 -0.00015 -0.00015 0.00077
Se7 -0.00040 0.00077 0.00046
Se8 0.00018 0.00043 -0.00061
Se9 -0.00002 0.00017 0.00042
Se10 0.00017 -0.00015 -0.00041
Se11 0.00070 -0.00488 -0.00247
Se12 0.00019 -0.00025 -0.00086
Se13 -0.00003 0.00013 0.00008
Se14 0.00014 0.00004 -0.00036
Se15 -0.00391 -0.00675 0.00163
Se16 -0.00006 -0.00019 -0.00119
Ba1 0.00003 -0.00003 -0.00055
Ba2 -0.00005 -0.00044 -0.00027
Ba3 0.00044 0.00067 -0.00294
Ba4 -0.00099 0.00397 0.00219
Ba5 0.00034 0.00009 -0.00088
Ba6 -0.00003 -0.00008 -0.00039
Ba7 -0.00010 0.00038 0.00028
Ba8 0.00071 0.00039 -0.00153
Ba9 -0.00043 0.00447 0.00383
Ba10 0.00014 -0.00018 0.00250
Ba11 -0.00013 0.00004 -0.00081
Ba12 0.00004 0.00032 0.00159
Ba13 0.00294 -0.00344 0.00130
Ba14 -0.00024 -0.00451 0.00303
Ba15 -0.00002 0.00007 0.00181
Ba16 0.00002 0.00009 -0.00011
Ba17 0.00006 -0.00019 0.00110
Ba18 -0.00173 -0.00324 0.00353
Ba19 -0.00495 -0.00926 -0.00159
Ba20 -0.00020 0.00006 0.00191

N7 moved by -0.00354 -0.00350 0.01415
N1 -0.00025 0.00306 -0.00155
N2 -0.00038 0.00256 -0.00631
N3 0.00130 -0.00096 -0.00047
N4 0.00024 -0.00074 0.00093
N5 -0.00225 -0.00279 -0.00583
N6 0.00003 -0.01407 -0.00464
N7 0.01660 0.10003 -0.07035
N8 0.00270 0.00018 -0.00752
V1 -0.00288 -0.00019 0.00146
V2 0.00016 -0.00012 0.00102
V3 -0.00776 -0.06570 0.04257
V4 -0.00516 -0.01350 0.03442
Se1 0.00022 -0.00005 0.00123
Se2 -0.00026 -0.00003 0.00074
Se3 -0.00166 0.00082 -0.00294
Se4 -0.00044 0.00013 0.00170
Se5 -0.00004 -0.00024 0.00326
Se6 -0.00021 0.00001 0.00220
Se7 -0.00157 -0.00148 -0.00247
Se8 0.00059 0.00039 0.00078
Se9 -0.00061 0.00004 0.00129
Se10 0.00025 0.00010 0.00094
Se11 0.00322 -0.01135 0.00343
Se12 0.00018 -0.00010 0.00019
Se13 0.00055 -0.00003 0.00088
Se14 0.00021 -0.00020 0.00128
Se15 -0.00039 0.00645 0.00179
Se16 -0.00006 -0.00016 0.00010
Ba1 0.00007 0.00003 -0.00221
Ba2 -0.00046 0.00002 -0.00264
Ba3 0.00183 -0.00008 0.00036
Ba4 -0.00153 0.00206 0.00201
Ba5 0.00013 0.00106 -0.00215
Ba6 -0.00006 -0.00003 -0.00174
Ba7 -0.00050 -0.00007 -0.00173
Ba8 -0.00156 0.00054 0.00169
Ba9 -0.00018 0.00213 0.00241
Ba10 0.00004 -0.00099 0.00049
Ba11 -0.00018 -0.00001 -0.00213
Ba12 0.00036 -0.00016 0.00102
Ba13 -0.00563 -0.00137 0.00126
Ba14 0.00571 -0.00046 0.00037
Ba15 0.00015 -0.00052 0.00031
Ba16 0.00008 0.00006 -0.00187
Ba17 0.00039 0.00027 0.00067
Ba18 0.00343 -0.00149 0.00086
Ba19 -0.00441 -0.00368 0.00451
Ba20 0.00002 0.00062 0.00050

N7 moved by 0.00354 0.00350 -0.01415
N1 -0.00054 -0.00484 0.00105
N2 -0.00023 -0.00250 0.00535
N3 0.00159 0.00030 0.00285
N4 0.00008 0.00154 0.00140
N5 0.00447 0.00469 0.00481
N6 0.00152 0.01417 0.00631
N7 -0.01474 -0.10118 0.07074
N8 0.00510 0.00828 0.00693
V1 -0.00182 0.00155 -0.00261
V2 -0.00404 -0.00179 -0.00307
V3 0.00770 0.06777 -0.04470
V4 0.00195 0.00566 -0.03391
Se1 -0.00040 -0.00017 -0.00062
Se2 -0.00023 0.00026 -0.00151
Se3 0.00093 -0.00132 0.00105
Se4 0.00002 -0.00016 -0.00229
Se5 0.00010 -0.00001 -0.00299
Se6 -0.00013 -0.00017 0.00017
Se7 0.00114 0.00118 0.00074
Se8 -0.00039 -0.00026 -0.00160
Se9 0.00043 0.00026 -0.00063
Se10 0.00017 -0.00017 -0.00126
Se11 -0.00331 0.01121 -0.00516
Se12 0.00012 0.00043 -0.00147
Se13 -0.00038 0.00036 -0.00083
Se14 0.00009 0.00020 -0.00098
Se15 -0.00049 -0.00657 -0.00118
Se16 0.00010 0.00022 -0.00130
Ba1 0.00006 0.00001 0.00050
Ba2 0.00003 -0.00034 0.00220
Ba3 -0.00240 -0.00173 -0.00177
Ba4 0.00028 -0.00464 -0.00093
Ba5 -0.00023 -0.00099 0.00400
Ba6 -0.00004 -0.00003 0.00064
Ba7 0.00002 0.00020 0.00135
Ba8 0.00263 -0.00076 -0.00218
Ba9 -0.00003 -0.00227 -0.00054
Ba10 0.00023 0.00032 0.00238
Ba11 -0.00013 -0.00001 -0.00005
Ba12 -0.00007 0.00024 0.00160
Ba13 0.00580 0.00270 -0.00237
Ba14 -0.00579 0.00154 0.00046
Ba15 0.00000 0.00031 0.00186
Ba16 0.00003 0.00005 0.00071
Ba17 -0.00006 -0.00019 0.00180
Ba18 -0.00219 0.00231 -0.00248
Ba19 0.00290 0.00471 -0.00533
Ba20 0.00020 -0.00038 0.00290

N8 moved by 0.01500 0.00000 0.00000
N1 0.00849 -0.00063 -0.00315
N2 0.02790 0.00572 -0.00342
N3 0.00894 -0.00154 0.00094
N4 0.00818 0.00113 -0.00338
N5 0.00651 0.00100 0.00148
N6 -0.01081 0.00706 -0.00750
N7 -0.01101 0.00614 -0.00226
N8 -0.17218 -0.12804 -0.06625
V1 -0.01050 -0.00071 0.00127
V2 -0.00839 -0.00027 0.00255
V3 0.00265 -0.00324 0.00365
V4 0.14241 0.10641 0.06276
Se1 0.00007 -0.00017 0.00083
Se2 -0.00043 0.00014 -0.00044
Se3 0.00156 0.00096 -0.00026
Se4 -0.00046 -0.00026 -0.00162
Se5 -0.00021 0.00015 0.00053
Se6 -0.00033 -0.00008 0.00170
Se7 0.00520 -0.00086 -0.00082
Se8 0.00034 -0.00062 0.00031
Se9 -0.00056 -0.00019 -0.00223
Se10 0.00043 -0.00003 -0.00011
Se11 -0.00696 -0.00088 0.00409
Se12 -0.00008 0.00028 0.00363
Se13 0.00033 0.00020 0.00069
Se14 0.00036 0.00002 0.00051
Se15 -0.00210 0.00124 0.00183
Se16 0.00015 0.00030 -0.00304
Ba1 0.00012 0.00007 -0.00033
Ba2 -0.00005 0.00006 -0.00131
Ba3 0.00314 -0.00383 0.00809
Ba4 0.00490 -0.00535 0.00243
Ba5 0.00147 -0.00020 0.00230
Ba6 -0.00011 0.00003 -0.00095
Ba7 0.00002 -0.00021 -0.00056
Ba8 -0.00197 0.00237 -0.00493
Ba9 0.00886 0.00645 0.00321
Ba10 0.00260 0.00021 0.00018
Ba11 -0.00023 -0.00007 -0.00210
Ba12 -0.00010 -0.00027 0.00116
Ba13 -0.00114 -0.00084 -0.00324
Ba14 -0.00200 -0.00331 0.00327
Ba15 -0.00193 0.00045 0.00146
Ba16 0.00013 0.00000 -0.00034
Ba17 -0.00003 0.00041 0.00147
Ba18 0.00308 0.00128 -0.00065
Ba19 -0.00446 0.01029 -0.00308
Ba20 -0.00178 -0.00079 0.00174

N8 moved by -0.01500 0.00000 0.00000
N1 -0.00936 -0.00109 0.00257
N2 -0.02690 -0.00577 0.00241
N3 -0.00604 0.00084 0.00140
N4 -0.00792 -0.00030 0.00573
N5 -0.00436 0.00103 -0.00261
N6 0.01277 -0.00765 0.00972
N7 0.01230 -0.00362 0.00369
N8 0.17469 0.12926 0.06230
V1 0.00550 0.00209 -0.00232
V2 0.00457 -0.00163 -0.00462
V3 -0.00314 0.00300 -0.00639
V4 -0.14099 -0.10716 -0.05881
Se1 -0.00026 -0.00002 -0.00021
Se2 -0.00005 0.00010 -0.00032
Se3 -0.00229 -0.00145 -0.00164
Se4 0.00002 0.00025 0.00105
Se5 0.00027 -0.00039 -0.00026
Se6 0.00000 -0.00008 0.00069
Se7 -0.00567 0.00055 -0.00088
Se8 -0.00013 0.00075 -0.00114
Se9 0.00038 0.00046 0.00290
Se10 -0.00001 -0.00005 -0.00020
Se11 0.00678 0.00088 -0.00569
Se12 0.00041 0.00005 -0.00492
Se13 -0.00017 0.00012 -0.00064
Se14 -0.00006 -0.00002 -0.00017
Se15 0.00120 -0.00134 -0.00148
Se16 -0.00012 -0.00025 0.00186
Ba1 0.00000 -0.00003 -0.00139
Ba2 -0.00037 -0.00039 0.00084
Ba3 -0.00383 0.00205 -0.00937
Ba4 -0.00663 0.00246 -0.00163
Ba5 -0.00159 0.00029 -0.00056
Ba6 0.00000 -0.00008 -0.00017
Ba7 -0.00050 0.00034 0.00020
Ba8 0.00307 -0.00256 0.00447
Ba9 -0.00845 -0.00668 -0.00150
Ba10 -0.00235 -0.00088 0.00265
Ba11 -0.00008 0.00005 -0.00009
Ba12 0.00038 0.00035 0.00145
Ba13 0.00117 0.00208 0.00200
Ba14 0.00177 0.00432 -0.00221
Ba15 0.00209 -0.00067 0.00074
Ba16 -0.00001 0.00010 -0.00083
Ba17 0.00036 -0.00033 0.00099
Ba18 -0.00143 -0.00061 -0.00149
Ba19 0.00301 -0.00930 0.00231
Ba20 0.00202 0.00105 0.00166

N8 moved by -0.00001 0.01500 0.00000
N1 0.00086 -0.00208 -0.00171
N2 0.02441 -0.01537 -0.01080
N3 0.00408 -0.00369 -0.00068
N4 0.00463 0.00418 -0.00235
N5 0.00188 0.00434 -0.00076
N6 -0.00911 0.01627 -0.00837
N7 0.00515 0.01459 0.00087
N8 -0.12892 -0.17607 -0.07669
V1 -0.00133 0.00192 -0.00537
V2 -0.00480 -0.00130 0.00068
V3 0.00380 -0.01208 0.00926
V4 0.09142 0.16779 0.07591
Se1 -0.00026 0.00018 0.00110
Se2 -0.00024 0.00036 -0.00001
Se3 0.00156 0.00090 -0.00008
Se4 -0.00057 -0.00019 -0.00162
Se5 0.00011 0.00032 0.00086
Se6 -0.00019 -0.00025 0.00195
Se7 0.00201 -0.00025 0.00220
Se8 0.00038 -0.00018 -0.00123
Se9 -0.00044 -0.00044 -0.00168
Se10 0.00023 -0.00019 -0.00009
Se11 -0.00307 -0.00395 0.00332
Se12 0.00025 -0.00011 0.00351
Se13 0.00012 -0.00012 0.00086
Se14 0.00017 0.00021 0.00070
Se15 -0.00196 0.00414 -0.00105
Se16 -0.00052 -0.00005 0.00125
Ba1 0.00010 0.00010 -0.00057
Ba2 0.00008 -0.00007 -0.00174
Ba3 -0.00293 0.00475 0.00653
Ba4 -0.00365 -0.00001 0.00178
Ba5 0.00042 -0.00159 0.00127
Ba6 -0.00009 0.00006 -0.00078
Ba7 0.00010 -0.00008 0.00022
Ba8 0.00311 0.00348 -0.00157
Ba9 0.00986 0.00623 0.00136
Ba10 0.00102 0.00171 0.00047
Ba11 -0.00021 -0.00011 -0.00227
Ba12 -0.00016 -0.00019 0.00091
Ba13 -0.00009 -0.00278 -0.00341
Ba14 -0.00146 -0.00434 0.00418
Ba15 -0.00073 0.00132 0.00260
Ba16 0.00011 -0.00003 -0.00123
Ba17 -0.00014 0.00034 0.00024
Ba18 0.00132 -0.00250 -0.00321
Ba19 0.00458 -0.00352 0.00338
Ba20 -0.00083 -0.00161 0.00199

N8 moved by 0.00001 -0.01500 0.00000
N1 -0.00166 0.00027 0.00121
N2 -0.02214 0.01425 0.00918
N3 -0.00115 0.00305 0.00304
N4 -0.00439 -0.00335 0.00473
N5 0.00043 -0.00228 -0.00036
N6 0.01096 -0.01687 0.01036
N7 -0.00350 -0.01177 0.00076
N8 0.12809 0.17771 0.07141
V1 -0.00420 -0.00039 0.00441
V2 0.00094 -0.00062 -0.00277
V3 -0.00428 0.01178 -0.01192
V4 -0.08782 -0.16819 -0.07061
Se1 0.00009 -0.00038 -0.00049
Se2 -0.00024 -0.00012 -0.00075
Se3 -0.00231 -0.00140 -0.00184
Se4 0.00014 0.00017 0.00106
Se5 -0.00007 -0.00056 -0.00059
Se6 -0.00015 0.00008 0.00043
Se7 -0.00244 -0.00010 -0.00401
Se8 -0.00017 0.00031 0.00041
Se9 0.00024 0.00071 0.00236
Se10 0.00019 0.00012 -0.00021
Se11 0.00301 0.00398 -0.00472
Se12 0.00007 0.00044 -0.00482
Se13 0.00005 0.00044 -0.00082
Se14 0.00013 -0.00022 -0.00035
Se15 0.00108 -0.00428 0.00150
Se16 0.00055 0.00011 -0.00243
Ba1 0.00003 -0.00006 -0.00116
Ba2 -0.00050 -0.00026 0.00126
Ba3 0.00238 -0.00660 -0.00784
Ba4 0.00205 -0.00285 -0.00096
Ba5 -0.00054 0.00170 0.00052
Ba6 -0.00001 -0.00011 -0.00034
Ba7 -0.00058 0.00021 -0.00060
Ba8 -0.00208 -0.00376 0.00119
Ba9 -0.00994 -0.00656 0.00038
Ba10 -0.00077 -0.00239 0.00238
Ba11 -0.00010 0.00008 0.00009
Ba12 0.00045 0.00027 0.00172
Ba13 0.00005 0.00410 0.00221
Ba14 0.00116 0.00542 -0.00313
Ba15 0.00089 -0.00155 -0.00045
Ba16 0.00001 0.00013 0.00006
Ba17 0.00048 -0.00027 0.00225
Ba18 0.00041 0.00322 0.00108
Ba19 -0.00584 0.00456 -0.00414
Ba20 0.00108 0.00188 0.00139

N8 moved by -0.00354 -0.00350 0.01415
N1 0.00098 -0.00039 -0.00181
N2 0.00149 -0.00263 -0.01110
N3 0.00011 -0.00052 -0.00162
N4 0.00212 0.00040 0.00034
N5 0.00042 0.00268 -0.00320
N6 0.00179 0.00125 -0.00024
N7 0.00022 0.00482 -0.00439
N8 0.01491 0.00681 -0.03520
V1 -0.00364 -0.00026 0.00301
V2 -0.00210 -0.00018 0.00092
V3 -0.00053 -0.00103 0.00044
V4 -0.01674 -0.01294 0.03344
Se1 0.00031 0.00019 0.00143
Se2 -0.00037 0.00026 0.00081
Se3 -0.00238 -0.00172 -0.00247
Se4 -0.00056 -0.00034 0.00061
Se5 -0.00025 -0.00004 0.00106
Se6 -0.00023 -0.00015 0.00320
Se7 -0.00350 0.00099 -0.00214
Se8 0.00061 -0.00057 0.00071
Se9 -0.00002 0.00003 0.00483
Se10 0.00031 -0.00022 0.00108
Se11 0.00681 0.00648 0.00194
Se12 0.00149 0.00147 0.00053
Se13 0.00023 -0.00006 0.00081
Se14 0.00034 0.00021 0.00160
Se15 0.00142 -0.00402 0.00005
Se16 -0.00070 0.00041 0.00123
Ba1 0.00015 0.00010 -0.00255
Ba2 -0.00060 -0.00052 -0.00262
Ba3 0.00295 0.00185 -0.00126
Ba4 -0.00191 -0.00316 0.00765
Ba5 0.00004 -0.00061 0.00020
Ba6 -0.00013 0.00004 -0.00185
Ba7 -0.00064 0.00038 -0.00145
Ba8 -0.00175 0.00023 0.00117
Ba9 0.00013 -0.00527 0.00832
Ba10 0.00092 0.00073 -0.00441
Ba11 -0.00022 -0.00007 -0.00262
Ba12 0.00051 0.00042 0.00049
Ba13 -0.00045 0.00032 0.00155
Ba14 0.00132 0.00196 0.00036
Ba15 -0.00023 0.00026 0.00048
Ba16 0.00013 -0.00003 -0.00204
Ba17 0.00052 -0.00039 0.00024
Ba18 0.00120 -0.00121 -0.00044
Ba19 -0.00440 0.00427 0.00162
Ba20 -0.00002 -0.00022 0.00131

N8 moved by 0.00354 0.00350 -0.01415
N1 -0.00185 -0.00143 0.00133
N2 -0.00194 0.00267 0.01024
N3 0.00281 -0.00021 0.00397
N4 -0.00182 0.00051 0.00200
N5 0.00158 -0.00072 0.00205
N6 0.00029 -0.00199 0.00273
N7 0.00154 -0.00228 0.00604
N8 -0.00581 0.00324 0.03415
V1 -0.00112 0.00173 -0.00413
V2 -0.00170 -0.00172 -0.00295
V3 -0.00007 0.00070 -0.00326
V4 0.01228 0.00285 -0.03409
Se1 -0.00049 -0.00038 -0.00081
Se2 -0.00011 -0.00002 -0.00155
Se3 0.00162 0.00119 0.00053
Se4 0.00014 0.00035 -0.00116
Se5 0.00031 -0.00019 -0.00079
Se6 -0.00011 -0.00002 -0.00084
Se7 0.00302 -0.00127 0.00037
Se8 -0.00041 0.00073 -0.00153
Se9 -0.00015 0.00024 -0.00408
Se10 0.00010 0.00014 -0.00139
Se11 -0.00688 -0.00627 -0.00358
Se12 -0.00120 -0.00120 -0.00179
Se13 -0.00007 0.00037 -0.00077
Se14 -0.00004 -0.00022 -0.00126
Se15 -0.00228 0.00381 0.00024
Se16 0.00074 -0.00038 -0.00241
Ba1 -0.00002 -0.00006 0.00081
Ba2 0.00016 0.00019 0.00214
Ba3 -0.00382 -0.00381 0.00053
Ba4 0.00072 0.00089 -0.00638
Ba5 -0.00014 0.00070 0.00148
Ba6 0.00003 -0.00010 0.00073
Ba7 0.00015 -0.00024 0.00108
Ba8 0.00281 -0.00041 -0.00164
Ba9 -0.00014 0.00528 -0.00657
Ba10 -0.00068 -0.00142 0.00741
Ba11 -0.00009 0.00005 0.00042
Ba12 -0.00021 -0.00032 0.00213
Ba13 0.00048 0.00094 -0.00273
Ba14 -0.00157 -0.00101 0.00064
Ba15 0.00039 -0.00048 0.00168
Ba16 -0.00002 0.00014 0.00086
Ba17 -0.00018 0.00045 0.00221
Ba18 0.00043 0.00187 -0.00165
Ba19 0.00305 -0.00334 -0.00243
Ba20 0.00024 0.00047 0.00204

V1 moved by 0.01500 0.00000 0.00000
N1 0.06448 0.03515 -0.06772
N2 0.06773 -0.01111 -0.00785
N3 0.03769 -0.00001 -0.00448
N4 0.00270 -0.00286 -0.00235
N5 -0.00303 -0.00190 0.00004
N6 -0.00223 -0.00033 -0.00126
N7 -0.00243 0.00566 0.00049
N8 -0.00447 0.00510 -0.00346
V1 -0.25680 -0.01256 0.09004
V2 -0.00137 -0.00853 -0.00314
V3 0.00056 -0.00186 0.00043
V4 0.03935 -0.01429 -0.00196
Se1 0.00036 -0.00055 0.00104
Se2 -0.00034 0.00005 -0.00030
Se3 0.00092 -0.00159 0.00194
Se4 0.00033 -0.00087 -0.00079
Se5 -0.00028 -0.00030 0.00084
Se6 -0.00026 -0.00006 0.00187
Se7 0.01234 0.00230 0.00020
Se8 -0.00108 -0.00113 0.00081
Se9 -0.00038 0.00038 0.00114
Se10 0.00038 -0.00001 0.00135
Se11 -0.00230 0.00039 -0.00070
Se12 -0.00097 0.00141 -0.00032
Se13 0.00040 0.00066 0.00132
Se14 0.00026 -0.00006 0.00066
Se15 -0.00092 -0.00059 0.00064
Se16 0.00090 0.00081 -0.00207
Ba1 0.00002 0.00008 -0.00150
Ba2 -0.00027 -0.00027 -0.00162
Ba3 0.00210 -0.00309 0.00018
Ba4 0.01370 -0.01515 -0.00198
Ba5 0.00047 0.00054 0.00202
Ba6 0.00000 0.00006 -0.00159
Ba7 -0.00027 0.00019 -0.00133
Ba8 0.00223 0.00850 -0.01695
Ba9 0.02047 0.01701 0.01298
Ba10 0.00107 -0.00075 0.00163
Ba11 -0.00011 -0.00008 -0.00184
Ba12 0.00020 0.00016 0.00018
Ba13 -0.00220 -0.00032 -0.00399
Ba14 -0.00125 -0.01411 0.01338
Ba15 -0.00217 -0.00212 -0.00733
Ba16 -0.00001 -0.00005 -0.00097
Ba17 0.00053 -0.00021 0.00194
Ba18 0.00291 0.00160 -0.00119
Ba19 0.01161 0.01390 -0.00101
Ba20 -0.00054 0.00079 0.00268

V1 moved by -0.01500 0.00000 0.00000
N1 -0.06602 -0.03540 0.06499
N2 -0.07508 0.01323 0.00799
N3 -0.03500 -0.00126 0.00705
N4 -0.00246 0.00380 0.00484
N5 0.00537 0.00398 -0.00117
N6 0.00416 -0.00023 0.00345
N7 0.00411 -0.00316 0.00106
N8 0.01152 0.00224 0.00250
V1 0.26136 0.01008 -0.09063
V2 -0.00264 0.00728 0.00100
V3 -0.00106 0.00149 -0.00314
V4 -0.04347 0.00706 0.00257
Se1 -0.00054 0.00037 -0.00044
Se2 -0.00014 0.00019 -0.00045
Se3 -0.00171 0.00109 -0.00391
Se4 -0.00076 0.00088 0.00024
Se5 0.00034 0.00008 -0.00057
Se6 -0.00007 -0.00011 0.00049
Se7 -0.01266 -0.00251 -0.00147
Se8 0.00130 0.00128 -0.00164
Se9 0.00020 -0.00012 -0.00046
Se10 0.00003 -0.00006 -0.00168
Se11 0.00229 -0.00029 -0.00085
Se12 0.00129 -0.00112 -0.00095
Se13 -0.00024 -0.00036 -0.00130
Se14 0.00004 0.00006 -0.00032
Se15 0.00005 0.00045 -0.00028
Se16 -0.00087 -0.00078 0.00093
Ba1 0.00011 -0.00005 -0.00022
Ba2 -0.00017 -0.00005 0.00114
Ba3 -0.00255 0.00142 -0.00161
Ba4 -0.01474 0.01259 0.00296
Ba5 -0.00059 -0.00046 -0.00029
Ba6 -0.00010 -0.00011 0.00048
Ba7 -0.00021 -0.00006 0.00098
Ba8 -0.00110 -0.00879 0.01675
Ba9 -0.02122 -0.01742 -0.01148
Ba10 -0.00083 0.00009 0.00129
Ba11 -0.00021 0.00006 -0.00035
Ba12 0.00010 -0.00008 0.00247
Ba13 0.00224 0.00161 0.00289
Ba14 0.00111 0.01517 -0.01248
Ba15 0.00234 0.00192 0.00954
Ba16 0.00012 0.00015 -0.00021
Ba17 -0.00018 0.00029 0.00051
Ba18 -0.00125 -0.00099 -0.00090
Ba19 -0.01294 -0.01290 0.00014
Ba20 0.00078 -0.00056 0.00066

V1 moved by -0.00001 0.01500 0.00000
N1 0.04243 0.10642 -0.09058
N2 -0.02307 0.04127 -0.00607
N3 -0.00572 0.16651 0.00463
N4 0.00509 -0.01363 -0.00674
N5 -0.00589 -0.00997 -0.00322
N6 0.00182 -0.00475 0.00190
N7 -0.00044 -0.00138 -0.00113
N8 0.00232 0.00506 -0.00154
V1 -0.01487 -0.42910 0.10501
V2 -0.00052 0.06077 0.00220
V3 0.00174 0.00323 -0.00264
V4 -0.00810 0.00093 0.00400
Se1 -0.00021 -0.00038 0.00107
Se2 -0.00029 -0.00007 -0.00018
Se3 0.00036 -0.00250 0.00214
Se4 0.00079 -0.00116 0.00089
Se5 0.00015 -0.00044 0.00082
Se6 -0.00016 0.00010 0.00182
Se7 0.00413 0.01816 0.00647
Se8 -0.00120 -0.00176 0.00115
Se9 -0.00033 0.00063 0.00085
Se10 0.00021 0.00013 0.00183
Se11 -0.00022 0.00066 -0.00079
Se12 -0.00073 0.00208 -0.00206
Se13 0.00036 0.00053 0.00162
Se14 0.00020 -0.00025 0.00032
Se15 -0.00105 -0.00040 0.00096
Se16 0.00043 0.00130 -0.00250
Ba1 -0.00004 0.00016 -0.00170
Ba2 -0.00009 -0.00007 -0.00054
Ba3 -0.00292 -0.00334 -0.00372
Ba4 -0.01544 0.00083 0.00665
Ba5 0.00019 0.00135 0.00226
Ba6 0.00006 0.00011 -0.00168
Ba7 -0.00012 0.00002 -0.00134
Ba8 0.01104 -0.00043 -0.01830
Ba9 0.02034 0.00568 0.01226
Ba10 0.00059 -0.00159 0.00125
Ba11 -0.00004 -0.00015 -0.00155
Ba12 0.00000 -0.00010 -0.00028
Ba13 -0.00036 0.00376 0.00038
Ba14 -0.02135 0.03560 -0.01071
Ba15 -0.00137 -0.00413 -0.00700
Ba16 -0.00008 -0.00011 -0.00078
Ba17 -0.00006 0.00051 0.00139
Ba18 0.00087 0.00221 -0.00084
Ba19 0.01148 0.01545 -0.00070
Ba20 0.00009 0.00224 0.00481

V1 moved by 0.00001 -0.01500 0.00000
N1 -0.03990 -0.10625 0.08314
N2 0.02083 -0.04173 0.00530
N3 0.00954 -0.18743 -0.00182
N4 -0.00504 0.01484 0.00936
N5 0.00832 0.01226 0.00210
N6 0.00014 0.00425 0.00042
N7 0.00215 0.00418 0.00275
N8 0.00510 0.00275 0.00070
V1 0.00741 0.44919 -0.10041
V2 -0.00324 -0.06341 -0.00414
V3 -0.00238 -0.00375 -0.00010
V4 0.00542 -0.00934 -0.00359
Se1 0.00003 0.00020 -0.00048
Se2 -0.00019 0.00031 -0.00058
Se3 -0.00118 0.00214 -0.00436
Se4 -0.00125 0.00120 -0.00146
Se5 -0.00009 0.00023 -0.00057
Se6 -0.00017 -0.00026 0.00052
Se7 -0.00418 -0.01850 -0.00752
Se8 0.00146 0.00198 -0.00203
Se9 0.00015 -0.00038 -0.00020
Se10 0.00021 -0.00021 -0.00221
Se11 0.00006 -0.00057 -0.00094
Se12 0.00107 -0.00184 0.00085
Se13 -0.00020 -0.00024 -0.00164
Se14 0.00010 0.00025 0.00000
Se15 0.00019 0.00027 -0.00065
Se16 -0.00042 -0.00132 0.00135
Ba1 0.00018 -0.00013 0.00000
Ba2 -0.00034 -0.00025 0.00008
Ba3 0.00252 0.00177 0.00235
Ba4 0.01461 -0.00319 -0.00571
Ba5 -0.00031 -0.00130 -0.00056
Ba6 -0.00017 -0.00018 0.00061
Ba7 -0.00036 0.00010 0.00102
Ba8 -0.01024 0.00058 0.01811
Ba9 -0.02097 -0.00542 -0.01055
Ba10 -0.00036 0.00095 0.00167
Ba11 -0.00028 0.00013 -0.00063
Ba12 0.00029 0.00019 0.00300
Ba13 0.00040 -0.00269 -0.00160
Ba14 0.02096 -0.03465 0.01148
Ba15 0.00156 0.00398 0.00944
Ba16 0.00020 0.00022 -0.00037
Ba17 0.00040 -0.00042 0.00103
Ba18 0.00079 -0.00168 -0.00129
Ba19 -0.01292 -0.01480 -0.00018
Ba20 0.00015 -0.00205 -0.00156

V1 moved by -0.00354 -0.00350 0.01415
N1 -0.09083 -0.11250 0.21299
N2 -0.01421 -0.01467 0.03515
N3 -0.01153 -0.03568 0.04623
N4 -0.00665 0.01318 0.01071
N5 0.00832 0.00739 0.00307
N6 0.00468 0.00135 0.00439
N7 0.00372 0.00220 0.00411
N8 0.00756 -0.00118 0.00342
V1 0.14233 0.19782 -0.34807
V2 -0.00354 -0.01239 -0.00644
V3 -0.00366 -0.00095 -0.00392
V4 -0.01593 0.00253 -0.00195
Se1 0.00026 -0.00013 -0.00184
Se2 -0.00016 0.00028 -0.00234
Se3 -0.00157 0.00024 -0.00387
Se4 -0.00181 0.00180 -0.00219
Se5 -0.00043 -0.00032 -0.00218
Se6 -0.00010 -0.00024 -0.00088
Se7 -0.00043 -0.00195 0.02276
Se8 0.00211 0.00251 -0.00321
Se9 -0.00040 0.00026 -0.00172
Se10 0.00010 -0.00010 -0.00395
Se11 0.00093 -0.00074 -0.00109
Se12 0.00204 -0.00263 -0.00130
Se13 0.00039 0.00014 -0.00273
Se14 0.00003 0.00020 -0.00136
Se15 0.00005 0.00028 0.00028
Se16 -0.00157 -0.00213 0.00004
Ba1 0.00024 -0.00021 0.00153
Ba2 -0.00019 -0.00023 0.00165
Ba3 0.00405 -0.00149 -0.00016
Ba4 -0.00584 0.01028 -0.00402
Ba5 -0.00057 -0.00117 -0.00041
Ba6 -0.00023 -0.00025 0.00213
Ba7 -0.00019 0.00013 0.00182
Ba8 -0.01671 -0.01476 0.02712
Ba9 -0.00375 0.00088 -0.00733
Ba10 -0.00088 0.00068 0.00225
Ba11 -0.00035 0.00022 0.00110
Ba12 0.00008 0.00019 0.00393
Ba13 -0.00227 0.00230 -0.00006
Ba14 0.01844 -0.02422 -0.00362
Ba15 0.00200 0.00288 0.02213
Ba16 0.00025 0.00029 0.00126
Ba17 -0.00004 -0.00029 0.00479
Ba18 0.00336 0.00086 -0.00233
Ba19 -0.01756 -0.01885 -0.00534
Ba20 0.00051 -0.00181 -0.00043

V1 moved by 0.00354 0.00350 -0.01415
N1 0.09858 0.12236 -0.22988
N2 0.01353 0.01480 -0.03658
N3 0.01492 0.03281 -0.04462
N4 0.00720 -0.01269 -0.00862
N5 -0.00646 -0.00554 -0.00428
N6 -0.00276 -0.00208 -0.00214
N7 -0.00215 0.00041 -0.00256
N8 -0.00025 0.00925 -0.00422
V1 -0.15598 -0.20670 0.36299
V2 -0.00029 0.01076 0.00443
V3 0.00319 0.00059 0.00116
V4 0.01280 -0.01068 0.00232
Se1 -0.00045 -0.00007 0.00249
Se2 -0.00033 -0.00004 0.00163
Se3 0.00086 -0.00076 0.00210
Se4 0.00143 -0.00185 0.00166
Se5 0.00050 0.00009 0.00249
Se6 -0.00024 0.00009 0.00330
Se7 0.00063 0.00215 -0.02330
Se8 -0.00197 -0.00245 0.00248
Se9 0.00023 0.00002 0.00243
Se10 0.00032 0.00002 0.00373
Se11 -0.00106 0.00082 -0.00063
Se12 -0.00176 0.00301 0.00002
Se13 -0.00023 0.00018 0.00281
Se14 0.00027 -0.00022 0.00172
Se15 -0.00094 -0.00043 0.00010
Se16 0.00163 0.00224 -0.00126
Ba1 -0.00011 0.00025 -0.00330
Ba2 -0.00024 -0.00009 -0.00215
Ba3 -0.00461 -0.00029 -0.00131
Ba4 0.00453 -0.01289 0.00529
Ba5 0.00048 0.00130 0.00219
Ba6 0.00013 0.00020 -0.00330
Ba7 -0.00029 -0.00001 -0.00223
Ba8 0.01754 0.01430 -0.02727
Ba9 0.00377 -0.00088 0.00925
Ba10 0.00116 -0.00139 0.00064
Ba11 0.00004 -0.00025 -0.00333
Ba12 0.00021 -0.00011 -0.00136
Ba13 0.00233 -0.00099 -0.00117
Ba14 -0.01904 0.02556 0.00498
Ba15 -0.00189 -0.00320 -0.02063
Ba16 -0.00014 -0.00019 -0.00246
Ba17 0.00039 0.00037 -0.00236
Ba18 -0.00174 -0.00018 0.00023
Ba19 0.01662 0.02030 0.00472
Ba20 -0.00030 0.00212 0.00389

V2 moved by 0.01500 0.00000 0.00000
N1 0.00190 0.00091 -0.00005
N2 0.00044 0.00115 -0.00020
N3 0.04030 0.00390 -0.00895
N4 0.10014 -0.03406 -0.07216
N5 0.19097 0.04820 -0.00790
N6 -0.01283 0.00353 -0.00637
N7 -0.00670 -0.00263 0.00019
N8 -0.00268 0.00123 -0.00288
V1 -0.00159 0.00182 -0.00183
V2 -0.41668 -0.02975 0.09045
V3 0.03955 0.00633 -0.00176
V4 0.00101 -0.00180 0.00057
Se1 0.00079 0.00043 0.00232
Se2 -0.00047 0.00006 0.00000
Se3 0.02022 -0.00191 0.00799
Se4 0.00083 0.00099 -0.00139
Se5 -0.00062 -0.00015 0.00124
Se6 -0.00029 0.00003 0.00133
Se7 0.00046 -0.00032 -0.00226
Se8 -0.00185 0.00125 0.00124
Se9 -0.00086 0.00024 0.00128
Se10 0.00036 0.00006 0.00090
Se11 -0.00100 -0.00050 0.00073
Se12 -0.00158 -0.00087 0.00068
Se13 0.00082 -0.00018 0.00075
Se14 0.00043 -0.00005 0.00266
Se15 -0.00364 0.00103 0.00583
Se16 0.00187 -0.00076 -0.00255
Ba1 -0.00003 -0.00007 -0.00151
Ba2 -0.00028 -0.00001 -0.00196
Ba3 0.00347 -0.00038 -0.00067
Ba4 0.02987 0.01815 -0.00714
Ba5 0.00174 0.00060 0.00399
Ba6 0.00006 -0.00013 -0.00174
Ba7 -0.00042 -0.00010 -0.00277
Ba8 -0.00251 -0.00781 -0.00879
Ba9 0.01393 -0.02314 0.01424
Ba10 0.00129 -0.00074 0.00213
Ba11 -0.00005 0.00010 -0.00229
Ba12 0.00065 -0.00020 0.00219
Ba13 -0.00504 0.00849 -0.01095
Ba14 -0.00757 0.01677 0.01405
Ba15 -0.00108 -0.00021 0.00086
Ba16 -0.00006 0.00017 -0.00111
Ba17 0.00017 0.00022 0.00084
Ba18 0.00582 -0.00011 -0.00138
Ba19 0.01422 -0.01125 0.00171
Ba20 -0.00346 0.00147 -0.00949

V2 moved by -0.01500 0.00000 0.00000
N1 -0.00294 -0.00283 -0.00027
N2 -0.00078 -0.00117 -0.00086
N3 -0.03802 -0.00327 0.01114
N4 -0.09905 0.03191 0.07011
N5 -0.20668 -0.05267 0.00844
N6 0.01482 -0.00423 0.00868
N7 0.00835 0.00516 0.00144
N8 0.01028 0.00697 0.00220
V1 -0.00285 -0.00089 0.00064
V2 0.43074 0.03664 -0.08981
V3 -0.04062 -0.00688 -0.00107
V4 -0.00410 -0.00664 -0.00020
Se1 -0.00099 -0.00063 -0.00173
Se2 -0.00002 0.00018 -0.00076
Se3 -0.02085 0.00117 -0.00923
Se4 -0.00128 -0.00101 0.00084
Se5 0.00069 -0.00009 -0.00097
Se6 -0.00004 -0.00019 0.00105
Se7 -0.00091 0.00005 0.00050
Se8 0.00208 -0.00111 -0.00206
Se9 0.00069 0.00005 -0.00062
Se10 0.00005 -0.00013 -0.00122
Se11 0.00082 0.00060 -0.00249
Se12 0.00191 0.00118 -0.00194
Se13 -0.00066 0.00050 -0.00070
Se14 -0.00013 0.00004 -0.00235
Se15 0.00281 -0.00117 -0.00555
Se16 -0.00187 0.00082 0.00137
Ba1 0.00016 0.00011 -0.00020
Ba2 -0.00015 -0.00031 0.00151
Ba3 -0.00406 -0.00137 -0.00079
Ba4 -0.03107 -0.02026 0.00818
Ba5 -0.00184 -0.00052 -0.00228
Ba6 -0.00016 0.00007 0.00063
Ba7 -0.00006 0.00022 0.00243
Ba8 0.00369 0.00776 0.00826
Ba9 -0.01427 0.02364 -0.01266
Ba10 -0.00103 0.00007 0.00076
Ba11 -0.00026 -0.00012 0.00011
Ba12 -0.00035 0.00028 0.00045
Ba13 0.00507 -0.00737 0.00984
Ba14 0.00742 -0.01603 -0.01312
Ba15 0.00123 -0.00002 0.00132
Ba16 0.00017 -0.00007 -0.00006
Ba17 0.00016 -0.00014 0.00162
Ba18 -0.00419 0.00078 -0.00073
Ba19 -0.01553 0.01208 -0.00256
Ba20 0.00366 -0.00121 0.01285

V2 moved by -0.00001 0.01500 0.00000
N1 0.00210 -0.00828 -0.00268
N2 0.00198 -0.00531 -0.00013
N3 0.01170 0.06581 -0.00753
N4 -0.04865 0.09936 0.08710
N5 0.06006 0.06117 0.00239
N6 0.00033 0.00423 -0.00003
N7 0.00125 -0.00125 0.00116
N8 0.00444 0.00367 0.00055
V1 -0.01040 0.06402 0.00091
V2 -0.03501 -0.34855 -0.08710
V3 0.01019 0.00467 0.00171
V4 -0.00383 -0.00272 0.00068
Se1 0.00030 0.00001 -0.00035
Se2 -0.00024 0.00024 -0.00101
Se3 -0.00301 0.01234 -0.00449
Se4 -0.00077 -0.00090 -0.00134
Se5 -0.00040 0.00005 -0.00081
Se6 -0.00017 -0.00011 0.00038
Se7 0.00079 -0.00322 -0.00020
Se8 0.00069 -0.00101 -0.00147
Se9 -0.00009 0.00022 -0.00018
Se10 0.00018 -0.00022 -0.00066
Se11 -0.00007 -0.00057 -0.00091
Se12 0.00074 0.00103 -0.00002
Se13 -0.00004 0.00010 -0.00152
Se14 0.00015 0.00020 -0.00151
Se15 -0.00062 0.00026 0.00129
Se16 0.00003 0.00082 0.00012
Ba1 0.00017 0.00012 0.00003
Ba2 -0.00029 -0.00024 0.00059
Ba3 0.00264 -0.00048 0.00159
Ba4 0.01683 -0.00376 -0.00954
Ba5 -0.00045 -0.00067 0.00153
Ba6 -0.00016 0.00007 0.00049
Ba7 -0.00036 0.00014 0.00020
Ba8 -0.00723 0.00457 0.01247
Ba9 -0.01949 0.00524 -0.00853
Ba10 0.00002 0.00029 0.00156
Ba11 -0.00027 -0.00012 -0.00042
Ba12 0.00018 0.00065 0.00309
Ba13 0.00286 0.00588 -0.00980
Ba14 0.01721 0.03306 0.01593
Ba15 0.00030 0.00151 -0.00045
Ba16 0.00019 -0.00007 0.00002
Ba17 0.00030 -0.00019 0.00199
Ba18 0.00196 0.00030 -0.00256
Ba19 -0.00721 0.00996 -0.00046
Ba20 0.00119 -0.00234 0.00805

V2 moved by 0.00001 -0.01500 0.00000
N1 -0.00257 0.00692 0.00108
N2 -0.00272 0.00526 -0.00081
N3 -0.00789 -0.05980 0.00894
N4 0.05173 -0.09896 -0.08973
N5 -0.06058 -0.05867 -0.00369
N6 0.00163 -0.00484 0.00238
N7 0.00045 0.00381 0.00045
N8 0.00306 0.00435 -0.00127
V1 0.00540 -0.06017 -0.00134
V2 0.03044 0.33759 0.09184
V3 -0.01031 -0.00472 -0.00456
V4 0.00087 -0.00560 -0.00033
Se1 -0.00049 -0.00020 0.00095
Se2 -0.00024 0.00000 0.00025
Se3 0.00208 -0.01284 0.00226
Se4 0.00031 0.00090 0.00078
Se5 0.00046 -0.00027 0.00106
Se6 -0.00017 -0.00006 0.00198
Se7 -0.00113 0.00283 -0.00131
Se8 -0.00045 0.00115 0.00061
Se9 -0.00009 0.00003 0.00083
Se10 0.00024 0.00014 0.00031
Se11 -0.00009 0.00065 -0.00081
Se12 -0.00040 -0.00073 -0.00123
Se13 0.00019 0.00020 0.00151
Se14 0.00015 -0.00021 0.00181
Se15 -0.00023 -0.00041 -0.00099
Se16 -0.00001 -0.00078 -0.00128
Ba1 -0.00004 -0.00008 -0.00173
Ba2 -0.00013 -0.00007 -0.00105
Ba3 -0.00312 -0.00115 -0.00302
Ba4 -0.01787 0.00125 0.01051
Ba5 0.00031 0.00074 0.00019
Ba6 0.00005 -0.00012 -0.00157
Ba7 -0.00012 -0.00002 -0.00052
Ba8 0.00809 -0.00459 -0.01266
Ba9 0.01908 -0.00507 0.01026
Ba10 0.00023 -0.00095 0.00134
Ba11 -0.00005 0.00009 -0.00175
Ba12 0.00010 -0.00057 -0.00039
Ba13 -0.00288 -0.00479 0.00872
Ba14 -0.01764 -0.03285 -0.01522
Ba15 -0.00011 -0.00167 0.00275
Ba16 -0.00007 0.00017 -0.00118
Ba17 0.00004 0.00028 0.00046
Ba18 -0.00033 0.00030 0.00042
Ba19 0.00579 -0.00910 -0.00038
Ba20 -0.00094 0.00258 -0.00476

V2 moved by -0.00354 -0.00350 0.01415
N1 -0.00310 -0.00604 0.00423
N2 -0.00174 0.00000 0.00077
N3 -0.01242 -0.03119 0.04069
N4 -0.09079 0.06112 0.16261
N5 -0.05624 -0.01643 0.04377
N6 0.01099 -0.00437 0.00765
N7 0.00473 0.00254 0.00340
N8 0.00853 0.00651 0.00323
V1 -0.00250 -0.01126 -0.00569
V2 0.18776 0.00545 -0.29516
V3 -0.01659 0.00152 -0.00474
V4 -0.00334 -0.00616 -0.00045
Se1 0.00014 0.00033 -0.00176
Se2 -0.00007 0.00017 -0.00164
Se3 0.00010 -0.00113 0.03023
Se4 -0.00130 -0.00106 -0.00099
Se5 -0.00021 0.00050 -0.00180
Se6 -0.00007 -0.00013 -0.00071
Se7 -0.00049 0.00075 0.00006
Se8 0.00154 -0.00097 -0.00276
Se9 -0.00029 -0.00052 -0.00138
Se10 0.00008 -0.00010 -0.00171
Se11 -0.00023 0.00053 -0.00145
Se12 0.00171 0.00132 -0.00266
Se13 0.00031 -0.00026 -0.00129
Se14 -0.00002 -0.00004 -0.00279
Se15 -0.00044 -0.00039 -0.00163
Se16 -0.00169 0.00115 -0.00081
Ba1 0.00020 0.00014 0.00084
Ba2 -0.00005 -0.00028 0.00130
Ba3 -0.00001 0.00200 -0.00285
Ba4 -0.02728 -0.01614 0.00169
Ba5 -0.00148 -0.00030 -0.00045
Ba6 -0.00019 0.00010 0.00142
Ba7 0.00002 0.00020 0.00189
Ba8 -0.00225 0.01063 0.00496
Ba9 0.00923 -0.00094 -0.00183
Ba10 -0.00074 -0.00002 0.00171
Ba11 -0.00028 -0.00015 0.00089
Ba12 -0.00034 0.00026 0.00523
Ba13 -0.00547 -0.01324 0.01014
Ba14 0.01140 0.00804 -0.00579
Ba15 0.00090 -0.00004 0.00173
Ba16 0.00017 -0.00007 0.00103
Ba17 0.00001 -0.00013 0.00215
Ba18 0.00157 -0.00265 -0.00256
Ba19 -0.01163 0.01089 -0.00482
Ba20 0.00190 -0.00015 0.01616

V2 moved by 0.00354 0.00350 -0.01415
N1 0.00209 0.00412 -0.00455
N2 0.00156 -0.00001 -0.00188
N3 0.01547 0.03261 -0.03821
N4 0.09751 -0.06711 -0.16762
N5 0.05645 0.01796 -0.04519
N6 -0.00908 0.00367 -0.00529
N7 -0.00313 0.00006 -0.00181
N8 -0.00098 0.00174 -0.00391
V1 -0.00198 0.01238 0.00460
V2 -0.19780 -0.00161 0.29802
V3 0.01637 -0.00191 0.00181
V4 0.00021 -0.00231 0.00081
Se1 -0.00034 -0.00053 0.00239
Se2 -0.00042 0.00007 0.00091
Se3 0.00008 0.00057 -0.02986
Se4 0.00088 0.00106 0.00043
Se5 0.00028 -0.00074 0.00209
Se6 -0.00026 -0.00003 0.00312
Se7 0.00004 -0.00103 -0.00184
Se8 -0.00135 0.00113 0.00197
Se9 0.00013 0.00081 0.00206
Se10 0.00034 0.00003 0.00142
Se11 0.00005 -0.00043 -0.00032
Se12 -0.00141 -0.00103 0.00141
Se13 -0.00016 0.00059 0.00136
Se14 0.00032 0.00004 0.00316
Se15 -0.00045 0.00024 0.00196
Se16 0.00174 -0.00111 -0.00039
Ba1 -0.00007 -0.00011 -0.00258
Ba2 -0.00038 -0.00004 -0.00178
Ba3 -0.00059 -0.00377 0.00141
Ba4 0.02630 0.01398 -0.00044
Ba5 0.00140 0.00039 0.00219
Ba6 0.00009 -0.00016 -0.00256
Ba7 -0.00050 -0.00007 -0.00226
Ba8 0.00334 -0.01069 -0.00551
Ba9 -0.00930 0.00101 0.00373
Ba10 0.00101 -0.00066 0.00117
Ba11 -0.00003 0.00013 -0.00310
Ba12 0.00064 -0.00018 -0.00265
Ba13 0.00538 0.01421 -0.01116
Ba14 -0.01168 -0.00707 0.00698
Ba15 -0.00076 -0.00019 0.00043
Ba16 -0.00006 0.00018 -0.00222
Ba17 0.00032 0.00022 0.00030
Ba18 0.00004 0.00334 0.00046
Ba19 0.01043 -0.01010 0.00412
Ba20 -0.00170 0.00038 -0.01306

V3 moved by 0.01500 0.00000 0.00000
N1 -0.00465 -0.00262 0.00368
N2 -0.00186 0.00102 0.00033
N3 -0.00201 -0.00432 0.00155
N4 -0.00816 0.00165 0.00580
N5 0.08028 0.01050 0.00463
N6 0.07755 -0.03072 0.07451
N7 0.04527 0.01248 0.00691
N8 0.00678 0.00827 0.00118
V1 -0.00156 0.00275 -0.00349
V2 0.03871 0.00962 -0.00580
V3 -0.28648 -0.01908 -0.08650
V4 -0.00328 0.01547 0.00217
Se1 0.00005 -0.00048 -0.00092
Se2 -0.00003 0.00012 -0.00203
Se3 -0.00267 -0.00071 -0.00177
Se4 0.00099 -0.00086 0.00086
Se5 -0.00015 -0.00024 -0.00117
Se6 -0.00005 -0.00006 0.00045
Se7 -0.00092 0.00041 -0.00130
Se8 -0.00127 -0.00111 -0.00121
Se9 -0.00017 0.00003 -0.00061
Se10 0.00015 -0.00003 -0.00045
Se11 0.00069 -0.00058 -0.00282
Se12 -0.00107 0.00116 -0.00178
Se13 0.00043 0.00050 -0.00055
Se14 -0.00001 -0.00001 -0.00041
Se15 0.01173 -0.00044 0.00436
Se16 0.00116 0.00087 -0.00063
Ba1 -0.00005 0.00006 -0.00021
Ba2 0.00001 -0.00029 0.00069
Ba3 0.00120 -0.00197 -0.00203
Ba4 0.01137 -0.01130 0.00080
Ba5 -0.00219 0.00107 0.00982
Ba6 0.00007 0.00000 0.00031
Ba7 0.00036 0.00022 -0.00007
Ba8 -0.00052 0.00082 0.00260
Ba9 -0.00578 0.01086 -0.00809
Ba10 -0.00043 -0.00057 0.00157
Ba11 -0.00005 -0.00004 -0.00006
Ba12 -0.00021 0.00020 0.00252
Ba13 0.00605 -0.00795 0.01378
Ba14 0.01438 -0.01425 -0.01427
Ba15 0.00062 -0.00046 -0.00031
Ba16 -0.00008 0.00002 0.00026
Ba17 -0.00003 -0.00011 0.00231
Ba18 0.00643 0.00585 -0.00958
Ba19 0.01835 0.01384 0.00498
Ba20 0.00112 0.00042 0.00007

V3 moved by -0.01500 0.00000 0.00000
N1 0.00381 0.00089 -0.00421
N2 0.00125 -0.00097 -0.00126
N3 0.00483 0.00365 0.00081
N4 0.00860 -0.00115 -0.00385
N5 -0.07014 -0.00652 -0.00547
N6 -0.07620 0.03235 -0.07675
N7 -0.04326 -0.01299 -0.00520
N8 0.00099 0.00017 -0.00179
V1 -0.00318 -0.00137 0.00235
V2 -0.04147 -0.01096 0.00400
V3 0.27743 0.01665 0.08765
V4 0.00017 -0.02283 -0.00188
Se1 -0.00024 0.00026 0.00150
Se2 -0.00045 0.00012 0.00123
Se3 0.00189 0.00019 -0.00006
Se4 -0.00141 0.00082 -0.00139
Se5 0.00021 -0.00002 0.00141
Se6 -0.00028 -0.00010 0.00191
Se7 0.00048 -0.00069 -0.00042
Se8 0.00147 0.00122 0.00039
Se9 -0.00001 0.00027 0.00127
Se10 0.00027 -0.00004 0.00015
Se11 -0.00084 0.00066 0.00092
Se12 0.00136 -0.00083 0.00049
Se13 -0.00026 -0.00017 0.00058
Se14 0.00030 0.00000 0.00071
Se15 -0.01263 0.00031 -0.00365
Se16 -0.00111 -0.00079 -0.00057
Ba1 0.00018 -0.00002 -0.00151
Ba2 -0.00043 -0.00004 -0.00110
Ba3 -0.00173 0.00013 0.00062
Ba4 -0.01264 0.00876 0.00019
Ba5 0.00207 -0.00095 -0.00803
Ba6 -0.00017 -0.00006 -0.00140
Ba7 -0.00084 -0.00009 -0.00031
Ba8 0.00158 -0.00103 -0.00303
Ba9 0.00544 -0.01089 0.00989
Ba10 0.00067 -0.00011 0.00130
Ba11 -0.00025 0.00002 -0.00211
Ba12 0.00050 -0.00011 0.00012
Ba13 -0.00592 0.00909 -0.01465
Ba14 -0.01426 0.01496 0.01493
Ba15 -0.00045 0.00023 0.00246
Ba16 0.00019 0.00008 -0.00141
Ba17 0.00036 0.00019 0.00018
Ba18 -0.00487 -0.00512 0.00769
Ba19 -0.02009 -0.01302 -0.00596
Ba20 -0.00088 -0.00017 0.00334

V3 moved by -0.00001 0.01500 0.00000
N1 -0.00051 -0.00396 -0.00001
N2 0.00440 -0.00851 -0.00183
N3 0.00135 -0.00355 -0.00137
N4 0.00158 0.00199 -0.00222
N5 0.01795 0.03863 -0.00939
N6 -0.04041 0.09212 -0.08087
N7 0.03830 0.17654 -0.01267
N8 0.00088 -0.00760 -0.00493
V1 -0.00403 0.00412 -0.00095
V2 0.00447 0.00367 0.00369
V3 -0.01470 -0.41268 0.10613
V4 -0.00722 0.05232 -0.00068
Se1 -0.00028 0.00029 0.00122
Se2 -0.00027 0.00028 0.00112
Se3 -0.00074 0.00027 -0.00171
Se4 -0.00099 0.00078 -0.00122
Se5 0.00028 0.00030 0.00180
Se6 -0.00021 -0.00020 0.00171
Se7 -0.00071 -0.00082 -0.00054
Se8 0.00104 0.00135 -0.00112
Se9 -0.00036 -0.00017 0.00115
Se10 0.00028 -0.00008 0.00015
Se11 0.00003 -0.00294 0.00054
Se12 0.00104 -0.00100 0.00054
Se13 0.00027 -0.00009 0.00079
Se14 0.00019 0.00011 0.00077
Se15 -0.00133 0.02077 0.01356
Se16 -0.00094 -0.00088 0.00067
Ba1 0.00014 -0.00002 -0.00139
Ba2 -0.00027 -0.00024 -0.00188
Ba3 0.00027 0.00182 -0.00033
Ba4 -0.00918 0.00836 0.00079
Ba5 0.00100 -0.00197 -0.00576
Ba6 -0.00013 -0.00006 -0.00120
Ba7 -0.00039 0.00051 -0.00081
Ba8 0.00035 0.00201 0.00064
Ba9 0.01691 0.03411 -0.00891
Ba10 0.00022 0.00062 0.00201
Ba11 -0.00023 0.00001 -0.00205
Ba12 0.00019 0.00005 0.00109
Ba13 -0.01082 -0.00107 -0.01051
Ba14 -0.01846 0.00639 0.01538
Ba15 -0.00011 0.00066 0.00203
Ba16 0.00014 0.00009 -0.00160
Ba17 0.00026 0.00005 0.00023
Ba18 0.00894 -0.00169 -0.01092
Ba19 0.01209 0.00002 0.00695
Ba20 -0.00024 -0.00072 0.00196

V3 moved by 0.00001 -0.01500 0.00000
N1 -0.00027 0.00230 -0.00054
N2 -0.00525 0.00860 0.00099
N3 0.00150 0.00303 0.00382
N4 -0.00122 -0.00138 0.00437
N5 -0.01420 -0.03703 0.00834
N6 0.03894 -0.09202 0.07766
N7 -0.04109 -0.19437 0.01734
N8 0.00711 0.01625 0.00437
V1 -0.00068 -0.00285 -0.00021
V2 -0.00866 -0.00572 -0.00559
V3 0.02071 0.43166 -0.10742
V4 0.00424 -0.06074 0.00115
Se1 0.00010 -0.00052 -0.00065
Se2 -0.00021 -0.00004 -0.00195
Se3 0.00005 -0.00080 -0.00011
Se4 0.00058 -0.00084 0.00066
Se5 -0.00022 -0.00058 -0.00165
Se6 -0.00012 0.00003 0.00064
Se7 0.00030 0.00055 -0.00118
Se8 -0.00085 -0.00128 0.00031
Se9 0.00018 0.00048 -0.00052
Se10 0.00013 0.00000 -0.00048
Se11 -0.00020 0.00310 -0.00258
Se12 -0.00074 0.00138 -0.00187
Se13 -0.00011 0.00044 -0.00078
Se14 0.00011 -0.00011 -0.00051
Se15 0.00024 -0.02093 -0.01223
Se16 0.00099 0.00097 -0.00186
Ba1 -0.00002 0.00006 -0.00029
Ba2 -0.00014 -0.00009 0.00154
Ba3 -0.00086 -0.00375 -0.00108
Ba4 0.00795 -0.01110 0.00019
Ba5 -0.00116 0.00209 0.00776
Ba6 0.00003 0.00001 0.00012
Ba7 -0.00009 -0.00037 0.00042
Ba8 0.00073 -0.00236 -0.00113
Ba9 -0.01689 -0.03409 0.01055
Ba10 0.00002 -0.00131 0.00083
Ba11 -0.00007 -0.00004 -0.00009
Ba12 0.00009 0.00005 0.00153
Ba13 0.01116 0.00263 0.00942
Ba14 0.01865 -0.00518 -0.01466
Ba15 0.00028 -0.00090 0.00014
Ba16 -0.00003 0.00001 0.00048
Ba17 0.00006 0.00002 0.00228
Ba18 -0.00754 0.00264 0.00910
Ba19 -0.01399 0.00110 -0.00802
Ba20 0.00050 0.00098 0.00150

V3 moved by -0.00354 -0.00350 0.01415
N1 -0.00123 0.00010 0.00087
N2 -0.00668 0.00498 0.00473
N3 0.00147 0.00180 0.00477
N4 -0.00252 -0.00268 0.00335
N5 -0.02102 -0.01795 0.03255
N6 0.06499 -0.08065 0.17165
N7 -0.01203 -0.05893 0.04490
N8 0.00851 0.01582 0.00588
V1 -0.00047 -0.00178 -0.00220
V2 -0.01320 -0.00157 -0.00356
V3 -0.00840 0.20080 -0.29701
V4 0.00298 -0.02701 -0.00280
Se1 -0.00070 0.00020 -0.00144
Se2 -0.00019 0.00003 -0.00317
Se3 0.00102 -0.00081 0.00041
Se4 0.00087 -0.00134 -0.00102
Se5 0.00065 0.00027 -0.00220
Se6 -0.00008 0.00002 -0.00044
Se7 0.00032 0.00018 -0.00001
Se8 -0.00113 -0.00174 -0.00132
Se9 0.00079 -0.00032 -0.00172
Se10 0.00013 0.00002 -0.00232
Se11 -0.00040 0.00051 -0.00209
Se12 -0.00091 0.00163 -0.00315
Se13 -0.00061 -0.00017 -0.00168
Se14 0.00007 -0.00014 -0.00158
Se15 -0.00098 -0.00148 0.02264
Se16 0.00133 0.00131 -0.00259
Ba1 -0.00009 0.00012 0.00103
Ba2 -0.00009 -0.00001 0.00201
Ba3 -0.00392 0.00018 -0.00286
Ba4 0.00964 -0.01334 -0.00350
Ba5 -0.00130 0.00146 0.01338
Ba6 0.00012 0.00008 0.00140
Ba7 0.00003 -0.00036 0.00441
Ba8 0.00387 0.00028 -0.00229
Ba9 -0.01368 -0.03057 0.00131
Ba10 -0.00012 -0.00122 0.00159
Ba11 0.00001 -0.00010 0.00113
Ba12 -0.00001 -0.00008 0.00210
Ba13 0.01459 -0.00322 0.00728
Ba14 -0.00906 0.01375 -0.00035
Ba15 0.00048 -0.00082 0.00086
Ba16 -0.00012 -0.00006 0.00159
Ba17 0.00002 0.00018 0.00243
Ba18 -0.01317 -0.00572 0.01132
Ba19 -0.00065 0.00759 -0.00678
Ba20 0.00092 0.00075 0.00262

V3 moved by 0.00354 0.00350 -0.01415
N1 0.00045 -0.00190 -0.00145
N2 0.00645 -0.00507 -0.00589
N3 0.00143 -0.00249 -0.00241
N4 0.00286 0.00362 -0.00102
N5 0.02379 0.02014 -0.03355
N6 -0.06981 0.08558 -0.17746
N7 0.01329 0.05960 -0.04360
N8 -0.00105 -0.00783 -0.00662
V1 -0.00425 0.00321 0.00108
V2 0.00944 -0.00043 0.00154
V3 0.01448 -0.20606 0.30017
V4 -0.00604 0.01862 0.00306
Se1 0.00052 -0.00040 0.00208
Se2 -0.00030 0.00021 0.00248
Se3 -0.00173 0.00031 -0.00233
Se4 -0.00133 0.00136 0.00044
Se5 -0.00060 -0.00051 0.00251
Se6 -0.00025 -0.00019 0.00285
Se7 -0.00074 -0.00047 -0.00169
Se8 0.00136 0.00192 0.00050
Se9 -0.00098 0.00061 0.00242
Se10 0.00029 -0.00010 0.00206
Se11 0.00022 -0.00039 0.00037
Se12 0.00127 -0.00136 0.00193
Se13 0.00078 0.00050 0.00175
Se14 0.00023 0.00014 0.00194
Se15 -0.00004 0.00211 -0.02021
Se16 -0.00133 -0.00130 0.00144
Ba1 0.00023 -0.00008 -0.00278
Ba2 -0.00034 -0.00031 -0.00250
Ba3 0.00338 -0.00193 0.00144
Ba4 -0.01129 0.01118 0.00470
Ba5 0.00121 -0.00143 -0.01199
Ba6 -0.00023 -0.00014 -0.00254
Ba7 -0.00051 0.00049 -0.00480
Ba8 -0.00283 -0.00044 0.00176
Ba9 0.01385 0.03125 0.00075
Ba10 0.00039 0.00058 0.00130
Ba11 -0.00032 0.00008 -0.00336
Ba12 0.00031 0.00016 0.00050
Ba13 -0.01440 0.00447 -0.00853
Ba14 0.00891 -0.01295 0.00149
Ba15 -0.00034 0.00062 0.00135
Ba16 0.00024 0.00016 -0.00279
Ba17 0.00031 -0.00010 0.00000
Ba18 0.01451 0.00622 -0.01317
Ba19 -0.00072 -0.00672 0.00611
Ba20 -0.00071 -0.00052 0.00076

V4 moved by 0.01500 0.00000 0.00000
N1 -0.01177 -0.00406 0.00557
N2 0.17829 -0.02989 -0.02725
N3 -0.00522 0.00489 0.00380
N4 -0.00673 0.00029 0.00449
N5 0.00327 -0.00085 -0.00141
N6 0.00333 -0.00311 -0.00098
N7 0.04554 -0.00869 0.00534
N8 0.14302 0.08978 0.04004
V1 0.03954 -0.00610 -0.00721
V2 0.00068 -0.00329 -0.00284
V3 -0.00220 -0.00612 0.00140
V4 -0.43929 -0.04571 -0.00500
Se1 0.00051 0.00040 -0.00009
Se2 -0.00010 -0.00003 -0.00069
Se3 -0.00244 -0.00062 -0.00239
Se4 0.00095 0.00027 0.00237
Se5 -0.00022 -0.00059 -0.00025
Se6 0.00000 0.00002 0.00029
Se7 -0.00674 -0.00072 -0.00385
Se8 -0.00095 0.00046 -0.00122
Se9 -0.00017 0.00072 0.00127
Se10 -0.00001 0.00004 0.00012
Se11 0.01992 0.00390 -0.00365
Se12 -0.00086 -0.00013 -0.00304
Se13 0.00053 -0.00031 -0.00098
Se14 0.00013 -0.00012 0.00036
Se15 0.00132 -0.00170 0.00195
Se16 0.00075 0.00030 -0.00053
Ba1 0.00002 -0.00001 -0.00137
Ba2 0.00021 -0.00015 -0.00048
Ba3 0.01180 0.00811 -0.01653
Ba4 0.01407 0.00972 0.00540
Ba5 -0.00141 0.00069 0.00174
Ba6 -0.00002 -0.00005 -0.00021
Ba7 -0.00026 0.00006 -0.00066
Ba8 -0.00031 -0.00770 0.00994
Ba9 -0.01421 -0.01474 -0.00774
Ba10 -0.00196 -0.00140 0.00468
Ba11 -0.00010 0.00001 -0.00047
Ba12 0.00012 0.00007 0.00204
Ba13 0.00189 0.01062 0.00905
Ba14 0.00493 0.01773 -0.01196
Ba15 0.00182 -0.00116 -0.00202
Ba16 -0.00001 0.00008 -0.00050
Ba17 -0.00004 -0.00005 0.00212
Ba18 0.00407 -0.00297 -0.00557
Ba19 0.01673 -0.00917 0.00668
Ba20 0.00161 0.00125 0.00034

V4 moved by -0.01500 0.00000 0.00000
N1 0.01084 0.00227 -0.00610
N2 -0.16286 0.02638 0.02293
N3 0.00806 -0.00579 -0.00140
N4 0.00702 0.00056 -0.00213
N5 -0.00138 0.00276 0.00025
N6 -0.00091 0.00208 0.00396
N7 -0.04388 0.01360 -0.00400
N8 -0.14034 -0.08964 -0.04453
V1 -0.04326 0.00736 0.00586
V2 -0.00443 0.00141 0.00081
V3 0.00124 0.00533 -0.00448
V4 0.42437 0.04779 0.01314
Se1 -0.00069 -0.00058 0.00072
Se2 -0.00038 0.00027 -0.00004
Se3 0.00170 0.00013 0.00046
Se4 -0.00138 -0.00025 -0.00289
Se5 0.00028 0.00037 0.00055
Se6 -0.00034 -0.00018 0.00209
Se7 0.00629 0.00045 0.00212
Se8 0.00116 -0.00030 0.00040
Se9 -0.00002 -0.00046 -0.00059
Se10 0.00043 -0.00012 -0.00042
Se11 -0.01978 -0.00404 0.00173
Se12 0.00118 0.00042 0.00178
Se13 -0.00036 0.00061 0.00104
Se14 0.00017 0.00011 0.00000
Se15 -0.00220 0.00153 -0.00182
Se16 -0.00072 -0.00027 -0.00064
Ba1 0.00011 0.00005 -0.00037
Ba2 -0.00064 -0.00017 -0.00003
Ba3 -0.01241 -0.00994 0.01525
Ba4 -0.01547 -0.01212 -0.00432
Ba5 0.00130 -0.00061 -0.00011
Ba6 -0.00009 0.00000 -0.00092
Ba7 -0.00022 0.00006 0.00031
Ba8 0.00137 0.00746 -0.01032
Ba9 0.01408 0.01470 0.00951
Ba10 0.00222 0.00073 -0.00176
Ba11 -0.00021 -0.00004 -0.00174
Ba12 0.00017 0.00001 0.00058
Ba13 -0.00194 -0.00931 -0.01017
Ba14 -0.00494 -0.01650 0.01269
Ba15 -0.00166 0.00094 0.00419
Ba16 0.00012 0.00002 -0.00069
Ba17 0.00037 0.00013 0.00033
Ba18 -0.00235 0.00355 0.00338
Ba19 -0.01822 0.01026 -0.00753
Ba20 -0.00138 -0.00099 0.00302

V4 moved by -0.00001 0.01500 0.00000
N1 -0.00199 0.00190 -0.00036
N2 -0.03677 0.05409 0.01541
N3 0.00101 -0.00109 0.00110
N4 -0.00221 -0.00095 0.00272
N5 0.00145 -0.00222 0.00057
N6 -0.00543 -0.00357 -0.00645
N7 -0.02351 0.04716 -0.00475
N8 0.10565 0.16807 0.05670
V1 -0.01376 0.00597 0.00510
V2 0.00039 0.00048 -0.00210
V3 0.01956 0.05769 -0.00650
V4 -0.04368 -0.39601 -0.06668
Se1 0.00017 -0.00008 -0.00052
Se2 -0.00019 -0.00003 -0.00102
Se3 -0.00097 -0.00158 -0.00101
Se4 0.00011 0.00003 0.00023
Se5 -0.00020 -0.00033 -0.00154
Se6 -0.00013 0.00001 -0.00015
Se7 -0.00244 0.00049 -0.00099
Se8 -0.00040 0.00056 -0.00015
Se9 0.00050 0.00062 0.00061
Se10 0.00014 0.00003 -0.00058
Se11 0.00297 0.01391 -0.00697
Se12 -0.00059 -0.00037 -0.00280
Se13 -0.00035 0.00044 -0.00092
Se14 0.00009 0.00006 -0.00065
Se15 -0.00074 -0.00479 0.00283
Se16 0.00063 -0.00034 -0.00159
Ba1 -0.00003 -0.00007 -0.00047
Ba2 -0.00025 0.00008 0.00152
Ba3 0.00761 0.00540 -0.01343
Ba4 0.00942 0.00921 0.00516
Ba5 -0.00049 0.00125 0.00126
Ba6 0.00004 -0.00012 0.00009
Ba7 -0.00028 -0.00006 0.00007
Ba8 -0.00458 0.00174 -0.00489
Ba9 -0.02117 0.02818 0.02130
Ba10 -0.00083 -0.00156 0.00449
Ba11 -0.00005 0.00007 -0.00002
Ba12 0.00020 0.00006 0.00193
Ba13 0.01012 0.00736 0.00945
Ba14 0.01303 0.00883 -0.01205
Ba15 0.00075 -0.00080 0.00093
Ba16 -0.00004 0.00013 0.00025
Ba17 0.00020 -0.00004 0.00171
Ba18 -0.00493 0.00351 0.00692
Ba19 -0.00843 -0.00417 -0.00510
Ba20 0.00048 0.00083 0.00143

V4 moved by 0.00001 -0.01500 0.00000
N1 0.00125 -0.00365 -0.00013
N2 0.04018 -0.05452 -0.01701
N3 0.00191 0.00053 0.00128
N4 0.00249 0.00166 -0.00044
N5 0.00141 0.00432 -0.00160
N6 0.00630 0.00378 0.00701
N7 0.02268 -0.04073 0.00536
N8 -0.10769 -0.16788 -0.06315
V1 0.00769 -0.00429 -0.00614
V2 -0.00443 -0.00241 0.00006
V3 -0.01878 -0.05547 0.00429
V4 0.04921 0.38933 0.07549
Se1 -0.00034 -0.00013 0.00110
Se2 -0.00029 0.00027 0.00021
Se3 0.00023 0.00107 -0.00087
Se4 -0.00051 -0.00007 -0.00080
Se5 0.00025 0.00006 0.00173
Se6 -0.00020 -0.00018 0.00250
Se7 0.00195 -0.00083 -0.00084
Se8 0.00057 -0.00045 -0.00068
Se9 -0.00070 -0.00033 0.00003
Se10 0.00027 -0.00011 0.00026
Se11 -0.00289 -0.01391 0.00478
Se12 0.00087 0.00071 0.00149
Se13 0.00052 -0.00011 0.00095
Se14 0.00021 -0.00006 0.00095
Se15 -0.00017 0.00456 -0.00210
Se16 -0.00058 0.00042 0.00043
Ba1 0.00016 0.00011 -0.00123
Ba2 -0.00017 -0.00041 -0.00193
Ba3 -0.00824 -0.00724 0.01212
Ba4 -0.01063 -0.01196 -0.00421
Ba5 0.00034 -0.00113 0.00074
Ba6 -0.00015 0.00006 -0.00117
Ba7 -0.00019 0.00019 -0.00046
Ba8 0.00572 -0.00217 0.00465
Ba9 0.02112 -0.02919 -0.01998
Ba10 0.00106 0.00088 -0.00161
Ba11 -0.00025 -0.00010 -0.00213
Ba12 0.00009 0.00003 0.00071
Ba13 -0.00985 -0.00589 -0.01042
Ba14 -0.01316 -0.00755 0.01291
Ba15 -0.00057 0.00057 0.00121
Ba16 0.00015 -0.00003 -0.00139
Ba17 0.00013 0.00011 0.00082
Ba18 0.00644 -0.00260 -0.00884
Ba19 0.00685 0.00527 0.00415
Ba20 -0.00023 -0.00058 0.00197

V4 moved by -0.00354 -0.00350 0.01415
N1 0.00264 -0.00064 -0.00293
N2 -0.07196 0.00748 0.04655
N3 0.00315 -0.00395 0.00204
N4 0.00158 0.00055 -0.00064
N5 0.00087 0.00214 0.00043
N6 0.00178 -0.00161 0.00470
N7 -0.00188 -0.02919 0.03011
N8 0.00334 0.01336 0.04168
V1 -0.01193 0.00477 -0.00194
V2 -0.00268 -0.00024 -0.00077
V3 -0.00263 -0.01297 -0.00349
V4 0.10144 0.03104 -0.21240
Se1 -0.00117 -0.00108 -0.00025
Se2 -0.00029 0.00017 -0.00079
Se3 0.00033 -0.00044 0.00049
Se4 -0.00064 -0.00005 -0.00210
Se5 0.00083 -0.00058 0.00001
Se6 -0.00021 -0.00011 0.00092
Se7 0.00226 0.00091 0.00292
Se8 0.00055 -0.00010 -0.00122
Se9 0.00109 0.00120 -0.00070
Se10 0.00025 -0.00005 -0.00092
Se11 -0.00751 -0.00564 0.07401
Se12 0.00050 0.00021 -0.00088
Se13 -0.00073 0.00096 0.00004
Se14 0.00017 0.00000 -0.00120
Se15 -0.00109 0.00065 -0.00036
Se16 -0.00025 0.00000 -0.00175
Ba1 0.00006 0.00000 0.00013
Ba2 -0.00031 -0.00026 0.00469
Ba3 -0.01300 -0.01144 0.00431
Ba4 -0.00385 -0.00203 0.00091
Ba5 0.00024 -0.00003 0.00109
Ba6 -0.00005 -0.00004 0.00009
Ba7 -0.00024 0.00006 0.00007
Ba8 0.00814 -0.00369 -0.00273
Ba9 -0.00038 0.01808 0.00558
Ba10 0.00064 -0.00016 0.00122
Ba11 -0.00015 0.00000 -0.00042
Ba12 0.00014 0.00004 0.00062
Ba13 0.00466 0.00315 -0.00503
Ba14 -0.01293 -0.01519 0.01288
Ba15 -0.00034 0.00021 0.00302
Ba16 0.00006 0.00006 0.00016
Ba17 0.00026 0.00007 0.00071
Ba18 -0.00250 0.00490 -0.00285
Ba19 0.00194 -0.00041 0.00102
Ba20 -0.00017 -0.00014 0.00307

V4 moved by 0.00354 0.00350 -0.01415
N1 -0.00349 -0.00113 0.00234
N2 0.07351 -0.00848 -0.04670
N3 -0.00021 0.00314 0.00028
N4 -0.00129 0.00036 0.00302
N5 0.00102 -0.00022 -0.00158
N6 0.00060 0.00066 -0.00198
N7 0.00349 0.03297 -0.02800
N8 0.00545 -0.00405 -0.04078
V1 0.00690 -0.00318 0.00115
V2 -0.00107 -0.00164 -0.00130
V3 0.00168 0.01245 0.00070
V4 -0.10704 -0.04033 0.20340
Se1 0.00097 0.00087 0.00085
Se2 -0.00020 0.00007 0.00004
Se3 -0.00105 -0.00007 -0.00241
Se4 0.00021 0.00007 0.00153
Se5 -0.00077 0.00036 0.00027
Se6 -0.00012 -0.00005 0.00143
Se7 -0.00266 -0.00121 -0.00464
Se8 -0.00034 0.00027 0.00038
Se9 -0.00126 -0.00092 0.00135
Se10 0.00016 -0.00003 0.00060
Se11 0.00724 0.00570 -0.07029
Se12 -0.00019 0.00007 -0.00038
Se13 0.00089 -0.00064 0.00000
Se14 0.00013 -0.00001 0.00155
Se15 0.00021 -0.00078 0.00065
Se16 0.00028 0.00003 0.00057
Ba1 0.00007 0.00004 -0.00185
Ba2 -0.00011 -0.00006 -0.00504
Ba3 0.01206 0.00940 -0.00558
Ba4 0.00254 -0.00024 0.00027
Ba5 -0.00033 0.00011 0.00056
Ba6 -0.00005 -0.00001 -0.00120
Ba7 -0.00024 0.00007 -0.00041
Ba8 -0.00692 0.00342 0.00223
Ba9 0.00026 -0.01792 -0.00356
Ba10 -0.00039 -0.00051 0.00173
Ba11 -0.00016 -0.00003 -0.00177
Ba12 0.00015 0.00004 0.00200
Ba13 -0.00463 -0.00188 0.00374
Ba14 0.01286 0.01626 -0.01197
Ba15 0.00049 -0.00042 -0.00082
Ba16 0.00006 0.00004 -0.00133
Ba17 0.00008 0.00001 0.00175
Ba18 0.00411 -0.00424 0.00072
Ba19 -0.00325 0.00127 -0.00175
Ba20 0.00040 0.00038 0.00029

Se1 moved by 0.01500 0.00000 0.00000
N1 -0.00038 -0.00070 -0.00079
N2 -0.00087 0.00005 -0.00018
N3 0.00111 -0.00053 0.00082
N4 0.00004 0.00054 0.00092
N5 0.00037 0.00077 -0.00048
N6 0.00114 -0.00045 0.00169
N7 0.00074 0.00139 0.00112
N8 0.00396 0.00394 0.00008
V1 -0.00191 0.00059 -0.00011
V2 -0.00101 -0.00056 -0.00045
V3 -0.00013 -0.00038 -0.00207
V4 -0.00095 -0.00397 -0.00074
Se1 -0.05559 -0.00062 0.00087
Se2 0.00012 -0.00072 0.00170
Se3 0.00004 0.00049 -0.00334
Se4 0.00018 0.00001 -0.00024
Se5 0.00913 0.00003 0.00030
Se6 0.00019 0.00070 0.00328
Se7 -0.00010 -0.00084 -0.00278
Se8 -0.00018 0.00010 -0.00041
Se9 0.00907 -0.00001 0.00089
Se10 0.00067 -0.00101 -0.00218
Se11 0.00061 0.00152 0.00173
Se12 0.00013 0.00015 -0.00072
Se13 -0.00334 -0.00004 0.00018
Se14 0.00043 0.00062 -0.00155
Se15 0.00011 -0.00072 0.00231
Se16 0.00025 0.00000 -0.00055
Ba1 -0.00163 0.00009 -0.00096
Ba2 0.00732 0.00555 -0.00153
Ba3 -0.00164 -0.00091 -0.00057
Ba4 -0.00100 -0.00126 0.00060
Ba5 -0.00001 0.00000 0.00023
Ba6 0.00150 0.00005 -0.00059
Ba7 0.00759 -0.00584 -0.00059
Ba8 0.00181 -0.00012 -0.00022
Ba9 0.00019 -0.00001 0.00070
Ba10 0.00014 -0.00030 0.00088
Ba11 0.00373 -0.00020 -0.00117
Ba12 0.00943 0.00705 0.00108
Ba13 0.00455 0.00090 -0.00058
Ba14 0.00007 0.00049 0.00044
Ba15 0.00009 -0.00005 0.00172
Ba16 -0.00217 0.00000 -0.00058
Ba17 0.00879 -0.00665 0.00115
Ba18 -0.00163 0.00035 -0.00116
Ba19 -0.00102 0.00043 -0.00028
Ba20 0.00013 0.00009 0.00219

Se1 moved by -0.01500 0.00000 0.00000
N1 -0.00047 -0.00108 0.00025
N2 0.00057 -0.00006 -0.00089
N3 0.00180 -0.00020 0.00155
N4 0.00026 0.00032 0.00142
N5 0.00166 0.00120 -0.00064
N6 0.00089 -0.00026 0.00070
N7 0.00092 0.00125 0.00047
N8 0.00363 0.00429 -0.00077
V1 -0.00281 0.00083 -0.00103
V2 -0.00279 -0.00136 -0.00160
V3 -0.00042 0.00000 -0.00076
V4 -0.00214 -0.00449 0.00111
Se1 0.05534 0.00037 -0.00028
Se2 -0.00062 0.00097 -0.00244
Se3 -0.00077 -0.00099 0.00144
Se4 -0.00062 -0.00002 -0.00033
Se5 -0.00907 -0.00027 -0.00003
Se6 -0.00054 -0.00087 -0.00089
Se7 -0.00033 0.00056 0.00107
Se8 0.00039 0.00004 -0.00041
Se9 -0.00924 0.00029 -0.00022
Se10 -0.00024 0.00093 0.00188
Se11 -0.00078 -0.00142 -0.00349
Se12 0.00019 0.00016 -0.00057
Se13 0.00349 0.00035 -0.00012
Se14 -0.00012 -0.00062 0.00190
Se15 -0.00100 0.00057 -0.00199
Se16 -0.00023 0.00005 -0.00065
Ba1 0.00176 -0.00005 -0.00078
Ba2 -0.00811 -0.00633 0.00113
Ba3 0.00108 -0.00083 -0.00086
Ba4 -0.00034 -0.00116 0.00052
Ba5 -0.00009 0.00008 0.00149
Ba6 -0.00160 -0.00010 -0.00053
Ba7 -0.00846 0.00646 0.00024
Ba8 -0.00074 -0.00003 -0.00031
Ba9 -0.00028 0.00009 0.00118
Ba10 0.00012 -0.00037 0.00200
Ba11 -0.00404 0.00017 -0.00106
Ba12 -0.00872 -0.00646 0.00152
Ba13 -0.00451 0.00037 -0.00064
Ba14 -0.00029 0.00046 0.00060
Ba15 0.00006 -0.00017 0.00048
Ba16 0.00229 0.00010 -0.00062
Ba17 -0.00806 0.00623 0.00130
Ba18 0.00327 0.00031 -0.00093
Ba19 -0.00037 0.00052 -0.00049
Ba20 0.00010 0.00016 0.00119

Se1 moved by -0.00001 0.01500 0.00000
N1 -0.00023 -0.00079 -0.00015
N2 -0.00036 -0.00006 -0.00024
N3 0.00148 -0.00026 0.00108
N4 0.00011 0.00040 0.00078
N5 0.00090 0.00052 -0.00067
N6 0.00128 -0.00046 0.00111
N7 0.00083 0.00127 0.00085
N8 0.00372 0.00439 0.00001
V1 -0.00282 0.00042 -0.00079
V2 -0.00138 -0.00086 -0.00042
V3 -0.00065 0.00021 -0.00109
V4 -0.00106 -0.00420 -0.00071
Se1 -0.00056 -0.05617 0.00033
Se2 -0.00125 0.00061 -0.00249
Se3 0.00040 -0.00004 -0.00321
Se4 -0.00022 0.00041 -0.00030
Se5 -0.00014 -0.00345 0.00027
Se6 0.00063 0.00026 0.00326
Se7 -0.00061 0.00008 0.00091
Se8 0.00010 0.00035 -0.00041
Se9 -0.00027 0.00940 0.00065
Se10 -0.00061 0.00031 0.00185
Se11 0.00136 0.00071 0.00190
Se12 0.00017 0.00010 -0.00081
Se13 0.00026 0.00922 0.00032
Se14 0.00077 0.00030 -0.00162
Se15 -0.00146 0.00021 -0.00207
Se16 0.00003 -0.00027 -0.00061
Ba1 0.00014 -0.00170 -0.00087
Ba2 0.00549 0.00778 -0.00164
Ba3 -0.00033 -0.00228 -0.00060
Ba4 -0.00070 -0.00147 0.00072
Ba5 -0.00008 0.00003 0.00144
Ba6 -0.00010 -0.00234 -0.00063
Ba7 -0.00657 0.00854 0.00016
Ba8 0.00051 -0.00210 0.00004
Ba9 -0.00009 -0.00021 0.00104
Ba10 0.00018 -0.00033 0.00092
Ba11 -0.00034 0.00391 -0.00119
Ba12 0.00726 0.00894 0.00107
Ba13 0.00015 0.00564 -0.00040
Ba14 -0.00015 0.00070 0.00053
Ba15 0.00004 -0.00013 0.00055
Ba16 0.00013 0.00161 -0.00060
Ba17 -0.00623 0.00819 0.00113
Ba18 0.00083 0.00181 -0.00111
Ba19 -0.00064 0.00073 -0.00046
Ba20 0.00013 0.00007 0.00225

Se1 moved by 0.00001 -0.01500 0.00000
N1 -0.00062 -0.00100 -0.00039
N2 0.00006 0.00005 -0.00083
N3 0.00143 -0.00047 0.00129
N4 0.00020 0.00047 0.00156
N5 0.00113 0.00145 -0.00045
N6 0.00075 -0.00025 0.00128
N7 0.00083 0.00137 0.00075
N8 0.00387 0.00383 -0.00069
V1 -0.00190 0.00100 -0.00035
V2 -0.00243 -0.00107 -0.00164
V3 0.00009 -0.00060 -0.00174
V4 -0.00204 -0.00426 0.00109
Se1 0.00033 0.05597 0.00026
Se2 0.00076 -0.00036 0.00176
Se3 -0.00112 -0.00048 0.00131
Se4 -0.00022 -0.00042 -0.00027
Se5 0.00021 0.00321 0.00000
Se6 -0.00097 -0.00044 -0.00086
Se7 0.00019 -0.00036 -0.00263
Se8 0.00012 -0.00021 -0.00041
Se9 0.00009 -0.00912 0.00002
Se10 0.00104 -0.00040 -0.00215
Se11 -0.00155 -0.00060 -0.00367
Se12 0.00015 0.00021 -0.00048
Se13 -0.00010 -0.00890 -0.00027
Se14 -0.00046 -0.00029 0.00196
Se15 0.00056 -0.00037 0.00239
Se16 0.00000 0.00032 -0.00059
Ba1 -0.00001 0.00174 -0.00087
Ba2 -0.00639 -0.00851 0.00124
Ba3 -0.00023 0.00054 -0.00083
Ba4 -0.00064 -0.00094 0.00040
Ba5 -0.00002 0.00005 0.00028
Ba6 0.00000 0.00228 -0.00052
Ba7 0.00560 -0.00801 -0.00051
Ba8 0.00056 0.00195 -0.00055
Ba9 0.00000 0.00029 0.00084
Ba10 0.00008 -0.00034 0.00197
Ba11 0.00003 -0.00394 -0.00104
Ba12 -0.00647 -0.00845 0.00154
Ba13 -0.00011 -0.00437 -0.00081
Ba14 -0.00008 0.00025 0.00052
Ba15 0.00011 -0.00008 0.00164
Ba16 -0.00002 -0.00151 -0.00058
Ba17 0.00707 -0.00853 0.00133
Ba18 0.00081 -0.00115 -0.00101
Ba19 -0.00075 0.00022 -0.00031
Ba20 0.00009 0.00018 0.00113

Se1 moved by -0.00354 -0.00350 0.01415
N1 -0.00117 -0.00160 0.00291
N2 0.00015 0.00090 0.00046
N3 0.00159 -0.00047 0.00201
N4 -0.00072 0.00104 0.00415
N5 0.00063 -0.00103 0.00208
N6 0.00191 -0.00124 0.00418
N7 0.00172 0.00145 0.00189
N8 0.00426 0.00484 0.00091
V1 -0.00166 0.00153 -0.00244
V2 -0.00034 -0.00169 -0.00305
V3 -0.00136 0.00064 -0.00316
V4 -0.00218 -0.00505 -0.00023
Se1 0.01369 0.01318 -0.04310
Se2 0.00198 -0.00181 0.00037
Se3 -0.00216 -0.00191 0.00119
Se4 -0.00016 0.00000 0.00169
Se5 -0.00224 0.00072 -0.00312
Se6 0.00139 0.00148 0.00111
Se7 -0.00130 0.00142 0.00010
Se8 0.00005 0.00011 0.00121
Se9 -0.00264 -0.00234 -0.00133
Se10 -0.00163 0.00212 0.00057
Se11 0.00123 0.00152 -0.00168
Se12 0.00013 0.00012 0.00450
Se13 0.00103 -0.00216 -0.00312
Se14 -0.00179 -0.00198 0.00169
Se15 0.00096 -0.00121 0.00086
Se16 -0.00002 0.00002 0.00099
Ba1 0.00040 0.00038 -0.00038
Ba2 -0.00439 -0.00441 0.00607
Ba3 -0.00008 -0.00058 -0.00028
Ba4 -0.00069 -0.00100 -0.00139
Ba5 -0.00025 0.00028 -0.00155
Ba6 -0.00041 0.00055 -0.00051
Ba7 -0.00098 -0.00028 0.00491
Ba8 0.00029 0.00060 -0.00019
Ba9 -0.00006 0.00014 -0.00053
Ba10 -0.00021 -0.00070 -0.00024
Ba11 -0.00084 -0.00082 0.01062
Ba12 -0.00358 -0.00348 0.00629
Ba13 -0.00176 0.00095 0.00760
Ba14 -0.00010 0.00018 -0.00218
Ba15 0.00035 -0.00060 -0.00145
Ba16 0.00062 -0.00032 -0.00057
Ba17 -0.00048 -0.00031 0.00585
Ba18 0.00111 -0.00010 -0.00059
Ba19 -0.00054 0.00035 -0.00191
Ba20 0.00030 0.00054 -0.00114

Se1 moved by 0.00354 0.00350 -0.01415
N1 0.00033 -0.00018 -0.00345
N2 -0.00046 -0.00093 -0.00153
N3 0.00132 -0.00026 0.00036
N4 0.00103 -0.00018 -0.00181
N5 0.00139 0.00305 -0.00323
N6 0.00012 0.00053 -0.00179
N7 -0.00008 0.00119 -0.00029
N8 0.00333 0.00338 -0.00158
V1 -0.00306 -0.00012 0.00129
V2 -0.00349 -0.00023 0.00100
V3 0.00082 -0.00103 0.00033
V4 -0.00090 -0.00340 0.00058
Se1 -0.01382 -0.01332 0.04358
Se2 -0.00244 0.00204 -0.00114
Se3 0.00147 0.00142 -0.00308
Se4 -0.00028 -0.00001 -0.00227
Se5 0.00230 -0.00095 0.00339
Se6 -0.00172 -0.00164 0.00124
Se7 0.00089 -0.00173 -0.00179
Se8 0.00016 0.00003 -0.00204
Se9 0.00246 0.00261 0.00201
Se10 0.00204 -0.00217 -0.00090
Se11 -0.00141 -0.00143 -0.00004
Se12 0.00019 0.00018 -0.00573
Se13 -0.00087 0.00248 0.00317
Se14 0.00207 0.00195 -0.00137
Se15 -0.00187 0.00107 -0.00051
Se16 0.00004 0.00003 -0.00219
Ba1 -0.00027 -0.00034 -0.00132
Ba2 0.00385 0.00397 -0.00658
Ba3 -0.00048 -0.00116 -0.00118
Ba4 -0.00066 -0.00142 0.00251
Ba5 0.00014 -0.00019 0.00328
Ba6 0.00030 -0.00059 -0.00059
Ba7 0.00055 0.00036 -0.00528
Ba8 0.00080 -0.00076 -0.00037
Ba9 -0.00003 -0.00007 0.00240
Ba10 0.00046 0.00002 0.00313
Ba11 0.00055 0.00081 -0.01179
Ba12 0.00393 0.00363 -0.00363
Ba13 0.00178 0.00026 -0.00972
Ba14 -0.00012 0.00077 0.00325
Ba15 -0.00020 0.00038 0.00365
Ba16 -0.00050 0.00041 -0.00058
Ba17 0.00076 0.00044 -0.00339
Ba18 0.00053 0.00076 -0.00156
Ba19 -0.00085 0.00060 0.00114
Ba20 -0.00007 -0.00029 0.00453

Se2 moved by 0.01500 0.00000 0.00000
N1 0.00011 -0.00085 -0.00044
N2 -0.00011 -0.00006 -0.00032
N3 0.00157 -0.00034 0.00130
N4 0.00053 0.00039 0.00104
N5 0.00113 0.00103 -0.00042
N6 0.00080 -0.00022 0.00109
N7 0.00078 0.00128 0.00076
N8 0.00361 0.00411 -0.00053
V1 -0.00246 0.00066 -0.00052
V2 -0.00213 -0.00096 -0.00090
V3 -0.00006 -0.00022 -0.00131
V4 -0.00141 -0.00418 0.00019
Se1 0.00028 -0.00111 0.00249
Se2 -0.05773 -0.00002 -0.00048
Se3 -0.00063 -0.00024 -0.00096
Se4 0.00020 -0.00104 0.00183
Se5 0.00052 0.00102 -0.00219
Se6 -0.00345 -0.00008 0.00119
Se7 -0.00030 -0.00013 -0.00085
Se8 0.00036 0.00095 -0.00240
Se9 0.00023 -0.00082 -0.00179
Se10 0.00964 0.00002 -0.00012
Se11 0.00023 0.00005 -0.00087
Se12 0.00057 -0.00076 -0.00270
Se13 0.00039 0.00127 0.00220
Se14 0.00945 -0.00005 0.00018
Se15 -0.00014 -0.00008 0.00014
Se16 0.00028 0.00084 0.00138
Ba1 0.00855 -0.00657 -0.00127
Ba2 -0.00331 -0.00018 -0.00035
Ba3 -0.00032 -0.00096 -0.00016
Ba4 -0.00065 -0.00126 0.00102
Ba5 0.00383 -0.00001 0.00091
Ba6 0.00843 0.00644 -0.00054
Ba7 -0.00205 0.00005 -0.00020
Ba8 0.00057 0.00000 -0.00084
Ba9 0.00012 0.00005 0.00054
Ba10 0.00183 -0.00034 0.00144
Ba11 0.00858 -0.00661 -0.00098
Ba12 0.00184 0.00003 0.00133
Ba13 -0.00004 0.00059 -0.00120
Ba14 -0.00021 0.00037 0.00009
Ba15 -0.00152 -0.00012 0.00106
Ba16 0.00888 0.00695 -0.00042
Ba17 0.00494 0.00004 0.00128
Ba18 0.00072 0.00040 -0.00045
Ba19 -0.00072 0.00053 0.00010
Ba20 -0.00175 0.00012 0.00174

Se2 moved by -0.01500 0.00000 0.00000
N1 -0.00096 -0.00094 -0.00010
N2 -0.00019 0.00005 -0.00075
N3 0.00134 -0.00039 0.00107
N4 -0.00023 0.00047 0.00131
N5 0.00090 0.00096 -0.00071
N6 0.00123 -0.00049 0.00126
N7 0.00087 0.00136 0.00083
N8 0.00398 0.00412 -0.00015
V1 -0.00226 0.00075 -0.00063
V2 -0.00168 -0.00096 -0.00116
V3 -0.00048 -0.00017 -0.00151
V4 -0.00169 -0.00428 0.00018
Se1 -0.00045 0.00090 -0.00188
Se2 0.05725 0.00023 -0.00034
Se3 -0.00009 -0.00026 -0.00093
Se4 -0.00066 0.00103 -0.00239
Se5 -0.00047 -0.00126 0.00245
Se6 0.00311 -0.00008 0.00119
Se7 -0.00012 -0.00016 -0.00083
Se8 -0.00013 -0.00080 0.00159
Se9 -0.00043 0.00110 0.00245
Se10 -0.00922 -0.00009 -0.00020
Se11 -0.00042 0.00004 -0.00088
Se12 -0.00024 0.00107 0.00144
Se13 -0.00021 -0.00094 -0.00216
Se14 -0.00916 0.00004 0.00016
Se15 -0.00076 -0.00006 0.00019
Se16 -0.00027 -0.00080 -0.00257
Ba1 -0.00801 0.00611 -0.00047
Ba2 0.00288 -0.00014 -0.00007
Ba3 -0.00024 -0.00078 -0.00128
Ba4 -0.00069 -0.00115 0.00010
Ba5 -0.00394 0.00011 0.00084
Ba6 -0.00894 -0.00701 -0.00057
Ba7 0.00157 0.00007 -0.00014
Ba8 0.00051 -0.00015 0.00031
Ba9 -0.00021 0.00003 0.00134
Ba10 -0.00157 -0.00033 0.00144
Ba11 -0.00932 0.00711 -0.00122
Ba12 -0.00155 0.00005 0.00129
Ba13 0.00009 0.00066 -0.00004
Ba14 -0.00002 0.00057 0.00096
Ba15 0.00167 -0.00010 0.00112
Ba16 -0.00834 -0.00634 -0.00074
Ba17 -0.00461 0.00004 0.00120
Ba18 0.00092 0.00027 -0.00167
Ba19 -0.00067 0.00042 -0.00087
Ba20 0.00197 0.00013 0.00163

Se2 moved by -0.00001 0.01500 0.00000
N1 -0.00032 -0.00033 -0.00051
N2 -0.00002 0.00013 -0.00055
N3 0.00137 -0.00032 0.00140
N4 0.00018 0.00006 0.00109
N5 0.00111 0.00082 -0.00065
N6 0.00112 -0.00062 0.00107
N7 0.00083 0.00129 0.00064
N8 0.00382 0.00435 -0.00013
V1 -0.00242 0.00051 -0.00047
V2 -0.00196 -0.00085 -0.00097
V3 -0.00028 -0.00004 -0.00147
V4 -0.00169 -0.00438 0.00016
Se1 -0.00093 0.00038 -0.00183
Se2 -0.00030 -0.05715 -0.00048
Se3 -0.00038 -0.00005 -0.00097
Se4 -0.00134 0.00059 -0.00246
Se5 0.00101 0.00035 -0.00208
Se6 -0.00018 0.00880 0.00118
Se7 -0.00019 -0.00022 -0.00081
Se8 0.00097 0.00061 -0.00250
Se9 -0.00093 0.00059 0.00239
Se10 0.00024 0.00951 -0.00029
Se11 -0.00009 -0.00031 -0.00086
Se12 -0.00089 0.00065 0.00155
Se13 0.00101 0.00078 0.00219
Se14 0.00018 -0.00362 0.00012
Se15 -0.00044 0.00028 0.00017
Se16 0.00086 0.00051 0.00149
Ba1 -0.00605 0.00808 -0.00048
Ba2 -0.00021 0.00156 -0.00023
Ba3 -0.00023 -0.00080 -0.00129
Ba4 -0.00068 -0.00114 0.00007
Ba5 -0.00011 0.00412 0.00093
Ba6 0.00643 0.00849 -0.00052
Ba7 -0.00025 -0.00168 -0.00017
Ba8 0.00059 -0.00007 -0.00083
Ba9 -0.00001 0.00001 0.00048
Ba10 0.00015 -0.00314 0.00136
Ba11 -0.00730 0.00911 -0.00118
Ba12 0.00015 -0.00233 0.00140
Ba13 0.00002 0.00062 -0.00004
Ba14 -0.00012 0.00051 0.00095
Ba15 0.00005 -0.00170 0.00104
Ba16 0.00692 0.00882 -0.00036
Ba17 0.00015 0.00476 0.00123
Ba18 0.00079 0.00038 -0.00045
Ba19 -0.00068 0.00046 0.00013
Ba20 0.00012 0.00160 0.00167

Se2 moved by 0.00001 -0.01500 0.00000
N1 -0.00052 -0.00146 -0.00002
N2 -0.00029 -0.00014 -0.00052
N3 0.00154 -0.00041 0.00097
N4 0.00012 0.00080 0.00126
N5 0.00092 0.00117 -0.00048
N6 0.00091 -0.00009 0.00129
N7 0.00082 0.00135 0.00096
N8 0.00377 0.00387 -0.00055
V1 -0.00229 0.00090 -0.00068
V2 -0.00185 -0.00108 -0.00109
V3 -0.00027 -0.00036 -0.00135
V4 -0.00140 -0.00408 0.00021
Se1 0.00076 -0.00059 0.00244
Se2 -0.00015 0.05739 -0.00032
Se3 -0.00034 -0.00046 -0.00092
Se4 0.00090 -0.00058 0.00190
Se5 -0.00095 -0.00061 0.00234
Se6 -0.00015 -0.00896 0.00121
Se7 -0.00023 -0.00007 -0.00088
Se8 -0.00075 -0.00045 0.00169
Se9 0.00074 -0.00029 -0.00173
Se10 0.00018 -0.00959 -0.00002
Se11 -0.00009 0.00041 -0.00089
Se12 0.00121 -0.00035 -0.00281
Se13 -0.00085 -0.00044 -0.00215
Se14 0.00012 0.00362 0.00021
Se15 -0.00046 -0.00043 0.00016
Se16 -0.00084 -0.00048 -0.00267
Ba1 0.00668 -0.00844 -0.00125
Ba2 -0.00021 -0.00188 -0.00023
Ba3 -0.00033 -0.00094 -0.00015
Ba4 -0.00066 -0.00128 0.00105
Ba5 0.00000 -0.00403 0.00082
Ba6 -0.00705 -0.00897 -0.00059
Ba7 -0.00022 0.00181 -0.00017
Ba8 0.00048 -0.00008 0.00030
Ba9 -0.00008 0.00007 0.00140
Ba10 0.00011 0.00247 0.00149
Ba11 0.00647 -0.00872 -0.00102
Ba12 0.00014 0.00242 0.00125
Ba13 0.00002 0.00064 -0.00120
Ba14 -0.00011 0.00044 0.00010
Ba15 0.00010 0.00148 0.00114
Ba16 -0.00630 -0.00831 -0.00079
Ba17 0.00018 -0.00469 0.00125
Ba18 0.00086 0.00028 -0.00167
Ba19 -0.00071 0.00049 -0.00090
Ba20 0.00011 -0.00135 0.00172

Se2 moved by -0.00354 -0.00350 0.01415
N1 -0.00109 -0.00178 0.00255
N2 0.00007 0.00004 0.00041
N3 0.00159 -0.00019 0.00211
N4 -0.00047 0.00098 0.00295
N5 0.00112 0.00113 0.00044
N6 0.00169 -0.00097 0.00843
N7 0.00053 0.00118 0.00185
N8 0.00378 0.00440 0.00090
V1 -0.00225 0.00096 -0.00253
V2 -0.00149 -0.00158 -0.00240
V3 -0.00187 0.00123 -0.00428
V4 -0.00185 -0.00478 -0.00044
Se1 0.00196 -0.00197 0.00105
Se2 0.01331 0.01347 -0.03354
Se3 -0.00012 -0.00030 0.00054
Se4 0.00190 -0.00174 0.00075
Se5 -0.00237 -0.00253 0.00206
Se6 0.00062 -0.00212 -0.00198
Se7 0.00010 0.00013 0.00327
Se8 -0.00188 -0.00201 0.00166
Se9 -0.00197 0.00227 0.00107
Se10 -0.00205 -0.00220 -0.00137
Se11 -0.00027 0.00019 0.00053
Se12 -0.00149 0.00195 0.00060
Se13 0.00183 0.00192 -0.00021
Se14 -0.00208 0.00082 -0.00277
Se15 -0.00047 0.00008 0.00202
Se16 0.00135 0.00138 -0.00040
Ba1 -0.00081 0.00002 0.00425
Ba2 0.00041 -0.00056 0.00005
Ba3 0.00008 -0.00101 -0.00256
Ba4 -0.00049 -0.00147 -0.00127
Ba5 -0.00015 -0.00155 -0.00035
Ba6 -0.00357 -0.00349 0.00438
Ba7 0.00015 0.00049 0.00026
Ba8 0.00043 -0.00027 -0.00207
Ba9 -0.00016 -0.00034 -0.00064
Ba10 -0.00028 0.00033 0.00175
Ba11 -0.00033 -0.00082 0.00385
Ba12 -0.00019 0.00059 0.00142
Ba13 -0.00044 0.00096 -0.00263
Ba14 -0.00037 0.00059 -0.00121
Ba15 0.00047 0.00023 0.00078
Ba16 -0.00357 -0.00354 0.00431
Ba17 -0.00102 -0.00111 0.01119
Ba18 0.00146 0.00047 -0.00342
Ba19 -0.00032 0.00066 -0.00245
Ba20 0.00060 -0.00018 0.00117

Se2 moved by 0.00354 0.00350 -0.01415
N1 0.00023 0.00000 -0.00309
N2 -0.00037 -0.00006 -0.00148
N3 0.00131 -0.00054 0.00026
N4 0.00078 -0.00011 -0.00063
N5 0.00092 0.00086 -0.00157
N6 0.00033 0.00026 -0.00598
N7 0.00113 0.00145 -0.00026
N8 0.00381 0.00382 -0.00159
V1 -0.00247 0.00046 0.00138
V2 -0.00233 -0.00034 0.00035
V3 0.00131 -0.00161 0.00144
V4 -0.00124 -0.00367 0.00081
Se1 -0.00217 0.00178 -0.00041
Se2 -0.01375 -0.01318 0.03325
Se3 -0.00059 -0.00021 -0.00243
Se4 -0.00232 0.00171 -0.00134
Se5 0.00246 0.00232 -0.00178
Se6 -0.00095 0.00195 0.00436
Se7 -0.00052 -0.00042 -0.00501
Se8 0.00207 0.00213 -0.00249
Se9 0.00181 -0.00201 -0.00037
Se10 0.00246 0.00212 0.00107
Se11 0.00008 -0.00010 -0.00227
Se12 0.00180 -0.00162 -0.00189
Se13 -0.00168 -0.00162 0.00029
Se14 0.00238 -0.00083 0.00309
Se15 -0.00043 -0.00023 -0.00168
Se16 -0.00131 -0.00133 -0.00082
Ba1 0.00088 0.00007 -0.00597
Ba2 -0.00085 0.00024 -0.00055
Ba3 -0.00065 -0.00073 0.00111
Ba4 -0.00085 -0.00095 0.00239
Ba5 0.00006 0.00162 0.00255
Ba6 0.00341 0.00337 -0.00554
Ba7 -0.00064 -0.00037 -0.00065
Ba8 0.00065 0.00012 0.00154
Ba9 0.00007 0.00041 0.00252
Ba10 0.00053 -0.00099 0.00116
Ba11 0.00008 0.00074 -0.00605
Ba12 0.00048 -0.00052 0.00118
Ba13 0.00049 0.00029 0.00139
Ba14 0.00014 0.00036 0.00227
Ba15 -0.00032 -0.00044 0.00144
Ba16 0.00372 0.00368 -0.00544
Ba17 0.00134 0.00118 -0.00973
Ba18 0.00018 0.00019 0.00130
Ba19 -0.00107 0.00029 0.00168
Ba20 -0.00036 0.00042 0.00225

Se3 moved by 0.01500 0.00000 0.00000
N1 -0.00178 -0.00211 0.00169
N2 0.00151 -0.00042 -0.00045
N3 -0.00110 -0.00053 0.00339
N4 -0.00662 0.00205 0.00238
N5 0.00611 0.00168 0.00648
N6 0.00174 -0.00020 0.00052
N7 0.00260 0.00083 -0.00027
N8 0.00572 0.00605 -0.00151
V1 -0.00104 0.00150 -0.00135
V2 0.01852 -0.00343 0.00334
V3 -0.00255 -0.00059 -0.00061
V4 -0.00362 -0.00483 0.00026
Se1 0.00032 0.00067 -0.00132
Se2 -0.00051 0.00010 -0.00020
Se3 -0.05660 0.00495 -0.02090
Se4 -0.00008 0.00001 0.00015
Se5 0.00028 -0.00073 0.00213
Se6 -0.00023 -0.00007 0.00158
Se7 -0.00286 -0.00035 -0.00163
Se8 -0.00004 0.00009 -0.00027
Se9 0.00022 0.00091 0.00197
Se10 0.00044 -0.00002 0.00016
Se11 0.00651 -0.00047 -0.00128
Se12 0.00005 0.00017 -0.00092
Se13 0.00034 -0.00042 -0.00121
Se14 0.00041 -0.00002 0.00044
Se15 0.00676 -0.00003 0.00065
Se16 0.00013 0.00001 -0.00022
Ba1 0.00003 0.00001 -0.00153
Ba2 -0.00135 -0.00017 -0.00051
Ba3 0.00424 0.00190 0.00000
Ba4 -0.00057 -0.00216 0.00378
Ba5 -0.00013 0.00011 0.00079
Ba6 -0.00005 -0.00005 -0.00046
Ba7 -0.00206 0.00004 -0.00076
Ba8 0.00613 -0.00422 0.00013
Ba9 -0.00089 0.00045 0.00049
Ba10 0.00009 -0.00041 0.00128
Ba11 -0.00015 0.00000 -0.00084
Ba12 0.00350 0.00008 0.00150
Ba13 0.00606 0.00415 0.00031
Ba14 -0.00064 -0.00012 0.00002
Ba15 0.00011 -0.00025 0.00042
Ba16 0.00002 0.00006 -0.00131
Ba17 0.00146 0.00005 0.00114
Ba18 0.00953 -0.00607 0.00028
Ba19 0.00001 0.00149 0.00148
Ba20 0.00010 0.00031 0.00088

Se3 moved by -0.01500 0.00000 0.00000
N1 0.00090 0.00029 -0.00219
N2 -0.00177 0.00040 -0.00065
N3 0.00404 -0.00025 -0.00099
N4 0.00698 -0.00124 -0.00003
N5 -0.00407 0.00030 -0.00776
N6 0.00029 -0.00050 0.00185
N7 -0.00094 0.00180 0.00184
N8 0.00187 0.00218 0.00081
V1 -0.00367 -0.00004 0.00019
V2 -0.02256 0.00161 -0.00570
V3 0.00201 0.00020 -0.00219
V4 0.00051 -0.00362 0.00012
Se1 -0.00049 -0.00086 0.00195
Se2 0.00003 0.00014 -0.00055
Se3 0.05598 -0.00527 0.01946
Se4 -0.00036 -0.00002 -0.00072
Se5 -0.00023 0.00050 -0.00184
Se6 -0.00010 -0.00009 0.00078
Se7 0.00244 0.00007 -0.00009
Se8 0.00026 0.00005 -0.00055
Se9 -0.00041 -0.00063 -0.00129
Se10 -0.00002 -0.00005 -0.00047
Se11 -0.00669 0.00056 -0.00046
Se12 0.00027 0.00014 -0.00035
Se13 -0.00016 0.00073 0.00127
Se14 -0.00011 0.00001 -0.00011
Se15 -0.00759 -0.00012 -0.00032
Se16 -0.00010 0.00004 -0.00097
Ba1 0.00010 0.00003 -0.00020
Ba2 0.00093 -0.00015 0.00003
Ba3 -0.00457 -0.00333 -0.00145
Ba4 -0.00075 -0.00025 -0.00266
Ba5 0.00003 -0.00002 0.00093
Ba6 -0.00006 -0.00001 -0.00066
Ba7 0.00158 0.00009 0.00037
Ba8 -0.00540 0.00446 -0.00066
Ba9 0.00080 -0.00039 0.00140
Ba10 0.00017 -0.00027 0.00161
Ba11 -0.00016 -0.00003 -0.00135
Ba12 -0.00320 -0.00001 0.00107
Ba13 -0.00642 -0.00329 -0.00157
Ba14 0.00040 0.00107 0.00104
Ba15 0.00004 0.00003 0.00176
Ba16 0.00010 0.00004 0.00013
Ba17 -0.00112 0.00002 0.00132
Ba18 -0.00748 0.00626 -0.00235
Ba19 -0.00138 -0.00054 -0.00224
Ba20 0.00013 -0.00006 0.00250

Se3 moved by -0.00001 0.01500 0.00000
N1 0.00051 0.00040 -0.00136
N2 -0.00013 0.00106 -0.00070
N3 -0.00301 0.00277 -0.00791
N4 0.00179 -0.00241 0.00301
N5 0.00323 -0.00078 0.00089
N6 0.00160 -0.00125 0.00202
N7 0.00022 0.00217 0.00198
N8 0.00500 0.00526 -0.00131
V1 -0.00371 -0.00159 -0.00094
V2 -0.00345 0.01163 0.00085
V3 -0.00073 0.00033 -0.00198
V4 -0.00192 -0.00555 -0.00043
Se1 0.00065 0.00013 -0.00121
Se2 -0.00023 0.00033 -0.00037
Se3 0.00471 -0.05056 0.00491
Se4 -0.00021 0.00008 -0.00011
Se5 -0.00035 -0.00008 -0.00138
Se6 -0.00017 -0.00020 0.00136
Se7 0.00024 0.00729 -0.00081
Se8 0.00011 0.00018 -0.00016
Se9 0.00069 0.00048 0.00180
Se10 0.00020 -0.00029 -0.00018
Se11 -0.00007 0.00676 -0.00041
Se12 0.00019 0.00007 -0.00090
Se13 -0.00068 0.00055 0.00150
Se14 0.00015 0.00024 0.00028
Se15 -0.00047 -0.00256 0.00004
Se16 -0.00004 -0.00008 -0.00069
Ba1 0.00006 -0.00002 -0.00129
Ba2 -0.00022 -0.00122 -0.00026
Ba3 0.00410 0.00542 0.00001
Ba4 -0.00124 -0.00076 0.00220
Ba5 -0.00006 0.00009 0.00061
Ba6 -0.00004 -0.00007 -0.00100
Ba7 -0.00021 0.00118 -0.00013
Ba8 -0.00407 0.00559 -0.00015
Ba9 0.00015 0.00065 0.00119
Ba10 0.00011 -0.00038 0.00146
Ba11 -0.00013 0.00000 -0.00071
Ba12 0.00014 0.00315 0.00095
Ba13 0.00358 0.00592 -0.00028
Ba14 -0.00009 -0.00019 -0.00027
Ba15 0.00009 -0.00019 0.00142
Ba16 0.00003 0.00007 -0.00023
Ba17 0.00015 -0.00185 0.00153
Ba18 -0.00611 0.00891 -0.00199
Ba19 -0.00043 -0.00090 -0.00230
Ba20 0.00009 0.00021 0.00153

Se3 moved by 0.00001 -0.01500 0.00000
N1 -0.00135 -0.00217 0.00081
N2 -0.00017 -0.00107 -0.00039
N3 0.00588 -0.00355 0.01019
N4 -0.00150 0.00331 -0.00063
N5 -0.00112 0.00281 -0.00200
N6 0.00041 0.00055 0.00036
N7 0.00144 0.00047 -0.00041
N8 0.00259 0.00296 0.00060
V1 -0.00103 0.00305 -0.00019
V2 -0.00033 -0.01355 -0.00279
V3 0.00017 -0.00074 -0.00083
V4 -0.00117 -0.00290 0.00081
Se1 -0.00083 -0.00032 0.00184
Se2 -0.00025 -0.00009 -0.00038
Se3 -0.00559 0.04998 -0.00689
Se4 -0.00023 -0.00009 -0.00046
Se5 0.00041 -0.00015 0.00166
Se6 -0.00016 0.00003 0.00102
Se7 -0.00067 -0.00764 -0.00090
Se8 0.00010 -0.00004 -0.00066
Se9 -0.00087 -0.00021 -0.00112
Se10 0.00021 0.00021 -0.00013
Se11 -0.00011 -0.00666 -0.00134
Se12 0.00013 0.00024 -0.00037
Se13 0.00084 -0.00025 -0.00144
Se14 0.00015 -0.00024 0.00006
Se15 -0.00043 0.00241 0.00028
Se16 0.00007 0.00012 -0.00051
Ba1 0.00007 0.00006 -0.00043
Ba2 -0.00020 0.00090 -0.00022
Ba3 -0.00428 -0.00679 -0.00145
Ba4 -0.00008 -0.00163 -0.00109
Ba5 -0.00004 0.00000 0.00111
Ba6 -0.00006 0.00002 -0.00012
Ba7 -0.00027 -0.00105 -0.00023
Ba8 0.00477 -0.00542 -0.00039
Ba9 -0.00025 -0.00055 0.00069
Ba10 0.00015 -0.00029 0.00143
Ba11 -0.00018 -0.00003 -0.00148
Ba12 0.00015 -0.00307 0.00166
Ba13 -0.00389 -0.00495 -0.00095
Ba14 -0.00013 0.00111 0.00134
Ba15 0.00006 -0.00003 0.00078
Ba16 0.00008 0.00003 -0.00094
Ba17 0.00018 0.00193 0.00090
Ba18 0.00821 -0.00857 -0.00008
Ba19 -0.00096 0.00183 0.00156
Ba20 0.00013 0.00004 0.00184

Se3 moved by -0.00354 -0.00350 0.01415
N1 -0.00348 -0.00388 0.00560
N2 0.00186 -0.00052 -0.00283
N3 0.00562 -0.00397 0.00691
N4 0.00075 0.00115 0.00726
N5 0.00794 0.00359 -0.00218
N6 -0.00034 0.00008 0.00187
N7 0.00101 0.00127 -0.00110
N8 0.00371 0.00423 -0.00096
V1 0.00043 0.00418 -0.00186
V2 0.00134 -0.00636 0.02781
V3 -0.00044 -0.00097 -0.00049
V4 -0.00233 -0.00384 0.00141
Se1 -0.00263 -0.00248 0.00210
Se2 -0.00019 0.00005 0.00106
Se3 -0.00680 0.01572 -0.06211
Se4 0.00021 0.00021 0.00162
Se5 0.00216 -0.00200 0.00088
Se6 -0.00016 -0.00008 0.00615
Se7 -0.00029 -0.00128 -0.00497
Se8 -0.00035 0.00026 0.00155
Se9 0.00174 0.00206 0.00047
Se10 0.00017 0.00003 0.00134
Se11 -0.00169 -0.00156 -0.00348
Se12 -0.00024 -0.00006 0.00162
Se13 -0.00179 0.00220 0.00080
Se14 0.00012 -0.00007 0.00201
Se15 -0.00193 0.00006 -0.00379
Se16 0.00036 -0.00017 0.00117
Ba1 -0.00029 -0.00030 -0.00270
Ba2 0.00004 0.00021 0.00051
Ba3 -0.00405 -0.00503 0.00363
Ba4 0.00177 0.00121 -0.00311
Ba5 0.00008 -0.00003 -0.00091
Ba6 0.00030 -0.00034 -0.00257
Ba7 0.00015 -0.00031 0.00024
Ba8 0.00078 -0.00162 0.00542
Ba9 -0.00059 0.00058 0.00050
Ba10 0.00022 -0.00035 -0.00027
Ba11 0.00020 0.00032 -0.00339
Ba12 -0.00082 -0.00046 0.01219
Ba13 -0.00110 -0.00141 0.00528
Ba14 -0.00115 -0.00094 -0.00003
Ba15 -0.00005 -0.00033 -0.00167
Ba16 -0.00028 0.00036 -0.00261
Ba17 -0.00014 0.00066 0.00155
Ba18 -0.00089 0.00095 0.00331
Ba19 0.00130 -0.00131 -0.00158
Ba20 -0.00020 0.00029 -0.00157

Se3 moved by 0.00354 0.00350 -0.01415
N1 0.00258 0.00204 -0.00606
N2 -0.00213 0.00049 0.00177
N3 -0.00280 0.00324 -0.00460
N4 -0.00045 -0.00037 -0.00503
N5 -0.00600 -0.00167 0.00120
N6 0.00238 -0.00080 0.00054
N7 0.00064 0.00135 0.00271
N8 0.00388 0.00401 0.00030
V1 -0.00510 -0.00269 0.00067
V2 -0.00594 0.00468 -0.03179
V3 -0.00011 0.00060 -0.00236
V4 -0.00078 -0.00462 -0.00104
Se1 0.00242 0.00225 -0.00147
Se2 -0.00029 0.00019 -0.00181
Se3 0.00708 -0.01644 0.06103
Se4 -0.00065 -0.00022 -0.00218
Se5 -0.00208 0.00175 -0.00062
Se6 -0.00017 -0.00009 -0.00372
Se7 -0.00013 0.00099 0.00325
Se8 0.00056 -0.00012 -0.00237
Se9 -0.00190 -0.00178 0.00018
Se10 0.00025 -0.00010 -0.00164
Se11 0.00150 0.00167 0.00171
Se12 0.00055 0.00037 -0.00289
Se13 0.00194 -0.00187 -0.00076
Se14 0.00018 0.00006 -0.00168
Se15 0.00100 -0.00020 0.00412
Se16 -0.00033 0.00022 -0.00236
Ba1 0.00041 0.00033 0.00098
Ba2 -0.00046 -0.00052 -0.00096
Ba3 0.00357 0.00337 -0.00501
Ba4 -0.00313 -0.00365 0.00423
Ba5 -0.00018 0.00012 0.00263
Ba6 -0.00040 0.00028 0.00145
Ba7 -0.00062 0.00043 -0.00058
Ba8 0.00031 0.00145 -0.00593
Ba9 0.00050 -0.00053 0.00136
Ba10 0.00004 -0.00033 0.00314
Ba11 -0.00051 -0.00034 0.00118
Ba12 0.00111 0.00059 -0.00858
Ba13 0.00109 0.00261 -0.00652
Ba14 0.00093 0.00192 0.00107
Ba15 0.00020 0.00011 0.00385
Ba16 0.00039 -0.00025 0.00144
Ba17 0.00047 -0.00057 0.00092
Ba18 0.00249 -0.00024 -0.00541
Ba19 -0.00270 0.00230 0.00080
Ba20 0.00042 -0.00004 0.00497

Se4 moved by 0.01500 0.00000 0.00000
N1 0.00013 -0.00189 0.00341
N2 -0.00134 -0.00076 0.00006
N3 0.00154 -0.00038 0.00112
N4 0.00060 0.00089 0.00405
N5 -0.00034 0.00146 -0.00017
N6 0.00089 -0.00044 -0.00263
N7 0.00050 0.00148 0.00052
N8 0.00356 0.00376 -0.00086
V1 -0.00181 0.00173 -0.00191
V2 -0.00084 -0.00150 -0.00206
V3 0.00091 -0.00098 -0.00015
V4 -0.00039 -0.00392 0.00010
Se1 0.00030 -0.00010 0.00047
Se2 0.00020 -0.00101 0.00168
Se3 -0.00022 -0.00024 -0.00045
Se4 -0.05096 -0.00045 -0.00844
Se5 -0.00031 -0.00011 0.00027
Se6 0.00009 0.00069 0.00384
Se7 -0.00015 -0.00008 -0.00051
Se8 0.00930 -0.00035 -0.00035
Se9 -0.00010 0.00015 0.00029
Se10 0.00084 -0.00106 -0.00197
Se11 -0.00008 0.00010 -0.00099
Se12 0.00879 0.00058 -0.00141
Se13 0.00036 0.00015 0.00022
Se14 0.00092 0.00124 -0.00196
Se15 -0.00056 -0.00018 0.00006
Se16 -0.00318 0.00044 -0.00079
Ba1 0.00321 0.00017 -0.00113
Ba2 -0.00024 -0.00016 0.00025
Ba3 -0.00045 -0.00087 -0.00073
Ba4 -0.00169 -0.00112 0.00076
Ba5 0.00898 -0.00621 0.00044
Ba6 -0.00251 0.00011 -0.00097
Ba7 -0.00025 0.00007 0.00023
Ba8 0.00074 -0.00017 -0.00057
Ba9 0.00071 -0.00009 0.00159
Ba10 0.01042 0.00775 0.00137
Ba11 -0.00191 -0.00014 -0.00126
Ba12 0.00015 0.00006 0.00047
Ba13 0.00023 0.00072 -0.00111
Ba14 0.00210 0.00071 0.00682
Ba15 0.00645 -0.00538 0.00153
Ba16 0.00172 -0.00010 -0.00069
Ba17 0.00016 0.00001 0.00055
Ba18 0.00059 0.00039 -0.00101
Ba19 -0.00281 0.00046 -0.00008
Ba20 0.00578 0.00457 0.00219

Se4 moved by -0.01500 0.00000 0.00000
N1 -0.00100 0.00011 -0.00391
N2 0.00105 0.00077 -0.00114
N3 0.00136 -0.00036 0.00126
N4 -0.00031 -0.00003 -0.00168
N5 0.00237 0.00050 -0.00098
N6 0.00115 -0.00028 0.00505
N7 0.00116 0.00115 0.00108
N8 0.00404 0.00447 0.00019
V1 -0.00290 -0.00032 0.00075
V2 -0.00295 -0.00042 -0.00001
V3 -0.00148 0.00059 -0.00269
V4 -0.00273 -0.00454 0.00027
Se1 -0.00049 -0.00010 0.00015
Se2 -0.00066 0.00124 -0.00244
Se3 -0.00050 -0.00026 -0.00144
Se4 0.05079 0.00055 0.00770
Se5 0.00037 -0.00013 0.00000
Se6 -0.00041 -0.00085 -0.00147
Se7 -0.00027 -0.00021 -0.00119
Se8 -0.00910 0.00049 -0.00047
Se9 -0.00007 0.00013 0.00041
Se10 -0.00043 0.00099 0.00164
Se11 -0.00010 0.00000 -0.00076
Se12 -0.00848 -0.00028 0.00013
Se13 -0.00020 0.00017 -0.00017
Se14 -0.00063 -0.00124 0.00227
Se15 -0.00034 0.00003 0.00027
Se16 0.00321 -0.00039 -0.00040
Ba1 -0.00309 -0.00014 -0.00048
Ba2 -0.00018 -0.00016 -0.00072
Ba3 -0.00011 -0.00087 -0.00072
Ba4 0.00035 -0.00130 0.00033
Ba5 -0.00948 0.00679 0.00136
Ba6 0.00240 -0.00017 -0.00012
Ba7 -0.00022 0.00005 -0.00059
Ba8 0.00034 0.00002 0.00004
Ba9 -0.00080 0.00017 0.00028
Ba10 -0.01061 -0.00899 0.00150
Ba11 0.00160 0.00012 -0.00092
Ba12 0.00013 0.00002 0.00215
Ba13 -0.00019 0.00054 -0.00012
Ba14 -0.00241 0.00024 -0.00591
Ba15 -0.00595 0.00476 0.00072
Ba16 -0.00160 0.00020 -0.00048
Ba17 0.00017 0.00008 0.00191
Ba18 0.00105 0.00028 -0.00111
Ba19 0.00142 0.00049 -0.00072
Ba20 -0.00523 -0.00394 0.00126

Se4 moved by -0.00001 0.01500 0.00000
N1 -0.00028 -0.00091 -0.00414
N2 -0.00026 -0.00109 -0.00069
N3 0.00151 0.00028 0.00120
N4 0.00010 0.00073 0.00427
N5 0.00114 0.00016 -0.00037
N6 0.00093 -0.00033 0.00476
N7 0.00065 0.00109 0.00084
N8 0.00354 0.00394 -0.00081
V1 -0.00323 -0.00048 0.00085
V2 -0.00091 -0.00186 -0.00213
V3 -0.00112 0.00063 -0.00286
V4 -0.00129 -0.00418 0.00020
Se1 -0.00008 0.00032 0.00042
Se2 -0.00128 0.00069 -0.00233
Se3 -0.00035 -0.00017 -0.00070
Se4 -0.00051 -0.04926 -0.00259
Se5 0.00000 0.00019 0.00028
Se6 0.00063 0.00029 0.00382
Se7 -0.00024 -0.00024 -0.00101
Se8 0.00053 -0.00327 -0.00062
Se9 -0.00010 0.00012 0.00039
Se10 -0.00095 0.00045 0.00179
Se11 -0.00007 0.00002 -0.00094
Se12 0.00070 0.00885 -0.00147
Se13 0.00010 -0.00019 0.00012
Se14 0.00138 0.00066 -0.00196
Se15 -0.00043 0.00009 0.00048
Se16 -0.00040 0.00949 -0.00072
Ba1 0.00021 0.00318 -0.00088
Ba2 -0.00019 -0.00016 0.00025
Ba3 -0.00019 -0.00093 -0.00071
Ba4 -0.00047 -0.00198 0.00045
Ba5 -0.00716 0.00879 0.00159
Ba6 -0.00020 0.00165 -0.00062
Ba7 -0.00026 0.00005 -0.00083
Ba8 0.00043 -0.00014 -0.00024
Ba9 -0.00026 -0.00176 0.00123
Ba10 0.00833 0.01004 0.00145
Ba11 -0.00028 -0.00180 -0.00118
Ba12 0.00015 0.00002 0.00055
Ba13 -0.00008 0.00075 -0.00081
Ba14 -0.00021 0.00369 0.00091
Ba15 -0.00429 0.00716 0.00140
Ba16 0.00020 -0.00246 -0.00073
Ba17 0.00015 0.00004 0.00170
Ba18 0.00095 0.00038 -0.00129
Ba19 -0.00056 0.00118 -0.00018
Ba20 0.00406 0.00629 0.00193

Se4 moved by 0.00001 -0.01500 0.00000
N1 -0.00059 -0.00084 0.00361
N2 -0.00003 0.00110 -0.00038
N3 0.00140 -0.00101 0.00117
N4 0.00019 0.00012 -0.00191
N5 0.00090 0.00180 -0.00077
N6 0.00111 -0.00039 -0.00232
N7 0.00101 0.00154 0.00074
N8 0.00405 0.00430 0.00014
V1 -0.00148 0.00189 -0.00200
V2 -0.00290 -0.00006 0.00007
V3 0.00056 -0.00100 0.00002
V4 -0.00182 -0.00428 0.00017
Se1 -0.00011 -0.00052 0.00020
Se2 0.00080 -0.00047 0.00157
Se3 -0.00037 -0.00034 -0.00119
Se4 0.00040 0.04935 0.00191
Se5 0.00006 -0.00043 -0.00001
Se6 -0.00096 -0.00044 -0.00145
Se7 -0.00018 -0.00005 -0.00070
Se8 -0.00031 0.00341 -0.00021
Se9 -0.00008 0.00016 0.00032
Se10 0.00137 -0.00051 -0.00211
Se11 -0.00011 0.00007 -0.00082
Se12 -0.00038 -0.00855 0.00019
Se13 0.00006 0.00051 -0.00007
Se14 -0.00108 -0.00068 0.00227
Se15 -0.00047 -0.00024 -0.00015
Se16 0.00043 -0.00944 -0.00047
Ba1 -0.00009 -0.00315 -0.00073
Ba2 -0.00023 -0.00016 -0.00072
Ba3 -0.00037 -0.00081 -0.00073
Ba4 -0.00087 -0.00044 0.00065
Ba5 0.00657 -0.00831 0.00020
Ba6 0.00010 -0.00170 -0.00049
Ba7 -0.00022 0.00007 0.00047
Ba8 0.00065 -0.00001 -0.00029
Ba9 0.00017 0.00183 0.00061
Ba10 -0.00865 -0.01118 0.00141
Ba11 -0.00003 0.00177 -0.00099
Ba12 0.00013 0.00006 0.00207
Ba13 0.00013 0.00050 -0.00042
Ba14 -0.00005 -0.00274 -0.00005
Ba15 0.00484 -0.00771 0.00085
Ba16 -0.00009 0.00257 -0.00041
Ba17 0.00018 0.00004 0.00076
Ba18 0.00069 0.00029 -0.00083
Ba19 -0.00082 -0.00023 -0.00059
Ba20 -0.00347 -0.00572 0.00151

Se4 moved by -0.00354 -0.00350 0.01415
N1 0.00188 -0.00397 -0.00024
N2 -0.00167 -0.00322 0.00230
N3 0.00177 -0.00005 0.00166
N4 0.00211 0.00218 -0.00069
N5 0.00025 0.00510 0.00173
N6 0.00010 0.00056 0.00049
N7 -0.00057 0.00197 0.00263
N8 0.00265 0.00297 0.00015
V1 -0.00278 0.00186 -0.00236
V2 -0.00345 -0.00163 -0.00174
V3 0.00071 -0.00110 -0.00205
V4 0.00061 -0.00382 -0.00088
Se1 -0.00015 -0.00021 0.00224
Se2 0.00188 -0.00180 0.00064
Se3 0.00002 -0.00011 0.00092
Se4 0.00411 0.00949 -0.07590
Se5 0.00009 -0.00020 0.00171
Se6 0.00148 0.00156 0.00031
Se7 0.00016 -0.00011 0.00091
Se8 -0.00214 0.00076 -0.00349
Se9 0.00009 0.00016 0.00570
Se10 -0.00182 0.00216 0.00092
Se11 -0.00032 -0.00001 0.00138
Se12 -0.00135 -0.00110 -0.00171
Se13 0.00003 0.00026 0.00155
Se14 -0.00252 -0.00264 0.00210
Se15 -0.00054 0.00020 0.00216
Se16 0.00084 -0.00212 -0.00375
Ba1 -0.00144 -0.00113 0.01895
Ba2 0.00021 0.00023 -0.00290
Ba3 -0.00005 -0.00058 -0.00275
Ba4 -0.00068 -0.00115 0.00100
Ba5 -0.00193 0.00090 0.00573
Ba6 0.00054 -0.00051 -0.00022
Ba7 0.00011 -0.00029 -0.00240
Ba8 0.00065 -0.00002 -0.00229
Ba9 0.00012 0.00064 0.00110
Ba10 -0.00489 -0.00534 0.00550
Ba11 0.00037 0.00051 -0.00053
Ba12 -0.00019 -0.00036 -0.00045
Ba13 -0.00007 0.00061 -0.00378
Ba14 0.00579 0.00006 0.03786
Ba15 0.00079 -0.00163 0.00597
Ba16 -0.00043 0.00071 -0.00027
Ba17 -0.00020 0.00045 -0.00085
Ba18 0.00115 0.00029 -0.00273
Ba19 -0.00056 0.00042 -0.00036
Ba20 -0.00073 -0.00097 0.00681

Se4 moved by 0.00354 0.00350 -0.01415
N1 -0.00270 0.00217 -0.00037
N2 0.00135 0.00317 -0.00336
N3 0.00114 -0.00068 0.00070
N4 -0.00178 -0.00131 0.00297
N5 0.00177 -0.00306 -0.00285
N6 0.00191 -0.00125 0.00184
N7 0.00221 0.00067 -0.00103
N8 0.00493 0.00524 -0.00084
V1 -0.00196 -0.00044 0.00122
V2 -0.00039 -0.00030 -0.00030
V3 -0.00124 0.00068 -0.00076
V4 -0.00368 -0.00462 0.00124
Se1 -0.00004 0.00001 -0.00162
Se2 -0.00239 0.00206 -0.00137
Se3 -0.00073 -0.00039 -0.00282
Se4 -0.00492 -0.00953 0.07523
Se5 -0.00003 -0.00004 -0.00144
Se6 -0.00182 -0.00173 0.00210
Se7 -0.00058 -0.00019 -0.00262
Se8 0.00235 -0.00062 0.00267
Se9 -0.00026 0.00011 -0.00508
Se10 0.00225 -0.00225 -0.00122
Se11 0.00013 0.00011 -0.00314
Se12 0.00167 0.00141 0.00045
Se13 0.00013 0.00005 -0.00150
Se14 0.00285 0.00266 -0.00176
Se15 -0.00036 -0.00035 -0.00184
Se16 -0.00081 0.00216 0.00255
Ba1 0.00154 0.00113 -0.02208
Ba2 -0.00064 -0.00056 0.00245
Ba3 -0.00051 -0.00116 0.00132
Ba4 -0.00066 -0.00127 0.00014
Ba5 0.00187 -0.00084 -0.00404
Ba6 -0.00065 0.00046 -0.00092
Ba7 -0.00059 0.00042 0.00204
Ba8 0.00043 -0.00013 0.00176
Ba9 -0.00021 -0.00055 0.00080
Ba10 0.00510 0.00462 -0.00270
Ba11 -0.00068 -0.00054 -0.00169
Ba12 0.00048 0.00045 0.00306
Ba13 0.00012 0.00064 0.00252
Ba14 -0.00561 0.00096 -0.03507
Ba15 -0.00066 0.00144 -0.00379
Ba16 0.00055 -0.00061 -0.00093
Ba17 0.00054 -0.00038 0.00330
Ba18 0.00049 0.00037 0.00061
Ba19 -0.00083 0.00053 -0.00039
Ba20 0.00096 0.00122 -0.00340

Se5 moved by 0.01500 0.00000 0.00000
N1 -0.00050 -0.00109 0.00021
N2 0.00059 -0.00002 -0.00087
N3 0.00174 -0.00027 0.00153
N4 0.00019 0.00037 0.00136
N5 0.00171 0.00102 -0.00070
N6 0.00099 -0.00031 0.00078
N7 0.00065 0.00134 0.00069
N8 0.00355 0.00420 -0.00067
V1 -0.00266 0.00083 -0.00112
V2 -0.00256 -0.00139 -0.00156
V3 -0.00046 0.00006 -0.00074
V4 -0.00180 -0.00446 0.00092
Se1 0.00901 -0.00027 0.00014
Se2 0.00026 0.00110 -0.00256
Se3 -0.00010 -0.00064 0.00126
Se4 -0.00056 -0.00003 -0.00032
Se5 -0.05448 0.00012 -0.00017
Se6 0.00029 -0.00098 -0.00094
Se7 -0.00001 0.00033 0.00095
Se8 0.00048 0.00005 -0.00046
Se9 -0.00340 0.00029 0.00022
Se10 0.00072 0.00105 0.00193
Se11 0.00027 -0.00117 -0.00328
Se12 0.00043 0.00018 -0.00067
Se13 0.00905 0.00034 -0.00052
Se14 0.00051 -0.00071 0.00198
Se15 -0.00041 0.00043 -0.00180
Se16 0.00000 0.00003 -0.00056
Ba1 0.00169 -0.00004 -0.00084
Ba2 0.00794 -0.00638 0.00078
Ba3 0.00095 -0.00084 -0.00084
Ba4 -0.00039 -0.00116 0.00055
Ba5 -0.00008 0.00008 0.00151
Ba6 -0.00178 -0.00011 -0.00047
Ba7 0.00784 0.00655 -0.00015
Ba8 -0.00069 0.00004 -0.00028
Ba9 -0.00025 0.00008 0.00118
Ba10 0.00013 -0.00037 0.00202
Ba11 -0.00264 0.00003 -0.00115
Ba12 0.00848 -0.00623 0.00178
Ba13 -0.00169 0.00056 -0.00055
Ba14 -0.00030 0.00044 0.00053
Ba15 0.00003 -0.00016 0.00048
Ba16 0.00383 0.00023 -0.00057
Ba17 0.00843 0.00610 0.00152
Ba18 0.00537 0.00009 -0.00136
Ba19 -0.00036 0.00054 -0.00028
Ba20 0.00006 0.00015 0.00118

Se5 moved by -0.01500 0.00000 0.00000
N1 -0.00035 -0.00069 -0.00075
N2 -0.00089 0.00000 -0.00020
N3 0.00117 -0.00046 0.00083
N4 0.00012 0.00049 0.00098
N5 0.00031 0.00097 -0.00043
N6 0.00105 -0.00041 0.00162
N7 0.00099 0.00130 0.00091
N8 0.00404 0.00402 -0.00001
V1 -0.00205 0.00059 -0.00003
V2 -0.00125 -0.00053 -0.00050
V3 -0.00010 -0.00044 -0.00209
V4 -0.00130 -0.00401 -0.00055
Se1 -0.00919 0.00007 0.00048
Se2 -0.00073 -0.00086 0.00182
Se3 -0.00060 0.00013 -0.00317
Se4 0.00012 0.00002 -0.00026
Se5 0.05459 -0.00035 0.00045
Se6 -0.00061 0.00081 0.00333
Se7 -0.00039 -0.00062 -0.00267
Se8 -0.00026 0.00009 -0.00036
Se9 0.00322 -0.00001 0.00046
Se10 -0.00032 -0.00112 -0.00223
Se11 -0.00047 0.00127 0.00151
Se12 -0.00011 0.00013 -0.00060
Se13 -0.00889 -0.00002 0.00058
Se14 -0.00022 0.00071 -0.00164
Se15 -0.00050 -0.00059 0.00212
Se16 0.00003 0.00002 -0.00066
Ba1 -0.00156 0.00008 -0.00089
Ba2 -0.00798 0.00559 -0.00121
Ba3 -0.00152 -0.00090 -0.00060
Ba4 -0.00095 -0.00126 0.00057
Ba5 -0.00002 0.00000 0.00021
Ba6 0.00167 0.00005 -0.00067
Ba7 -0.00794 -0.00595 -0.00022
Ba8 0.00176 -0.00019 -0.00023
Ba9 0.00016 0.00000 0.00070
Ba10 0.00013 -0.00030 0.00086
Ba11 0.00233 -0.00006 -0.00108
Ba12 -0.00860 0.00681 0.00081
Ba13 0.00174 0.00070 -0.00067
Ba14 0.00007 0.00050 0.00052
Ba15 0.00013 -0.00006 0.00172
Ba16 -0.00371 -0.00013 -0.00066
Ba17 -0.00851 -0.00651 0.00091
Ba18 -0.00371 0.00058 -0.00067
Ba19 -0.00103 0.00041 -0.00049
Ba20 0.00016 0.00010 0.00221

Se5 moved by -0.00001 0.01500 0.00000
N1 -0.00023 -0.00078 -0.00021
N2 -0.00022 0.00009 -0.00002
N3 0.00151 -0.00024 0.00110
N4 0.00028 0.00032 0.00079
N5 0.00098 0.00077 -0.00103
N6 0.00136 -0.00051 0.00129
N7 0.00084 0.00158 0.00075
N8 0.00407 0.00455 -0.00009
V1 -0.00255 0.00037 -0.00092
V2 -0.00194 -0.00081 -0.00034
V3 -0.00039 0.00025 -0.00092
V4 -0.00202 -0.00442 -0.00048
Se1 0.00005 -0.00343 0.00041
Se2 0.00090 0.00061 -0.00253
Se3 -0.00097 -0.00022 -0.00309
Se4 -0.00021 0.00030 -0.00029
Se5 0.00032 -0.05505 0.00057
Se6 -0.00111 0.00035 0.00334
Se7 0.00012 0.00008 0.00085
Se8 0.00011 0.00048 -0.00039
Se9 -0.00026 0.00902 0.00038
Se10 0.00120 0.00042 0.00196
Se11 -0.00122 0.00067 0.00174
Se12 0.00016 -0.00018 -0.00063
Se13 0.00026 0.00923 0.00043
Se14 -0.00058 0.00032 -0.00166
Se15 -0.00001 0.00026 -0.00215
Se16 0.00000 -0.00001 -0.00069
Ba1 0.00011 -0.00252 -0.00077
Ba2 -0.00592 0.00770 -0.00118
Ba3 -0.00029 -0.00260 -0.00075
Ba4 -0.00076 -0.00144 0.00061
Ba5 -0.00007 0.00003 0.00140
Ba6 -0.00013 -0.00178 -0.00061
Ba7 0.00613 0.00852 -0.00025
Ba8 0.00060 -0.00126 -0.00018
Ba9 -0.00005 -0.00021 0.00105
Ba10 0.00009 -0.00033 0.00087
Ba11 -0.00022 0.00164 -0.00112
Ba12 -0.00682 0.00874 0.00086
Ba13 0.00007 0.00173 -0.00067
Ba14 -0.00011 0.00067 0.00044
Ba15 0.00007 -0.00013 0.00051
Ba16 0.00023 0.00386 -0.00072
Ba17 0.00642 0.00804 0.00141
Ba18 0.00077 0.00460 -0.00080
Ba19 -0.00068 0.00064 -0.00044
Ba20 0.00014 0.00007 0.00227

Se5 moved by 0.00001 -0.01500 0.00000
N1 -0.00062 -0.00100 -0.00033
N2 -0.00008 -0.00011 -0.00105
N3 0.00140 -0.00049 0.00127
N4 0.00003 0.00054 0.00155
N5 0.00104 0.00122 -0.00010
N6 0.00068 -0.00021 0.00111
N7 0.00079 0.00107 0.00086
N8 0.00352 0.00368 -0.00060
V1 -0.00217 0.00104 -0.00023
V2 -0.00188 -0.00112 -0.00172
V3 -0.00017 -0.00063 -0.00190
V4 -0.00107 -0.00404 0.00085
Se1 -0.00024 0.00323 0.00021
Se2 -0.00138 -0.00035 0.00179
Se3 0.00026 -0.00029 0.00119
Se4 -0.00023 -0.00031 -0.00028
Se5 -0.00024 0.05477 -0.00029
Se6 0.00078 -0.00053 -0.00095
Se7 -0.00053 -0.00036 -0.00257
Se8 0.00010 -0.00033 -0.00043
Se9 0.00009 -0.00875 0.00029
Se10 -0.00079 -0.00051 -0.00226
Se11 0.00104 -0.00055 -0.00350
Se12 0.00016 0.00049 -0.00064
Se13 -0.00010 -0.00891 -0.00038
Se14 0.00087 -0.00031 0.00201
Se15 -0.00089 -0.00042 0.00247
Se16 0.00002 0.00005 -0.00053
Ba1 0.00002 0.00256 -0.00098
Ba2 0.00597 -0.00841 0.00075
Ba3 -0.00028 0.00086 -0.00066
Ba4 -0.00059 -0.00098 0.00051
Ba5 -0.00003 0.00006 0.00032
Ba6 0.00003 0.00173 -0.00053
Ba7 -0.00612 -0.00798 -0.00012
Ba8 0.00048 0.00111 -0.00033
Ba9 -0.00004 0.00029 0.00083
Ba10 0.00016 -0.00034 0.00201
Ba11 -0.00009 -0.00167 -0.00108
Ba12 0.00661 -0.00825 0.00173
Ba13 -0.00002 -0.00048 -0.00056
Ba14 -0.00012 0.00028 0.00062
Ba15 0.00008 -0.00008 0.00168
Ba16 -0.00012 -0.00376 -0.00051
Ba17 -0.00658 -0.00835 0.00103
Ba18 0.00089 -0.00393 -0.00124
Ba19 -0.00072 0.00030 -0.00034
Ba20 0.00008 0.00017 0.00112

Se5 moved by -0.00354 -0.00350 0.01415
N1 -0.00091 -0.00145 0.00262
N2 -0.00048 0.00019 0.00043
N3 0.00161 -0.00038 0.00210
N4 -0.00037 0.00094 0.00381
N5 -0.00022 0.00093 0.00039
N6 0.00222 -0.00195 0.00529
N7 -0.00193 0.00241 0.00354
N8 0.00416 0.00467 0.00087
V1 -0.00158 0.00141 -0.00237
V2 -0.00070 -0.00178 -0.00296
V3 -0.00142 0.00127 -0.00394
V4 -0.00175 -0.00567 -0.00044
Se1 -0.00212 0.00085 -0.00285
Se2 -0.00282 -0.00232 0.00151
Se3 0.00159 -0.00160 -0.00010
Se4 -0.00002 0.00007 0.00136
Se5 0.01253 0.01306 -0.05378
Se6 -0.00197 0.00195 0.00218
Se7 0.00133 0.00138 -0.00091
Se8 -0.00007 0.00008 0.00174
Se9 0.00058 -0.00206 -0.00276
Se10 0.00189 0.00172 -0.00033
Se11 -0.00199 0.00221 -0.00054
Se12 0.00002 0.00009 0.00105
Se13 -0.00160 -0.00231 -0.00139
Se14 0.00207 -0.00173 0.00092
Se15 -0.00217 -0.00203 0.00158
Se16 -0.00015 0.00001 0.00454
Ba1 -0.00031 0.00073 -0.00077
Ba2 -0.00023 -0.00103 0.00550
Ba3 -0.00082 -0.00066 -0.00045
Ba4 -0.00103 -0.00096 -0.00103
Ba5 0.00041 0.00027 -0.00212
Ba6 0.00042 0.00039 -0.00019
Ba7 -0.00370 -0.00368 0.00503
Ba8 0.00091 0.00019 0.00008
Ba9 0.00040 0.00021 -0.00095
Ba10 0.00055 -0.00072 -0.00056
Ba11 0.00038 -0.00045 -0.00100
Ba12 0.00033 -0.00098 0.00614
Ba13 0.00057 0.00034 -0.00047
Ba14 0.00000 0.00036 -0.00107
Ba15 -0.00031 -0.00058 -0.00122
Ba16 -0.00100 -0.00074 0.01260
Ba17 -0.00263 -0.00279 0.00572
Ba18 0.00196 -0.00054 0.01751
Ba19 -0.00122 0.00011 -0.00326
Ba20 -0.00032 0.00054 -0.00094

Se5 moved by 0.00354 0.00350 -0.01415
N1 0.00006 -0.00034 -0.00315
N2 0.00018 -0.00020 -0.00149
N3 0.00130 -0.00035 0.00028
N4 0.00067 -0.00007 -0.00147
N5 0.00226 0.00106 -0.00151
N6 -0.00020 0.00125 -0.00291
N7 0.00363 0.00020 -0.00197
N8 0.00342 0.00355 -0.00154
V1 -0.00314 0.00000 0.00122
V2 -0.00312 -0.00015 0.00090
V3 0.00087 -0.00167 0.00112
V4 -0.00134 -0.00278 0.00080
Se1 0.00193 -0.00105 0.00348
Se2 0.00231 0.00254 -0.00226
Se3 -0.00232 0.00111 -0.00177
Se4 -0.00042 -0.00008 -0.00194
Se5 -0.01254 -0.01328 0.05426
Se6 0.00163 -0.00210 0.00017
Se7 -0.00176 -0.00168 -0.00077
Se8 0.00029 0.00006 -0.00257
Se9 -0.00076 0.00233 0.00344
Se10 -0.00146 -0.00179 -0.00001
Se11 0.00182 -0.00212 -0.00118
Se12 0.00030 0.00022 -0.00232
Se13 0.00176 0.00263 0.00144
Se14 -0.00175 0.00171 -0.00061
Se15 0.00129 0.00191 -0.00123
Se16 0.00018 0.00003 -0.00569
Ba1 0.00044 -0.00069 -0.00092
Ba2 -0.00023 0.00076 -0.00598
Ba3 0.00026 -0.00108 -0.00102
Ba4 -0.00031 -0.00146 0.00215
Ba5 -0.00051 -0.00018 0.00384
Ba6 -0.00051 -0.00045 -0.00090
Ba7 0.00328 0.00387 -0.00535
Ba8 0.00016 -0.00034 -0.00064
Ba9 -0.00049 -0.00014 0.00283
Ba10 -0.00028 0.00004 0.00345
Ba11 -0.00068 0.00042 -0.00117
Ba12 0.00000 0.00101 -0.00351
Ba13 -0.00053 0.00092 -0.00080
Ba14 -0.00023 0.00059 0.00212
Ba15 0.00045 0.00035 0.00342
Ba16 0.00114 0.00087 -0.01268
Ba17 0.00292 0.00283 -0.00331
Ba18 -0.00033 0.00115 -0.02097
Ba19 -0.00015 0.00084 0.00252
Ba20 0.00054 -0.00029 0.00433

Se6 moved by 0.01500 0.00000 0.00000
N1 -0.00008 -0.00088 -0.00033
N2 -0.00015 -0.00010 -0.00041
N3 0.00155 -0.00035 0.00127
N4 0.00054 0.00040 0.00101
N5 0.00111 0.00101 -0.00041
N6 0.00063 -0.00030 0.00102
N7 0.00080 0.00132 0.00075
N8 0.00363 0.00409 -0.00045
V1 -0.00245 0.00072 -0.00053
V2 -0.00203 -0.00096 -0.00096
V3 -0.00016 -0.00024 -0.00131
V4 -0.00138 -0.00419 0.00018
Se1 0.00028 0.00070 0.00224
Se2 -0.00352 0.00010 -0.00037
Se3 -0.00043 -0.00025 -0.00094
Se4 0.00002 0.00079 0.00173
Se5 0.00047 -0.00106 -0.00190
Se6 -0.05448 -0.00059 0.00112
Se7 -0.00041 -0.00015 -0.00088
Se8 0.00024 -0.00055 -0.00231
Se9 0.00018 0.00094 -0.00155
Se10 0.00933 -0.00003 -0.00011
Se11 0.00034 0.00006 -0.00089
Se12 0.00044 0.00085 -0.00256
Se13 0.00039 -0.00073 0.00197
Se14 0.00889 -0.00001 0.00018
Se15 -0.00024 -0.00008 0.00016
Se16 0.00012 -0.00051 0.00125
Ba1 0.00835 0.00659 -0.00125
Ba2 -0.00197 -0.00016 -0.00026
Ba3 -0.00031 -0.00089 -0.00019
Ba4 -0.00063 -0.00116 0.00091
Ba5 0.00128 0.00003 0.00084
Ba6 0.00789 -0.00606 -0.00045
Ba7 -0.00252 0.00007 -0.00015
Ba8 0.00058 -0.00010 -0.00079
Ba9 0.00013 -0.00008 0.00068
Ba10 0.00456 -0.00031 0.00133
Ba11 0.00822 0.00640 -0.00088
Ba12 0.00398 0.00003 0.00132
Ba13 -0.00003 0.00070 -0.00115
Ba14 -0.00018 0.00055 0.00020
Ba15 -0.00174 -0.00011 0.00107
Ba16 0.00832 -0.00641 -0.00053
Ba17 0.00169 0.00005 0.00123
Ba18 0.00072 0.00031 -0.00049
Ba19 -0.00070 0.00042 0.00000
Ba20 -0.00121 0.00011 0.00166

Se6 moved by -0.01500 0.00000 0.00000
N1 -0.00077 -0.00090 -0.00020
N2 -0.00016 0.00008 -0.00066
N3 0.00136 -0.00038 0.00110
N4 -0.00023 0.00047 0.00133
N5 0.00092 0.00098 -0.00072
N6 0.00140 -0.00041 0.00137
N7 0.00085 0.00132 0.00084
N8 0.00395 0.00413 -0.00024
V1 -0.00226 0.00070 -0.00062
V2 -0.00179 -0.00096 -0.00110
V3 -0.00040 -0.00015 -0.00152
V4 -0.00171 -0.00426 0.00018
Se1 -0.00045 -0.00090 -0.00163
Se2 0.00304 0.00014 -0.00038
Se3 -0.00029 -0.00025 -0.00092
Se4 -0.00048 -0.00080 -0.00229
Se5 -0.00042 0.00082 0.00216
Se6 0.05417 0.00045 0.00130
Se7 -0.00001 -0.00014 -0.00083
Se8 0.00000 0.00068 0.00150
Se9 -0.00036 -0.00066 0.00221
Se10 -0.00891 -0.00005 -0.00020
Se11 -0.00053 0.00004 -0.00086
Se12 -0.00010 -0.00053 0.00130
Se13 -0.00022 0.00105 -0.00193
Se14 -0.00859 0.00001 0.00015
Se15 -0.00066 -0.00007 0.00017
Se16 -0.00011 0.00057 -0.00244
Ba1 -0.00784 -0.00608 -0.00048
Ba2 0.00155 -0.00016 -0.00018
Ba3 -0.00025 -0.00085 -0.00125
Ba4 -0.00071 -0.00126 0.00021
Ba5 -0.00138 0.00005 0.00088
Ba6 -0.00837 0.00647 -0.00066
Ba7 0.00204 0.00006 -0.00018
Ba8 0.00050 -0.00005 0.00026
Ba9 -0.00022 0.00015 0.00121
Ba10 -0.00430 -0.00036 0.00141
Ba11 -0.00893 -0.00692 -0.00131
Ba12 -0.00369 0.00005 0.00134
Ba13 0.00007 0.00055 -0.00009
Ba14 -0.00005 0.00039 0.00086
Ba15 0.00189 -0.00011 0.00110
Ba16 -0.00783 0.00604 -0.00063
Ba17 -0.00136 0.00003 0.00123
Ba18 0.00093 0.00035 -0.00163
Ba19 -0.00070 0.00053 -0.00077
Ba20 0.00143 0.00014 0.00171

Se6 moved by -0.00001 0.01500 0.00000
N1 -0.00049 -0.00135 -0.00008
N2 -0.00027 -0.00015 -0.00051
N3 0.00153 -0.00040 0.00098
N4 0.00012 0.00080 0.00130
N5 0.00088 0.00109 -0.00048
N6 0.00097 -0.00002 0.00113
N7 0.00083 0.00139 0.00091
N8 0.00379 0.00395 -0.00046
V1 -0.00233 0.00089 -0.00070
V2 -0.00180 -0.00099 -0.00106
V3 -0.00026 -0.00031 -0.00133
V4 -0.00144 -0.00413 0.00020
Se1 0.00069 0.00026 0.00224
Se2 -0.00024 0.00900 -0.00033
Se3 -0.00035 -0.00037 -0.00096
Se4 0.00055 0.00035 0.00174
Se5 -0.00086 0.00033 0.00216
Se6 -0.00063 -0.05498 0.00124
Se7 -0.00020 0.00006 -0.00083
Se8 -0.00042 0.00030 0.00149
Se9 0.00063 0.00055 -0.00157
Se10 0.00019 -0.00333 -0.00012
Se11 -0.00009 0.00046 -0.00089
Se12 0.00084 0.00044 -0.00257
Se13 -0.00077 0.00057 -0.00194
Se14 0.00013 0.00885 0.00028
Se15 -0.00046 -0.00034 0.00017
Se16 -0.00051 0.00025 -0.00250
Ba1 0.00670 0.00850 -0.00125
Ba2 -0.00021 -0.00193 -0.00024
Ba3 -0.00032 -0.00091 -0.00018
Ba4 -0.00062 -0.00122 0.00090
Ba5 -0.00005 -0.00179 0.00085
Ba6 -0.00664 0.00827 -0.00068
Ba7 -0.00023 0.00158 -0.00017
Ba8 0.00048 -0.00005 0.00025
Ba9 -0.00012 0.00014 0.00126
Ba10 0.00015 0.00417 0.00143
Ba11 0.00628 0.00827 -0.00089
Ba12 0.00013 0.00394 0.00136
Ba13 0.00003 0.00066 -0.00117
Ba14 -0.00007 0.00050 0.00020
Ba15 0.00007 0.00119 0.00113
Ba16 -0.00595 0.00803 -0.00066
Ba17 0.00017 -0.00216 0.00116
Ba18 0.00086 0.00030 -0.00164
Ba19 -0.00075 0.00052 -0.00078
Ba20 0.00011 -0.00120 0.00171

Se6 moved by 0.00001 -0.01500 0.00000
N1 -0.00036 -0.00044 -0.00046
N2 -0.00003 0.00013 -0.00056
N3 0.00138 -0.00033 0.00139
N4 0.00019 0.00006 0.00104
N5 0.00115 0.00090 -0.00065
N6 0.00106 -0.00069 0.00127
N7 0.00082 0.00124 0.00068
N8 0.00379 0.00428 -0.00023
V1 -0.00238 0.00053 -0.00045
V2 -0.00202 -0.00094 -0.00100
V3 -0.00029 -0.00008 -0.00150
V4 -0.00164 -0.00432 0.00017
Se1 -0.00087 -0.00044 -0.00163
Se2 -0.00025 -0.00877 -0.00042
Se3 -0.00037 -0.00014 -0.00091
Se4 -0.00099 -0.00038 -0.00231
Se5 0.00092 -0.00055 -0.00190
Se6 0.00031 0.05482 0.00117
Se7 -0.00022 -0.00035 -0.00088
Se8 0.00065 -0.00017 -0.00230
Se9 -0.00081 -0.00029 0.00223
Se10 0.00022 0.00325 -0.00019
Se11 -0.00009 -0.00036 -0.00086
Se12 -0.00051 -0.00011 0.00131
Se13 0.00093 -0.00027 0.00198
Se14 0.00017 -0.00886 0.00006
Se15 -0.00044 0.00019 0.00016
Se16 0.00052 -0.00019 0.00131
Ba1 -0.00609 -0.00806 -0.00048
Ba2 -0.00021 0.00161 -0.00020
Ba3 -0.00025 -0.00083 -0.00126
Ba4 -0.00072 -0.00119 0.00022
Ba5 -0.00006 0.00187 0.00085
Ba6 0.00606 -0.00793 -0.00043
Ba7 -0.00024 -0.00146 -0.00019
Ba8 0.00060 -0.00010 -0.00078
Ba9 0.00004 -0.00007 0.00063
Ba10 0.00011 -0.00484 0.00130
Ba11 -0.00708 -0.00869 -0.00131
Ba12 0.00015 -0.00386 0.00130
Ba13 0.00002 0.00059 -0.00007
Ba14 -0.00016 0.00045 0.00086
Ba15 0.00008 -0.00141 0.00106
Ba16 0.00654 -0.00832 -0.00049
Ba17 0.00016 0.00224 0.00132
Ba18 0.00078 0.00036 -0.00048
Ba19 -0.00064 0.00043 0.00001
Ba20 0.00012 0.00145 0.00166

Se6 moved by -0.00354 -0.00350 0.01415
N1 -0.00125 -0.00175 0.00239
N2 0.00009 -0.00001 0.00050
N3 0.00150 -0.00017 0.00232
N4 -0.00057 0.00100 0.00378
N5 0.00094 0.00090 0.00056
N6 0.00180 -0.00130 0.00369
N7 0.00067 0.00161 0.00184
N8 0.00431 0.00487 0.00203
V1 -0.00169 0.00128 -0.00233
V2 -0.00177 -0.00171 -0.00310
V3 -0.00100 0.00035 -0.00315
V4 -0.00246 -0.00551 -0.00059
Se1 0.00160 0.00157 0.00032
Se2 0.00053 -0.00196 -0.00356
Se3 0.00003 -0.00007 0.00411
Se4 0.00205 0.00222 -0.00091
Se5 -0.00188 0.00201 0.00115
Se6 0.01269 0.01287 -0.05933
Se7 -0.00002 0.00003 0.00060
Se8 -0.00220 0.00258 0.00002
Se9 -0.00218 -0.00210 0.00211
Se10 -0.00197 0.00074 -0.00339
Se11 -0.00031 0.00009 0.00109
Se12 -0.00238 -0.00242 0.00082
Se13 0.00224 -0.00181 0.00097
Se14 -0.00193 -0.00212 -0.00123
Se15 -0.00053 0.00012 0.00164
Se16 0.00233 -0.00224 -0.00016
Ba1 -0.00288 -0.00296 0.00472
Ba2 0.00019 0.00022 0.00038
Ba3 0.00001 -0.00050 -0.00295
Ba4 -0.00060 -0.00090 -0.00175
Ba5 -0.00033 0.00039 0.00050
Ba6 -0.00118 0.00021 0.00466
Ba7 0.00029 -0.00026 -0.00025
Ba8 0.00051 0.00019 -0.00250
Ba9 -0.00029 0.00061 -0.00137
Ba10 -0.00066 -0.00131 0.03271
Ba11 -0.00436 -0.00418 0.00392
Ba12 -0.00075 -0.00097 0.01130
Ba13 -0.00034 0.00053 -0.00239
Ba14 -0.00043 0.00025 -0.00137
Ba15 0.00053 -0.00047 0.00065
Ba16 0.00038 -0.00118 0.00465
Ba17 -0.00017 0.00055 0.00121
Ba18 0.00135 0.00004 -0.00307
Ba19 -0.00027 0.00021 -0.00253
Ba20 0.00038 0.00044 0.00138

Se6 moved by 0.00354 0.00350 -0.01415
N1 0.00040 -0.00003 -0.00294
N2 -0.00039 -0.00001 -0.00156
N3 0.00141 -0.00056 0.00005
N4 0.00087 -0.00013 -0.00145
N5 0.00108 0.00109 -0.00170
N6 0.00023 0.00059 -0.00131
N7 0.00098 0.00103 -0.00024
N8 0.00328 0.00336 -0.00270
V1 -0.00303 0.00013 0.00118
V2 -0.00204 -0.00021 0.00105
V3 0.00044 -0.00074 0.00032
V4 -0.00064 -0.00295 0.00096
Se1 -0.00180 -0.00178 0.00033
Se2 -0.00102 0.00220 0.00282
Se3 -0.00075 -0.00044 -0.00604
Se4 -0.00248 -0.00221 0.00029
Se5 0.00195 -0.00227 -0.00086
Se6 -0.01305 -0.01308 0.06105
Se7 -0.00040 -0.00032 -0.00229
Se8 0.00240 -0.00242 -0.00088
Se9 0.00203 0.00240 -0.00143
Se10 0.00239 -0.00082 0.00308
Se11 0.00013 0.00001 -0.00283
Se12 0.00268 0.00271 -0.00212
Se13 -0.00210 0.00214 -0.00090
Se14 0.00224 0.00212 0.00156
Se15 -0.00037 -0.00026 -0.00130
Se16 -0.00228 0.00227 -0.00107
Ba1 0.00306 0.00306 -0.00640
Ba2 -0.00062 -0.00055 -0.00087
Ba3 -0.00058 -0.00124 0.00151
Ba4 -0.00074 -0.00152 0.00286
Ba5 0.00022 -0.00029 0.00125
Ba6 0.00112 -0.00030 -0.00578
Ba7 -0.00078 0.00039 -0.00013
Ba8 0.00057 -0.00034 0.00196
Ba9 0.00019 -0.00052 0.00324
Ba10 0.00097 0.00070 -0.02804
Ba11 0.00398 0.00408 -0.00616
Ba12 0.00102 0.00103 -0.00968
Ba13 0.00038 0.00073 0.00115
Ba14 0.00020 0.00069 0.00242
Ba15 -0.00037 0.00025 0.00157
Ba16 -0.00031 0.00133 -0.00583
Ba17 0.00050 -0.00048 0.00121
Ba18 0.00029 0.00063 0.00095
Ba19 -0.00111 0.00074 0.00176
Ba20 -0.00016 -0.00019 0.00204

Se7 moved by 0.01500 0.00000 0.00000
N1 -0.00281 -0.00202 -0.00084
N2 0.00792 0.00167 0.00685
N3 0.00007 -0.00290 0.00199
N4 -0.00081 0.00098 0.00175
N5 0.00186 0.00022 0.00030
N6 0.00108 0.00002 0.00105
N7 0.00315 0.00149 -0.00003
N8 0.00925 0.00634 -0.00190
V1 0.01009 0.00483 0.00294
V2 -0.00124 -0.00001 -0.00090
V3 -0.00097 -0.00070 -0.00114
V4 -0.00809 -0.00642 0.00063
Se1 0.00003 -0.00051 -0.00092
Se2 -0.00033 0.00014 -0.00007
Se3 -0.00301 0.00020 -0.00159
Se4 -0.00016 -0.00004 0.00012
Se5 0.00022 0.00021 0.00191
Se6 -0.00037 -0.00008 0.00134
Se7 -0.06405 0.00349 -0.01444
Se8 0.00007 0.00002 -0.00082
Se9 0.00022 -0.00041 0.00180
Se10 0.00045 -0.00003 0.00003
Se11 0.00489 -0.00009 -0.00092
Se12 0.00011 0.00015 -0.00055
Se13 0.00036 0.00057 -0.00124
Se14 0.00032 -0.00001 0.00034
Se15 0.00708 -0.00015 -0.00011
Se16 0.00006 0.00006 -0.00025
Ba1 0.00004 0.00003 -0.00140
Ba2 -0.00143 -0.00008 -0.00036
Ba3 0.00986 -0.01027 -0.00023
Ba4 -0.00003 -0.00077 0.00144
Ba5 -0.00013 -0.00003 0.00072
Ba6 -0.00005 0.00000 -0.00030
Ba7 -0.00137 -0.00004 -0.00042
Ba8 0.00482 0.00391 -0.00076
Ba9 -0.00086 -0.00016 0.00067
Ba10 0.00000 -0.00028 0.00124
Ba11 -0.00015 -0.00004 -0.00094
Ba12 0.00124 -0.00009 0.00124
Ba13 0.01044 -0.00701 -0.00183
Ba14 -0.00059 0.00113 -0.00095
Ba15 0.00019 -0.00006 0.00055
Ba16 0.00003 0.00004 -0.00119
Ba17 0.00331 0.00030 0.00156
Ba18 0.00932 0.00719 0.00161
Ba19 -0.00018 -0.00087 0.00277
Ba20 0.00019 0.00008 0.00132

Se7 moved by -0.01500 0.00000 0.00000
N1 0.00199 0.00026 0.00032
N2 -0.00823 -0.00171 -0.00803
N3 0.00289 0.00218 0.00041
N4 0.00112 -0.00012 0.00059
N5 0.00021 0.00178 -0.00145
N6 0.00094 -0.00072 0.00132
N7 -0.00149 0.00114 0.00160
N8 -0.00163 0.00189 0.00119
V1 -0.01491 -0.00350 -0.00425
V2 -0.00261 -0.00193 -0.00115
V3 0.00042 0.00030 -0.00166
V4 0.00494 -0.00203 -0.00024
Se1 -0.00020 0.00030 0.00154
Se2 -0.00015 0.00010 -0.00069
Se3 0.00228 -0.00071 -0.00032
Se4 -0.00028 0.00003 -0.00069
Se5 -0.00016 -0.00045 -0.00162
Se6 0.00004 -0.00009 0.00104
Se7 0.06352 -0.00383 0.01280
Se8 0.00014 0.00012 -0.00001
Se9 -0.00040 0.00069 -0.00111
Se10 -0.00004 -0.00004 -0.00033
Se11 -0.00506 0.00018 -0.00083
Se12 0.00021 0.00015 -0.00072
Se13 -0.00019 -0.00025 0.00130
Se14 -0.00001 0.00000 0.00000
Se15 -0.00797 0.00002 0.00044
Se16 -0.00003 -0.00001 -0.00094
Ba1 0.00009 0.00001 -0.00033
Ba2 0.00100 -0.00024 -0.00012
Ba3 -0.01000 0.00800 -0.00119
Ba4 -0.00129 -0.00165 -0.00032
Ba5 0.00003 0.00012 0.00101
Ba6 -0.00005 -0.00005 -0.00081
Ba7 0.00089 0.00016 0.00004
Ba8 -0.00403 -0.00442 0.00027
Ba9 0.00076 0.00024 0.00121
Ba10 0.00026 -0.00039 0.00164
Ba11 -0.00016 0.00002 -0.00126
Ba12 -0.00095 0.00017 0.00137
Ba13 -0.01088 0.00881 0.00064
Ba14 0.00034 -0.00018 0.00200
Ba15 -0.00004 -0.00016 0.00164
Ba16 0.00008 0.00007 0.00001
Ba17 -0.00296 -0.00021 0.00090
Ba18 -0.00725 -0.00606 -0.00362
Ba19 -0.00117 0.00184 -0.00355
Ba20 0.00003 0.00016 0.00207

Se7 moved by -0.00001 0.01500 0.00000
N1 -0.00266 -0.00842 0.00173
N2 0.00107 -0.00273 -0.00108
N3 0.00460 0.00467 0.00731
N4 -0.00008 0.00133 0.00054
N5 0.00086 0.00228 -0.00165
N6 0.00064 0.00036 0.00071
N7 0.00160 0.00042 -0.00065
N8 0.00309 0.00405 0.00066
V1 -0.00008 0.01898 0.00228
V2 -0.00209 -0.00398 -0.00087
V3 0.00027 -0.00088 -0.00109
V4 -0.00214 -0.00356 0.00133
Se1 -0.00079 0.00011 0.00186
Se2 -0.00022 0.00004 -0.00011
Se3 -0.00057 0.00724 -0.00036
Se4 -0.00016 -0.00010 -0.00026
Se5 0.00050 0.00010 0.00194
Se6 -0.00017 0.00013 0.00142
Se7 0.00348 -0.05845 -0.01597
Se8 0.00001 -0.00012 -0.00086
Se9 -0.00062 0.00034 -0.00104
Se10 0.00021 0.00025 0.00003
Se11 0.00017 -0.00252 -0.00156
Se12 0.00008 0.00029 -0.00027
Se13 0.00060 0.00042 -0.00137
Se14 0.00015 -0.00020 0.00025
Se15 -0.00016 0.00791 -0.00069
Se16 0.00011 0.00016 -0.00027
Ba1 0.00004 0.00004 -0.00066
Ba2 -0.00027 0.00091 -0.00022
Ba3 -0.00975 0.00990 -0.00101
Ba4 -0.00021 -0.00253 -0.00033
Ba5 -0.00010 -0.00003 0.00086
Ba6 -0.00003 -0.00001 -0.00027
Ba7 -0.00030 -0.00117 -0.00018
Ba8 0.00388 0.00471 -0.00075
Ba9 -0.00025 -0.00071 0.00053
Ba10 0.00009 -0.00026 0.00117
Ba11 -0.00013 -0.00004 -0.00166
Ba12 0.00022 -0.00175 0.00081
Ba13 -0.00710 0.00901 0.00095
Ba14 0.00042 0.00145 0.00255
Ba15 0.00003 -0.00017 0.00001
Ba16 0.00003 0.00003 -0.00121
Ba17 0.00043 0.00347 0.00142
Ba18 0.00658 0.00771 0.00121
Ba19 -0.00140 0.00128 0.00319
Ba20 0.00016 0.00004 0.00169

Se7 moved by 0.00001 -0.01500 0.00000
N1 0.00188 0.00668 -0.00227
N2 -0.00130 0.00272 0.00003
N3 -0.00172 -0.00545 -0.00505
N4 0.00038 -0.00045 0.00180
N5 0.00119 -0.00028 0.00050
N6 0.00139 -0.00107 0.00167
N7 0.00005 0.00220 0.00223
N8 0.00450 0.00420 -0.00135
V1 -0.00486 -0.01769 -0.00364
V2 -0.00172 0.00207 -0.00117
V3 -0.00083 0.00049 -0.00172
V4 -0.00098 -0.00489 -0.00095
Se1 0.00061 -0.00032 -0.00123
Se2 -0.00026 0.00020 -0.00065
Se3 -0.00015 -0.00769 -0.00155
Se4 -0.00028 0.00009 -0.00032
Se5 -0.00044 -0.00034 -0.00165
Se6 -0.00016 -0.00029 0.00096
Se7 -0.00395 0.05828 0.01442
Se8 0.00020 0.00026 0.00004
Se9 0.00044 -0.00005 0.00171
Se10 0.00020 -0.00032 -0.00034
Se11 -0.00036 0.00261 -0.00020
Se12 0.00024 0.00002 -0.00100
Se13 -0.00044 -0.00010 0.00143
Se14 0.00015 0.00020 0.00009
Se15 -0.00074 -0.00806 0.00101
Se16 -0.00008 -0.00011 -0.00092
Ba1 0.00009 0.00000 -0.00107
Ba2 -0.00016 -0.00123 -0.00024
Ba3 0.00975 -0.01207 -0.00039
Ba4 -0.00112 0.00010 0.00145
Ba5 0.00000 0.00011 0.00086
Ba6 -0.00007 -0.00005 -0.00084
Ba7 -0.00018 0.00129 -0.00020
Ba8 -0.00317 -0.00518 0.00025
Ba9 0.00016 0.00077 0.00135
Ba10 0.00017 -0.00041 0.00171
Ba11 -0.00018 0.00001 -0.00054
Ba12 0.00007 0.00183 0.00178
Ba13 0.00669 -0.00745 -0.00215
Ba14 -0.00065 -0.00049 -0.00149
Ba15 0.00012 -0.00005 0.00218
Ba16 0.00008 0.00008 0.00003
Ba17 -0.00009 -0.00337 0.00104
Ba18 -0.00452 -0.00675 -0.00325
Ba19 0.00003 -0.00030 -0.00397
Ba20 0.00006 0.00021 0.00170

Se7 moved by -0.00354 -0.00350 0.01415
N1 0.00377 0.00165 0.00425
N2 0.00392 0.00140 -0.00156
N3 0.00510 0.00005 0.00046
N4 0.00030 -0.00043 0.00282
N5 0.00350 0.00183 -0.00207
N6 0.00102 -0.00018 0.00231
N7 0.00036 0.00019 -0.00053
N8 0.00273 0.00654 -0.00072
V1 -0.00533 0.00189 0.02221
V2 -0.00332 0.00003 -0.00035
V3 -0.00066 0.00039 -0.00075
V4 -0.00272 -0.00395 0.00287
Se1 -0.00178 0.00162 0.00114
Se2 -0.00023 0.00016 0.00366
Se3 -0.00041 -0.00207 -0.00522
Se4 0.00007 -0.00012 0.00142
Se5 0.00159 0.00137 0.00005
Se6 -0.00014 -0.00011 0.00255
Se7 0.00143 -0.00144 -0.03586
Se8 -0.00017 0.00002 0.00210
Se9 0.00185 -0.00163 0.00136
Se10 0.00018 -0.00010 0.00157
Se11 -0.00136 0.00044 -0.00396
Se12 -0.00011 0.00029 0.00105
Se13 -0.00184 -0.00169 0.00153
Se14 0.00012 0.00004 0.00149
Se15 -0.00194 -0.00190 -0.00139
Se16 0.00026 0.00014 0.00105
Ba1 -0.00020 0.00030 -0.00270
Ba2 0.00011 -0.00042 -0.00020
Ba3 -0.00161 -0.00077 0.00364
Ba4 0.00090 -0.00238 -0.00028
Ba5 0.00012 -0.00001 -0.00101
Ba6 0.00023 0.00024 -0.00262
Ba7 0.00005 0.00037 0.00029
Ba8 -0.00160 -0.00141 0.00550
Ba9 -0.00092 -0.00023 0.00061
Ba10 0.00026 -0.00039 0.00004
Ba11 0.00012 -0.00029 -0.00289
Ba12 -0.00019 0.00045 0.00172
Ba13 -0.00002 -0.00069 0.00417
Ba14 -0.00227 0.00164 -0.00167
Ba15 -0.00018 -0.00041 -0.00179
Ba16 -0.00020 -0.00022 -0.00217
Ba17 -0.00055 -0.00086 0.00144
Ba18 -0.00264 -0.00300 0.00211
Ba19 0.00252 0.00336 -0.00522
Ba20 -0.00006 0.00022 -0.00034

Se7 moved by 0.00354 0.00350 -0.01415
N1 -0.00466 -0.00352 -0.00488
N2 -0.00411 -0.00144 0.00055
N3 -0.00216 -0.00083 0.00200
N4 0.00000 0.00131 -0.00047
N5 -0.00149 0.00015 0.00095
N6 0.00102 -0.00053 0.00011
N7 0.00131 0.00245 0.00214
N8 0.00491 0.00170 0.00006
V1 0.00013 -0.00076 -0.02443
V2 -0.00048 -0.00197 -0.00172
V3 0.00009 -0.00077 -0.00210
V4 -0.00044 -0.00453 -0.00250
Se1 0.00158 -0.00180 -0.00053
Se2 -0.00025 0.00007 -0.00436
Se3 -0.00030 0.00155 0.00332
Se4 -0.00051 0.00011 -0.00199
Se5 -0.00151 -0.00159 0.00021
Se6 -0.00019 -0.00005 -0.00016
Se7 -0.00128 0.00172 0.03459
Se8 0.00038 0.00012 -0.00293
Se9 -0.00200 0.00189 -0.00069
Se10 0.00024 0.00002 -0.00188
Se11 0.00116 -0.00034 0.00218
Se12 0.00043 0.00002 -0.00231
Se13 0.00198 0.00198 -0.00147
Se14 0.00018 -0.00004 -0.00115
Se15 0.00102 0.00175 0.00171
Se16 -0.00023 -0.00009 -0.00223
Ba1 0.00033 -0.00025 0.00097
Ba2 -0.00053 0.00009 -0.00025
Ba3 0.00097 -0.00090 -0.00506
Ba4 -0.00226 -0.00003 0.00139
Ba5 -0.00022 0.00009 0.00272
Ba6 -0.00033 -0.00029 0.00149
Ba7 -0.00053 -0.00025 -0.00063
Ba8 0.00260 0.00118 -0.00604
Ba9 0.00084 0.00030 0.00126
Ba10 0.00000 -0.00028 0.00284
Ba11 -0.00042 0.00026 0.00068
Ba12 0.00047 -0.00036 0.00090
Ba13 0.00012 0.00190 -0.00540
Ba14 0.00207 -0.00070 0.00272
Ba15 0.00033 0.00019 0.00399
Ba16 0.00031 0.00031 0.00099
Ba17 0.00088 0.00093 0.00152
Ba18 0.00424 0.00363 -0.00419
Ba19 -0.00393 -0.00242 0.00445
Ba20 0.00028 0.00003 0.00372

Se8 moved by 0.01500 0.00000 0.00000
N1 0.00097 0.00145 -0.00559
N2 0.00109 -0.00027 -0.00077
N3 0.00151 -0.00016 0.00133
N4 0.00091 -0.00098 -0.00283
N5 0.00307 0.00162 -0.00058
N6 0.00142 -0.00002 0.00527
N7 0.00040 0.00116 0.00118
N8 0.00403 0.00439 0.00033
V1 -0.00355 -0.00062 0.00096
V2 -0.00387 -0.00040 0.00015
V3 -0.00165 0.00075 -0.00284
V4 -0.00260 -0.00472 0.00027
Se1 -0.00038 -0.00011 0.00018
Se2 0.00000 0.00098 -0.00219
Se3 -0.00051 -0.00025 -0.00146
Se4 0.00898 0.00042 -0.00026
Se5 0.00040 -0.00011 0.00004
Se6 -0.00005 -0.00061 -0.00135
Se7 -0.00024 -0.00024 -0.00118
Se8 -0.05719 -0.00316 0.00353
Se9 0.00016 0.00014 0.00019
Se10 0.00085 0.00087 0.00156
Se11 -0.00009 0.00003 -0.00069
Se12 -0.00320 -0.00025 -0.00047
Se13 0.00002 0.00016 0.00013
Se14 0.00088 -0.00106 0.00208
Se15 -0.00033 0.00002 0.00032
Se16 0.00878 -0.00038 0.00012
Ba1 -0.00200 -0.00013 -0.00041
Ba2 -0.00025 -0.00016 -0.00071
Ba3 -0.00003 -0.00084 -0.00071
Ba4 0.00050 -0.00117 0.00042
Ba5 0.01170 0.00932 0.00156
Ba6 0.00348 -0.00017 -0.00070
Ba7 -0.00029 0.00006 -0.00059
Ba8 0.00028 0.00004 -0.00003
Ba9 -0.00093 -0.00001 0.00018
Ba10 0.01182 -0.00978 0.00104
Ba11 0.00136 0.00014 -0.00100
Ba12 0.00015 0.00002 0.00209
Ba13 -0.00021 0.00048 -0.00049
Ba14 -0.00292 0.00030 0.00094
Ba15 0.00806 0.00635 0.00013
Ba16 -0.00158 0.00019 -0.00032
Ba17 0.00019 0.00007 0.00182
Ba18 0.00111 0.00030 -0.00098
Ba19 0.00398 0.00042 -0.00042
Ba20 0.00582 -0.00408 0.00086

Se8 moved by -0.01500 0.00000 0.00000
N1 -0.00178 -0.00323 0.00509
N2 -0.00139 0.00025 -0.00029
N3 0.00140 -0.00057 0.00104
N4 -0.00057 0.00183 0.00519
N5 -0.00104 0.00037 -0.00055
N6 0.00059 -0.00071 -0.00286
N7 0.00123 0.00148 0.00042
N8 0.00355 0.00384 -0.00101
V1 -0.00117 0.00204 -0.00211
V2 0.00006 -0.00153 -0.00221
V3 0.00110 -0.00114 0.00001
V4 -0.00048 -0.00374 0.00010
Se1 0.00019 -0.00009 0.00044
Se2 -0.00050 -0.00075 0.00144
Se3 -0.00021 -0.00026 -0.00043
Se4 -0.00942 -0.00043 -0.00031
Se5 -0.00034 -0.00012 0.00023
Se6 -0.00030 0.00045 0.00373
Se7 -0.00017 -0.00005 -0.00053
Se8 0.05723 0.00342 -0.00442
Se9 -0.00034 0.00013 0.00048
Se10 -0.00042 -0.00094 -0.00188
Se11 -0.00010 0.00007 -0.00106
Se12 0.00352 0.00056 -0.00081
Se13 0.00014 0.00016 -0.00005
Se14 -0.00057 0.00106 -0.00176
Se15 -0.00058 -0.00017 0.00001
Se16 -0.00875 0.00043 -0.00131
Ba1 0.00213 0.00017 -0.00128
Ba2 -0.00017 -0.00016 0.00025
Ba3 -0.00053 -0.00090 -0.00073
Ba4 -0.00185 -0.00125 0.00070
Ba5 -0.01138 -0.00866 0.00021
Ba6 -0.00358 0.00011 -0.00035
Ba7 -0.00019 0.00007 0.00023
Ba8 0.00080 -0.00019 -0.00051
Ba9 0.00084 0.00009 0.00167
Ba10 -0.01109 0.00850 0.00179
Ba11 -0.00167 -0.00016 -0.00119
Ba12 0.00014 0.00005 0.00053
Ba13 0.00025 0.00077 -0.00076
Ba14 0.00270 0.00064 0.00008
Ba15 -0.00832 -0.00706 0.00210
Ba16 0.00170 -0.00009 -0.00083
Ba17 0.00014 0.00001 0.00063
Ba18 0.00054 0.00037 -0.00113
Ba19 -0.00538 0.00053 -0.00045
Ba20 -0.00594 0.00473 0.00256

Se8 moved by -0.00001 0.01500 0.00000
N1 0.00205 -0.00020 -0.00567
N2 0.00027 -0.00013 -0.00058
N3 0.00160 0.00080 0.00117
N4 -0.00174 0.00116 0.00570
N5 0.00085 0.00095 -0.00053
N6 0.00261 0.00004 0.00584
N7 0.00058 0.00080 0.00095
N8 0.00311 0.00387 -0.00126
V1 -0.00357 -0.00117 0.00129
V2 -0.00073 -0.00204 -0.00211
V3 -0.00144 0.00113 -0.00333
V4 -0.00116 -0.00373 0.00021
Se1 -0.00006 0.00018 0.00043
Se2 0.00063 0.00064 -0.00222
Se3 -0.00034 -0.00014 -0.00071
Se4 -0.00065 -0.00335 -0.00049
Se5 0.00002 0.00029 0.00024
Se6 -0.00079 0.00016 0.00374
Se7 -0.00026 -0.00033 -0.00097
Se8 -0.00328 -0.05774 -0.00274
Se9 -0.00011 -0.00018 0.00042
Se10 0.00121 0.00032 0.00164
Se11 -0.00011 0.00000 -0.00096
Se12 0.00055 0.00892 -0.00072
Se13 0.00009 0.00009 0.00002
Se14 -0.00093 0.00060 -0.00181
Se15 -0.00041 0.00011 0.00050
Se16 -0.00026 0.00898 -0.00145
Ba1 0.00021 0.00155 -0.00091
Ba2 -0.00022 -0.00016 0.00023
Ba3 -0.00019 -0.00098 -0.00065
Ba4 -0.00041 -0.00342 0.00030
Ba5 0.00978 0.01115 0.00190
Ba6 -0.00019 0.00360 -0.00047
Ba7 -0.00024 0.00006 -0.00079
Ba8 0.00039 -0.00016 -0.00015
Ba9 -0.00034 -0.00086 0.00093
Ba10 -0.00881 0.01054 0.00194
Ba11 -0.00030 -0.00224 -0.00134
Ba12 0.00014 0.00002 0.00059
Ba13 -0.00009 0.00079 -0.00082
Ba14 -0.00018 0.00155 0.00062
Ba15 0.00631 0.00874 0.00062
Ba16 0.00020 -0.00164 -0.00069
Ba17 0.00018 0.00003 0.00167
Ba18 0.00097 0.00037 -0.00131
Ba19 -0.00049 0.00458 -0.00070
Ba20 -0.00441 0.00642 0.00252

Se8 moved by 0.00001 -0.01500 0.00000
N1 -0.00288 -0.00155 0.00514
N2 -0.00058 0.00011 -0.00048
N3 0.00131 -0.00153 0.00121
N4 0.00205 -0.00033 -0.00333
N5 0.00118 0.00104 -0.00060
N6 -0.00057 -0.00078 -0.00341
N7 0.00105 0.00183 0.00063
N8 0.00448 0.00436 0.00059
V1 -0.00115 0.00258 -0.00243
V2 -0.00309 0.00012 0.00006
V3 0.00088 -0.00150 0.00048
V4 -0.00193 -0.00474 0.00016
Se1 -0.00012 -0.00038 0.00019
Se2 -0.00112 -0.00042 0.00146
Se3 -0.00038 -0.00036 -0.00118
Se4 0.00020 0.00334 -0.00009
Se5 0.00005 -0.00052 0.00003
Se6 0.00044 -0.00031 -0.00138
Se7 -0.00015 0.00004 -0.00074
Se8 0.00320 0.05791 0.00184
Se9 -0.00006 0.00045 0.00026
Se10 -0.00079 -0.00038 -0.00196
Se11 -0.00008 0.00010 -0.00079
Se12 -0.00023 -0.00862 -0.00054
Se13 0.00007 0.00023 0.00006
Se14 0.00123 -0.00062 0.00213
Se15 -0.00049 -0.00025 -0.00017
Se16 0.00029 -0.00893 0.00026
Ba1 -0.00008 -0.00151 -0.00081
Ba2 -0.00021 -0.00016 -0.00070
Ba3 -0.00037 -0.00075 -0.00079
Ba4 -0.00093 0.00100 0.00078
Ba5 -0.00929 -0.01058 -0.00012
Ba6 0.00009 -0.00366 -0.00058
Ba7 -0.00024 0.00007 0.00043
Ba8 0.00068 0.00001 -0.00038
Ba9 0.00025 0.00093 0.00092
Ba10 0.00967 -0.01168 0.00089
Ba11 -0.00001 0.00222 -0.00083
Ba12 0.00015 0.00006 0.00202
Ba13 0.00014 0.00047 -0.00042
Ba14 -0.00005 -0.00060 0.00042
Ba15 -0.00665 -0.00934 0.00161
Ba16 -0.00009 0.00175 -0.00046
Ba17 0.00015 0.00005 0.00079
Ba18 0.00068 0.00030 -0.00080
Ba19 -0.00090 -0.00363 -0.00017
Ba20 0.00422 -0.00583 0.00092

Se8 moved by -0.00354 -0.00350 0.01415
N1 -0.00640 -0.00629 0.00403
N2 -0.00070 0.00016 -0.00002
N3 0.00146 -0.00074 0.00162
N4 -0.00373 0.00463 0.00239
N5 -0.00042 0.00047 0.00008
N6 0.00238 0.00144 -0.00067
N7 0.00355 0.00165 0.00254
N8 0.00459 0.00332 0.00081
V1 -0.00064 0.00297 -0.00356
V2 -0.00016 -0.00182 -0.00326
V3 -0.00043 -0.00141 -0.00188
V4 -0.00215 -0.00398 -0.00077
Se1 -0.00004 -0.00016 0.00194
Se2 -0.00238 -0.00218 0.00160
Se3 -0.00020 -0.00004 0.00117
Se4 -0.00223 0.00048 -0.00336
Se5 -0.00010 -0.00020 0.00229
Se6 -0.00185 0.00177 0.00166
Se7 -0.00057 -0.00051 0.00157
Se8 0.01827 0.01222 -0.05964
Se9 -0.00014 0.00020 0.00195
Se10 0.00184 0.00157 0.00016
Se11 -0.00002 0.00001 0.00108
Se12 0.00096 -0.00170 -0.00362
Se13 -0.00018 0.00032 0.00507
Se14 0.00225 -0.00191 0.00110
Se15 -0.00034 0.00020 0.00201
Se16 -0.00252 -0.00119 -0.00191
Ba1 0.00055 -0.00033 -0.00094
Ba2 -0.00058 0.00019 -0.00260
Ba3 -0.00045 -0.00063 -0.00227
Ba4 -0.00117 -0.00114 0.00099
Ba5 -0.00411 -0.00365 0.00524
Ba6 -0.00027 -0.00130 0.01379
Ba7 -0.00061 -0.00024 -0.00219
Ba8 0.00110 0.00001 -0.00256
Ba9 0.00036 0.00005 0.00193
Ba10 -0.00074 -0.00043 0.00550
Ba11 -0.00043 0.00045 -0.00105
Ba12 0.00052 -0.00033 -0.00088
Ba13 0.00005 0.00075 -0.00234
Ba14 0.00127 0.00040 0.00098
Ba15 -0.00364 -0.00407 0.00700
Ba16 0.00035 0.00046 -0.00024
Ba17 0.00050 0.00041 -0.00128
Ba18 0.00051 0.00004 -0.00429
Ba19 -0.00260 -0.00021 0.02356
Ba20 -0.00066 0.00028 0.00736

Se8 moved by 0.00354 0.00350 -0.01415
N1 0.00551 0.00446 -0.00458
N2 0.00040 -0.00017 -0.00105
N3 0.00145 -0.00001 0.00074
N4 0.00402 -0.00374 -0.00010
N5 0.00246 0.00152 -0.00121
N6 -0.00036 -0.00213 0.00300
N7 -0.00185 0.00099 -0.00095
N8 0.00301 0.00489 -0.00150
V1 -0.00407 -0.00154 0.00241
V2 -0.00366 -0.00010 0.00121
V3 -0.00012 0.00099 -0.00092
V4 -0.00094 -0.00447 0.00114
Se1 -0.00015 -0.00004 -0.00131
Se2 0.00191 0.00244 -0.00234
Se3 -0.00052 -0.00046 -0.00306
Se4 0.00179 -0.00049 0.00279
Se5 0.00016 -0.00003 -0.00201
Se6 0.00152 -0.00195 0.00076
Se7 0.00015 0.00021 -0.00327
Se8 -0.01779 -0.01204 0.05855
Se9 -0.00003 0.00008 -0.00127
Se10 -0.00143 -0.00165 -0.00044
Se11 -0.00017 0.00009 -0.00283
Se12 -0.00063 0.00201 0.00235
Se13 0.00034 0.00000 -0.00506
Se14 -0.00197 0.00191 -0.00075
Se15 -0.00056 -0.00035 -0.00168
Se16 0.00254 0.00123 0.00072
Ba1 -0.00042 0.00038 -0.00081
Ba2 0.00016 -0.00052 0.00213
Ba3 -0.00012 -0.00111 0.00083
Ba4 -0.00018 -0.00127 0.00016
Ba5 0.00401 0.00374 -0.00346
Ba6 0.00011 0.00124 -0.01606
Ba7 0.00013 0.00038 0.00183
Ba8 -0.00002 -0.00015 0.00203
Ba9 -0.00045 0.00002 -0.00003
Ba10 0.00093 -0.00018 -0.00261
Ba11 0.00012 -0.00048 -0.00117
Ba12 -0.00024 0.00042 0.00349
Ba13 0.00000 0.00050 0.00110
Ba14 -0.00149 0.00055 0.00010
Ba15 0.00371 0.00377 -0.00483
Ba16 -0.00024 -0.00037 -0.00095
Ba17 -0.00018 -0.00034 0.00374
Ba18 0.00112 0.00062 0.00214
Ba19 0.00115 0.00119 -0.02286
Ba20 0.00092 -0.00006 -0.00398

Se9 moved by 0.01500 0.00000 0.00000
N1 -0.00040 -0.00094 0.00023
N2 0.00049 -0.00010 -0.00086
N3 0.00159 -0.00025 0.00143
N4 0.00026 0.00027 0.00141
N5 0.00197 0.00115 -0.00068
N6 0.00084 -0.00011 0.00069
N7 0.00081 0.00127 0.00023
N8 0.00331 0.00376 -0.00047
V1 -0.00265 0.00046 -0.00104
V2 -0.00268 -0.00096 -0.00144
V3 -0.00036 -0.00047 -0.00057
V4 -0.00162 -0.00362 0.00156
Se1 0.00906 -0.00027 -0.00015
Se2 0.00010 -0.00072 -0.00250
Se3 -0.00004 0.00053 0.00125
Se4 -0.00024 -0.00001 -0.00012
Se5 -0.00328 -0.00030 -0.00003
Se6 0.00011 0.00064 -0.00079
Se7 0.00011 -0.00068 0.00113
Se8 0.00036 0.00004 -0.00041
Se9 -0.05623 -0.00007 0.00011
Se10 0.00072 -0.00101 0.00181
Se11 0.00073 0.00157 -0.00404
Se12 0.00052 0.00018 -0.00068
Se13 0.00924 0.00037 -0.00046
Se14 0.00052 0.00065 0.00194
Se15 -0.00043 -0.00096 -0.00211
Se16 -0.00026 0.00005 -0.00064
Ba1 0.00371 -0.00017 -0.00084
Ba2 0.00796 0.00601 0.00115
Ba3 0.00462 -0.00064 -0.00044
Ba4 -0.00036 -0.00116 0.00057
Ba5 -0.00007 0.00005 0.00151
Ba6 -0.00234 -0.00008 -0.00040
Ba7 0.00771 -0.00631 0.00032
Ba8 -0.00152 -0.00001 -0.00059
Ba9 -0.00028 0.00008 0.00111
Ba10 0.00014 -0.00030 0.00196
Ba11 -0.00182 0.00006 -0.00101
Ba12 0.00878 0.00657 0.00138
Ba13 -0.00134 0.00054 -0.00066
Ba14 -0.00034 0.00044 0.00048
Ba15 0.00001 -0.00015 0.00050
Ba16 0.00158 0.00012 -0.00055
Ba17 0.00906 -0.00656 0.00136
Ba18 0.00231 0.00033 -0.00117
Ba19 -0.00036 0.00054 -0.00057
Ba20 0.00004 0.00014 0.00118

Se9 moved by -0.01500 0.00000 0.00000
N1 -0.00045 -0.00084 -0.00076
N2 -0.00080 0.00009 -0.00021
N3 0.00132 -0.00048 0.00094
N4 0.00004 0.00060 0.00092
N5 0.00006 0.00084 -0.00045
N6 0.00119 -0.00060 0.00170
N7 0.00085 0.00137 0.00136
N8 0.00426 0.00444 -0.00020
V1 -0.00207 0.00095 -0.00011
V2 -0.00113 -0.00096 -0.00061
V3 -0.00020 0.00008 -0.00226
V4 -0.00147 -0.00482 -0.00119
Se1 -0.00925 0.00007 0.00077
Se2 -0.00056 0.00095 0.00176
Se3 -0.00067 -0.00103 -0.00315
Se4 -0.00020 0.00000 -0.00048
Se5 0.00334 0.00006 0.00030
Se6 -0.00043 -0.00080 0.00318
Se7 -0.00051 0.00038 -0.00285
Se8 -0.00014 0.00010 -0.00041
Se9 0.05607 0.00031 0.00053
Se10 -0.00032 0.00094 -0.00211
Se11 -0.00093 -0.00146 0.00227
Se12 -0.00020 0.00013 -0.00059
Se13 -0.00909 -0.00005 0.00052
Se14 -0.00024 -0.00067 -0.00160
Se15 -0.00048 0.00082 0.00243
Se16 0.00029 0.00000 -0.00055
Ba1 -0.00358 0.00021 -0.00092
Ba2 -0.00797 -0.00585 -0.00155
Ba3 -0.00517 -0.00108 -0.00098
Ba4 -0.00099 -0.00126 0.00054
Ba5 -0.00003 0.00004 0.00021
Ba6 0.00223 0.00002 -0.00075
Ba7 -0.00779 0.00596 -0.00066
Ba8 0.00260 -0.00014 0.00009
Ba9 0.00019 -0.00001 0.00077
Ba10 0.00012 -0.00038 0.00092
Ba11 0.00151 -0.00009 -0.00121
Ba12 -0.00888 -0.00699 0.00123
Ba13 0.00139 0.00071 -0.00056
Ba14 0.00011 0.00050 0.00057
Ba15 0.00014 -0.00007 0.00170
Ba16 -0.00146 -0.00002 -0.00062
Ba17 -0.00915 0.00716 0.00110
Ba18 -0.00066 0.00033 -0.00095
Ba19 -0.00103 0.00041 -0.00020
Ba20 0.00018 0.00011 0.00221

Se9 moved by -0.00001 0.01500 0.00000
N1 -0.00066 -0.00106 -0.00033
N2 -0.00022 -0.00024 -0.00126
N3 0.00135 -0.00045 0.00119
N4 0.00000 0.00056 0.00160
N5 0.00095 0.00113 -0.00004
N6 0.00080 -0.00034 0.00119
N7 0.00077 0.00138 0.00068
N8 0.00346 0.00353 -0.00067
V1 -0.00211 0.00122 -0.00026
V2 -0.00181 -0.00087 -0.00169
V3 -0.00040 -0.00052 -0.00202
V4 -0.00095 -0.00375 0.00157
Se1 -0.00025 0.00916 -0.00006
Se2 -0.00120 0.00055 0.00177
Se3 0.00041 0.00010 0.00136
Se4 -0.00021 -0.00002 -0.00028
Se5 0.00018 0.00877 0.00004
Se6 0.00064 0.00034 -0.00088
Se7 -0.00076 0.00004 -0.00281
Se8 0.00011 -0.00024 -0.00042
Se9 -0.00018 -0.05588 -0.00026
Se10 -0.00062 0.00039 -0.00209
Se11 0.00159 0.00081 -0.00410
Se12 0.00016 0.00053 -0.00066
Se13 -0.00012 -0.00335 -0.00006
Se14 0.00073 0.00024 0.00188
Se15 -0.00107 0.00060 0.00276
Se16 0.00000 0.00029 -0.00060
Ba1 -0.00012 0.00371 -0.00082
Ba2 0.00592 0.00784 0.00095
Ba3 -0.00014 0.00395 -0.00067
Ba4 -0.00058 -0.00093 0.00061
Ba5 -0.00003 0.00003 0.00030
Ba6 0.00003 0.00153 -0.00055
Ba7 -0.00592 0.00772 -0.00043
Ba8 0.00053 0.00120 -0.00035
Ba9 -0.00004 0.00037 0.00089
Ba10 0.00014 -0.00035 0.00200
Ba11 -0.00008 -0.00170 -0.00108
Ba12 0.00677 0.00885 0.00128
Ba13 0.00002 -0.00071 -0.00053
Ba14 -0.00011 0.00022 0.00066
Ba15 0.00009 -0.00009 0.00165
Ba16 0.00000 -0.00216 -0.00070
Ba17 -0.00717 0.00929 0.00129
Ba18 0.00075 -0.00206 -0.00084
Ba19 -0.00073 0.00023 -0.00027
Ba20 0.00009 0.00015 0.00116

Se9 moved by 0.00001 -0.01500 0.00000
N1 -0.00019 -0.00072 -0.00020
N2 -0.00008 0.00022 0.00019
N3 0.00156 -0.00027 0.00118
N4 0.00030 0.00031 0.00074
N5 0.00108 0.00086 -0.00110
N6 0.00123 -0.00037 0.00120
N7 0.00089 0.00125 0.00091
N8 0.00411 0.00467 0.00000
V1 -0.00261 0.00020 -0.00089
V2 -0.00201 -0.00106 -0.00037
V3 -0.00015 0.00013 -0.00081
V4 -0.00213 -0.00470 -0.00120
Se1 0.00006 -0.00936 0.00068
Se2 0.00073 -0.00033 -0.00251
Se3 -0.00113 -0.00059 -0.00327
Se4 -0.00023 0.00001 -0.00033
Se5 -0.00012 -0.00900 0.00023
Se6 -0.00097 -0.00049 0.00328
Se7 0.00034 -0.00035 0.00110
Se8 0.00010 0.00038 -0.00040
Se9 0.00011 0.05619 0.00091
Se10 0.00103 -0.00045 0.00179
Se11 -0.00177 -0.00073 0.00233
Se12 0.00016 -0.00023 -0.00060
Se13 0.00028 0.00367 0.00012
Se14 -0.00044 -0.00027 -0.00154
Se15 0.00017 -0.00074 -0.00245
Se16 0.00002 -0.00024 -0.00059
Ba1 0.00024 -0.00367 -0.00094
Ba2 -0.00588 -0.00779 -0.00136
Ba3 -0.00041 -0.00567 -0.00076
Ba4 -0.00076 -0.00149 0.00050
Ba5 -0.00007 0.00006 0.00142
Ba6 -0.00013 -0.00158 -0.00057
Ba7 0.00592 -0.00799 0.00009
Ba8 0.00055 -0.00135 -0.00018
Ba9 -0.00005 -0.00030 0.00099
Ba10 0.00011 -0.00033 0.00088
Ba11 -0.00023 0.00167 -0.00113
Ba12 -0.00701 -0.00921 0.00133
Ba13 0.00003 0.00197 -0.00069
Ba14 -0.00012 0.00073 0.00039
Ba15 0.00006 -0.00013 0.00054
Ba16 0.00011 0.00227 -0.00050
Ba17 0.00697 -0.00878 0.00116
Ba18 0.00089 0.00273 -0.00125
Ba19 -0.00066 0.00072 -0.00049
Ba20 0.00014 0.00010 0.00223

Se9 moved by -0.00354 -0.00350 0.01415
N1 -0.00083 -0.00170 0.00274
N2 -0.00103 0.00020 0.00091
N3 0.00179 -0.00015 0.00174
N4 -0.00032 0.00105 0.00352
N5 0.00027 0.00109 0.00042
N6 0.00175 -0.00108 0.00424
N7 0.00095 0.00112 0.00189
N8 0.00158 0.00244 0.00313
V1 -0.00159 0.00114 -0.00230
V2 -0.00085 -0.00146 -0.00239
V3 -0.00111 0.00073 -0.00357
V4 -0.00079 -0.00421 -0.00121
Se1 -0.00169 -0.00192 -0.00095
Se2 -0.00210 0.00216 0.00032
Se3 0.00092 0.00086 -0.00112
Se4 -0.00028 0.00003 0.00507
Se5 0.00066 -0.00211 -0.00292
Se6 -0.00220 -0.00216 0.00302
Se7 0.00121 -0.00136 0.00019
Se8 -0.00009 0.00023 0.00118
Se9 0.01300 0.01272 -0.04258
Se10 0.00218 -0.00188 0.00053
Se11 -0.00320 -0.00277 0.00149
Se12 0.00000 -0.00004 0.00145
Se13 -0.00161 0.00084 -0.00294
Se14 0.00163 0.00149 0.00001
Se15 -0.00182 0.00200 0.00101
Se16 0.00008 -0.00012 0.00098
Ba1 -0.00076 -0.00098 0.01203
Ba2 -0.00236 -0.00232 0.00502
Ba3 0.00017 -0.00044 0.00561
Ba4 -0.00116 -0.00175 -0.00215
Ba5 0.00040 -0.00041 -0.00156
Ba6 0.00045 -0.00036 -0.00056
Ba7 -0.00039 -0.00045 0.00478
Ba8 0.00085 -0.00058 -0.00001
Ba9 0.00026 -0.00027 -0.00060
Ba10 0.00055 0.00007 -0.00079
Ba11 0.00027 0.00038 -0.00073
Ba12 -0.00357 -0.00376 0.00595
Ba13 0.00042 0.00114 -0.00024
Ba14 -0.00005 0.00071 -0.00131
Ba15 -0.00029 0.00004 -0.00140
Ba16 -0.00030 0.00047 -0.00053
Ba17 -0.00031 -0.00029 0.00584
Ba18 0.00036 0.00112 -0.00065
Ba19 -0.00073 0.00064 -0.00192
Ba20 -0.00027 -0.00009 -0.00052

Se9 moved by 0.00354 0.00350 -0.01415
N1 -0.00002 -0.00008 -0.00328
N2 0.00074 -0.00022 -0.00198
N3 0.00111 -0.00058 0.00063
N4 0.00062 -0.00018 -0.00118
N5 0.00176 0.00090 -0.00154
N6 0.00028 0.00037 -0.00186
N7 0.00070 0.00152 -0.00030
N8 0.00604 0.00582 -0.00385
V1 -0.00313 0.00027 0.00115
V2 -0.00297 -0.00046 0.00033
V3 0.00056 -0.00113 0.00074
V4 -0.00231 -0.00425 0.00157
Se1 0.00150 0.00172 0.00158
Se2 0.00161 -0.00191 -0.00109
Se3 -0.00165 -0.00137 -0.00075
Se4 -0.00016 -0.00005 -0.00560
Se5 -0.00060 0.00187 0.00320
Se6 0.00185 0.00197 -0.00065
Se7 -0.00164 0.00108 -0.00188
Se8 0.00030 -0.00008 -0.00201
Se9 -0.01321 -0.01244 0.04308
Se10 -0.00175 0.00179 -0.00087
Se11 0.00307 0.00291 -0.00325
Se12 0.00032 0.00035 -0.00272
Se13 0.00177 -0.00052 0.00299
Se14 -0.00132 -0.00149 0.00030
Se15 0.00093 -0.00217 -0.00066
Se16 -0.00005 0.00016 -0.00218
Ba1 0.00092 0.00104 -0.01270
Ba2 0.00194 0.00201 -0.00546
Ba3 -0.00076 -0.00131 -0.00787
Ba4 -0.00018 -0.00066 0.00330
Ba5 -0.00049 0.00049 0.00329
Ba6 -0.00055 0.00030 -0.00053
Ba7 -0.00014 0.00063 -0.00515
Ba8 0.00023 0.00043 -0.00055
Ba9 -0.00035 0.00035 0.00247
Ba10 -0.00029 -0.00074 0.00367
Ba11 -0.00058 -0.00040 -0.00144
Ba12 0.00381 0.00379 -0.00339
Ba13 -0.00038 0.00011 -0.00103
Ba14 -0.00018 0.00023 0.00237
Ba15 0.00044 -0.00025 0.00360
Ba16 0.00041 -0.00036 -0.00062
Ba17 0.00070 0.00032 -0.00338
Ba18 0.00128 -0.00046 -0.00150
Ba19 -0.00066 0.00031 0.00115
Ba20 0.00050 0.00033 0.00392

Se10 moved by 0.01500 0.00000 0.00000
N1 -0.00059 -0.00101 -0.00018
N2 -0.00012 0.00008 -0.00071
N3 0.00131 -0.00032 0.00108
N4 -0.00026 0.00046 0.00131
N5 0.00096 0.00097 -0.00079
N6 0.00150 -0.00042 0.00144
N7 0.00085 0.00134 0.00085
N8 0.00402 0.00413 -0.00017
V1 -0.00218 0.00070 -0.00065
V2 -0.00175 -0.00099 -0.00113
V3 -0.00034 -0.00012 -0.00150
V4 -0.00176 -0.00429 0.00016
Se1 0.00035 -0.00092 -0.00173
Se2 0.00919 0.00016 -0.00040
Se3 -0.00013 -0.00026 -0.00093
Se4 0.00042 -0.00116 -0.00257
Se5 0.00056 0.00088 0.00228
Se6 0.00895 -0.00009 0.00115
Se7 0.00004 -0.00014 -0.00082
Se8 0.00073 0.00107 0.00174
Se9 0.00044 -0.00069 0.00234
Se10 -0.05443 -0.00028 -0.00010
Se11 -0.00046 0.00004 -0.00086
Se12 0.00066 -0.00086 0.00146
Se13 0.00064 0.00102 -0.00207
Se14 -0.00336 0.00002 0.00015
Se15 -0.00056 -0.00005 0.00015
Se16 0.00055 0.00087 -0.00257
Ba1 0.00785 -0.00571 -0.00051
Ba2 0.00145 -0.00016 -0.00021
Ba3 -0.00023 -0.00084 -0.00129
Ba4 -0.00067 -0.00124 0.00010
Ba5 -0.00164 0.00004 0.00088
Ba6 0.00854 0.00651 -0.00052
Ba7 0.00395 0.00007 -0.00013
Ba8 0.00051 -0.00005 0.00030
Ba9 -0.00020 0.00009 0.00130
Ba10 -0.00274 -0.00033 0.00143
Ba11 0.00819 -0.00638 -0.00127
Ba12 -0.00218 0.00004 0.00127
Ba13 0.00009 0.00055 -0.00008
Ba14 -0.00001 0.00046 0.00104
Ba15 0.00373 -0.00003 0.00107
Ba16 0.00781 0.00585 -0.00065
Ba17 -0.00151 0.00002 0.00125
Ba18 0.00093 0.00034 -0.00166
Ba19 -0.00064 0.00049 -0.00092
Ba20 0.00160 0.00013 0.00172

Se10 moved by -0.01500 0.00000 0.00000
N1 -0.00025 -0.00078 -0.00040
N2 -0.00018 -0.00009 -0.00035
N3 0.00159 -0.00041 0.00129
N4 0.00056 0.00040 0.00104
N5 0.00107 0.00102 -0.00034
N6 0.00052 -0.00030 0.00096
N7 0.00080 0.00129 0.00074
N8 0.00357 0.00409 -0.00051
V1 -0.00254 0.00070 -0.00049
V2 -0.00206 -0.00093 -0.00093
V3 -0.00022 -0.00027 -0.00134
V4 -0.00133 -0.00416 0.00021
Se1 -0.00056 0.00073 0.00234
Se2 -0.00967 0.00008 -0.00035
Se3 -0.00059 -0.00025 -0.00096
Se4 -0.00085 0.00115 0.00200
Se5 -0.00048 -0.00111 -0.00202
Se6 -0.00929 -0.00007 0.00123
Se7 -0.00045 -0.00015 -0.00089
Se8 -0.00053 -0.00093 -0.00255
Se9 -0.00059 0.00096 -0.00167
Se10 0.05483 0.00020 -0.00025
Se11 0.00028 0.00006 -0.00089
Se12 -0.00035 0.00117 -0.00272
Se13 -0.00050 -0.00071 0.00211
Se14 0.00366 -0.00003 0.00018
Se15 -0.00034 -0.00009 0.00021
Se16 -0.00051 -0.00083 0.00139
Ba1 -0.00812 0.00623 -0.00122
Ba2 -0.00187 -0.00016 -0.00025
Ba3 -0.00033 -0.00089 -0.00016
Ba4 -0.00068 -0.00117 0.00101
Ba5 0.00154 0.00005 0.00082
Ba6 -0.00823 -0.00607 -0.00060
Ba7 -0.00443 0.00005 -0.00019
Ba8 0.00056 -0.00010 -0.00083
Ba9 0.00011 -0.00001 0.00057
Ba10 0.00300 -0.00035 0.00142
Ba11 -0.00810 0.00587 -0.00093
Ba12 0.00247 0.00004 0.00137
Ba13 -0.00005 0.00070 -0.00116
Ba14 -0.00022 0.00049 0.00001
Ba15 -0.00357 -0.00018 0.00114
Ba16 -0.00808 -0.00623 -0.00051
Ba17 0.00184 0.00006 0.00122
Ba18 0.00071 0.00032 -0.00046
Ba19 -0.00075 0.00047 0.00014
Ba20 -0.00138 0.00011 0.00167

Se10 moved by -0.00001 0.01500 0.00000
N1 -0.00059 -0.00121 -0.00054
N2 -0.00021 -0.00019 -0.00055
N3 0.00151 -0.00028 0.00098
N4 0.00010 0.00080 0.00130
N5 0.00086 0.00110 -0.00050
N6 0.00100 0.00009 0.00113
N7 0.00083 0.00143 0.00097
N8 0.00381 0.00396 -0.00057
V1 -0.00233 0.00087 -0.00059
V2 -0.00181 -0.00114 -0.00112
V3 -0.00027 -0.00024 -0.00136
V4 -0.00147 -0.00416 0.00021
Se1 -0.00106 0.00026 0.00243
Se2 -0.00020 0.00967 -0.00029
Se3 -0.00035 -0.00050 -0.00094
Se4 -0.00125 0.00047 0.00192
Se5 0.00112 0.00036 0.00237
Se6 -0.00016 -0.00337 0.00121
Se7 -0.00020 0.00014 -0.00085
Se8 0.00101 0.00041 0.00161
Se9 -0.00106 0.00055 -0.00175
Se10 0.00001 -0.05531 0.00008
Se11 -0.00009 0.00035 -0.00090
Se12 -0.00077 0.00059 -0.00265
Se13 0.00118 0.00052 -0.00215
Se14 0.00010 0.00929 0.00027
Se15 -0.00044 -0.00014 0.00012
Se16 0.00089 0.00040 -0.00252
Ba1 -0.00621 0.00834 -0.00128
Ba2 -0.00023 -0.00320 -0.00012
Ba3 -0.00039 -0.00095 -0.00013
Ba4 -0.00073 -0.00126 0.00101
Ba5 -0.00004 -0.00160 0.00080
Ba6 0.00657 0.00848 -0.00058
Ba7 -0.00023 0.00434 -0.00019
Ba8 0.00055 -0.00007 0.00033
Ba9 0.00000 0.00010 0.00136
Ba10 0.00013 0.00141 0.00148
Ba11 -0.00607 0.00793 -0.00092
Ba12 0.00013 0.00173 0.00131
Ba13 -0.00005 0.00066 -0.00118
Ba14 -0.00018 0.00047 0.00003
Ba15 0.00017 0.00358 0.00112
Ba16 0.00586 0.00802 -0.00065
Ba17 0.00016 -0.00174 0.00120
Ba18 0.00096 0.00029 -0.00165
Ba19 -0.00061 0.00051 -0.00089
Ba20 0.00011 -0.00176 0.00170

Se10 moved by 0.00001 -0.01500 0.00000
N1 -0.00026 -0.00059 -0.00005
N2 -0.00009 0.00017 -0.00052
N3 0.00140 -0.00044 0.00139
N4 0.00020 0.00006 0.00104
N5 0.00117 0.00089 -0.00063
N6 0.00103 -0.00080 0.00126
N7 0.00083 0.00121 0.00063
N8 0.00378 0.00427 -0.00011
V1 -0.00239 0.00053 -0.00055
V2 -0.00200 -0.00078 -0.00094
V3 -0.00028 -0.00015 -0.00147
V4 -0.00163 -0.00430 0.00016
Se1 0.00087 -0.00044 -0.00181
Se2 -0.00029 -0.00943 -0.00046
Se3 -0.00037 0.00000 -0.00096
Se4 0.00081 -0.00050 -0.00249
Se5 -0.00105 -0.00058 -0.00211
Se6 -0.00017 0.00321 0.00117
Se7 -0.00022 -0.00043 -0.00086
Se8 -0.00080 -0.00029 -0.00242
Se9 0.00089 -0.00029 0.00242
Se10 0.00040 0.05524 -0.00044
Se11 -0.00009 -0.00025 -0.00085
Se12 0.00109 -0.00027 0.00139
Se13 -0.00103 -0.00022 0.00219
Se14 0.00020 -0.00929 0.00006
Se15 -0.00045 0.00000 0.00024
Se16 -0.00086 -0.00033 0.00134
Ba1 0.00585 -0.00789 -0.00046
Ba2 -0.00020 0.00288 -0.00030
Ba3 -0.00017 -0.00079 -0.00131
Ba4 -0.00061 -0.00116 0.00011
Ba5 -0.00006 0.00169 0.00090
Ba6 -0.00617 -0.00812 -0.00053
Ba7 -0.00025 -0.00421 -0.00012
Ba8 0.00053 -0.00008 -0.00087
Ba9 -0.00009 -0.00003 0.00051
Ba10 0.00013 -0.00208 0.00140
Ba11 0.00625 -0.00837 -0.00128
Ba12 0.00015 -0.00165 0.00131
Ba13 0.00010 0.00059 -0.00006
Ba14 -0.00005 0.00047 0.00102
Ba15 -0.00002 -0.00378 0.00109
Ba16 -0.00624 -0.00833 -0.00051
Ba17 0.00017 0.00182 0.00127
Ba18 0.00068 0.00037 -0.00047
Ba19 -0.00078 0.00044 0.00012
Ba20 0.00011 0.00201 0.00167

Se10 moved by -0.00354 -0.00350 0.01415
N1 -0.00102 -0.00097 0.00817
N2 -0.00091 0.00018 0.00068
N3 0.00146 -0.00081 0.00206
N4 -0.00027 0.00091 0.00283
N5 -0.00003 0.00083 0.00065
N6 0.00160 -0.00130 0.00385
N7 0.00056 0.00147 0.00183
N8 0.00378 0.00420 0.00093
V1 -0.00097 0.00258 -0.00357
V2 -0.00097 -0.00136 -0.00241
V3 -0.00055 0.00010 -0.00359
V4 -0.00126 -0.00462 -0.00061
Se1 -0.00189 0.00189 0.00103
Se2 -0.00244 -0.00225 -0.00163
Se3 -0.00012 -0.00022 0.00061
Se4 -0.00184 0.00200 0.00083
Se5 0.00161 0.00153 -0.00006
Se6 -0.00228 0.00072 -0.00202
Se7 -0.00010 -0.00004 0.00095
Se8 0.00137 0.00146 -0.00027
Se9 0.00186 -0.00158 0.00107
Se10 0.01325 0.01319 -0.03946
Se11 -0.00010 0.00006 0.00046
Se12 0.00195 -0.00146 0.00043
Se13 -0.00229 -0.00199 0.00178
Se14 0.00098 -0.00227 -0.00277
Se15 -0.00009 0.00033 0.00535
Se16 -0.00196 -0.00184 0.00130
Ba1 0.00009 -0.00097 0.00420
Ba2 -0.00059 0.00062 -0.00001
Ba3 -0.00054 -0.00041 -0.00249
Ba4 -0.00112 -0.00101 -0.00123
Ba5 0.00034 0.00040 0.00056
Ba6 -0.00378 -0.00373 0.00436
Ba7 -0.00145 -0.00095 0.01206
Ba8 0.00110 0.00018 -0.00273
Ba9 0.00040 0.00002 -0.00092
Ba10 0.00080 -0.00072 0.00169
Ba11 -0.00104 -0.00009 0.00375
Ba12 0.00069 -0.00038 0.00139
Ba13 0.00017 0.00054 -0.00254
Ba14 0.00021 0.00016 -0.00137
Ba15 -0.00134 -0.00237 0.00233
Ba16 -0.00312 -0.00321 0.00433
Ba17 0.00056 0.00047 0.00159
Ba18 0.00063 -0.00011 -0.00263
Ba19 -0.00104 0.00017 -0.00192
Ba20 -0.00026 0.00063 0.00123

Se10 moved by 0.00354 0.00350 -0.01415
N1 0.00018 -0.00080 -0.00864
N2 0.00060 -0.00019 -0.00174
N3 0.00145 0.00007 0.00031
N4 0.00058 -0.00005 -0.00051
N5 0.00206 0.00116 -0.00179
N6 0.00043 0.00058 -0.00146
N7 0.00109 0.00117 -0.00023
N8 0.00380 0.00403 -0.00161
V1 -0.00374 -0.00116 0.00241
V2 -0.00285 -0.00056 0.00035
V3 -0.00001 -0.00048 0.00077
V4 -0.00183 -0.00383 0.00098
Se1 0.00171 -0.00211 -0.00038
Se2 0.00196 0.00248 0.00089
Se3 -0.00059 -0.00029 -0.00249
Se4 0.00139 -0.00199 -0.00142
Se5 -0.00155 -0.00177 0.00036
Se6 0.00194 -0.00088 0.00440
Se7 -0.00032 -0.00025 -0.00265
Se8 -0.00115 -0.00131 -0.00057
Se9 -0.00205 0.00187 -0.00037
Se10 -0.01280 -0.01322 0.03959
Se11 -0.00009 0.00004 -0.00220
Se12 -0.00161 0.00176 -0.00171
Se13 0.00247 0.00232 -0.00172
Se14 -0.00067 0.00226 0.00310
Se15 -0.00081 -0.00047 -0.00506
Se16 0.00197 0.00186 -0.00250
Ba1 0.00009 0.00096 -0.00592
Ba2 0.00017 -0.00095 -0.00048
Ba3 -0.00002 -0.00133 0.00105
Ba4 -0.00022 -0.00140 0.00235
Ba5 -0.00044 -0.00031 0.00118
Ba6 0.00372 0.00372 -0.00543
Ba7 0.00095 0.00105 -0.01351
Ba8 -0.00003 -0.00034 0.00219
Ba9 -0.00049 0.00006 0.00280
Ba10 -0.00053 0.00004 0.00122
Ba11 0.00068 0.00011 -0.00595
Ba12 -0.00041 0.00046 0.00120
Ba13 -0.00013 0.00072 0.00129
Ba14 -0.00044 0.00077 0.00242
Ba15 0.00149 0.00213 0.00046
Ba16 0.00317 0.00325 -0.00554
Ba17 -0.00024 -0.00040 0.00084
Ba18 0.00102 0.00078 0.00050
Ba19 -0.00035 0.00077 0.00115
Ba20 0.00048 -0.00038 0.00218

Se11 moved by 0.01500 0.00000 0.00000
N1 -0.00023 -0.00094 -0.00014
N2 0.00055 -0.00040 -0.01042
N3 0.00239 -0.00010 0.00050
N4 0.00033 0.00025 0.00110
N5 0.00120 0.00180 -0.00158
N6 0.00061 -0.00026 0.00099
N7 -0.00272 0.00070 0.00324
N8 -0.00306 0.00104 0.00445
V1 -0.00467 0.00056 -0.00010
V2 -0.00282 -0.00095 -0.00139
V3 0.00048 -0.00007 -0.00152
V4 0.01829 -0.00127 -0.00178
Se1 0.00060 0.00135 0.00225
Se2 0.00009 0.00012 -0.00048
Se3 0.00624 -0.00023 -0.00098
Se4 -0.00021 0.00001 -0.00052
Se5 0.00041 -0.00125 -0.00207
Se6 0.00027 -0.00008 0.00107
Se7 0.00476 0.00012 -0.00089
Se8 0.00011 0.00006 -0.00034
Se9 0.00075 0.00182 -0.00235
Se10 -0.00016 -0.00004 -0.00025
Se11 -0.05995 -0.00131 0.00156
Se12 0.00016 0.00016 -0.00059
Se13 0.00091 -0.00141 0.00221
Se14 0.00000 -0.00001 0.00022
Se15 -0.00305 -0.00014 0.00022
Se16 0.00004 0.00000 -0.00078
Ba1 0.00007 0.00005 -0.00012
Ba2 0.00124 -0.00013 -0.00035
Ba3 0.01322 0.00974 0.00396
Ba4 -0.00050 -0.00117 -0.00018
Ba5 -0.00007 0.00007 0.00096
Ba6 -0.00007 -0.00003 -0.00109
Ba7 0.00149 0.00006 0.00000
Ba8 0.00813 -0.00664 -0.00129
Ba9 -0.00031 0.00009 0.00126
Ba10 0.00012 -0.00035 0.00159
Ba11 -0.00018 -0.00001 -0.00158
Ba12 -0.00171 0.00002 0.00157
Ba13 0.00831 0.00793 -0.00184
Ba14 -0.00010 0.00069 0.00084
Ba15 0.00007 -0.00011 0.00117
Ba16 0.00006 0.00002 0.00008
Ba17 -0.00278 0.00003 0.00137
Ba18 0.01247 -0.01037 0.00139
Ba19 -0.00085 0.00045 -0.00107
Ba20 0.00013 0.00013 0.00179

Se11 moved by -0.01500 0.00000 0.00000
N1 -0.00061 -0.00084 -0.00041
N2 -0.00081 0.00035 0.00926
N3 0.00052 -0.00062 0.00184
N4 -0.00002 0.00062 0.00124
N5 0.00081 0.00019 0.00042
N6 0.00143 -0.00046 0.00142
N7 0.00439 0.00194 -0.00161
N8 0.01068 0.00713 -0.00513
V1 -0.00009 0.00085 -0.00100
V2 -0.00100 -0.00097 -0.00065
V3 -0.00104 -0.00030 -0.00130
V4 -0.02142 -0.00714 0.00244
Se1 -0.00079 -0.00155 -0.00162
Se2 -0.00057 0.00012 -0.00027
Se3 -0.00696 -0.00028 -0.00091
Se4 -0.00023 -0.00002 -0.00006
Se5 -0.00033 0.00101 0.00235
Se6 -0.00060 -0.00009 0.00131
Se7 -0.00519 -0.00042 -0.00085
Se8 0.00010 0.00009 -0.00049
Se9 -0.00092 -0.00155 0.00305
Se10 0.00058 -0.00004 -0.00006
Se11 0.06001 0.00151 -0.00290
Se12 0.00016 0.00015 -0.00068
Se13 -0.00076 0.00173 -0.00215
Se14 0.00030 0.00001 0.00011
Se15 0.00216 0.00000 0.00011
Se16 -0.00001 0.00004 -0.00041
Ba1 0.00006 -0.00001 -0.00161
Ba2 -0.00166 -0.00019 -0.00026
Ba3 -0.01429 -0.01210 -0.00561
Ba4 -0.00085 -0.00126 0.00131
Ba5 -0.00003 0.00002 0.00076
Ba6 -0.00003 -0.00003 -0.00003
Ba7 -0.00197 0.00006 -0.00037
Ba8 -0.00671 0.00604 0.00066
Ba9 0.00022 -0.00002 0.00062
Ba10 0.00014 -0.00032 0.00129
Ba11 -0.00013 -0.00001 -0.00061
Ba12 0.00200 0.00006 0.00103
Ba13 -0.00795 -0.00623 0.00051
Ba14 -0.00013 0.00026 0.00021
Ba15 0.00008 -0.00010 0.00103
Ba16 0.00005 0.00008 -0.00126
Ba17 0.00311 0.00005 0.00106
Ba18 -0.01121 0.01161 -0.00362
Ba19 -0.00055 0.00050 0.00031
Ba20 0.00010 0.00012 0.00160

Se11 moved by -0.00001 0.01500 0.00000
N1 -0.00070 -0.00153 0.00023
N2 -0.00229 -0.00239 0.00182
N3 0.00121 -0.00005 0.00221
N4 0.00025 0.00042 0.00107
N5 0.00091 0.00216 -0.00152
N6 0.00099 0.00029 0.00121
N7 0.00200 0.00594 -0.00977
N8 0.00292 0.00017 0.00521
V1 -0.00202 0.00131 -0.00116
V2 -0.00246 -0.00157 -0.00079
V3 -0.00089 -0.00321 -0.00183
V4 0.00240 0.00968 -0.00120
Se1 0.00137 0.00055 0.00241
Se2 -0.00024 -0.00024 -0.00031
Se3 -0.00088 0.00646 -0.00113
Se4 -0.00017 -0.00003 -0.00034
Se5 -0.00119 0.00048 0.00228
Se6 -0.00015 0.00032 0.00134
Se7 -0.00034 -0.00272 -0.00111
Se8 0.00009 0.00002 -0.00048
Se9 0.00143 0.00091 -0.00210
Se10 0.00020 0.00026 -0.00007
Se11 -0.00125 -0.06307 0.00267
Se12 0.00017 0.00021 -0.00037
Se13 -0.00102 0.00059 -0.00182
Se14 0.00014 -0.00017 0.00035
Se15 -0.00025 0.00556 0.00040
Se16 -0.00001 0.00008 -0.00037
Ba1 0.00010 0.00003 -0.00032
Ba2 -0.00016 0.00114 -0.00016
Ba3 0.01067 0.01074 0.00375
Ba4 -0.00068 -0.00176 -0.00022
Ba5 -0.00005 -0.00004 0.00093
Ba6 -0.00009 -0.00001 -0.00015
Ba7 -0.00021 -0.00244 -0.00003
Ba8 -0.00534 0.00749 0.00085
Ba9 -0.00021 -0.00056 0.00034
Ba10 0.00013 -0.00029 0.00126
Ba11 -0.00016 -0.00004 -0.00178
Ba12 0.00007 -0.00174 0.00120
Ba13 0.00783 0.00984 -0.00267
Ba14 -0.00071 0.00060 0.00116
Ba15 0.00008 -0.00010 0.00086
Ba16 0.00006 0.00002 -0.00129
Ba17 0.00010 0.00177 0.00124
Ba18 -0.01150 0.01382 -0.00350
Ba19 -0.00026 0.00096 0.00016
Ba20 0.00012 0.00011 0.00163

Se11 moved by 0.00001 -0.01500 0.00000
N1 -0.00014 -0.00024 -0.00078
N2 0.00195 0.00239 -0.00283
N3 0.00169 -0.00067 0.00013
N4 0.00006 0.00044 0.00126
N5 0.00112 -0.00017 0.00036
N6 0.00103 -0.00099 0.00117
N7 -0.00035 -0.00331 0.01126
N8 0.00467 0.00810 -0.00590
V1 -0.00270 0.00008 0.00002
V2 -0.00136 -0.00035 -0.00124
V3 0.00035 0.00283 -0.00099
V4 -0.00551 -0.01816 0.00193
Se1 -0.00157 -0.00076 -0.00178
Se2 -0.00025 0.00048 -0.00044
Se3 0.00016 -0.00696 -0.00077
Se4 -0.00027 0.00002 -0.00023
Se5 0.00126 -0.00074 -0.00200
Se6 -0.00018 -0.00049 0.00104
Se7 -0.00007 0.00242 -0.00060
Se8 0.00013 0.00012 -0.00035
Se9 -0.00160 -0.00063 0.00278
Se10 0.00022 -0.00033 -0.00024
Se11 0.00146 0.06296 -0.00403
Se12 0.00015 0.00010 -0.00090
Se13 0.00117 -0.00027 0.00188
Se14 0.00016 0.00016 -0.00003
Se15 -0.00065 -0.00574 -0.00008
Se16 0.00004 -0.00004 -0.00083
Ba1 0.00003 0.00001 -0.00140
Ba2 -0.00026 -0.00146 -0.00041
Ba3 -0.01182 -0.01287 -0.00536
Ba4 -0.00067 -0.00067 0.00135
Ba5 -0.00005 0.00013 0.00080
Ba6 -0.00001 -0.00005 -0.00097
Ba7 -0.00027 0.00256 -0.00035
Ba8 0.00685 -0.00798 -0.00147
Ba9 0.00012 0.00061 0.00155
Ba10 0.00013 -0.00038 0.00163
Ba11 -0.00015 0.00001 -0.00042
Ba12 0.00021 0.00183 0.00140
Ba13 -0.00731 -0.00819 0.00128
Ba14 0.00049 0.00036 -0.00010
Ba15 0.00007 -0.00011 0.00134
Ba16 0.00005 0.00008 0.00012
Ba17 0.00023 -0.00169 0.00120
Ba18 0.01247 -0.01261 0.00125
Ba19 -0.00114 0.00000 -0.00092
Ba20 0.00010 0.00014 0.00176

Se11 moved by -0.00354 -0.00350 0.01415
N1 -0.00052 -0.00109 0.00140
N2 -0.00415 0.00131 0.00773
N3 0.00125 0.00014 0.00017
N4 -0.00028 0.00085 0.00309
N5 -0.00092 0.00031 -0.00121
N6 0.00391 -0.00224 0.00627
N7 0.00235 0.00087 0.00730
N8 0.01015 0.00944 0.00210
V1 -0.00183 0.00068 -0.00075
V2 -0.00004 -0.00087 -0.00120
V3 -0.00208 0.00199 -0.00260
V4 -0.00963 -0.01358 0.06873
Se1 0.00186 0.00203 -0.00021
Se2 -0.00031 0.00022 0.00104
Se3 -0.00217 -0.00139 -0.00348
Se4 -0.00035 -0.00006 0.00200
Se5 -0.00204 0.00249 0.00051
Se6 -0.00029 -0.00019 0.00314
Se7 -0.00140 -0.00025 -0.00402
Se8 0.00028 0.00001 0.00157
Se9 -0.00364 -0.00350 0.00243
Se10 0.00031 -0.00013 0.00118
Se11 0.01629 0.01809 -0.14954
Se12 0.00036 0.00020 0.00156
Se13 0.00266 -0.00218 0.00047
Se14 0.00017 0.00010 0.00659
Se15 -0.00005 -0.00102 -0.00357
Se16 -0.00027 0.00011 0.00158
Ba1 0.00064 0.00060 -0.00338
Ba2 -0.00021 0.00039 0.04169
Ba3 -0.00280 -0.00306 0.00432
Ba4 -0.00231 -0.00223 -0.00069
Ba5 0.00007 -0.00016 -0.00181
Ba6 -0.00060 0.00055 -0.00262
Ba7 -0.00066 0.00076 0.00081
Ba8 -0.00241 0.00131 0.00609
Ba9 0.00090 -0.00212 -0.00048
Ba10 0.00015 -0.00023 -0.00078
Ba11 -0.00073 -0.00059 -0.00294
Ba12 0.00061 0.00059 0.00276
Ba13 -0.00613 -0.00609 0.00601
Ba14 0.00053 0.00145 -0.00114
Ba15 0.00009 -0.00019 -0.00115
Ba16 0.00061 -0.00049 -0.00268
Ba17 0.00084 -0.00049 0.00205
Ba18 0.00334 -0.00343 0.00401
Ba19 -0.00152 0.00087 -0.00108
Ba20 -0.00003 0.00020 -0.00116

Se11 moved by 0.00354 0.00350 -0.01415
N1 -0.00033 -0.00070 -0.00192
N2 0.00401 -0.00141 -0.00889
N3 0.00166 -0.00089 0.00222
N4 0.00058 0.00002 -0.00073
N5 0.00292 0.00167 0.00009
N6 -0.00184 0.00149 -0.00382
N7 -0.00073 0.00175 -0.00578
N8 -0.00274 -0.00145 -0.00275
V1 -0.00291 0.00076 -0.00042
V2 -0.00376 -0.00106 -0.00088
V3 0.00151 -0.00231 -0.00024
V4 0.00671 0.00541 -0.07328
Se1 -0.00205 -0.00223 0.00078
Se2 -0.00017 0.00002 -0.00179
Se3 0.00147 0.00089 0.00159
Se4 -0.00010 0.00005 -0.00257
Se5 0.00209 -0.00270 -0.00026
Se6 -0.00005 0.00003 -0.00076
Se7 0.00097 -0.00004 0.00232
Se8 -0.00007 0.00013 -0.00238
Se9 0.00341 0.00373 -0.00173
Se10 0.00010 0.00006 -0.00149
Se11 -0.01695 -0.01835 0.15046
Se12 -0.00004 0.00011 -0.00283
Se13 -0.00247 0.00248 -0.00043
Se14 0.00013 -0.00010 -0.00617
Se15 -0.00086 0.00088 0.00390
Se16 0.00029 -0.00007 -0.00276
Ba1 -0.00050 -0.00055 0.00165
Ba2 -0.00010 -0.00057 -0.03991
Ba3 0.00233 0.00140 -0.00578
Ba4 0.00097 -0.00016 0.00181
Ba5 -0.00017 0.00024 0.00351
Ba6 0.00049 -0.00059 0.00150
Ba7 0.00017 -0.00062 -0.00115
Ba8 0.00347 -0.00146 -0.00661
Ba9 -0.00100 0.00223 0.00235
Ba10 0.00011 -0.00045 0.00366
Ba11 0.00040 0.00055 0.00074
Ba12 -0.00031 -0.00050 -0.00013
Ba13 0.00637 0.00758 -0.00725
Ba14 -0.00078 -0.00054 0.00219
Ba15 0.00006 -0.00003 0.00333
Ba16 -0.00049 0.00058 0.00151
Ba17 -0.00050 0.00056 0.00043
Ba18 -0.00168 0.00405 -0.00606
Ba19 0.00013 0.00007 0.00030
Ba20 0.00025 0.00005 0.00453

Se12 moved by 0.01500 0.00000 0.00000
N1 0.00008 -0.00148 -0.00401
N2 0.00105 -0.00011 -0.00075
N3 0.00160 -0.00019 0.00080
N4 0.00052 0.00068 -0.00211
N5 0.00273 0.00137 -0.00061
N6 0.00109 -0.00189 0.00581
N7 0.00075 0.00118 0.00078
N8 0.00354 0.00419 0.00104
V1 -0.00349 -0.00019 0.00093
V2 -0.00365 -0.00040 0.00033
V3 -0.00149 0.00069 -0.00265
V4 -0.00256 -0.00496 0.00012
Se1 -0.00013 -0.00009 0.00029
Se2 0.00016 -0.00093 -0.00228
Se3 -0.00047 -0.00022 -0.00139
Se4 0.00841 0.00055 0.00041
Se5 0.00030 -0.00012 0.00005
Se6 0.00009 0.00059 -0.00126
Se7 -0.00026 -0.00022 -0.00117
Se8 -0.00326 0.00045 -0.00032
Se9 0.00028 0.00013 0.00025
Se10 0.00072 -0.00097 0.00162
Se11 -0.00009 0.00006 -0.00066
Se12 -0.05423 0.00226 0.00239
Se13 -0.00023 0.00017 -0.00009
Se14 0.00079 0.00115 0.00226
Se15 -0.00035 0.00002 0.00032
Se16 0.00954 -0.00041 -0.00064
Ba1 -0.00154 -0.00010 -0.00076
Ba2 -0.00023 -0.00015 -0.00077
Ba3 -0.00005 -0.00077 -0.00052
Ba4 0.00349 -0.00106 -0.00123
Ba5 0.00924 -0.00691 0.00196
Ba6 0.00150 -0.00017 -0.00048
Ba7 -0.00027 0.00005 -0.00062
Ba8 0.00031 0.00002 -0.00009
Ba9 -0.00262 0.00014 -0.00110
Ba10 0.01025 0.00776 0.00118
Ba11 0.00338 0.00013 -0.00102
Ba12 0.00014 0.00006 0.00205
Ba13 -0.00018 0.00053 -0.00053
Ba14 -0.00124 0.00049 0.00078
Ba15 0.00979 -0.00763 0.00075
Ba16 -0.00229 0.00019 -0.00033
Ba17 0.00017 0.00002 0.00182
Ba18 0.00104 0.00027 -0.00112
Ba19 0.00037 0.00049 -0.00045
Ba20 0.00733 0.00529 0.00111

Se12 moved by -0.01500 0.00000 0.00000
N1 -0.00092 -0.00031 0.00350
N2 -0.00136 0.00009 -0.00031
N3 0.00133 -0.00054 0.00158
N4 -0.00020 0.00020 0.00447
N5 -0.00071 0.00062 -0.00051
N6 0.00091 0.00119 -0.00340
N7 0.00091 0.00146 0.00082
N8 0.00402 0.00401 -0.00173
V1 -0.00122 0.00161 -0.00209
V2 -0.00017 -0.00153 -0.00239
V3 0.00094 -0.00109 -0.00017
V4 -0.00052 -0.00349 0.00025
Se1 -0.00006 -0.00011 0.00036
Se2 -0.00066 0.00117 0.00152
Se3 -0.00024 -0.00028 -0.00051
Se4 -0.00885 -0.00055 -0.00099
Se5 -0.00024 -0.00011 0.00022
Se6 -0.00044 -0.00076 0.00363
Se7 -0.00016 -0.00007 -0.00053
Se8 0.00347 -0.00032 -0.00051
Se9 -0.00045 0.00014 0.00042
Se10 -0.00029 0.00089 -0.00194
Se11 -0.00009 0.00004 -0.00109
Se12 0.05452 -0.00212 -0.00372
Se13 0.00039 0.00015 0.00014
Se14 -0.00048 -0.00115 -0.00194
Se15 -0.00055 -0.00017 0.00002
Se16 -0.00949 0.00046 -0.00055
Ba1 0.00167 0.00014 -0.00094
Ba2 -0.00019 -0.00017 0.00031
Ba3 -0.00051 -0.00097 -0.00091
Ba4 -0.00482 -0.00135 0.00221
Ba5 -0.00898 0.00652 -0.00018
Ba6 -0.00161 0.00011 -0.00064
Ba7 -0.00021 0.00007 0.00026
Ba8 0.00077 -0.00017 -0.00045
Ba9 0.00253 -0.00007 0.00294
Ba10 -0.00956 -0.00789 0.00166
Ba11 -0.00368 -0.00015 -0.00111
Ba12 0.00015 0.00003 0.00057
Ba13 0.00022 0.00073 -0.00071
Ba14 0.00101 0.00045 0.00024
Ba15 -0.01007 0.00794 0.00149
Ba16 0.00241 -0.00009 -0.00082
Ba17 0.00016 0.00005 0.00063
Ba18 0.00060 0.00039 -0.00100
Ba19 -0.00176 0.00046 -0.00033
Ba20 -0.00747 -0.00548 0.00233

Se12 moved by -0.00001 0.01500 0.00000
N1 -0.00217 -0.00090 0.00492
N2 -0.00071 0.00012 -0.00036
N3 0.00177 -0.00130 0.00112
N4 0.00118 0.00071 -0.00245
N5 0.00109 0.00098 -0.00059
N6 -0.00069 0.00049 -0.00325
N7 0.00105 0.00188 0.00071
N8 0.00390 0.00382 0.00103
V1 -0.00109 0.00268 -0.00277
V2 -0.00293 -0.00009 0.00018
V3 0.00072 -0.00138 0.00013
V4 -0.00181 -0.00477 0.00006
Se1 -0.00010 -0.00016 0.00028
Se2 -0.00116 0.00063 0.00141
Se3 -0.00034 -0.00034 -0.00119
Se4 0.00021 0.00870 0.00064
Se5 0.00006 -0.00045 -0.00001
Se6 0.00052 0.00018 -0.00130
Se7 -0.00021 -0.00001 -0.00068
Se8 -0.00030 0.00885 -0.00031
Se9 -0.00007 0.00052 0.00023
Se10 -0.00081 0.00038 -0.00202
Se11 -0.00009 0.00011 -0.00082
Se12 0.00233 -0.05630 0.00470
Se13 0.00005 0.00044 -0.00009
Se14 0.00125 0.00064 0.00220
Se15 -0.00051 -0.00024 -0.00017
Se16 0.00042 -0.00331 -0.00044
Ba1 -0.00006 -0.00159 -0.00077
Ba2 -0.00020 -0.00019 -0.00069
Ba3 -0.00034 -0.00070 -0.00047
Ba4 -0.00059 0.00235 -0.00204
Ba5 -0.00706 0.00899 -0.00058
Ba6 0.00009 -0.00229 -0.00030
Ba7 -0.00024 0.00005 0.00046
Ba8 0.00065 0.00002 -0.00031
Ba9 0.00001 0.00104 0.00067
Ba10 0.00840 0.00974 0.00120
Ba11 0.00000 0.00351 -0.00100
Ba12 0.00015 0.00005 0.00203
Ba13 0.00016 0.00050 -0.00044
Ba14 0.00012 -0.00063 0.00030
Ba15 -0.00804 0.00973 0.00126
Ba16 -0.00010 0.00161 -0.00047
Ba17 0.00014 0.00002 0.00080
Ba18 0.00067 0.00026 -0.00081
Ba19 -0.00088 -0.00152 -0.00098
Ba20 0.00560 0.00714 0.00104

Se12 moved by 0.00001 -0.01500 0.00000
N1 0.00132 -0.00091 -0.00542
N2 0.00040 -0.00014 -0.00070
N3 0.00117 0.00057 0.00124
N4 -0.00088 0.00017 0.00482
N5 0.00093 0.00101 -0.00054
N6 0.00270 -0.00116 0.00566
N7 0.00061 0.00075 0.00089
N8 0.00367 0.00438 -0.00172
V1 -0.00362 -0.00125 0.00161
V2 -0.00089 -0.00185 -0.00224
V3 -0.00127 0.00099 -0.00295
V4 -0.00126 -0.00368 0.00031
Se1 -0.00009 -0.00004 0.00037
Se2 0.00067 -0.00037 -0.00217
Se3 -0.00037 -0.00017 -0.00070
Se4 -0.00064 -0.00871 -0.00122
Se5 0.00000 0.00021 0.00028
Se6 -0.00086 -0.00037 0.00366
Se7 -0.00021 -0.00028 -0.00103
Se8 0.00051 -0.00870 -0.00051
Se9 -0.00011 -0.00024 0.00044
Se10 0.00123 -0.00047 0.00170
Se11 -0.00010 -0.00001 -0.00094
Se12 -0.00214 0.05652 -0.00606
Se13 0.00011 -0.00012 0.00014
Se14 -0.00095 -0.00063 -0.00188
Se15 -0.00039 0.00009 0.00051
Se16 -0.00039 0.00336 -0.00076
Ba1 0.00019 0.00163 -0.00094
Ba2 -0.00023 -0.00013 0.00022
Ba3 -0.00022 -0.00103 -0.00096
Ba4 -0.00075 -0.00475 0.00303
Ba5 0.00748 -0.00935 0.00236
Ba6 -0.00019 0.00224 -0.00079
Ba7 -0.00024 0.00007 -0.00082
Ba8 0.00042 -0.00017 -0.00022
Ba9 -0.00009 -0.00096 0.00121
Ba10 -0.00758 -0.00996 0.00165
Ba11 -0.00030 -0.00353 -0.00113
Ba12 0.00014 0.00004 0.00059
Ba13 -0.00012 0.00075 -0.00081
Ba14 -0.00035 0.00158 0.00072
Ba15 0.00767 -0.00955 0.00098
Ba16 0.00021 -0.00151 -0.00070
Ba17 0.00019 0.00005 0.00165
Ba18 0.00097 0.00040 -0.00131
Ba19 -0.00050 0.00247 0.00018
Ba20 -0.00581 -0.00726 0.00240

Se12 moved by -0.00354 -0.00350 0.01415
N1 -0.00144 0.00112 -0.00160
N2 0.00045 0.00022 -0.00020
N3 -0.00161 0.00007 0.00277
N4 -0.00244 -0.00145 0.00276
N5 0.00058 0.00060 0.00013
N6 0.00582 -0.00458 0.00279
N7 0.00029 0.00128 0.00154
N8 0.00788 0.00811 0.00215
V1 -0.00209 -0.00093 -0.00133
V2 -0.00002 -0.00071 -0.00321
V3 -0.00129 0.00101 -0.00400
V4 -0.00352 -0.00596 -0.00109
Se1 -0.00016 -0.00025 0.00536
Se2 -0.00207 0.00229 0.00093
Se3 -0.00061 -0.00049 0.00134
Se4 -0.00309 -0.00295 -0.00212
Se5 -0.00007 -0.00004 0.00187
Se6 -0.00220 -0.00213 0.00292
Se7 -0.00012 0.00019 0.00096
Se8 0.00116 -0.00215 -0.00342
Se9 -0.00022 0.00002 0.00245
Se10 0.00229 -0.00182 0.00096
Se11 -0.00005 0.00028 0.00133
Se12 0.01540 0.01797 -0.06642
Se13 0.00019 0.00012 0.00171
Se14 0.00179 0.00165 0.00026
Se15 -0.00021 0.00001 0.00219
Se16 -0.00235 0.00104 -0.00374
Ba1 0.00043 0.00033 -0.00061
Ba2 -0.00059 -0.00055 -0.00247
Ba3 -0.00044 -0.00123 -0.00415
Ba4 -0.00257 -0.00458 0.03271
Ba5 0.00032 -0.00126 0.00608
Ba6 -0.00042 0.00051 -0.00057
Ba7 -0.00061 0.00043 -0.00249
Ba8 0.00073 -0.00004 -0.00219
Ba9 -0.00118 -0.00007 0.00143
Ba10 -0.00391 -0.00433 0.00555
Ba11 -0.00062 -0.00045 0.01269
Ba12 0.00052 0.00035 -0.00124
Ba13 -0.00022 0.00081 -0.00274
Ba14 0.00010 0.00067 0.00153
Ba15 -0.00115 0.00047 0.00637
Ba16 0.00067 -0.00027 -0.00059
Ba17 0.00051 -0.00027 -0.00097
Ba18 0.00111 0.00031 -0.00282
Ba19 -0.00090 0.00061 0.00008
Ba20 -0.00402 -0.00398 0.00722

Se12 moved by 0.00354 0.00350 -0.01415
N1 0.00060 -0.00288 0.00099
N2 -0.00074 -0.00024 -0.00087
N3 0.00448 -0.00079 -0.00040
N4 0.00273 0.00230 -0.00046
N5 0.00146 0.00139 -0.00127
N6 -0.00377 0.00386 -0.00046
N7 0.00136 0.00135 0.00005
N8 -0.00025 0.00016 -0.00284
V1 -0.00263 0.00231 0.00021
V2 -0.00378 -0.00118 0.00116
V3 0.00074 -0.00140 0.00118
V4 0.00041 -0.00251 0.00146
Se1 -0.00003 0.00005 -0.00478
Se2 0.00160 -0.00207 -0.00166
Se3 -0.00012 -0.00002 -0.00323
Se4 0.00264 0.00294 0.00156
Se5 0.00014 -0.00020 -0.00159
Se6 0.00189 0.00199 -0.00052
Se7 -0.00030 -0.00048 -0.00267
Se8 -0.00094 0.00229 0.00260
Se9 0.00005 0.00026 -0.00177
Se10 -0.00189 0.00176 -0.00125
Se11 -0.00013 -0.00018 -0.00308
Se12 -0.01503 -0.01750 0.06462
Se13 -0.00003 0.00020 -0.00165
Se14 -0.00150 -0.00167 0.00010
Se15 -0.00069 -0.00016 -0.00186
Se16 0.00237 -0.00099 0.00255
Ba1 -0.00031 -0.00030 -0.00114
Ba2 0.00017 0.00024 0.00200
Ba3 -0.00013 -0.00052 0.00267
Ba4 0.00123 0.00204 -0.02980
Ba5 -0.00046 0.00139 -0.00438
Ba6 0.00032 -0.00057 -0.00057
Ba7 0.00014 -0.00031 0.00213
Ba8 0.00035 -0.00011 0.00166
Ba9 0.00109 0.00015 0.00048
Ba10 0.00427 0.00376 -0.00262
Ba11 0.00026 0.00038 -0.01601
Ba12 -0.00024 -0.00028 0.00385
Ba13 0.00027 0.00044 0.00151
Ba14 -0.00033 0.00027 -0.00044
Ba15 0.00135 -0.00073 -0.00419
Ba16 -0.00057 0.00038 -0.00061
Ba17 -0.00018 0.00036 0.00343
Ba18 0.00053 0.00035 0.00070
Ba19 -0.00049 0.00035 -0.00082
Ba20 0.00413 0.00411 -0.00387

Se13 moved by 0.01500 0.00000 0.00000
N1 -0.00043 -0.00087 -0.00077
N2 -0.00069 0.00014 -0.00041
N3 0.00106 -0.00028 0.00118
N4 0.00003 0.00059 0.00089
N5 0.00026 0.00087 -0.00059
N6 0.00113 -0.00055 0.00165
N7 0.00073 0.00140 0.00128
N8 0.00404 0.00415 -0.00011
V1 -0.00204 0.00099 -0.00009
V2 -0.00116 -0.00108 -0.00062
V3 0.00007 -0.00001 -0.00201
V4 -0.00110 -0.00467 -0.00067
Se1 -0.00351 0.00008 0.00050
Se2 0.00005 0.00104 0.00179
Se3 -0.00012 -0.00101 -0.00305
Se4 0.00006 0.00002 -0.00026
Se5 0.00900 0.00007 0.00064
Se6 0.00013 -0.00093 0.00336
Se7 0.00006 0.00037 -0.00268
Se8 0.00005 0.00008 -0.00071
Se9 0.00908 -0.00005 0.00079
Se10 0.00079 0.00107 -0.00225
Se11 0.00075 -0.00104 0.00177
Se12 -0.00015 0.00013 -0.00060
Se13 -0.05704 -0.00004 0.00004
Se14 0.00054 -0.00075 -0.00159
Se15 -0.00008 0.00041 0.00219
Se16 0.00037 0.00001 -0.00056
Ba1 -0.00245 0.00007 -0.00107
Ba2 0.00731 -0.00586 -0.00134
Ba3 -0.00217 -0.00093 -0.00033
Ba4 -0.00093 -0.00124 0.00063
Ba5 0.00001 0.00005 0.00024
Ba6 0.00384 0.00018 -0.00065
Ba7 0.00808 0.00654 -0.00065
Ba8 0.00489 -0.00054 -0.00020
Ba9 0.00016 0.00001 0.00090
Ba10 0.00016 -0.00040 0.00090
Ba11 0.00146 -0.00009 -0.00113
Ba12 0.01000 -0.00756 0.00086
Ba13 0.00121 0.00068 -0.00061
Ba14 0.00008 0.00052 0.00057
Ba15 0.00007 -0.00007 0.00173
Ba16 -0.00163 -0.00004 -0.00070
Ba17 0.00953 0.00755 0.00071
Ba18 -0.00059 0.00039 -0.00096
Ba19 -0.00100 0.00043 -0.00012
Ba20 0.00011 0.00011 0.00222

Se13 moved by -0.01500 0.00000 0.00000
N1 -0.00041 -0.00092 0.00023
N2 0.00039 -0.00017 -0.00065
N3 0.00184 -0.00044 0.00120
N4 0.00028 0.00027 0.00145
N5 0.00177 0.00112 -0.00055
N6 0.00090 -0.00016 0.00074
N7 0.00092 0.00123 0.00031
N8 0.00355 0.00408 -0.00057
V1 -0.00268 0.00043 -0.00105
V2 -0.00265 -0.00085 -0.00143
V3 -0.00062 -0.00038 -0.00081
V4 -0.00200 -0.00379 0.00104
Se1 0.00332 -0.00028 0.00012
Se2 -0.00055 -0.00081 -0.00253
Se3 -0.00062 0.00051 0.00115
Se4 -0.00050 -0.00003 -0.00031
Se5 -0.00894 -0.00031 -0.00037
Se6 -0.00048 0.00077 -0.00097
Se7 -0.00049 -0.00067 0.00097
Se8 0.00016 0.00006 -0.00014
Se9 -0.00925 0.00033 -0.00011
Se10 -0.00036 -0.00114 0.00196
Se11 -0.00092 0.00115 -0.00354
Se12 0.00047 0.00018 -0.00066
Se13 0.05717 0.00040 0.00001
Se14 -0.00022 0.00073 0.00193
Se15 -0.00080 -0.00055 -0.00187
Se16 -0.00035 0.00004 -0.00063
Ba1 0.00258 -0.00003 -0.00068
Ba2 -0.00812 0.00600 0.00093
Ba3 0.00160 -0.00081 -0.00109
Ba4 -0.00041 -0.00118 0.00049
Ba5 -0.00011 0.00004 0.00148
Ba6 -0.00395 -0.00023 -0.00050
Ba7 -0.00898 -0.00692 0.00030
Ba8 -0.00379 0.00039 -0.00031
Ba9 -0.00025 0.00006 0.00097
Ba10 0.00010 -0.00028 0.00199
Ba11 -0.00178 0.00007 -0.00107
Ba12 -0.00929 0.00711 0.00174
Ba13 -0.00117 0.00058 -0.00063
Ba14 -0.00031 0.00042 0.00049
Ba15 0.00008 -0.00015 0.00047
Ba16 0.00175 0.00014 -0.00049
Ba17 -0.00880 -0.00695 0.00173
Ba18 0.00223 0.00028 -0.00114
Ba19 -0.00039 0.00052 -0.00064
Ba20 0.00011 0.00014 0.00117

Se13 moved by -0.00001 0.01500 0.00000
N1 -0.00064 -0.00104 -0.00039
N2 0.00007 -0.00039 -0.00066
N3 0.00139 -0.00036 0.00126
N4 0.00015 0.00052 0.00158
N5 0.00110 0.00106 -0.00030
N6 0.00078 -0.00030 0.00129
N7 0.00087 0.00143 0.00062
N8 0.00383 0.00383 -0.00063
V1 -0.00185 0.00110 -0.00037
V2 -0.00225 -0.00101 -0.00158
V3 0.00006 -0.00046 -0.00175
V4 -0.00201 -0.00396 0.00098
Se1 -0.00028 0.00896 0.00005
Se2 0.00086 0.00072 0.00193
Se3 -0.00094 0.00015 0.00116
Se4 -0.00023 -0.00035 -0.00026
Se5 0.00021 0.00895 -0.00020
Se6 -0.00106 0.00035 -0.00102
Se7 0.00019 0.00011 -0.00264
Se8 0.00011 0.00000 -0.00027
Se9 0.00012 -0.00337 0.00024
Se10 0.00108 0.00034 -0.00213
Se11 -0.00167 0.00047 -0.00364
Se12 0.00017 0.00043 -0.00061
Se13 -0.00016 -0.05706 -0.00060
Se14 -0.00051 0.00034 0.00192
Se15 0.00032 0.00025 0.00225
Se16 0.00001 0.00040 -0.00058
Ba1 -0.00002 0.00165 -0.00088
Ba2 -0.00639 0.00790 0.00092
Ba3 -0.00024 0.00051 -0.00077
Ba4 -0.00063 -0.00095 0.00045
Ba5 -0.00002 0.00001 0.00024
Ba6 0.00014 0.00391 -0.00054
Ba7 0.00609 0.00832 -0.00037
Ba8 0.00032 0.00437 -0.00009
Ba9 -0.00001 0.00027 0.00087
Ba10 0.00008 -0.00032 0.00199
Ba11 -0.00010 -0.00247 -0.00104
Ba12 -0.00698 0.00939 0.00173
Ba13 0.00005 -0.00120 -0.00064
Ba14 -0.00009 0.00023 0.00059
Ba15 0.00011 -0.00007 0.00163
Ba16 -0.00003 -0.00166 -0.00056
Ba17 0.00785 0.00974 0.00102
Ba18 0.00085 -0.00112 -0.00099
Ba19 -0.00074 0.00022 -0.00029
Ba20 0.00010 0.00013 0.00113

Se13 moved by 0.00001 -0.01500 0.00000
N1 -0.00021 -0.00074 -0.00014
N2 -0.00037 0.00036 -0.00040
N3 0.00150 -0.00036 0.00112
N4 0.00015 0.00034 0.00075
N5 0.00094 0.00093 -0.00083
N6 0.00125 -0.00041 0.00109
N7 0.00079 0.00120 0.00097
N8 0.00376 0.00439 -0.00005
V1 -0.00286 0.00032 -0.00078
V2 -0.00157 -0.00092 -0.00048
V3 -0.00061 0.00007 -0.00108
V4 -0.00109 -0.00450 -0.00061
Se1 0.00010 -0.00916 0.00058
Se2 -0.00135 -0.00050 -0.00267
Se3 0.00022 -0.00065 -0.00306
Se4 -0.00021 0.00034 -0.00031
Se5 -0.00014 -0.00919 0.00047
Se6 0.00072 -0.00050 0.00341
Se7 -0.00062 -0.00041 0.00092
Se8 0.00011 0.00014 -0.00058
Se9 -0.00029 0.00365 0.00043
Se10 -0.00065 -0.00040 0.00182
Se11 0.00148 -0.00039 0.00187
Se12 0.00015 -0.00013 -0.00066
Se13 0.00019 0.05736 0.00065
Se14 0.00082 -0.00036 -0.00158
Se15 -0.00121 -0.00039 -0.00193
Se16 0.00002 -0.00035 -0.00061
Ba1 0.00015 -0.00161 -0.00085
Ba2 0.00550 -0.00784 -0.00133
Ba3 -0.00032 -0.00225 -0.00067
Ba4 -0.00071 -0.00147 0.00067
Ba5 -0.00007 0.00008 0.00148
Ba6 -0.00025 -0.00397 -0.00062
Ba7 -0.00706 -0.00858 0.00001
Ba8 0.00077 -0.00451 -0.00042
Ba9 -0.00009 -0.00020 0.00100
Ba10 0.00018 -0.00035 0.00089
Ba11 -0.00021 0.00244 -0.00119
Ba12 0.00781 -0.00974 0.00086
Ba13 0.00000 0.00246 -0.00057
Ba14 -0.00014 0.00071 0.00046
Ba15 0.00004 -0.00015 0.00057
Ba16 0.00015 0.00175 -0.00063
Ba17 -0.00698 -0.00920 0.00142
Ba18 0.00079 0.00179 -0.00111
Ba19 -0.00064 0.00073 -0.00047
Ba20 0.00013 0.00012 0.00226

Se13 moved by -0.00354 -0.00350 0.01415
N1 -0.00141 -0.00202 0.00333
N2 0.00040 -0.00135 0.00135
N3 0.00008 0.00022 0.00381
N4 -0.00053 0.00115 0.00375
N5 0.00089 0.00149 0.00028
N6 0.00172 -0.00087 0.00389
N7 0.00087 0.00113 0.00155
N8 0.00435 0.00496 0.00082
V1 -0.00132 0.00208 -0.00281
V2 -0.00132 -0.00235 -0.00250
V3 -0.00096 0.00056 -0.00286
V4 -0.00249 -0.00507 -0.00024
Se1 0.00090 -0.00198 -0.00271
Se2 0.00149 0.00181 -0.00067
Se3 -0.00144 0.00121 -0.00010
Se4 -0.00010 0.00016 0.00129
Se5 -0.00265 -0.00189 -0.00135
Se6 0.00182 -0.00184 0.00212
Se7 -0.00156 -0.00164 0.00087
Se8 0.00021 0.00006 0.00472
Se9 -0.00276 0.00092 -0.00285
Se10 -0.00211 -0.00244 0.00155
Se11 0.00212 -0.00153 -0.00032
Se12 0.00013 -0.00002 0.00097
Se13 0.01366 0.01297 -0.04474
Se14 -0.00152 0.00187 0.00085
Se15 0.00059 0.00120 -0.00034
Se16 -0.00004 -0.00010 0.00132
Ba1 0.00070 -0.00037 -0.00067
Ba2 -0.00136 0.00010 0.00535
Ba3 0.00019 -0.00133 -0.00057
Ba4 -0.00059 -0.00136 -0.00096
Ba5 -0.00030 -0.00041 -0.00121
Ba6 -0.00104 -0.00101 0.01132
Ba7 -0.00382 -0.00337 0.00478
Ba8 0.00160 -0.00039 0.00907
Ba9 -0.00040 -0.00032 -0.00148
Ba10 -0.00022 0.00006 -0.00048
Ba11 -0.00054 0.00054 -0.00099
Ba12 -0.00058 -0.00036 0.00614
Ba13 -0.00036 0.00102 -0.00053
Ba14 -0.00016 0.00064 -0.00104
Ba15 0.00034 0.00003 -0.00179
Ba16 0.00042 0.00050 -0.00020
Ba17 -0.00397 -0.00392 0.00601
Ba18 0.00111 0.00066 -0.00050
Ba19 -0.00029 0.00065 -0.00237
Ba20 0.00032 -0.00009 -0.00080

Se13 moved by 0.00354 0.00350 -0.01415
N1 0.00056 0.00024 -0.00388
N2 -0.00071 0.00136 -0.00243
N3 0.00285 -0.00095 -0.00147
N4 0.00084 -0.00029 -0.00141
N5 0.00114 0.00049 -0.00142
N6 0.00031 0.00015 -0.00150
N7 0.00078 0.00151 0.00005
N8 0.00323 0.00326 -0.00150
V1 -0.00340 -0.00068 0.00167
V2 -0.00250 0.00043 0.00044
V3 0.00041 -0.00095 0.00003
V4 -0.00059 -0.00339 0.00060
Se1 -0.00109 0.00178 0.00333
Se2 -0.00197 -0.00156 -0.00011
Se3 0.00074 -0.00173 -0.00177
Se4 -0.00034 -0.00017 -0.00187
Se5 0.00271 0.00166 0.00163
Se6 -0.00214 0.00166 0.00024
Se7 0.00116 0.00137 -0.00257
Se8 0.00001 0.00008 -0.00550
Se9 0.00258 -0.00064 0.00353
Se10 0.00251 0.00235 -0.00187
Se11 -0.00233 0.00164 -0.00142
Se12 0.00020 0.00032 -0.00225
Se13 -0.01344 -0.01268 0.04471
Se14 0.00181 -0.00186 -0.00054
Se15 -0.00150 -0.00136 0.00070
Se16 0.00007 0.00015 -0.00252
Ba1 -0.00056 0.00041 -0.00103
Ba2 0.00098 -0.00046 -0.00584
Ba3 -0.00077 -0.00041 -0.00089
Ba4 -0.00075 -0.00105 0.00207
Ba5 0.00019 0.00049 0.00293
Ba6 0.00095 0.00099 -0.01141
Ba7 0.00328 0.00344 -0.00519
Ba8 -0.00058 0.00020 -0.01054
Ba9 0.00032 0.00040 0.00338
Ba10 0.00047 -0.00073 0.00337
Ba11 0.00022 -0.00056 -0.00119
Ba12 0.00081 0.00050 -0.00351
Ba13 0.00041 0.00023 -0.00073
Ba14 -0.00006 0.00030 0.00209
Ba15 -0.00019 -0.00024 0.00399
Ba16 -0.00030 -0.00039 -0.00095
Ba17 0.00437 0.00407 -0.00350
Ba18 0.00053 0.00000 -0.00165
Ba19 -0.00111 0.00029 0.00159
Ba20 -0.00009 0.00033 0.00419

Se14 moved by 0.01500 0.00000 0.00000
N1 -0.00096 -0.00093 -0.00010
N2 -0.00012 0.00006 -0.00081
N3 0.00129 -0.00044 0.00110
N4 -0.00002 0.00058 0.00114
N5 0.00094 0.00099 -0.00074
N6 0.00142 -0.00041 0.00138
N7 0.00085 0.00132 0.00087
N8 0.00401 0.00413 -0.00008
V1 -0.00224 0.00076 -0.00066
V2 -0.00163 -0.00096 -0.00113
V3 -0.00043 -0.00016 -0.00153
V4 -0.00157 -0.00429 0.00018
Se1 0.00017 0.00051 -0.00152
Se2 0.00906 0.00016 -0.00040
Se3 -0.00010 -0.00025 -0.00091
Se4 0.00056 0.00123 -0.00263
Se5 0.00040 -0.00085 0.00206
Se6 0.00857 -0.00009 0.00117
Se7 -0.00005 -0.00014 -0.00085
Se8 0.00082 -0.00100 0.00175
Se9 0.00030 0.00073 0.00213
Se10 -0.00330 -0.00009 -0.00017
Se11 -0.00024 0.00004 -0.00087
Se12 0.00079 0.00125 0.00154
Se13 0.00045 -0.00050 -0.00182
Se14 -0.05675 0.00006 0.00039
Se15 -0.00067 -0.00007 0.00018
Se16 0.00069 -0.00092 -0.00260
Ba1 0.00863 0.00653 -0.00012
Ba2 0.00274 -0.00020 -0.00025
Ba3 -0.00024 -0.00081 -0.00121
Ba4 -0.00065 -0.00115 0.00008
Ba5 -0.00229 0.00005 0.00077
Ba6 0.00933 -0.00736 -0.00093
Ba7 0.00116 0.00007 -0.00017
Ba8 0.00052 -0.00013 0.00024
Ba9 -0.00023 -0.00001 0.00131
Ba10 -0.00178 -0.00035 0.00143
Ba11 0.00918 0.00739 -0.00166
Ba12 -0.00133 0.00005 0.00131
Ba13 0.00007 0.00063 -0.00011
Ba14 0.00004 0.00057 0.00103
Ba15 0.00173 -0.00011 0.00112
Ba16 0.00874 -0.00669 -0.00031
Ba17 -0.00186 0.00004 0.00132
Ba18 0.00091 0.00032 -0.00160
Ba19 -0.00060 0.00042 -0.00093
Ba20 0.00375 -0.00001 0.00169

Se14 moved by -0.01500 0.00000 0.00000
N1 0.00011 -0.00086 -0.00043
N2 -0.00019 -0.00008 -0.00026
N3 0.00162 -0.00029 0.00127
N4 0.00032 0.00028 0.00115
N5 0.00110 0.00100 -0.00040
N6 0.00061 -0.00030 0.00103
N7 0.00080 0.00132 0.00073
N8 0.00358 0.00410 -0.00059
V1 -0.00247 0.00065 -0.00049
V2 -0.00220 -0.00096 -0.00092
V3 -0.00012 -0.00023 -0.00130
V4 -0.00152 -0.00417 0.00018
Se1 -0.00038 -0.00072 0.00213
Se2 -0.00954 0.00008 -0.00035
Se3 -0.00062 -0.00025 -0.00098
Se4 -0.00099 -0.00124 0.00207
Se5 -0.00032 0.00061 -0.00180
Se6 -0.00890 -0.00007 0.00122
Se7 -0.00037 -0.00015 -0.00086
Se8 -0.00062 0.00115 -0.00256
Se9 -0.00046 -0.00044 -0.00147
Se10 0.00372 0.00002 -0.00014
Se11 0.00006 0.00006 -0.00084
Se12 -0.00048 -0.00095 -0.00280
Se13 -0.00031 0.00082 0.00186
Se14 0.05705 -0.00007 0.00002
Se15 -0.00023 -0.00008 0.00015
Se16 -0.00065 0.00096 0.00142
Ba1 -0.00891 -0.00699 -0.00166
Ba2 -0.00317 -0.00012 -0.00014
Ba3 -0.00032 -0.00093 -0.00023
Ba4 -0.00069 -0.00127 0.00104
Ba5 0.00219 0.00004 0.00092
Ba6 -0.00902 0.00679 -0.00022
Ba7 -0.00164 0.00005 -0.00019
Ba8 0.00056 -0.00003 -0.00077
Ba9 0.00014 0.00008 0.00057
Ba10 0.00204 -0.00033 0.00143
Ba11 -0.00908 -0.00690 -0.00057
Ba12 0.00162 0.00003 0.00133
Ba13 -0.00003 0.00062 -0.00112
Ba14 -0.00027 0.00037 0.00002
Ba15 -0.00158 -0.00011 0.00107
Ba16 -0.00905 0.00730 -0.00089
Ba17 0.00220 0.00004 0.00116
Ba18 0.00073 0.00035 -0.00052
Ba19 -0.00078 0.00052 0.00016
Ba20 -0.00352 0.00025 0.00168

Se14 moved by -0.00001 0.01500 0.00000
N1 -0.00033 -0.00039 -0.00049
N2 -0.00005 0.00014 -0.00052
N3 0.00139 -0.00031 0.00137
N4 0.00030 0.00027 0.00134
N5 0.00113 0.00078 -0.00059
N6 0.00106 -0.00082 0.00129
N7 0.00081 0.00127 0.00057
N8 0.00382 0.00433 -0.00005
V1 -0.00242 0.00046 -0.00043
V2 -0.00196 -0.00075 -0.00102
V3 -0.00029 -0.00008 -0.00153
V4 -0.00166 -0.00417 0.00017
Se1 0.00052 0.00019 -0.00155
Se2 -0.00029 -0.00350 -0.00041
Se3 -0.00038 -0.00001 -0.00097
Se4 0.00102 0.00067 -0.00261
Se5 -0.00068 0.00019 -0.00180
Se6 -0.00018 0.00877 0.00113
Se7 -0.00021 -0.00034 -0.00086
Se8 -0.00095 0.00069 -0.00254
Se9 0.00058 0.00040 0.00213
Se10 0.00024 0.00925 -0.00026
Se11 -0.00010 -0.00011 -0.00079
Se12 0.00131 0.00078 0.00158
Se13 -0.00067 0.00052 0.00190
Se14 0.00025 -0.05676 -0.00007
Se15 -0.00044 0.00016 0.00018
Se16 -0.00103 0.00059 0.00143
Ba1 0.00657 0.00854 -0.00012
Ba2 -0.00025 0.00284 -0.00009
Ba3 -0.00018 -0.00082 -0.00123
Ba4 -0.00058 -0.00115 0.00006
Ba5 -0.00006 0.00178 0.00089
Ba6 -0.00692 0.00891 -0.00019
Ba7 -0.00024 -0.00205 -0.00024
Ba8 0.00053 -0.00009 -0.00078
Ba9 -0.00012 0.00001 0.00050
Ba10 0.00012 -0.00229 0.00141
Ba11 0.00726 0.00945 -0.00165
Ba12 0.00015 -0.00148 0.00133
Ba13 0.00008 0.00063 -0.00013
Ba14 -0.00003 0.00053 0.00104
Ba15 0.00007 -0.00234 0.00103
Ba16 -0.00718 0.00922 -0.00087
Ba17 0.00017 0.00148 0.00125
Ba18 0.00071 0.00037 -0.00054
Ba19 -0.00079 0.00047 0.00015
Ba20 -0.00004 0.00379 0.00170

Se14 moved by 0.00001 -0.01500 0.00000
N1 -0.00052 -0.00140 -0.00003
N2 -0.00026 -0.00015 -0.00054
N3 0.00152 -0.00043 0.00100
N4 0.00001 0.00060 0.00096
N5 0.00091 0.00121 -0.00054
N6 0.00098 0.00010 0.00111
N7 0.00084 0.00137 0.00103
N8 0.00378 0.00390 -0.00062
V1 -0.00229 0.00096 -0.00072
V2 -0.00187 -0.00116 -0.00102
V3 -0.00027 -0.00030 -0.00130
V4 -0.00144 -0.00429 0.00019
Se1 -0.00071 -0.00041 0.00216
Se2 -0.00019 0.00374 -0.00034
Se3 -0.00034 -0.00049 -0.00093
Se4 -0.00146 -0.00066 0.00205
Se5 0.00075 -0.00044 0.00206
Se6 -0.00015 -0.00893 0.00125
Se7 -0.00021 0.00005 -0.00084
Se8 0.00116 -0.00053 0.00173
Se9 -0.00074 -0.00011 -0.00147
Se10 0.00018 -0.00933 -0.00006
Se11 -0.00008 0.00021 -0.00092
Se12 -0.00099 -0.00049 -0.00283
Se13 0.00082 -0.00018 -0.00186
Se14 0.00002 0.05674 0.00048
Se15 -0.00046 -0.00031 0.00015
Se16 0.00106 -0.00056 -0.00261
Ba1 -0.00694 -0.00890 -0.00165
Ba2 -0.00017 -0.00316 -0.00030
Ba3 -0.00038 -0.00092 -0.00021
Ba4 -0.00076 -0.00126 0.00105
Ba5 -0.00004 -0.00170 0.00083
Ba6 0.00734 -0.00939 -0.00096
Ba7 -0.00024 0.00217 -0.00009
Ba8 0.00055 -0.00006 0.00025
Ba9 0.00003 0.00006 0.00138
Ba10 0.00014 0.00162 0.00145
Ba11 -0.00705 -0.00904 -0.00058
Ba12 0.00013 0.00156 0.00131
Ba13 -0.00003 0.00063 -0.00110
Ba14 -0.00020 0.00041 0.00001
Ba15 0.00008 0.00212 0.00114
Ba16 0.00678 -0.00870 -0.00033
Ba17 0.00016 -0.00140 0.00121
Ba18 0.00093 0.00030 -0.00158
Ba19 -0.00060 0.00048 -0.00092
Ba20 0.00027 -0.00355 0.00167

Se14 moved by -0.00354 -0.00350 0.01415
N1 -0.00072 -0.00165 0.00161
N2 -0.00080 0.00002 0.00087
N3 0.00157 0.00037 0.00203
N4 -0.00035 0.00076 0.00884
N5 -0.00062 0.00056 0.00053
N6 0.00186 -0.00112 0.00357
N7 0.00065 0.00164 0.00200
N8 0.00406 0.00455 0.00117
V1 -0.00191 0.00090 -0.00197
V2 0.00041 -0.00258 -0.00378
V3 -0.00076 0.00037 -0.00310
V4 -0.00134 -0.00498 -0.00133
Se1 -0.00192 -0.00200 0.00189
Se2 -0.00242 0.00091 -0.00330
Se3 -0.00016 -0.00020 0.00099
Se4 -0.00271 -0.00247 0.00175
Se5 0.00181 -0.00174 0.00091
Se6 -0.00221 -0.00204 -0.00016
Se7 -0.00008 -0.00002 0.00053
Se8 0.00201 -0.00168 0.00049
Se9 0.00133 0.00155 0.00017
Se10 0.00102 -0.00209 -0.00304
Se11 -0.00001 0.00027 0.00553
Se12 0.00173 0.00168 -0.00063
Se13 -0.00149 0.00188 0.00072
Se14 0.01372 0.01295 -0.04928
Se15 -0.00047 0.00008 0.00150
Se16 -0.00180 0.00189 0.00021
Ba1 -0.00247 -0.00252 0.00373
Ba2 -0.00099 -0.00096 0.01740
Ba3 -0.00064 -0.00114 -0.00207
Ba4 -0.00126 -0.00158 -0.00122
Ba5 0.00042 -0.00041 0.00045
Ba6 -0.00148 0.00045 0.00425
Ba7 -0.00059 0.00050 -0.00021
Ba8 0.00101 -0.00039 -0.00221
Ba9 0.00033 -0.00024 -0.00066
Ba10 0.00056 0.00015 0.00230
Ba11 -0.00496 -0.00482 0.00394
Ba12 0.00051 0.00038 0.00144
Ba13 0.00016 0.00116 -0.00281
Ba14 0.00016 0.00098 -0.00171
Ba15 -0.00028 0.00032 0.00077
Ba16 0.00037 -0.00113 0.00419
Ba17 0.00070 -0.00026 0.00116
Ba18 0.00066 0.00070 -0.00289
Ba19 -0.00095 0.00081 -0.00214
Ba20 -0.00160 0.00017 0.00764

Se14 moved by 0.00354 0.00350 -0.01415
N1 -0.00012 -0.00014 -0.00216
N2 0.00051 -0.00004 -0.00194
N3 0.00134 -0.00109 0.00034
N4 0.00066 0.00010 -0.00643
N5 0.00264 0.00143 -0.00166
N6 0.00017 0.00041 -0.00120
N7 0.00101 0.00099 -0.00040
N8 0.00353 0.00367 -0.00185
V1 -0.00281 0.00051 0.00083
V2 -0.00421 0.00064 0.00171
V3 0.00022 -0.00076 0.00027
V4 -0.00175 -0.00347 0.00170
Se1 0.00175 0.00181 -0.00125
Se2 0.00194 -0.00068 0.00255
Se3 -0.00056 -0.00030 -0.00287
Se4 0.00223 0.00243 -0.00232
Se5 -0.00176 0.00152 -0.00061
Se6 0.00188 0.00188 0.00253
Se7 -0.00033 -0.00027 -0.00223
Se8 -0.00177 0.00181 -0.00133
Se9 -0.00151 -0.00128 0.00053
Se10 -0.00060 0.00202 0.00273
Se11 -0.00018 -0.00017 -0.00733
Se12 -0.00140 -0.00136 -0.00067
Se13 0.00166 -0.00157 -0.00064
Se14 -0.01347 -0.01300 0.05002
Se15 -0.00043 -0.00023 -0.00116
Se16 0.00182 -0.00182 -0.00142
Ba1 0.00258 0.00255 -0.00549
Ba2 0.00053 0.00060 -0.01919
Ba3 0.00008 -0.00059 0.00062
Ba4 -0.00008 -0.00084 0.00234
Ba5 -0.00051 0.00049 0.00129
Ba6 0.00132 -0.00045 -0.00535
Ba7 0.00011 -0.00038 -0.00018
Ba8 0.00006 0.00024 0.00167
Ba9 -0.00042 0.00032 0.00254
Ba10 -0.00030 -0.00082 0.00061
Ba11 0.00475 0.00489 -0.00608
Ba12 -0.00023 -0.00030 0.00115
Ba13 -0.00012 0.00009 0.00157
Ba14 -0.00039 -0.00003 0.00275
Ba15 0.00043 -0.00053 0.00146
Ba16 -0.00020 0.00117 -0.00534
Ba17 -0.00038 0.00034 0.00127
Ba18 0.00099 -0.00004 0.00076
Ba19 -0.00044 0.00014 0.00137
Ba20 0.00184 0.00011 -0.00345

Se15 moved by 0.01500 0.00000 0.00000
N1 -0.00002 -0.00070 -0.00052
N2 -0.00118 0.00058 -0.00092
N3 0.00255 0.00005 0.00037
N4 0.00159 -0.00075 0.00010
N5 0.00591 -0.00211 -0.01258
N6 -0.00088 0.00022 0.00320
N7 -0.00147 0.00470 0.00113
N8 0.00216 0.00258 0.00083
V1 -0.00285 0.00009 -0.00031
V2 -0.00511 -0.00115 -0.00188
V3 0.01193 -0.00093 0.00099
V4 0.00022 -0.00450 -0.00014
Se1 0.00046 -0.00111 0.00170
Se2 0.00007 0.00013 -0.00031
Se3 0.00679 -0.00027 -0.00071
Se4 -0.00033 0.00002 -0.00041
Se5 0.00008 0.00033 -0.00158
Se6 0.00004 -0.00009 0.00116
Se7 0.00732 0.00015 -0.00047
Se8 0.00023 0.00011 -0.00025
Se9 -0.00006 -0.00048 -0.00127
Se10 0.00010 -0.00003 0.00020
Se11 -0.00269 0.00025 -0.00105
Se12 0.00026 0.00010 -0.00037
Se13 0.00043 0.00092 0.00142
Se14 -0.00007 0.00001 0.00010
Se15 -0.06493 -0.00302 0.00796
Se16 -0.00007 0.00004 -0.00078
Ba1 0.00011 -0.00003 -0.00047
Ba2 0.00089 -0.00020 -0.00001
Ba3 0.01178 -0.01170 -0.00033
Ba4 -0.00189 -0.00073 -0.00118
Ba5 0.00004 0.00001 0.00056
Ba6 -0.00010 -0.00006 -0.00097
Ba7 0.00255 0.00008 -0.00035
Ba8 0.01138 0.00863 0.00104
Ba9 0.00066 -0.00043 0.00199
Ba10 0.00018 -0.00033 0.00137
Ba11 -0.00021 0.00002 -0.00154
Ba12 -0.00188 0.00012 0.00178
Ba13 0.00597 -0.00445 -0.00026
Ba14 0.00022 0.00074 0.00064
Ba15 0.00003 -0.00009 0.00113
Ba16 0.00010 0.00010 -0.00014
Ba17 -0.00120 -0.00002 0.00145
Ba18 0.01237 0.01270 -0.00119
Ba19 -0.00141 0.00045 -0.00108
Ba20 0.00000 0.00008 0.00204

Se15 moved by -0.01500 0.00000 0.00000
N1 -0.00082 -0.00107 -0.00003
N2 0.00084 -0.00060 -0.00016
N3 0.00036 -0.00078 0.00198
N4 -0.00127 0.00160 0.00222
N5 -0.00392 0.00406 0.01130
N6 0.00291 -0.00095 -0.00081
N7 0.00313 -0.00208 0.00050
N8 0.00545 0.00563 -0.00151
V1 -0.00188 0.00132 -0.00081
V2 0.00133 -0.00075 -0.00017
V3 -0.01244 0.00062 -0.00373
V4 -0.00329 -0.00393 0.00050
Se1 -0.00065 0.00091 -0.00108
Se2 -0.00055 0.00011 -0.00044
Se3 -0.00756 -0.00024 -0.00118
Se4 -0.00011 -0.00003 -0.00017
Se5 -0.00001 -0.00056 0.00185
Se6 -0.00038 -0.00007 0.00123
Se7 -0.00773 -0.00043 -0.00125
Se8 -0.00002 0.00003 -0.00057
Se9 -0.00011 0.00075 0.00194
Se10 0.00032 -0.00004 -0.00051
Se11 0.00251 -0.00015 -0.00071
Se12 0.00006 0.00021 -0.00090
Se13 -0.00028 -0.00061 -0.00136
Se14 0.00037 -0.00001 0.00024
Se15 0.06399 0.00268 -0.00751
Se16 0.00010 0.00001 -0.00042
Ba1 0.00002 0.00007 -0.00126
Ba2 -0.00132 -0.00012 -0.00046
Ba3 -0.01271 0.01054 -0.00114
Ba4 0.00053 -0.00168 0.00232
Ba5 -0.00014 0.00008 0.00115
Ba6 0.00000 0.00001 -0.00015
Ba7 -0.00303 0.00006 -0.00002
Ba8 -0.00984 -0.00825 -0.00157
Ba9 -0.00073 0.00052 -0.00013
Ba10 0.00008 -0.00034 0.00152
Ba11 -0.00010 -0.00005 -0.00065
Ba12 0.00217 -0.00004 0.00082
Ba13 -0.00563 0.00532 -0.00099
Ba14 -0.00043 0.00020 0.00041
Ba15 0.00012 -0.00013 0.00107
Ba16 0.00001 0.00000 -0.00103
Ba17 0.00153 0.00009 0.00099
Ba18 -0.01107 -0.01263 -0.00090
Ba19 0.00000 0.00050 0.00032
Ba20 0.00023 0.00017 0.00135

Se15 moved by -0.00001 0.01500 0.00000
N1 -0.00010 -0.00043 -0.00062
N2 0.00057 0.00113 -0.00118
N3 0.00222 -0.00095 -0.00017
N4 -0.00017 0.00088 0.00174
N5 -0.00142 -0.00323 0.00063
N6 0.00318 -0.00720 0.00383
N7 -0.00006 0.00772 0.00901
N8 0.00509 0.00834 -0.00314
V1 -0.00288 0.00037 -0.00040
V2 -0.00078 -0.00061 -0.00101
V3 -0.00059 0.02057 0.00158
V4 -0.00316 -0.00889 -0.00061
Se1 -0.00074 0.00020 -0.00099
Se2 -0.00025 0.00047 -0.00012
Se3 -0.00031 -0.00274 -0.00141
Se4 -0.00033 0.00016 0.00001
Se5 0.00055 0.00024 -0.00174
Se6 -0.00017 -0.00035 0.00133
Se7 -0.00032 0.00784 -0.00084
Se8 0.00020 0.00025 -0.00005
Se9 -0.00098 0.00080 0.00250
Se10 0.00023 -0.00010 0.00025
Se11 -0.00016 0.00571 -0.00051
Se12 0.00025 -0.00001 -0.00057
Se13 0.00055 0.00047 0.00159
Se14 0.00016 0.00023 0.00039
Se15 -0.00294 -0.07414 -0.01501
Se16 -0.00001 -0.00013 -0.00078
Ba1 0.00009 -0.00003 -0.00160
Ba2 -0.00019 -0.00175 -0.00062
Ba3 -0.01135 0.01162 -0.00102
Ba4 -0.00080 -0.00010 0.00218
Ba5 0.00013 -0.00002 -0.00031
Ba6 -0.00008 -0.00007 -0.00117
Ba7 -0.00028 0.00314 0.00012
Ba8 0.00840 0.00828 0.00114
Ba9 -0.00084 0.00088 0.00432
Ba10 0.00018 -0.00038 0.00143
Ba11 -0.00020 0.00000 -0.00091
Ba12 0.00010 0.00147 0.00124
Ba13 -0.00447 0.00654 -0.00005
Ba14 0.00028 -0.00030 0.00011
Ba15 0.00003 -0.00013 0.00108
Ba16 0.00009 0.00006 -0.00023
Ba17 0.00015 -0.00152 0.00114
Ba18 0.01269 0.01601 -0.00099
Ba19 -0.00156 -0.00047 -0.00086
Ba20 0.00004 0.00016 0.00138

Se15 moved by 0.00001 -0.01500 0.00000
N1 -0.00075 -0.00134 0.00008
N2 -0.00089 -0.00114 0.00010
N3 0.00069 0.00020 0.00252
N4 0.00046 0.00001 0.00062
N5 0.00334 0.00524 -0.00169
N6 -0.00122 0.00654 -0.00147
N7 0.00169 -0.00518 -0.00756
N8 0.00251 -0.00009 0.00243
V1 -0.00184 0.00104 -0.00073
V2 -0.00298 -0.00129 -0.00106
V3 0.00017 -0.02114 -0.00473
V4 0.00007 0.00046 0.00099
Se1 0.00055 -0.00038 0.00161
Se2 -0.00023 -0.00023 -0.00062
Se3 -0.00038 0.00223 -0.00048
Se4 -0.00011 -0.00017 -0.00059
Se5 -0.00048 -0.00045 0.00201
Se6 -0.00016 0.00018 0.00106
Se7 -0.00013 -0.00813 -0.00088
Se8 0.00002 -0.00011 -0.00077
Se9 0.00080 -0.00054 -0.00181
Se10 0.00019 0.00003 -0.00058
Se11 -0.00002 -0.00558 -0.00125
Se12 0.00007 0.00032 -0.00070
Se13 -0.00040 -0.00017 -0.00152
Se14 0.00014 -0.00024 -0.00006
Se15 0.00265 0.07427 0.01595
Se16 0.00004 0.00018 -0.00042
Ba1 0.00003 0.00007 -0.00013
Ba2 -0.00024 0.00142 0.00013
Ba3 0.01015 -0.01281 -0.00048
Ba4 -0.00055 -0.00230 -0.00106
Ba5 -0.00023 0.00011 0.00203
Ba6 -0.00002 0.00002 0.00005
Ba7 -0.00020 -0.00301 -0.00054
Ba8 -0.00689 -0.00813 -0.00167
Ba9 0.00075 -0.00078 -0.00244
Ba10 0.00008 -0.00029 0.00145
Ba11 -0.00011 -0.00003 -0.00129
Ba12 0.00018 -0.00138 0.00137
Ba13 0.00492 -0.00563 -0.00122
Ba14 -0.00051 0.00123 0.00095
Ba15 0.00012 -0.00009 0.00112
Ba16 0.00002 0.00004 -0.00094
Ba17 0.00018 0.00160 0.00130
Ba18 -0.01181 -0.01609 -0.00112
Ba19 0.00016 0.00141 0.00010
Ba20 0.00019 0.00009 0.00201

Se15 moved by -0.00354 -0.00350 0.01415
N1 -0.00073 -0.00067 0.00147
N2 -0.00287 -0.00043 -0.00054
N3 0.00066 -0.00183 0.00030
N4 -0.00162 0.00225 0.00432
N5 -0.01114 0.00496 0.00798
N6 -0.00055 -0.00030 0.00329
N7 0.00074 -0.00121 0.00009
N8 0.00543 0.00229 0.00003
V1 -0.00169 0.00170 -0.00030
V2 0.00400 0.00008 -0.00104
V3 0.00082 0.00697 0.02182
V4 0.00018 -0.00076 0.00096
Se1 0.00196 -0.00203 0.00095
Se2 -0.00034 0.00004 0.00140
Se3 -0.00161 0.00022 -0.00477
Se4 -0.00027 0.00025 0.00172
Se5 -0.00195 -0.00249 0.00139
Se6 -0.00022 -0.00001 0.00264
Se7 -0.00222 -0.00288 -0.00276
Se8 0.00020 0.00033 0.00143
Se9 -0.00203 0.00259 0.00112
Se10 0.00020 -0.00008 0.00487
Se11 0.00059 -0.00110 -0.00460
Se12 0.00026 -0.00012 0.00127
Se13 0.00180 0.00188 -0.00022
Se14 0.00021 -0.00005 0.00147
Se15 0.02257 0.00376 -0.05871
Se16 -0.00020 -0.00023 0.00152
Ba1 0.00043 -0.00035 -0.00286
Ba2 -0.00054 0.00016 0.00031
Ba3 0.00113 -0.00373 0.00337
Ba4 -0.00212 -0.00038 -0.00069
Ba5 0.00005 -0.00009 -0.00189
Ba6 -0.00039 -0.00040 -0.00227
Ba7 -0.00028 -0.00056 0.01345
Ba8 -0.00614 -0.00619 0.00377
Ba9 0.00212 0.00195 -0.00331
Ba10 0.00013 -0.00035 -0.00020
Ba11 -0.00050 0.00037 -0.00300
Ba12 0.00079 -0.00023 0.00175
Ba13 -0.00105 0.00185 0.00450
Ba14 0.00053 -0.00018 -0.00039
Ba15 0.00005 -0.00033 -0.00126
Ba16 0.00040 0.00042 -0.00275
Ba17 0.00057 0.00033 0.00202
Ba18 -0.00534 -0.00548 0.00399
Ba19 -0.00205 -0.00023 -0.00091
Ba20 0.00007 0.00027 -0.00064

Se15 moved by 0.00354 0.00350 -0.01415
N1 -0.00013 -0.00112 -0.00197
N2 0.00260 0.00042 -0.00052
N3 0.00224 0.00108 0.00209
N4 0.00189 -0.00135 -0.00193
N5 0.01317 -0.00308 -0.00919
N6 0.00255 -0.00044 -0.00092
N7 0.00086 0.00381 0.00164
N8 0.00214 0.00594 -0.00071
V1 -0.00302 -0.00027 -0.00087
V2 -0.00774 -0.00201 -0.00106
V3 -0.00114 -0.00798 -0.02634
V4 -0.00329 -0.00772 -0.00060
Se1 -0.00213 0.00182 -0.00035
Se2 -0.00015 0.00020 -0.00214
Se3 0.00088 -0.00072 0.00286
Se4 -0.00017 -0.00026 -0.00229
Se5 0.00200 0.00223 -0.00111
Se6 -0.00011 -0.00015 -0.00025
Se7 0.00180 0.00259 0.00105
Se8 0.00001 -0.00019 -0.00224
Se9 0.00184 -0.00229 -0.00045
Se10 0.00022 0.00000 -0.00513
Se11 -0.00078 0.00118 0.00283
Se12 0.00006 0.00042 -0.00254
Se13 -0.00163 -0.00156 0.00026
Se14 0.00009 0.00004 -0.00113
Se15 -0.02378 -0.00304 0.05949
Se16 0.00023 0.00027 -0.00271
Ba1 -0.00029 0.00038 0.00113
Ba2 0.00011 -0.00048 -0.00076
Ba3 -0.00164 0.00193 -0.00477
Ba4 0.00080 -0.00204 0.00181
Ba5 -0.00015 0.00017 0.00361
Ba6 0.00028 0.00034 0.00115
Ba7 -0.00013 0.00071 -0.01272
Ba8 0.00731 0.00613 -0.00422
Ba9 -0.00224 -0.00188 0.00520
Ba10 0.00013 -0.00033 0.00308
Ba11 0.00019 -0.00039 0.00079
Ba12 -0.00049 0.00031 0.00088
Ba13 0.00106 -0.00059 -0.00571
Ba14 -0.00078 0.00111 0.00143
Ba15 0.00010 0.00011 0.00344
Ba16 -0.00028 -0.00031 0.00157
Ba17 -0.00023 -0.00025 0.00045
Ba18 0.00693 0.00606 -0.00618
Ba19 0.00069 0.00118 0.00015
Ba20 0.00016 -0.00002 0.00402

Se16 moved by 0.01500 0.00000 0.00000
N1 -0.00022 -0.00023 0.00329
N2 -0.00159 -0.00054 -0.00049
N3 0.00092 -0.00064 0.00231
N4 0.00028 0.00031 0.00445
N5 -0.00111 0.00118 -0.00067
N6 0.00131 0.00094 -0.00255
N7 0.00097 0.00148 0.00079
N8 0.00394 0.00357 -0.00120
V1 -0.00147 0.00114 -0.00195
V2 -0.00002 -0.00094 -0.00238
V3 0.00086 -0.00116 0.00004
V4 -0.00081 -0.00363 0.00024
Se1 0.00015 -0.00008 0.00034
Se2 0.00005 0.00097 0.00131
Se3 -0.00025 -0.00031 -0.00057
Se4 -0.00341 -0.00043 -0.00032
Se5 0.00001 -0.00013 -0.00003
Se6 -0.00004 -0.00060 0.00353
Se7 -0.00016 -0.00005 -0.00056
Se8 0.00888 -0.00020 -0.00097
Se9 -0.00036 0.00013 0.00034
Se10 0.00073 0.00083 -0.00190
Se11 -0.00007 0.00003 -0.00117
Se12 0.00967 0.00057 -0.00065
Se13 0.00044 0.00015 0.00005
Se14 0.00081 -0.00105 -0.00185
Se15 -0.00054 -0.00010 -0.00009
Se16 -0.05282 -0.00108 0.00366
Ba1 0.00150 0.00016 -0.00086
Ba2 -0.00024 -0.00016 0.00038
Ba3 -0.00058 -0.00090 -0.00063
Ba4 -0.00336 -0.00122 0.00062
Ba5 0.00799 0.00579 0.00077
Ba6 -0.00163 0.00011 -0.00068
Ba7 -0.00025 0.00006 0.00034
Ba8 0.00095 -0.00012 -0.00004
Ba9 0.00415 -0.00021 -0.00499
Ba10 0.00949 -0.00740 0.00197
Ba11 -0.00228 -0.00016 -0.00131
Ba12 0.00015 0.00002 0.00067
Ba13 0.00026 0.00072 -0.00061
Ba14 0.00093 0.00059 0.00014
Ba15 0.00810 0.00628 0.00059
Ba16 0.00353 -0.00007 -0.00019
Ba17 0.00016 0.00006 0.00074
Ba18 0.00057 0.00037 -0.00092
Ba19 -0.00172 0.00033 -0.00041
Ba20 0.00619 -0.00444 0.00151

Se16 moved by -0.01500 0.00000 0.00000
N1 -0.00065 -0.00156 -0.00379
N2 0.00128 0.00051 -0.00059
N3 0.00197 -0.00010 0.00007
N4 0.00001 0.00056 -0.00208
N5 0.00312 0.00082 -0.00047
N6 0.00075 -0.00165 0.00496
N7 0.00069 0.00116 0.00081
N8 0.00367 0.00464 0.00052
V1 -0.00324 0.00028 0.00079
V2 -0.00377 -0.00099 0.00031
V3 -0.00142 0.00077 -0.00287
V4 -0.00228 -0.00483 0.00013
Se1 -0.00033 -0.00011 0.00028
Se2 -0.00051 -0.00073 -0.00207
Se3 -0.00047 -0.00019 -0.00132
Se4 0.00297 0.00041 -0.00026
Se5 0.00005 -0.00011 0.00033
Se6 -0.00028 0.00043 -0.00116
Se7 -0.00026 -0.00024 -0.00115
Se8 -0.00866 0.00034 0.00014
Se9 0.00018 0.00015 0.00033
Se10 -0.00033 -0.00091 0.00157
Se11 -0.00012 0.00007 -0.00058
Se12 -0.00936 -0.00026 -0.00062
Se13 -0.00028 0.00016 0.00000
Se14 -0.00052 0.00104 0.00217
Se15 -0.00036 -0.00004 0.00043
Se16 0.05281 0.00099 -0.00494
Ba1 -0.00137 -0.00013 -0.00086
Ba2 -0.00018 -0.00017 -0.00084
Ba3 0.00001 -0.00084 -0.00081
Ba4 0.00201 -0.00120 0.00046
Ba5 -0.00846 -0.00616 0.00099
Ba6 0.00152 -0.00016 -0.00041
Ba7 -0.00023 0.00007 -0.00070
Ba8 0.00013 -0.00003 -0.00049
Ba9 -0.00419 0.00029 0.00684
Ba10 -0.00965 0.00725 0.00086
Ba11 0.00197 0.00013 -0.00085
Ba12 0.00014 0.00006 0.00195
Ba13 -0.00022 0.00053 -0.00063
Ba14 -0.00115 0.00035 0.00090
Ba15 -0.00754 -0.00602 0.00163
Ba16 -0.00342 0.00018 -0.00093
Ba17 0.00017 0.00002 0.00172
Ba18 0.00107 0.00029 -0.00121
Ba19 0.00033 0.00062 -0.00038
Ba20 -0.00561 0.00427 0.00191

Se16 moved by -0.00001 0.01500 0.00000
N1 -0.00020 -0.00077 0.00398
N2 -0.00076 -0.00026 0.00005
N3 0.00137 -0.00125 0.00113
N4 -0.00012 0.00058 -0.00199
N5 0.00136 0.00061 -0.00110
N6 0.00112 -0.00010 -0.00248
N7 0.00094 0.00166 0.00071
N8 0.00407 0.00403 0.00013
V1 -0.00156 0.00203 -0.00237
V2 -0.00269 -0.00017 0.00017
V3 0.00055 -0.00112 -0.00005
V4 -0.00126 -0.00461 0.00015
Se1 -0.00012 -0.00040 0.00022
Se2 0.00058 0.00062 0.00138
Se3 -0.00037 -0.00035 -0.00118
Se4 0.00020 0.00946 -0.00012
Se5 0.00004 -0.00015 0.00013
Se6 -0.00070 0.00013 -0.00129
Se7 -0.00017 -0.00001 -0.00069
Se8 -0.00031 0.00903 0.00042
Se9 -0.00006 0.00040 0.00026
Se10 0.00106 0.00032 -0.00182
Se11 -0.00011 0.00011 -0.00077
Se12 -0.00028 -0.00318 -0.00049
Se13 0.00007 0.00053 -0.00002
Se14 -0.00079 0.00058 0.00204
Se15 -0.00044 -0.00023 -0.00013
Se16 -0.00092 -0.05085 0.00125
Ba1 -0.00008 -0.00199 -0.00071
Ba2 -0.00022 -0.00020 -0.00070
Ba3 -0.00036 -0.00076 -0.00075
Ba4 -0.00077 -0.00034 0.00064
Ba5 0.00546 0.00764 0.00084
Ba6 0.00008 -0.00162 -0.00047
Ba7 -0.00022 0.00006 0.00038
Ba8 0.00066 0.00005 -0.00031
Ba9 -0.00024 0.00382 0.00118
Ba10 -0.00748 0.00933 0.00076
Ba11 0.00000 0.00148 -0.00104
Ba12 0.00013 0.00005 0.00199
Ba13 0.00012 0.00043 -0.00045
Ba14 -0.00002 -0.00255 0.00027
Ba15 0.00648 0.00830 0.00059
Ba16 -0.00007 0.00353 -0.00070
Ba17 0.00017 0.00002 0.00078
Ba18 0.00072 0.00027 -0.00086
Ba19 -0.00094 -0.00029 -0.00061
Ba20 -0.00386 0.00610 0.00173

Se16 moved by 0.00001 -0.01500 0.00000
N1 -0.00065 -0.00104 -0.00448
N2 0.00044 0.00022 -0.00112
N3 0.00153 0.00052 0.00123
N4 0.00042 0.00029 0.00437
N5 0.00066 0.00139 -0.00003
N6 0.00093 -0.00059 0.00489
N7 0.00071 0.00097 0.00089
N8 0.00353 0.00418 -0.00081
V1 -0.00315 -0.00059 0.00121
V2 -0.00111 -0.00177 -0.00224
V3 -0.00111 0.00073 -0.00278
V4 -0.00183 -0.00384 0.00022
Se1 -0.00007 0.00020 0.00040
Se2 -0.00106 -0.00036 -0.00214
Se3 -0.00035 -0.00015 -0.00071
Se4 -0.00063 -0.00947 -0.00046
Se5 0.00003 -0.00009 0.00017
Se6 0.00038 -0.00031 0.00365
Se7 -0.00025 -0.00028 -0.00101
Se8 0.00052 -0.00889 -0.00125
Se9 -0.00011 -0.00012 0.00041
Se10 -0.00064 -0.00041 0.00150
Se11 -0.00007 -0.00001 -0.00098
Se12 0.00061 0.00349 -0.00078
Se13 0.00009 -0.00022 0.00007
Se14 0.00109 -0.00057 -0.00172
Se15 -0.00046 0.00008 0.00046
Se16 0.00107 0.05081 -0.00243
Ba1 0.00020 0.00203 -0.00098
Ba2 -0.00020 -0.00012 0.00024
Ba3 -0.00020 -0.00098 -0.00069
Ba4 -0.00058 -0.00208 0.00047
Ba5 -0.00603 -0.00795 0.00091
Ba6 -0.00019 0.00157 -0.00063
Ba7 -0.00026 0.00007 -0.00074
Ba8 0.00042 -0.00020 -0.00021
Ba9 0.00017 -0.00374 0.00058
Ba10 0.00720 -0.00955 0.00207
Ba11 -0.00031 -0.00150 -0.00116
Ba12 0.00015 0.00003 0.00063
Ba13 -0.00007 0.00083 -0.00079
Ba14 -0.00021 0.00349 0.00074
Ba15 -0.00587 -0.00816 0.00163
Ba16 0.00017 -0.00343 -0.00040
Ba17 0.00016 0.00006 0.00168
Ba18 0.00093 0.00039 -0.00127
Ba19 -0.00045 0.00124 -0.00018
Ba20 0.00449 -0.00619 0.00169

Se16 moved by -0.00354 -0.00350 0.01415
N1 0.00091 0.00049 -0.00406
N2 0.00148 0.00285 0.00127
N3 0.00374 0.00011 0.00345
N4 0.00130 -0.00047 -0.00006
N5 0.00300 -0.00147 0.00130
N6 -0.00085 -0.00362 0.00308
N7 0.00023 0.00168 0.00150
N8 0.00137 0.00600 0.00142
V1 -0.00418 -0.00153 0.00002
V2 -0.00403 -0.00049 -0.00149
V3 -0.00076 0.00145 -0.00380
V4 -0.00173 -0.00524 -0.00121
Se1 -0.00010 -0.00004 0.00193
Se2 0.00136 0.00176 -0.00001
Se3 -0.00003 -0.00030 0.00085
Se4 0.00026 -0.00223 -0.00354
Se5 0.00008 -0.00018 0.00527
Se6 0.00166 -0.00180 0.00168
Se7 0.00009 0.00011 0.00084
Se8 -0.00119 -0.00277 -0.00182
Se9 -0.00008 0.00008 0.00193
Se10 -0.00197 -0.00214 0.00162
Se11 -0.00027 0.00026 0.00135
Se12 -0.00202 0.00099 -0.00378
Se13 0.00003 0.00008 0.00197
Se14 -0.00168 0.00200 0.00102
Se15 -0.00060 -0.00021 0.00233
Se16 0.01697 0.01391 -0.06131
Ba1 -0.00025 0.00041 -0.00087
Ba2 0.00013 -0.00052 -0.00261
Ba3 0.00000 -0.00063 -0.00242
Ba4 0.00019 -0.00118 0.00084
Ba5 -0.00417 -0.00371 0.00537
Ba6 0.00029 0.00023 -0.00020
Ba7 0.00005 0.00041 -0.00264
Ba8 0.00016 -0.00014 -0.00329
Ba9 -0.00553 -0.00139 0.02863
Ba10 -0.00021 -0.00109 0.00562
Ba11 0.00024 -0.00026 -0.00105
Ba12 -0.00013 0.00033 -0.00076
Ba13 -0.00024 0.00079 -0.00243
Ba14 -0.00058 0.00103 0.00120
Ba15 -0.00285 -0.00281 0.00651
Ba16 -0.00113 -0.00039 0.01293
Ba17 -0.00014 -0.00026 -0.00065
Ba18 0.00136 0.00024 -0.00308
Ba19 -0.00047 0.00060 0.00028
Ba20 0.00031 -0.00096 0.00695

Se16 moved by 0.00354 0.00350 -0.01415
N1 -0.00175 -0.00226 0.00346
N2 -0.00176 -0.00283 -0.00233
N3 -0.00081 -0.00084 -0.00108
N4 -0.00098 0.00133 0.00234
N5 -0.00093 0.00343 -0.00242
N6 0.00285 0.00289 -0.00073
N7 0.00142 0.00096 0.00009
N8 0.00618 0.00225 -0.00211
V1 -0.00057 0.00292 -0.00115
V2 0.00017 -0.00142 -0.00055
V3 0.00022 -0.00182 0.00098
V4 -0.00136 -0.00323 0.00157
Se1 -0.00009 -0.00016 -0.00130
Se2 -0.00185 -0.00153 -0.00071
Se3 -0.00069 -0.00020 -0.00275
Se4 -0.00070 0.00222 0.00297
Se5 -0.00001 -0.00005 -0.00504
Se6 -0.00201 0.00165 0.00073
Se7 -0.00051 -0.00040 -0.00254
Se8 0.00141 0.00290 0.00100
Se9 -0.00010 0.00020 -0.00125
Se10 0.00241 0.00209 -0.00193
Se11 0.00009 -0.00016 -0.00310
Se12 0.00234 -0.00068 0.00251
Se13 0.00013 0.00023 -0.00191
Se14 0.00200 -0.00203 -0.00067
Se15 -0.00030 0.00005 -0.00199
Se16 -0.01659 -0.01380 0.05973
Ba1 0.00038 -0.00038 -0.00088
Ba2 -0.00056 0.00021 0.00215
Ba3 -0.00056 -0.00111 0.00098
Ba4 -0.00151 -0.00123 0.00031
Ba5 0.00397 0.00370 -0.00370
Ba6 -0.00040 -0.00029 -0.00095
Ba7 -0.00053 -0.00029 0.00228
Ba8 0.00090 -0.00001 0.00273
Ba9 0.00512 0.00151 -0.02516
Ba10 0.00051 0.00036 -0.00274
Ba11 -0.00056 0.00023 -0.00117
Ba12 0.00043 -0.00026 0.00338
Ba13 0.00028 0.00047 0.00119
Ba14 0.00035 -0.00008 -0.00012
Ba15 0.00303 0.00262 -0.00427
Ba16 0.00125 0.00044 -0.01522
Ba17 0.00048 0.00034 0.00310
Ba18 0.00028 0.00043 0.00096
Ba19 -0.00092 0.00035 -0.00102
Ba20 -0.00011 0.00125 -0.00357

Ba1 moved by 0.01500 0.00000 0.00000
N1 -0.00045 -0.00098 -0.00092
N2 -0.00013 -0.00005 -0.00051
N3 0.00143 -0.00039 0.00119
N4 0.00010 0.00049 0.00062
N5 0.00110 0.00108 -0.00055
N6 0.00103 -0.00038 0.00182
N7 0.00081 0.00133 0.00080
N8 0.00385 0.00415 -0.00023
V1 -0.00241 0.00060 -0.00043
V2 -0.00201 -0.00086 -0.00089
V3 -0.00039 -0.00012 -0.00159
V4 -0.00159 -0.00432 0.00014
Se1 -0.00179 -0.00003 0.00026
Se2 0.00782 -0.00599 -0.00077
Se3 -0.00040 -0.00026 -0.00133
Se4 0.00294 0.00015 -0.00110
Se5 0.00166 -0.00007 0.00016
Se6 0.00772 0.00608 0.00165
Se7 -0.00024 -0.00017 -0.00115
Se8 -0.00196 0.00022 -0.00040
Se9 0.00356 -0.00004 0.00034
Se10 0.00840 -0.00630 0.00036
Se11 -0.00008 0.00009 -0.00026
Se12 -0.00144 0.00003 -0.00067
Se13 -0.00244 0.00007 0.00007
Se14 0.00914 0.00701 0.00139
Se15 -0.00040 -0.00005 0.00057
Se16 0.00145 -0.00012 -0.00061
Ba1 -0.06296 -0.00206 0.00143
Ba2 0.00140 0.00225 -0.00612
Ba3 -0.00026 -0.00087 -0.00065
Ba4 -0.00066 -0.00119 0.00057
Ba5 0.00073 -0.00088 -0.00300
Ba6 0.01973 0.00018 -0.00069
Ba7 0.00086 -0.00168 -0.00526
Ba8 0.00052 -0.00006 -0.00023
Ba9 -0.00006 0.00008 0.00080
Ba10 0.00152 0.00164 -0.00376
Ba11 0.00832 -0.00023 -0.00127
Ba12 0.00114 0.00154 0.00586
Ba13 0.00004 0.00062 -0.00060
Ba14 -0.00016 0.00045 0.00061
Ba15 0.00079 -0.00089 0.00503
Ba16 -0.00836 -0.00016 -0.00072
Ba17 0.00129 -0.00154 0.00604
Ba18 0.00078 0.00032 -0.00105
Ba19 -0.00071 0.00046 -0.00044
Ba20 0.00080 0.00086 0.00557

Ba1 moved by -0.01500 0.00000 0.00000
N1 -0.00039 -0.00081 0.00038
N2 -0.00017 0.00003 -0.00055
N3 0.00148 -0.00034 0.00118
N4 0.00021 0.00038 0.00172
N5 0.00093 0.00092 -0.00058
N6 0.00099 -0.00033 0.00057
N7 0.00084 0.00130 0.00079
N8 0.00373 0.00408 -0.00046
V1 -0.00231 0.00082 -0.00072
V2 -0.00181 -0.00107 -0.00117
V3 -0.00016 -0.00027 -0.00124
V4 -0.00150 -0.00413 0.00023
Se1 0.00160 -0.00017 0.00036
Se2 -0.00874 0.00673 0.00003
Se3 -0.00033 -0.00024 -0.00056
Se4 -0.00336 -0.00015 0.00041
Se5 -0.00159 -0.00016 0.00012
Se6 -0.00846 -0.00673 0.00073
Se7 -0.00018 -0.00012 -0.00056
Se8 0.00218 -0.00008 -0.00046
Se9 -0.00373 0.00032 0.00038
Se10 -0.00757 0.00575 -0.00066
Se11 -0.00009 0.00002 -0.00149
Se12 0.00176 0.00028 -0.00059
Se13 0.00259 0.00024 0.00003
Se14 -0.00840 -0.00651 -0.00100
Se15 -0.00050 -0.00010 -0.00023
Se16 -0.00142 0.00016 -0.00059
Ba1 0.06306 0.00206 -0.00317
Ba2 -0.00185 -0.00256 0.00563
Ba3 -0.00031 -0.00087 -0.00077
Ba4 -0.00068 -0.00123 0.00055
Ba5 -0.00081 0.00098 0.00475
Ba6 -0.01984 -0.00023 -0.00042
Ba7 -0.00136 0.00180 0.00488
Ba8 0.00056 -0.00009 -0.00031
Ba9 -0.00003 0.00000 0.00108
Ba10 -0.00125 -0.00233 0.00666
Ba11 -0.00863 0.00021 -0.00092
Ba12 -0.00083 -0.00147 -0.00327
Ba13 0.00000 0.00063 -0.00064
Ba14 -0.00007 0.00050 0.00042
Ba15 -0.00065 0.00066 -0.00282
Ba16 0.00847 0.00026 -0.00046
Ba17 -0.00094 0.00163 -0.00361
Ba18 0.00086 0.00034 -0.00107
Ba19 -0.00068 0.00049 -0.00032
Ba20 -0.00059 -0.00060 -0.00217

Ba1 moved by -0.00001 0.01500 0.00000
N1 -0.00040 -0.00086 0.00049
N2 -0.00024 -0.00002 -0.00049
N3 0.00146 -0.00047 0.00118
N4 0.00014 0.00045 0.00058
N5 0.00105 0.00096 -0.00058
N6 0.00107 -0.00040 0.00073
N7 0.00085 0.00136 0.00082
N8 0.00385 0.00420 -0.00022
V1 -0.00229 0.00086 -0.00076
V2 -0.00200 -0.00087 -0.00089
V3 -0.00024 -0.00023 -0.00131
V4 -0.00158 -0.00432 0.00014
Se1 -0.00002 -0.00182 0.00029
Se2 -0.00684 0.00860 0.00006
Se3 -0.00037 -0.00029 -0.00129
Se4 -0.00007 0.00316 -0.00072
Se5 -0.00003 -0.00266 0.00027
Se6 0.00592 0.00798 0.00163
Se7 -0.00020 -0.00012 -0.00055
Se8 -0.00004 0.00160 -0.00045
Se9 -0.00028 0.00383 0.00016
Se10 -0.00553 0.00786 -0.00066
Se11 -0.00006 0.00006 -0.00025
Se12 0.00004 -0.00145 -0.00073
Se13 0.00013 0.00179 0.00003
Se14 0.00716 0.00893 0.00136
Se15 -0.00050 -0.00012 -0.00025
Se16 0.00016 -0.00199 -0.00066
Ba1 -0.00195 -0.06277 0.00107
Ba2 0.00221 0.00128 -0.00606
Ba3 -0.00030 -0.00087 -0.00069
Ba4 -0.00069 -0.00119 0.00058
Ba5 -0.00102 0.00062 0.00472
Ba6 -0.00026 -0.00860 -0.00066
Ba7 -0.00197 0.00124 0.00492
Ba8 0.00055 -0.00010 -0.00028
Ba9 -0.00005 0.00003 0.00089
Ba10 0.00217 0.00103 -0.00382
Ba11 -0.00038 0.00857 -0.00123
Ba12 0.00163 0.00115 0.00594
Ba13 0.00003 0.00064 -0.00062
Ba14 -0.00011 0.00053 0.00044
Ba15 -0.00092 0.00044 -0.00284
Ba16 0.00025 0.01956 -0.00064
Ba17 -0.00142 0.00105 -0.00361
Ba18 0.00081 0.00034 -0.00108
Ba19 -0.00070 0.00045 -0.00045
Ba20 0.00100 0.00057 0.00559

Ba1 moved by 0.00001 -0.01500 0.00000
N1 -0.00044 -0.00093 -0.00103
N2 -0.00007 0.00000 -0.00058
N3 0.00145 -0.00026 0.00119
N4 0.00017 0.00042 0.00176
N5 0.00098 0.00103 -0.00055
N6 0.00096 -0.00031 0.00166
N7 0.00080 0.00128 0.00077
N8 0.00374 0.00403 -0.00046
V1 -0.00242 0.00056 -0.00039
V2 -0.00182 -0.00106 -0.00117
V3 -0.00032 -0.00016 -0.00152
V4 -0.00151 -0.00414 0.00023
Se1 -0.00016 0.00162 0.00033
Se2 0.00585 -0.00793 -0.00080
Se3 -0.00035 -0.00022 -0.00060
Se4 -0.00037 -0.00316 0.00003
Se5 0.00010 0.00242 0.00005
Se6 -0.00674 -0.00858 0.00075
Se7 -0.00022 -0.00016 -0.00115
Se8 0.00025 -0.00146 -0.00038
Se9 0.00010 -0.00355 0.00057
Se10 0.00643 -0.00837 0.00036
Se11 -0.00012 0.00004 -0.00149
Se12 0.00028 0.00176 -0.00054
Se13 0.00003 -0.00148 0.00003
Se14 -0.00635 -0.00851 -0.00097
Se15 -0.00040 -0.00003 0.00058
Se16 -0.00013 0.00204 -0.00057
Ba1 0.00207 0.06280 -0.00281
Ba2 -0.00262 -0.00163 0.00557
Ba3 -0.00027 -0.00087 -0.00073
Ba4 -0.00065 -0.00122 0.00054
Ba5 0.00091 -0.00055 -0.00298
Ba6 0.00016 0.00855 -0.00045
Ba7 0.00150 -0.00109 -0.00530
Ba8 0.00053 -0.00005 -0.00026
Ba9 -0.00005 0.00004 0.00099
Ba10 -0.00192 -0.00168 0.00673
Ba11 0.00007 -0.00859 -0.00096
Ba12 -0.00136 -0.00104 -0.00335
Ba13 0.00001 0.00062 -0.00062
Ba14 -0.00012 0.00041 0.00060
Ba15 0.00107 -0.00065 0.00506
Ba16 -0.00013 -0.01945 -0.00052
Ba17 0.00174 -0.00099 0.00604
Ba18 0.00083 0.00032 -0.00105
Ba19 -0.00069 0.00050 -0.00032
Ba20 -0.00077 -0.00034 -0.00218

Ba1 moved by -0.00354 -0.00350 0.01415
N1 -0.00053 0.00067 -0.00350
N2 0.00046 0.00050 -0.00220
N3 0.00128 -0.00055 0.00036
N4 0.00021 -0.00059 -0.00102
N5 0.00163 0.00038 -0.00203
N6 0.00059 0.00009 -0.00163
N7 0.00120 0.00113 -0.00051
N8 0.00427 0.00436 -0.00188
V1 -0.00297 -0.00011 0.00150
V2 -0.00248 -0.00018 0.00067
V3 0.00036 -0.00072 0.00054
V4 -0.00200 -0.00383 0.00116
Se1 0.00020 0.00028 0.00077
Se2 -0.00106 0.00002 0.00472
Se3 -0.00098 -0.00065 -0.00287
Se4 -0.00130 -0.00083 0.02115
Se5 -0.00031 0.00056 0.00021
Se6 -0.00395 -0.00392 0.00634
Se7 -0.00071 0.00005 -0.00277
Se8 0.00105 -0.00037 -0.00038
Se9 -0.00089 -0.00064 0.01221
Se10 0.00002 -0.00086 0.00489
Se11 0.00060 0.00055 -0.00337
Se12 0.00066 0.00064 -0.00028
Se13 0.00047 -0.00022 0.00014
Se14 -0.00276 -0.00290 0.00461
Se15 -0.00007 -0.00076 -0.00190
Se16 -0.00036 0.00066 -0.00054
Ba1 0.01762 0.01703 -0.06602
Ba2 -0.00650 -0.00635 0.00453
Ba3 -0.00056 -0.00123 0.00376
Ba4 -0.00041 -0.00106 0.00198
Ba5 -0.00377 0.00389 0.00312
Ba6 -0.00456 0.00184 -0.00417
Ba7 -0.00479 0.00490 0.00190
Ba8 0.00040 -0.00003 0.00161
Ba9 -0.00032 0.00009 0.00250
Ba10 -0.00594 -0.00643 0.00576
Ba11 -0.00195 -0.00187 -0.00275
Ba12 0.00389 0.00391 0.00110
Ba13 0.00009 0.00047 0.00091
Ba14 0.00039 0.00043 0.00532
Ba15 0.00383 -0.00357 0.00324
Ba16 0.00186 -0.00437 -0.00415
Ba17 0.00485 -0.00445 0.00319
Ba18 0.00065 0.00031 0.00059
Ba19 -0.00072 0.00043 0.00123
Ba20 0.00333 0.00329 0.00208

Ba1 moved by 0.00354 0.00350 -0.01415
N1 -0.00032 -0.00245 0.00296
N2 -0.00077 -0.00052 0.00113
N3 0.00162 -0.00018 0.00201
N4 0.00010 0.00145 0.00335
N5 0.00040 0.00161 0.00090
N6 0.00144 -0.00080 0.00402
N7 0.00045 0.00151 0.00211
N8 0.00332 0.00387 0.00120
V1 -0.00175 0.00152 -0.00265
V2 -0.00134 -0.00174 -0.00273
V3 -0.00091 0.00033 -0.00336
V4 -0.00109 -0.00463 -0.00080
Se1 -0.00039 -0.00049 -0.00016
Se2 0.00065 0.00015 -0.00547
Se3 0.00026 0.00014 0.00098
Se4 0.00087 0.00086 -0.02022
Se5 0.00038 -0.00081 0.00006
Se6 0.00356 0.00370 -0.00400
Se7 0.00029 -0.00034 0.00106
Se8 -0.00082 0.00051 -0.00044
Se9 0.00067 0.00089 -0.01268
Se10 0.00033 0.00085 -0.00520
Se11 -0.00079 -0.00045 0.00163
Se12 -0.00033 -0.00033 -0.00097
Se13 -0.00033 0.00054 -0.00010
Se14 0.00308 0.00291 -0.00423
Se15 -0.00083 0.00061 0.00223
Se16 0.00039 -0.00060 -0.00064
Ba1 -0.01743 -0.01693 0.06385
Ba2 0.00616 0.00611 -0.00504
Ba3 -0.00001 -0.00052 -0.00522
Ba4 -0.00093 -0.00136 -0.00086
Ba5 0.00364 -0.00376 -0.00138
Ba6 0.00445 -0.00189 0.00305
Ba7 0.00435 -0.00482 -0.00226
Ba8 0.00068 -0.00012 -0.00214
Ba9 0.00023 -0.00001 -0.00062
Ba10 0.00610 0.00566 -0.00282
Ba11 0.00164 0.00184 0.00056
Ba12 -0.00362 -0.00384 0.00155
Ba13 -0.00004 0.00078 -0.00215
Ba14 -0.00061 0.00051 -0.00420
Ba15 -0.00363 0.00332 -0.00103
Ba16 -0.00175 0.00447 0.00298
Ba17 -0.00456 0.00457 -0.00074
Ba18 0.00099 0.00035 -0.00271
Ba19 -0.00067 0.00052 -0.00199
Ba20 -0.00309 -0.00302 0.00129

Ba2 moved by 0.01500 0.00000 0.00000
N1 -0.00038 -0.00092 -0.00024
N2 -0.00010 -0.00012 -0.00045
N3 0.00132 -0.00033 0.00140
N4 0.00023 0.00045 0.00115
N5 0.00111 0.00080 -0.00041
N6 0.00085 -0.00024 0.00102
N7 0.00117 0.00118 0.00059
N8 0.00395 0.00440 -0.00063
V1 -0.00241 0.00083 -0.00053
V2 -0.00197 -0.00104 -0.00089
V3 -0.00006 -0.00026 -0.00124
V4 -0.00112 -0.00427 0.00018
Se1 0.00782 0.00608 -0.00069
Se2 -0.00334 0.00012 -0.00050
Se3 -0.00150 -0.00026 -0.00097
Se4 -0.00025 0.00001 0.00016
Se5 0.00778 -0.00582 0.00064
Se6 -0.00193 -0.00008 0.00118
Se7 -0.00142 -0.00020 -0.00082
Se8 0.00007 0.00006 -0.00082
Se9 0.00766 0.00581 0.00148
Se10 0.00187 -0.00005 -0.00015
Se11 0.00136 0.00010 -0.00041
Se12 0.00014 0.00017 -0.00104
Se13 0.00800 -0.00601 -0.00078
Se14 0.00310 -0.00004 0.00006
Se15 0.00065 -0.00005 0.00011
Se16 -0.00002 0.00002 -0.00024
Ba1 0.00171 0.00243 -0.00655
Ba2 -0.05892 0.00010 -0.00115
Ba3 -0.00004 -0.00048 0.00282
Ba4 -0.00059 -0.00117 0.00064
Ba5 -0.00001 0.00004 0.00092
Ba6 0.00131 -0.00225 0.00491
Ba7 -0.00845 0.00012 -0.00023
Ba8 0.00114 -0.00068 -0.00391
Ba9 -0.00011 0.00003 0.00085
Ba10 0.00024 -0.00033 0.00147
Ba11 0.00125 0.00229 0.00438
Ba12 0.00834 0.00008 0.00136
Ba13 0.00018 0.00145 -0.00433
Ba14 -0.00014 0.00043 0.00043
Ba15 -0.00003 -0.00011 0.00109
Ba16 0.00145 -0.00198 -0.00581
Ba17 0.01952 0.00000 0.00122
Ba18 0.00115 -0.00094 0.00348
Ba19 -0.00062 0.00050 -0.00029
Ba20 0.00004 0.00012 0.00168

Ba2 moved by -0.01500 0.00000 0.00000
N1 -0.00047 -0.00087 -0.00029
N2 -0.00020 0.00010 -0.00063
N3 0.00159 -0.00040 0.00097
N4 0.00007 0.00042 0.00119
N5 0.00092 0.00119 -0.00072
N6 0.00118 -0.00047 0.00137
N7 0.00048 0.00146 0.00100
N8 0.00363 0.00382 -0.00005
V1 -0.00231 0.00058 -0.00062
V2 -0.00184 -0.00088 -0.00117
V3 -0.00050 -0.00013 -0.00159
V4 -0.00197 -0.00419 0.00020
Se1 -0.00761 -0.00582 0.00124
Se2 0.00285 0.00012 -0.00029
Se3 0.00078 -0.00024 -0.00092
Se4 -0.00019 -0.00002 -0.00073
Se5 -0.00813 0.00606 -0.00041
Se6 0.00160 -0.00008 0.00121
Se7 0.00100 -0.00009 -0.00086
Se8 0.00015 0.00008 -0.00001
Se9 -0.00827 -0.00601 -0.00088
Se10 -0.00145 -0.00002 -0.00017
Se11 -0.00154 -0.00001 -0.00106
Se12 0.00018 0.00014 -0.00023
Se13 -0.00743 0.00586 0.00077
Se14 -0.00280 0.00003 0.00020
Se15 -0.00155 -0.00010 0.00024
Se16 0.00004 0.00003 -0.00096
Ba1 -0.00154 -0.00240 0.00486
Ba2 0.05853 -0.00042 0.00079
Ba3 -0.00051 -0.00126 -0.00429
Ba4 -0.00075 -0.00124 0.00048
Ba5 -0.00010 0.00004 0.00081
Ba6 -0.00145 0.00218 -0.00600
Ba7 0.00797 0.00001 -0.00013
Ba8 -0.00008 0.00052 0.00335
Ba9 0.00002 0.00005 0.00103
Ba10 0.00002 -0.00034 0.00142
Ba11 -0.00160 -0.00231 -0.00655
Ba12 -0.00806 0.00000 0.00125
Ba13 -0.00014 -0.00019 0.00307
Ba14 -0.00009 0.00051 0.00062
Ba15 0.00017 -0.00011 0.00111
Ba16 -0.00131 0.00209 0.00467
Ba17 -0.01919 0.00008 0.00121
Ba18 0.00051 0.00162 -0.00563
Ba19 -0.00077 0.00045 -0.00048
Ba20 0.00019 0.00013 0.00169

Ba2 moved by -0.00001 0.01500 0.00000
N1 -0.00040 -0.00096 -0.00028
N2 -0.00011 0.00018 -0.00065
N3 0.00165 -0.00050 0.00104
N4 0.00013 0.00051 0.00119
N5 0.00087 0.00075 -0.00040
N6 0.00110 -0.00036 0.00129
N7 0.00061 0.00158 0.00100
N8 0.00402 0.00421 -0.00064
V1 -0.00247 0.00079 -0.00065
V2 -0.00176 -0.00105 -0.00114
V3 -0.00040 -0.00027 -0.00131
V4 -0.00153 -0.00398 0.00015
Se1 0.00608 0.00826 -0.00066
Se2 -0.00026 0.00184 -0.00038
Se3 -0.00037 -0.00131 -0.00083
Se4 -0.00022 -0.00001 0.00013
Se5 -0.00620 0.00814 -0.00034
Se6 -0.00017 -0.00185 0.00116
Se7 -0.00013 0.00092 -0.00084
Se8 0.00011 0.00007 -0.00004
Se9 0.00560 0.00776 0.00142
Se10 0.00021 -0.00307 -0.00010
Se11 -0.00006 0.00135 0.00011
Se12 0.00017 0.00013 -0.00106
Se13 -0.00562 0.00783 0.00076
Se14 0.00011 0.00299 0.00004
Se15 -0.00049 -0.00166 0.00012
Se16 0.00002 -0.00001 -0.00099
Ba1 0.00246 0.00149 -0.00648
Ba2 0.00009 -0.05857 0.00030
Ba3 0.00004 -0.00069 0.00272
Ba4 -0.00068 -0.00111 0.00066
Ba5 -0.00005 -0.00006 0.00086
Ba6 -0.00223 0.00134 -0.00599
Ba7 -0.00030 0.01892 -0.00013
Ba8 -0.00028 0.00051 0.00332
Ba9 0.00002 0.00016 0.00106
Ba10 0.00013 -0.00022 0.00148
Ba11 0.00217 0.00154 0.00446
Ba12 0.00017 0.00837 0.00127
Ba13 0.00060 0.00116 -0.00443
Ba14 -0.00011 0.00038 0.00045
Ba15 0.00007 -0.00006 0.00112
Ba16 -0.00203 0.00141 0.00470
Ba17 0.00023 -0.00843 0.00113
Ba18 -0.00008 0.00110 -0.00575
Ba19 -0.00078 0.00042 -0.00048
Ba20 0.00011 0.00005 0.00175

Ba2 moved by 0.00001 -0.01500 0.00000
N1 -0.00044 -0.00082 -0.00027
N2 -0.00019 -0.00020 -0.00042
N3 0.00126 -0.00023 0.00133
N4 0.00018 0.00036 0.00116
N5 0.00116 0.00123 -0.00072
N6 0.00093 -0.00035 0.00110
N7 0.00104 0.00106 0.00059
N8 0.00357 0.00401 -0.00005
V1 -0.00225 0.00062 -0.00049
V2 -0.00205 -0.00088 -0.00092
V3 -0.00015 -0.00012 -0.00153
V4 -0.00156 -0.00447 0.00023
Se1 -0.00579 -0.00803 0.00122
Se2 -0.00023 -0.00160 -0.00037
Se3 -0.00035 0.00080 -0.00107
Se4 -0.00022 -0.00001 -0.00071
Se5 0.00579 -0.00796 0.00057
Se6 -0.00017 0.00169 0.00122
Se7 -0.00029 -0.00121 -0.00086
Se8 0.00011 0.00007 -0.00079
Se9 -0.00624 -0.00787 -0.00082
Se10 0.00021 0.00300 -0.00026
Se11 -0.00012 -0.00125 -0.00158
Se12 0.00015 0.00019 -0.00022
Se13 0.00625 -0.00792 -0.00077
Se14 0.00020 -0.00300 0.00022
Se15 -0.00041 0.00151 0.00025
Se16 0.00001 0.00006 -0.00020
Ba1 -0.00234 -0.00141 0.00479
Ba2 -0.00052 0.05819 -0.00067
Ba3 -0.00060 -0.00103 -0.00418
Ba4 -0.00066 -0.00131 0.00046
Ba5 -0.00006 0.00014 0.00086
Ba6 0.00214 -0.00136 0.00490
Ba7 -0.00018 -0.01880 -0.00025
Ba8 0.00137 -0.00064 -0.00387
Ba9 -0.00011 -0.00008 0.00082
Ba10 0.00013 -0.00045 0.00141
Ba11 -0.00247 -0.00160 -0.00663
Ba12 0.00012 -0.00828 0.00134
Ba13 -0.00054 0.00009 0.00317
Ba14 -0.00012 0.00056 0.00060
Ba15 0.00008 -0.00016 0.00109
Ba16 0.00213 -0.00135 -0.00585
Ba17 0.00010 0.00850 0.00133
Ba18 0.00171 -0.00045 0.00360
Ba19 -0.00061 0.00053 -0.00029
Ba20 0.00012 0.00020 0.00162

Ba2 moved by -0.00354 -0.00350 0.01415
N1 0.00017 -0.00019 -0.00318
N2 0.00163 -0.00053 -0.00339
N3 0.00156 -0.00079 0.00062
N4 0.00077 -0.00019 -0.00193
N5 0.00230 0.00141 -0.00130
N6 -0.00041 0.00086 -0.00272
N7 0.00084 0.00162 -0.00151
N8 0.00268 0.00260 -0.00318
V1 -0.00362 0.00036 0.00094
V2 -0.00356 -0.00015 0.00029
V3 0.00055 -0.00176 0.00059
V4 -0.00188 -0.00265 0.00539
Se1 -0.00450 -0.00471 0.00644
Se2 0.00037 -0.00028 -0.00008
Se3 -0.00034 -0.00002 -0.00031
Se4 0.00024 0.00045 -0.00294
Se5 0.00052 -0.00154 0.00587
Se6 0.00021 0.00031 0.00182
Se7 -0.00006 -0.00037 -0.00086
Se8 -0.00033 0.00051 -0.00277
Se9 -0.00207 -0.00199 0.00561
Se10 -0.00016 0.00077 0.00008
Se11 -0.00053 -0.00021 0.03849
Se12 -0.00035 -0.00027 -0.00291
Se13 -0.00146 0.00081 0.00562
Se14 -0.00057 -0.00058 0.01922
Se15 -0.00049 -0.00007 0.00069
Se16 0.00059 -0.00041 -0.00294
Ba1 -0.00647 -0.00643 0.00387
Ba2 0.01268 0.01386 -0.09016
Ba3 0.00350 0.00278 -0.00139
Ba4 0.00002 -0.00078 0.00253
Ba5 -0.00015 0.00020 0.00340
Ba6 0.00553 -0.00524 0.00162
Ba7 0.00167 -0.00422 -0.00403
Ba8 -0.00286 0.00348 0.00108
Ba9 -0.00052 0.00082 0.00284
Ba10 0.00009 -0.00041 0.00295
Ba11 0.00435 0.00455 -0.00160
Ba12 -0.00174 -0.00184 -0.00055
Ba13 -0.00344 -0.00331 0.00290
Ba14 -0.00053 -0.00009 0.00265
Ba15 0.00013 0.00002 0.00360
Ba16 -0.00495 0.00538 0.00147
Ba17 -0.00445 0.00196 -0.00246
Ba18 0.00515 -0.00402 0.00095
Ba19 -0.00037 0.00023 0.00136
Ba20 0.00030 0.00003 0.00742

Ba2 moved by 0.00354 0.00350 -0.01415
N1 -0.00101 -0.00160 0.00263
N2 -0.00192 0.00052 0.00235
N3 0.00134 0.00006 0.00175
N4 -0.00047 0.00105 0.00427
N5 -0.00026 0.00058 0.00017
N6 0.00243 -0.00157 0.00509
N7 0.00082 0.00097 0.00313
N8 0.00490 0.00562 0.00251
V1 -0.00109 0.00105 -0.00208
V2 -0.00025 -0.00177 -0.00234
V3 -0.00109 0.00139 -0.00341
V4 -0.00124 -0.00581 -0.00506
Se1 0.00442 0.00462 -0.00581
Se2 -0.00083 0.00052 -0.00066
Se3 -0.00038 -0.00048 -0.00160
Se4 -0.00069 -0.00046 0.00236
Se5 -0.00040 0.00124 -0.00559
Se6 -0.00054 -0.00047 0.00058
Se7 -0.00037 0.00008 -0.00085
Se8 0.00055 -0.00037 0.00194
Se9 0.00190 0.00227 -0.00497
Se10 0.00058 -0.00083 -0.00039
Se11 0.00027 0.00019 -0.04261
Se12 0.00067 0.00058 0.00163
Se13 0.00156 -0.00044 -0.00557
Se14 0.00091 0.00062 -0.01748
Se15 -0.00042 -0.00009 -0.00037
Se16 -0.00057 0.00045 0.00174
Ba1 0.00651 0.00638 -0.00554
Ba2 -0.01312 -0.01420 0.09073
Ba3 -0.00410 -0.00454 -0.00004
Ba4 -0.00136 -0.00164 -0.00141
Ba5 0.00004 -0.00011 -0.00167
Ba6 -0.00558 0.00515 -0.00274
Ba7 -0.00215 0.00436 0.00367
Ba8 0.00397 -0.00367 -0.00163
Ba9 0.00043 -0.00074 -0.00096
Ba10 0.00016 -0.00026 -0.00006
Ba11 -0.00466 -0.00457 -0.00063
Ba12 0.00204 0.00193 0.00317
Ba13 0.00354 0.00463 -0.00421
Ba14 0.00031 0.00103 -0.00160
Ba15 0.00003 -0.00024 -0.00140
Ba16 0.00503 -0.00523 -0.00265
Ba17 0.00479 -0.00188 0.00492
Ba18 -0.00357 0.00473 -0.00309
Ba19 -0.00102 0.00072 -0.00212
Ba20 -0.00008 0.00022 -0.00401

Ba3 moved by 0.01500 0.00000 0.00000
N1 0.00070 0.00122 -0.00367
N2 -0.00705 0.00081 0.00162
N3 -0.00357 -0.00268 -0.00304
N4 -0.00007 0.00079 0.00058
N5 -0.00361 0.00020 -0.00044
N6 0.00189 -0.00091 0.00350
N7 0.00081 0.00051 0.00284
N8 0.00736 0.00150 0.00340
V1 -0.00006 -0.00198 0.00390
V2 0.00185 0.00190 0.00093
V3 0.00120 0.00037 -0.00477
V4 0.01056 0.00376 -0.00819
Se1 -0.00145 -0.00015 0.00017
Se2 -0.00028 0.00017 0.00002
Se3 0.00393 0.00379 -0.00284
Se4 -0.00039 0.00008 -0.00006
Se5 0.00127 -0.00012 -0.00014
Se6 -0.00020 -0.00012 0.00149
Se7 0.00951 -0.00963 -0.00216
Se8 0.00036 0.00016 -0.00050
Se9 0.00479 0.00027 0.00209
Se10 0.00026 -0.00015 -0.00045
Se11 0.01395 0.01164 0.00274
Se12 0.00039 0.00010 -0.00076
Se13 -0.00180 0.00020 0.00006
Se14 0.00019 0.00010 -0.00018
Se15 0.01201 -0.01111 0.00206
Se16 -0.00028 -0.00005 -0.00039
Ba1 0.00009 0.00000 -0.00116
Ba2 0.00002 0.00017 0.00394
Ba3 -0.06766 0.00028 -0.00286
Ba4 -0.00610 -0.00073 0.00370
Ba5 -0.00004 -0.00003 0.00010
Ba6 -0.00007 -0.00004 -0.00055
Ba7 0.00023 -0.00063 0.00374
Ba8 0.01756 -0.00018 -0.00056
Ba9 0.00286 -0.00080 -0.00098
Ba10 0.00010 -0.00028 0.00093
Ba11 -0.00013 0.00000 -0.00104
Ba12 0.00107 0.00151 -0.00229
Ba13 0.00638 0.00072 -0.00082
Ba14 0.00159 0.00070 0.00045
Ba15 0.00019 -0.00002 0.00192
Ba16 0.00003 0.00006 -0.00055
Ba17 0.00141 -0.00167 -0.00296
Ba18 -0.00657 0.00004 -0.00112
Ba19 -0.00333 0.00010 0.00041
Ba20 0.00017 0.00011 0.00197

Ba3 moved by -0.01500 0.00000 0.00000
N1 -0.00156 -0.00303 0.00317
N2 0.00682 -0.00086 -0.00267
N3 0.00651 0.00198 0.00549
N4 0.00037 0.00008 0.00177
N5 0.00565 0.00180 -0.00070
N6 0.00015 0.00019 -0.00110
N7 0.00083 0.00213 -0.00124
N8 0.00038 0.00680 -0.00422
V1 -0.00471 0.00345 -0.00510
V2 -0.00567 -0.00386 -0.00299
V3 -0.00174 -0.00077 0.00195
V4 -0.01363 -0.01210 0.00839
Se1 0.00127 -0.00005 0.00046
Se2 -0.00020 0.00007 -0.00076
Se3 -0.00489 -0.00460 0.00095
Se4 -0.00005 -0.00009 -0.00050
Se5 -0.00120 -0.00011 0.00040
Se6 -0.00014 -0.00005 0.00090
Se7 -0.01036 0.00985 0.00043
Se8 -0.00015 -0.00002 -0.00032
Se9 -0.00500 0.00000 -0.00141
Se10 0.00016 0.00007 0.00014
Se11 -0.01357 -0.01088 -0.00428
Se12 -0.00007 0.00021 -0.00052
Se13 0.00197 0.00012 -0.00004
Se14 0.00011 -0.00010 0.00052
Se15 -0.01248 0.01037 -0.00169
Se16 0.00031 0.00010 -0.00080
Ba1 0.00004 0.00003 -0.00059
Ba2 -0.00045 -0.00048 -0.00439
Ba3 0.06650 -0.00249 0.00131
Ba4 0.00480 -0.00166 -0.00248
Ba5 -0.00006 0.00011 0.00161
Ba6 -0.00003 -0.00001 -0.00056
Ba7 -0.00073 0.00075 -0.00409
Ba8 -0.01647 0.00001 0.00002
Ba9 -0.00295 0.00086 0.00283
Ba10 0.00016 -0.00039 0.00195
Ba11 -0.00018 -0.00003 -0.00116
Ba12 -0.00076 -0.00144 0.00493
Ba13 -0.00635 0.00055 -0.00041
Ba14 -0.00183 0.00025 0.00060
Ba15 -0.00004 -0.00020 0.00026
Ba16 0.00009 0.00004 -0.00063
Ba17 -0.00106 0.00175 0.00544
Ba18 0.00823 0.00060 -0.00100
Ba19 0.00196 0.00085 -0.00118
Ba20 0.00005 0.00014 0.00141

Ba3 moved by -0.00001 0.01500 0.00000
N1 0.00088 -0.00040 -0.00048
N2 -0.00108 0.00075 0.00204
N3 0.00098 0.00109 0.00038
N4 0.00029 -0.00021 0.00003
N5 0.00130 0.00046 -0.00281
N6 0.00331 -0.00141 0.00148
N7 0.00068 -0.00073 0.00114
N8 0.00090 0.00986 0.00328
V1 -0.00463 -0.00185 -0.00241
V2 -0.00142 -0.00062 0.00222
V3 -0.00132 0.00260 0.00014
V4 0.00750 0.00210 -0.00711
Se1 -0.00013 -0.00151 0.00026
Se2 -0.00033 0.00019 -0.00053
Se3 0.00209 0.00567 -0.00322
Se4 -0.00022 -0.00006 0.00001
Se5 0.00006 -0.00185 -0.00008
Se6 -0.00019 -0.00013 0.00157
Se7 -0.00964 0.01108 -0.00037
Se8 0.00013 -0.00004 -0.00018
Se9 0.00013 0.00493 0.00203
Se10 0.00023 -0.00012 0.00032
Se11 0.01112 0.01208 0.00250
Se12 0.00026 0.00032 -0.00095
Se13 0.00002 0.00154 -0.00014
Se14 0.00021 0.00004 -0.00010
Se15 -0.01128 0.01186 -0.00256
Se16 -0.00001 0.00013 -0.00033
Ba1 0.00006 0.00002 -0.00124
Ba2 0.00018 0.00000 0.00378
Ba3 0.00092 -0.07373 -0.00341
Ba4 -0.00040 -0.00539 0.00595
Ba5 -0.00011 0.00003 0.00098
Ba6 -0.00005 -0.00007 -0.00062
Ba7 -0.00158 0.00115 -0.00435
Ba8 0.00009 -0.00693 0.00029
Ba9 -0.00040 -0.00233 0.00143
Ba10 0.00011 -0.00031 0.00089
Ba11 -0.00015 0.00003 -0.00112
Ba12 0.00153 0.00113 -0.00249
Ba13 -0.00038 0.00710 -0.00069
Ba14 -0.00021 0.00212 -0.00002
Ba15 0.00010 -0.00013 0.00061
Ba16 0.00006 0.00005 -0.00065
Ba17 -0.00087 0.00048 0.00533
Ba18 0.00169 0.01818 -0.00109
Ba19 -0.00059 0.00273 -0.00151
Ba20 0.00017 0.00010 0.00190

Ba3 moved by 0.00001 -0.01500 0.00000
N1 -0.00171 -0.00137 -0.00007
N2 0.00081 -0.00077 -0.00309
N3 0.00190 -0.00187 0.00199
N4 0.00001 0.00108 0.00233
N5 0.00072 0.00154 0.00168
N6 -0.00130 0.00070 0.00092
N7 0.00095 0.00334 0.00048
N8 0.00678 -0.00149 -0.00405
V1 -0.00011 0.00326 0.00126
V2 -0.00240 -0.00128 -0.00430
V3 0.00079 -0.00297 -0.00296
V4 -0.01053 -0.01054 0.00731
Se1 -0.00005 0.00131 0.00037
Se2 -0.00015 0.00005 -0.00022
Se3 -0.00314 -0.00654 0.00135
Se4 -0.00022 0.00005 -0.00058
Se5 0.00000 0.00162 0.00032
Se6 -0.00015 -0.00004 0.00081
Se7 0.00865 -0.01089 -0.00138
Se8 0.00008 0.00019 -0.00064
Se9 -0.00031 -0.00469 -0.00137
Se10 0.00019 0.00004 -0.00063
Se11 -0.01069 -0.01153 -0.00407
Se12 0.00006 -0.00001 -0.00032
Se13 0.00013 -0.00122 0.00018
Se14 0.00009 -0.00005 0.00043
Se15 0.01099 -0.01257 0.00296
Se16 0.00004 -0.00009 -0.00087
Ba1 0.00006 0.00002 -0.00050
Ba2 -0.00060 -0.00033 -0.00424
Ba3 -0.00197 0.07183 0.00189
Ba4 -0.00094 0.00304 -0.00477
Ba5 0.00000 0.00005 0.00074
Ba6 -0.00005 0.00002 -0.00049
Ba7 0.00111 -0.00101 0.00402
Ba8 0.00098 0.00681 -0.00082
Ba9 0.00030 0.00241 0.00045
Ba10 0.00015 -0.00037 0.00200
Ba11 -0.00016 -0.00005 -0.00108
Ba12 -0.00126 -0.00103 0.00514
Ba13 0.00044 -0.00587 -0.00055
Ba14 -0.00001 -0.00118 0.00108
Ba15 0.00005 -0.00009 0.00159
Ba16 0.00005 0.00005 -0.00051
Ba17 0.00119 -0.00042 -0.00287
Ba18 -0.00001 -0.01750 -0.00102
Ba19 -0.00081 -0.00178 0.00072
Ba20 0.00005 0.00015 0.00148

Ba3 moved by -0.00354 -0.00350 0.01415
N1 -0.00081 0.00041 -0.00206
N2 0.00590 -0.00037 -0.00120
N3 -0.00124 -0.00227 0.00233
N4 -0.00072 -0.00005 0.00131
N5 0.00285 0.00118 0.00161
N6 0.00197 -0.00254 -0.00104
N7 0.00018 0.00413 0.00167
N8 0.01203 0.01031 0.00036
V1 -0.00156 -0.00092 -0.00110
V2 -0.00285 0.00047 -0.00382
V3 -0.00161 -0.00062 -0.00333
V4 -0.02132 -0.01948 0.00198
Se1 0.00037 0.00035 0.00087
Se2 0.00032 -0.00045 -0.00227
Se3 -0.00137 -0.00201 0.00468
Se4 -0.00019 0.00000 -0.00244
Se5 -0.00038 0.00025 0.00050
Se6 0.00035 0.00044 -0.00095
Se7 0.00007 -0.00074 0.00371
Se8 0.00005 0.00014 -0.00197
Se9 -0.00104 -0.00099 0.00678
Se10 -0.00034 0.00056 -0.00197
Se11 -0.00142 -0.00111 0.00476
Se12 0.00026 0.00036 -0.00384
Se13 0.00090 -0.00022 0.00029
Se14 -0.00034 -0.00052 -0.00127
Se15 -0.00040 -0.00059 0.00446
Se16 0.00018 -0.00001 -0.00240
Ba1 0.00012 0.00004 0.00382
Ba2 0.00301 0.00299 -0.00119
Ba3 0.01312 0.01319 -0.04066
Ba4 0.00337 0.00534 0.01568
Ba5 -0.00033 0.00044 0.00292
Ba6 -0.00007 -0.00003 0.00099
Ba7 0.00375 -0.00384 0.00128
Ba8 -0.00338 0.00217 -0.00455
Ba9 -0.00233 0.00227 0.00288
Ba10 -0.00014 -0.00067 0.00356
Ba11 -0.00018 -0.00001 0.00027
Ba12 -0.00434 -0.00474 0.00450
Ba13 -0.00160 -0.00149 -0.00257
Ba14 -0.00087 -0.00094 0.00138
Ba15 0.00034 -0.00024 0.00323
Ba16 0.00008 0.00007 0.00096
Ba17 -0.00416 0.00464 0.00291
Ba18 0.00281 -0.00394 -0.00458
Ba19 0.00061 -0.00138 0.00031
Ba20 0.00039 0.00037 0.00328

Ba3 moved by 0.00354 0.00350 -0.01415
N1 0.00000 -0.00219 0.00150
N2 -0.00625 0.00035 0.00015
N3 0.00413 0.00154 -0.00002
N4 0.00103 0.00091 0.00101
N5 -0.00083 0.00081 -0.00277
N6 0.00004 0.00187 0.00341
N7 0.00147 -0.00155 -0.00008
N8 -0.00416 -0.00184 -0.00181
V1 -0.00321 0.00232 0.00000
V2 -0.00096 -0.00237 0.00179
V3 0.00109 0.00024 0.00055
V4 0.01859 0.01134 -0.00173
Se1 -0.00056 -0.00055 -0.00024
Se2 -0.00080 0.00069 0.00152
Se3 0.00057 0.00144 -0.00660
Se4 -0.00025 -0.00001 0.00187
Se5 0.00044 -0.00048 -0.00021
Se6 -0.00068 -0.00061 0.00332
Se7 -0.00041 0.00037 -0.00545
Se8 0.00016 0.00000 0.00115
Se9 0.00087 0.00124 -0.00522
Se10 0.00076 -0.00064 0.00165
Se11 0.00114 0.00112 -0.00653
Se12 0.00005 -0.00006 0.00257
Se13 -0.00073 0.00054 -0.00023
Se14 0.00064 0.00051 0.00160
Se15 -0.00058 0.00054 -0.00415
Se16 -0.00015 0.00006 0.00120
Ba1 0.00001 0.00000 -0.00551
Ba2 -0.00341 -0.00329 0.00072
Ba3 -0.01398 -0.01515 0.03939
Ba4 -0.00481 -0.00790 -0.01475
Ba5 0.00023 -0.00036 -0.00119
Ba6 -0.00003 -0.00003 -0.00210
Ba7 -0.00419 0.00393 -0.00163
Ba8 0.00445 -0.00233 0.00403
Ba9 0.00228 -0.00223 -0.00103
Ba10 0.00040 0.00000 -0.00068
Ba11 -0.00013 -0.00001 -0.00247
Ba12 0.00456 0.00475 -0.00184
Ba13 0.00165 0.00275 0.00134
Ba14 0.00064 0.00189 -0.00032
Ba15 -0.00020 0.00002 -0.00104
Ba16 0.00003 0.00003 -0.00213
Ba17 0.00446 -0.00452 -0.00045
Ba18 -0.00118 0.00458 0.00246
Ba19 -0.00202 0.00236 -0.00108
Ba20 -0.00017 -0.00013 0.00011

Ba4 moved by 0.01500 0.00000 0.00000
N1 -0.00160 0.01011 -0.00442
N2 -0.01366 0.00082 0.00265
N3 0.00143 -0.00119 0.00322
N4 -0.00277 -0.00692 0.00422
N5 -0.01108 -0.00181 -0.00054
N6 0.01142 -0.00345 -0.00812
N7 0.00144 0.00226 0.00024
N8 0.00983 0.00156 -0.00077
V1 0.01177 -0.01413 -0.00618
V2 0.02837 0.01619 -0.01735
V3 0.01178 -0.00879 0.01059
V4 0.01317 0.00583 0.00297
Se1 -0.00042 -0.00013 0.00019
Se2 -0.00022 0.00011 -0.00018
Se3 -0.00028 -0.00083 0.00152
Se4 -0.00124 0.00020 -0.00050
Se5 0.00031 -0.00020 -0.00020
Se6 -0.00012 -0.00003 0.00129
Se7 0.00041 0.00031 0.00108
Se8 0.00128 0.00034 -0.00057
Se9 0.00023 0.00023 -0.00009
Se10 0.00021 -0.00010 -0.00065
Se11 0.00008 0.00004 -0.00257
Se12 0.00431 0.00024 -0.00161
Se13 -0.00018 0.00020 0.00005
Se14 0.00016 0.00008 -0.00043
Se15 -0.00166 -0.00019 -0.00172
Se16 -0.00267 -0.00008 -0.00036
Ba1 0.00007 0.00000 -0.00059
Ba2 -0.00014 -0.00017 0.00053
Ba3 -0.00574 -0.00061 0.00227
Ba4 -0.08230 -0.00213 0.00862
Ba5 0.00236 -0.00359 -0.00546
Ba6 -0.00008 -0.00005 -0.00035
Ba7 -0.00014 0.00008 0.00055
Ba8 0.00289 -0.00066 -0.00106
Ba9 0.02119 0.00158 0.00135
Ba10 0.00072 0.00084 -0.00104
Ba11 -0.00008 0.00001 -0.00096
Ba12 0.00006 0.00002 0.00078
Ba13 0.00221 0.00126 -0.00058
Ba14 0.00380 0.00065 -0.00010
Ba15 0.00157 -0.00241 0.00667
Ba16 0.00002 0.00007 -0.00036
Ba17 0.00009 0.00003 0.00088
Ba18 -0.00168 0.00073 0.00025
Ba19 -0.00782 -0.00004 -0.00175
Ba20 0.00271 0.00372 0.00869

Ba4 moved by -0.01500 0.00000 0.00000
N1 0.00063 -0.01199 0.00401
N2 0.01351 -0.00090 -0.00376
N3 0.00057 0.00058 -0.00061
N4 0.00284 0.00771 -0.00187
N5 0.01314 0.00384 -0.00059
N6 -0.00843 0.00181 0.01045
N7 0.00019 0.00030 0.00136
N8 -0.00170 0.00725 0.00053
V1 -0.01668 0.01589 0.00513
V2 -0.03258 -0.01857 0.01560
V3 -0.01223 0.00833 -0.01336
V4 -0.01636 -0.01422 -0.00259
Se1 0.00024 -0.00007 0.00041
Se2 -0.00025 0.00013 -0.00057
Se3 -0.00046 0.00032 -0.00343
Se4 0.00080 -0.00020 -0.00007
Se5 -0.00025 -0.00003 0.00047
Se6 -0.00020 -0.00013 0.00109
Se7 -0.00084 -0.00061 -0.00282
Se8 -0.00107 -0.00019 -0.00024
Se9 -0.00040 0.00005 0.00075
Se10 0.00020 0.00003 0.00033
Se11 -0.00026 0.00005 0.00082
Se12 -0.00400 0.00008 0.00028
Se13 0.00034 0.00012 0.00000
Se14 0.00013 -0.00010 0.00076
Se15 0.00076 0.00006 0.00205
Se16 0.00270 0.00012 -0.00078
Ba1 0.00006 0.00004 -0.00113
Ba2 -0.00029 -0.00015 -0.00098
Ba3 0.00516 -0.00115 -0.00382
Ba4 0.08093 0.00028 -0.00844
Ba5 -0.00251 0.00367 0.00712
Ba6 -0.00003 -0.00001 -0.00076
Ba7 -0.00034 0.00005 -0.00090
Ba8 -0.00183 0.00051 0.00055
Ba9 -0.02103 -0.00144 0.00054
Ba10 -0.00052 -0.00153 0.00391
Ba11 -0.00023 -0.00004 -0.00119
Ba12 0.00022 0.00006 0.00185
Ba13 -0.00217 0.00000 -0.00064
Ba14 -0.00405 0.00030 0.00113
Ba15 -0.00137 0.00218 -0.00453
Ba16 0.00009 0.00003 -0.00081
Ba17 0.00024 0.00005 0.00158
Ba18 0.00333 -0.00006 -0.00237
Ba19 0.00645 0.00101 0.00097
Ba20 -0.00242 -0.00348 -0.00536

Ba4 moved by -0.00001 0.01500 0.00000
N1 0.00836 -0.00775 -0.00313
N2 -0.00159 -0.00064 -0.00015
N3 0.00436 0.01022 0.00002
N4 -0.00937 0.00064 0.00538
N5 -0.00013 0.00094 -0.00017
N6 -0.00032 0.01027 0.01197
N7 0.00039 -0.00497 0.00270
N8 0.00009 0.00573 -0.00296
V1 -0.01633 0.00268 0.00880
V2 0.01719 -0.00339 -0.01275
V3 -0.01023 0.00956 -0.01447
V4 0.00941 0.00642 0.00460
Se1 -0.00014 -0.00036 0.00045
Se2 -0.00030 0.00019 -0.00065
Se3 -0.00132 0.00018 0.00149
Se4 -0.00013 -0.00078 -0.00039
Se5 0.00008 -0.00035 0.00036
Se6 -0.00011 -0.00009 0.00152
Se7 0.00023 -0.00146 -0.00232
Se8 0.00015 -0.00214 -0.00086
Se9 -0.00004 0.00042 -0.00016
Se10 0.00017 -0.00008 0.00003
Se11 -0.00004 -0.00050 -0.00210
Se12 0.00031 0.00370 -0.00322
Se13 0.00005 0.00042 -0.00008
Se14 0.00021 0.00005 -0.00020
Se15 0.00002 0.00103 0.00144
Se16 0.00001 0.00089 -0.00036
Ba1 0.00008 0.00004 -0.00069
Ba2 -0.00018 -0.00006 0.00027
Ba3 0.00018 -0.00511 0.00534
Ba4 -0.00219 -0.04933 -0.00567
Ba5 -0.00346 0.00141 0.00619
Ba6 -0.00007 -0.00005 -0.00039
Ba7 -0.00021 -0.00003 -0.00061
Ba8 0.00060 -0.00185 0.00069
Ba9 0.00070 -0.00580 0.00013
Ba10 0.00143 0.00094 -0.00130
Ba11 -0.00017 0.00004 -0.00136
Ba12 0.00008 -0.00009 0.00065
Ba13 -0.00024 0.00260 -0.00135
Ba14 -0.00053 0.00428 0.00055
Ba15 -0.00249 0.00201 -0.00329
Ba16 0.00008 0.00002 -0.00064
Ba17 0.00013 0.00013 0.00168
Ba18 0.00100 0.00226 -0.00238
Ba19 0.00040 0.01619 -0.00019
Ba20 0.00392 0.00157 0.00770

Ba4 moved by 0.00001 -0.01500 0.00000
N1 -0.00907 0.00605 0.00252
N2 0.00125 0.00062 -0.00089
N3 -0.00160 -0.01095 0.00243
N4 0.00954 -0.00015 -0.00308
N5 0.00222 0.00108 -0.00095
N6 0.00308 -0.01158 -0.00969
N7 0.00121 0.00748 -0.00113
N8 0.00791 0.00290 0.00258
V1 0.01144 -0.00134 -0.00981
V2 -0.02116 0.00162 0.01078
V3 0.00984 -0.00991 0.01174
V4 -0.01241 -0.01476 -0.00420
Se1 -0.00005 0.00016 0.00016
Se2 -0.00018 0.00004 -0.00011
Se3 0.00060 -0.00069 -0.00339
Se4 -0.00031 0.00077 -0.00018
Se5 -0.00002 0.00011 -0.00009
Se6 -0.00022 -0.00006 0.00085
Se7 -0.00064 0.00117 0.00060
Se8 0.00007 0.00229 0.00008
Se9 -0.00014 -0.00015 0.00083
Se10 0.00024 0.00001 -0.00035
Se11 -0.00014 0.00059 0.00034
Se12 0.00003 -0.00341 0.00196
Se13 0.00011 -0.00010 0.00014
Se14 0.00009 -0.00006 0.00053
Se15 -0.00093 -0.00118 -0.00111
Se16 0.00002 -0.00085 -0.00083
Ba1 0.00005 0.00000 -0.00103
Ba2 -0.00025 -0.00026 -0.00072
Ba3 -0.00076 0.00332 -0.00684
Ba4 0.00008 0.04746 0.00640
Ba5 0.00337 -0.00127 -0.00451
Ba6 -0.00004 0.00000 -0.00073
Ba7 -0.00027 0.00015 0.00026
Ba8 0.00047 0.00169 -0.00122
Ba9 -0.00087 0.00584 0.00174
Ba10 -0.00118 -0.00165 0.00416
Ba11 -0.00014 -0.00007 -0.00080
Ba12 0.00021 0.00018 0.00198
Ba13 0.00029 -0.00135 0.00012
Ba14 0.00030 -0.00334 0.00050
Ba15 0.00263 -0.00227 0.00546
Ba16 0.00004 0.00008 -0.00053
Ba17 0.00020 -0.00005 0.00079
Ba18 0.00065 -0.00160 0.00028
Ba19 -0.00184 -0.01535 -0.00058
Ba20 -0.00371 -0.00126 -0.00435

Ba4 moved by -0.00354 -0.00350 0.01415
N1 -0.00527 -0.00355 0.01035
N2 0.00189 -0.00037 -0.00074
N3 -0.00244 0.00040 0.00620
N4 -0.00038 0.00140 0.00874
N5 0.00326 0.00194 0.00036
N6 0.00168 -0.00506 0.01263
N7 0.00038 0.00070 0.00142
N8 0.00529 0.00579 0.00823
V1 -0.00479 0.00961 -0.00524
V2 -0.02091 -0.01400 0.00248
V3 -0.00049 -0.00015 -0.00519
V4 -0.00305 -0.00467 0.00105
Se1 0.00004 0.00012 -0.00161
Se2 0.00020 -0.00036 -0.00219
Se3 0.00290 0.00135 -0.00464
Se4 0.00020 0.00004 0.00024
Se5 -0.00005 0.00001 -0.00141
Se6 0.00014 0.00023 -0.00105
Se7 0.00038 -0.00079 -0.00181
Se8 -0.00031 0.00029 0.00006
Se9 -0.00016 0.00010 -0.00216
Se10 -0.00021 0.00041 -0.00187
Se11 -0.00085 -0.00057 -0.00179
Se12 -0.00247 -0.00302 0.02950
Se13 0.00022 -0.00001 -0.00148
Se14 -0.00032 -0.00050 -0.00161
Se15 -0.00194 0.00124 -0.00097
Se16 0.00072 -0.00007 -0.00040
Ba1 0.00007 0.00004 0.00046
Ba2 -0.00017 -0.00009 0.00148
Ba3 0.00386 0.00518 0.01442
Ba4 0.02723 0.00457 -0.07697
Ba5 -0.00589 0.00637 0.00366
Ba6 -0.00004 -0.00002 0.00093
Ba7 -0.00019 -0.00001 0.00165
Ba8 -0.00026 0.00069 -0.00016
Ba9 -0.00500 0.00017 -0.00375
Ba10 -0.00345 -0.00423 0.00424
Ba11 -0.00016 -0.00006 0.00344
Ba12 0.00012 0.00005 0.00382
Ba13 -0.00080 -0.00009 -0.00075
Ba14 -0.00076 0.00017 -0.00155
Ba15 0.00450 -0.00484 0.00102
Ba16 0.00005 0.00005 0.00100
Ba17 0.00010 0.00010 0.00291
Ba18 0.00178 -0.00079 -0.00047
Ba19 0.00072 -0.00259 -0.00353
Ba20 0.00471 0.00483 0.00114

Ba4 moved by 0.00354 0.00350 -0.01415
N1 0.00440 0.00180 -0.01092
N2 -0.00214 0.00036 -0.00033
N3 0.00494 -0.00105 -0.00376
N4 0.00060 -0.00061 -0.00648
N5 -0.00117 0.00006 -0.00148
N6 0.00033 0.00437 -0.01026
N7 0.00126 0.00192 0.00020
N8 0.00236 0.00253 -0.00901
V1 0.00010 -0.00820 0.00403
V2 0.01689 0.01196 -0.00462
V3 -0.00009 -0.00021 0.00226
V4 -0.00015 -0.00385 -0.00070
Se1 -0.00022 -0.00032 0.00222
Se2 -0.00069 0.00060 0.00145
Se3 -0.00358 -0.00183 0.00272
Se4 -0.00064 -0.00005 -0.00083
Se5 0.00011 -0.00024 0.00169
Se6 -0.00047 -0.00039 0.00344
Se7 -0.00078 0.00049 0.00011
Se8 0.00053 -0.00016 -0.00089
Se9 -0.00002 0.00018 0.00283
Se10 0.00063 -0.00049 0.00157
Se11 0.00066 0.00066 0.00006
Se12 0.00281 0.00347 -0.03268
Se13 -0.00005 0.00033 0.00154
Se14 0.00062 0.00050 0.00196
Se15 0.00101 -0.00137 0.00131
Se16 -0.00071 0.00012 -0.00080
Ba1 0.00006 0.00000 -0.00219
Ba2 -0.00026 -0.00023 -0.00196
Ba3 -0.00432 -0.00678 -0.01569
Ba4 -0.02797 -0.00725 0.08023
Ba5 0.00584 -0.00636 -0.00195
Ba6 -0.00006 -0.00004 -0.00205
Ba7 -0.00029 0.00013 -0.00201
Ba8 0.00132 -0.00082 -0.00039
Ba9 0.00485 -0.00010 0.00569
Ba10 0.00375 0.00360 -0.00140
Ba11 -0.00016 0.00004 -0.00566
Ba12 0.00016 0.00003 -0.00120
Ba13 0.00083 0.00132 -0.00051
Ba14 0.00052 0.00077 0.00262
Ba15 -0.00439 0.00465 0.00118
Ba16 0.00006 0.00005 -0.00218
Ba17 0.00023 -0.00001 -0.00047
Ba18 -0.00011 0.00143 -0.00167
Ba19 -0.00209 0.00355 0.00277
Ba20 -0.00450 -0.00460 0.00230

Ba5 moved by 0.01500 0.00000 0.00000
N1 -0.00297 -0.00115 0.00030
N2 0.00029 0.00002 -0.00165
N3 0.00045 -0.00039 0.00096
N4 -0.00347 0.00089 0.00287
N5 0.00026 0.00067 -0.00196
N6 0.00990 -0.00147 0.00317
N7 0.00161 0.00077 0.00106
N8 0.00532 0.00459 0.00025
V1 -0.00182 0.00096 -0.00094
V2 -0.00013 -0.00133 -0.00219
V3 -0.00245 0.00091 -0.00305
V4 -0.00291 -0.00464 0.00004
Se1 -0.00006 -0.00013 0.00011
Se2 0.00366 0.00007 0.00049
Se3 -0.00044 -0.00026 -0.00083
Se4 0.00921 -0.00710 -0.00173
Se5 0.00000 -0.00014 0.00062
Se6 0.00116 -0.00008 0.00124
Se7 -0.00029 -0.00020 -0.00071
Se8 0.01143 0.00932 0.00049
Se9 -0.00011 0.00016 0.00081
Se10 -0.00138 -0.00003 -0.00014
Se11 -0.00011 0.00005 -0.00075
Se12 0.00907 -0.00686 0.00023
Se13 0.00014 0.00018 -0.00021
Se14 -0.00209 -0.00001 0.00011
Se15 -0.00036 0.00011 0.00034
Se16 0.00842 0.00599 -0.00146
Ba1 0.00083 -0.00095 -0.00485
Ba2 -0.00017 -0.00016 -0.00032
Ba3 -0.00027 -0.00092 -0.00103
Ba4 0.00178 -0.00461 -0.00587
Ba5 -0.07034 -0.00078 0.00131
Ba6 0.00057 0.00098 0.00354
Ba7 -0.00017 0.00006 -0.00028
Ba8 0.00059 -0.00003 -0.00013
Ba9 -0.00031 0.00352 0.00680
Ba10 -0.00818 -0.00031 0.00157
Ba11 0.00037 -0.00089 0.00277
Ba12 0.00007 0.00004 0.00119
Ba13 -0.00010 0.00060 -0.00049
Ba14 0.00258 -0.00196 0.00529
Ba15 0.00780 0.00007 0.00138
Ba16 0.00096 0.00121 -0.00464
Ba17 0.00016 0.00004 0.00101
Ba18 0.00090 0.00028 -0.00151
Ba19 0.00151 0.00284 -0.00502
Ba20 0.01913 0.00004 0.00190

Ba5 moved by -0.01500 0.00000 0.00000
N1 0.00212 -0.00063 -0.00082
N2 -0.00057 -0.00004 0.00056
N3 0.00246 -0.00035 0.00141
N4 0.00382 -0.00004 -0.00062
N5 0.00182 0.00133 0.00080
N6 -0.00783 0.00073 -0.00062
N7 0.00004 0.00184 0.00055
N8 0.00226 0.00362 -0.00094
V1 -0.00289 0.00046 -0.00021
V2 -0.00372 -0.00058 0.00016
V3 0.00181 -0.00124 0.00014
V4 -0.00020 -0.00381 0.00033
Se1 -0.00013 -0.00007 0.00052
Se2 -0.00412 0.00017 -0.00121
Se3 -0.00028 -0.00024 -0.00106
Se4 -0.00924 0.00661 0.00107
Se5 0.00006 -0.00010 -0.00034
Se6 -0.00149 -0.00009 0.00115
Se7 -0.00013 -0.00009 -0.00100
Se8 -0.01166 -0.00977 -0.00139
Se9 -0.00007 0.00012 -0.00013
Se10 0.00180 -0.00005 -0.00017
Se11 -0.00007 0.00005 -0.00100
Se12 -0.00915 0.00767 -0.00156
Se13 0.00002 0.00013 0.00027
Se14 0.00239 0.00001 0.00025
Se15 -0.00054 -0.00025 0.00000
Se16 -0.00803 -0.00550 0.00021
Ba1 -0.00071 0.00098 0.00311
Ba2 -0.00026 -0.00016 -0.00015
Ba3 -0.00029 -0.00081 -0.00041
Ba4 -0.00309 0.00222 0.00703
Ba5 0.07031 0.00101 0.00056
Ba6 -0.00066 -0.00105 -0.00467
Ba7 -0.00031 0.00006 -0.00008
Ba8 0.00048 -0.00011 -0.00041
Ba9 0.00017 -0.00346 -0.00493
Ba10 0.00843 -0.00036 0.00132
Ba11 -0.00067 0.00088 -0.00498
Ba12 0.00021 0.00005 0.00143
Ba13 0.00013 0.00065 -0.00075
Ba14 -0.00283 0.00287 -0.00421
Ba15 -0.00765 -0.00029 0.00081
Ba16 -0.00086 -0.00109 0.00345
Ba17 0.00017 0.00004 0.00145
Ba18 0.00075 0.00038 -0.00062
Ba19 -0.00287 -0.00191 0.00428
Ba20 -0.01892 0.00021 0.00150

Ba5 moved by -0.00001 0.01500 0.00000
N1 -0.00112 -0.00388 0.00112
N2 -0.00104 -0.00137 -0.00046
N3 0.00144 -0.00047 0.00033
N4 -0.00015 0.00246 0.00181
N5 0.00000 0.00223 -0.00048
N6 -0.00031 0.00887 -0.00032
N7 0.00138 0.00142 0.00205
N8 0.00354 0.00246 -0.00151
V1 -0.00186 0.00203 -0.00143
V2 -0.00136 -0.00167 -0.00142
V3 0.00070 -0.00219 -0.00018
V4 -0.00089 -0.00304 0.00057
Se1 -0.00013 -0.00011 0.00055
Se2 -0.00030 0.00419 -0.00105
Se3 -0.00029 -0.00020 -0.00100
Se4 -0.00648 0.00833 0.00108
Se5 0.00007 -0.00013 0.00038
Se6 -0.00018 -0.00191 0.00111
Se7 -0.00028 -0.00022 -0.00094
Se8 0.00879 0.01068 0.00057
Se9 -0.00008 0.00013 -0.00014
Se10 0.00021 -0.00168 -0.00019
Se11 -0.00007 -0.00004 -0.00110
Se12 -0.00681 0.00956 -0.00148
Se13 0.00009 0.00012 -0.00045
Se14 0.00015 0.00174 0.00013
Se15 -0.00049 -0.00013 0.00001
Se16 0.00621 0.00803 -0.00112
Ba1 -0.00086 0.00061 0.00310
Ba2 -0.00021 -0.00026 -0.00009
Ba3 -0.00035 -0.00088 -0.00032
Ba4 -0.00432 0.00012 0.00676
Ba5 -0.00080 -0.07419 -0.00416
Ba6 0.00110 0.00075 0.00383
Ba7 -0.00024 0.00015 -0.00006
Ba8 0.00063 -0.00011 0.00003
Ba9 0.00343 0.00352 0.00864
Ba10 0.00001 0.01913 0.00149
Ba11 -0.00109 0.00063 -0.00525
Ba12 0.00014 0.00010 0.00141
Ba13 0.00006 0.00065 -0.00071
Ba14 -0.00269 0.00168 -0.00372
Ba15 0.00031 0.00776 0.00106
Ba16 0.00109 0.00070 -0.00465
Ba17 0.00016 0.00002 0.00135
Ba18 0.00078 0.00033 -0.00122
Ba19 0.00199 0.00206 -0.00542
Ba20 0.00018 -0.00799 0.00161

Ba5 moved by 0.00001 -0.01500 0.00000
N1 0.00028 0.00210 -0.00165
N2 0.00075 0.00135 -0.00061
N3 0.00147 -0.00026 0.00203
N4 0.00046 -0.00161 0.00051
N5 0.00207 -0.00022 -0.00065
N6 0.00237 -0.00963 0.00289
N7 0.00026 0.00119 -0.00046
N8 0.00403 0.00575 0.00081
V1 -0.00286 -0.00061 0.00028
V2 -0.00248 -0.00027 -0.00062
V3 -0.00133 0.00187 -0.00275
V4 -0.00219 -0.00542 -0.00020
Se1 -0.00005 -0.00009 0.00008
Se2 -0.00018 -0.00396 0.00033
Se3 -0.00043 -0.00030 -0.00089
Se4 0.00653 -0.00877 -0.00174
Se5 -0.00001 -0.00010 -0.00010
Se6 -0.00016 0.00175 0.00130
Se7 -0.00014 -0.00008 -0.00076
Se8 -0.00916 -0.01105 -0.00147
Se9 -0.00009 0.00015 0.00082
Se10 0.00021 0.00161 -0.00012
Se11 -0.00012 0.00014 -0.00065
Se12 0.00663 -0.00878 0.00015
Se13 0.00007 0.00019 0.00051
Se14 0.00015 -0.00174 0.00022
Se15 -0.00041 -0.00001 0.00033
Se16 -0.00572 -0.00756 -0.00012
Ba1 0.00100 -0.00056 -0.00484
Ba2 -0.00021 -0.00006 -0.00038
Ba3 -0.00021 -0.00086 -0.00112
Ba4 0.00295 -0.00256 -0.00560
Ba5 0.00087 0.07437 0.00603
Ba6 -0.00121 -0.00079 -0.00497
Ba7 -0.00024 -0.00002 -0.00030
Ba8 0.00045 -0.00004 -0.00057
Ba9 -0.00349 -0.00347 -0.00671
Ba10 0.00025 -0.01982 0.00135
Ba11 0.00077 -0.00066 0.00303
Ba12 0.00015 -0.00002 0.00120
Ba13 -0.00002 0.00061 -0.00053
Ba14 0.00246 -0.00072 0.00479
Ba15 -0.00017 -0.00798 0.00114
Ba16 -0.00097 -0.00061 0.00346
Ba17 0.00017 0.00006 0.00111
Ba18 0.00087 0.00033 -0.00092
Ba19 -0.00339 -0.00110 0.00469
Ba20 0.00005 0.00824 0.00179

Ba5 moved by -0.00354 -0.00350 0.01415
N1 0.00010 -0.00011 0.00277
N2 -0.00267 -0.00001 -0.00032
N3 0.00136 -0.00110 0.00074
N4 0.00157 0.00044 0.00299
N5 -0.00363 -0.00017 -0.00158
N6 -0.00707 0.00147 0.00048
N7 0.00143 0.00396 -0.00179
N8 0.00484 0.00474 -0.00042
V1 -0.00150 0.00168 -0.00100
V2 0.00051 -0.00007 -0.00108
V3 0.00846 -0.00633 0.01199
V4 -0.00051 -0.00416 0.00067
Se1 -0.00068 0.00045 -0.00213
Se2 -0.00110 -0.00076 -0.00210
Se3 -0.00042 -0.00049 -0.00281
Se4 -0.00133 0.00028 0.00467
Se5 0.00064 0.00040 -0.00273
Se6 -0.00049 0.00034 0.00081
Se7 -0.00031 -0.00012 -0.00276
Se8 -0.00410 -0.00378 0.00386
Se9 0.00053 -0.00039 -0.00207
Se10 0.00061 0.00030 -0.00047
Se11 0.00000 0.00013 -0.00348
Se12 0.00061 -0.00168 0.00450
Se13 -0.00052 -0.00043 -0.00217
Se14 0.00060 -0.00038 -0.00025
Se15 -0.00074 -0.00121 -0.00293
Se16 -0.00338 -0.00314 0.00424
Ba1 -0.00354 0.00372 0.00139
Ba2 -0.00017 -0.00014 0.00230
Ba3 -0.00098 -0.00074 0.00116
Ba4 -0.00636 0.00436 0.00320
Ba5 0.01717 0.01267 -0.03409
Ba6 0.00348 0.00354 -0.00023
Ba7 -0.00018 0.00004 0.00201
Ba8 0.00084 -0.00003 0.00161
Ba9 0.00438 0.00529 0.00108
Ba10 0.00238 -0.00461 -0.00157
Ba11 0.00365 -0.00373 0.00094
Ba12 0.00009 0.00008 0.00344
Ba13 0.00117 0.00032 0.00172
Ba14 0.00378 -0.00238 -0.00032
Ba15 -0.00207 -0.00202 -0.00126
Ba16 -0.00422 -0.00418 0.00345
Ba17 0.00015 0.00001 0.00599
Ba18 -0.00061 0.00028 0.00210
Ba19 -0.00703 -0.00434 0.00217
Ba20 -0.00469 0.00201 -0.00264

Ba5 moved by 0.00354 0.00350 -0.01415
N1 -0.00095 -0.00167 -0.00324
N2 0.00235 -0.00002 -0.00074
N3 0.00155 0.00037 0.00163
N4 -0.00124 0.00043 -0.00063
N5 0.00563 0.00215 0.00044
N6 0.00889 -0.00202 0.00311
N7 0.00021 -0.00138 0.00334
N8 0.00276 0.00349 -0.00025
V1 -0.00320 -0.00025 -0.00017
V2 -0.00430 -0.00185 -0.00098
V3 -0.00891 0.00598 -0.01459
V4 -0.00259 -0.00428 -0.00030
Se1 0.00050 -0.00065 0.00274
Se2 0.00063 0.00101 0.00084
Se3 -0.00029 -0.00001 0.00091
Se4 0.00086 -0.00026 -0.00521
Se5 -0.00058 -0.00064 0.00300
Se6 0.00016 -0.00051 0.00155
Se7 -0.00011 -0.00017 0.00106
Se8 0.00427 0.00389 -0.00471
Se9 -0.00070 0.00067 0.00274
Se10 -0.00020 -0.00038 0.00014
Se11 -0.00018 -0.00004 0.00172
Se12 -0.00024 0.00194 -0.00574
Se13 0.00068 0.00075 0.00222
Se14 -0.00031 0.00037 0.00056
Se15 -0.00016 0.00106 0.00326
Se16 0.00349 0.00327 -0.00539
Ba1 0.00370 -0.00373 -0.00311
Ba2 -0.00025 -0.00018 -0.00276
Ba3 0.00041 -0.00100 -0.00260
Ba4 0.00496 -0.00671 -0.00209
Ba5 -0.01716 -0.01282 0.03502
Ba6 -0.00361 -0.00362 -0.00085
Ba7 -0.00030 0.00009 -0.00236
Ba8 0.00024 -0.00012 -0.00215
Ba9 -0.00445 -0.00520 0.00073
Ba10 -0.00213 0.00397 0.00447
Ba11 -0.00400 0.00374 -0.00314
Ba12 0.00019 0.00001 -0.00081
Ba13 -0.00111 0.00094 -0.00296
Ba14 -0.00398 0.00331 0.00132
Ba15 0.00222 0.00181 0.00344
Ba16 0.00440 0.00435 -0.00467
Ba17 0.00018 0.00007 -0.00355
Ba18 0.00224 0.00038 -0.00421
Ba19 0.00554 0.00521 -0.00293
Ba20 0.00492 -0.00178 0.00602

Ba6 moved by 0.01500 0.00000 0.00000
N1 -0.00042 -0.00079 0.00042
N2 -0.00016 0.00003 -0.00055
N3 0.00147 -0.00033 0.00120
N4 0.00018 0.00037 0.00177
N5 0.00091 0.00090 -0.00057
N6 0.00099 -0.00034 0.00051
N7 0.00084 0.00131 0.00079
N8 0.00374 0.00407 -0.00045
V1 -0.00231 0.00083 -0.00072
V2 -0.00180 -0.00107 -0.00117
V3 -0.00016 -0.00028 -0.00122
V4 -0.00151 -0.00413 0.00022
Se1 0.00146 -0.00015 0.00031
Se2 0.00866 0.00712 -0.00024
Se3 -0.00035 -0.00024 -0.00057
Se4 -0.00268 -0.00015 -0.00032
Se5 -0.00169 -0.00020 0.00017
Se6 0.00817 -0.00666 0.00043
Se7 -0.00021 -0.00013 -0.00056
Se8 0.00363 -0.00007 0.00020
Se9 -0.00237 0.00021 0.00033
Se10 0.00838 0.00609 -0.00046
Se11 -0.00012 0.00001 -0.00147
Se12 0.00171 0.00029 -0.00061
Se13 0.00397 0.00036 0.00002
Se14 0.00910 -0.00687 -0.00077
Se15 -0.00050 -0.00010 -0.00021
Se16 -0.00156 0.00016 -0.00059
Ba1 0.01985 -0.00017 -0.00074
Ba2 0.00118 -0.00234 0.00545
Ba3 -0.00030 -0.00087 -0.00075
Ba4 -0.00070 -0.00123 0.00056
Ba5 0.00055 0.00120 0.00507
Ba6 -0.06452 0.00148 -0.00276
Ba7 0.00080 0.00158 0.00469
Ba8 0.00058 -0.00009 -0.00035
Ba9 -0.00003 0.00001 0.00109
Ba10 0.00159 -0.00258 0.00691
Ba11 -0.00864 0.00017 -0.00095
Ba12 0.00107 -0.00127 -0.00306
Ba13 0.00001 0.00064 -0.00064
Ba14 -0.00008 0.00050 0.00051
Ba15 0.00073 0.00086 -0.00312
Ba16 0.00859 0.00030 -0.00045
Ba17 0.00110 0.00147 -0.00345
Ba18 0.00085 0.00034 -0.00108
Ba19 -0.00063 0.00050 -0.00036
Ba20 0.00068 -0.00078 -0.00240

Ba6 moved by -0.01500 0.00000 0.00000
N1 -0.00044 -0.00100 -0.00096
N2 -0.00014 -0.00005 -0.00052
N3 0.00144 -0.00040 0.00117
N4 0.00012 0.00050 0.00057
N5 0.00112 0.00108 -0.00056
N6 0.00105 -0.00037 0.00187
N7 0.00082 0.00133 0.00081
N8 0.00385 0.00415 -0.00023
V1 -0.00241 0.00059 -0.00043
V2 -0.00202 -0.00086 -0.00089
V3 -0.00039 -0.00011 -0.00161
V4 -0.00158 -0.00432 0.00015
Se1 -0.00164 -0.00005 0.00032
Se2 -0.00871 -0.00637 -0.00052
Se3 -0.00036 -0.00026 -0.00132
Se4 0.00224 0.00015 -0.00029
Se5 0.00176 -0.00004 0.00009
Se6 -0.00809 0.00602 0.00193
Se7 -0.00021 -0.00016 -0.00115
Se8 -0.00343 0.00021 -0.00110
Se9 0.00220 0.00006 0.00038
Se10 -0.00839 -0.00667 0.00014
Se11 -0.00007 0.00009 -0.00028
Se12 -0.00140 0.00001 -0.00067
Se13 -0.00381 -0.00004 0.00008
Se14 -0.00925 0.00738 0.00114
Se15 -0.00040 -0.00005 0.00054
Se16 0.00159 -0.00011 -0.00060
Ba1 -0.01972 0.00021 -0.00099
Ba2 -0.00158 0.00203 -0.00594
Ba3 -0.00026 -0.00087 -0.00070
Ba4 -0.00065 -0.00119 0.00056
Ba5 -0.00067 -0.00111 -0.00332
Ba6 0.06447 -0.00159 0.00167
Ba7 -0.00125 -0.00147 -0.00507
Ba8 0.00049 -0.00006 -0.00017
Ba9 -0.00006 0.00006 0.00079
Ba10 -0.00136 0.00189 -0.00400
Ba11 0.00833 -0.00020 -0.00125
Ba12 -0.00081 0.00134 0.00565
Ba13 0.00004 0.00062 -0.00060
Ba14 -0.00014 0.00044 0.00055
Ba15 -0.00056 -0.00108 0.00533
Ba16 -0.00847 -0.00020 -0.00073
Ba17 -0.00079 -0.00138 0.00588
Ba18 0.00079 0.00033 -0.00104
Ba19 -0.00076 0.00045 -0.00042
Ba20 -0.00043 0.00103 0.00581

Ba6 moved by -0.00001 0.01500 0.00000
N1 -0.00041 -0.00085 0.00054
N2 -0.00023 0.00001 -0.00048
N3 0.00146 -0.00047 0.00117
N4 0.00012 0.00046 0.00053
N5 0.00104 0.00099 -0.00058
N6 0.00111 -0.00041 0.00072
N7 0.00085 0.00137 0.00082
N8 0.00385 0.00420 -0.00023
V1 -0.00228 0.00085 -0.00076
V2 -0.00201 -0.00087 -0.00089
V3 -0.00025 -0.00023 -0.00130
V4 -0.00157 -0.00432 0.00014
Se1 -0.00002 -0.00241 0.00038
Se2 0.00673 0.00907 -0.00017
Se3 -0.00038 -0.00030 -0.00129
Se4 -0.00008 0.00167 -0.00036
Se5 -0.00005 -0.00187 0.00012
Se6 -0.00620 0.00781 0.00189
Se7 -0.00018 -0.00013 -0.00056
Se8 -0.00003 0.00371 -0.00093
Se9 -0.00014 0.00169 0.00036
Se10 0.00624 0.00804 -0.00048
Se11 -0.00009 0.00007 -0.00026
Se12 0.00002 -0.00211 -0.00068
Se13 0.00028 0.00410 0.00002
Se14 -0.00720 0.00938 0.00116
Se15 -0.00049 -0.00012 -0.00024
Se16 0.00015 -0.00157 -0.00068
Ba1 0.00025 -0.00855 -0.00095
Ba2 -0.00244 0.00118 -0.00597
Ba3 -0.00030 -0.00091 -0.00073
Ba4 -0.00069 -0.00124 0.00056
Ba5 0.00096 0.00080 0.00510
Ba6 0.00155 -0.06489 0.00144
Ba7 0.00134 0.00110 0.00473
Ba8 0.00054 -0.00003 -0.00022
Ba9 -0.00004 0.00006 0.00091
Ba10 -0.00211 0.00117 -0.00405
Ba11 -0.00037 0.01970 -0.00120
Ba12 -0.00115 0.00100 0.00569
Ba13 0.00003 0.00059 -0.00063
Ba14 -0.00011 0.00044 0.00048
Ba15 0.00113 0.00058 -0.00317
Ba16 0.00030 0.00868 -0.00070
Ba17 0.00156 0.00095 -0.00351
Ba18 0.00081 0.00039 -0.00105
Ba19 -0.00070 0.00053 -0.00048
Ba20 -0.00079 0.00070 0.00589

Ba6 moved by 0.00001 -0.01500 0.00000
N1 -0.00045 -0.00094 -0.00108
N2 -0.00008 -0.00002 -0.00059
N3 0.00145 -0.00026 0.00120
N4 0.00018 0.00042 0.00181
N5 0.00099 0.00100 -0.00055
N6 0.00092 -0.00030 0.00167
N7 0.00081 0.00127 0.00078
N8 0.00374 0.00402 -0.00045
V1 -0.00244 0.00056 -0.00039
V2 -0.00181 -0.00106 -0.00117
V3 -0.00031 -0.00016 -0.00153
V4 -0.00152 -0.00414 0.00023
Se1 -0.00017 0.00221 0.00028
Se2 -0.00670 -0.00838 -0.00058
Se3 -0.00034 -0.00021 -0.00060
Se4 -0.00036 -0.00168 -0.00023
Se5 0.00011 0.00164 0.00014
Se6 0.00635 -0.00839 0.00047
Se7 -0.00023 -0.00016 -0.00115
Se8 0.00025 -0.00356 0.00003
Se9 -0.00004 -0.00142 0.00032
Se10 -0.00632 -0.00855 0.00017
Se11 -0.00009 0.00003 -0.00149
Se12 0.00030 0.00242 -0.00063
Se13 -0.00012 -0.00378 0.00009
Se14 0.00697 -0.00893 -0.00078
Se15 -0.00041 -0.00003 0.00058
Se16 -0.00012 0.00162 -0.00051
Ba1 -0.00012 0.00859 -0.00077
Ba2 0.00200 -0.00153 0.00549
Ba3 -0.00027 -0.00082 -0.00071
Ba4 -0.00065 -0.00118 0.00056
Ba5 -0.00106 -0.00073 -0.00336
Ba6 -0.00163 0.06477 -0.00254
Ba7 -0.00183 -0.00095 -0.00511
Ba8 0.00054 -0.00012 -0.00030
Ba9 -0.00005 0.00002 0.00097
Ba10 0.00238 -0.00182 0.00696
Ba11 0.00006 -0.01972 -0.00100
Ba12 0.00145 -0.00090 -0.00310
Ba13 0.00001 0.00066 -0.00062
Ba14 -0.00011 0.00051 0.00057
Ba15 -0.00099 -0.00077 0.00539
Ba16 -0.00019 -0.00858 -0.00047
Ba17 -0.00121 -0.00089 0.00594
Ba18 0.00084 0.00027 -0.00107
Ba19 -0.00069 0.00042 -0.00031
Ba20 0.00101 -0.00047 -0.00248

Ba6 moved by -0.00354 -0.00350 0.01415
N1 0.00142 0.00095 -0.00433
N2 0.00005 0.00014 -0.00167
N3 0.00162 -0.00054 0.00012
N4 0.00168 -0.00104 -0.00178
N5 0.00176 0.00110 -0.00157
N6 -0.00020 -0.00016 -0.00161
N7 0.00055 0.00127 -0.00047
N8 0.00343 0.00389 -0.00178
V1 -0.00337 -0.00044 0.00171
V2 -0.00303 0.00001 0.00092
V3 0.00049 -0.00079 0.00053
V4 -0.00122 -0.00364 0.00106
Se1 -0.00050 0.00039 0.00032
Se2 -0.00382 -0.00345 0.00453
Se3 -0.00026 -0.00066 -0.00305
Se4 -0.00007 -0.00042 -0.00003
Se5 0.00055 0.00027 0.00049
Se6 -0.00056 -0.00056 0.00642
Se7 0.00002 0.00011 -0.00292
Se8 -0.00084 -0.00069 0.01507
Se9 0.00062 -0.00023 0.00036
Se10 -0.00322 -0.00353 0.00487
Se11 -0.00059 0.00044 -0.00297
Se12 -0.00010 0.00088 -0.00056
Se13 -0.00095 -0.00079 0.01085
Se14 -0.00067 -0.00012 0.00497
Se15 -0.00082 -0.00064 -0.00160
Se16 0.00023 0.00044 -0.00021
Ba1 -0.00477 0.00197 -0.00454
Ba2 0.00510 -0.00508 0.00196
Ba3 -0.00027 -0.00092 0.00081
Ba4 -0.00047 -0.00104 0.00214
Ba5 0.00345 0.00376 0.00118
Ba6 0.01269 0.01663 -0.05735
Ba7 0.00366 0.00391 -0.00032
Ba8 0.00013 -0.00010 0.00464
Ba9 -0.00010 0.00025 0.00214
Ba10 0.00571 -0.00563 0.00314
Ba11 0.00206 -0.00458 -0.00462
Ba12 -0.00397 0.00435 0.00317
Ba13 0.00015 0.00047 0.00111
Ba14 -0.00033 0.00036 0.00212
Ba15 -0.00433 -0.00444 0.00527
Ba16 -0.00219 -0.00191 -0.00228
Ba17 -0.00476 -0.00498 0.00543
Ba18 0.00074 0.00037 0.00038
Ba19 -0.00110 0.00035 0.00417
Ba20 -0.00359 0.00402 0.00386

Ba6 moved by 0.00354 0.00350 -0.01415
N1 -0.00226 -0.00273 0.00378
N2 -0.00035 -0.00015 0.00060
N3 0.00129 -0.00019 0.00225
N4 -0.00137 0.00191 0.00412
N5 0.00027 0.00089 0.00044
N6 0.00223 -0.00056 0.00399
N7 0.00111 0.00137 0.00207
N8 0.00416 0.00433 0.00110
V1 -0.00135 0.00185 -0.00285
V2 -0.00079 -0.00193 -0.00298
V3 -0.00105 0.00040 -0.00335
V4 -0.00187 -0.00482 -0.00070
Se1 0.00032 -0.00060 0.00030
Se2 0.00339 0.00374 -0.00524
Se3 -0.00046 0.00015 0.00116
Se4 -0.00036 0.00041 -0.00053
Se5 -0.00049 -0.00051 -0.00023
Se6 0.00016 0.00046 -0.00404
Se7 -0.00044 -0.00041 0.00122
Se8 0.00110 0.00084 -0.01465
Se9 -0.00081 0.00051 0.00030
Se10 0.00359 0.00341 -0.00522
Se11 0.00040 -0.00034 0.00122
Se12 0.00042 -0.00057 -0.00070
Se13 0.00112 0.00107 -0.01189
Se14 0.00103 0.00006 -0.00464
Se15 -0.00008 0.00049 0.00193
Se16 -0.00020 -0.00039 -0.00097
Ba1 0.00491 -0.00193 0.00282
Ba2 -0.00557 0.00479 -0.00242
Ba3 -0.00030 -0.00082 -0.00226
Ba4 -0.00087 -0.00138 -0.00102
Ba5 -0.00353 -0.00365 0.00052
Ba6 -0.01287 -0.01667 0.05607
Ba7 -0.00416 -0.00381 -0.00001
Ba8 0.00095 -0.00006 -0.00519
Ba9 0.00001 -0.00017 -0.00026
Ba10 -0.00540 0.00492 -0.00027
Ba11 -0.00237 0.00455 0.00243
Ba12 0.00429 -0.00432 -0.00057
Ba13 -0.00011 0.00078 -0.00235
Ba14 0.00010 0.00058 -0.00107
Ba15 0.00442 0.00416 -0.00302
Ba16 0.00230 0.00201 0.00111
Ba17 0.00516 0.00514 -0.00304
Ba18 0.00090 0.00030 -0.00251
Ba19 -0.00029 0.00060 -0.00489
Ba20 0.00378 -0.00373 -0.00046

Ba7 moved by 0.01500 0.00000 0.00000
N1 -0.00037 -0.00092 -0.00031
N2 0.00004 -0.00013 -0.00041
N3 0.00130 -0.00027 0.00145
N4 0.00026 0.00042 0.00111
N5 0.00128 0.00073 -0.00053
N6 0.00079 -0.00014 0.00096
N7 0.00119 0.00120 0.00058
N8 0.00406 0.00445 -0.00061
V1 -0.00239 0.00083 -0.00050
V2 -0.00210 -0.00108 -0.00083
V3 0.00032 -0.00034 -0.00101
V4 -0.00157 -0.00427 0.00016
Se1 0.00814 -0.00642 0.00000
Se2 -0.00205 0.00010 -0.00041
Se3 -0.00218 -0.00022 -0.00097
Se4 -0.00024 -0.00002 0.00007
Se5 0.00772 0.00578 -0.00007
Se6 -0.00244 -0.00008 0.00117
Se7 -0.00134 -0.00021 -0.00085
Se8 0.00006 0.00007 -0.00082
Se9 0.00745 -0.00553 0.00067
Se10 0.00440 -0.00003 -0.00040
Se11 0.00164 0.00008 -0.00087
Se12 0.00013 0.00016 -0.00104
Se13 0.00884 0.00699 0.00002
Se14 0.00155 0.00000 0.00015
Se15 0.00234 -0.00011 0.00081
Se16 0.00000 0.00004 -0.00029
Ba1 0.00118 -0.00171 -0.00584
Ba2 -0.00842 -0.00023 -0.00028
Ba3 0.00021 -0.00221 0.00326
Ba4 -0.00057 -0.00118 0.00064
Ba5 0.00002 0.00005 0.00094
Ba6 0.00096 0.00156 0.00425
Ba7 -0.06358 -0.00121 -0.00063
Ba8 0.00166 0.00143 -0.00509
Ba9 -0.00016 -0.00003 0.00089
Ba10 0.00014 -0.00033 0.00149
Ba11 0.00090 -0.00167 0.00372
Ba12 0.02000 0.00009 0.00138
Ba13 0.00040 -0.00046 -0.00492
Ba14 -0.00013 0.00044 0.00043
Ba15 0.00003 -0.00010 0.00114
Ba16 0.00096 0.00147 -0.00515
Ba17 0.00871 0.00002 0.00124
Ba18 0.00144 0.00236 0.00390
Ba19 -0.00059 0.00052 -0.00026
Ba20 0.00005 0.00012 0.00173

Ba7 moved by -0.01500 0.00000 0.00000
N1 -0.00048 -0.00087 -0.00022
N2 -0.00034 0.00011 -0.00065
N3 0.00161 -0.00045 0.00092
N4 0.00005 0.00045 0.00123
N5 0.00077 0.00126 -0.00061
N6 0.00124 -0.00057 0.00143
N7 0.00046 0.00144 0.00101
N8 0.00353 0.00377 -0.00007
V1 -0.00233 0.00059 -0.00065
V2 -0.00173 -0.00084 -0.00124
V3 -0.00088 -0.00004 -0.00181
V4 -0.00153 -0.00419 0.00020
Se1 -0.00791 0.00574 0.00061
Se2 0.00157 0.00014 -0.00033
Se3 0.00146 -0.00028 -0.00088
Se4 -0.00021 0.00002 -0.00065
Se5 -0.00806 -0.00649 0.00035
Se6 0.00211 -0.00009 0.00118
Se7 0.00092 -0.00008 -0.00086
Se8 0.00016 0.00007 -0.00001
Se9 -0.00805 0.00629 -0.00002
Se10 -0.00398 -0.00005 0.00004
Se11 -0.00182 0.00002 -0.00087
Se12 0.00019 0.00015 -0.00023
Se13 -0.00823 -0.00617 0.00003
Se14 -0.00125 -0.00001 0.00018
Se15 -0.00324 -0.00003 -0.00042
Se16 0.00002 0.00000 -0.00091
Ba1 -0.00103 0.00176 0.00414
Ba2 0.00800 -0.00010 -0.00018
Ba3 -0.00075 0.00048 -0.00473
Ba4 -0.00077 -0.00124 0.00048
Ba5 -0.00012 0.00004 0.00078
Ba6 -0.00109 -0.00161 -0.00534
Ba7 0.06304 0.00132 0.00030
Ba8 -0.00060 -0.00157 0.00453
Ba9 0.00007 0.00011 0.00099
Ba10 0.00012 -0.00034 0.00141
Ba11 -0.00124 0.00163 -0.00590
Ba12 -0.01972 -0.00001 0.00123
Ba13 -0.00037 0.00171 0.00366
Ba14 -0.00010 0.00050 0.00062
Ba15 0.00012 -0.00012 0.00104
Ba16 -0.00082 -0.00138 0.00400
Ba17 -0.00837 0.00007 0.00121
Ba18 0.00022 -0.00170 -0.00604
Ba19 -0.00080 0.00043 -0.00051
Ba20 0.00018 0.00013 0.00166

Ba7 moved by -0.00001 0.01500 0.00000
N1 -0.00046 -0.00083 -0.00024
N2 -0.00014 -0.00024 -0.00041
N3 0.00124 -0.00025 0.00138
N4 0.00019 0.00038 0.00114
N5 0.00112 0.00130 -0.00076
N6 0.00094 -0.00048 0.00112
N7 0.00101 0.00102 0.00063
N8 0.00352 0.00397 -0.00011
V1 -0.00223 0.00067 -0.00048
V2 -0.00207 -0.00089 -0.00091
V3 -0.00013 0.00025 -0.00171
V4 -0.00155 -0.00436 0.00014
Se1 -0.00601 0.00796 0.00047
Se2 -0.00025 -0.00163 -0.00035
Se3 -0.00038 0.00086 -0.00106
Se4 -0.00021 -0.00001 -0.00066
Se5 0.00603 0.00792 -0.00025
Se6 -0.00016 0.00144 0.00122
Se7 -0.00031 -0.00138 -0.00086
Se8 0.00010 0.00007 -0.00074
Se9 -0.00647 0.00820 0.00016
Se10 0.00021 0.00424 -0.00018
Se11 -0.00009 -0.00245 -0.00074
Se12 0.00015 0.00014 -0.00025
Se13 0.00705 0.00882 0.00019
Se14 0.00016 -0.00211 0.00009
Se15 -0.00044 0.00301 0.00029
Se16 0.00001 0.00001 -0.00024
Ba1 -0.00169 0.00117 0.00416
Ba2 -0.00014 0.01870 -0.00009
Ba3 -0.00098 0.00020 -0.00476
Ba4 -0.00065 -0.00130 0.00047
Ba5 -0.00005 0.00013 0.00085
Ba6 0.00148 0.00098 0.00417
Ba7 -0.00146 -0.06275 -0.00157
Ba8 0.00206 0.00070 -0.00488
Ba9 -0.00014 -0.00007 0.00087
Ba10 0.00013 -0.00042 0.00140
Ba11 -0.00175 0.00116 -0.00593
Ba12 0.00009 -0.00854 0.00135
Ba13 -0.00101 0.00145 0.00379
Ba14 -0.00012 0.00054 0.00061
Ba15 0.00008 -0.00014 0.00103
Ba16 0.00149 0.00112 -0.00525
Ba17 0.00010 0.00868 0.00134
Ba18 0.00227 0.00205 0.00425
Ba19 -0.00061 0.00053 -0.00028
Ba20 0.00011 0.00016 0.00169

Ba7 moved by 0.00001 -0.01500 0.00000
N1 -0.00039 -0.00096 -0.00028
N2 -0.00016 0.00023 -0.00065
N3 0.00167 -0.00048 0.00099
N4 0.00012 0.00049 0.00119
N5 0.00092 0.00069 -0.00038
N6 0.00109 -0.00024 0.00128
N7 0.00064 0.00162 0.00097
N8 0.00407 0.00426 -0.00056
V1 -0.00248 0.00075 -0.00067
V2 -0.00175 -0.00104 -0.00115
V3 -0.00043 -0.00063 -0.00111
V4 -0.00154 -0.00411 0.00021
Se1 0.00631 -0.00859 0.00014
Se2 -0.00023 0.00187 -0.00039
Se3 -0.00033 -0.00137 -0.00082
Se4 -0.00023 0.00001 0.00009
Se5 -0.00646 -0.00859 0.00054
Se6 -0.00017 -0.00160 0.00116
Se7 -0.00011 0.00109 -0.00086
Se8 0.00011 0.00008 -0.00008
Se9 0.00581 -0.00751 0.00049
Se10 0.00021 -0.00431 -0.00018
Se11 -0.00009 0.00255 -0.00096
Se12 0.00017 0.00016 -0.00102
Se13 -0.00639 -0.00809 -0.00014
Se14 0.00014 0.00211 0.00021
Se15 -0.00046 -0.00315 0.00010
Se16 0.00002 0.00003 -0.00096
Ba1 0.00180 -0.00116 -0.00586
Ba2 -0.00028 -0.01902 -0.00036
Ba3 0.00041 -0.00196 0.00329
Ba4 -0.00069 -0.00112 0.00065
Ba5 -0.00005 -0.00004 0.00087
Ba6 -0.00157 -0.00106 -0.00527
Ba7 0.00097 0.06291 0.00119
Ba8 -0.00097 -0.00087 0.00433
Ba9 0.00005 0.00014 0.00101
Ba10 0.00013 -0.00026 0.00148
Ba11 0.00145 -0.00116 0.00376
Ba12 0.00020 0.00863 0.00127
Ba13 0.00107 -0.00018 -0.00506
Ba14 -0.00011 0.00041 0.00044
Ba15 0.00007 -0.00007 0.00115
Ba16 -0.00139 -0.00100 0.00410
Ba17 0.00023 -0.00860 0.00111
Ba18 -0.00064 -0.00136 -0.00640
Ba19 -0.00078 0.00042 -0.00049
Ba20 0.00011 0.00009 0.00171

Ba7 moved by -0.00354 -0.00350 0.01415
N1 0.00022 -0.00035 -0.00382
N2 0.00074 0.00008 -0.00143
N3 0.00176 -0.00008 0.00054
N4 0.00106 -0.00052 -0.00163
N5 0.00342 0.00086 -0.00274
N6 0.00056 0.00074 -0.00220
N7 0.00078 0.00091 -0.00075
N8 0.00344 0.00445 -0.00159
V1 -0.00347 -0.00042 0.00086
V2 -0.00427 -0.00062 0.00044
V3 -0.00035 -0.00082 0.00304
V4 -0.00200 -0.00394 0.00039
Se1 -0.00098 -0.00025 0.00543
Se2 0.00016 0.00054 0.00009
Se3 -0.00046 -0.00047 -0.00062
Se4 0.00017 -0.00061 -0.00256
Se5 -0.00328 -0.00358 0.00545
Se6 0.00039 -0.00043 0.00114
Se7 -0.00013 0.00017 -0.00046
Se8 -0.00027 -0.00050 -0.00249
Se9 0.00001 -0.00058 0.00531
Se10 -0.00074 -0.00107 0.01327
Se11 -0.00032 0.00077 0.00015
Se12 -0.00024 0.00076 -0.00289
Se13 -0.00392 -0.00352 0.00484
Se14 -0.00018 0.00042 0.00016
Se15 -0.00131 -0.00050 0.01253
Se16 0.00051 0.00055 -0.00296
Ba1 -0.00459 0.00500 0.00123
Ba2 0.00167 -0.00450 -0.00411
Ba3 0.00343 -0.00473 0.00067
Ba4 -0.00002 -0.00160 0.00246
Ba5 -0.00016 0.00014 0.00303
Ba6 0.00396 0.00401 -0.00066
Ba7 0.01458 0.01375 -0.05546
Ba8 -0.00417 -0.00444 0.00413
Ba9 -0.00068 -0.00043 0.00329
Ba10 0.00010 -0.00034 0.00322
Ba11 0.00459 -0.00458 0.00090
Ba12 -0.00446 0.00202 -0.00236
Ba13 -0.00343 0.00442 0.00104
Ba14 -0.00047 0.00078 0.00230
Ba15 0.00020 0.00015 0.00634
Ba16 -0.00492 -0.00507 0.00358
Ba17 -0.00177 -0.00196 -0.00052
Ba18 0.00491 0.00455 -0.00178
Ba19 -0.00026 0.00080 0.00120
Ba20 0.00022 0.00003 0.00411

Ba7 moved by 0.00354 0.00350 -0.01415
N1 -0.00107 -0.00144 0.00329
N2 -0.00104 -0.00010 0.00036
N3 0.00115 -0.00065 0.00184
N4 -0.00076 0.00138 0.00396
N5 -0.00140 0.00114 0.00163
N6 0.00148 -0.00146 0.00459
N7 0.00088 0.00173 0.00236
N8 0.00415 0.00377 0.00091
V1 -0.00124 0.00184 -0.00201
V2 0.00046 -0.00131 -0.00250
V3 -0.00023 0.00047 -0.00589
V4 -0.00109 -0.00452 -0.00002
Se1 0.00073 0.00011 -0.00480
Se2 -0.00064 -0.00030 -0.00081
Se3 -0.00027 -0.00003 -0.00128
Se4 -0.00061 0.00061 0.00199
Se5 0.00330 0.00329 -0.00520
Se6 -0.00071 0.00026 0.00126
Se7 -0.00028 -0.00046 -0.00126
Se8 0.00048 0.00064 0.00166
Se9 -0.00012 0.00079 -0.00463
Se10 0.00119 0.00100 -0.01241
Se11 0.00014 -0.00069 -0.00191
Se12 0.00056 -0.00045 0.00162
Se13 0.00414 0.00389 -0.00474
Se14 0.00047 -0.00042 0.00019
Se15 0.00034 0.00030 -0.01339
Se16 -0.00048 -0.00050 0.00176
Ba1 0.00468 -0.00491 -0.00295
Ba2 -0.00209 0.00416 0.00363
Ba3 -0.00404 0.00303 -0.00213
Ba4 -0.00132 -0.00081 -0.00134
Ba5 0.00006 -0.00005 -0.00131
Ba6 -0.00405 -0.00405 -0.00048
Ba7 -0.01502 -0.01359 0.05507
Ba8 0.00532 0.00436 -0.00472
Ba9 0.00058 0.00050 -0.00141
Ba10 0.00015 -0.00033 -0.00033
Ba11 -0.00485 0.00452 -0.00309
Ba12 0.00474 -0.00194 0.00497
Ba13 0.00351 -0.00322 -0.00229
Ba14 0.00024 0.00016 -0.00125
Ba15 -0.00005 -0.00037 -0.00413
Ba16 0.00496 0.00510 -0.00469
Ba17 0.00210 0.00203 0.00297
Ba18 -0.00329 -0.00391 -0.00030
Ba19 -0.00113 0.00015 -0.00197
Ba20 0.00000 0.00022 -0.00071

Ba8 moved by 0.01500 0.00000 0.00000
N1 -0.00236 -0.00413 0.00463
N2 0.00956 0.00018 -0.00328
N3 0.00538 0.00150 0.00434
N4 0.00074 -0.00011 0.00146
N5 0.00690 0.00147 -0.00081
N6 0.00021 0.00024 -0.00028
N7 0.00094 0.00122 -0.00141
N8 0.00127 0.00666 -0.00272
V1 -0.00077 0.01138 -0.01569
V2 -0.00505 -0.00861 -0.00665
V3 -0.00132 -0.00039 0.00181
V4 -0.00235 -0.00933 0.00664
Se1 0.00118 -0.00012 0.00035
Se2 -0.00021 0.00018 -0.00047
Se3 0.00557 -0.00485 -0.00036
Se4 -0.00002 -0.00012 -0.00015
Se5 -0.00120 -0.00006 0.00024
Se6 -0.00012 -0.00015 0.00115
Se7 0.00436 0.00355 -0.00112
Se8 -0.00015 -0.00008 0.00008
Se9 -0.00215 0.00013 0.00013
Se10 0.00018 -0.00003 0.00043
Se11 0.00715 -0.00582 -0.00359
Se12 -0.00007 0.00027 -0.00046
Se13 0.00440 -0.00007 0.00221
Se14 0.00013 -0.00002 0.00066
Se15 0.00992 0.00732 -0.00240
Se16 0.00043 0.00014 -0.00086
Ba1 0.00005 0.00003 -0.00100
Ba2 0.00041 -0.00098 -0.00389
Ba3 0.01673 -0.00128 -0.00073
Ba4 0.00168 -0.00114 0.00032
Ba5 0.00001 0.00013 0.00122
Ba6 -0.00001 -0.00003 -0.00099
Ba7 0.00090 0.00157 -0.00454
Ba8 -0.06208 -0.00190 0.00972
Ba9 -0.00296 0.00069 0.00633
Ba10 0.00022 -0.00042 0.00153
Ba11 -0.00018 -0.00002 -0.00131
Ba12 0.00098 -0.00142 0.00572
Ba13 -0.00620 0.00079 -0.00008
Ba14 -0.00191 0.00051 0.00051
Ba15 -0.00010 -0.00029 -0.00044
Ba16 0.00008 0.00004 -0.00075
Ba17 0.00091 0.00144 0.00523
Ba18 0.00716 0.00060 -0.00076
Ba19 0.00178 0.00111 -0.00102
Ba20 0.00000 0.00018 0.00113

Ba8 moved by -0.01500 0.00000 0.00000
N1 0.00152 0.00234 -0.00516
N2 -0.00991 -0.00012 0.00214
N3 -0.00231 -0.00230 -0.00217
N4 -0.00041 0.00096 0.00087
N5 -0.00489 0.00046 -0.00037
N6 0.00181 -0.00096 0.00268
N7 0.00072 0.00142 0.00302
N8 0.00630 0.00147 0.00209
V1 -0.00410 -0.00991 0.01449
V2 0.00115 0.00671 0.00461
V3 0.00079 0.00000 -0.00467
V4 -0.00066 0.00098 -0.00635
Se1 -0.00137 -0.00008 0.00027
Se2 -0.00027 0.00006 -0.00028
Se3 -0.00596 0.00398 -0.00156
Se4 -0.00042 0.00011 -0.00043
Se5 0.00126 -0.00018 0.00003
Se6 -0.00021 -0.00002 0.00123
Se7 -0.00448 -0.00351 -0.00063
Se8 0.00037 0.00022 -0.00090
Se9 0.00197 0.00015 0.00051
Se10 0.00023 -0.00005 -0.00075
Se11 -0.00770 0.00636 0.00195
Se12 0.00039 0.00004 -0.00081
Se13 -0.00428 0.00038 -0.00216
Se14 0.00017 0.00001 -0.00033
Se15 -0.01131 -0.00799 0.00276
Se16 -0.00040 -0.00009 -0.00034
Ba1 0.00008 0.00001 -0.00071
Ba2 -0.00081 0.00066 0.00345
Ba3 -0.01731 -0.00042 -0.00074
Ba4 -0.00303 -0.00128 0.00078
Ba5 -0.00011 -0.00005 0.00050
Ba6 -0.00010 -0.00003 -0.00014
Ba7 -0.00135 -0.00146 0.00421
Ba8 0.06345 0.00183 -0.00999
Ba9 0.00292 -0.00061 -0.00441
Ba10 0.00004 -0.00025 0.00135
Ba11 -0.00013 0.00000 -0.00089
Ba12 -0.00072 0.00149 -0.00307
Ba13 0.00624 0.00046 -0.00115
Ba14 0.00168 0.00043 0.00054
Ba15 0.00025 0.00007 0.00263
Ba16 0.00003 0.00006 -0.00042
Ba17 -0.00061 -0.00136 -0.00275
Ba18 -0.00552 0.00006 -0.00137
Ba19 -0.00318 -0.00015 0.00026
Ba20 0.00022 0.00007 0.00226

Ba8 moved by -0.00001 0.01500 0.00000
N1 0.00049 -0.00022 -0.00064
N2 -0.00106 -0.00034 0.00593
N3 0.00196 0.00567 0.00068
N4 0.00166 -0.00110 -0.00118
N5 0.00026 -0.00440 -0.00788
N6 0.00232 -0.00078 0.00247
N7 0.00099 0.00029 0.00128
N8 0.00626 0.00775 0.00152
V1 0.00630 0.00013 -0.01393
V2 -0.00964 0.00363 0.00939
V3 0.00064 0.00200 -0.00026
V4 -0.00917 -0.00225 -0.00505
Se1 -0.00014 -0.00212 0.00050
Se2 -0.00016 0.00013 -0.00056
Se3 -0.00453 0.00509 -0.00231
Se4 -0.00031 -0.00007 -0.00027
Se5 0.00014 -0.00130 0.00015
Se6 -0.00019 -0.00006 0.00148
Se7 0.00413 0.00497 0.00002
Se8 0.00022 -0.00002 -0.00032
Se9 -0.00002 0.00141 0.00013
Se10 0.00023 -0.00004 0.00013
Se11 -0.00665 0.00796 0.00097
Se12 0.00026 0.00025 -0.00055
Se13 -0.00040 0.00460 0.00070
Se14 0.00010 -0.00002 -0.00018
Se15 0.00775 0.00797 -0.00222
Se16 -0.00003 0.00015 -0.00065
Ba1 0.00008 -0.00001 -0.00082
Ba2 -0.00082 0.00041 0.00356
Ba3 -0.00039 -0.00774 -0.00005
Ba4 -0.00126 -0.00298 0.00077
Ba5 -0.00001 0.00001 0.00090
Ba6 -0.00007 0.00001 -0.00058
Ba7 0.00126 0.00086 -0.00426
Ba8 -0.00118 -0.05560 0.00721
Ba9 0.00075 -0.00412 0.00295
Ba10 0.00012 -0.00032 0.00103
Ba11 -0.00017 -0.00003 -0.00117
Ba12 -0.00156 0.00095 -0.00301
Ba13 -0.00019 0.01633 -0.00105
Ba14 0.00028 0.00318 -0.00018
Ba15 0.00004 -0.00013 0.00082
Ba16 0.00007 0.00007 -0.00057
Ba17 0.00152 0.00105 0.00506
Ba18 0.00091 0.00650 -0.00133
Ba19 -0.00087 0.00223 -0.00091
Ba20 0.00010 0.00003 0.00238

Ba8 moved by 0.00001 -0.01500 0.00000
N1 -0.00131 -0.00152 0.00007
N2 0.00067 0.00052 -0.00708
N3 0.00098 -0.00649 0.00161
N4 -0.00138 0.00198 0.00355
N5 0.00176 0.00636 0.00683
N6 -0.00029 0.00007 -0.00007
N7 0.00067 0.00233 0.00033
N8 0.00133 0.00050 -0.00219
V1 -0.01099 0.00114 0.01277
V2 0.00594 -0.00553 -0.01158
V3 -0.00121 -0.00238 -0.00257
V4 0.00598 -0.00617 0.00531
Se1 -0.00005 0.00193 0.00008
Se2 -0.00032 0.00012 -0.00019
Se3 0.00416 -0.00592 0.00039
Se4 -0.00013 0.00006 -0.00030
Se5 -0.00008 0.00106 0.00012
Se6 -0.00014 -0.00011 0.00091
Se7 -0.00419 -0.00493 -0.00177
Se8 -0.00001 0.00016 -0.00050
Se9 -0.00016 -0.00114 0.00054
Se10 0.00018 -0.00004 -0.00044
Se11 0.00604 -0.00751 -0.00264
Se12 0.00006 0.00005 -0.00072
Se13 0.00054 -0.00428 -0.00063
Se14 0.00020 0.00001 0.00052
Se15 -0.00911 -0.00844 0.00255
Se16 0.00006 -0.00010 -0.00055
Ba1 0.00005 0.00005 -0.00090
Ba2 0.00039 -0.00074 -0.00401
Ba3 -0.00017 0.00600 -0.00138
Ba4 -0.00008 0.00057 0.00034
Ba5 -0.00009 0.00008 0.00081
Ba6 -0.00003 -0.00007 -0.00056
Ba7 -0.00174 -0.00070 0.00392
Ba8 0.00245 0.05533 -0.00751
Ba9 -0.00082 0.00421 -0.00100
Ba10 0.00013 -0.00035 0.00185
Ba11 -0.00014 0.00001 -0.00102
Ba12 0.00185 -0.00084 0.00565
Ba13 0.00021 -0.01508 -0.00022
Ba14 -0.00050 -0.00224 0.00121
Ba15 0.00011 -0.00009 0.00138
Ba16 0.00004 0.00003 -0.00060
Ba17 -0.00118 -0.00100 -0.00258
Ba18 0.00074 -0.00583 -0.00079
Ba19 -0.00052 -0.00129 0.00014
Ba20 0.00013 0.00022 0.00100

Ba8 moved by -0.00354 -0.00350 0.01415
N1 0.00313 0.00386 -0.00768
N2 -0.00565 0.00665 -0.00105
N3 0.00420 -0.00524 0.00130
N4 0.00131 -0.00047 -0.00039
N5 -0.00084 -0.00438 -0.00059
N6 0.00003 -0.00138 0.00007
N7 -0.00038 0.00288 0.00317
N8 -0.00062 0.00134 -0.00023
V1 -0.02048 -0.01865 0.02479
V2 -0.00739 0.01156 0.00400
V3 0.00242 0.00018 -0.00360
V4 0.00992 -0.00793 -0.00136
Se1 -0.00034 0.00067 0.00043
Se2 -0.00081 -0.00043 -0.00238
Se3 -0.00034 -0.00037 0.00501
Se4 -0.00053 0.00006 -0.00242
Se5 0.00027 0.00022 0.00049
Se6 -0.00067 0.00041 -0.00111
Se7 -0.00268 -0.00257 0.00453
Se8 0.00037 0.00023 -0.00276
Se9 0.00006 -0.00024 0.00061
Se10 0.00074 0.00053 -0.00255
Se11 -0.00127 0.00077 0.00574
Se12 0.00036 0.00006 -0.00259
Se13 -0.00078 -0.00065 0.00971
Se14 0.00064 -0.00048 -0.00181
Se15 -0.00372 -0.00250 0.00594
Se16 0.00014 -0.00008 -0.00349
Ba1 0.00010 0.00002 0.00105
Ba2 -0.00366 0.00331 0.00109
Ba3 -0.00454 0.00136 -0.00511
Ba4 -0.00185 0.00008 0.00071
Ba5 0.00006 0.00031 0.00275
Ba6 -0.00014 0.00000 0.00446
Ba7 -0.00543 -0.00486 0.00405
Ba8 0.02480 0.02006 -0.06510
Ba9 0.00502 0.00292 0.01296
Ba10 0.00029 -0.00050 0.00347
Ba11 -0.00019 0.00001 0.00080
Ba12 0.00510 -0.00450 0.00314
Ba13 0.00163 -0.00299 -0.00486
Ba14 0.00066 -0.00108 0.00168
Ba15 0.00002 0.00006 0.00478
Ba16 0.00010 0.00006 0.00106
Ba17 0.00396 0.00392 0.00098
Ba18 -0.00080 -0.00144 -0.00317
Ba19 -0.00221 -0.00094 -0.00051
Ba20 0.00004 0.00015 0.00408

Ba8 moved by 0.00354 0.00350 -0.01415
N1 -0.00399 -0.00570 0.00722
N2 0.00540 -0.00650 -0.00034
N3 -0.00100 0.00448 0.00043
N4 -0.00100 0.00132 0.00272
N5 0.00290 0.00637 -0.00061
N6 0.00200 0.00069 0.00230
N7 0.00204 -0.00024 -0.00159
N8 0.00821 0.00686 -0.00046
V1 0.01615 0.02052 -0.02651
V2 0.00360 -0.01361 -0.00607
V3 -0.00295 -0.00057 0.00079
V4 -0.01312 -0.00045 0.00170
Se1 0.00016 -0.00085 0.00020
Se2 0.00033 0.00067 0.00163
Se3 -0.00039 -0.00012 -0.00693
Se4 0.00009 -0.00007 0.00184
Se5 -0.00021 -0.00045 -0.00020
Se6 0.00033 -0.00058 0.00348
Se7 0.00233 0.00235 -0.00623
Se8 -0.00015 -0.00009 0.00194
Se9 -0.00023 0.00051 0.00008
Se10 -0.00032 -0.00060 0.00224
Se11 0.00112 -0.00068 -0.00750
Se12 -0.00005 0.00025 0.00132
Se13 0.00095 0.00101 -0.00867
Se14 -0.00034 0.00047 0.00214
Se15 0.00277 0.00229 -0.00565
Se16 -0.00011 0.00013 0.00230
Ba1 0.00003 0.00002 -0.00277
Ba2 0.00320 -0.00359 -0.00155
Ba3 0.00399 -0.00310 0.00366
Ba4 0.00052 -0.00251 0.00041
Ba5 -0.00016 -0.00023 -0.00102
Ba6 0.00004 -0.00005 -0.00555
Ba7 0.00488 0.00491 -0.00435
Ba8 -0.02432 -0.02064 0.06528
Ba9 -0.00523 -0.00291 -0.01121
Ba10 -0.00003 -0.00017 -0.00059
Ba11 -0.00012 -0.00003 -0.00299
Ba12 -0.00475 0.00454 -0.00052
Ba13 -0.00158 0.00425 0.00363
Ba14 -0.00090 0.00206 -0.00063
Ba15 0.00013 -0.00028 -0.00260
Ba16 0.00001 0.00004 -0.00224
Ba17 -0.00361 -0.00383 0.00145
Ba18 0.00244 0.00210 0.00103
Ba19 0.00084 0.00191 -0.00024
Ba20 0.00019 0.00009 -0.00068

Ba9 moved by 0.01500 0.00000 0.00000
N1 -0.00593 -0.00742 0.00403
N2 0.01572 -0.00104 -0.00369
N3 0.00396 0.00214 0.00112
N4 -0.00393 0.00245 0.00140
N5 0.01236 0.00277 -0.00007
N6 0.00966 -0.00326 0.00482
N7 0.00055 0.00112 0.00061
N8 0.01211 0.01413 0.00456
V1 0.01863 0.02160 0.00590
V2 0.01227 -0.02042 0.00764
V3 -0.00581 0.01670 -0.01322
V4 -0.01562 -0.02531 -0.00893
Se1 0.00015 -0.00015 0.00035
Se2 -0.00008 0.00015 -0.00045
Se3 -0.00121 -0.00006 -0.00169
Se4 0.00054 -0.00022 0.00003
Se5 -0.00017 -0.00012 0.00055
Se6 0.00001 -0.00016 0.00096
Se7 -0.00103 -0.00035 -0.00204
Se8 -0.00078 -0.00022 -0.00027
Se9 -0.00033 0.00014 0.00060
Se10 0.00006 0.00001 0.00029
Se11 -0.00035 -0.00012 0.00003
Se12 -0.00241 0.00020 -0.00244
Se13 0.00028 0.00020 -0.00030
Se14 -0.00003 -0.00008 0.00050
Se15 0.00024 -0.00086 0.00245
Se16 0.00418 -0.00018 -0.00528
Ba1 0.00005 0.00002 -0.00116
Ba2 -0.00027 -0.00010 -0.00073
Ba3 0.00262 -0.00121 -0.00252
Ba4 0.02031 -0.00042 0.00080
Ba5 -0.00026 0.00352 0.00634
Ba6 -0.00004 -0.00002 -0.00062
Ba7 -0.00035 -0.00003 -0.00090
Ba8 -0.00243 0.00070 0.00462
Ba9 -0.07883 -0.00404 -0.00488
Ba10 -0.00067 -0.00201 0.00488
Ba11 -0.00019 0.00000 -0.00076
Ba12 0.00022 -0.00003 0.00163
Ba13 -0.00174 -0.00014 -0.00005
Ba14 -0.00260 0.00060 0.00123
Ba15 0.00224 0.00099 -0.00255
Ba16 0.00012 0.00003 -0.00144
Ba17 0.00025 0.00012 0.00149
Ba18 0.00268 0.00029 -0.00187
Ba19 0.00360 0.00115 0.00022
Ba20 0.00231 -0.00109 -0.00111

Ba9 moved by -0.01500 0.00000 0.00000
N1 0.00503 0.00555 -0.00456
N2 -0.01577 0.00108 0.00273
N3 -0.00003 -0.00278 0.00166
N4 0.00422 -0.00155 0.00091
N5 -0.01022 -0.00092 -0.00090
N6 -0.00812 0.00204 -0.00245
N7 0.00110 0.00150 0.00100
N8 -0.00520 -0.00567 -0.00495
V1 -0.02305 -0.01975 -0.00678
V2 -0.01593 0.01814 -0.00951
V3 0.00541 -0.01709 0.01040
V4 0.01265 0.01696 0.00927
Se1 -0.00033 -0.00005 0.00028
Se2 -0.00041 0.00009 -0.00030
Se3 0.00048 -0.00045 -0.00021
Se4 -0.00097 0.00021 -0.00060
Se5 0.00023 -0.00011 -0.00029
Se6 -0.00035 0.00000 0.00141
Se7 0.00060 0.00006 0.00033
Se8 0.00099 0.00036 -0.00054
Se9 0.00015 0.00014 0.00007
Se10 0.00037 -0.00008 -0.00060
Se11 0.00018 0.00022 -0.00176
Se12 0.00274 0.00011 0.00123
Se13 -0.00012 0.00012 0.00035
Se14 0.00034 0.00007 -0.00017
Se15 -0.00115 0.00072 -0.00212
Se16 -0.00415 0.00023 0.00401
Ba1 0.00008 0.00002 -0.00056
Ba2 -0.00015 -0.00022 0.00027
Ba3 -0.00318 -0.00051 0.00110
Ba4 -0.02191 -0.00202 0.00030
Ba5 0.00023 -0.00341 -0.00462
Ba6 -0.00006 -0.00004 -0.00050
Ba7 -0.00013 0.00016 0.00054
Ba8 0.00345 -0.00086 -0.00517
Ba9 0.07807 0.00426 0.00548
Ba10 0.00099 0.00131 -0.00199
Ba11 -0.00012 -0.00002 -0.00145
Ba12 0.00007 0.00011 0.00100
Ba13 0.00177 0.00139 -0.00118
Ba14 0.00234 0.00035 -0.00019
Ba15 -0.00212 -0.00119 0.00469
Ba16 0.00000 0.00007 0.00030
Ba17 0.00009 -0.00004 0.00097
Ba18 -0.00103 0.00037 -0.00025
Ba19 -0.00496 -0.00019 -0.00098
Ba20 -0.00211 0.00132 0.00445

Ba9 moved by -0.00001 0.01500 0.00000
N1 -0.00192 -0.00374 -0.00169
N2 -0.00391 0.00571 0.00036
N3 0.00105 0.00879 0.00197
N4 0.00408 -0.00256 -0.00084
N5 0.00565 0.00498 0.00098
N6 0.00245 0.00231 0.00832
N7 0.00019 -0.00448 0.00155
N8 0.01026 0.01064 -0.00261
V1 0.01488 0.00622 0.00610
V2 -0.02517 0.00424 -0.00659
V3 0.01043 0.03369 -0.02279
V4 -0.01648 0.02484 0.02300
Se1 -0.00014 -0.00035 0.00035
Se2 -0.00024 0.00008 -0.00078
Se3 0.00006 0.00034 -0.00011
Se4 -0.00035 -0.00180 -0.00012
Se5 0.00007 -0.00037 0.00026
Se6 -0.00028 0.00003 0.00179
Se7 -0.00041 -0.00089 -0.00135
Se8 0.00006 -0.00082 -0.00063
Se9 -0.00004 0.00047 0.00009
Se10 0.00026 0.00003 -0.00016
Se11 -0.00003 -0.00054 -0.00333
Se12 0.00026 0.00115 -0.00048
Se13 0.00006 0.00039 -0.00030
Se14 0.00011 -0.00003 -0.00016
Se15 -0.00092 0.00074 0.00228
Se16 -0.00022 0.00380 -0.00129
Ba1 0.00010 0.00001 -0.00080
Ba2 -0.00022 -0.00004 0.00063
Ba3 -0.00112 -0.00323 0.00087
Ba4 0.00086 -0.00702 -0.00038
Ba5 0.00344 0.00357 0.00812
Ba6 -0.00008 -0.00001 -0.00033
Ba7 -0.00031 -0.00004 -0.00071
Ba8 0.00119 -0.00425 0.00193
Ba9 -0.00395 -0.10440 -0.00980
Ba10 -0.00152 0.00085 -0.00365
Ba11 -0.00019 -0.00005 -0.00104
Ba12 0.00020 -0.00008 0.00084
Ba13 0.00022 0.00384 -0.00209
Ba14 0.00041 0.01097 0.00062
Ba15 0.00149 0.00036 -0.00113
Ba16 0.00009 0.00011 -0.00036
Ba17 0.00019 0.00014 0.00155
Ba18 0.00107 0.00191 -0.00192
Ba19 -0.00044 0.00377 -0.00033
Ba20 -0.00112 0.00069 0.00425

Ba9 moved by 0.00001 -0.01500 0.00000
N1 0.00107 0.00202 0.00105
N2 0.00388 -0.00478 -0.00085
N3 0.00201 -0.00965 0.00051
N4 -0.00385 0.00346 0.00321
N5 -0.00329 -0.00383 -0.00175
N6 -0.00094 -0.00362 -0.00601
N7 0.00149 0.00690 0.00003
N8 -0.00286 -0.00214 0.00212
V1 -0.01951 -0.00488 -0.00712
V2 0.02163 -0.00606 0.00465
V3 -0.01135 -0.03452 0.02039
V4 0.01293 -0.03258 -0.02203
Se1 -0.00004 0.00015 0.00027
Se2 -0.00025 0.00015 0.00002
Se3 -0.00079 -0.00086 -0.00179
Se4 -0.00009 0.00179 -0.00042
Se5 -0.00001 0.00013 -0.00001
Se6 -0.00006 -0.00019 0.00059
Se7 -0.00001 0.00060 -0.00033
Se8 0.00016 0.00096 -0.00019
Se9 -0.00013 -0.00020 0.00057
Se10 0.00016 -0.00010 -0.00017
Se11 -0.00014 0.00063 0.00154
Se12 0.00005 -0.00085 -0.00079
Se13 0.00010 -0.00008 0.00034
Se14 0.00020 0.00002 0.00047
Se15 0.00003 -0.00092 -0.00196
Se16 0.00028 -0.00377 0.00003
Ba1 0.00003 0.00002 -0.00092
Ba2 -0.00020 -0.00028 -0.00108
Ba3 0.00055 0.00150 -0.00232
Ba4 -0.00212 0.00462 0.00147
Ba5 -0.00355 -0.00342 -0.00646
Ba6 -0.00003 -0.00005 -0.00078
Ba7 -0.00017 0.00016 0.00036
Ba8 -0.00012 0.00408 -0.00251
Ba9 0.00422 0.10476 0.00957
Ba10 0.00179 -0.00160 0.00651
Ba11 -0.00012 0.00002 -0.00115
Ba12 0.00008 0.00016 0.00180
Ba13 -0.00016 -0.00261 0.00088
Ba14 -0.00056 -0.01001 0.00044
Ba15 -0.00136 -0.00062 0.00331
Ba16 0.00003 -0.00001 -0.00076
Ba17 0.00014 -0.00006 0.00091
Ba18 0.00056 -0.00125 -0.00018
Ba19 -0.00096 -0.00283 -0.00045
Ba20 0.00134 -0.00040 -0.00090

Ba9 moved by -0.00354 -0.00350 0.01415
N1 0.00056 0.00000 0.00509
N2 -0.00363 -0.00006 0.00835
N3 -0.00069 -0.00403 0.00690
N4 -0.00157 0.00223 0.00689
N5 -0.00071 -0.00283 0.00579
N6 -0.00282 -0.00549 0.01007
N7 0.00112 -0.00027 0.00144
N8 0.00231 0.00083 0.00727
V1 0.00015 0.00523 -0.00636
V2 0.01288 -0.00645 -0.00358
V3 -0.01000 -0.02143 0.00224
V4 -0.00291 0.01355 0.00435
Se1 -0.00036 0.00007 -0.00120
Se2 -0.00066 -0.00032 -0.00204
Se3 -0.00069 -0.00020 -0.00144
Se4 0.00025 0.00075 -0.00002
Se5 0.00030 0.00004 -0.00180
Se6 -0.00043 0.00021 -0.00118
Se7 -0.00022 -0.00031 -0.00093
Se8 -0.00037 0.00035 0.00041
Se9 0.00012 0.00001 -0.00117
Se10 0.00058 0.00034 -0.00194
Se11 0.00026 -0.00035 -0.00199
Se12 -0.00116 -0.00034 -0.00031
Se13 0.00001 0.00003 -0.00227
Se14 0.00055 -0.00039 -0.00145
Se15 0.00050 0.00314 -0.00411
Se16 -0.00632 -0.00057 0.02542
Ba1 -0.00007 -0.00003 0.00070
Ba2 -0.00028 -0.00009 0.00159
Ba3 -0.00259 0.00024 0.00095
Ba4 -0.00560 -0.00079 -0.00410
Ba5 0.00470 0.00564 0.00125
Ba6 0.00009 -0.00006 0.00063
Ba7 -0.00024 0.00004 0.00244
Ba8 0.00619 0.00261 0.01191
Ba9 0.01445 0.01651 -0.08026
Ba10 0.00447 -0.00523 0.00572
Ba11 -0.00001 0.00004 0.00046
Ba12 0.00017 -0.00001 0.00299
Ba13 0.00098 -0.00044 0.00041
Ba14 0.00002 -0.00165 -0.00289
Ba15 -0.00395 -0.00361 0.00148
Ba16 -0.00020 0.00008 0.00367
Ba17 0.00024 0.00009 0.00255
Ba18 -0.00038 -0.00048 -0.00032
Ba19 -0.00165 -0.00002 -0.00236
Ba20 -0.00334 0.00340 0.00082

Ba9 moved by 0.00354 0.00350 -0.01415
N1 -0.00140 -0.00175 -0.00575
N2 0.00346 0.00018 -0.00942
N3 0.00364 0.00332 -0.00452
N4 0.00189 -0.00137 -0.00460
N5 0.00300 0.00435 -0.00671
N6 0.00471 0.00464 -0.00787
N7 0.00052 0.00290 0.00018
N8 0.00502 0.00756 -0.00782
V1 -0.00506 -0.00395 0.00521
V2 -0.01676 0.00455 0.00143
V3 0.00940 0.02085 -0.00518
V4 -0.00018 -0.02195 -0.00413
Se1 0.00018 -0.00027 0.00183
Se2 0.00017 0.00056 0.00130
Se3 -0.00003 -0.00030 -0.00044
Se4 -0.00069 -0.00078 -0.00056
Se5 -0.00023 -0.00028 0.00207
Se6 0.00010 -0.00037 0.00358
Se7 -0.00020 0.00002 -0.00075
Se8 0.00059 -0.00022 -0.00125
Se9 -0.00029 0.00026 0.00186
Se10 -0.00016 -0.00041 0.00163
Se11 -0.00044 0.00044 0.00026
Se12 0.00149 0.00065 -0.00097
Se13 0.00015 0.00028 0.00233
Se14 -0.00025 0.00039 0.00179
Se15 -0.00139 -0.00323 0.00440
Se16 0.00671 0.00054 -0.02821
Ba1 0.00020 0.00007 -0.00243
Ba2 -0.00014 -0.00023 -0.00206
Ba3 0.00199 -0.00195 -0.00240
Ba4 0.00430 -0.00161 0.00521
Ba5 -0.00484 -0.00559 0.00053
Ba6 -0.00019 0.00001 -0.00175
Ba7 -0.00023 0.00009 -0.00280
Ba8 -0.00502 -0.00270 -0.01236
Ba9 -0.01478 -0.01601 0.08401
Ba10 -0.00427 0.00462 -0.00287
Ba11 -0.00031 -0.00007 -0.00266
Ba12 0.00012 0.00009 -0.00038
Ba13 -0.00093 0.00169 -0.00168
Ba14 -0.00025 0.00261 0.00399
Ba15 0.00416 0.00344 0.00070
Ba16 0.00032 0.00001 -0.00488
Ba17 0.00009 -0.00001 -0.00011
Ba18 0.00201 0.00112 -0.00182
Ba19 0.00027 0.00097 0.00161
Ba20 0.00361 -0.00319 0.00259

Ba10 moved by 0.01500 0.00000 0.00000
N1 -0.00371 -0.00120 0.00079
N2 0.00015 0.00027 -0.00210
N3 0.00048 -0.00057 0.00096
N4 -0.00209 0.00084 0.00200
N5 0.00047 0.00073 -0.00123
N6 0.00310 -0.00044 0.00191
N7 0.00157 0.00128 0.00087
N8 0.00627 0.00501 0.00136
V1 -0.00141 0.00117 -0.00128
V2 -0.00075 -0.00107 -0.00170
V3 -0.00083 -0.00010 -0.00180
V4 -0.00364 -0.00518 -0.00002
Se1 -0.00009 -0.00005 -0.00003
Se2 0.00146 0.00014 -0.00037
Se3 -0.00040 -0.00027 -0.00087
Se4 0.01053 0.00879 -0.00083
Se5 0.00003 -0.00015 0.00057
Se6 0.00426 -0.00006 0.00147
Se7 -0.00034 -0.00018 -0.00076
Se8 0.01131 -0.00886 -0.00069
Se9 -0.00008 0.00015 0.00078
Se10 -0.00267 -0.00004 -0.00015
Se11 -0.00010 0.00005 -0.00086
Se12 0.00984 0.00788 -0.00049
Se13 0.00011 0.00011 -0.00035
Se14 -0.00176 -0.00001 0.00014
Se15 -0.00040 -0.00003 0.00018
Se16 0.00980 -0.00757 -0.00037
Ba1 0.00143 0.00207 -0.00640
Ba2 -0.00010 -0.00016 -0.00024
Ba3 -0.00031 -0.00089 -0.00102
Ba4 -0.00005 0.00009 -0.00278
Ba5 -0.00835 -0.00009 0.00114
Ba6 0.00144 -0.00227 0.00513
Ba7 -0.00023 0.00006 -0.00021
Ba8 0.00063 -0.00008 -0.00007
Ba9 -0.00089 -0.00162 0.00495
Ba10 -0.06828 0.00037 0.00046
Ba11 0.00121 0.00205 0.00432
Ba12 0.00014 0.00004 0.00123
Ba13 0.00002 0.00066 -0.00038
Ba14 0.00156 0.00183 0.00421
Ba15 0.01942 0.00002 0.00126
Ba16 0.00162 -0.00227 -0.00621
Ba17 0.00010 0.00004 0.00118
Ba18 0.00079 0.00029 -0.00135
Ba19 0.00053 -0.00085 -0.00416
Ba20 0.00823 0.00003 0.00190

Ba10 moved by -0.01500 0.00000 0.00000
N1 0.00288 -0.00058 -0.00139
N2 -0.00044 -0.00029 0.00102
N3 0.00243 -0.00016 0.00140
N4 0.00239 0.00002 0.00036
N5 0.00156 0.00125 0.00009
N6 -0.00108 -0.00027 0.00047
N7 0.00009 0.00136 0.00072
N8 0.00132 0.00322 -0.00202
V1 -0.00332 0.00022 0.00016
V2 -0.00306 -0.00086 -0.00036
V3 0.00027 -0.00029 -0.00102
V4 0.00053 -0.00329 0.00039
Se1 -0.00010 -0.00015 0.00065
Se2 -0.00195 0.00010 -0.00037
Se3 -0.00032 -0.00023 -0.00103
Se4 -0.01050 -0.00822 0.00028
Se5 0.00004 -0.00008 -0.00030
Se6 -0.00459 -0.00010 0.00097
Se7 -0.00008 -0.00011 -0.00095
Se8 -0.01159 0.00961 -0.00008
Se9 -0.00009 0.00013 -0.00011
Se10 0.00308 -0.00003 -0.00011
Se11 -0.00008 0.00005 -0.00089
Se12 -0.00997 -0.00813 -0.00073
Se13 0.00005 0.00021 0.00040
Se14 0.00206 0.00001 0.00019
Se15 -0.00050 -0.00012 0.00015
Se16 -0.00934 0.00709 -0.00077
Ba1 -0.00134 -0.00202 0.00465
Ba2 -0.00032 -0.00016 -0.00022
Ba3 -0.00025 -0.00085 -0.00042
Ba4 -0.00129 -0.00252 0.00390
Ba5 0.00825 0.00017 0.00057
Ba6 -0.00151 0.00223 -0.00627
Ba7 -0.00025 0.00006 -0.00016
Ba8 0.00045 -0.00007 -0.00046
Ba9 0.00077 0.00170 -0.00308
Ba10 0.06860 -0.00115 0.00221
Ba11 -0.00149 -0.00209 -0.00654
Ba12 0.00015 0.00004 0.00141
Ba13 0.00003 0.00059 -0.00086
Ba14 -0.00179 -0.00086 -0.00315
Ba15 -0.01928 -0.00024 0.00099
Ba16 -0.00154 0.00236 0.00501
Ba17 0.00023 0.00004 0.00127
Ba18 0.00085 0.00038 -0.00077
Ba19 -0.00191 0.00181 0.00340
Ba20 -0.00801 0.00021 0.00149

Ba10 moved by -0.00001 0.01500 0.00000
N1 0.00017 0.00188 -0.00152
N2 0.00066 0.00120 -0.00070
N3 0.00143 -0.00037 0.00201
N4 0.00046 -0.00163 0.00065
N5 0.00175 -0.00020 -0.00063
N6 0.00132 -0.00341 0.00209
N7 0.00037 0.00111 -0.00007
N8 0.00434 0.00616 0.00146
V1 -0.00278 -0.00056 0.00011
V2 -0.00231 -0.00035 -0.00064
V3 -0.00050 0.00077 -0.00218
V4 -0.00261 -0.00545 -0.00020
Se1 -0.00006 -0.00010 -0.00006
Se2 -0.00025 -0.00268 -0.00034
Se3 -0.00043 -0.00029 -0.00099
Se4 0.00844 0.01086 -0.00083
Se5 0.00000 -0.00012 -0.00028
Se6 -0.00014 0.00442 0.00128
Se7 -0.00016 -0.00007 -0.00088
Se8 -0.00935 0.01144 -0.00005
Se9 -0.00005 0.00013 0.00077
Se10 0.00022 0.00171 -0.00012
Se11 -0.00010 0.00009 -0.00076
Se12 0.00770 0.00976 -0.00051
Se13 0.00002 0.00017 0.00043
Se14 0.00014 -0.00196 0.00019
Se15 -0.00045 -0.00012 0.00014
Se16 -0.00705 0.00923 -0.00084
Ba1 0.00205 0.00136 -0.00645
Ba2 -0.00021 -0.00005 -0.00028
Ba3 -0.00023 -0.00084 -0.00106
Ba4 0.00051 0.00009 -0.00297
Ba5 -0.00002 0.01952 0.00116
Ba6 -0.00229 0.00145 -0.00636
Ba7 -0.00024 -0.00002 -0.00020
Ba8 0.00045 -0.00006 -0.00046
Ba9 -0.00170 0.00127 -0.00439
Ba10 0.00097 -0.07038 0.00269
Ba11 0.00198 0.00147 0.00443
Ba12 0.00014 0.00003 0.00136
Ba13 0.00002 0.00061 -0.00038
Ba14 0.00137 0.00103 0.00390
Ba15 -0.00007 -0.00842 0.00101
Ba16 -0.00229 0.00170 0.00510
Ba17 0.00017 0.00006 0.00123
Ba18 0.00085 0.00032 -0.00079
Ba19 -0.00221 0.00087 0.00334
Ba20 -0.00001 0.00833 0.00167

Ba10 moved by 0.00001 -0.01500 0.00000
N1 -0.00101 -0.00366 0.00097
N2 -0.00096 -0.00122 -0.00037
N3 0.00148 -0.00036 0.00035
N4 -0.00016 0.00249 0.00172
N5 0.00026 0.00219 -0.00051
N6 0.00070 0.00271 0.00025
N7 0.00128 0.00153 0.00166
N8 0.00325 0.00206 -0.00212
V1 -0.00194 0.00198 -0.00125
V2 -0.00149 -0.00158 -0.00142
V3 -0.00004 -0.00117 -0.00063
V4 -0.00049 -0.00301 0.00057
Se1 -0.00013 -0.00011 0.00068
Se2 -0.00024 0.00292 -0.00036
Se3 -0.00029 -0.00021 -0.00091
Se4 -0.00829 -0.01036 0.00028
Se5 0.00007 -0.00013 0.00055
Se6 -0.00019 -0.00458 0.00117
Se7 -0.00026 -0.00022 -0.00082
Se8 0.00895 -0.01079 -0.00071
Se9 -0.00013 0.00015 -0.00010
Se10 0.00020 -0.00178 -0.00018
Se11 -0.00008 0.00000 -0.00100
Se12 -0.00793 -0.00993 -0.00072
Se13 0.00014 0.00015 -0.00038
Se14 0.00016 0.00196 0.00013
Se15 -0.00045 -0.00003 0.00018
Se16 0.00762 -0.00965 -0.00030
Ba1 -0.00191 -0.00135 0.00470
Ba2 -0.00022 -0.00027 -0.00018
Ba3 -0.00034 -0.00090 -0.00038
Ba4 -0.00187 -0.00250 0.00409
Ba5 -0.00008 -0.01942 0.00060
Ba6 0.00217 -0.00154 0.00521
Ba7 -0.00024 0.00014 -0.00015
Ba8 0.00063 -0.00009 -0.00007
Ba9 0.00162 -0.00117 0.00628
Ba10 -0.00067 0.06962 -0.00005
Ba11 -0.00231 -0.00146 -0.00665
Ba12 0.00015 0.00006 0.00129
Ba13 0.00003 0.00065 -0.00085
Ba14 -0.00158 -0.00009 -0.00285
Ba15 0.00022 0.00821 0.00117
Ba16 0.00242 -0.00156 -0.00630
Ba17 0.00016 0.00002 0.00121
Ba18 0.00080 0.00034 -0.00132
Ba19 0.00081 0.00007 -0.00411
Ba20 0.00024 -0.00808 0.00173

Ba10 moved by -0.00354 -0.00350 0.01415
N1 0.00099 -0.00130 -0.00034
N2 -0.00225 -0.00040 -0.00139
N3 0.00135 -0.00016 0.00034
N4 0.00080 0.00056 0.00171
N5 0.00022 0.00163 -0.00125
N6 0.00078 0.00095 0.00124
N7 0.00086 0.00030 -0.00020
N8 0.00191 0.00251 -0.00762
V1 -0.00232 0.00069 0.00023
V2 -0.00143 -0.00098 -0.00051
V3 0.00003 0.00012 -0.00083
V4 0.00225 -0.00083 0.00155
Se1 -0.00063 -0.00061 -0.00146
Se2 -0.00064 0.00070 -0.00010
Se3 -0.00049 -0.00022 -0.00270
Se4 -0.00469 -0.00444 0.00408
Se5 0.00059 -0.00065 -0.00187
Se6 -0.00129 -0.00112 0.03053
Se7 -0.00038 -0.00041 -0.00238
Se8 -0.00078 0.00011 0.00365
Se9 0.00039 0.00067 -0.00185
Se10 0.00089 -0.00041 0.00009
Se11 0.00005 -0.00014 -0.00314
Se12 -0.00426 -0.00428 0.00325
Se13 -0.00043 0.00069 -0.00190
Se14 0.00061 0.00043 0.00100
Se15 -0.00053 -0.00008 -0.00149
Se16 -0.00004 -0.00104 0.00355
Ba1 -0.00560 -0.00572 0.00355
Ba2 -0.00021 -0.00015 0.00130
Ba3 -0.00077 -0.00140 0.00130
Ba4 -0.00345 -0.00442 0.00378
Ba5 0.00203 -0.00442 -0.00225
Ba6 0.00524 -0.00502 0.00116
Ba7 -0.00021 0.00004 0.00160
Ba8 0.00062 -0.00047 0.00169
Ba9 0.00380 -0.00467 0.00516
Ba10 0.01531 0.01718 -0.04923
Ba11 0.00400 0.00420 -0.00196
Ba12 0.00009 0.00005 0.00637
Ba13 0.00034 0.00084 0.00088
Ba14 0.00163 0.00245 0.00024
Ba15 -0.00461 0.00172 -0.00203
Ba16 -0.00484 0.00536 0.00103
Ba17 0.00016 0.00004 0.00289
Ba18 0.00035 0.00062 0.00058
Ba19 -0.00344 0.00322 0.00163
Ba20 -0.00194 -0.00178 0.00023

Ba10 moved by 0.00354 0.00350 -0.01415
N1 -0.00182 -0.00049 -0.00018
N2 0.00192 0.00037 0.00032
N3 0.00156 -0.00057 0.00203
N4 -0.00049 0.00031 0.00066
N5 0.00179 0.00036 0.00012
N6 0.00125 -0.00165 0.00117
N7 0.00079 0.00232 0.00180
N8 0.00566 0.00570 0.00686
V1 -0.00239 0.00073 -0.00138
V2 -0.00237 -0.00095 -0.00156
V3 -0.00059 -0.00050 -0.00201
V4 -0.00531 -0.00760 -0.00116
Se1 0.00044 0.00041 0.00208
Se2 0.00016 -0.00048 -0.00065
Se3 -0.00023 -0.00028 0.00080
Se4 0.00431 0.00449 -0.00462
Se5 -0.00052 0.00041 0.00214
Se6 0.00090 0.00088 -0.03009
Se7 -0.00004 0.00012 0.00067
Se8 0.00107 -0.00005 -0.00452
Se9 -0.00057 -0.00039 0.00252
Se10 -0.00048 0.00034 -0.00041
Se11 -0.00024 0.00024 0.00138
Se12 0.00451 0.00452 -0.00460
Se13 0.00058 -0.00037 0.00196
Se14 -0.00031 -0.00044 -0.00069
Se15 -0.00037 -0.00006 0.00182
Se16 0.00001 0.00114 -0.00479
Ba1 0.00581 0.00584 -0.00532
Ba2 -0.00021 -0.00017 -0.00176
Ba3 0.00020 -0.00035 -0.00274
Ba4 0.00206 0.00195 -0.00264
Ba5 -0.00212 0.00448 0.00396
Ba6 -0.00539 0.00500 -0.00226
Ba7 -0.00027 0.00008 -0.00197
Ba8 0.00046 0.00032 -0.00222
Ba9 -0.00384 0.00471 -0.00328
Ba10 -0.01501 -0.01774 0.05434
Ba11 -0.00432 -0.00423 -0.00020
Ba12 0.00019 0.00003 -0.00377
Ba13 -0.00029 0.00042 -0.00212
Ba14 -0.00186 -0.00150 0.00077
Ba15 0.00473 -0.00193 0.00422
Ba16 0.00499 -0.00530 -0.00218
Ba17 0.00017 0.00004 -0.00044
Ba18 0.00129 0.00004 -0.00270
Ba19 0.00203 -0.00224 -0.00241
Ba20 0.00216 0.00202 0.00314

Ba11 moved by 0.01500 0.00000 0.00000
N1 -0.00042 -0.00083 0.00043
N2 -0.00018 0.00003 -0.00054
N3 0.00147 -0.00033 0.00115
N4 0.00019 0.00038 0.00174
N5 0.00093 0.00092 -0.00056
N6 0.00099 -0.00036 0.00054
N7 0.00085 0.00131 0.00077
N8 0.00372 0.00406 -0.00044
V1 -0.00231 0.00083 -0.00074
V2 -0.00181 -0.00107 -0.00116
V3 -0.00018 -0.00028 -0.00123
V4 -0.00149 -0.00413 0.00023
Se1 0.00379 -0.00028 0.00052
Se2 0.00893 -0.00702 -0.00005
Se3 -0.00035 -0.00023 -0.00056
Se4 -0.00198 -0.00014 -0.00020
Se5 -0.00245 -0.00019 0.00008
Se6 0.00862 0.00686 0.00057
Se7 -0.00020 -0.00012 -0.00056
Se8 0.00162 -0.00007 -0.00036
Se9 -0.00175 0.00021 0.00039
Se10 0.00814 -0.00595 -0.00055
Se11 -0.00012 0.00005 -0.00148
Se12 0.00368 0.00030 -0.00022
Se13 0.00170 0.00022 0.00005
Se14 0.00906 0.00690 -0.00090
Se15 -0.00050 -0.00012 -0.00022
Se16 -0.00211 0.00018 -0.00069
Ba1 0.00854 -0.00020 -0.00070
Ba2 0.00123 0.00215 0.00546
Ba3 -0.00025 -0.00087 -0.00075
Ba4 -0.00059 -0.00122 0.00057
Ba5 0.00046 -0.00089 0.00483
Ba6 -0.00854 -0.00025 -0.00039
Ba7 0.00084 -0.00153 0.00468
Ba8 0.00051 -0.00009 -0.00031
Ba9 -0.00008 0.00000 0.00108
Ba10 0.00147 0.00182 0.00673
Ba11 -0.06506 -0.00204 -0.00274
Ba12 0.00115 0.00144 -0.00323
Ba13 0.00006 0.00064 -0.00065
Ba14 -0.00005 0.00049 0.00048
Ba15 0.00067 -0.00130 -0.00312
Ba16 0.01999 0.00026 -0.00049
Ba17 0.00117 -0.00150 -0.00358
Ba18 0.00080 0.00034 -0.00107
Ba19 -0.00073 0.00050 -0.00035
Ba20 0.00061 0.00112 -0.00237

Ba11 moved by -0.01500 0.00000 0.00000
N1 -0.00043 -0.00095 -0.00097
N2 -0.00013 -0.00005 -0.00053
N3 0.00144 -0.00040 0.00122
N4 0.00012 0.00048 0.00060
N5 0.00110 0.00108 -0.00057
N6 0.00105 -0.00036 0.00185
N7 0.00080 0.00133 0.00082
N8 0.00387 0.00417 -0.00023
V1 -0.00241 0.00058 -0.00041
V2 -0.00201 -0.00085 -0.00090
V3 -0.00038 -0.00011 -0.00160
V4 -0.00160 -0.00433 0.00014
Se1 -0.00397 0.00008 0.00015
Se2 -0.00897 0.00674 -0.00069
Se3 -0.00036 -0.00028 -0.00133
Se4 0.00153 0.00013 -0.00037
Se5 0.00251 -0.00005 0.00023
Se6 -0.00852 -0.00653 0.00181
Se7 -0.00022 -0.00017 -0.00115
Se8 -0.00140 0.00022 -0.00047
Se9 0.00158 0.00006 0.00028
Se10 -0.00815 0.00636 0.00025
Se11 -0.00007 0.00005 -0.00027
Se12 -0.00337 0.00000 -0.00113
Se13 -0.00154 0.00010 0.00001
Se14 -0.00920 -0.00742 0.00128
Se15 -0.00040 -0.00003 0.00056
Se16 0.00214 -0.00013 -0.00054
Ba1 -0.00841 0.00024 -0.00103
Ba2 -0.00162 -0.00249 -0.00595
Ba3 -0.00031 -0.00087 -0.00070
Ba4 -0.00075 -0.00119 0.00054
Ba5 -0.00058 0.00097 -0.00308
Ba6 0.00843 0.00020 -0.00073
Ba7 -0.00130 0.00167 -0.00507
Ba8 0.00057 -0.00006 -0.00023
Ba9 -0.00001 0.00007 0.00080
Ba10 -0.00123 -0.00247 -0.00383
Ba11 0.06474 0.00207 0.00053
Ba12 -0.00088 -0.00135 0.00582
Ba13 -0.00002 0.00062 -0.00057
Ba14 -0.00018 0.00045 0.00057
Ba15 -0.00050 0.00109 0.00534
Ba16 -0.01988 -0.00016 -0.00068
Ba17 -0.00086 0.00157 0.00601
Ba18 0.00085 0.00033 -0.00106
Ba19 -0.00066 0.00045 -0.00042
Ba20 -0.00037 -0.00088 0.00578

Ba11 moved by -0.00001 0.01500 0.00000
N1 -0.00045 -0.00095 -0.00104
N2 -0.00008 -0.00002 -0.00059
N3 0.00145 -0.00027 0.00119
N4 0.00017 0.00040 0.00178
N5 0.00099 0.00099 -0.00054
N6 0.00092 -0.00031 0.00167
N7 0.00080 0.00127 0.00078
N8 0.00374 0.00402 -0.00044
V1 -0.00243 0.00056 -0.00038
V2 -0.00180 -0.00107 -0.00117
V3 -0.00031 -0.00017 -0.00152
V4 -0.00152 -0.00415 0.00023
Se1 -0.00028 0.00383 0.00040
Se2 -0.00685 0.00881 -0.00071
Se3 -0.00034 -0.00023 -0.00058
Se4 -0.00035 -0.00179 -0.00021
Se5 0.00008 0.00154 0.00010
Se6 0.00673 0.00861 0.00057
Se7 -0.00024 -0.00017 -0.00116
Se8 0.00026 -0.00216 -0.00045
Se9 -0.00001 -0.00155 0.00035
Se10 -0.00617 0.00833 0.00023
Se11 -0.00010 0.00002 -0.00148
Se12 0.00030 0.00367 -0.00021
Se13 0.00000 -0.00230 0.00000
Se14 0.00702 0.00901 -0.00088
Se15 -0.00041 -0.00006 0.00058
Se16 -0.00013 0.00151 -0.00053
Ba1 -0.00017 0.00860 -0.00076
Ba2 0.00208 0.00142 0.00554
Ba3 -0.00027 -0.00083 -0.00071
Ba4 -0.00065 -0.00115 0.00052
Ba5 -0.00093 0.00070 -0.00315
Ba6 0.00014 0.01968 -0.00047
Ba7 -0.00190 0.00121 -0.00515
Ba8 0.00053 -0.00009 -0.00026
Ba9 -0.00004 0.00000 0.00099
Ba10 0.00221 0.00112 0.00680
Ba11 -0.00216 -0.06507 -0.00305
Ba12 0.00157 0.00099 -0.00324
Ba13 0.00001 0.00071 -0.00065
Ba14 -0.00012 0.00049 0.00057
Ba15 -0.00091 0.00076 0.00537
Ba16 -0.00015 -0.00857 -0.00048
Ba17 -0.00131 0.00105 0.00604
Ba18 0.00083 0.00027 -0.00106
Ba19 -0.00069 0.00045 -0.00032
Ba20 0.00095 0.00086 -0.00242

Ba11 moved by 0.00001 -0.01500 0.00000
N1 -0.00039 -0.00083 0.00050
N2 -0.00023 0.00000 -0.00048
N3 0.00145 -0.00046 0.00118
N4 0.00013 0.00046 0.00056
N5 0.00104 0.00100 -0.00060
N6 0.00111 -0.00041 0.00073
N7 0.00085 0.00137 0.00081
N8 0.00386 0.00421 -0.00023
V1 -0.00229 0.00085 -0.00077
V2 -0.00202 -0.00086 -0.00088
V3 -0.00025 -0.00022 -0.00131
V4 -0.00157 -0.00431 0.00014
Se1 0.00009 -0.00403 0.00027
Se2 0.00689 -0.00902 -0.00004
Se3 -0.00038 -0.00027 -0.00131
Se4 -0.00009 0.00178 -0.00036
Se5 -0.00001 -0.00177 0.00018
Se6 -0.00657 -0.00835 0.00180
Se7 -0.00018 -0.00012 -0.00055
Se8 -0.00004 0.00230 -0.00041
Se9 -0.00016 0.00182 0.00032
Se10 0.00610 -0.00797 -0.00053
Se11 -0.00009 0.00007 -0.00027
Se12 0.00002 -0.00338 -0.00114
Se13 0.00016 0.00261 0.00009
Se14 -0.00725 -0.00948 0.00126
Se15 -0.00049 -0.00009 -0.00025
Se16 0.00016 -0.00147 -0.00068
Ba1 0.00029 -0.00856 -0.00096
Ba2 -0.00252 -0.00171 -0.00603
Ba3 -0.00030 -0.00091 -0.00073
Ba4 -0.00070 -0.00126 0.00059
Ba5 0.00083 -0.00059 0.00490
Ba6 -0.00025 -0.01974 -0.00064
Ba7 0.00141 -0.00111 0.00476
Ba8 0.00055 -0.00006 -0.00029
Ba9 -0.00006 0.00007 0.00089
Ba10 -0.00193 -0.00181 -0.00389
Ba11 0.00185 0.06511 0.00084
Ba12 -0.00127 -0.00093 0.00583
Ba13 0.00003 0.00054 -0.00058
Ba14 -0.00011 0.00045 0.00049
Ba15 0.00105 -0.00099 -0.00315
Ba16 0.00027 0.00867 -0.00069
Ba17 0.00165 -0.00095 -0.00361
Ba18 0.00081 0.00039 -0.00106
Ba19 -0.00070 0.00050 -0.00044
Ba20 -0.00073 -0.00060 0.00583

Ba11 moved by -0.00354 -0.00350 0.01415
N1 0.00059 -0.00071 -0.00323
N2 -0.00016 -0.00031 -0.00151
N3 0.00186 -0.00052 0.00006
N4 0.00126 0.00036 -0.00173
N5 0.00153 0.00150 -0.00181
N6 -0.00071 0.00146 -0.00228
N7 0.00093 0.00121 -0.00024
N8 0.00288 0.00303 -0.00232
V1 -0.00306 0.00028 0.00135
V2 -0.00309 -0.00029 0.00090
V3 0.00067 -0.00110 0.00082
V4 -0.00097 -0.00327 0.00123
Se1 -0.00103 -0.00105 0.01088
Se2 -0.00068 -0.00038 0.00459
Se3 -0.00013 0.00010 -0.00325
Se4 0.00006 0.00035 0.00020
Se5 0.00057 -0.00050 0.00024
Se6 -0.00351 -0.00342 0.00664
Se7 -0.00005 -0.00068 -0.00273
Se8 -0.00020 0.00039 -0.00039
Se9 0.00038 0.00054 0.00070
Se10 -0.00041 -0.00035 0.00470
Se11 -0.00054 -0.00059 -0.00271
Se12 -0.00065 -0.00063 0.01412
Se13 -0.00031 0.00078 0.00014
Se14 -0.00423 -0.00440 0.00541
Se15 -0.00086 0.00011 -0.00179
Se16 0.00034 -0.00031 -0.00057
Ba1 -0.00205 -0.00206 -0.00265
Ba2 0.00406 0.00416 -0.00081
Ba3 -0.00024 -0.00090 0.00066
Ba4 -0.00058 -0.00149 0.00510
Ba5 0.00371 -0.00381 0.00286
Ba6 0.00205 -0.00467 -0.00413
Ba7 0.00441 -0.00438 0.00182
Ba8 0.00035 -0.00014 0.00156
Ba9 0.00029 0.00011 0.00255
Ba10 0.00446 0.00405 0.00062
Ba11 0.01411 0.01384 -0.05630
Ba12 -0.00473 -0.00480 0.00532
Ba13 0.00036 0.00038 0.00404
Ba14 -0.00024 0.00046 0.00184
Ba15 -0.00363 0.00387 0.00347
Ba16 -0.00472 0.00212 -0.00424
Ba17 -0.00421 0.00466 0.00326
Ba18 0.00070 0.00042 0.00059
Ba19 -0.00074 0.00059 0.00110
Ba20 -0.00380 -0.00405 0.00598

Ba11 moved by 0.00354 0.00350 -0.01415
N1 -0.00144 -0.00107 0.00268
N2 -0.00014 0.00029 0.00044
N3 0.00105 -0.00021 0.00231
N4 -0.00096 0.00051 0.00406
N5 0.00050 0.00049 0.00068
N6 0.00273 -0.00217 0.00466
N7 0.00073 0.00142 0.00183
N8 0.00471 0.00519 0.00164
V1 -0.00166 0.00113 -0.00250
V2 -0.00073 -0.00164 -0.00296
V3 -0.00123 0.00071 -0.00365
V4 -0.00213 -0.00518 -0.00086
Se1 0.00083 0.00085 -0.01135
Se2 0.00012 0.00069 -0.00534
Se3 -0.00059 -0.00061 0.00136
Se4 -0.00050 -0.00036 -0.00076
Se5 -0.00052 0.00027 0.00003
Se6 0.00324 0.00331 -0.00422
Se7 -0.00037 0.00039 0.00102
Se8 0.00041 -0.00024 -0.00042
Se9 -0.00056 -0.00026 -0.00004
Se10 0.00089 0.00021 -0.00502
Se11 0.00036 0.00069 0.00096
Se12 0.00101 0.00097 -0.01420
Se13 0.00047 -0.00048 -0.00009
Se14 0.00444 0.00430 -0.00511
Se15 -0.00004 -0.00026 0.00213
Se16 -0.00030 0.00035 -0.00061
Ba1 0.00217 0.00210 0.00093
Ba2 -0.00450 -0.00449 0.00039
Ba3 -0.00033 -0.00084 -0.00211
Ba4 -0.00075 -0.00093 -0.00393
Ba5 -0.00377 0.00386 -0.00113
Ba6 -0.00215 0.00461 0.00302
Ba7 -0.00493 0.00454 -0.00219
Ba8 0.00073 -0.00001 -0.00210
Ba9 -0.00038 -0.00003 -0.00067
Ba10 -0.00418 -0.00471 0.00222
Ba11 -0.01442 -0.01386 0.05396
Ba12 0.00509 0.00496 -0.00276
Ba13 -0.00031 0.00087 -0.00530
Ba14 0.00001 0.00049 -0.00079
Ba15 0.00375 -0.00405 -0.00126
Ba16 0.00483 -0.00202 0.00307
Ba17 0.00457 -0.00463 -0.00081
Ba18 0.00094 0.00025 -0.00272
Ba19 -0.00065 0.00036 -0.00187
Ba20 0.00396 0.00423 -0.00253

Ba12 moved by 0.01500 0.00000 0.00000
N1 -0.00049 -0.00091 -0.00019
N2 -0.00037 0.00015 -0.00068
N3 0.00162 -0.00035 0.00095
N4 -0.00008 0.00044 0.00122
N5 0.00088 0.00127 -0.00067
N6 0.00118 -0.00048 0.00137
N7 0.00046 0.00141 0.00096
N8 0.00355 0.00381 -0.00009
V1 -0.00231 0.00056 -0.00066
V2 -0.00140 -0.00092 -0.00140
V3 -0.00063 -0.00014 -0.00167
V4 -0.00157 -0.00417 0.00018
Se1 0.00875 0.00652 0.00031
Se2 0.00145 0.00013 -0.00031
Se3 0.00299 -0.00026 -0.00111
Se4 -0.00021 0.00001 -0.00064
Se5 0.00879 -0.00708 0.00081
Se6 0.00367 -0.00009 0.00118
Se7 0.00088 -0.00007 -0.00090
Se8 0.00011 0.00006 -0.00001
Se9 0.00895 0.00729 0.00035
Se10 -0.00212 -0.00005 -0.00018
Se11 -0.00195 -0.00002 -0.00087
Se12 0.00015 0.00015 -0.00024
Se13 0.00950 -0.00697 -0.00011
Se14 -0.00133 0.00000 0.00020
Se15 -0.00247 -0.00011 0.00035
Se16 0.00002 0.00001 -0.00090
Ba1 0.00104 0.00152 0.00375
Ba2 0.00799 -0.00013 -0.00017
Ba3 0.00062 0.00053 -0.00487
Ba4 -0.00075 -0.00128 0.00050
Ba5 -0.00012 0.00004 0.00079
Ba6 0.00090 -0.00132 -0.00501
Ba7 0.01962 0.00003 -0.00010
Ba8 0.00140 -0.00178 0.00473
Ba9 0.00003 0.00010 0.00100
Ba10 0.00012 -0.00034 0.00138
Ba11 0.00087 0.00140 -0.00569
Ba12 -0.06540 0.00097 0.00093
Ba13 0.00119 0.00173 0.00377
Ba14 -0.00011 0.00050 0.00063
Ba15 0.00013 -0.00012 0.00108
Ba16 0.00088 -0.00119 0.00373
Ba17 -0.00839 0.00006 0.00123
Ba18 0.00259 -0.00153 -0.00596
Ba19 -0.00078 0.00046 -0.00052
Ba20 0.00018 0.00013 0.00165

Ba12 moved by -0.01500 0.00000 0.00000
N1 -0.00035 -0.00088 -0.00035
N2 0.00007 -0.00017 -0.00039
N3 0.00129 -0.00038 0.00142
N4 0.00039 0.00043 0.00112
N5 0.00112 0.00072 -0.00046
N6 0.00085 -0.00023 0.00102
N7 0.00120 0.00123 0.00064
N8 0.00403 0.00442 -0.00059
V1 -0.00241 0.00085 -0.00048
V2 -0.00240 -0.00100 -0.00064
V3 0.00008 -0.00025 -0.00117
V4 -0.00152 -0.00428 0.00019
Se1 -0.00939 -0.00723 0.00033
Se2 -0.00194 0.00011 -0.00045
Se3 -0.00371 -0.00025 -0.00075
Se4 -0.00023 -0.00001 0.00006
Se5 -0.00829 0.00634 -0.00050
Se6 -0.00400 -0.00007 0.00115
Se7 -0.00130 -0.00023 -0.00079
Se8 0.00010 0.00008 -0.00082
Se9 -0.00871 -0.00651 0.00034
Se10 0.00254 -0.00002 -0.00017
Se11 0.00176 0.00012 -0.00089
Se12 0.00017 0.00015 -0.00103
Se13 -0.00979 0.00781 0.00019
Se14 0.00163 -0.00001 0.00014
Se15 0.00158 -0.00003 0.00003
Se16 0.00001 0.00003 -0.00030
Ba1 -0.00093 -0.00147 -0.00545
Ba2 -0.00841 -0.00019 -0.00028
Ba3 -0.00120 -0.00226 0.00341
Ba4 -0.00059 -0.00114 0.00062
Ba5 0.00002 0.00005 0.00093
Ba6 -0.00098 0.00128 0.00391
Ba7 -0.02010 0.00010 -0.00026
Ba8 -0.00030 0.00164 -0.00529
Ba9 -0.00012 -0.00002 0.00088
Ba10 0.00013 -0.00033 0.00149
Ba11 -0.00116 -0.00144 0.00351
Ba12 0.06576 -0.00091 0.00162
Ba13 -0.00113 -0.00049 -0.00504
Ba14 -0.00011 0.00045 0.00042
Ba15 0.00002 -0.00010 0.00113
Ba16 -0.00078 0.00128 -0.00488
Ba17 0.00872 0.00002 0.00122
Ba18 -0.00096 0.00217 0.00382
Ba19 -0.00062 0.00049 -0.00025
Ba20 0.00004 0.00011 0.00174

Ba12 moved by -0.00001 0.01500 0.00000
N1 -0.00039 -0.00075 -0.00036
N2 -0.00015 -0.00025 -0.00037
N3 0.00112 -0.00023 0.00128
N4 0.00027 0.00027 0.00105
N5 0.00113 0.00125 -0.00079
N6 0.00091 -0.00033 0.00105
N7 0.00103 0.00105 0.00057
N8 0.00348 0.00388 -0.00008
V1 -0.00224 0.00056 -0.00042
V2 -0.00214 -0.00035 -0.00069
V3 -0.00012 -0.00019 -0.00150
V4 -0.00152 -0.00421 0.00019
Se1 0.00640 0.00838 0.00039
Se2 -0.00025 -0.00226 -0.00040
Se3 -0.00032 0.00286 -0.00071
Se4 -0.00020 -0.00003 -0.00072
Se5 -0.00625 0.00816 -0.00043
Se6 -0.00018 0.00382 0.00107
Se7 -0.00034 -0.00194 -0.00088
Se8 0.00009 0.00006 -0.00082
Se9 0.00694 0.00940 0.00027
Se10 0.00021 0.00166 -0.00019
Se11 -0.00011 -0.00174 -0.00075
Se12 0.00017 0.00016 -0.00030
Se13 -0.00753 0.00996 0.00012
Se14 0.00016 -0.00152 0.00016
Se15 -0.00037 0.00135 0.00026
Se16 0.00000 0.00003 -0.00029
Ba1 0.00158 0.00110 0.00390
Ba2 -0.00018 0.00817 -0.00016
Ba3 0.00120 0.00021 -0.00512
Ba4 -0.00070 -0.00135 0.00053
Ba5 -0.00006 0.00010 0.00092
Ba6 -0.00137 0.00092 0.00396
Ba7 -0.00021 -0.00852 -0.00019
Ba8 -0.00092 0.00081 -0.00522
Ba9 -0.00011 -0.00009 0.00084
Ba10 0.00013 -0.00035 0.00145
Ba11 0.00123 0.00096 -0.00567
Ba12 0.00116 -0.06621 0.00102
Ba13 0.00147 0.00138 0.00365
Ba14 -0.00012 0.00057 0.00065
Ba15 0.00008 -0.00018 0.00113
Ba16 -0.00115 0.00092 -0.00495
Ba17 0.00010 0.02002 0.00130
Ba18 -0.00140 0.00173 0.00385
Ba19 -0.00060 0.00055 -0.00027
Ba20 0.00012 0.00019 0.00175

Ba12 moved by 0.00001 -0.01500 0.00000
N1 -0.00045 -0.00103 -0.00018
N2 -0.00015 0.00023 -0.00069
N3 0.00179 -0.00050 0.00109
N4 0.00003 0.00059 0.00128
N5 0.00089 0.00073 -0.00034
N6 0.00112 -0.00039 0.00134
N7 0.00062 0.00158 0.00102
N8 0.00410 0.00434 -0.00059
V1 -0.00249 0.00085 -0.00073
V2 -0.00166 -0.00157 -0.00135
V3 -0.00043 -0.00019 -0.00133
V4 -0.00157 -0.00425 0.00018
Se1 -0.00709 -0.00901 0.00025
Se2 -0.00023 0.00250 -0.00039
Se3 -0.00040 -0.00336 -0.00115
Se4 -0.00024 0.00002 0.00014
Se5 0.00681 -0.00883 0.00074
Se6 -0.00016 -0.00398 0.00126
Se7 -0.00008 0.00165 -0.00079
Se8 0.00012 0.00009 -0.00001
Se9 -0.00661 -0.00866 0.00041
Se10 0.00020 -0.00173 -0.00013
Se11 -0.00007 0.00183 -0.00101
Se12 0.00015 0.00015 -0.00098
Se13 0.00715 -0.00917 -0.00004
Se14 0.00014 0.00152 0.00018
Se15 -0.00053 -0.00150 0.00008
Se16 0.00003 0.00001 -0.00091
Ba1 -0.00143 -0.00109 -0.00560
Ba2 -0.00025 -0.00849 -0.00030
Ba3 -0.00175 -0.00196 0.00365
Ba4 -0.00065 -0.00108 0.00059
Ba5 -0.00005 -0.00001 0.00081
Ba6 0.00125 -0.00099 -0.00506
Ba7 -0.00027 0.00865 -0.00017
Ba8 0.00199 -0.00098 0.00466
Ba9 0.00002 0.00016 0.00104
Ba10 0.00013 -0.00032 0.00142
Ba11 -0.00155 -0.00097 0.00349
Ba12 -0.00084 0.06622 0.00155
Ba13 -0.00143 -0.00011 -0.00491
Ba14 -0.00010 0.00037 0.00040
Ba15 0.00007 -0.00004 0.00107
Ba16 0.00127 -0.00080 0.00380
Ba17 0.00022 -0.01994 0.00115
Ba18 0.00306 -0.00105 -0.00600
Ba19 -0.00079 0.00040 -0.00050
Ba20 0.00011 0.00005 0.00165

Ba12 moved by -0.00354 -0.00350 0.01415
N1 0.00080 0.00048 -0.00422
N2 -0.00078 0.00023 -0.00082
N3 0.00094 -0.00031 -0.00063
N4 0.00083 -0.00023 -0.00243
N5 -0.00084 0.00016 -0.00208
N6 0.00067 0.00023 -0.00132
N7 0.00086 0.00112 0.00046
N8 0.00378 0.00385 -0.00141
V1 -0.00348 -0.00077 0.00141
V2 -0.00113 0.00052 0.00353
V3 0.00090 -0.00042 -0.00030
V4 -0.00086 -0.00367 -0.00019
Se1 -0.00405 -0.00400 0.00513
Se2 -0.00062 0.00075 -0.00024
Se3 -0.00097 -0.00133 0.00886
Se4 -0.00102 -0.00072 -0.00224
Se5 -0.00004 -0.00089 0.00495
Se6 -0.00107 -0.00095 0.01224
Se7 -0.00050 -0.00021 -0.00055
Se8 0.00085 -0.00060 -0.00258
Se9 -0.00366 -0.00360 0.00505
Se10 0.00072 -0.00043 -0.00006
Se11 0.00061 0.00039 0.00057
Se12 0.00086 0.00083 -0.00301
Se13 -0.00087 0.00005 0.00486
Se14 0.00049 0.00036 0.00032
Se15 0.00045 -0.00046 0.00064
Se16 -0.00059 0.00067 -0.00266
Ba1 0.00379 0.00380 -0.00113
Ba2 -0.00211 -0.00214 -0.00212
Ba3 -0.00422 -0.00502 0.00268
Ba4 -0.00115 -0.00179 0.00281
Ba5 -0.00015 0.00013 0.00299
Ba6 -0.00409 0.00422 0.00131
Ba7 -0.00487 0.00211 -0.00384
Ba8 0.00480 -0.00394 0.00156
Ba9 0.00025 -0.00040 0.00260
Ba10 0.00005 -0.00030 0.00654
Ba11 -0.00503 -0.00489 0.00300
Ba12 0.01509 0.01505 -0.04863
Ba13 0.00321 0.00389 -0.00148
Ba14 0.00026 0.00095 0.00222
Ba15 0.00013 0.00008 0.00357
Ba16 0.00424 -0.00397 0.00132
Ba17 0.00217 -0.00463 -0.00224
Ba18 -0.00347 0.00474 0.00008
Ba19 -0.00138 0.00103 0.00156
Ba20 0.00022 0.00001 0.00404

Ba12 moved by 0.00354 0.00350 -0.01415
N1 -0.00164 -0.00226 0.00367
N2 0.00047 -0.00025 -0.00025
N3 0.00198 -0.00044 0.00301
N4 -0.00052 0.00110 0.00477
N5 0.00287 0.00183 0.00096
N6 0.00135 -0.00094 0.00371
N7 0.00080 0.00152 0.00113
N8 0.00380 0.00437 0.00073
V1 -0.00124 0.00219 -0.00255
V2 -0.00265 -0.00245 -0.00561
V3 -0.00146 0.00002 -0.00252
V4 -0.00223 -0.00478 0.00057
Se1 0.00381 0.00375 -0.00455
Se2 0.00013 -0.00050 -0.00049
Se3 0.00023 0.00079 -0.01184
Se4 0.00058 0.00071 0.00166
Se5 0.00004 0.00073 -0.00469
Se6 0.00075 0.00081 -0.00878
Se7 0.00008 -0.00009 -0.00116
Se8 -0.00063 0.00074 0.00175
Se9 0.00353 0.00393 -0.00434
Se10 -0.00029 0.00035 -0.00024
Se11 -0.00079 -0.00029 -0.00234
Se12 -0.00054 -0.00052 0.00174
Se13 0.00110 0.00020 -0.00482
Se14 -0.00019 -0.00036 0.00003
Se15 -0.00137 0.00031 -0.00031
Se16 0.00061 -0.00062 0.00146
Ba1 -0.00365 -0.00375 -0.00062
Ba2 0.00168 0.00182 0.00165
Ba3 0.00372 0.00335 -0.00417
Ba4 -0.00019 -0.00063 -0.00169
Ba5 0.00004 -0.00004 -0.00126
Ba6 0.00395 -0.00423 -0.00243
Ba7 0.00438 -0.00199 0.00347
Ba8 -0.00378 0.00383 -0.00209
Ba9 -0.00034 0.00048 -0.00072
Ba10 0.00021 -0.00037 -0.00360
Ba11 0.00464 0.00479 -0.00514
Ba12 -0.01479 -0.01492 0.05123
Ba13 -0.00318 -0.00266 0.00026
Ba14 -0.00049 -0.00001 -0.00116
Ba15 0.00002 -0.00030 -0.00137
Ba16 -0.00408 0.00404 -0.00248
Ba17 -0.00184 0.00471 0.00469
Ba18 0.00515 -0.00412 -0.00220
Ba19 -0.00001 -0.00009 -0.00233
Ba20 0.00000 0.00023 -0.00065

Ba13 moved by 0.01500 0.00000 0.00000
N1 -0.00062 -0.00153 0.00171
N2 0.00547 -0.00181 -0.00260
N3 0.00308 0.00052 0.00359
N4 0.00041 -0.00133 0.00215
N5 0.01295 0.00340 -0.00022
N6 -0.00126 0.00252 -0.00312
N7 -0.00350 -0.00117 -0.00695
N8 0.00263 0.00404 -0.00114
V1 -0.00460 0.00033 -0.00367
V2 -0.00702 0.00190 -0.00733
V3 0.00571 -0.01113 0.01264
V4 0.00039 0.00572 0.00802
Se1 0.00444 0.00003 -0.00040
Se2 -0.00030 0.00012 -0.00089
Se3 0.00609 0.00368 0.00039
Se4 -0.00001 -0.00011 -0.00036
Se5 -0.00168 -0.00007 0.00028
Se6 -0.00022 -0.00008 0.00080
Se7 0.01070 -0.00727 0.00002
Se8 -0.00012 -0.00005 -0.00047
Se9 -0.00146 0.00013 0.00042
Se10 0.00028 -0.00011 0.00000
Se11 0.00787 0.00739 -0.00355
Se12 -0.00004 0.00029 -0.00091
Se13 0.00127 0.00019 -0.00008
Se14 0.00020 0.00005 0.00034
Se15 0.00519 -0.00458 -0.00066
Se16 0.00025 0.00012 -0.00079
Ba1 0.00008 0.00003 -0.00078
Ba2 -0.00004 0.00041 -0.00374
Ba3 0.00609 -0.00127 -0.00096
Ba4 0.00152 -0.00147 0.00018
Ba5 -0.00017 0.00009 0.00205
Ba6 -0.00007 -0.00002 -0.00042
Ba7 0.00016 -0.00097 -0.00401
Ba8 -0.00569 -0.00028 -0.00017
Ba9 -0.00180 0.00022 0.00156
Ba10 0.00013 -0.00034 0.00178
Ba11 -0.00011 -0.00002 -0.00074
Ba12 0.00129 0.00150 0.00536
Ba13 -0.06544 0.00056 -0.00114
Ba14 -0.00394 0.00036 -0.00049
Ba15 0.00004 -0.00017 0.00064
Ba16 0.00003 0.00004 -0.00050
Ba17 0.00145 -0.00151 0.00538
Ba18 0.01799 0.00058 -0.00101
Ba19 0.00230 0.00096 -0.00154
Ba20 0.00012 0.00013 0.00145

Ba13 moved by -0.01500 0.00000 0.00000
N1 -0.00022 -0.00026 -0.00223
N2 -0.00579 0.00174 0.00150
N3 -0.00016 -0.00124 -0.00120
N4 -0.00007 0.00216 0.00017
N5 -0.01095 -0.00135 -0.00099
N6 0.00329 -0.00325 0.00554
N7 0.00498 0.00380 0.00853
N8 0.00495 0.00417 0.00045
V1 -0.00016 0.00109 0.00250
V2 0.00309 -0.00383 0.00528
V3 -0.00627 0.01086 -0.01565
V4 -0.00345 -0.01425 -0.00772
Se1 -0.00462 -0.00024 0.00101
Se2 -0.00018 0.00012 0.00014
Se3 -0.00640 -0.00381 -0.00227
Se4 -0.00043 0.00010 -0.00022
Se5 0.00175 -0.00016 -0.00004
Se6 -0.00011 -0.00008 0.00158
Se7 -0.01063 0.00650 -0.00176
Se8 0.00034 0.00019 -0.00035
Se9 0.00128 0.00014 0.00026
Se10 0.00014 0.00004 -0.00031
Se11 -0.00839 -0.00776 0.00189
Se12 0.00036 0.00001 -0.00036
Se13 -0.00111 0.00013 0.00012
Se14 0.00010 -0.00006 -0.00001
Se15 -0.00641 0.00480 0.00100
Se16 -0.00023 -0.00008 -0.00041
Ba1 0.00004 0.00001 -0.00094
Ba2 -0.00036 -0.00073 0.00329
Ba3 -0.00664 -0.00047 -0.00049
Ba4 -0.00287 -0.00094 0.00094
Ba5 0.00007 0.00000 -0.00033
Ba6 -0.00003 -0.00004 -0.00070
Ba7 -0.00061 0.00111 0.00367
Ba8 0.00675 0.00013 -0.00036
Ba9 0.00171 -0.00015 0.00032
Ba10 0.00013 -0.00033 0.00111
Ba11 -0.00019 0.00000 -0.00147
Ba12 -0.00102 -0.00140 -0.00271
Ba13 0.06560 0.00093 0.00012
Ba14 0.00370 0.00061 0.00162
Ba15 0.00011 -0.00005 0.00155
Ba16 0.00008 0.00006 -0.00066
Ba17 -0.00114 0.00158 -0.00290
Ba18 -0.01639 0.00008 -0.00111
Ba19 -0.00368 -0.00001 0.00075
Ba20 0.00010 0.00012 0.00194

Ba13 moved by -0.00001 0.01500 0.00000
N1 -0.00127 -0.00121 0.00014
N2 -0.00144 -0.00541 -0.00807
N3 0.00108 -0.00216 0.00153
N4 -0.00233 0.00247 0.00521
N5 0.00350 0.00345 0.00398
N6 -0.00010 0.00010 0.00024
N7 0.00027 0.00590 -0.00037
N8 0.00235 0.00068 -0.00188
V1 -0.00332 0.00393 0.00172
V2 0.00607 0.00441 -0.01236
V3 -0.00880 -0.00210 -0.00808
V4 0.00834 0.00239 0.00693
Se1 0.00017 0.00489 0.00201
Se2 -0.00027 0.00011 -0.00003
Se3 0.00353 0.00533 -0.00082
Se4 -0.00013 0.00012 -0.00025
Se5 -0.00004 0.00099 0.00008
Se6 -0.00009 -0.00004 0.00111
Se7 -0.00791 0.00792 -0.00219
Se8 -0.00004 0.00023 -0.00028
Se9 -0.00017 -0.00120 0.00052
Se10 0.00013 0.00000 -0.00026
Se11 0.00675 0.00886 -0.00406
Se12 0.00006 0.00003 -0.00049
Se13 0.00013 -0.00167 -0.00001
Se14 0.00016 0.00000 0.00074
Se15 -0.00553 0.00619 0.00175
Se16 0.00011 -0.00018 -0.00045
Ba1 0.00006 0.00003 -0.00102
Ba2 0.00061 0.00038 -0.00409
Ba3 -0.00021 0.00561 -0.00134
Ba4 -0.00004 0.00077 0.00046
Ba5 -0.00008 0.00006 0.00053
Ba6 -0.00004 -0.00006 -0.00072
Ba7 -0.00133 0.00087 0.00382
Ba8 0.00072 0.01564 -0.00019
Ba9 -0.00081 0.00326 0.00041
Ba10 0.00016 -0.00036 0.00167
Ba11 -0.00014 0.00007 -0.00135
Ba12 0.00125 0.00077 0.00525
Ba13 -0.00005 -0.05955 0.00957
Ba14 -0.00039 -0.00441 0.00270
Ba15 0.00006 -0.00016 0.00120
Ba16 0.00004 0.00004 -0.00073
Ba17 -0.00124 0.00087 -0.00250
Ba18 0.00072 -0.00658 -0.00057
Ba19 -0.00060 -0.00151 0.00018
Ba20 0.00015 0.00023 0.00046

Ba13 moved by 0.00001 -0.01500 0.00000
N1 0.00041 -0.00059 -0.00066
N2 0.00117 0.00532 0.00706
N3 0.00182 0.00142 0.00086
N4 0.00263 -0.00160 -0.00284
N5 -0.00144 -0.00119 -0.00533
N6 0.00210 -0.00079 0.00213
N7 0.00130 -0.00334 0.00190
N8 0.00527 0.00757 0.00120
V1 -0.00139 -0.00251 -0.00289
V2 -0.00980 -0.00628 0.01011
V3 0.00825 0.00161 0.00528
V4 -0.01159 -0.01085 -0.00666
Se1 -0.00035 -0.00512 -0.00133
Se2 -0.00020 0.00013 -0.00072
Se3 -0.00390 -0.00554 -0.00110
Se4 -0.00031 -0.00013 -0.00032
Se5 0.00010 -0.00122 0.00019
Se6 -0.00024 -0.00012 0.00127
Se7 0.00793 -0.00855 0.00044
Se8 0.00025 -0.00009 -0.00054
Se9 0.00000 0.00148 0.00015
Se10 0.00028 -0.00007 -0.00005
Se11 -0.00740 -0.00918 0.00242
Se12 0.00026 0.00028 -0.00077
Se13 0.00003 0.00199 0.00003
Se14 0.00014 -0.00001 -0.00040
Se15 0.00425 -0.00599 -0.00141
Se16 -0.00008 0.00022 -0.00074
Ba1 0.00007 0.00001 -0.00070
Ba2 -0.00103 -0.00068 0.00365
Ba3 -0.00037 -0.00736 -0.00010
Ba4 -0.00130 -0.00319 0.00066
Ba5 -0.00003 0.00003 0.00119
Ba6 -0.00006 0.00001 -0.00039
Ba7 0.00084 -0.00077 -0.00415
Ba8 0.00037 -0.01578 -0.00037
Ba9 0.00071 -0.00319 0.00146
Ba10 0.00010 -0.00032 0.00121
Ba11 -0.00016 -0.00010 -0.00087
Ba12 -0.00096 -0.00072 -0.00261
Ba13 0.00022 0.06085 -0.01053
Ba14 0.00016 0.00537 -0.00157
Ba15 0.00009 -0.00006 0.00098
Ba16 0.00007 0.00006 -0.00044
Ba17 0.00157 -0.00076 0.00497
Ba18 0.00096 0.00725 -0.00155
Ba19 -0.00078 0.00246 -0.00095
Ba20 0.00007 0.00001 0.00292

Ba13 moved by -0.00354 -0.00350 0.01415
N1 0.00109 -0.00179 -0.00270
N2 -0.00258 -0.00436 0.00117
N3 0.00210 0.00136 0.00137
N4 0.00379 0.00039 -0.00409
N5 -0.00236 0.00361 0.00044
N6 -0.00016 0.00076 -0.00100
N7 -0.00553 -0.00082 0.00237
N8 0.00193 0.00227 0.00107
V1 -0.00486 0.00097 -0.00039
V2 -0.01232 -0.01149 0.00900
V3 0.01362 -0.00656 0.00573
V4 0.00477 0.00128 -0.00304
Se1 -0.00118 -0.00110 0.00926
Se2 -0.00077 0.00067 -0.00235
Se3 -0.00179 -0.00205 0.00491
Se4 -0.00075 -0.00019 -0.00358
Se5 0.00051 -0.00044 0.00028
Se6 -0.00067 -0.00061 -0.00072
Se7 -0.00207 0.00104 0.00410
Se8 0.00032 -0.00013 -0.00217
Se9 0.00021 0.00052 0.00068
Se10 0.00072 -0.00055 -0.00209
Se11 -0.00486 -0.00581 0.00642
Se12 0.00032 0.00032 -0.00266
Se13 -0.00020 0.00055 0.00016
Se14 0.00062 0.00044 -0.00197
Se15 -0.00030 0.00013 0.00532
Se16 -0.00006 0.00021 -0.00236
Ba1 0.00008 0.00002 0.00069
Ba2 -0.00397 -0.00405 0.00333
Ba3 -0.00201 -0.00235 -0.00255
Ba4 -0.00130 -0.00229 0.00040
Ba5 0.00010 -0.00005 0.00301
Ba6 -0.00007 -0.00003 0.00118
Ba7 -0.00414 0.00431 0.00149
Ba8 0.00248 -0.00409 -0.00453
Ba9 0.00106 -0.00214 0.00174
Ba10 0.00035 -0.00011 0.00293
Ba11 -0.00021 -0.00006 0.00354
Ba12 0.00378 0.00358 0.00059
Ba13 0.01506 0.02398 -0.05781
Ba14 0.00057 0.00464 0.01577
Ba15 -0.00011 0.00030 0.00331
Ba16 0.00008 0.00005 0.00117
Ba17 0.00444 -0.00396 0.00285
Ba18 -0.00387 0.00212 -0.00514
Ba19 -0.00175 0.00175 0.00009
Ba20 -0.00008 -0.00027 0.00487

Ba13 moved by 0.00354 0.00350 -0.01415
N1 -0.00196 0.00003 0.00216
N2 0.00228 0.00428 -0.00235
N3 0.00080 -0.00209 0.00102
N4 -0.00351 0.00043 0.00647
N5 0.00443 -0.00116 -0.00214
N6 0.00217 -0.00146 0.00336
N7 0.00714 0.00346 -0.00090
N8 0.00565 0.00593 -0.00176
V1 0.00012 0.00043 -0.00073
V2 0.00861 0.00985 -0.01129
V3 -0.01434 0.00618 -0.00857
V4 -0.00780 -0.00966 0.00345
Se1 0.00102 0.00091 -0.00773
Se2 0.00028 -0.00043 0.00159
Se3 0.00113 0.00161 -0.00680
Se4 0.00032 0.00018 0.00303
Se5 -0.00044 0.00020 0.00000
Se6 0.00034 0.00045 0.00310
Se7 0.00160 -0.00130 -0.00581
Se8 -0.00011 0.00027 0.00133
Se9 -0.00038 -0.00025 0.00001
Se10 -0.00030 0.00048 0.00177
Se11 0.00450 0.00571 -0.00815
Se12 0.00000 -0.00002 0.00139
Se13 0.00036 -0.00023 -0.00009
Se14 -0.00031 -0.00045 0.00230
Se15 -0.00053 -0.00034 -0.00499
Se16 0.00009 -0.00016 0.00116
Ba1 0.00005 0.00002 -0.00241
Ba2 0.00348 0.00366 -0.00373
Ba3 0.00143 0.00061 0.00109
Ba4 -0.00003 -0.00011 0.00074
Ba5 -0.00021 0.00014 -0.00128
Ba6 -0.00004 -0.00003 -0.00229
Ba7 0.00362 -0.00414 -0.00184
Ba8 -0.00139 0.00393 0.00399
Ba9 -0.00118 0.00225 0.00013
Ba10 -0.00009 -0.00057 -0.00003
Ba11 -0.00010 0.00004 -0.00570
Ba12 -0.00347 -0.00347 0.00200
Ba13 -0.01478 -0.02320 0.05671
Ba14 -0.00082 -0.00379 -0.01494
Ba15 0.00027 -0.00052 -0.00110
Ba16 0.00003 0.00005 -0.00233
Ba17 -0.00406 0.00400 -0.00040
Ba18 0.00550 -0.00145 0.00300
Ba19 0.00038 -0.00081 -0.00085
Ba20 0.00031 0.00052 -0.00149

Ba14 moved by 0.01500 0.00000 0.00000
N1 0.01329 -0.00147 -0.00453
N2 0.01167 -0.00049 -0.00262
N3 0.00174 0.00087 0.00105
N4 0.00461 -0.00707 -0.00283
N5 0.01535 0.00399 -0.00153
N6 -0.00418 0.00515 -0.00002
N7 -0.00436 0.00164 0.00576
N8 0.00190 0.00279 0.00038
V1 -0.00361 -0.02054 0.01380
V2 -0.00945 0.01647 0.01366
V3 0.01396 -0.01859 -0.01180
V4 0.00342 0.00880 -0.00894
Se1 0.00009 -0.00014 0.00036
Se2 -0.00034 0.00011 -0.00067
Se3 -0.00087 -0.00023 -0.00217
Se4 0.00207 -0.00009 0.00633
Se5 -0.00015 -0.00011 0.00021
Se6 -0.00023 -0.00004 0.00085
Se7 -0.00067 0.00039 -0.00315
Se8 -0.00271 0.00001 0.00036
Se9 -0.00031 0.00014 0.00035
Se10 0.00032 -0.00010 0.00019
Se11 -0.00008 -0.00055 -0.00032
Se12 -0.00096 0.00039 -0.00063
Se13 0.00028 0.00018 0.00003
Se14 0.00031 0.00008 0.00051
Se15 -0.00013 0.00032 0.00104
Se16 0.00105 0.00012 -0.00081
Ba1 0.00002 0.00003 -0.00032
Ba2 -0.00024 -0.00016 -0.00068
Ba3 0.00143 -0.00097 -0.00112
Ba4 0.00324 -0.00161 0.00076
Ba5 0.00267 -0.00252 0.00499
Ba6 -0.00002 -0.00003 -0.00078
Ba7 -0.00026 0.00005 -0.00056
Ba8 -0.00126 0.00031 0.00020
Ba9 -0.00251 0.00053 0.00058
Ba10 0.00182 0.00114 0.00407
Ba11 -0.00009 -0.00002 -0.00121
Ba12 0.00014 0.00003 0.00170
Ba13 -0.00380 0.00035 -0.00093
Ba14 -0.06827 0.00956 -0.00276
Ba15 0.00117 -0.00440 -0.00528
Ba16 -0.00002 0.00005 -0.00055
Ba17 0.00017 0.00007 0.00181
Ba18 0.00288 0.00050 -0.00194
Ba19 0.02007 0.00074 0.00142
Ba20 0.00091 0.00429 -0.00416

Ba14 moved by -0.01500 0.00000 0.00000
N1 -0.01333 -0.00102 0.00392
N2 -0.01201 0.00043 0.00167
N3 0.00117 -0.00155 0.00133
N4 -0.00378 0.00831 0.00515
N5 -0.01341 -0.00200 0.00045
N6 0.00623 -0.00593 0.00239
N7 0.00569 0.00107 -0.00405
N8 0.00567 0.00542 -0.00109
V1 -0.00125 0.02180 -0.01487
V2 0.00554 -0.01837 -0.01569
V3 -0.01467 0.01849 0.00926
V4 -0.00644 -0.01740 0.00944
Se1 -0.00027 -0.00006 0.00027
Se2 -0.00015 0.00013 -0.00008
Se3 0.00016 -0.00027 0.00028
Se4 -0.00244 0.00008 -0.00686
Se5 0.00022 -0.00013 0.00006
Se6 -0.00010 -0.00013 0.00153
Se7 0.00025 -0.00067 0.00142
Se8 0.00291 0.00014 -0.00113
Se9 0.00014 0.00013 0.00032
Se10 0.00011 0.00002 -0.00051
Se11 -0.00011 0.00065 -0.00142
Se12 0.00129 -0.00008 -0.00064
Se13 -0.00012 0.00013 0.00003
Se14 0.00000 -0.00009 -0.00018
Se15 -0.00077 -0.00047 -0.00071
Se16 -0.00102 -0.00007 -0.00038
Ba1 0.00011 0.00001 -0.00137
Ba2 -0.00019 -0.00016 0.00022
Ba3 -0.00199 -0.00077 -0.00032
Ba4 -0.00461 -0.00079 0.00036
Ba5 -0.00274 0.00263 -0.00331
Ba6 -0.00008 -0.00003 -0.00035
Ba7 -0.00022 0.00007 0.00020
Ba8 0.00233 -0.00046 -0.00074
Ba9 0.00243 -0.00044 0.00129
Ba10 -0.00153 -0.00182 -0.00121
Ba11 -0.00022 0.00000 -0.00098
Ba12 0.00014 0.00005 0.00091
Ba13 0.00385 0.00090 -0.00037
Ba14 0.06722 -0.00833 0.00314
Ba15 -0.00109 0.00417 0.00745
Ba16 0.00014 0.00005 -0.00061
Ba17 0.00016 0.00001 0.00065
Ba18 -0.00125 0.00016 -0.00016
Ba19 -0.02116 0.00021 -0.00213
Ba20 -0.00076 -0.00403 0.00753

Ba14 moved by -0.00001 0.01500 0.00000
N1 -0.00199 0.00237 0.00563
N2 -0.00197 0.01113 -0.00239
N3 0.00161 -0.00910 0.00090
N4 -0.01076 -0.00005 0.00120
N5 0.00467 0.01327 0.00276
N6 0.00240 -0.00322 -0.00233
N7 0.00058 0.00708 0.00117
N8 0.00000 -0.00076 -0.00094
V1 -0.01674 0.03564 -0.02173
V2 0.01480 0.03236 0.01952
V3 -0.01495 0.00556 0.01061
V4 0.01550 0.00398 -0.01008
Se1 -0.00008 0.00013 0.00004
Se2 -0.00034 0.00016 -0.00027
Se3 -0.00096 -0.00090 -0.00280
Se4 -0.00001 0.00321 0.00004
Se5 0.00000 0.00008 0.00005
Se6 -0.00009 -0.00006 0.00098
Se7 0.00044 0.00082 0.00079
Se8 -0.00006 0.00115 -0.00026
Se9 -0.00012 -0.00012 0.00051
Se10 0.00020 -0.00004 -0.00049
Se11 0.00012 0.00017 0.00025
Se12 0.00017 -0.00096 -0.00069
Se13 0.00013 -0.00008 0.00015
Se14 0.00026 0.00006 0.00074
Se15 -0.00018 -0.00084 -0.00063
Se16 0.00014 -0.00300 -0.00070
Ba1 0.00004 0.00008 -0.00086
Ba2 -0.00025 -0.00025 -0.00085
Ba3 -0.00005 0.00078 -0.00175
Ba4 -0.00049 0.00260 0.00121
Ba5 -0.00246 0.00121 -0.00248
Ba6 -0.00002 -0.00006 -0.00067
Ba7 -0.00027 0.00013 0.00017
Ba8 0.00057 0.00263 -0.00123
Ba9 0.00004 0.01052 0.00133
Ba10 0.00148 0.00026 0.00400
Ba11 -0.00014 0.00000 -0.00110
Ba12 0.00017 0.00014 0.00186
Ba13 -0.00010 -0.00428 0.00259
Ba14 0.00847 -0.11302 -0.00538
Ba15 -0.00443 0.00355 0.00872
Ba16 0.00002 0.00002 -0.00059
Ba17 0.00022 -0.00003 0.00077
Ba18 0.00073 -0.00099 -0.00027
Ba19 -0.00078 -0.00520 -0.00055
Ba20 0.00453 0.00390 -0.00685

Ba14 moved by 0.00001 -0.01500 0.00000
N1 0.00173 -0.00469 -0.00616
N2 0.00133 -0.01215 0.00206
N3 0.00126 0.00818 0.00143
N4 0.01114 0.00133 0.00125
N5 -0.00275 -0.01015 -0.00319
N6 -0.00037 0.00258 0.00464
N7 0.00096 -0.00454 0.00052
N8 0.00762 0.00900 0.00023
V1 0.01253 -0.03465 0.02101
V2 -0.01801 -0.03356 -0.02100
V3 0.01429 -0.00601 -0.01326
V4 -0.01871 -0.01239 0.01064
Se1 -0.00011 -0.00033 0.00056
Se2 -0.00015 0.00009 -0.00049
Se3 0.00022 0.00039 0.00085
Se4 -0.00047 -0.00322 -0.00071
Se5 0.00006 -0.00031 0.00021
Se6 -0.00025 -0.00011 0.00139
Se7 -0.00087 -0.00113 -0.00251
Se8 0.00027 -0.00100 -0.00055
Se9 -0.00006 0.00040 0.00013
Se10 0.00023 -0.00004 0.00017
Se11 -0.00031 -0.00007 -0.00202
Se12 0.00013 0.00126 -0.00057
Se13 0.00003 0.00040 -0.00011
Se14 0.00005 -0.00005 -0.00042
Se15 -0.00072 0.00069 0.00098
Se16 -0.00010 0.00304 -0.00044
Ba1 0.00009 -0.00004 -0.00079
Ba2 -0.00017 -0.00007 0.00040
Ba3 -0.00050 -0.00252 0.00032
Ba4 -0.00083 -0.00502 -0.00012
Ba5 0.00237 -0.00119 0.00417
Ba6 -0.00008 0.00001 -0.00044
Ba7 -0.00021 0.00000 -0.00051
Ba8 0.00049 -0.00279 0.00073
Ba9 -0.00021 -0.01046 0.00059
Ba10 -0.00120 -0.00086 -0.00114
Ba11 -0.00017 -0.00003 -0.00109
Ba12 0.00012 -0.00006 0.00079
Ba13 0.00014 0.00550 -0.00387
Ba14 -0.00954 0.11400 0.00384
Ba15 0.00459 -0.00369 -0.00659
Ba16 0.00009 0.00008 -0.00058
Ba17 0.00011 0.00010 0.00171
Ba18 0.00092 0.00165 -0.00184
Ba19 -0.00066 0.00613 -0.00025
Ba20 -0.00430 -0.00373 0.01016

Ba14 moved by -0.00354 -0.00350 0.01415
N1 -0.00221 -0.00717 0.01323
N2 -0.00607 -0.00881 0.01142
N3 0.00076 -0.00040 0.00160
N4 0.00001 0.00524 0.01471
N5 -0.00536 0.00509 0.01063
N6 0.00409 -0.00305 0.01001
N7 0.00840 -0.00270 0.00058
N8 0.00773 0.00904 0.00098
V1 0.01359 -0.01293 -0.00290
V2 0.00880 0.00185 -0.00883
V3 -0.01403 0.01709 -0.00262
V4 -0.01848 -0.02119 0.01145
Se1 -0.00021 -0.00014 -0.00238
Se2 -0.00060 0.00051 -0.00207
Se3 -0.00058 -0.00087 -0.00107
Se4 0.00497 -0.00034 0.03524
Se5 0.00008 -0.00025 -0.00147
Se6 -0.00048 -0.00041 -0.00073
Se7 -0.00165 0.00142 -0.00277
Se8 0.00120 -0.00007 -0.00006
Se9 -0.00007 0.00033 -0.00153
Se10 0.00067 -0.00049 -0.00205
Se11 0.00016 0.00076 -0.00271
Se12 0.00067 0.00015 0.00037
Se13 0.00006 0.00027 -0.00154
Se14 0.00057 0.00045 -0.00203
Se15 -0.00048 -0.00039 -0.00082
Se16 -0.00061 0.00047 -0.00001
Ba1 0.00017 -0.00008 0.00377
Ba2 -0.00029 -0.00021 0.00210
Ba3 -0.00081 -0.00176 0.00032
Ba4 -0.00224 -0.00198 -0.00186
Ba5 0.00434 -0.00363 -0.00002
Ba6 -0.00008 -0.00006 0.00110
Ba7 -0.00032 0.00013 0.00160
Ba8 0.00094 -0.00147 0.00083
Ba9 0.00119 -0.00245 -0.00231
Ba10 0.00289 0.00237 0.00162
Ba11 -0.00022 0.00003 0.00024
Ba12 0.00024 0.00014 0.00283
Ba13 -0.00004 0.00388 0.01439
Ba14 0.01162 0.02100 -0.10932
Ba15 -0.00567 0.00733 0.00367
Ba16 0.00010 0.00010 0.00102
Ba17 0.00025 -0.00005 0.00319
Ba18 0.00022 0.00094 0.00014
Ba19 -0.00545 0.00140 -0.00522
Ba20 -0.00770 -0.00910 0.00738

Ba14 moved by 0.00354 0.00350 -0.01415
N1 0.00141 0.00527 -0.01384
N2 0.00542 0.00782 -0.01181
N3 0.00216 -0.00033 0.00078
N4 0.00048 -0.00425 -0.01248
N5 0.00723 -0.00276 -0.01160
N6 -0.00208 0.00236 -0.00766
N7 -0.00686 0.00526 0.00120
N8 -0.00012 -0.00076 -0.00166
V1 -0.01820 0.01439 0.00157
V2 -0.01271 -0.00394 0.00664
V3 0.01345 -0.01729 -0.00029
V4 0.01509 0.01239 -0.01093
Se1 0.00002 -0.00006 0.00299
Se2 0.00012 -0.00027 0.00133
Se3 -0.00013 0.00036 -0.00079
Se4 -0.00586 0.00022 -0.03763
Se5 -0.00002 0.00001 0.00176
Se6 0.00015 0.00024 0.00311
Se7 0.00121 -0.00168 0.00106
Se8 -0.00102 0.00021 -0.00077
Se9 -0.00011 -0.00005 0.00220
Se10 -0.00025 0.00041 0.00175
Se11 -0.00034 -0.00065 0.00097
Se12 -0.00036 0.00015 -0.00165
Se13 0.00010 0.00005 0.00160
Se14 -0.00027 -0.00046 0.00238
Se15 -0.00042 0.00023 0.00118
Se16 0.00065 -0.00044 -0.00120
Ba1 -0.00004 0.00011 -0.00552
Ba2 -0.00014 -0.00011 -0.00257
Ba3 0.00024 0.00001 -0.00176
Ba4 0.00086 -0.00045 0.00299
Ba5 -0.00447 0.00373 0.00177
Ba6 -0.00002 0.00000 -0.00222
Ba7 -0.00016 0.00000 -0.00197
Ba8 0.00015 0.00129 -0.00139
Ba9 -0.00125 0.00250 0.00420
Ba10 -0.00263 -0.00304 0.00127
Ba11 -0.00009 -0.00005 -0.00244
Ba12 0.00005 -0.00005 -0.00022
Ba13 0.00010 -0.00255 -0.01544
Ba14 -0.01066 -0.01911 0.11141
Ba15 0.00586 -0.00762 -0.00144
Ba16 0.00001 0.00000 -0.00220
Ba17 0.00008 0.00013 -0.00074
Ba18 0.00142 -0.00026 -0.00226
Ba19 0.00397 -0.00045 0.00447
Ba20 0.00802 0.00947 -0.00401

Ba15 moved by 0.01500 0.00000 0.00000
N1 0.00859 0.00103 -0.00144
N2 -0.00052 -0.00033 0.00105
N3 0.00261 -0.00022 0.00156
N4 0.00220 0.00021 0.00045
N5 0.00152 0.00170 0.00020
N6 -0.00114 -0.00005 0.00039
N7 0.00019 0.00145 0.00075
N8 0.00178 0.00330 -0.00138
V1 -0.00457 -0.00073 0.00051
V2 -0.00306 -0.00075 -0.00039
V3 0.00026 -0.00039 -0.00089
V4 0.00020 -0.00357 0.00034
Se1 -0.00007 -0.00013 0.00060
Se2 -0.00183 0.00010 -0.00036
Se3 -0.00033 -0.00023 -0.00106
Se4 0.00579 -0.00437 0.00087
Se5 -0.00002 -0.00013 -0.00028
Se6 -0.00198 -0.00009 0.00123
Se7 -0.00009 -0.00019 -0.00110
Se8 0.00852 0.00680 -0.00068
Se9 -0.00015 0.00016 -0.00006
Se10 0.00385 0.00006 -0.00070
Se11 -0.00010 0.00005 -0.00086
Se12 0.01033 -0.00796 -0.00144
Se13 0.00008 0.00019 0.00032
Se14 0.00181 -0.00001 0.00021
Se15 -0.00050 -0.00012 0.00012
Se16 0.00762 0.00597 -0.00024
Ba1 0.00079 -0.00097 0.00302
Ba2 -0.00031 -0.00017 -0.00021
Ba3 -0.00017 -0.00084 -0.00040
Ba4 0.00079 -0.00377 0.00501
Ba5 0.00767 0.00029 0.00058
Ba6 0.00059 0.00104 -0.00478
Ba7 -0.00028 0.00007 -0.00006
Ba8 0.00037 -0.00011 -0.00038
Ba9 0.00214 0.00145 -0.00245
Ba10 0.01948 -0.00046 0.00128
Ba11 0.00043 -0.00100 -0.00511
Ba12 0.00020 0.00004 0.00137
Ba13 -0.00001 0.00062 -0.00083
Ba14 0.00104 -0.00403 -0.00641
Ba15 -0.06850 0.00050 0.00061
Ba16 0.00090 0.00128 0.00360
Ba17 0.00024 0.00004 0.00129
Ba18 0.00089 0.00038 -0.00080
Ba19 0.00053 0.00361 0.00555
Ba20 -0.00772 0.00026 0.00149

Ba15 moved by -0.01500 0.00000 0.00000
N1 -0.00949 -0.00288 0.00097
N2 0.00019 0.00032 -0.00213
N3 0.00029 -0.00056 0.00082
N4 -0.00188 0.00065 0.00187
N5 0.00049 0.00028 -0.00134
N6 0.00317 -0.00066 0.00201
N7 0.00146 0.00118 0.00084
N8 0.00580 0.00491 0.00068
V1 -0.00006 0.00222 -0.00177
V2 -0.00075 -0.00116 -0.00167
V3 -0.00081 0.00000 -0.00194
V4 -0.00328 -0.00488 0.00003
Se1 -0.00011 -0.00007 0.00003
Se2 0.00135 0.00014 -0.00039
Se3 -0.00039 -0.00027 -0.00082
Se4 -0.00660 0.00475 -0.00151
Se5 0.00008 -0.00011 0.00056
Se6 0.00165 -0.00007 0.00119
Se7 -0.00033 -0.00009 -0.00059
Se8 -0.00786 -0.00617 -0.00019
Se9 -0.00002 0.00012 0.00074
Se10 -0.00344 -0.00014 0.00044
Se11 -0.00009 0.00004 -0.00089
Se12 -0.00953 0.00773 0.00012
Se13 0.00009 0.00013 -0.00025
Se14 -0.00151 0.00000 0.00014
Se15 -0.00040 -0.00002 0.00021
Se16 -0.00802 -0.00639 -0.00098
Ba1 -0.00065 0.00102 -0.00476
Ba2 -0.00011 -0.00015 -0.00026
Ba3 -0.00040 -0.00090 -0.00105
Ba4 -0.00216 0.00135 -0.00387
Ba5 -0.00778 -0.00020 0.00115
Ba6 -0.00070 -0.00108 0.00365
Ba7 -0.00019 0.00006 -0.00030
Ba8 0.00072 -0.00004 -0.00017
Ba9 -0.00222 -0.00140 0.00435
Ba10 -0.01922 -0.00021 0.00156
Ba11 -0.00075 0.00096 0.00290
Ba12 0.00009 0.00004 0.00123
Ba13 0.00006 0.00064 -0.00041
Ba14 -0.00122 0.00498 0.00747
Ba15 0.06853 -0.00057 0.00176
Ba16 -0.00078 -0.00119 -0.00479
Ba17 0.00009 0.00004 0.00115
Ba18 0.00075 0.00029 -0.00132
Ba19 -0.00194 -0.00264 -0.00628
Ba20 0.00795 -0.00001 0.00191

Ba15 moved by -0.00001 0.01500 0.00000
N1 0.00235 0.00991 0.00004
N2 0.00108 0.00100 -0.00096
N3 0.00124 -0.00092 0.00378
N4 -0.00004 -0.00236 0.00066
N5 0.00193 -0.00022 -0.00095
N6 0.00156 -0.00271 0.00212
N7 0.00067 0.00110 0.00026
N8 0.00435 0.00554 0.00055
V1 -0.00435 -0.00330 0.00109
V2 -0.00201 0.00063 -0.00057
V3 -0.00062 0.00059 -0.00207
V4 -0.00259 -0.00492 0.00008
Se1 -0.00003 -0.00013 -0.00020
Se2 -0.00025 -0.00147 -0.00042
Se3 -0.00049 -0.00033 -0.00123
Se4 -0.00551 0.00761 -0.00138
Se5 -0.00002 -0.00014 -0.00037
Se6 -0.00017 0.00122 0.00114
Se7 -0.00016 -0.00020 -0.00117
Se8 0.00705 0.00931 -0.00067
Se9 -0.00012 0.00016 0.00048
Se10 0.00028 0.00363 -0.00159
Se11 -0.00010 0.00006 -0.00096
Se12 -0.00737 0.00959 0.00041
Se13 0.00012 0.00020 0.00019
Se14 0.00015 -0.00223 0.00008
Se15 -0.00043 -0.00010 -0.00007
Se16 0.00594 0.00807 0.00008
Ba1 -0.00071 0.00056 -0.00458
Ba2 -0.00021 -0.00011 -0.00009
Ba3 -0.00019 -0.00089 -0.00084
Ba4 -0.00296 0.00094 -0.00450
Ba5 0.00012 0.00791 0.00082
Ba6 0.00093 0.00064 -0.00471
Ba7 -0.00023 0.00003 0.00009
Ba8 0.00036 -0.00009 -0.00014
Ba9 0.00104 0.00054 -0.00240
Ba10 0.00024 -0.00865 0.00135
Ba11 -0.00134 0.00087 0.00301
Ba12 0.00013 -0.00003 0.00149
Ba13 -0.00004 0.00058 -0.00021
Ba14 -0.00442 0.00407 0.00830
Ba15 0.00059 -0.06790 -0.00689
Ba16 0.00133 0.00100 0.00353
Ba17 0.00017 0.00010 0.00140
Ba18 0.00090 0.00034 -0.00075
Ba19 0.00191 0.00213 0.00549
Ba20 -0.00005 0.01838 0.00136

Ba15 moved by 0.00001 -0.01500 0.00000
N1 -0.00322 -0.01179 -0.00042
N2 -0.00142 -0.00100 -0.00010
N3 0.00166 0.00014 -0.00144
N4 0.00036 0.00319 0.00160
N5 0.00010 0.00220 -0.00018
N6 0.00046 0.00200 0.00027
N7 0.00098 0.00154 0.00133
N8 0.00323 0.00267 -0.00123
V1 -0.00030 0.00482 -0.00234
V2 -0.00183 -0.00254 -0.00146
V3 0.00007 -0.00097 -0.00075
V4 -0.00048 -0.00354 0.00028
Se1 -0.00015 -0.00007 0.00082
Se2 -0.00024 0.00171 -0.00034
Se3 -0.00022 -0.00017 -0.00065
Se4 0.00464 -0.00726 0.00073
Se5 0.00008 -0.00009 0.00065
Se6 -0.00017 -0.00138 0.00125
Se7 -0.00026 -0.00009 -0.00053
Se8 -0.00634 -0.00877 -0.00020
Se9 -0.00005 0.00012 0.00019
Se10 0.00014 -0.00373 0.00132
Se11 -0.00009 0.00004 -0.00079
Se12 0.00821 -0.00970 -0.00175
Se13 0.00004 0.00012 -0.00013
Se14 0.00016 0.00223 0.00028
Se15 -0.00047 -0.00005 0.00040
Se16 -0.00636 -0.00839 -0.00131
Ba1 0.00083 -0.00053 0.00284
Ba2 -0.00021 -0.00021 -0.00039
Ba3 -0.00037 -0.00084 -0.00060
Ba4 0.00164 -0.00334 0.00565
Ba5 -0.00022 -0.00783 0.00090
Ba6 -0.00102 -0.00071 0.00358
Ba7 -0.00025 0.00010 -0.00045
Ba8 0.00072 -0.00005 -0.00040
Ba9 -0.00113 -0.00045 0.00428
Ba10 0.00002 0.00798 0.00154
Ba11 0.00104 -0.00088 -0.00523
Ba12 0.00015 0.00011 0.00112
Ba13 0.00009 0.00067 -0.00103
Ba14 0.00416 -0.00316 -0.00720
Ba15 -0.00060 0.06780 0.00914
Ba16 -0.00123 -0.00088 -0.00472
Ba17 0.00017 -0.00002 0.00105
Ba18 0.00074 0.00032 -0.00137
Ba19 -0.00326 -0.00119 -0.00621
Ba20 0.00027 -0.01814 0.00205

Ba15 moved by -0.00354 -0.00350 0.01415
N1 0.00353 0.00331 0.01064
N2 0.00482 -0.00146 -0.00301
N3 0.00184 0.00437 -0.00246
N4 -0.00135 0.00117 0.00460
N5 0.00334 0.00146 -0.00164
N6 0.00142 0.00013 0.00444
N7 0.00140 0.00057 0.00006
N8 0.00448 0.00541 -0.00046
V1 -0.00933 -0.00573 0.01639
V2 -0.00183 -0.00290 -0.00107
V3 -0.00164 0.00057 -0.00174
V4 -0.00466 -0.00436 0.00133
Se1 0.00047 -0.00060 -0.00217
Se2 0.00010 0.00045 -0.00073
Se3 -0.00097 0.00006 -0.00370
Se4 -0.00011 -0.00042 0.00472
Se5 -0.00053 -0.00066 -0.00225
Se6 0.00024 -0.00035 0.00073
Se7 -0.00076 -0.00115 -0.00399
Se8 -0.00428 -0.00400 0.00529
Se9 -0.00063 0.00065 -0.00212
Se10 -0.00070 -0.00090 0.00094
Se11 -0.00002 -0.00018 -0.00314
Se12 -0.00074 -0.00009 0.00454
Se13 0.00067 0.00064 -0.00269
Se14 -0.00021 0.00046 -0.00018
Se15 -0.00041 -0.00007 -0.00212
Se16 -0.00380 -0.00388 0.00430
Ba1 0.00376 -0.00358 0.00123
Ba2 -0.00020 -0.00016 0.00223
Ba3 0.00046 -0.00134 0.00145
Ba4 0.00483 -0.00524 0.00090
Ba5 -0.00164 -0.00188 -0.00136
Ba6 -0.00438 -0.00444 0.00352
Ba7 -0.00018 0.00001 0.00495
Ba8 -0.00084 -0.00033 0.00300
Ba9 -0.00426 -0.00253 0.00153
Ba10 -0.00432 0.00155 -0.00160
Ba11 -0.00399 0.00400 0.00125
Ba12 0.00011 0.00008 0.00372
Ba13 -0.00039 0.00075 0.00146
Ba14 -0.00540 0.00795 0.00317
Ba15 0.01549 0.00782 -0.05003
Ba16 0.00365 0.00366 -0.00013
Ba17 0.00016 0.00000 0.00340
Ba18 0.00113 0.00055 0.00055
Ba19 0.00397 0.00458 -0.00065
Ba20 0.00172 -0.00399 -0.00300

Ba15 moved by 0.00354 0.00350 -0.01415
N1 -0.00422 -0.00479 -0.00962
N2 -0.00508 0.00143 0.00191
N3 0.00106 -0.00509 0.00473
N4 0.00165 -0.00030 -0.00221
N5 -0.00129 0.00052 0.00050
N6 0.00061 -0.00085 -0.00199
N7 0.00025 0.00206 0.00153
N8 0.00312 0.00282 -0.00021
V1 0.00459 0.00721 -0.01721
V2 -0.00198 0.00096 -0.00099
V3 0.00107 -0.00094 -0.00110
V4 0.00153 -0.00410 -0.00096
Se1 -0.00066 0.00040 0.00279
Se2 -0.00059 -0.00021 -0.00004
Se3 0.00025 -0.00056 0.00180
Se4 -0.00030 0.00038 -0.00528
Se5 0.00059 0.00043 0.00252
Se6 -0.00059 0.00019 0.00163
Se7 0.00034 0.00085 0.00228
Se8 0.00457 0.00423 -0.00607
Se9 0.00046 -0.00038 0.00279
Se10 0.00111 0.00083 -0.00188
Se11 -0.00016 0.00027 0.00138
Se12 0.00101 0.00044 -0.00579
Se13 -0.00051 -0.00033 0.00275
Se14 0.00052 -0.00048 0.00049
Se15 -0.00049 -0.00007 0.00245
Se16 0.00375 0.00386 -0.00550
Ba1 -0.00367 0.00365 -0.00295
Ba2 -0.00022 -0.00016 -0.00269
Ba3 -0.00102 -0.00041 -0.00289
Ba4 -0.00611 0.00279 0.00018
Ba5 0.00155 0.00198 0.00307
Ba6 0.00435 0.00446 -0.00469
Ba7 -0.00029 0.00011 -0.00534
Ba8 0.00190 0.00017 -0.00352
Ba9 0.00411 0.00256 0.00033
Ba10 0.00461 -0.00224 0.00451
Ba11 0.00372 -0.00408 -0.00344
Ba12 0.00018 0.00000 -0.00110
Ba13 0.00043 0.00051 -0.00270
Ba14 0.00514 -0.00693 -0.00216
Ba15 -0.01552 -0.00849 0.05118
Ba16 -0.00356 -0.00358 -0.00100
Ba17 0.00017 0.00008 -0.00093
Ba18 0.00052 0.00011 -0.00267
Ba19 -0.00533 -0.00361 -0.00017
Ba20 -0.00151 0.00426 0.00637

Ba16 moved by 0.01500 0.00000 0.00000
N1 -0.00043 -0.00094 -0.00100
N2 -0.00013 -0.00006 -0.00052
N3 0.00144 -0.00040 0.00124
N4 0.00011 0.00049 0.00058
N5 0.00111 0.00108 -0.00056
N6 0.00104 -0.00037 0.00188
N7 0.00081 0.00134 0.00083
N8 0.00386 0.00416 -0.00024
V1 -0.00243 0.00057 -0.00042
V2 -0.00202 -0.00083 -0.00090
V3 -0.00041 -0.00011 -0.00162
V4 -0.00161 -0.00432 0.00015
Se1 -0.00232 -0.00003 0.00038
Se2 0.00815 0.00649 -0.00045
Se3 -0.00040 -0.00028 -0.00132
Se4 0.00144 0.00014 -0.00036
Se5 0.00380 0.00006 0.00002
Se6 0.00770 -0.00608 0.00202
Se7 -0.00024 -0.00017 -0.00114
Se8 -0.00153 0.00021 -0.00047
Se9 0.00143 0.00009 0.00033
Se10 0.00836 0.00626 -0.00001
Se11 -0.00009 0.00006 -0.00029
Se12 -0.00219 -0.00001 -0.00063
Se13 -0.00161 0.00007 -0.00004
Se14 0.00927 -0.00723 0.00099
Se15 -0.00040 -0.00004 0.00055
Se16 0.00349 -0.00010 -0.00105
Ba1 -0.00835 0.00020 -0.00101
Ba2 0.00116 -0.00225 -0.00570
Ba3 -0.00031 -0.00086 -0.00070
Ba4 -0.00071 -0.00119 0.00055
Ba5 0.00087 0.00107 -0.00321
Ba6 0.00848 0.00022 -0.00074
Ba7 0.00064 0.00150 -0.00485
Ba8 0.00056 -0.00006 -0.00021
Ba9 0.00002 0.00007 0.00068
Ba10 0.00172 -0.00268 -0.00395
Ba11 0.01978 -0.00021 -0.00123
Ba12 0.00098 -0.00117 0.00561
Ba13 0.00000 0.00062 -0.00061
Ba14 -0.00020 0.00043 0.00055
Ba15 0.00090 0.00118 0.00545
Ba16 -0.06391 0.00190 0.00119
Ba17 0.00110 0.00136 0.00579
Ba18 0.00085 0.00033 -0.00103
Ba19 -0.00066 0.00046 -0.00041
Ba20 0.00092 -0.00099 0.00594

Ba16 moved by -0.01500 0.00000 0.00000
N1 -0.00041 -0.00084 0.00045
N2 -0.00017 0.00004 -0.00054
N3 0.00148 -0.00033 0.00113
N4 0.00020 0.00038 0.00175
N5 0.00093 0.00091 -0.00057
N6 0.00099 -0.00034 0.00051
N7 0.00084 0.00130 0.00077
N8 0.00372 0.00406 -0.00045
V1 -0.00229 0.00085 -0.00073
V2 -0.00180 -0.00109 -0.00115
V3 -0.00015 -0.00028 -0.00121
V4 -0.00148 -0.00414 0.00022
Se1 0.00214 -0.00017 0.00028
Se2 -0.00908 -0.00676 -0.00031
Se3 -0.00032 -0.00023 -0.00057
Se4 -0.00188 -0.00015 -0.00022
Se5 -0.00374 -0.00029 0.00031
Se6 -0.00845 0.00639 0.00034
Se7 -0.00018 -0.00012 -0.00057
Se8 0.00175 -0.00007 -0.00034
Se9 -0.00161 0.00019 0.00035
Se10 -0.00753 -0.00585 -0.00031
Se11 -0.00009 0.00004 -0.00146
Se12 0.00251 0.00031 -0.00069
Se13 0.00177 0.00025 0.00009
Se14 -0.00852 0.00671 -0.00062
Se15 -0.00049 -0.00011 -0.00021
Se16 -0.00346 0.00014 -0.00021
Ba1 0.00848 -0.00016 -0.00071
Ba2 -0.00161 0.00191 0.00521
Ba3 -0.00025 -0.00087 -0.00074
Ba4 -0.00064 -0.00123 0.00057
Ba5 -0.00096 -0.00099 0.00496
Ba6 -0.00858 -0.00028 -0.00038
Ba7 -0.00114 -0.00137 0.00447
Ba8 0.00051 -0.00009 -0.00033
Ba9 -0.00010 0.00001 0.00118
Ba10 -0.00144 0.00202 0.00685
Ba11 -0.02009 0.00018 -0.00097
Ba12 -0.00068 0.00126 -0.00302
Ba13 0.00005 0.00064 -0.00064
Ba14 -0.00003 0.00051 0.00050
Ba15 -0.00077 -0.00139 -0.00324
Ba16 0.06402 -0.00173 -0.00232
Ba17 -0.00076 -0.00129 -0.00336
Ba18 0.00079 0.00034 -0.00107
Ba19 -0.00073 0.00049 -0.00036
Ba20 -0.00072 0.00123 -0.00253

Ba16 moved by -0.00001 0.01500 0.00000
N1 -0.00041 -0.00094 -0.00109
N2 -0.00007 -0.00002 -0.00057
N3 0.00146 -0.00027 0.00119
N4 0.00015 0.00041 0.00181
N5 0.00098 0.00100 -0.00057
N6 0.00096 -0.00031 0.00168
N7 0.00080 0.00128 0.00078
N8 0.00375 0.00403 -0.00046
V1 -0.00246 0.00054 -0.00039
V2 -0.00179 -0.00108 -0.00116
V3 -0.00031 -0.00015 -0.00153
V4 -0.00152 -0.00415 0.00022
Se1 -0.00014 0.00146 0.00030
Se2 0.00614 0.00847 -0.00043
Se3 -0.00035 -0.00023 -0.00061
Se4 -0.00037 -0.00252 -0.00027
Se5 0.00021 0.00369 0.00030
Se6 -0.00664 0.00830 0.00031
Se7 -0.00023 -0.00017 -0.00114
Se8 0.00025 -0.00163 -0.00036
Se9 -0.00001 -0.00208 0.00027
Se10 0.00648 0.00836 -0.00005
Se11 -0.00012 0.00002 -0.00145
Se12 0.00030 0.00172 -0.00056
Se13 -0.00001 -0.00155 0.00005
Se14 -0.00659 0.00873 -0.00057
Se15 -0.00040 -0.00006 0.00057
Se16 -0.00012 0.00350 -0.00024
Ba1 -0.00014 0.01952 -0.00078
Ba2 -0.00224 0.00123 0.00522
Ba3 -0.00027 -0.00087 -0.00070
Ba4 -0.00065 -0.00124 0.00055
Ba5 0.00109 0.00071 -0.00320
Ba6 0.00019 0.00860 -0.00044
Ba7 0.00119 0.00111 -0.00496
Ba8 0.00052 -0.00005 -0.00026
Ba9 -0.00006 0.00010 0.00098
Ba10 -0.00220 0.00128 0.00693
Ba11 0.00003 -0.00864 -0.00098
Ba12 -0.00110 0.00089 -0.00305
Ba13 0.00001 0.00062 -0.00062
Ba14 -0.00012 0.00044 0.00057
Ba15 0.00131 0.00082 0.00548
Ba16 0.00192 -0.06349 -0.00248
Ba17 0.00146 0.00089 0.00575
Ba18 0.00084 0.00032 -0.00108
Ba19 -0.00069 0.00049 -0.00033
Ba20 -0.00101 0.00090 -0.00253

Ba16 moved by 0.00001 -0.01500 0.00000
N1 -0.00044 -0.00084 0.00055
N2 -0.00023 0.00001 -0.00050
N3 0.00146 -0.00046 0.00118
N4 0.00015 0.00046 0.00052
N5 0.00105 0.00099 -0.00056
N6 0.00107 -0.00041 0.00071
N7 0.00086 0.00136 0.00081
N8 0.00384 0.00419 -0.00022
V1 -0.00226 0.00087 -0.00076
V2 -0.00203 -0.00084 -0.00090
V3 -0.00025 -0.00024 -0.00130
V4 -0.00157 -0.00431 0.00015
Se1 -0.00004 -0.00165 0.00033
Se2 -0.00713 -0.00866 -0.00034
Se3 -0.00037 -0.00027 -0.00128
Se4 -0.00006 0.00251 -0.00035
Se5 -0.00014 -0.00392 0.00004
Se6 0.00582 -0.00805 0.00204
Se7 -0.00020 -0.00012 -0.00056
Se8 -0.00003 0.00176 -0.00046
Se9 -0.00016 0.00235 0.00044
Se10 -0.00558 -0.00800 -0.00027
Se11 -0.00006 0.00007 -0.00029
Se12 0.00002 -0.00141 -0.00072
Se13 0.00017 0.00186 0.00000
Se14 0.00742 -0.00919 0.00093
Se15 -0.00050 -0.00008 -0.00023
Se16 0.00014 -0.00346 -0.00102
Ba1 0.00027 -0.01949 -0.00095
Ba2 0.00184 -0.00153 -0.00571
Ba3 -0.00029 -0.00087 -0.00075
Ba4 -0.00069 -0.00118 0.00057
Ba5 -0.00120 -0.00060 0.00494
Ba6 -0.00029 -0.00866 -0.00068
Ba7 -0.00166 -0.00101 0.00458
Ba8 0.00055 -0.00010 -0.00028
Ba9 -0.00002 -0.00002 0.00088
Ba10 0.00244 -0.00198 -0.00403
Ba11 -0.00035 0.00861 -0.00121
Ba12 0.00138 -0.00083 0.00564
Ba13 0.00003 0.00064 -0.00062
Ba14 -0.00011 0.00050 0.00049
Ba15 -0.00115 -0.00106 -0.00326
Ba16 -0.00183 0.06362 0.00136
Ba17 -0.00114 -0.00079 -0.00331
Ba18 0.00080 0.00035 -0.00102
Ba19 -0.00070 0.00046 -0.00044
Ba20 0.00124 -0.00063 0.00594

Ba16 moved by -0.00354 -0.00350 0.01415
N1 -0.00035 -0.00070 -0.00252
N2 -0.00010 -0.00053 -0.00193
N3 0.00098 -0.00053 -0.00023
N4 0.00036 0.00023 -0.00107
N5 0.00132 0.00153 -0.00187
N6 0.00068 0.00119 -0.00226
N7 0.00146 0.00101 -0.00042
N8 0.00402 0.00351 -0.00188
V1 -0.00268 0.00059 0.00107
V2 -0.00241 -0.00040 0.00062
V3 0.00055 -0.00120 0.00081
V4 -0.00145 -0.00345 0.00114
Se1 0.00046 -0.00049 0.00031
Se2 -0.00369 -0.00326 0.00460
Se3 -0.00103 0.00009 -0.00305
Se4 -0.00067 0.00041 0.00000
Se5 -0.00087 -0.00115 0.01219
Se6 -0.00054 -0.00063 0.00643
Se7 -0.00076 -0.00072 -0.00258
Se8 0.00071 0.00033 -0.00001
Se9 -0.00043 0.00057 0.00038
Se10 -0.00311 -0.00341 0.00470
Se11 0.00055 -0.00061 -0.00298
Se12 0.00092 -0.00007 -0.00056
Se13 0.00040 0.00061 0.00038
Se14 -0.00007 -0.00067 0.00492
Se15 -0.00005 0.00025 -0.00198
Se16 -0.00043 -0.00089 0.01414
Ba1 0.00198 -0.00463 -0.00446
Ba2 -0.00499 0.00495 0.00184
Ba3 -0.00024 -0.00094 0.00080
Ba4 -0.00045 -0.00126 0.00220
Ba5 -0.00439 -0.00422 0.00496
Ba6 -0.00199 -0.00221 -0.00223
Ba7 -0.00506 -0.00490 0.00397
Ba8 0.00038 -0.00007 0.00133
Ba9 -0.00088 0.00020 0.00512
Ba10 -0.00501 0.00523 0.00304
Ba11 -0.00481 0.00214 -0.00470
Ba12 0.00427 -0.00398 0.00319
Ba13 0.00011 0.00049 0.00111
Ba14 -0.00007 0.00048 0.00213
Ba15 0.00356 0.00327 0.00143
Ba16 0.01639 0.01262 -0.05795
Ba17 0.00388 0.00378 0.00107
Ba18 0.00016 0.00049 0.00391
Ba19 -0.00059 0.00051 0.00091
Ba20 0.00405 -0.00359 0.00408

Ba16 moved by 0.00354 0.00350 -0.01415
N1 -0.00050 -0.00109 0.00198
N2 -0.00021 0.00052 0.00086
N3 0.00193 -0.00020 0.00260
N4 -0.00005 0.00063 0.00340
N5 0.00071 0.00046 0.00074
N6 0.00134 -0.00190 0.00464
N7 0.00020 0.00162 0.00201
N8 0.00357 0.00471 0.00120
V1 -0.00204 0.00083 -0.00221
V2 -0.00141 -0.00153 -0.00267
V3 -0.00110 0.00081 -0.00363
V4 -0.00164 -0.00500 -0.00078
Se1 -0.00066 0.00029 0.00031
Se2 0.00317 0.00346 -0.00538
Se3 0.00032 -0.00059 0.00116
Se4 0.00023 -0.00040 -0.00056
Se5 0.00091 0.00091 -0.01308
Se6 0.00027 0.00041 -0.00405
Se7 0.00034 0.00043 0.00088
Se8 -0.00049 -0.00018 -0.00080
Se9 0.00026 -0.00030 0.00028
Se10 0.00358 0.00340 -0.00498
Se11 -0.00073 0.00071 0.00123
Se12 -0.00059 0.00037 -0.00070
Se13 -0.00024 -0.00029 -0.00035
Se14 0.00031 0.00073 -0.00459
Se15 -0.00085 -0.00040 0.00232
Se16 0.00046 0.00097 -0.01413
Ba1 -0.00185 0.00467 0.00274
Ba2 0.00460 -0.00533 -0.00230
Ba3 -0.00033 -0.00080 -0.00225
Ba4 -0.00089 -0.00116 -0.00108
Ba5 0.00422 0.00424 -0.00318
Ba6 0.00189 0.00216 0.00112
Ba7 0.00466 0.00510 -0.00439
Ba8 0.00070 -0.00008 -0.00186
Ba9 0.00079 -0.00013 -0.00321
Ba10 0.00524 -0.00585 -0.00017
Ba11 0.00450 -0.00217 0.00251
Ba12 -0.00403 0.00410 -0.00058
Ba13 -0.00006 0.00076 -0.00235
Ba14 -0.00016 0.00046 -0.00108
Ba15 -0.00339 -0.00348 0.00075
Ba16 -0.01628 -0.01259 0.05673
Ba17 -0.00357 -0.00372 0.00141
Ba18 0.00147 0.00017 -0.00607
Ba19 -0.00080 0.00044 -0.00168
Ba20 -0.00378 0.00380 -0.00068

Ba17 moved by 0.01500 0.00000 0.00000
N1 -0.00051 -0.00088 -0.00033
N2 -0.00031 0.00014 -0.00056
N3 0.00161 -0.00050 0.00089
N4 0.00010 0.00041 0.00117
N5 0.00089 0.00123 -0.00081
N6 0.00117 -0.00047 0.00136
N7 0.00046 0.00140 0.00097
N8 0.00360 0.00380 -0.00010
V1 -0.00200 0.00048 -0.00077
V2 -0.00190 -0.00083 -0.00115
V3 -0.00047 -0.00009 -0.00159
V4 -0.00175 -0.00419 0.00023
Se1 0.00812 -0.00649 0.00012
Se2 0.00453 0.00011 -0.00045
Se3 0.00093 -0.00027 -0.00095
Se4 -0.00022 -0.00002 -0.00069
Se5 0.00872 0.00664 0.00094
Se6 0.00136 -0.00008 0.00122
Se7 0.00293 0.00012 -0.00077
Se8 0.00013 0.00008 -0.00004
Se9 0.00924 -0.00718 0.00033
Se10 -0.00146 -0.00005 -0.00015
Se11 -0.00303 -0.00002 -0.00089
Se12 0.00017 0.00013 -0.00027
Se13 0.00903 0.00731 -0.00026
Se14 -0.00188 0.00000 0.00021
Se15 -0.00181 -0.00009 0.00024
Se16 0.00001 0.00003 -0.00092
Ba1 0.00117 -0.00157 0.00403
Ba2 0.01914 -0.00008 -0.00026
Ba3 0.00094 -0.00190 -0.00524
Ba4 -0.00075 -0.00125 0.00046
Ba5 -0.00005 0.00004 0.00083
Ba6 0.00091 0.00135 -0.00523
Ba7 0.00830 0.00001 -0.00011
Ba8 0.00131 0.00127 0.00427
Ba9 0.00004 0.00006 0.00105
Ba10 0.00006 -0.00034 0.00141
Ba11 0.00087 -0.00148 -0.00585
Ba12 -0.00841 -0.00003 0.00127
Ba13 0.00133 -0.00077 0.00386
Ba14 -0.00011 0.00053 0.00063
Ba15 0.00015 -0.00011 0.00111
Ba16 0.00098 0.00135 0.00393
Ba17 -0.06555 -0.00044 0.00183
Ba18 0.00274 0.00209 -0.00611
Ba19 -0.00082 0.00040 -0.00045
Ba20 0.00014 0.00013 0.00169

Ba17 moved by -0.01500 0.00000 0.00000
N1 -0.00035 -0.00090 -0.00020
N2 0.00000 -0.00016 -0.00050
N3 0.00129 -0.00023 0.00148
N4 0.00021 0.00045 0.00117
N5 0.00113 0.00076 -0.00032
N6 0.00086 -0.00024 0.00104
N7 0.00119 0.00124 0.00063
N8 0.00399 0.00442 -0.00058
V1 -0.00271 0.00094 -0.00037
V2 -0.00192 -0.00109 -0.00090
V3 -0.00008 -0.00029 -0.00124
V4 -0.00134 -0.00427 0.00012
Se1 -0.00873 0.00679 0.00050
Se2 -0.00502 0.00013 -0.00033
Se3 -0.00165 -0.00024 -0.00093
Se4 -0.00022 0.00001 0.00011
Se5 -0.00822 -0.00638 -0.00064
Se6 -0.00170 -0.00009 0.00116
Se7 -0.00335 -0.00041 -0.00095
Se8 0.00008 0.00006 -0.00078
Se9 -0.00897 0.00694 0.00034
Se10 0.00188 -0.00003 -0.00016
Se11 0.00285 0.00012 -0.00081
Se12 0.00015 0.00018 -0.00100
Se13 -0.00930 -0.00753 0.00033
Se14 0.00218 -0.00001 0.00008
Se15 0.00091 -0.00006 0.00008
Se16 0.00002 0.00002 -0.00027
Ba1 -0.00106 0.00159 -0.00573
Ba2 -0.01957 -0.00024 -0.00019
Ba3 -0.00152 0.00016 0.00378
Ba4 -0.00060 -0.00117 0.00066
Ba5 -0.00005 0.00005 0.00087
Ba6 -0.00099 -0.00142 0.00413
Ba7 -0.00878 0.00012 -0.00025
Ba8 -0.00021 -0.00143 -0.00481
Ba9 -0.00012 0.00001 0.00083
Ba10 0.00020 -0.00034 0.00147
Ba11 -0.00116 0.00147 0.00368
Ba12 0.00870 0.00011 0.00134
Ba13 -0.00126 0.00204 -0.00511
Ba14 -0.00012 0.00042 0.00042
Ba15 0.00000 -0.00011 0.00109
Ba16 -0.00088 -0.00124 -0.00508
Ba17 0.06586 0.00058 0.00056
Ba18 -0.00112 -0.00141 0.00396
Ba19 -0.00058 0.00055 -0.00031
Ba20 0.00009 0.00012 0.00171

Ba17 moved by -0.00001 0.01500 0.00000
N1 -0.00046 -0.00118 -0.00020
N2 -0.00010 0.00022 -0.00071
N3 0.00177 -0.00043 0.00105
N4 0.00009 0.00052 0.00123
N5 0.00087 0.00066 -0.00037
N6 0.00114 -0.00038 0.00134
N7 0.00063 0.00153 0.00105
N8 0.00417 0.00442 -0.00062
V1 -0.00260 0.00118 -0.00087
V2 -0.00173 -0.00120 -0.00123
V3 -0.00043 -0.00018 -0.00130
V4 -0.00163 -0.00430 0.00017
Se1 -0.00679 0.00848 0.00037
Se2 -0.00025 0.00484 -0.00043
Se3 -0.00035 -0.00214 -0.00073
Se4 -0.00025 -0.00001 0.00014
Se5 0.00658 0.00828 0.00077
Se6 -0.00016 -0.00229 0.00118
Se7 0.00004 0.00327 -0.00090
Se8 0.00014 0.00006 -0.00001
Se9 -0.00669 0.00894 0.00053
Se10 0.00019 -0.00182 -0.00014
Se11 -0.00010 0.00178 -0.00100
Se12 0.00014 0.00014 -0.00098
Se13 0.00706 0.00938 -0.00004
Se14 0.00015 0.00144 0.00020
Se15 -0.00050 -0.00163 0.00007
Se16 0.00003 0.00000 -0.00092
Ba1 -0.00152 0.00105 -0.00578
Ba2 -0.00027 -0.00863 -0.00030
Ba3 -0.00199 -0.00041 0.00381
Ba4 -0.00068 -0.00112 0.00064
Ba5 -0.00005 0.00002 0.00081
Ba6 0.00136 0.00090 -0.00532
Ba7 -0.00027 0.00870 -0.00017
Ba8 0.00193 0.00096 0.00443
Ba9 0.00004 0.00014 0.00104
Ba10 0.00013 -0.00032 0.00145
Ba11 -0.00169 0.00097 0.00371
Ba12 0.00017 0.02002 0.00130
Ba13 -0.00152 0.00143 -0.00503
Ba14 -0.00008 0.00041 0.00042
Ba15 0.00007 -0.00005 0.00107
Ba16 0.00139 0.00088 0.00393
Ba17 -0.00027 -0.06624 0.00121
Ba18 0.00307 0.00117 -0.00598
Ba19 -0.00084 0.00041 -0.00045
Ba20 0.00011 0.00006 0.00166

Ba17 moved by 0.00001 -0.01500 0.00000
N1 -0.00040 -0.00061 -0.00033
N2 -0.00021 -0.00024 -0.00036
N3 0.00113 -0.00031 0.00132
N4 0.00022 0.00034 0.00111
N5 0.00116 0.00133 -0.00076
N6 0.00089 -0.00033 0.00106
N7 0.00102 0.00111 0.00055
N8 0.00342 0.00380 -0.00006
V1 -0.00210 0.00025 -0.00027
V2 -0.00209 -0.00073 -0.00083
V3 -0.00013 -0.00021 -0.00153
V4 -0.00146 -0.00416 0.00019
Se1 0.00610 -0.00824 0.00025
Se2 -0.00024 -0.00460 -0.00035
Se3 -0.00037 0.00164 -0.00112
Se4 -0.00018 0.00000 -0.00072
Se5 -0.00602 -0.00810 -0.00047
Se6 -0.00017 0.00212 0.00117
Se7 -0.00046 -0.00357 -0.00082
Se8 0.00008 0.00008 -0.00081
Se9 0.00704 -0.00912 0.00014
Se10 0.00023 0.00175 -0.00017
Se11 -0.00008 -0.00168 -0.00074
Se12 0.00017 0.00017 -0.00029
Se13 -0.00744 -0.00955 0.00011
Se14 0.00015 -0.00145 0.00012
Se15 -0.00040 0.00149 0.00026
Se16 -0.00001 0.00005 -0.00028
Ba1 0.00166 -0.00099 0.00408
Ba2 -0.00015 0.00831 -0.00016
Ba3 0.00144 -0.00131 -0.00527
Ba4 -0.00067 -0.00130 0.00048
Ba5 -0.00005 0.00006 0.00089
Ba6 -0.00148 -0.00094 0.00423
Ba7 -0.00021 -0.00858 -0.00019
Ba8 -0.00087 -0.00109 -0.00499
Ba9 -0.00013 -0.00006 0.00084
Ba10 0.00013 -0.00036 0.00144
Ba11 0.00137 -0.00102 -0.00588
Ba12 0.00012 -0.01994 0.00131
Ba13 0.00156 -0.00020 0.00378
Ba14 -0.00014 0.00053 0.00063
Ba15 0.00008 -0.00017 0.00113
Ba16 -0.00126 -0.00080 -0.00508
Ba17 0.00064 0.06642 0.00123
Ba18 -0.00141 -0.00053 0.00384
Ba19 -0.00055 0.00053 -0.00031
Ba20 0.00011 0.00019 0.00173

Ba17 moved by -0.00354 -0.00350 0.01415
N1 -0.00023 -0.00006 -0.00380
N2 -0.00138 -0.00033 -0.00176
N3 0.00060 -0.00084 -0.00005
N4 0.00065 0.00021 -0.00112
N5 0.00076 0.00098 -0.00114
N6 0.00024 0.00030 -0.00208
N7 0.00106 0.00152 0.00023
N8 0.00398 0.00317 -0.00149
V1 -0.00170 0.00084 0.00331
V2 -0.00232 -0.00022 0.00006
V3 0.00081 -0.00118 -0.00017
V4 -0.00063 -0.00380 -0.00003
Se1 -0.00062 -0.00061 0.00492
Se2 -0.00133 -0.00099 0.01066
Se3 -0.00075 0.00048 -0.00063
Se4 -0.00085 0.00044 -0.00242
Se5 -0.00314 -0.00337 0.00446
Se6 -0.00053 0.00036 0.00117
Se7 -0.00071 -0.00084 -0.00107
Se8 0.00066 0.00049 -0.00286
Se9 -0.00055 -0.00021 0.00495
Se10 0.00062 0.00035 0.00022
Se11 0.00075 -0.00032 0.00001
Se12 0.00072 -0.00023 -0.00280
Se13 -0.00429 -0.00402 0.00469
Se14 0.00071 -0.00032 0.00011
Se15 0.00010 0.00022 0.00098
Se16 -0.00045 -0.00040 -0.00254
Ba1 0.00474 -0.00441 0.00111
Ba2 -0.00477 0.00171 -0.00393
Ba3 -0.00412 0.00311 0.00093
Ba4 -0.00098 -0.00080 0.00228
Ba5 -0.00026 0.00016 0.00563
Ba6 -0.00505 -0.00507 0.00372
Ba7 -0.00224 -0.00183 -0.00192
Ba8 0.00379 0.00297 -0.00082
Ba9 0.00016 0.00031 0.00236
Ba10 0.00010 -0.00033 0.00310
Ba11 -0.00458 0.00468 0.00094
Ba12 0.00216 -0.00453 -0.00213
Ba13 0.00396 -0.00273 0.00108
Ba14 0.00042 0.00003 0.00251
Ba15 0.00012 0.00004 0.00332
Ba16 0.00385 0.00383 -0.00074
Ba17 0.01641 0.01565 -0.03794
Ba18 -0.00462 -0.00425 0.00279
Ba19 -0.00147 -0.00020 0.00204
Ba20 0.00020 0.00005 0.00396

Ba17 moved by 0.00354 0.00350 -0.01415
N1 -0.00062 -0.00174 0.00327
N2 0.00109 0.00032 0.00071
N3 0.00231 0.00012 0.00243
N4 -0.00035 0.00065 0.00346
N5 0.00128 0.00101 0.00000
N6 0.00179 -0.00101 0.00448
N7 0.00059 0.00111 0.00137
N8 0.00361 0.00506 0.00081
V1 -0.00299 0.00061 -0.00449
V2 -0.00150 -0.00171 -0.00211
V3 -0.00137 0.00080 -0.00266
V4 -0.00247 -0.00466 0.00040
Se1 0.00050 0.00035 -0.00430
Se2 0.00085 0.00124 -0.01033
Se3 0.00004 -0.00100 -0.00127
Se4 0.00041 -0.00045 0.00184
Se5 0.00323 0.00317 -0.00414
Se6 0.00019 -0.00051 0.00122
Se7 0.00026 0.00053 -0.00121
Se8 -0.00044 -0.00035 0.00203
Se9 0.00030 0.00056 -0.00427
Se10 -0.00020 -0.00042 -0.00051
Se11 -0.00095 0.00042 -0.00178
Se12 -0.00041 0.00054 0.00153
Se13 0.00438 0.00428 -0.00467
Se14 -0.00040 0.00031 0.00023
Se15 -0.00101 -0.00037 -0.00067
Se16 0.00048 0.00044 0.00135
Ba1 -0.00457 0.00441 -0.00283
Ba2 0.00434 -0.00202 0.00345
Ba3 0.00359 -0.00490 -0.00238
Ba4 -0.00036 -0.00162 -0.00116
Ba5 0.00016 -0.00008 -0.00390
Ba6 0.00487 0.00494 -0.00477
Ba7 0.00176 0.00196 0.00156
Ba8 -0.00273 -0.00313 0.00032
Ba9 -0.00025 -0.00024 -0.00048
Ba10 0.00016 -0.00034 -0.00022
Ba11 0.00423 -0.00465 -0.00313
Ba12 -0.00188 0.00462 0.00475
Ba13 -0.00396 0.00402 -0.00232
Ba14 -0.00065 0.00091 -0.00146
Ba15 0.00002 -0.00026 -0.00113
Ba16 -0.00372 -0.00371 -0.00045
Ba17 -0.01605 -0.01554 0.03986
Ba18 0.00634 0.00499 -0.00495
Ba19 0.00009 0.00115 -0.00282
Ba20 0.00003 0.00020 -0.00057

Ba18 moved by 0.01500 0.00000 0.00000
N1 -0.00038 -0.00005 -0.00207
N2 -0.00430 0.00061 0.00027
N3 0.00006 -0.00083 -0.00098
N4 -0.00084 0.00173 0.00036
N5 -0.00531 -0.00039 -0.00036
N6 0.00343 -0.00355 0.00596
N7 0.00250 0.00353 0.00465
N8 0.00606 0.00457 0.00074
V1 -0.00030 0.00074 0.00266
V2 0.00309 0.00019 0.00132
V3 0.00541 0.00812 -0.01270
V4 0.00165 -0.00992 -0.00393
Se1 -0.00255 -0.00009 -0.00001
Se2 -0.00035 0.00008 0.00027
Se3 0.00794 -0.00718 -0.00240
Se4 -0.00045 0.00012 0.00004
Se5 0.00455 -0.00018 0.00248
Se6 -0.00027 -0.00004 0.00174
Se7 0.00785 0.00519 -0.00110
Se8 0.00039 0.00021 -0.00063
Se9 0.00140 0.00007 0.00020
Se10 0.00032 0.00011 -0.00029
Se11 0.01197 -0.01223 0.00181
Se12 0.00038 0.00000 -0.00031
Se13 -0.00132 0.00018 -0.00001
Se14 0.00024 -0.00012 -0.00001
Se15 0.01147 0.01249 -0.00039
Se16 -0.00024 -0.00008 -0.00011
Ba1 0.00002 0.00001 -0.00106
Ba2 0.00010 -0.00106 0.00426
Ba3 -0.00766 -0.00002 -0.00024
Ba4 -0.00317 -0.00104 0.00097
Ba5 0.00002 0.00000 -0.00064
Ba6 -0.00002 -0.00004 -0.00064
Ba7 0.00035 0.00152 0.00468
Ba8 0.00687 0.00001 -0.00037
Ba9 0.00181 0.00029 0.00020
Ba10 0.00010 -0.00031 0.00094
Ba11 -0.00018 0.00000 -0.00123
Ba12 0.00194 -0.00218 -0.00334
Ba13 0.01723 0.00052 -0.00132
Ba14 0.00195 0.00038 0.00038
Ba15 0.00015 -0.00003 0.00145
Ba16 0.00008 0.00008 -0.00128
Ba17 0.00211 0.00228 -0.00352
Ba18 -0.06915 -0.00444 -0.00214
Ba19 -0.00508 0.00063 0.00399
Ba20 0.00015 0.00008 0.00183

Ba18 moved by -0.01500 0.00000 0.00000
N1 -0.00047 -0.00173 0.00155
N2 0.00401 -0.00062 -0.00134
N3 0.00286 0.00011 0.00335
N4 0.00114 -0.00088 0.00199
N5 0.00736 0.00237 -0.00076
N6 -0.00143 0.00287 -0.00361
N7 -0.00062 -0.00100 -0.00321
N8 0.00155 0.00366 -0.00142
V1 -0.00445 0.00066 -0.00381
V2 -0.00692 -0.00210 -0.00337
V3 -0.00589 -0.00838 0.00972
V4 -0.00476 0.00145 0.00429
Se1 0.00236 -0.00011 0.00059
Se2 -0.00014 0.00015 -0.00102
Se3 -0.00907 0.00713 0.00046
Se4 0.00001 -0.00013 -0.00061
Se5 -0.00453 -0.00006 -0.00220
Se6 -0.00007 -0.00012 0.00065
Se7 -0.00871 -0.00592 -0.00070
Se8 -0.00018 -0.00007 -0.00019
Se9 -0.00157 0.00020 0.00046
Se10 0.00010 -0.00018 -0.00001
Se11 -0.01171 0.01172 -0.00351
Se12 -0.00006 0.00031 -0.00096
Se13 0.00149 0.00013 0.00007
Se14 0.00006 0.00011 0.00035
Se15 -0.01197 -0.01203 0.00068
Se16 0.00027 0.00013 -0.00107
Ba1 0.00010 0.00003 -0.00067
Ba2 -0.00055 0.00073 -0.00471
Ba3 0.00713 -0.00170 -0.00118
Ba4 0.00184 -0.00138 0.00014
Ba5 -0.00012 0.00008 0.00236
Ba6 -0.00008 -0.00001 -0.00048
Ba7 -0.00087 -0.00139 -0.00503
Ba8 -0.00582 -0.00017 -0.00015
Ba9 -0.00190 -0.00022 0.00168
Ba10 0.00016 -0.00036 0.00193
Ba11 -0.00013 -0.00002 -0.00096
Ba12 -0.00162 0.00227 0.00600
Ba13 -0.01715 0.00074 0.00006
Ba14 -0.00218 0.00056 0.00066
Ba15 0.00000 -0.00019 0.00073
Ba16 0.00003 0.00003 0.00008
Ba17 -0.00175 -0.00221 0.00602
Ba18 0.07049 0.00506 0.00039
Ba19 0.00372 0.00033 -0.00471
Ba20 0.00008 0.00017 0.00155

Ba18 moved by -0.00001 0.01500 0.00000
N1 -0.00158 -0.00142 0.00010
N2 -0.00010 -0.00072 -0.00229
N3 0.00110 -0.00119 0.00152
N4 0.00006 0.00103 0.00279
N5 0.00129 0.00191 0.00200
N6 -0.00186 0.00027 -0.00004
N7 0.00192 0.00557 0.00010
N8 0.00471 0.00125 -0.00242
V1 -0.00108 0.00265 0.00079
V2 -0.00236 -0.00095 -0.00432
V3 0.00520 -0.00240 -0.00689
V4 -0.00477 -0.00115 0.00494
Se1 -0.00007 0.00138 0.00022
Se2 -0.00018 0.00017 -0.00020
Se3 -0.00675 0.00868 0.00028
Se4 -0.00016 0.00004 -0.00031
Se5 -0.00022 0.00415 0.00021
Se6 -0.00019 -0.00011 0.00087
Se7 0.00618 0.00691 -0.00096
Se8 0.00007 0.00011 -0.00072
Se9 -0.00009 -0.00226 0.00056
Se10 0.00022 -0.00008 -0.00064
Se11 -0.01076 0.01298 -0.00427
Se12 0.00010 0.00008 -0.00069
Se13 0.00014 -0.00130 0.00003
Se14 0.00013 0.00003 0.00057
Se15 0.01257 0.01635 0.00118
Se16 0.00006 -0.00004 -0.00070
Ba1 0.00005 0.00003 -0.00088
Ba2 -0.00149 0.00062 -0.00499
Ba3 -0.00056 0.01695 -0.00091
Ba4 -0.00028 0.00072 -0.00005
Ba5 -0.00010 0.00004 0.00080
Ba6 -0.00005 0.00003 -0.00050
Ba7 0.00180 0.00176 0.00525
Ba8 0.00081 0.00610 -0.00055
Ba9 -0.00009 0.00161 0.00047
Ba10 0.00008 -0.00034 0.00173
Ba11 -0.00015 -0.00007 -0.00102
Ba12 -0.00172 0.00142 0.00590
Ba13 0.00024 -0.00629 -0.00037
Ba14 0.00005 -0.00085 0.00087
Ba15 0.00012 -0.00010 0.00134
Ba16 0.00005 0.00004 -0.00043
Ba17 0.00191 0.00091 -0.00301
Ba18 -0.00416 -0.07157 0.00164
Ba19 -0.00023 -0.00315 0.00184
Ba20 0.00012 0.00017 0.00125

Ba18 moved by 0.00001 -0.01500 0.00000
N1 0.00073 -0.00037 -0.00063
N2 -0.00021 0.00071 0.00122
N3 0.00182 0.00044 0.00084
N4 0.00024 -0.00015 -0.00044
N5 0.00074 0.00008 -0.00312
N6 0.00387 -0.00096 0.00241
N7 -0.00022 -0.00303 0.00147
N8 0.00283 0.00697 0.00179
V1 -0.00365 -0.00124 -0.00192
V2 -0.00146 -0.00095 0.00225
V3 -0.00575 0.00195 0.00407
V4 0.00176 -0.00726 -0.00463
Se1 -0.00012 -0.00158 0.00039
Se2 -0.00031 0.00007 -0.00055
Se3 0.00560 -0.00881 -0.00222
Se4 -0.00027 -0.00005 -0.00027
Se5 0.00028 -0.00439 0.00001
Se6 -0.00015 -0.00005 0.00152
Se7 -0.00705 -0.00754 -0.00083
Se8 0.00015 0.00003 -0.00011
Se9 -0.00008 0.00254 0.00007
Se10 0.00020 0.00001 0.00032
Se11 0.01124 -0.01344 0.00262
Se12 0.00022 0.00022 -0.00058
Se13 0.00002 0.00161 0.00003
Se14 0.00017 -0.00004 -0.00023
Se15 -0.01273 -0.01575 -0.00087
Se16 -0.00003 0.00008 -0.00049
Ba1 0.00007 0.00001 -0.00084
Ba2 0.00108 -0.00093 0.00455
Ba3 -0.00001 -0.01872 -0.00057
Ba4 -0.00107 -0.00314 0.00115
Ba5 0.00000 0.00004 0.00092
Ba6 -0.00006 -0.00009 -0.00061
Ba7 -0.00226 -0.00165 -0.00557
Ba8 0.00028 -0.00623 0.00002
Ba9 0.00000 -0.00155 0.00141
Ba10 0.00017 -0.00033 0.00115
Ba11 -0.00016 0.00005 -0.00118
Ba12 0.00199 -0.00136 -0.00326
Ba13 -0.00023 0.00753 -0.00086
Ba14 -0.00028 0.00179 0.00018
Ba15 0.00003 -0.00012 0.00085
Ba16 0.00006 0.00007 -0.00076
Ba17 -0.00159 -0.00080 0.00548
Ba18 0.00523 0.07208 -0.00371
Ba19 -0.00114 0.00413 -0.00252
Ba20 0.00010 0.00007 0.00213

Ba18 moved by -0.00354 -0.00350 0.01415
N1 -0.00170 -0.00271 -0.00060
N2 0.00188 -0.00056 0.00081
N3 0.00210 0.00053 0.00267
N4 -0.00184 0.00159 -0.00045
N5 0.00493 0.00186 -0.00017
N6 0.00007 0.00450 -0.00581
N7 0.00500 -0.00428 0.00162
N8 0.00344 0.00266 0.00009
V1 -0.00329 0.00045 -0.00289
V2 -0.00329 -0.00262 -0.00272
V3 -0.01085 -0.01099 0.01025
V4 -0.00575 0.00381 -0.00096
Se1 0.00038 -0.00050 0.00086
Se2 0.00035 0.00069 -0.00265
Se3 0.00033 -0.00152 0.00355
Se4 -0.00013 -0.00026 -0.00207
Se5 -0.00133 -0.00087 0.01949
Se6 0.00040 -0.00063 -0.00088
Se7 -0.00124 -0.00105 0.00350
Se8 0.00012 -0.00021 -0.00354
Se9 -0.00054 0.00091 0.00076
Se10 -0.00038 -0.00062 -0.00186
Se11 0.00201 -0.00239 0.00434
Se12 0.00006 0.00044 -0.00241
Se13 0.00048 0.00055 0.00066
Se14 -0.00038 0.00051 -0.00172
Se15 -0.00628 -0.00665 0.00516
Se16 0.00020 0.00026 -0.00262
Ba1 0.00009 0.00001 0.00084
Ba2 0.00434 -0.00456 0.00184
Ba3 0.00147 -0.00526 -0.00434
Ba4 0.00106 -0.00295 0.00120
Ba5 -0.00047 -0.00009 0.00424
Ba6 -0.00008 -0.00003 0.00089
Ba7 0.00384 0.00435 -0.00093
Ba8 -0.00072 -0.00179 -0.00226
Ba9 -0.00123 -0.00121 0.00158
Ba10 -0.00013 -0.00009 0.00312
Ba11 -0.00016 0.00000 0.00057
Ba12 -0.00448 0.00491 0.00247
Ba13 -0.00404 0.00273 -0.00445
Ba14 -0.00147 0.00154 0.00165
Ba15 0.00029 0.00016 0.00271
Ba16 0.00007 0.00002 0.00454
Ba17 -0.00549 -0.00536 0.00490
Ba18 0.01694 0.02066 -0.05734
Ba19 0.00501 0.00420 0.01256
Ba20 0.00043 -0.00015 0.00387

Ba18 moved by 0.00354 0.00350 -0.01415
N1 0.00088 0.00095 0.00003
N2 -0.00221 0.00054 -0.00188
N3 0.00080 -0.00127 -0.00033
N4 0.00218 -0.00075 0.00277
N5 -0.00292 0.00013 -0.00096
N6 0.00188 -0.00523 0.00819
N7 -0.00299 0.00685 -0.00050
N8 0.00416 0.00558 -0.00078
V1 -0.00143 0.00095 0.00179
V2 -0.00053 0.00073 0.00072
V3 0.01068 0.01079 -0.01333
V4 0.00268 -0.01231 0.00133
Se1 -0.00056 0.00030 -0.00022
Se2 -0.00083 -0.00045 0.00189
Se3 -0.00102 0.00099 -0.00545
Se4 -0.00031 0.00025 0.00149
Se5 0.00136 0.00069 -0.01778
Se6 -0.00074 0.00047 0.00325
Se7 0.00082 0.00074 -0.00521
Se8 0.00010 0.00035 0.00272
Se9 0.00036 -0.00062 -0.00008
Se10 0.00080 0.00055 0.00154
Se11 -0.00226 0.00260 -0.00615
Se12 0.00026 -0.00013 0.00114
Se13 -0.00032 -0.00023 -0.00059
Se14 0.00068 -0.00051 0.00204
Se15 0.00543 0.00651 -0.00475
Se16 -0.00017 -0.00021 0.00143
Ba1 0.00004 0.00003 -0.00256
Ba2 -0.00470 0.00420 -0.00228
Ba3 -0.00205 0.00354 0.00289
Ba4 -0.00241 0.00054 -0.00008
Ba5 0.00037 0.00018 -0.00252
Ba6 -0.00003 -0.00003 -0.00201
Ba7 -0.00430 -0.00421 0.00054
Ba8 0.00182 0.00164 0.00173
Ba9 0.00115 0.00129 0.00030
Ba10 0.00039 -0.00058 -0.00024
Ba11 -0.00015 -0.00002 -0.00276
Ba12 0.00473 -0.00478 0.00014
Ba13 0.00409 -0.00147 0.00323
Ba14 0.00126 -0.00060 -0.00060
Ba15 -0.00014 -0.00038 -0.00050
Ba16 0.00004 0.00008 -0.00568
Ba17 0.00574 0.00537 -0.00241
Ba18 -0.01588 -0.02017 0.05450
Ba19 -0.00651 -0.00331 -0.01346
Ba20 -0.00021 0.00040 -0.00047

Ba19 moved by 0.01500 0.00000 0.00000
N1 0.01149 0.00125 0.01059
N2 -0.01011 0.00130 0.00206
N3 0.00066 -0.00074 0.00098
N4 0.00947 0.00047 0.00852
N5 -0.01512 -0.00222 0.00038
N6 -0.00238 -0.01428 0.00432
N7 -0.00114 0.00529 -0.00256
N8 0.00009 0.00933 -0.00393
V1 0.00986 0.01285 -0.01257
V2 0.01299 -0.00739 -0.01062
V3 0.01909 0.01304 0.00676
V4 0.01601 -0.01195 0.00548
Se1 -0.00042 -0.00004 0.00040
Se2 -0.00027 0.00013 0.00002
Se3 0.00033 0.00002 0.00141
Se4 -0.00234 0.00012 -0.00061
Se5 0.00037 -0.00010 -0.00035
Se6 -0.00016 -0.00014 0.00162
Se7 0.00027 -0.00086 0.00252
Se8 0.00479 0.00028 -0.00119
Se9 0.00025 0.00010 0.00037
Se10 0.00026 0.00005 -0.00049
Se11 -0.00024 0.00049 -0.00168
Se12 0.00123 -0.00004 -0.00063
Se13 -0.00022 0.00011 0.00036
Se14 0.00024 -0.00010 -0.00011
Se15 -0.00116 -0.00094 -0.00169
Se16 -0.00102 -0.00022 -0.00068
Ba1 0.00005 0.00002 -0.00089
Ba2 -0.00013 -0.00024 0.00012
Ba3 -0.00293 -0.00075 0.00004
Ba4 -0.00782 -0.00010 0.00054
Ba5 0.00212 0.00273 -0.00462
Ba6 0.00002 -0.00003 -0.00095
Ba7 -0.00013 0.00015 0.00033
Ba8 0.00302 -0.00025 -0.00130
Ba9 0.00425 0.00031 0.00104
Ba10 0.00133 -0.00184 -0.00154
Ba11 -0.00019 -0.00001 -0.00116
Ba12 0.00006 0.00013 0.00059
Ba13 0.00301 0.00072 -0.00096
Ba14 0.02037 0.00044 0.00067
Ba15 0.00133 0.00247 0.00696
Ba16 0.00009 0.00006 -0.00046
Ba17 0.00005 -0.00011 0.00033
Ba18 -0.00361 0.00077 0.00403
Ba19 -0.07486 -0.00786 -0.01828
Ba20 0.00120 -0.00244 0.00688

Ba19 moved by -0.01500 0.00000 0.00000
N1 -0.01335 -0.00396 -0.01138
N2 0.00982 -0.00128 -0.00315
N3 0.00227 -0.00004 0.00141
N4 -0.00989 0.00119 -0.00626
N5 0.01704 0.00415 -0.00154
N6 0.00456 0.01343 -0.00184
N7 0.00342 -0.00256 0.00439
N8 0.00756 -0.00108 0.00326
V1 -0.01470 -0.01158 0.01148
V2 -0.01675 0.00558 0.00854
V3 -0.01935 -0.01308 -0.00939
V4 -0.01894 0.00332 -0.00500
Se1 0.00023 -0.00015 0.00021
Se2 -0.00021 0.00011 -0.00077
Se3 -0.00106 -0.00052 -0.00331
Se4 0.00190 -0.00013 0.00009
Se5 -0.00030 -0.00014 0.00061
Se6 -0.00016 -0.00003 0.00076
Se7 -0.00072 0.00056 -0.00421
Se8 -0.00456 -0.00013 0.00034
Se9 -0.00043 0.00017 0.00029
Se10 0.00015 -0.00013 0.00017
Se11 0.00006 -0.00039 -0.00007
Se12 -0.00091 0.00034 -0.00063
Se13 0.00038 0.00021 -0.00032
Se14 0.00006 0.00009 0.00043
Se15 0.00026 0.00078 0.00199
Se16 0.00104 0.00027 -0.00051
Ba1 0.00008 0.00002 -0.00084
Ba2 -0.00029 -0.00008 -0.00057
Ba3 0.00235 -0.00097 -0.00148
Ba4 0.00645 -0.00233 0.00057
Ba5 -0.00226 -0.00264 0.00628
Ba6 -0.00012 -0.00002 -0.00013
Ba7 -0.00034 -0.00002 -0.00068
Ba8 -0.00193 0.00010 0.00078
Ba9 -0.00432 -0.00023 0.00082
Ba10 -0.00111 0.00117 0.00440
Ba11 -0.00012 -0.00001 -0.00104
Ba12 0.00022 -0.00005 0.00203
Ba13 -0.00296 0.00053 -0.00025
Ba14 -0.02087 0.00052 0.00037
Ba15 -0.00114 -0.00270 -0.00480
Ba16 0.00002 0.00004 -0.00071
Ba17 0.00028 0.00018 0.00212
Ba18 0.00519 -0.00013 -0.00622
Ba19 0.07442 0.00891 0.01735
Ba20 -0.00093 0.00270 -0.00352

Ba19 moved by -0.00001 0.01500 0.00000
N1 0.00077 0.00705 0.01186
N2 -0.00123 0.00107 -0.00085
N3 0.00059 -0.00846 0.00128
N4 0.00118 0.00791 -0.00810
N5 0.00396 0.00176 -0.00157
N6 -0.01098 -0.00600 -0.00305
N7 0.00016 0.01163 -0.00122
N8 0.01354 0.00005 0.00512
V1 0.01092 0.01584 -0.01415
V2 -0.01368 0.00865 0.00960
V3 0.01320 -0.00078 0.00946
V4 -0.01123 -0.00888 -0.00429
Se1 -0.00014 0.00015 0.00023
Se2 -0.00019 0.00011 -0.00017
Se3 0.00067 -0.00162 -0.00296
Se4 -0.00023 0.00070 -0.00017
Se5 0.00009 0.00005 -0.00019
Se6 -0.00022 -0.00004 0.00090
Se7 -0.00156 0.00063 0.00207
Se8 0.00004 0.00418 -0.00013
Se9 -0.00002 -0.00011 0.00047
Se10 0.00022 0.00000 -0.00046
Se11 -0.00011 0.00052 -0.00035
Se12 0.00017 -0.00184 -0.00097
Se13 0.00004 -0.00009 0.00014
Se14 0.00010 -0.00001 0.00051
Se15 -0.00047 -0.00101 -0.00081
Se16 -0.00012 -0.00074 -0.00069
Ba1 0.00004 0.00000 -0.00092
Ba2 -0.00018 -0.00021 -0.00049
Ba3 -0.00065 0.00138 -0.00223
Ba4 -0.00117 0.01460 0.00108
Ba5 0.00233 0.00160 -0.00322
Ba6 -0.00003 0.00003 -0.00066
Ba7 -0.00020 0.00012 0.00019
Ba8 0.00117 0.00169 -0.00118
Ba9 0.00062 0.00333 0.00140
Ba10 -0.00120 0.00008 0.00410
Ba11 -0.00013 -0.00004 -0.00098
Ba12 0.00013 0.00012 0.00192
Ba13 0.00050 -0.00136 0.00037
Ba14 0.00016 -0.00520 0.00017
Ba15 0.00319 0.00157 0.00660
Ba16 0.00004 0.00007 -0.00055
Ba17 0.00009 -0.00002 0.00048
Ba18 0.00098 -0.00332 0.00202
Ba19 -0.00829 -0.04762 -0.00590
Ba20 -0.00279 0.00247 -0.00360

Ba19 moved by 0.00001 -0.01500 0.00000
N1 -0.00232 -0.00940 -0.01260
N2 0.00089 -0.00108 -0.00021
N3 0.00236 0.00755 0.00106
N4 -0.00154 -0.00627 0.01030
N5 -0.00186 0.00025 0.00044
N6 0.01290 0.00545 0.00535
N7 0.00169 -0.00904 0.00293
N8 -0.00606 0.00812 -0.00586
V1 -0.01586 -0.01442 0.01313
V2 0.00969 -0.01040 -0.01154
V3 -0.01362 0.00031 -0.01215
V4 0.00823 0.00058 0.00470
Se1 -0.00004 -0.00035 0.00039
Se2 -0.00029 0.00014 -0.00058
Se3 -0.00137 0.00111 0.00103
Se4 -0.00020 -0.00071 -0.00040
Se5 -0.00003 -0.00029 0.00047
Se6 -0.00011 -0.00013 0.00148
Se7 0.00115 -0.00095 -0.00377
Se8 0.00016 -0.00403 -0.00067
Se9 -0.00015 0.00038 0.00020
Se10 0.00020 -0.00008 0.00015
Se11 -0.00007 -0.00043 -0.00141
Se12 0.00014 0.00215 -0.00026
Se13 0.00012 0.00041 -0.00010
Se14 0.00020 0.00001 -0.00018
Se15 -0.00042 0.00087 0.00115
Se16 0.00016 0.00078 -0.00050
Ba1 0.00008 0.00004 -0.00080
Ba2 -0.00024 -0.00011 0.00003
Ba3 0.00010 -0.00312 0.00081
Ba4 -0.00013 -0.01693 0.00004
Ba5 -0.00242 -0.00155 0.00492
Ba6 -0.00008 -0.00008 -0.00043
Ba7 -0.00028 0.00001 -0.00055
Ba8 -0.00010 -0.00183 0.00066
Ba9 -0.00072 -0.00327 0.00048
Ba10 0.00146 -0.00071 -0.00122
Ba11 -0.00018 0.00001 -0.00123
Ba12 0.00016 -0.00003 0.00070
Ba13 -0.00047 0.00261 -0.00161
Ba14 -0.00034 0.00613 0.00089
Ba15 -0.00306 -0.00175 -0.00446
Ba16 0.00007 0.00003 -0.00063
Ba17 0.00024 0.00010 0.00198
Ba18 0.00066 0.00396 -0.00421
Ba19 0.00835 0.04822 0.00523
Ba20 0.00299 -0.00225 0.00692

Ba19 moved by -0.00354 -0.00350 0.01415
N1 -0.00313 -0.00468 0.00687
N2 0.00055 -0.00005 0.00011
N3 0.00222 0.00105 0.00239
N4 -0.00412 0.00121 0.01292
N5 0.00027 0.00063 0.00028
N6 0.00721 0.00171 0.01204
N7 0.00099 -0.00133 0.00704
N8 -0.00015 0.00736 0.00152
V1 -0.00897 -0.00599 0.00019
V2 -0.00066 -0.00170 -0.00526
V3 -0.00283 0.00388 -0.00926
V4 0.00330 -0.00565 0.00196
Se1 0.00009 -0.00025 -0.00121
Se2 0.00021 0.00060 -0.00234
Se3 0.00100 -0.00183 -0.00223
Se4 0.00058 0.00000 -0.00009
Se5 0.00004 -0.00021 -0.00255
Se6 0.00021 -0.00046 -0.00099
Se7 0.00298 0.00323 -0.00558
Se8 -0.00095 -0.00120 0.02205
Se9 -0.00036 0.00031 -0.00125
Se10 -0.00031 -0.00054 -0.00178
Se11 -0.00071 0.00034 -0.00154
Se12 -0.00015 0.00011 -0.00026
Se13 0.00041 0.00031 -0.00198
Se14 -0.00037 0.00053 -0.00160
Se15 -0.00094 -0.00011 0.00003
Se16 0.00028 0.00006 0.00003
Ba1 0.00002 -0.00003 0.00074
Ba2 -0.00015 -0.00022 0.00149
Ba3 0.00119 -0.00248 0.00007
Ba4 -0.00015 -0.00497 -0.00297
Ba5 -0.00547 -0.00569 0.00335
Ba6 -0.00005 -0.00012 0.00406
Ba7 -0.00015 0.00013 0.00125
Ba8 -0.00080 -0.00095 -0.00022
Ba9 -0.00065 -0.00074 -0.00101
Ba10 -0.00340 0.00343 0.00351
Ba11 -0.00012 0.00005 0.00039
Ba12 0.00004 0.00011 0.00327
Ba13 -0.00189 0.00161 -0.00044
Ba14 -0.00333 0.00167 -0.00388
Ba15 0.00462 0.00441 0.00096
Ba16 0.00003 0.00009 0.00068
Ba17 0.00014 0.00002 0.00401
Ba18 0.00596 0.00316 0.01161
Ba19 0.00193 0.00840 -0.05999
Ba20 0.00559 -0.00522 0.00370

Ba19 moved by 0.00354 0.00350 -0.01415
N1 0.00238 0.00294 -0.00744
N2 -0.00086 0.00003 -0.00116
N3 0.00071 -0.00179 0.00000
N4 0.00445 -0.00036 -0.01059
N5 0.00176 0.00136 -0.00139
N6 -0.00516 -0.00235 -0.00975
N7 0.00080 0.00392 -0.00545
N8 0.00774 0.00084 -0.00215
V1 0.00416 0.00733 -0.00141
V2 -0.00312 -0.00024 0.00311
V3 0.00218 -0.00435 0.00641
V4 -0.00639 -0.00276 -0.00163
Se1 -0.00028 0.00004 0.00184
Se2 -0.00069 -0.00036 0.00160
Se3 -0.00171 0.00130 0.00035
Se4 -0.00104 -0.00001 -0.00049
Se5 0.00003 -0.00003 0.00281
Se6 -0.00054 0.00029 0.00338
Se7 -0.00338 -0.00351 0.00388
Se8 0.00121 0.00132 -0.02448
Se9 0.00018 -0.00003 0.00193
Se10 0.00072 0.00047 0.00147
Se11 0.00051 -0.00024 -0.00021
Se12 0.00048 0.00019 -0.00102
Se13 -0.00024 0.00000 0.00203
Se14 0.00067 -0.00053 0.00194
Se15 0.00004 -0.00004 0.00032
Se16 -0.00025 -0.00001 -0.00124
Ba1 0.00011 0.00007 -0.00247
Ba2 -0.00028 -0.00010 -0.00196
Ba3 -0.00173 0.00072 -0.00152
Ba4 -0.00120 0.00255 0.00411
Ba5 0.00545 0.00586 -0.00167
Ba6 -0.00006 0.00007 -0.00521
Ba7 -0.00032 0.00000 -0.00162
Ba8 0.00187 0.00079 -0.00033
Ba9 0.00056 0.00081 0.00291
Ba10 0.00368 -0.00412 -0.00064
Ba11 -0.00019 -0.00008 -0.00259
Ba12 0.00025 -0.00003 -0.00066
Ba13 0.00191 -0.00034 -0.00081
Ba14 0.00317 -0.00071 0.00494
Ba15 -0.00450 -0.00465 0.00127
Ba16 0.00008 0.00001 -0.00185
Ba17 0.00019 0.00006 -0.00155
Ba18 -0.00424 -0.00244 -0.01361
Ba19 -0.00363 -0.00741 0.06099
Ba20 -0.00543 0.00553 -0.00032

Ba20 moved by 0.01500 0.00000 0.00000
N1 0.00196 -0.00089 -0.00063
N2 -0.00072 -0.00065 0.00067
N3 0.00260 -0.00067 0.00148
N4 0.00849 -0.00150 -0.00048
N5 0.00215 0.00133 0.00119
N6 -0.00256 -0.00013 -0.00033
N7 0.00020 0.00169 0.00064
N8 0.00189 0.00315 -0.00119
V1 -0.00302 0.00066 -0.00031
V2 -0.00541 0.00008 0.00021
V3 0.00073 -0.00058 -0.00037
V4 -0.00005 -0.00387 0.00034
Se1 -0.00008 -0.00008 0.00052
Se2 -0.00210 0.00012 -0.00031
Se3 -0.00037 -0.00027 -0.00128
Se4 0.00511 0.00358 0.00108
Se5 -0.00002 -0.00009 -0.00032
Se6 -0.00149 -0.00009 0.00114
Se7 -0.00013 -0.00010 -0.00100
Se8 0.00617 -0.00445 -0.00087
Se9 -0.00016 0.00011 -0.00009
Se10 0.00170 -0.00004 -0.00017
Se11 -0.00008 0.00006 -0.00102
Se12 0.00776 0.00610 -0.00173
Se13 0.00008 0.00014 0.00024
Se14 0.00377 -0.00015 -0.00075
Se15 -0.00057 -0.00015 0.00007
Se16 0.00573 -0.00395 0.00005
Ba1 0.00077 0.00090 0.00293
Ba2 -0.00029 -0.00016 -0.00004
Ba3 -0.00022 -0.00081 -0.00040
Ba4 0.00187 0.00262 0.00704
Ba5 0.01898 0.00013 0.00055
Ba6 0.00050 -0.00093 -0.00455
Ba7 -0.00030 0.00006 -0.00008
Ba8 0.00043 -0.00009 -0.00038
Ba9 0.00216 -0.00118 -0.00248
Ba10 0.00825 -0.00046 0.00127
Ba11 0.00033 0.00083 -0.00489
Ba12 0.00022 0.00005 0.00144
Ba13 0.00003 0.00067 -0.00081
Ba14 0.00075 0.00489 -0.00650
Ba15 -0.00775 -0.00028 0.00082
Ba16 0.00088 -0.00107 0.00348
Ba17 0.00019 0.00004 0.00132
Ba18 0.00085 0.00034 -0.00071
Ba19 0.00036 -0.00242 0.00503
Ba20 -0.05956 -0.00250 0.00027

Ba20 moved by -0.01500 0.00000 0.00000
N1 -0.00279 -0.00089 0.00007
N2 0.00040 0.00064 -0.00174
N3 0.00031 -0.00002 0.00089
N4 -0.00824 0.00240 0.00295
N5 -0.00020 0.00065 -0.00234
N6 0.00455 -0.00057 0.00263
N7 0.00146 0.00095 0.00095
N8 0.00569 0.00506 0.00051
V1 -0.00170 0.00073 -0.00083
V2 0.00172 -0.00205 -0.00236
V3 -0.00126 0.00016 -0.00242
V4 -0.00303 -0.00458 0.00003
Se1 -0.00011 -0.00012 0.00011
Se2 0.00162 0.00012 -0.00041
Se3 -0.00034 -0.00023 -0.00060
Se4 -0.00590 -0.00396 -0.00174
Se5 0.00008 -0.00015 0.00059
Se6 0.00115 -0.00008 0.00123
Se7 -0.00029 -0.00019 -0.00070
Se8 -0.00559 0.00417 0.00000
Se9 -0.00002 0.00016 0.00077
Se10 -0.00128 -0.00004 -0.00013
Se11 -0.00011 0.00004 -0.00073
Se12 -0.00704 -0.00532 0.00039
Se13 0.00008 0.00017 -0.00018
Se14 -0.00349 0.00015 0.00115
Se15 -0.00033 0.00000 0.00026
Se16 -0.00607 0.00440 -0.00128
Ba1 -0.00063 -0.00087 -0.00466
Ba2 -0.00014 -0.00016 -0.00041
Ba3 -0.00034 -0.00093 -0.00105
Ba4 -0.00325 -0.00501 -0.00589
Ba5 -0.01907 -0.00004 0.00118
Ba6 -0.00061 0.00086 0.00342
Ba7 -0.00017 0.00006 -0.00028
Ba8 0.00065 -0.00006 -0.00016
Ba9 -0.00225 0.00128 0.00439
Ba10 -0.00799 -0.00022 0.00161
Ba11 -0.00065 -0.00085 0.00268
Ba12 0.00007 0.00004 0.00117
Ba13 0.00002 0.00059 -0.00043
Ba14 -0.00092 -0.00394 0.00755
Ba15 0.00791 0.00006 0.00139
Ba16 -0.00076 0.00118 -0.00467
Ba17 0.00014 0.00004 0.00113
Ba18 0.00078 0.00032 -0.00141
Ba19 -0.00178 0.00335 -0.00577
Ba20 0.05976 0.00266 0.00323

Ba20 moved by -0.00001 0.01500 0.00000
N1 -0.00097 -0.00565 0.00206
N2 -0.00103 -0.00137 0.00000
N3 0.00181 -0.00063 -0.00092
N4 -0.00148 0.00829 0.00146
N5 -0.00041 0.00218 -0.00019
N6 0.00046 0.00200 0.00029
N7 0.00104 0.00141 0.00141
N8 0.00288 0.00237 -0.00137
V1 -0.00170 0.00284 -0.00194
V2 -0.00053 -0.00346 -0.00163
V3 0.00003 -0.00105 -0.00088
V4 -0.00043 -0.00353 0.00036
Se1 -0.00013 -0.00015 0.00073
Se2 -0.00025 0.00160 -0.00033
Se3 -0.00017 -0.00016 -0.00070
Se4 0.00383 0.00583 0.00107
Se5 0.00006 -0.00017 0.00057
Se6 -0.00018 -0.00140 0.00119
Se7 -0.00025 -0.00023 -0.00078
Se8 -0.00409 0.00601 0.00016
Se9 -0.00008 0.00016 0.00012
Se10 0.00022 -0.00192 -0.00007
Se11 -0.00009 0.00003 -0.00080
Se12 0.00577 0.00755 -0.00182
Se13 0.00007 0.00017 -0.00020
Se14 0.00002 0.00368 0.00111
Se15 -0.00050 -0.00003 0.00032
Se16 -0.00455 0.00634 -0.00136
Ba1 0.00079 0.00048 0.00277
Ba2 -0.00022 -0.00023 -0.00035
Ba3 -0.00029 -0.00090 -0.00047
Ba4 0.00293 0.00018 0.00680
Ba5 -0.00016 -0.00807 0.00084
Ba6 -0.00095 0.00056 0.00346
Ba7 -0.00024 0.00010 -0.00028
Ba8 0.00059 -0.00017 -0.00024
Ba9 -0.00126 0.00058 0.00427
Ba10 0.00004 0.00787 0.00144
Ba11 0.00085 0.00071 -0.00506
Ba12 0.00015 0.00011 0.00121
Ba13 0.00003 0.00074 -0.00101
Ba14 0.00403 0.00431 -0.00730
Ba15 0.00022 0.01815 0.00128
Ba16 -0.00105 0.00081 -0.00460
Ba17 0.00017 -0.00002 0.00113
Ba18 0.00078 0.00038 -0.00135
Ba19 -0.00325 0.00284 -0.00613
Ba20 -0.00246 -0.05916 0.00579

Ba20 moved by 0.00001 -0.01500 0.00000
N1 0.00014 0.00391 -0.00270
N2 0.00074 0.00136 -0.00108
N3 0.00110 -0.00007 0.00326
N4 0.00176 -0.00736 0.00102
N5 0.00238 -0.00021 -0.00092
N6 0.00157 -0.00271 0.00209
N7 0.00061 0.00123 0.00019
N8 0.00471 0.00585 0.00069
V1 -0.00305 -0.00146 0.00083
V2 -0.00320 0.00146 -0.00052
V3 -0.00057 0.00066 -0.00195
V4 -0.00267 -0.00493 0.00001
Se1 -0.00006 -0.00004 -0.00010
Se2 -0.00024 -0.00136 -0.00041
Se3 -0.00054 -0.00034 -0.00119
Se4 -0.00467 -0.00618 -0.00172
Se5 0.00000 -0.00007 -0.00030
Se6 -0.00016 0.00124 0.00118
Se7 -0.00017 -0.00006 -0.00093
Se8 0.00473 -0.00624 -0.00104
Se9 -0.00010 0.00012 0.00056
Se10 0.00020 0.00185 -0.00021
Se11 -0.00010 0.00006 -0.00095
Se12 -0.00500 -0.00686 0.00049
Se13 0.00009 0.00015 0.00025
Se14 0.00028 -0.00367 -0.00070
Se15 -0.00040 -0.00011 0.00002
Se16 0.00417 -0.00595 0.00012
Ba1 -0.00067 -0.00043 -0.00451
Ba2 -0.00020 -0.00008 -0.00011
Ba3 -0.00027 -0.00084 -0.00097
Ba4 -0.00426 -0.00265 -0.00568
Ba5 0.00005 0.00816 0.00088
Ba6 0.00086 -0.00061 -0.00459
Ba7 -0.00023 0.00003 -0.00009
Ba8 0.00048 0.00001 -0.00029
Ba9 0.00116 -0.00051 -0.00239
Ba10 0.00023 -0.00854 0.00144
Ba11 -0.00115 -0.00075 0.00285
Ba12 0.00013 -0.00003 0.00140
Ba13 0.00002 0.00052 -0.00023
Ba14 -0.00429 -0.00331 0.00840
Ba15 -0.00007 -0.01836 0.00092
Ba16 0.00116 -0.00072 0.00341
Ba17 0.00016 0.00010 0.00132
Ba18 0.00086 0.00028 -0.00077
Ba19 0.00189 -0.00188 0.00540
Ba20 0.00261 0.05933 -0.00229

Ba20 moved by -0.00354 -0.00350 0.01415
N1 -0.00246 0.00030 0.00367
N2 0.00177 0.00098 -0.00242
N3 0.00096 -0.00435 -0.00028
N4 0.00368 -0.00591 0.00322
N5 0.00926 0.00277 -0.00347
N6 0.00087 -0.00132 0.00383
N7 0.00142 0.00114 -0.00041
N8 0.00450 0.00503 -0.00018
V1 -0.00140 0.00324 -0.00149
V2 -0.01194 0.00543 0.01239
V3 -0.00213 0.00031 -0.00119
V4 -0.00344 -0.00474 0.00111
Se1 0.00038 0.00044 -0.00242
Se2 0.00024 -0.00025 -0.00094
Se3 -0.00117 -0.00041 -0.00443
Se4 -0.00209 -0.00212 0.00431
Se5 -0.00044 0.00043 -0.00248
Se6 0.00012 0.00025 0.00086
Se7 -0.00057 -0.00015 -0.00296
Se8 -0.00108 0.00043 0.00522
Se9 -0.00056 -0.00037 -0.00198
Se10 -0.00012 0.00041 -0.00064
Se11 0.00000 -0.00001 -0.00370
Se12 -0.00337 -0.00346 0.00514
Se13 0.00058 -0.00037 -0.00248
Se14 -0.00068 -0.00082 0.00530
Se15 -0.00008 -0.00036 -0.00217
Se16 -0.00055 -0.00042 0.00465
Ba1 0.00337 0.00336 -0.00037
Ba2 -0.00020 -0.00008 0.00547
Ba3 -0.00002 -0.00067 0.00085
Ba4 0.00451 0.00325 0.00002
Ba5 -0.00432 0.00183 -0.00337
Ba6 -0.00383 0.00396 0.00161
Ba7 -0.00019 0.00005 0.00224
Ba8 0.00002 0.00060 0.00217
Ba9 -0.00291 0.00264 0.00001
Ba10 -0.00156 -0.00225 0.00008
Ba11 -0.00432 -0.00425 0.00302
Ba12 0.00008 0.00007 0.00365
Ba13 -0.00021 -0.00057 0.00236
Ba14 -0.00684 -0.00956 0.00636
Ba15 0.00169 -0.00466 -0.00370
Ba16 0.00409 -0.00384 0.00178
Ba17 0.00015 0.00002 0.00349
Ba18 0.00096 -0.00010 0.00102
Ba19 0.00460 -0.00438 0.00170
Ba20 0.01328 0.01845 -0.04435

Ba20 moved by 0.00354 0.00350 -0.01415
N1 0.00159 -0.00206 -0.00416
N2 -0.00205 -0.00097 0.00133
N3 0.00195 0.00358 0.00263
N4 -0.00315 0.00659 0.00038
N5 -0.00719 -0.00078 0.00229
N6 0.00116 0.00060 -0.00139
N7 0.00024 0.00150 0.00200
N8 0.00310 0.00320 -0.00049
V1 -0.00331 -0.00179 0.00033
V2 0.00809 -0.00728 -0.01420
V3 0.00156 -0.00069 -0.00165
V4 0.00032 -0.00373 -0.00075
Se1 -0.00057 -0.00064 0.00304
Se2 -0.00074 0.00049 0.00017
Se3 0.00044 -0.00009 0.00253
Se4 0.00162 0.00207 -0.00490
Se5 0.00051 -0.00066 0.00275
Se6 -0.00046 -0.00042 0.00149
Se7 0.00015 -0.00015 0.00125
Se8 0.00125 -0.00025 -0.00602
Se9 0.00039 0.00064 0.00265
Se10 0.00054 -0.00050 0.00031
Se11 -0.00018 0.00011 0.00194
Se12 0.00380 0.00388 -0.00638
Se13 -0.00042 0.00069 0.00252
Se14 0.00097 0.00080 -0.00583
Se15 -0.00081 0.00021 0.00250
Se16 0.00059 0.00045 -0.00582
Ba1 -0.00326 -0.00334 -0.00132
Ba2 -0.00023 -0.00024 -0.00596
Ba3 -0.00054 -0.00106 -0.00229
Ba4 -0.00585 -0.00566 0.00102
Ba5 0.00423 -0.00175 0.00508
Ba6 0.00376 -0.00407 -0.00273
Ba7 -0.00029 0.00008 -0.00259
Ba8 0.00106 -0.00075 -0.00269
Ba9 0.00280 -0.00254 0.00182
Ba10 0.00184 0.00158 0.00282
Ba11 0.00408 0.00429 -0.00527
Ba12 0.00020 0.00001 -0.00102
Ba13 0.00026 0.00182 -0.00359
Ba14 0.00653 0.01036 -0.00529
Ba15 -0.00155 0.00444 0.00588
Ba16 -0.00402 0.00398 -0.00295
Ba17 0.00018 0.00006 -0.00103
Ba18 0.00069 0.00076 -0.00314
Ba19 -0.00592 0.00528 -0.00247
Ba20 -0.01331 -0.01806 0.04728
```

### The modes' shifts

Each relaxed mode's eigenvector was applied to the two cells' dynamical matrices, which gives its frequency in each to first order and keeps the modes paired. The bulk modulus from the two cells is 1.0381/0.02400 = 43.3 GPa. For the highest mode the slope is (790.90 − 780.49)/1.0381 = 10.02 cm⁻¹ per GPa, and its Grüneisen parameter, the modulus times the slope over the frequency, is 43.3 × 10.02/785.9 = 0.55. An error bar is half the difference between the slopes from squeezing and from stretching, so it holds both the noise and the curvature.

| cm⁻¹ | Symmetry | Squeezed | Stretched | Slope (cm⁻¹ per GPa) | Grüneisen parameter | Kinetic energy and motion |
| --- | --- | --- | --- | --- | --- | --- |
| 28.05 | A | 27.99 | 28.22 | -0.22 ± 0.12 | -0.34 | Ba 67%, Se 28% |
| 31.14 | A | 30.91 | 31.36 | -0.44 ± 0.01 | -0.61 | Ba 66%, Se 24% |
| 31.80 | A | 31.58 | 32.02 | -0.42 ± 0.01 | -0.58 | Ba 63%, Se 31% |
| 31.98 | A | 31.75 | 32.20 | -0.43 ± 0.01 | -0.59 | Ba 61%, Se 33% |
| 42.62 | A | 41.94 | 43.36 | -1.37 ± 0.09 | -1.39 | Ba 63%, Se 32% |
| 45.49 | A | 45.45 | 45.57 | -0.12 ± 0.04 | -0.11 | Ba 63%, Se 32% |
| 46.02 | A | 45.74 | 46.35 | -0.59 ± 0.06 | -0.55 | Ba 71%, Se 28% |
| 49.41 | A | 48.98 | 49.80 | -0.79 ± 0.03 | -0.69 | Ba 64%, Se 35% |
| 49.81 | A | 49.47 | 50.11 | -0.62 ± 0.02 | -0.54 | Ba 65%, Se 34% |
| 52.47 | A | 52.49 | 52.48 | 0.01 ± 0.03 | 0.01 | Ba 67%, Se 30% |
| 53.53 | A | 53.63 | 53.50 | 0.13 ± 0.08 | 0.10 | Ba 80%, Se 17% |
| 55.70 | A | 56.08 | 55.38 | 0.68 ± 0.05 | 0.52 | Ba 78%, Se 19% |
| 57.03 | A | 56.99 | 57.15 | -0.16 ± 0.08 | -0.12 | Ba 76%, Se 22% |
| 58.26 | A | 58.57 | 57.98 | 0.57 ± 0.01 | 0.42 | Ba 76%, Se 22% |
| 60.45 | A | 61.37 | 59.63 | 1.68 ± 0.05 | 1.20 | Ba 78%, Se 19% |
| 61.47 | A | 62.16 | 60.83 | 1.28 ± 0.03 | 0.90 | Ba 75%, Se 22% |
| 62.87 | A | 63.71 | 62.09 | 1.56 ± 0.01 | 1.07 | Ba 72%, Se 27% |
| 64.00 | A | 64.65 | 63.40 | 1.21 ± 0.02 | 0.82 | Ba 77%, Se 21% |
| 64.69 | A | 65.34 | 64.08 | 1.21 ± 0.01 | 0.81 | Ba 73%, Se 25% |
| 66.08 | A | 66.22 | 65.98 | 0.23 ± 0.03 | 0.15 | Ba 62%, Se 37% |
| 68.06 | A | 68.77 | 67.37 | 1.35 ± 0.01 | 0.86 | Ba 77%, Se 22% |
| 68.60 | A | 69.36 | 67.91 | 1.39 ± 0.03 | 0.88 | Ba 77%, Se 16% |
| 70.06 | A | 71.23 | 68.96 | 2.18 ± 0.01 | 1.35 | Ba 77%, Se 21% |
| 70.80 | A | 71.91 | 69.73 | 2.10 ± 0.03 | 1.28 | Ba 82% |
| 72.77 | A | 73.90 | 71.69 | 2.13 ± 0.01 | 1.26 | Ba 81%, Se 17% |
| 73.53 | A | 75.00 | 72.09 | 2.80 ± 0.04 | 1.65 | Ba 79%, Se 16% |
| 73.78 | A | 74.87 | 72.72 | 2.07 ± 0.03 | 1.21 | Ba 83%, Se 15% |
| 75.91 | A | 76.65 | 75.18 | 1.41 ± 0.04 | 0.81 | Ba 81%, Se 18% |
| 76.31 | A | 77.79 | 74.84 | 2.84 ± 0.06 | 1.61 | Ba 91% |
| 76.53 | A | 78.12 | 74.96 | 3.04 ± 0.07 | 1.72 | Ba 93% |
| 77.21 | A | 78.80 | 75.68 | 3.01 ± 0.02 | 1.68 | Ba 86% |
| 77.28 | A | 78.67 | 75.90 | 2.67 ± 0.07 | 1.49 | Ba 91% |
| 78.46 | A | 80.12 | 76.82 | 3.18 ± 0.08 | 1.75 | Ba 97% |
| 79.20 | A | 81.05 | 77.42 | 3.50 ± 0.04 | 1.91 | Ba 82%, Se 16% |
| 79.62 | A | 81.27 | 77.97 | 3.18 ± 0.08 | 1.73 | Ba 98% |
| 80.51 | A | 82.20 | 78.86 | 3.22 ± 0.04 | 1.73 | Ba 84% |
| 80.88 | A | 82.85 | 78.96 | 3.75 ± 0.05 | 2.01 | Ba 83% |
| 81.49 | A | 83.27 | 79.75 | 3.39 ± 0.05 | 1.80 | Ba 80%, Se 17% |
| 82.61 | A | 84.13 | 81.14 | 2.89 ± 0.04 | 1.51 | Ba 84% |
| 84.39 | A | 85.59 | 83.26 | 2.24 ± 0.01 | 1.15 | Ba 86% |
| 84.56 | A | 85.55 | 83.60 | 1.88 ± 0.02 | 0.96 | Ba 74%, Se 23% |
| 86.31 | A | 86.58 | 86.04 | 0.52 ± 0.01 | 0.26 | Ba 67%, Se 32% |
| 88.00 | A | 89.28 | 86.77 | 2.42 ± 0.02 | 1.19 | Ba 63%, Se 36% |
| 89.13 | A | 90.85 | 87.46 | 3.26 ± 0.05 | 1.58 | Ba 73%, Se 25% |
| 89.93 | A | 91.31 | 88.57 | 2.64 ± 0.05 | 1.27 | Ba 76%, Se 21% |
| 90.23 | A | 92.26 | 88.26 | 3.85 ± 0.05 | 1.85 | Ba 57%, Se 41% |
| 93.97 | A | 95.03 | 92.95 | 2.01 ± 0.02 | 0.92 | Ba 65%, Se 28% |
| 95.95 | A | 97.82 | 94.15 | 3.53 ± 0.04 | 1.59 | Ba 51%, Se 41% |
| 97.43 | A | 99.37 | 95.53 | 3.71 ± 0.06 | 1.64 | Ba 57%, Se 37% |
| 99.45 | A | 101.60 | 97.37 | 4.08 ± 0.04 | 1.77 | Ba 61%, Se 32% |
| 101.13 | A | 103.35 | 98.97 | 4.22 ± 0.06 | 1.80 | Ba 52%, Se 46% |
| 103.76 | A | 105.57 | 101.98 | 3.46 ± 0.06 | 1.44 | Ba 75%, Se 22% |
| 104.43 | A | 107.15 | 101.79 | 5.16 ± 0.08 | 2.14 | Se 69%, Ba 30% |
| 105.69 | A | 107.79 | 103.59 | 4.04 ± 0.11 | 1.65 | Se 82%, Ba 17% |
| 106.46 | A | 108.84 | 104.12 | 4.55 ± 0.08 | 1.85 | Se 70%, Ba 28% |
| 107.81 | A | 110.46 | 105.22 | 5.05 ± 0.09 | 2.03 | Se 61%, Ba 37% |
| 108.55 | A | 110.84 | 106.28 | 4.39 ± 0.10 | 1.75 | Se 80%, Ba 19% |
| 108.98 | A | 111.11 | 106.90 | 4.06 ± 0.07 | 1.61 | Se 57%, Ba 40% |
| 110.41 | A | 113.26 | 107.62 | 5.43 ± 0.11 | 2.13 | Se 62%, Ba 37% |
| 111.31 | A | 113.49 | 109.14 | 4.19 ± 0.11 | 1.63 | Se 91% |
| 111.43 | A | 113.59 | 109.28 | 4.15 ± 0.10 | 1.61 | Se 90% |
| 112.14 | A | 114.34 | 109.94 | 4.24 ± 0.11 | 1.64 | Se 95% |
| 112.35 | A | 114.79 | 109.95 | 4.66 ± 0.09 | 1.80 | Se 55%, Ba 43% |
| 112.76 | A | 115.04 | 110.49 | 4.38 ± 0.11 | 1.68 | Se 92% |
| 113.22 | A | 115.55 | 110.92 | 4.46 ± 0.10 | 1.70 | Ba 59%, Se 41% |
| 113.66 | A | 115.86 | 111.51 | 4.19 ± 0.08 | 1.59 | Ba 49%, Se 49% |
| 114.18 | A | 116.37 | 112.04 | 4.17 ± 0.06 | 1.58 | Ba 57%, Se 39% |
| 116.27 | A | 118.18 | 114.38 | 3.66 ± 0.07 | 1.36 | Ba 56%, Se 38% |
| 116.92 | A | 118.99 | 114.88 | 3.96 ± 0.07 | 1.46 | Ba 51%, Se 45% |
| 117.89 | A | 120.29 | 115.54 | 4.58 ± 0.09 | 1.68 | Se 59%, Ba 38% |
| 118.84 | A | 121.33 | 116.35 | 4.80 ± 0.12 | 1.75 | Se 63%, Ba 34% |
| 119.17 | A | 121.54 | 116.81 | 4.56 ± 0.12 | 1.66 | Se 60%, Ba 37% |
| 119.46 | A | 122.06 | 116.87 | 5.00 ± 0.13 | 1.81 | Se 61%, Ba 37% |
| 119.65 | A | 121.93 | 117.40 | 4.36 ± 0.10 | 1.58 | Ba 54%, Se 44% |
| 119.90 | A | 122.43 | 117.38 | 4.86 ± 0.12 | 1.75 | Se 56%, Ba 41% |
| 120.70 | A | 123.21 | 118.22 | 4.81 ± 0.10 | 1.72 | Se 61%, Ba 38% |
| 121.34 | A | 124.00 | 118.69 | 5.12 ± 0.14 | 1.82 | Se 62%, Ba 37% |
| 121.45 | A | 124.41 | 118.50 | 5.69 ± 0.14 | 2.03 | Se 63%, Ba 37% |
| 122.40 | A | 124.58 | 120.25 | 4.17 ± 0.09 | 1.47 | Se 53%, Ba 42% |
| 123.30 | A | 125.35 | 121.30 | 3.90 ± 0.05 | 1.37 | Se 63%, Ba 27% |
| 124.45 | A | 127.36 | 121.57 | 5.58 ± 0.13 | 1.94 | Se 56%, Ba 42% |
| 124.81 | A | 127.44 | 122.19 | 5.06 ± 0.12 | 1.75 | Se 61%, Ba 37% |
| 125.25 | A | 127.88 | 122.64 | 5.04 ± 0.11 | 1.74 | Se 58%, Ba 40% |
| 126.35 | A | 129.09 | 123.63 | 5.26 ± 0.12 | 1.80 | Se 60%, Ba 38% |
| 126.52 | A | 128.99 | 124.07 | 4.74 ± 0.11 | 1.62 | Se 58%, Ba 39% |
| 127.32 | A | 130.25 | 124.41 | 5.62 ± 0.14 | 1.91 | Se 62%, Ba 37% |
| 128.21 | A | 130.87 | 125.57 | 5.10 ± 0.12 | 1.72 | Se 55%, Ba 43% |
| 128.67 | A | 131.38 | 126.00 | 5.18 ± 0.12 | 1.74 | Se 65%, Ba 33% |
| 129.78 | A | 132.06 | 127.53 | 4.36 ± 0.09 | 1.45 | Ba 59%, Se 37% |
| 130.43 | A | 132.73 | 128.17 | 4.39 ± 0.08 | 1.46 | Ba 50%, Se 46% |
| 131.87 | A | 134.25 | 129.52 | 4.55 ± 0.10 | 1.49 | Se 54%, Ba 42% |
| 132.79 | A | 135.52 | 130.08 | 5.24 ± 0.12 | 1.71 | Se 63%, Ba 33% |
| 133.36 | A | 135.74 | 131.02 | 4.55 ± 0.09 | 1.47 | Se 56%, Ba 41% |
| 134.38 | A | 136.73 | 132.09 | 4.47 ± 0.08 | 1.44 | Se 75%, Ba 21% |
| 136.37 | A | 138.82 | 133.94 | 4.70 ± 0.11 | 1.49 | Se 66%, Ba 31% |
| 136.73 | A | 139.42 | 134.07 | 5.16 ± 0.11 | 1.63 | Se 61%, Ba 34% |
| 137.14 | A | 139.53 | 134.77 | 4.59 ± 0.11 | 1.45 | Se 73%, Ba 22% |
| 139.34 | A | 141.47 | 137.24 | 4.07 ± 0.08 | 1.26 | Se 74%, Ba 23% |
| 140.44 | A | 143.24 | 137.70 | 5.33 ± 0.09 | 1.64 | Se 71%, Ba 28% |
| 141.37 | A | 143.08 | 139.68 | 3.27 ± 0.08 | 1.00 | Se 80%, Ba 17% |
| 143.25 | A | 144.71 | 141.83 | 2.77 ± 0.05 | 0.84 | Se 68%, Ba 22% |
| 146.56 | A | 148.92 | 144.24 | 4.51 ± 0.09 | 1.33 | Se 77%, Ba 22% |
| 147.36 | A | 149.62 | 145.14 | 4.32 ± 0.07 | 1.27 | Se 31%, Ba 24%, V 23% |
| 149.95 | A | 151.85 | 148.09 | 3.62 ± 0.06 | 1.04 | Se 27%, N 26%, Ba 24% |
| 151.57 | A | 154.40 | 148.84 | 5.35 ± 0.05 | 1.53 | Se 64%, Ba 27% |
| 155.97 | A | 158.73 | 153.26 | 5.27 ± 0.09 | 1.46 | Se 29%, Ba 26%, V 25% |
| 161.78 | A | 164.27 | 159.32 | 4.77 ± 0.10 | 1.28 | Se 68%, Ba 25% |
| 172.56 | A | 175.56 | 169.64 | 5.70 ± 0.08 | 1.43 | N 36%, V 33%, Se 19% |
| 176.11 | A | 178.49 | 174.03 | 4.30 ± 0.17 | 1.06 | N 44%, V 23%, Se 17% |
| 181.76 | A | 185.04 | 178.61 | 6.19 ± 0.05 | 1.47 | N 49%, Se 22%, V 21% |
| 188.10 | A | 189.84 | 186.49 | 3.23 ± 0.05 | 0.74 | N 40%, V 39% |
| 194.72 | A | 196.29 | 193.42 | 2.76 ± 0.21 | 0.61 | N 43%, V 34% |
| 204.09 | A | 206.63 | 201.67 | 4.78 ± 0.02 | 1.01 | N 42%, V 36% |
| 205.53 | A | 206.97 | 204.35 | 2.52 ± 0.19 | 0.53 | N 47%, V 35% |
| 216.50 | A | 217.76 | 215.28 | 2.39 ± 0.01 | 0.48 | N 83% |
| 225.12 | A | 226.65 | 223.70 | 2.84 ± 0.04 | 0.55 | N 60%, V 24% |
| 234.45 | A | 236.81 | 232.19 | 4.45 ± 0.02 | 0.82 | N 65%, V 20% |
| 240.56 | A | 243.97 | 237.20 | 6.53 ± 0.12 | 1.17 | N 54%, V 34% |
| 252.51 | A | 253.94 | 251.14 | 2.70 ± 0.02 | 0.46 | N 65%, V 30% |
| 263.85 | A | 264.63 | 263.12 | 1.45 ± 0.01 | 0.24 | N 74%, V 20% |
| 272.79 | A | 275.38 | 270.30 | 4.89 ± 0.05 | 0.78 | N 66%, V 30% |
| 276.72 | A | 278.30 | 275.23 | 2.96 ± 0.02 | 0.46 | N 72%, V 22% |
| 298.05 | A | 299.80 | 296.28 | 3.39 ± 0.11 | 0.49 | N 74%, V 23% |
| 306.04 | A | 308.20 | 303.97 | 4.08 ± 0.03 | 0.58 | V 53%, N 43% |
| 320.61 | A | 322.71 | 318.54 | 4.02 ± 0.09 | 0.54 | N 67%, V 31% |
| 331.86 | A | 333.49 | 330.29 | 3.08 ± 0.03 | 0.40 | N 57%, V 42% |
| 337.83 | A | 338.68 | 337.04 | 1.57 ± 0.01 | 0.20 | N 70%, V 30% |
| 351.81 | A | 353.74 | 349.90 | 3.70 ± 0.10 | 0.46 | N 70%, V 29% |
| 372.21 | A | 373.73 | 370.74 | 2.88 ± 0.04 | 0.33 | V 56%, N 43% |
| 385.99 | A | 387.57 | 384.43 | 3.02 ± 0.07 | 0.34 | N 84%, V 15% |
| 401.14 | A | 402.73 | 399.61 | 3.01 ± 0.04 | 0.32 | N 78%, V 21% |
| 421.29 | A | 422.94 | 419.63 | 3.19 ± 0.10 | 0.33 | N 59%, V 41% |
| 435.91 | A | 438.00 | 433.77 | 4.08 ± 0.16 | 0.40 | V 55%, N 44% |
| 642.71 | A | 653.22 | 631.88 | 20.55 ± 0.86 | 1.38 | N 86%; stretches V–N |
| 658.44 | A | 667.72 | 648.89 | 18.15 ± 0.75 | 1.19 | N 86%; stretches V–N |
| 686.61 | A | 692.78 | 680.04 | 12.27 ± 0.71 | 0.77 | N 79%, V 21%; stretches V–N |
| 691.34 | A | 696.00 | 686.46 | 9.19 ± 0.47 | 0.57 | N 73%, V 27%; stretches V–N |
| 707.64 | A | 712.84 | 702.07 | 10.38 ± 0.63 | 0.63 | N 77%, V 23%; stretches V–N |
| 719.76 | A | 725.19 | 713.94 | 10.84 ± 0.67 | 0.65 | N 82%, V 18%; stretches V–N |
| 775.89 | A | 782.84 | 767.82 | 14.47 ± 1.48 | 0.81 | N 82%, V 18%; stretches V–N |
| 785.85 | A | 790.90 | 780.49 | 10.02 ± 0.57 | 0.55 | N 86%; stretches V–N |

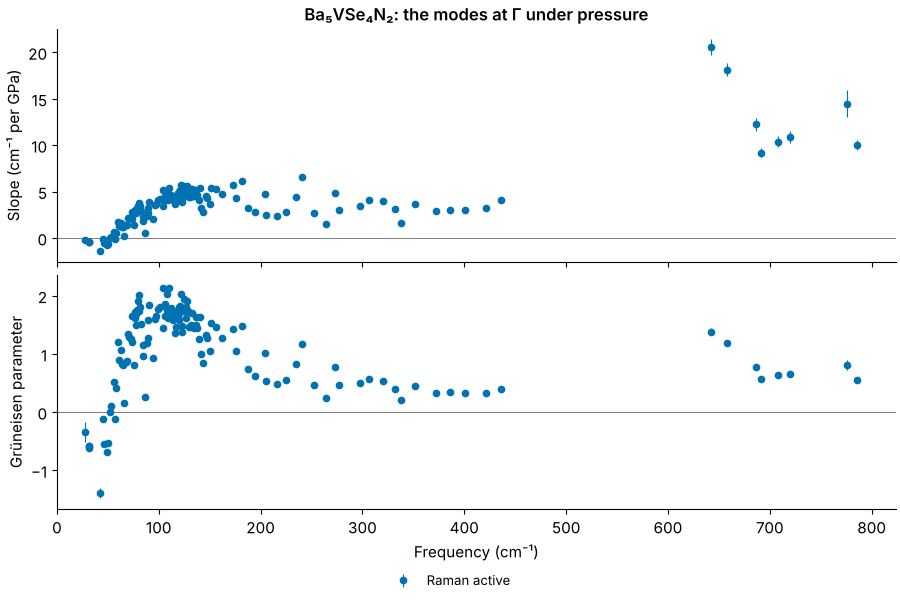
The slope with pressure (top) and the Grüneisen parameter (bottom) of each mode at Γ of polymorph S8 of Ba5VSe4N2. An error bar is half the difference between the slopes from squeezing and from stretching.

The error bars are numerical, and rounded up. They leave out the functional's own error, which is usually the larger, and all effects of temperature.

```
Our DFT code, r²SCAN+rVV10+U with spin, the forces in the squeezed cell: 48 atoms (P1 at rest), 4×3×2 k-points, 500 eV, 9 s (median of 289 runs) on one NVIDIA H100 GPU
Our DFT code, r²SCAN+rVV10+U with spin, the forces in the stretched cell: 48 atoms (P1 at rest), 4×3×2 k-points, 500 eV, 9 s (median of 289 runs) on one NVIDIA H100 GPU
```

## Photoelasticity: polymorph S8 of Ba5VSe4N2

The modes are from r²SCAN+rVV10 with a Hubbard U of 4.9 eV on V, and the response to a field from HSE06, in our DFT code. The log of the vibrations tells of the spins and the U.

A strain changes the refractive indices. The photoelastic tensor p is the slope of the inverse of ε∞ against the strain.

The relaxed cell was strained in each of the six ways, in both senses, with the atoms held at their fractional places. The stress in GPa, positive in tension, and the forces in eV/Å are from r²SCAN+rVV10 with a Hubbard U of 4.9 eV on V on a mesh of 4×4×2 k-points. ε∞ is from HSE06 on a mesh of 2×2×1. Shears are engineering strains, and tensors are listed as xx, yy, zz, yz, xz and xy. Our DFT code returned:

```
strain xx +1%
stress 0.9432 0.4542 0.2065 0.0080 -0.0194 0.0186
ε∞ 5.015951 5.249259 4.799795 -0.039638 -0.031707 0.012202
N1 0.00177 0.01604 0.03004
N2 -0.13081 0.00963 0.02952
N3 -0.00747 -0.02370 -0.01191
N4 -0.05675 0.05250 0.09256
N5 0.13206 0.04710 -0.02466
N6 0.00882 0.01959 0.04340
N7 -0.00099 -0.01179 -0.01147
N8 0.11595 0.11030 0.04562
V1 -0.13035 0.02592 -0.03625
V2 -0.17126 -0.06882 -0.08775
V3 0.10587 -0.00839 -0.05484
V4 0.10759 -0.11802 -0.10191
Se1 0.00345 0.00074 0.00549
Se2 -0.00125 0.00062 0.00219
Se3 0.00123 -0.00321 -0.01764
Se4 -0.01106 -0.00439 0.00576
Se5 -0.00268 0.00068 -0.00533
Se6 -0.00111 -0.00047 0.00417
Se7 0.00749 -0.00456 0.00371
Se8 0.01204 -0.00397 0.00814
Se9 -0.00311 -0.00002 0.00174
Se10 0.00133 -0.00007 -0.00211
Se11 -0.01594 -0.00012 -0.02168
Se12 0.00087 0.00405 0.01183
Se13 0.00285 -0.00021 0.00119
Se14 0.00129 0.00064 -0.00641
Se15 -0.00979 0.00012 -0.00663
Se16 -0.00879 0.00521 0.00240
Ba1 0.00050 0.00106 0.00021
Ba2 0.00040 0.00048 -0.00592
Ba3 0.03606 0.01923 0.02195
Ba4 0.01648 -0.02128 0.02378
Ba5 -0.00499 -0.00370 0.00394
Ba6 -0.00098 0.00191 -0.00354
Ba7 0.00130 0.00075 -0.00300
Ba8 -0.00956 0.00349 -0.01279
Ba9 0.01838 -0.01612 0.04054
Ba10 -0.00032 0.00435 0.00028
Ba11 0.00022 -0.00176 -0.00222
Ba12 -0.00239 0.00178 0.00248
Ba13 -0.00978 -0.00627 -0.00824
Ba14 0.02643 -0.01633 0.02848
Ba15 0.00338 0.00022 0.00605
Ba16 0.00048 -0.00180 -0.00106
Ba17 -0.00137 -0.00261 0.00399
Ba18 0.02265 0.00386 0.00560
Ba19 -0.04970 -0.01258 -0.00049
Ba20 0.00147 0.00001 0.00076

strain xx -1%
stress -0.9986 -0.4938 -0.2102 -0.0090 0.0211 -0.0205
ε∞ 5.052757 5.349764 4.828551 -0.041077 -0.032436 0.011401
N1 -0.00097 -0.01800 -0.03545
N2 0.14321 -0.01170 -0.03357
N3 0.00770 0.02176 0.01452
N4 0.05854 -0.05378 -0.09807
N5 -0.14110 -0.05203 0.02727
N6 -0.00730 -0.02208 -0.04595
N7 0.00264 0.01373 0.01340
N8 -0.12359 -0.11972 -0.04828
V1 0.14529 -0.03034 0.03848
V2 0.19493 0.07905 0.09138
V3 -0.12278 0.00483 0.05749
V4 -0.12960 0.13313 0.11333
Se1 -0.00362 -0.00112 -0.00515
Se2 0.00092 -0.00068 -0.00197
Se3 -0.00090 0.00401 0.01817
Se4 0.01122 0.00491 -0.00697
Se5 0.00277 -0.00099 0.00658
Se6 0.00083 0.00052 -0.00345
Se7 -0.00682 0.00442 -0.00393
Se8 -0.01227 0.00440 -0.00902
Se9 0.00329 0.00028 -0.00112
Se10 -0.00106 0.00002 0.00276
Se11 0.01682 0.00042 0.02353
Se12 -0.00071 -0.00419 -0.01333
Se13 -0.00308 0.00057 -0.00074
Se14 -0.00102 -0.00069 0.00762
Se15 0.00918 -0.00053 0.00736
Se16 0.00887 -0.00551 -0.00327
Ba1 -0.00053 -0.00145 -0.00117
Ba2 -0.00077 -0.00055 0.00603
Ba3 -0.03727 -0.02120 -0.02153
Ba4 -0.01645 0.02248 -0.02848
Ba5 0.00501 0.00418 -0.00247
Ba6 0.00107 -0.00227 0.00286
Ba7 -0.00203 -0.00081 0.00231
Ba8 0.01073 -0.00362 0.01366
Ba9 -0.02005 0.01715 -0.04427
Ba10 0.00075 -0.00497 -0.00122
Ba11 -0.00033 0.00209 0.00171
Ba12 0.00309 -0.00166 -0.00370
Ba13 0.00979 0.00691 0.00839
Ba14 -0.02872 0.01781 -0.02971
Ba15 -0.00383 -0.00026 -0.00499
Ba16 -0.00043 0.00229 0.00077
Ba17 0.00171 0.00254 -0.00498
Ba18 -0.02255 -0.00317 -0.00445
Ba19 0.05106 0.01382 -0.00120
Ba20 -0.00160 0.00013 0.00079

strain yy +1%
stress 0.4540 0.9839 0.2285 -0.0125 -0.0025 0.0200
ε∞ 4.995230 5.283983 4.802267 -0.039411 -0.032430 0.014783
N1 -0.04696 -0.03250 0.09521
N2 -0.01092 -0.00403 -0.03079
N3 -0.03088 0.11604 0.00229
N4 -0.02080 0.02441 0.05124
N5 0.02168 -0.01384 -0.02418
N6 0.05152 -0.02002 0.08898
N7 0.07875 0.13063 -0.01453
N8 0.09223 0.07361 0.05464
V1 0.01325 -0.16737 -0.10644
V2 -0.04200 0.07866 -0.09730
V3 -0.04885 -0.17477 -0.07417
V4 -0.06197 -0.01779 -0.12810
Se1 0.00240 0.00002 0.00164
Se2 -0.00075 0.00026 0.00080
Se3 0.00064 -0.00133 0.00124
Se4 -0.00858 -0.00412 0.01718
Se5 -0.00202 0.00069 0.00126
Se6 -0.00065 -0.00041 0.00526
Se7 0.00612 -0.00631 -0.00271
Se8 0.01180 -0.00419 0.00504
Se9 -0.00262 -0.00085 0.00614
Se10 0.00061 -0.00013 0.00361
Se11 -0.01154 0.01059 -0.01070
Se12 0.00404 0.00422 0.00704
Se13 0.00395 -0.00183 0.00166
Se14 0.00045 0.00016 -0.00472
Se15 -0.01782 -0.01130 -0.01792
Se16 -0.00779 0.00668 0.00342
Ba1 0.00073 0.00176 -0.00353
Ba2 -0.00126 -0.00024 -0.00766
Ba3 0.01735 0.02420 0.00861
Ba4 0.01197 -0.01660 0.01756
Ba5 -0.00780 -0.00076 -0.00264
Ba6 -0.00137 0.00253 -0.00302
Ba7 -0.00021 0.00018 0.00071
Ba8 0.00094 0.00388 0.00023
Ba9 -0.01196 -0.00851 0.07024
Ba10 -0.00461 0.00343 0.00366
Ba11 -0.00012 -0.00271 -0.00238
Ba12 -0.00029 0.00176 -0.00181
Ba13 -0.01008 0.00679 0.00089
Ba14 0.02667 -0.00596 0.08305
Ba15 0.00809 -0.00028 0.00433
Ba16 0.00062 -0.00271 -0.00502
Ba17 0.00036 -0.00364 0.00033
Ba18 0.02337 0.00113 0.00345
Ba19 -0.03224 0.00907 -0.00825
Ba20 0.00651 0.00157 0.00617

strain yy -1%
stress -0.4940 -1.0430 -0.2345 0.0140 0.0027 -0.0222
ε∞ 5.073627 5.313652 4.825951 -0.041167 -0.031692 0.008770
N1 0.05222 0.03391 -0.10535
N2 0.01328 0.00355 0.03347
N3 0.03650 -0.12930 -0.00217
N4 0.02232 -0.02417 -0.05517
N5 -0.02266 0.01472 0.02661
N6 -0.05403 0.01913 -0.09448
N7 -0.09011 -0.13727 0.01716
N8 -0.10117 -0.08245 -0.05881
V1 -0.01993 0.19808 0.11508
V2 0.03908 -0.09926 0.10344
V3 0.05709 0.20171 0.07589
V4 0.07163 0.00773 0.13858
Se1 -0.00262 -0.00031 -0.00132
Se2 0.00050 -0.00025 -0.00038
Se3 -0.00080 0.00162 -0.00125
Se4 0.00911 0.00455 -0.01855
Se5 0.00213 -0.00101 -0.00004
Se6 0.00039 0.00039 -0.00459
Se7 -0.00624 0.00675 0.00298
Se8 -0.01259 0.00431 -0.00612
Se9 0.00304 0.00117 -0.00552
Se10 -0.00036 0.00010 -0.00318
Se11 0.01287 -0.01105 0.01246
Se12 -0.00417 -0.00404 -0.00852
Se13 -0.00446 0.00204 -0.00130
Se14 -0.00025 -0.00020 0.00588
Se15 0.01917 0.01204 0.01898
Se16 0.00838 -0.00671 -0.00420
Ba1 -0.00069 -0.00191 0.00251
Ba2 0.00064 -0.00022 0.00771
Ba3 -0.01803 -0.02419 -0.00855
Ba4 -0.01428 0.01731 -0.01931
Ba5 0.00842 0.00105 0.00427
Ba6 0.00139 -0.00292 0.00239
Ba7 -0.00025 0.00018 -0.00162
Ba8 -0.00074 -0.00472 0.00143
Ba9 0.01323 0.00939 -0.07702
Ba10 0.00503 -0.00400 -0.00459
Ba11 0.00018 0.00305 0.00197
Ba12 0.00076 -0.00198 0.00070
Ba13 0.01115 -0.00655 0.00008
Ba14 -0.02882 0.00619 -0.09008
Ba15 -0.00877 0.00030 -0.00361
Ba16 -0.00074 0.00295 0.00476
Ba17 0.00028 0.00385 -0.00111
Ba18 -0.02538 -0.00148 -0.00356
Ba19 0.03539 -0.01039 0.00868
Ba20 -0.00709 -0.00173 -0.00456

strain zz +1%
stress 0.2039 0.2265 0.9112 0.0002 -0.0074 0.0000
ε∞ 5.017528 5.283596 4.770385 -0.043967 -0.032212 0.011897
N1 -0.07859 -0.09178 0.12696
N2 -0.00321 0.01066 0.00585
N3 0.00789 -0.01774 0.02593
N4 -0.10138 0.08960 0.12894
N5 0.02068 -0.00514 0.00590
N6 0.09094 -0.07339 0.13036
N7 -0.01424 -0.00036 0.01806
N8 0.03842 0.02532 0.03776
V1 0.03509 0.07502 -0.11964
V2 0.05857 -0.07474 -0.09347
V3 -0.06216 0.06330 -0.10498
V4 -0.01127 -0.03455 0.07050
Se1 -0.00053 -0.00351 0.00889
Se2 0.00126 -0.00133 -0.01940
Se3 -0.02983 0.01105 -0.02743
Se4 0.01866 0.00418 0.02592
Se5 0.00006 -0.00136 -0.00453
Se6 0.00022 0.00078 0.02264
Se7 -0.01496 -0.02058 -0.02588
Se8 -0.00553 0.00233 0.00469
Se9 0.00225 -0.00071 0.01901
Se10 -0.00008 -0.00146 -0.01979
Se11 0.01225 0.00660 -0.05013
Se12 -0.00600 -0.00841 0.01767
Se13 -0.00534 0.00101 0.00430
Se14 -0.00131 0.00084 -0.02975
Se15 0.01851 -0.02256 -0.00707
Se16 -0.00818 -0.00170 0.01722
Ba1 -0.00453 -0.00379 0.01877
Ba2 -0.00292 0.00136 -0.03502
Ba3 0.00523 -0.00291 0.00591
Ba4 0.00289 0.00263 -0.06126
Ba5 -0.00941 0.01105 0.01779
Ba6 0.00469 -0.00351 0.00936
Ba7 -0.00257 -0.00208 0.00140
Ba8 0.01529 0.01096 -0.00652
Ba9 0.00909 0.00662 -0.02833
Ba10 -0.00212 -0.00206 -0.09431
Ba11 0.00368 0.00335 0.01007
Ba12 0.00104 -0.00111 0.00906
Ba13 -0.00134 0.01627 -0.00268
Ba14 -0.00671 0.00495 -0.04408
Ba15 0.00845 0.02202 0.03389
Ba16 -0.00407 0.00372 0.00055
Ba17 0.00234 0.00040 0.02306
Ba18 0.00259 0.00552 0.03464
Ba19 0.00455 0.00806 -0.05612
Ba20 0.01164 -0.01278 -0.00469

strain zz -1%
stress -0.2130 -0.2367 -1.0166 0.0000 0.0080 -0.0006
ε∞ 5.049706 5.313406 4.859497 -0.036926 -0.031858 0.011730
N1 0.08684 0.10185 -0.13316
N2 0.00501 -0.01152 -0.00786
N3 -0.00466 0.01362 -0.02909
N4 0.11015 -0.09779 -0.13220
N5 -0.02319 0.00656 -0.00836
N6 -0.09893 0.08098 -0.13510
N7 0.01439 -0.00100 -0.01855
N8 -0.04077 -0.02867 -0.04130
V1 -0.04501 -0.08109 0.12813
V2 -0.06809 0.08220 0.09554
V3 0.07193 -0.06919 0.10930
V4 0.01250 0.03881 -0.08411
Se1 0.00054 0.00352 -0.00933
Se2 -0.00165 0.00148 0.02215
Se3 0.03308 -0.01141 0.02865
Se4 -0.02091 -0.00425 -0.02680
Se5 -0.00011 0.00128 0.00600
Se6 -0.00054 -0.00085 -0.02392
Se7 0.01702 0.02255 0.02756
Se8 0.00597 -0.00232 -0.00529
Se9 -0.00201 0.00104 -0.01967
Se10 0.00036 0.00160 0.02258
Se11 -0.01276 -0.00720 0.05352
Se12 0.00676 0.00959 -0.01957
Se13 0.00557 -0.00065 -0.00436
Se14 0.00165 -0.00098 0.03269
Se15 -0.01969 0.02491 0.00666
Se16 0.00979 0.00180 -0.01785
Ba1 0.00509 0.00379 -0.02171
Ba2 0.00249 -0.00150 0.03751
Ba3 -0.00641 0.00188 -0.00843
Ba4 -0.00465 -0.00448 0.06928
Ba5 0.01080 -0.01219 -0.01858
Ba6 -0.00526 0.00360 -0.01107
Ba7 0.00237 0.00234 -0.00281
Ba8 -0.01695 -0.01227 0.00425
Ba9 -0.01109 -0.00662 0.03536
Ba10 0.00250 0.00183 0.10518
Ba11 -0.00397 -0.00343 -0.01157
Ba12 -0.00057 0.00144 -0.01120
Ba13 0.00265 -0.01755 -0.00128
Ba14 0.00975 -0.00430 0.05353
Ba15 -0.00968 -0.02484 -0.03630
Ba16 0.00438 -0.00369 -0.00116
Ba17 -0.00181 -0.00057 -0.02652
Ba18 -0.00460 -0.00503 -0.04138
Ba19 -0.00503 -0.00774 0.06437
Ba20 -0.01325 0.01451 0.00631

strain yz +2%
stress 0.0100 -0.0211 -0.0031 0.4320 -0.0002 -0.0026
ε∞ 5.036338 5.281996 4.812360 -0.014803 -0.033107 0.013370
N1 0.06685 0.13410 -0.18804
N2 -0.02695 -0.03372 0.00721
N3 -0.01319 -0.00495 -0.02163
N4 -0.06454 0.11652 0.14504
N5 0.02198 -0.02424 -0.01848
N6 -0.07750 0.11910 -0.17051
N7 -0.00657 -0.01504 0.00899
N8 0.06406 0.11319 0.04809
V1 -0.03922 -0.14319 0.15888
V2 0.03302 -0.16334 -0.14239
V3 0.06656 -0.08146 0.13090
V4 -0.02139 -0.20021 -0.07956
Se1 -0.00426 0.00108 0.00364
Se2 -0.00067 -0.00266 0.00668
Se3 -0.00036 -0.01670 0.02180
Se4 -0.00757 -0.01192 0.01042
Se5 0.00477 -0.00531 0.00441
Se6 0.00057 0.00510 0.00641
Se7 -0.00559 -0.00215 -0.05614
Se8 0.01021 0.00135 0.00364
Se9 -0.00475 0.00008 0.01196
Se10 -0.00075 0.00419 0.01048
Se11 -0.00157 -0.05955 0.01665
Se12 -0.00842 0.00390 -0.01811
Se13 0.00490 0.00151 0.00862
Se14 0.00128 -0.00568 -0.00043
Se15 0.01192 -0.03687 -0.06270
Se16 0.00463 -0.01348 0.00159
Ba1 0.00360 -0.00002 -0.01048
Ba2 0.00272 -0.00431 -0.00329
Ba3 -0.00501 0.02770 -0.00751
Ba4 0.00842 0.00472 0.04409
Ba5 -0.00072 0.00031 0.00546
Ba6 -0.00325 -0.00079 -0.00908
Ba7 -0.00413 0.01023 -0.00661
Ba8 -0.00531 0.00637 0.02675
Ba9 -0.00665 0.12379 0.03670
Ba10 -0.00315 -0.00022 -0.00476
Ba11 0.00307 -0.00386 -0.00232
Ba12 0.00391 0.00686 -0.00651
Ba13 0.00553 0.00240 0.03646
Ba14 0.00329 0.14391 0.01964
Ba15 -0.00583 0.01142 0.01563
Ba16 -0.00322 -0.00698 -0.00162
Ba17 -0.00148 0.00203 -0.00519
Ba18 -0.02673 0.01745 0.00126
Ba19 0.01970 -0.02280 0.02847
Ba20 0.00778 0.00221 -0.00452

strain yz -2%
stress -0.0240 0.0317 -0.0034 -0.4281 0.0010 0.0019
ε∞ 5.032474 5.320615 4.818072 -0.066440 -0.031020 0.010224
N1 -0.05568 -0.12081 0.17159
N2 0.02611 0.03376 -0.00500
N3 0.01141 -0.00419 0.01820
N4 0.07231 -0.12206 -0.15331
N5 -0.02304 0.02928 0.01788
N6 0.06822 -0.10939 0.15874
N7 0.00734 0.00708 -0.01109
N8 -0.06944 -0.11633 -0.04979
V1 0.03020 0.13262 -0.14752
V2 -0.03446 0.17625 0.15200
V3 -0.05924 0.07508 -0.12340
V4 0.02235 0.21287 0.08438
Se1 0.00443 -0.00097 -0.00263
Se2 0.00037 0.00287 -0.00634
Se3 0.00157 0.01402 -0.02361
Se4 0.00756 0.01201 -0.00989
Se5 -0.00494 0.00492 -0.00339
Se6 -0.00080 -0.00519 -0.00517
Se7 0.00820 0.00326 0.05944
Se8 -0.00977 -0.00161 -0.00461
Se9 0.00447 0.00049 -0.01023
Se10 0.00100 -0.00395 -0.01003
Se11 0.00239 0.05753 -0.01781
Se12 0.00879 -0.00356 0.01739
Se13 -0.00476 -0.00129 -0.00788
Se14 -0.00102 0.00542 -0.00004
Se15 -0.01228 0.03881 0.06728
Se16 -0.00488 0.01360 -0.00169
Ba1 -0.00366 -0.00026 0.00972
Ba2 -0.00326 0.00407 0.00281
Ba3 0.00432 -0.03120 0.00847
Ba4 -0.00967 -0.00638 -0.04539
Ba5 0.00100 -0.00083 -0.00381
Ba6 0.00331 0.00041 0.00842
Ba7 0.00379 -0.00976 0.00608
Ba8 0.00418 -0.00897 -0.02232
Ba9 0.00813 -0.12568 -0.04033
Ba10 0.00340 0.00047 0.00438
Ba11 -0.00304 0.00430 0.00194
Ba12 -0.00357 -0.00692 0.00590
Ba13 -0.00355 -0.00496 -0.03259
Ba14 -0.00405 -0.14392 -0.02583
Ba15 0.00487 -0.01265 -0.01402
Ba16 0.00321 0.00728 0.00107
Ba17 0.00196 -0.00177 0.00446
Ba18 0.02404 -0.01674 -0.00177
Ba19 -0.01933 0.02396 -0.02674
Ba20 -0.00849 -0.00093 0.00614

strain xz +2%
stress -0.0348 -0.0118 -0.0185 -0.0003 0.4105 0.0097
ε∞ 5.037122 5.307067 4.812772 -0.041862 -0.010803 0.008955
N1 0.10183 0.09016 -0.14056
N2 0.02231 -0.00302 0.00251
N3 -0.00864 0.01433 -0.00993
N4 0.16362 -0.11506 -0.19374
N5 -0.07346 -0.02911 -0.00679
N6 0.10096 -0.08172 0.14777
N7 -0.00272 -0.02809 -0.01408
N8 0.08383 0.06855 0.04288
V1 -0.06142 -0.03960 0.10363
V2 -0.12524 0.05838 0.13383
V3 -0.08442 0.07005 -0.10310
V4 -0.13500 -0.00590 -0.00218
Se1 0.00013 -0.00528 -0.00418
Se2 0.00502 0.00010 0.00037
Se3 -0.02009 0.00144 -0.06808
Se4 0.00625 -0.00827 0.03629
Se5 -0.00114 0.00235 0.01468
Se6 0.00534 0.00026 0.00290
Se7 -0.02084 -0.00353 -0.05306
Se8 -0.00657 0.00599 -0.01370
Se9 0.00016 -0.00148 0.01649
Se10 -0.00358 -0.00152 0.00573
Se11 -0.05363 -0.00055 0.00526
Se12 -0.01290 -0.00642 -0.01392
Se13 -0.00234 0.00538 -0.00063
Se14 -0.00566 0.00142 0.00422
Se15 -0.03478 0.00051 0.03128
Se16 0.00194 0.00875 -0.02111
Ba1 -0.00353 0.00354 -0.00895
Ba2 -0.00960 0.00238 -0.00519
Ba3 0.03296 -0.01365 0.00153
Ba4 0.03874 0.01403 0.01513
Ba5 0.00498 -0.00077 0.00080
Ba6 -0.00254 -0.00314 0.00207
Ba7 -0.00789 -0.00317 -0.00748
Ba8 -0.00365 -0.01805 0.02959
Ba9 0.04476 -0.02301 0.05113
Ba10 -0.00686 -0.00332 0.00161
Ba11 -0.00035 0.00308 0.00227
Ba12 0.01402 0.00465 -0.00336
Ba13 0.00741 0.01075 -0.00187
Ba14 0.03792 0.02253 -0.03464
Ba15 0.00189 -0.00582 -0.00333
Ba16 -0.00523 -0.00333 -0.00999
Ba17 0.01824 -0.00289 0.00347
Ba18 -0.00076 -0.00840 0.01889
Ba19 -0.00261 0.01676 0.03957
Ba20 0.00307 0.00985 0.00597

strain xz -2%
stress 0.0462 -0.0013 0.0124 0.0009 -0.4077 -0.0097
ε∞ 5.033737 5.291837 4.817492 -0.038895 -0.053532 0.014364
N1 -0.09750 -0.08591 0.13231
N2 -0.02079 -0.00046 -0.00648
N3 0.01154 -0.01700 0.00828
N4 -0.15118 0.10457 0.18105
N5 0.07156 0.02758 0.00141
N6 -0.10607 0.08675 -0.15646
N7 0.00525 0.02498 0.01410
N8 -0.08749 -0.07675 -0.04463
V1 0.05586 0.03865 -0.09614
V2 0.11163 -0.05085 -0.12378
V3 0.09155 -0.06676 0.11197
V4 0.13688 0.01467 0.00352
Se1 -0.00033 0.00514 0.00514
Se2 -0.00567 -0.00008 0.00027
Se3 0.02263 -0.00139 0.07218
Se4 -0.00632 0.00833 -0.03632
Se5 0.00152 -0.00260 -0.01319
Se6 -0.00564 -0.00033 -0.00153
Se7 0.02225 0.00464 0.05440
Se8 0.00688 -0.00604 0.01266
Se9 -0.00010 0.00161 -0.01442
Se10 0.00401 0.00141 -0.00530
Se11 0.05327 0.00142 -0.00485
Se12 0.01317 0.00710 0.01330
Se13 0.00275 -0.00529 0.00138
Se14 0.00611 -0.00138 -0.00453
Se15 0.03178 0.00007 -0.03186
Se16 -0.00196 -0.00849 0.01951
Ba1 0.00305 -0.00385 0.00801
Ba2 0.00915 -0.00249 0.00429
Ba3 -0.03629 0.01109 -0.00019
Ba4 -0.03628 -0.01462 -0.01530
Ba5 -0.00410 0.00146 0.00103
Ba6 0.00294 0.00289 -0.00301
Ba7 0.00707 0.00328 0.00647
Ba8 0.00234 0.01669 -0.02535
Ba9 -0.04898 0.02259 -0.05289
Ba10 0.00768 0.00272 -0.00177
Ba11 0.00075 -0.00286 -0.00286
Ba12 -0.01310 -0.00441 0.00255
Ba13 -0.00440 -0.01121 0.00352
Ba14 -0.03289 -0.02145 0.03399
Ba15 -0.00277 0.00580 0.00424
Ba16 0.00488 0.00366 0.00938
Ba17 -0.01761 0.00267 -0.00361
Ba18 -0.00409 0.00956 -0.01643
Ba19 0.00088 -0.01542 -0.04012
Ba20 -0.00378 -0.00962 -0.00390

strain xy +2%
stress -0.0101 -0.0053 -0.0072 -0.0027 0.0093 0.9570
ε∞ 5.039382 5.307360 4.814060 -0.041266 -0.033181 -0.010385
N1 -0.00047 -0.06224 0.09646
N2 0.01925 -0.00944 -0.03471
N3 -0.01291 -0.03856 -0.00997
N4 0.06346 -0.03716 -0.09212
N5 0.08821 0.03863 0.01522
N6 0.00051 0.04675 -0.09972
N7 -0.00937 0.11172 -0.00106
N8 0.17280 0.18121 0.06145
V1 0.04893 -0.02207 -0.02734
V2 -0.12196 -0.06043 0.05644
V3 0.01528 -0.03863 0.06622
V4 -0.21393 -0.09901 -0.03092
Se1 0.00345 0.00138 -0.00010
Se2 0.00162 -0.00298 0.00380
Se3 -0.01410 0.00256 0.00145
Se4 -0.00620 -0.01692 -0.00861
Se5 -0.00021 -0.00177 0.00337
Se6 -0.00153 -0.00050 -0.00142
Se7 -0.01161 0.00523 -0.01283
Se8 -0.01020 0.02750 0.01317
Se9 0.00208 -0.00535 -0.00109
Se10 0.00152 0.00077 0.00362
Se11 0.00378 -0.03112 -0.00250
Se12 0.01089 0.00231 -0.01047
Se13 -0.00216 0.00865 0.00348
Se14 -0.00005 0.00199 0.00151
Se15 0.00031 -0.04843 0.02441
Se16 0.01080 -0.01315 0.00620
Ba1 0.00118 -0.00074 0.00426
Ba2 0.00127 -0.00104 0.00094
Ba3 0.04611 0.03978 -0.01119
Ba4 -0.02416 0.06161 0.02430
Ba5 -0.00446 -0.01074 -0.00462
Ba6 0.00255 -0.00175 -0.00855
Ba7 0.00003 0.00053 -0.00841
Ba8 -0.00599 -0.00919 -0.00870
Ba9 -0.02304 -0.02551 0.00022
Ba10 0.00735 -0.00594 -0.00033
Ba11 -0.00244 0.00181 0.00447
Ba12 0.00193 -0.00185 0.00196
Ba13 -0.01837 -0.00193 0.00956
Ba14 -0.02666 0.05459 -0.00638
Ba15 -0.00316 0.01045 -0.00147
Ba16 -0.00284 0.00097 -0.00760
Ba17 -0.00370 -0.00073 -0.00105
Ba18 0.01238 0.04343 -0.02037
Ba19 0.00382 -0.10196 0.00859
Ba20 -0.00001 0.00735 0.00040

strain xy -2%
stress -0.0882 -0.0897 -0.0084 0.0016 -0.0102 -0.9579
ε∞ 5.029041 5.291548 4.811977 -0.040063 -0.031535 0.034191
N1 -0.00007 0.05631 -0.10490
N2 -0.01799 0.01048 0.03573
N3 0.01818 0.03871 0.01013
N4 -0.06419 0.03951 0.08578
N5 -0.09099 -0.03955 -0.01538
N6 0.00155 -0.05275 0.09405
N7 0.00619 -0.10816 0.00148
N8 -0.18750 -0.19473 -0.06900
V1 -0.05274 0.01256 0.03724
V2 0.12131 0.06701 -0.04599
V3 -0.01248 0.03539 -0.05643
V4 0.23191 0.11727 0.04243
Se1 -0.00419 -0.00174 -0.00026
Se2 -0.00188 0.00293 -0.00365
Se3 0.01340 -0.00219 -0.00178
Se4 0.00828 0.01827 0.00516
Se5 0.00082 0.00117 -0.00192
Se6 0.00139 0.00055 0.00184
Se7 0.01012 -0.00488 0.01098
Se8 0.00805 -0.02678 -0.01542
Se9 -0.00141 0.00595 0.00095
Se10 -0.00142 -0.00079 -0.00306
Se11 -0.00101 0.02979 0.00777
Se12 -0.01118 -0.00309 0.00733
Se13 0.00143 -0.00831 -0.00345
Se14 0.00027 -0.00215 0.00146
Se15 0.00049 0.04822 -0.02389
Se16 -0.01005 0.01220 -0.00808
Ba1 -0.00116 0.00058 -0.00552
Ba2 -0.00155 0.00033 0.00022
Ba3 -0.04997 -0.04170 0.00987
Ba4 0.01876 -0.05871 -0.02878
Ba5 0.00556 0.01140 0.00752
Ba6 -0.00229 0.00111 0.00795
Ba7 -0.00101 -0.00008 0.00803
Ba8 0.00923 0.00920 0.00855
Ba9 0.02311 0.02900 -0.00577
Ba10 -0.00638 0.00494 -0.00102
Ba11 0.00215 -0.00126 -0.00498
Ba12 -0.00088 0.00135 -0.00379
Ba13 0.01764 0.00421 -0.01016
Ba14 0.02156 -0.05198 0.00299
Ba15 0.00177 -0.01046 0.00309
Ba16 0.00284 -0.00053 0.00756
Ba17 0.00406 0.00145 -0.00004
Ba18 -0.01383 -0.04460 0.02015
Ba19 0.00499 0.10187 -0.00712
Ba20 -0.00089 -0.00722 0.00211
```

For the strain xx, ε∞ xx has the slope (5.015951 − 5.052757)/0.02 = -1.8403. The slope of the inverse is −ε∞⁻¹ (slope) ε∞⁻¹. Here and for the indices, ε∞ is the unstrained one of the permittivity's run, from a mesh of 3×3×2, whose xx, yy, zz, yz, xz and xy are 5.0954, 5.3588, 4.9275, -0.0537, -0.0475, 0.0104. With the light's pairs xx, yy, zz, yz, xz and xy as rows and the strains as columns, and averaged over the symmetry, p with the atoms held is:

```
 0.071   0.151   0.062  -0.004  -0.004  -0.010
 0.175   0.052   0.052   0.033  -0.013  -0.014
 0.059   0.049   0.184   0.005   0.004  -0.002
 0.000  -0.002   0.016  -0.049   0.003   0.001
 0.000   0.003   0.003   0.002  -0.042   0.002
-0.002  -0.011   0.000  -0.003   0.005   0.041
```

The strain's forces shift the atoms by the inverse of the force constants times those forces, and the Raman tensors turn the shifts into a further change of ε∞, 4π/V times their product. That adds:

```
 0.006   0.005   0.024   0.006   0.000   0.003
-0.061   0.061   0.033  -0.005   0.000   0.011
 0.023   0.037  -0.002   0.006   0.000   0.001
 0.014   0.005  -0.002   0.005  -0.002   0.000
 0.009   0.007   0.010  -0.005   0.009  -0.001
 0.009   0.004   0.001  -0.007   0.003  -0.007
```

So the whole tensor is:

```
 0.077   0.156   0.086   0.002  -0.004  -0.007
 0.114   0.112   0.085   0.027  -0.013  -0.003
 0.082   0.085   0.182   0.011   0.004  -0.001
 0.013   0.003   0.013  -0.044   0.001   0.002
 0.009   0.010   0.013  -0.003  -0.034   0.001
 0.007  -0.008   0.000  -0.010   0.007   0.034
```

The strain xx was repeated from a mesh of 3×3×2, which returned these values of ε∞ for its two senses:

```
5.072238 5.303228 4.912235 -0.052262 -0.046602 0.011748
5.116703 5.405828 4.944440 -0.053907 -0.047932 0.011023
```

Its largest entry is p₃₃ = 0.182. The tests of the frequencies move the ions' part by up to 0.0001, and an error of 3% in every Raman tensor, half of the largest change that the finer mesh made in a tensor's square, by up to 0.0018. That repeat moves its column by up to 0.0147. In quadrature, and rounded up, that is ±0.015. The cutoff and the size of the strains weren't tested.

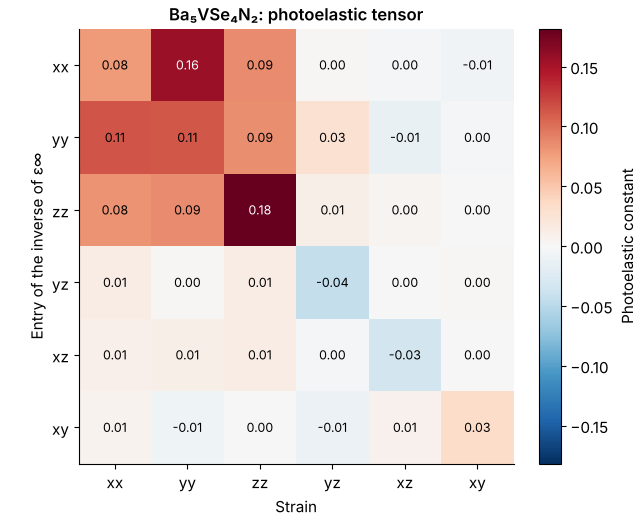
The photoelastic constants of polymorph S8 of Ba5VSe4N2, with the atoms free: the change of each entry of the inverse of ε∞ for each strain.

The same stresses and forces give the elastic constants in GPa, with the atoms free:

```
77.4  36.4  20.4  -0.6  -2.7   1.0
36.4  79.3  23.3  -1.7  -1.1   1.9
20.4  23.3  77.6   1.7  -1.2   1.5
-0.6  -1.7   1.7  14.6   0.8  -1.5
-2.7  -1.1  -1.2   0.8  14.8   0.5
 1.0   1.9   1.5  -1.5   0.5  39.7
```

Their inverse gives the strains for a pressure of 1 GPa as -0.7565, -0.6551, -0.8995, 0.0234, -0.2615, 0.0881%. Through p, ε∞ then changes by 0.06167, 0.06673 and 0.06843 along x, y and z, and over 2n that is 0.01366, 0.01441 and 0.01541 in the index for each GPa.

Sound bends light in proportion to n⁶p²/ρv³. The density ρ is 4977 kg/m³, and the speed v of a compression along each axis, taken as √(C/ρ) with that axis's own constant, is 3944, 3991 and 3949 m/s. With the light's polarisation as rows and the sound's direction as columns, the figures in 10⁻¹⁵ s³/kg are:

```
 2.57  10.21   3.22
 6.60   6.14   3.63
 2.65   2.75  12.91
```

That leaves out the coupling to shear waves along an axis of low symmetry.

The error bars are numerical, and rounded up. They leave out the functional's own error, which is usually the larger, and all effects of temperature.

These are this log's own runs. The modes and the unstrained crystal's tensors are from those of the earlier logs, whose wall times name their builds.

```
Our DFT code, r²SCAN+rVV10+U with spin, the stress and forces of a strained cell: 48 atoms (P1 at rest), 4×4×2 k-points, 500 eV, 116 s (median of 12 runs) on one NVIDIA H100 GPU
Our DFT code, HSE06 with spin, ε∞ of a strained cell: 48 atoms (P1 at rest), 2×2×1 k-points, 528 eV, 24 s (median of 12 runs) on one NVIDIA H100 GPU
Our DFT code, HSE06 with spin, ε∞ of a strained cell, from a finer mesh: 48 atoms (P1 at rest), 3×3×2 k-points, 528 eV, 78 s (median of 2 runs) on one NVIDIA H100 GPU
```
